# Simulated properties of Cs15Na3Nb2V2AsPO24, polymorph F2 (part 2 of 8)

The nominal charges in Cs15Na3Nb2V2AsPO24 are Cs +1, Na +1, Nb +5, V +5, As +5, P +5 and O -2. A structure search gave the polymorphs and their orderings their names. “The learned potential” is the interatomic potential of that search. PET-MAD and PET-OMat are open learned potentials, and are named wherever they're used. Our DFT code, like VASP, is a plane-wave DFT code. These logs supplement a report on the compound, whose other calculations supply the inputs that aren't derived here.

F2-1, one ordering of polymorph F2, as relaxed in r²SCAN+rVV10 with no U, in fractional coordinates:
P1; a 8.432, b 8.712, c 14.265, α 89.4, β 74.4, γ 88.4
Cs 0.996 0.223 0.541
Cs 0.833 0.727 0.861
Cs 0.172 0.765 0.157
Cs 0.990 0.745 0.513
Cs 0.836 0.262 0.832
Cs 0.273 0.488 0.328
Cs 0.612 0.514 0.672
Cs 0.060 0.440 0.016
Cs 0.508 0.767 0.458
Cs 0.670 0.237 0.158
Cs 0.487 0.247 0.495
Cs 0.661 0.774 0.155
Cs 0.879 0.040 0.331
Cs 0.207 0.949 0.724
Cs 0.455 0.042 0.969
Na 0.193 0.220 0.181
Na 0.323 0.297 0.807
Na 0.343 0.690 0.870
Nb 0.661 0.985 0.684
Nb 0.821 0.502 0.332
V 0.022 0.013 0.990
V 0.499 0.500 0.004
As 0.160 0.485 0.677
P 0.346 0.014 0.303
O 0.614 0.482 0.313
O 0.959 0.518 0.681
O 0.368 0.421 0.107
O 0.872 0.707 0.318
O 0.205 0.556 0.778
O 0.700 0.465 0.003
O 0.199 0.291 0.678
O 0.108 0.832 0.959
O 0.812 0.442 0.459
O 0.280 0.560 0.573
O 0.129 0.143 0.906
O 0.972 0.385 0.240
O 0.229 0.152 0.347
O 0.684 0.972 0.551
O 0.820 0.014 0.986
O 0.513 0.028 0.328
O 0.871 0.973 0.700
O 0.033 0.064 0.104
O 0.565 0.174 0.728
O 0.456 0.431 0.902
O 0.266 0.861 0.344
O 0.535 0.830 0.756
O 0.469 0.696 0.003
O 0.377 0.019 0.191
Cs has 5 to 9 O at 2.82–3.60 Å (uncounted ones from 3.44); Na has 5 O at 2.29–2.52 Å; Nb has 4 O at 1.85–1.86 Å; V has 4 O at 1.71–1.72 Å; As has 4 O at 1.70–1.71 Å; P has 4 O at 1.55–1.56 Å.
By those neighbours, the Cs polyhedra share corners, edges and faces with one another and form a three-dimensional network; the Na polyhedra share edges with one another and form isolated groups; no two Nb share an anion; no two V share an anion; no two As share an anion; no two P share an anion. All the bonds between cations and anions together form a three-dimensional network.

F2-16, an ordering of polymorph F2, as relaxed in r²SCAN+rVV10 with no U, in fractional coordinates:
P1; a 8.437, b 8.728, c 14.246, α 89.3, β 74.2, γ 88.3
Cs 0.494 0.725 0.542
Cs 0.332 0.228 0.860
Cs 0.669 0.266 0.159
Cs 0.487 0.244 0.515
Cs 0.331 0.764 0.831
Cs 0.377 0.542 0.332
Cs 0.705 0.449 0.724
Cs 0.954 0.542 0.971
Cs 0.005 0.269 0.459
Cs 0.165 0.740 0.160
Cs 0.980 0.749 0.496
Cs 0.159 0.276 0.156
Cs 0.771 0.989 0.330
Cs 0.105 0.016 0.673
Cs 0.556 0.943 0.018
Na 0.691 0.723 0.181
Na 0.819 0.798 0.809
Na 0.842 0.195 0.872
Nb 0.158 0.488 0.684
Nb 0.317 0.004 0.333
V 0.658 0.986 0.677
V 0.997 0.002 0.005
As 0.521 0.517 0.990
P 0.843 0.516 0.305
O 0.011 0.527 0.328
O 0.368 0.478 0.701
O 0.537 0.572 0.101
O 0.761 0.364 0.346
O 0.035 0.331 0.756
O 0.320 0.515 0.990
O 0.059 0.675 0.727
O 0.965 0.197 0.003
O 0.728 0.655 0.348
O 0.182 0.473 0.551
O 0.957 0.933 0.901
O 0.873 0.521 0.192
O 0.308 0.942 0.460
O 0.776 0.055 0.568
O 0.198 0.968 0.004
O 0.111 0.983 0.314
O 0.455 0.022 0.683
O 0.866 0.922 0.107
O 0.694 0.792 0.680
O 0.626 0.645 0.906
O 0.368 0.209 0.320
O 0.707 0.063 0.776
O 0.610 0.339 0.960
O 0.471 0.888 0.241
Cs has 5 to 9 O at 2.82–3.58 Å (uncounted ones from 3.45); Na has 5 O at 2.28–2.56 Å; Nb has 4 O at 1.85–1.86 Å; V has 4 O at 1.71–1.72 Å; As has 4 O at 1.70–1.71 Å; P has 4 O at 1.55–1.56 Å.
By those neighbours, the Cs polyhedra share corners, edges and faces with one another and form a three-dimensional network; the Na polyhedra share edges with one another and form isolated groups; no two Nb share an anion; no two V share an anion; no two As share an anion; no two P share an anion. All the bonds between cations and anions together form a three-dimensional network.

F2-38, an ordering of polymorph F2, as relaxed in r²SCAN+rVV10 with no U, in fractional coordinates:
P1; a 8.421, b 8.549, c 14.585, α 89.6, β 74.1, γ 89.1
Cs 0.460 0.733 0.558
Cs 0.317 0.228 0.855
Cs 0.676 0.253 0.160
Cs 0.498 0.263 0.512
Cs 0.328 0.768 0.827
Cs 0.390 0.559 0.324
Cs 0.710 0.445 0.718
Cs 0.956 0.543 0.968
Cs 0.022 0.264 0.458
Cs 0.158 0.745 0.155
Cs 0.991 0.739 0.508
Cs 0.143 0.259 0.158
Cs 0.774 0.957 0.340
Cs 0.111 0.045 0.669
Cs 0.550 0.963 0.003
Na 0.689 0.743 0.156
Na 0.833 0.803 0.805
Na 0.847 0.194 0.872
Nb 0.326 0.012 0.329
Nb 0.513 0.510 0.989
V 0.667 0.989 0.675
V 0.152 0.490 0.694
As 0.842 0.503 0.318
P 0.996 0.001 0.996
O 0.035 0.535 0.328
O 0.349 0.477 0.705
O 0.524 0.570 0.108
O 0.801 0.309 0.331
O 0.031 0.357 0.771
O 0.295 0.512 0.987
O 0.076 0.677 0.719
O 0.966 0.181 0.999
O 0.702 0.606 0.403
O 0.162 0.449 0.577
O 0.966 0.941 0.901
O 0.836 0.559 0.207
O 0.315 0.955 0.454
O 0.789 0.054 0.568
O 0.176 0.968 0.998
O 0.122 0.980 0.308
O 0.464 0.032 0.680
O 0.874 0.922 0.082
O 0.694 0.790 0.679
O 0.630 0.652 0.899
O 0.368 0.223 0.316
O 0.724 0.066 0.770
O 0.602 0.311 0.960
O 0.489 0.904 0.239
Cs has 4 to 8 O at 2.81–3.58 Å (uncounted ones from 3.47); Na has 4 or 5 O at 2.23–2.51 Å; Nb has 4 O at 1.84–1.86 Å; V has 4 O at 1.71–1.73 Å; As has 4 O at 1.70 Å; P has 4 O at 1.55–1.56 Å.
By those neighbours, the Cs polyhedra share corners, edges and faces with one another and form a three-dimensional network; the Na polyhedra share edges with one another and form isolated groups; no two Nb share an anion; no two V share an anion; no two As share an anion; no two P share an anion. All the bonds between cations and anions together form a three-dimensional network.

A calculation below may use another cell or other axes, or relax the structure again.

## Vibrations at the zone centre, in DFT: polymorph F2 of Cs15Na3Nb2V2AsPO24

Polymorph F2 of Cs15Na3Nb2V2AsPO24 has several orderings, and each that is calculated stands for those nearest to it. At 300 K, ordering F2-1 (P1) stands for 44%, ordering F2-16 (P1) stands for 30% and ordering F2-38 (P1) stands for 25% of the polymorph.

### Ordering F2-1 (P1)

#### The relaxed cell

Frequencies are curvatures of the energy at its minimum, and a low one moves a lot with a small error in the structure. So the cell and the atoms were relaxed again with the settings that give the forces: r²SCAN+rVV10 in our DFT code, with projector-augmented waves up to 500 eV and a mesh of 3×3×2 k-points through Γ. All the runs here are without spin polarisation or spin–orbit coupling. Our DFT code's steps follow, between which the energy can also shift slightly as the basis follows the cell. The aim was forces under 0.004 eV/Å and stresses under 0.01 GPa.

| Step | Energy above the lowest (meV/atom) | Largest force component (eV/Å) | Pressure (GPa) |
| --- | --- | --- | --- |
| 1 | 0.035 | 0.0932 | -0.013 |
| 2 | 0.010 | 0.0365 | 0.024 |
| 3 | 0.003 | 0.0121 | 0.010 |
| 4 | 0.003 | 0.0273 | -0.005 |
| 5 | 0.000 | 0.0038 | 0.001 |
| 6 | 0.002 | 0.0038 | 0.001 |

The volume went from 21.017 to 21.010 Å³ per atom. The total energy at rest is -2583.0421 eV per atom, which compares only with runs of the same build and settings. The space group is P1 and the point group 1. The gap on this mesh is 4.15 eV. The primitive cell that it returned, averaged over that symmetry, has these vectors, as rows in Å. They fix the Cartesian axes x, y and z of every tensor below:

```
 8.4293  -0.0010  -0.0008
 0.2382   8.7077  -0.0015
 3.8405   0.0415  13.7393
```

| Atom | Fractional coordinates in the primitive cell |
| --- | --- |
| O1 | 0.61408 0.48152 0.31292 |
| O2 | 0.95892 0.51704 0.68135 |
| O3 | 0.36845 0.42127 0.10656 |
| O4 | 0.87211 0.70754 0.31879 |
| O5 | 0.20268 0.55560 0.77891 |
| O6 | 0.70043 0.46576 0.00399 |
| O7 | 0.20064 0.29194 0.67701 |
| O8 | 0.10733 0.83244 0.95935 |
| O9 | 0.81191 0.44082 0.45844 |
| O10 | 0.27979 0.56252 0.57398 |
| O11 | 0.12712 0.14350 0.90612 |
| O12 | 0.97287 0.38591 0.24002 |
| O13 | 0.23038 0.15270 0.34730 |
| O14 | 0.68497 0.97215 0.55087 |
| O15 | 0.81933 0.01362 0.98688 |
| O16 | 0.51428 0.02689 0.32747 |
| O17 | 0.87085 0.97290 0.70050 |
| O18 | 0.03314 0.06450 0.10341 |
| O19 | 0.56481 0.17360 0.72736 |
| O20 | 0.45844 0.42988 0.90163 |
| O21 | 0.26542 0.86089 0.34377 |
| O22 | 0.53517 0.82917 0.75501 |
| O23 | 0.46823 0.69585 0.00245 |
| O24 | 0.37605 0.01959 0.19091 |
| Na1 | 0.19267 0.22050 0.18106 |
| Na2 | 0.32265 0.29682 0.80755 |
| Na3 | 0.34298 0.68989 0.86993 |
| P1 | 0.34615 0.01444 0.30361 |
| V1 | 0.02101 0.01278 0.98954 |
| V2 | 0.49917 0.50058 0.00451 |
| As1 | 0.16016 0.48512 0.67768 |
| Nb1 | 0.66086 0.98517 0.68391 |
| Nb2 | 0.82068 0.50190 0.33188 |
| Cs1 | 0.99634 0.22276 0.54120 |
| Cs2 | 0.83305 0.72708 0.86080 |
| Cs3 | 0.17128 0.76504 0.15724 |
| Cs4 | 0.99037 0.74453 0.51338 |
| Cs5 | 0.83547 0.26178 0.83178 |
| Cs6 | 0.27351 0.48815 0.32780 |
| Cs7 | 0.61182 0.51387 0.67162 |
| Cs8 | 0.05938 0.44008 0.01610 |
| Cs9 | 0.50795 0.76684 0.45828 |
| Cs10 | 0.66955 0.23678 0.15842 |
| Cs11 | 0.48671 0.24716 0.49445 |
| Cs12 | 0.66113 0.77387 0.15505 |
| Cs13 | 0.87921 0.03957 0.33145 |
| Cs14 | 0.20687 0.94952 0.72394 |
| Cs15 | 0.45513 0.04149 0.96944 |

#### Displaced cells and force constants

Each atom that symmetry doesn't relate to an earlier one was moved by 0.015 Å, in as many directions as its site's symmetry needs, and in both senses unless symmetry turns one into the other. That takes 288 cells, where there would be 288 without symmetry. Our DFT code returned these energies in eV (at zero smearing) and forces along x, y and z in eV/Å, with the shifts in Å:

```
at rest; energy -123986.018939
O1 0.00021 0.00006 0.00068
O2 -0.00006 0.00041 -0.00074
O3 0.00037 0.00032 -0.00025
O4 -0.00012 -0.00125 0.00074
O5 0.00044 -0.00077 0.00054
O6 0.00141 0.00011 -0.00090
O7 0.00153 -0.00249 0.00069
O8 0.00029 -0.00025 -0.00028
O9 0.00002 -0.00045 0.00226
O10 -0.00143 -0.00088 0.00245
O11 0.00041 0.00194 -0.00187
O12 0.00033 0.00010 0.00005
O13 -0.00120 0.00153 0.00209
O14 -0.00025 0.00022 0.00130
O15 -0.00051 0.00046 -0.00081
O16 -0.00065 -0.00062 0.00047
O17 -0.00031 -0.00013 0.00036
O18 0.00008 0.00052 -0.00047
O19 -0.00047 0.00127 0.00014
O20 -0.00098 0.00088 -0.00132
O21 0.00015 -0.00160 0.00123
O22 0.00050 -0.00018 -0.00051
O23 -0.00050 0.00013 -0.00150
O24 -0.00003 0.00028 -0.00243
Na1 0.00077 -0.00145 0.00085
Na2 -0.00088 -0.00032 0.00051
Na3 0.00094 -0.00048 0.00199
P1 0.00014 0.00107 -0.00129
V1 0.00037 -0.00331 0.00168
V2 -0.00090 -0.00021 0.00093
As1 -0.00102 0.00379 -0.00241
Nb1 0.00016 -0.00106 -0.00111
Nb2 -0.00047 0.00147 -0.00243
Cs1 0.00053 -0.00089 -0.00161
Cs2 0.00090 0.00021 0.00036
Cs3 -0.00047 0.00056 0.00082
Cs4 0.00004 0.00089 -0.00114
Cs5 -0.00013 -0.00039 0.00101
Cs6 0.00024 0.00004 -0.00029
Cs7 0.00063 0.00040 -0.00058
Cs8 -0.00016 0.00030 0.00097
Cs9 -0.00032 0.00069 -0.00180
Cs10 -0.00037 0.00003 0.00055
Cs11 0.00009 -0.00034 -0.00076
Cs12 0.00009 0.00013 0.00064
Cs13 0.00101 0.00010 0.00001
Cs14 -0.00076 -0.00021 -0.00016
Cs15 0.00033 -0.00067 0.00136

O1 moved by 0.01500 0.00000 0.00000; energy -123986.015638
O1 -0.44511 -0.04007 -0.05496
O2 0.00207 0.00039 -0.00009
O3 0.00340 0.00042 0.00402
O4 0.00675 0.05467 -0.00587
O5 0.00044 -0.00060 -0.00047
O6 0.00137 -0.00019 0.00084
O7 0.00269 -0.00225 0.00016
O8 0.00013 0.00003 -0.00053
O9 0.00543 -0.01795 0.05596
O10 -0.00007 -0.00102 -0.00125
O11 0.00040 0.00150 -0.00205
O12 0.02808 -0.02935 -0.03728
O13 0.00234 0.00364 0.00176
O14 -0.00319 0.00004 0.00128
O15 -0.00358 0.00077 0.00097
O16 -0.00064 0.00080 0.00060
O17 -0.00077 -0.00018 0.00108
O18 -0.00112 -0.00102 -0.00363
O19 -0.00099 0.00106 0.00039
O20 0.00007 0.00124 0.00075
O21 0.00289 -0.00323 0.00073
O22 0.00032 0.00030 -0.00015
O23 0.00055 -0.00116 -0.00135
O24 0.00172 0.00072 -0.00131
Na1 -0.00412 -0.00002 0.00144
Na2 -0.00091 -0.00017 0.00048
Na3 0.00078 -0.00056 0.00176
P1 -0.00167 0.00070 -0.00278
V1 0.00356 -0.00291 0.00340
V2 -0.00212 0.00105 -0.00333
As1 -0.00361 0.00298 0.00020
Nb1 0.00112 -0.00121 -0.00105
Nb2 0.38422 0.03195 0.04539
Cs1 -0.00306 0.00093 -0.00290
Cs2 0.00104 0.00016 -0.00024
Cs3 -0.00442 0.00006 0.00277
Cs4 -0.00351 0.00014 -0.00258
Cs5 -0.00005 -0.00035 0.00033
Cs6 0.00881 -0.00267 -0.00395
Cs7 0.00195 -0.00014 -0.00278
Cs8 0.00025 0.00027 0.00381
Cs9 0.00507 0.00260 -0.00126
Cs10 0.00420 -0.00086 -0.00087
Cs11 0.00497 -0.00077 0.00173
Cs12 0.00347 0.00192 0.00007
Cs13 0.00213 -0.00075 -0.00011
Cs14 -0.00105 -0.00019 -0.00002
Cs15 -0.00024 -0.00077 0.00090

O1 moved by -0.01500 0.00000 0.00000; energy -123986.015773
O1 0.41733 0.03681 0.05129
O2 -0.00216 0.00042 -0.00137
O3 -0.00259 0.00022 -0.00461
O4 -0.00723 -0.05594 0.00713
O5 0.00044 -0.00093 0.00156
O6 0.00153 0.00038 -0.00260
O7 0.00041 -0.00274 0.00121
O8 0.00045 -0.00052 -0.00003
O9 -0.00571 0.01663 -0.05028
O10 -0.00274 -0.00075 0.00614
O11 0.00041 0.00236 -0.00168
O12 -0.02721 0.02890 0.03653
O13 -0.00467 -0.00065 0.00240
O14 0.00264 0.00040 0.00129
O15 0.00249 0.00016 -0.00254
O16 -0.00057 -0.00202 0.00034
O17 0.00014 -0.00008 -0.00034
O18 0.00124 0.00205 0.00265
O19 0.00005 0.00148 -0.00011
O20 -0.00203 0.00053 -0.00338
O21 -0.00253 0.00006 0.00171
O22 0.00068 -0.00066 -0.00087
O23 -0.00152 0.00142 -0.00164
O24 -0.00171 -0.00015 -0.00359
Na1 0.00564 -0.00283 0.00031
Na2 -0.00084 -0.00046 0.00054
Na3 0.00111 -0.00041 0.00221
P1 0.00178 0.00147 0.00027
V1 -0.00276 -0.00372 -0.00002
V2 0.00023 -0.00149 0.00521
As1 0.00154 0.00463 -0.00503
Nb1 -0.00077 -0.00091 -0.00117
Nb2 -0.35521 -0.02580 -0.04546
Cs1 0.00409 -0.00266 -0.00037
Cs2 0.00075 0.00026 0.00095
Cs3 0.00346 0.00102 -0.00107
Cs4 0.00357 0.00160 0.00024
Cs5 -0.00022 -0.00042 0.00166
Cs6 -0.00981 0.00280 0.00352
Cs7 -0.00067 0.00093 0.00161
Cs8 -0.00054 0.00033 -0.00186
Cs9 -0.00571 -0.00116 -0.00231
Cs10 -0.00496 0.00085 0.00188
Cs11 -0.00482 0.00003 -0.00315
Cs12 -0.00332 -0.00158 0.00115
Cs13 -0.00004 0.00091 0.00015
Cs14 -0.00047 -0.00023 -0.00031
Cs15 0.00090 -0.00058 0.00180

O1 moved by 0.00041 0.01499 0.00000; energy -123986.018557
O1 -0.04904 -0.04954 -0.01408
O2 0.00011 -0.00002 -0.00037
O3 0.00095 -0.00083 0.00045
O4 0.02074 -0.00530 0.00455
O5 0.00038 -0.00108 0.00071
O6 0.00198 -0.00167 -0.00030
O7 0.00242 -0.00366 -0.00007
O8 0.00010 0.00056 -0.00036
O9 -0.00514 -0.00798 0.01086
O10 -0.00189 -0.00278 0.00322
O11 0.00035 0.00184 -0.00163
O12 -0.00589 -0.01200 -0.01078
O13 -0.00011 0.00284 0.00222
O14 0.00050 0.00250 0.00210
O15 -0.00126 0.00275 -0.00009
O16 0.00092 0.00434 -0.00006
O17 -0.00032 0.00004 0.00060
O18 -0.00051 0.00128 -0.00016
O19 -0.00098 0.00188 0.00003
O20 -0.00084 0.00079 -0.00097
O21 0.00004 0.00134 0.00029
O22 0.00056 -0.00005 -0.00028
O23 -0.00075 -0.00118 -0.00214
O24 0.00073 0.00234 -0.00264
Na1 0.00013 -0.00121 0.00089
Na2 -0.00084 -0.00023 0.00057
Na3 0.00097 -0.00049 0.00188
P1 -0.00254 -0.00377 -0.00071
V1 0.00111 -0.00424 0.00127
V2 -0.00148 0.00161 0.00036
As1 -0.00119 0.00547 -0.00309
Nb1 0.00039 -0.00195 -0.00190
Nb2 0.03967 0.06438 0.00274
Cs1 0.00017 -0.00073 -0.00153
Cs2 0.00086 0.00022 0.00044
Cs3 -0.00078 0.00018 0.00154
Cs4 -0.00023 0.00071 -0.00172
Cs5 -0.00014 -0.00034 0.00060
Cs6 -0.00128 0.00156 -0.00012
Cs7 0.00071 0.00093 -0.00090
Cs8 0.00011 0.00084 0.00110
Cs9 -0.00066 0.00219 -0.00111
Cs10 -0.00069 0.00445 0.00271
Cs11 -0.00039 0.00010 0.00144
Cs12 0.00142 -0.00118 0.00330
Cs13 0.00227 -0.00316 0.00037
Cs14 -0.00074 -0.00064 -0.00039
Cs15 0.00012 -0.00113 0.00116

O1 moved by -0.00041 -0.01499 0.00000; energy -123986.018550
O1 0.05128 0.05045 0.01591
O2 -0.00024 0.00084 -0.00112
O3 -0.00023 0.00147 -0.00093
O4 -0.02063 0.00246 -0.00299
O5 0.00050 -0.00046 0.00037
O6 0.00084 0.00189 -0.00152
O7 0.00063 -0.00130 0.00146
O8 0.00049 -0.00108 -0.00020
O9 0.00513 0.00730 -0.00673
O10 -0.00098 0.00101 0.00168
O11 0.00047 0.00205 -0.00212
O12 0.00648 0.01251 0.01108
O13 -0.00233 0.00026 0.00197
O14 -0.00096 -0.00205 0.00051
O15 0.00028 -0.00184 -0.00155
O16 -0.00226 -0.00560 0.00100
O17 -0.00029 -0.00030 0.00011
O18 0.00068 -0.00024 -0.00077
O19 0.00005 0.00067 0.00025
O20 -0.00113 0.00098 -0.00168
O21 0.00021 -0.00456 0.00218
O22 0.00045 -0.00033 -0.00074
O23 -0.00026 0.00143 -0.00085
O24 -0.00082 -0.00178 -0.00222
Na1 0.00144 -0.00173 0.00080
Na2 -0.00092 -0.00041 0.00045
Na3 0.00092 -0.00047 0.00210
P1 0.00290 0.00590 -0.00188
V1 -0.00042 -0.00239 0.00209
V2 -0.00029 -0.00203 0.00148
As1 -0.00083 0.00211 -0.00174
Nb1 -0.00009 -0.00016 -0.00033
Nb2 -0.04275 -0.06233 -0.00781
Cs1 0.00091 -0.00107 -0.00166
Cs2 0.00093 0.00020 0.00029
Cs3 -0.00015 0.00097 0.00008
Cs4 0.00032 0.00110 -0.00054
Cs5 -0.00013 -0.00044 0.00142
Cs6 0.00198 -0.00151 -0.00047
Cs7 0.00054 -0.00013 -0.00023
Cs8 -0.00044 -0.00023 0.00081
Cs9 -0.00001 -0.00064 -0.00236
Cs10 -0.00008 -0.00464 -0.00188
Cs11 0.00055 -0.00089 -0.00291
Cs12 -0.00125 0.00156 -0.00210
Cs13 -0.00027 0.00340 -0.00034
Cs14 -0.00077 0.00022 0.00006
Cs15 0.00055 -0.00022 0.00156

O1 moved by 0.00404 0.00004 0.01445; energy -123986.018127
O1 -0.16857 -0.02351 -0.06585
O2 -0.00021 0.00048 0.00087
O3 0.00294 0.00014 0.00164
O4 -0.00031 0.02203 -0.00654
O5 0.00076 -0.00039 0.00253
O6 0.00331 -0.00042 0.00247
O7 0.00113 -0.00229 0.00242
O8 -0.00021 0.00052 0.00056
O9 0.02025 -0.00291 0.01275
O10 -0.00263 -0.00119 0.00415
O11 -0.00006 0.00114 -0.00007
O12 -0.00070 -0.01742 -0.02750
O13 0.00005 0.00136 -0.00016
O14 0.00105 0.00028 0.00390
O15 -0.00397 0.00100 0.00239
O16 -0.00091 0.00029 -0.00391
O17 0.00026 -0.00024 0.00170
O18 -0.00117 0.00027 -0.00165
O19 -0.00040 0.00154 0.00173
O20 0.00036 0.00167 0.00208
O21 0.00090 -0.00119 -0.00148
O22 0.00018 -0.00064 0.00121
O23 0.00058 -0.00091 -0.00055
O24 0.00195 0.00064 -0.00574
Na1 -0.00134 -0.00094 0.00192
Na2 -0.00099 -0.00026 -0.00082
Na3 0.00073 -0.00039 0.00074
P1 -0.00065 0.00071 0.00393
V1 0.00410 -0.00315 0.00078
V2 -0.00432 0.00049 -0.00378
As1 -0.00079 0.00355 -0.00546
Nb1 -0.00021 -0.00082 -0.00467
Nb2 0.14678 0.01327 0.07659
Cs1 -0.00063 0.00000 -0.00222
Cs2 0.00103 0.00021 -0.00147
Cs3 -0.00191 0.00056 0.00238
Cs4 -0.00120 0.00025 -0.00164
Cs5 -0.00005 -0.00042 -0.00087
Cs6 -0.00094 -0.00043 0.00110
Cs7 0.00066 0.00015 -0.00306
Cs8 0.00103 0.00015 0.00063
Cs9 0.00065 0.00197 0.00188
Cs10 0.00042 0.00209 0.00487
Cs11 0.00244 0.00132 0.00084
Cs12 0.00024 0.00273 0.00075
Cs13 0.00138 -0.00029 0.00192
Cs14 -0.00061 -0.00027 -0.00145
Cs15 -0.00036 -0.00078 0.00015

O1 moved by -0.00404 -0.00004 -0.01445; energy -123986.018103
O1 0.16585 0.02357 0.06865
O2 0.00009 0.00034 -0.00236
O3 -0.00224 0.00048 -0.00215
O4 -0.00004 -0.02472 0.00805
O5 0.00012 -0.00114 -0.00146
O6 -0.00051 0.00063 -0.00431
O7 0.00194 -0.00269 -0.00105
O8 0.00081 -0.00103 -0.00112
O9 -0.01976 0.00207 -0.00840
O10 -0.00022 -0.00057 0.00073
O11 0.00088 0.00274 -0.00369
O12 0.00125 0.01753 0.02762
O13 -0.00246 0.00173 0.00436
O14 -0.00154 0.00017 -0.00133
O15 0.00298 -0.00008 -0.00403
O16 -0.00039 -0.00152 0.00488
O17 -0.00089 -0.00002 -0.00099
O18 0.00134 0.00077 0.00073
O19 -0.00053 0.00100 -0.00147
O20 -0.00234 0.00009 -0.00476
O21 -0.00062 -0.00204 0.00395
O22 0.00084 0.00028 -0.00224
O23 -0.00159 0.00118 -0.00245
O24 -0.00203 -0.00008 0.00092
Na1 0.00290 -0.00198 -0.00024
Na2 -0.00076 -0.00037 0.00185
Na3 0.00116 -0.00058 0.00324
P1 0.00094 0.00143 -0.00657
V1 -0.00340 -0.00348 0.00259
V2 0.00257 -0.00092 0.00568
As1 -0.00124 0.00404 0.00065
Nb1 0.00053 -0.00130 0.00248
Nb2 -0.14484 -0.00985 -0.08262
Cs1 0.00170 -0.00178 -0.00098
Cs2 0.00076 0.00021 0.00220
Cs3 0.00099 0.00057 -0.00078
Cs4 0.00128 0.00154 -0.00062
Cs5 -0.00022 -0.00036 0.00290
Cs6 0.00154 0.00050 -0.00169
Cs7 0.00060 0.00065 0.00192
Cs8 -0.00137 0.00045 0.00131
Cs9 -0.00131 -0.00047 -0.00540
Cs10 -0.00117 -0.00230 -0.00402
Cs11 -0.00228 -0.00210 -0.00223
Cs12 -0.00008 -0.00241 0.00045
Cs13 0.00064 0.00051 -0.00190
Cs14 -0.00091 -0.00015 0.00113
Cs15 0.00104 -0.00056 0.00257

O2 moved by 0.01500 0.00000 0.00000; energy -123986.015423
O1 0.00233 0.00018 -0.00007
O2 -0.47536 0.07227 0.01580
O3 0.00080 0.00043 -0.00092
O4 0.00049 -0.00185 0.00092
O5 0.02731 0.00273 0.01764
O6 0.00242 -0.00002 -0.00206
O7 0.01427 -0.02602 -0.00087
O8 -0.00061 0.00115 0.00090
O9 0.00233 0.00009 0.00731
O10 0.02598 0.00389 -0.01915
O11 -0.00072 0.00060 0.00029
O12 -0.00014 0.00042 0.00094
O13 -0.00219 0.00149 0.00268
O14 0.00187 -0.00025 0.00301
O15 -0.00347 0.00053 -0.00233
O16 -0.00167 -0.00052 -0.00064
O17 -0.00022 -0.00124 0.00054
O18 0.00007 0.00046 -0.00020
O19 0.00293 0.00233 -0.00001
O20 0.00234 0.00069 -0.00116
O21 -0.00123 -0.00178 0.00178
O22 0.00347 -0.00190 -0.00130
O23 0.00012 0.00033 -0.00173
O24 -0.00026 0.00027 -0.00265
Na1 0.00073 -0.00137 0.00081
Na2 -0.00471 0.00162 -0.00159
Na3 -0.00251 -0.00228 0.00034
P1 0.00171 0.00125 -0.00093
V1 0.00336 -0.00327 0.00046
V2 -0.00279 -0.00061 0.00145
As1 0.39545 -0.05349 -0.01374
Nb1 -0.00324 0.00075 -0.00242
Nb2 -0.00260 0.00208 -0.00515
Cs1 0.00452 -0.00157 -0.00176
Cs2 0.00373 0.00029 0.00063
Cs3 -0.00051 0.00049 0.00066
Cs4 0.00345 0.00048 -0.00198
Cs5 0.00308 -0.00014 0.00051
Cs6 0.00111 0.00023 0.00071
Cs7 0.00252 0.00095 0.00070
Cs8 0.00039 0.00074 -0.00059
Cs9 -0.00218 -0.00107 -0.00032
Cs10 -0.00035 0.00003 0.00090
Cs11 -0.00232 0.00105 0.00127
Cs12 0.00008 0.00016 0.00111
Cs13 0.00046 0.00016 -0.00021
Cs14 0.00004 -0.00016 -0.00115
Cs15 -0.00029 -0.00065 0.00158

O2 moved by -0.01500 0.00000 0.00000; energy -123986.015619
O1 -0.00190 -0.00006 0.00142
O2 0.43645 -0.06404 -0.01581
O3 -0.00005 0.00020 0.00042
O4 -0.00070 -0.00063 0.00056
O5 -0.02567 -0.00414 -0.01593
O6 0.00044 0.00023 0.00023
O7 -0.01102 0.02042 0.00222
O8 0.00119 -0.00163 -0.00144
O9 -0.00225 -0.00099 -0.00282
O10 -0.02816 -0.00550 0.02329
O11 0.00152 0.00326 -0.00402
O12 0.00080 -0.00021 -0.00084
O13 -0.00023 0.00158 0.00151
O14 -0.00233 0.00070 -0.00043
O15 0.00240 0.00039 0.00069
O16 0.00035 -0.00072 0.00156
O17 -0.00032 0.00097 0.00018
O18 0.00008 0.00058 -0.00075
O19 -0.00383 0.00016 0.00030
O20 -0.00426 0.00107 -0.00142
O21 0.00150 -0.00143 0.00068
O22 -0.00243 0.00161 0.00028
O23 -0.00111 -0.00006 -0.00126
O24 0.00020 0.00029 -0.00221
Na1 0.00080 -0.00153 0.00089
Na2 0.00296 -0.00222 0.00258
Na3 0.00439 0.00129 0.00361
P1 -0.00141 0.00089 -0.00165
V1 -0.00258 -0.00337 0.00290
V2 0.00094 0.00016 0.00037
As1 -0.35963 0.05401 0.00768
Nb1 0.00345 -0.00290 0.00023
Nb2 0.00163 0.00084 0.00030
Cs1 -0.00349 -0.00022 -0.00148
Cs2 -0.00195 0.00013 0.00010
Cs3 -0.00044 0.00063 0.00097
Cs4 -0.00340 0.00131 -0.00033
Cs5 -0.00333 -0.00064 0.00152
Cs6 -0.00061 -0.00016 -0.00128
Cs7 -0.00204 -0.00015 -0.00190
Cs8 -0.00070 -0.00013 0.00251
Cs9 0.00154 0.00242 -0.00326
Cs10 -0.00039 0.00002 0.00020
Cs11 0.00251 -0.00170 -0.00276
Cs12 0.00010 0.00010 0.00018
Cs13 0.00156 0.00005 0.00023
Cs14 -0.00152 -0.00025 0.00083
Cs15 0.00095 -0.00069 0.00113

O2 moved by 0.00041 0.01499 0.00000; energy -123986.018398
O1 0.00025 -0.00037 0.00074
O2 0.05637 -0.07407 0.00256
O3 0.00034 0.00013 -0.00023
O4 -0.00111 -0.00247 -0.00025
O5 0.00945 -0.01247 0.00297
O6 0.00171 -0.00164 -0.00122
O7 -0.02863 0.00810 0.00205
O8 0.00048 0.00143 0.00045
O9 0.00060 -0.00285 0.00355
O10 0.00908 -0.01327 -0.00225
O11 0.00017 0.00348 -0.00380
O12 0.00034 -0.00008 0.00006
O13 -0.00218 0.00266 0.00389
O14 -0.00064 0.00223 0.00164
O15 -0.00062 0.00312 -0.00141
O16 -0.00055 0.00031 0.00061
O17 -0.00168 0.00555 0.00039
O18 0.00000 0.00052 -0.00080
O19 -0.00143 0.00435 0.00078
O20 -0.00045 -0.00016 -0.00160
O21 0.00126 0.00002 -0.00012
O22 -0.00012 0.00127 -0.00110
O23 -0.00110 -0.00082 -0.00093
O24 -0.00010 0.00100 -0.00240
Na1 0.00076 -0.00134 0.00077
Na2 0.00048 0.00084 0.00250
Na3 0.00075 -0.00089 0.00168
P1 0.00030 -0.00209 -0.00141
V1 0.00039 -0.00535 0.00240
V2 -0.00108 0.00120 0.00093
As1 -0.04599 0.07574 -0.00073
Nb1 0.00236 -0.00705 -0.00154
Nb2 -0.00018 0.00324 -0.00315
Cs1 -0.00110 0.00079 -0.00361
Cs2 0.00112 0.00235 0.00209
Cs3 -0.00046 0.00045 0.00101
Cs4 0.00059 0.00438 -0.00272
Cs5 0.00025 0.00422 -0.00115
Cs6 0.00026 0.00086 -0.00015
Cs7 0.00094 0.00273 -0.00047
Cs8 -0.00003 0.00095 0.00103
Cs9 -0.00082 0.00003 -0.00125
Cs10 -0.00037 0.00010 0.00075
Cs11 0.00093 -0.00020 -0.00236
Cs12 0.00009 -0.00001 0.00034
Cs13 0.00097 -0.00073 -0.00002
Cs14 -0.00184 -0.00490 -0.00015
Cs15 0.00027 -0.00134 0.00161

O2 moved by -0.00041 -0.01499 0.00000; energy -123986.018388
O1 0.00017 0.00049 0.00063
O2 -0.05469 0.07443 -0.00415
O3 0.00040 0.00050 -0.00028
O4 0.00086 -0.00005 0.00172
O5 -0.00876 0.01085 -0.00195
O6 0.00110 0.00186 -0.00058
O7 0.03231 -0.01331 -0.00068
O8 0.00012 -0.00195 -0.00101
O9 -0.00057 0.00197 0.00100
O10 -0.01213 0.01140 0.00723
O11 0.00065 0.00040 0.00006
O12 0.00032 0.00029 0.00004
O13 -0.00020 0.00041 0.00027
O14 0.00012 -0.00178 0.00095
O15 -0.00038 -0.00220 -0.00020
O16 -0.00074 -0.00156 0.00033
O17 0.00102 -0.00578 0.00033
O18 0.00016 0.00052 -0.00015
O19 0.00049 -0.00178 -0.00051
O20 -0.00154 0.00193 -0.00108
O21 -0.00095 -0.00323 0.00257
O22 0.00110 -0.00167 0.00009
O23 0.00009 0.00107 -0.00206
O24 0.00004 -0.00043 -0.00246
Na1 0.00078 -0.00157 0.00093
Na2 -0.00221 -0.00151 -0.00147
Na3 0.00117 -0.00004 0.00232
P1 -0.00005 0.00423 -0.00117
V1 0.00032 -0.00128 0.00096
V2 -0.00069 -0.00161 0.00094
As1 0.04209 -0.06711 -0.00404
Nb1 -0.00197 0.00493 -0.00069
Nb2 -0.00075 -0.00030 -0.00172
Cs1 0.00214 -0.00278 0.00025
Cs2 0.00064 -0.00182 -0.00120
Cs3 -0.00049 0.00069 0.00063
Cs4 -0.00056 -0.00241 0.00023
Cs5 -0.00059 -0.00522 0.00343
Cs6 0.00022 -0.00079 -0.00043
Cs7 0.00034 -0.00196 -0.00069
Cs8 -0.00030 -0.00035 0.00092
Cs9 0.00020 0.00137 -0.00237
Cs10 -0.00036 -0.00005 0.00033
Cs11 -0.00074 -0.00050 0.00082
Cs12 0.00008 0.00027 0.00093
Cs13 0.00107 0.00094 0.00006
Cs14 0.00029 0.00448 -0.00019
Cs15 0.00040 0.00000 0.00110

O2 moved by 0.00404 0.00004 0.01445; energy -123986.018250
O1 0.00139 0.00044 0.00193
O2 -0.10708 0.02106 -0.06461
O3 -0.00045 -0.00057 0.00282
O4 0.00048 -0.00149 0.00280
O5 0.03203 0.00072 0.00108
O6 0.00008 -0.00008 0.00110
O7 0.00396 -0.00838 -0.01216
O8 0.00072 0.00094 0.00110
O9 0.00327 -0.00025 0.00717
O10 -0.02265 -0.00137 -0.00369
O11 0.00089 0.00107 -0.00152
O12 -0.00060 0.00133 0.00322
O13 -0.00218 0.00193 0.00417
O14 0.00086 -0.00084 -0.00295
O15 0.00114 0.00098 0.00148
O16 -0.00121 -0.00111 0.00176
O17 -0.00087 -0.00037 -0.00399
O18 0.00096 0.00104 0.00287
O19 0.00005 0.00065 -0.00205
O20 0.00026 0.00080 -0.00021
O21 -0.00133 -0.00271 0.00406
O22 0.00172 0.00101 -0.00334
O23 -0.00111 0.00029 -0.00021
O24 -0.00007 0.00009 0.00063
Na1 0.00070 -0.00143 -0.00063
Na2 -0.00255 0.00158 0.00090
Na3 -0.00093 -0.00198 0.00117
P1 0.00160 0.00186 -0.00516
V1 -0.00138 -0.00421 -0.00095
V2 0.00068 0.00005 -0.00224
As1 0.08997 -0.00859 0.05897
Nb1 -0.00081 -0.00065 0.00539
Nb2 -0.00164 0.00103 -0.00798
Cs1 0.00118 -0.00148 0.00042
Cs2 0.00199 0.00210 0.00565
Cs3 -0.00043 0.00058 -0.00121
Cs4 0.00003 -0.00142 0.00303
Cs5 -0.00029 -0.00352 0.00561
Cs6 0.00076 -0.00030 -0.00234
Cs7 0.00124 0.00071 0.00347
Cs8 -0.00053 0.00073 -0.00162
Cs9 0.00004 0.00145 -0.00216
Cs10 -0.00027 0.00006 -0.00121
Cs11 0.00003 -0.00101 -0.00016
Cs12 0.00006 0.00010 -0.00137
Cs13 0.00048 0.00046 -0.00150
Cs14 -0.00090 -0.00067 0.00171
Cs15 0.00071 -0.00068 0.00072

O2 moved by -0.00404 -0.00004 -0.01445; energy -123986.018266
O1 -0.00098 -0.00032 -0.00056
O2 0.10727 -0.02072 0.06418
O3 0.00120 0.00120 -0.00332
O4 -0.00072 -0.00101 -0.00133
O5 -0.03049 -0.00216 0.00004
O6 0.00274 0.00029 -0.00290
O7 -0.00106 0.00353 0.01346
O8 -0.00013 -0.00145 -0.00166
O9 -0.00327 -0.00065 -0.00267
O10 0.01973 -0.00036 0.00874
O11 -0.00006 0.00281 -0.00225
O12 0.00126 -0.00112 -0.00312
O13 -0.00020 0.00114 0.00001
O14 -0.00138 0.00129 0.00555
O15 -0.00214 -0.00005 -0.00308
O16 -0.00008 -0.00012 -0.00081
O17 0.00026 0.00011 0.00471
O18 -0.00080 -0.00001 -0.00382
O19 -0.00101 0.00191 0.00232
O20 -0.00223 0.00096 -0.00245
O21 0.00164 -0.00049 -0.00162
O22 -0.00072 -0.00137 0.00231
O23 0.00010 -0.00004 -0.00278
O24 0.00001 0.00047 -0.00549
Na1 0.00084 -0.00147 0.00233
Na2 0.00082 -0.00221 0.00015
Na3 0.00283 0.00102 0.00282
P1 -0.00135 0.00027 0.00259
V1 0.00209 -0.00242 0.00432
V2 -0.00247 -0.00046 0.00410
As1 -0.09244 0.01618 -0.06493
Nb1 0.00115 -0.00149 -0.00763
Nb2 0.00072 0.00190 0.00314
Cs1 -0.00016 -0.00041 -0.00374
Cs2 -0.00027 -0.00146 -0.00467
Cs3 -0.00051 0.00055 0.00284
Cs4 -0.00001 0.00351 -0.00560
Cs5 -0.00006 0.00256 -0.00348
Cs6 -0.00030 0.00037 0.00177
Cs7 -0.00006 0.00008 -0.00461
Cs8 0.00020 -0.00012 0.00355
Cs9 -0.00066 -0.00006 -0.00147
Cs10 -0.00047 -0.00001 0.00230
Cs11 0.00017 0.00031 -0.00139
Cs12 0.00012 0.00017 0.00264
Cs13 0.00156 -0.00025 0.00153
Cs14 -0.00062 0.00024 -0.00202
Cs15 -0.00003 -0.00067 0.00200

O3 moved by 0.01500 0.00000 0.00000; energy -123986.017988
O1 0.00319 0.00057 0.00253
O2 0.00036 0.00037 -0.00171
O3 -0.12710 -0.07001 0.13497
O4 0.00028 -0.00310 0.00069
O5 -0.00017 -0.00093 0.00043
O6 0.02551 0.00525 -0.02000
O7 0.00161 -0.00250 0.00007
O8 -0.00003 -0.00022 0.00091
O9 -0.00014 0.00010 -0.00041
O10 -0.00129 -0.00068 0.00133
O11 0.00037 0.00297 -0.00054
O12 0.00939 -0.00140 -0.00785
O13 -0.00224 0.00278 0.00115
O14 -0.00045 0.00012 -0.00053
O15 0.00258 0.00031 -0.00067
O16 -0.00220 -0.00088 0.00096
O17 -0.00016 -0.00007 -0.00050
O18 0.00339 0.00229 0.00241
O19 -0.00042 0.00038 -0.00085
O20 -0.02460 -0.01539 -0.01028
O21 -0.00057 -0.00174 0.00081
O22 0.00048 0.00076 -0.00165
O23 -0.01153 0.02289 0.00435
O24 -0.00259 0.00115 -0.00238
Na1 0.00585 -0.00044 -0.00007
Na2 0.00077 0.00027 0.00061
Na3 0.00324 -0.00091 0.00210
P1 0.00285 0.00036 -0.00107
V1 -0.00291 -0.00480 -0.00114
V2 0.12543 0.05081 -0.10513
As1 -0.00173 0.00363 -0.00108
Nb1 -0.00006 -0.00106 0.00089
Nb2 -0.00568 0.00479 0.00220
Cs1 0.00055 -0.00106 -0.00059
Cs2 -0.00096 -0.00074 0.00148
Cs3 0.00117 0.00343 -0.00004
Cs4 -0.00004 0.00102 -0.00023
Cs5 -0.00169 0.00077 0.00206
Cs6 0.00312 0.00072 0.00214
Cs7 0.00052 0.00035 0.00103
Cs8 -0.00375 0.00042 -0.00125
Cs9 -0.00023 0.00087 -0.00135
Cs10 -0.00005 0.00313 -0.00271
Cs11 0.00018 -0.00050 -0.00019
Cs12 -0.00153 -0.00160 -0.00136
Cs13 0.00015 -0.00011 0.00042
Cs14 -0.00080 -0.00030 -0.00007
Cs15 0.00191 -0.00211 0.00011

O3 moved by -0.01500 0.00000 0.00000; energy -123986.017976
O1 -0.00281 -0.00045 -0.00117
O2 -0.00049 0.00045 0.00024
O3 0.12791 0.06924 -0.13176
O4 -0.00051 0.00063 0.00079
O5 0.00105 -0.00060 0.00063
O6 -0.02258 -0.00476 0.01756
O7 0.00146 -0.00248 0.00131
O8 0.00063 -0.00027 -0.00148
O9 0.00018 -0.00100 0.00497
O10 -0.00156 -0.00109 0.00355
O11 0.00045 0.00087 -0.00321
O12 -0.00881 0.00161 0.00807
O13 -0.00016 0.00030 0.00303
O14 -0.00005 0.00032 0.00313
O15 -0.00363 0.00060 -0.00095
O16 0.00090 -0.00035 -0.00003
O17 -0.00046 -0.00019 0.00122
O18 -0.00325 -0.00129 -0.00338
O19 -0.00051 0.00218 0.00113
O20 0.02257 0.01699 0.00780
O21 0.00087 -0.00148 0.00164
O22 0.00052 -0.00113 0.00065
O23 0.01050 -0.02275 -0.00720
O24 0.00253 -0.00057 -0.00249
Na1 -0.00452 -0.00281 0.00198
Na2 -0.00255 -0.00091 0.00042
Na3 -0.00139 -0.00005 0.00187
P1 -0.00258 0.00177 -0.00149
V1 0.00368 -0.00180 0.00452
V2 -0.12695 -0.04941 0.10338
As1 -0.00030 0.00396 -0.00374
Nb1 0.00039 -0.00106 -0.00312
Nb2 0.00477 -0.00190 -0.00712
Cs1 0.00051 -0.00072 -0.00263
Cs2 0.00277 0.00116 -0.00076
Cs3 -0.00218 -0.00226 0.00171
Cs4 0.00011 0.00077 -0.00205
Cs5 0.00145 -0.00155 -0.00005
Cs6 -0.00266 -0.00065 -0.00271
Cs7 0.00074 0.00044 -0.00220
Cs8 0.00318 0.00021 0.00309
Cs9 -0.00041 0.00051 -0.00226
Cs10 -0.00045 -0.00317 0.00384
Cs11 0.00000 -0.00019 -0.00134
Cs12 0.00173 0.00186 0.00265
Cs13 0.00188 0.00033 -0.00039
Cs14 -0.00071 -0.00012 -0.00026
Cs15 -0.00125 0.00076 0.00259

O3 moved by 0.00041 0.01499 0.00000; energy -123986.018030
O1 0.00039 -0.00107 0.00053
O2 0.00006 0.00022 -0.00171
O3 -0.07334 -0.11937 0.13474
O4 -0.00077 -0.00287 0.00179
O5 -0.00024 -0.00091 -0.00065
O6 0.02394 -0.01261 0.00560
O7 0.00155 -0.00283 -0.00007
O8 -0.00080 0.00266 0.00021
O9 -0.00016 -0.00024 0.00058
O10 -0.00123 -0.00069 0.00128
O11 0.00071 0.00110 -0.00065
O12 0.00345 -0.00315 -0.00264
O13 -0.00151 0.00277 -0.00070
O14 -0.00046 0.00021 -0.00036
O15 -0.00051 0.00147 0.00028
O16 -0.00194 0.00041 -0.00081
O17 -0.00035 0.00000 -0.00033
O18 0.00217 0.00441 0.00267
O19 -0.00042 0.00038 -0.00036
O20 -0.01964 -0.01964 -0.00973
O21 0.00089 0.00084 0.00003
O22 0.00055 0.00109 -0.00130
O23 0.00713 0.01988 -0.02118
O24 -0.00098 0.00699 -0.00608
Na1 0.00199 0.00519 -0.00065
Na2 0.00007 0.00087 0.00091
Na3 0.00276 -0.00188 0.00357
P1 0.00146 -0.00258 0.00422
V1 -0.00039 -0.00591 -0.00224
V2 0.05512 0.12289 -0.10391
As1 -0.00113 0.00425 -0.00048
Nb1 0.00012 -0.00128 0.00034
Nb2 -0.00112 0.00431 -0.00027
Cs1 0.00050 -0.00082 -0.00060
Cs2 -0.00053 -0.00122 0.00164
Cs3 0.00287 -0.00281 -0.00291
Cs4 -0.00003 0.00079 -0.00044
Cs5 -0.00068 0.00091 0.00127
Cs6 0.00060 0.00323 0.00268
Cs7 0.00050 0.00037 0.00094
Cs8 -0.00227 0.00286 -0.00129
Cs9 -0.00020 0.00049 -0.00127
Cs10 0.00260 0.00167 0.00010
Cs11 0.00020 -0.00019 0.00021
Cs12 -0.00158 -0.00255 -0.00149
Cs13 0.00074 -0.00086 0.00059
Cs14 -0.00085 -0.00040 -0.00003
Cs15 0.00076 -0.00642 -0.00205

O3 moved by -0.00041 -0.01499 0.00000; energy -123986.018017
O1 0.00002 0.00120 0.00083
O2 -0.00019 0.00060 0.00024
O3 0.07289 0.12069 -0.13227
O4 0.00053 0.00036 -0.00032
O5 0.00113 -0.00063 0.00174
O6 -0.02123 0.01283 -0.00725
O7 0.00152 -0.00214 0.00147
O8 0.00139 -0.00319 -0.00077
O9 0.00020 -0.00065 0.00396
O10 -0.00162 -0.00108 0.00362
O11 0.00010 0.00279 -0.00311
O12 -0.00277 0.00338 0.00273
O13 -0.00089 0.00031 0.00492
O14 -0.00003 0.00024 0.00296
O15 -0.00050 -0.00055 -0.00190
O16 0.00066 -0.00165 0.00177
O17 -0.00026 -0.00025 0.00106
O18 -0.00205 -0.00340 -0.00365
O19 -0.00051 0.00218 0.00063
O20 0.01752 0.02137 0.00726
O21 -0.00061 -0.00409 0.00246
O22 0.00045 -0.00147 0.00027
O23 -0.00784 -0.01952 0.01756
O24 0.00094 -0.00650 0.00129
Na1 -0.00098 -0.00877 0.00279
Na2 -0.00184 -0.00152 0.00011
Na3 -0.00088 0.00095 0.00040
P1 -0.00120 0.00474 -0.00690
V1 0.00114 -0.00070 0.00565
V2 -0.05522 -0.12338 0.10252
As1 -0.00090 0.00333 -0.00437
Nb1 0.00019 -0.00085 -0.00256
Nb2 0.00017 -0.00137 -0.00459
Cs1 0.00056 -0.00096 -0.00262
Cs2 0.00233 0.00166 -0.00092
Cs3 -0.00384 0.00407 0.00456
Cs4 0.00011 0.00100 -0.00184
Cs5 0.00042 -0.00171 0.00074
Cs6 -0.00012 -0.00319 -0.00323
Cs7 0.00076 0.00042 -0.00212
Cs8 0.00194 -0.00228 0.00325
Cs9 -0.00044 0.00089 -0.00235
Cs10 -0.00329 -0.00171 0.00102
Cs11 -0.00002 -0.00050 -0.00173
Cs12 0.00174 0.00284 0.00277
Cs13 0.00129 0.00108 -0.00057
Cs14 -0.00066 -0.00002 -0.00030
Cs15 -0.00010 0.00510 0.00480

O3 moved by 0.00404 0.00004 0.01445; energy -123986.017217
O1 0.00521 0.00075 0.00191
O2 -0.00059 0.00044 0.00226
O3 0.09070 0.10323 -0.26262
O4 -0.00041 0.00174 -0.00009
O5 0.00206 -0.00051 0.00462
O6 -0.03456 0.01291 -0.01731
O7 0.00150 -0.00228 0.00332
O8 0.00156 -0.00275 -0.00193
O9 -0.00031 -0.00135 0.00691
O10 -0.00163 -0.00146 0.00765
O11 0.00177 0.00470 -0.00336
O12 -0.00600 0.00073 0.00048
O13 -0.00077 -0.00242 0.00386
O14 0.00042 0.00056 0.00628
O15 -0.00110 -0.00002 -0.00298
O16 0.00133 -0.00138 0.00050
O17 -0.00061 -0.00020 0.00256
O18 -0.00145 -0.00086 -0.00716
O19 -0.00073 0.00341 0.00280
O20 0.00201 0.00172 0.03304
O21 0.00040 -0.00137 0.00160
O22 0.00006 -0.00235 0.00235
O23 0.00522 -0.03591 -0.01172
O24 0.00083 -0.00356 -0.00434
Na1 0.00343 0.00031 0.00572
Na2 -0.00319 -0.00213 -0.00217
Na3 -0.00206 0.00216 -0.00063
P1 -0.00334 0.00442 -0.00051
V1 0.00046 -0.00219 0.00808
V2 -0.06350 -0.07692 0.23740
As1 -0.00049 0.00378 -0.00925
Nb1 0.00107 -0.00113 -0.00694
Nb2 -0.00041 -0.00142 -0.00607
Cs1 0.00078 -0.00035 -0.00457
Cs2 0.00319 0.00239 -0.00187
Cs3 -0.00048 -0.00106 0.00719
Cs4 0.00069 0.00032 -0.00377
Cs5 0.00170 -0.00265 -0.00136
Cs6 -0.00102 -0.00021 0.00073
Cs7 0.00095 0.00044 -0.00433
Cs8 0.00141 -0.00041 0.00717
Cs9 -0.00120 0.00016 -0.00363
Cs10 -0.00293 0.00090 0.00599
Cs11 -0.00056 0.00023 -0.00330
Cs12 -0.00047 -0.00060 0.00523
Cs13 0.00152 0.00071 -0.00037
Cs14 -0.00081 -0.00013 -0.00131
Cs15 0.00036 -0.00043 0.00393

O3 moved by -0.00404 -0.00004 -0.01445; energy -123986.017186
O1 -0.00471 -0.00062 -0.00055
O2 0.00047 0.00038 -0.00371
O3 -0.09723 -0.10879 0.27156
O4 0.00018 -0.00422 0.00154
O5 -0.00118 -0.00102 -0.00351
O6 0.03774 -0.01305 0.01593
O7 0.00156 -0.00270 -0.00192
O8 -0.00097 0.00225 0.00138
O9 0.00034 0.00046 -0.00238
O10 -0.00122 -0.00030 -0.00272
O11 -0.00094 -0.00082 -0.00036
O12 0.00668 -0.00055 -0.00048
O13 -0.00163 0.00545 0.00031
O14 -0.00092 -0.00011 -0.00367
O15 0.00010 0.00094 0.00136
O16 -0.00263 0.00014 0.00041
O17 0.00000 -0.00005 -0.00182
O18 0.00164 0.00191 0.00621
O19 -0.00020 -0.00086 -0.00252
O20 -0.00382 0.00015 -0.03642
O21 -0.00011 -0.00182 0.00082
O22 0.00094 0.00198 -0.00335
O23 -0.00640 0.03646 0.00901
O24 -0.00091 0.00413 -0.00060
Na1 -0.00200 -0.00335 -0.00390
Na2 0.00145 0.00150 0.00318
Na3 0.00395 -0.00314 0.00459
P1 0.00361 -0.00226 -0.00197
V1 0.00024 -0.00445 -0.00473
V2 0.06887 0.08271 -0.24543
As1 -0.00155 0.00381 0.00437
Nb1 -0.00074 -0.00099 0.00468
Nb2 -0.00057 0.00437 0.00125
Cs1 0.00029 -0.00142 0.00134
Cs2 -0.00141 -0.00199 0.00258
Cs3 -0.00049 0.00224 -0.00550
Cs4 -0.00061 0.00145 0.00148
Cs5 -0.00198 0.00188 0.00335
Cs6 0.00148 0.00037 -0.00085
Cs7 0.00030 0.00035 0.00317
Cs8 -0.00197 0.00103 -0.00532
Cs9 0.00056 0.00121 0.00002
Cs10 0.00229 -0.00090 -0.00482
Cs11 0.00073 -0.00091 0.00177
Cs12 0.00065 0.00086 -0.00392
Cs13 0.00050 -0.00049 0.00041
Cs14 -0.00070 -0.00029 0.00097
Cs15 0.00032 -0.00098 -0.00126

O4 moved by 0.01500 0.00000 0.00000; energy -123986.018419
O1 0.00734 0.02034 -0.00144
O2 0.00053 -0.00060 -0.00028
O3 0.00076 -0.00035 -0.00067
O4 -0.06937 -0.09204 0.01869
O5 0.00061 -0.00085 0.00030
O6 0.00269 0.00006 -0.00029
O7 0.00182 -0.00258 0.00023
O8 -0.00087 0.00073 -0.00132
O9 -0.00909 -0.00250 -0.01205
O10 0.00057 -0.00031 0.00162
O11 0.00045 0.00229 -0.00228
O12 -0.01592 -0.00174 0.01510
O13 -0.00064 0.00222 0.00223
O14 -0.00219 0.00016 0.00060
O15 -0.00189 0.00020 -0.00019
O16 0.00303 -0.00084 0.00114
O17 -0.00121 0.00075 0.00090
O18 -0.00094 0.00178 -0.00130
O19 -0.00059 0.00159 -0.00010
O20 -0.00115 0.00082 -0.00180
O21 0.00597 0.00173 0.00146
O22 0.00036 -0.00035 -0.00076
O23 0.00224 -0.00144 -0.00262
O24 0.00230 0.00160 -0.00233
Na1 0.00139 -0.00223 0.00073
Na2 -0.00087 -0.00041 0.00070
Na3 0.00093 -0.00033 0.00247
P1 -0.00524 -0.00314 -0.00101
V1 0.00208 -0.00425 0.00226
V2 -0.00221 0.00100 0.00106
As1 -0.00224 0.00422 -0.00182
Nb1 0.00150 -0.00155 -0.00061
Nb2 0.07560 0.07359 -0.01001
Cs1 0.00097 -0.00144 -0.00154
Cs2 0.00093 0.00026 0.00012
Cs3 0.00426 0.00132 -0.00246
Cs4 0.00103 0.00124 -0.00361
Cs5 -0.00014 -0.00045 0.00107
Cs6 -0.00488 0.00256 -0.00044
Cs7 0.00095 0.00052 0.00015
Cs8 0.00034 0.00066 0.00062
Cs9 0.00121 0.00064 -0.00207
Cs10 -0.00084 -0.00064 -0.00027
Cs11 -0.00052 -0.00089 -0.00021
Cs12 -0.00071 0.00151 -0.00184
Cs13 0.00285 -0.00168 0.00003
Cs14 -0.00107 -0.00021 0.00011
Cs15 -0.00015 -0.00101 0.00169

O4 moved by -0.01500 0.00000 0.00000; energy -123986.018428
O1 -0.00663 -0.02067 0.00287
O2 -0.00066 0.00141 -0.00120
O3 -0.00003 0.00097 0.00017
O4 0.06799 0.08909 -0.01696
O5 0.00027 -0.00069 0.00079
O6 0.00014 0.00015 -0.00151
O7 0.00124 -0.00241 0.00115
O8 0.00144 -0.00122 0.00075
O9 0.00899 0.00171 0.01626
O10 -0.00342 -0.00149 0.00329
O11 0.00036 0.00159 -0.00147
O12 0.01637 0.00207 -0.01488
O13 -0.00178 0.00088 0.00196
O14 0.00170 0.00030 0.00198
O15 0.00087 0.00072 -0.00142
O16 -0.00431 -0.00036 -0.00020
O17 0.00058 -0.00099 -0.00018
O18 0.00109 -0.00072 0.00037
O19 -0.00034 0.00096 0.00037
O20 -0.00082 0.00095 -0.00086
O21 -0.00562 -0.00487 0.00099
O22 0.00065 -0.00001 -0.00026
O23 -0.00323 0.00166 -0.00038
O24 -0.00236 -0.00101 -0.00254
Na1 0.00018 -0.00070 0.00096
Na2 -0.00088 -0.00023 0.00032
Na3 0.00096 -0.00063 0.00151
P1 0.00550 0.00519 -0.00155
V1 -0.00134 -0.00240 0.00109
V2 0.00041 -0.00139 0.00079
As1 0.00021 0.00338 -0.00302
Nb1 -0.00117 -0.00058 -0.00161
Nb2 -0.07535 -0.07005 0.00518
Cs1 0.00011 -0.00036 -0.00166
Cs2 0.00086 0.00016 0.00060
Cs3 -0.00502 -0.00012 0.00384
Cs4 -0.00087 0.00058 0.00138
Cs5 -0.00013 -0.00033 0.00094
Cs6 0.00534 -0.00245 -0.00013
Cs7 0.00030 0.00028 -0.00128
Cs8 -0.00066 -0.00005 0.00129
Cs9 -0.00204 0.00080 -0.00140
Cs10 0.00008 0.00067 0.00135
Cs11 0.00068 0.00019 -0.00131
Cs12 0.00079 -0.00121 0.00304
Cs13 -0.00083 0.00175 -0.00001
Cs14 -0.00045 -0.00021 -0.00045
Cs15 0.00082 -0.00035 0.00103

O4 moved by 0.00041 0.01499 0.00000; energy -123986.015891
O1 0.05508 -0.00454 0.00933
O2 -0.00065 -0.00080 -0.00080
O3 -0.00147 -0.00125 0.00334
O4 -0.08889 -0.39844 0.03628
O5 0.00054 -0.00120 0.00053
O6 0.00217 -0.00064 -0.00042
O7 0.00160 -0.00308 0.00006
O8 -0.00019 0.00012 -0.00148
O9 -0.01288 0.01030 -0.04944
O10 -0.00122 -0.00325 0.00291
O11 0.00069 0.00342 -0.00276
O12 -0.02522 0.03047 0.03578
O13 -0.00130 0.00677 0.00301
O14 -0.00108 0.00228 0.00659
O15 -0.00138 0.00142 -0.00087
O16 -0.00319 0.00300 0.00076
O17 0.00040 0.00074 0.00041
O18 -0.00008 0.00388 -0.00348
O19 -0.00092 0.00336 0.00004
O20 -0.00132 0.00082 -0.00180
O21 0.00347 0.00021 0.00096
O22 0.00016 -0.00147 -0.00024
O23 0.00077 -0.00454 -0.00398
O24 0.00042 0.00310 -0.00334
Na1 0.00264 -0.00616 0.00020
Na2 -0.00088 -0.00080 0.00069
Na3 0.00096 0.00008 0.00245
P1 0.00144 -0.00518 -0.00037
V1 0.00130 -0.00475 0.00402
V2 -0.00067 0.00466 -0.00106
As1 -0.00109 0.00456 -0.00281
Nb1 0.00004 -0.00246 -0.00419
Nb2 0.06868 0.34551 -0.03274
Cs1 0.00232 -0.00463 -0.00039
Cs2 0.00090 0.00070 0.00068
Cs3 -0.00083 0.00354 0.00275
Cs4 0.00000 0.00651 -0.00383
Cs5 -0.00012 -0.00083 0.00121
Cs6 -0.00103 0.00219 -0.00015
Cs7 0.00001 0.00159 0.00181
Cs8 -0.00004 0.00097 -0.00188
Cs9 0.00178 0.00624 -0.00290
Cs10 -0.00154 -0.00451 -0.00139
Cs11 -0.00123 -0.00436 0.00060
Cs12 0.00189 0.00369 0.00189
Cs13 0.00055 0.00473 0.00226
Cs14 -0.00076 -0.00058 -0.00012
Cs15 0.00016 -0.00143 0.00186

O4 moved by -0.00041 -0.01499 0.00000; energy -123986.015794
O1 -0.05588 0.00513 -0.00822
O2 0.00053 0.00164 -0.00067
O3 0.00223 0.00191 -0.00387
O4 0.09626 0.42262 -0.03814
O5 0.00034 -0.00033 0.00055
O6 0.00064 0.00087 -0.00139
O7 0.00147 -0.00188 0.00134
O8 0.00080 -0.00066 0.00094
O9 0.01327 -0.01104 0.05507
O10 -0.00164 0.00152 0.00196
O11 0.00013 0.00045 -0.00099
O12 0.02645 -0.03056 -0.03647
O13 -0.00104 -0.00375 0.00114
O14 0.00057 -0.00190 -0.00397
O15 0.00035 -0.00052 -0.00074
O16 0.00184 -0.00430 0.00017
O17 -0.00100 -0.00102 0.00030
O18 0.00024 -0.00290 0.00247
O19 -0.00001 -0.00083 0.00024
O20 -0.00064 0.00096 -0.00083
O21 -0.00320 -0.00351 0.00150
O22 0.00084 0.00111 -0.00078
O23 -0.00179 0.00486 0.00103
O24 -0.00049 -0.00261 -0.00156
Na1 -0.00115 0.00327 0.00154
Na2 -0.00087 0.00017 0.00032
Na3 0.00093 -0.00105 0.00151
P1 -0.00116 0.00746 -0.00216
V1 -0.00057 -0.00184 -0.00063
V2 -0.00112 -0.00514 0.00292
As1 -0.00094 0.00299 -0.00200
Nb1 0.00026 0.00037 0.00196
Nb2 -0.07710 -0.37063 0.03110
Cs1 -0.00130 0.00287 -0.00288
Cs2 0.00089 -0.00028 0.00004
Cs3 -0.00004 -0.00238 -0.00122
Cs4 0.00012 -0.00470 0.00166
Cs5 -0.00015 0.00005 0.00080
Cs6 0.00160 -0.00219 -0.00043
Cs7 0.00126 -0.00082 -0.00299
Cs8 -0.00029 -0.00040 0.00383
Cs9 -0.00247 -0.00484 -0.00068
Cs10 0.00084 0.00459 0.00254
Cs11 0.00146 0.00370 -0.00217
Cs12 -0.00179 -0.00338 -0.00067
Cs13 0.00153 -0.00339 -0.00215
Cs14 -0.00076 0.00017 -0.00021
Cs15 0.00051 0.00010 0.00084

O4 moved by 0.00404 0.00004 0.01445; energy -123986.018609
O1 -0.00378 0.00934 -0.00535
O2 0.00027 -0.00083 0.00141
O3 0.00041 0.00114 -0.00114
O4 -0.00212 0.00732 -0.04581
O5 0.00094 -0.00057 0.00261
O6 0.00140 0.00083 0.00014
O7 0.00172 -0.00312 0.00167
O8 0.00052 -0.00086 0.00152
O9 -0.00786 -0.01890 -0.00830
O10 -0.00084 -0.00263 0.00429
O11 0.00000 0.00120 0.00017
O12 0.00623 0.00751 -0.01134
O13 -0.00056 0.00106 0.00020
O14 -0.00077 0.00229 0.00422
O15 -0.00057 -0.00031 0.00046
O16 -0.00012 -0.00041 -0.00232
O17 -0.00048 0.00081 0.00220
O18 0.00031 -0.00079 0.00047
O19 -0.00084 0.00234 0.00147
O20 -0.00030 0.00161 0.00098
O21 0.00161 0.00045 -0.00328
O22 -0.00009 -0.00102 0.00134
O23 -0.00103 0.00308 0.00145
O24 -0.00005 -0.00132 -0.00650
Na1 0.00077 -0.00111 0.00166
Na2 -0.00086 -0.00029 -0.00065
Na3 0.00088 -0.00043 0.00057
P1 -0.00122 -0.00064 0.00492
V1 0.00055 -0.00186 -0.00084
V2 -0.00141 -0.00337 -0.00036
As1 -0.00193 0.00481 -0.00572
Nb1 0.00116 -0.00188 -0.00523
Nb2 0.01340 -0.00682 0.05964
Cs1 0.00030 -0.00085 -0.00169
Cs2 0.00091 0.00018 -0.00160
Cs3 -0.00387 0.00032 0.00675
Cs4 -0.00092 0.00060 -0.00121
Cs5 -0.00021 -0.00042 -0.00036
Cs6 -0.00090 0.00063 0.00207
Cs7 0.00094 0.00081 -0.00203
Cs8 -0.00001 -0.00078 -0.00054
Cs9 -0.00064 0.00092 0.00140
Cs10 -0.00054 0.00007 0.00115
Cs11 0.00028 -0.00022 -0.00032
Cs12 -0.00158 0.00142 0.00028
Cs13 0.00146 0.00131 0.00288
Cs14 -0.00095 -0.00056 -0.00152
Cs15 0.00038 -0.00011 0.00013

O4 moved by -0.00404 -0.00004 -0.01445; energy -123986.018588
O1 0.00465 -0.00927 0.00688
O2 -0.00039 0.00162 -0.00288
O3 0.00031 -0.00053 0.00067
O4 0.00108 -0.01217 0.04753
O5 -0.00006 -0.00096 -0.00152
O6 0.00142 -0.00063 -0.00195
O7 0.00135 -0.00186 -0.00030
O8 0.00007 0.00037 -0.00209
O9 0.00774 0.01777 0.01253
O10 -0.00199 0.00084 0.00060
O11 0.00082 0.00268 -0.00392
O12 -0.00574 -0.00724 0.01185
O13 -0.00185 0.00205 0.00399
O14 0.00026 -0.00182 -0.00163
O15 -0.00044 0.00125 -0.00208
O16 -0.00117 -0.00081 0.00327
O17 -0.00015 -0.00104 -0.00148
O18 -0.00014 0.00186 -0.00140
O19 -0.00010 0.00022 -0.00120
O20 -0.00167 0.00016 -0.00363
O21 -0.00130 -0.00364 0.00573
O22 0.00109 0.00065 -0.00235
O23 0.00002 -0.00287 -0.00446
O24 -0.00002 0.00192 0.00167
Na1 0.00080 -0.00182 0.00002
Na2 -0.00089 -0.00035 0.00167
Na3 0.00101 -0.00053 0.00341
P1 0.00149 0.00273 -0.00754
V1 0.00018 -0.00480 0.00420
V2 -0.00037 0.00299 0.00219
As1 -0.00012 0.00279 0.00089
Nb1 -0.00082 -0.00026 0.00300
Nb2 -0.01386 0.01231 -0.06506
Cs1 0.00077 -0.00095 -0.00150
Cs2 0.00088 0.00024 0.00232
Cs3 0.00313 0.00086 -0.00526
Cs4 0.00115 0.00123 -0.00082
Cs5 -0.00006 -0.00036 0.00237
Cs6 0.00136 -0.00054 -0.00264
Cs7 0.00032 -0.00001 0.00089
Cs8 -0.00032 0.00141 0.00246
Cs9 -0.00003 0.00049 -0.00497
Cs10 -0.00021 -0.00005 -0.00009
Cs11 -0.00011 -0.00049 -0.00118
Cs12 0.00165 -0.00113 0.00089
Cs13 0.00056 -0.00125 -0.00287
Cs14 -0.00057 0.00014 0.00119
Cs15 0.00029 -0.00124 0.00258

O5 moved by 0.01500 0.00000 0.00000; energy -123986.017845
O1 0.00021 0.00000 0.00102
O2 0.02602 0.00869 0.02392
O3 -0.00025 -0.00036 0.00161
O4 0.00005 -0.00115 0.00121
O5 -0.14611 -0.07253 -0.15479
O6 0.00516 -0.00007 -0.00193
O7 -0.01005 0.00437 0.00406
O8 -0.00175 0.00188 0.00092
O9 0.00111 -0.00086 0.00231
O10 -0.01373 -0.00284 0.00147
O11 -0.00065 0.00155 -0.00197
O12 0.00011 0.00031 0.00084
O13 -0.00149 0.00173 0.00287
O14 -0.00009 0.00021 -0.00060
O15 -0.00225 0.00007 -0.00176
O16 -0.00075 -0.00059 0.00082
O17 0.00275 -0.00081 0.00090
O18 0.00004 0.00050 -0.00014
O19 0.00055 -0.00004 -0.00042
O20 0.00737 -0.00011 0.00746
O21 -0.00018 -0.00173 0.00189
O22 0.00539 0.00509 -0.00238
O23 0.00074 0.00218 -0.00124
O24 0.00001 0.00026 -0.00158
Na1 0.00084 -0.00128 0.00041
Na2 0.00241 0.00298 0.00031
Na3 0.01010 0.00403 0.00674
P1 0.00046 0.00098 -0.00237
V1 0.00225 -0.00424 0.00146
V2 -0.00575 -0.00270 -0.00448
As1 0.12571 0.05613 0.11423
Nb1 -0.00418 -0.00267 0.00177
Nb2 -0.00044 0.00127 -0.00340
Cs1 -0.00040 -0.00219 -0.00304
Cs2 0.00084 0.00172 0.00283
Cs3 -0.00033 0.00036 0.00012
Cs4 -0.00071 0.00228 -0.00300
Cs5 -0.00228 -0.00290 0.00308
Cs6 0.00028 0.00002 -0.00100
Cs7 -0.00514 0.00158 0.00149
Cs8 0.00166 0.00056 0.00038
Cs9 -0.00003 0.00065 -0.00140
Cs10 -0.00045 0.00023 0.00023
Cs11 0.00068 -0.00031 -0.00075
Cs12 -0.00006 0.00000 0.00053
Cs13 0.00088 0.00011 -0.00033
Cs14 0.00169 -0.00189 0.00057
Cs15 -0.00028 -0.00054 0.00115

O5 moved by -0.01500 0.00000 0.00000; energy -123986.017829
O1 0.00020 0.00012 0.00035
O2 -0.02696 -0.00809 -0.02615
O3 0.00098 0.00098 -0.00209
O4 -0.00029 -0.00135 0.00027
O5 0.14757 0.07297 0.16101
O6 -0.00232 0.00028 0.00013
O7 0.01331 -0.00919 -0.00252
O8 0.00233 -0.00239 -0.00149
O9 -0.00107 -0.00004 0.00217
O10 0.01097 0.00109 0.00366
O11 0.00147 0.00234 -0.00180
O12 0.00055 -0.00010 -0.00074
O13 -0.00091 0.00134 0.00132
O14 -0.00042 0.00024 0.00316
O15 0.00125 0.00085 0.00016
O16 -0.00055 -0.00065 0.00013
O17 -0.00334 0.00056 -0.00018
O18 0.00012 0.00054 -0.00081
O19 -0.00150 0.00257 0.00069
O20 -0.00927 0.00185 -0.01001
O21 0.00047 -0.00148 0.00057
O22 -0.00436 -0.00538 0.00134
O23 -0.00174 -0.00192 -0.00173
O24 -0.00007 0.00030 -0.00327
Na1 0.00070 -0.00163 0.00129
Na2 -0.00404 -0.00378 0.00076
Na3 -0.00768 -0.00449 -0.00219
P1 -0.00019 0.00115 -0.00023
V1 -0.00154 -0.00240 0.00192
V2 0.00394 0.00227 0.00629
As1 -0.12849 -0.05088 -0.12446
Nb1 0.00448 0.00052 -0.00395
Nb2 -0.00049 0.00166 -0.00145
Cs1 0.00143 0.00043 -0.00017
Cs2 0.00079 -0.00125 -0.00207
Cs3 -0.00061 0.00076 0.00151
Cs4 0.00076 -0.00050 0.00074
Cs5 0.00198 0.00216 -0.00108
Cs6 0.00019 0.00005 0.00041
Cs7 0.00656 -0.00079 -0.00269
Cs8 -0.00198 0.00005 0.00156
Cs9 -0.00059 0.00075 -0.00222
Cs10 -0.00029 -0.00017 0.00085
Cs11 -0.00046 -0.00038 -0.00078
Cs12 0.00024 0.00026 0.00074
Cs13 0.00115 0.00009 0.00036
Cs14 -0.00320 0.00146 -0.00088
Cs15 0.00096 -0.00081 0.00156

O5 moved by 0.00041 0.01499 0.00000; energy -123986.017976
O1 0.00038 -0.00025 0.00104
O2 0.00417 -0.01106 0.00057
O3 0.00019 0.00016 0.00011
O4 -0.00020 -0.00168 0.00098
O5 -0.07575 -0.12552 -0.13228
O6 0.00146 -0.00074 -0.00079
O7 0.01346 0.02597 0.03143
O8 -0.00106 0.00582 0.00452
O9 0.00037 -0.00141 0.00312
O10 -0.00400 -0.01416 -0.00260
O11 0.00177 0.00678 -0.00506
O12 0.00019 0.00029 0.00032
O13 -0.00140 0.00198 0.00293
O14 -0.00020 0.00073 -0.00053
O15 -0.00098 0.00134 -0.00056
O16 -0.00057 -0.00017 0.00096
O17 -0.00082 0.00149 -0.00059
O18 0.00037 0.00101 0.00066
O19 -0.00243 0.00498 0.00102
O20 -0.00263 -0.00110 -0.00326
O21 0.00012 -0.00134 0.00147
O22 0.00537 0.00418 -0.00328
O23 -0.00031 -0.00174 -0.00021
O24 0.00003 0.00046 -0.00168
Na1 0.00074 -0.00155 0.00056
Na2 0.00215 0.00156 0.00323
Na3 0.00590 0.00637 0.00540
P1 0.00019 0.00032 -0.00225
V1 0.00066 -0.00949 0.00157
V2 -0.00066 0.00214 0.00124
As1 0.05435 0.11344 0.09501
Nb1 -0.00105 -0.00648 0.00184
Nb2 -0.00052 0.00209 -0.00347
Cs1 -0.00103 -0.00144 -0.00300
Cs2 0.00277 0.00129 -0.00042
Cs3 -0.00054 0.00066 0.00013
Cs4 0.00039 0.00119 -0.00069
Cs5 -0.00277 -0.00167 0.00266
Cs6 0.00027 0.00027 -0.00062
Cs7 -0.00033 0.00307 0.00036
Cs8 -0.00012 0.00168 0.00166
Cs9 -0.00051 0.00053 -0.00103
Cs10 -0.00034 -0.00008 0.00024
Cs11 0.00122 -0.00075 -0.00251
Cs12 0.00012 0.00016 0.00008
Cs13 0.00098 -0.00012 -0.00033
Cs14 0.00033 -0.00777 0.00083
Cs15 0.00029 -0.00150 0.00119

O5 moved by -0.00041 -0.01499 0.00000; energy -123986.017996
O1 0.00005 0.00038 0.00033
O2 -0.00413 0.01200 -0.00194
O3 0.00055 0.00047 -0.00061
O4 -0.00004 -0.00083 0.00050
O5 0.07771 0.12442 0.13651
O6 0.00136 0.00095 -0.00101
O7 -0.01068 -0.03179 -0.03092
O8 0.00164 -0.00629 -0.00503
O9 -0.00032 0.00053 0.00143
O10 0.00120 0.01241 0.00773
O11 -0.00096 -0.00291 0.00135
O12 0.00047 -0.00008 -0.00021
O13 -0.00100 0.00109 0.00125
O14 -0.00029 -0.00029 0.00309
O15 -0.00007 -0.00042 -0.00105
O16 -0.00073 -0.00107 -0.00002
O17 0.00017 -0.00175 0.00130
O18 -0.00021 0.00004 -0.00157
O19 0.00152 -0.00242 -0.00076
O20 0.00064 0.00288 0.00058
O21 0.00017 -0.00188 0.00099
O22 -0.00430 -0.00454 0.00225
O23 -0.00068 0.00197 -0.00277
O24 -0.00009 0.00010 -0.00317
Na1 0.00080 -0.00136 0.00114
Na2 -0.00364 -0.00282 -0.00214
Na3 -0.00363 -0.00715 -0.00109
P1 0.00009 0.00182 -0.00034
V1 0.00010 0.00285 0.00175
V2 -0.00112 -0.00253 0.00062
As1 -0.05803 -0.10529 -0.10291
Nb1 0.00135 0.00435 -0.00402
Nb2 -0.00043 0.00084 -0.00141
Cs1 0.00210 -0.00036 -0.00021
Cs2 -0.00100 -0.00082 0.00117
Cs3 -0.00041 0.00048 0.00149
Cs4 -0.00032 0.00063 -0.00160
Cs5 0.00252 0.00086 -0.00064
Cs6 0.00021 -0.00021 0.00003
Cs7 0.00157 -0.00227 -0.00150
Cs8 -0.00021 -0.00108 0.00028
Cs9 -0.00011 0.00087 -0.00259
Cs10 -0.00039 0.00013 0.00084
Cs11 -0.00103 0.00004 0.00100
Cs12 0.00006 0.00011 0.00119
Cs13 0.00105 0.00033 0.00036
Cs14 -0.00184 0.00744 -0.00119
Cs15 0.00037 0.00016 0.00151

O5 moved by 0.00404 0.00004 0.01445; energy -123986.016026
O1 -0.00075 0.00023 0.00303
O2 0.02293 0.00450 0.00198
O3 0.00012 -0.00101 0.00434
O4 -0.00030 -0.00123 0.00299
O5 -0.18441 -0.13986 -0.34721
O6 0.00235 -0.00065 -0.00061
O7 0.00311 0.01954 0.00131
O8 -0.00157 0.00776 0.00390
O9 0.00111 -0.00138 0.00606
O10 0.00079 0.00077 0.03417
O11 0.00002 -0.00021 -0.00415
O12 -0.00090 0.00165 0.00589
O13 -0.00145 0.00233 0.00450
O14 -0.00086 -0.00024 -0.00237
O15 -0.00340 0.00075 -0.00096
O16 -0.00025 -0.00091 0.00320
O17 0.00098 0.00006 -0.00210
O18 0.00084 0.00054 0.00293
O19 -0.00055 0.00107 -0.00249
O20 0.00921 -0.00084 0.00483
O21 0.00012 -0.00253 0.00398
O22 0.00301 0.00320 -0.00558
O23 0.00040 0.00211 -0.00014
O24 0.00032 0.00022 0.00142
Na1 0.00029 -0.00099 -0.00135
Na2 -0.00105 0.00402 0.00725
Na3 0.00822 0.00407 0.01174
P1 0.00019 0.00122 -0.00640
V1 0.00307 -0.00741 -0.00052
V2 -0.00406 -0.00180 -0.00556
As1 0.13974 0.10568 0.28827
Nb1 -0.00155 -0.00259 0.00470
Nb2 0.00103 0.00033 -0.00876
Cs1 -0.00149 -0.00280 -0.00337
Cs2 0.00322 -0.00025 0.00425
Cs3 -0.00070 0.00013 -0.00203
Cs4 -0.00227 0.00343 -0.00328
Cs5 0.00038 -0.00003 0.00565
Cs6 -0.00024 -0.00044 -0.00365
Cs7 -0.00148 0.00096 0.00423
Cs8 0.00072 0.00217 -0.00337
Cs9 0.00172 0.00338 -0.00439
Cs10 0.00005 0.00049 -0.00165
Cs11 0.00208 -0.00240 -0.00289
Cs12 0.00016 -0.00020 -0.00156
Cs13 0.00111 0.00027 -0.00183
Cs14 0.00025 -0.00244 0.00430
Cs15 -0.00023 -0.00071 0.00131

O5 moved by -0.00404 -0.00004 -0.01445; energy -123986.015867
O1 0.00119 -0.00011 -0.00168
O2 -0.02369 -0.00381 -0.00350
O3 0.00064 0.00165 -0.00486
O4 0.00007 -0.00127 -0.00152
O5 0.19970 0.15120 0.37330
O6 0.00048 0.00087 -0.00122
O7 0.00000 -0.02494 0.00022
O8 0.00215 -0.00821 -0.00445
O9 -0.00107 0.00048 -0.00150
O10 -0.00368 -0.00260 -0.03059
O11 0.00081 0.00410 0.00036
O12 0.00155 -0.00145 -0.00577
O13 -0.00095 0.00073 -0.00031
O14 0.00038 0.00069 0.00503
O15 0.00236 0.00016 -0.00067
O16 -0.00105 -0.00032 -0.00227
O17 -0.00160 -0.00032 0.00283
O18 -0.00068 0.00049 -0.00389
O19 -0.00040 0.00149 0.00277
O20 -0.01111 0.00258 -0.00749
O21 0.00017 -0.00067 -0.00153
O22 -0.00205 -0.00361 0.00456
O23 -0.00138 -0.00184 -0.00286
O24 -0.00038 0.00035 -0.00628
Na1 0.00124 -0.00190 0.00305
Na2 -0.00063 -0.00479 -0.00617
Na3 -0.00551 -0.00437 -0.00719
P1 0.00008 0.00091 0.00383
V1 -0.00233 0.00077 0.00392
V2 0.00224 0.00137 0.00744
As1 -0.15650 -0.11088 -0.31767
Nb1 0.00189 0.00048 -0.00699
Nb2 -0.00199 0.00261 0.00387
Cs1 0.00257 0.00105 0.00015
Cs2 -0.00145 0.00068 -0.00349
Cs3 -0.00025 0.00099 0.00367
Cs4 0.00237 -0.00166 0.00099
Cs5 -0.00067 -0.00076 -0.00362
Cs6 0.00073 0.00052 0.00309
Cs7 0.00279 -0.00018 -0.00541
Cs8 -0.00104 -0.00159 0.00544
Cs9 -0.00238 -0.00204 0.00078
Cs10 -0.00079 -0.00043 0.00275
Cs11 -0.00191 0.00173 0.00135
Cs12 0.00001 0.00047 0.00285
Cs13 0.00092 -0.00007 0.00185
Cs14 -0.00177 0.00207 -0.00463
Cs15 0.00090 -0.00063 0.00141

O6 moved by 0.01500 0.00000 0.00000; energy -123986.015817
O1 0.00011 0.00062 0.00266
O2 0.00091 0.00068 -0.00238
O3 0.02434 0.02197 -0.04404
O4 0.00115 -0.00052 0.00038
O5 0.00415 -0.00081 0.00044
O6 -0.41238 0.07113 0.00253
O7 0.00275 -0.00216 0.00034
O8 0.00478 -0.00122 -0.00043
O9 0.00014 -0.00032 0.00326
O10 -0.00092 -0.00068 0.00172
O11 0.00327 0.00019 -0.00260
O12 0.00358 0.00024 0.00177
O13 -0.00168 0.00234 0.00116
O14 -0.00033 0.00015 0.00179
O15 0.00107 -0.00106 -0.00053
O16 -0.00348 -0.00154 0.00203
O17 -0.00417 -0.00016 -0.00257
O18 0.00265 -0.00077 0.00093
O19 -0.00207 0.00389 0.00234
O20 0.02282 0.01909 0.04218
O21 -0.00084 -0.00219 0.00048
O22 -0.00062 -0.00221 0.00203
O23 -0.00044 -0.05400 -0.00122
O24 -0.00264 0.00072 -0.00439
Na1 -0.00289 -0.00423 0.00241
Na2 -0.00556 -0.00244 -0.00166
Na3 -0.00423 0.00231 -0.00155
P1 0.00418 0.00107 0.00048
V1 -0.00425 -0.00071 0.00090
V2 0.36063 -0.05413 -0.00242
As1 -0.00348 0.00308 -0.00149
Nb1 0.00488 -0.00123 -0.00222
Nb2 -0.00267 0.00059 -0.00491
Cs1 0.00060 -0.00099 -0.00088
Cs2 0.00519 -0.00086 0.00052
Cs3 -0.00453 0.00281 0.00380
Cs4 0.00004 0.00103 -0.00070
Cs5 0.00413 -0.00029 0.00172
Cs6 0.00120 0.00034 0.00277
Cs7 0.00184 0.00065 -0.00304
Cs8 -0.00691 0.00093 0.00071
Cs9 -0.00021 0.00091 -0.00206
Cs10 0.00568 -0.00051 -0.00041
Cs11 0.00012 -0.00052 -0.00105
Cs12 0.00464 -0.00173 0.00051
Cs13 0.00021 0.00046 -0.00024
Cs14 -0.00196 0.00002 0.00007
Cs15 0.00116 0.00000 0.00084

O6 moved by -0.01500 0.00000 0.00000; energy -123986.015614
O1 0.00027 -0.00052 -0.00134
O2 -0.00107 0.00012 0.00093
O3 -0.02374 -0.02190 0.04461
O4 -0.00140 -0.00197 0.00111
O5 -0.00333 -0.00072 0.00057
O6 0.44737 -0.07769 -0.00453
O7 0.00029 -0.00284 0.00104
O8 -0.00424 0.00078 -0.00013
O9 -0.00010 -0.00058 0.00128
O10 -0.00195 -0.00109 0.00317
O11 -0.00250 0.00362 -0.00115
O12 -0.00298 -0.00003 -0.00159
O13 -0.00071 0.00071 0.00303
O14 -0.00017 0.00029 0.00080
O15 -0.00220 0.00200 -0.00109
O16 0.00224 0.00032 -0.00112
O17 0.00361 -0.00009 0.00334
O18 -0.00253 0.00180 -0.00188
O19 0.00116 -0.00137 -0.00209
O20 -0.02496 -0.01784 -0.04593
O21 0.00115 -0.00101 0.00198
O22 0.00165 0.00186 -0.00308
O23 -0.00001 0.05553 -0.00178
O24 0.00263 -0.00015 -0.00046
Na1 0.00443 0.00138 -0.00075
Na2 0.00384 0.00185 0.00274
Na3 0.00613 -0.00333 0.00559
P1 -0.00398 0.00107 -0.00307
V1 0.00511 -0.00591 0.00245
V2 -0.39542 0.06034 0.00453
As1 0.00151 0.00455 -0.00331
Nb1 -0.00463 -0.00089 0.00000
Nb2 0.00180 0.00234 0.00002
Cs1 0.00046 -0.00078 -0.00235
Cs2 -0.00339 0.00137 0.00012
Cs3 0.00361 -0.00174 -0.00223
Cs4 0.00003 0.00075 -0.00158
Cs5 -0.00437 -0.00056 0.00020
Cs6 -0.00076 -0.00027 -0.00337
Cs7 -0.00061 0.00014 0.00190
Cs8 0.00723 -0.00033 0.00125
Cs9 -0.00042 0.00046 -0.00154
Cs10 -0.00642 0.00048 0.00160
Cs11 0.00006 -0.00016 -0.00047
Cs12 -0.00446 0.00208 0.00083
Cs13 0.00184 -0.00025 0.00027
Cs14 0.00047 -0.00045 -0.00040
Cs15 -0.00055 -0.00140 0.00187

O6 moved by 0.00041 0.01499 0.00000; energy -123986.018372
O1 -0.00007 -0.00169 0.00028
O2 -0.00016 -0.00132 -0.00093
O3 0.00609 -0.01181 0.01052
O4 -0.00013 -0.00199 0.00150
O5 0.00038 -0.00161 -0.00018
O6 0.06315 -0.07738 0.00697
O7 0.00078 -0.00335 0.00112
O8 -0.00019 0.00300 0.00040
O9 -0.00001 -0.00061 0.00205
O10 -0.00147 -0.00112 0.00236
O11 -0.00054 0.00275 -0.00226
O12 -0.00046 -0.00078 -0.00033
O13 -0.00098 0.00151 0.00212
O14 -0.00028 0.00035 0.00087
O15 -0.00215 0.00463 -0.00041
O16 0.00067 0.00160 -0.00065
O17 -0.00033 0.00271 -0.00013
O18 -0.00066 0.00156 -0.00009
O19 0.00022 0.00196 0.00073
O20 0.00488 -0.01050 -0.01240
O21 0.00061 -0.00071 0.00132
O22 0.00031 0.00099 -0.00164
O23 -0.03082 0.00244 -0.00183
O24 0.00070 0.00179 -0.00243
Na1 0.00092 -0.00090 0.00065
Na2 -0.00025 0.00021 0.00078
Na3 0.00191 -0.00083 0.00288
P1 -0.00151 0.00003 -0.00133
V1 0.00266 -0.00742 0.00100
V2 -0.04315 0.08082 0.00158
As1 -0.00057 0.00552 -0.00188
Nb1 0.00000 -0.00290 -0.00069
Nb2 0.00008 0.00306 -0.00218
Cs1 0.00052 -0.00086 -0.00204
Cs2 0.00067 0.00417 -0.00090
Cs3 0.00022 -0.00014 -0.00011
Cs4 0.00004 0.00083 -0.00097
Cs5 0.00008 0.00293 0.00426
Cs6 0.00003 0.00049 -0.00067
Cs7 0.00046 0.00092 -0.00008
Cs8 0.00125 0.00206 0.00095
Cs9 -0.00031 0.00056 -0.00185
Cs10 -0.00154 0.00635 -0.00486
Cs11 0.00009 -0.00024 -0.00043
Cs12 -0.00071 -0.00198 -0.00245
Cs13 0.00139 -0.00051 0.00027
Cs14 -0.00077 -0.00099 -0.00008
Cs15 -0.00103 -0.00365 0.00120

O6 moved by -0.00041 -0.01499 0.00000; energy -123986.018363
O1 0.00050 0.00183 0.00109
O2 0.00005 0.00215 -0.00055
O3 -0.00523 0.01271 -0.01128
O4 -0.00010 -0.00052 -0.00003
O5 0.00053 0.00007 0.00129
O6 -0.06189 0.07845 -0.00870
O7 0.00231 -0.00162 0.00027
O8 0.00080 -0.00353 -0.00096
O9 0.00004 -0.00028 0.00248
O10 -0.00138 -0.00065 0.00254
O11 0.00139 0.00115 -0.00149
O12 0.00116 0.00100 0.00041
O13 -0.00143 0.00157 0.00206
O14 -0.00021 0.00010 0.00173
O15 0.00118 -0.00374 -0.00121
O16 -0.00200 -0.00285 0.00161
O17 -0.00032 -0.00296 0.00082
O18 0.00085 -0.00052 -0.00084
O19 -0.00116 0.00061 -0.00044
O20 -0.00671 0.01251 0.01003
O21 -0.00033 -0.00251 0.00114
O22 0.00069 -0.00138 0.00063
O23 0.02917 -0.00231 -0.00117
O24 -0.00079 -0.00123 -0.00244
Na1 0.00059 -0.00204 0.00107
Na2 -0.00154 -0.00087 0.00021
Na3 -0.00006 -0.00010 0.00107
P1 0.00183 0.00211 -0.00125
V1 -0.00201 0.00080 0.00237
V2 0.04320 -0.08244 0.00023
As1 -0.00150 0.00205 -0.00296
Nb1 0.00036 0.00078 -0.00154
Nb2 -0.00106 -0.00012 -0.00267
Cs1 0.00054 -0.00092 -0.00117
Cs2 0.00121 -0.00351 0.00136
Cs3 -0.00118 0.00130 0.00176
Cs4 0.00003 0.00096 -0.00131
Cs5 -0.00029 -0.00384 -0.00246
Cs6 0.00046 -0.00042 0.00013
Cs7 0.00081 -0.00013 -0.00110
Cs8 -0.00168 -0.00146 0.00099
Cs9 -0.00032 0.00083 -0.00176
Cs10 0.00089 -0.00657 0.00631
Cs11 0.00010 -0.00045 -0.00110
Cs12 0.00091 0.00234 0.00379
Cs13 0.00063 0.00072 -0.00025
Cs14 -0.00076 0.00057 -0.00025
Cs15 0.00173 0.00232 0.00151

O6 moved by 0.00404 0.00004 0.01445; energy -123986.018227
O1 0.00185 0.00076 0.00417
O2 -0.00090 0.00021 0.00113
O3 -0.01121 0.01285 -0.02383
O4 0.00082 -0.00060 0.00152
O5 0.00046 -0.00065 0.00111
O6 -0.11065 0.02765 -0.06735
O7 0.00086 -0.00245 0.00191
O8 0.00101 -0.00107 -0.00190
O9 0.00073 -0.00109 0.00549
O10 -0.00206 -0.00136 0.00410
O11 0.00073 0.00265 -0.00423
O12 0.00197 0.00040 0.00118
O13 -0.00214 0.00225 0.00295
O14 0.00033 0.00039 0.00436
O15 -0.00042 -0.00022 -0.00435
O16 -0.00310 -0.00173 0.00349
O17 0.00080 0.00042 0.00257
O18 0.00075 -0.00083 -0.00327
O19 0.00008 0.00217 0.00128
O20 0.02263 -0.00148 -0.00272
O21 -0.00096 -0.00246 0.00201
O22 0.00083 -0.00086 0.00029
O23 -0.00142 -0.01417 -0.00599
O24 -0.00249 0.00012 -0.00247
Na1 0.00007 -0.00197 0.00156
Na2 -0.00195 -0.00098 0.00032
Na3 -0.00068 0.00046 0.00171
P1 0.00384 0.00135 -0.00234
V1 -0.00053 -0.00237 0.00573
V2 0.10025 -0.01489 0.07403
As1 0.00053 0.00398 -0.00476
Nb1 -0.00108 -0.00128 -0.00421
Nb2 -0.00364 0.00079 -0.00694
Cs1 0.00040 -0.00083 -0.00323
Cs2 0.00158 -0.00271 0.00399
Cs3 -0.00125 0.00077 0.00208
Cs4 -0.00001 0.00095 -0.00248
Cs5 0.00162 0.00230 0.00806
Cs6 0.00126 -0.00002 -0.00070
Cs7 0.00027 0.00051 -0.00261
Cs8 -0.00195 0.00056 0.00359
Cs9 -0.00037 0.00093 -0.00327
Cs10 0.00162 -0.00516 0.00808
Cs11 0.00017 -0.00042 -0.00242
Cs12 0.00115 -0.00244 0.00060
Cs13 0.00020 0.00042 -0.00102
Cs14 -0.00030 -0.00021 -0.00038
Cs15 0.00030 -0.00072 0.00309

O6 moved by -0.00404 -0.00004 -0.01445; energy -123986.018248
O1 -0.00140 -0.00063 -0.00276
O2 0.00078 0.00062 -0.00260
O3 0.01198 -0.01225 0.02314
O4 -0.00104 -0.00189 -0.00004
O5 0.00043 -0.00088 -0.00001
O6 0.11334 -0.02678 0.06440
O7 0.00222 -0.00252 -0.00052
O8 -0.00039 0.00054 0.00134
O9 -0.00069 0.00019 -0.00094
O10 -0.00079 -0.00041 0.00080
O11 0.00010 0.00123 0.00049
O12 -0.00127 -0.00019 -0.00109
O13 -0.00026 0.00082 0.00123
O14 -0.00082 0.00006 -0.00174
O15 -0.00059 0.00114 0.00271
O16 0.00176 0.00048 -0.00252
O17 -0.00144 -0.00069 -0.00186
O18 -0.00057 0.00186 0.00230
O19 -0.00102 0.00039 -0.00099
O20 -0.02506 0.00336 0.00039
O21 0.00123 -0.00076 0.00044
O22 0.00017 0.00048 -0.00129
O23 0.00050 0.01404 0.00301
O24 0.00239 0.00044 -0.00241
Na1 0.00145 -0.00096 0.00016
Na2 0.00018 0.00034 0.00068
Na3 0.00253 -0.00141 0.00223
P1 -0.00351 0.00079 -0.00023
V1 0.00124 -0.00424 -0.00234
V2 -0.10174 0.01462 -0.07120
As1 -0.00257 0.00360 -0.00009
Nb1 0.00143 -0.00084 0.00196
Nb2 0.00263 0.00214 0.00204
Cs1 0.00066 -0.00095 0.00001
Cs2 0.00028 0.00330 -0.00337
Cs3 0.00028 0.00037 -0.00040
Cs4 0.00008 0.00084 0.00020
Cs5 -0.00179 -0.00338 -0.00639
Cs6 -0.00077 0.00009 0.00014
Cs7 0.00099 0.00028 0.00143
Cs8 0.00158 0.00005 -0.00166
Cs9 -0.00027 0.00045 -0.00035
Cs10 -0.00228 0.00481 -0.00664
Cs11 0.00002 -0.00027 0.00088
Cs12 -0.00093 0.00273 0.00074
Cs13 0.00182 -0.00021 0.00104
Cs14 -0.00123 -0.00020 0.00005
Cs15 0.00037 -0.00063 -0.00038

O7 moved by 0.01500 0.00000 0.00000; energy -123986.018326
O1 0.00135 0.00093 -0.00007
O2 0.01244 -0.03009 -0.00155
O3 0.00045 0.00033 -0.00031
O4 0.00017 -0.00119 0.00085
O5 -0.01130 0.01153 0.00535
O6 0.00264 -0.00069 -0.00195
O7 -0.08337 0.06339 -0.01168
O8 0.00003 0.00013 0.00020
O9 0.00289 -0.00144 0.00365
O10 -0.01360 0.00794 -0.00094
O11 -0.00161 0.00090 0.00001
O12 0.00036 0.00010 0.00022
O13 -0.00284 0.00211 0.00330
O14 0.00176 0.00002 0.00027
O15 -0.00212 0.00090 -0.00166
O16 -0.00205 -0.00150 -0.00080
O17 0.00386 0.00098 0.00022
O18 0.00010 0.00055 -0.00021
O19 0.00850 -0.00463 0.00060
O20 0.00098 0.00143 0.00018
O21 -0.00064 -0.00163 0.00155
O22 0.00103 -0.00061 -0.00005
O23 -0.00026 0.00012 -0.00150
O24 -0.00043 0.00048 -0.00236
Na1 0.00074 -0.00144 0.00071
Na2 0.00734 0.00069 0.00548
Na3 0.00023 -0.00078 0.00139
P1 0.00252 0.00041 -0.00135
V1 0.00205 -0.00309 0.00098
V2 -0.00259 -0.00026 0.00039
As1 0.07231 -0.05130 -0.00132
Nb1 -0.00648 0.00327 0.00055
Nb2 -0.00212 0.00126 -0.00328
Cs1 0.00710 0.00032 0.00181
Cs2 0.00118 0.00121 0.00153
Cs3 -0.00049 0.00056 0.00073
Cs4 -0.00001 0.00167 -0.00253
Cs5 0.00084 -0.00154 0.00256
Cs6 0.00092 0.00012 -0.00027
Cs7 -0.00590 -0.00157 -0.00057
Cs8 0.00031 0.00035 0.00061
Cs9 -0.00055 0.00051 -0.00127
Cs10 -0.00036 -0.00001 0.00103
Cs11 0.00294 0.00005 -0.00202
Cs12 0.00008 0.00017 0.00084
Cs13 0.00021 0.00001 -0.00021
Cs14 0.00164 -0.00006 -0.00021
Cs15 -0.00025 -0.00064 0.00110

O7 moved by -0.01500 0.00000 0.00000; energy -123986.018283
O1 -0.00093 -0.00080 0.00143
O2 -0.01285 0.03157 0.00011
O3 0.00030 0.00031 -0.00020
O4 -0.00041 -0.00131 0.00063
O5 0.01206 -0.01325 -0.00432
O6 0.00018 0.00091 0.00015
O7 0.08573 -0.06714 0.01272
O8 0.00057 -0.00065 -0.00077
O9 -0.00285 0.00057 0.00086
O10 0.01068 -0.00994 0.00594
O11 0.00243 0.00299 -0.00378
O12 0.00030 0.00011 -0.00012
O13 0.00045 0.00095 0.00086
O14 -0.00226 0.00041 0.00231
O15 0.00112 0.00001 0.00004
O16 0.00074 0.00025 0.00173
O17 -0.00446 -0.00125 0.00050
O18 0.00005 0.00048 -0.00075
O19 -0.00936 0.00710 -0.00031
O20 -0.00295 0.00036 -0.00282
O21 0.00093 -0.00159 0.00091
O22 -0.00005 0.00023 -0.00095
O23 -0.00074 0.00014 -0.00150
O24 0.00037 0.00008 -0.00251
Na1 0.00080 -0.00146 0.00100
Na2 -0.00862 -0.00132 -0.00378
Na3 0.00170 -0.00017 0.00261
P1 -0.00225 0.00176 -0.00122
V1 -0.00134 -0.00354 0.00241
V2 0.00080 -0.00017 0.00147
As1 -0.07329 0.05761 -0.00352
Nb1 0.00680 -0.00533 -0.00277
Nb2 0.00118 0.00165 -0.00157
Cs1 -0.00637 -0.00220 -0.00536
Cs2 0.00059 -0.00079 -0.00081
Cs3 -0.00045 0.00056 0.00091
Cs4 0.00006 0.00013 0.00025
Cs5 -0.00126 0.00075 -0.00045
Cs6 -0.00044 -0.00006 -0.00031
Cs7 0.00715 0.00231 -0.00060
Cs8 -0.00064 0.00025 0.00134
Cs9 -0.00007 0.00089 -0.00236
Cs10 -0.00038 0.00006 0.00007
Cs11 -0.00266 -0.00077 0.00034
Cs12 0.00009 0.00010 0.00044
Cs13 0.00182 0.00020 0.00025
Cs14 -0.00316 -0.00036 -0.00011
Cs15 0.00092 -0.00070 0.00161

O7 moved by 0.00041 0.01499 0.00000; energy -123986.015551
O1 0.00049 -0.00111 0.00080
O2 -0.02320 0.01098 -0.00047
O3 0.00037 -0.00003 -0.00004
O4 -0.00019 -0.00186 0.00011
O5 0.00701 0.02864 0.02216
O6 0.00179 -0.00079 -0.00099
O7 0.06824 -0.45759 -0.00259
O8 -0.00036 0.00352 0.00041
O9 0.00044 -0.00400 0.00263
O10 0.00178 0.02584 -0.01838
O11 0.00137 0.00406 -0.00904
O12 0.00007 -0.00018 0.00048
O13 -0.00168 0.00238 0.00370
O14 -0.00055 0.00278 0.00337
O15 0.00076 0.00107 -0.00094
O16 -0.00069 0.00090 0.00066
O17 0.00268 0.00300 0.00008
O18 -0.00018 0.00030 -0.00151
O19 -0.00575 0.00239 -0.00036
O20 0.00050 -0.00042 0.00003
O21 0.00037 0.00003 0.00039
O22 0.00017 0.00437 -0.00212
O23 -0.00060 0.00050 -0.00110
O24 -0.00010 0.00082 -0.00235
Na1 0.00085 -0.00105 0.00074
Na2 0.00014 0.00679 0.00245
Na3 -0.00148 -0.00338 0.00022
P1 0.00023 -0.00155 -0.00170
V1 -0.00089 -0.00722 0.00486
V2 -0.00166 -0.00025 -0.00018
As1 -0.05336 0.38070 0.00112
Nb1 0.00081 -0.00693 -0.00166
Nb2 -0.00021 0.00295 -0.00318
Cs1 0.00132 0.00367 -0.00114
Cs2 0.00219 -0.00260 -0.00143
Cs3 -0.00035 0.00018 0.00087
Cs4 0.00190 -0.00229 0.00095
Cs5 -0.00132 0.00363 0.00188
Cs6 0.00044 0.00115 0.00061
Cs7 -0.00006 0.00206 -0.00029
Cs8 -0.00001 0.00152 -0.00034
Cs9 -0.00167 -0.00235 -0.00038
Cs10 -0.00044 0.00036 0.00044
Cs11 -0.00037 0.00282 -0.00123
Cs12 0.00001 -0.00018 0.00065
Cs13 0.00093 -0.00069 -0.00034
Cs14 -0.00038 -0.00191 0.00016
Cs15 0.00063 -0.00104 0.00198

O7 moved by -0.00041 -0.01499 0.00000; energy -123986.015808
O1 -0.00006 0.00122 0.00056
O2 0.02253 -0.01002 -0.00098
O3 0.00038 0.00066 -0.00047
O4 -0.00004 -0.00066 0.00136
O5 -0.00592 -0.02942 -0.02032
O6 0.00104 0.00099 -0.00082
O7 -0.05779 0.41578 0.00368
O8 0.00094 -0.00398 -0.00092
O9 -0.00041 0.00308 0.00191
O10 -0.00452 -0.02685 0.02257
O11 -0.00054 -0.00012 0.00528
O12 0.00058 0.00038 -0.00037
O13 -0.00072 0.00071 0.00049
O14 0.00007 -0.00231 -0.00080
O15 -0.00180 -0.00014 -0.00067
O16 -0.00061 -0.00211 0.00029
O17 -0.00336 -0.00324 0.00063
O18 0.00034 0.00074 0.00058
O19 0.00480 0.00026 0.00065
O20 -0.00247 0.00217 -0.00270
O21 -0.00008 -0.00322 0.00206
O22 0.00089 -0.00471 0.00108
O23 -0.00040 -0.00025 -0.00189
O24 0.00004 -0.00025 -0.00250
Na1 0.00068 -0.00185 0.00096
Na2 -0.00193 -0.00746 -0.00147
Na3 0.00334 0.00243 0.00373
P1 0.00004 0.00366 -0.00088
V1 0.00163 0.00054 -0.00151
V2 -0.00014 -0.00015 0.00204
As1 0.04420 -0.33752 -0.00577
Nb1 -0.00050 0.00472 -0.00055
Nb2 -0.00074 0.00001 -0.00170
Cs1 -0.00027 -0.00545 -0.00209
Cs2 -0.00037 0.00303 0.00213
Cs3 -0.00059 0.00095 0.00076
Cs4 -0.00180 0.00407 -0.00320
Cs5 0.00102 -0.00442 0.00015
Cs6 0.00004 -0.00106 -0.00119
Cs7 0.00134 -0.00121 -0.00086
Cs8 -0.00031 -0.00090 0.00228
Cs9 0.00102 0.00372 -0.00321
Cs10 -0.00030 -0.00031 0.00065
Cs11 0.00056 -0.00352 -0.00032
Cs12 0.00016 0.00044 0.00062
Cs13 0.00110 0.00089 0.00036
Cs14 -0.00111 0.00096 -0.00040
Cs15 0.00003 -0.00031 0.00073

O7 moved by 0.00404 0.00004 0.01445; energy -123986.018274
O1 0.00001 -0.00043 0.00236
O2 0.00187 -0.00657 -0.01331
O3 -0.00020 -0.00040 0.00252
O4 -0.00048 -0.00184 0.00188
O5 0.00051 0.03280 0.00147
O6 0.00141 0.00031 0.00012
O7 -0.03362 0.01224 -0.08411
O8 0.00053 -0.00051 0.00073
O9 0.00092 -0.00350 0.00461
O10 -0.00559 -0.02541 -0.00131
O11 -0.00118 -0.00416 0.00599
O12 -0.00044 0.00100 0.00293
O13 -0.00175 0.00288 0.00496
O14 -0.00052 0.00151 -0.00433
O15 -0.00273 0.00017 -0.00001
O16 -0.00018 0.00010 0.00265
O17 0.00022 0.00034 -0.00238
O18 0.00107 0.00117 0.00379
O19 0.00380 -0.00257 -0.00320
O20 0.00141 0.00232 0.00138
O21 0.00034 -0.00126 0.00256
O22 0.00208 0.00091 -0.00218
O23 -0.00038 0.00074 -0.00069
O24 0.00023 0.00055 0.00081
Na1 0.00053 -0.00146 -0.00077
Na2 0.00608 0.00176 0.01328
Na3 -0.00108 -0.00144 0.00102
P1 0.00018 -0.00070 -0.00543
V1 0.00249 -0.00074 -0.00376
V2 -0.00129 -0.00078 -0.00252
As1 0.02047 -0.01319 0.06393
Nb1 -0.00231 0.00052 0.00636
Nb2 0.00031 0.00209 -0.00670
Cs1 0.00689 0.00098 0.00532
Cs2 0.00214 -0.00009 0.00071
Cs3 -0.00057 0.00064 -0.00097
Cs4 -0.00078 0.00147 -0.00081
Cs5 0.00185 -0.00040 0.00280
Cs6 0.00005 0.00049 -0.00227
Cs7 -0.00132 0.00017 0.00248
Cs8 -0.00002 -0.00005 -0.00198
Cs9 0.00021 0.00133 -0.00196
Cs10 -0.00016 0.00002 -0.00137
Cs11 -0.00202 -0.00073 0.00462
Cs12 0.00012 0.00015 -0.00095
Cs13 0.00102 -0.00040 -0.00153
Cs14 -0.00002 0.00010 0.00283
Cs15 -0.00009 -0.00020 0.00041

O7 moved by -0.00404 -0.00004 -0.01445; energy -123986.018249
O1 0.00041 0.00056 -0.00100
O2 -0.00183 0.00725 0.01193
O3 0.00095 0.00104 -0.00303
O4 0.00025 -0.00065 -0.00040
O5 0.00041 -0.03393 -0.00040
O6 0.00142 -0.00010 -0.00194
O7 0.03505 -0.01489 0.08436
O8 0.00006 -0.00002 -0.00130
O9 -0.00089 0.00265 -0.00009
O10 0.00286 0.02384 0.00633
O11 0.00199 0.00797 -0.00966
O12 0.00110 -0.00079 -0.00283
O13 -0.00064 0.00017 -0.00080
O14 0.00002 -0.00110 0.00696
O15 0.00169 0.00075 -0.00162
O16 -0.00112 -0.00135 -0.00172
O17 -0.00084 -0.00062 0.00311
O18 -0.00091 -0.00013 -0.00474
O19 -0.00474 0.00513 0.00347
O20 -0.00337 -0.00053 -0.00403
O21 -0.00005 -0.00197 -0.00010
O22 -0.00108 -0.00130 0.00117
O23 -0.00062 -0.00048 -0.00230
O24 -0.00029 0.00000 -0.00568
Na1 0.00100 -0.00145 0.00248
Na2 -0.00670 -0.00236 -0.01104
Na3 0.00298 0.00049 0.00298
P1 0.00009 0.00288 0.00286
V1 -0.00173 -0.00586 0.00711
V2 -0.00051 0.00036 0.00438
As1 -0.02202 0.01823 -0.06859
Nb1 0.00263 -0.00262 -0.00863
Nb2 -0.00126 0.00082 0.00184
Cs1 -0.00629 -0.00291 -0.00884
Cs2 -0.00036 0.00052 0.00004
Cs3 -0.00038 0.00049 0.00260
Cs4 0.00084 0.00034 -0.00150
Cs5 -0.00215 -0.00040 -0.00075
Cs6 0.00043 -0.00044 0.00170
Cs7 0.00258 0.00061 -0.00364
Cs8 -0.00030 0.00064 0.00391
Cs9 -0.00083 0.00007 -0.00167
Cs10 -0.00058 0.00003 0.00246
Cs11 0.00241 -0.00001 -0.00636
Cs12 0.00006 0.00012 0.00223
Cs13 0.00101 0.00062 0.00157
Cs14 -0.00150 -0.00055 -0.00316
Cs15 0.00075 -0.00114 0.00231

O8 moved by 0.01500 0.00000 0.00000; energy -123986.018140
O1 0.00005 -0.00013 0.00020
O2 -0.00096 0.00061 -0.00005
O3 0.00003 -0.00078 0.00117
O4 -0.00128 -0.00171 0.00130
O5 -0.00161 -0.00206 -0.00081
O6 0.00594 -0.00052 -0.00144
O7 0.00126 -0.00314 0.00102
O8 -0.10694 0.12096 0.03086
O9 -0.00001 -0.00051 0.00207
O10 -0.00172 -0.00108 0.00235
O11 -0.01672 -0.00029 0.01602
O12 0.00011 -0.00089 -0.00045
O13 -0.00135 0.00174 0.00215
O14 -0.00021 0.00031 0.00048
O15 0.01528 -0.02396 -0.00563
O16 0.00018 -0.00041 0.00023
O17 0.00136 -0.00057 0.00158
O18 -0.01593 0.00528 -0.01781
O19 -0.00056 0.00187 0.00007
O20 -0.00075 -0.00022 -0.00223
O21 0.00098 -0.00076 0.00194
O22 0.00402 0.00121 -0.00414
O23 0.00743 -0.00707 0.00032
O24 0.00065 0.00098 -0.00172
Na1 0.00211 -0.00073 0.00112
Na2 0.00034 0.00055 0.00015
Na3 0.00774 -0.00240 0.00012
P1 -0.00085 0.00004 -0.00143
V1 0.10871 -0.09374 -0.02263
V2 -0.00507 0.00639 0.00054
As1 0.00055 0.00455 -0.00173
Nb1 -0.00233 -0.00282 0.00018
Nb2 0.00003 0.00234 -0.00201
Cs1 0.00053 -0.00093 -0.00168
Cs2 0.00190 -0.00191 -0.00133
Cs3 0.00228 -0.00062 -0.00056
Cs4 0.00005 0.00091 -0.00135
Cs5 -0.00155 0.00076 -0.00006
Cs6 -0.00005 0.00039 -0.00053
Cs7 0.00006 0.00065 -0.00029
Cs8 0.00173 0.00274 0.00100
Cs9 -0.00038 0.00067 -0.00163
Cs10 -0.00168 0.00120 0.00132
Cs11 0.00007 -0.00034 -0.00065
Cs12 -0.00202 -0.00090 0.00254
Cs13 0.00116 -0.00031 0.00084
Cs14 0.00178 -0.00171 0.00012
Cs15 -0.00434 -0.00371 0.00045

O8 moved by -0.01500 0.00000 0.00000; energy -123986.018136
O1 0.00038 0.00025 0.00116
O2 0.00084 0.00020 -0.00143
O3 0.00070 0.00140 -0.00165
O4 0.00104 -0.00079 0.00018
O5 0.00248 0.00052 0.00190
O6 -0.00307 0.00072 -0.00037
O7 0.00181 -0.00185 0.00038
O8 0.10659 -0.12274 -0.03142
O9 0.00005 -0.00039 0.00245
O10 -0.00114 -0.00069 0.00254
O11 0.01748 0.00391 -0.01971
O12 0.00055 0.00107 0.00053
O13 -0.00105 0.00133 0.00203
O14 -0.00029 0.00014 0.00209
O15 -0.01634 0.02560 0.00419
O16 -0.00147 -0.00083 0.00071
O17 -0.00196 0.00032 -0.00086
O18 0.01600 -0.00440 0.01674
O19 -0.00038 0.00069 0.00020
O20 -0.00123 0.00197 -0.00044
O21 -0.00069 -0.00245 0.00051
O22 -0.00299 -0.00155 0.00306
O23 -0.00832 0.00720 -0.00326
O24 -0.00071 -0.00041 -0.00313
Na1 -0.00055 -0.00217 0.00059
Na2 -0.00207 -0.00116 0.00086
Na3 -0.00538 0.00102 0.00345
P1 0.00112 0.00209 -0.00116
V1 -0.10720 0.08865 0.02639
V2 0.00325 -0.00672 0.00130
As1 -0.00260 0.00305 -0.00311
Nb1 0.00263 0.00067 -0.00237
Nb2 -0.00098 0.00060 -0.00284
Cs1 0.00053 -0.00085 -0.00154
Cs2 -0.00040 0.00225 0.00192
Cs3 -0.00316 0.00169 0.00226
Cs4 0.00002 0.00087 -0.00093
Cs5 0.00126 -0.00152 0.00207
Cs6 0.00053 -0.00032 -0.00005
Cs7 0.00119 0.00015 -0.00086
Cs8 -0.00205 -0.00211 0.00093
Cs9 -0.00026 0.00071 -0.00198
Cs10 0.00092 -0.00114 -0.00022
Cs11 0.00011 -0.00034 -0.00087
Cs12 0.00218 0.00116 -0.00126
Cs13 0.00087 0.00051 -0.00079
Cs14 -0.00328 0.00127 -0.00048
Cs15 0.00504 0.00235 0.00225

O8 moved by 0.00041 0.01499 0.00000; energy -123986.016139
O1 0.00048 0.00087 0.00140
O2 0.00130 0.00208 0.00013
O3 0.00040 0.00322 -0.00284
O4 0.00084 -0.00089 -0.00017
O5 0.00252 0.00521 0.00816
O6 0.00051 0.00340 -0.00149
O7 0.00191 0.00122 0.00032
O8 0.12419 -0.38050 -0.09081
O9 0.00020 -0.00032 0.00311
O10 -0.00128 -0.00063 0.00460
O11 0.01205 0.04188 -0.02944
O12 0.00043 0.00300 0.00033
O13 -0.00094 0.00156 0.00299
O14 -0.00029 -0.00004 0.00263
O15 -0.04979 -0.01274 -0.00450
O16 -0.00122 -0.00139 0.00159
O17 -0.00060 -0.00161 0.00007
O18 0.01659 0.00786 0.04410
O19 0.00025 -0.00006 -0.00181
O20 -0.00182 0.00438 -0.00064
O21 -0.00102 -0.00369 0.00097
O22 -0.00131 -0.00393 0.00262
O23 -0.00662 0.00390 -0.00374
O24 0.00032 -0.00180 -0.00034
Na1 -0.00180 -0.00470 -0.00081
Na2 -0.00293 -0.00449 0.00287
Na3 0.00280 0.00240 0.00077
P1 0.00099 0.00324 -0.00395
V1 -0.09485 0.33370 0.07244
V2 0.00121 -0.00745 0.00272
As1 -0.00427 -0.00086 -0.00786
Nb1 0.00086 0.00289 -0.00183
Nb2 -0.00105 -0.00016 -0.00307
Cs1 0.00037 -0.00107 -0.00185
Cs2 -0.00210 0.00435 0.00037
Cs3 -0.00101 0.00721 0.00344
Cs4 -0.00014 0.00119 -0.00161
Cs5 0.00231 -0.00424 0.00399
Cs6 0.00054 -0.00070 -0.00020
Cs7 0.00106 -0.00056 -0.00141
Cs8 -0.00095 -0.01162 0.00176
Cs9 -0.00012 0.00104 -0.00229
Cs10 0.00177 -0.00332 -0.00150
Cs11 0.00027 -0.00062 -0.00129
Cs12 -0.00070 0.00336 0.00124
Cs13 0.00114 0.00115 -0.00255
Cs14 -0.00100 0.00553 0.00158
Cs15 0.00050 0.00269 0.00176

O8 moved by -0.00041 -0.01499 0.00000; energy -123986.016263
O1 -0.00006 -0.00074 -0.00003
O2 -0.00142 -0.00124 -0.00160
O3 0.00037 -0.00257 0.00231
O4 -0.00105 -0.00159 0.00163
O5 -0.00164 -0.00672 -0.00712
O6 0.00226 -0.00316 -0.00033
O7 0.00116 -0.00622 0.00105
O8 -0.11375 0.35653 0.08327
O9 -0.00015 -0.00058 0.00145
O10 -0.00157 -0.00113 0.00029
O11 -0.01093 -0.03725 0.02503
O12 0.00022 -0.00276 -0.00018
O13 -0.00146 0.00151 0.00120
O14 -0.00020 0.00048 0.00000
O15 0.04775 0.01295 0.00267
O16 -0.00009 0.00014 -0.00063
O17 0.00000 0.00134 0.00065
O18 -0.01597 -0.00695 -0.04417
O19 -0.00118 0.00257 0.00207
O20 -0.00011 -0.00260 -0.00200
O21 0.00129 0.00045 0.00149
O22 0.00224 0.00354 -0.00358
O23 0.00557 -0.00352 0.00072
O24 -0.00038 0.00234 -0.00452
Na1 0.00331 0.00178 0.00249
Na2 0.00115 0.00385 -0.00181
Na3 -0.00047 -0.00373 0.00288
P1 -0.00070 -0.00107 0.00136
V1 0.08560 -0.31642 -0.06171
V2 -0.00300 0.00693 -0.00085
As1 0.00223 0.00843 0.00302
Nb1 -0.00051 -0.00495 -0.00043
Nb2 0.00010 0.00306 -0.00184
Cs1 0.00068 -0.00070 -0.00138
Cs2 0.00379 -0.00400 0.00031
Cs3 0.00011 -0.00610 -0.00169
Cs4 0.00021 0.00059 -0.00068
Cs5 -0.00255 0.00345 -0.00193
Cs6 -0.00006 0.00076 -0.00038
Cs7 0.00019 0.00134 0.00025
Cs8 0.00061 0.01209 0.00016
Cs9 -0.00051 0.00033 -0.00133
Cs10 -0.00247 0.00336 0.00256
Cs11 -0.00008 -0.00006 -0.00025
Cs12 0.00086 -0.00309 0.00006
Cs13 0.00089 -0.00092 0.00255
Cs14 -0.00054 -0.00587 -0.00203
Cs15 0.00030 -0.00395 0.00099

O8 moved by 0.00404 0.00004 0.01445; energy -123986.018425
O1 -0.00007 -0.00006 0.00146
O2 0.00082 0.00113 0.00052
O3 0.00143 0.00046 -0.00187
O4 -0.00143 -0.00252 0.00298
O5 0.00106 0.00344 0.00402
O6 0.00249 0.00060 -0.00262
O7 0.00193 -0.00203 0.00166
O8 0.00153 -0.05233 -0.07119
O9 0.00046 -0.00111 0.00499
O10 -0.00161 -0.00104 0.00486
O11 0.01014 -0.00521 -0.01977
O12 -0.00017 0.00051 0.00112
O13 -0.00143 0.00232 0.00343
O14 -0.00021 0.00033 0.00415
O15 -0.00921 -0.00754 -0.00825
O16 0.00021 -0.00033 0.00174
O17 0.00148 -0.00110 0.00126
O18 -0.01005 0.02173 -0.00134
O19 -0.00064 -0.00010 -0.00083
O20 -0.00192 0.00098 -0.00412
O21 0.00122 -0.00073 0.00373
O22 -0.00193 -0.00164 0.00120
O23 0.00213 -0.00190 -0.00440
O24 0.00106 0.00150 -0.00084
Na1 0.00026 -0.00211 0.00043
Na2 -0.00057 -0.00066 0.00189
Na3 0.00107 0.00011 0.00800
P1 -0.00082 -0.00043 -0.00377
V1 0.00531 0.03701 0.08430
V2 -0.00215 0.00120 0.00455
As1 -0.00277 0.00250 -0.00663
Nb1 0.00051 0.00151 -0.00351
Nb2 0.00035 0.00277 -0.00551
Cs1 0.00012 -0.00062 -0.00302
Cs2 -0.00045 -0.00047 0.00285
Cs3 0.00011 0.00149 0.00471
Cs4 -0.00019 0.00087 -0.00292
Cs5 -0.00049 -0.00039 0.00234
Cs6 -0.00012 0.00053 -0.00127
Cs7 0.00085 -0.00024 -0.00126
Cs8 0.00032 -0.00038 0.00346
Cs9 -0.00032 0.00081 -0.00340
Cs10 0.00009 -0.00064 0.00028
Cs11 0.00031 -0.00024 -0.00223
Cs12 0.00116 0.00064 0.00029
Cs13 0.00138 -0.00022 -0.00171
Cs14 -0.00106 0.00225 -0.00371
Cs15 -0.00018 -0.00069 0.00396

O8 moved by -0.00404 -0.00004 -0.01445; energy -123986.018429
O1 0.00050 0.00018 -0.00011
O2 -0.00095 -0.00033 -0.00199
O3 -0.00069 0.00015 0.00135
O4 0.00118 0.00001 -0.00149
O5 -0.00018 -0.00504 -0.00296
O6 0.00035 -0.00040 0.00082
O7 0.00113 -0.00295 -0.00027
O8 -0.00163 0.05342 0.07114
O9 -0.00043 0.00023 -0.00048
O10 -0.00125 -0.00073 0.00003
O11 -0.00936 0.00893 0.01633
O12 0.00083 -0.00033 -0.00104
O13 -0.00097 0.00075 0.00074
O14 -0.00028 0.00012 -0.00157
O15 0.00860 0.00845 0.00675
O16 -0.00150 -0.00090 -0.00083
O17 -0.00212 0.00086 -0.00053
O18 0.00997 -0.02024 0.00023
O19 -0.00029 0.00267 0.00113
O20 -0.00005 0.00077 0.00149
O21 -0.00091 -0.00245 -0.00127
O22 0.00296 0.00128 -0.00222
O23 -0.00312 0.00215 0.00141
O24 -0.00111 -0.00092 -0.00405
Na1 0.00130 -0.00078 0.00130
Na2 -0.00117 0.00005 -0.00091
Na3 0.00089 -0.00113 -0.00405
P1 0.00108 0.00254 0.00123
V1 -0.00423 -0.04530 -0.08197
V2 0.00034 -0.00159 -0.00270
As1 0.00075 0.00511 0.00181
Nb1 -0.00020 -0.00366 0.00128
Nb2 -0.00129 0.00019 0.00067
Cs1 0.00095 -0.00116 -0.00019
Cs2 0.00212 0.00082 -0.00223
Cs3 -0.00082 -0.00048 -0.00257
Cs4 0.00027 0.00092 0.00065
Cs5 0.00021 -0.00036 -0.00038
Cs6 0.00059 -0.00045 0.00070
Cs7 0.00040 0.00104 0.00010
Cs8 -0.00064 0.00102 -0.00151
Cs9 -0.00032 0.00057 -0.00020
Cs10 -0.00084 0.00071 0.00085
Cs11 -0.00013 -0.00045 0.00072
Cs12 -0.00099 -0.00039 0.00101
Cs13 0.00065 0.00042 0.00176
Cs14 -0.00046 -0.00269 0.00326
Cs15 0.00087 -0.00067 -0.00125

O9 moved by 0.01500 0.00000 0.00000; energy -123986.018449
O1 0.00594 -0.00515 0.01971
O2 0.00223 0.00094 0.00203
O3 0.00020 0.00014 -0.00054
O4 -0.00923 -0.01425 -0.00478
O5 0.00154 -0.00045 0.00138
O6 0.00154 0.00008 -0.00019
O7 0.00441 -0.00214 0.00085
O8 0.00026 -0.00007 0.00020
O9 -0.06548 0.03143 -0.07707
O10 0.00202 -0.00085 0.00161
O11 0.00030 0.00169 -0.00108
O12 -0.01496 0.01461 0.00050
O13 0.00103 -0.00015 -0.00022
O14 -0.00310 0.00042 -0.00007
O15 -0.00052 0.00047 -0.00015
O16 0.00167 -0.00039 0.00154
O17 -0.00355 -0.00106 0.00277
O18 0.00022 0.00095 0.00050
O19 -0.00132 0.00232 0.00029
O20 -0.00084 0.00112 -0.00123
O21 0.00186 -0.00128 0.00000
O22 0.00012 -0.00124 -0.00003
O23 -0.00054 0.00015 -0.00109
O24 0.00073 0.00002 -0.00338
Na1 0.00147 -0.00164 0.00115
Na2 -0.00111 -0.00040 0.00029
Na3 0.00077 -0.00034 0.00172
P1 -0.00406 0.00206 0.00017
V1 0.00041 -0.00336 0.00049
V2 -0.00108 -0.00027 0.00055
As1 -0.00561 0.00323 -0.00286
Nb1 0.00446 -0.00102 -0.00138
Nb2 0.07298 -0.01759 0.05761
Cs1 0.00809 -0.00841 0.00154
Cs2 0.00102 0.00023 -0.00042
Cs3 -0.00001 0.00062 0.00076
Cs4 0.00092 -0.00093 -0.00148
Cs5 0.00004 -0.00049 -0.00016
Cs6 -0.00508 -0.00029 0.00210
Cs7 0.00333 0.00013 -0.00202
Cs8 -0.00014 0.00033 0.00004
Cs9 -0.00176 0.00269 -0.00152
Cs10 -0.00091 -0.00057 -0.00044
Cs11 0.00072 -0.00187 0.00114
Cs12 -0.00046 0.00063 -0.00016
Cs13 0.00279 0.00062 0.00107
Cs14 -0.00164 -0.00003 -0.00069
Cs15 0.00035 -0.00067 0.00097

O9 moved by -0.01500 0.00000 0.00000; energy -123986.018454
O1 -0.00520 0.00541 -0.01875
O2 -0.00235 -0.00011 -0.00347
O3 0.00053 0.00049 0.00004
O4 0.00885 0.01140 0.00628
O5 -0.00064 -0.00108 -0.00026
O6 0.00129 0.00014 -0.00160
O7 -0.00133 -0.00283 0.00057
O8 0.00032 -0.00042 -0.00074
O9 0.06445 -0.03166 0.08072
O10 -0.00486 -0.00090 0.00330
O11 0.00051 0.00218 -0.00264
O12 0.01541 -0.01428 -0.00023
O13 -0.00343 0.00320 0.00435
O14 0.00260 0.00002 0.00265
O15 -0.00050 0.00045 -0.00145
O16 -0.00296 -0.00086 -0.00063
O17 0.00289 0.00079 -0.00201
O18 -0.00005 0.00010 -0.00141
O19 0.00038 0.00023 0.00000
O20 -0.00112 0.00066 -0.00139
O21 -0.00157 -0.00193 0.00243
O22 0.00089 0.00087 -0.00098
O23 -0.00046 0.00011 -0.00188
O24 -0.00079 0.00054 -0.00151
Na1 0.00010 -0.00129 0.00055
Na2 -0.00064 -0.00023 0.00072
Na3 0.00111 -0.00062 0.00225
P1 0.00432 0.00010 -0.00270
V1 0.00032 -0.00327 0.00283
V2 -0.00072 -0.00016 0.00129
As1 0.00355 0.00434 -0.00202
Nb1 -0.00411 -0.00109 -0.00086
Nb2 -0.07284 0.02038 -0.06171
Cs1 -0.00680 0.00630 -0.00456
Cs2 0.00077 0.00019 0.00112
Cs3 -0.00091 0.00052 0.00086
Cs4 -0.00077 0.00276 -0.00075
Cs5 -0.00031 -0.00029 0.00215
Cs6 0.00553 0.00035 -0.00264
Cs7 -0.00207 0.00067 0.00089
Cs8 -0.00018 0.00027 0.00187
Cs9 0.00109 -0.00131 -0.00206
Cs10 0.00015 0.00061 0.00152
Cs11 -0.00079 0.00105 -0.00260
Cs12 0.00062 -0.00035 0.00142
Cs13 -0.00075 -0.00041 -0.00101
Cs14 0.00011 -0.00038 0.00034
Cs15 0.00032 -0.00068 0.00173

O9 moved by 0.00041 0.01499 0.00000; energy -123986.018370
O1 -0.01676 -0.00721 0.00350
O2 0.00054 -0.00200 -0.00059
O3 0.00091 0.00050 -0.00134
O4 -0.00253 0.00900 -0.01810
O5 0.00006 -0.00171 -0.00027
O6 0.00155 -0.00007 -0.00158
O7 0.00061 -0.00597 -0.00218
O8 0.00023 -0.00011 -0.00094
O9 0.02966 -0.07594 0.10394
O10 -0.00145 -0.00362 0.00364
O11 0.00060 0.00225 -0.00294
O12 0.01532 -0.02045 -0.00178
O13 -0.00247 0.00330 0.00576
O14 0.00020 0.00480 0.00090
O15 -0.00040 0.00055 -0.00143
O16 -0.00022 0.00163 0.00167
O17 0.00021 0.00220 -0.00064
O18 -0.00017 0.00014 -0.00093
O19 -0.00038 0.00177 -0.00129
O20 -0.00127 0.00045 -0.00212
O21 0.00057 0.00104 0.00042
O22 0.00088 0.00083 -0.00128
O23 -0.00043 0.00012 -0.00216
O24 -0.00008 0.00134 -0.00109
Na1 0.00031 -0.00050 0.00060
Na2 -0.00067 -0.00005 0.00134
Na3 0.00103 -0.00067 0.00252
P1 0.00035 -0.00382 -0.00328
V1 0.00021 -0.00361 0.00285
V2 -0.00106 -0.00019 0.00231
As1 -0.00117 0.00883 -0.00239
Nb1 -0.00063 -0.00430 0.00054
Nb2 -0.01755 0.08551 -0.08023
Cs1 -0.00624 0.00828 -0.00445
Cs2 0.00085 0.00007 0.00092
Cs3 -0.00105 -0.00026 0.00180
Cs4 -0.00231 0.00029 -0.00408
Cs5 -0.00024 -0.00014 0.00233
Cs6 0.00055 0.00198 -0.00121
Cs7 0.00030 0.00297 0.00077
Cs8 -0.00012 0.00039 0.00223
Cs9 0.00154 -0.00161 -0.00232
Cs10 -0.00020 0.00087 0.00050
Cs11 -0.00003 0.00147 -0.00122
Cs12 0.00065 -0.00078 0.00158
Cs13 0.00050 -0.00576 -0.00271
Cs14 -0.00053 -0.00111 0.00050
Cs15 0.00034 -0.00075 0.00194

O9 moved by -0.00041 -0.01499 0.00000; energy -123986.018378
O1 0.01751 0.00741 -0.00209
O2 -0.00067 0.00283 -0.00087
O3 -0.00018 0.00013 0.00086
O4 0.00216 -0.01176 0.01915
O5 0.00082 0.00019 0.00138
O6 0.00128 0.00028 -0.00022
O7 0.00247 0.00103 0.00360
O8 0.00036 -0.00039 0.00039
O9 -0.02988 0.07628 -0.09918
O10 -0.00139 0.00186 0.00125
O11 0.00022 0.00162 -0.00079
O12 -0.01468 0.02080 0.00202
O13 0.00008 -0.00023 -0.00162
O14 -0.00071 -0.00438 0.00171
O15 -0.00062 0.00037 -0.00017
O16 -0.00108 -0.00287 -0.00076
O17 -0.00084 -0.00247 0.00139
O18 0.00033 0.00091 -0.00001
O19 -0.00055 0.00079 0.00158
O20 -0.00069 0.00133 -0.00050
O21 -0.00028 -0.00426 0.00201
O22 0.00012 -0.00122 0.00028
O23 -0.00057 0.00012 -0.00082
O24 0.00002 -0.00078 -0.00379
Na1 0.00125 -0.00244 0.00110
Na2 -0.00109 -0.00059 -0.00033
Na3 0.00086 -0.00029 0.00144
P1 -0.00008 0.00597 0.00074
V1 0.00053 -0.00302 0.00049
V2 -0.00074 -0.00023 -0.00049
As1 -0.00086 -0.00129 -0.00246
Nb1 0.00097 0.00220 -0.00282
Nb2 0.01636 -0.08359 0.07508
Cs1 0.00764 -0.01033 0.00145
Cs2 0.00094 0.00035 -0.00021
Cs3 0.00012 0.00141 -0.00017
Cs4 0.00247 0.00166 0.00185
Cs5 -0.00003 -0.00065 -0.00034
Cs6 -0.00007 -0.00192 0.00065
Cs7 0.00095 -0.00219 -0.00192
Cs8 -0.00020 0.00022 -0.00032
Cs9 -0.00218 0.00302 -0.00126
Cs10 -0.00055 -0.00085 0.00058
Cs11 0.00012 -0.00225 -0.00026
Cs12 -0.00048 0.00107 -0.00031
Cs13 0.00153 0.00601 0.00279
Cs14 -0.00100 0.00070 -0.00084
Cs15 0.00033 -0.00060 0.00076

O9 moved by 0.00404 0.00004 0.01445; energy -123986.016133
O1 0.05228 0.00561 0.00220
O2 0.00546 0.00164 0.00355
O3 -0.00225 -0.00128 0.00503
O4 -0.01598 -0.05409 -0.00702
O5 0.00079 0.00012 0.00451
O6 0.00240 -0.00013 0.00222
O7 0.00365 -0.00211 0.00267
O8 0.00010 0.00060 0.00262
O9 -0.09077 0.10344 -0.36142
O10 -0.00014 0.00067 0.00000
O11 -0.00049 0.00058 0.00251
O12 -0.02461 0.02744 0.03014
O13 -0.00057 0.00107 -0.00393
O14 -0.00267 -0.00122 -0.00259
O15 -0.00007 0.00054 0.00201
O16 0.00041 -0.00080 -0.00257
O17 -0.00133 -0.00133 0.00355
O18 0.00121 0.00259 0.00515
O19 -0.00100 -0.00153 0.00287
O20 0.00071 0.00205 0.00707
O21 0.00050 -0.00182 -0.00256
O22 0.00010 0.00245 0.00213
O23 -0.00093 0.00049 0.00120
O24 0.00028 -0.00012 -0.00502
Na1 0.00381 -0.00419 -0.00074
Na2 -0.00008 0.00048 -0.00275
Na3 0.00153 -0.00089 -0.00157
P1 -0.00155 0.00212 0.00278
V1 0.00019 -0.00359 -0.00494
V2 -0.00200 -0.00068 -0.00746
As1 -0.00658 0.00242 -0.00405
Nb1 0.00182 0.00029 -0.00145
Nb2 0.07324 -0.07640 0.32000
Cs1 0.00425 -0.00473 0.00295
Cs2 0.00047 -0.00023 -0.00331
Cs3 0.00202 0.00245 -0.00234
Cs4 -0.00019 -0.00193 0.00557
Cs5 -0.00076 0.00014 -0.00321
Cs6 -0.00195 -0.00029 0.00394
Cs7 0.00188 -0.00036 -0.00105
Cs8 -0.00009 0.00032 -0.00427
Cs9 -0.00063 0.00065 0.00469
Cs10 -0.00241 -0.00277 -0.00257
Cs11 0.00122 -0.00049 0.00698
Cs12 -0.00205 0.00251 -0.00254
Cs13 0.00165 0.00089 0.00443
Cs14 -0.00122 -0.00005 -0.00214
Cs15 0.00038 -0.00057 -0.00128

O9 moved by -0.00404 -0.00004 -0.01445; energy -123986.015943
O1 -0.05294 -0.00565 -0.00068
O2 -0.00554 -0.00082 -0.00503
O3 0.00301 0.00192 -0.00555
O4 0.01619 0.05270 0.00897
O5 0.00007 -0.00167 -0.00345
O6 0.00042 0.00035 -0.00405
O7 -0.00057 -0.00290 -0.00134
O8 0.00049 -0.00110 -0.00319
O9 0.09616 -0.11308 0.39029
O10 -0.00270 -0.00245 0.00485
O11 0.00131 0.00329 -0.00628
O12 0.02585 -0.02787 -0.03051
O13 -0.00184 0.00203 0.00816
O14 0.00216 0.00169 0.00513
O15 -0.00095 0.00038 -0.00364
O16 -0.00170 -0.00043 0.00356
O17 0.00071 0.00109 -0.00286
O18 -0.00105 -0.00157 -0.00612
O19 0.00007 0.00405 -0.00262
O20 -0.00267 -0.00029 -0.00973
O21 -0.00020 -0.00138 0.00505
O22 0.00092 -0.00278 -0.00318
O23 -0.00007 -0.00022 -0.00420
O24 -0.00034 0.00068 0.00022
Na1 -0.00230 0.00131 0.00243
Na2 -0.00166 -0.00111 0.00379
Na3 0.00037 -0.00009 0.00555
P1 0.00182 -0.00001 -0.00543
V1 0.00054 -0.00304 0.00833
V2 0.00021 0.00026 0.00934
As1 0.00452 0.00521 -0.00070
Nb1 -0.00151 -0.00242 -0.00070
Nb2 -0.07971 0.08794 -0.34989
Cs1 -0.00292 0.00266 -0.00603
Cs2 0.00132 0.00064 0.00404
Cs3 -0.00299 -0.00135 0.00399
Cs4 0.00034 0.00382 -0.00780
Cs5 0.00049 -0.00091 0.00524
Cs6 0.00252 0.00038 -0.00457
Cs7 -0.00073 0.00124 0.00030
Cs8 -0.00024 0.00028 0.00625
Cs9 -0.00004 0.00077 -0.00834
Cs10 0.00169 0.00286 0.00367
Cs11 -0.00112 -0.00024 -0.00850
Cs12 0.00225 -0.00228 0.00383
Cs13 0.00038 -0.00077 -0.00446
Cs14 -0.00029 -0.00037 0.00184
Cs15 0.00029 -0.00077 0.00400

O10 moved by 0.01500 0.00000 0.00000; energy -123986.018022
O1 0.00155 -0.00044 -0.00095
O2 0.02665 0.01017 -0.02994
O3 0.00051 0.00051 -0.00051
O4 0.00188 -0.00110 0.00077
O5 -0.01191 -0.00300 0.00621
O6 0.00193 0.00005 -0.00171
O7 -0.01055 0.00108 -0.00036
O8 0.00001 -0.00010 -0.00040
O9 0.00346 -0.00058 0.00262
O10 -0.12081 -0.06452 0.13927
O11 0.00024 0.00232 -0.00232
O12 0.00080 -0.00024 -0.00059
O13 -0.00249 0.00213 0.00262
O14 0.00352 0.00004 0.00296
O15 -0.00107 0.00047 -0.00165
O16 -0.00308 0.00054 -0.00216
O17 0.00230 -0.00087 0.00014
O18 -0.00014 0.00034 -0.00132
O19 -0.00005 0.00064 0.00077
O20 -0.00084 0.00075 -0.00089
O21 -0.00212 -0.00191 0.00149
O22 0.00175 0.00129 0.00013
O23 -0.00030 0.00008 -0.00179
O24 -0.00077 0.00028 -0.00327
Na1 0.00076 -0.00150 0.00107
Na2 -0.00012 0.00020 0.00017
Na3 0.00101 -0.00056 0.00135
P1 0.00392 0.00103 -0.00032
V1 0.00098 -0.00343 0.00247
V2 -0.00162 -0.00025 0.00126
As1 0.10773 0.05131 -0.10463
Nb1 -0.00377 -0.00154 -0.00192
Nb2 -0.00375 0.00192 -0.00159
Cs1 -0.00097 -0.00356 -0.00335
Cs2 0.00055 0.00139 0.00208
Cs3 -0.00047 0.00060 0.00107
Cs4 0.00164 0.00188 -0.00331
Cs5 -0.00068 -0.00152 0.00237
Cs6 0.00186 -0.00010 -0.00095
Cs7 -0.00549 0.00109 -0.00187
Cs8 -0.00003 0.00034 0.00141
Cs9 0.00613 0.00634 -0.00771
Cs10 -0.00039 -0.00006 0.00124
Cs11 0.00122 0.00007 -0.00048
Cs12 0.00013 0.00019 0.00160
Cs13 -0.00003 0.00010 0.00002
Cs14 0.00080 -0.00116 -0.00070
Cs15 0.00019 -0.00072 0.00158

O10 moved by -0.01500 0.00000 0.00000; energy -123986.018065
O1 -0.00112 0.00055 0.00230
O2 -0.02749 -0.00957 0.02927
O3 0.00024 0.00013 0.00000
O4 -0.00211 -0.00141 0.00069
O5 0.01279 0.00152 -0.00534
O6 0.00090 0.00016 -0.00010
O7 0.01373 -0.00589 0.00163
O8 0.00059 -0.00042 -0.00018
O9 -0.00341 -0.00033 0.00188
O10 0.11786 0.06395 -0.13771
O11 0.00059 0.00157 -0.00146
O12 -0.00013 0.00044 0.00067
O13 0.00009 0.00094 0.00156
O14 -0.00401 0.00042 -0.00033
O15 0.00007 0.00045 0.00004
O16 0.00177 -0.00177 0.00308
O17 -0.00289 0.00062 0.00059
O18 0.00030 0.00070 0.00035
O19 -0.00090 0.00190 -0.00048
O20 -0.00115 0.00102 -0.00175
O21 0.00241 -0.00129 0.00096
O22 -0.00076 -0.00164 -0.00113
O23 -0.00070 0.00018 -0.00121
O24 0.00071 0.00029 -0.00160
Na1 0.00078 -0.00141 0.00064
Na2 -0.00158 -0.00084 0.00086
Na3 0.00092 -0.00039 0.00263
P1 -0.00363 0.00110 -0.00224
V1 -0.00027 -0.00320 0.00092
V2 -0.00018 -0.00017 0.00060
As1 -0.10908 -0.04526 0.10297
Nb1 0.00407 -0.00059 -0.00033
Nb2 0.00279 0.00102 -0.00323
Cs1 0.00199 0.00180 0.00012
Cs2 0.00122 -0.00097 -0.00137
Cs3 -0.00047 0.00053 0.00058
Cs4 -0.00181 0.00005 0.00095
Cs5 0.00039 0.00076 -0.00037
Cs6 -0.00137 0.00017 0.00037
Cs7 0.00689 -0.00031 0.00075
Cs8 -0.00030 0.00026 0.00054
Cs9 -0.00664 -0.00473 0.00387
Cs10 -0.00035 0.00011 -0.00014
Cs11 -0.00099 -0.00081 -0.00108
Cs12 0.00005 0.00008 -0.00031
Cs13 0.00205 0.00010 0.00002
Cs14 -0.00231 0.00074 0.00038
Cs15 0.00048 -0.00062 0.00114

O10 moved by 0.00041 0.01499 0.00000; energy -123986.017950
O1 0.00011 -0.00185 0.00036
O2 0.00544 -0.01171 -0.00340
O3 0.00058 0.00051 -0.00093
O4 0.00053 -0.00366 -0.00122
O5 -0.00185 -0.01403 0.00292
O6 0.00163 -0.00013 -0.00148
O7 0.01004 0.02331 -0.02706
O8 0.00009 -0.00001 -0.00039
O9 0.00014 -0.00319 0.00391
O10 -0.06814 -0.12896 0.15471
O11 0.00054 0.00359 -0.00334
O12 0.00063 -0.00036 -0.00059
O13 -0.00161 0.00332 0.00334
O14 0.00022 0.00441 0.00375
O15 -0.00038 0.00063 -0.00130
O16 -0.00095 0.00272 -0.00007
O17 -0.00027 0.00156 0.00110
O18 -0.00018 0.00039 -0.00151
O19 -0.00220 0.00394 0.00044
O20 -0.00119 0.00042 -0.00205
O21 -0.00023 0.00066 -0.00107
O22 0.00156 0.00030 0.00014
O23 -0.00041 -0.00024 -0.00180
O24 -0.00017 0.00104 -0.00340
Na1 0.00077 -0.00145 0.00111
Na2 0.00130 -0.00007 0.00309
Na3 0.00109 -0.00023 0.00169
P1 0.00058 -0.00296 0.00002
V1 0.00028 -0.00402 0.00291
V2 -0.00111 0.00016 0.00188
As1 0.04916 0.12097 -0.11381
Nb1 -0.00021 -0.00465 -0.00353
Nb2 -0.00092 0.00542 -0.00264
Cs1 -0.00308 -0.00311 -0.00395
Cs2 0.00092 0.00070 0.00027
Cs3 -0.00046 0.00055 0.00154
Cs4 -0.00011 0.00252 -0.00145
Cs5 -0.00155 -0.00083 0.00258
Cs6 0.00030 0.00178 -0.00063
Cs7 0.00002 0.00301 -0.00131
Cs8 -0.00010 0.00045 0.00167
Cs9 0.00686 0.00742 -0.00887
Cs10 -0.00039 -0.00004 0.00088
Cs11 0.00167 -0.00010 -0.00375
Cs12 0.00012 0.00013 0.00166
Cs13 0.00079 -0.00115 0.00027
Cs14 -0.00019 -0.00634 -0.00237
Cs15 0.00031 -0.00088 0.00168

O10 moved by -0.00041 -0.01499 0.00000; energy -123986.017976
O1 0.00031 0.00197 0.00100
O2 -0.00542 0.01267 0.00181
O3 0.00017 0.00013 0.00041
O4 -0.00075 0.00113 0.00268
O5 0.00276 0.01255 -0.00206
O6 0.00119 0.00035 -0.00034
O7 -0.00717 -0.02908 0.02927
O8 0.00050 -0.00052 -0.00017
O9 -0.00010 0.00230 0.00064
O10 0.06687 0.12745 -0.15414
O11 0.00028 0.00030 -0.00037
O12 0.00004 0.00056 0.00068
O13 -0.00080 -0.00024 0.00083
O14 -0.00069 -0.00396 -0.00111
O15 -0.00065 0.00028 -0.00032
O16 -0.00036 -0.00395 0.00098
O17 -0.00036 -0.00181 -0.00037
O18 0.00034 0.00065 0.00055
O19 0.00128 -0.00137 -0.00015
O20 -0.00080 0.00135 -0.00063
O21 0.00051 -0.00386 0.00351
O22 -0.00055 -0.00070 -0.00114
O23 -0.00059 0.00048 -0.00120
O24 0.00010 -0.00048 -0.00148
Na1 0.00076 -0.00146 0.00060
Na2 -0.00305 -0.00061 -0.00208
Na3 0.00082 -0.00070 0.00230
P1 -0.00029 0.00508 -0.00257
V1 0.00046 -0.00260 0.00045
V2 -0.00068 -0.00057 0.00000
As1 -0.05306 -0.11316 0.11326
Nb1 0.00052 0.00253 0.00126
Nb2 -0.00004 -0.00245 -0.00222
Cs1 0.00416 0.00131 0.00073
Cs2 0.00087 -0.00025 0.00047
Cs3 -0.00049 0.00058 0.00010
Cs4 0.00008 -0.00066 -0.00088
Cs5 0.00129 0.00002 -0.00057
Cs6 0.00018 -0.00171 0.00005
Cs7 0.00124 -0.00222 0.00014
Cs8 -0.00023 0.00015 0.00028
Cs9 -0.00720 -0.00581 0.00494
Cs10 -0.00035 0.00009 0.00022
Cs11 -0.00140 -0.00079 0.00216
Cs12 0.00006 0.00014 -0.00036
Cs13 0.00123 0.00135 -0.00023
Cs14 -0.00132 0.00594 0.00200
Cs15 0.00035 -0.00046 0.00104

O10 moved by 0.00404 0.00004 0.01445; energy -123986.016976
O1 -0.00297 0.00076 0.00295
O2 -0.01319 -0.00097 -0.00933
O3 -0.00066 -0.00073 0.00515
O4 -0.00038 -0.00074 0.00282
O5 -0.00401 -0.00642 0.03547
O6 0.00086 0.00002 0.00072
O7 -0.00507 -0.02121 -0.00258
O8 0.00012 0.00188 0.00213
O9 0.00013 0.00068 0.00019
O10 0.10428 0.13088 -0.30541
O11 -0.00001 -0.00007 0.00061
O12 0.00038 0.00134 0.00336
O13 -0.00067 0.00227 0.00269
O14 -0.00158 -0.00171 -0.00688
O15 -0.00135 0.00049 0.00057
O16 -0.00025 -0.00194 0.00287
O17 -0.00142 -0.00045 -0.00208
O18 0.00105 0.00099 0.00342
O19 0.00086 -0.00132 -0.00140
O20 0.00202 0.00126 0.00278
O21 0.00036 -0.00368 0.00372
O22 0.00306 0.00321 -0.00234
O23 -0.00052 0.00055 0.00002
O24 0.00026 -0.00011 0.00112
Na1 0.00031 -0.00176 -0.00104
Na2 -0.00363 0.00279 -0.00097
Na3 -0.00237 -0.00287 -0.00061
P1 0.00025 0.00269 -0.00579
V1 0.00113 -0.00392 -0.00251
V2 -0.00085 -0.00029 -0.00467
As1 -0.07617 -0.09372 0.27008
Nb1 -0.00094 -0.00103 0.00765
Nb2 0.00171 -0.00060 -0.00423
Cs1 -0.00002 -0.00222 0.00240
Cs2 0.00286 -0.00145 -0.00110
Cs3 -0.00072 0.00082 -0.00167
Cs4 -0.00011 0.00121 0.00266
Cs5 0.00149 0.00098 -0.00018
Cs6 -0.00050 -0.00157 -0.00474
Cs7 -0.00112 0.00057 0.00316
Cs8 -0.00013 0.00086 -0.00250
Cs9 -0.00458 -0.00349 0.00389
Cs10 0.00001 -0.00005 -0.00158
Cs11 0.00092 -0.00116 0.00286
Cs12 0.00022 0.00021 -0.00171
Cs13 0.00133 0.00074 -0.00101
Cs14 -0.00053 -0.00122 0.00088
Cs15 0.00016 -0.00056 0.00016

O10 moved by -0.00404 -0.00004 -0.01445; energy -123986.016977
O1 0.00343 -0.00064 -0.00158
O2 0.01307 0.00182 0.00759
O3 0.00141 0.00136 -0.00569
O4 0.00015 -0.00176 -0.00134
O5 0.00476 0.00476 -0.03303
O6 0.00197 0.00019 -0.00254
O7 0.00804 0.01602 0.00380
O8 0.00046 -0.00236 -0.00268
O9 -0.00010 -0.00158 0.00438
O10 -0.09803 -0.12411 0.29530
O11 0.00083 0.00394 -0.00439
O12 0.00026 -0.00113 -0.00324
O13 -0.00172 0.00079 0.00150
O14 0.00108 0.00216 0.00950
O15 0.00031 0.00043 -0.00220
O16 -0.00103 0.00071 -0.00192
O17 0.00081 0.00019 0.00280
O18 -0.00089 0.00004 -0.00437
O19 -0.00180 0.00388 0.00166
O20 -0.00396 0.00050 -0.00544
O21 -0.00006 0.00048 -0.00125
O22 -0.00206 -0.00358 0.00131
O23 -0.00048 -0.00028 -0.00301
O24 -0.00032 0.00067 -0.00598
Na1 0.00123 -0.00114 0.00275
Na2 0.00188 -0.00339 0.00202
Na3 0.00423 0.00188 0.00459
P1 0.00000 -0.00055 0.00321
V1 -0.00038 -0.00273 0.00588
V2 -0.00097 -0.00014 0.00654
As1 0.06521 0.09289 -0.26066
Nb1 0.00127 -0.00109 -0.00989
Nb2 -0.00266 0.00353 -0.00068
Cs1 0.00106 0.00043 -0.00565
Cs2 -0.00105 0.00187 0.00184
Cs3 -0.00022 0.00030 0.00330
Cs4 0.00008 0.00065 -0.00500
Cs5 -0.00175 -0.00175 0.00221
Cs6 0.00096 0.00164 0.00411
Cs7 0.00241 0.00021 -0.00428
Cs8 -0.00019 -0.00025 0.00443
Cs9 0.00408 0.00501 -0.00756
Cs10 -0.00074 0.00011 0.00267
Cs11 -0.00072 0.00044 -0.00443
Cs12 -0.00005 0.00006 0.00299
Cs13 0.00070 -0.00053 0.00104
Cs14 -0.00098 0.00080 -0.00118
Cs15 0.00051 -0.00079 0.00256

O11 moved by 0.01500 0.00000 0.00000; energy -123986.018103
O1 0.00021 0.00000 0.00019
O2 -0.00118 0.00020 0.00007
O3 0.00033 0.00063 0.00118
O4 -0.00007 -0.00097 0.00029
O5 -0.00062 0.00063 0.00043
O6 0.00432 -0.00094 -0.00137
O7 -0.00049 -0.00148 -0.00038
O8 -0.01683 0.01182 0.01454
O9 -0.00009 -0.00025 0.00135
O10 -0.00160 -0.00075 0.00206
O11 -0.11198 -0.08971 0.09111
O12 0.00033 -0.00079 -0.00029
O13 -0.00132 0.00153 0.00201
O14 -0.00027 0.00010 -0.00035
O15 0.01849 0.01661 -0.01680
O16 -0.00030 -0.00058 0.00013
O17 0.00157 0.00034 0.00161
O18 -0.01691 -0.01387 -0.01145
O19 0.00422 0.00005 -0.00307
O20 0.00371 0.00514 0.00116
O21 0.00006 -0.00173 0.00104
O22 0.00112 -0.00106 -0.00134
O23 -0.00069 -0.00009 -0.00085
O24 -0.00008 0.00009 -0.00111
Na1 0.00205 -0.00086 -0.00016
Na2 0.00742 0.00404 -0.00429
Na3 0.00225 -0.00055 0.00123
P1 -0.00016 0.00113 -0.00156
V1 0.11008 0.06558 -0.06893
V2 -0.00475 -0.00186 -0.00255
As1 0.00107 0.00279 -0.00202
Nb1 -0.00336 0.00116 0.00124
Nb2 -0.00047 0.00140 -0.00145
Cs1 0.00060 -0.00100 -0.00149
Cs2 -0.00052 -0.00090 -0.00078
Cs3 0.00070 0.00002 0.00103
Cs4 0.00009 0.00097 -0.00076
Cs5 0.00284 0.00082 -0.00066
Cs6 0.00022 -0.00002 -0.00017
Cs7 -0.00011 0.00027 -0.00030
Cs8 0.00208 -0.00132 -0.00091
Cs9 -0.00033 0.00068 -0.00128
Cs10 -0.00184 0.00104 0.00155
Cs11 0.00007 -0.00040 -0.00007
Cs12 -0.00088 -0.00050 0.00108
Cs13 0.00091 -0.00004 0.00121
Cs14 0.00188 0.00156 0.00044
Cs15 -0.00176 0.00106 -0.00059

O11 moved by -0.01500 0.00000 0.00000; energy -123986.018093
O1 0.00022 0.00012 0.00117
O2 0.00107 0.00062 -0.00155
O3 0.00040 0.00001 -0.00166
O4 -0.00016 -0.00152 0.00117
O5 0.00149 -0.00216 0.00067
O6 -0.00145 0.00115 -0.00043
O7 0.00355 -0.00350 0.00178
O8 0.01737 -0.01210 -0.01520
O9 0.00012 -0.00064 0.00316
O10 -0.00125 -0.00102 0.00284
O11 0.11225 0.09475 -0.09599
O12 0.00033 0.00098 0.00037
O13 -0.00109 0.00155 0.00217
O14 -0.00023 0.00035 0.00290
O15 -0.01954 -0.01621 0.01570
O16 -0.00099 -0.00065 0.00081
O17 -0.00215 -0.00060 -0.00089
O18 0.01702 0.01501 0.01027
O19 -0.00513 0.00247 0.00327
O20 -0.00565 -0.00330 -0.00377
O21 0.00023 -0.00149 0.00142
O22 -0.00012 0.00068 0.00030
O23 -0.00033 0.00033 -0.00213
O24 0.00001 0.00047 -0.00372
Na1 -0.00048 -0.00204 0.00185
Na2 -0.00888 -0.00426 0.00488
Na3 -0.00033 -0.00042 0.00273
P1 0.00044 0.00101 -0.00103
V1 -0.10882 -0.07372 0.07382
V2 0.00292 0.00141 0.00435
As1 -0.00311 0.00480 -0.00282
Nb1 0.00364 -0.00323 -0.00341
Nb2 -0.00049 0.00154 -0.00340
Cs1 0.00045 -0.00078 -0.00171
Cs2 0.00228 0.00131 0.00149
Cs3 -0.00161 0.00110 0.00061
Cs4 -0.00002 0.00082 -0.00151
Cs5 -0.00354 -0.00145 0.00253
Cs6 0.00026 0.00008 -0.00040
Cs7 0.00136 0.00051 -0.00084
Cs8 -0.00238 0.00190 0.00281
Cs9 -0.00030 0.00070 -0.00232
Cs10 0.00108 -0.00098 -0.00046
Cs11 0.00012 -0.00029 -0.00145
Cs12 0.00103 0.00077 0.00020
Cs13 0.00111 0.00025 -0.00116
Cs14 -0.00337 -0.00195 -0.00077
Cs15 0.00265 -0.00245 0.00333

O11 moved by 0.00041 0.01499 0.00000; energy -123986.017187
O1 -0.00023 -0.00003 -0.00004
O2 -0.00142 0.00198 -0.00125
O3 0.00144 -0.00055 0.00236
O4 0.00024 0.00024 -0.00014
O5 0.00002 0.00414 -0.00164
O6 -0.00024 0.00092 0.00029
O7 0.00043 -0.00037 -0.00535
O8 -0.00231 0.03935 -0.00656
O9 -0.00022 -0.00012 0.00092
O10 -0.00106 0.00075 0.00024
O11 -0.09251 -0.23196 0.16580
O12 0.00011 -0.00152 0.00220
O13 -0.00112 0.00081 0.00097
O14 -0.00045 0.00002 -0.00030
O15 0.03655 -0.00803 0.00336
O16 -0.00075 -0.00078 -0.00066
O17 0.00082 -0.00131 0.00075
O18 -0.01790 -0.02262 -0.02686
O19 0.00117 -0.00279 -0.00260
O20 0.00475 0.00528 0.00266
O21 0.00010 -0.00134 0.00013
O22 -0.00055 -0.00073 0.00116
O23 -0.00144 0.00556 -0.00113
O24 -0.00071 0.00022 -0.00391
Na1 0.00210 0.00139 0.00047
Na2 0.00283 0.00758 -0.00366
Na3 0.00266 -0.00431 0.00049
P1 0.00013 0.00139 0.00104
V1 0.07103 0.19858 -0.12981
V2 -0.00288 -0.00557 -0.00411
As1 0.00104 -0.00111 0.00202
Nb1 -0.00052 0.00307 -0.00032
Nb2 0.00022 0.00005 -0.00198
Cs1 0.00083 -0.00049 -0.00035
Cs2 -0.00093 -0.00361 -0.00190
Cs3 0.00123 -0.00264 0.00268
Cs4 0.00008 0.00049 -0.00043
Cs5 0.00105 0.00354 -0.00047
Cs6 0.00017 -0.00009 -0.00004
Cs7 0.00024 -0.00052 0.00024
Cs8 0.00015 0.00459 0.00085
Cs9 -0.00033 0.00022 -0.00109
Cs10 -0.00094 0.00297 0.00054
Cs11 -0.00012 0.00009 0.00045
Cs12 -0.00102 -0.00215 0.00193
Cs13 0.00077 -0.00002 0.00232
Cs14 -0.00061 0.00640 0.00186
Cs15 -0.00188 0.00300 -0.00113

O11 moved by -0.00041 -0.01499 0.00000; energy -123986.017095
O1 0.00064 0.00015 0.00141
O2 0.00130 -0.00117 -0.00022
O3 -0.00065 0.00118 -0.00287
O4 -0.00047 -0.00272 0.00163
O5 0.00085 -0.00566 0.00265
O6 0.00303 -0.00071 -0.00211
O7 0.00264 -0.00467 0.00673
O8 0.00283 -0.04055 0.00636
O9 0.00027 -0.00078 0.00365
O10 -0.00180 -0.00252 0.00465
O11 0.09817 0.24242 -0.17936
O12 0.00054 0.00173 -0.00204
O13 -0.00128 0.00226 0.00322
O14 -0.00005 0.00043 0.00292
O15 -0.03790 0.00919 -0.00521
O16 -0.00054 -0.00045 0.00161
O17 -0.00141 0.00106 -0.00002
O18 0.01844 0.02413 0.02597
O19 -0.00213 0.00533 0.00289
O20 -0.00667 -0.00353 -0.00533
O21 0.00020 -0.00187 0.00234
O22 0.00153 0.00038 -0.00217
O23 0.00045 -0.00526 -0.00187
O24 0.00066 0.00035 -0.00096
Na1 -0.00057 -0.00428 0.00123
Na2 -0.00405 -0.00777 0.00413
Na3 -0.00079 0.00330 0.00352
P1 0.00014 0.00074 -0.00363
V1 -0.07562 -0.21261 0.14334
V2 0.00107 0.00513 0.00599
As1 -0.00307 0.00875 -0.00680
Nb1 0.00086 -0.00520 -0.00195
Nb2 -0.00115 0.00286 -0.00294
Cs1 0.00022 -0.00128 -0.00289
Cs2 0.00274 0.00400 0.00265
Cs3 -0.00220 0.00374 -0.00106
Cs4 -0.00001 0.00129 -0.00186
Cs5 -0.00141 -0.00424 0.00244
Cs6 0.00030 0.00016 -0.00054
Cs7 0.00101 0.00131 -0.00139
Cs8 -0.00050 -0.00347 0.00137
Cs9 -0.00031 0.00115 -0.00253
Cs10 0.00021 -0.00290 0.00055
Cs11 0.00031 -0.00077 -0.00199
Cs12 0.00122 0.00241 -0.00066
Cs13 0.00127 0.00024 -0.00230
Cs14 -0.00093 -0.00698 -0.00246
Cs15 0.00263 -0.00435 0.00389

O11 moved by 0.00404 0.00004 0.01445; energy -123986.017525
O1 0.00003 0.00029 0.00240
O2 0.00170 -0.00155 -0.00072
O3 0.00164 0.00154 -0.00173
O4 -0.00049 -0.00201 0.00276
O5 0.00008 -0.00347 -0.00171
O6 0.00148 -0.00052 -0.00319
O7 0.00281 -0.00912 0.00769
O8 0.01298 -0.02359 -0.01919
O9 0.00074 -0.00145 0.00620
O10 -0.00189 -0.00226 0.00495
O11 0.06201 0.14313 -0.21218
O12 -0.00045 0.00220 0.00282
O13 -0.00136 0.00233 0.00443
O14 -0.00043 0.00045 0.00498
O15 -0.03087 0.00861 -0.01614
O16 -0.00034 -0.00069 0.00289
O17 0.00245 0.00083 0.00042
O18 -0.00334 -0.01074 0.03184
O19 -0.00325 0.00296 0.00155
O20 -0.00230 -0.00132 -0.00673
O21 0.00024 -0.00221 0.00367
O22 -0.00132 0.00150 -0.00323
O23 0.00060 -0.00264 -0.00245
O24 0.00080 0.00026 0.00075
Na1 -0.00117 -0.00318 -0.00136
Na2 -0.00162 -0.00218 0.00818
Na3 0.00010 0.00022 0.00586
P1 0.00006 0.00100 -0.00596
V1 -0.04025 -0.11562 0.18691
V2 -0.00106 0.00212 0.00560
As1 -0.00277 0.01140 -0.00349
Nb1 0.00124 -0.00391 -0.00297
Nb2 0.00019 0.00142 -0.00731
Cs1 -0.00046 -0.00058 -0.00426
Cs2 0.00116 0.00107 0.00451
Cs3 -0.00225 0.00264 -0.00160
Cs4 -0.00055 0.00081 -0.00320
Cs5 -0.00086 -0.00076 0.00592
Cs6 0.00008 0.00002 -0.00172
Cs7 0.00101 0.00090 -0.00095
Cs8 0.00012 0.00452 0.00769
Cs9 -0.00002 0.00089 -0.00411
Cs10 0.00125 -0.00183 -0.00098
Cs11 0.00066 -0.00029 -0.00339
Cs12 0.00123 0.00158 -0.00093
Cs13 0.00136 0.00036 -0.00328
Cs14 -0.00098 -0.00097 0.00507
Cs15 0.00200 -0.00220 0.00566

O11 moved by -0.00404 -0.00004 -0.01445; energy -123986.017587
O1 0.00039 -0.00017 -0.00105
O2 -0.00184 0.00238 -0.00074
O3 -0.00091 -0.00091 0.00121
O4 0.00026 -0.00049 -0.00130
O5 0.00081 0.00192 0.00283
O6 0.00134 0.00074 0.00139
O7 0.00026 0.00422 -0.00637
O8 -0.01221 0.02316 0.01840
O9 -0.00071 0.00056 -0.00169
O10 -0.00096 0.00050 -0.00007
O11 -0.05732 -0.13327 0.20483
O12 0.00112 -0.00201 -0.00276
O13 -0.00103 0.00074 -0.00027
O14 -0.00006 0.00000 -0.00240
O15 0.02973 -0.00740 0.01431
O16 -0.00096 -0.00054 -0.00197
O17 -0.00311 -0.00109 0.00030
O18 0.00325 0.01131 -0.03216
O19 0.00232 -0.00040 -0.00125
O20 0.00030 0.00308 0.00411
O21 0.00005 -0.00100 -0.00123
O22 0.00235 -0.00188 0.00225
O23 -0.00160 0.00289 -0.00054
O24 -0.00087 0.00031 -0.00565
Na1 0.00271 0.00027 0.00308
Na2 0.00012 0.00178 -0.00733
Na3 0.00179 -0.00119 -0.00192
P1 0.00022 0.00114 0.00343
V1 0.03715 0.10281 -0.17953
V2 -0.00073 -0.00254 -0.00375
As1 0.00074 -0.00386 -0.00138
Nb1 -0.00092 0.00178 0.00073
Nb2 -0.00114 0.00153 0.00250
Cs1 0.00153 -0.00121 0.00107
Cs2 0.00064 -0.00065 -0.00383
Cs3 0.00130 -0.00150 0.00325
Cs4 0.00063 0.00098 0.00094
Cs5 0.00043 0.00007 -0.00402
Cs6 0.00039 0.00005 0.00116
Cs7 0.00024 -0.00011 -0.00021
Cs8 -0.00049 -0.00366 -0.00568
Cs9 -0.00062 0.00048 0.00053
Cs10 -0.00199 0.00188 0.00210
Cs11 -0.00049 -0.00039 0.00189
Cs12 -0.00105 -0.00132 0.00222
Cs13 0.00067 -0.00015 0.00331
Cs14 -0.00053 0.00031 -0.00581
Cs15 -0.00120 0.00080 -0.00295

O12 moved by 0.01500 0.00000 0.00000; energy -123986.017830
O1 0.02786 -0.00674 -0.00785
O2 -0.00053 0.00043 -0.00157
O3 0.00951 0.00319 -0.00945
O4 -0.01623 -0.02664 0.01146
O5 0.00022 -0.00090 -0.00066
O6 0.00471 -0.00080 -0.00014
O7 0.00157 -0.00275 -0.00011
O8 0.00007 -0.00014 -0.00073
O9 -0.01513 0.01489 -0.01974
O10 -0.00096 -0.00060 0.00239
O11 0.00040 0.00172 -0.00268
O12 -0.14812 0.11504 0.13234
O13 0.00345 -0.00448 0.00447
O14 -0.00058 0.00005 0.00003
O15 -0.00212 0.00070 -0.00024
O16 0.00323 -0.00110 0.00084
O17 -0.00052 -0.00016 -0.00029
O18 -0.00269 -0.00113 -0.00225
O19 -0.00039 0.00113 -0.00074
O20 -0.00173 0.00018 -0.00391
O21 0.00074 -0.00273 0.00218
O22 0.00073 0.00000 -0.00146
O23 -0.00022 0.00261 -0.00147
O24 0.00308 -0.00111 -0.00242
Na1 0.01295 -0.00875 -0.00367
Na2 -0.00089 -0.00022 0.00139
Na3 0.00100 -0.00070 0.00282
P1 -0.00582 0.00627 -0.00055
V1 0.00215 -0.00307 0.00315
V2 -0.00524 -0.00311 0.00696
As1 -0.00035 0.00425 -0.00125
Nb1 0.00021 -0.00111 0.00068
Nb2 0.13278 -0.08228 -0.10683
Cs1 0.00155 -0.00116 -0.00275
Cs2 0.00086 0.00002 0.00100
Cs3 0.00037 -0.00240 0.00068
Cs4 0.00139 0.00107 -0.00096
Cs5 -0.00008 -0.00023 0.00170
Cs6 -0.00519 -0.00121 -0.00136
Cs7 0.00028 0.00063 0.00118
Cs8 0.00254 -0.00006 0.00382
Cs9 -0.00226 0.00189 -0.00118
Cs10 -0.00243 -0.00279 -0.00271
Cs11 -0.00162 -0.00128 -0.00002
Cs12 -0.00146 0.00121 -0.00104
Cs13 0.00385 0.00294 -0.00145
Cs14 -0.00076 -0.00018 0.00045
Cs15 -0.00018 -0.00045 0.00193

O12 moved by -0.01500 0.00000 0.00000; energy -123986.017820
O1 -0.02744 0.00715 0.00958
O2 0.00041 0.00039 0.00010
O3 -0.00869 -0.00253 0.00882
O4 0.01607 0.02417 -0.01015
O5 0.00066 -0.00063 0.00176
O6 -0.00185 0.00101 -0.00167
O7 0.00150 -0.00223 0.00150
O8 0.00051 -0.00036 0.00018
O9 0.01524 -0.01595 0.02426
O10 -0.00189 -0.00117 0.00253
O11 0.00041 0.00216 -0.00105
O12 0.14877 -0.11753 -0.13618
O13 -0.00582 0.00749 -0.00027
O14 0.00009 0.00039 0.00256
O15 0.00111 0.00022 -0.00137
O16 -0.00450 -0.00014 0.00010
O17 -0.00010 -0.00010 0.00101
O18 0.00285 0.00220 0.00134
O19 -0.00055 0.00141 0.00101
O20 -0.00026 0.00158 0.00124
O21 -0.00045 -0.00047 0.00027
O22 0.00028 -0.00036 0.00044
O23 -0.00079 -0.00233 -0.00152
O24 -0.00313 0.00166 -0.00245
Na1 -0.01068 0.00501 0.00489
Na2 -0.00085 -0.00042 -0.00037
Na3 0.00090 -0.00026 0.00116
P1 0.00605 -0.00410 -0.00201
V1 -0.00143 -0.00357 0.00019
V2 0.00341 0.00266 -0.00505
As1 -0.00168 0.00334 -0.00360
Nb1 0.00011 -0.00101 -0.00290
Nb2 -0.13478 0.08859 0.10616
Cs1 -0.00047 -0.00062 -0.00047
Cs2 0.00092 0.00040 -0.00028
Cs3 -0.00127 0.00354 0.00094
Cs4 -0.00130 0.00071 -0.00132
Cs5 -0.00019 -0.00055 0.00031
Cs6 0.00583 0.00133 0.00086
Cs7 0.00098 0.00016 -0.00233
Cs8 -0.00284 0.00066 -0.00190
Cs9 0.00160 -0.00052 -0.00243
Cs10 0.00156 0.00283 0.00379
Cs11 0.00179 0.00060 -0.00151
Cs12 0.00162 -0.00094 0.00231
Cs13 -0.00181 -0.00276 0.00149
Cs14 -0.00076 -0.00024 -0.00078
Cs15 0.00085 -0.00089 0.00079

O12 moved by 0.00041 0.01499 0.00000; energy -123986.017729
O1 -0.02818 -0.01163 -0.00960
O2 0.00024 0.00022 0.00043
O3 -0.00091 -0.00283 0.00061
O4 -0.00259 0.02865 0.00931
O5 0.00064 -0.00059 0.00206
O6 0.00164 -0.00081 -0.00061
O7 0.00153 -0.00277 0.00161
O8 -0.00069 0.00264 0.00040
O9 0.01415 -0.02112 0.02642
O10 -0.00176 -0.00133 0.00382
O11 -0.00047 0.00034 0.00054
O12 0.11414 -0.16473 -0.14909
O13 -0.00619 0.00451 -0.00052
O14 0.00039 0.00090 0.00066
O15 0.00188 0.00117 -0.00046
O16 -0.00107 0.00123 -0.00087
O17 -0.00049 0.00001 0.00123
O18 0.00209 0.00884 0.00917
O19 -0.00048 0.00102 0.00096
O20 -0.00085 0.00088 -0.00014
O21 0.00043 0.00212 -0.00004
O22 0.00036 0.00006 0.00028
O23 -0.00033 -0.00092 -0.00212
O24 -0.00083 0.00360 -0.00322
Na1 -0.00519 0.00830 0.00429
Na2 -0.00069 -0.00004 -0.00036
Na3 0.00119 -0.00061 0.00131
P1 0.00222 -0.00503 -0.00031
V1 -0.00170 -0.00593 -0.00564
V2 -0.00087 0.00117 -0.00038
As1 -0.00131 0.00423 -0.00456
Nb1 0.00043 -0.00106 -0.00216
Nb2 -0.08503 0.15528 0.11599
Cs1 0.00018 0.00027 -0.00050
Cs2 0.00068 -0.00002 -0.00035
Cs3 -0.00334 -0.00399 0.00459
Cs4 -0.00085 -0.00065 -0.00213
Cs5 -0.00036 -0.00012 -0.00004
Cs6 0.00347 0.00350 0.00155
Cs7 0.00097 0.00016 -0.00240
Cs8 -0.00034 0.00319 -0.00194
Cs9 0.00076 -0.00179 -0.00250
Cs10 -0.00335 0.00215 0.00076
Cs11 0.00038 0.00144 -0.00040
Cs12 0.00124 -0.00218 0.00248
Cs13 -0.00094 -0.00617 0.00233
Cs14 -0.00078 -0.00039 -0.00109
Cs15 0.00058 -0.00122 0.00061

O12 moved by -0.00041 -0.01499 0.00000; energy -123986.017732
O1 0.02852 0.01166 0.01079
O2 -0.00036 0.00060 -0.00190
O3 0.00161 0.00346 -0.00108
O4 0.00210 -0.03108 -0.00748
O5 0.00024 -0.00094 -0.00097
O6 0.00119 0.00103 -0.00120
O7 0.00154 -0.00220 -0.00022
O8 0.00129 -0.00317 -0.00097
O9 -0.01390 0.02006 -0.02181
O10 -0.00110 -0.00045 0.00107
O11 0.00130 0.00356 -0.00430
O12 -0.11011 0.16364 0.14390
O13 0.00383 -0.00143 0.00471
O14 -0.00089 -0.00045 0.00198
O15 -0.00292 -0.00026 -0.00116
O16 -0.00025 -0.00247 0.00180
O17 -0.00012 -0.00027 -0.00051
O18 -0.00194 -0.00787 -0.01023
O19 -0.00045 0.00153 -0.00068
O20 -0.00111 0.00089 -0.00250
O21 -0.00013 -0.00535 0.00249
O22 0.00064 -0.00044 -0.00129
O23 -0.00067 0.00115 -0.00087
O24 0.00078 -0.00305 -0.00165
Na1 0.00745 -0.01170 -0.00295
Na2 -0.00106 -0.00060 0.00138
Na3 0.00069 -0.00034 0.00266
P1 -0.00194 0.00719 -0.00226
V1 0.00245 -0.00069 0.00906
V2 -0.00091 -0.00157 0.00220
As1 -0.00073 0.00335 -0.00028
Nb1 -0.00012 -0.00106 -0.00009
Nb2 0.08013 -0.15011 -0.11548
Cs1 0.00088 -0.00207 -0.00272
Cs2 0.00111 0.00045 0.00107
Cs3 0.00237 0.00515 -0.00294
Cs4 0.00091 0.00245 -0.00015
Cs5 0.00009 -0.00066 0.00205
Cs6 -0.00293 -0.00344 -0.00210
Cs7 0.00029 0.00063 0.00124
Cs8 0.00001 -0.00261 0.00382
Cs9 -0.00139 0.00319 -0.00111
Cs10 0.00257 -0.00217 0.00031
Cs11 -0.00019 -0.00214 -0.00112
Cs12 -0.00106 0.00247 -0.00120
Cs13 0.00296 0.00622 -0.00224
Cs14 -0.00074 -0.00003 0.00076
Cs15 0.00009 -0.00012 0.00210

O12 moved by 0.00404 0.00004 0.01445; energy -123986.017800
O1 -0.02803 -0.01151 -0.01939
O2 0.00067 0.00040 0.00196
O3 -0.00486 -0.00131 -0.00004
O4 0.01003 0.02641 -0.01212
O5 0.00114 -0.00056 0.00581
O6 0.00389 -0.00053 -0.00001
O7 0.00170 -0.00216 0.00330
O8 -0.00024 0.00006 0.00081
O9 -0.00381 0.00194 0.02670
O10 -0.00190 -0.00141 0.00589
O11 0.00009 0.00390 0.00079
O12 0.09226 -0.11598 -0.18337
O13 0.00055 -0.00133 -0.00076
O14 0.00019 0.00052 0.00471
O15 0.00206 0.00118 -0.00045
O16 -0.00053 -0.00019 -0.00275
O17 0.00008 -0.00021 0.00244
O18 0.00089 0.00733 0.00265
O19 -0.00074 0.00184 0.00220
O20 -0.00200 0.00129 0.00157
O21 0.00064 -0.00034 -0.00156
O22 -0.00018 -0.00083 0.00169
O23 -0.00079 -0.00256 -0.00184
O24 -0.00017 0.00133 -0.00791
Na1 0.00206 -0.00177 0.00656
Na2 -0.00015 -0.00075 -0.00215
Na3 0.00172 0.00026 -0.00002
P1 -0.00091 0.00167 0.00709
V1 -0.00190 -0.00562 -0.00199
V2 -0.00070 0.00233 -0.00143
As1 -0.00229 0.00309 -0.00836
Nb1 0.00049 -0.00097 -0.00576
Nb2 -0.06950 0.09502 0.17472
Cs1 -0.00137 0.00113 -0.00504
Cs2 0.00029 0.00068 -0.00159
Cs3 0.00035 0.00239 0.00499
Cs4 -0.00114 -0.00035 -0.00328
Cs5 -0.00080 -0.00071 -0.00152
Cs6 0.00238 0.00111 0.00415
Cs7 0.00113 0.00010 -0.00364
Cs8 0.00021 -0.00020 0.00145
Cs9 0.00116 -0.00131 -0.00316
Cs10 -0.00385 -0.00141 0.00434
Cs11 0.00122 0.00111 -0.00217
Cs12 -0.00037 0.00053 0.00385
Cs13 0.00106 -0.00204 0.00393
Cs14 -0.00079 -0.00034 -0.00201
Cs15 0.00078 -0.00127 0.00072

O12 moved by -0.00404 -0.00004 -0.01445; energy -123986.017803
O1 0.02834 0.01141 0.02056
O2 -0.00080 0.00041 -0.00345
O3 0.00559 0.00193 -0.00039
O4 -0.01015 -0.02890 0.01349
O5 -0.00027 -0.00097 -0.00478
O6 -0.00111 0.00075 -0.00180
O7 0.00136 -0.00283 -0.00194
O8 0.00083 -0.00054 -0.00137
O9 0.00357 -0.00257 -0.02205
O10 -0.00095 -0.00036 -0.00103
O11 0.00073 -0.00007 -0.00454
O12 -0.08704 0.11183 0.18090
O13 -0.00298 0.00442 0.00494
O14 -0.00068 -0.00008 -0.00216
O15 -0.00309 -0.00027 -0.00117
O16 -0.00077 -0.00105 0.00370
O17 -0.00071 -0.00004 -0.00174
O18 -0.00071 -0.00633 -0.00355
O19 -0.00019 0.00070 -0.00194
O20 0.00007 0.00048 -0.00422
O21 -0.00035 -0.00287 0.00402
O22 0.00119 0.00048 -0.00272
O23 -0.00021 0.00284 -0.00114
O24 0.00009 -0.00076 0.00309
Na1 -0.00052 -0.00113 -0.00486
Na2 -0.00161 0.00013 0.00320
Na3 0.00015 -0.00124 0.00402
P1 0.00121 0.00044 -0.00971
V1 0.00264 -0.00099 0.00532
V2 -0.00108 -0.00276 0.00324
As1 0.00027 0.00451 0.00359
Nb1 -0.00018 -0.00115 0.00358
Nb2 0.06425 -0.08779 -0.17635
Cs1 0.00242 -0.00290 0.00183
Cs2 0.00151 -0.00027 0.00233
Cs3 -0.00127 -0.00124 -0.00342
Cs4 0.00121 0.00213 0.00102
Cs5 0.00055 -0.00006 0.00355
Cs6 -0.00176 -0.00098 -0.00469
Cs7 0.00013 0.00069 0.00250
Cs8 -0.00056 0.00089 0.00002
Cs9 -0.00180 0.00269 -0.00044
Cs10 0.00305 0.00143 -0.00333
Cs11 -0.00104 -0.00180 0.00067
Cs12 0.00055 -0.00028 -0.00260
Cs13 0.00094 0.00218 -0.00389
Cs14 -0.00073 -0.00008 0.00170
Cs15 -0.00011 -0.00007 0.00199

O13 moved by 0.01500 0.00000 0.00000; energy -123986.017339
O1 0.00370 0.00108 0.00100
O2 -0.00104 -0.00055 -0.00148
O3 -0.00067 0.00003 0.00050
O4 0.00046 -0.00142 0.00124
O5 0.00015 -0.00096 0.00037
O6 0.00092 0.00035 -0.00175
O7 -0.00011 -0.00292 0.00058
O8 0.00015 0.00001 -0.00047
O9 0.00225 -0.00178 0.00231
O10 -0.00272 -0.00125 0.00335
O11 0.00030 0.00202 -0.00201
O12 0.00495 -0.00500 0.00059
O13 -0.21258 0.19499 0.10304
O14 0.00189 0.00071 0.00095
O15 0.00068 0.00044 -0.00152
O16 0.05513 -0.04561 -0.01377
O17 0.00061 0.00084 -0.00060
O18 0.00084 0.00126 0.00169
O19 0.00018 0.00103 -0.00019
O20 -0.00121 0.00077 -0.00184
O21 -0.01832 -0.00014 0.00134
O22 0.00077 0.00013 -0.00095
O23 -0.00072 -0.00049 -0.00192
O24 -0.01528 -0.00937 -0.01424
Na1 0.00418 -0.00098 -0.00293
Na2 -0.00078 -0.00035 0.00066
Na3 0.00103 -0.00046 0.00222
P1 0.18406 -0.13757 -0.07078
V1 -0.00074 -0.00382 0.00099
V2 -0.00008 0.00038 0.00104
As1 0.00073 0.00457 -0.00276
Nb1 -0.00166 -0.00160 -0.00046
Nb2 -0.00607 0.00505 -0.00115
Cs1 0.00376 -0.00123 -0.00406
Cs2 0.00082 0.00023 0.00086
Cs3 0.00067 0.00057 0.00023
Cs4 0.00030 0.00006 -0.00076
Cs5 -0.00022 -0.00035 0.00187
Cs6 0.00262 0.00245 -0.00043
Cs7 0.00002 0.00060 -0.00050
Cs8 -0.00042 0.00047 0.00072
Cs9 -0.00114 0.00349 -0.00408
Cs10 -0.00295 -0.00224 0.00365
Cs11 -0.00136 -0.00275 -0.00450
Cs12 -0.00085 0.00199 0.00200
Cs13 -0.00249 -0.00153 -0.00033
Cs14 -0.00040 -0.00036 -0.00011
Cs15 0.00063 -0.00086 0.00237

O13 moved by -0.01500 0.00000 0.00000; energy -123986.017393
O1 -0.00332 -0.00095 0.00036
O2 0.00092 0.00138 0.00002
O3 0.00141 0.00059 -0.00098
O4 -0.00067 -0.00113 0.00022
O5 0.00073 -0.00057 0.00072
O6 0.00189 -0.00013 -0.00006
O7 0.00318 -0.00205 0.00081
O8 0.00045 -0.00052 -0.00008
O9 -0.00221 0.00090 0.00223
O10 -0.00014 -0.00051 0.00154
O11 0.00053 0.00186 -0.00173
O12 -0.00432 0.00528 -0.00051
O13 0.20661 -0.18219 -0.09431
O14 -0.00239 -0.00028 0.00170
O15 -0.00171 0.00048 -0.00010
O16 -0.05470 0.04303 0.01435
O17 -0.00122 -0.00111 0.00132
O18 -0.00068 -0.00023 -0.00268
O19 -0.00112 0.00152 0.00047
O20 -0.00075 0.00100 -0.00079
O21 0.01841 -0.00247 0.00118
O22 0.00024 -0.00050 -0.00005
O23 -0.00028 0.00075 -0.00106
O24 0.01484 0.01018 0.00971
Na1 -0.00276 -0.00187 0.00450
Na2 -0.00097 -0.00029 0.00035
Na3 0.00086 -0.00050 0.00175
P1 -0.18097 0.13051 0.06364
V1 0.00148 -0.00280 0.00239
V2 -0.00170 -0.00081 0.00079
As1 -0.00277 0.00300 -0.00207
Nb1 0.00197 -0.00052 -0.00180
Nb2 0.00516 -0.00215 -0.00372
Cs1 -0.00274 -0.00051 0.00095
Cs2 0.00097 0.00019 -0.00014
Cs3 -0.00166 0.00055 0.00139
Cs4 -0.00026 0.00173 -0.00150
Cs5 -0.00005 -0.00042 0.00013
Cs6 -0.00216 -0.00243 -0.00014
Cs7 0.00124 0.00019 -0.00067
Cs8 0.00009 0.00013 0.00122
Cs9 0.00055 -0.00209 0.00047
Cs10 0.00225 0.00229 -0.00252
Cs11 0.00162 0.00206 0.00299
Cs12 0.00106 -0.00173 -0.00070
Cs13 0.00417 0.00166 0.00033
Cs14 -0.00112 -0.00006 -0.00022
Cs15 0.00004 -0.00048 0.00030

O13 moved by 0.00041 0.01499 0.00000; energy -123986.016168
O1 0.00250 0.00131 -0.00011
O2 -0.00014 0.00150 -0.00034
O3 0.00159 0.00150 -0.00471
O4 0.00056 0.00401 0.00003
O5 0.00063 -0.00033 0.00132
O6 0.00222 0.00006 -0.00041
O7 0.00207 -0.00169 0.00193
O8 0.00049 -0.00022 0.00047
O9 -0.00160 0.00131 0.00225
O10 -0.00087 0.00087 0.00309
O11 0.00040 0.00121 -0.00104
O12 -0.00556 0.00309 -0.00127
O13 0.17343 -0.37247 -0.13951
O14 -0.00082 -0.00157 0.00033
O15 -0.00104 0.00013 -0.00014
O16 -0.02404 -0.00386 0.00494
O17 -0.00091 -0.00143 0.00112
O18 0.00046 -0.00039 -0.00007
O19 -0.00058 0.00060 0.00097
O20 -0.00098 0.00078 -0.00121
O21 -0.01603 0.07064 0.00994
O22 0.00030 -0.00026 0.00005
O23 -0.00075 0.00255 -0.00070
O24 -0.01224 0.00148 0.02628
Na1 0.00119 0.00405 0.00456
Na2 -0.00096 -0.00010 0.00002
Na3 0.00093 -0.00075 0.00157
P1 -0.12071 0.28885 0.09672
V1 0.00063 -0.00284 0.00072
V2 -0.00229 -0.00265 0.00264
As1 -0.00106 0.00241 -0.00361
Nb1 0.00126 0.00039 -0.00138
Nb2 0.00243 -0.00476 -0.00318
Cs1 -0.00024 0.00070 -0.00133
Cs2 0.00090 -0.00005 -0.00020
Cs3 -0.00287 -0.00239 -0.00139
Cs4 -0.00139 -0.00163 0.00133
Cs5 -0.00010 -0.00021 0.00011
Cs6 -0.00098 0.00657 -0.00014
Cs7 0.00079 -0.00026 -0.00094
Cs8 0.00004 0.00011 0.00127
Cs9 0.00196 -0.00229 0.00109
Cs10 -0.00090 0.00300 0.00158
Cs11 -0.00163 0.00188 -0.00132
Cs12 0.00183 -0.00250 -0.00088
Cs13 0.00296 0.00374 0.00060
Cs14 -0.00092 0.00013 -0.00040
Cs15 0.00007 -0.00026 -0.00065

O13 moved by -0.00041 -0.01499 0.00000; energy -123986.016021
O1 -0.00198 -0.00120 0.00147
O2 0.00001 -0.00070 -0.00113
O3 -0.00083 -0.00087 0.00413
O4 -0.00082 -0.00646 0.00143
O5 0.00025 -0.00121 -0.00022
O6 0.00062 0.00015 -0.00139
O7 0.00099 -0.00330 -0.00054
O8 0.00009 -0.00027 -0.00103
O9 0.00162 -0.00223 0.00231
O10 -0.00198 -0.00264 0.00185
O11 0.00042 0.00265 -0.00269
O12 0.00616 -0.00290 0.00134
O13 -0.19231 0.39634 0.15639
O14 0.00033 0.00204 0.00224
O15 0.00002 0.00079 -0.00148
O16 0.02263 0.00308 -0.00401
O17 0.00029 0.00117 -0.00040
O18 -0.00028 0.00144 -0.00084
O19 -0.00035 0.00194 -0.00070
O20 -0.00099 0.00098 -0.00144
O21 0.01681 -0.07640 -0.00769
O22 0.00071 -0.00009 -0.00107
O23 -0.00024 -0.00227 -0.00230
O24 0.01224 -0.00045 -0.03117
Na1 0.00030 -0.00685 -0.00297
Na2 -0.00079 -0.00053 0.00100
Na3 0.00096 -0.00022 0.00241
P1 0.13700 -0.30683 -0.11156
V1 0.00010 -0.00381 0.00261
V2 0.00047 0.00221 -0.00075
As1 -0.00096 0.00521 -0.00124
Nb1 -0.00094 -0.00251 -0.00084
Nb2 -0.00337 0.00769 -0.00169
Cs1 0.00128 -0.00245 -0.00185
Cs2 0.00089 0.00046 0.00092
Cs3 0.00194 0.00347 0.00306
Cs4 0.00149 0.00339 -0.00365
Cs5 -0.00017 -0.00056 0.00190
Cs6 0.00153 -0.00560 -0.00049
Cs7 0.00046 0.00106 -0.00022
Cs8 -0.00036 0.00050 0.00067
Cs9 -0.00264 0.00361 -0.00471
Cs10 0.00018 -0.00290 -0.00051
Cs11 0.00185 -0.00250 -0.00017
Cs12 -0.00167 0.00273 0.00217
Cs13 -0.00097 -0.00354 -0.00058
Cs14 -0.00059 -0.00056 0.00007
Cs15 0.00059 -0.00108 0.00334

O13 moved by 0.00404 0.00004 0.01445; energy -123986.018015
O1 0.00084 0.00047 -0.00142
O2 0.00025 0.00190 0.00098
O3 -0.00080 -0.00243 0.00197
O4 0.00018 -0.00036 -0.00106
O5 0.00111 -0.00003 0.00270
O6 0.00039 0.00022 -0.00001
O7 0.00228 -0.00107 0.00322
O8 0.00031 0.00068 0.00101
O9 -0.00160 0.00284 -0.00320
O10 -0.00126 0.00023 0.00313
O11 0.00030 0.00087 0.00047
O12 0.00384 -0.00386 -0.00328
O13 0.03769 -0.09375 -0.13986
O14 -0.00037 -0.00124 0.00206
O15 -0.00070 0.00044 0.00035
O16 0.01116 -0.01023 -0.02265
O17 -0.00118 -0.00141 0.00234
O18 0.00258 0.00150 0.00237
O19 -0.00077 0.00119 0.00225
O20 -0.00016 0.00133 0.00127
O21 -0.00397 -0.00626 -0.02023
O22 0.00002 -0.00095 0.00146
O23 -0.00068 0.00099 -0.00043
O24 -0.02996 0.04506 0.04116
Na1 -0.00254 0.00265 0.00120
Na2 -0.00112 -0.00018 -0.00106
Na3 0.00074 -0.00054 0.00064
P1 -0.01313 0.06368 0.13089
V1 0.00009 -0.00362 -0.00193
V2 0.00003 -0.00046 -0.00230
As1 -0.00198 0.00133 -0.00512
Nb1 0.00184 0.00047 -0.00433
Nb2 -0.00169 0.00142 0.00509
Cs1 -0.00207 -0.00025 0.00513
Cs2 0.00104 0.00007 -0.00123
Cs3 -0.00245 -0.00207 0.00106
Cs4 0.00068 0.00181 -0.00076
Cs5 0.00000 -0.00034 -0.00121
Cs6 0.00073 -0.00020 0.00233
Cs7 0.00090 -0.00026 -0.00165
Cs8 -0.00049 0.00055 0.00005
Cs9 -0.00103 0.00170 -0.00113
Cs10 0.00232 0.00151 0.00096
Cs11 -0.00277 -0.00191 -0.00138
Cs12 0.00159 -0.00143 0.00137
Cs13 0.00075 0.00026 0.00327
Cs14 -0.00110 0.00015 -0.00188
Cs15 0.00013 -0.00054 -0.00261

O13 moved by -0.00404 -0.00004 -0.01445; energy -123986.017965
O1 -0.00045 -0.00034 0.00277
O2 -0.00036 -0.00105 -0.00245
O3 0.00155 0.00308 -0.00247
O4 -0.00040 -0.00210 0.00253
O5 -0.00023 -0.00150 -0.00160
O6 0.00244 -0.00001 -0.00178
O7 0.00080 -0.00388 -0.00182
O8 0.00028 -0.00119 -0.00155
O9 0.00161 -0.00368 0.00766
O10 -0.00159 -0.00197 0.00174
O11 0.00052 0.00299 -0.00420
O12 -0.00318 0.00407 0.00339
O13 -0.04050 0.09703 0.14412
O14 -0.00014 0.00165 0.00051
O15 -0.00032 0.00048 -0.00195
O16 -0.01287 0.00929 0.02355
O17 0.00055 0.00113 -0.00161
O18 -0.00243 -0.00047 -0.00330
O19 -0.00017 0.00135 -0.00196
O20 -0.00180 0.00044 -0.00390
O21 0.00412 0.00363 0.02273
O22 0.00098 0.00058 -0.00247
O23 -0.00032 -0.00073 -0.00255
O24 0.03064 -0.04551 -0.04720
Na1 0.00381 -0.00541 -0.00018
Na2 -0.00063 -0.00045 0.00207
Na3 0.00115 -0.00043 0.00332
P1 0.01402 -0.06185 -0.13215
V1 0.00065 -0.00300 0.00527
V2 -0.00183 0.00003 0.00414
As1 -0.00008 0.00621 0.00029
Nb1 -0.00150 -0.00256 0.00211
Nb2 0.00076 0.00147 -0.00990
Cs1 0.00292 -0.00143 -0.00799
Cs2 0.00075 0.00035 0.00194
Cs3 0.00149 0.00320 0.00053
Cs4 -0.00062 -0.00003 -0.00147
Cs5 -0.00027 -0.00044 0.00320
Cs6 -0.00026 0.00018 -0.00290
Cs7 0.00037 0.00103 0.00049
Cs8 0.00017 0.00006 0.00188
Cs9 0.00041 -0.00034 -0.00242
Cs10 -0.00305 -0.00144 0.00009
Cs11 0.00300 0.00125 -0.00006
Cs12 -0.00141 0.00168 -0.00013
Cs13 0.00129 -0.00003 -0.00321
Cs14 -0.00043 -0.00056 0.00154
Cs15 0.00053 -0.00080 0.00532

O14 moved by 0.01500 0.00000 0.00000; energy -123986.018468
O1 -0.00268 0.00087 0.00282
O2 0.00203 -0.00003 -0.00014
O3 0.00018 0.00011 0.00048
O4 -0.00206 -0.00202 0.00074
O5 0.00061 -0.00072 -0.00013
O6 0.00133 0.00008 -0.00029
O7 0.00355 -0.00286 -0.00013
O8 0.00033 -0.00030 -0.00026
O9 -0.00283 0.00008 0.00056
O10 0.00233 -0.00054 0.00005
O11 0.00040 0.00174 -0.00206
O12 -0.00001 0.00074 0.00059
O13 0.00094 0.00090 0.00137
O14 -0.06240 -0.00658 -0.06840
O15 -0.00026 0.00046 -0.00018
O16 0.00165 -0.00123 0.00333
O17 0.00115 0.00140 0.02285
O18 0.00021 0.00058 -0.00059
O19 -0.01036 0.01204 -0.00432
O20 -0.00088 0.00114 -0.00067
O21 0.00315 -0.00186 0.00128
O22 -0.01163 -0.01268 -0.00396
O23 -0.00051 0.00012 -0.00107
O24 0.00090 0.00014 -0.00126
Na1 0.00059 -0.00153 0.00068
Na2 -0.00034 -0.00039 0.00055
Na3 0.00133 -0.00035 0.00168
P1 -0.00432 0.00178 -0.00278
V1 0.00010 -0.00327 0.00153
V2 -0.00082 -0.00018 -0.00002
As1 -0.00430 0.00366 -0.00046
Nb1 0.06868 0.00307 0.04782
Nb2 0.00391 0.00091 -0.00228
Cs1 -0.00069 -0.00349 -0.00091
Cs2 0.00051 0.00063 -0.00052
Cs3 -0.00060 0.00063 0.00057
Cs4 0.00221 0.00114 -0.00043
Cs5 -0.00063 -0.00091 0.00012
Cs6 -0.00118 -0.00013 -0.00055
Cs7 0.00197 0.00003 0.00029
Cs8 -0.00017 0.00028 0.00065
Cs9 0.00657 0.00697 0.00235
Cs10 -0.00022 0.00003 -0.00017
Cs11 0.00235 -0.00055 -0.00034
Cs12 0.00015 0.00014 -0.00034
Cs13 0.00339 0.00044 -0.00064
Cs14 -0.00408 0.00013 0.00200
Cs15 0.00046 -0.00068 0.00063

O14 moved by -0.01500 0.00000 0.00000; energy -123986.018471
O1 0.00314 -0.00076 -0.00149
O2 -0.00217 0.00085 -0.00129
O3 0.00058 0.00053 -0.00102
O4 0.00183 -0.00047 0.00072
O5 0.00028 -0.00080 0.00125
O6 0.00149 0.00014 -0.00153
O7 -0.00047 -0.00212 0.00156
O8 0.00026 -0.00021 -0.00031
O9 0.00287 -0.00098 0.00398
O10 -0.00519 -0.00125 0.00491
O11 0.00043 0.00214 -0.00169
O12 0.00067 -0.00055 -0.00050
O13 -0.00335 0.00217 0.00279
O14 0.06283 0.00746 0.07257
O15 -0.00076 0.00046 -0.00145
O16 -0.00296 0.00000 -0.00243
O17 -0.00207 -0.00162 -0.02168
O18 -0.00006 0.00045 -0.00038
O19 0.00964 -0.00982 0.00450
O20 -0.00109 0.00061 -0.00201
O21 -0.00287 -0.00134 0.00114
O22 0.01289 0.01255 0.00282
O23 -0.00049 0.00015 -0.00194
O24 -0.00097 0.00043 -0.00364
Na1 0.00095 -0.00138 0.00104
Na2 -0.00145 -0.00023 0.00048
Na3 0.00054 -0.00063 0.00232
P1 0.00461 0.00034 0.00026
V1 0.00064 -0.00335 0.00186
V2 -0.00097 -0.00025 0.00192
As1 0.00227 0.00394 -0.00445
Nb1 -0.06943 -0.00525 -0.05146
Nb2 -0.00490 0.00203 -0.00256
Cs1 0.00184 0.00176 -0.00233
Cs2 0.00130 -0.00023 0.00126
Cs3 -0.00035 0.00050 0.00109
Cs4 -0.00192 0.00046 -0.00192
Cs5 0.00039 0.00015 0.00190
Cs6 0.00167 0.00021 0.00000
Cs7 -0.00071 0.00075 -0.00148
Cs8 -0.00015 0.00033 0.00130
Cs9 -0.00744 -0.00591 -0.00619
Cs10 -0.00051 0.00002 0.00128
Cs11 -0.00227 0.00001 -0.00125
Cs12 0.00003 0.00012 0.00165
Cs13 -0.00137 -0.00023 0.00066
Cs14 0.00258 -0.00055 -0.00238
Cs15 0.00021 -0.00067 0.00212

O14 moved by 0.00041 0.01499 0.00000; energy -123986.018551
O1 -0.00004 0.00236 0.00083
O2 -0.00048 0.00241 -0.00167
O3 0.00027 0.00030 0.00012
O4 -0.00023 0.00082 0.00287
O5 0.00044 -0.00025 0.00006
O6 0.00134 0.00023 -0.00071
O7 0.00140 0.00004 0.00210
O8 0.00038 -0.00052 -0.00020
O9 0.00015 0.00416 0.00063
O10 -0.00152 0.00331 0.00045
O11 0.00029 0.00173 -0.00162
O12 0.00016 0.00079 0.00041
O13 -0.00065 -0.00031 0.00043
O14 -0.00855 -0.05167 -0.03043
O15 -0.00060 0.00033 -0.00061
O16 -0.00123 -0.00349 0.00046
O17 0.00376 -0.00407 -0.00006
O18 0.00012 0.00052 -0.00079
O19 0.00458 -0.00610 0.01798
O20 -0.00089 0.00132 -0.00105
O21 0.00056 -0.00497 0.00385
O22 -0.00925 -0.01487 -0.00968
O23 -0.00051 0.00028 -0.00136
O24 -0.00004 -0.00065 -0.00192
Na1 0.00067 -0.00163 0.00091
Na2 -0.00058 -0.00087 0.00018
Na3 0.00089 -0.00047 0.00193
P1 0.00053 0.00608 -0.00195
V1 0.00048 -0.00297 0.00156
V2 -0.00085 -0.00041 0.00047
As1 -0.00085 -0.00019 -0.00071
Nb1 0.00597 0.06258 0.01615
Nb2 -0.00007 -0.00313 -0.00208
Cs1 -0.00084 -0.00180 -0.00175
Cs2 0.00102 0.00029 0.00063
Cs3 -0.00057 0.00073 0.00034
Cs4 -0.00104 0.00231 -0.00047
Cs5 -0.00044 -0.00081 0.00037
Cs6 0.00017 -0.00152 -0.00041
Cs7 0.00055 -0.00443 0.00054
Cs8 -0.00018 0.00019 0.00078
Cs9 0.00632 0.00875 0.00205
Cs10 -0.00031 -0.00007 0.00062
Cs11 -0.00087 0.00203 -0.00028
Cs12 0.00013 0.00027 -0.00003
Cs13 0.00122 0.00272 -0.00015
Cs14 -0.00115 0.00108 0.00028
Cs15 0.00032 -0.00048 0.00094

O14 moved by -0.00041 -0.01499 0.00000; energy -123986.018542
O1 0.00048 -0.00224 0.00051
O2 0.00036 -0.00160 0.00024
O3 0.00048 0.00034 -0.00067
O4 0.00001 -0.00332 -0.00142
O5 0.00045 -0.00127 0.00106
O6 0.00148 -0.00002 -0.00112
O7 0.00168 -0.00504 -0.00066
O8 0.00021 0.00001 -0.00037
O9 -0.00010 -0.00504 0.00388
O10 -0.00135 -0.00509 0.00452
O11 0.00054 0.00214 -0.00215
O12 0.00051 -0.00060 -0.00034
O13 -0.00176 0.00337 0.00373
O14 0.00890 0.05258 0.03547
O15 -0.00042 0.00058 -0.00103
O16 -0.00007 0.00226 0.00045
O17 -0.00487 0.00386 0.00078
O18 0.00003 0.00051 -0.00019
O19 -0.00541 0.00827 -0.01748
O20 -0.00108 0.00044 -0.00162
O21 -0.00028 0.00179 -0.00143
O22 0.01038 0.01484 0.00867
O23 -0.00049 -0.00001 -0.00165
O24 -0.00002 0.00122 -0.00298
Na1 0.00087 -0.00127 0.00081
Na2 -0.00119 0.00025 0.00085
Na3 0.00099 -0.00052 0.00207
P1 -0.00026 -0.00396 -0.00057
V1 0.00025 -0.00365 0.00184
V2 -0.00095 -0.00002 0.00143
As1 -0.00118 0.00779 -0.00420
Nb1 -0.00591 -0.06518 -0.02065
Nb2 -0.00090 0.00608 -0.00272
Cs1 0.00194 0.00009 -0.00152
Cs2 0.00078 0.00010 0.00011
Cs3 -0.00038 0.00039 0.00132
Cs4 0.00125 -0.00064 -0.00187
Cs5 0.00019 0.00006 0.00166
Cs6 0.00032 0.00160 -0.00014
Cs7 0.00071 0.00525 -0.00176
Cs8 -0.00015 0.00041 0.00117
Cs9 -0.00728 -0.00759 -0.00589
Cs10 -0.00043 0.00013 0.00050
Cs11 0.00086 -0.00248 -0.00136
Cs12 0.00005 -0.00001 0.00134
Cs13 0.00081 -0.00252 0.00020
Cs14 -0.00037 -0.00150 -0.00061
Cs15 0.00034 -0.00086 0.00181

O14 moved by 0.00404 0.00004 0.01445; energy -123986.015749
O1 -0.00058 0.00105 0.00389
O2 0.00216 0.00059 -0.00533
O3 -0.00145 -0.00129 0.00545
O4 -0.00130 0.00365 0.00386
O5 -0.00134 -0.00246 -0.00286
O6 0.00187 -0.00033 0.00219
O7 0.00108 -0.00055 -0.00494
O8 -0.00047 0.00103 0.00281
O9 -0.00205 -0.00065 -0.00167
O10 0.00116 0.00153 -0.00689
O11 -0.00117 0.00037 0.00222
O12 -0.00099 -0.00030 0.00400
O13 -0.00098 0.00045 0.00279
O14 -0.08725 -0.03285 -0.42336
O15 0.00108 0.00056 0.00233
O16 0.00403 -0.00160 0.00533
O17 0.05396 -0.00321 0.00178
O18 0.00142 0.00181 0.00923
O19 -0.02078 0.05172 0.00899
O20 0.00013 0.00315 0.00395
O21 0.00196 -0.00223 0.00403
O22 -0.02606 -0.04135 0.01947
O23 -0.00063 -0.00083 0.00217
O24 0.00125 -0.00010 0.00419
Na1 0.00168 -0.00082 -0.00240
Na2 0.00274 -0.00284 -0.00156
Na3 0.00348 0.00210 -0.00168
P1 -0.00434 0.00202 -0.00875
V1 -0.00079 -0.00426 -0.00672
V2 -0.00124 0.00067 -0.00623
As1 -0.00287 0.00217 0.00822
Nb1 0.07081 0.02036 0.37585
Nb2 0.00187 -0.00193 -0.00406
Cs1 0.00174 -0.00178 0.00629
Cs2 -0.00124 0.00281 -0.00326
Cs3 0.00031 0.00016 -0.00314
Cs4 0.00188 0.00030 0.00650
Cs5 -0.00293 -0.00317 -0.00185
Cs6 -0.00075 -0.00039 -0.00192
Cs7 0.00050 0.00112 0.00489
Cs8 -0.00014 0.00023 -0.00166
Cs9 0.00317 0.00370 0.00441
Cs10 -0.00088 0.00065 -0.00336
Cs11 0.00005 0.00170 0.00590
Cs12 -0.00051 -0.00027 -0.00351
Cs13 0.00279 0.00060 -0.00298
Cs14 -0.00077 -0.00049 0.00194
Cs15 0.00042 -0.00087 -0.00456

O14 moved by -0.00404 -0.00004 -0.01445; energy -123986.015857
O1 0.00100 -0.00093 -0.00250
O2 -0.00228 0.00024 0.00379
O3 0.00218 0.00192 -0.00591
O4 0.00107 -0.00616 -0.00235
O5 0.00219 0.00090 0.00390
O6 0.00096 0.00054 -0.00398
O7 0.00197 -0.00443 0.00626
O8 0.00106 -0.00153 -0.00335
O9 0.00210 -0.00025 0.00625
O10 -0.00403 -0.00327 0.01171
O11 0.00197 0.00350 -0.00596
O12 0.00163 0.00054 -0.00385
O13 -0.00142 0.00263 0.00143
O14 0.08246 0.03123 0.39748
O15 -0.00209 0.00036 -0.00393
O16 -0.00535 0.00035 -0.00435
O17 -0.05339 0.00286 -0.00125
O18 -0.00125 -0.00077 -0.01015
O19 0.01930 -0.04801 -0.00883
O20 -0.00209 -0.00137 -0.00657
O21 -0.00167 -0.00101 -0.00152
O22 0.02640 0.04000 -0.02028
O23 -0.00037 0.00107 -0.00513
O24 -0.00131 0.00065 -0.00900
Na1 -0.00015 -0.00210 0.00409
Na2 -0.00445 0.00218 0.00258
Na3 -0.00157 -0.00304 0.00563
P1 0.00464 0.00014 0.00610
V1 0.00152 -0.00238 0.01005
V2 -0.00056 -0.00108 0.00803
As1 0.00086 0.00542 -0.01293
Nb1 -0.06586 -0.02034 -0.34900
Nb2 -0.00281 0.00485 -0.00089
Cs1 -0.00061 0.00006 -0.00946
Cs2 0.00300 -0.00236 0.00395
Cs3 -0.00125 0.00098 0.00475
Cs4 -0.00173 0.00142 -0.00877
Cs5 0.00262 0.00235 0.00385
Cs6 0.00123 0.00046 0.00132
Cs7 0.00074 -0.00036 -0.00597
Cs8 -0.00018 0.00037 0.00358
Cs9 -0.00411 -0.00262 -0.00819
Cs10 0.00015 -0.00061 0.00443
Cs11 0.00003 -0.00224 -0.00747
Cs12 0.00068 0.00054 0.00477
Cs13 -0.00068 -0.00033 0.00266
Cs14 -0.00079 0.00006 -0.00221
Cs15 0.00025 -0.00048 0.00721

O15 moved by 0.01500 0.00000 0.00000; energy -123986.015497
O1 -0.00284 -0.00063 -0.00210
O2 -0.00302 0.00037 0.00181
O3 0.00350 0.00024 -0.00175
O4 -0.00151 -0.00209 0.00106
O5 -0.00133 -0.00117 -0.00197
O6 0.00310 -0.00162 -0.00127
O7 -0.00010 -0.00116 -0.00116
O8 0.01606 -0.05012 -0.01396
O9 0.00001 -0.00033 0.00272
O10 -0.00200 -0.00073 0.00174
O11 0.01941 0.03911 -0.03923
O12 -0.00130 0.00256 0.00319
O13 0.00000 0.00097 0.00156
O14 0.00001 0.00013 0.00288
O15 -0.46433 0.00406 -0.00972
O16 0.00019 -0.00043 -0.00096
O17 0.00026 0.00002 0.00347
O18 0.01447 0.01485 0.05073
O19 0.00166 0.00099 0.00086
O20 0.00243 0.00088 0.00008
O21 0.00149 -0.00082 0.00097
O22 0.00319 0.00043 -0.00007
O23 0.00422 0.00209 -0.00171
O24 0.00430 0.00041 -0.00494
Na1 -0.00369 -0.00381 -0.00114
Na2 -0.00471 -0.00261 0.00309
Na3 -0.00368 0.00171 0.00440
P1 -0.00215 0.00088 0.00096
V1 0.41050 -0.00712 0.00954
V2 -0.00631 -0.00028 0.00099
As1 0.00403 0.00255 -0.00074
Nb1 -0.00354 -0.00133 -0.00415
Nb2 0.00391 0.00085 -0.00355
Cs1 0.00072 -0.00104 -0.00211
Cs2 0.00619 -0.00097 -0.00047
Cs3 -0.00433 0.00323 -0.00255
Cs4 0.00014 0.00103 -0.00154
Cs5 0.00573 0.00014 -0.00012
Cs6 -0.00070 0.00018 -0.00013
Cs7 -0.00031 0.00050 -0.00090
Cs8 0.00142 -0.00192 -0.00036
Cs9 -0.00032 0.00071 -0.00127
Cs10 0.00347 0.00099 0.00231
Cs11 0.00000 -0.00042 -0.00037
Cs12 0.00249 -0.00207 0.00360
Cs13 0.00225 0.00055 -0.00253
Cs14 0.00066 0.00096 0.00372
Cs15 -0.00965 -0.00076 0.00108

O15 moved by -0.01500 0.00000 0.00000; energy -123986.015684
O1 0.00322 0.00074 0.00342
O2 0.00285 0.00045 -0.00324
O3 -0.00271 0.00042 0.00123
O4 0.00126 -0.00042 0.00042
O5 0.00217 -0.00037 0.00301
O6 -0.00017 0.00180 -0.00055
O7 0.00314 -0.00380 0.00253
O8 -0.01554 0.04833 0.01307
O9 0.00003 -0.00055 0.00181
O10 -0.00086 -0.00104 0.00315
O11 -0.01861 -0.03433 0.03456
O12 0.00193 -0.00233 -0.00305
O13 -0.00239 0.00210 0.00263
O14 -0.00050 0.00032 -0.00028
O15 0.42888 -0.00298 0.00731
O16 -0.00146 -0.00080 0.00188
O17 -0.00082 -0.00028 -0.00270
O18 -0.01443 -0.01346 -0.05037
O19 -0.00256 0.00156 -0.00062
O20 -0.00435 0.00092 -0.00271
O21 -0.00118 -0.00240 0.00150
O22 -0.00214 -0.00079 -0.00099
O23 -0.00516 -0.00191 -0.00127
O24 -0.00430 0.00015 0.00013
Na1 0.00519 0.00086 0.00280
Na2 0.00293 0.00194 -0.00202
Na3 0.00553 -0.00263 -0.00038
P1 0.00236 0.00126 -0.00358
V1 -0.37463 0.00032 -0.00537
V2 0.00438 -0.00012 0.00086
As1 -0.00599 0.00502 -0.00407
Nb1 0.00377 -0.00079 0.00195
Nb2 -0.00480 0.00208 -0.00132
Cs1 0.00034 -0.00074 -0.00112
Cs2 -0.00443 0.00127 0.00111
Cs3 0.00337 -0.00206 0.00413
Cs4 -0.00007 0.00077 -0.00075
Cs5 -0.00603 -0.00081 0.00202
Cs6 0.00115 -0.00011 -0.00044
Cs7 0.00155 0.00029 -0.00026
Cs8 -0.00169 0.00253 0.00229
Cs9 -0.00032 0.00067 -0.00233
Cs10 -0.00424 -0.00085 -0.00112
Cs11 0.00019 -0.00026 -0.00115
Cs12 -0.00237 0.00227 -0.00223
Cs13 -0.00020 -0.00033 0.00253
Cs14 -0.00211 -0.00137 -0.00404
Cs15 0.00979 -0.00055 0.00160

O15 moved by 0.00041 0.01499 0.00000; energy -123986.018466
O1 0.00045 0.00233 0.00108
O2 -0.00005 0.00306 -0.00018
O3 0.00030 0.00132 -0.00075
O4 -0.00041 -0.00029 0.00001
O5 0.00002 0.00011 0.00089
O6 -0.00010 0.00430 -0.00120
O7 0.00195 -0.00187 0.00022
O8 -0.02388 -0.01362 -0.00199
O9 0.00003 -0.00036 0.00235
O10 -0.00143 -0.00071 0.00245
O11 0.01741 -0.00631 0.00095
O12 0.00054 0.00087 0.00081
O13 -0.00119 0.00119 0.00206
O14 -0.00024 0.00010 0.00144
O15 -0.00793 -0.06327 -0.00223
O16 -0.00092 -0.00197 0.00067
O17 0.00007 -0.00176 0.00089
O18 0.00611 -0.00428 -0.00179
O19 -0.00083 0.00011 -0.00071
O20 -0.00102 0.00185 -0.00101
O21 0.00017 -0.00220 0.00108
O22 0.00081 -0.00094 0.00035
O23 0.00062 0.00361 -0.00165
O24 0.00002 -0.00108 -0.00239
Na1 0.00075 -0.00143 0.00069
Na2 -0.00104 -0.00059 0.00082
Na3 0.00082 -0.00086 0.00191
P1 0.00049 0.00218 -0.00128
V1 0.00858 0.07270 0.00217
V2 0.00024 -0.00476 0.00123
As1 -0.00099 0.00245 -0.00261
Nb1 -0.00024 0.00095 -0.00139
Nb2 -0.00058 -0.00015 -0.00268
Cs1 0.00051 -0.00083 -0.00126
Cs2 0.00002 0.00323 0.00012
Cs3 -0.00023 0.00045 0.00122
Cs4 0.00003 0.00088 -0.00128
Cs5 0.00109 0.00204 0.00036
Cs6 0.00028 -0.00046 -0.00035
Cs7 0.00065 -0.00018 -0.00064
Cs8 -0.00146 -0.00234 0.00075
Cs9 -0.00031 0.00069 -0.00152
Cs10 0.00043 0.00195 0.00180
Cs11 0.00010 -0.00033 -0.00091
Cs12 -0.00011 0.00149 0.00092
Cs13 0.00096 0.00065 -0.00015
Cs14 -0.00041 0.00067 -0.00047
Cs15 -0.00007 0.00135 0.00121

O15 moved by -0.00041 -0.01499 0.00000; energy -123986.018450
O1 0.00000 -0.00220 0.00030
O2 -0.00003 -0.00225 -0.00133
O3 0.00042 -0.00070 0.00026
O4 0.00019 -0.00220 0.00147
O5 0.00088 -0.00164 0.00020
O6 0.00287 -0.00406 -0.00060
O7 0.00114 -0.00313 0.00118
O8 0.02480 0.01339 0.00142
O9 0.00001 -0.00054 0.00217
O10 -0.00142 -0.00106 0.00244
O11 -0.01644 0.00980 -0.00454
O12 0.00014 -0.00068 -0.00073
O13 -0.00122 0.00188 0.00212
O14 -0.00026 0.00035 0.00115
O15 0.00945 0.06455 0.00102
O16 -0.00040 0.00073 0.00027
O17 -0.00069 0.00151 -0.00018
O18 -0.00601 0.00510 0.00041
O19 -0.00011 0.00243 0.00099
O20 -0.00098 -0.00009 -0.00165
O21 0.00011 -0.00101 0.00137
O22 0.00018 0.00058 -0.00137
O23 -0.00166 -0.00335 -0.00133
O24 -0.00011 0.00165 -0.00248
Na1 0.00082 -0.00144 0.00103
Na2 -0.00068 -0.00002 0.00018
Na3 0.00110 -0.00012 0.00205
P1 -0.00019 -0.00005 -0.00128
V1 -0.01068 -0.07923 0.00125
V2 -0.00195 0.00434 0.00062
As1 -0.00110 0.00516 -0.00222
Nb1 0.00057 -0.00307 -0.00083
Nb2 -0.00040 0.00309 -0.00217
Cs1 0.00054 -0.00094 -0.00194
Cs2 0.00169 -0.00314 0.00037
Cs3 -0.00069 0.00064 0.00044
Cs4 0.00004 0.00090 -0.00099
Cs5 -0.00142 -0.00261 0.00145
Cs6 0.00021 0.00053 -0.00022
Cs7 0.00062 0.00097 -0.00051
Cs8 0.00109 0.00295 0.00119
Cs9 -0.00032 0.00069 -0.00209
Cs10 -0.00122 -0.00178 -0.00056
Cs11 0.00009 -0.00035 -0.00062
Cs12 0.00023 -0.00132 0.00048
Cs13 0.00106 -0.00044 0.00021
Cs14 -0.00112 -0.00110 0.00011
Cs15 0.00083 -0.00271 0.00150

O15 moved by 0.00404 0.00004 0.01445; energy -123986.018209
O1 0.00110 0.00054 0.00268
O2 -0.00229 -0.00013 0.00262
O3 0.00134 0.00134 -0.00287
O4 0.00011 -0.00155 0.00192
O5 -0.00095 -0.00061 -0.00001
O6 0.00211 0.00003 -0.00460
O7 0.00029 -0.00224 0.00123
O8 -0.00033 -0.01672 -0.01003
O9 0.00064 -0.00104 0.00504
O10 -0.00239 -0.00129 0.00387
O11 -0.01013 0.01633 -0.02256
O12 0.00045 0.00108 0.00109
O13 -0.00156 0.00205 0.00328
O14 0.00043 0.00038 0.00466
O15 -0.12905 -0.00029 -0.06387
O16 -0.00112 -0.00075 0.00202
O17 0.00215 0.00007 0.00450
O18 0.02778 0.00302 0.00090
O19 0.00092 0.00096 0.00081
O20 -0.00025 -0.00004 -0.00327
O21 -0.00018 -0.00197 0.00243
O22 0.00183 0.00026 -0.00036
O23 0.00074 0.00047 -0.00351
O24 -0.00032 0.00033 -0.00178
Na1 -0.00029 -0.00244 0.00046
Na2 -0.00182 -0.00074 0.00163
Na3 -0.00034 -0.00003 0.00343
P1 0.00117 0.00103 -0.00338
V1 0.11191 -0.00386 0.07806
V2 -0.00254 -0.00010 0.00484
As1 0.00277 0.00372 -0.00378
Nb1 -0.00394 -0.00120 -0.00527
Nb2 -0.00149 0.00155 -0.00548
Cs1 0.00045 -0.00082 -0.00336
Cs2 0.00175 0.00125 0.00312
Cs3 -0.00185 0.00177 0.00025
Cs4 0.00002 0.00091 -0.00267
Cs5 0.00033 -0.00088 0.00386
Cs6 0.00051 0.00002 -0.00097
Cs7 -0.00014 0.00044 -0.00148
Cs8 0.00012 -0.00049 0.00237
Cs9 -0.00041 0.00085 -0.00310
Cs10 0.00138 0.00066 0.00471
Cs11 0.00011 -0.00036 -0.00210
Cs12 0.00092 -0.00066 0.00348
Cs13 0.00086 0.00024 -0.00208
Cs14 0.00152 -0.00026 -0.00077
Cs15 -0.00232 -0.00089 0.00403

O15 moved by -0.00404 -0.00004 -0.01445; energy -123986.018231
O1 -0.00066 -0.00042 -0.00131
O2 0.00220 0.00096 -0.00412
O3 -0.00061 -0.00071 0.00237
O4 -0.00033 -0.00095 -0.00045
O5 0.00185 -0.00092 0.00112
O6 0.00070 0.00018 0.00282
O7 0.00280 -0.00274 0.00016
O8 0.00076 0.01649 0.00959
O9 -0.00060 0.00015 -0.00052
O10 -0.00045 -0.00047 0.00102
O11 0.01083 -0.01248 0.01901
O12 0.00022 -0.00089 -0.00101
O13 -0.00084 0.00102 0.00089
O14 -0.00093 0.00006 -0.00210
O15 0.12753 0.00091 0.06349
O16 -0.00018 -0.00049 -0.00109
O17 -0.00281 -0.00034 -0.00385
O18 -0.02698 -0.00195 -0.00208
O19 -0.00188 0.00159 -0.00053
O20 -0.00173 0.00181 0.00064
O21 0.00047 -0.00124 0.00002
O22 -0.00085 -0.00064 -0.00065
O23 -0.00177 -0.00020 0.00053
O24 0.00025 0.00023 -0.00310
Na1 0.00185 -0.00046 0.00125
Na2 0.00009 0.00012 -0.00064
Na3 0.00226 -0.00096 0.00052
P1 -0.00088 0.00112 0.00081
V1 -0.11085 -0.00287 -0.07595
V2 0.00077 -0.00034 -0.00301
As1 -0.00485 0.00387 -0.00105
Nb1 0.00433 -0.00092 0.00308
Nb2 0.00052 0.00139 0.00064
Cs1 0.00061 -0.00096 0.00016
Cs2 -0.00001 -0.00099 -0.00252
Cs3 0.00092 -0.00065 0.00141
Cs4 0.00005 0.00087 0.00041
Cs5 -0.00066 0.00032 -0.00207
Cs6 -0.00003 0.00005 0.00040
Cs7 0.00141 0.00035 0.00033
Cs8 -0.00045 0.00111 -0.00043
Cs9 -0.00023 0.00053 -0.00050
Cs10 -0.00220 -0.00041 -0.00342
Cs11 0.00007 -0.00032 0.00059
Cs12 -0.00081 0.00079 -0.00209
Cs13 0.00116 -0.00004 0.00213
Cs14 -0.00307 -0.00016 0.00043
Cs15 0.00302 -0.00045 -0.00132

O16 moved by 0.01500 0.00000 0.00000; energy -123986.014859
O1 0.00015 0.00165 0.00042
O2 -0.00106 0.00053 -0.00104
O3 -0.00117 -0.00094 0.00223
O4 0.00354 -0.00390 0.00027
O5 0.00034 -0.00068 0.00098
O6 -0.00143 0.00152 -0.00263
O7 0.00015 -0.00249 0.00157
O8 0.00112 -0.00084 0.00037
O9 0.00232 -0.00007 0.00273
O10 -0.00384 -0.00111 0.00352
O11 0.00076 0.00182 -0.00165
O12 0.00418 -0.00039 -0.00090
O13 0.05300 -0.02288 -0.00065
O14 0.00204 -0.00043 0.00554
O15 0.00030 0.00017 -0.00152
O16 -0.53536 -0.03531 -0.10033
O17 0.00131 -0.00009 -0.00002
O18 0.00324 0.00023 -0.00091
O19 -0.00030 0.00167 0.00103
O20 -0.00089 0.00080 -0.00075
O21 0.04296 0.03162 -0.00050
O22 0.00026 -0.00055 0.00047
O23 -0.00162 0.00127 -0.00103
O24 0.02263 0.00252 0.03319
Na1 -0.00301 0.00132 -0.00194
Na2 -0.00094 -0.00022 0.00001
Na3 0.00090 -0.00060 0.00153
P1 0.40693 0.02500 0.06612
V1 -0.00133 -0.00274 0.00164
V2 0.00238 -0.00053 -0.00080
As1 0.00032 0.00341 -0.00346
Nb1 -0.00161 -0.00111 -0.00404
Nb2 -0.00489 0.00179 -0.00145
Cs1 -0.00105 -0.00001 0.00128
Cs2 0.00093 0.00014 0.00036
Cs3 -0.00392 -0.00154 -0.00183
Cs4 -0.00202 0.00003 0.00136
Cs5 -0.00008 -0.00031 0.00109
Cs6 0.00262 0.00091 -0.00043
Cs7 0.00001 0.00039 -0.00103
Cs8 -0.00093 0.00015 0.00087
Cs9 0.00507 -0.00030 0.00038
Cs10 0.00377 0.00112 0.00002
Cs11 0.00342 -0.00048 -0.00065
Cs12 0.00415 0.00001 0.00169
Cs13 -0.00355 0.00008 0.00063
Cs14 -0.00041 -0.00025 -0.00037
Cs15 0.00061 -0.00045 -0.00139

O16 moved by -0.01500 0.00000 0.00000; energy -123986.014629
O1 0.00022 -0.00153 0.00095
O2 0.00096 0.00029 -0.00043
O3 0.00193 0.00157 -0.00275
O4 -0.00380 0.00133 0.00121
O5 0.00054 -0.00085 0.00010
O6 0.00428 -0.00131 0.00083
O7 0.00294 -0.00249 -0.00019
O8 -0.00054 0.00033 -0.00094
O9 -0.00231 -0.00081 0.00183
O10 0.00101 -0.00065 0.00136
O11 0.00006 0.00205 -0.00210
O12 -0.00355 0.00065 0.00100
O13 -0.05683 0.02683 0.00494
O14 -0.00257 0.00086 -0.00291
O15 -0.00135 0.00075 -0.00008
O16 0.58389 0.03809 0.11336
O17 -0.00193 -0.00017 0.00075
O18 -0.00310 0.00080 -0.00008
O19 -0.00065 0.00088 -0.00076
O20 -0.00107 0.00097 -0.00190
O21 -0.04357 -0.03581 0.00298
O22 0.00074 0.00018 -0.00148
O23 0.00063 -0.00102 -0.00197
O24 -0.02278 -0.00202 -0.03866
Na1 0.00453 -0.00424 0.00368
Na2 -0.00081 -0.00042 0.00101
Na3 0.00099 -0.00036 0.00245
P1 -0.45448 -0.02676 -0.08033
V1 0.00209 -0.00389 0.00175
V2 -0.00420 0.00011 0.00266
As1 -0.00238 0.00417 -0.00135
Nb1 0.00195 -0.00101 0.00180
Nb2 0.00403 0.00113 -0.00345
Cs1 0.00209 -0.00177 -0.00454
Cs2 0.00086 0.00028 0.00036
Cs3 0.00298 0.00268 0.00350
Cs4 0.00209 0.00177 -0.00367
Cs5 -0.00018 -0.00047 0.00091
Cs6 -0.00218 -0.00084 -0.00014
Cs7 0.00126 0.00040 -0.00012
Cs8 0.00061 0.00046 0.00107
Cs9 -0.00572 0.00169 -0.00400
Cs10 -0.00451 -0.00102 0.00104
Cs11 -0.00322 -0.00020 -0.00085
Cs12 -0.00395 0.00022 -0.00044
Cs13 0.00609 0.00016 -0.00057
Cs14 -0.00111 -0.00017 0.00005
Cs15 0.00005 -0.00090 0.00410

O16 moved by 0.00041 0.01499 0.00000; energy -123986.018097
O1 0.00164 0.00505 0.00120
O2 0.00001 0.00134 -0.00129
O3 0.00006 0.00131 -0.00090
O4 -0.00025 0.00234 0.00098
O5 0.00046 -0.00032 0.00025
O6 0.00039 0.00240 -0.00185
O7 0.00061 -0.00096 0.00172
O8 0.00053 -0.00104 -0.00002
O9 0.00033 0.00181 0.00201
O10 -0.00035 0.00241 0.00078
O11 0.00046 0.00176 -0.00195
O12 -0.00003 0.00194 0.00059
O13 -0.04407 -0.00152 0.00433
O14 -0.00079 -0.00265 0.00059
O15 -0.00030 -0.00091 -0.00101
O16 -0.05364 -0.11024 -0.00124
O17 -0.00028 -0.00071 0.00025
O18 0.00063 -0.00051 -0.00101
O19 0.00006 0.00036 0.00050
O20 -0.00104 0.00095 -0.00152
O21 0.05290 0.00920 -0.00143
O22 0.00034 -0.00034 -0.00066
O23 -0.00039 0.00170 -0.00078
O24 0.00227 -0.01863 -0.00079
Na1 0.00127 -0.00144 0.00247
Na2 -0.00091 -0.00035 0.00035
Na3 0.00094 -0.00056 0.00202
P1 0.03882 0.10260 0.00742
V1 0.00003 -0.00221 0.00213
V2 -0.00010 -0.00204 0.00125
As1 -0.00078 0.00131 -0.00126
Nb1 0.00002 0.00044 -0.00041
Nb2 -0.00153 -0.00509 -0.00333
Cs1 0.00102 -0.00098 -0.00297
Cs2 0.00091 0.00014 0.00023
Cs3 -0.00135 0.00018 -0.00105
Cs4 -0.00086 0.00030 0.00053
Cs5 -0.00012 -0.00038 0.00119
Cs6 0.00083 -0.00582 -0.00040
Cs7 0.00066 -0.00058 -0.00041
Cs8 -0.00046 -0.00019 0.00116
Cs9 -0.00060 0.00971 -0.00740
Cs10 0.00094 0.00277 -0.00229
Cs11 0.00059 0.00354 0.00180
Cs12 0.00073 0.00034 -0.00104
Cs13 0.00079 0.00342 -0.00005
Cs14 -0.00081 0.00037 0.00006
Cs15 0.00045 -0.00027 0.00126

O16 moved by -0.00041 -0.01499 0.00000; energy -123986.018118
O1 -0.00118 -0.00490 0.00015
O2 -0.00014 -0.00053 -0.00018
O3 0.00067 -0.00069 0.00041
O4 0.00003 -0.00483 0.00048
O5 0.00041 -0.00122 0.00085
O6 0.00240 -0.00218 0.00003
O7 0.00244 -0.00402 -0.00032
O8 0.00006 0.00054 -0.00053
O9 -0.00027 -0.00270 0.00251
O10 -0.00253 -0.00419 0.00413
O11 0.00036 0.00210 -0.00179
O12 0.00072 -0.00176 -0.00050
O13 0.04151 0.00436 -0.00004
O14 0.00031 0.00310 0.00202
O15 -0.00071 0.00182 -0.00061
O16 0.05012 0.10871 0.00073
O17 -0.00033 0.00046 0.00047
O18 -0.00043 0.00155 0.00009
O19 -0.00098 0.00218 -0.00022
O20 -0.00092 0.00082 -0.00111
O21 -0.05343 -0.01247 0.00406
O22 0.00066 -0.00002 -0.00034
O23 -0.00062 -0.00142 -0.00221
O24 -0.00193 0.01926 -0.00375
Na1 0.00023 -0.00143 -0.00079
Na2 -0.00085 -0.00028 0.00067
Na3 0.00095 -0.00040 0.00195
P1 -0.03609 -0.09963 -0.00957
V1 0.00068 -0.00442 0.00121
V2 -0.00167 0.00161 0.00059
As1 -0.00124 0.00628 -0.00359
Nb1 0.00029 -0.00257 -0.00183
Nb2 0.00052 0.00802 -0.00151
Cs1 0.00003 -0.00078 -0.00022
Cs2 0.00088 0.00027 0.00049
Cs3 0.00037 0.00092 0.00267
Cs4 0.00092 0.00147 -0.00279
Cs5 -0.00015 -0.00039 0.00082
Cs6 -0.00031 0.00589 -0.00017
Cs7 0.00059 0.00138 -0.00076
Cs8 0.00013 0.00080 0.00077
Cs9 0.00011 -0.00881 0.00429
Cs10 -0.00157 -0.00259 0.00318
Cs11 -0.00033 -0.00406 -0.00308
Cs12 -0.00050 -0.00017 0.00222
Cs13 0.00124 -0.00322 0.00008
Cs14 -0.00070 -0.00079 -0.00040
Cs15 0.00022 -0.00108 0.00141

O16 moved by 0.00404 0.00004 0.01445; energy -123986.017322
O1 0.00033 -0.00001 -0.00383
O2 -0.00140 0.00061 0.00076
O3 0.00043 -0.00127 0.00034
O4 0.00153 -0.00167 -0.00237
O5 0.00075 -0.00028 0.00331
O6 0.00216 -0.00064 0.00122
O7 -0.00007 -0.00227 0.00346
O8 0.00029 0.00066 0.00125
O9 0.00171 0.00081 -0.00100
O10 -0.00462 -0.00137 0.00585
O11 0.00017 0.00082 0.00072
O12 0.00174 -0.00134 -0.00352
O13 0.00020 -0.00057 -0.01794
O14 0.00316 -0.00004 0.00650
O15 -0.00166 0.00061 0.00094
O16 -0.24915 -0.00864 -0.15387
O17 0.00117 -0.00022 0.00159
O18 0.00213 0.00083 0.00088
O19 -0.00018 0.00185 0.00265
O20 0.00007 0.00139 0.00178
O21 0.00205 0.00121 -0.01914
O22 0.00003 -0.00107 0.00214
O23 -0.00043 0.00107 -0.00022
O24 0.05988 0.00309 0.03512
Na1 -0.00229 0.00174 0.00202
Na2 -0.00103 -0.00014 -0.00138
Na3 0.00076 -0.00054 0.00033
P1 0.18010 0.01415 0.13153
V1 0.00121 -0.00343 -0.00174
V2 -0.00203 -0.00081 -0.00185
As1 0.00069 0.00308 -0.00725
Nb1 -0.00131 -0.00079 -0.00716
Nb2 -0.00282 0.00185 0.00432
Cs1 0.00084 -0.00095 -0.00132
Cs2 0.00102 0.00008 -0.00157
Cs3 -0.00301 -0.00202 0.00122
Cs4 -0.00014 0.00086 -0.00049
Cs5 -0.00004 -0.00030 -0.00095
Cs6 0.00119 0.00026 0.00207
Cs7 -0.00018 0.00030 -0.00238
Cs8 -0.00003 0.00045 0.00028
Cs9 0.00256 -0.00635 0.00563
Cs10 0.00075 -0.00098 0.00676
Cs11 0.00166 0.00297 0.00444
Cs12 0.00276 -0.00227 0.00244
Cs13 -0.00048 0.00009 0.00363
Cs14 -0.00038 -0.00031 -0.00215
Cs15 -0.00003 -0.00054 -0.00310

O16 moved by -0.00404 -0.00004 -0.01445; energy -123986.017300
O1 0.00009 0.00013 0.00516
O2 0.00126 0.00021 -0.00224
O3 0.00031 0.00190 -0.00083
O4 -0.00174 -0.00081 0.00383
O5 0.00013 -0.00125 -0.00221
O6 0.00067 0.00085 -0.00302
O7 0.00312 -0.00271 -0.00206
O8 0.00030 -0.00117 -0.00180
O9 -0.00164 -0.00169 0.00548
O10 0.00172 -0.00039 -0.00094
O11 0.00064 0.00305 -0.00445
O12 -0.00105 0.00153 0.00363
O13 -0.00202 0.00346 0.02222
O14 -0.00362 0.00047 -0.00389
O15 0.00063 0.00031 -0.00255
O16 0.25746 0.00806 0.15498
O17 -0.00177 -0.00003 -0.00088
O18 -0.00199 0.00021 -0.00182
O19 -0.00074 0.00069 -0.00237
O20 -0.00202 0.00038 -0.00441
O21 -0.00121 -0.00414 0.02171
O22 0.00098 0.00070 -0.00315
O23 -0.00057 -0.00082 -0.00276
O24 -0.06181 -0.00262 -0.04139
Na1 0.00382 -0.00465 -0.00037
Na2 -0.00072 -0.00050 0.00239
Na3 0.00113 -0.00042 0.00364
P1 -0.18901 -0.01274 -0.13340
V1 -0.00047 -0.00320 0.00509
V2 0.00023 0.00039 0.00368
As1 -0.00270 0.00450 0.00240
Nb1 0.00160 -0.00132 0.00492
Nb2 0.00184 0.00108 -0.00912
Cs1 0.00022 -0.00082 -0.00185
Cs2 0.00077 0.00034 0.00228
Cs3 0.00206 0.00317 0.00038
Cs4 0.00020 0.00092 -0.00175
Cs5 -0.00023 -0.00048 0.00296
Cs6 -0.00069 -0.00017 -0.00264
Cs7 0.00142 0.00049 0.00122
Cs8 -0.00030 0.00015 0.00165
Cs9 -0.00310 0.00731 -0.00898
Cs10 -0.00138 0.00125 -0.00589
Cs11 -0.00138 -0.00333 -0.00562
Cs12 -0.00258 0.00246 -0.00126
Cs13 0.00255 0.00012 -0.00361
Cs14 -0.00113 -0.00011 0.00181
Cs15 0.00069 -0.00080 0.00583

O17 moved by 0.01500 0.00000 0.00000; energy -123986.015829
O1 -0.00023 0.00006 0.00140
O2 -0.00005 -0.00093 -0.00132
O3 0.00053 0.00027 -0.00062
O4 -0.00101 -0.00053 0.00082
O5 0.00346 -0.00136 0.00104
O6 -0.00243 0.00020 0.00132
O7 0.00565 0.00044 0.00007
O8 0.00194 -0.00059 0.00115
O9 -0.00318 0.00017 0.00211
O10 0.00114 -0.00092 0.00056
O11 0.00225 0.00301 0.00052
O12 0.00012 -0.00007 0.00052
O13 -0.00030 0.00092 0.00095
O14 0.00155 0.00445 0.05595
O15 -0.00001 0.00082 0.00159
O16 0.00095 -0.00064 0.00153
O17 -0.40958 0.02038 -0.05015
O18 0.00105 0.00100 0.00215
O19 0.01177 -0.04782 -0.01928
O20 -0.00210 -0.00066 -0.00512
O21 0.00125 -0.00147 0.00067
O22 0.02630 0.03838 -0.02978
O23 -0.00140 0.00115 -0.00246
O24 0.00033 0.00030 -0.00284
Na1 0.00066 -0.00134 0.00076
Na2 -0.00572 0.00086 0.00244
Na3 -0.00275 -0.00156 0.00422
P1 -0.00210 0.00123 -0.00099
V1 -0.00216 -0.00358 -0.00234
V2 0.00322 -0.00055 0.00305
As1 -0.00477 0.00349 -0.00177
Nb1 0.35698 -0.01617 0.03997
Nb2 0.00067 0.00131 -0.00232
Cs1 0.00519 -0.00199 0.00044
Cs2 0.00605 0.00136 -0.00086
Cs3 -0.00071 0.00052 0.00065
Cs4 0.00469 0.00049 0.00143
Cs5 0.00547 -0.00143 0.00071
Cs6 -0.00037 0.00000 -0.00003
Cs7 0.00234 0.00001 -0.00173
Cs8 -0.00085 0.00033 0.00049
Cs9 -0.00368 -0.00124 -0.00315
Cs10 -0.00016 0.00008 -0.00008
Cs11 -0.00294 0.00171 -0.00217
Cs12 0.00029 0.00006 -0.00010
Cs13 0.00229 0.00052 -0.00208
Cs14 -0.00039 -0.00013 -0.00132
Cs15 0.00074 -0.00059 0.00399

O17 moved by -0.01500 0.00000 0.00000; energy -123986.015694
O1 0.00068 0.00007 -0.00005
O2 -0.00015 0.00177 -0.00013
O3 0.00022 0.00036 0.00011
O4 0.00079 -0.00198 0.00066
O5 -0.00264 -0.00020 0.00006
O6 0.00534 0.00001 -0.00318
O7 -0.00266 -0.00536 0.00131
O8 -0.00139 0.00010 -0.00167
O9 0.00326 -0.00106 0.00243
O10 -0.00405 -0.00086 0.00433
O11 -0.00148 0.00087 -0.00420
O12 0.00054 0.00028 -0.00042
O13 -0.00212 0.00217 0.00325
O14 -0.00167 -0.00412 -0.05458
O15 -0.00110 0.00009 -0.00325
O16 -0.00228 -0.00060 -0.00062
O17 0.43795 -0.02258 0.05512
O18 -0.00090 0.00004 -0.00311
O19 -0.01264 0.05152 0.02004
O20 0.00017 0.00244 0.00252
O21 -0.00099 -0.00174 0.00179
O22 -0.02540 -0.03963 0.02943
O23 0.00042 -0.00090 -0.00053
O24 -0.00040 0.00026 -0.00202
Na1 0.00087 -0.00157 0.00095
Na2 0.00399 -0.00154 -0.00146
Na3 0.00464 0.00064 -0.00030
P1 0.00241 0.00090 -0.00159
V1 0.00299 -0.00305 0.00566
V2 -0.00510 0.00013 -0.00121
As1 0.00288 0.00409 -0.00306
Nb1 -0.38692 0.01589 -0.04647
Nb2 -0.00164 0.00163 -0.00255
Cs1 -0.00412 0.00027 -0.00371
Cs2 -0.00424 -0.00102 0.00167
Cs3 -0.00023 0.00061 0.00099
Cs4 -0.00460 0.00124 -0.00380
Cs5 -0.00573 0.00073 0.00136
Cs6 0.00087 0.00007 -0.00054
Cs7 -0.00115 0.00077 0.00058
Cs8 0.00054 0.00028 0.00145
Cs9 0.00307 0.00265 -0.00042
Cs10 -0.00057 -0.00004 0.00119
Cs11 0.00315 -0.00243 0.00069
Cs12 -0.00012 0.00021 0.00139
Cs13 -0.00028 -0.00032 0.00213
Cs14 -0.00010 -0.00036 0.00104
Cs15 -0.00012 -0.00076 -0.00129

O17 moved by 0.00041 0.01499 0.00000; energy -123986.018557
O1 0.00015 0.00024 0.00061
O2 -0.00114 0.00605 -0.00071
O3 0.00043 0.00044 -0.00036
O4 0.00072 -0.00037 0.00145
O5 -0.00015 0.00086 0.00094
O6 0.00125 0.00295 -0.00025
O7 0.00278 0.00068 0.00085
O8 -0.00010 -0.00172 -0.00113
O9 -0.00101 0.00194 0.00125
O10 -0.00209 0.00082 0.00226
O11 0.00093 0.00076 -0.00094
O12 0.00029 0.00024 -0.00002
O13 -0.00019 0.00018 0.00046
O14 0.00132 -0.00363 -0.00050
O15 -0.00034 -0.00117 -0.00056
O16 -0.00056 -0.00120 0.00040
O17 0.00835 -0.05099 0.00579
O18 0.00004 0.00041 -0.00057
O19 -0.01664 -0.00905 -0.00447
O20 -0.00120 0.00163 -0.00097
O21 -0.00053 -0.00295 0.00213
O22 0.01238 -0.01162 0.00638
O23 0.00002 0.00105 -0.00209
O24 0.00008 -0.00033 -0.00265
Na1 0.00080 -0.00151 0.00101
Na2 -0.00106 -0.00062 0.00033
Na3 0.00098 -0.00066 0.00222
P1 -0.00033 0.00362 -0.00104
V1 0.00021 -0.00130 0.00144
V2 -0.00088 -0.00151 0.00106
As1 0.00073 -0.00185 -0.00256
Nb1 -0.00643 0.06029 -0.00294
Nb2 -0.00063 0.00004 -0.00172
Cs1 0.00172 0.00165 -0.00332
Cs2 0.00121 0.00268 0.00021
Cs3 -0.00045 0.00063 0.00077
Cs4 0.00021 0.00125 -0.00310
Cs5 -0.00097 0.00239 0.00039
Cs6 0.00019 -0.00068 -0.00019
Cs7 -0.00005 -0.00228 -0.00070
Cs8 -0.00022 -0.00023 0.00087
Cs9 -0.00030 0.00074 -0.00217
Cs10 -0.00038 0.00001 0.00040
Cs11 0.00003 -0.00054 -0.00041
Cs12 0.00004 0.00025 0.00101
Cs13 0.00118 0.00077 0.00016
Cs14 -0.00096 0.00159 -0.00010
Cs15 0.00054 0.00003 0.00108

O17 moved by -0.00041 -0.01499 0.00000; energy -123986.018561
O1 0.00027 -0.00011 0.00076
O2 0.00106 -0.00527 -0.00077
O3 0.00031 0.00019 -0.00015
O4 -0.00097 -0.00213 0.00002
O5 0.00106 -0.00239 0.00015
O6 0.00153 -0.00273 -0.00153
O7 0.00033 -0.00566 0.00053
O8 0.00070 0.00122 0.00057
O9 0.00102 -0.00282 0.00327
O10 -0.00074 -0.00259 0.00262
O11 -0.00010 0.00310 -0.00281
O12 0.00036 -0.00003 0.00012
O13 -0.00219 0.00287 0.00370
O14 -0.00178 0.00414 0.00360
O15 -0.00067 0.00209 -0.00105
O16 -0.00073 -0.00004 0.00055
O17 -0.01137 0.05076 -0.00567
O18 0.00012 0.00063 -0.00037
O19 0.01550 0.01123 0.00466
O20 -0.00078 0.00012 -0.00170
O21 0.00083 -0.00025 0.00032
O22 -0.01144 0.01162 -0.00754
O23 -0.00103 -0.00078 -0.00090
O24 -0.00014 0.00089 -0.00222
Na1 0.00074 -0.00139 0.00070
Na2 -0.00072 0.00000 0.00071
Na3 0.00089 -0.00032 0.00178
P1 0.00058 -0.00147 -0.00154
V1 0.00050 -0.00533 0.00192
V2 -0.00087 0.00108 0.00080
As1 -0.00285 0.00944 -0.00226
Nb1 0.00937 -0.06270 0.00091
Nb2 -0.00030 0.00289 -0.00314
Cs1 -0.00060 -0.00325 -0.00007
Cs2 0.00062 -0.00245 0.00071
Cs3 -0.00049 0.00050 0.00087
Cs4 -0.00011 0.00045 0.00077
Cs5 0.00074 -0.00288 0.00181
Cs6 0.00029 0.00075 -0.00038
Cs7 0.00135 0.00308 -0.00046
Cs8 -0.00011 0.00084 0.00106
Cs9 -0.00036 0.00061 -0.00146
Cs10 -0.00036 0.00005 0.00068
Cs11 0.00014 -0.00012 -0.00113
Cs12 0.00013 0.00002 0.00026
Cs13 0.00087 -0.00056 -0.00015
Cs14 -0.00071 -0.00199 -0.00023
Cs15 0.00013 -0.00137 0.00166

O17 moved by 0.00404 0.00004 0.01445; energy -123986.018113
O1 0.00078 0.00028 0.00203
O2 0.00012 0.00009 -0.00531
O3 -0.00041 -0.00034 0.00207
O4 0.00017 -0.00101 0.00246
O5 0.00179 -0.00184 -0.00194
O6 -0.00250 -0.00024 0.00273
O7 0.00253 -0.00197 -0.00218
O8 0.00193 -0.00066 0.00066
O9 0.00145 -0.00132 0.00479
O10 -0.00095 -0.00017 -0.00044
O11 0.00213 0.00257 -0.00153
O12 -0.00035 0.00091 0.00245
O13 -0.00188 0.00212 0.00401
O14 0.02137 0.00039 0.01176
O15 0.00263 0.00099 0.00322
O16 -0.00058 -0.00072 0.00210
O17 -0.16356 0.01231 -0.06905
O18 0.00121 0.00124 0.00340
O19 -0.00131 -0.02131 -0.01402
O20 -0.00218 0.00049 -0.00328
O21 -0.00033 -0.00216 0.00322
O22 0.00208 0.01981 -0.02109
O23 -0.00155 0.00029 -0.00077
O24 0.00003 0.00026 0.00040
Na1 0.00069 -0.00147 -0.00049
Na2 -0.00272 -0.00001 0.00218
Na3 -0.00027 -0.00079 0.00349
P1 0.00074 0.00104 -0.00492
V1 -0.00442 -0.00403 -0.00229
V2 0.00353 0.00020 0.00011
As1 -0.00234 0.00421 0.00277
Nb1 0.13686 -0.00753 0.07772
Nb2 -0.00089 0.00091 -0.00625
Cs1 0.00109 -0.00212 0.00289
Cs2 0.00231 -0.00071 0.00355
Cs3 -0.00049 0.00065 -0.00087
Cs4 0.00211 -0.00114 0.00034
Cs5 0.00125 0.00022 0.00370
Cs6 0.00046 0.00001 -0.00155
Cs7 0.00112 0.00024 0.00093
Cs8 -0.00094 0.00032 -0.00019
Cs9 -0.00149 -0.00014 -0.00253
Cs10 -0.00023 0.00001 -0.00128
Cs11 -0.00092 0.00061 -0.00119
Cs12 0.00014 0.00012 -0.00137
Cs13 0.00106 0.00035 -0.00235
Cs14 -0.00130 -0.00012 0.00138
Cs15 0.00201 -0.00086 0.00050

O17 moved by -0.00404 -0.00004 -0.01445; energy -123986.018107
O1 -0.00035 -0.00015 -0.00066
O2 -0.00024 0.00074 0.00381
O3 0.00115 0.00097 -0.00257
O4 -0.00040 -0.00149 -0.00097
O5 -0.00089 0.00030 0.00300
O6 0.00529 0.00045 -0.00451
O7 0.00055 -0.00302 0.00356
O8 -0.00132 0.00015 -0.00122
O9 -0.00141 0.00042 -0.00024
O10 -0.00190 -0.00160 0.00533
O11 -0.00129 0.00132 -0.00224
O12 0.00101 -0.00070 -0.00233
O13 -0.00053 0.00095 0.00018
O14 -0.02240 0.00008 -0.00902
O15 -0.00360 -0.00006 -0.00478
O16 -0.00072 -0.00051 -0.00115
O17 0.16555 -0.01273 0.06846
O18 -0.00105 -0.00019 -0.00431
O19 0.00051 0.02374 0.01419
O20 0.00020 0.00126 0.00060
O21 0.00063 -0.00105 -0.00076
O22 -0.00093 -0.02015 0.01998
O23 0.00054 -0.00003 -0.00222
O24 -0.00010 0.00031 -0.00524
Na1 0.00084 -0.00143 0.00219
Na2 0.00094 -0.00061 -0.00113
Na3 0.00214 -0.00018 0.00052
P1 -0.00046 0.00110 0.00232
V1 0.00507 -0.00261 0.00562
V2 -0.00528 -0.00061 0.00175
As1 0.00030 0.00339 -0.00758
Nb1 -0.13905 0.00565 -0.07863
Nb2 -0.00006 0.00202 0.00136
Cs1 0.00002 0.00053 -0.00625
Cs2 -0.00048 0.00092 -0.00261
Cs3 -0.00045 0.00047 0.00249
Cs4 -0.00202 0.00282 -0.00277
Cs5 -0.00148 -0.00086 -0.00157
Cs6 0.00002 0.00006 0.00097
Cs7 0.00014 0.00054 -0.00209
Cs8 0.00060 0.00029 0.00212
Cs9 0.00084 0.00151 -0.00109
Cs10 -0.00050 0.00004 0.00235
Cs11 0.00109 -0.00129 -0.00034
Cs12 0.00004 0.00014 0.00264
Cs13 0.00097 -0.00014 0.00237
Cs14 -0.00021 -0.00030 -0.00173
Cs15 -0.00132 -0.00049 0.00221

O18 moved by 0.01500 0.00000 0.00000; energy -123986.018183
O1 -0.00096 -0.00050 -0.00029
O2 -0.00006 0.00033 0.00018
O3 0.00370 0.00236 -0.00281
O4 -0.00114 -0.00138 0.00126
O5 0.00040 -0.00047 0.00135
O6 0.00401 -0.00072 -0.00095
O7 0.00156 -0.00275 0.00172
O8 -0.01571 0.01652 -0.00619
O9 0.00016 -0.00070 0.00341
O10 -0.00165 -0.00114 0.00352
O11 -0.01659 -0.01579 -0.00038
O12 -0.00245 0.00219 0.00164
O13 -0.00044 0.00189 0.00450
O14 -0.00011 0.00027 0.00265
O15 0.01394 0.00604 0.02322
O16 0.00254 -0.00017 0.00174
O17 0.00067 -0.00020 0.00126
O18 -0.10104 -0.03165 -0.11790
O19 -0.00062 0.00137 0.00003
O20 -0.00158 0.00084 -0.00259
O21 0.00069 -0.00251 0.00318
O22 0.00009 -0.00047 -0.00059
O23 0.00033 -0.00061 -0.00260
O24 0.00769 -0.00107 0.00298
Na1 0.00611 -0.00106 0.00167
Na2 0.00026 0.00020 0.00020
Na3 0.00226 -0.00104 0.00179
P1 -0.00326 0.00146 -0.00863
V1 0.10686 0.02323 0.09106
V2 -0.00389 -0.00063 0.00402
As1 -0.00098 0.00413 -0.00397
Nb1 -0.00047 -0.00090 -0.00202
Nb2 0.00169 0.00140 -0.00373
Cs1 0.00044 -0.00089 -0.00255
Cs2 -0.00041 -0.00086 -0.00045
Cs3 0.00245 0.00049 0.00189
Cs4 0.00002 0.00096 -0.00198
Cs5 -0.00148 0.00071 -0.00011
Cs6 -0.00059 -0.00006 -0.00077
Cs7 0.00060 0.00035 -0.00097
Cs8 0.00221 -0.00039 0.00300
Cs9 -0.00040 0.00084 -0.00232
Cs10 -0.00122 0.00216 0.00297
Cs11 0.00009 -0.00043 -0.00133
Cs12 -0.00231 -0.00160 0.00237
Cs13 0.00312 0.00042 -0.00181
Cs14 -0.00045 -0.00049 -0.00164
Cs15 -0.00408 0.00028 0.00497

O18 moved by -0.01500 0.00000 0.00000; energy -123986.018186
O1 0.00140 0.00063 0.00165
O2 -0.00006 0.00048 -0.00165
O3 -0.00294 -0.00167 0.00226
O4 0.00090 -0.00111 0.00022
O5 0.00048 -0.00106 -0.00025
O6 -0.00116 0.00093 -0.00088
O7 0.00151 -0.00223 -0.00032
O8 0.01621 -0.01690 0.00578
O9 -0.00012 -0.00019 0.00114
O10 -0.00121 -0.00063 0.00139
O11 0.01734 0.01962 -0.00312
O12 0.00309 -0.00199 -0.00155
O13 -0.00196 0.00119 -0.00028
O14 -0.00038 0.00018 -0.00005
O15 -0.01496 -0.00531 -0.02553
O16 -0.00380 -0.00106 -0.00076
O17 -0.00128 -0.00006 -0.00054
O18 0.10006 0.03275 0.11807
O19 -0.00031 0.00118 0.00024
O20 -0.00040 0.00093 -0.00008
O21 -0.00041 -0.00072 -0.00070
O22 0.00091 0.00010 -0.00043
O23 -0.00134 0.00086 -0.00040
O24 -0.00764 0.00159 -0.00774
Na1 -0.00412 -0.00146 0.00035
Na2 -0.00199 -0.00082 0.00081
Na3 -0.00035 0.00006 0.00218
P1 0.00353 0.00069 0.00594
V1 -0.10525 -0.03023 -0.08898
V2 0.00207 0.00018 -0.00211
As1 -0.00106 0.00346 -0.00089
Nb1 0.00079 -0.00121 -0.00020
Nb2 -0.00264 0.00153 -0.00114
Cs1 0.00062 -0.00089 -0.00068
Cs2 0.00217 0.00127 0.00117
Cs3 -0.00334 0.00056 -0.00019
Cs4 0.00005 0.00083 -0.00031
Cs5 0.00118 -0.00148 0.00212
Cs6 0.00107 0.00013 0.00019
Cs7 0.00065 0.00044 -0.00019
Cs8 -0.00253 0.00103 -0.00104
Cs9 -0.00024 0.00054 -0.00130
Cs10 0.00028 -0.00202 -0.00183
Cs11 0.00010 -0.00025 -0.00021
Cs12 0.00246 0.00187 -0.00108
Cs13 -0.00108 -0.00021 0.00184
Cs14 -0.00107 0.00006 0.00128
Cs15 0.00478 -0.00161 -0.00223

O18 moved by 0.00041 0.01499 0.00000; energy -123986.018272
O1 -0.00137 0.00085 0.00082
O2 -0.00012 0.00041 -0.00015
O3 0.00228 0.00423 -0.00229
O4 0.00110 0.00212 -0.00097
O5 0.00042 -0.00027 0.00059
O6 0.00020 0.00116 -0.00195
O7 0.00157 -0.00273 0.00140
O8 0.00461 0.00757 0.01970
O9 0.00045 -0.00085 0.00435
O10 -0.00161 -0.00102 0.00303
O11 -0.01446 -0.02159 -0.00912
O12 -0.00142 0.00861 0.00768
O13 -0.00044 0.00060 0.00298
O14 -0.00018 0.00023 0.00267
O15 0.01419 -0.00446 -0.00150
O16 -0.00085 -0.00163 0.00091
O17 0.00020 -0.00025 0.00100
O18 -0.03515 -0.08863 -0.09844
O19 -0.00062 0.00120 0.00044
O20 -0.00081 0.00067 -0.00234
O21 -0.00060 -0.00306 0.00084
O22 0.00009 -0.00036 0.00002
O23 -0.00159 0.00351 -0.00090
O24 0.00026 -0.00285 -0.00220
Na1 0.00165 0.00337 0.00149
Na2 -0.00049 0.00039 0.00052
Na3 0.00177 -0.00178 0.00158
P1 0.00034 0.00370 -0.00201
V1 0.03073 0.09237 0.08020
V2 -0.00110 -0.00400 0.00354
As1 -0.00086 0.00414 -0.00322
Nb1 -0.00001 -0.00084 -0.00244
Nb2 0.00172 -0.00378 -0.00656
Cs1 0.00034 -0.00075 -0.00235
Cs2 0.00000 -0.00116 -0.00037
Cs3 -0.00127 0.00671 0.00250
Cs4 -0.00011 0.00083 -0.00153
Cs5 -0.00036 0.00041 0.00112
Cs6 0.00023 -0.00109 -0.00048
Cs7 0.00062 0.00029 -0.00095
Cs8 0.00013 -0.00618 0.00402
Cs9 -0.00017 0.00061 -0.00210
Cs10 0.00177 0.00128 0.00080
Cs11 0.00022 -0.00026 -0.00144
Cs12 -0.00161 -0.00126 0.00206
Cs13 0.00145 0.00258 -0.00178
Cs14 -0.00068 -0.00031 -0.00166
Cs15 -0.00046 0.00123 0.00251

O18 moved by -0.00041 -0.01499 0.00000; energy -123986.018261
O1 0.00177 -0.00073 0.00054
O2 0.00000 0.00041 -0.00131
O3 -0.00148 -0.00358 0.00174
O4 -0.00134 -0.00459 0.00246
O5 0.00046 -0.00126 0.00048
O6 0.00262 -0.00094 0.00012
O7 0.00150 -0.00227 0.00001
O8 -0.00420 -0.00789 -0.02078
O9 -0.00041 -0.00005 0.00022
O10 -0.00124 -0.00076 0.00188
O11 0.01534 0.02532 0.00548
O12 0.00206 -0.00831 -0.00746
O13 -0.00196 0.00246 0.00121
O14 -0.00032 0.00022 -0.00005
O15 -0.01487 0.00537 -0.00011
O16 -0.00045 0.00039 0.00003
O17 -0.00081 -0.00001 -0.00027
O18 0.03471 0.08874 0.09769
O19 -0.00031 0.00135 -0.00016
O20 -0.00115 0.00108 -0.00033
O21 0.00089 -0.00015 0.00162
O22 0.00091 0.00000 -0.00103
O23 0.00059 -0.00322 -0.00211
O24 -0.00033 0.00341 -0.00269
Na1 0.00022 -0.00604 0.00043
Na2 -0.00124 -0.00100 0.00050
Na3 0.00012 0.00080 0.00240
P1 -0.00007 -0.00156 -0.00055
V1 -0.03018 -0.09804 -0.07704
V2 -0.00072 0.00355 -0.00163
As1 -0.00117 0.00346 -0.00162
Nb1 0.00032 -0.00129 0.00019
Nb2 -0.00263 0.00669 0.00163
Cs1 0.00072 -0.00102 -0.00088
Cs2 0.00179 0.00155 0.00108
Cs3 0.00057 -0.00608 -0.00073
Cs4 0.00018 0.00095 -0.00076
Cs5 0.00007 -0.00115 0.00089
Cs6 0.00024 0.00116 -0.00011
Cs7 0.00063 0.00049 -0.00021
Cs8 -0.00045 0.00682 -0.00205
Cs9 -0.00047 0.00077 -0.00151
Cs10 -0.00254 -0.00116 0.00033
Cs11 -0.00003 -0.00042 -0.00009
Cs12 0.00179 0.00151 -0.00076
Cs13 0.00059 -0.00236 0.00179
Cs14 -0.00084 -0.00013 0.00131
Cs15 0.00115 -0.00256 0.00022

O18 moved by 0.00404 0.00004 0.01445; energy -123986.015841
O1 -0.00313 0.00028 0.00006
O2 0.00020 0.00007 0.00278
O3 0.00404 0.00381 -0.00839
O4 -0.00119 -0.00412 0.00202
O5 0.00075 0.00037 0.00407
O6 0.00346 0.00020 -0.00406
O7 0.00180 -0.00357 0.00515
O8 -0.02029 0.04670 0.00206
O9 0.00097 -0.00097 0.00793
O10 -0.00228 -0.00192 0.00684
O11 -0.01442 -0.02765 0.03314
O12 -0.00214 0.01006 0.00401
O13 0.00113 0.00194 0.00496
O14 -0.00032 -0.00006 0.01138
O15 0.05148 -0.00037 -0.00612
O16 -0.00020 -0.00102 0.00225
O17 0.00248 -0.00031 0.00374
O18 -0.13609 -0.09549 -0.38521
O19 -0.00155 0.00237 0.00264
O20 -0.00332 -0.00123 -0.00491
O21 0.00098 -0.00368 0.00320
O22 -0.00152 -0.00135 0.00227
O23 -0.00053 0.00201 -0.00553
O24 0.00752 -0.00176 -0.00143
Na1 -0.00032 -0.00380 0.00545
Na2 0.00214 0.00253 -0.00218
Na3 0.00442 -0.00322 0.00032
P1 -0.00256 0.00323 -0.00602
V1 0.10962 0.07072 0.33362
V2 -0.00311 -0.00221 0.00976
As1 -0.00147 0.00497 -0.00888
Nb1 -0.00046 -0.00102 -0.00993
Nb2 0.00419 -0.00017 -0.00846
Cs1 -0.00051 -0.00105 -0.00569
Cs2 -0.00219 -0.00295 -0.00180
Cs3 0.00039 0.00170 0.00937
Cs4 -0.00066 0.00149 -0.00463
Cs5 -0.00342 0.00288 -0.00193
Cs6 -0.00070 -0.00052 -0.00107
Cs7 0.00074 0.00023 -0.00276
Cs8 0.00079 0.00101 0.00868
Cs9 0.00028 0.00158 -0.00446
Cs10 0.00167 0.00024 0.00728
Cs11 0.00087 -0.00088 -0.00408
Cs12 0.00067 0.00032 0.00626
Cs13 0.00287 0.00239 -0.00284
Cs14 -0.00055 -0.00141 -0.00592
Cs15 -0.00053 -0.00041 0.00703

O18 moved by -0.00404 -0.00004 -0.01445; energy -123986.015710
O1 0.00356 -0.00017 0.00128
O2 -0.00033 0.00075 -0.00426
O3 -0.00334 -0.00323 0.00794
O4 0.00096 0.00161 -0.00058
O5 0.00013 -0.00192 -0.00300
O6 -0.00063 0.00000 0.00229
O7 0.00126 -0.00140 -0.00379
O8 0.02155 -0.04830 -0.00230
O9 -0.00094 0.00010 -0.00345
O10 -0.00056 0.00016 -0.00198
O11 0.01573 0.03235 -0.03756
O12 0.00282 -0.00989 -0.00400
O13 -0.00350 0.00113 -0.00082
O14 -0.00019 0.00049 -0.00879
O15 -0.05373 0.00140 0.00498
O16 -0.00111 -0.00021 -0.00136
O17 -0.00312 0.00006 -0.00304
O18 0.14586 0.10552 0.41154
O19 0.00062 0.00019 -0.00236
O20 0.00138 0.00302 0.00233
O21 -0.00069 0.00048 -0.00079
O22 0.00254 0.00098 -0.00328
O23 -0.00047 -0.00178 0.00258
O24 -0.00757 0.00234 -0.00352
Na1 0.00243 0.00136 -0.00338
Na2 -0.00393 -0.00319 0.00321
Na3 -0.00257 0.00229 0.00366
P1 0.00281 -0.00109 0.00354
V1 -0.11904 -0.08657 -0.35831
V2 0.00133 0.00182 -0.00800
As1 -0.00056 0.00260 0.00407
Nb1 0.00078 -0.00110 0.00771
Nb2 -0.00516 0.00313 0.00368
Cs1 0.00157 -0.00074 0.00250
Cs2 0.00402 0.00341 0.00253
Cs3 -0.00124 -0.00075 -0.00770
Cs4 0.00073 0.00031 0.00237
Cs5 0.00319 -0.00370 0.00395
Cs6 0.00118 0.00060 0.00052
Cs7 0.00051 0.00056 0.00162
Cs8 -0.00113 -0.00026 -0.00685
Cs9 -0.00091 -0.00019 0.00087
Cs10 -0.00250 -0.00015 -0.00618
Cs11 -0.00068 0.00019 0.00258
Cs12 -0.00054 -0.00009 -0.00500
Cs13 -0.00088 -0.00218 0.00328
Cs14 -0.00097 0.00101 0.00565
Cs15 0.00133 -0.00096 -0.00440

O19 moved by 0.01500 0.00000 0.00000; energy -123986.018197
O1 -0.00030 -0.00044 0.00089
O2 0.00330 -0.00063 -0.00113
O3 0.00042 0.00036 -0.00055
O4 -0.00024 -0.00170 0.00039
O5 0.00147 -0.00276 0.00019
O6 -0.00021 0.00084 0.00012
O7 0.01041 -0.00797 0.00262
O8 0.00021 0.00046 -0.00044
O9 -0.00083 -0.00033 0.00195
O10 -0.00100 -0.00263 0.00370
O11 0.00507 0.00344 -0.00604
O12 0.00041 0.00009 -0.00025
O13 -0.00055 0.00140 0.00159
O14 -0.01021 0.00552 -0.01662
O15 0.00159 0.00004 0.00006
O16 -0.00048 -0.00010 0.00071
O17 0.01181 -0.01676 -0.00403
O18 -0.00007 0.00037 -0.00154
O19 -0.09811 0.12443 0.05121
O20 -0.00381 -0.00124 -0.00398
O21 0.00037 -0.00138 0.00081
O22 -0.01783 -0.00511 0.01667
O23 -0.00056 -0.00042 -0.00117
O24 0.00002 0.00026 -0.00303
Na1 0.00076 -0.00145 0.00113
Na2 0.01223 -0.00551 -0.00477
Na3 0.00193 0.00010 0.00168
P1 -0.00053 0.00102 -0.00082
V1 -0.00200 -0.00528 0.00391
V2 0.00115 0.00047 0.00224
As1 -0.00543 0.01070 -0.00315
Nb1 0.09256 -0.09823 -0.03754
Nb2 0.00013 0.00194 -0.00202
Cs1 -0.00162 -0.00211 0.00031
Cs2 -0.00002 0.00083 -0.00048
Cs3 -0.00048 0.00052 0.00110
Cs4 -0.00091 0.00200 -0.00056
Cs5 0.00166 -0.00134 0.00001
Cs6 0.00001 0.00014 -0.00026
Cs7 0.00279 0.00368 -0.00106
Cs8 -0.00079 0.00051 0.00133
Cs9 0.00046 0.00115 -0.00175
Cs10 -0.00034 0.00007 0.00045
Cs11 0.00061 -0.00004 -0.00518
Cs12 0.00012 0.00008 0.00075
Cs13 0.00105 -0.00007 0.00083
Cs14 -0.00639 -0.00338 -0.00059
Cs15 0.00217 -0.00156 0.00229

O19 moved by -0.01500 0.00000 0.00000; energy -123986.018202
O1 0.00073 0.00057 0.00047
O2 -0.00346 0.00148 -0.00035
O3 0.00033 0.00028 0.00003
O4 0.00001 -0.00079 0.00109
O5 -0.00058 0.00125 0.00090
O6 0.00302 -0.00062 -0.00192
O7 -0.00745 0.00308 -0.00128
O8 0.00039 -0.00098 -0.00012
O9 0.00087 -0.00055 0.00259
O10 -0.00184 0.00088 0.00117
O11 -0.00428 0.00040 0.00236
O12 0.00025 0.00012 0.00037
O13 -0.00185 0.00166 0.00258
O14 0.00979 -0.00501 0.01944
O15 -0.00263 0.00087 -0.00167
O16 -0.00082 -0.00114 0.00023
O17 -0.01262 0.01606 0.00458
O18 0.00024 0.00067 0.00062
O19 0.09896 -0.12137 -0.05136
O20 0.00185 0.00298 0.00130
O21 -0.00007 -0.00183 0.00165
O22 0.01892 0.00490 -0.01768
O23 -0.00044 0.00068 -0.00183
O24 -0.00008 0.00030 -0.00183
Na1 0.00078 -0.00145 0.00057
Na2 -0.01490 0.00558 0.00651
Na3 -0.00006 -0.00107 0.00231
P1 0.00080 0.00113 -0.00176
V1 0.00275 -0.00132 -0.00060
V2 -0.00293 -0.00090 -0.00038
As1 0.00341 -0.00320 -0.00165
Nb1 -0.09320 0.09503 0.03482
Nb2 -0.00108 0.00099 -0.00286
Cs1 0.00269 0.00034 -0.00351
Cs2 0.00183 -0.00042 0.00120
Cs3 -0.00047 0.00061 0.00053
Cs4 0.00100 -0.00023 -0.00172
Cs5 -0.00164 0.00063 0.00214
Cs6 0.00047 -0.00007 -0.00032
Cs7 -0.00155 -0.00293 -0.00009
Cs8 0.00047 0.00009 0.00060
Cs9 -0.00112 0.00022 -0.00186
Cs10 -0.00039 -0.00001 0.00064
Cs11 -0.00047 -0.00063 0.00366
Cs12 0.00006 0.00019 0.00053
Cs13 0.00099 0.00028 -0.00082
Cs14 0.00487 0.00299 0.00027
Cs15 -0.00151 0.00022 0.00044

O19 moved by 0.00041 0.01499 0.00000; energy -123986.016351
O1 -0.00001 0.00065 0.00102
O2 0.00114 0.00339 -0.00170
O3 -0.00052 -0.00056 0.00220
O4 0.00019 0.00082 0.00173
O5 -0.00085 0.00290 0.00068
O6 0.00400 0.00072 -0.00069
O7 -0.00406 -0.00146 -0.00160
O8 0.00088 -0.00155 -0.00188
O9 0.00104 0.00001 -0.00096
O10 -0.00206 0.00172 -0.00004
O11 -0.00064 -0.00203 0.00007
O12 0.00020 -0.00015 0.00066
O13 -0.00142 0.00087 0.00206
O14 0.01025 -0.00691 0.04912
O15 -0.00074 -0.00069 -0.00103
O16 -0.00026 -0.00152 0.00096
O17 -0.04916 -0.00915 -0.00908
O18 0.00017 0.00043 0.00058
O19 0.11543 -0.34653 -0.11567
O20 0.00138 0.00852 0.01048
O21 -0.00002 -0.00222 0.00237
O22 0.01755 0.03942 -0.02011
O23 -0.00080 0.00465 -0.00247
O24 0.00004 0.00000 -0.00146
Na1 0.00098 -0.00101 0.00028
Na2 -0.00386 0.00555 0.00238
Na3 -0.00025 -0.00433 0.00410
P1 0.00007 0.00230 -0.00262
V1 0.00078 -0.00043 0.00082
V2 -0.00465 -0.00494 -0.00569
As1 0.00054 -0.00160 -0.00006
Nb1 -0.08478 0.30749 0.08837
Nb2 -0.00029 -0.00054 -0.00160
Cs1 -0.00049 0.00268 -0.00027
Cs2 0.00196 -0.00317 0.00296
Cs3 -0.00024 0.00021 0.00019
Cs4 0.00158 -0.00275 -0.00272
Cs5 -0.00238 0.00460 0.00162
Cs6 0.00032 -0.00034 -0.00072
Cs7 0.00078 -0.00242 -0.00259
Cs8 0.00013 -0.00015 0.00004
Cs9 -0.00223 -0.00199 -0.00307
Cs10 -0.00052 0.00052 -0.00021
Cs11 0.00017 0.00331 0.00277
Cs12 -0.00010 -0.00018 0.00012
Cs13 0.00150 0.00080 -0.00228
Cs14 -0.00115 0.00255 0.00075
Cs15 0.00038 0.00245 0.00215

O19 moved by -0.00041 -0.01499 0.00000; energy -123986.016217
O1 0.00043 -0.00054 0.00033
O2 -0.00122 -0.00262 0.00025
O3 0.00127 0.00118 -0.00272
O4 -0.00042 -0.00333 -0.00027
O5 0.00171 -0.00446 0.00042
O6 -0.00117 -0.00052 -0.00112
O7 0.00717 -0.00362 0.00302
O8 -0.00029 0.00108 0.00133
O9 -0.00100 -0.00092 0.00544
O10 -0.00082 -0.00352 0.00495
O11 0.00152 0.00594 -0.00388
O12 0.00047 0.00035 -0.00058
O13 -0.00097 0.00220 0.00211
O14 -0.01106 0.00776 -0.04734
O15 -0.00029 0.00163 -0.00059
O16 -0.00106 0.00029 -0.00004
O17 0.04947 0.00932 0.01011
O18 -0.00002 0.00060 -0.00157
O19 -0.12497 0.36841 0.12453
O20 -0.00336 -0.00679 -0.01307
O21 0.00031 -0.00097 0.00006
O22 -0.01682 -0.04032 0.01946
O23 -0.00020 -0.00438 -0.00052
O24 -0.00011 0.00057 -0.00345
Na1 0.00055 -0.00189 0.00144
Na2 0.00161 -0.00592 -0.00105
Na3 0.00216 0.00336 -0.00017
P1 0.00021 -0.00018 0.00009
V1 -0.00007 -0.00626 0.00259
V2 0.00284 0.00453 0.00756
As1 -0.00257 0.00929 -0.00479
Nb1 0.09377 -0.32995 -0.09928
Nb2 -0.00065 0.00348 -0.00322
Cs1 0.00157 -0.00445 -0.00298
Cs2 -0.00019 0.00359 -0.00228
Cs3 -0.00071 0.00091 0.00146
Cs4 -0.00155 0.00456 0.00048
Cs5 0.00221 -0.00533 0.00043
Cs6 0.00016 0.00042 0.00016
Cs7 0.00052 0.00379 0.00128
Cs8 -0.00046 0.00077 0.00191
Cs9 0.00162 0.00337 -0.00051
Cs10 -0.00021 -0.00047 0.00131
Cs11 -0.00001 -0.00395 -0.00438
Cs12 0.00028 0.00044 0.00117
Cs13 0.00052 -0.00060 0.00234
Cs14 -0.00046 -0.00305 -0.00110
Cs15 0.00030 -0.00385 0.00068

O19 moved by 0.00404 0.00004 0.01445; energy -123986.018453
O1 0.00032 -0.00018 0.00228
O2 0.00070 0.00077 -0.00300
O3 -0.00058 -0.00012 0.00261
O4 -0.00037 -0.00146 0.00206
O5 0.00018 -0.00042 -0.00204
O6 0.00313 0.00081 -0.00009
O7 0.00435 -0.00447 -0.00224
O8 0.00021 -0.00194 -0.00130
O9 -0.00006 -0.00180 0.00489
O10 -0.00071 -0.00108 0.00108
O11 -0.00139 -0.00023 -0.00074
O12 -0.00049 0.00091 0.00228
O13 -0.00135 0.00231 0.00416
O14 -0.00704 0.01862 0.00673
O15 0.00078 -0.00050 -0.00011
O16 0.00026 -0.00016 0.00281
O17 -0.01624 -0.00843 -0.00969
O18 -0.00007 0.00077 0.00177
O19 0.02263 -0.08398 -0.07350
O20 -0.00031 0.00806 0.00437
O21 0.00023 -0.00198 0.00297
O22 0.01100 0.00238 -0.01810
O23 -0.00048 0.00112 -0.00131
O24 0.00041 0.00017 0.00193
Na1 0.00111 -0.00159 -0.00071
Na2 -0.00276 0.00129 0.00779
Na3 0.00109 -0.00104 0.00399
P1 -0.00057 0.00065 -0.00577
V1 0.00039 -0.00103 -0.00007
V2 -0.00298 -0.00241 -0.00384
As1 -0.00214 0.00552 0.00137
Nb1 -0.00818 0.06543 0.08425
Nb2 -0.00001 0.00151 -0.00606
Cs1 0.00181 -0.00010 -0.00192
Cs2 0.00062 -0.00003 0.00221
Cs3 0.00000 0.00079 -0.00079
Cs4 0.00064 0.00013 -0.00174
Cs5 -0.00085 0.00010 0.00419
Cs6 0.00004 0.00014 -0.00158
Cs7 0.00083 -0.00263 0.00291
Cs8 0.00001 -0.00030 0.00013
Cs9 -0.00111 0.00001 -0.00293
Cs10 -0.00067 -0.00001 -0.00130
Cs11 -0.00281 0.00198 -0.00550
Cs12 -0.00031 0.00027 -0.00079
Cs13 0.00138 0.00015 -0.00191
Cs14 -0.00101 0.00025 0.00264
Cs15 0.00037 0.00172 -0.00241

O19 moved by -0.00404 -0.00004 -0.01445; energy -123986.018460
O1 0.00012 0.00031 -0.00091
O2 -0.00083 0.00007 0.00151
O3 0.00132 0.00076 -0.00310
O4 0.00014 -0.00104 -0.00057
O5 0.00071 -0.00111 0.00312
O6 -0.00029 -0.00059 -0.00171
O7 -0.00129 -0.00051 0.00363
O8 0.00038 0.00142 0.00072
O9 0.00011 0.00091 -0.00034
O10 -0.00214 -0.00068 0.00382
O11 0.00220 0.00409 -0.00301
O12 0.00114 -0.00070 -0.00216
O13 -0.00106 0.00076 0.00004
O14 0.00677 -0.01857 -0.00394
O15 -0.00178 0.00140 -0.00151
O16 -0.00156 -0.00108 -0.00186
O17 0.01535 0.00822 0.01029
O18 0.00022 0.00026 -0.00270
O19 -0.02376 0.08591 0.07248
O20 -0.00167 -0.00620 -0.00698
O21 0.00005 -0.00124 -0.00050
O22 -0.00992 -0.00254 0.01688
O23 -0.00052 -0.00086 -0.00169
O24 -0.00047 0.00039 -0.00675
Na1 0.00044 -0.00132 0.00240
Na2 0.00095 -0.00191 -0.00680
Na3 0.00079 0.00006 0.00002
P1 0.00085 0.00150 0.00315
V1 0.00034 -0.00558 0.00343
V2 0.00117 0.00197 0.00567
As1 0.00011 0.00205 -0.00619
Nb1 0.00859 -0.06691 -0.08521
Nb2 -0.00094 0.00141 0.00117
Cs1 -0.00075 -0.00166 -0.00131
Cs2 0.00118 0.00044 -0.00145
Cs3 -0.00094 0.00034 0.00241
Cs4 -0.00056 0.00164 -0.00056
Cs5 0.00073 -0.00081 -0.00206
Cs6 0.00044 -0.00008 0.00099
Cs7 0.00044 0.00341 -0.00405
Cs8 -0.00033 0.00090 0.00180
Cs9 0.00046 0.00137 -0.00070
Cs10 -0.00008 0.00006 0.00238
Cs11 0.00299 -0.00266 0.00395
Cs12 0.00048 0.00000 0.00206
Cs13 0.00065 0.00006 0.00192
Cs14 -0.00052 -0.00066 -0.00296
Cs15 0.00030 -0.00306 0.00518

O20 moved by 0.01500 0.00000 0.00000; energy -123986.017907
O1 0.00125 0.00018 0.00179
O2 0.00322 0.00086 -0.00037
O3 -0.02326 -0.01772 0.00934
O4 -0.00028 -0.00158 0.00149
O5 0.00872 -0.00261 0.00871
O6 0.02536 0.00538 0.01747
O7 0.00349 -0.00106 0.00261
O8 0.00054 -0.00110 -0.00132
O9 0.00015 -0.00074 0.00399
O10 -0.00127 -0.00108 0.00549
O11 0.00507 0.00748 -0.00454
O12 -0.00040 0.00026 -0.00080
O13 -0.00143 0.00155 0.00300
O14 -0.00014 0.00032 0.00242
O15 0.00286 0.00034 -0.00099
O16 -0.00056 -0.00068 0.00153
O17 -0.00145 -0.00031 -0.00055
O18 -0.00050 0.00070 -0.00274
O19 -0.00329 0.00373 0.00164
O20 -0.13654 -0.06945 -0.15334
O21 0.00002 -0.00182 0.00209
O22 -0.00061 -0.00089 -0.00100
O23 -0.01351 0.02326 -0.00751
O24 -0.00021 0.00002 -0.00148
Na1 0.00232 -0.00053 0.00094
Na2 0.00748 0.00254 0.00449
Na3 0.00491 0.00520 0.00271
P1 0.00019 0.00123 -0.00290
V1 -0.00309 -0.00559 0.00577
V2 0.13194 0.05102 0.11705
As1 -0.00591 0.00099 -0.00939
Nb1 0.00196 -0.00229 -0.00172
Nb2 -0.00137 0.00198 -0.00378
Cs1 0.00040 -0.00100 -0.00215
Cs2 -0.00188 -0.00167 0.00256
Cs3 0.00102 0.00008 0.00059
Cs4 -0.00001 0.00108 -0.00188
Cs5 -0.00233 0.00276 0.00465
Cs6 0.00022 -0.00017 -0.00205
Cs7 0.00315 0.00072 -0.00268
Cs8 -0.00489 0.00073 0.00436
Cs9 -0.00034 0.00094 -0.00270
Cs10 -0.00186 0.00151 -0.00075
Cs11 0.00015 -0.00052 -0.00182
Cs12 -0.00123 -0.00108 -0.00067
Cs13 0.00098 0.00006 -0.00042
Cs14 -0.00147 -0.00011 -0.00033
Cs15 0.00244 -0.00294 0.00319

O20 moved by -0.01500 0.00000 0.00000; energy -123986.017935
O1 -0.00084 -0.00005 -0.00043
O2 -0.00338 -0.00004 -0.00111
O3 0.02390 0.01816 -0.01001
O4 0.00005 -0.00091 -0.00002
O5 -0.00792 0.00111 -0.00774
O6 -0.02242 -0.00491 -0.01866
O7 -0.00044 -0.00393 -0.00124
O8 0.00006 0.00062 0.00076
O9 -0.00012 -0.00015 0.00056
O10 -0.00158 -0.00068 -0.00063
O11 -0.00429 -0.00368 0.00081
O12 0.00107 -0.00005 0.00094
O13 -0.00097 0.00152 0.00118
O14 -0.00035 0.00013 0.00018
O15 -0.00392 0.00057 -0.00062
O16 -0.00074 -0.00055 -0.00059
O17 0.00082 0.00005 0.00128
O18 0.00067 0.00033 0.00181
O19 0.00236 -0.00116 -0.00134
O20 0.13485 0.06979 0.14692
O21 0.00027 -0.00139 0.00037
O22 0.00163 0.00051 -0.00001
O23 0.01243 -0.02312 0.00432
O24 0.00015 0.00054 -0.00339
Na1 -0.00080 -0.00238 0.00075
Na2 -0.00977 -0.00368 -0.00403
Na3 -0.00317 -0.00602 0.00121
P1 0.00008 0.00091 0.00033
V1 0.00386 -0.00100 -0.00244
V2 -0.13318 -0.04959 -0.11101
As1 0.00391 0.00662 0.00462
Nb1 -0.00163 0.00017 -0.00052
Nb2 0.00043 0.00095 -0.00110
Cs1 0.00066 -0.00078 -0.00106
Cs2 0.00370 0.00208 -0.00184
Cs3 -0.00199 0.00105 0.00105
Cs4 0.00009 0.00071 -0.00039
Cs5 0.00221 -0.00358 -0.00265
Cs6 0.00026 0.00025 0.00149
Cs7 -0.00191 0.00007 0.00150
Cs8 0.00443 -0.00011 -0.00239
Cs9 -0.00030 0.00043 -0.00091
Cs10 0.00115 -0.00146 0.00184
Cs11 0.00003 -0.00016 0.00030
Cs12 0.00142 0.00135 0.00195
Cs13 0.00105 0.00016 0.00045
Cs14 -0.00004 -0.00031 0.00001
Cs15 -0.00179 0.00159 -0.00048

O20 moved by 0.00041 0.01499 0.00000; energy -123986.018032
O1 0.00059 -0.00004 0.00143
O2 -0.00016 -0.00062 -0.00075
O3 -0.01651 -0.02022 0.00531
O4 -0.00019 -0.00133 0.00153
O5 -0.00031 -0.00278 -0.00073
O6 0.02041 -0.01173 -0.00809
O7 0.00212 -0.00375 0.00207
O8 -0.00080 0.00323 0.00010
O9 0.00025 -0.00089 0.00346
O10 -0.00156 -0.00135 0.00297
O11 0.00472 0.00636 -0.00541
O12 -0.00039 0.00012 0.00064
O13 -0.00132 0.00144 0.00261
O14 0.00002 0.00066 0.00358
O15 -0.00043 0.00142 -0.00177
O16 -0.00073 -0.00055 0.00105
O17 -0.00188 0.00066 0.00036
O18 0.00002 0.00033 -0.00271
O19 -0.00264 0.00903 0.00809
O20 -0.07464 -0.11975 -0.13415
O21 0.00018 -0.00142 0.00169
O22 0.00182 0.00367 -0.00317
O23 0.01070 0.02307 0.02390
O24 -0.00021 0.00055 -0.00300
Na1 0.00129 -0.00019 0.00135
Na2 0.00272 0.00681 0.00371
Na3 0.00386 0.00157 0.00504
P1 0.00023 0.00094 -0.00162
V1 -0.00098 -0.00771 0.00552
V2 0.05209 0.11677 0.09934
As1 -0.00128 0.00634 -0.00258
Nb1 0.00163 -0.00795 -0.00323
Nb2 -0.00059 0.00159 -0.00399
Cs1 0.00055 -0.00070 -0.00249
Cs2 -0.00117 -0.00158 0.00211
Cs3 0.00070 -0.00089 -0.00025
Cs4 0.00013 0.00071 -0.00173
Cs5 0.00301 0.00067 0.00071
Cs6 0.00018 -0.00002 -0.00161
Cs7 0.00080 0.00279 -0.00187
Cs8 -0.00176 0.00273 0.00277
Cs9 -0.00046 0.00058 -0.00243
Cs10 -0.00051 0.00125 0.00070
Cs11 -0.00003 -0.00014 -0.00171
Cs12 -0.00073 -0.00117 -0.00035
Cs13 0.00101 0.00002 -0.00042
Cs14 -0.00098 -0.00126 -0.00035
Cs15 0.00120 -0.00731 0.00434

O20 moved by -0.00041 -0.01499 0.00000; energy -123986.018005
O1 -0.00018 0.00016 -0.00008
O2 0.00003 0.00144 -0.00072
O3 0.01716 0.02089 -0.00601
O4 -0.00005 -0.00118 -0.00006
O5 0.00119 0.00124 0.00182
O6 -0.01778 0.01199 0.00618
O7 0.00095 -0.00121 -0.00070
O8 0.00138 -0.00376 -0.00065
O9 -0.00022 0.00001 0.00106
O10 -0.00129 -0.00041 0.00192
O11 -0.00396 -0.00252 0.00169
O12 0.00106 0.00008 -0.00055
O13 -0.00108 0.00164 0.00157
O14 -0.00052 -0.00022 -0.00102
O15 -0.00058 -0.00051 0.00016
O16 -0.00056 -0.00068 -0.00011
O17 0.00128 -0.00092 0.00036
O18 0.00013 0.00072 0.00179
O19 0.00173 -0.00653 -0.00792
O20 0.07195 0.12170 0.12925
O21 0.00011 -0.00179 0.00077
O22 -0.00081 -0.00405 0.00214
O23 -0.01138 -0.02260 -0.02619
O24 0.00015 0.00002 -0.00183
Na1 0.00024 -0.00274 0.00035
Na2 -0.00484 -0.00762 -0.00300
Na3 -0.00224 -0.00195 -0.00117
P1 0.00004 0.00120 -0.00097
V1 0.00173 0.00111 -0.00220
V2 -0.05255 -0.11792 -0.09508
As1 -0.00076 0.00122 -0.00226
Nb1 -0.00133 0.00587 0.00104
Nb2 -0.00036 0.00135 -0.00086
Cs1 0.00051 -0.00109 -0.00072
Cs2 0.00296 0.00202 -0.00140
Cs3 -0.00165 0.00204 0.00188
Cs4 -0.00006 0.00108 -0.00055
Cs5 -0.00326 -0.00151 0.00127
Cs6 0.00030 0.00009 0.00106
Cs7 0.00046 -0.00200 0.00068
Cs8 0.00142 -0.00214 -0.00085
Cs9 -0.00018 0.00080 -0.00118
Cs10 -0.00022 -0.00124 0.00040
Cs11 0.00021 -0.00055 0.00020
Cs12 0.00090 0.00146 0.00163
Cs13 0.00102 0.00019 0.00045
Cs14 -0.00053 0.00085 0.00003
Cs15 -0.00053 0.00593 -0.00164

O20 moved by 0.00404 0.00004 0.01445; energy -123986.015887
O1 0.00249 0.00038 0.00385
O2 0.00096 0.00027 0.00046
O3 -0.01494 -0.01270 0.03999
O4 -0.00061 -0.00179 0.00338
O5 0.01108 -0.00334 0.00659
O6 0.05083 -0.01070 -0.00966
O7 0.00351 -0.00083 0.00353
O8 -0.00051 0.00021 -0.00313
O9 0.00014 -0.00131 0.01111
O10 -0.00097 -0.00163 0.00729
O11 0.00409 0.00728 -0.00872
O12 -0.00236 0.00135 0.00339
O13 -0.00177 0.00166 0.00506
O14 0.00043 0.00052 0.00670
O15 0.00176 0.00071 -0.00321
O16 -0.00007 -0.00085 0.00370
O17 -0.00430 0.00028 -0.00079
O18 -0.00130 -0.00037 -0.00440
O19 -0.00378 0.01337 0.00693
O20 -0.18837 -0.14683 -0.37189
O21 0.00002 -0.00220 0.00417
O22 0.00010 -0.00328 -0.00290
O23 -0.01182 0.04889 -0.01479
O24 -0.00004 -0.00020 0.00081
Na1 0.00342 0.00157 -0.00100
Na2 0.00261 0.00110 0.00830
Na3 0.00163 0.00735 0.01098
P1 -0.00013 0.00139 -0.00649
V1 -0.00192 -0.00605 0.00874
V2 0.14829 0.11198 0.32528
As1 -0.00483 0.00158 -0.01047
Nb1 0.00478 -0.00627 -0.00512
Nb2 -0.00138 0.00168 -0.01073
Cs1 0.00079 -0.00122 -0.00421
Cs2 0.00039 0.00016 0.00660
Cs3 0.00255 -0.00206 -0.00167
Cs4 0.00054 0.00136 -0.00393
Cs5 0.00268 -0.00020 0.00723
Cs6 0.00004 -0.00041 -0.00500
Cs7 0.00341 0.00123 -0.00540
Cs8 -0.00229 0.00102 0.00739
Cs9 -0.00084 0.00139 -0.00481
Cs10 -0.00280 0.00359 -0.00226
Cs11 -0.00034 -0.00087 -0.00416
Cs12 -0.00230 -0.00256 -0.00216
Cs13 0.00111 0.00013 -0.00203
Cs14 -0.00164 -0.00024 0.00046
Cs15 0.00166 -0.00457 0.00695

O20 moved by -0.00404 -0.00004 -0.01445; energy -123986.016050
O1 -0.00205 -0.00026 -0.00248
O2 -0.00108 0.00054 -0.00191
O3 0.01526 0.01296 -0.03963
O4 0.00038 -0.00070 -0.00190
O5 -0.01023 0.00183 -0.00546
O6 -0.04698 0.01055 0.00741
O7 -0.00045 -0.00415 -0.00211
O8 0.00109 -0.00070 0.00256
O9 -0.00009 0.00041 -0.00658
O10 -0.00189 -0.00014 -0.00236
O11 -0.00321 -0.00332 0.00494
O12 0.00300 -0.00115 -0.00331
O13 -0.00063 0.00140 -0.00087
O14 -0.00092 -0.00006 -0.00407
O15 -0.00276 0.00022 0.00157
O16 -0.00123 -0.00039 -0.00275
O17 0.00368 -0.00053 0.00152
O18 0.00145 0.00140 0.00339
O19 0.00284 -0.01083 -0.00662
O20 0.17466 0.13764 0.34827
O21 0.00027 -0.00101 -0.00171
O22 0.00090 0.00292 0.00190
O23 0.01031 -0.04772 0.01107
O24 -0.00002 0.00076 -0.00569
Na1 -0.00186 -0.00445 0.00273
Na2 -0.00530 -0.00248 -0.00799
Na3 0.00014 -0.00803 -0.00709
P1 0.00040 0.00075 0.00392
V1 0.00262 -0.00063 -0.00530
V2 -0.13737 -0.10109 -0.30121
As1 0.00279 0.00602 0.00557
Nb1 -0.00445 0.00410 0.00284
Nb2 0.00042 0.00126 0.00587
Cs1 0.00027 -0.00055 0.00098
Cs2 0.00142 0.00027 -0.00586
Cs3 -0.00346 0.00317 0.00331
Cs4 -0.00047 0.00042 0.00165
Cs5 -0.00286 -0.00061 -0.00526
Cs6 0.00043 0.00048 0.00439
Cs7 -0.00214 -0.00038 0.00399
Cs8 0.00180 -0.00039 -0.00539
Cs9 0.00021 -0.00002 0.00119
Cs10 0.00204 -0.00349 0.00335
Cs11 0.00053 0.00019 0.00262
Cs12 0.00244 0.00279 0.00342
Cs13 0.00092 0.00008 0.00206
Cs14 0.00012 -0.00019 -0.00080
Cs15 -0.00097 0.00306 -0.00419

O21 moved by 0.01500 0.00000 0.00000; energy -123986.017731
O1 0.00291 -0.00010 0.00071
O2 -0.00142 0.00155 -0.00190
O3 -0.00035 0.00107 0.00022
O4 0.00566 0.00189 0.00061
O5 0.00012 -0.00079 0.00061
O6 0.00041 0.00060 -0.00176
O7 0.00075 -0.00225 0.00111
O8 0.00113 -0.00142 0.00059
O9 0.00174 -0.00007 0.00215
O10 -0.00369 -0.00120 0.00330
O11 0.00033 0.00189 -0.00175
O12 0.00095 0.00036 0.00039
O13 -0.01954 -0.01469 0.00311
O14 0.00276 0.00057 0.00235
O15 0.00082 0.00045 -0.00152
O16 0.04323 0.05210 -0.01019
O17 0.00081 -0.00083 -0.00045
O18 0.00064 -0.00024 0.00024
O19 -0.00025 0.00111 0.00017
O20 -0.00111 0.00092 -0.00141
O21 -0.16120 -0.16195 0.06103
O22 0.00069 -0.00020 -0.00053
O23 -0.00179 0.00068 -0.00114
O24 -0.01726 0.00645 -0.00779
Na1 0.00146 -0.00146 0.00008
Na2 -0.00081 -0.00036 0.00047
Na3 0.00105 -0.00049 0.00179
P1 0.14489 0.11391 -0.04920
V1 -0.00111 -0.00248 0.00165
V2 0.00040 -0.00084 0.00094
As1 0.00097 0.00333 -0.00295
Nb1 -0.00165 -0.00046 -0.00151
Nb2 -0.00560 -0.00089 -0.00211
Cs1 0.00049 -0.00005 -0.00061
Cs2 0.00081 0.00025 0.00079
Cs3 0.00208 0.00175 0.00014
Cs4 0.00286 0.00129 -0.00189
Cs5 -0.00020 -0.00042 0.00128
Cs6 0.00275 -0.00081 -0.00046
Cs7 -0.00011 0.00037 -0.00072
Cs8 -0.00054 -0.00004 0.00087
Cs9 0.00529 0.00200 -0.00139
Cs10 -0.00115 -0.00191 0.00232
Cs11 -0.00007 -0.00219 -0.00286
Cs12 -0.00143 0.00215 0.00410
Cs13 -0.00707 0.00208 -0.00046
Cs14 -0.00033 -0.00020 -0.00030
Cs15 0.00072 -0.00047 0.00184

O21 moved by -0.01500 0.00000 0.00000; energy -123986.017730
O1 -0.00251 0.00022 0.00064
O2 0.00131 -0.00074 0.00044
O3 0.00109 -0.00046 -0.00071
O4 -0.00594 -0.00446 0.00085
O5 0.00077 -0.00075 0.00048
O6 0.00240 -0.00039 -0.00004
O7 0.00232 -0.00274 0.00028
O8 -0.00054 0.00093 -0.00115
O9 -0.00169 -0.00083 0.00238
O10 0.00084 -0.00058 0.00159
O11 0.00050 0.00198 -0.00199
O12 -0.00025 -0.00017 -0.00030
O13 0.01719 0.01717 0.00114
O14 -0.00326 -0.00011 0.00027
O15 -0.00185 0.00047 -0.00009
O16 -0.04331 -0.05191 0.01092
O17 -0.00143 0.00059 0.00117
O18 -0.00046 0.00128 -0.00119
O19 -0.00069 0.00145 0.00011
O20 -0.00085 0.00085 -0.00122
O21 0.16084 0.15420 -0.05726
O22 0.00031 -0.00017 -0.00047
O23 0.00080 -0.00042 -0.00185
O24 0.01696 -0.00619 0.00329
Na1 0.00002 -0.00142 0.00160
Na2 -0.00094 -0.00027 0.00054
Na3 0.00084 -0.00047 0.00218
P1 -0.14515 -0.10748 0.04479
V1 0.00185 -0.00416 0.00171
V2 -0.00219 0.00043 0.00089
As1 -0.00301 0.00427 -0.00189
Nb1 0.00197 -0.00168 -0.00075
Nb2 0.00466 0.00387 -0.00272
Cs1 0.00055 -0.00172 -0.00258
Cs2 0.00098 0.00017 -0.00008
Cs3 -0.00312 -0.00070 0.00139
Cs4 -0.00289 0.00043 -0.00025
Cs5 -0.00007 -0.00036 0.00072
Cs6 -0.00225 0.00089 -0.00012
Cs7 0.00137 0.00043 -0.00045
Cs8 0.00022 0.00065 0.00106
Cs9 -0.00555 -0.00075 -0.00195
Cs10 0.00045 0.00197 -0.00122
Cs11 0.00028 0.00150 0.00134
Cs12 0.00164 -0.00189 -0.00281
Cs13 0.00904 -0.00188 0.00050
Cs14 -0.00119 -0.00022 -0.00004
Cs15 -0.00005 -0.00088 0.00083

O21 moved by 0.00041 0.01499 0.00000; energy -123986.015356
O1 -0.00133 0.00305 0.00157
O2 -0.00028 0.00208 -0.00188
O3 0.00023 0.00280 0.00000
O4 0.00334 0.00064 0.00193
O5 0.00031 -0.00049 -0.00039
O6 0.00080 0.00103 -0.00164
O7 0.00149 -0.00086 0.00108
O8 0.00116 -0.00237 0.00041
O9 0.00038 0.00221 0.00195
O10 -0.00180 0.00138 0.00041
O11 0.00028 0.00220 -0.00246
O12 -0.00081 0.00388 0.00168
O13 -0.00059 0.07583 -0.00361
O14 -0.00043 -0.00314 0.00077
O15 0.00032 -0.00016 -0.00143
O16 0.03445 0.01063 -0.00656
O17 -0.00015 -0.00150 -0.00027
O18 -0.00080 -0.00094 -0.00235
O19 -0.00024 0.00063 -0.00031
O20 -0.00120 0.00108 -0.00189
O21 -0.17054 -0.47738 0.16814
O22 0.00062 -0.00038 -0.00129
O23 -0.00122 0.00062 -0.00094
O24 0.00842 0.00738 -0.03373
Na1 0.00380 -0.00456 0.00395
Na2 -0.00082 -0.00055 0.00083
Na3 0.00105 -0.00039 0.00221
P1 0.12355 0.37971 -0.12002
V1 -0.00017 -0.00153 0.00356
V2 -0.00014 -0.00141 0.00131
As1 -0.00099 0.00122 -0.00035
Nb1 -0.00046 0.00062 0.00056
Nb2 -0.00053 -0.00449 -0.00423
Cs1 0.00191 -0.00237 -0.00514
Cs2 0.00081 0.00034 0.00093
Cs3 0.00107 0.00502 -0.00053
Cs4 0.00088 0.00241 -0.00105
Cs5 -0.00020 -0.00056 0.00142
Cs6 0.00014 -0.00772 -0.00110
Cs7 0.00048 -0.00040 -0.00007
Cs8 -0.00036 -0.00037 0.00109
Cs9 -0.00096 0.00589 -0.00401
Cs10 -0.00249 -0.00306 0.00268
Cs11 -0.00134 -0.00272 -0.00378
Cs12 0.00066 0.00321 -0.00075
Cs13 0.00161 0.00341 -0.00058
Cs14 -0.00070 0.00038 0.00028
Cs15 0.00076 -0.00028 0.00360

O21 moved by -0.00041 -0.01499 0.00000; energy -123986.015575
O1 0.00181 -0.00293 -0.00021
O2 0.00015 -0.00125 0.00040
O3 0.00053 -0.00217 -0.00055
O4 -0.00358 -0.00308 -0.00045
O5 0.00057 -0.00104 0.00148
O6 0.00203 -0.00082 -0.00016
O7 0.00157 -0.00412 0.00032
O8 -0.00057 0.00187 -0.00096
O9 -0.00036 -0.00310 0.00260
O10 -0.00105 -0.00314 0.00451
O11 0.00054 0.00167 -0.00128
O12 0.00142 -0.00367 -0.00158
O13 -0.00193 -0.07027 0.00770
O14 -0.00007 0.00358 0.00181
O15 -0.00134 0.00108 -0.00019
O16 -0.03532 -0.01204 0.00736
O17 -0.00047 0.00124 0.00099
O18 0.00096 0.00197 0.00142
O19 -0.00070 0.00191 0.00058
O20 -0.00076 0.00069 -0.00077
O21 0.15489 0.44052 -0.14978
O22 0.00038 0.00002 0.00027
O23 0.00022 -0.00034 -0.00205
O24 -0.00838 -0.00710 0.02863
Na1 -0.00225 0.00169 -0.00221
Na2 -0.00093 -0.00008 0.00018
Na3 0.00084 -0.00057 0.00177
P1 -0.10766 -0.34565 0.10197
V1 0.00090 -0.00510 -0.00021
V2 -0.00167 0.00097 0.00057
As1 -0.00104 0.00638 -0.00450
Nb1 0.00079 -0.00274 -0.00278
Nb2 -0.00041 0.00740 -0.00065
Cs1 -0.00085 0.00062 0.00190
Cs2 0.00098 0.00008 -0.00021
Cs3 -0.00206 -0.00393 0.00211
Cs4 -0.00087 -0.00068 -0.00114
Cs5 -0.00007 -0.00021 0.00059
Cs6 0.00031 0.00753 0.00054
Cs7 0.00077 0.00119 -0.00108
Cs8 0.00004 0.00098 0.00085
Cs9 0.00037 -0.00456 0.00044
Cs10 0.00174 0.00313 -0.00157
Cs11 0.00151 0.00206 0.00225
Cs12 -0.00046 -0.00298 0.00200
Cs13 0.00039 -0.00316 0.00060
Cs14 -0.00082 -0.00079 -0.00060
Cs15 -0.00009 -0.00106 -0.00090

O21 moved by 0.00404 0.00004 0.01445; energy -123986.017993
O1 0.00045 -0.00088 -0.00189
O2 0.00011 -0.00059 0.00165
O3 -0.00022 -0.00063 0.00039
O4 0.00169 -0.00066 -0.00386
O5 0.00099 -0.00056 0.00314
O6 0.00043 0.00035 -0.00014
O7 0.00163 -0.00324 0.00205
O8 0.00121 -0.00083 0.00226
O9 -0.00069 -0.00109 -0.00126
O10 -0.00178 -0.00318 0.00509
O11 0.00020 0.00087 0.00067
O12 0.00142 -0.00107 -0.00289
O13 -0.00608 0.00566 -0.01917
O14 0.00063 0.00287 0.00432
O15 -0.00041 0.00033 0.00028
O16 0.00923 0.01063 -0.02237
O17 -0.00055 0.00057 0.00228
O18 0.00209 -0.00011 0.00120
O19 -0.00081 0.00235 0.00199
O20 -0.00019 0.00132 0.00136
O21 0.01296 0.10568 -0.13614
O22 0.00003 -0.00086 0.00192
O23 -0.00162 0.00204 0.00032
O24 -0.01924 -0.04618 0.03482
Na1 -0.00152 0.00146 0.00218
Na2 -0.00100 -0.00011 -0.00099
Na3 0.00082 -0.00057 0.00024
P1 -0.00453 -0.07065 0.12801
V1 -0.00026 -0.00224 -0.00126
V2 -0.00010 -0.00183 -0.00180
As1 -0.00136 0.00493 -0.00663
Nb1 0.00105 -0.00208 -0.00606
Nb2 -0.00181 0.00239 0.00372
Cs1 0.00133 -0.00231 -0.00203
Cs2 0.00097 0.00006 -0.00156
Cs3 -0.00046 -0.00025 0.00468
Cs4 -0.00164 0.00029 0.00227
Cs5 -0.00007 -0.00028 -0.00071
Cs6 0.00083 0.00027 0.00278
Cs7 0.00072 0.00101 -0.00204
Cs8 -0.00052 0.00003 0.00026
Cs9 0.00364 -0.00028 0.00243
Cs10 0.00129 0.00140 0.00150
Cs11 -0.00044 -0.00125 -0.00054
Cs12 0.00309 -0.00165 0.00116
Cs13 -0.00082 -0.00002 0.00326
Cs14 -0.00096 -0.00072 -0.00243
Cs15 0.00027 -0.00040 -0.00247

O21 moved by -0.00404 -0.00004 -0.01445; energy -123986.017959
O1 -0.00005 0.00098 0.00324
O2 -0.00022 0.00140 -0.00311
O3 0.00096 0.00126 -0.00087
O4 -0.00191 -0.00184 0.00532
O5 -0.00011 -0.00098 -0.00204
O6 0.00241 -0.00014 -0.00165
O7 0.00144 -0.00175 -0.00067
O8 -0.00063 0.00035 -0.00282
O9 0.00072 0.00017 0.00575
O10 -0.00107 0.00139 -0.00020
O11 0.00061 0.00300 -0.00440
O12 -0.00074 0.00125 0.00300
O13 0.00365 -0.00317 0.02339
O14 -0.00112 -0.00238 -0.00174
O15 -0.00063 0.00059 -0.00188
O16 -0.01091 -0.01223 0.02324
O17 -0.00008 -0.00081 -0.00155
O18 -0.00193 0.00116 -0.00212
O19 -0.00013 0.00020 -0.00172
O20 -0.00177 0.00045 -0.00399
O21 -0.01332 -0.10915 0.13837
O22 0.00098 0.00049 -0.00293
O23 0.00064 -0.00180 -0.00331
O24 0.01968 0.04781 -0.04069
Na1 0.00304 -0.00435 -0.00052
Na2 -0.00075 -0.00052 0.00200
Na3 0.00107 -0.00039 0.00373
P1 0.00542 0.07330 -0.12924
V1 0.00101 -0.00441 0.00460
V2 -0.00171 0.00142 0.00364
As1 -0.00068 0.00268 0.00179
Nb1 -0.00073 -0.00006 0.00383
Nb2 0.00086 0.00059 -0.00853
Cs1 -0.00028 0.00052 -0.00114
Cs2 0.00082 0.00036 0.00228
Cs3 -0.00075 0.00122 -0.00346
Cs4 0.00157 0.00141 -0.00439
Cs5 -0.00019 -0.00049 0.00271
Cs6 -0.00034 -0.00018 -0.00336
Cs7 0.00054 -0.00020 0.00088
Cs8 0.00020 0.00058 0.00167
Cs9 -0.00394 0.00150 -0.00582
Cs10 -0.00202 -0.00132 -0.00046
Cs11 0.00063 0.00057 -0.00094
Cs12 -0.00291 0.00191 0.00008
Cs13 0.00284 0.00021 -0.00323
Cs14 -0.00056 0.00029 0.00208
Cs15 0.00039 -0.00095 0.00518

O22 moved by 0.01500 0.00000 0.00000; energy -123986.018014
O1 0.00004 0.00012 0.00039
O2 0.00288 -0.00028 -0.00030
O3 0.00036 0.00037 -0.00071
O4 -0.00026 -0.00159 0.00017
O5 0.00530 0.00391 0.00179
O6 0.00027 -0.00005 -0.00025
O7 0.00208 -0.00285 0.00218
O8 0.00379 -0.00211 -0.00377
O9 -0.00037 -0.00005 0.00195
O10 -0.00017 0.00013 0.00474
O11 0.00103 0.00088 -0.00393
O12 0.00056 -0.00004 -0.00072
O13 -0.00093 0.00132 0.00152
O14 -0.01251 -0.00932 -0.02245
O15 0.00214 0.00070 -0.00016
O16 -0.00089 -0.00077 0.00004
O17 0.02549 0.01128 -0.00548
O18 -0.00032 0.00012 -0.00245
O19 -0.01887 0.01893 0.01614
O20 -0.00210 0.00223 -0.00144
O21 0.00034 -0.00149 0.00068
O22 -0.12377 -0.12206 0.09322
O23 -0.00211 0.00119 -0.00230
O24 -0.00016 0.00027 -0.00341
Na1 0.00081 -0.00142 0.00135
Na2 0.00099 -0.00044 -0.00003
Na3 0.00808 0.00151 -0.00088
P1 0.00014 0.00125 -0.00022
V1 -0.00266 -0.00111 0.00458
V2 0.00063 -0.00107 0.00131
As1 -0.00622 0.00134 -0.00641
Nb1 0.11609 0.09770 -0.07098
Nb2 -0.00032 0.00166 -0.00148
Cs1 -0.00096 -0.00198 -0.00133
Cs2 -0.00122 0.00211 -0.00275
Cs3 -0.00042 0.00050 0.00170
Cs4 -0.00166 0.00209 -0.00014
Cs5 -0.00191 -0.00106 -0.00009
Cs6 0.00018 -0.00002 -0.00002
Cs7 0.00317 -0.00360 -0.00236
Cs8 -0.00059 0.00025 0.00145
Cs9 0.00051 0.00126 -0.00383
Cs10 -0.00040 0.00010 0.00097
Cs11 0.00113 -0.00102 -0.00085
Cs12 0.00008 0.00006 0.00087
Cs13 0.00079 -0.00006 0.00140
Cs14 -0.00038 0.00075 0.00045
Cs15 0.00235 0.00028 0.00179

O22 moved by -0.01500 0.00000 0.00000; energy -123986.017997
O1 0.00040 0.00000 0.00098
O2 -0.00303 0.00110 -0.00118
O3 0.00039 0.00027 0.00019
O4 0.00002 -0.00092 0.00131
O5 -0.00445 -0.00550 -0.00071
O6 0.00254 0.00026 -0.00156
O7 0.00099 -0.00210 -0.00081
O8 -0.00321 0.00163 0.00325
O9 0.00040 -0.00084 0.00259
O10 -0.00268 -0.00191 0.00013
O11 -0.00021 0.00300 0.00022
O12 0.00010 0.00025 0.00083
O13 -0.00146 0.00175 0.00266
O14 0.01201 0.00965 0.02510
O15 -0.00319 0.00022 -0.00145
O16 -0.00041 -0.00046 0.00090
O17 -0.02622 -0.01114 0.00592
O18 0.00049 0.00092 0.00154
O19 0.01788 -0.01646 -0.01574
O20 0.00014 -0.00046 -0.00123
O21 -0.00004 -0.00172 0.00178
O22 0.12517 0.11837 -0.09215
O23 0.00111 -0.00092 -0.00071
O24 0.00010 0.00029 -0.00145
Na1 0.00073 -0.00149 0.00035
Na2 -0.00278 -0.00020 0.00105
Na3 -0.00641 -0.00278 0.00525
P1 0.00014 0.00089 -0.00236
V1 0.00341 -0.00554 -0.00127
V2 -0.00242 0.00063 0.00056
As1 0.00423 0.00627 0.00162
Nb1 -0.11541 -0.09655 0.06636
Nb2 -0.00063 0.00128 -0.00339
Cs1 0.00204 0.00020 -0.00188
Cs2 0.00317 -0.00171 0.00350
Cs3 -0.00053 0.00063 -0.00007
Cs4 0.00175 -0.00031 -0.00213
Cs5 0.00168 0.00028 0.00210
Cs6 0.00030 0.00009 -0.00055
Cs7 -0.00195 0.00441 0.00121
Cs8 0.00026 0.00036 0.00047
Cs9 -0.00117 0.00011 0.00022
Cs10 -0.00033 -0.00005 0.00012
Cs11 -0.00097 0.00034 -0.00068
Cs12 0.00010 0.00021 0.00040
Cs13 0.00125 0.00027 -0.00139
Cs14 -0.00159 -0.00102 -0.00087
Cs15 -0.00169 -0.00161 0.00095

O22 moved by 0.00041 0.01499 0.00000; energy -123986.016985
O1 0.00068 0.00019 0.00005
O2 -0.00171 0.00191 0.00100
O3 0.00132 0.00157 -0.00278
O4 -0.00029 -0.00254 -0.00010
O5 0.00579 0.00359 0.00266
O6 -0.00065 0.00135 -0.00101
O7 0.00113 0.00204 0.00199
O8 0.00179 -0.00408 -0.00228
O9 -0.00104 0.00063 0.00523
O10 0.00006 -0.00039 0.00563
O11 -0.00044 0.00137 0.00007
O12 0.00052 0.00034 -0.00071
O13 -0.00087 0.00143 0.00118
O14 -0.01337 -0.01472 -0.03824
O15 0.00017 -0.00031 -0.00049
O16 -0.00102 -0.00077 -0.00037
O17 0.03965 -0.01267 0.01022
O18 -0.00021 0.00033 -0.00168
O19 -0.00594 0.04199 0.00437
O20 -0.00171 0.00480 -0.00433
O21 0.00014 -0.00179 0.00051
O22 -0.12680 -0.25840 0.15093
O23 -0.00130 0.00221 -0.00570
O24 -0.00010 0.00014 -0.00332
Na1 0.00066 -0.00193 0.00145
Na2 0.00064 -0.00448 -0.00056
Na3 0.00232 0.00565 0.00012
P1 0.00022 0.00146 0.00023
V1 -0.00018 0.00021 0.00165
V2 0.00094 -0.00376 0.00519
As1 -0.00333 -0.00205 -0.00780
Nb1 0.10511 0.22576 -0.12128
Nb2 -0.00097 0.00239 -0.00265
Cs1 -0.00076 -0.00431 -0.00033
Cs2 0.00372 0.00375 0.00015
Cs3 -0.00070 0.00106 0.00194
Cs4 -0.00006 0.00378 -0.00192
Cs5 -0.00136 -0.00378 -0.00091
Cs6 0.00027 -0.00006 0.00032
Cs7 0.00191 0.00251 0.00059
Cs8 -0.00054 -0.00046 0.00164
Cs9 0.00051 0.00308 -0.00304
Cs10 -0.00030 -0.00044 0.00119
Cs11 0.00112 -0.00326 -0.00013
Cs12 0.00024 0.00057 0.00161
Cs13 0.00059 -0.00016 0.00222
Cs14 -0.00625 0.00463 -0.00200
Cs15 0.00042 0.00164 -0.00051

O22 moved by -0.00041 -0.01499 0.00000; energy -123986.017034
O1 -0.00027 -0.00007 0.00130
O2 0.00163 -0.00108 -0.00246
O3 -0.00057 -0.00094 0.00227
O4 0.00006 0.00005 0.00157
O5 -0.00494 -0.00511 -0.00154
O6 0.00348 -0.00113 -0.00080
O7 0.00194 -0.00705 -0.00059
O8 -0.00117 0.00357 0.00169
O9 0.00109 -0.00151 -0.00077
O10 -0.00293 -0.00137 -0.00073
O11 0.00127 0.00248 -0.00382
O12 0.00015 -0.00014 0.00079
O13 -0.00152 0.00163 0.00298
O14 0.01254 0.01483 0.04035
O15 -0.00119 0.00122 -0.00113
O16 -0.00029 -0.00047 0.00129
O17 -0.03976 0.01210 -0.00923
O18 0.00037 0.00070 0.00070
O19 0.00506 -0.03900 -0.00417
O20 -0.00025 -0.00304 0.00175
O21 0.00015 -0.00141 0.00193
O22 0.12054 0.24941 -0.14301
O23 0.00029 -0.00187 0.00268
O24 0.00003 0.00043 -0.00157
Na1 0.00087 -0.00097 0.00027
Na2 -0.00237 0.00388 0.00155
Na3 -0.00080 -0.00692 0.00434
P1 0.00006 0.00069 -0.00277
V1 0.00090 -0.00682 0.00175
V2 -0.00275 0.00327 -0.00338
As1 0.00130 0.00965 0.00295
Nb1 -0.09732 -0.21816 0.11018
Nb2 0.00003 0.00053 -0.00216
Cs1 0.00178 0.00253 -0.00287
Cs2 -0.00188 -0.00339 0.00060
Cs3 -0.00025 0.00006 -0.00029
Cs4 0.00013 -0.00201 -0.00036
Cs5 0.00107 0.00303 0.00289
Cs6 0.00021 0.00013 -0.00088
Cs7 -0.00061 -0.00235 -0.00202
Cs8 0.00022 0.00106 0.00029
Cs9 -0.00115 -0.00172 -0.00059
Cs10 -0.00043 0.00050 -0.00008
Cs11 -0.00091 0.00259 -0.00138
Cs12 -0.00006 -0.00031 -0.00031
Cs13 0.00143 0.00036 -0.00217
Cs14 0.00458 -0.00503 0.00164
Cs15 0.00026 -0.00292 0.00332

O22 moved by 0.00404 0.00004 0.01445; energy -123986.018177
O1 0.00052 0.00029 0.00223
O2 -0.00004 -0.00032 -0.00323
O3 -0.00074 -0.00039 0.00279
O4 -0.00040 -0.00108 0.00250
O5 -0.00002 -0.00210 -0.00369
O6 0.00357 -0.00110 -0.00062
O7 0.00212 -0.00413 -0.00069
O8 -0.00223 0.00232 0.00144
O9 0.00037 -0.00110 0.00473
O10 -0.00048 -0.00001 0.00108
O11 -0.00022 0.00328 -0.00496
O12 -0.00052 0.00085 0.00231
O13 -0.00156 0.00203 0.00402
O14 -0.00671 -0.01094 0.01565
O15 0.00067 0.00134 -0.00061
O16 0.00023 -0.00084 0.00274
O17 -0.02178 0.01027 -0.01373
O18 -0.00011 0.00092 0.00179
O19 0.01108 -0.01344 -0.01761
O20 -0.00177 -0.00129 -0.00364
O21 0.00017 -0.00233 0.00353
O22 0.05515 0.10489 -0.12096
O23 0.00065 -0.00698 0.00461
O24 0.00038 0.00007 0.00199
Na1 0.00126 -0.00158 -0.00085
Na2 -0.00136 0.00022 0.00336
Na3 -0.00005 -0.00291 0.01111
P1 -0.00037 0.00116 -0.00606
V1 0.00081 -0.00701 0.00143
V2 -0.00170 0.00670 -0.00064
As1 -0.00161 0.00521 0.00215
Nb1 -0.03607 -0.08615 0.12158
Nb2 -0.00023 0.00102 -0.00615
Cs1 0.00150 0.00046 -0.00269
Cs2 -0.00307 0.00089 0.00255
Cs3 0.00016 0.00062 -0.00145
Cs4 0.00129 -0.00029 -0.00238
Cs5 -0.00023 0.00013 0.00396
Cs6 0.00013 -0.00005 -0.00172
Cs7 0.00056 0.00568 0.00447
Cs8 0.00021 0.00066 0.00056
Cs9 -0.00248 -0.00062 -0.00587
Cs10 -0.00080 -0.00002 -0.00105
Cs11 -0.00075 0.00077 -0.00219
Cs12 -0.00042 0.00016 -0.00140
Cs13 0.00137 0.00031 -0.00227
Cs14 0.00337 -0.00197 0.00362
Cs15 0.00017 -0.00365 -0.00174

O22 moved by -0.00404 -0.00004 -0.01445; energy -123986.018193
O1 -0.00008 -0.00017 -0.00086
O2 -0.00009 0.00114 0.00174
O3 0.00148 0.00102 -0.00327
O4 0.00016 -0.00142 -0.00101
O5 0.00091 0.00057 0.00475
O6 -0.00073 0.00130 -0.00119
O7 0.00096 -0.00085 0.00208
O8 0.00281 -0.00282 -0.00200
O9 -0.00033 0.00021 -0.00017
O10 -0.00237 -0.00176 0.00381
O11 0.00103 0.00060 0.00119
O12 0.00118 -0.00064 -0.00219
O13 -0.00084 0.00104 0.00018
O14 0.00650 0.01175 -0.01296
O15 -0.00167 -0.00042 -0.00100
O16 -0.00152 -0.00040 -0.00179
O17 0.02110 -0.01066 0.01445
O18 0.00026 0.00012 -0.00272
O19 -0.01207 0.01582 0.01789
O20 -0.00021 0.00304 0.00094
O21 0.00012 -0.00089 -0.00105
O22 -0.05565 -0.10702 0.11937
O23 -0.00164 0.00714 -0.00753
O24 -0.00044 0.00049 -0.00680
Na1 0.00028 -0.00133 0.00253
Na2 -0.00040 -0.00085 -0.00231
Na3 0.00162 0.00165 -0.00684
P1 0.00064 0.00098 0.00344
V1 -0.00008 0.00036 0.00194
V2 -0.00010 -0.00704 0.00250
As1 -0.00043 0.00240 -0.00697
Nb1 0.03802 0.08612 -0.12392
Nb2 -0.00072 0.00192 0.00125
Cs1 -0.00044 -0.00223 -0.00054
Cs2 0.00491 -0.00050 -0.00174
Cs3 -0.00110 0.00051 0.00306
Cs4 -0.00121 0.00207 0.00009
Cs5 -0.00003 -0.00090 -0.00191
Cs6 0.00035 0.00012 0.00113
Cs7 0.00072 -0.00500 -0.00561
Cs8 -0.00053 -0.00005 0.00138
Cs9 0.00185 0.00200 0.00229
Cs10 0.00006 0.00007 0.00212
Cs11 0.00093 -0.00145 0.00065
Cs12 0.00059 0.00011 0.00266
Cs13 0.00066 -0.00010 0.00228
Cs14 -0.00497 0.00158 -0.00390
Cs15 0.00051 0.00231 0.00451

O23 moved by 0.01500 0.00000 0.00000; energy -123986.018345
O1 0.00124 -0.00022 0.00152
O2 0.00055 -0.00021 -0.00154
O3 -0.01051 0.00815 0.00871
O4 0.00261 -0.00007 -0.00056
O5 0.00169 -0.00062 0.00112
O6 0.00112 -0.03021 -0.00175
O7 0.00177 -0.00260 0.00075
O8 0.00811 -0.00651 0.00026
O9 -0.00002 -0.00038 0.00184
O10 -0.00123 -0.00081 0.00237
O11 0.00024 0.00102 -0.00069
O12 0.00062 0.00026 -0.00034
O13 -0.00142 0.00129 0.00197
O14 -0.00026 0.00022 0.00117
O15 0.00417 0.00148 -0.00082
O16 -0.00177 -0.00046 0.00085
O17 -0.00123 0.00043 -0.00047
O18 0.00092 -0.00058 -0.00072
O19 -0.00052 0.00099 0.00019
O20 -0.01381 0.01233 -0.00910
O21 -0.00115 -0.00228 0.00042
O22 -0.00110 -0.00093 0.00113
O23 -0.07844 0.05377 -0.00247
O24 -0.00185 -0.00029 -0.00283
Na1 0.00120 -0.00082 0.00088
Na2 -0.00059 -0.00007 0.00034
Na3 0.00643 -0.00023 0.00267
P1 0.00187 0.00203 -0.00093
V1 -0.00488 0.00155 0.00198
V2 0.07949 -0.03893 0.00330
As1 -0.00221 0.00406 -0.00235
Nb1 0.00151 -0.00066 -0.00112
Nb2 -0.00201 0.00067 -0.00228
Cs1 0.00056 -0.00082 -0.00140
Cs2 0.00188 -0.00106 0.00154
Cs3 0.00585 -0.00020 -0.00362
Cs4 0.00007 0.00079 -0.00069
Cs5 -0.00050 0.00045 0.00142
Cs6 0.00080 -0.00032 -0.00030
Cs7 0.00097 0.00031 -0.00042
Cs8 -0.00338 -0.00156 0.00083
Cs9 -0.00030 0.00064 -0.00200
Cs10 -0.00075 0.00071 0.00003
Cs11 0.00007 -0.00029 -0.00073
Cs12 0.00286 -0.00057 0.00064
Cs13 0.00039 0.00041 0.00039
Cs14 -0.00141 -0.00020 -0.00057
Cs15 0.00235 0.00030 0.00134

O23 moved by -0.01500 0.00000 0.00000; energy -123986.018356
O1 -0.00083 0.00033 -0.00016
O2 -0.00067 0.00102 0.00006
O3 0.01153 -0.00743 -0.00947
O4 -0.00286 -0.00248 0.00207
O5 -0.00080 -0.00093 -0.00004
O6 0.00154 0.02980 -0.00007
O7 0.00130 -0.00238 0.00064
O8 -0.00764 0.00612 -0.00083
O9 0.00006 -0.00052 0.00270
O10 -0.00162 -0.00097 0.00252
O11 0.00060 0.00290 -0.00309
O12 0.00006 -0.00006 0.00042
O13 -0.00098 0.00179 0.00221
O14 -0.00024 0.00023 0.00143
O15 -0.00522 -0.00054 -0.00080
O16 0.00047 -0.00076 0.00008
O17 0.00059 -0.00067 0.00119
O18 -0.00075 0.00165 -0.00020
O19 -0.00041 0.00159 0.00011
O20 0.01214 -0.01045 0.00669
O21 0.00145 -0.00092 0.00204
O22 0.00212 0.00057 -0.00215
O23 0.07831 -0.05538 -0.00038
O24 0.00179 0.00089 -0.00204
Na1 0.00030 -0.00212 0.00084
Na2 -0.00120 -0.00059 0.00066
Na3 -0.00494 -0.00070 0.00081
P1 -0.00159 0.00008 -0.00165
V1 0.00563 -0.00829 0.00137
V2 -0.08224 0.04061 -0.00142
As1 0.00017 0.00353 -0.00248
Nb1 -0.00117 -0.00149 -0.00112
Nb2 0.00107 0.00231 -0.00258
Cs1 0.00049 -0.00096 -0.00182
Cs2 0.00010 0.00152 -0.00096
Cs3 -0.00703 0.00144 0.00556
Cs4 0.00001 0.00100 -0.00160
Cs5 0.00026 -0.00125 0.00058
Cs6 -0.00032 0.00040 -0.00025
Cs7 0.00029 0.00048 -0.00076
Cs8 0.00307 0.00221 0.00111
Cs9 -0.00034 0.00074 -0.00162
Cs10 0.00004 -0.00069 0.00108
Cs11 0.00012 -0.00040 -0.00080
Cs12 -0.00251 0.00090 0.00081
Cs13 0.00164 -0.00021 -0.00037
Cs14 -0.00011 -0.00023 0.00025
Cs15 -0.00168 -0.00175 0.00138

O23 moved by 0.00041 0.01499 0.00000; energy -123986.015723
O1 -0.00104 -0.00121 -0.00001
O2 0.00015 -0.00055 -0.00064
O3 0.02258 0.01955 -0.04346
O4 -0.00157 -0.00584 0.00421
O5 0.00252 -0.00265 0.00204
O6 -0.05268 0.00338 -0.00028
O7 0.00153 -0.00211 0.00132
O8 -0.00658 0.00340 -0.00039
O9 0.00004 -0.00044 0.00261
O10 -0.00147 -0.00124 0.00289
O11 0.00017 0.00729 -0.00464
O12 0.00279 -0.00098 -0.00343
O13 -0.00183 0.00394 0.00316
O14 -0.00026 0.00037 0.00031
O15 0.00164 0.00389 -0.00102
O16 0.00046 0.00090 0.00114
O17 0.00069 0.00076 0.00021
O18 -0.00064 0.00385 0.00169
O19 -0.00101 0.00577 0.00127
O20 0.02153 0.02337 0.04150
O21 0.00065 -0.00118 0.00303
O22 0.00151 0.00177 -0.00806
O23 0.04944 -0.42511 -0.00139
O24 0.00064 0.00454 0.00213
Na1 -0.00141 -0.00664 0.00239
Na2 -0.00357 -0.00419 -0.00177
Na3 0.00349 0.01017 0.00587
P1 -0.00054 -0.00147 -0.00579
V1 0.00128 -0.01108 0.00161
V2 -0.03649 0.36476 -0.00054
As1 -0.00184 0.00357 -0.00379
Nb1 -0.00155 -0.00590 0.00212
Nb2 -0.00042 0.00692 -0.00099
Cs1 0.00046 -0.00138 -0.00176
Cs2 -0.00102 0.00562 0.00104
Cs3 -0.00085 0.00486 -0.00094
Cs4 -0.00009 0.00140 -0.00130
Cs5 0.00189 -0.00452 -0.00168
Cs6 0.00041 0.00155 0.00244
Cs7 0.00109 0.00164 -0.00266
Cs8 -0.00119 0.00076 0.00111
Cs9 -0.00015 0.00127 -0.00219
Cs10 0.00141 -0.00548 0.00350
Cs11 0.00020 -0.00087 -0.00076
Cs12 -0.00196 0.00397 -0.00169
Cs13 0.00119 -0.00104 -0.00047
Cs14 -0.00020 -0.00080 0.00073
Cs15 0.00060 -0.00465 0.00129

O23 moved by -0.00041 -0.01499 0.00000; energy -123986.015558
O1 0.00148 0.00135 0.00138
O2 -0.00027 0.00139 -0.00083
O3 -0.02244 -0.01901 0.04403
O4 0.00137 0.00341 -0.00278
O5 -0.00166 0.00115 -0.00097
O6 0.05682 -0.00271 -0.00153
O7 0.00154 -0.00285 0.00006
O8 0.00725 -0.00406 -0.00018
O9 0.00000 -0.00045 0.00191
O10 -0.00138 -0.00052 0.00200
O11 0.00059 -0.00348 0.00094
O12 -0.00216 0.00121 0.00357
O13 -0.00057 -0.00090 0.00104
O14 -0.00023 0.00008 0.00228
O15 -0.00261 -0.00302 -0.00059
O16 -0.00176 -0.00216 -0.00020
O17 -0.00131 -0.00104 0.00050
O18 0.00078 -0.00287 -0.00263
O19 0.00010 -0.00328 -0.00106
O20 -0.02414 -0.02165 -0.04526
O21 -0.00038 -0.00207 -0.00059
O22 -0.00052 -0.00222 0.00712
O23 -0.05545 0.45783 -0.00211
O24 -0.00071 -0.00404 -0.00695
Na1 0.00299 0.00378 -0.00073
Na2 0.00187 0.00357 0.00283
Na3 -0.00174 -0.01113 -0.00208
P1 0.00082 0.00367 0.00318
V1 -0.00057 0.00460 0.00174
V2 0.03971 -0.39856 0.00305
As1 -0.00019 0.00400 -0.00105
Nb1 0.00188 0.00388 -0.00434
Nb2 -0.00053 -0.00407 -0.00388
Cs1 0.00060 -0.00040 -0.00145
Cs2 0.00291 -0.00519 -0.00039
Cs3 -0.00017 -0.00370 0.00270
Cs4 0.00017 0.00038 -0.00097
Cs5 -0.00221 0.00377 0.00374
Cs6 0.00006 -0.00151 -0.00303
Cs7 0.00015 -0.00088 0.00150
Cs8 0.00082 -0.00022 0.00082
Cs9 -0.00049 0.00010 -0.00142
Cs10 -0.00218 0.00558 -0.00247
Cs11 -0.00002 0.00019 -0.00076
Cs12 0.00221 -0.00365 0.00305
Cs13 0.00084 0.00127 0.00051
Cs14 -0.00132 0.00040 -0.00107
Cs15 0.00006 0.00398 0.00133

O23 moved by 0.00404 0.00004 0.01445; energy -123986.018354
O1 0.00062 -0.00065 0.00182
O2 -0.00012 0.00079 0.00040
O3 0.00306 -0.01643 -0.01000
O4 -0.00046 -0.00334 0.00367
O5 0.00101 0.00048 0.00200
O6 0.00123 -0.00828 -0.00574
O7 0.00160 -0.00214 0.00152
O8 0.00410 -0.00412 -0.00350
O9 0.00039 -0.00108 0.00474
O10 -0.00165 -0.00114 0.00402
O11 0.00098 0.00206 -0.00270
O12 0.00045 -0.00046 -0.00044
O13 -0.00168 0.00226 0.00323
O14 0.00017 0.00035 0.00479
O15 0.00054 0.00060 -0.00278
O16 -0.00050 0.00011 0.00172
O17 -0.00147 -0.00052 0.00112
O18 -0.00076 0.00085 -0.00430
O19 -0.00017 0.00028 0.00026
O20 -0.01007 0.02814 -0.01462
O21 0.00014 -0.00126 0.00274
O22 -0.00068 -0.00436 0.00615
O23 -0.02176 0.01265 -0.07303
O24 -0.00031 0.00208 -0.00154
Na1 0.00113 -0.00149 0.00135
Na2 -0.00129 -0.00034 0.00043
Na3 0.00326 0.00019 0.00865
P1 0.00026 -0.00012 -0.00360
V1 -0.00115 -0.00050 0.00606
V2 0.02326 -0.01522 0.07595
As1 -0.00105 0.00325 -0.00487
Nb1 0.00202 0.00233 -0.00554
Nb2 -0.00096 0.00396 -0.00463
Cs1 0.00052 -0.00073 -0.00273
Cs2 0.00225 0.00021 0.00198
Cs3 -0.00540 0.00102 0.00843
Cs4 0.00010 0.00084 -0.00254
Cs5 0.00029 -0.00048 0.00125
Cs6 0.00045 0.00071 -0.00160
Cs7 0.00075 -0.00043 -0.00242
Cs8 -0.00102 0.00004 0.00283
Cs9 -0.00050 0.00078 -0.00334
Cs10 -0.00080 0.00031 0.00100
Cs11 0.00003 -0.00029 -0.00191
Cs12 0.00238 -0.00032 0.00288
Cs13 0.00098 -0.00052 -0.00088
Cs14 -0.00116 0.00039 -0.00073
Cs15 0.00098 -0.00051 0.00441

O23 moved by -0.00404 -0.00004 -0.01445; energy -123986.018395
O1 -0.00020 0.00075 -0.00046
O2 0.00000 0.00003 -0.00187
O3 -0.00225 0.01688 0.00908
O4 0.00023 0.00080 -0.00217
O5 -0.00014 -0.00204 -0.00091
O6 0.00113 0.00850 0.00386
O7 0.00147 -0.00284 -0.00013
O8 -0.00355 0.00365 0.00296
O9 -0.00035 0.00019 -0.00021
O10 -0.00120 -0.00063 0.00088
O11 -0.00015 0.00185 -0.00106
O12 0.00023 0.00066 0.00050
O13 -0.00073 0.00082 0.00095
O14 -0.00066 0.00010 -0.00220
O15 -0.00157 0.00034 0.00115
O16 -0.00081 -0.00133 -0.00078
O17 0.00087 0.00027 -0.00040
O18 0.00092 0.00021 0.00335
O19 -0.00077 0.00231 0.00004
O20 0.00817 -0.02669 0.01219
O21 0.00015 -0.00194 -0.00028
O22 0.00171 0.00406 -0.00728
O23 0.02216 -0.01483 0.07100
O24 0.00024 -0.00148 -0.00331
Na1 0.00039 -0.00145 0.00037
Na2 -0.00049 -0.00031 0.00057
Na3 -0.00221 -0.00115 -0.00561
P1 0.00002 0.00223 0.00101
V1 0.00189 -0.00618 -0.00269
V2 -0.02531 0.01761 -0.07412
As1 -0.00098 0.00434 0.00003
Nb1 -0.00174 -0.00451 0.00334
Nb2 0.00000 -0.00098 -0.00022
Cs1 0.00054 -0.00105 -0.00049
Cs2 -0.00044 0.00025 -0.00130
Cs3 0.00422 0.00020 -0.00666
Cs4 -0.00003 0.00095 0.00026
Cs5 -0.00055 -0.00032 0.00072
Cs6 0.00004 -0.00062 0.00104
Cs7 0.00050 0.00124 0.00126
Cs8 0.00070 0.00057 -0.00090
Cs9 -0.00013 0.00060 -0.00028
Cs10 0.00008 -0.00030 0.00013
Cs11 0.00016 -0.00039 0.00039
Cs12 -0.00196 0.00066 -0.00141
Cs13 0.00105 0.00071 0.00090
Cs14 -0.00035 -0.00082 0.00041
Cs15 -0.00031 -0.00094 -0.00169

O24 moved by 0.01500 0.00000 0.00000; energy -123986.018047
O1 0.00192 0.00079 0.00228
O2 -0.00029 0.00034 -0.00072
O3 -0.00218 -0.00058 0.00138
O4 0.00221 -0.00086 0.00009
O5 0.00048 -0.00071 0.00088
O6 -0.00123 0.00093 -0.00271
O7 0.00113 -0.00255 0.00107
O8 0.00098 0.00007 0.00065
O9 0.00079 -0.00052 0.00239
O10 -0.00217 -0.00099 0.00295
O11 0.00036 0.00126 -0.00100
O12 0.00344 -0.00078 -0.00092
O13 -0.01612 -0.01032 -0.02528
O14 0.00069 0.00019 0.00235
O15 0.00378 0.00041 -0.00231
O16 0.02228 0.00091 0.05784
O17 0.00006 -0.00003 0.00031
O18 0.00770 0.00060 0.00518
O19 -0.00041 0.00134 0.00057
O20 -0.00116 0.00071 -0.00129
O21 -0.01688 0.00734 -0.01441
O22 0.00038 -0.00024 -0.00006
O23 -0.00232 0.00085 -0.00128
O24 -0.11879 0.00665 -0.05914
Na1 0.00996 -0.00772 0.00041
Na2 -0.00082 -0.00017 0.00021
Na3 0.00108 -0.00067 0.00159
P1 0.10222 -0.00180 0.03663
V1 -0.00446 -0.00390 -0.00253
V2 0.00252 -0.00057 0.00012
As1 -0.00071 0.00380 -0.00302
Nb1 -0.00023 -0.00114 -0.00217
Nb2 -0.00443 0.00136 -0.00226
Cs1 0.00029 -0.00067 -0.00089
Cs2 0.00078 0.00011 0.00061
Cs3 0.00432 0.00433 0.00080
Cs4 -0.00038 0.00066 -0.00057
Cs5 -0.00021 -0.00026 0.00117
Cs6 0.00185 0.00030 -0.00013
Cs7 0.00045 0.00040 -0.00081
Cs8 -0.00137 0.00030 0.00089
Cs9 0.00006 0.00258 -0.00336
Cs10 0.00428 0.00096 0.00228
Cs11 0.00046 -0.00144 -0.00225
Cs12 0.00353 -0.00029 0.00198
Cs13 -0.00539 0.00000 0.00179
Cs14 -0.00069 -0.00026 -0.00050
Cs15 0.00226 -0.00075 0.00120

O24 moved by -0.01500 0.00000 0.00000; energy -123986.018046
O1 -0.00151 -0.00066 -0.00089
O2 0.00017 0.00048 -0.00077
O3 0.00293 0.00120 -0.00186
O4 -0.00244 -0.00165 0.00142
O5 0.00040 -0.00083 0.00018
O6 0.00404 -0.00071 0.00089
O7 0.00193 -0.00243 0.00030
O8 -0.00038 -0.00059 -0.00122
O9 -0.00074 -0.00038 0.00217
O10 -0.00069 -0.00077 0.00192
O11 0.00046 0.00263 -0.00277
O12 -0.00278 0.00100 0.00108
O13 0.01400 0.01335 0.02916
O14 -0.00118 0.00025 0.00022
O15 -0.00482 0.00051 0.00068
O16 -0.02314 -0.00208 -0.05578
O17 -0.00067 -0.00022 0.00038
O18 -0.00763 0.00043 -0.00621
O19 -0.00051 0.00120 -0.00031
O20 -0.00081 0.00106 -0.00137
O21 0.01734 -0.01041 0.01648
O22 0.00064 -0.00012 -0.00098
O23 0.00132 -0.00060 -0.00172
O24 0.11915 -0.00680 0.05635
Na1 -0.00897 0.00559 0.00119
Na2 -0.00093 -0.00046 0.00083
Na3 0.00081 -0.00029 0.00240
P1 -0.10292 0.00393 -0.04138
V1 0.00520 -0.00271 0.00596
V2 -0.00430 0.00016 0.00174
As1 -0.00132 0.00379 -0.00177
Nb1 0.00053 -0.00098 -0.00001
Nb2 0.00348 0.00157 -0.00266
Cs1 0.00075 -0.00109 -0.00229
Cs2 0.00101 0.00031 0.00013
Cs3 -0.00548 -0.00348 0.00073
Cs4 0.00043 0.00111 -0.00168
Cs5 -0.00006 -0.00052 0.00086
Cs6 -0.00136 -0.00021 -0.00047
Cs7 0.00080 0.00039 -0.00033
Cs8 0.00104 0.00031 0.00105
Cs9 -0.00067 -0.00122 -0.00023
Cs10 -0.00472 -0.00065 -0.00126
Cs11 -0.00026 0.00077 0.00074
Cs12 -0.00316 0.00036 -0.00076
Cs13 0.00743 0.00021 -0.00182
Cs14 -0.00082 -0.00016 0.00019
Cs15 -0.00159 -0.00059 0.00149

O24 moved by 0.00041 0.01499 0.00000; energy -123986.018069
O1 0.00069 0.00213 0.00098
O2 -0.00008 0.00112 -0.00094
O3 0.00117 0.00704 -0.00448
O4 0.00125 0.00158 -0.00131
O5 0.00042 -0.00059 0.00047
O6 0.00178 0.00163 -0.00125
O7 0.00172 -0.00196 0.00092
O8 0.00101 -0.00233 0.00081
O9 -0.00022 0.00061 0.00193
O10 -0.00145 -0.00012 0.00204
O11 0.00022 0.00185 -0.00183
O12 -0.00097 0.00344 0.00152
O13 -0.01149 0.00233 0.05124
O14 -0.00037 -0.00071 0.00096
O15 -0.00026 -0.00091 -0.00083
O16 0.00209 -0.01960 0.00419
O17 -0.00028 -0.00073 0.00032
O18 -0.00103 -0.00257 -0.00205
O19 -0.00048 0.00099 0.00002
O20 -0.00125 0.00115 -0.00176
O21 0.00590 0.00571 -0.04943
O22 0.00050 -0.00032 -0.00073
O23 -0.00114 0.00445 0.00051
O24 0.00434 -0.11647 0.00807
Na1 -0.00576 0.01040 0.00175
Na2 -0.00079 -0.00037 0.00060
Na3 0.00104 -0.00054 0.00174
P1 -0.00029 0.10081 -0.01350
V1 0.00016 -0.00079 0.00287
V2 -0.00187 -0.00564 0.00400
As1 -0.00111 0.00292 -0.00207
Nb1 0.00015 -0.00037 -0.00061
Nb2 -0.00049 -0.00348 -0.00282
Cs1 0.00072 -0.00096 -0.00255
Cs2 0.00081 0.00016 0.00007
Cs3 0.00450 0.00836 -0.00008
Cs4 -0.00051 0.00054 0.00014
Cs5 -0.00025 -0.00041 0.00116
Cs6 0.00005 -0.00584 -0.00088
Cs7 0.00063 0.00009 -0.00046
Cs8 -0.00017 -0.00099 0.00108
Cs9 0.00106 0.00046 -0.00072
Cs10 0.00101 0.00217 0.00092
Cs11 -0.00061 -0.00071 -0.00159
Cs12 -0.00132 0.00261 0.00002
Cs13 0.00131 0.00245 -0.00007
Cs14 -0.00075 0.00003 -0.00007
Cs15 0.00040 0.00134 0.00169

O24 moved by -0.00041 -0.01499 0.00000; energy -123986.018062
O1 -0.00027 -0.00201 0.00041
O2 -0.00004 -0.00030 -0.00055
O3 -0.00042 -0.00636 0.00394
O4 -0.00149 -0.00408 0.00283
O5 0.00045 -0.00095 0.00059
O6 0.00106 -0.00142 -0.00057
O7 0.00135 -0.00302 0.00044
O8 -0.00042 0.00184 -0.00138
O9 0.00026 -0.00152 0.00262
O10 -0.00140 -0.00164 0.00283
O11 0.00060 0.00202 -0.00193
O12 0.00163 -0.00323 -0.00136
O13 0.00886 0.00052 -0.04670
O14 -0.00014 0.00116 0.00159
O15 -0.00075 0.00183 -0.00079
O16 -0.00367 0.01833 -0.00367
O17 -0.00034 0.00048 0.00038
O18 0.00121 0.00361 0.00114
O19 -0.00045 0.00155 0.00023
O20 -0.00072 0.00061 -0.00092
O21 -0.00580 -0.00890 0.05255
O22 0.00052 -0.00003 -0.00032
O23 0.00014 -0.00420 -0.00351
O24 -0.00259 0.11664 -0.01026
Na1 0.00643 -0.01249 -0.00018
Na2 -0.00095 -0.00027 0.00044
Na3 0.00085 -0.00043 0.00225
P1 0.00036 -0.09844 0.00799
V1 0.00056 -0.00586 0.00049
V2 0.00006 0.00521 -0.00210
As1 -0.00093 0.00467 -0.00271
Nb1 0.00016 -0.00175 -0.00156
Nb2 -0.00045 0.00643 -0.00211
Cs1 0.00033 -0.00080 -0.00064
Cs2 0.00098 0.00026 0.00067
Cs3 -0.00586 -0.00764 0.00159
Cs4 0.00057 0.00124 -0.00240
Cs5 -0.00003 -0.00036 0.00087
Cs6 0.00043 0.00591 0.00026
Cs7 0.00063 0.00070 -0.00068
Cs8 -0.00015 0.00160 0.00086
Cs9 -0.00168 0.00088 -0.00286
Cs10 -0.00157 -0.00199 0.00008
Cs11 0.00081 0.00005 0.00010
Cs12 0.00168 -0.00249 0.00118
Cs13 0.00072 -0.00225 0.00008
Cs14 -0.00077 -0.00045 -0.00024
Cs15 0.00027 -0.00268 0.00100

O24 moved by 0.00404 0.00004 0.01445; energy -123986.014563
O1 0.00177 0.00003 -0.00254
O2 -0.00033 0.00043 0.00239
O3 -0.00027 -0.00347 -0.00167
O4 0.00062 -0.00200 -0.00357
O5 0.00127 -0.00005 0.00426
O6 -0.00117 0.00039 -0.00087
O7 0.00150 -0.00243 0.00402
O8 0.00115 0.00182 0.00140
O9 -0.00068 0.00087 -0.00010
O10 -0.00243 -0.00181 0.00637
O11 0.00164 0.00029 0.00123
O12 0.00118 -0.00090 -0.00574
O13 -0.01706 0.02668 0.04260
O14 0.00115 0.00069 0.00785
O15 -0.00179 0.00055 0.00015
O16 0.04076 0.00024 0.04500
O17 -0.00060 -0.00030 0.00328
O18 0.00728 0.00064 0.00069
O19 -0.00103 0.00227 0.00474
O20 -0.00011 0.00027 0.00170
O21 -0.00995 -0.02942 0.03658
O22 -0.00048 -0.00102 0.00426
O23 -0.00137 0.00470 -0.00044
O24 -0.09021 0.01273 -0.58704
Na1 0.00307 -0.00266 0.01004
Na2 -0.00153 0.00060 -0.00216
Na3 0.00043 -0.00122 -0.00026
P1 0.06444 -0.00680 0.44252
V1 -0.00120 -0.00404 -0.00264
V2 0.00123 -0.00209 -0.00120
As1 -0.00099 0.00344 -0.00858
Nb1 0.00176 -0.00124 -0.01050
Nb2 -0.00174 0.00159 0.00373
Cs1 0.00169 -0.00201 -0.00524
Cs2 0.00136 -0.00049 -0.00208
Cs3 0.00146 0.00179 0.00803
Cs4 0.00155 0.00216 -0.00395
Cs5 0.00041 0.00023 -0.00189
Cs6 0.00027 -0.00105 0.00342
Cs7 0.00064 0.00035 -0.00292
Cs8 -0.00094 0.00076 0.00087
Cs9 -0.00288 0.00429 -0.00512
Cs10 0.00087 -0.00013 0.00751
Cs11 -0.00170 -0.00290 -0.00453
Cs12 0.00171 -0.00049 0.00730
Cs13 -0.00013 0.00027 0.00373
Cs14 -0.00114 -0.00045 -0.00307
Cs15 0.00053 -0.00117 0.00240

O24 moved by -0.00404 -0.00004 -0.01445; energy -123986.014882
O1 -0.00135 0.00009 0.00386
O2 0.00021 0.00039 -0.00386
O3 0.00100 0.00408 0.00123
O4 -0.00085 -0.00051 0.00502
O5 -0.00039 -0.00148 -0.00316
O6 0.00402 -0.00018 -0.00090
O7 0.00157 -0.00254 -0.00263
O8 -0.00058 -0.00234 -0.00194
O9 0.00071 -0.00175 0.00458
O10 -0.00043 0.00004 -0.00147
O11 -0.00085 0.00357 -0.00494
O12 -0.00051 0.00108 0.00580
O13 0.01416 -0.02296 -0.03767
O14 -0.00164 -0.00025 -0.00527
O15 0.00078 0.00036 -0.00173
O16 -0.04070 -0.00142 -0.04277
O17 0.00000 0.00004 -0.00256
O18 -0.00715 0.00042 -0.00157
O19 0.00010 0.00028 -0.00449
O20 -0.00184 0.00153 -0.00431
O21 0.00991 0.02555 -0.03347
O22 0.00148 0.00064 -0.00530
O23 0.00037 -0.00449 -0.00252
O24 0.08525 -0.01078 0.53208
Na1 -0.00161 -0.00014 -0.00831
Na2 -0.00022 -0.00125 0.00318
Na3 0.00147 0.00027 0.00422
P1 -0.05950 0.00747 -0.39720
V1 0.00196 -0.00258 0.00594
V2 -0.00305 0.00168 0.00298
As1 -0.00105 0.00414 0.00374
Nb1 -0.00146 -0.00087 0.00830
Nb2 0.00080 0.00134 -0.00853
Cs1 -0.00063 0.00022 0.00203
Cs2 0.00042 0.00091 0.00278
Cs3 -0.00246 -0.00074 -0.00640
Cs4 -0.00148 -0.00037 0.00168
Cs5 -0.00069 -0.00102 0.00389
Cs6 0.00021 0.00114 -0.00396
Cs7 0.00061 0.00044 0.00176
Cs8 0.00062 -0.00016 0.00104
Cs9 0.00223 -0.00288 0.00150
Cs10 -0.00162 0.00018 -0.00642
Cs11 0.00188 0.00219 0.00300
Cs12 -0.00155 0.00076 -0.00603
Cs13 0.00210 -0.00006 -0.00366
Cs14 -0.00037 0.00003 0.00273
Cs15 0.00012 -0.00013 -0.00029

Na1 moved by 0.01500 0.00000 0.00000; energy -123986.018528
O1 -0.00467 -0.00047 -0.00016
O2 -0.00009 0.00040 -0.00080
O3 0.00567 0.00184 0.00099
O4 0.00049 0.00063 0.00055
O5 0.00051 -0.00080 0.00003
O6 -0.00224 0.00037 -0.00060
O7 0.00151 -0.00241 0.00046
O8 0.00162 -0.00284 -0.00118
O9 0.00070 -0.00094 0.00525
O10 -0.00144 -0.00088 0.00198
O11 0.00167 0.00325 -0.00424
O12 0.01177 -0.00613 -0.00166
O13 0.00231 0.00186 -0.00215
O14 -0.00042 0.00013 0.00230
O15 -0.00495 0.00055 -0.00068
O16 -0.00440 0.00001 -0.00165
O17 -0.00041 -0.00010 0.00031
O18 0.00495 0.00089 -0.00350
O19 -0.00047 0.00149 0.00048
O20 0.00057 0.00136 0.00097
O21 0.00087 0.00140 -0.00134
O22 0.00054 -0.00029 -0.00001
O23 -0.00005 -0.00208 -0.00123
O24 0.00971 -0.00644 -0.00255
Na1 -0.05545 0.01276 0.00369
Na2 -0.00152 -0.00049 0.00060
Na3 0.00014 -0.00030 0.00193
P1 0.00740 -0.00974 0.01191
V1 0.00427 -0.00028 0.01001
V2 0.00284 0.00353 -0.00570
As1 -0.00091 0.00373 -0.00188
Nb1 0.00024 -0.00114 -0.00181
Nb2 0.00540 -0.00392 -0.00874
Cs1 -0.00006 -0.00068 -0.00150
Cs2 0.00158 0.00048 0.00031
Cs3 -0.00287 0.00082 0.00078
Cs4 -0.00050 0.00084 -0.00112
Cs5 0.00054 -0.00071 0.00098
Cs6 0.00031 0.00431 0.00313
Cs7 0.00069 0.00039 -0.00091
Cs8 0.00090 -0.00308 0.00531
Cs9 0.00044 0.00042 -0.00165
Cs10 0.00704 0.00034 0.00030
Cs11 0.00081 -0.00013 -0.00050
Cs12 0.00158 -0.00029 0.00065
Cs13 0.00433 0.00461 -0.00540
Cs14 -0.00081 -0.00012 0.00024
Cs15 -0.00013 -0.00222 -0.00221

Na1 moved by -0.01500 0.00000 0.00000; energy -123986.018503
O1 0.00509 0.00057 0.00151
O2 -0.00003 0.00042 -0.00067
O3 -0.00471 -0.00084 -0.00173
O4 -0.00072 -0.00313 0.00093
O5 0.00037 -0.00074 0.00106
O6 0.00509 -0.00017 -0.00120
O7 0.00156 -0.00257 0.00093
O8 -0.00104 0.00235 0.00063
O9 -0.00066 0.00004 -0.00071
O10 -0.00141 -0.00089 0.00292
O11 -0.00086 0.00063 0.00050
O12 -0.01186 0.00717 0.00223
O13 -0.00462 0.00117 0.00639
O14 -0.00007 0.00031 0.00029
O15 0.00393 0.00038 -0.00093
O16 0.00314 -0.00123 0.00259
O17 -0.00021 -0.00016 0.00041
O18 -0.00529 -0.00026 0.00222
O19 -0.00046 0.00105 -0.00021
O20 -0.00255 0.00040 -0.00363
O21 -0.00058 -0.00461 0.00380
O22 0.00047 -0.00007 -0.00101
O23 -0.00095 0.00235 -0.00177
O24 -0.00922 0.00627 -0.00217
Na1 0.05741 -0.01557 -0.00220
Na2 -0.00023 -0.00015 0.00042
Na3 0.00175 -0.00067 0.00205
P1 -0.00718 0.01175 -0.01443
V1 -0.00355 -0.00638 -0.00666
V2 -0.00467 -0.00394 0.00758
As1 -0.00112 0.00386 -0.00296
Nb1 0.00008 -0.00098 -0.00041
Nb2 -0.00636 0.00689 0.00389
Cs1 0.00112 -0.00110 -0.00172
Cs2 0.00021 -0.00006 0.00041
Cs3 0.00194 0.00033 0.00086
Cs4 0.00057 0.00095 -0.00116
Cs5 -0.00081 -0.00007 0.00102
Cs6 0.00012 -0.00424 -0.00370
Cs7 0.00057 0.00040 -0.00024
Cs8 -0.00119 0.00371 -0.00341
Cs9 -0.00108 0.00095 -0.00196
Cs10 -0.00773 -0.00028 0.00078
Cs11 -0.00063 -0.00055 -0.00102
Cs12 -0.00140 0.00056 0.00063
Cs13 -0.00231 -0.00447 0.00551
Cs14 -0.00071 -0.00030 -0.00057
Cs15 0.00077 0.00087 0.00492

Na1 moved by 0.00041 0.01499 0.00000; energy -123986.018460
O1 0.00148 0.00027 0.00081
O2 0.00002 0.00052 -0.00074
O3 0.00197 0.00765 0.00110
O4 -0.00085 -0.00589 0.00132
O5 0.00062 -0.00087 0.00095
O6 -0.00149 0.00076 -0.00063
O7 0.00154 -0.00208 0.00068
O8 0.00105 -0.00359 -0.00118
O9 -0.00013 0.00051 -0.00046
O10 -0.00148 -0.00088 0.00212
O11 0.00103 0.00480 -0.00390
O12 -0.00657 0.01036 0.00174
O13 -0.00065 0.00695 0.00602
O14 -0.00033 0.00004 0.00201
O15 -0.00297 0.00053 -0.00118
O16 0.00203 -0.00068 0.00295
O17 -0.00020 -0.00019 0.00031
O18 0.00024 0.00509 -0.00343
O19 -0.00046 0.00172 0.00000
O20 -0.00002 0.00215 0.00160
O21 0.00013 -0.00466 0.00418
O22 0.00054 -0.00067 -0.00063
O23 0.00016 -0.00516 -0.00167
O24 -0.00601 0.01132 -0.00184
Na1 0.01315 -0.06276 0.00192
Na2 -0.00113 -0.00105 0.00031
Na3 0.00054 0.00041 0.00179
P1 -0.00914 0.00682 -0.01649
V1 0.00343 -0.00104 0.00964
V2 0.00364 0.00556 -0.00745
As1 -0.00131 0.00315 -0.00248
Nb1 0.00001 -0.00104 -0.00116
Nb2 -0.00493 0.00735 0.00348
Cs1 0.00070 -0.00156 -0.00168
Cs2 0.00122 0.00104 0.00027
Cs3 -0.00001 0.00740 0.00115
Cs4 0.00009 0.00158 -0.00115
Cs5 0.00011 -0.00118 0.00090
Cs6 0.00458 0.00465 0.00572
Cs7 0.00064 0.00045 -0.00065
Cs8 -0.00374 0.00154 -0.00395
Cs9 -0.00037 0.00167 -0.00196
Cs10 -0.00032 -0.00282 0.00066
Cs11 0.00000 -0.00115 -0.00087
Cs12 -0.00020 0.00196 0.00079
Cs13 0.00528 0.00145 -0.00428
Cs14 -0.00071 -0.00007 0.00018
Cs15 -0.00118 -0.00035 0.00517

Na1 moved by -0.00041 -0.01499 0.00000; energy -123986.018504
O1 -0.00107 -0.00015 0.00056
O2 -0.00014 0.00030 -0.00073
O3 -0.00069 -0.00631 -0.00206
O4 0.00064 0.00340 0.00014
O5 0.00026 -0.00066 0.00013
O6 0.00431 -0.00054 -0.00117
O7 0.00152 -0.00289 0.00071
O8 -0.00045 0.00307 0.00063
O9 0.00018 -0.00141 0.00499
O10 -0.00138 -0.00089 0.00277
O11 -0.00021 -0.00091 0.00015
O12 0.00653 -0.00966 -0.00127
O13 -0.00173 -0.00394 -0.00183
O14 -0.00017 0.00041 0.00058
O15 0.00194 0.00039 -0.00044
O16 -0.00332 -0.00056 -0.00201
O17 -0.00042 -0.00007 0.00041
O18 -0.00044 -0.00433 0.00223
O19 -0.00047 0.00083 0.00027
O20 -0.00195 -0.00038 -0.00425
O21 0.00013 0.00142 -0.00173
O22 0.00047 0.00030 -0.00038
O23 -0.00116 0.00542 -0.00131
O24 0.00677 -0.01158 -0.00286
Na1 -0.01206 0.05978 -0.00015
Na2 -0.00062 0.00042 0.00071
Na3 0.00135 -0.00138 0.00218
P1 0.00956 -0.00463 0.01396
V1 -0.00272 -0.00558 -0.00626
V2 -0.00540 -0.00596 0.00929
As1 -0.00073 0.00443 -0.00234
Nb1 0.00031 -0.00108 -0.00107
Nb2 0.00396 -0.00442 -0.00835
Cs1 0.00036 -0.00022 -0.00154
Cs2 0.00057 -0.00062 0.00046
Cs3 -0.00094 -0.00633 0.00047
Cs4 -0.00002 0.00021 -0.00113
Cs5 -0.00038 0.00040 0.00111
Cs6 -0.00403 -0.00455 -0.00619
Cs7 0.00062 0.00034 -0.00050
Cs8 0.00338 -0.00096 0.00584
Cs9 -0.00026 -0.00028 -0.00165
Cs10 -0.00044 0.00287 0.00044
Cs11 0.00019 0.00047 -0.00066
Cs12 0.00038 -0.00169 0.00049
Cs13 -0.00328 -0.00120 0.00434
Cs14 -0.00081 -0.00035 -0.00051
Cs15 0.00186 -0.00097 -0.00247

Na1 moved by 0.00404 0.00004 0.01445; energy -123986.018651
O1 -0.00057 -0.00005 0.00139
O2 -0.00011 0.00033 -0.00222
O3 0.00083 -0.00087 0.00518
O4 -0.00006 -0.00139 0.00154
O5 0.00003 -0.00104 -0.00167
O6 0.00196 -0.00007 -0.00055
O7 0.00139 -0.00257 -0.00096
O8 0.00091 -0.00256 -0.00103
O9 0.00050 -0.00083 0.00141
O10 -0.00122 -0.00065 0.00037
O11 -0.00020 0.00198 -0.00447
O12 -0.00062 0.00193 0.00636
O13 -0.00369 0.00526 0.00296
O14 -0.00047 0.00025 -0.00162
O15 -0.00361 0.00037 -0.00064
O16 -0.00437 0.00120 0.00186
O17 -0.00043 0.00003 -0.00097
O18 0.00188 0.00100 0.00285
O19 -0.00020 0.00076 -0.00140
O20 -0.00048 0.00148 -0.00260
O21 -0.00040 0.00219 0.00210
O22 0.00099 0.00035 -0.00220
O23 -0.00036 0.00103 -0.00095
O24 0.00210 -0.00043 0.00681
Na1 -0.01158 0.00335 -0.03767
Na2 -0.00098 -0.00055 0.00209
Na3 0.00076 -0.00045 0.00297
P1 0.01455 -0.01735 -0.00315
V1 0.00497 0.00033 0.00818
V2 -0.00305 -0.00251 0.00301
As1 -0.00076 0.00400 0.00076
Nb1 -0.00034 -0.00117 0.00248
Nb2 -0.00201 0.00309 -0.00194
Cs1 0.00025 -0.00071 0.00095
Cs2 0.00107 0.00034 0.00134
Cs3 -0.00099 0.00101 -0.00235
Cs4 -0.00021 0.00074 0.00012
Cs5 0.00006 -0.00055 0.00235
Cs6 0.00409 0.00754 0.00221
Cs7 0.00052 0.00048 0.00058
Cs8 0.00435 -0.00493 0.00470
Cs9 0.00006 0.00038 -0.00091
Cs10 0.00140 0.00018 -0.00260
Cs11 0.00063 -0.00010 0.00066
Cs12 0.00040 -0.00005 -0.00138
Cs13 -0.00364 -0.00318 0.00062
Cs14 -0.00065 -0.00007 0.00118
Cs15 -0.00268 0.00245 0.00427

Na1 moved by -0.00404 -0.00004 -0.01445; energy -123986.018623
O1 0.00096 0.00017 -0.00002
O2 -0.00001 0.00049 0.00075
O3 0.00000 0.00161 -0.00574
O4 -0.00017 -0.00109 -0.00006
O5 0.00085 -0.00049 0.00276
O6 0.00090 0.00028 -0.00126
O7 0.00168 -0.00241 0.00235
O8 -0.00032 0.00205 0.00047
O9 -0.00045 -0.00008 0.00315
O10 -0.00163 -0.00112 0.00453
O11 0.00106 0.00194 0.00072
O12 0.00130 -0.00176 -0.00630
O13 0.00159 -0.00240 0.00188
O14 -0.00002 0.00020 0.00422
O15 0.00259 0.00055 -0.00098
O16 0.00306 -0.00242 -0.00091
O17 -0.00019 -0.00029 0.00169
O18 -0.00215 -0.00033 -0.00407
O19 -0.00073 0.00178 0.00167
O20 -0.00151 0.00026 -0.00008
O21 0.00068 -0.00539 0.00038
O22 0.00001 -0.00071 0.00118
O23 -0.00064 -0.00075 -0.00205
O24 -0.00220 0.00104 -0.01164
Na1 0.01306 -0.00574 0.03902
Na2 -0.00077 -0.00008 -0.00108
Na3 0.00114 -0.00051 0.00101
P1 -0.01411 0.01929 0.00058
V1 -0.00429 -0.00701 -0.00475
V2 0.00124 0.00207 -0.00106
As1 -0.00127 0.00358 -0.00559
Nb1 0.00066 -0.00095 -0.00471
Nb2 0.00108 -0.00018 -0.00299
Cs1 0.00080 -0.00106 -0.00415
Cs2 0.00071 0.00008 -0.00062
Cs3 0.00005 0.00013 0.00399
Cs4 0.00028 0.00105 -0.00240
Cs5 -0.00033 -0.00022 -0.00033
Cs6 -0.00356 -0.00736 -0.00277
Cs7 0.00074 0.00031 -0.00173
Cs8 -0.00475 0.00564 -0.00281
Cs9 -0.00070 0.00100 -0.00270
Cs10 -0.00215 -0.00013 0.00369
Cs11 -0.00044 -0.00059 -0.00218
Cs12 -0.00023 0.00032 0.00266
Cs13 0.00564 0.00337 -0.00063
Cs14 -0.00087 -0.00035 -0.00151
Cs15 0.00340 -0.00384 -0.00158

Na2 moved by 0.01500 0.00000 0.00000; energy -123986.018444
O1 0.00018 0.00010 0.00057
O2 -0.00391 0.00186 -0.00141
O3 0.00203 0.00123 -0.00312
O4 -0.00011 -0.00126 0.00075
O5 0.00361 0.00209 -0.00061
O6 -0.00328 0.00087 -0.00070
O7 0.00928 -0.00166 0.00477
O8 0.00150 -0.00233 -0.00030
O9 -0.00022 -0.00023 0.00315
O10 -0.00070 0.00127 -0.00062
O11 0.00840 0.00492 -0.00483
O12 0.00031 0.00029 0.00082
O13 -0.00110 0.00145 0.00181
O14 0.00031 0.00051 0.00487
O15 -0.00434 0.00039 -0.00074
O16 -0.00071 -0.00065 0.00032
O17 -0.00516 -0.00016 -0.00018
O18 0.00120 0.00086 0.00237
O19 0.01358 -0.00219 -0.00593
O20 0.00793 0.00469 0.00064
O21 0.00021 -0.00155 0.00108
O22 0.00239 0.00127 -0.00153
O23 -0.00020 -0.00260 -0.00199
O24 0.00002 0.00036 -0.00312
Na1 0.00012 -0.00169 0.00092
Na2 -0.06524 -0.00321 0.00041
Na3 -0.00140 0.00013 0.00183
P1 0.00012 0.00110 -0.00075
V1 0.00381 0.00199 -0.00413
V2 0.00459 0.00344 0.00913
As1 0.00801 -0.00884 0.01029
Nb1 0.00497 -0.00913 -0.00528
Nb2 -0.00037 0.00134 -0.00303
Cs1 0.00174 -0.00058 -0.00112
Cs2 0.00251 0.00007 0.00020
Cs3 -0.00115 0.00082 0.00087
Cs4 0.00073 0.00056 -0.00111
Cs5 0.00694 -0.00049 0.00082
Cs6 0.00026 0.00008 0.00015
Cs7 0.00355 0.00545 -0.00576
Cs8 -0.00038 -0.00145 -0.00373
Cs9 -0.00083 0.00041 -0.00179
Cs10 0.00025 -0.00033 0.00060
Cs11 -0.00096 0.00002 -0.00068
Cs12 0.00061 0.00040 0.00076
Cs13 0.00110 0.00019 -0.00033
Cs14 -0.00105 0.00363 0.00120
Cs15 0.00087 -0.00353 0.00444

Na2 moved by -0.01500 0.00000 0.00000; energy -123986.018473
O1 0.00025 0.00002 0.00079
O2 0.00376 -0.00105 -0.00005
O3 -0.00129 -0.00060 0.00262
O4 -0.00012 -0.00124 0.00072
O5 -0.00284 -0.00352 0.00165
O6 0.00612 -0.00067 -0.00112
O7 -0.00668 -0.00329 -0.00401
O8 -0.00091 0.00182 -0.00026
O9 0.00026 -0.00066 0.00138
O10 -0.00215 -0.00304 0.00552
O11 -0.00791 -0.00151 0.00155
O12 0.00035 -0.00008 -0.00071
O13 -0.00130 0.00162 0.00237
O14 -0.00080 -0.00006 -0.00227
O15 0.00330 0.00054 -0.00089
O16 -0.00059 -0.00059 0.00061
O17 0.00455 -0.00009 0.00091
O18 -0.00104 0.00018 -0.00331
O19 -0.01355 0.00403 0.00549
O20 -0.00932 -0.00242 -0.00272
O21 0.00008 -0.00166 0.00138
O22 -0.00138 -0.00164 0.00052
O23 -0.00080 0.00285 -0.00100
O24 -0.00009 0.00020 -0.00174
Na1 0.00141 -0.00121 0.00078
Na2 0.06287 0.00297 0.00114
Na3 0.00328 -0.00111 0.00214
P1 0.00015 0.00104 -0.00182
V1 -0.00306 -0.00863 0.00750
V2 -0.00638 -0.00384 -0.00725
As1 -0.01002 0.01654 -0.01527
Nb1 -0.00464 0.00699 0.00301
Nb2 -0.00058 0.00160 -0.00184
Cs1 -0.00068 -0.00120 -0.00211
Cs2 -0.00072 0.00035 0.00052
Cs3 0.00021 0.00030 0.00076
Cs4 -0.00065 0.00123 -0.00117
Cs5 -0.00724 -0.00030 0.00120
Cs6 0.00022 -0.00001 -0.00072
Cs7 -0.00230 -0.00459 0.00453
Cs8 0.00010 0.00205 0.00567
Cs9 0.00019 0.00097 -0.00182
Cs10 -0.00099 0.00038 0.00049
Cs11 0.00114 -0.00070 -0.00083
Cs12 -0.00043 -0.00014 0.00052
Cs13 0.00093 0.00002 0.00036
Cs14 -0.00044 -0.00407 -0.00153
Cs15 -0.00023 0.00217 -0.00171

Na2 moved by 0.00041 0.01499 0.00000; energy -123986.018547
O1 0.00036 0.00015 0.00069
O2 0.00176 0.00158 0.00068
O3 0.00101 0.00152 -0.00238
O4 -0.00021 -0.00173 0.00080
O5 0.00376 0.00174 0.00406
O6 -0.00086 0.00073 -0.00099
O7 0.00279 0.00465 0.00269
O8 0.00119 -0.00452 -0.00088
O9 -0.00007 -0.00016 0.00314
O10 -0.00088 -0.00056 0.00543
O11 0.00452 0.00939 -0.00493
O12 0.00043 0.00039 -0.00041
O13 -0.00123 0.00175 0.00223
O14 -0.00031 -0.00033 -0.00119
O15 -0.00290 0.00023 -0.00061
O16 -0.00055 -0.00065 0.00062
O17 0.00077 -0.00048 0.00033
O18 0.00063 0.00121 0.00243
O19 -0.00544 0.00699 0.00304
O20 0.00254 0.00821 -0.00015
O21 0.00010 -0.00184 0.00145
O22 0.00041 -0.00433 0.00009
O23 -0.00024 -0.00382 -0.00159
O24 0.00012 0.00023 -0.00153
Na1 0.00058 -0.00219 0.00066
Na2 -0.00571 -0.05184 0.00284
Na3 0.00170 0.00516 0.00334
P1 0.00009 0.00112 -0.00194
V1 0.00380 0.00339 -0.00462
V2 0.00297 0.00336 0.00731
As1 -0.01316 0.00139 -0.01796
Nb1 -0.00389 0.00612 0.00251
Nb2 -0.00071 0.00189 -0.00267
Cs1 0.00048 -0.00161 -0.00142
Cs2 0.00073 0.00185 0.00057
Cs3 -0.00071 0.00133 0.00068
Cs4 -0.00006 0.00164 -0.00125
Cs5 0.00029 -0.00259 0.00099
Cs6 0.00026 0.00000 -0.00022
Cs7 0.00598 0.00267 -0.00554
Cs8 -0.00194 -0.00074 0.00482
Cs9 -0.00012 0.00136 -0.00189
Cs10 -0.00022 -0.00075 0.00045
Cs11 0.00027 -0.00126 -0.00035
Cs12 0.00024 0.00077 0.00056
Cs13 0.00101 0.00011 -0.00006
Cs14 0.00301 0.00670 0.00285
Cs15 -0.00259 0.00170 -0.00270

Na2 moved by -0.00041 -0.01499 0.00000; energy -123986.018559
O1 0.00007 -0.00002 0.00067
O2 -0.00187 -0.00075 -0.00214
O3 -0.00027 -0.00089 0.00188
O4 -0.00003 -0.00077 0.00068
O5 -0.00316 -0.00261 -0.00311
O6 0.00369 -0.00051 -0.00082
O7 0.00034 -0.00958 -0.00122
O8 -0.00058 0.00398 0.00030
O9 0.00011 -0.00073 0.00139
O10 -0.00196 -0.00119 -0.00052
O11 -0.00422 -0.00591 0.00174
O12 0.00023 -0.00018 0.00052
O13 -0.00117 0.00132 0.00195
O14 -0.00019 0.00077 0.00378
O15 0.00186 0.00068 -0.00100
O16 -0.00075 -0.00059 0.00031
O17 -0.00136 0.00021 0.00040
O18 -0.00046 -0.00017 -0.00337
O19 0.00489 -0.00461 -0.00303
O20 -0.00414 -0.00624 -0.00218
O21 0.00019 -0.00137 0.00101
O22 0.00054 0.00394 -0.00106
O23 -0.00077 0.00410 -0.00141
O24 -0.00018 0.00033 -0.00334
Na1 0.00096 -0.00072 0.00104
Na2 0.00398 0.05089 -0.00229
Na3 0.00021 -0.00604 0.00067
P1 0.00018 0.00102 -0.00063
V1 -0.00309 -0.00999 0.00798
V2 -0.00476 -0.00379 -0.00546
As1 0.01103 0.00611 0.01305
Nb1 0.00425 -0.00816 -0.00477
Nb2 -0.00024 0.00104 -0.00220
Cs1 0.00058 -0.00017 -0.00180
Cs2 0.00106 -0.00143 0.00016
Cs3 -0.00024 -0.00021 0.00095
Cs4 0.00013 0.00015 -0.00103
Cs5 -0.00056 0.00182 0.00102
Cs6 0.00022 0.00007 -0.00036
Cs7 -0.00465 -0.00189 0.00432
Cs8 0.00162 0.00131 -0.00289
Cs9 -0.00052 0.00002 -0.00172
Cs10 -0.00051 0.00080 0.00064
Cs11 -0.00009 0.00058 -0.00116
Cs12 -0.00007 -0.00051 0.00072
Cs13 0.00102 0.00010 0.00009
Cs14 -0.00461 -0.00721 -0.00324
Cs15 0.00329 -0.00304 0.00545

Na2 moved by 0.00404 0.00004 0.01445; energy -123986.018467
O1 0.00017 0.00013 -0.00067
O2 -0.00310 0.00277 0.00002
O3 0.00090 0.00094 -0.00373
O4 0.00007 -0.00108 -0.00047
O5 0.00109 0.00259 0.00699
O6 -0.00197 0.00065 -0.00044
O7 0.00760 -0.00046 0.01218
O8 0.00029 0.00143 0.00120
O9 -0.00026 0.00043 -0.00072
O10 -0.00156 0.00219 0.00021
O11 -0.00193 -0.00093 0.00633
O12 0.00117 -0.00071 -0.00266
O13 -0.00102 0.00103 0.00040
O14 -0.00007 -0.00002 0.00016
O15 0.00091 0.00068 -0.00034
O16 -0.00115 -0.00077 -0.00132
O17 0.00027 -0.00037 0.00135
O18 0.00009 0.00064 -0.00230
O19 -0.00223 0.00223 0.00743
O20 0.00586 0.00530 0.00641
O21 0.00013 -0.00127 -0.00030
O22 0.00049 -0.00081 0.00220
O23 -0.00057 -0.00282 -0.00165
O24 -0.00031 0.00039 -0.00521
Na1 0.00068 -0.00172 0.00243
Na2 -0.01814 0.00086 -0.06045
Na3 0.00016 0.00087 -0.00074
P1 0.00046 0.00125 0.00206
V1 -0.00222 -0.00744 0.00475
V2 0.00491 0.00413 0.00898
As1 0.01177 -0.01447 0.00462
Nb1 -0.00189 0.00239 -0.00131
Nb2 -0.00097 0.00165 0.00140
Cs1 0.00140 -0.00065 -0.00016
Cs2 0.00146 0.00017 -0.00199
Cs3 -0.00072 0.00076 0.00218
Cs4 0.00022 0.00062 -0.00007
Cs5 0.00168 -0.00045 -0.00244
Cs6 0.00041 0.00007 0.00120
Cs7 -0.00343 -0.00276 -0.00050
Cs8 -0.00442 0.00337 0.00588
Cs9 -0.00041 0.00036 -0.00061
Cs10 -0.00027 -0.00025 0.00187
Cs11 -0.00055 0.00023 0.00297
Cs12 0.00032 0.00028 0.00177
Cs13 0.00088 0.00009 0.00128
Cs14 0.00050 0.00375 -0.00181
Cs15 0.00330 -0.00528 0.00358

Na2 moved by -0.00404 -0.00004 -0.01445; energy -123986.018455
O1 0.00025 -0.00001 0.00204
O2 0.00298 -0.00195 -0.00149
O3 -0.00018 -0.00033 0.00323
O4 -0.00030 -0.00142 0.00194
O5 -0.00023 -0.00412 -0.00595
O6 0.00480 -0.00043 -0.00137
O7 -0.00564 -0.00447 -0.01201
O8 0.00031 -0.00196 -0.00176
O9 0.00029 -0.00132 0.00524
O10 -0.00128 -0.00397 0.00467
O11 0.00249 0.00456 -0.00993
O12 -0.00051 0.00092 0.00275
O13 -0.00137 0.00204 0.00377
O14 -0.00044 0.00047 0.00241
O15 -0.00195 0.00024 -0.00127
O16 -0.00015 -0.00047 0.00226
O17 -0.00087 0.00011 -0.00062
O18 0.00008 0.00041 0.00138
O19 0.00135 0.00027 -0.00713
O20 -0.00701 -0.00289 -0.00847
O21 0.00016 -0.00193 0.00275
O22 0.00051 0.00044 -0.00321
O23 -0.00043 0.00309 -0.00134
O24 0.00025 0.00018 0.00034
Na1 0.00086 -0.00119 -0.00072
Na2 0.01711 -0.00210 0.06200
Na3 0.00172 -0.00184 0.00470
P1 -0.00019 0.00089 -0.00463
V1 0.00296 0.00084 -0.00143
V2 -0.00667 -0.00451 -0.00715
As1 -0.01404 0.02224 -0.00952
Nb1 0.00220 -0.00447 -0.00089
Nb2 0.00002 0.00128 -0.00626
Cs1 -0.00035 -0.00113 -0.00305
Cs2 0.00033 0.00025 0.00271
Cs3 -0.00023 0.00037 -0.00055
Cs4 -0.00015 0.00117 -0.00221
Cs5 -0.00193 -0.00033 0.00445
Cs6 0.00007 0.00001 -0.00178
Cs7 0.00470 0.00356 -0.00061
Cs8 0.00402 -0.00272 -0.00389
Cs9 -0.00022 0.00102 -0.00300
Cs10 -0.00046 0.00030 -0.00078
Cs11 0.00075 -0.00092 -0.00454
Cs12 -0.00014 -0.00002 -0.00049
Cs13 0.00115 0.00012 -0.00125
Cs14 -0.00202 -0.00419 0.00151
Cs15 -0.00260 0.00386 -0.00085

Na3 moved by 0.01500 0.00000 0.00000; energy -123986.018574
O1 0.00005 0.00009 0.00050
O2 -0.00352 0.00030 -0.00172
O3 0.00268 0.00207 -0.00402
O4 -0.00013 -0.00124 0.00068
O5 0.00905 0.00352 0.00489
O6 -0.00375 0.00123 -0.00113
O7 0.00080 -0.00488 -0.00121
O8 0.00660 0.00142 -0.00181
O9 -0.00015 -0.00035 0.00291
O10 -0.00139 -0.00075 -0.00098
O11 0.00170 0.00363 -0.00312
O12 0.00038 0.00035 0.00085
O13 -0.00111 0.00152 0.00186
O14 0.00015 0.00016 0.00380
O15 -0.00512 0.00045 -0.00087
O16 -0.00069 -0.00063 0.00028
O17 -0.00399 0.00001 0.00015
O18 0.00138 0.00131 0.00279
O19 0.00052 0.00005 0.00002
O20 0.00312 0.00379 -0.00166
O21 0.00025 -0.00150 0.00107
O22 0.00787 0.00134 -0.00362
O23 0.00539 0.00256 -0.00003
O24 0.00010 0.00037 -0.00300
Na1 -0.00004 -0.00184 0.00088
Na2 -0.00321 0.00050 0.00036
Na3 -0.04945 -0.00236 -0.00208
P1 0.00011 0.00100 -0.00078
V1 0.00443 -0.01160 -0.00150
V2 0.00707 -0.01362 0.01372
As1 0.00452 0.00703 0.00472
Nb1 0.00389 0.00389 -0.00550
Nb2 -0.00026 0.00133 -0.00289
Cs1 0.00111 -0.00072 -0.00142
Cs2 0.00805 0.00039 0.00017
Cs3 -0.00194 0.00105 0.00046
Cs4 0.00059 0.00065 -0.00104
Cs5 0.00159 -0.00075 0.00081
Cs6 0.00025 0.00010 0.00024
Cs7 0.00085 -0.00197 -0.00486
Cs8 0.00077 0.00352 -0.00263
Cs9 -0.00076 0.00044 -0.00171
Cs10 0.00039 -0.00046 0.00065
Cs11 -0.00037 -0.00018 -0.00057
Cs12 0.00093 0.00056 0.00099
Cs13 0.00110 0.00018 -0.00031
Cs14 0.00024 -0.00409 0.00291
Cs15 -0.00003 0.00208 0.00275

Na3 moved by -0.01500 0.00000 0.00000; energy -123986.018544
O1 0.00038 0.00003 0.00086
O2 0.00338 0.00053 0.00025
O3 -0.00194 -0.00144 0.00351
O4 -0.00010 -0.00127 0.00080
O5 -0.00873 -0.00553 -0.00436
O6 0.00661 -0.00102 -0.00069
O7 0.00227 -0.00010 0.00259
O8 -0.00652 -0.00148 0.00168
O9 0.00019 -0.00054 0.00162
O10 -0.00147 -0.00102 0.00589
O11 -0.00088 0.00025 -0.00063
O12 0.00028 -0.00015 -0.00075
O13 -0.00129 0.00155 0.00232
O14 -0.00064 0.00028 -0.00122
O15 0.00409 0.00046 -0.00075
O16 -0.00061 -0.00061 0.00065
O17 0.00340 -0.00028 0.00059
O18 -0.00123 -0.00027 -0.00374
O19 -0.00146 0.00251 0.00026
O20 -0.00496 -0.00210 -0.00093
O21 0.00004 -0.00171 0.00138
O22 -0.00663 -0.00138 0.00218
O23 -0.00597 -0.00235 -0.00249
O24 -0.00016 0.00019 -0.00185
Na1 0.00158 -0.00107 0.00082
Na2 0.00147 -0.00112 0.00067
Na3 0.05168 0.00137 0.00592
P1 0.00017 0.00114 -0.00180
V1 -0.00370 0.00498 0.00489
V2 -0.00889 0.01307 -0.01169
As1 -0.00657 0.00053 -0.00955
Nb1 -0.00359 -0.00602 0.00327
Nb2 -0.00069 0.00161 -0.00197
Cs1 -0.00005 -0.00106 -0.00179
Cs2 -0.00624 0.00004 0.00055
Cs3 0.00101 0.00007 0.00115
Cs4 -0.00052 0.00114 -0.00124
Cs5 -0.00186 -0.00003 0.00120
Cs6 0.00023 -0.00003 -0.00082
Cs7 0.00037 0.00275 0.00369
Cs8 -0.00108 -0.00295 0.00460
Cs9 0.00012 0.00094 -0.00189
Cs10 -0.00112 0.00052 0.00045
Cs11 0.00055 -0.00051 -0.00095
Cs12 -0.00076 -0.00029 0.00029
Cs13 0.00093 0.00003 0.00034
Cs14 -0.00172 0.00369 -0.00326
Cs15 0.00067 -0.00342 -0.00004

Na3 moved by 0.00041 0.01499 0.00000; energy -123986.018589
O1 0.00014 0.00006 0.00079
O2 -0.00194 0.00003 -0.00182
O3 0.00000 -0.00104 0.00252
O4 0.00003 -0.00069 0.00075
O5 0.00477 0.00590 0.00368
O6 0.00409 -0.00030 -0.00073
O7 0.00121 -0.00546 -0.00027
O8 -0.00140 0.00302 0.00092
O9 0.00015 -0.00064 0.00183
O10 -0.00151 -0.00065 -0.00009
O11 0.00040 -0.00181 -0.00117
O12 0.00011 -0.00002 0.00092
O13 -0.00118 0.00127 0.00202
O14 -0.00010 0.00024 0.00399
O15 0.00152 0.00003 -0.00093
O16 -0.00077 -0.00069 0.00043
O17 -0.00150 -0.00027 0.00035
O18 -0.00043 -0.00073 -0.00308
O19 0.00014 -0.00261 -0.00058
O20 0.00485 0.00226 0.00512
O21 0.00014 -0.00151 0.00113
O22 0.00302 0.00621 -0.00380
O23 -0.00013 0.01079 -0.00089
O24 -0.00022 0.00024 -0.00318
Na1 0.00093 -0.00057 0.00083
Na2 -0.00032 0.00525 0.00171
Na3 -0.00226 -0.04610 0.00714
P1 0.00022 0.00121 -0.00083
V1 -0.00312 0.00441 0.00458
V2 -0.01342 -0.00285 -0.01499
As1 0.00215 0.00768 0.00313
Nb1 0.00378 0.00522 -0.00592
Nb2 -0.00025 0.00085 -0.00269
Cs1 0.00059 -0.00022 -0.00173
Cs2 0.00117 -0.00190 0.00047
Cs3 -0.00022 -0.00061 0.00173
Cs4 0.00019 0.00027 -0.00124
Cs5 -0.00044 0.00128 0.00125
Cs6 0.00023 -0.00001 -0.00053
Cs7 -0.00168 0.00068 0.00345
Cs8 0.00311 0.00316 -0.00278
Cs9 -0.00055 0.00015 -0.00203
Cs10 -0.00047 0.00092 0.00045
Cs11 -0.00004 0.00025 -0.00081
Cs12 -0.00012 -0.00056 0.00069
Cs13 0.00101 0.00016 0.00000
Cs14 -0.00516 0.00317 -0.00440
Cs15 0.00327 0.00447 0.00461

Na3 moved by -0.00041 -0.01499 0.00000; energy -123986.018600
O1 0.00029 0.00006 0.00057
O2 0.00181 0.00079 0.00034
O3 0.00073 0.00167 -0.00303
O4 -0.00026 -0.00181 0.00073
O5 -0.00423 -0.00764 -0.00290
O6 -0.00127 0.00051 -0.00108
O7 0.00187 0.00046 0.00165
O8 0.00166 -0.00328 -0.00121
O9 -0.00011 -0.00025 0.00270
O10 -0.00134 -0.00112 0.00498
O11 0.00046 0.00571 -0.00262
O12 0.00055 0.00023 -0.00082
O13 -0.00122 0.00180 0.00215
O14 -0.00040 0.00020 -0.00140
O15 -0.00257 0.00089 -0.00068
O16 -0.00053 -0.00054 0.00050
O17 0.00090 0.00001 0.00038
O18 0.00060 0.00178 0.00214
O19 -0.00109 0.00518 0.00087
O20 -0.00658 -0.00111 -0.00766
O21 0.00015 -0.00170 0.00132
O22 -0.00166 -0.00631 0.00233
O23 -0.00090 -0.01062 -0.00215
O24 0.00015 0.00033 -0.00170
Na1 0.00060 -0.00233 0.00088
Na2 -0.00144 -0.00597 -0.00072
Na3 0.00423 0.04552 -0.00281
P1 0.00005 0.00093 -0.00174
V1 0.00382 -0.01112 -0.00119
V2 0.01174 0.00250 0.01695
As1 -0.00420 -0.00008 -0.00794
Nb1 -0.00346 -0.00738 0.00368
Nb2 -0.00071 0.00209 -0.00216
Cs1 0.00047 -0.00156 -0.00148
Cs2 0.00062 0.00232 0.00025
Cs3 -0.00072 0.00173 -0.00011
Cs4 -0.00012 0.00152 -0.00104
Cs5 0.00017 -0.00205 0.00076
Cs6 0.00025 0.00009 -0.00004
Cs7 0.00294 0.00014 -0.00462
Cs8 -0.00348 -0.00256 0.00476
Cs9 -0.00009 0.00123 -0.00158
Cs10 -0.00027 -0.00087 0.00064
Cs11 0.00022 -0.00094 -0.00071
Cs12 0.00029 0.00083 0.00058
Cs13 0.00102 0.00005 0.00003
Cs14 0.00359 -0.00359 0.00401
Cs15 -0.00255 -0.00576 -0.00184

Na3 moved by 0.00404 0.00004 0.01445; energy -123986.018527
O1 -0.00005 -0.00003 -0.00055
O2 -0.00258 0.00011 -0.00140
O3 0.00109 0.00231 -0.00390
O4 0.00035 -0.00080 -0.00083
O5 0.00679 0.00320 0.00977
O6 -0.00342 0.00137 -0.00027
O7 0.00075 -0.00483 -0.00064
O8 0.00041 -0.00077 0.00576
O9 -0.00028 0.00010 -0.00105
O10 -0.00203 -0.00112 -0.00091
O11 0.00004 0.00095 0.00188
O12 0.00114 -0.00050 -0.00197
O13 -0.00095 0.00112 0.00062
O14 -0.00045 0.00015 -0.00160
O15 0.00055 0.00032 -0.00002
O16 -0.00111 -0.00057 -0.00111
O17 0.00088 0.00006 0.00117
O18 0.00025 0.00034 -0.00120
O19 -0.00050 0.00300 0.00217
O20 0.00087 0.00467 0.00746
O21 -0.00002 -0.00136 -0.00051
O22 -0.00032 -0.00159 0.00834
O23 0.00236 0.00460 0.00619
O24 -0.00038 0.00007 -0.00472
Na1 0.00049 -0.00174 0.00185
Na2 -0.00166 0.00121 -0.00220
Na3 -0.01684 0.00399 -0.05466
P1 0.00042 0.00125 0.00176
V1 -0.00131 0.00081 0.00085
V2 0.01237 -0.01958 0.00879
As1 0.00446 0.00786 0.00462
Nb1 -0.00319 -0.00608 0.00210
Nb2 -0.00072 0.00132 0.00121
Cs1 0.00071 -0.00088 -0.00046
Cs2 0.00287 0.00026 -0.00307
Cs3 -0.00141 0.00170 0.00565
Cs4 0.00013 0.00072 0.00025
Cs5 0.00050 -0.00053 -0.00146
Cs6 0.00040 0.00005 0.00123
Cs7 -0.00347 0.00421 0.00303
Cs8 -0.00288 -0.00213 0.00093
Cs9 -0.00030 0.00034 -0.00010
Cs10 -0.00013 -0.00035 0.00158
Cs11 0.00001 -0.00017 0.00065
Cs12 0.00062 0.00047 0.00190
Cs13 0.00086 0.00012 0.00127
Cs14 0.00319 -0.00627 0.00106
Cs15 0.00146 0.00258 0.00052

Na3 moved by -0.00404 -0.00004 -0.01445; energy -123986.018464
O1 0.00048 0.00016 0.00192
O2 0.00244 0.00071 -0.00009
O3 -0.00037 -0.00167 0.00340
O4 -0.00058 -0.00169 0.00230
O5 -0.00663 -0.00530 -0.00925
O6 0.00623 -0.00116 -0.00154
O7 0.00232 -0.00017 0.00201
O8 0.00008 0.00037 -0.00627
O9 0.00032 -0.00099 0.00559
O10 -0.00081 -0.00064 0.00581
O11 0.00078 0.00294 -0.00565
O12 -0.00049 0.00071 0.00208
O13 -0.00145 0.00195 0.00356
O14 -0.00005 0.00029 0.00417
O15 -0.00159 0.00060 -0.00160
O16 -0.00019 -0.00067 0.00205
O17 -0.00147 -0.00032 -0.00046
O18 -0.00008 0.00070 0.00028
O19 -0.00044 -0.00044 -0.00189
O20 -0.00279 -0.00288 -0.01003
O21 0.00030 -0.00185 0.00296
O22 0.00166 0.00154 -0.00969
O23 -0.00251 -0.00440 -0.00822
O24 0.00032 0.00049 -0.00014
Na1 0.00104 -0.00116 -0.00015
Na2 -0.00010 -0.00184 0.00323
Na3 0.01814 -0.00451 0.05833
P1 -0.00014 0.00089 -0.00434
V1 0.00205 -0.00750 0.00250
V2 -0.01390 0.01893 -0.00682
As1 -0.00656 -0.00032 -0.00941
Nb1 0.00351 0.00395 -0.00431
Nb2 -0.00023 0.00161 -0.00608
Cs1 0.00034 -0.00090 -0.00275
Cs2 -0.00109 0.00015 0.00379
Cs3 0.00045 -0.00055 -0.00395
Cs4 -0.00006 0.00107 -0.00253
Cs5 -0.00077 -0.00025 0.00348
Cs6 0.00008 0.00002 -0.00181
Cs7 0.00479 -0.00347 -0.00420
Cs8 0.00254 0.00273 0.00097
Cs9 -0.00033 0.00104 -0.00351
Cs10 -0.00060 0.00040 -0.00050
Cs11 0.00018 -0.00052 -0.00218
Cs12 -0.00044 -0.00021 -0.00063
Cs13 0.00117 0.00009 -0.00124
Cs14 -0.00476 0.00594 -0.00139
Cs15 -0.00079 -0.00391 0.00217

P1 moved by 0.01500 0.00000 0.00000; energy -123986.012059
O1 -0.00149 -0.00262 0.00033
O2 0.00150 0.00054 0.00036
O3 0.00309 0.00157 -0.00463
O4 -0.00548 0.00023 0.00082
O5 0.00076 -0.00073 0.00052
O6 0.00551 -0.00168 0.00178
O7 0.00392 -0.00246 0.00008
O8 -0.00069 0.00063 -0.00098
O9 -0.00418 -0.00011 0.00166
O10 0.00234 -0.00055 0.00152
O11 0.00010 0.00193 -0.00186
O12 -0.00560 0.00232 0.00059
O13 0.18004 -0.12784 -0.06043
O14 -0.00471 0.00074 -0.00214
O15 -0.00276 0.00086 0.00089
O16 0.45461 0.02718 0.07794
O17 -0.00257 -0.00052 0.00162
O18 -0.00331 0.00082 -0.00227
O19 -0.00113 0.00122 -0.00041
O20 -0.00093 0.00098 -0.00161
O21 0.14559 0.10797 -0.04401
O22 0.00050 -0.00010 -0.00103
O23 0.00123 -0.00059 -0.00185
O24 0.10315 -0.00288 0.03465
Na1 0.00805 -0.01090 0.01363
Na2 -0.00089 -0.00036 0.00084
Na3 0.00092 -0.00040 0.00229
P1 -0.92581 0.00301 -0.01379
V1 0.00348 -0.00383 0.00200
V2 -0.00573 -0.00029 0.00311
As1 -0.00336 0.00405 -0.00182
Nb1 0.00331 -0.00088 0.00086
Nb2 0.00831 0.00012 -0.00349
Cs1 0.00283 -0.00316 -0.00815
Cs2 0.00092 0.00022 -0.00019
Cs3 0.00572 0.00718 0.01001
Cs4 0.00340 0.00330 -0.00602
Cs5 -0.00013 -0.00045 0.00024
Cs6 -0.00459 -0.00102 0.00068
Cs7 0.00173 0.00034 -0.00018
Cs8 0.00103 0.00052 0.00117
Cs9 -0.00099 -0.01326 0.00849
Cs10 0.00358 0.01133 -0.01172
Cs11 -0.00081 0.00710 0.00770
Cs12 0.00190 -0.00983 -0.00936
Cs13 0.02924 0.00119 -0.00055
Cs14 -0.00145 -0.00014 -0.00010
Cs15 -0.00018 -0.00083 0.00282

P1 moved by -0.01500 0.00000 0.00000; energy -123986.012297
O1 0.00196 0.00273 0.00101
O2 -0.00162 0.00028 -0.00183
O3 -0.00234 -0.00093 0.00411
O4 0.00526 -0.00266 0.00064
O5 0.00011 -0.00081 0.00058
O6 -0.00266 0.00188 -0.00357
O7 -0.00085 -0.00252 0.00132
O8 0.00127 -0.00112 0.00044
O9 0.00421 -0.00078 0.00282
O10 -0.00520 -0.00121 0.00338
O11 0.00070 0.00193 -0.00186
O12 0.00627 -0.00216 -0.00050
O13 -0.18499 0.13974 0.06913
O14 0.00422 -0.00029 0.00470
O15 0.00175 0.00006 -0.00249
O16 -0.40686 -0.02442 -0.06515
O17 0.00195 0.00026 -0.00089
O18 0.00348 0.00023 0.00140
O19 0.00020 0.00132 0.00069
O20 -0.00103 0.00079 -0.00103
O21 -0.14445 -0.11480 0.04811
O22 0.00050 -0.00026 0.00002
O23 -0.00223 0.00085 -0.00113
O24 -0.10199 0.00340 -0.03650
Na1 -0.00652 0.00820 -0.01211
Na2 -0.00086 -0.00027 0.00017
Na3 0.00098 -0.00057 0.00168
P1 0.87766 -0.01011 -0.00959
V1 -0.00275 -0.00281 0.00130
V2 0.00391 -0.00014 -0.00125
As1 0.00133 0.00353 -0.00303
Nb1 -0.00299 -0.00123 -0.00307
Nb2 -0.00928 0.00279 -0.00132
Cs1 -0.00177 0.00140 0.00497
Cs2 0.00087 0.00019 0.00090
Cs3 -0.00669 -0.00618 -0.00849
Cs4 -0.00333 -0.00154 0.00378
Cs5 -0.00014 -0.00033 0.00176
Cs6 0.00508 0.00110 -0.00125
Cs7 -0.00048 0.00045 -0.00098
Cs8 -0.00136 0.00009 0.00076
Cs9 0.00037 0.01455 -0.01200
Cs10 -0.00428 -0.01114 0.01270
Cs11 0.00101 -0.00773 -0.00915
Cs12 -0.00171 0.00997 0.01053
Cs13 -0.02746 -0.00097 0.00062
Cs14 -0.00007 -0.00028 -0.00024
Cs15 0.00085 -0.00051 -0.00014

P1 moved by 0.00041 0.01499 0.00000; energy -123986.012253
O1 -0.00027 -0.00484 0.00041
O2 0.00017 -0.00275 0.00009
O3 -0.00026 -0.00330 0.00334
O4 -0.00443 -0.00743 0.00016
O5 0.00037 -0.00151 0.00074
O6 0.00151 -0.00098 -0.00053
O7 0.00093 -0.00507 -0.00098
O8 -0.00075 0.00195 -0.00155
O9 0.00087 -0.00535 0.00306
O10 -0.00135 -0.00489 0.00411
O11 0.00046 0.00226 -0.00195
O12 0.00537 -0.00609 -0.00073
O13 -0.13836 0.30954 0.10837
O14 0.00034 0.00523 0.00196
O15 -0.00077 0.00159 -0.00075
O16 0.03510 0.10004 0.00857
O17 -0.00021 0.00240 0.00032
O18 0.00037 0.00315 0.00161
O19 -0.00054 0.00251 -0.00030
O20 -0.00082 0.00076 -0.00102
O21 0.10714 0.34479 -0.09922
O22 0.00069 0.00019 -0.00047
O23 0.00052 -0.00250 -0.00298
O24 0.00002 0.09976 -0.00647
Na1 -0.00989 0.00432 -0.01493
Na2 -0.00084 -0.00027 0.00069
Na3 0.00088 -0.00033 0.00219
P1 -0.00035 -0.89064 -0.00545
V1 0.00065 -0.00561 0.00042
V2 -0.00061 0.00314 -0.00064
As1 -0.00084 0.00803 -0.00355
Nb1 -0.00011 -0.00425 -0.00194
Nb2 -0.00225 0.01254 -0.00049
Cs1 -0.00186 -0.00005 0.00587
Cs2 0.00096 0.00031 0.00035
Cs3 0.00751 0.00464 0.01303
Cs4 0.00420 0.00379 -0.00847
Cs5 -0.00013 -0.00037 0.00149
Cs6 0.00215 0.02534 -0.00032
Cs7 0.00061 0.00187 -0.00072
Cs8 -0.00004 0.00123 0.00063
Cs9 -0.01234 0.00496 -0.01115
Cs10 0.00856 0.00490 -0.00898
Cs11 0.00572 0.00268 0.00618
Cs12 -0.00843 0.00423 0.00961
Cs13 0.00094 -0.00749 0.00007
Cs14 -0.00071 -0.00123 -0.00054
Cs15 0.00015 -0.00124 0.00088

P1 moved by -0.00041 -0.01499 0.00000; energy -123986.012148
O1 0.00060 0.00495 0.00094
O2 -0.00027 0.00357 -0.00155
O3 0.00100 0.00391 -0.00377
O4 0.00419 0.00490 0.00129
O5 0.00052 -0.00002 0.00036
O6 0.00129 0.00120 -0.00126
O7 0.00215 0.00010 0.00237
O8 0.00135 -0.00246 0.00101
O9 -0.00085 0.00447 0.00140
O10 -0.00149 0.00313 0.00076
O11 0.00036 0.00161 -0.00178
O12 -0.00467 0.00629 0.00082
O13 0.11986 -0.28617 -0.09176
O14 -0.00086 -0.00479 0.00063
O15 -0.00026 -0.00067 -0.00085
O16 -0.03997 -0.10218 -0.00816
O17 -0.00042 -0.00266 0.00041
O18 -0.00022 -0.00211 -0.00255
O19 -0.00040 0.00004 0.00059
O20 -0.00113 0.00102 -0.00159
O21 -0.12272 -0.38064 0.11738
O22 0.00032 -0.00057 -0.00053
O23 -0.00152 0.00274 0.00001
O24 0.00013 -0.09949 0.00549
Na1 0.01119 -0.00719 0.01642
Na2 -0.00091 -0.00037 0.00032
Na3 0.00101 -0.00063 0.00177
P1 0.03603 0.90636 -0.02846
V1 0.00009 -0.00101 0.00293
V2 -0.00116 -0.00355 0.00243
As1 -0.00122 -0.00046 -0.00128
Nb1 0.00045 0.00213 -0.00030
Nb2 0.00135 -0.00959 -0.00430
Cs1 0.00287 -0.00173 -0.00902
Cs2 0.00083 0.00011 0.00036
Cs3 -0.00860 -0.00355 -0.01151
Cs4 -0.00419 -0.00202 0.00626
Cs5 -0.00014 -0.00041 0.00050
Cs6 -0.00170 -0.02521 -0.00021
Cs7 0.00066 -0.00108 -0.00044
Cs8 -0.00029 -0.00062 0.00130
Cs9 0.01183 -0.00363 0.00771
Cs10 -0.00916 -0.00483 0.00994
Cs11 -0.00547 -0.00336 -0.00760
Cs12 0.00875 -0.00399 -0.00846
Cs13 0.00111 0.00770 -0.00002
Cs14 -0.00082 0.00081 0.00019
Cs15 0.00052 -0.00010 0.00180

P1 moved by 0.00404 0.00004 0.01445; energy -123986.012510
O1 -0.00172 -0.00007 0.00626
O2 0.00071 0.00031 -0.00441
O3 0.00130 0.00598 -0.00076
O4 -0.00132 -0.00003 0.00692
O5 -0.00051 -0.00165 -0.00429
O6 0.00421 -0.00046 -0.00172
O7 0.00211 -0.00289 -0.00362
O8 -0.00010 -0.00257 -0.00293
O9 0.00027 -0.00235 0.00586
O10 0.00052 0.00042 -0.00257
O11 0.00007 0.00419 -0.00651
O12 -0.00055 0.00162 0.00839
O13 -0.01720 0.06823 0.13336
O14 -0.00293 -0.00025 -0.00665
O15 0.00107 0.00051 -0.00306
O16 0.18993 0.01323 0.13205
O17 -0.00063 0.00001 -0.00301
O18 -0.00782 0.00009 -0.00375
O19 -0.00019 -0.00005 -0.00461
O20 -0.00253 0.00064 -0.00617
O21 -0.00588 -0.07588 0.12924
O22 0.00153 0.00126 -0.00570
O23 0.00031 -0.00440 -0.00398
O24 0.06284 -0.01090 0.39199
Na1 0.01525 -0.01886 -0.00116
Na2 -0.00036 -0.00097 0.00381
Na3 0.00143 -0.00003 0.00498
P1 -0.24617 0.01009 -0.81153
V1 0.00092 -0.00276 0.00836
V2 -0.00310 0.00195 0.00582
As1 -0.00166 0.00456 0.00541
Nb1 -0.00047 -0.00108 0.00951
Nb2 0.00148 0.00113 -0.01161
Cs1 -0.00271 0.00182 0.00459
Cs2 0.00052 0.00075 0.00371
Cs3 0.01096 0.01451 0.00009
Cs4 -0.00283 -0.00163 0.00302
Cs5 -0.00051 -0.00082 0.00460
Cs6 0.00001 0.00045 -0.00578
Cs7 0.00091 0.00043 0.00237
Cs8 0.00051 -0.00005 0.00166
Cs9 0.00869 -0.01263 0.00780
Cs10 -0.01072 -0.00670 -0.00401
Cs11 0.00556 0.00741 0.00810
Cs12 -0.00981 0.00857 -0.00325
Cs13 0.00784 0.00006 -0.00648
Cs14 -0.00062 0.00005 0.00365
Cs15 0.00135 -0.00126 0.01600

P1 moved by -0.00404 -0.00004 -0.01445; energy -123986.012293
O1 0.00215 0.00019 -0.00487
O2 -0.00082 0.00051 0.00293
O3 -0.00056 -0.00537 0.00026
O4 0.00108 -0.00248 -0.00543
O5 0.00138 0.00011 0.00536
O6 -0.00140 0.00067 -0.00010
O7 0.00096 -0.00210 0.00499
O8 0.00069 0.00207 0.00237
O9 -0.00024 0.00145 -0.00128
O10 -0.00336 -0.00218 0.00745
O11 0.00074 -0.00032 0.00275
O12 0.00121 -0.00140 -0.00830
O13 0.01464 -0.06544 -0.13096
O14 0.00240 0.00070 0.00922
O15 -0.00208 0.00041 0.00144
O16 -0.18244 -0.01378 -0.13196
O17 0.00001 -0.00026 0.00372
O18 0.00804 0.00095 0.00285
O19 -0.00074 0.00260 0.00486
O20 0.00056 0.00113 0.00351
O21 0.00588 0.07285 -0.12854
O22 -0.00053 -0.00162 0.00467
O23 -0.00132 0.00467 0.00100
O24 -0.06772 0.01289 -0.44597
Na1 -0.01398 0.01628 0.00274
Na2 -0.00138 0.00034 -0.00278
Na3 0.00046 -0.00093 -0.00100
P1 0.24299 -0.01003 0.86245
V1 -0.00021 -0.00388 -0.00503
V2 0.00132 -0.00237 -0.00397
As1 -0.00039 0.00304 -0.01021
Nb1 0.00079 -0.00104 -0.01169
Nb2 -0.00241 0.00179 0.00669
Cs1 0.00372 -0.00356 -0.00779
Cs2 0.00127 -0.00033 -0.00297
Cs3 -0.01203 -0.01352 0.00149
Cs4 0.00287 0.00340 -0.00530
Cs5 0.00023 0.00005 -0.00258
Cs6 0.00047 -0.00038 0.00519
Cs7 0.00035 0.00036 -0.00352
Cs8 -0.00084 0.00066 0.00028
Cs9 -0.00915 0.01378 -0.01132
Cs10 0.01000 0.00676 0.00515
Cs11 -0.00527 -0.00797 -0.00954
Cs12 0.01001 -0.00832 0.00457
Cs13 -0.00577 0.00015 0.00650
Cs14 -0.00090 -0.00047 -0.00397
Cs15 -0.00068 -0.00009 -0.01337

V1 moved by 0.01500 0.00000 0.00000; energy -123986.013370
O1 0.00334 0.00073 0.00366
O2 0.00288 0.00036 -0.00335
O3 -0.00289 -0.00036 0.00076
O4 0.00158 -0.00037 0.00045
O5 0.00232 -0.00055 0.00278
O6 -0.00327 0.00255 -0.00053
O7 0.00321 -0.00378 0.00239
O8 0.10751 -0.09507 -0.02573
O9 0.00006 -0.00061 0.00208
O10 -0.00081 -0.00099 0.00305
O11 0.10926 0.07360 -0.07424
O12 0.00211 -0.00199 -0.00276
O13 -0.00229 0.00182 0.00209
O14 -0.00051 0.00035 0.00020
O15 0.37409 -0.00057 0.00485
O16 -0.00236 -0.00090 0.00179
O17 -0.00288 -0.00020 -0.00381
O18 0.10535 0.02856 0.08990
O19 -0.00282 0.00176 0.00085
O20 -0.00443 -0.00039 -0.00269
O21 -0.00132 -0.00208 0.00097
O22 -0.00251 -0.00063 0.00083
O23 -0.00573 0.00126 -0.00162
O24 -0.00484 0.00022 -0.00279
Na1 0.00463 0.00152 0.00457
Na2 0.00251 0.00304 -0.00315
Na3 0.00495 -0.00408 -0.00089
P1 0.00324 0.00126 -0.00150
V1 -0.73627 -0.00124 -0.00490
V2 0.00708 -0.00067 0.00130
As1 -0.00595 0.00501 -0.00387
Nb1 0.00582 -0.00099 -0.00001
Nb2 -0.00496 0.00196 -0.00174
Cs1 0.00038 -0.00073 -0.00109
Cs2 0.00316 0.01220 0.00902
Cs3 0.00519 -0.00829 0.01108
Cs4 -0.00004 0.00074 -0.00072
Cs5 0.00254 -0.01150 0.01265
Cs6 0.00130 -0.00011 -0.00039
Cs7 0.00162 0.00030 -0.00037
Cs8 -0.00421 0.00273 0.00227
Cs9 -0.00033 0.00063 -0.00248
Cs10 0.00274 -0.00845 -0.00992
Cs11 0.00015 -0.00022 -0.00125
Cs12 0.00276 0.00681 -0.00735
Cs13 -0.00036 -0.00036 0.00203
Cs14 -0.00490 -0.00140 -0.00408
Cs15 0.03392 -0.00092 0.00163

V1 moved by -0.01500 0.00000 0.00000; energy -123986.013158
O1 -0.00298 -0.00062 -0.00235
O2 -0.00306 0.00046 0.00192
O3 0.00370 0.00098 -0.00132
O4 -0.00183 -0.00215 0.00103
O5 -0.00147 -0.00100 -0.00176
O6 0.00609 -0.00237 -0.00129
O7 -0.00018 -0.00116 -0.00106
O8 -0.10836 0.09116 0.02420
O9 -0.00003 -0.00028 0.00247
O10 -0.00205 -0.00077 0.00182
O11 -0.10958 -0.06696 0.06768
O12 -0.00147 0.00226 0.00294
O13 -0.00007 0.00123 0.00205
O14 0.00003 0.00010 0.00246
O15 -0.41103 0.00162 -0.00728
O16 0.00105 -0.00033 -0.00091
O17 0.00226 -0.00005 0.00460
O18 -0.10672 -0.02656 -0.08767
O19 0.00192 0.00079 -0.00052
O20 0.00253 0.00213 0.00008
O21 0.00164 -0.00110 0.00146
O22 0.00356 0.00028 -0.00179
O23 0.00477 -0.00088 -0.00139
O24 0.00482 0.00036 -0.00221
Na1 -0.00319 -0.00441 -0.00284
Na2 -0.00436 -0.00367 0.00417
Na3 -0.00317 0.00309 0.00485
P1 -0.00300 0.00088 -0.00094
V1 0.77712 -0.00583 0.00969
V2 -0.00895 0.00020 0.00057
As1 0.00403 0.00254 -0.00092
Nb1 -0.00555 -0.00114 -0.00232
Nb2 0.00410 0.00095 -0.00316
Cs1 0.00068 -0.00105 -0.00214
Cs2 -0.00134 -0.01202 -0.00848
Cs3 -0.00623 0.00934 -0.00937
Cs4 0.00012 0.00105 -0.00156
Cs5 -0.00278 0.01094 -0.01087
Cs6 -0.00083 0.00018 -0.00018
Cs7 -0.00038 0.00050 -0.00080
Cs8 0.00387 -0.00214 -0.00035
Cs9 -0.00031 0.00074 -0.00112
Cs10 -0.00346 0.00868 0.01122
Cs11 0.00004 -0.00046 -0.00027
Cs12 -0.00257 -0.00668 0.00879
Cs13 0.00241 0.00059 -0.00204
Cs14 0.00339 0.00099 0.00380
Cs15 -0.03314 -0.00043 0.00108

V1 moved by 0.00041 0.01499 0.00000; energy -123986.013386
O1 0.00071 -0.00085 0.00083
O2 0.00009 -0.00162 -0.00173
O3 -0.00123 -0.00223 0.00134
O4 -0.00099 -0.00267 0.00251
O5 -0.00042 -0.00689 -0.00329
O6 0.00391 -0.00399 -0.00065
O7 0.00181 -0.00640 0.00338
O8 -0.08280 0.31241 0.06237
O9 -0.00002 -0.00074 0.00200
O10 -0.00153 -0.00160 0.00192
O11 0.07631 0.21129 -0.14299
O12 0.00063 -0.00256 -0.00253
O13 -0.00174 0.00205 0.00193
O14 -0.00021 0.00056 0.00030
O15 0.00708 0.07605 -0.00079
O16 -0.00012 0.00046 0.00024
O17 -0.00065 0.00189 -0.00043
O18 0.03054 0.09526 0.07632
O19 -0.00251 0.00426 0.00306
O20 -0.00341 -0.00349 -0.00353
O21 0.00093 0.00013 0.00211
O22 0.00261 0.00323 -0.00491
O23 0.00423 -0.00783 0.00008
O24 -0.00074 0.00281 -0.00300
Na1 0.00392 0.00076 0.00391
Na2 0.00459 0.00632 -0.00545
Na3 -0.00712 0.00736 0.00843
P1 -0.00028 -0.00120 -0.00061
V1 -0.02786 -0.73363 0.00484
V2 -0.00096 0.00956 0.00105
As1 -0.00049 0.00933 0.00012
Nb1 0.00066 -0.00682 -0.00004
Nb2 -0.00117 0.00459 -0.00165
Cs1 0.00050 -0.00088 -0.00183
Cs2 0.01298 0.00822 0.00945
Cs3 -0.00905 0.00414 -0.01427
Cs4 0.00006 0.00079 -0.00101
Cs5 -0.01102 0.00547 -0.00715
Cs6 0.00016 0.00085 -0.00049
Cs7 0.00061 0.00155 -0.00013
Cs8 0.00188 0.02655 0.00441
Cs9 -0.00042 0.00061 -0.00194
Cs10 -0.00714 0.00322 0.00619
Cs11 0.00004 -0.00028 -0.00083
Cs12 0.00493 0.00151 -0.00494
Cs13 0.00072 -0.00110 0.00182
Cs14 -0.00120 -0.00849 0.00379
Cs15 0.00314 -0.00801 0.00177

V1 moved by -0.00041 -0.01499 0.00000; energy -123986.013393
O1 -0.00026 0.00099 0.00055
O2 -0.00017 0.00245 0.00028
O3 0.00195 0.00292 -0.00192
O4 0.00077 0.00014 -0.00105
O5 0.00133 0.00540 0.00452
O6 -0.00103 0.00423 -0.00119
O7 0.00127 0.00145 -0.00194
O8 0.09382 -0.33760 -0.07087
O9 0.00006 -0.00014 0.00255
O10 -0.00133 -0.00018 0.00304
O11 -0.06909 -0.19991 0.12797
O12 0.00004 0.00280 0.00256
O13 -0.00066 0.00103 0.00229
O14 -0.00028 -0.00012 0.00234
O15 -0.00699 -0.07601 -0.00167
O16 -0.00118 -0.00171 0.00073
O17 0.00002 -0.00216 0.00114
O18 -0.02873 -0.09518 -0.07587
O19 0.00158 -0.00170 -0.00280
O20 0.00137 0.00528 0.00087
O21 -0.00066 -0.00338 0.00035
O22 -0.00164 -0.00365 0.00393
O23 -0.00533 0.00807 -0.00310
O24 0.00071 -0.00229 -0.00179
Na1 -0.00239 -0.00377 -0.00220
Na2 -0.00623 -0.00695 0.00637
Na3 0.00924 -0.00843 -0.00463
P1 0.00057 0.00337 -0.00205
V1 0.00898 0.74586 0.01731
V2 -0.00081 -0.01004 0.00087
As1 -0.00162 -0.00177 -0.00509
Nb1 -0.00032 0.00473 -0.00220
Nb2 0.00018 -0.00165 -0.00320
Cs1 0.00055 -0.00091 -0.00141
Cs2 -0.01143 -0.00783 -0.00889
Cs3 0.00825 -0.00296 0.01615
Cs4 0.00001 0.00101 -0.00128
Cs5 0.01060 -0.00629 0.00906
Cs6 0.00033 -0.00079 -0.00008
Cs7 0.00065 -0.00077 -0.00105
Cs8 -0.00220 -0.02570 -0.00236
Cs9 -0.00021 0.00078 -0.00168
Cs10 0.00636 -0.00324 -0.00506
Cs11 0.00015 -0.00041 -0.00071
Cs12 -0.00481 -0.00117 0.00627
Cs13 0.00132 0.00133 -0.00186
Cs14 -0.00034 0.00812 -0.00418
Cs15 -0.00238 0.00669 0.00099

V1 moved by 0.00404 0.00004 0.01445; energy -123986.013251
O1 0.00275 -0.00020 0.00015
O2 -0.00043 0.00111 -0.00378
O3 -0.00327 -0.00362 0.00727
O4 0.00092 0.00123 -0.00202
O5 0.00071 -0.00082 -0.00106
O6 -0.00059 0.00011 0.00345
O7 0.00130 0.00020 -0.00409
O8 0.00599 0.04088 0.08344
O9 -0.00110 0.00068 -0.00414
O10 -0.00051 0.00025 -0.00182
O11 -0.03630 -0.10432 0.17941
O12 0.00225 -0.00767 -0.00478
O13 -0.00219 0.00072 -0.00133
O14 -0.00048 0.00013 -0.00740
O15 0.11116 0.00105 0.07692
O16 -0.00117 -0.00025 -0.00258
O17 -0.00483 -0.00027 -0.00365
O18 0.12083 0.08671 0.35952
O19 0.00106 0.00049 -0.00205
O20 0.00206 0.00415 0.00421
O21 -0.00029 0.00010 -0.00177
O22 0.00252 -0.00040 -0.00126
O23 -0.00159 0.00029 0.00281
O24 -0.00548 0.00154 -0.00566
Na1 0.00999 0.00692 0.00610
Na2 -0.00551 -0.00529 0.00420
Na3 -0.00109 0.00147 0.00132
P1 0.00133 -0.00012 0.00526
V1 -0.21754 -0.02010 -0.73375
V2 0.00122 -0.00001 -0.00921
As1 -0.00082 0.00101 0.00305
Nb1 0.00147 -0.00037 0.00627
Nb2 -0.00418 0.00223 0.00489
Cs1 0.00150 -0.00111 0.00254
Cs2 0.00852 0.01003 0.00370
Cs3 0.01119 -0.01685 0.00739
Cs4 0.00063 0.00070 0.00249
Cs5 0.01132 -0.01174 0.00833
Cs6 0.00093 0.00038 0.00112
Cs7 0.00054 0.00040 0.00129
Cs8 -0.00100 0.00454 -0.00850
Cs9 -0.00068 0.00010 0.00128
Cs10 -0.00915 0.00570 0.00015
Cs11 -0.00051 -0.00015 0.00284
Cs12 -0.00461 -0.00321 -0.00145
Cs13 -0.00061 -0.00127 0.01079
Cs14 -0.00357 0.00489 0.01764
Cs15 0.00730 -0.00028 -0.00756

V1 moved by -0.00404 -0.00004 -0.01445; energy -123986.013356
O1 -0.00225 0.00032 0.00126
O2 0.00032 -0.00031 0.00226
O3 0.00396 0.00420 -0.00765
O4 -0.00113 -0.00368 0.00349
O5 0.00014 -0.00074 0.00206
O6 0.00340 0.00009 -0.00525
O7 0.00177 -0.00525 0.00547
O8 -0.00443 -0.04123 -0.08254
O9 0.00113 -0.00157 0.00862
O10 -0.00234 -0.00202 0.00667
O11 0.04191 0.11590 -0.18722
O12 -0.00156 0.00773 0.00484
O13 -0.00024 0.00235 0.00549
O14 -0.00001 0.00032 0.00989
O15 -0.11425 0.00069 -0.07631
O16 -0.00014 -0.00098 0.00351
O17 0.00426 0.00002 0.00437
O18 -0.11018 -0.07586 -0.33173
O19 -0.00199 0.00203 0.00228
O20 -0.00398 -0.00237 -0.00685
O21 0.00056 -0.00328 0.00421
O22 -0.00150 0.00008 0.00015
O23 0.00063 -0.00010 -0.00573
O24 0.00530 -0.00095 0.00081
Na1 -0.00819 -0.00958 -0.00431
Na2 0.00381 0.00471 -0.00314
Na3 0.00293 -0.00238 0.00277
P1 -0.00101 0.00223 -0.00780
V1 0.20401 -0.00498 0.70888
V2 -0.00301 -0.00034 0.01096
As1 -0.00121 0.00664 -0.00778
Nb1 -0.00119 -0.00177 -0.00839
Nb2 0.00315 0.00072 -0.00971
Cs1 -0.00044 -0.00066 -0.00572
Cs2 -0.00679 -0.00970 -0.00292
Cs3 -0.01193 0.01763 -0.00575
Cs4 -0.00056 0.00107 -0.00474
Cs5 -0.01175 0.01115 -0.00634
Cs6 -0.00043 -0.00030 -0.00170
Cs7 0.00071 0.00040 -0.00241
Cs8 0.00065 -0.00383 0.01035
Cs9 0.00004 0.00127 -0.00488
Cs10 0.00828 -0.00557 0.00086
Cs11 0.00069 -0.00053 -0.00435
Cs12 0.00474 0.00344 0.00262
Cs13 0.00261 0.00145 -0.01059
Cs14 0.00212 -0.00541 -0.01822
Cs15 -0.00659 -0.00110 0.01019

V2 moved by 0.01500 0.00000 0.00000; energy -123986.013077
O1 -0.00095 -0.00051 -0.00259
O2 -0.00193 0.00027 0.00144
O3 0.12657 0.05045 -0.10178
O4 -0.00144 -0.00101 0.00057
O5 -0.00442 -0.00041 -0.00133
O6 0.39630 -0.05692 -0.00149
O7 -0.00017 -0.00320 0.00078
O8 -0.00390 0.00196 -0.00041
O9 -0.00016 -0.00060 0.00115
O10 -0.00215 -0.00108 0.00273
O11 -0.00344 0.00011 -0.00096
O12 -0.00400 0.00024 0.00140
O13 -0.00038 0.00012 0.00285
O14 -0.00017 0.00027 0.00091
O15 -0.00585 0.00172 -0.00104
O16 0.00267 0.00008 -0.00164
O17 0.00389 -0.00025 0.00380
O18 -0.00293 0.00043 -0.00196
O19 0.00159 -0.00256 -0.00261
O20 0.13140 0.04807 0.10671
O21 0.00145 -0.00087 0.00170
O22 0.00204 0.00164 -0.00181
O23 0.08132 -0.04032 0.00123
O24 0.00340 -0.00078 -0.00113
Na1 0.00456 0.00296 -0.00243
Na2 0.00466 0.00339 0.00496
Na3 0.00897 -0.01320 0.01336
P1 -0.00472 0.00148 -0.00227
V1 0.00840 -0.00363 0.00165
V2 -0.78661 0.01215 -0.00702
As1 0.00321 0.00513 -0.00207
Nb1 -0.00494 0.00017 -0.00051
Nb2 0.00389 0.00086 -0.00096
Cs1 0.00045 -0.00066 -0.00243
Cs2 0.00614 0.01143 -0.01132
Cs3 0.00538 -0.00785 -0.00620
Cs4 0.00005 0.00062 -0.00160
Cs5 0.00134 -0.00881 -0.01005
Cs6 -0.00140 -0.00058 -0.00373
Cs7 -0.00122 -0.00011 0.00211
Cs8 0.03227 0.00107 0.00091
Cs9 -0.00045 0.00028 -0.00128
Cs10 -0.00013 -0.01136 0.01306
Cs11 0.00003 -0.00002 -0.00030
Cs12 0.00112 0.00909 0.00825
Cs13 0.00208 -0.00007 0.00034
Cs14 0.00068 -0.00037 -0.00039
Cs15 -0.00251 0.00112 0.00139

V2 moved by -0.01500 0.00000 0.00000; energy -123986.013281
O1 0.00140 0.00062 0.00391
O2 0.00181 0.00055 -0.00287
O3 -0.12578 -0.05301 0.10643
O4 0.00119 -0.00153 0.00091
O5 0.00527 -0.00114 0.00250
O6 -0.35975 0.05038 -0.00045
O7 0.00322 -0.00177 0.00063
O8 0.00443 -0.00249 -0.00014
O9 0.00019 -0.00029 0.00334
O10 -0.00071 -0.00069 0.00220
O11 0.00421 0.00384 -0.00276
O12 0.00465 -0.00004 -0.00141
O13 -0.00201 0.00293 0.00136
O14 -0.00032 0.00018 0.00166
O15 0.00484 -0.00076 -0.00058
O16 -0.00391 -0.00130 0.00256
O17 -0.00442 -0.00001 -0.00303
O18 0.00304 0.00064 0.00098
O19 -0.00249 0.00504 0.00282
O20 -0.13368 -0.04938 -0.11511
O21 -0.00114 -0.00233 0.00077
O22 -0.00102 -0.00196 0.00072
O23 -0.08038 0.04021 -0.00423
O24 -0.00342 0.00133 -0.00367
Na1 -0.00294 -0.00589 0.00415
Na2 -0.00632 -0.00405 -0.00397
Na3 -0.00699 0.01241 -0.00954
P1 0.00492 0.00067 -0.00037
V1 -0.00762 -0.00304 0.00174
V2 0.74948 0.00072 0.00983
As1 -0.00523 0.00244 -0.00284
Nb1 0.00516 -0.00229 -0.00167
Nb2 -0.00483 0.00212 -0.00382
Cs1 0.00061 -0.00112 -0.00080
Cs2 -0.00438 -0.01081 0.01184
Cs3 -0.00627 0.00907 0.00788
Cs4 0.00002 0.00116 -0.00068
Cs5 -0.00164 0.00786 0.01185
Cs6 0.00187 0.00065 0.00313
Cs7 0.00246 0.00090 -0.00323
Cs8 -0.03273 -0.00050 0.00104
Cs9 -0.00019 0.00110 -0.00233
Cs10 -0.00067 0.01119 -0.01174
Cs11 0.00015 -0.00067 -0.00122
Cs12 -0.00102 -0.00868 -0.00687
Cs13 -0.00004 0.00027 -0.00030
Cs14 -0.00218 -0.00006 0.00005
Cs15 0.00318 -0.00251 0.00133

V2 moved by 0.00041 0.01499 0.00000; energy -123986.013309
O1 0.00146 0.00183 0.00097
O2 -0.00050 0.00182 -0.00031
O3 0.05250 0.12375 -0.09797
O4 0.00106 0.00367 -0.00295
O5 -0.00221 0.00166 -0.00050
O6 -0.04537 0.08293 -0.00051
O7 0.00144 -0.00257 0.00012
O8 0.00680 -0.00758 -0.00064
O9 -0.00004 -0.00043 0.00176
O10 -0.00148 -0.00052 0.00238
O11 -0.00132 -0.00347 0.00107
O12 -0.00270 0.00156 0.00357
O13 -0.00057 -0.00098 0.00168
O14 -0.00021 0.00003 0.00221
O15 -0.00077 -0.00407 -0.00065
O16 -0.00090 -0.00242 -0.00013
O17 -0.00055 -0.00142 0.00097
O18 -0.00040 -0.00327 -0.00250
O19 0.00027 -0.00360 -0.00236
O20 0.05170 0.11886 0.09585
O21 -0.00046 -0.00275 -0.00029
O22 -0.00031 -0.00363 0.00691
O23 -0.04066 0.39892 -0.00895
O24 -0.00032 -0.00518 -0.00430
Na1 0.00458 0.00437 -0.00266
Na2 0.00290 0.00331 0.00408
Na3 -0.01234 -0.00320 -0.01412
P1 -0.00007 0.00445 0.00102
V1 0.00015 0.00655 0.00194
V2 -0.01093 -0.75683 0.01363
As1 0.00014 0.00363 -0.00175
Nb1 0.00095 0.00496 -0.00346
Nb2 -0.00003 -0.00447 -0.00353
Cs1 0.00058 -0.00039 -0.00159
Cs2 0.01241 0.00231 -0.00990
Cs3 -0.01071 0.00399 0.01409
Cs4 0.00016 0.00038 -0.00111
Cs5 -0.00705 0.00509 0.00829
Cs6 -0.00035 -0.00204 -0.00317
Cs7 -0.00010 -0.00123 0.00094
Cs8 0.00361 -0.00341 0.00108
Cs9 -0.00050 0.00010 -0.00130
Cs10 -0.00964 0.00968 -0.00890
Cs11 -0.00003 0.00019 -0.00077
Cs12 0.00933 0.00452 0.01169
Cs13 0.00098 0.00145 0.00054
Cs14 -0.00094 0.00073 -0.00099
Cs15 0.00045 0.02267 0.00053

V2 moved by -0.00041 -0.01499 0.00000; energy -123986.013507
O1 -0.00101 -0.00170 0.00040
O2 0.00037 -0.00100 -0.00116
O3 -0.05464 -0.12257 0.10214
O4 -0.00126 -0.00608 0.00437
O5 0.00302 -0.00316 0.00152
O6 0.04812 -0.08049 -0.00125
O7 0.00163 -0.00244 0.00126
O8 -0.00608 0.00704 0.00009
O9 0.00008 -0.00047 0.00276
O10 -0.00137 -0.00124 0.00251
O11 0.00216 0.00724 -0.00476
O12 0.00330 -0.00135 -0.00339
O13 -0.00181 0.00400 0.00246
O14 -0.00028 0.00042 0.00042
O15 -0.00033 0.00495 -0.00096
O16 -0.00044 0.00117 0.00104
O17 -0.00010 0.00116 -0.00025
O18 0.00058 0.00426 0.00152
O19 -0.00120 0.00611 0.00268
O20 -0.05612 -0.11572 -0.10211
O21 0.00074 -0.00045 0.00269
O22 0.00130 0.00325 -0.00779
O23 0.03452 -0.36437 0.00513
O24 0.00023 0.00571 -0.00070
Na1 -0.00309 -0.00719 0.00440
Na2 -0.00468 -0.00385 -0.00307
Na3 0.01391 0.00212 0.01775
P1 0.00035 -0.00227 -0.00344
V1 0.00058 -0.01306 0.00142
V2 0.01982 0.71792 -0.01205
As1 -0.00215 0.00400 -0.00304
Nb1 -0.00058 -0.00704 0.00114
Nb2 -0.00091 0.00730 -0.00137
Cs1 0.00048 -0.00138 -0.00163
Cs2 -0.01045 -0.00197 0.01046
Cs3 0.00954 -0.00285 -0.01220
Cs4 -0.00009 0.00139 -0.00117
Cs5 0.00685 -0.00580 -0.00633
Cs6 0.00082 0.00210 0.00256
Cs7 0.00134 0.00201 -0.00207
Cs8 -0.00396 0.00404 0.00085
Cs9 -0.00014 0.00126 -0.00230
Cs10 0.00902 -0.00958 0.01008
Cs11 0.00021 -0.00085 -0.00075
Cs12 -0.00898 -0.00427 -0.01021
Cs13 0.00105 -0.00123 -0.00050
Cs14 -0.00059 -0.00114 0.00064
Cs15 0.00021 -0.02398 0.00215

V2 moved by 0.00404 0.00004 0.01445; energy -123986.013302
O1 -0.00425 -0.00051 -0.00378
O2 -0.00004 0.00035 -0.00348
O3 -0.07007 -0.08579 0.24640
O4 -0.00035 -0.00312 -0.00060
O5 -0.00599 -0.00024 -0.00500
O6 0.10023 -0.01402 0.07178
O7 0.00057 -0.00372 -0.00258
O8 -0.00120 0.00208 0.00339
O9 -0.00039 0.00087 -0.00630
O10 -0.00130 -0.00004 -0.00318
O11 -0.00393 -0.00333 0.00395
O12 0.00494 -0.00124 -0.00348
O13 -0.00086 0.00280 -0.00096
O14 -0.00116 -0.00020 -0.00566
O15 -0.00187 0.00108 0.00304
O16 -0.00143 -0.00007 -0.00238
O17 0.00282 -0.00009 -0.00014
O18 0.00222 0.00290 0.00719
O19 0.00132 -0.00610 -0.00566
O20 0.13810 0.09929 0.29963
O21 0.00052 -0.00106 -0.00136
O22 0.00127 0.00438 -0.00254
O23 0.02302 -0.01211 0.07332
O24 0.00011 0.00295 -0.00393
Na1 -0.00464 -0.00818 0.00380
Na2 0.00838 0.00654 0.00751
Na3 0.01513 -0.01941 0.00943
P1 0.00095 -0.00036 0.00273
V1 0.00286 -0.00332 -0.00850
V2 -0.20504 0.02249 -0.72043
As1 0.00055 0.00520 0.00582
Nb1 -0.00390 0.00140 0.00605
Nb2 0.00138 0.00346 0.00617
Cs1 0.00038 -0.00098 0.00173
Cs2 -0.00676 -0.00471 -0.00040
Cs3 -0.00627 0.00818 0.00089
Cs4 -0.00042 0.00084 0.00217
Cs5 -0.00933 0.00534 0.00217
Cs6 -0.00004 0.00119 0.00938
Cs7 -0.00092 -0.00042 0.00932
Cs8 0.00714 0.00042 -0.00860
Cs9 0.00033 0.00046 0.00141
Cs10 0.01071 -0.01400 0.00759
Cs11 0.00053 -0.00032 0.00297
Cs12 0.00643 0.01026 0.00442
Cs13 0.00090 -0.00035 0.00181
Cs14 -0.00004 -0.00041 0.00027
Cs15 -0.00061 0.00159 -0.00538

V2 moved by -0.00404 -0.00004 -0.01445; energy -123986.013183
O1 0.00461 0.00063 0.00513
O2 -0.00007 0.00046 0.00198
O3 0.06263 0.07908 -0.23653
O4 0.00010 0.00056 0.00212
O5 0.00701 -0.00133 0.00614
O6 -0.09605 0.01281 -0.07501
O7 0.00253 -0.00123 0.00398
O8 0.00174 -0.00254 -0.00397
O9 0.00042 -0.00176 0.01090
O10 -0.00154 -0.00174 0.00808
O11 0.00479 0.00726 -0.00778
O12 -0.00428 0.00147 0.00364
O13 -0.00155 0.00031 0.00516
O14 0.00067 0.00065 0.00827
O15 0.00088 -0.00015 -0.00465
O16 0.00013 -0.00116 0.00335
O17 -0.00351 -0.00016 0.00081
O18 -0.00208 -0.00185 -0.00811
O19 -0.00230 0.00881 0.00600
O20 -0.15360 -0.10936 -0.32518
O21 -0.00022 -0.00216 0.00385
O22 -0.00027 -0.00480 0.00146
O23 -0.02485 0.01091 -0.07690
O24 -0.00017 -0.00237 -0.00085
Na1 0.00611 0.00518 -0.00211
Na2 -0.01037 -0.00737 -0.00660
Na3 -0.01356 0.01895 -0.00550
P1 -0.00066 0.00247 -0.00540
V1 -0.00215 -0.00337 0.01188
V2 0.22478 -0.00097 0.73688
As1 -0.00266 0.00236 -0.01069
Nb1 0.00430 -0.00360 -0.00827
Nb2 -0.00230 -0.00049 -0.01110
Cs1 0.00068 -0.00081 -0.00495
Cs2 0.00857 0.00515 0.00125
Cs3 0.00530 -0.00700 0.00064
Cs4 0.00050 0.00096 -0.00446
Cs5 0.00918 -0.00619 -0.00009
Cs6 0.00050 -0.00112 -0.00990
Cs7 0.00221 0.00124 -0.01062
Cs8 -0.00759 0.00022 0.01057
Cs9 -0.00097 0.00093 -0.00503
Cs10 -0.01129 0.01384 -0.00651
Cs11 -0.00034 -0.00038 -0.00451
Cs12 -0.00618 -0.00989 -0.00317
Cs13 0.00113 0.00055 -0.00181
Cs14 -0.00149 -0.00001 -0.00057
Cs15 0.00130 -0.00307 0.00815

As1 moved by 0.01500 0.00000 0.00000; energy -123986.013561
O1 -0.00235 -0.00005 0.00163
O2 0.35841 -0.05052 -0.01061
O3 -0.00034 0.00022 0.00049
O4 -0.00134 -0.00130 0.00014
O5 0.12788 0.05323 0.12121
O6 -0.00108 0.00064 0.00140
O7 0.07375 -0.05262 0.00255
O8 0.00187 -0.00353 -0.00253
O9 -0.00455 -0.00048 -0.00219
O10 0.10661 0.04805 -0.10294
O11 0.00250 0.00393 -0.00427
O12 0.00099 -0.00020 -0.00145
O13 0.00055 0.00144 0.00062
O14 -0.00353 0.00048 0.00029
O15 0.00448 0.00038 0.00174
O16 0.00070 -0.00043 0.00185
O17 -0.00415 0.00178 0.00005
O18 0.00012 0.00067 -0.00095
O19 -0.00489 0.00298 0.00020
O20 -0.00590 0.00075 -0.00393
O21 0.00213 -0.00163 0.00032
O22 -0.00472 -0.00237 0.00034
O23 -0.00169 -0.00067 -0.00120
O24 0.00027 0.00018 -0.00248
Na1 0.00087 -0.00174 0.00109
Na2 0.00814 -0.01274 0.01152
Na3 0.00649 0.00256 0.00618
P1 -0.00221 0.00132 -0.00129
V1 -0.00461 -0.00262 0.00327
V2 0.00332 0.00083 0.00143
As1 -0.70972 0.00395 -0.01256
Nb1 0.00880 -0.00150 -0.00150
Nb2 0.00208 0.00145 0.00064
Cs1 0.00309 0.01026 0.00811
Cs2 0.00035 -0.00597 -0.00847
Cs3 -0.00039 0.00079 0.00121
Cs4 0.00104 -0.00639 0.00946
Cs5 0.00245 0.00930 -0.00947
Cs6 -0.00105 -0.00043 -0.00112
Cs7 0.03021 0.00018 -0.00125
Cs8 -0.00127 -0.00051 0.00329
Cs9 0.00330 0.00526 -0.00610
Cs10 -0.00044 -0.00010 0.00007
Cs11 0.00416 -0.00585 -0.00703
Cs12 0.00009 0.00019 -0.00001
Cs13 0.00193 -0.00004 0.00060
Cs14 -0.00383 0.00155 0.00053
Cs15 0.00149 -0.00072 0.00113

As1 moved by -0.01500 0.00000 0.00000; energy -123986.013396
O1 0.00280 0.00017 -0.00027
O2 -0.39668 0.05852 0.01043
O3 0.00110 0.00042 -0.00102
O4 0.00111 -0.00121 0.00134
O5 -0.12631 -0.05225 -0.11452
O6 0.00390 -0.00043 -0.00322
O7 -0.07184 0.04875 -0.00117
O8 -0.00128 0.00306 0.00199
O9 0.00460 -0.00042 0.00678
O10 -0.11019 -0.04823 0.10456
O11 -0.00168 -0.00007 0.00054
O12 -0.00034 0.00042 0.00157
O13 -0.00295 0.00164 0.00357
O14 0.00305 -0.00003 0.00233
O15 -0.00554 0.00054 -0.00337
O16 -0.00200 -0.00081 -0.00091
O17 0.00351 -0.00202 0.00067
O18 0.00004 0.00036 0.00001
O19 0.00395 -0.00038 0.00007
O20 0.00393 0.00101 0.00123
O21 -0.00184 -0.00157 0.00214
O22 0.00573 0.00197 -0.00137
O23 0.00069 0.00091 -0.00179
O24 -0.00033 0.00038 -0.00237
Na1 0.00066 -0.00116 0.00061
Na2 -0.00990 0.01194 -0.01030
Na3 -0.00460 -0.00348 -0.00214
P1 0.00248 0.00081 -0.00128
V1 0.00537 -0.00402 0.00008
V2 -0.00512 -0.00124 0.00046
As1 0.74675 -0.00854 0.00396
Nb1 -0.00847 -0.00065 -0.00075
Nb2 -0.00304 0.00149 -0.00554
Cs1 -0.00201 -0.01212 -0.01141
Cs2 0.00146 0.00642 0.00922
Cs3 -0.00055 0.00034 0.00043
Cs4 -0.00096 0.00822 -0.01178
Cs5 -0.00271 -0.01015 0.01158
Cs6 0.00153 0.00050 0.00055
Cs7 -0.02870 0.00062 0.00009
Cs8 0.00094 0.00112 -0.00137
Cs9 -0.00393 -0.00386 0.00247
Cs10 -0.00029 0.00016 0.00102
Cs11 -0.00399 0.00513 0.00545
Cs12 0.00009 0.00007 0.00129
Cs13 0.00010 0.00025 -0.00058
Cs14 0.00230 -0.00200 -0.00086
Cs15 -0.00083 -0.00063 0.00159

As1 moved by 0.00041 0.01499 0.00000; energy -123986.013939
O1 -0.00068 0.00176 0.00068
O2 -0.04245 0.07123 0.00084
O3 0.00019 0.00078 -0.00021
O4 0.00027 -0.00048 0.00165
O5 0.05827 0.10827 0.10223
O6 0.00061 0.00187 -0.00045
O7 -0.04742 0.33875 -0.00157
O8 0.00108 -0.00500 -0.00189
O9 -0.00065 0.00462 0.00083
O10 0.05079 0.11602 -0.11324
O11 -0.00054 -0.00290 0.00624
O12 0.00080 0.00052 -0.00085
O13 -0.00037 0.00011 -0.00069
O14 -0.00047 -0.00376 -0.00035
O15 -0.00161 -0.00086 -0.00047
O16 -0.00100 -0.00308 -0.00012
O17 -0.00069 -0.00571 0.00088
O18 0.00041 0.00085 0.00065
O19 0.00636 -0.00432 0.00002
O20 -0.00392 0.00351 -0.00291
O21 -0.00028 -0.00417 0.00251
O22 -0.00211 -0.00602 0.00167
O23 -0.00027 -0.00011 -0.00212
O24 -0.00002 -0.00059 -0.00279
Na1 0.00070 -0.00210 0.00109
Na2 -0.01324 -0.00267 -0.01463
Na3 0.00436 0.00338 0.00545
P1 0.00034 0.00531 -0.00059
V1 0.00146 0.00221 -0.00154
V2 0.00055 -0.00041 0.00204
As1 -0.02102 -0.66393 0.01452
Nb1 -0.00008 0.00915 -0.00119
Nb2 -0.00053 -0.00082 -0.00079
Cs1 0.01349 0.00366 0.01099
Cs2 -0.00425 0.00469 0.00631
Cs3 -0.00060 0.00116 0.00079
Cs4 -0.00740 0.00739 -0.00823
Cs5 0.00951 0.00066 -0.00875
Cs6 -0.00015 -0.00179 -0.00143
Cs7 0.00221 -0.00500 -0.00092
Cs8 -0.00054 -0.00159 0.00201
Cs9 0.00421 0.00673 -0.00686
Cs10 -0.00032 -0.00049 0.00067
Cs11 -0.00550 -0.00002 0.00934
Cs12 0.00017 0.00062 0.00069
Cs13 0.00107 0.00130 0.00063
Cs14 -0.00096 0.02108 -0.00074
Cs15 0.00020 0.00013 0.00060

As1 moved by -0.00041 -0.01499 0.00000; energy -123986.013638
O1 0.00111 -0.00164 0.00068
O2 0.04408 -0.07157 -0.00237
O3 0.00056 -0.00014 -0.00031
O4 -0.00050 -0.00201 -0.00017
O5 -0.05564 -0.11042 -0.09792
O6 0.00222 -0.00167 -0.00137
O7 0.05767 -0.37968 0.00273
O8 -0.00050 0.00451 0.00133
O9 0.00070 -0.00553 0.00370
O10 -0.05172 -0.11809 0.11374
O11 0.00136 0.00680 -0.01006
O12 -0.00015 -0.00031 0.00096
O13 -0.00203 0.00296 0.00488
O14 -0.00001 0.00421 0.00297
O15 0.00059 0.00178 -0.00116
O16 -0.00031 0.00185 0.00105
O17 0.00013 0.00546 -0.00016
O18 -0.00026 0.00018 -0.00161
O19 -0.00730 0.00686 0.00026
O20 0.00198 -0.00176 0.00028
O21 0.00056 0.00096 -0.00005
O22 0.00310 0.00567 -0.00270
O23 -0.00073 0.00038 -0.00087
O24 -0.00004 0.00116 -0.00206
Na1 0.00083 -0.00080 0.00061
Na2 0.01165 0.00205 0.01578
Na3 -0.00244 -0.00436 -0.00143
P1 -0.00006 -0.00318 -0.00199
V1 -0.00074 -0.00886 0.00494
V2 -0.00237 -0.00003 -0.00019
As1 0.00644 0.70947 -0.01789
Nb1 0.00036 -0.01128 -0.00104
Nb2 -0.00043 0.00374 -0.00407
Cs1 -0.01254 -0.00547 -0.01433
Cs2 0.00601 -0.00428 -0.00553
Cs3 -0.00035 -0.00004 0.00084
Cs4 0.00741 -0.00560 0.00586
Cs5 -0.00984 -0.00142 0.01084
Cs6 0.00063 0.00186 0.00087
Cs7 -0.00100 0.00579 -0.00025
Cs8 0.00022 0.00221 -0.00008
Cs9 -0.00483 -0.00535 0.00323
Cs10 -0.00041 0.00054 0.00042
Cs11 0.00571 -0.00066 -0.01091
Cs12 0.00000 -0.00036 0.00059
Cs13 0.00095 -0.00110 -0.00061
Cs14 -0.00054 -0.02140 0.00044
Cs15 0.00047 -0.00148 0.00211

As1 moved by 0.00404 0.00004 0.01445; energy -123986.013233
O1 0.00204 -0.00068 -0.00282
O2 0.09112 -0.01206 0.06183
O3 0.00145 0.00213 -0.00721
O4 0.00014 -0.00167 -0.00288
O5 0.15747 0.11269 0.31560
O6 0.00162 0.00075 -0.00286
O7 0.02187 -0.01060 0.06709
O8 0.00137 -0.00640 -0.00527
O9 -0.00160 -0.00039 -0.00051
O10 -0.06766 -0.08998 0.26057
O11 0.00136 0.00673 -0.00368
O12 0.00164 -0.00207 -0.00664
O13 -0.00106 0.00038 -0.00092
O14 0.00080 0.00191 0.01104
O15 0.00244 0.00020 -0.00193
O16 -0.00132 0.00058 -0.00371
O17 -0.00072 0.00021 0.00528
O18 -0.00139 -0.00017 -0.00665
O19 -0.00235 0.00401 0.00413
O20 -0.00908 0.00088 -0.00816
O21 0.00016 0.00039 -0.00309
O22 -0.00476 -0.00585 0.00538
O23 -0.00076 -0.00142 -0.00388
O24 -0.00055 0.00058 -0.00844
Na1 0.00132 -0.00162 0.00394
Na2 0.01398 -0.01907 0.00713
Na3 0.00935 0.00552 0.00823
P1 0.00011 0.00004 0.00636
V1 -0.00240 -0.00058 0.00791
V2 0.00062 0.00069 0.00921
As1 -0.21704 0.00709 -0.72977
Nb1 0.00346 -0.00044 -0.01385
Nb2 -0.00248 0.00378 0.00501
Cs1 0.00935 0.01097 0.00216
Cs2 -0.00721 0.00519 0.00203
Cs3 -0.00023 0.00068 0.00485
Cs4 0.00924 -0.00851 0.00439
Cs5 -0.00785 -0.00572 0.00067
Cs6 0.00095 0.00104 0.00611
Cs7 0.00859 0.00003 -0.00900
Cs8 -0.00041 -0.00147 0.00991
Cs9 -0.00533 -0.00603 0.00273
Cs10 -0.00085 -0.00027 0.00391
Cs11 -0.00532 0.00655 0.00185
Cs12 0.00001 0.00033 0.00424
Cs13 0.00088 -0.00045 0.00242
Cs14 -0.00182 0.00286 -0.00531
Cs15 0.00089 -0.00080 0.00256

As1 moved by -0.00404 -0.00004 -0.01445; energy -123986.013399
O1 -0.00161 0.00080 0.00418
O2 -0.09093 0.01302 -0.06216
O3 -0.00072 -0.00149 0.00673
O4 -0.00036 -0.00084 0.00436
O5 -0.14162 -0.10124 -0.28956
O6 0.00121 -0.00053 0.00105
O7 -0.01914 0.00798 -0.06581
O8 -0.00080 0.00592 0.00473
O9 0.00168 -0.00049 0.00504
O10 0.07382 0.09680 -0.27020
O11 -0.00052 -0.00279 -0.00008
O12 -0.00097 0.00228 0.00674
O13 -0.00134 0.00271 0.00511
O14 -0.00127 -0.00146 -0.00847
O15 -0.00345 0.00072 0.00032
O16 -0.00001 -0.00180 0.00463
O17 0.00010 -0.00046 -0.00457
O18 0.00155 0.00121 0.00571
O19 0.00143 -0.00146 -0.00384
O20 0.00708 0.00088 0.00550
O21 0.00011 -0.00361 0.00555
O22 0.00580 0.00550 -0.00640
O23 -0.00024 0.00166 0.00089
O24 0.00049 -0.00001 0.00358
Na1 0.00022 -0.00129 -0.00224
Na2 -0.01542 0.01813 -0.00600
Na3 -0.00740 -0.00642 -0.00419
P1 0.00020 0.00210 -0.00894
V1 0.00312 -0.00608 -0.00454
V2 -0.00240 -0.00109 -0.00736
As1 0.19095 -0.02336 0.71343
Nb1 -0.00316 -0.00170 0.01166
Nb2 0.00151 -0.00083 -0.00987
Cs1 -0.00843 -0.01293 -0.00539
Cs2 0.00897 -0.00473 -0.00133
Cs3 -0.00071 0.00045 -0.00322
Cs4 -0.00927 0.01045 -0.00671
Cs5 0.00753 0.00491 0.00129
Cs6 -0.00046 -0.00097 -0.00673
Cs7 -0.00740 0.00076 0.00784
Cs8 0.00009 0.00208 -0.00793
Cs9 0.00474 0.00745 -0.00635
Cs10 0.00012 0.00031 -0.00282
Cs11 0.00556 -0.00728 -0.00335
Cs12 0.00016 -0.00006 -0.00296
Cs13 0.00115 0.00066 -0.00239
Cs14 0.00031 -0.00331 0.00497
Cs15 -0.00022 -0.00055 0.00014

Nb1 moved by 0.01500 0.00000 0.00000; energy -123986.013647
O1 0.00116 0.00028 0.00003
O2 -0.00339 0.00268 -0.00081
O3 0.00015 0.00029 0.00075
O4 0.00123 -0.00141 0.00139
O5 -0.00391 -0.00183 -0.00004
O6 0.00622 -0.00021 -0.00356
O7 -0.00513 -0.00171 0.00000
O8 -0.00220 0.00050 0.00075
O9 0.00434 -0.00137 0.00280
O10 -0.00537 -0.00115 0.00243
O11 -0.00310 0.00133 0.00018
O12 0.00039 0.00038 0.00037
O13 -0.00302 0.00269 0.00435
O14 0.06968 0.00414 0.05265
O15 -0.00417 0.00015 -0.00411
O16 -0.00245 -0.00070 -0.00056
O17 0.38672 -0.01923 0.04196
O18 -0.00056 0.00036 -0.00099
O19 0.09304 -0.08917 -0.03354
O20 0.00082 0.00234 0.00301
O21 -0.00168 -0.00218 0.00266
O22 0.11620 0.09555 -0.06985
O23 0.00085 -0.00164 0.00010
O24 -0.00041 0.00029 -0.00065
Na1 0.00085 -0.00161 0.00031
Na2 0.00399 -0.00450 -0.00294
Na3 0.00473 0.00302 -0.00253
P1 0.00331 0.00070 -0.00283
V1 0.00608 -0.00298 0.00154
V2 -0.00600 0.00069 -0.00195
As1 0.00765 0.00336 -0.00141
Nb1 -0.71126 0.00571 0.00643
Nb2 -0.00239 0.00120 -0.00351
Cs1 0.00442 0.01058 -0.01219
Cs2 0.00153 -0.00869 0.01046
Cs3 -0.00026 0.00070 0.00017
Cs4 0.00230 -0.00761 -0.01194
Cs5 0.00165 0.01125 0.01064
Cs6 0.00115 0.00005 -0.00093
Cs7 -0.00387 0.00179 0.00134
Cs8 0.00079 0.00015 0.00106
Cs9 0.00346 0.00392 0.00355
Cs10 -0.00055 -0.00008 0.00079
Cs11 0.00418 -0.00541 0.00581
Cs12 -0.00013 0.00026 0.00099
Cs13 -0.00026 -0.00008 0.00046
Cs14 0.03580 -0.00182 0.00000
Cs15 -0.00253 -0.00102 -0.00264

Nb1 moved by -0.01500 0.00000 0.00000; energy -123986.013808
O1 -0.00073 -0.00015 0.00132
O2 0.00329 -0.00184 -0.00064
O3 0.00059 0.00035 -0.00125
O4 -0.00144 -0.00112 0.00008
O5 0.00474 0.00033 0.00111
O6 -0.00329 0.00041 0.00170
O7 0.00815 -0.00339 0.00142
O8 0.00276 -0.00100 -0.00137
O9 -0.00423 0.00046 0.00173
O10 0.00247 -0.00063 0.00253
O11 0.00390 0.00252 -0.00403
O12 0.00028 -0.00017 -0.00029
O13 0.00061 0.00039 -0.00013
O14 -0.06841 -0.00397 -0.05041
O15 0.00314 0.00076 0.00243
O16 0.00111 -0.00053 0.00148
O17 -0.35715 0.01697 -0.03701
O18 0.00069 0.00066 -0.00005
O19 -0.09269 0.09439 0.03528
O20 -0.00277 -0.00052 -0.00555
O21 0.00194 -0.00103 -0.00020
O22 -0.11526 -0.10043 0.07241
O23 -0.00183 0.00187 -0.00307
O24 0.00034 0.00027 -0.00420
Na1 0.00069 -0.00130 0.00139
Na2 -0.00562 0.00390 0.00397
Na3 -0.00275 -0.00401 0.00653
P1 -0.00299 0.00143 0.00024
V1 -0.00530 -0.00364 0.00195
V2 0.00410 -0.00111 0.00375
As1 -0.00963 0.00428 -0.00346
Nb1 0.67845 -0.00378 -0.01751
Nb2 0.00144 0.00174 -0.00135
Cs1 -0.00345 -0.01219 0.00879
Cs2 0.00019 0.00895 -0.00955
Cs3 -0.00068 0.00043 0.00147
Cs4 -0.00232 0.00929 0.00949
Cs5 -0.00201 -0.01183 -0.00848
Cs6 -0.00066 0.00002 0.00035
Cs7 0.00512 -0.00102 -0.00250
Cs8 -0.00110 0.00046 0.00089
Cs9 -0.00401 -0.00252 -0.00718
Cs10 -0.00019 0.00013 0.00032
Cs11 -0.00392 0.00473 -0.00737
Cs12 0.00030 0.00001 0.00031
Cs13 0.00226 0.00028 -0.00038
Cs14 -0.03732 0.00142 -0.00030
Cs15 0.00320 -0.00031 0.00530

Nb1 moved by 0.00041 0.01499 0.00000; energy -123986.013612
O1 0.00010 -0.00083 0.00095
O2 0.00163 -0.00558 -0.00077
O3 0.00038 0.00012 -0.00034
O4 -0.00057 -0.00269 0.00004
O5 -0.00124 -0.00617 -0.00059
O6 0.00135 -0.00174 -0.00116
O7 0.00569 -0.00839 0.00115
O8 -0.00151 0.00373 0.00291
O9 0.00015 -0.00372 0.00375
O10 -0.00200 -0.00449 0.00267
O11 0.00252 0.00603 -0.00541
O12 0.00028 0.00012 0.00015
O13 -0.00179 0.00304 0.00387
O14 0.00535 0.06442 0.02260
O15 -0.00087 0.00248 -0.00097
O16 -0.00076 0.00089 0.00071
O17 -0.00650 0.06155 -0.00071
O18 0.00022 0.00073 -0.00051
O19 -0.09913 0.33036 0.09850
O20 -0.00219 -0.00599 -0.00633
O21 0.00070 0.00005 0.00002
O22 0.09679 0.21693 -0.11496
O23 -0.00005 -0.00484 0.00197
O24 -0.00012 0.00098 -0.00258
Na1 0.00069 -0.00144 0.00075
Na2 -0.00892 0.00696 0.00628
Na3 0.00594 0.00577 -0.00468
P1 0.00041 -0.00214 -0.00137
V1 0.00058 -0.00909 0.00242
V2 0.00023 0.00580 0.00316
As1 -0.00120 0.01402 -0.00170
Nb1 -0.00470 -0.71124 -0.00802
Nb2 -0.00019 0.00341 -0.00332
Cs1 0.00958 0.00390 -0.01037
Cs2 -0.00744 0.00519 -0.00830
Cs3 -0.00052 0.00046 0.00063
Cs4 -0.00709 0.00595 0.00760
Cs5 0.01183 0.00639 0.01101
Cs6 0.00014 0.00084 -0.00041
Cs7 0.00089 0.02724 0.00130
Cs8 -0.00012 0.00125 0.00133
Cs9 0.00304 0.00240 0.00339
Cs10 -0.00032 -0.00003 0.00067
Cs11 -0.00455 0.00255 -0.00910
Cs12 0.00014 0.00005 0.00036
Cs13 0.00084 -0.00071 0.00023
Cs14 0.00229 -0.00850 -0.00039
Cs15 0.00002 -0.00606 0.00356

Nb1 moved by -0.00041 -0.01499 0.00000; energy -123986.013701
O1 0.00035 0.00094 0.00039
O2 -0.00184 0.00637 -0.00065
O3 0.00039 0.00055 -0.00025
O4 0.00033 0.00012 0.00140
O5 0.00219 0.00462 0.00170
O6 0.00142 0.00195 -0.00066
O7 -0.00254 0.00344 0.00030
O8 0.00211 -0.00425 -0.00346
O9 -0.00014 0.00283 0.00090
O10 -0.00083 0.00268 0.00233
O11 -0.00168 -0.00209 0.00164
O12 0.00038 0.00010 -0.00007
O13 -0.00061 0.00005 0.00030
O14 -0.00676 -0.06331 -0.01955
O15 -0.00014 -0.00154 -0.00064
O16 -0.00057 -0.00211 0.00019
O17 0.00516 -0.06131 0.00228
O18 -0.00006 0.00030 -0.00048
O19 0.08911 -0.30733 -0.08924
O20 0.00018 0.00768 0.00346
O21 -0.00042 -0.00325 0.00240
O22 -0.10391 -0.22703 0.12359
O23 -0.00095 0.00506 -0.00501
O24 0.00005 -0.00041 -0.00233
Na1 0.00084 -0.00148 0.00097
Na2 0.00693 -0.00753 -0.00510
Na3 -0.00417 -0.00675 0.00879
P1 -0.00011 0.00426 -0.00115
V1 0.00013 0.00244 0.00098
V2 -0.00196 -0.00619 -0.00114
As1 -0.00083 -0.00640 -0.00324
Nb1 0.02395 0.69721 -0.01429
Nb2 -0.00077 -0.00042 -0.00156
Cs1 -0.00845 -0.00578 0.00706
Cs2 0.00934 -0.00469 0.00907
Cs3 -0.00043 0.00068 0.00104
Cs4 0.00720 -0.00407 -0.00994
Cs5 -0.01191 -0.00722 -0.00887
Cs6 0.00034 -0.00076 -0.00014
Cs7 0.00038 -0.02648 -0.00253
Cs8 -0.00021 -0.00064 0.00063
Cs9 -0.00365 -0.00094 -0.00703
Cs10 -0.00042 0.00007 0.00045
Cs11 0.00468 -0.00331 0.00744
Cs12 0.00004 0.00023 0.00095
Cs13 0.00117 0.00090 -0.00011
Cs14 -0.00394 0.00808 -0.00001
Cs15 0.00066 0.00468 -0.00079

Nb1 moved by 0.00404 0.00004 0.01445; energy -123986.013770
O1 0.00051 -0.00064 -0.00306
O2 -0.00221 0.00063 0.00609
O3 0.00223 0.00164 -0.00631
O4 0.00071 -0.00423 -0.00331
O5 0.00199 0.00166 0.00544
O6 0.00163 0.00045 -0.00439
O7 0.00133 -0.00283 0.00751
O8 0.00085 -0.00073 -0.00269
O9 0.00090 0.00092 0.00204
O10 -0.00323 -0.00322 0.01134
O11 0.00169 0.00249 -0.00373
O12 0.00206 -0.00088 -0.00499
O13 -0.00104 0.00155 -0.00071
O14 0.06409 0.01702 0.34974
O15 -0.00446 0.00019 -0.00504
O16 -0.00390 0.00011 -0.00503
O17 0.14333 -0.00806 0.07644
O18 -0.00095 -0.00076 -0.00911
O19 -0.01105 0.06935 0.08450
O20 -0.00105 -0.00078 -0.00393
O21 -0.00069 -0.00014 -0.00323
O22 -0.03550 -0.08463 0.12166
O23 -0.00014 0.00277 -0.00549
O24 -0.00116 0.00077 -0.01104
Na1 0.00012 -0.00151 0.00448
Na2 -0.00357 0.00217 0.00044
Na3 -0.00226 -0.00402 0.00509
P1 0.00284 0.00014 0.00834
V1 0.00303 -0.00223 0.00857
V2 -0.00171 -0.00220 0.00712
As1 0.00095 0.00361 -0.01471
Nb1 -0.17346 0.00331 -0.66051
Nb2 -0.00223 0.00419 0.00303
Cs1 -0.00748 -0.00661 -0.00573
Cs2 0.00932 -0.00976 0.00873
Cs3 -0.00120 0.00047 0.00522
Cs4 -0.00928 0.00919 -0.00258
Cs5 0.00872 0.01101 0.00706
Cs6 0.00088 0.00037 0.00215
Cs7 0.00059 0.00086 -0.00769
Cs8 -0.00004 0.00048 0.00348
Cs9 0.00880 0.00907 0.00403
Cs10 0.00005 -0.00012 0.00482
Cs11 0.00768 -0.01095 0.00182
Cs12 0.00067 0.00015 0.00519
Cs13 -0.00138 -0.00134 0.00980
Cs14 0.00488 0.00008 -0.00647
Cs15 -0.00183 0.00092 0.01558

Nb1 moved by -0.00404 -0.00004 -0.01445; energy -123986.013639
O1 -0.00010 0.00077 0.00446
O2 0.00212 0.00020 -0.00760
O3 -0.00151 -0.00103 0.00587
O4 -0.00096 0.00182 0.00482
O5 -0.00118 -0.00323 -0.00437
O6 0.00122 -0.00024 0.00261
O7 0.00168 -0.00209 -0.00622
O8 -0.00027 0.00026 0.00219
O9 -0.00091 -0.00181 0.00237
O10 0.00041 0.00151 -0.00662
O11 -0.00091 0.00134 0.00011
O12 -0.00142 0.00107 0.00513
O13 -0.00134 0.00148 0.00487
O14 -0.06892 -0.01857 -0.37613
O15 0.00338 0.00073 0.00343
O16 0.00268 -0.00136 0.00603
O17 -0.13979 0.00727 -0.07787
O18 0.00114 0.00181 0.00829
O19 0.00915 -0.06561 -0.08588
O20 -0.00086 0.00257 0.00142
O21 0.00101 -0.00307 0.00571
O22 0.03387 0.08050 -0.12246
O23 -0.00086 -0.00247 0.00253
O24 0.00112 -0.00021 0.00623
Na1 0.00142 -0.00138 -0.00280
Na2 0.00188 -0.00284 0.00047
Na3 0.00415 0.00306 -0.00123
P1 -0.00265 0.00203 -0.01098
V1 -0.00226 -0.00440 -0.00535
V2 -0.00012 0.00174 -0.00539
As1 -0.00298 0.00393 0.01003
Nb1 0.17758 -0.00029 0.69084
Nb2 0.00132 -0.00132 -0.00788
Cs1 0.00860 0.00487 0.00270
Cs2 -0.00745 0.01006 -0.00802
Cs3 0.00026 0.00064 -0.00363
Cs4 0.00948 -0.00753 0.00044
Cs5 -0.00894 -0.01169 -0.00510
Cs6 -0.00042 -0.00031 -0.00274
Cs7 0.00066 -0.00008 0.00659
Cs8 -0.00028 0.00012 -0.00159
Cs9 -0.00964 -0.00790 -0.00771
Cs10 -0.00078 0.00019 -0.00377
Cs11 -0.00766 0.01050 -0.00332
Cs12 -0.00050 0.00010 -0.00395
Cs13 0.00347 0.00158 -0.00994
Cs14 -0.00635 -0.00049 0.00616
Cs15 0.00245 -0.00224 -0.01278

Nb2 moved by 0.01500 0.00000 0.00000; energy -123986.013776
O1 0.35502 0.02960 0.04636
O2 -0.00215 0.00075 -0.00136
O3 -0.00486 -0.00019 0.00138
O4 0.07449 0.07006 -0.00676
O5 0.00046 -0.00081 0.00209
O6 -0.00083 0.00073 -0.00351
O7 -0.00010 -0.00217 0.00196
O8 0.00080 -0.00084 0.00043
O9 0.07210 -0.01979 0.06171
O10 -0.00468 -0.00124 0.00558
O11 0.00042 0.00261 -0.00119
O12 0.13451 -0.08841 -0.10934
O13 -0.00679 0.00464 0.00236
O14 0.00412 0.00051 0.00250
O15 0.00381 0.00025 -0.00305
O16 -0.00513 -0.00150 -0.00070
O17 0.00084 -0.00033 -0.00038
O18 0.00224 0.00262 0.00374
O19 0.00013 0.00143 0.00046
O20 -0.00187 0.00080 -0.00197
O21 -0.00497 -0.00155 0.00127
O22 0.00065 -0.00068 -0.00029
O23 -0.00203 0.00020 -0.00156
O24 -0.00397 0.00038 -0.00263
Na1 0.00661 -0.00610 -0.00241
Na2 -0.00077 -0.00056 -0.00004
Na3 0.00116 -0.00026 0.00167
P1 0.00893 -0.00099 -0.00174
V1 -0.00413 -0.00386 -0.00084
V2 0.00346 0.00014 0.00154
As1 0.00152 0.00366 -0.00517
Nb1 -0.00175 -0.00072 -0.00242
Nb2 -0.68262 0.00518 0.01111
Cs1 0.00425 -0.00459 0.00288
Cs2 0.00072 0.00037 0.00077
Cs3 0.00532 0.00620 -0.00565
Cs4 0.00517 0.00636 0.00633
Cs5 -0.00029 -0.00050 0.00131
Cs6 0.03706 0.00096 0.00003
Cs7 -0.00079 0.00076 -0.00005
Cs8 -0.00172 0.00042 -0.00314
Cs9 0.00294 -0.01224 -0.01071
Cs10 0.00007 0.00912 0.01082
Cs11 0.00329 0.00768 -0.01090
Cs12 0.00152 -0.00743 0.00791
Cs13 -0.00307 0.00016 0.00082
Cs14 -0.00029 -0.00024 -0.00077
Cs15 0.00122 -0.00066 0.00153

Nb2 moved by -0.01500 0.00000 0.00000; energy -123986.013629
O1 -0.38439 -0.03275 -0.04987
O2 0.00208 0.00007 -0.00010
O3 0.00560 0.00080 -0.00171
O4 -0.07642 -0.07132 0.00758
O5 0.00041 -0.00072 -0.00103
O6 0.00364 -0.00053 0.00175
O7 0.00320 -0.00280 -0.00059
O8 -0.00021 0.00034 -0.00099
O9 -0.07369 0.01810 -0.05625
O10 0.00186 -0.00053 -0.00079
O11 0.00040 0.00125 -0.00256
O12 -0.13303 0.08422 0.10387
O13 0.00444 -0.00147 0.00179
O14 -0.00469 -0.00008 0.00010
O15 -0.00490 0.00067 0.00148
O16 0.00380 0.00030 0.00164
O17 -0.00146 0.00007 0.00111
O18 -0.00209 -0.00162 -0.00475
O19 -0.00107 0.00110 -0.00017
O20 -0.00006 0.00099 -0.00060
O21 0.00530 -0.00171 0.00117
O22 0.00035 0.00033 -0.00071
O23 0.00105 0.00001 -0.00143
O24 0.00393 0.00020 -0.00219
Na1 -0.00515 0.00313 0.00406
Na2 -0.00098 -0.00007 0.00105
Na3 0.00073 -0.00071 0.00230
P1 -0.00865 0.00310 -0.00088
V1 0.00493 -0.00276 0.00424
V2 -0.00527 -0.00051 0.00017
As1 -0.00360 0.00390 0.00041
Nb1 0.00208 -0.00140 0.00019
Nb2 0.71393 0.00498 -0.00583
Cs1 -0.00328 0.00283 -0.00609
Cs2 0.00108 0.00005 -0.00007
Cs3 -0.00634 -0.00502 0.00726
Cs4 -0.00517 -0.00453 -0.00856
Cs5 0.00003 -0.00028 0.00068
Cs6 -0.03663 -0.00089 -0.00060
Cs7 0.00208 0.00001 -0.00117
Cs8 0.00138 0.00019 0.00509
Cs9 -0.00345 0.01377 0.00723
Cs10 -0.00074 -0.00924 -0.00991
Cs11 -0.00304 -0.00851 0.00956
Cs12 -0.00128 0.00782 -0.00673
Cs13 0.00510 0.00002 -0.00077
Cs14 -0.00124 -0.00018 0.00044
Cs15 -0.00056 -0.00069 0.00116

Nb2 moved by 0.00041 0.01499 0.00000; energy -123986.013631
O1 0.03925 0.06425 0.00552
O2 0.00052 0.00218 -0.00138
O3 0.00359 0.00306 -0.00420
O4 0.07768 0.37073 -0.03222
O5 0.00025 -0.00013 -0.00054
O6 0.00047 0.00174 -0.00144
O7 0.00130 -0.00101 0.00144
O8 0.00118 -0.00189 0.00086
O9 -0.01635 0.08472 -0.07530
O10 -0.00107 0.00306 0.00025
O11 0.00033 0.00053 -0.00186
O12 -0.07883 0.15165 0.11210
O13 0.00223 -0.00475 0.00107
O14 -0.00068 -0.00438 -0.00209
O15 -0.00099 -0.00115 -0.00061
O16 -0.00041 -0.00723 0.00076
O17 -0.00045 -0.00157 -0.00019
O18 0.00008 -0.00466 -0.00196
O19 0.00003 -0.00077 0.00007
O20 -0.00049 0.00099 -0.00126
O21 -0.00240 -0.00749 0.00284
O22 0.00071 0.00075 -0.00103
O23 -0.00137 0.00570 0.00130
O24 -0.00025 -0.00469 -0.00225
Na1 -0.00444 0.00449 0.00393
Na2 -0.00100 0.00012 0.00072
Na3 0.00081 -0.00110 0.00186
P1 -0.00098 0.01216 -0.00131
V1 0.00073 -0.00022 0.00219
V2 -0.00141 -0.00612 0.00321
As1 -0.00098 0.00152 -0.00008
Nb1 -0.00016 0.00089 0.00183
Nb2 -0.02668 -0.71360 -0.01067
Cs1 -0.00355 0.00359 -0.00634
Cs2 0.00099 -0.00027 0.00026
Cs3 0.00700 0.00256 -0.00955
Cs4 0.00661 0.00170 0.00969
Cs5 -0.00002 -0.00001 0.00122
Cs6 0.00073 -0.00611 -0.00104
Cs7 0.00118 -0.00119 -0.00191
Cs8 -0.00006 -0.00150 0.00484
Cs9 -0.01316 0.00614 0.00868
Cs10 0.00745 0.00747 0.00882
Cs11 0.00756 0.00593 -0.00819
Cs12 -0.00731 0.00352 -0.00839
Cs13 0.00276 0.02946 -0.00098
Cs14 -0.00077 0.00049 0.00033
Cs15 0.00039 0.00042 0.00099

Nb2 moved by -0.00041 -0.01499 0.00000; energy -123986.013731
O1 -0.03855 -0.06255 -0.00458
O2 -0.00061 -0.00135 -0.00008
O3 -0.00281 -0.00242 0.00361
O4 -0.07035 -0.34532 0.03047
O5 0.00063 -0.00140 0.00163
O6 0.00235 -0.00153 -0.00038
O7 0.00178 -0.00397 -0.00005
O8 -0.00059 0.00141 -0.00138
O9 0.01764 -0.08435 0.08181
O10 -0.00179 -0.00477 0.00464
O11 0.00047 0.00330 -0.00184
O12 0.08459 -0.15366 -0.11856
O13 -0.00466 0.00773 0.00308
O14 0.00020 0.00478 0.00454
O15 0.00001 0.00206 -0.00100
O16 -0.00082 0.00594 0.00017
O17 -0.00019 0.00129 0.00091
O18 0.00010 0.00569 0.00116
O19 -0.00095 0.00326 0.00020
O20 -0.00147 0.00078 -0.00137
O21 0.00264 0.00427 -0.00039
O22 0.00031 -0.00107 0.00001
O23 0.00035 -0.00534 -0.00424
O24 0.00017 0.00521 -0.00258
Na1 0.00605 -0.00733 -0.00228
Na2 -0.00075 -0.00073 0.00030
Na3 0.00108 0.00012 0.00210
P1 0.00121 -0.00994 -0.00129
V1 -0.00004 -0.00640 0.00106
V2 -0.00039 0.00560 -0.00132
As1 -0.00107 0.00608 -0.00474
Nb1 0.00048 -0.00298 -0.00397
Nb2 0.01154 0.68805 0.01409
Cs1 0.00460 -0.00529 0.00314
Cs2 0.00080 0.00067 0.00045
Cs3 -0.00777 -0.00144 0.01097
Cs4 -0.00642 0.00001 -0.01178
Cs5 -0.00025 -0.00075 0.00078
Cs6 -0.00016 0.00616 0.00049
Cs7 0.00009 0.00196 0.00070
Cs8 -0.00026 0.00211 -0.00288
Cs9 0.01235 -0.00488 -0.01215
Cs10 -0.00826 -0.00733 -0.00779
Cs11 -0.00743 -0.00654 0.00672
Cs12 0.00737 -0.00331 0.00953
Cs13 -0.00073 -0.02920 0.00103
Cs14 -0.00075 -0.00091 -0.00067
Cs15 0.00028 -0.00176 0.00171

Nb2 moved by 0.00404 0.00004 0.01445; energy -123986.013558
O1 0.14114 0.01193 0.08179
O2 -0.00330 -0.00012 -0.00575
O3 0.00348 0.00216 -0.00482
O4 0.01326 -0.01200 0.06379
O5 -0.00050 -0.00175 -0.00510
O6 -0.00154 0.00058 -0.00544
O7 0.00025 -0.00310 -0.00300
O8 0.00083 -0.00103 -0.00330
O9 0.07987 -0.08605 0.34954
O10 -0.00153 -0.00121 0.00134
O11 0.00136 0.00258 -0.00688
O12 -0.06390 0.08887 0.17372
O13 -0.00146 0.00158 0.00935
O14 0.00110 0.00061 0.00004
O15 -0.00043 0.00018 -0.00419
O16 -0.00089 -0.00177 0.00661
O17 0.00013 0.00050 -0.00370
O18 -0.00060 -0.00284 -0.00510
O19 0.00011 0.00211 -0.00352
O20 -0.00253 -0.00062 -0.00949
O21 -0.00094 -0.00332 0.00731
O22 0.00146 -0.00060 -0.00441
O23 -0.00076 0.00154 -0.00377
O24 -0.00089 -0.00004 0.00357
Na1 -0.00374 0.00317 0.00222
Na2 -0.00142 -0.00059 0.00437
Na3 0.00056 -0.00066 0.00569
P1 0.00145 0.00240 -0.01024
V1 -0.00016 -0.00273 0.00815
V2 0.00163 -0.00120 0.00942
As1 0.00269 0.00526 0.00343
Nb1 -0.00141 -0.00179 0.00427
Nb2 -0.18351 -0.00465 -0.69539
Cs1 0.00895 -0.00941 0.00362
Cs2 0.00125 0.00024 0.00466
Cs3 -0.00498 -0.00456 0.00252
Cs4 0.00909 0.01139 0.00336
Cs5 0.00036 -0.00046 0.00573
Cs6 0.00999 -0.00047 -0.00778
Cs7 -0.00196 0.00204 0.01011
Cs8 -0.00151 0.00097 0.01142
Cs9 -0.00802 0.00709 -0.00596
Cs10 0.00819 0.01151 0.00829
Cs11 -0.00838 -0.00629 -0.00285
Cs12 0.00663 -0.00939 0.00678
Cs13 0.00061 0.00062 -0.00723
Cs14 -0.00044 -0.00019 0.00267
Cs15 0.00044 -0.00051 0.00412

Nb2 moved by -0.00404 -0.00004 -0.01445; energy -123986.013757
O1 -0.14530 -0.01302 -0.07884
O2 0.00309 0.00092 0.00423
O3 -0.00270 -0.00150 0.00422
O4 -0.01318 0.00879 -0.06112
O5 0.00138 0.00021 0.00617
O6 0.00442 -0.00037 0.00363
O7 0.00279 -0.00188 0.00438
O8 -0.00024 0.00051 0.00271
O9 -0.07437 0.07657 -0.31998
O10 -0.00135 -0.00060 0.00363
O11 -0.00052 0.00134 0.00309
O12 0.06967 -0.09429 -0.17727
O13 -0.00093 0.00148 -0.00510
O14 -0.00154 -0.00014 0.00266
O15 -0.00062 0.00074 0.00255
O16 -0.00042 0.00055 -0.00567
O17 -0.00072 -0.00074 0.00438
O18 0.00073 0.00387 0.00404
O19 -0.00103 0.00049 0.00377
O20 0.00054 0.00238 0.00675
O21 0.00125 0.00013 -0.00482
O22 -0.00045 0.00019 0.00338
O23 -0.00022 -0.00133 0.00074
O24 0.00085 0.00062 -0.00846
Na1 0.00529 -0.00610 -0.00047
Na2 -0.00034 -0.00006 -0.00332
Na3 0.00133 -0.00029 -0.00168
P1 -0.00117 -0.00029 0.00771
V1 0.00091 -0.00391 -0.00469
V2 -0.00347 0.00081 -0.00746
As1 -0.00464 0.00234 -0.00829
Nb1 0.00170 -0.00035 -0.00654
Nb2 0.17614 0.02386 0.66633
Cs1 -0.00772 0.00744 -0.00679
Cs2 0.00055 0.00019 -0.00391
Cs3 0.00401 0.00569 -0.00077
Cs4 -0.00886 -0.00939 -0.00567
Cs5 -0.00063 -0.00032 -0.00369
Cs6 -0.00948 0.00058 0.00719
Cs7 0.00315 -0.00122 -0.01109
Cs8 0.00122 -0.00038 -0.00952
Cs9 0.00738 -0.00569 0.00218
Cs10 -0.00901 -0.01161 -0.00718
Cs11 0.00845 0.00552 0.00120
Cs12 -0.00650 0.00976 -0.00549
Cs13 0.00141 -0.00049 0.00721
Cs14 -0.00107 -0.00024 -0.00299
Cs15 0.00023 -0.00084 -0.00138

Cs1 moved by 0.01500 0.00000 0.00000; energy -123986.018631
O1 -0.00336 -0.00022 0.00048
O2 0.00397 -0.00133 -0.00115
O3 0.00040 0.00029 -0.00001
O4 0.00031 0.00054 0.00037
O5 -0.00047 -0.00231 -0.00131
O6 0.00148 0.00010 -0.00106
O7 0.00846 -0.00181 0.00582
O8 0.00029 -0.00041 -0.00071
O9 0.00732 -0.00738 0.00381
O10 -0.00289 -0.00449 0.00231
O11 0.00048 0.00224 -0.00293
O12 0.00133 -0.00028 -0.00219
O13 0.00207 0.00066 -0.00148
O14 -0.00158 -0.00118 0.00287
O15 -0.00032 0.00044 -0.00094
O16 -0.00221 -0.00008 0.00124
O17 0.00432 0.00088 -0.00037
O18 -0.00001 0.00033 -0.00153
O19 -0.00264 0.00031 0.00207
O20 -0.00111 0.00091 -0.00102
O21 0.00012 -0.00023 0.00207
O22 -0.00100 -0.00141 0.00092
O23 -0.00046 0.00006 -0.00152
O24 -0.00026 0.00048 -0.00117
Na1 0.00018 -0.00127 0.00073
Na2 0.00034 -0.00040 0.00108
Na3 0.00153 -0.00044 0.00202
P1 0.00240 -0.00134 -0.00527
V1 0.00022 -0.00334 0.00273
V2 -0.00098 -0.00016 0.00079
As1 0.00150 0.01682 0.00612
Nb1 0.00413 0.00779 -0.01054
Nb2 0.00329 -0.00269 0.00515
Cs1 -0.04160 -0.00321 -0.00980
Cs2 0.00042 0.00041 0.00049
Cs3 -0.00086 0.00045 0.00100
Cs4 -0.00204 0.00096 -0.00151
Cs5 -0.00174 -0.00051 0.00107
Cs6 0.00040 0.00177 -0.00244
Cs7 0.00303 -0.00225 -0.00304
Cs8 -0.00017 0.00029 0.00147
Cs9 0.00101 0.00063 -0.00200
Cs10 0.00002 0.00023 0.00066
Cs11 0.01044 -0.00010 -0.00242
Cs12 0.00039 -0.00007 0.00080
Cs13 0.00271 0.00327 0.00527
Cs14 0.00075 -0.00233 0.00191
Cs15 0.00037 -0.00068 0.00113

Cs1 moved by -0.01500 0.00000 0.00000; energy -123986.018616
O1 0.00379 0.00033 0.00090
O2 -0.00404 0.00214 -0.00032
O3 0.00035 0.00034 -0.00050
O4 -0.00055 -0.00306 0.00111
O5 0.00136 0.00077 0.00239
O6 0.00134 0.00012 -0.00075
O7 -0.00500 -0.00304 -0.00408
O8 0.00030 -0.00009 0.00015
O9 -0.00757 0.00691 0.00048
O10 0.00006 0.00267 0.00258
O11 0.00034 0.00163 -0.00082
O12 -0.00068 0.00049 0.00230
O13 -0.00443 0.00236 0.00551
O14 0.00095 0.00154 -0.00028
O15 -0.00070 0.00048 -0.00067
O16 0.00093 -0.00116 -0.00028
O17 -0.00500 -0.00118 0.00113
O18 0.00017 0.00071 0.00058
O19 0.00167 0.00225 -0.00180
O20 -0.00085 0.00086 -0.00163
O21 0.00018 -0.00299 0.00038
O22 0.00200 0.00105 -0.00194
O23 -0.00054 0.00019 -0.00147
O24 0.00021 0.00007 -0.00371
Na1 0.00136 -0.00164 0.00098
Na2 -0.00209 -0.00023 -0.00005
Na3 0.00036 -0.00053 0.00196
P1 -0.00219 0.00351 0.00268
V1 0.00051 -0.00329 0.00063
V2 -0.00082 -0.00026 0.00107
As1 -0.00360 -0.00908 -0.01083
Nb1 -0.00374 -0.01002 0.00841
Nb2 -0.00424 0.00568 -0.01008
Cs1 0.04254 0.00099 0.00653
Cs2 0.00137 0.00001 0.00023
Cs3 -0.00009 0.00068 0.00064
Cs4 0.00211 0.00085 -0.00076
Cs5 0.00147 -0.00027 0.00090
Cs6 0.00006 -0.00170 0.00186
Cs7 -0.00178 0.00309 0.00192
Cs8 -0.00016 0.00031 0.00047
Cs9 -0.00164 0.00074 -0.00162
Cs10 -0.00076 -0.00018 0.00043
Cs11 -0.01011 -0.00057 0.00084
Cs12 -0.00022 0.00034 0.00048
Cs13 -0.00067 -0.00310 -0.00531
Cs14 -0.00228 0.00189 -0.00221
Cs15 0.00030 -0.00066 0.00158

Cs1 moved by 0.00041 0.01499 0.00000; energy -123986.018630
O1 0.00191 0.00018 0.00110
O2 -0.00061 0.00230 -0.00103
O3 0.00021 0.00040 0.00036
O4 -0.00064 -0.00494 0.00095
O5 -0.00089 -0.00131 -0.00114
O6 0.00131 0.00014 -0.00081
O7 0.00299 0.00208 0.00251
O8 0.00025 -0.00044 0.00000
O9 -0.00735 0.00904 0.00037
O10 -0.00416 -0.00310 0.00182
O11 0.00030 0.00234 -0.00154
O12 0.00008 0.00127 0.00216
O13 -0.00146 0.00308 0.00267
O14 -0.00291 -0.00072 0.00113
O15 -0.00065 0.00052 -0.00069
O16 0.00019 -0.00074 0.00017
O17 -0.00134 0.00228 -0.00064
O18 0.00007 0.00065 -0.00067
O19 -0.00175 0.00483 0.00133
O20 -0.00109 0.00108 -0.00163
O21 0.00097 -0.00310 -0.00043
O22 -0.00062 -0.00360 0.00124
O23 -0.00043 -0.00037 -0.00134
O24 0.00017 0.00019 -0.00362
Na1 0.00096 -0.00213 0.00098
Na2 -0.00054 -0.00105 0.00069
Na3 0.00113 0.00018 0.00195
P1 -0.00209 0.00197 0.00203
V1 0.00052 -0.00330 0.00143
V2 -0.00067 0.00028 0.00077
As1 0.01032 0.00839 0.00716
Nb1 0.01158 0.00371 -0.01046
Nb2 -0.00410 0.00590 -0.00998
Cs1 -0.00246 -0.04025 -0.00032
Cs2 0.00067 0.00123 0.00029
Cs3 -0.00030 0.00106 0.00079
Cs4 0.00024 0.00974 -0.00113
Cs5 -0.00042 -0.00232 0.00146
Cs6 0.00199 0.00116 -0.00319
Cs7 -0.00223 0.00232 0.00192
Cs8 -0.00017 0.00022 0.00086
Cs9 -0.00025 0.00229 -0.00180
Cs10 -0.00051 -0.00051 0.00049
Cs11 0.00012 -0.00293 -0.00081
Cs12 -0.00007 0.00058 0.00057
Cs13 0.00410 0.00126 0.00503
Cs14 -0.00268 0.00085 -0.00205
Cs15 0.00032 -0.00074 0.00106

Cs1 moved by -0.00041 -0.01499 0.00000; energy -123986.018658
O1 -0.00147 -0.00005 0.00026
O2 0.00052 -0.00121 -0.00027
O3 0.00054 0.00024 -0.00087
O4 0.00041 0.00243 0.00055
O5 0.00177 -0.00021 0.00223
O6 0.00151 0.00008 -0.00100
O7 0.00011 -0.00700 -0.00106
O8 0.00034 -0.00006 -0.00056
O9 0.00695 -0.00958 0.00391
O10 0.00128 0.00137 0.00307
O11 0.00052 0.00153 -0.00220
O12 0.00057 -0.00106 -0.00205
O13 -0.00091 -0.00005 0.00145
O14 0.00241 0.00109 0.00149
O15 -0.00037 0.00040 -0.00092
O16 -0.00148 -0.00052 0.00076
O17 0.00066 -0.00274 0.00154
O18 0.00008 0.00039 -0.00029
O19 0.00082 -0.00231 -0.00106
O20 -0.00087 0.00069 -0.00102
O21 -0.00070 -0.00015 0.00292
O22 0.00164 0.00325 -0.00227
O23 -0.00057 0.00062 -0.00165
O24 -0.00023 0.00035 -0.00126
Na1 0.00058 -0.00078 0.00074
Na2 -0.00122 0.00041 0.00033
Na3 0.00076 -0.00115 0.00203
P1 0.00233 0.00030 -0.00459
V1 0.00021 -0.00332 0.00194
V2 -0.00112 -0.00070 0.00109
As1 -0.01218 -0.00084 -0.01183
Nb1 -0.01140 -0.00583 0.00837
Nb2 0.00311 -0.00296 0.00505
Cs1 0.00406 0.03811 -0.00320
Cs2 0.00113 -0.00081 0.00044
Cs3 -0.00064 0.00007 0.00084
Cs4 -0.00017 -0.00804 -0.00118
Cs5 0.00016 0.00153 0.00053
Cs6 -0.00149 -0.00110 0.00258
Cs7 0.00344 -0.00153 -0.00304
Cs8 -0.00016 0.00039 0.00108
Cs9 -0.00039 -0.00091 -0.00182
Cs10 -0.00023 0.00056 0.00061
Cs11 0.00002 0.00224 -0.00071
Cs12 0.00024 -0.00031 0.00071
Cs13 -0.00209 -0.00102 -0.00505
Cs14 0.00118 -0.00126 0.00174
Cs15 0.00035 -0.00060 0.00166

Cs1 moved by 0.00404 0.00004 0.01445; energy -123986.018523
O1 -0.00196 0.00008 0.00034
O2 0.00092 -0.00187 0.00133
O3 0.00136 0.00126 -0.00342
O4 0.00006 0.00042 0.00052
O5 -0.00120 -0.00250 -0.00133
O6 0.00215 -0.00034 -0.00277
O7 0.00704 -0.00186 0.00832
O8 0.00022 -0.00052 -0.00179
O9 0.00480 -0.00511 0.00631
O10 -0.00350 -0.00407 0.00693
O11 0.00053 0.00324 -0.00486
O12 -0.00048 0.00108 -0.00367
O13 -0.00262 0.00156 0.00816
O14 0.00006 -0.00030 0.00942
O15 -0.00094 0.00080 -0.00247
O16 0.00172 -0.00187 0.00016
O17 0.00292 -0.00156 0.00427
O18 -0.00084 -0.00021 -0.00460
O19 0.00078 0.00228 -0.00014
O20 -0.00154 0.00005 -0.00368
O21 0.00109 -0.00464 0.00074
O22 0.00035 0.00069 -0.00127
O23 -0.00029 -0.00005 -0.00268
O24 0.00058 -0.00060 -0.00592
Na1 0.00072 -0.00147 0.00333
Na2 -0.00006 -0.00017 0.00197
Na3 0.00128 -0.00059 0.00309
P1 -0.00554 0.00774 0.00556
V1 0.00084 -0.00354 0.00596
V2 -0.00171 -0.00015 0.00444
As1 0.00916 0.01936 0.00101
Nb1 -0.00885 -0.00675 -0.00512
Nb2 0.00481 -0.00428 0.00362
Cs1 -0.01887 -0.00011 -0.05080
Cs2 0.00064 0.00032 0.00192
Cs3 -0.00058 0.00056 0.00260
Cs4 -0.00068 0.00120 -0.00497
Cs5 -0.00126 0.00026 0.00907
Cs6 -0.00250 -0.00329 0.00189
Cs7 -0.00049 0.00134 -0.00206
Cs8 0.00004 0.00038 0.00279
Cs9 -0.00010 0.00109 -0.00386
Cs10 -0.00041 -0.00002 0.00235
Cs11 0.00280 -0.00049 -0.00506
Cs12 0.00017 0.00018 0.00212
Cs13 0.00725 0.00630 0.00748
Cs14 0.00188 -0.00302 0.00178
Cs15 0.00025 -0.00085 0.00294

Cs1 moved by -0.00404 -0.00004 -0.01445; energy -123986.018566
O1 0.00239 0.00004 0.00101
O2 -0.00097 0.00277 -0.00269
O3 -0.00062 -0.00063 0.00292
O4 -0.00029 -0.00292 0.00095
O5 0.00207 0.00095 0.00242
O6 0.00069 0.00055 0.00095
O7 -0.00349 -0.00295 -0.00658
O8 0.00036 0.00002 0.00123
O9 -0.00503 0.00453 -0.00194
O10 0.00065 0.00229 -0.00199
O11 0.00028 0.00064 0.00111
O12 0.00118 -0.00092 0.00380
O13 0.00047 0.00138 -0.00443
O14 -0.00061 0.00069 -0.00679
O15 -0.00008 0.00013 0.00085
O16 -0.00304 0.00065 0.00077
O17 -0.00358 0.00111 -0.00336
O18 0.00100 0.00125 0.00365
O19 -0.00172 0.00026 0.00045
O20 -0.00042 0.00171 0.00104
O21 -0.00080 0.00146 0.00170
O22 0.00064 -0.00107 0.00027
O23 -0.00071 0.00030 -0.00031
O24 -0.00064 0.00117 0.00105
Na1 0.00082 -0.00143 -0.00164
Na2 -0.00167 -0.00046 -0.00095
Na3 0.00061 -0.00037 0.00088
P1 0.00587 -0.00565 -0.00818
V1 -0.00010 -0.00310 -0.00259
V2 -0.00009 -0.00027 -0.00259
As1 -0.01108 -0.01152 -0.00583
Nb1 0.00918 0.00467 0.00276
Nb2 -0.00584 0.00731 -0.00845
Cs1 0.01952 -0.00194 0.04763
Cs2 0.00115 0.00010 -0.00120
Cs3 -0.00037 0.00057 -0.00096
Cs4 0.00075 0.00060 0.00270
Cs5 0.00096 -0.00102 -0.00689
Cs6 0.00302 0.00341 -0.00247
Cs7 0.00176 -0.00057 0.00087
Cs8 -0.00036 0.00022 -0.00085
Cs9 -0.00053 0.00029 0.00026
Cs10 -0.00033 0.00007 -0.00126
Cs11 -0.00263 -0.00020 0.00354
Cs12 0.00001 0.00008 -0.00084
Cs13 -0.00541 -0.00628 -0.00768
Cs14 -0.00336 0.00254 -0.00210
Cs15 0.00042 -0.00050 -0.00023

Cs2 moved by 0.01500 0.00000 0.00000; energy -123986.018701
O1 0.00036 0.00002 0.00078
O2 0.00279 0.00057 -0.00035
O3 -0.00149 -0.00106 0.00265
O4 -0.00008 -0.00125 0.00074
O5 0.00056 0.00108 0.00293
O6 0.00569 -0.00028 -0.00142
O7 0.00184 -0.00122 0.00191
O8 0.00161 -0.00319 -0.00186
O9 0.00014 -0.00049 0.00179
O10 -0.00176 -0.00085 0.00458
O11 -0.00099 0.00013 -0.00120
O12 0.00030 -0.00011 -0.00058
O13 -0.00127 0.00154 0.00226
O14 -0.00064 0.00036 -0.00080
O15 0.00483 -0.00055 -0.00138
O16 -0.00062 -0.00060 0.00059
O17 0.00481 0.00003 0.00037
O18 -0.00121 -0.00034 -0.00334
O19 -0.00139 0.00237 0.00010
O20 -0.00378 -0.00109 -0.00108
O21 0.00006 -0.00169 0.00133
O22 -0.00179 0.00269 -0.00407
O23 0.00027 -0.00188 -0.00026
O24 -0.00015 0.00020 -0.00191
Na1 0.00145 -0.00115 0.00085
Na2 0.00074 -0.00053 0.00064
Na3 0.00808 -0.00041 0.00205
P1 0.00017 0.00113 -0.00169
V1 0.00260 0.00891 0.00901
V2 0.00436 0.01102 -0.00847
As1 -0.00161 -0.00135 -0.01068
Nb1 0.00087 -0.00943 0.00739
Nb2 -0.00066 0.00157 -0.00202
Cs1 0.00005 -0.00110 -0.00174
Cs2 -0.03258 -0.00694 0.00413
Cs3 0.00064 0.00009 0.00099
Cs4 -0.00060 0.00114 -0.00124
Cs5 -0.00216 0.00022 0.00109
Cs6 0.00024 -0.00002 -0.00066
Cs7 0.00237 0.00243 0.00206
Cs8 0.00165 -0.00206 0.00345
Cs9 0.00005 0.00086 -0.00184
Cs10 -0.00105 0.00054 0.00048
Cs11 0.00045 -0.00045 -0.00087
Cs12 -0.00127 -0.00031 -0.00014
Cs13 0.00094 0.00004 0.00035
Cs14 0.00454 0.00477 -0.00473
Cs15 0.00263 -0.00340 -0.00024

Cs2 moved by -0.01500 0.00000 0.00000; energy -123986.018675
O1 0.00007 0.00010 0.00058
O2 -0.00288 0.00025 -0.00111
O3 0.00224 0.00170 -0.00318
O4 -0.00016 -0.00125 0.00073
O5 0.00052 -0.00269 -0.00189
O6 -0.00289 0.00051 -0.00038
O7 0.00125 -0.00376 -0.00052
O8 -0.00069 0.00277 0.00144
O9 -0.00011 -0.00040 0.00274
O10 -0.00108 -0.00092 0.00033
O11 0.00181 0.00373 -0.00254
O12 0.00036 0.00032 0.00067
O13 -0.00112 0.00152 0.00191
O14 0.00014 0.00009 0.00339
O15 -0.00579 0.00142 -0.00024
O16 -0.00069 -0.00063 0.00035
O17 -0.00549 -0.00029 0.00035
O18 0.00137 0.00138 0.00238
O19 0.00045 0.00017 0.00017
O20 0.00180 0.00288 -0.00158
O21 0.00023 -0.00152 0.00112
O22 0.00260 -0.00303 0.00300
O23 -0.00151 0.00211 -0.00256
O24 0.00008 0.00036 -0.00296
Na1 0.00008 -0.00176 0.00086
Na2 -0.00249 -0.00011 0.00037
Na3 -0.00621 -0.00057 0.00193
P1 0.00011 0.00101 -0.00088
V1 -0.00189 -0.01538 -0.00555
V2 -0.00616 -0.01157 0.01046
As1 -0.00050 0.00890 0.00578
Nb1 -0.00047 0.00739 -0.00969
Nb2 -0.00030 0.00137 -0.00284
Cs1 0.00100 -0.00067 -0.00148
Cs2 0.03419 0.00720 -0.00361
Cs3 -0.00159 0.00104 0.00066
Cs4 0.00068 0.00065 -0.00102
Cs5 0.00189 -0.00098 0.00092
Cs6 0.00024 0.00009 0.00009
Cs7 -0.00111 -0.00166 -0.00326
Cs8 -0.00197 0.00263 -0.00148
Cs9 -0.00068 0.00051 -0.00177
Cs10 0.00031 -0.00049 0.00061
Cs11 -0.00026 -0.00024 -0.00065
Cs12 0.00146 0.00057 0.00140
Cs13 0.00109 0.00017 -0.00032
Cs14 -0.00597 -0.00507 0.00428
Cs15 -0.00198 0.00211 0.00297

Cs2 moved by 0.00041 0.01499 0.00000; energy -123986.018592
O1 0.00017 0.00007 0.00069
O2 0.00012 0.00243 0.00099
O3 -0.00063 -0.00113 0.00237
O4 -0.00007 -0.00076 0.00069
O5 0.00194 0.00028 -0.00031
O6 0.00038 0.00383 -0.00360
O7 0.00254 -0.00531 0.00015
O8 -0.00175 0.00394 -0.00040
O9 0.00004 -0.00059 0.00179
O10 -0.00025 -0.00044 0.00045
O11 -0.00075 -0.00189 -0.00065
O12 0.00014 -0.00013 0.00058
O13 -0.00118 0.00128 0.00195
O14 0.00017 0.00031 0.00381
O15 -0.00144 0.00383 0.00078
O16 -0.00072 -0.00068 0.00035
O17 0.00100 0.00253 -0.00096
O18 -0.00102 -0.00084 -0.00356
O19 0.00014 -0.00209 -0.00026
O20 -0.00292 -0.00093 -0.00085
O21 0.00018 -0.00148 0.00107
O22 0.00235 0.00344 -0.00045
O23 -0.00177 0.00549 -0.00113
O24 -0.00014 0.00023 -0.00312
Na1 0.00106 -0.00062 0.00091
Na2 -0.00097 0.00132 0.00051
Na3 0.00132 -0.00259 0.00200
P1 0.00015 0.00117 -0.00074
V1 0.01263 0.00473 0.00878
V2 0.01031 0.00197 -0.00752
As1 -0.00720 0.00832 0.00421
Nb1 -0.00868 0.00387 -0.00876
Nb2 -0.00032 0.00100 -0.00244
Cs1 0.00071 0.00012 -0.00156
Cs2 -0.00714 -0.04637 0.00439
Cs3 -0.00007 -0.00030 0.00103
Cs4 0.00027 -0.00020 -0.00103
Cs5 -0.00028 0.00957 0.00134
Cs6 0.00022 0.00000 -0.00045
Cs7 0.00264 0.00077 0.00135
Cs8 -0.00258 0.00254 -0.00126
Cs9 -0.00054 0.00018 -0.00184
Cs10 -0.00074 0.00132 0.00048
Cs11 -0.00009 0.00022 -0.00074
Cs12 -0.00026 -0.00153 0.00140
Cs13 0.00103 0.00013 0.00012
Cs14 0.00419 0.00158 -0.00357
Cs15 -0.00218 0.00138 0.00299

Cs2 moved by -0.00041 -0.01499 0.00000; energy -123986.018585
O1 0.00026 0.00005 0.00067
O2 -0.00019 -0.00175 -0.00266
O3 0.00137 0.00177 -0.00288
O4 -0.00017 -0.00174 0.00078
O5 -0.00103 -0.00186 0.00136
O6 0.00236 -0.00390 0.00208
O7 0.00052 0.00031 0.00125
O8 0.00234 -0.00436 -0.00011
O9 -0.00001 -0.00031 0.00273
O10 -0.00260 -0.00133 0.00444
O11 0.00154 0.00577 -0.00311
O12 0.00052 0.00034 -0.00048
O13 -0.00122 0.00179 0.00223
O14 -0.00067 0.00014 -0.00121
O15 0.00051 -0.00255 -0.00211
O16 -0.00058 -0.00055 0.00058
O17 -0.00166 -0.00254 0.00142
O18 0.00118 0.00187 0.00259
O19 -0.00106 0.00465 0.00055
O20 0.00098 0.00268 -0.00181
O21 0.00011 -0.00173 0.00139
O22 -0.00136 -0.00375 -0.00061
O23 0.00076 -0.00529 -0.00184
O24 0.00007 0.00033 -0.00175
Na1 0.00048 -0.00228 0.00080
Na2 -0.00078 -0.00195 0.00051
Na3 0.00058 0.00163 0.00197
P1 0.00012 0.00097 -0.00183
V1 -0.01171 -0.01132 -0.00528
V2 -0.01222 -0.00233 0.00947
As1 0.00521 -0.00071 -0.00908
Nb1 0.00892 -0.00603 0.00646
Nb2 -0.00063 0.00194 -0.00242
Cs1 0.00035 -0.00189 -0.00166
Cs2 0.00883 0.04661 -0.00379
Cs3 -0.00087 0.00142 0.00060
Cs4 -0.00020 0.00198 -0.00124
Cs5 0.00000 -0.01045 0.00063
Cs6 0.00026 0.00007 -0.00012
Cs7 -0.00140 0.00004 -0.00251
Cs8 0.00229 -0.00193 0.00323
Cs9 -0.00009 0.00120 -0.00177
Cs10 0.00000 -0.00127 0.00062
Cs11 0.00027 -0.00090 -0.00079
Cs12 0.00043 0.00179 -0.00015
Cs13 0.00100 0.00008 -0.00009
Cs14 -0.00563 -0.00202 0.00319
Cs15 0.00280 -0.00272 -0.00025

Cs2 moved by 0.00404 0.00004 0.01445; energy -123986.018628
O1 -0.00032 0.00014 -0.00097
O2 0.00099 0.00191 0.00430
O3 0.00094 0.00114 -0.00197
O4 -0.00034 -0.00093 -0.00115
O5 0.00281 -0.00109 0.00437
O6 0.00272 -0.00116 0.00265
O7 0.00274 -0.00390 0.00104
O8 -0.00091 -0.00092 0.00231
O9 -0.00069 0.00011 -0.00133
O10 0.00014 -0.00101 0.00107
O11 -0.00107 -0.00072 0.00280
O12 0.00093 -0.00065 -0.00224
O13 -0.00074 0.00098 0.00042
O14 -0.00120 0.00053 -0.00262
O15 0.00020 0.00017 0.00214
O16 -0.00064 -0.00074 -0.00142
O17 -0.00017 -0.00017 0.00366
O18 -0.00106 -0.00039 -0.00319
O19 -0.00152 0.00409 0.00217
O20 0.00037 0.00197 0.00438
O21 0.00054 -0.00109 -0.00078
O22 -0.00311 0.00049 0.00147
O23 0.00093 0.00025 0.00015
O24 0.00017 -0.00004 -0.00478
Na1 0.00091 -0.00146 0.00184
Na2 -0.00060 -0.00016 -0.00176
Na3 0.00269 -0.00036 -0.00137
P1 -0.00038 0.00110 0.00209
V1 0.00949 0.00866 0.00459
V2 -0.01061 -0.00667 0.00064
As1 -0.00967 0.00834 -0.00054
Nb1 0.00987 -0.01184 0.00684
Nb2 -0.00012 0.00139 0.00184
Cs1 0.00053 -0.00102 -0.00012
Cs2 -0.00440 0.00186 -0.04241
Cs3 -0.00028 0.00059 0.00248
Cs4 0.00002 0.00072 0.00274
Cs5 -0.00067 0.00027 -0.00313
Cs6 0.00016 0.00006 0.00110
Cs7 0.00376 0.00307 0.00123
Cs8 0.00233 -0.00238 0.00194
Cs9 -0.00015 0.00049 -0.00016
Cs10 -0.00054 0.00004 0.00189
Cs11 0.00016 -0.00029 0.00061
Cs12 -0.00065 0.00091 0.00754
Cs13 0.00105 0.00004 0.00167
Cs14 -0.00405 -0.00257 -0.00160
Cs15 -0.00057 0.00021 -0.00041

Cs2 moved by -0.00404 -0.00004 -0.01445; energy -123986.018609
O1 0.00075 -0.00001 0.00233
O2 -0.00104 -0.00135 -0.00608
O3 -0.00021 -0.00051 0.00150
O4 0.00011 -0.00156 0.00263
O5 -0.00193 -0.00046 -0.00334
O6 0.00003 0.00122 -0.00431
O7 0.00033 -0.00108 0.00034
O8 0.00162 0.00051 -0.00275
O9 0.00073 -0.00099 0.00587
O10 -0.00301 -0.00075 0.00381
O11 0.00188 0.00459 -0.00654
O12 -0.00028 0.00087 0.00236
O13 -0.00166 0.00208 0.00376
O14 0.00072 -0.00009 0.00522
O15 -0.00114 0.00089 -0.00363
O16 -0.00066 -0.00050 0.00236
O17 -0.00051 0.00014 -0.00318
O18 0.00121 0.00143 0.00226
O19 0.00059 -0.00157 -0.00191
O20 -0.00235 -0.00022 -0.00703
O21 -0.00025 -0.00213 0.00324
O22 0.00408 -0.00080 -0.00260
O23 -0.00196 -0.00003 -0.00307
O24 -0.00023 0.00060 -0.00007
Na1 0.00063 -0.00144 -0.00014
Na2 -0.00116 -0.00047 0.00279
Na3 -0.00079 -0.00061 0.00535
P1 0.00065 0.00105 -0.00467
V1 -0.00865 -0.01513 -0.00122
V2 0.00880 0.00625 0.00114
As1 0.00771 -0.00079 -0.00424
Nb1 -0.00971 0.00992 -0.00914
Nb2 -0.00083 0.00154 -0.00672
Cs1 0.00053 -0.00076 -0.00310
Cs2 0.00617 -0.00172 0.04334
Cs3 -0.00066 0.00054 -0.00085
Cs4 0.00006 0.00107 -0.00506
Cs5 0.00040 -0.00102 0.00517
Cs6 0.00032 0.00000 -0.00168
Cs7 -0.00257 -0.00232 -0.00241
Cs8 -0.00262 0.00295 -0.00001
Cs9 -0.00049 0.00089 -0.00344
Cs10 -0.00020 0.00001 -0.00081
Cs11 0.00002 -0.00039 -0.00213
Cs12 0.00080 -0.00062 -0.00612
Cs13 0.00098 0.00018 -0.00165
Cs14 0.00253 0.00214 0.00132
Cs15 0.00125 -0.00157 0.00311

Cs3 moved by 0.01500 0.00000 0.00000; energy -123986.018545
O1 -0.00373 -0.00014 0.00027
O2 -0.00009 0.00043 -0.00068
O3 0.00208 0.00363 -0.00074
O4 0.00441 -0.00181 -0.00404
O5 0.00058 -0.00084 0.00027
O6 -0.00265 0.00093 -0.00056
O7 0.00152 -0.00237 0.00060
O8 0.00298 -0.00086 -0.00061
O9 0.00046 -0.00104 0.00474
O10 -0.00143 -0.00087 0.00219
O11 0.00156 0.00362 -0.00404
O12 0.00113 -0.00277 0.00068
O13 -0.00003 -0.00091 -0.00028
O14 -0.00037 0.00013 0.00214
O15 -0.00438 0.00079 -0.00116
O16 -0.00409 -0.00139 -0.00121
O17 -0.00055 -0.00010 0.00041
O18 0.00295 -0.00042 -0.00046
O19 -0.00047 0.00151 0.00062
O20 0.00052 0.00202 0.00138
O21 0.00279 -0.00007 0.00069
O22 0.00056 -0.00041 0.00013
O23 0.00608 -0.00046 -0.00848
O24 0.00500 0.00550 -0.00173
Na1 -0.00164 -0.00093 0.00098
Na2 -0.00156 -0.00054 0.00045
Na3 -0.00054 -0.00019 0.00145
P1 0.00634 0.00900 0.00894
V1 0.00611 -0.01209 0.01207
V2 0.00493 -0.01056 -0.00673
As1 -0.00094 0.00367 -0.00219
Nb1 0.00037 -0.00111 -0.00193
Nb2 0.00536 0.00866 -0.00871
Cs1 0.00014 -0.00071 -0.00161
Cs2 0.00201 0.00058 0.00024
Cs3 -0.05204 0.00189 0.00534
Cs4 -0.00068 0.00073 -0.00132
Cs5 0.00053 -0.00074 0.00091
Cs6 0.00102 -0.00478 0.00467
Cs7 0.00071 0.00037 -0.00102
Cs8 0.00048 0.00451 0.00437
Cs9 0.00068 0.00040 -0.00161
Cs10 0.00146 0.00003 0.00069
Cs11 0.00053 -0.00016 -0.00073
Cs12 0.01016 -0.00036 0.00151
Cs13 0.00204 -0.00384 -0.00399
Cs14 -0.00080 -0.00015 0.00029
Cs15 0.00050 0.00220 -0.00222

Cs3 moved by -0.01500 0.00000 0.00000; energy -123986.018561
O1 0.00416 0.00027 0.00108
O2 -0.00003 0.00039 -0.00079
O3 -0.00127 -0.00300 0.00020
O4 -0.00487 -0.00077 0.00583
O5 0.00030 -0.00070 0.00081
O6 0.00548 -0.00070 -0.00124
O7 0.00155 -0.00261 0.00079
O8 -0.00246 0.00042 -0.00006
O9 -0.00043 0.00015 -0.00022
O10 -0.00143 -0.00090 0.00270
O11 -0.00074 0.00025 0.00029
O12 -0.00051 0.00299 -0.00056
O13 -0.00236 0.00397 0.00444
O14 -0.00012 0.00031 0.00045
O15 0.00332 0.00011 -0.00044
O16 0.00281 0.00015 0.00213
O17 -0.00007 -0.00016 0.00031
O18 -0.00284 0.00158 -0.00054
O19 -0.00046 0.00104 -0.00035
O20 -0.00248 -0.00025 -0.00402
O21 -0.00241 -0.00306 0.00185
O22 0.00045 0.00005 -0.00115
O23 -0.00680 0.00058 0.00511
O24 -0.00481 -0.00460 -0.00302
Na1 0.00317 -0.00199 0.00072
Na2 -0.00020 -0.00010 0.00057
Na3 0.00242 -0.00077 0.00255
P1 -0.00607 -0.00677 -0.01141
V1 -0.00531 0.00552 -0.00880
V2 -0.00672 0.01002 0.00848
As1 -0.00109 0.00392 -0.00264
Nb1 -0.00005 -0.00101 -0.00030
Nb2 -0.00630 -0.00580 0.00392
Cs1 0.00092 -0.00107 -0.00161
Cs2 -0.00022 -0.00016 0.00048
Cs3 0.05072 -0.00109 -0.00366
Cs4 0.00076 0.00106 -0.00097
Cs5 -0.00079 -0.00003 0.00110
Cs6 -0.00058 0.00482 -0.00522
Cs7 0.00055 0.00042 -0.00013
Cs8 -0.00078 -0.00393 -0.00246
Cs9 -0.00132 0.00098 -0.00199
Cs10 -0.00220 0.00003 0.00040
Cs11 -0.00035 -0.00053 -0.00079
Cs12 -0.00994 0.00063 -0.00023
Cs13 0.00001 0.00409 0.00405
Cs14 -0.00072 -0.00027 -0.00062
Cs15 0.00014 -0.00352 0.00491

Cs3 moved by 0.00041 0.01499 0.00000; energy -123986.018548
O1 -0.00038 -0.00033 0.00080
O2 -0.00013 0.00029 -0.00070
O3 0.00327 -0.00318 -0.00277
O4 0.00073 0.00166 0.00011
O5 0.00024 -0.00067 0.00014
O6 0.00357 -0.00065 -0.00132
O7 0.00153 -0.00288 0.00077
O8 -0.00079 0.00645 0.00105
O9 0.00008 -0.00130 0.00429
O10 -0.00139 -0.00090 0.00270
O11 -0.00010 -0.00120 0.00038
O12 -0.00259 -0.00447 0.00277
O13 -0.00117 -0.00146 -0.00072
O14 -0.00018 0.00039 0.00088
O15 0.00203 0.00030 -0.00030
O16 -0.00286 -0.00095 -0.00168
O17 -0.00036 -0.00006 0.00047
O18 -0.00002 0.00718 0.00070
O19 -0.00051 0.00093 0.00040
O20 -0.00143 -0.00054 -0.00382
O21 0.00146 0.00290 0.00009
O22 0.00044 0.00031 -0.00042
O23 -0.00116 0.00439 -0.00102
O24 0.00423 0.00855 -0.00215
Na1 0.00096 0.00546 0.00123
Na2 -0.00063 0.00044 0.00063
Na3 0.00139 -0.00165 0.00301
P1 0.00705 0.00519 0.01173
V1 -0.00836 0.00023 -0.01358
V2 -0.00913 0.00318 0.01087
As1 -0.00079 0.00438 -0.00235
Nb1 0.00030 -0.00117 -0.00126
Nb2 0.00526 0.00355 -0.00945
Cs1 0.00041 -0.00038 -0.00158
Cs2 0.00045 -0.00063 0.00052
Cs3 -0.00050 -0.05279 0.00178
Cs4 -0.00014 0.00026 -0.00132
Cs5 -0.00036 0.00039 0.00103
Cs6 -0.00520 0.00668 -0.00873
Cs7 0.00061 0.00036 -0.00050
Cs8 0.00450 0.00799 0.00717
Cs9 -0.00009 -0.00010 -0.00173
Cs10 -0.00035 0.00228 0.00044
Cs11 0.00014 0.00028 -0.00071
Cs12 0.00071 -0.00270 0.00056
Cs13 -0.00273 0.00286 0.00520
Cs14 -0.00081 -0.00035 -0.00061
Cs15 0.00281 0.00143 -0.00301

Cs3 moved by -0.00041 -0.01499 0.00000; energy -123986.018536
O1 0.00080 0.00045 0.00056
O2 0.00001 0.00053 -0.00077
O3 -0.00251 0.00368 0.00226
O4 -0.00096 -0.00420 0.00136
O5 0.00064 -0.00086 0.00095
O6 -0.00075 0.00086 -0.00049
O7 0.00153 -0.00210 0.00062
O8 0.00137 -0.00689 -0.00159
O9 -0.00004 0.00041 0.00024
O10 -0.00146 -0.00087 0.00220
O11 0.00092 0.00506 -0.00412
O12 0.00330 0.00466 -0.00271
O13 -0.00125 0.00454 0.00487
O14 -0.00031 0.00006 0.00172
O15 -0.00304 0.00062 -0.00132
O16 0.00155 -0.00028 0.00261
O17 -0.00026 -0.00020 0.00025
O18 -0.00010 -0.00556 -0.00182
O19 -0.00042 0.00162 -0.00012
O20 -0.00054 0.00231 0.00118
O21 -0.00113 -0.00606 0.00237
O22 0.00057 -0.00068 -0.00060
O23 0.00013 -0.00419 -0.00192
O24 -0.00385 -0.00751 -0.00258
Na1 0.00059 -0.00829 0.00049
Na2 -0.00112 -0.00108 0.00038
Na3 0.00050 0.00069 0.00098
P1 -0.00666 -0.00307 -0.01417
V1 0.00896 -0.00687 0.01674
V2 0.00746 -0.00356 -0.00916
As1 -0.00124 0.00321 -0.00248
Nb1 0.00002 -0.00095 -0.00097
Nb2 -0.00627 -0.00054 0.00467
Cs1 0.00065 -0.00139 -0.00163
Cs2 0.00134 0.00105 0.00020
Cs3 -0.00066 0.05305 -0.00007
Cs4 0.00021 0.00153 -0.00097
Cs5 0.00010 -0.00117 0.00098
Cs6 0.00581 -0.00671 0.00837
Cs7 0.00064 0.00043 -0.00066
Cs8 -0.00497 -0.00755 -0.00541
Cs9 -0.00054 0.00148 -0.00189
Cs10 -0.00038 -0.00222 0.00066
Cs11 0.00004 -0.00097 -0.00082
Cs12 -0.00054 0.00296 0.00072
Cs13 0.00469 -0.00262 -0.00507
Cs14 -0.00071 -0.00007 0.00028
Cs15 -0.00210 -0.00277 0.00565

Cs3 moved by 0.00404 0.00004 0.01445; energy -123986.018488
O1 0.00100 0.00066 0.00163
O2 -0.00022 0.00060 -0.00271
O3 0.00000 -0.00239 0.00619
O4 -0.00200 0.00059 0.00635
O5 -0.00019 -0.00142 -0.00219
O6 0.00323 -0.00066 -0.00038
O7 0.00144 -0.00240 -0.00109
O8 -0.00046 0.00218 0.00337
O9 0.00010 0.00034 -0.00021
O10 -0.00119 -0.00019 -0.00017
O11 0.00092 0.00416 -0.00493
O12 0.00041 0.00294 0.00447
O13 -0.00145 -0.00128 0.00188
O14 -0.00053 -0.00027 -0.00235
O15 -0.00474 0.00101 -0.00059
O16 -0.00416 -0.00256 0.00116
O17 -0.00054 -0.00017 -0.00126
O18 0.00184 0.00180 0.00773
O19 -0.00019 0.00071 -0.00140
O20 -0.00081 0.00016 -0.00304
O21 0.00039 -0.00235 0.00554
O22 0.00137 0.00081 -0.00283
O23 -0.00307 -0.00165 0.00536
O24 0.00135 0.00088 0.00500
Na1 0.00008 -0.00096 -0.00228
Na2 -0.00100 -0.00051 0.00185
Na3 0.00023 0.00048 0.00669
P1 0.01081 0.01489 -0.00176
V1 0.01162 -0.02042 0.00826
V2 -0.00613 0.00987 0.00093
As1 -0.00062 0.00372 0.00158
Nb1 -0.00041 -0.00125 0.00327
Nb2 -0.00512 -0.00630 -0.00076
Cs1 0.00060 -0.00087 0.00012
Cs2 0.00135 0.00050 0.00195
Cs3 -0.01000 0.00141 -0.06023
Cs4 -0.00024 0.00056 0.00246
Cs5 0.00007 -0.00056 0.00237
Cs6 0.00572 -0.00994 0.00564
Cs7 0.00046 0.00045 0.00097
Cs8 0.00312 0.00650 0.00278
Cs9 0.00031 0.00042 -0.00021
Cs10 0.00026 0.00017 -0.00217
Cs11 0.00016 -0.00028 0.00057
Cs12 0.00209 -0.00009 -0.00348
Cs13 -0.00272 0.00477 0.00160
Cs14 -0.00059 -0.00018 0.00173
Cs15 -0.00253 -0.00393 0.00259

Cs3 moved by -0.00404 -0.00004 -0.01445; energy -123986.018468
O1 -0.00058 -0.00053 -0.00026
O2 0.00010 0.00022 0.00123
O3 0.00077 0.00300 -0.00673
O4 0.00156 -0.00313 -0.00468
O5 0.00107 -0.00011 0.00328
O6 -0.00040 0.00087 -0.00143
O7 0.00163 -0.00258 0.00248
O8 0.00080 -0.00254 -0.00452
O9 -0.00005 -0.00123 0.00475
O10 -0.00166 -0.00158 0.00507
O11 -0.00010 -0.00032 0.00120
O12 0.00023 -0.00275 -0.00433
O13 -0.00096 0.00431 0.00231
O14 0.00004 0.00071 0.00495
O15 0.00375 -0.00010 -0.00103
O16 0.00284 0.00130 -0.00021
O17 -0.00008 -0.00009 0.00198
O18 -0.00172 -0.00075 -0.00880
O19 -0.00074 0.00183 0.00167
O20 -0.00117 0.00160 0.00037
O21 0.00017 -0.00068 -0.00263
O22 -0.00037 -0.00118 0.00182
O23 0.00230 0.00186 -0.00856
O24 -0.00137 -0.00027 -0.00977
Na1 0.00146 -0.00195 0.00397
Na2 -0.00074 -0.00012 -0.00082
Na3 0.00168 -0.00146 -0.00279
P1 -0.01038 -0.01253 -0.00086
V1 -0.01110 0.01414 -0.00500
V2 0.00435 -0.01031 0.00100
As1 -0.00141 0.00386 -0.00641
Nb1 0.00073 -0.00086 -0.00550
Nb2 0.00415 0.00922 -0.00415
Cs1 0.00046 -0.00091 -0.00334
Cs2 0.00043 -0.00009 -0.00123
Cs3 0.00901 -0.00061 0.06203
Cs4 0.00031 0.00122 -0.00470
Cs5 -0.00034 -0.00021 -0.00035
Cs6 -0.00511 0.00974 -0.00606
Cs7 0.00080 0.00034 -0.00212
Cs8 -0.00350 -0.00602 -0.00086
Cs9 -0.00094 0.00096 -0.00340
Cs10 -0.00100 -0.00012 0.00326
Cs11 0.00002 -0.00040 -0.00210
Cs12 -0.00192 0.00036 0.00475
Cs13 0.00469 -0.00451 -0.00158
Cs14 -0.00093 -0.00024 -0.00206
Cs15 0.00323 0.00262 0.00014

Cs4 moved by 0.01500 0.00000 0.00000; energy -123986.018682
O1 -0.00333 -0.00011 0.00039
O2 0.00339 0.00088 -0.00167
O3 0.00030 0.00025 0.00044
O4 0.00078 -0.00135 -0.00065
O5 -0.00028 -0.00039 -0.00167
O6 0.00142 0.00011 -0.00095
O7 0.00151 -0.00064 -0.00015
O8 0.00031 -0.00043 -0.00052
O9 0.00082 -0.00288 0.00173
O10 0.00044 -0.00112 0.00191
O11 0.00047 0.00198 -0.00250
O12 0.00167 -0.00081 -0.00154
O13 -0.00091 0.00008 0.00269
O14 0.00168 -0.00086 0.00261
O15 -0.00041 0.00045 -0.00085
O16 -0.00270 -0.00146 0.00088
O17 0.00431 -0.00007 0.00121
O18 0.00007 0.00038 -0.00118
O19 -0.00142 0.00286 0.00102
O20 -0.00103 0.00098 -0.00079
O21 0.00308 -0.00076 -0.00134
O22 -0.00120 -0.00024 0.00126
O23 -0.00047 0.00000 -0.00144
O24 -0.00043 -0.00024 -0.00074
Na1 0.00024 -0.00138 0.00074
Na2 -0.00019 -0.00043 0.00051
Na3 0.00150 -0.00034 0.00193
P1 0.00349 0.00518 -0.00523
V1 0.00029 -0.00329 0.00232
V2 -0.00088 -0.00009 0.00044
As1 -0.00007 -0.00368 0.00698
Nb1 0.00251 -0.00824 -0.01143
Nb2 0.00470 0.00780 0.00538
Cs1 -0.00155 -0.00063 -0.00177
Cs2 0.00026 0.00046 0.00050
Cs3 -0.00119 0.00041 0.00073
Cs4 -0.03429 0.01030 0.00351
Cs5 -0.00064 -0.00062 0.00104
Cs6 0.00145 -0.00434 -0.00522
Cs7 0.00367 0.00315 -0.00394
Cs8 -0.00018 0.00028 0.00132
Cs9 0.00883 0.00177 -0.00205
Cs10 -0.00001 0.00017 0.00061
Cs11 0.00155 -0.00071 -0.00088
Cs12 0.00059 -0.00006 0.00070
Cs13 0.00104 -0.00268 0.00294
Cs14 0.00047 0.00104 0.00165
Cs15 0.00036 -0.00069 0.00103

Cs4 moved by -0.01500 0.00000 0.00000; energy -123986.018680
O1 0.00375 0.00025 0.00098
O2 -0.00346 -0.00008 0.00020
O3 0.00044 0.00039 -0.00094
O4 -0.00111 -0.00118 0.00204
O5 0.00118 -0.00114 0.00274
O6 0.00141 0.00010 -0.00085
O7 0.00158 -0.00434 0.00153
O8 0.00028 -0.00007 -0.00004
O9 -0.00088 0.00195 0.00274
O10 -0.00301 -0.00082 0.00307
O11 0.00035 0.00189 -0.00125
O12 -0.00101 0.00102 0.00164
O13 -0.00148 0.00298 0.00149
O14 -0.00245 0.00154 0.00002
O15 -0.00061 0.00047 -0.00076
O16 0.00141 0.00021 0.00007
O17 -0.00498 -0.00014 -0.00047
O18 0.00009 0.00066 0.00024
O19 0.00049 -0.00032 -0.00075
O20 -0.00093 0.00079 -0.00186
O21 -0.00267 -0.00235 0.00361
O22 0.00220 -0.00014 -0.00229
O23 -0.00053 0.00026 -0.00155
O24 0.00038 0.00082 -0.00412
Na1 0.00130 -0.00152 0.00096
Na2 -0.00157 -0.00020 0.00051
Na3 0.00039 -0.00062 0.00204
P1 -0.00324 -0.00303 0.00260
V1 0.00044 -0.00335 0.00104
V2 -0.00091 -0.00033 0.00141
As1 -0.00206 0.01119 -0.01172
Nb1 -0.00211 0.00619 0.00930
Nb2 -0.00563 -0.00495 -0.01032
Cs1 0.00260 -0.00115 -0.00144
Cs2 0.00153 -0.00004 0.00020
Cs3 0.00025 0.00072 0.00090
Cs4 0.03440 -0.00845 -0.00563
Cs5 0.00037 -0.00016 0.00097
Cs6 -0.00100 0.00437 0.00460
Cs7 -0.00244 -0.00243 0.00285
Cs8 -0.00015 0.00033 0.00061
Cs9 -0.00944 -0.00038 -0.00161
Cs10 -0.00073 -0.00012 0.00048
Cs11 -0.00137 0.00003 -0.00064
Cs12 -0.00042 0.00033 0.00057
Cs13 0.00102 0.00291 -0.00292
Cs14 -0.00200 -0.00145 -0.00196
Cs15 0.00031 -0.00065 0.00168

Cs4 moved by 0.00041 0.01499 0.00000; energy -123986.018686
O1 -0.00061 -0.00012 0.00021
O2 -0.00036 0.00374 -0.00309
O3 0.00050 0.00021 -0.00086
O4 0.00022 0.00431 0.00025
O5 0.00180 -0.00052 0.00273
O6 0.00155 0.00004 -0.00089
O7 0.00229 -0.00564 0.00105
O8 0.00031 0.00004 -0.00032
O9 -0.00186 -0.00126 -0.00023
O10 -0.00043 0.00064 0.00249
O11 0.00048 0.00154 -0.00200
O12 0.00055 -0.00148 -0.00132
O13 -0.00204 -0.00098 0.00332
O14 0.00010 0.00172 0.00068
O15 -0.00038 0.00045 -0.00083
O16 -0.00157 -0.00119 0.00070
O17 -0.00058 0.00034 -0.00154
O18 0.00014 0.00045 0.00010
O19 0.00062 -0.00237 -0.00093
O20 -0.00080 0.00069 -0.00087
O21 0.00069 -0.00002 0.00040
O22 0.00166 0.00268 -0.00203
O23 -0.00060 0.00064 -0.00153
O24 -0.00026 -0.00007 -0.00101
Na1 0.00070 -0.00077 0.00070
Na2 -0.00119 0.00043 0.00032
Na3 0.00072 -0.00109 0.00188
P1 0.00266 0.00397 -0.00470
V1 0.00021 -0.00342 0.00155
V2 -0.00117 -0.00071 0.00093
As1 -0.00825 0.01029 -0.00994
Nb1 -0.00827 0.00398 0.00969
Nb2 0.00508 0.00237 0.00699
Cs1 0.00054 0.00805 -0.00133
Cs2 0.00112 -0.00088 0.00011
Cs3 -0.00066 -0.00007 0.00053
Cs4 0.00858 -0.03483 -0.00199
Cs5 0.00016 0.00066 0.00087
Cs6 -0.00350 0.00372 0.00570
Cs7 0.00396 0.00144 -0.00358
Cs8 -0.00015 0.00040 0.00094
Cs9 -0.00077 -0.00183 -0.00155
Cs10 -0.00031 0.00059 0.00051
Cs11 -0.00013 0.00145 -0.00063
Cs12 0.00025 -0.00034 0.00057
Cs13 -0.00166 0.00345 -0.00462
Cs14 0.00032 -0.00011 0.00103
Cs15 0.00034 -0.00062 0.00153

Cs4 moved by -0.00041 -0.01499 0.00000; energy -123986.018658
O1 0.00104 0.00024 0.00115
O2 0.00029 -0.00311 0.00187
O3 0.00025 0.00043 0.00035
O4 -0.00050 -0.00688 0.00120
O5 -0.00093 -0.00102 -0.00166
O6 0.00127 0.00017 -0.00092
O7 0.00076 0.00065 0.00033
O8 0.00027 -0.00054 -0.00024
O9 0.00178 0.00015 0.00473
O10 -0.00236 -0.00248 0.00246
O11 0.00034 0.00233 -0.00175
O12 0.00012 0.00168 0.00143
O13 -0.00039 0.00407 0.00090
O14 -0.00070 -0.00114 0.00197
O15 -0.00064 0.00047 -0.00079
O16 0.00028 -0.00002 0.00024
O17 -0.00009 -0.00049 0.00232
O18 0.00001 0.00059 -0.00105
O19 -0.00155 0.00491 0.00120
O20 -0.00117 0.00107 -0.00178
O21 -0.00033 -0.00313 0.00195
O22 -0.00065 -0.00304 0.00101
O23 -0.00040 -0.00038 -0.00147
O24 0.00020 0.00065 -0.00386
Na1 0.00084 -0.00214 0.00100
Na2 -0.00056 -0.00107 0.00071
Na3 0.00117 0.00013 0.00210
P1 -0.00238 -0.00194 0.00211
V1 0.00052 -0.00321 0.00182
V2 -0.00063 0.00029 0.00093
As1 0.00631 -0.00269 0.00518
Nb1 0.00849 -0.00611 -0.01179
Nb2 -0.00609 0.00063 -0.01196
Cs1 0.00054 -0.00975 -0.00187
Cs2 0.00067 0.00130 0.00061
Cs3 -0.00029 0.00120 0.00113
Cs4 -0.00827 0.03679 -0.00052
Cs5 -0.00043 -0.00144 0.00115
Cs6 0.00406 -0.00368 -0.00640
Cs7 -0.00276 -0.00065 0.00246
Cs8 -0.00018 0.00021 0.00100
Cs9 0.00011 0.00320 -0.00206
Cs10 -0.00042 -0.00053 0.00059
Cs11 0.00032 -0.00214 -0.00090
Cs12 -0.00008 0.00061 0.00071
Cs13 0.00364 -0.00321 0.00456
Cs14 -0.00184 -0.00032 -0.00136
Cs15 0.00033 -0.00073 0.00119

Cs4 moved by 0.00404 0.00004 0.01445; energy -123986.018628
O1 -0.00208 -0.00052 0.00047
O2 0.00010 -0.00100 0.00371
O3 0.00123 0.00095 -0.00294
O4 -0.00236 -0.00385 0.00071
O5 -0.00157 -0.00017 -0.00167
O6 0.00184 0.00026 -0.00238
O7 0.00019 0.00004 0.00119
O8 0.00009 -0.00075 -0.00207
O9 -0.00014 -0.00395 0.00885
O10 -0.00298 -0.00118 0.00673
O11 0.00079 0.00262 -0.00422
O12 0.00086 -0.00110 -0.00257
O13 -0.00077 0.00352 0.00250
O14 0.00102 0.00058 0.00910
O15 -0.00087 0.00033 -0.00225
O16 0.00122 0.00069 0.00052
O17 0.00345 -0.00198 0.00154
O18 -0.00073 0.00013 -0.00394
O19 -0.00017 0.00013 -0.00036
O20 -0.00171 0.00036 -0.00376
O21 0.00020 -0.00127 0.00401
O22 0.00101 -0.00097 -0.00153
O23 -0.00005 -0.00008 -0.00300
O24 0.00039 0.00135 -0.00495
Na1 0.00065 -0.00144 0.00208
Na2 -0.00066 -0.00045 0.00157
Na3 0.00120 -0.00055 0.00334
P1 -0.00366 -0.00478 0.00315
V1 0.00075 -0.00318 0.00535
V2 -0.00134 -0.00014 0.00424
As1 0.00952 -0.00533 0.00280
Nb1 -0.00957 0.00576 -0.00258
Nb2 0.00803 0.01323 0.00216
Cs1 -0.00039 -0.00077 -0.00539
Cs2 0.00062 0.00038 0.00435
Cs3 -0.00083 0.00036 0.00440
Cs4 -0.00478 0.00268 -0.04046
Cs5 -0.00027 -0.00061 0.00257
Cs6 -0.00395 0.00527 0.00312
Cs7 -0.00219 -0.00159 -0.00075
Cs8 -0.00003 0.00032 0.00260
Cs9 0.00172 0.00145 -0.00510
Cs10 -0.00032 0.00002 0.00189
Cs11 0.00066 -0.00059 -0.00327
Cs12 0.00026 0.00008 0.00233
Cs13 0.00383 -0.00520 0.00315
Cs14 0.00153 0.00160 0.00192
Cs15 0.00029 -0.00071 0.00284

Cs4 moved by -0.00404 -0.00004 -0.01445; energy -123986.018660
O1 0.00254 0.00064 0.00089
O2 -0.00015 0.00152 -0.00486
O3 -0.00049 -0.00031 0.00243
O4 0.00193 0.00131 0.00046
O5 0.00243 -0.00135 0.00276
O6 0.00099 -0.00004 0.00057
O7 0.00288 -0.00501 0.00021
O8 0.00049 0.00024 0.00151
O9 0.00012 0.00305 -0.00444
O10 0.00019 -0.00067 -0.00177
O11 0.00003 0.00125 0.00048
O12 -0.00020 0.00132 0.00268
O13 -0.00163 -0.00046 0.00167
O14 -0.00153 -0.00010 -0.00647
O15 -0.00015 0.00059 0.00064
O16 -0.00252 -0.00192 0.00041
O17 -0.00409 0.00187 -0.00062
O18 0.00089 0.00091 0.00300
O19 -0.00077 0.00242 0.00064
O20 -0.00025 0.00141 0.00112
O21 0.00023 -0.00184 -0.00176
O22 0.00000 0.00059 0.00053
O23 -0.00095 0.00034 0.00001
O24 -0.00046 -0.00078 0.00007
Na1 0.00089 -0.00147 -0.00037
Na2 -0.00109 -0.00018 -0.00055
Na3 0.00070 -0.00042 0.00064
P1 0.00395 0.00693 -0.00572
V1 -0.00002 -0.00344 -0.00199
V2 -0.00046 -0.00029 -0.00238
As1 -0.01143 0.01277 -0.00761
Nb1 0.00987 -0.00786 0.00024
Nb2 -0.00913 -0.01050 -0.00708
Cs1 0.00144 -0.00103 0.00217
Cs2 0.00117 0.00004 -0.00359
Cs3 -0.00010 0.00077 -0.00280
Cs4 0.00488 -0.00048 0.03838
Cs5 -0.00001 -0.00017 -0.00056
Cs6 0.00451 -0.00529 -0.00373
Cs7 0.00344 0.00238 -0.00043
Cs8 -0.00029 0.00028 -0.00067
Cs9 -0.00238 -0.00007 0.00151
Cs10 -0.00042 0.00003 -0.00079
Cs11 -0.00047 -0.00010 0.00175
Cs12 -0.00008 0.00019 -0.00105
Cs13 -0.00185 0.00553 -0.00316
Cs14 -0.00301 -0.00199 -0.00224
Cs15 0.00038 -0.00063 -0.00013

Cs5 moved by 0.01500 0.00000 0.00000; energy -123986.018636
O1 0.00031 0.00005 0.00074
O2 0.00315 0.00073 -0.00175
O3 -0.00120 -0.00019 0.00210
O4 -0.00012 -0.00123 0.00066
O5 -0.00167 -0.00337 0.00169
O6 0.00562 0.00018 -0.00033
O7 0.00269 -0.00368 0.00241
O8 -0.00111 0.00222 -0.00026
O9 0.00019 -0.00055 0.00157
O10 -0.00196 -0.00229 0.00428
O11 0.00384 0.00299 -0.00336
O12 0.00038 -0.00012 -0.00066
O13 -0.00128 0.00157 0.00225
O14 -0.00076 -0.00008 -0.00143
O15 0.00541 0.00157 -0.00195
O16 -0.00060 -0.00061 0.00055
O17 0.00526 -0.00112 0.00020
O18 -0.00125 0.00034 -0.00354
O19 0.00100 -0.00110 -0.00121
O20 -0.00333 0.00409 0.00218
O21 0.00008 -0.00166 0.00131
O22 -0.00129 -0.00134 -0.00011
O23 -0.00089 0.00219 -0.00096
O24 -0.00011 0.00017 -0.00183
Na1 0.00144 -0.00122 0.00087
Na2 0.00624 -0.00008 0.00040
Na3 0.00267 -0.00083 0.00216
P1 0.00015 0.00108 -0.00167
V1 0.00301 -0.01427 0.01302
V2 0.00063 -0.00716 -0.00902
As1 0.00154 0.01345 -0.01120
Nb1 0.00201 0.01070 0.00746
Nb2 -0.00064 0.00158 -0.00187
Cs1 -0.00108 -0.00113 -0.00230
Cs2 -0.00113 0.00011 0.00037
Cs3 0.00019 0.00032 0.00084
Cs4 -0.00047 0.00120 -0.00113
Cs5 -0.04029 -0.00300 -0.00118
Cs6 0.00024 0.00000 -0.00058
Cs7 0.00308 -0.00301 0.00282
Cs8 0.00283 0.00284 0.00501
Cs9 0.00004 0.00086 -0.00179
Cs10 -0.00125 0.00053 0.00037
Cs11 0.00080 -0.00060 -0.00084
Cs12 -0.00043 -0.00023 0.00059
Cs13 0.00093 0.00003 0.00040
Cs14 0.00170 -0.00373 -0.00213
Cs15 0.00543 0.00379 -0.00314

Cs5 moved by -0.01500 0.00000 0.00000; energy -123986.018640
O1 0.00013 0.00007 0.00062
O2 -0.00326 0.00007 0.00028
O3 0.00194 0.00082 -0.00261
O4 -0.00011 -0.00127 0.00081
O5 0.00258 0.00181 -0.00060
O6 -0.00288 0.00004 -0.00151
O7 0.00058 -0.00128 -0.00115
O8 0.00170 -0.00272 -0.00030
O9 -0.00015 -0.00034 0.00296
O10 -0.00089 0.00052 0.00062
O11 -0.00254 0.00071 -0.00023
O12 0.00028 0.00033 0.00077
O13 -0.00111 0.00149 0.00192
O14 0.00026 0.00052 0.00405
O15 -0.00635 -0.00062 0.00031
O16 -0.00070 -0.00063 0.00039
O17 -0.00594 0.00090 0.00050
O18 0.00141 0.00070 0.00258
O19 -0.00230 0.00358 0.00133
O20 0.00120 -0.00230 -0.00483
O21 0.00021 -0.00155 0.00115
O22 0.00230 0.00099 -0.00091
O23 -0.00012 -0.00193 -0.00203
O24 0.00004 0.00039 -0.00303
Na1 0.00010 -0.00168 0.00084
Na2 -0.00795 -0.00054 0.00061
Na3 -0.00078 -0.00013 0.00182
P1 0.00013 0.00106 -0.00090
V1 -0.00231 0.00749 -0.00951
V2 -0.00235 0.00682 0.01099
As1 -0.00361 -0.00576 0.00627
Nb1 -0.00164 -0.01296 -0.00978
Nb2 -0.00032 0.00135 -0.00299
Cs1 0.00213 -0.00064 -0.00089
Cs2 0.00292 0.00028 0.00035
Cs3 -0.00113 0.00081 0.00079
Cs4 0.00054 0.00058 -0.00114
Cs5 0.03990 0.00256 0.00323
Cs6 0.00024 0.00007 0.00001
Cs7 -0.00184 0.00386 -0.00404
Cs8 -0.00313 -0.00219 -0.00300
Cs9 -0.00068 0.00052 -0.00182
Cs10 0.00052 -0.00048 0.00070
Cs11 -0.00061 -0.00008 -0.00068
Cs12 0.00061 0.00050 0.00069
Cs13 0.00110 0.00018 -0.00037
Cs14 -0.00322 0.00326 0.00177
Cs15 -0.00485 -0.00525 0.00597

Cs5 moved by 0.00041 0.01499 0.00000; energy -123986.018566
O1 0.00025 0.00011 0.00064
O2 0.00032 0.00527 -0.00414
O3 0.00149 0.00158 -0.00288
O4 -0.00018 -0.00169 0.00073
O5 -0.00216 -0.00202 0.00166
O6 0.00162 0.00357 0.00213
O7 0.00042 0.00155 0.00104
O8 0.00139 -0.00407 -0.00061
O9 -0.00008 -0.00019 0.00282
O10 -0.00258 -0.00131 0.00424
O11 0.00164 0.00580 -0.00265
O12 0.00049 0.00037 -0.00035
O13 -0.00117 0.00170 0.00214
O14 -0.00079 -0.00021 -0.00148
O15 0.00016 0.00268 -0.00148
O16 -0.00057 -0.00062 0.00054
O17 -0.00126 0.00233 0.00108
O18 0.00113 0.00126 0.00255
O19 -0.00142 0.00617 0.00080
O20 0.00212 0.00200 -0.00189
O21 0.00011 -0.00178 0.00135
O22 -0.00021 -0.00361 0.00024
O23 0.00034 -0.00398 -0.00179
O24 0.00010 0.00025 -0.00180
Na1 0.00047 -0.00223 0.00077
Na2 -0.00078 -0.00252 0.00048
Na3 0.00063 0.00118 0.00195
P1 0.00008 0.00109 -0.00174
V1 -0.01071 0.00258 -0.00672
V2 -0.00922 0.00526 0.00900
As1 0.00882 0.00480 -0.01094
Nb1 0.01167 0.00576 0.00759
Nb2 -0.00059 0.00184 -0.00246
Cs1 0.00037 -0.00281 -0.00090
Cs2 0.00145 0.01026 0.00085
Cs3 -0.00081 0.00134 0.00073
Cs4 -0.00020 0.00195 -0.00131
Cs5 -0.00400 -0.04915 0.00189
Cs6 0.00025 0.00003 -0.00010
Cs7 -0.00269 0.00205 -0.00348
Cs8 0.00215 -0.00017 0.00322
Cs9 -0.00010 0.00123 -0.00178
Cs10 -0.00001 -0.00148 0.00049
Cs11 0.00029 -0.00096 -0.00073
Cs12 0.00036 0.00106 0.00066
Cs13 0.00101 0.00011 -0.00003
Cs14 -0.00400 0.00252 0.00159
Cs15 0.00438 0.00103 -0.00191

Cs5 moved by -0.00041 -0.01499 0.00000; energy -123986.018577
O1 0.00018 0.00002 0.00072
O2 -0.00036 -0.00418 0.00239
O3 -0.00074 -0.00094 0.00236
O4 -0.00006 -0.00082 0.00075
O5 0.00301 0.00051 -0.00057
O6 0.00113 -0.00319 -0.00370
O7 0.00266 -0.00649 0.00033
O8 -0.00081 0.00355 0.00003
O9 0.00011 -0.00070 0.00171
O10 -0.00027 -0.00045 0.00066
O11 -0.00081 -0.00198 -0.00104
O12 0.00017 -0.00016 0.00046
O13 -0.00123 0.00136 0.00204
O14 0.00029 0.00065 0.00410
O15 -0.00111 -0.00201 0.00011
O16 -0.00073 -0.00062 0.00040
O17 0.00059 -0.00294 -0.00063
O18 -0.00098 -0.00023 -0.00350
O19 0.00046 -0.00369 -0.00059
O20 -0.00409 -0.00018 -0.00073
O21 0.00018 -0.00143 0.00111
O22 0.00123 0.00323 -0.00125
O23 -0.00133 0.00425 -0.00121
O24 -0.00016 0.00031 -0.00306
Na1 0.00107 -0.00067 0.00093
Na2 -0.00098 0.00187 0.00054
Na3 0.00126 -0.00215 0.00204
P1 0.00020 0.00105 -0.00084
V1 0.01159 -0.00919 0.01019
V2 0.00735 -0.00570 -0.00705
As1 -0.01076 0.00273 0.00601
Nb1 -0.01151 -0.00787 -0.00995
Nb2 -0.00036 0.00109 -0.00240
Cs1 0.00069 0.00104 -0.00227
Cs2 0.00035 -0.00973 -0.00010
Cs3 -0.00014 -0.00022 0.00090
Cs4 0.00028 -0.00017 -0.00098
Cs5 0.00377 0.04850 0.00016
Cs6 0.00023 0.00004 -0.00047
Cs7 0.00390 -0.00127 0.00229
Cs8 -0.00247 0.00075 -0.00128
Cs9 -0.00054 0.00015 -0.00183
Cs10 -0.00073 0.00153 0.00059
Cs11 -0.00011 0.00028 -0.00079
Cs12 -0.00018 -0.00079 0.00062
Cs13 0.00102 0.00010 0.00006
Cs14 0.00254 -0.00295 -0.00194
Cs15 -0.00378 -0.00237 0.00466

Cs5 moved by 0.00404 0.00004 0.01445; energy -123986.018543
O1 -0.00040 -0.00032 -0.00101
O2 0.00036 -0.00158 0.00358
O3 0.00097 0.00041 -0.00226
O4 -0.00005 -0.00105 -0.00067
O5 0.00187 0.00007 0.00492
O6 0.00324 0.00353 0.00646
O7 0.00329 -0.00199 0.00251
O8 -0.00111 0.00329 0.00137
O9 -0.00105 0.00084 -0.00184
O10 -0.00025 0.00022 0.00137
O11 -0.00020 0.00084 0.00316
O12 0.00101 -0.00098 -0.00286
O13 -0.00038 0.00066 -0.00030
O14 -0.00124 -0.00045 -0.00206
O15 0.00010 0.00014 0.00225
O16 -0.00055 -0.00044 -0.00149
O17 0.00085 -0.00114 0.00298
O18 -0.00135 0.00062 -0.00393
O19 -0.00114 0.00121 0.00314
O20 0.00193 0.00140 0.00490
O21 0.00040 -0.00123 -0.00054
O22 -0.00104 -0.00230 0.00283
O23 -0.00020 -0.00196 -0.00119
O24 0.00010 0.00039 -0.00519
Na1 0.00093 -0.00150 0.00220
Na2 0.00084 -0.00028 -0.00291
Na3 0.00123 -0.00033 -0.00039
P1 -0.00059 0.00157 0.00240
V1 0.01247 -0.01445 0.00891
V2 -0.01111 0.00528 0.00230
As1 -0.01041 -0.00278 -0.00220
Nb1 0.00983 0.01137 0.00470
Nb2 -0.00021 0.00171 0.00234
Cs1 0.00019 -0.00052 0.00608
Cs2 0.00043 0.00054 -0.00382
Cs3 -0.00038 0.00053 0.00221
Cs4 -0.00006 0.00084 0.00042
Cs5 -0.01308 -0.00030 -0.05206
Cs6 0.00014 0.00003 0.00120
Cs7 0.00446 -0.00335 0.00108
Cs8 0.00436 0.00321 0.00418
Cs9 -0.00013 0.00052 -0.00055
Cs10 -0.00085 -0.00018 0.00506
Cs11 0.00011 -0.00028 0.00090
Cs12 0.00001 0.00001 0.00204
Cs13 0.00112 0.00003 0.00180
Cs14 -0.00212 0.00057 -0.00254
Cs15 -0.00230 -0.00247 0.00049

Cs5 moved by -0.00404 -0.00004 -0.01445; energy -123986.018516
O1 0.00083 0.00044 0.00236
O2 -0.00040 0.00260 -0.00523
O3 -0.00023 0.00022 0.00177
O4 -0.00018 -0.00145 0.00215
O5 -0.00098 -0.00159 -0.00385
O6 -0.00052 -0.00298 -0.00789
O7 -0.00017 -0.00296 -0.00120
O8 0.00169 -0.00378 -0.00192
O9 0.00109 -0.00174 0.00637
O10 -0.00260 -0.00198 0.00351
O11 0.00114 0.00292 -0.00679
O12 -0.00035 0.00119 0.00296
O13 -0.00202 0.00241 0.00448
O14 0.00075 0.00091 0.00465
O15 -0.00102 0.00054 -0.00364
O16 -0.00075 -0.00079 0.00242
O17 -0.00154 0.00074 -0.00240
O18 0.00150 0.00043 0.00299
O19 0.00003 0.00124 -0.00300
O20 -0.00390 0.00040 -0.00750
O21 -0.00011 -0.00198 0.00299
O22 0.00205 0.00194 -0.00386
O23 -0.00080 0.00221 -0.00180
O24 -0.00016 0.00018 0.00034
Na1 0.00061 -0.00141 -0.00050
Na2 -0.00261 -0.00036 0.00393
Na3 0.00066 -0.00063 0.00436
P1 0.00086 0.00056 -0.00498
V1 -0.01155 0.00760 -0.00549
V2 0.00924 -0.00565 -0.00048
As1 0.00841 0.01036 -0.00256
Nb1 -0.00964 -0.01368 -0.00695
Nb2 -0.00074 0.00123 -0.00720
Cs1 0.00089 -0.00127 -0.00946
Cs2 0.00136 -0.00015 0.00452
Cs3 -0.00056 0.00060 -0.00058
Cs4 0.00014 0.00094 -0.00269
Cs5 0.01278 -0.00027 0.05390
Cs6 0.00035 0.00004 -0.00178
Cs7 -0.00327 0.00422 -0.00226
Cs8 -0.00458 -0.00254 -0.00220
Cs9 -0.00050 0.00085 -0.00306
Cs10 0.00010 0.00023 -0.00391
Cs11 0.00007 -0.00040 -0.00241
Cs12 0.00016 0.00026 -0.00076
Cs13 0.00091 0.00017 -0.00177
Cs14 0.00058 -0.00097 0.00223
Cs15 0.00297 0.00113 0.00218

Cs6 moved by 0.01500 0.00000 0.00000; energy -123986.018574
O1 0.01030 -0.00185 -0.00327
O2 0.00080 0.00041 -0.00042
O3 0.00326 0.00061 -0.00239
O4 -0.00525 -0.00247 0.00099
O5 0.00048 -0.00074 0.00003
O6 0.00241 -0.00014 -0.00012
O7 0.00222 -0.00231 0.00031
O8 0.00000 0.00006 -0.00056
O9 -0.00532 0.00002 0.00138
O10 0.00020 -0.00087 0.00125
O11 0.00038 0.00187 -0.00202
O12 -0.00533 0.00344 0.00370
O13 0.00119 0.00021 0.00193
O14 -0.00168 0.00019 0.00066
O15 -0.00144 0.00052 -0.00026
O16 0.00178 -0.00011 0.00077
O17 -0.00093 -0.00016 0.00077
O18 -0.00076 0.00054 -0.00121
O19 -0.00070 0.00136 -0.00001
O20 -0.00100 0.00082 -0.00153
O21 0.00265 -0.00175 0.00114
O22 0.00044 -0.00015 -0.00061
O23 0.00006 0.00030 -0.00144
O24 0.00159 0.00004 -0.00287
Na1 0.00090 0.00285 0.00478
Na2 -0.00086 -0.00030 0.00068
Na3 0.00095 -0.00050 0.00215
P1 -0.00475 0.00315 -0.00016
V1 0.00143 -0.00343 0.00209
V2 -0.00256 -0.00076 0.00114
As1 -0.00230 0.00345 -0.00134
Nb1 0.00107 -0.00119 -0.00069
Nb2 0.03637 0.00093 -0.00259
Cs1 0.00071 0.00084 -0.00452
Cs2 0.00089 0.00019 0.00027
Cs3 0.00036 -0.00495 0.00621
Cs4 0.00128 -0.00290 -0.00584
Cs5 -0.00013 -0.00038 0.00090
Cs6 -0.04902 0.00243 -0.00222
Cs7 0.00104 0.00038 -0.00052
Cs8 0.00043 0.00041 0.00164
Cs9 0.00254 0.00469 0.00074
Cs10 0.00131 -0.00254 -0.00240
Cs11 0.00255 -0.00386 0.00324
Cs12 0.00088 0.00198 -0.00114
Cs13 0.00239 0.00053 -0.00006
Cs14 -0.00095 -0.00018 -0.00004
Cs15 0.00010 -0.00071 0.00144

Cs6 moved by -0.01500 0.00000 0.00000; energy -123986.018574
O1 -0.00832 0.00192 0.00449
O2 -0.00092 0.00041 -0.00105
O3 -0.00252 0.00005 0.00182
O4 0.00496 -0.00012 0.00048
O5 0.00039 -0.00080 0.00107
O6 0.00045 0.00034 -0.00168
O7 0.00085 -0.00268 0.00108
O8 0.00058 -0.00056 0.00001
O9 0.00529 -0.00089 0.00305
O10 -0.00303 -0.00090 0.00368
O11 0.00043 0.00200 -0.00172
O12 0.00568 -0.00327 -0.00366
O13 -0.00358 0.00286 0.00224
O14 0.00117 0.00026 0.00192
O15 0.00041 0.00040 -0.00134
O16 -0.00302 -0.00112 0.00017
O17 0.00031 -0.00009 -0.00005
O18 0.00091 0.00051 0.00028
O19 -0.00023 0.00119 0.00028
O20 -0.00097 0.00094 -0.00114
O21 -0.00235 -0.00145 0.00132
O22 0.00057 -0.00021 -0.00041
O23 -0.00106 -0.00002 -0.00155
O24 -0.00163 0.00051 -0.00203
Na1 0.00071 -0.00576 -0.00308
Na2 -0.00089 -0.00033 0.00034
Na3 0.00094 -0.00047 0.00182
P1 0.00492 -0.00097 -0.00238
V1 -0.00069 -0.00321 0.00126
V2 0.00071 0.00032 0.00078
As1 0.00028 0.00416 -0.00352
Nb1 -0.00074 -0.00093 -0.00153
Nb2 -0.03733 0.00205 -0.00222
Cs1 0.00038 -0.00263 0.00131
Cs2 0.00090 0.00023 0.00045
Cs3 -0.00124 0.00611 -0.00462
Cs4 -0.00117 0.00473 0.00360
Cs5 -0.00014 -0.00039 0.00111
Cs6 0.04821 -0.00235 0.00183
Cs7 0.00022 0.00041 -0.00062
Cs8 -0.00074 0.00019 0.00027
Cs9 -0.00317 -0.00323 -0.00429
Cs10 -0.00206 0.00254 0.00344
Cs11 -0.00236 0.00311 -0.00469
Cs12 -0.00073 -0.00168 0.00238
Cs13 -0.00035 -0.00033 0.00010
Cs14 -0.00057 -0.00024 -0.00029
Cs15 0.00057 -0.00064 0.00128

Cs6 moved by 0.00041 0.01499 0.00000; energy -123986.018636
O1 -0.00226 0.00163 0.00086
O2 0.00016 0.00123 -0.00114
O3 0.00114 0.00352 -0.00085
O4 0.00225 0.00088 0.00064
O5 0.00043 -0.00053 0.00004
O6 0.00176 0.00054 -0.00103
O7 0.00164 -0.00139 0.00114
O8 0.00064 -0.00098 0.00013
O9 -0.00044 0.00152 0.00200
O10 -0.00151 0.00087 0.00079
O11 0.00036 0.00181 -0.00187
O12 -0.00110 0.00368 0.00157
O13 0.00125 0.00698 0.00122
O14 -0.00046 -0.00134 0.00089
O15 -0.00039 -0.00004 -0.00085
O16 0.00024 -0.00647 0.00048
O17 -0.00036 -0.00084 0.00035
O18 -0.00003 -0.00060 -0.00104
O19 -0.00037 0.00089 0.00022
O20 -0.00120 0.00083 -0.00174
O21 -0.00062 -0.00905 0.00171
O22 0.00045 -0.00027 -0.00059
O23 -0.00085 0.00169 -0.00071
O24 0.00026 -0.00559 -0.00358
Na1 0.00501 0.00315 0.00743
Na2 -0.00083 -0.00035 0.00053
Na3 0.00101 -0.00054 0.00199
P1 -0.00102 0.02638 -0.00063
V1 0.00025 -0.00250 0.00207
V2 -0.00157 -0.00229 0.00234
As1 -0.00151 0.00198 -0.00121
Nb1 0.00019 -0.00026 -0.00075
Nb2 0.00143 -0.00472 -0.00324
Cs1 0.00226 0.00024 -0.00563
Cs2 0.00084 0.00018 0.00041
Cs3 -0.00531 0.00728 -0.00803
Cs4 -0.00432 0.00462 0.00549
Cs5 -0.00017 -0.00039 0.00101
Cs6 0.00149 -0.04037 -0.00093
Cs7 0.00067 0.00000 -0.00050
Cs8 -0.00012 -0.00008 0.00117
Cs9 0.00403 0.00385 0.00084
Cs10 -0.00268 0.00081 0.00279
Cs11 -0.00318 0.00078 -0.00422
Cs12 0.00135 0.00151 -0.00099
Cs13 0.00163 0.00199 -0.00002
Cs14 -0.00078 0.00009 -0.00010
Cs15 0.00041 -0.00034 0.00154

Cs6 moved by -0.00041 -0.01499 0.00000; energy -123986.018631
O1 0.00269 -0.00148 0.00052
O2 -0.00028 -0.00041 -0.00034
O3 -0.00038 -0.00288 0.00026
O4 -0.00247 -0.00330 0.00083
O5 0.00045 -0.00101 0.00105
O6 0.00109 -0.00034 -0.00078
O7 0.00142 -0.00360 0.00025
O8 -0.00005 0.00048 -0.00068
O9 0.00049 -0.00243 0.00258
O10 -0.00134 -0.00263 0.00412
O11 0.00046 0.00206 -0.00187
O12 0.00174 -0.00351 -0.00149
O13 -0.00377 -0.00499 0.00304
O14 -0.00004 0.00178 0.00170
O15 -0.00063 0.00095 -0.00077
O16 -0.00164 0.00526 0.00046
O17 -0.00026 0.00058 0.00036
O18 0.00020 0.00164 0.00011
O19 -0.00056 0.00165 0.00005
O20 -0.00078 0.00093 -0.00093
O21 0.00095 0.00616 0.00073
O22 0.00056 -0.00008 -0.00044
O23 -0.00016 -0.00140 -0.00228
O24 -0.00034 0.00618 -0.00118
Na1 -0.00354 -0.00606 -0.00584
Na2 -0.00092 -0.00028 0.00049
Na3 0.00088 -0.00043 0.00199
P1 0.00135 -0.02435 -0.00199
V1 0.00048 -0.00413 0.00128
V2 -0.00026 0.00183 -0.00041
As1 -0.00051 0.00562 -0.00363
Nb1 0.00012 -0.00186 -0.00146
Nb2 -0.00244 0.00762 -0.00166
Cs1 -0.00123 -0.00201 0.00247
Cs2 0.00095 0.00024 0.00032
Cs3 0.00424 -0.00607 0.00946
Cs4 0.00431 -0.00281 -0.00763
Cs5 -0.00010 -0.00038 0.00100
Cs6 -0.00062 0.04108 0.00033
Cs7 0.00059 0.00079 -0.00065
Cs8 -0.00020 0.00069 0.00077
Cs9 -0.00458 -0.00247 -0.00440
Cs10 0.00197 -0.00071 -0.00172
Cs11 0.00341 -0.00144 0.00274
Cs12 -0.00116 -0.00126 0.00225
Cs13 0.00038 -0.00179 0.00005
Cs14 -0.00074 -0.00051 -0.00023
Cs15 0.00026 -0.00100 0.00116

Cs6 moved by 0.00404 0.00004 0.01445; energy -123986.018699
O1 -0.00089 -0.00017 0.00203
O2 0.00114 0.00052 -0.00298
O3 0.00346 0.00313 -0.00095
O4 -0.00163 -0.00142 0.00320
O5 -0.00023 -0.00106 -0.00278
O6 0.00461 -0.00042 -0.00194
O7 0.00174 -0.00156 -0.00140
O8 -0.00001 -0.00008 -0.00128
O9 0.00086 -0.00128 0.00568
O10 -0.00162 -0.00119 -0.00209
O11 0.00051 0.00216 -0.00338
O12 -0.00227 0.00278 0.00572
O13 -0.00069 0.00138 0.00470
O14 -0.00089 0.00009 -0.00041
O15 -0.00061 0.00041 -0.00139
O16 -0.00013 -0.00061 0.00295
O17 -0.00023 -0.00005 -0.00086
O18 -0.00061 0.00036 -0.00135
O19 -0.00050 0.00087 -0.00119
O20 -0.00268 -0.00036 -0.00558
O21 0.00065 -0.00247 0.00432
O22 0.00074 0.00040 -0.00203
O23 -0.00037 0.00279 -0.00279
O24 0.00057 -0.00035 0.00107
Na1 0.00408 0.00531 0.00348
Na2 -0.00045 -0.00026 0.00193
Na3 0.00145 -0.00073 0.00341
P1 -0.00026 0.00165 -0.00670
V1 0.00055 -0.00354 0.00324
V2 -0.00462 -0.00302 0.01148
As1 -0.00217 0.00261 0.00455
Nb1 -0.00021 -0.00120 0.00161
Nb2 0.00972 0.00055 -0.01003
Cs1 -0.00151 -0.00316 0.00037
Cs2 0.00054 0.00006 0.00183
Cs3 0.00442 -0.00913 0.00671
Cs4 -0.00441 0.00588 0.00235
Cs5 -0.00042 -0.00020 0.00254
Cs6 -0.01463 -0.00006 -0.02881
Cs7 0.00080 0.00039 0.00056
Cs8 0.00072 0.00043 0.00215
Cs9 0.00343 0.00479 -0.00130
Cs10 -0.00231 0.00170 -0.00006
Cs11 0.00445 -0.00466 0.00189
Cs12 -0.00096 -0.00089 -0.00016
Cs13 0.00137 0.00026 -0.00145
Cs14 -0.00074 -0.00010 0.00094
Cs15 0.00025 -0.00057 0.00221

Cs6 moved by -0.00404 -0.00004 -0.01445; energy -123986.018701
O1 0.00131 0.00030 -0.00068
O2 -0.00124 0.00030 0.00150
O3 -0.00276 -0.00262 -0.00007
O4 0.00140 -0.00107 -0.00173
O5 0.00110 -0.00048 0.00387
O6 -0.00183 0.00064 0.00014
O7 0.00133 -0.00340 0.00278
O8 0.00060 -0.00042 0.00072
O9 -0.00085 0.00038 -0.00112
O10 -0.00122 -0.00058 0.00707
O11 0.00031 0.00172 -0.00036
O12 0.00284 -0.00262 -0.00570
O13 -0.00170 0.00172 -0.00053
O14 0.00040 0.00036 0.00302
O15 -0.00041 0.00051 -0.00023
O16 -0.00115 -0.00064 -0.00201
O17 -0.00039 -0.00020 0.00159
O18 0.00077 0.00069 0.00039
O19 -0.00043 0.00168 0.00147
O20 0.00073 0.00215 0.00296
O21 -0.00036 -0.00077 -0.00187
O22 0.00027 -0.00077 0.00102
O23 -0.00063 -0.00257 -0.00019
O24 -0.00063 0.00092 -0.00598
Na1 -0.00258 -0.00833 -0.00178
Na2 -0.00130 -0.00038 -0.00091
Na3 0.00043 -0.00023 0.00056
P1 0.00049 0.00055 0.00418
V1 0.00018 -0.00310 0.00013
V2 0.00288 0.00262 -0.00978
As1 0.00014 0.00498 -0.00934
Nb1 0.00054 -0.00092 -0.00386
Nb2 -0.01073 0.00238 0.00521
Cs1 0.00254 0.00134 -0.00358
Cs2 0.00126 0.00037 -0.00111
Cs3 -0.00551 0.01055 -0.00524
Cs4 0.00441 -0.00401 -0.00460
Cs5 0.00015 -0.00058 -0.00054
Cs6 0.01542 0.00002 0.02887
Cs7 0.00046 0.00040 -0.00173
Cs8 -0.00106 0.00017 -0.00022
Cs9 -0.00401 -0.00335 -0.00232
Cs10 0.00159 -0.00165 0.00119
Cs11 -0.00417 0.00388 -0.00338
Cs12 0.00114 0.00116 0.00146
Cs13 0.00066 -0.00005 0.00149
Cs14 -0.00078 -0.00032 -0.00127
Cs15 0.00042 -0.00078 0.00051

Cs7 moved by 0.01500 0.00000 0.00000; energy -123986.018688
O1 0.00152 0.00011 0.00035
O2 0.00267 0.00065 -0.00069
O3 0.00026 0.00019 0.00012
O4 0.00021 -0.00188 0.00097
O5 -0.00551 -0.00155 -0.00002
O6 0.00265 -0.00011 -0.00162
O7 -0.00499 -0.00297 0.00050
O8 -0.00027 0.00020 0.00011
O9 0.00273 -0.00085 0.00284
O10 -0.00771 -0.00133 0.00236
O11 -0.00033 0.00157 -0.00127
O12 -0.00002 0.00045 0.00067
O13 -0.00181 0.00172 0.00254
O14 0.00110 0.00011 0.00078
O15 -0.00144 0.00050 -0.00135
O16 -0.00128 -0.00057 -0.00019
O17 0.00147 -0.00088 0.00038
O18 0.00005 0.00051 -0.00035
O19 0.00171 0.00133 -0.00027
O20 0.00155 0.00099 0.00087
O21 -0.00060 -0.00173 0.00153
O22 0.00307 0.00101 -0.00132
O23 -0.00016 0.00059 -0.00146
O24 -0.00021 0.00029 -0.00236
Na1 0.00083 -0.00144 0.00072
Na2 0.00206 0.00488 -0.00451
Na3 0.00121 -0.00279 -0.00235
P1 0.00125 0.00101 -0.00131
V1 0.00137 -0.00336 0.00132
V2 -0.00276 -0.00089 -0.00021
As1 0.02840 0.00457 -0.00234
Nb1 -0.00438 -0.00070 0.00013
Nb2 -0.00191 0.00205 -0.00467
Cs1 0.00293 -0.00382 -0.00346
Cs2 0.00263 0.00220 0.00318
Cs3 -0.00039 0.00055 0.00061
Cs4 0.00310 0.00421 -0.00497
Cs5 0.00232 -0.00378 0.00437
Cs6 0.00065 0.00006 -0.00023
Cs7 -0.03411 -0.00202 0.00334
Cs8 0.00021 0.00039 0.00055
Cs9 -0.00007 -0.00136 0.00118
Cs10 -0.00043 0.00001 0.00061
Cs11 0.00109 0.00337 0.00347
Cs12 0.00001 0.00016 0.00075
Cs13 0.00069 0.00009 -0.00007
Cs14 0.00057 -0.00112 -0.00045
Cs15 0.00005 -0.00066 0.00123

Cs7 moved by -0.01500 0.00000 0.00000; energy -123986.018672
O1 -0.00111 0.00001 0.00102
O2 -0.00189 0.00017 -0.00076
O3 0.00048 0.00044 -0.00062
O4 -0.00043 -0.00061 0.00051
O5 0.00619 0.00003 0.00114
O6 0.00020 0.00031 -0.00019
O7 0.00805 -0.00193 0.00090
O8 0.00086 -0.00070 -0.00067
O9 -0.00268 -0.00005 0.00164
O10 0.00468 -0.00044 0.00255
O11 0.00114 0.00230 -0.00248
O12 0.00068 -0.00025 -0.00057
O13 -0.00059 0.00135 0.00165
O14 -0.00159 0.00035 0.00177
O15 0.00042 0.00042 -0.00027
O16 -0.00003 -0.00067 0.00112
O17 -0.00202 0.00062 0.00034
O18 0.00010 0.00052 -0.00060
O19 -0.00263 0.00119 0.00053
O20 -0.00352 0.00079 -0.00347
O21 0.00088 -0.00148 0.00093
O22 -0.00206 -0.00138 0.00028
O23 -0.00084 -0.00033 -0.00152
O24 0.00014 0.00027 -0.00249
Na1 0.00071 -0.00146 0.00098
Na2 -0.00378 -0.00559 0.00560
Na3 0.00074 0.00184 0.00634
P1 -0.00096 0.00113 -0.00128
V1 -0.00064 -0.00327 0.00205
V2 0.00093 0.00045 0.00201
As1 -0.03051 0.00297 -0.00247
Nb1 0.00461 -0.00145 -0.00231
Nb2 0.00096 0.00088 -0.00016
Cs1 -0.00188 0.00199 0.00020
Cs2 -0.00085 -0.00174 -0.00241
Cs3 -0.00055 0.00058 0.00102
Cs4 -0.00301 -0.00235 0.00261
Cs5 -0.00260 0.00294 -0.00230
Cs6 -0.00017 0.00001 -0.00035
Cs7 0.03478 0.00292 -0.00454
Cs8 -0.00053 0.00022 0.00139
Cs9 -0.00053 0.00275 -0.00480
Cs10 -0.00031 0.00004 0.00048
Cs11 -0.00088 -0.00410 -0.00503
Cs12 0.00016 0.00011 0.00053
Cs13 0.00134 0.00012 0.00010
Cs14 -0.00208 0.00071 0.00013
Cs15 0.00061 -0.00068 0.00148

Cs7 moved by 0.00041 0.01499 0.00000; energy -123986.018644
O1 -0.00030 0.00061 0.00056
O2 0.00056 0.00274 -0.00056
O3 0.00032 0.00029 -0.00018
O4 0.00002 -0.00006 0.00113
O5 0.00147 0.00185 0.00079
O6 0.00170 0.00062 -0.00088
O7 -0.00057 -0.00085 0.00100
O8 0.00053 -0.00119 -0.00100
O9 -0.00017 0.00213 0.00147
O10 -0.00090 0.00170 0.00243
O11 0.00027 0.00102 -0.00130
O12 0.00056 -0.00013 -0.00031
O13 -0.00101 0.00087 0.00138
O14 -0.00058 -0.00462 0.00222
O15 -0.00043 -0.00012 -0.00081
O16 -0.00068 -0.00160 0.00035
O17 -0.00068 -0.00282 0.00032
O18 0.00004 0.00042 -0.00063
O19 0.00287 -0.00224 -0.00384
O20 -0.00059 0.00327 -0.00051
O21 0.00010 -0.00240 0.00187
O22 -0.00346 0.00277 0.00629
O23 -0.00058 0.00141 -0.00234
O24 -0.00003 -0.00002 -0.00248
Na1 0.00077 -0.00140 0.00094
Na2 0.00418 0.00198 -0.00429
Na3 -0.00142 -0.00023 0.00652
P1 0.00011 0.00254 -0.00124
V1 0.00029 -0.00215 0.00170
V2 -0.00146 -0.00185 0.00017
As1 -0.00044 -0.00154 -0.00272
Nb1 0.00149 0.02583 -0.00106
Nb2 -0.00013 -0.00011 -0.00087
Cs1 -0.00206 0.00104 0.00006
Cs2 0.00300 0.00056 0.00267
Cs3 -0.00049 0.00053 0.00088
Cs4 0.00293 0.00194 -0.00410
Cs5 -0.00347 0.00128 -0.00186
Cs6 0.00024 -0.00036 -0.00028
Cs7 -0.00270 -0.03969 -0.00409
Cs8 -0.00016 0.00006 0.00099
Cs9 -0.00226 0.00214 -0.00563
Cs10 -0.00037 0.00011 0.00060
Cs11 0.00370 0.00324 0.00455
Cs12 0.00010 0.00010 0.00069
Cs13 0.00107 0.00053 -0.00006
Cs14 -0.00176 0.00177 0.00006
Cs15 0.00037 -0.00002 0.00142

Cs7 moved by -0.00041 -0.01499 0.00000; energy -123986.018632
O1 0.00070 -0.00049 0.00080
O2 -0.00068 -0.00193 -0.00090
O3 0.00042 0.00034 -0.00033
O4 -0.00025 -0.00242 0.00034
O5 -0.00058 -0.00338 0.00032
O6 0.00113 -0.00041 -0.00093
O7 0.00366 -0.00419 0.00039
O8 0.00006 0.00069 0.00043
O9 0.00022 -0.00302 0.00296
O10 -0.00196 -0.00347 0.00246
O11 0.00055 0.00286 -0.00246
O12 0.00011 0.00033 0.00039
O13 -0.00139 0.00219 0.00280
O14 0.00007 0.00505 0.00048
O15 -0.00059 0.00104 -0.00081
O16 -0.00063 0.00036 0.00058
O17 -0.00002 0.00256 0.00040
O18 0.00012 0.00062 -0.00033
O19 -0.00386 0.00415 0.00429
O20 -0.00137 -0.00151 -0.00210
O21 0.00019 -0.00080 0.00058
O22 0.00440 -0.00237 -0.00698
O23 -0.00042 -0.00114 -0.00066
O24 -0.00003 0.00058 -0.00239
Na1 0.00077 -0.00150 0.00077
Na2 -0.00602 -0.00259 0.00537
Na3 0.00329 -0.00078 -0.00252
P1 0.00016 -0.00041 -0.00133
V1 0.00044 -0.00448 0.00168
V2 -0.00035 0.00141 0.00167
As1 -0.00161 0.00919 -0.00213
Nb1 -0.00107 -0.02784 -0.00116
Nb2 -0.00080 0.00303 -0.00392
Cs1 0.00315 -0.00280 -0.00331
Cs2 -0.00118 -0.00017 -0.00193
Cs3 -0.00045 0.00059 0.00076
Cs4 -0.00282 -0.00018 0.00180
Cs5 0.00326 -0.00204 0.00391
Cs6 0.00024 0.00043 -0.00028
Cs7 0.00413 0.04034 0.00244
Cs8 -0.00017 0.00055 0.00094
Cs9 0.00158 -0.00078 0.00197
Cs10 -0.00037 -0.00006 0.00050
Cs11 -0.00360 -0.00394 -0.00619
Cs12 0.00008 0.00016 0.00059
Cs13 0.00096 -0.00032 0.00008
Cs14 0.00022 -0.00218 -0.00038
Cs15 0.00030 -0.00133 0.00132

Cs7 moved by 0.00404 0.00004 0.01445; energy -123986.018691
O1 -0.00154 -0.00019 -0.00130
O2 0.00185 0.00055 0.00295
O3 0.00190 0.00172 -0.00434
O4 0.00065 0.00086 -0.00085
O5 0.00086 -0.00013 0.00465
O6 -0.00064 0.00061 -0.00246
O7 -0.00021 -0.00236 0.00369
O8 0.00042 -0.00094 -0.00093
O9 -0.00060 0.00074 0.00196
O10 -0.00438 -0.00165 0.00646
O11 0.00047 0.00261 -0.00214
O12 0.00192 -0.00160 -0.00331
O13 -0.00128 0.00123 0.00112
O14 0.00096 0.00126 0.00632
O15 -0.00107 0.00042 -0.00177
O16 -0.00126 -0.00043 -0.00139
O17 -0.00093 -0.00042 0.00219
O18 -0.00030 0.00017 -0.00252
O19 -0.00034 -0.00058 0.00362
O20 -0.00233 -0.00029 -0.00472
O21 -0.00018 -0.00115 -0.00011
O22 -0.00055 0.00153 0.00481
O23 -0.00024 -0.00176 -0.00337
O24 -0.00031 0.00040 -0.00469
Na1 0.00046 -0.00151 0.00206
Na2 -0.00503 -0.00351 0.00056
Na3 -0.00315 0.00292 0.00558
P1 0.00081 0.00092 0.00154
V1 0.00084 -0.00288 0.00337
V2 0.00118 0.00098 0.00991
As1 0.00626 0.00370 -0.01061
Nb1 0.00078 0.00089 -0.00843
Nb2 -0.00031 0.00035 0.00736
Cs1 -0.00122 0.00079 -0.00288
Cs2 0.00396 0.00255 0.00222
Cs3 -0.00088 0.00065 0.00243
Cs4 -0.00240 -0.00104 -0.00138
Cs5 0.00386 -0.00420 0.00266
Cs6 0.00040 0.00011 0.00086
Cs7 -0.00483 -0.00357 -0.03247
Cs8 -0.00043 0.00024 0.00209
Cs9 0.00194 -0.00318 0.00199
Cs10 -0.00013 -0.00011 0.00216
Cs11 0.00418 0.00585 0.00339
Cs12 0.00043 0.00022 0.00230
Cs13 0.00085 0.00017 0.00077
Cs14 -0.00069 -0.00016 -0.00140
Cs15 0.00025 -0.00080 0.00206

Cs7 moved by -0.00404 -0.00004 -0.01445; energy -123986.018701
O1 0.00198 0.00031 0.00268
O2 -0.00188 0.00026 -0.00445
O3 -0.00115 -0.00107 0.00383
O4 -0.00089 -0.00339 0.00234
O5 -0.00003 -0.00140 -0.00355
O6 0.00345 -0.00040 0.00064
O7 0.00328 -0.00264 -0.00232
O8 0.00017 0.00044 0.00038
O9 0.00076 -0.00172 0.00221
O10 0.00148 -0.00010 -0.00164
O11 0.00034 0.00126 -0.00158
O12 -0.00127 0.00182 0.00343
O13 -0.00112 0.00184 0.00306
O14 -0.00147 -0.00081 -0.00379
O15 0.00004 0.00050 0.00016
O16 -0.00004 -0.00081 0.00232
O17 0.00035 0.00017 -0.00146
O18 0.00046 0.00087 0.00158
O19 -0.00060 0.00309 -0.00337
O20 0.00033 0.00199 0.00237
O21 0.00047 -0.00206 0.00256
O22 0.00154 -0.00173 -0.00582
O23 -0.00076 0.00200 0.00037
O24 0.00025 0.00017 -0.00017
Na1 0.00108 -0.00140 -0.00036
Na2 0.00327 0.00288 0.00040
Na3 0.00498 -0.00384 -0.00161
P1 -0.00055 0.00122 -0.00412
V1 -0.00011 -0.00374 -0.00002
V2 -0.00298 -0.00141 -0.00798
As1 -0.00830 0.00391 0.00584
Nb1 -0.00051 -0.00305 0.00624
Nb2 -0.00062 0.00259 -0.01234
Cs1 0.00228 -0.00257 -0.00030
Cs2 -0.00211 -0.00209 -0.00150
Cs3 -0.00006 0.00049 -0.00079
Cs4 0.00248 0.00283 -0.00085
Cs5 -0.00405 0.00335 -0.00064
Cs6 0.00008 -0.00004 -0.00143
Cs7 0.00615 0.00450 0.03163
Cs8 0.00010 0.00036 -0.00016
Cs9 -0.00264 0.00466 -0.00568
Cs10 -0.00060 0.00016 -0.00107
Cs11 -0.00410 -0.00671 -0.00500
Cs12 -0.00026 0.00005 -0.00103
Cs13 0.00118 0.00004 -0.00073
Cs14 -0.00082 -0.00027 0.00107
Cs15 0.00042 -0.00055 0.00064

Cs8 moved by 0.01500 0.00000 0.00000; energy -123986.018670
O1 0.00059 0.00032 0.00181
O2 0.00048 0.00053 -0.00127
O3 -0.00291 -0.00170 0.00250
O4 0.00039 -0.00113 0.00076
O5 0.00227 -0.00077 0.00093
O6 -0.00597 0.00179 -0.00078
O7 0.00200 -0.00235 0.00070
O8 0.00219 -0.00108 -0.00030
O9 0.00004 -0.00041 0.00235
O10 -0.00129 -0.00082 0.00244
O11 0.00264 0.00219 -0.00218
O12 0.00301 -0.00013 -0.00028
O13 -0.00145 0.00174 0.00181
O14 -0.00026 0.00021 0.00133
O15 0.00100 -0.00085 -0.00094
O16 -0.00142 -0.00089 0.00082
O17 -0.00101 -0.00016 -0.00024
O18 0.00245 0.00072 -0.00013
O19 -0.00109 0.00159 0.00049
O20 -0.00552 -0.00058 -0.00213
O21 -0.00023 -0.00179 0.00096
O22 0.00008 -0.00055 0.00000
O23 -0.00373 -0.00083 -0.00148
O24 -0.00123 0.00031 -0.00291
Na1 0.00179 -0.00506 0.00531
Na2 -0.00115 -0.00210 -0.00380
Na3 0.00185 0.00280 -0.00110
P1 0.00133 0.00116 -0.00092
V1 -0.00363 -0.00111 0.00194
V2 0.03174 0.00275 -0.00054
As1 -0.00211 0.00345 -0.00235
Nb1 0.00110 -0.00104 -0.00126
Nb2 -0.00200 0.00160 -0.00345
Cs1 0.00053 -0.00089 -0.00140
Cs2 0.00271 -0.00225 0.00241
Cs3 0.00014 0.00531 0.00408
Cs4 0.00002 0.00091 -0.00100
Cs5 0.00284 0.00181 0.00477
Cs6 0.00082 0.00006 0.00048
Cs7 0.00100 0.00039 -0.00096
Cs8 -0.03562 -0.00427 -0.00054
Cs9 -0.00029 0.00073 -0.00187
Cs10 0.00509 0.00391 -0.00403
Cs11 0.00012 -0.00036 -0.00085
Cs12 0.00140 -0.00119 -0.00014
Cs13 0.00069 0.00020 0.00004
Cs14 -0.00107 -0.00018 -0.00021
Cs15 0.00168 -0.00197 0.00112

Cs8 moved by -0.01500 0.00000 0.00000; energy -123986.018675
O1 -0.00019 -0.00020 -0.00046
O2 -0.00061 0.00029 -0.00020
O3 0.00402 0.00232 -0.00297
O4 -0.00062 -0.00136 0.00072
O5 -0.00138 -0.00076 0.00012
O6 0.00817 -0.00153 -0.00106
O7 0.00106 -0.00263 0.00067
O8 -0.00159 0.00058 -0.00026
O9 0.00000 -0.00049 0.00220
O10 -0.00156 -0.00094 0.00244
O11 -0.00183 0.00165 -0.00156
O12 -0.00236 0.00036 0.00042
O13 -0.00094 0.00133 0.00236
O14 -0.00024 0.00024 0.00128
O15 -0.00210 0.00178 -0.00068
O16 0.00012 -0.00034 0.00011
O17 0.00039 -0.00009 0.00097
O18 -0.00229 0.00027 -0.00079
O19 0.00017 0.00096 -0.00021
O20 0.00379 0.00235 -0.00049
O21 0.00053 -0.00141 0.00149
O22 0.00093 0.00018 -0.00101
O23 0.00273 0.00100 -0.00151
O24 0.00118 0.00026 -0.00196
Na1 -0.00030 0.00212 -0.00358
Na2 -0.00066 0.00146 0.00482
Na3 0.00000 -0.00374 0.00506
P1 -0.00106 0.00098 -0.00165
V1 0.00445 -0.00541 0.00141
V2 -0.03327 -0.00304 0.00235
As1 0.00010 0.00415 -0.00245
Nb1 -0.00079 -0.00108 -0.00098
Nb2 0.00110 0.00131 -0.00147
Cs1 0.00053 -0.00088 -0.00181
Cs2 -0.00090 0.00272 -0.00173
Cs3 -0.00113 -0.00413 -0.00242
Cs4 0.00005 0.00088 -0.00128
Cs5 -0.00312 -0.00265 -0.00284
Cs6 -0.00035 0.00001 -0.00104
Cs7 0.00026 0.00040 -0.00020
Cs8 0.03527 0.00482 0.00243
Cs9 -0.00035 0.00065 -0.00173
Cs10 -0.00591 -0.00398 0.00525
Cs11 0.00007 -0.00032 -0.00067
Cs12 -0.00122 0.00149 0.00145
Cs13 0.00134 0.00001 -0.00002
Cs14 -0.00045 -0.00024 -0.00012
Cs15 -0.00102 0.00061 0.00159

Cs8 moved by 0.00041 0.01499 0.00000; energy -123986.018709
O1 0.00019 0.00060 0.00057
O2 0.00038 0.00105 -0.00043
O3 0.00040 0.00284 -0.00097
O4 0.00025 -0.00056 -0.00050
O5 0.00074 0.00061 0.00243
O6 0.00186 0.00189 -0.00082
O7 0.00160 -0.00128 0.00032
O8 0.00277 -0.01214 -0.00165
O9 0.00005 -0.00036 0.00229
O10 -0.00138 -0.00074 0.00301
O11 -0.00113 0.00572 0.00267
O12 0.00003 0.00301 -0.00040
O13 -0.00104 0.00134 0.00229
O14 -0.00027 0.00011 0.00124
O15 -0.00265 -0.00216 -0.00101
O16 -0.00083 -0.00112 0.00068
O17 -0.00030 -0.00067 0.00036
O18 -0.00057 -0.00599 0.00037
O19 -0.00027 0.00081 -0.00053
O20 -0.00068 0.00326 -0.00075
O21 -0.00021 -0.00227 0.00103
O22 0.00044 -0.00095 -0.00010
O23 -0.00248 0.00069 -0.00125
O24 -0.00007 -0.00102 -0.00197
Na1 -0.00258 -0.00019 -0.00355
Na2 -0.00263 -0.00132 0.00405
Na3 0.00423 0.00237 -0.00156
P1 0.00038 0.00200 -0.00171
V1 0.00264 0.02261 0.00524
V2 0.00076 -0.00392 0.00080
As1 -0.00186 0.00192 -0.00402
Nb1 0.00003 -0.00011 -0.00090
Nb2 -0.00038 -0.00036 -0.00183
Cs1 0.00052 -0.00097 -0.00152
Cs2 -0.00143 0.00244 -0.00172
Cs3 0.00384 0.00842 0.00629
Cs4 0.00001 0.00099 -0.00111
Cs5 0.00244 -0.00084 0.00338
Cs6 0.00037 -0.00035 -0.00017
Cs7 0.00073 0.00015 -0.00067
Cs8 -0.00572 -0.03065 -0.00571
Cs9 -0.00027 0.00078 -0.00174
Cs10 0.00370 0.00054 -0.00235
Cs11 0.00012 -0.00044 -0.00078
Cs12 -0.00105 0.00189 0.00145
Cs13 0.00103 0.00064 -0.00049
Cs14 -0.00072 0.00063 0.00034
Cs15 -0.00096 0.00107 0.00137

Cs8 moved by -0.00041 -0.01499 0.00000; energy -123986.018697
O1 0.00023 -0.00048 0.00080
O2 -0.00051 -0.00023 -0.00104
O3 0.00038 -0.00220 0.00045
O4 -0.00048 -0.00191 0.00197
O5 0.00014 -0.00213 -0.00135
O6 0.00098 -0.00168 -0.00100
O7 0.00147 -0.00370 0.00107
O8 -0.00219 0.01175 0.00109
O9 -0.00001 -0.00053 0.00226
O10 -0.00147 -0.00104 0.00188
O11 0.00197 -0.00245 -0.00668
O12 0.00061 -0.00280 0.00057
O13 -0.00136 0.00172 0.00189
O14 -0.00022 0.00033 0.00137
O15 0.00170 0.00309 -0.00060
O16 -0.00048 -0.00012 0.00026
O17 -0.00031 0.00041 0.00037
O18 0.00072 0.00695 -0.00140
O19 -0.00066 0.00173 0.00081
O20 -0.00127 -0.00150 -0.00192
O21 0.00050 -0.00094 0.00142
O22 0.00057 0.00059 -0.00091
O23 0.00146 -0.00035 -0.00175
O24 0.00000 0.00158 -0.00290
Na1 0.00415 -0.00267 0.00529
Na2 0.00089 0.00073 -0.00302
Na3 -0.00228 -0.00335 0.00548
P1 -0.00011 0.00015 -0.00086
V1 -0.00200 -0.02963 -0.00195
V2 -0.00260 0.00341 0.00108
As1 -0.00017 0.00568 -0.00080
Nb1 0.00029 -0.00201 -0.00134
Nb2 -0.00054 0.00325 -0.00311
Cs1 0.00054 -0.00080 -0.00170
Cs2 0.00317 -0.00202 0.00240
Cs3 -0.00464 -0.00715 -0.00448
Cs4 0.00006 0.00079 -0.00117
Cs5 -0.00274 0.00010 -0.00138
Cs6 0.00011 0.00042 -0.00041
Cs7 0.00053 0.00064 -0.00048
Cs8 0.00532 0.03197 0.00790
Cs9 -0.00036 0.00059 -0.00187
Cs10 -0.00449 -0.00045 0.00348
Cs11 0.00007 -0.00024 -0.00075
Cs12 0.00120 -0.00164 -0.00015
Cs13 0.00100 -0.00043 0.00053
Cs14 -0.00080 -0.00105 -0.00069
Cs15 0.00166 -0.00242 0.00134

Cs8 moved by 0.00404 0.00004 0.01445; energy -123986.018694
O1 0.00307 0.00020 -0.00011
O2 -0.00140 0.00053 -0.00305
O3 -0.00259 -0.00236 0.00738
O4 -0.00030 -0.00398 -0.00067
O5 0.00036 -0.00007 -0.00367
O6 -0.00080 0.00055 0.00184
O7 0.00131 -0.00370 -0.00214
O8 0.00084 0.00029 0.00218
O9 -0.00086 0.00082 -0.00275
O10 -0.00097 -0.00022 -0.00114
O11 -0.00078 0.00171 0.00520
O12 0.00383 -0.00286 0.00017
O13 -0.00151 0.00189 0.00117
O14 -0.00056 0.00004 -0.00124
O15 -0.00139 -0.00008 0.00091
O16 -0.00096 -0.00050 -0.00009
O17 -0.00096 -0.00022 -0.00083
O18 0.00267 0.00342 0.00687
O19 -0.00028 0.00045 -0.00071
O20 0.00106 0.00215 0.00393
O21 -0.00005 -0.00154 0.00048
O22 0.00086 0.00036 -0.00092
O23 -0.00150 0.00004 0.00041
O24 -0.00043 0.00039 -0.00261
Na1 0.00528 -0.00731 0.00465
Na2 -0.00543 0.00301 0.00549
Na3 -0.00228 -0.00313 0.00214
P1 0.00066 0.00076 -0.00057
V1 0.00056 0.00059 -0.00803
V2 0.00779 0.00067 -0.00908
As1 0.00093 0.00465 0.00586
Nb1 0.00049 -0.00072 0.00137
Nb2 -0.00489 0.00535 0.00896
Cs1 0.00101 -0.00101 0.00014
Cs2 0.00373 -0.00266 0.00123
Cs3 0.00303 0.00790 0.00260
Cs4 0.00038 0.00086 0.00044
Cs5 0.00448 0.00224 0.00412
Cs6 0.00107 0.00022 0.00092
Cs7 0.00032 0.00043 0.00056
Cs8 -0.01128 -0.00741 -0.03173
Cs9 -0.00056 0.00071 -0.00056
Cs10 -0.00343 -0.00199 -0.00033
Cs11 -0.00024 -0.00042 0.00075
Cs12 -0.00055 0.00095 -0.00054
Cs13 0.00077 -0.00026 0.00078
Cs14 -0.00085 -0.00018 0.00045
Cs15 0.00034 -0.00059 -0.00024

Cs8 moved by -0.00404 -0.00004 -0.01445; energy -123986.018670
O1 -0.00260 -0.00007 0.00148
O2 0.00129 0.00028 0.00158
O3 0.00346 0.00297 -0.00776
O4 0.00007 0.00144 0.00213
O5 0.00052 -0.00144 0.00459
O6 0.00353 -0.00033 -0.00364
O7 0.00176 -0.00127 0.00354
O8 -0.00026 -0.00075 -0.00275
O9 0.00089 -0.00170 0.00724
O10 -0.00188 -0.00156 0.00603
O11 0.00161 0.00194 -0.00903
O12 -0.00312 0.00296 0.00045
O13 -0.00090 0.00119 0.00301
O14 0.00007 0.00040 0.00382
O15 0.00034 0.00100 -0.00253
O16 -0.00035 -0.00074 0.00104
O17 0.00034 -0.00004 0.00154
O18 -0.00250 -0.00241 -0.00774
O19 -0.00065 0.00210 0.00097
O20 -0.00295 -0.00038 -0.00659
O21 0.00034 -0.00167 0.00198
O22 0.00015 -0.00072 -0.00011
O23 0.00052 0.00024 -0.00339
O24 0.00037 0.00017 -0.00223
Na1 -0.00366 0.00428 -0.00291
Na2 0.00376 -0.00370 -0.00449
Na3 0.00417 0.00216 0.00189
P1 -0.00038 0.00137 -0.00204
V1 0.00020 -0.00717 0.01138
V2 -0.00959 -0.00109 0.01085
As1 -0.00296 0.00296 -0.01074
Nb1 -0.00018 -0.00140 -0.00358
Nb2 0.00387 -0.00237 -0.01365
Cs1 0.00005 -0.00077 -0.00335
Cs2 -0.00198 0.00312 -0.00050
Cs3 -0.00391 -0.00662 -0.00095
Cs4 -0.00030 0.00093 -0.00272
Cs5 -0.00485 -0.00309 -0.00215
Cs6 -0.00057 -0.00015 -0.00149
Cs7 0.00093 0.00036 -0.00171
Cs8 0.01070 0.00826 0.03323
Cs9 -0.00008 0.00068 -0.00305
Cs10 0.00269 0.00204 0.00137
Cs11 0.00042 -0.00027 -0.00227
Cs12 0.00073 -0.00069 0.00179
Cs13 0.00125 0.00046 -0.00075
Cs14 -0.00067 -0.00024 -0.00076
Cs15 0.00032 -0.00075 0.00295

Cs9 moved by 0.01500 0.00000 0.00000; energy -123986.018574
O1 0.00563 -0.00043 0.00017
O2 -0.00193 -0.00004 0.00014
O3 0.00046 0.00044 -0.00119
O4 0.00163 0.00082 -0.00013
O5 0.00071 -0.00098 0.00259
O6 0.00152 0.00011 -0.00099
O7 0.00129 -0.00384 0.00131
O8 0.00024 -0.00005 -0.00026
O9 -0.00138 0.00145 0.00235
O10 0.00488 0.00582 -0.00372
O11 0.00040 0.00193 -0.00155
O12 -0.00160 0.00123 0.00213
O13 -0.00206 0.00385 0.00158
O14 0.00690 0.00702 0.00322
O15 -0.00051 0.00046 -0.00090
O16 0.00472 -0.00114 0.00190
O17 -0.00369 -0.00001 0.00009
O18 0.00000 0.00067 0.00017
O19 0.00033 -0.00069 -0.00089
O20 -0.00100 0.00074 -0.00186
O21 0.00535 -0.00233 0.00349
O22 0.00135 0.00062 -0.00300
O23 -0.00048 0.00030 -0.00169
O24 0.00032 0.00164 -0.00518
Na1 0.00153 -0.00153 0.00103
Na2 -0.00139 -0.00010 0.00055
Na3 0.00050 -0.00070 0.00213
P1 -0.00049 -0.01094 0.00815
V1 0.00035 -0.00342 0.00131
V2 -0.00102 -0.00039 0.00164
As1 0.00261 0.00819 -0.00865
Nb1 0.00389 0.00221 0.00745
Nb2 0.00268 -0.01146 -0.01133
Cs1 0.00186 -0.00085 -0.00175
Cs2 0.00126 -0.00003 0.00044
Cs3 0.00053 0.00076 0.00118
Cs4 0.00916 0.00019 -0.00154
Cs5 0.00023 -0.00018 0.00110
Cs6 0.00309 0.00422 0.00274
Cs7 0.00085 -0.00154 0.00174
Cs8 -0.00013 0.00035 0.00071
Cs9 -0.04833 -0.00563 -0.00220
Cs10 -0.00090 -0.00017 0.00058
Cs11 -0.00199 0.00087 -0.00092
Cs12 -0.00122 0.00033 0.00051
Cs13 0.00455 0.00373 -0.00300
Cs14 -0.00101 -0.00094 -0.00154
Cs15 0.00033 -0.00066 0.00187

Cs9 moved by -0.01500 0.00000 0.00000; energy -123986.018583
O1 -0.00515 0.00052 0.00115
O2 0.00179 0.00087 -0.00163
O3 0.00028 0.00020 0.00069
O4 -0.00162 -0.00335 0.00142
O5 0.00016 -0.00056 -0.00150
O6 0.00130 0.00011 -0.00083
O7 0.00177 -0.00116 0.00009
O8 0.00035 -0.00045 -0.00030
O9 0.00147 -0.00235 0.00218
O10 -0.00789 -0.00789 0.00889
O11 0.00042 0.00195 -0.00219
O12 0.00226 -0.00102 -0.00201
O13 -0.00036 -0.00080 0.00262
O14 -0.00711 -0.00621 -0.00038
O15 -0.00051 0.00045 -0.00072
O16 -0.00607 -0.00013 -0.00096
O17 0.00307 -0.00026 0.00062
O18 0.00016 0.00036 -0.00111
O19 -0.00125 0.00321 0.00116
O20 -0.00096 0.00102 -0.00079
O21 -0.00549 -0.00070 -0.00135
O22 -0.00033 -0.00098 0.00197
O23 -0.00052 -0.00004 -0.00130
O24 -0.00040 -0.00109 0.00033
Na1 0.00001 -0.00138 0.00067
Na2 -0.00037 -0.00053 0.00047
Na3 0.00139 -0.00026 0.00185
P1 0.00087 0.01320 -0.01083
V1 0.00038 -0.00321 0.00205
V2 -0.00077 -0.00003 0.00022
As1 -0.00462 -0.00065 0.00385
Nb1 -0.00358 -0.00428 -0.00959
Nb2 -0.00372 0.01425 0.00637
Cs1 -0.00079 -0.00092 -0.00146
Cs2 0.00053 0.00045 0.00029
Cs3 -0.00147 0.00037 0.00044
Cs4 -0.00911 0.00157 -0.00069
Cs5 -0.00050 -0.00060 0.00092
Cs6 -0.00262 -0.00423 -0.00337
Cs7 0.00039 0.00232 -0.00289
Cs8 -0.00019 0.00026 0.00123
Cs9 0.04773 0.00695 -0.00129
Cs10 0.00017 0.00022 0.00051
Cs11 0.00217 -0.00156 -0.00062
Cs12 0.00139 -0.00007 0.00080
Cs13 -0.00250 -0.00345 0.00298
Cs14 -0.00050 0.00051 0.00121
Cs15 0.00034 -0.00069 0.00084

Cs9 moved by 0.00041 0.01499 0.00000; energy -123986.018524
O1 0.00225 0.00129 0.00131
O2 -0.00186 -0.00023 0.00056
O3 0.00055 0.00011 -0.00087
O4 -0.00013 0.00432 0.00093
O5 0.00040 -0.00095 0.00342
O6 0.00164 -0.00004 -0.00072
O7 0.00135 -0.00556 0.00142
O8 0.00028 0.00011 -0.00015
O9 0.00198 -0.00279 0.00165
O10 0.00412 0.00562 -0.00353
O11 0.00040 0.00147 -0.00165
O12 0.00148 -0.00238 -0.00229
O13 0.00158 -0.00142 0.00238
O14 0.00659 0.00855 0.00294
O15 -0.00049 0.00046 -0.00065
O16 -0.00157 0.00892 -0.00659
O17 -0.00235 0.00000 0.00004
O18 0.00023 0.00044 0.00043
O19 0.00002 -0.00146 -0.00072
O20 -0.00073 0.00077 -0.00068
O21 0.00166 0.00360 -0.00006
O22 0.00110 0.00222 -0.00210
O23 -0.00054 0.00071 -0.00140
O24 0.00188 0.00007 0.00069
Na1 0.00053 -0.00047 0.00060
Na2 -0.00117 0.00037 0.00025
Na3 0.00068 -0.00102 0.00169
P1 -0.01388 0.00538 -0.01094
V1 0.00031 -0.00340 0.00107
V2 -0.00131 -0.00078 0.00082
As1 0.00361 0.00982 -0.01083
Nb1 0.00349 0.00061 0.00704
Nb2 -0.01331 0.00701 0.00751
Cs1 0.00051 0.00071 -0.00118
Cs2 0.00108 -0.00031 0.00011
Cs3 -0.00074 -0.00021 0.00063
Cs4 0.00136 -0.00166 -0.00066
Cs5 0.00004 0.00015 0.00079
Cs6 0.00424 0.00320 0.00288
Cs7 -0.00141 0.00187 -0.00399
Cs8 -0.00012 0.00040 0.00096
Cs9 -0.00792 -0.05579 0.00848
Cs10 0.00000 0.00147 0.00010
Cs11 -0.00030 0.00910 0.00064
Cs12 0.00027 -0.00165 0.00015
Cs13 0.00529 0.00236 -0.00265
Cs14 -0.00140 -0.00040 0.00096
Cs15 0.00031 -0.00061 0.00119

Cs9 moved by -0.00041 -0.01499 0.00000; energy -123986.018505
O1 -0.00181 -0.00141 -0.00014
O2 0.00174 0.00104 -0.00203
O3 0.00019 0.00052 0.00037
O4 -0.00006 -0.00688 0.00051
O5 0.00048 -0.00060 -0.00235
O6 0.00118 0.00025 -0.00109
O7 0.00174 0.00058 -0.00005
O8 0.00031 -0.00061 -0.00041
O9 -0.00195 0.00185 0.00288
O10 -0.00730 -0.00768 0.00877
O11 0.00042 0.00241 -0.00210
O12 -0.00083 0.00260 0.00241
O13 -0.00395 0.00451 0.00183
O14 -0.00667 -0.00781 -0.00007
O15 -0.00053 0.00046 -0.00096
O16 0.00013 -0.00963 0.00701
O17 0.00172 -0.00025 0.00068
O18 -0.00007 0.00060 -0.00136
O19 -0.00096 0.00402 0.00099
O20 -0.00124 0.00100 -0.00197
O21 -0.00138 -0.00673 0.00246
O22 -0.00009 -0.00259 0.00109
O23 -0.00045 -0.00046 -0.00159
O24 -0.00193 0.00051 -0.00554
Na1 0.00101 -0.00243 0.00109
Na2 -0.00058 -0.00100 0.00078
Na3 0.00121 0.00006 0.00228
P1 0.01397 -0.00332 0.00823
V1 0.00042 -0.00323 0.00228
V2 -0.00048 0.00037 0.00103
As1 -0.00571 -0.00225 0.00609
Nb1 -0.00315 -0.00274 -0.00924
Nb2 0.01252 -0.00402 -0.01250
Cs1 0.00055 -0.00249 -0.00203
Cs2 0.00071 0.00073 0.00061
Cs3 -0.00020 0.00134 0.00100
Cs4 -0.00129 0.00346 -0.00163
Cs5 -0.00031 -0.00093 0.00122
Cs6 -0.00383 -0.00314 -0.00351
Cs7 0.00269 -0.00106 0.00288
Cs8 -0.00020 0.00021 0.00097
Cs9 0.00730 0.05688 -0.01179
Cs10 -0.00074 -0.00142 0.00098
Cs11 0.00048 -0.00973 -0.00213
Cs12 -0.00009 0.00191 0.00115
Cs13 -0.00319 -0.00216 0.00265
Cs14 -0.00011 -0.00003 -0.00130
Cs15 0.00036 -0.00074 0.00152

Cs9 moved by 0.00404 0.00004 0.01445; energy -123986.018554
O1 0.00220 0.00046 0.00398
O2 0.00084 0.00078 -0.00123
O3 0.00084 0.00086 -0.00246
O4 0.00002 -0.00175 0.00377
O5 0.00092 -0.00008 -0.00158
O6 0.00119 0.00007 -0.00231
O7 0.00199 -0.00152 0.00057
O8 0.00045 -0.00067 -0.00192
O9 -0.00009 -0.00047 0.00873
O10 -0.00534 -0.00559 0.00808
O11 0.00091 0.00261 -0.00425
O12 0.00042 -0.00030 -0.00094
O13 -0.00360 0.00500 0.00319
O14 0.00591 0.00589 0.00702
O15 0.00000 0.00072 -0.00227
O16 0.00285 -0.00623 0.00745
O17 -0.00255 -0.00040 -0.00006
O18 -0.00043 0.00029 -0.00283
O19 -0.00020 -0.00051 -0.00127
O20 -0.00185 0.00027 -0.00422
O21 0.00173 -0.00387 0.00582
O22 -0.00124 -0.00110 -0.00474
O23 -0.00067 -0.00019 -0.00303
O24 -0.00143 0.00171 -0.00605
Na1 0.00112 -0.00162 0.00175
Na2 -0.00100 -0.00034 0.00171
Na3 0.00091 -0.00076 0.00371
P1 0.00969 -0.01141 0.00803
V1 -0.00029 -0.00345 0.00484
V2 -0.00043 0.00020 0.00420
As1 -0.00416 0.00026 0.00155
Nb1 0.00640 0.00476 0.00564
Nb2 -0.00831 0.00832 -0.00642
Cs1 0.00070 -0.00085 -0.00366
Cs2 0.00096 0.00011 0.00203
Cs3 -0.00002 0.00069 0.00246
Cs4 0.00230 0.00094 -0.00450
Cs5 -0.00002 -0.00031 0.00228
Cs6 0.00342 0.00361 0.00037
Cs7 0.00360 -0.00391 0.00312
Cs8 -0.00022 0.00038 0.00216
Cs9 -0.01360 0.00828 -0.04746
Cs10 -0.00069 -0.00042 0.00196
Cs11 -0.00052 -0.00053 -0.00432
Cs12 -0.00011 0.00026 0.00652
Cs13 -0.00060 -0.00117 -0.00130
Cs14 -0.00252 0.00168 0.00275
Cs15 0.00051 -0.00073 0.00312

Cs9 moved by -0.00404 -0.00004 -0.01445; energy -123986.018607
O1 -0.00173 -0.00048 -0.00276
O2 -0.00099 0.00003 -0.00023
O3 -0.00009 -0.00022 0.00195
O4 -0.00020 -0.00078 -0.00236
O5 -0.00002 -0.00144 0.00269
O6 0.00163 0.00015 0.00051
O7 0.00108 -0.00348 0.00083
O8 0.00014 0.00016 0.00136
O9 0.00015 -0.00045 -0.00419
O10 0.00234 0.00368 -0.00311
O11 -0.00009 0.00126 0.00050
O12 0.00025 0.00049 0.00102
O13 0.00122 -0.00195 0.00098
O14 -0.00612 -0.00514 -0.00424
O15 -0.00102 0.00020 0.00066
O16 -0.00427 0.00535 -0.00675
O17 0.00191 0.00014 0.00079
O18 0.00059 0.00075 0.00188
O19 -0.00073 0.00304 0.00154
O20 -0.00011 0.00150 0.00157
O21 -0.00173 0.00084 -0.00359
O22 0.00221 0.00071 0.00367
O23 -0.00032 0.00045 0.00004
O24 0.00138 -0.00116 0.00120
Na1 0.00041 -0.00128 -0.00004
Na2 -0.00076 -0.00029 -0.00069
Na3 0.00097 -0.00021 0.00027
P1 -0.00958 0.01378 -0.01068
V1 0.00103 -0.00318 -0.00148
V2 -0.00137 -0.00063 -0.00234
As1 0.00212 0.00733 -0.00645
Nb1 -0.00597 -0.00676 -0.00782
Nb2 0.00733 -0.00534 0.00167
Cs1 0.00036 -0.00092 0.00044
Cs2 0.00083 0.00030 -0.00131
Cs3 -0.00093 0.00044 -0.00083
Cs4 -0.00221 0.00084 0.00221
Cs5 -0.00025 -0.00047 -0.00027
Cs6 -0.00298 -0.00360 -0.00094
Cs7 -0.00228 0.00460 -0.00419
Cs8 -0.00010 0.00023 -0.00022
Cs9 0.01319 -0.00754 0.04424
Cs10 -0.00004 0.00048 -0.00087
Cs11 0.00070 -0.00015 0.00278
Cs12 0.00030 0.00001 -0.00532
Cs13 0.00262 0.00136 0.00136
Cs14 0.00097 -0.00207 -0.00304
Cs15 0.00016 -0.00061 -0.00041

Cs10 moved by 0.01500 0.00000 0.00000; energy -123986.018641
O1 0.00483 -0.00038 0.00022
O2 -0.00004 0.00040 -0.00064
O3 0.00043 0.00333 -0.00306
O4 -0.00057 -0.00243 0.00070
O5 0.00036 -0.00074 0.00100
O6 0.00745 -0.00129 -0.00055
O7 0.00154 -0.00256 0.00091
O8 -0.00101 0.00192 0.00056
O9 -0.00051 -0.00026 0.00028
O10 -0.00145 -0.00090 0.00284
O11 -0.00105 0.00140 0.00023
O12 -0.00158 -0.00279 -0.00296
O13 -0.00380 0.00107 0.00558
O14 -0.00010 0.00028 0.00072
O15 0.00337 0.00119 -0.00001
O16 0.00348 0.00052 0.00040
O17 -0.00011 -0.00015 0.00044
O18 -0.00056 0.00266 0.00188
O19 -0.00044 0.00112 -0.00018
O20 -0.00249 0.00077 -0.00341
O21 -0.00066 -0.00370 0.00317
O22 0.00047 -0.00011 -0.00094
O23 -0.00090 0.00194 -0.00185
O24 0.00429 0.00131 -0.00234
Na1 0.00813 -0.00159 0.00064
Na2 -0.00025 -0.00019 0.00043
Na3 0.00170 -0.00060 0.00202
P1 0.00407 0.00975 -0.01311
V1 0.00346 -0.01020 -0.00828
V2 -0.00060 -0.00951 0.01226
As1 -0.00110 0.00384 -0.00290
Nb1 -0.00002 -0.00100 -0.00063
Nb2 -0.00012 0.00935 0.00640
Cs1 0.00092 -0.00104 -0.00175
Cs2 0.00021 -0.00015 0.00037
Cs3 0.00136 0.00053 0.00096
Cs4 0.00039 0.00094 -0.00119
Cs5 -0.00102 0.00000 0.00077
Cs6 0.00193 -0.00232 -0.00276
Cs7 0.00057 0.00040 -0.00032
Cs8 0.00539 0.00431 -0.00382
Cs9 -0.00085 0.00108 -0.00200
Cs10 -0.03936 -0.00312 0.00012
Cs11 -0.00055 -0.00061 -0.00109
Cs12 -0.00211 0.00084 0.00073
Cs13 0.00497 -0.00423 0.00588
Cs14 -0.00068 -0.00030 -0.00053
Cs15 0.00262 0.00119 0.00476

Cs10 moved by -0.01500 0.00000 0.00000; energy -123986.018651
O1 -0.00433 0.00048 0.00113
O2 -0.00008 0.00042 -0.00083
O3 0.00003 -0.00255 0.00249
O4 0.00035 -0.00007 0.00077
O5 0.00052 -0.00079 0.00009
O6 -0.00466 0.00147 -0.00122
O7 0.00152 -0.00242 0.00048
O8 0.00159 -0.00240 -0.00111
O9 0.00055 -0.00063 0.00425
O10 -0.00141 -0.00087 0.00206
O11 0.00187 0.00247 -0.00395
O12 0.00241 0.00302 0.00308
O13 0.00140 0.00202 -0.00145
O14 -0.00039 0.00017 0.00187
O15 -0.00434 -0.00025 -0.00157
O16 -0.00479 -0.00176 0.00051
O17 -0.00051 -0.00011 0.00027
O18 0.00094 -0.00170 -0.00285
O19 -0.00049 0.00142 0.00045
O20 0.00052 0.00099 0.00076
O21 0.00094 0.00049 -0.00072
O22 0.00054 -0.00025 -0.00007
O23 -0.00010 -0.00168 -0.00115
O24 -0.00471 -0.00103 -0.00241
Na1 -0.00664 -0.00131 0.00108
Na2 -0.00149 -0.00045 0.00058
Na3 0.00019 -0.00036 0.00196
P1 -0.00380 -0.00776 0.01065
V1 -0.00274 0.00347 0.01150
V2 -0.00113 0.00917 -0.01050
As1 -0.00094 0.00375 -0.00194
Nb1 0.00034 -0.00112 -0.00159
Nb2 -0.00093 -0.00634 -0.01118
Cs1 0.00014 -0.00074 -0.00146
Cs2 0.00158 0.00056 0.00035
Cs3 -0.00230 0.00059 0.00067
Cs4 -0.00032 0.00085 -0.00109
Cs5 0.00075 -0.00077 0.00126
Cs6 -0.00144 0.00242 0.00222
Cs7 0.00069 0.00039 -0.00084
Cs8 -0.00561 -0.00359 0.00563
Cs9 0.00022 0.00030 -0.00161
Cs10 0.03874 0.00344 0.00096
Cs11 0.00073 -0.00007 -0.00045
Cs12 0.00229 -0.00056 0.00055
Cs13 -0.00288 0.00434 -0.00572
Cs14 -0.00084 -0.00012 0.00020
Cs15 -0.00197 -0.00257 -0.00211

Cs10 moved by 0.00041 0.01499 0.00000; energy -123986.018546
O1 -0.00049 0.00477 0.00334
O2 -0.00006 0.00049 -0.00070
O3 0.00352 0.00205 -0.00031
O4 -0.00079 -0.00581 0.00099
O5 0.00064 -0.00087 0.00098
O6 0.00102 0.00670 -0.00615
O7 0.00150 -0.00216 0.00071
O8 0.00143 -0.00357 -0.00127
O9 -0.00059 0.00044 -0.00056
O10 -0.00151 -0.00095 0.00240
O11 0.00138 0.00482 -0.00404
O12 -0.00253 0.00230 -0.00070
O13 -0.00353 0.00452 0.00433
O14 -0.00024 0.00012 0.00194
O15 0.00055 0.00224 -0.00057
O16 0.00048 0.00199 -0.00091
O17 -0.00024 -0.00015 0.00033
O18 0.00216 0.00170 -0.00082
O19 -0.00042 0.00176 0.00008
O20 0.00047 0.00209 0.00188
O21 -0.00182 -0.00471 0.00324
O22 0.00058 -0.00066 -0.00059
O23 0.00019 -0.00537 -0.00136
O24 0.00081 0.00230 -0.00278
Na1 0.00128 -0.00431 0.00093
Na2 -0.00122 -0.00108 0.00032
Na3 0.00048 0.00042 0.00173
P1 0.01142 0.00587 -0.01170
V1 -0.00807 -0.00002 0.00961
V2 -0.01225 0.00948 -0.01017
As1 -0.00115 0.00328 -0.00269
Nb1 0.00005 -0.00110 -0.00123
Nb2 0.00877 0.00882 0.00728
Cs1 0.00074 -0.00143 -0.00172
Cs2 0.00140 0.00148 0.00022
Cs3 -0.00043 0.00281 0.00096
Cs4 0.00019 0.00145 -0.00119
Cs5 0.00035 -0.00190 0.00065
Cs6 -0.00226 0.00079 0.00210
Cs7 0.00061 0.00048 -0.00071
Cs8 0.00395 0.00078 -0.00237
Cs9 -0.00053 0.00215 -0.00222
Cs10 -0.00458 -0.05230 0.01050
Cs11 -0.00016 -0.00167 -0.00097
Cs12 0.00010 0.01099 0.00086
Cs13 -0.00291 0.00134 -0.00397
Cs14 -0.00073 -0.00007 0.00020
Cs15 0.00245 -0.00033 0.00409

Cs10 moved by -0.00041 -0.01499 0.00000; energy -123986.018546
O1 0.00097 -0.00434 -0.00164
O2 -0.00006 0.00033 -0.00078
O3 -0.00279 -0.00132 -0.00025
O4 0.00055 0.00332 0.00047
O5 0.00024 -0.00066 0.00011
O6 0.00169 -0.00617 0.00395
O7 0.00157 -0.00282 0.00068
O8 -0.00084 0.00305 0.00072
O9 0.00063 -0.00132 0.00508
O10 -0.00134 -0.00082 0.00250
O11 -0.00056 -0.00095 0.00029
O12 0.00320 -0.00201 0.00086
O13 0.00114 -0.00148 -0.00016
O14 -0.00026 0.00032 0.00066
O15 -0.00151 -0.00148 -0.00120
O16 -0.00189 -0.00338 0.00203
O17 -0.00038 -0.00011 0.00039
O18 -0.00198 -0.00074 -0.00018
O19 -0.00051 0.00078 0.00019
O20 -0.00242 -0.00032 -0.00452
O21 0.00212 0.00149 -0.00079
O22 0.00043 0.00029 -0.00043
O23 -0.00118 0.00563 -0.00162
O24 -0.00105 -0.00189 -0.00200
Na1 0.00027 0.00141 0.00077
Na2 -0.00053 0.00045 0.00070
Na3 0.00141 -0.00139 0.00224
P1 -0.01126 -0.00372 0.00923
V1 0.00888 -0.00658 -0.00630
V2 0.01029 -0.00988 0.01186
As1 -0.00088 0.00430 -0.00214
Nb1 0.00027 -0.00102 -0.00100
Nb2 -0.00960 -0.00590 -0.01202
Cs1 0.00032 -0.00034 -0.00150
Cs2 0.00040 -0.00106 0.00049
Cs3 -0.00052 -0.00168 0.00067
Cs4 -0.00012 0.00034 -0.00109
Cs5 -0.00061 0.00112 0.00137
Cs6 0.00272 -0.00074 -0.00266
Cs7 0.00064 0.00031 -0.00045
Cs8 -0.00424 -0.00020 0.00428
Cs9 -0.00011 -0.00077 -0.00138
Cs10 0.00413 0.05220 -0.00941
Cs11 0.00034 0.00099 -0.00057
Cs12 0.00006 -0.01085 0.00042
Cs13 0.00498 -0.00109 0.00403
Cs14 -0.00079 -0.00035 -0.00053
Cs15 -0.00180 -0.00100 -0.00140

Cs10 moved by 0.00404 0.00004 0.01445; energy -123986.018523
O1 0.00015 0.00237 0.00551
O2 0.00028 0.00060 -0.00256
O3 -0.00274 0.00079 0.00525
O4 -0.00102 -0.00346 0.00158
O5 0.00012 -0.00105 -0.00145
O6 0.00204 -0.00536 0.00663
O7 0.00200 -0.00262 -0.00130
O8 0.00069 -0.00166 -0.00055
O9 -0.00108 -0.00042 -0.00113
O10 -0.00077 -0.00059 0.00024
O11 0.00099 0.00178 -0.00314
O12 -0.00333 -0.00034 0.00398
O13 0.00107 0.00235 0.00266
O14 -0.00091 0.00032 -0.00255
O15 0.00222 0.00164 0.00289
O16 -0.00008 -0.00305 0.00706
O17 -0.00087 -0.00025 -0.00126
O18 0.00220 0.00126 0.00623
O19 -0.00055 0.00050 -0.00176
O20 -0.00263 0.00103 -0.00433
O21 0.00163 -0.00018 0.00227
O22 0.00091 0.00044 -0.00233
O23 -0.00111 0.00348 -0.00102
O24 0.00288 0.00096 0.00410
Na1 0.00254 -0.00139 -0.00229
Na2 -0.00065 -0.00038 0.00180
Na3 0.00124 -0.00061 0.00301
P1 -0.01056 -0.00536 -0.00585
V1 -0.00899 0.00054 0.00155
V2 0.01100 -0.01206 0.00767
As1 -0.00149 0.00394 0.00095
Nb1 0.00033 -0.00095 0.00325
Nb2 0.00971 0.01143 0.00491
Cs1 0.00075 -0.00099 0.00012
Cs2 0.00065 0.00005 0.00173
Cs3 0.00016 0.00045 -0.00190
Cs4 0.00020 0.00087 0.00017
Cs5 -0.00053 -0.00033 0.00544
Cs6 -0.00213 0.00165 -0.00081
Cs7 0.00068 0.00045 0.00109
Cs8 -0.00313 -0.00132 0.00011
Cs9 -0.00043 0.00037 -0.00045
Cs10 -0.01132 0.00829 -0.05485
Cs11 -0.00019 -0.00017 0.00339
Cs12 -0.00061 0.00021 -0.00336
Cs13 0.00767 -0.00514 0.00457
Cs14 -0.00085 -0.00007 0.00109
Cs15 0.00385 0.00193 0.00360

Cs10 moved by -0.00404 -0.00004 -0.01445; energy -123986.018510
O1 0.00034 -0.00193 -0.00388
O2 -0.00040 0.00021 0.00109
O3 0.00345 -0.00009 -0.00583
O4 0.00079 0.00094 -0.00009
O5 0.00076 -0.00049 0.00253
O6 0.00071 0.00606 -0.00882
O7 0.00107 -0.00236 0.00268
O8 -0.00009 0.00115 -0.00002
O9 0.00110 -0.00049 0.00567
O10 -0.00208 -0.00119 0.00465
O11 -0.00017 0.00211 -0.00063
O12 0.00402 0.00060 -0.00381
O13 -0.00346 0.00073 0.00156
O14 0.00041 0.00013 0.00515
O15 -0.00316 -0.00095 -0.00474
O16 -0.00133 0.00156 -0.00585
O17 0.00025 0.00000 0.00198
O18 -0.00204 -0.00024 -0.00721
O19 -0.00038 0.00205 0.00203
O20 0.00068 0.00072 0.00168
O21 -0.00134 -0.00304 0.00021
O22 0.00010 -0.00080 0.00131
O23 0.00011 -0.00324 -0.00197
O24 -0.00295 -0.00040 -0.00890
Na1 -0.00098 -0.00152 0.00399
Na2 -0.00110 -0.00026 -0.00078
Na3 0.00065 -0.00036 0.00097
P1 0.01079 0.00748 0.00314
V1 0.00975 -0.00719 0.00188
V2 -0.01296 0.01185 -0.00587
As1 -0.00053 0.00366 -0.00578
Nb1 -0.00002 -0.00118 -0.00547
Nb2 -0.01053 -0.00830 -0.00972
Cs1 0.00031 -0.00079 -0.00334
Cs2 0.00114 0.00037 -0.00101
Cs3 -0.00111 0.00068 0.00353
Cs4 -0.00013 0.00092 -0.00245
Cs5 0.00027 -0.00044 -0.00349
Cs6 0.00260 -0.00158 0.00021
Cs7 0.00058 0.00035 -0.00224
Cs8 0.00281 0.00192 0.00186
Cs9 -0.00021 0.00101 -0.00316
Cs10 0.01055 -0.00881 0.05593
Cs11 0.00036 -0.00051 -0.00487
Cs12 0.00079 0.00010 0.00464
Cs13 -0.00546 0.00520 -0.00442
Cs14 -0.00067 -0.00036 -0.00142
Cs15 -0.00326 -0.00333 -0.00092

Cs11 moved by 0.01500 0.00000 0.00000; energy -123986.018678
O1 0.00514 -0.00053 0.00176
O2 -0.00248 0.00130 -0.00014
O3 0.00046 0.00043 -0.00095
O4 -0.00072 -0.00258 0.00111
O5 0.00101 0.00034 0.00245
O6 0.00144 0.00010 -0.00084
O7 0.00427 -0.00301 -0.00228
O8 0.00027 -0.00008 -0.00005
O9 0.00093 -0.00044 0.00325
O10 -0.00034 0.00064 0.00301
O11 0.00039 0.00172 -0.00127
O12 -0.00137 0.00043 0.00171
O13 -0.00274 -0.00017 -0.00050
O14 0.00213 -0.00079 0.00070
O15 -0.00060 0.00046 -0.00076
O16 0.00265 -0.00026 0.00111
O17 -0.00335 -0.00009 0.00016
O18 0.00007 0.00065 0.00033
O19 0.00009 0.00134 -0.00303
O20 -0.00093 0.00076 -0.00179
O21 -0.00005 -0.00303 0.00073
O22 0.00155 0.00081 -0.00168
O23 -0.00053 0.00024 -0.00155
O24 0.00032 -0.00043 -0.00439
Na1 0.00149 -0.00157 0.00120
Na2 -0.00193 -0.00011 0.00013
Na3 0.00049 -0.00060 0.00203
P1 -0.00071 0.00667 0.00455
V1 0.00042 -0.00337 0.00104
V2 -0.00096 -0.00033 0.00140
As1 0.00307 -0.00190 -0.00916
Nb1 0.00420 -0.00582 0.00576
Nb2 0.00268 0.00893 -0.01214
Cs1 0.01073 -0.00113 -0.00164
Cs2 0.00125 0.00002 0.00034
Cs3 -0.00003 0.00060 0.00076
Cs4 0.00150 0.00063 -0.00096
Cs5 0.00057 -0.00020 0.00084
Cs6 0.00269 -0.00329 0.00348
Cs7 0.00161 0.00404 0.00346
Cs8 -0.00014 0.00033 0.00062
Cs9 -0.00240 0.00036 -0.00185
Cs10 -0.00101 -0.00021 0.00045
Cs11 -0.03491 0.00151 0.00573
Cs12 -0.00028 0.00037 0.00056
Cs13 0.00470 -0.00297 -0.00406
Cs14 -0.00097 0.00085 -0.00136
Cs15 0.00032 -0.00069 0.00173

Cs11 moved by -0.01500 0.00000 0.00000; energy -123986.018676
O1 -0.00465 0.00068 -0.00040
O2 0.00235 -0.00050 -0.00134
O3 0.00028 0.00021 0.00044
O4 0.00049 0.00007 0.00036
O5 -0.00013 -0.00188 -0.00137
O6 0.00138 0.00012 -0.00097
O7 -0.00133 -0.00192 0.00387
O8 0.00032 -0.00043 -0.00051
O9 -0.00059 -0.00026 0.00124
O10 -0.00255 -0.00237 0.00192
O11 0.00043 0.00215 -0.00248
O12 0.00203 -0.00023 -0.00159
O13 0.00024 0.00323 0.00465
O14 -0.00249 0.00107 0.00196
O15 -0.00041 0.00045 -0.00086
O16 -0.00398 -0.00099 -0.00019
O17 0.00274 -0.00015 0.00054
O18 0.00008 0.00039 -0.00128
O19 -0.00098 0.00119 0.00329
O20 -0.00104 0.00100 -0.00086
O21 0.00031 -0.00018 0.00173
O22 -0.00054 -0.00117 0.00066
O23 -0.00047 0.00001 -0.00144
O24 -0.00040 0.00100 -0.00047
Na1 0.00005 -0.00134 0.00050
Na2 0.00018 -0.00053 0.00089
Na3 0.00140 -0.00036 0.00195
P1 0.00110 -0.00457 -0.00716
V1 0.00031 -0.00326 0.00232
V2 -0.00084 -0.00009 0.00046
As1 -0.00508 0.00954 0.00438
Nb1 -0.00390 0.00364 -0.00793
Nb2 -0.00366 -0.00590 0.00716
Cs1 -0.00982 -0.00066 -0.00153
Cs2 0.00054 0.00040 0.00038
Cs3 -0.00091 0.00053 0.00087
Cs4 -0.00142 0.00116 -0.00132
Cs5 -0.00084 -0.00057 0.00118
Cs6 -0.00222 0.00343 -0.00412
Cs7 -0.00037 -0.00321 -0.00456
Cs8 -0.00019 0.00028 0.00132
Cs9 0.00176 0.00103 -0.00176
Cs10 0.00027 0.00026 0.00066
Cs11 0.03493 -0.00238 -0.00736
Cs12 0.00045 -0.00010 0.00072
Cs13 -0.00263 0.00310 0.00399
Cs14 -0.00053 -0.00127 0.00103
Cs15 0.00035 -0.00066 0.00099

Cs11 moved by 0.00041 0.01499 0.00000; energy -123986.018660
O1 -0.00003 0.00061 0.00255
O2 0.00125 0.00056 -0.00179
O3 0.00022 0.00048 0.00036
O4 -0.00068 -0.00530 0.00106
O5 0.00049 -0.00112 -0.00156
O6 0.00123 0.00022 -0.00093
O7 0.00201 0.00069 0.00012
O8 0.00029 -0.00053 -0.00016
O9 -0.00138 0.00150 0.00254
O10 -0.00101 -0.00039 0.00155
O11 0.00035 0.00236 -0.00179
O12 -0.00066 0.00193 0.00187
O13 -0.00364 0.00372 0.00103
O14 -0.00036 0.00231 0.00343
O15 -0.00059 0.00047 -0.00080
O16 -0.00073 0.00309 0.00364
O17 0.00167 -0.00040 0.00076
O18 -0.00001 0.00061 -0.00098
O19 -0.00014 0.00487 0.00237
O20 -0.00116 0.00109 -0.00183
O21 -0.00169 -0.00399 0.00080
O22 -0.00015 -0.00306 0.00080
O23 -0.00045 -0.00040 -0.00146
O24 -0.00113 -0.00009 -0.00481
Na1 0.00100 -0.00227 0.00106
Na2 -0.00055 -0.00125 0.00099
Na3 0.00110 0.00011 0.00212
P1 0.00750 0.00407 0.00474
V1 0.00049 -0.00325 0.00182
V2 -0.00058 0.00030 0.00088
As1 -0.00642 0.00406 0.00615
Nb1 -0.00477 0.00189 -0.01060
Nb2 0.00777 0.00768 -0.01116
Cs1 0.00106 -0.00349 -0.00181
Cs2 0.00080 0.00076 0.00044
Cs3 -0.00028 0.00119 0.00082
Cs4 -0.00030 0.00269 -0.00129
Cs5 -0.00037 -0.00099 0.00114
Cs6 -0.00320 0.00114 -0.00367
Cs7 0.00443 0.00399 0.00505
Cs8 -0.00018 0.00020 0.00088
Cs9 0.00084 0.01004 -0.00238
Cs10 -0.00066 -0.00130 0.00080
Cs11 0.00091 -0.03678 -0.00628
Cs12 -0.00013 0.00104 0.00076
Cs13 -0.00261 0.00102 0.00313
Cs14 0.00011 0.00057 -0.00166
Cs15 0.00033 -0.00071 0.00129

Cs11 moved by -0.00041 -0.01499 0.00000; energy -123986.018670
O1 0.00051 -0.00037 -0.00128
O2 -0.00137 0.00028 0.00031
O3 0.00053 0.00016 -0.00087
O4 0.00043 0.00280 0.00043
O5 0.00039 -0.00039 0.00264
O6 0.00159 0.00000 -0.00088
O7 0.00104 -0.00560 0.00128
O8 0.00030 0.00003 -0.00039
O9 0.00150 -0.00228 0.00194
O10 -0.00195 -0.00114 0.00343
O11 0.00046 0.00150 -0.00195
O12 0.00131 -0.00172 -0.00176
O13 0.00124 -0.00070 0.00312
O14 0.00008 -0.00215 -0.00076
O15 -0.00043 0.00044 -0.00081
O16 -0.00064 -0.00453 -0.00298
O17 -0.00230 0.00014 -0.00004
O18 0.00017 0.00043 0.00004
O19 -0.00076 -0.00238 -0.00209
O20 -0.00080 0.00068 -0.00081
O21 0.00200 0.00076 0.00168
O22 0.00115 0.00270 -0.00183
O23 -0.00055 0.00065 -0.00153
O24 0.00106 0.00065 -0.00005
Na1 0.00054 -0.00064 0.00064
Na2 -0.00121 0.00061 0.00002
Na3 0.00079 -0.00107 0.00185
P1 -0.00728 -0.00188 -0.00738
V1 0.00024 -0.00337 0.00153
V2 -0.00122 -0.00072 0.00097
As1 0.00433 0.00343 -0.01089
Nb1 0.00514 -0.00399 0.00847
Nb2 -0.00860 -0.00475 0.00619
Cs1 0.00003 0.00171 -0.00140
Cs2 0.00099 -0.00035 0.00028
Cs3 -0.00067 -0.00006 0.00081
Cs4 0.00037 -0.00090 -0.00099
Cs5 0.00011 0.00022 0.00087
Cs6 0.00364 -0.00109 0.00305
Cs7 -0.00309 -0.00318 -0.00610
Cs8 -0.00014 0.00040 0.00105
Cs9 -0.00148 -0.00871 -0.00125
Cs10 -0.00008 0.00135 0.00029
Cs11 -0.00106 0.03615 0.00499
Cs12 0.00031 -0.00077 0.00051
Cs13 0.00468 -0.00079 -0.00313
Cs14 -0.00164 -0.00098 0.00134
Cs15 0.00034 -0.00064 0.00142

Cs11 moved by 0.00404 0.00004 0.01445; energy -123986.018656
O1 0.00389 0.00199 0.00176
O2 0.00123 -0.00094 -0.00050
O3 0.00095 0.00126 -0.00313
O4 0.00025 -0.00029 0.00112
O5 0.00061 -0.00216 -0.00106
O6 0.00114 0.00043 -0.00246
O7 0.00106 -0.00301 0.00580
O8 0.00040 -0.00071 -0.00172
O9 0.00204 -0.00095 0.00974
O10 -0.00086 -0.00332 0.00619
O11 0.00107 0.00304 -0.00454
O12 0.00059 0.00051 -0.00113
O13 -0.00521 0.00061 0.00171
O14 0.00084 0.00045 0.00775
O15 -0.00017 0.00031 -0.00224
O16 0.00028 0.00168 0.00548
O17 -0.00251 0.00026 0.00027
O18 -0.00046 -0.00008 -0.00344
O19 -0.00458 0.00487 -0.00423
O20 -0.00199 -0.00004 -0.00455
O21 -0.00193 -0.00482 0.00186
O22 0.00070 0.00068 -0.00222
O23 -0.00047 0.00015 -0.00267
O24 -0.00137 -0.00068 -0.00632
Na1 0.00121 -0.00159 0.00230
Na2 -0.00109 0.00013 0.00417
Na3 0.00101 -0.00057 0.00336
P1 0.00797 0.00894 0.00678
V1 -0.00009 -0.00338 0.00524
V2 -0.00047 -0.00026 0.00467
As1 -0.00596 0.01221 0.00001
Nb1 0.00764 -0.01054 0.00152
Nb2 -0.00944 -0.00343 -0.00424
Cs1 0.00173 -0.00096 -0.00549
Cs2 0.00088 0.00019 0.00175
Cs3 -0.00033 0.00063 0.00214
Cs4 0.00031 0.00095 -0.00357
Cs5 -0.00002 -0.00031 0.00263
Cs6 0.00466 -0.00427 0.00229
Cs7 0.00505 0.00652 0.00360
Cs8 -0.00024 0.00030 0.00240
Cs9 -0.00102 0.00196 -0.00532
Cs10 -0.00084 -0.00022 0.00471
Cs11 -0.00293 -0.00548 -0.03748
Cs12 -0.00001 0.00045 0.00214
Cs13 -0.00210 0.00220 0.00027
Cs14 -0.00192 -0.00198 0.00143
Cs15 0.00050 -0.00079 0.00321

Cs11 moved by -0.00404 -0.00004 -0.01445; energy -123986.018677
O1 -0.00345 -0.00174 -0.00057
O2 -0.00136 0.00175 -0.00096
O3 -0.00020 -0.00063 0.00263
O4 -0.00048 -0.00220 0.00035
O5 0.00028 0.00063 0.00217
O6 0.00168 -0.00022 0.00065
O7 0.00182 -0.00192 -0.00415
O8 0.00019 0.00021 0.00117
O9 -0.00197 0.00011 -0.00528
O10 -0.00203 0.00158 -0.00124
O11 -0.00025 0.00084 0.00079
O12 0.00008 -0.00033 0.00121
O13 0.00282 0.00243 0.00240
O14 -0.00127 -0.00008 -0.00505
O15 -0.00086 0.00061 0.00063
O16 -0.00170 -0.00324 -0.00489
O17 0.00188 -0.00052 0.00045
O18 0.00062 0.00112 0.00249
O19 0.00364 -0.00231 0.00455
O20 0.00003 0.00181 0.00191
O21 0.00223 0.00165 0.00058
O22 0.00030 -0.00104 0.00120
O23 -0.00053 0.00010 -0.00032
O24 0.00132 0.00126 0.00147
Na1 0.00032 -0.00131 -0.00060
Na2 -0.00067 -0.00075 -0.00310
Na3 0.00088 -0.00040 0.00061
P1 -0.00781 -0.00695 -0.00946
V1 0.00083 -0.00326 -0.00188
V2 -0.00133 -0.00016 -0.00282
As1 0.00389 -0.00455 -0.00490
Nb1 -0.00721 0.00826 -0.00375
Nb2 0.00852 0.00637 -0.00050
Cs1 -0.00065 -0.00081 0.00226
Cs2 0.00091 0.00023 -0.00104
Cs3 -0.00062 0.00050 -0.00050
Cs4 -0.00024 0.00083 0.00129
Cs5 -0.00025 -0.00047 -0.00063
Cs6 -0.00427 0.00444 -0.00290
Cs7 -0.00369 -0.00558 -0.00467
Cs8 -0.00008 0.00031 -0.00047
Cs9 0.00038 -0.00059 0.00174
Cs10 0.00012 0.00028 -0.00367
Cs11 0.00327 0.00492 0.03609
Cs12 0.00019 -0.00019 -0.00086
Cs13 0.00415 -0.00200 -0.00021
Cs14 0.00039 0.00154 -0.00176
Cs15 0.00016 -0.00056 -0.00050

Cs12 moved by 0.01500 0.00000 0.00000; energy -123986.018740
O1 0.00363 0.00130 -0.00009
O2 -0.00007 0.00041 -0.00077
O3 -0.00126 -0.00129 -0.00037
O4 -0.00080 0.00061 -0.00070
O5 0.00029 -0.00074 0.00066
O6 0.00594 -0.00083 -0.00111
O7 0.00153 -0.00256 0.00073
O8 -0.00180 -0.00098 0.00144
O9 -0.00052 0.00013 0.00017
O10 -0.00139 -0.00086 0.00258
O11 -0.00055 0.00084 -0.00042
O12 -0.00120 0.00130 -0.00001
O13 -0.00216 0.00331 0.00391
O14 -0.00019 0.00026 0.00066
O15 0.00194 0.00023 -0.00059
O16 0.00338 -0.00011 0.00210
O17 -0.00010 -0.00018 0.00035
O18 -0.00230 -0.00113 0.00084
O19 -0.00044 0.00108 -0.00029
O20 -0.00231 0.00010 -0.00341
O21 -0.00141 -0.00100 0.00476
O22 0.00050 -0.00003 -0.00103
O23 0.00208 -0.00206 -0.00010
O24 0.00319 -0.00119 -0.00163
Na1 0.00226 -0.00178 0.00077
Na2 -0.00035 -0.00018 0.00060
Na3 0.00179 -0.00071 0.00230
P1 0.00195 -0.00752 -0.01200
V1 0.00301 0.00152 -0.00397
V2 0.00019 0.00888 0.00712
As1 -0.00102 0.00388 -0.00249
Nb1 -0.00006 -0.00100 -0.00045
Nb2 0.00089 -0.00594 0.00405
Cs1 0.00083 -0.00105 -0.00161
Cs2 -0.00047 -0.00010 0.00000
Cs3 0.00956 0.00091 0.00009
Cs4 0.00054 0.00105 -0.00110
Cs5 -0.00065 -0.00010 0.00107
Cs6 0.00105 0.00126 -0.00160
Cs7 0.00055 0.00041 -0.00020
Cs8 0.00114 -0.00087 -0.00006
Cs9 -0.00163 0.00091 -0.00167
Cs10 -0.00257 0.00010 0.00044
Cs11 -0.00027 -0.00055 -0.00077
Cs12 -0.02657 0.00504 -0.00356
Cs13 0.00272 0.00203 0.00185
Cs14 -0.00070 -0.00025 -0.00041
Cs15 0.00183 -0.00258 0.00388

Cs12 moved by -0.01500 0.00000 0.00000; energy -123986.018735
O1 -0.00316 -0.00119 0.00148
O2 -0.00005 0.00040 -0.00071
O3 0.00199 0.00194 -0.00012
O4 0.00069 -0.00311 0.00225
O5 0.00059 -0.00080 0.00043
O6 -0.00316 0.00104 -0.00073
O7 0.00154 -0.00242 0.00066
O8 0.00240 0.00046 -0.00198
O9 0.00056 -0.00102 0.00435
O10 -0.00147 -0.00092 0.00232
O11 0.00137 0.00303 -0.00332
O12 0.00187 -0.00109 0.00010
O13 -0.00025 -0.00024 0.00027
O14 -0.00030 0.00019 0.00193
O15 -0.00291 0.00070 -0.00103
O16 -0.00472 -0.00112 -0.00117
O17 -0.00052 -0.00008 0.00036
O18 0.00247 0.00215 -0.00176
O19 -0.00050 0.00147 0.00056
O20 0.00034 0.00166 0.00076
O21 0.00166 -0.00221 -0.00233
O22 0.00051 -0.00033 0.00001
O23 -0.00330 0.00226 -0.00311
O24 -0.00349 0.00199 -0.00316
Na1 -0.00072 -0.00112 0.00094
Na2 -0.00140 -0.00046 0.00041
Na3 0.00010 -0.00025 0.00167
P1 -0.00165 0.00977 0.00954
V1 -0.00232 -0.00808 0.00725
V2 -0.00194 -0.00937 -0.00532
As1 -0.00102 0.00371 -0.00234
Nb1 0.00038 -0.00112 -0.00178
Nb2 -0.00191 0.00882 -0.00886
Cs1 0.00022 -0.00073 -0.00160
Cs2 0.00226 0.00052 0.00075
Cs3 -0.01055 0.00021 0.00155
Cs4 -0.00047 0.00074 -0.00117
Cs5 0.00038 -0.00067 0.00094
Cs6 -0.00056 -0.00120 0.00104
Cs7 0.00070 0.00038 -0.00096
Cs8 -0.00147 0.00145 0.00198
Cs9 0.00099 0.00047 -0.00197
Cs10 0.00183 -0.00006 0.00065
Cs11 0.00046 -0.00013 -0.00076
Cs12 0.02717 -0.00498 0.00487
Cs13 -0.00069 -0.00180 -0.00179
Cs14 -0.00082 -0.00017 0.00008
Cs15 -0.00115 0.00125 -0.00120

Cs12 moved by 0.00041 0.01499 0.00000; energy -123986.018737
O1 0.00205 -0.00139 0.00288
O2 -0.00003 0.00027 -0.00078
O3 -0.00139 -0.00238 -0.00051
O4 0.00123 0.00227 0.00165
O5 0.00030 -0.00074 0.00024
O6 -0.00037 -0.00208 -0.00308
O7 0.00157 -0.00280 0.00071
O8 -0.00078 0.00300 0.00057
O9 0.00049 -0.00137 0.00455
O10 -0.00137 -0.00089 0.00251
O11 -0.00025 -0.00035 -0.00014
O12 0.00136 -0.00222 0.00017
O13 0.00063 -0.00108 0.00001
O14 -0.00023 0.00037 0.00086
O15 -0.00258 0.00199 -0.00103
O16 -0.00067 -0.00029 -0.00188
O17 -0.00038 -0.00001 0.00037
O18 -0.00173 -0.00085 0.00027
O19 -0.00052 0.00096 0.00028
O20 -0.00223 -0.00042 -0.00381
O21 0.00212 0.00147 -0.00110
O22 0.00043 0.00026 -0.00048
O23 -0.00116 0.00387 -0.00179
O24 -0.00035 0.00289 -0.00294
Na1 0.00038 0.00038 0.00077
Na2 -0.00059 0.00032 0.00059
Na3 0.00139 -0.00119 0.00223
P1 -0.00976 0.00521 0.01000
V1 0.00720 -0.00204 -0.00383
V2 0.00795 0.00421 0.00899
As1 -0.00096 0.00428 -0.00223
Nb1 0.00028 -0.00116 -0.00110
Nb2 -0.00802 0.00492 -0.01003
Cs1 0.00034 -0.00044 -0.00150
Cs2 0.00042 -0.00144 0.00129
Cs3 -0.00069 -0.00225 0.00071
Cs4 -0.00015 0.00043 -0.00114
Cs5 -0.00052 0.00055 0.00097
Cs6 0.00208 0.00141 -0.00189
Cs7 0.00065 0.00036 -0.00049
Cs8 -0.00145 0.00207 0.00215
Cs9 -0.00015 -0.00109 -0.00174
Cs10 0.00028 0.01102 0.00037
Cs11 0.00032 0.00055 -0.00050
Cs12 0.00450 -0.02724 -0.00128
Cs13 0.00269 0.00075 0.00170
Cs14 -0.00080 -0.00036 -0.00047
Cs15 -0.00151 0.00028 -0.00113

Cs12 moved by -0.00041 -0.01499 0.00000; energy -123986.018734
O1 -0.00163 0.00138 -0.00143
O2 -0.00009 0.00055 -0.00070
O3 0.00216 0.00300 0.00003
O4 -0.00145 -0.00483 -0.00013
O5 0.00058 -0.00080 0.00085
O6 0.00319 0.00218 0.00122
O7 0.00150 -0.00218 0.00068
O8 0.00138 -0.00347 -0.00114
O9 -0.00046 0.00048 -0.00004
O10 -0.00149 -0.00088 0.00238
O11 0.00107 0.00423 -0.00360
O12 -0.00071 0.00242 -0.00009
O13 -0.00303 0.00416 0.00416
O14 -0.00026 0.00008 0.00173
O15 0.00162 -0.00093 -0.00073
O16 -0.00069 -0.00084 0.00289
O17 -0.00024 -0.00024 0.00035
O18 0.00187 0.00191 -0.00120
O19 -0.00041 0.00159 -0.00001
O20 0.00027 0.00219 0.00118
O21 -0.00184 -0.00463 0.00355
O22 0.00058 -0.00062 -0.00054
O23 0.00016 -0.00368 -0.00123
O24 0.00011 -0.00214 -0.00185
Na1 0.00115 -0.00328 0.00093
Na2 -0.00116 -0.00096 0.00043
Na3 0.00050 0.00023 0.00174
P1 0.00992 -0.00308 -0.01245
V1 -0.00643 -0.00462 0.00715
V2 -0.00987 -0.00460 -0.00727
As1 -0.00108 0.00331 -0.00260
Nb1 0.00004 -0.00097 -0.00112
Nb2 0.00715 -0.00193 0.00526
Cs1 0.00072 -0.00134 -0.00171
Cs2 0.00137 0.00187 -0.00054
Cs3 -0.00025 0.00337 0.00092
Cs4 0.00022 0.00136 -0.00114
Cs5 0.00025 -0.00133 0.00103
Cs6 -0.00162 -0.00133 0.00133
Cs7 0.00061 0.00043 -0.00067
Cs8 0.00115 -0.00147 -0.00023
Cs9 -0.00048 0.00247 -0.00190
Cs10 -0.00101 -0.01080 0.00072
Cs11 -0.00014 -0.00124 -0.00102
Cs12 -0.00405 0.02719 0.00249
Cs13 -0.00065 -0.00056 -0.00166
Cs14 -0.00072 -0.00006 0.00014
Cs15 0.00216 -0.00164 0.00382

Cs12 moved by 0.00404 0.00004 0.01445; energy -123986.018717
O1 0.00064 0.00299 0.00081
O2 0.00038 0.00012 -0.00287
O3 -0.00200 -0.00212 0.00481
O4 -0.00262 0.00053 0.00077
O5 0.00029 -0.00129 -0.00161
O6 0.00245 -0.00316 -0.00101
O7 0.00172 -0.00250 -0.00094
O8 0.00155 0.00008 -0.00070
O9 -0.00089 0.00064 -0.00127
O10 -0.00049 0.00007 -0.00013
O11 0.00058 0.00287 -0.00318
O12 -0.00170 0.00224 0.00373
O13 -0.00016 0.00051 0.00298
O14 -0.00119 -0.00040 -0.00275
O15 0.00297 0.00060 0.00118
O16 0.00145 -0.00203 0.00255
O17 -0.00098 0.00024 -0.00145
O18 0.00110 0.00140 0.00503
O19 -0.00035 0.00071 -0.00143
O20 -0.00260 -0.00025 -0.00433
O21 0.00307 -0.00285 0.00181
O22 0.00073 0.00078 -0.00274
O23 0.00002 -0.00277 0.00096
O24 0.00218 -0.00072 0.00410
Na1 0.00118 -0.00139 -0.00119
Na2 -0.00062 -0.00036 0.00163
Na3 0.00151 -0.00050 0.00324
P1 -0.00901 0.00773 -0.00548
V1 -0.00667 -0.00721 0.00033
V2 0.00665 0.01252 0.00434
As1 -0.00165 0.00388 0.00134
Nb1 0.00043 -0.00133 0.00354
Nb2 0.00698 -0.00942 0.00350
Cs1 0.00077 -0.00100 -0.00017
Cs2 -0.00020 0.00088 0.00722
Cs3 0.00308 0.00055 -0.00372
Cs4 0.00023 0.00086 0.00054
Cs5 -0.00032 -0.00029 0.00244
Cs6 -0.00123 -0.00114 -0.00098
Cs7 0.00071 0.00044 0.00116
Cs8 -0.00058 0.00079 -0.00025
Cs9 -0.00082 0.00026 0.00426
Cs10 -0.00088 0.00027 -0.00351
Cs11 -0.00008 -0.00027 0.00075
Cs12 -0.01112 -0.00023 -0.02817
Cs13 0.00358 0.00269 0.00079
Cs14 -0.00093 -0.00018 0.00119
Cs15 0.00283 -0.00329 0.00288

Cs12 moved by -0.00404 -0.00004 -0.01445; energy -123986.018697
O1 -0.00016 -0.00290 0.00065
O2 -0.00050 0.00071 0.00140
O3 0.00275 0.00276 -0.00536
O4 0.00248 -0.00308 0.00086
O5 0.00058 -0.00025 0.00269
O6 0.00032 0.00337 -0.00086
O7 0.00134 -0.00247 0.00233
O8 -0.00097 -0.00059 0.00012
O9 0.00092 -0.00153 0.00579
O10 -0.00235 -0.00184 0.00502
O11 0.00025 0.00101 -0.00058
O12 0.00235 -0.00202 -0.00360
O13 -0.00225 0.00258 0.00123
O14 0.00069 0.00084 0.00534
O15 -0.00394 0.00045 -0.00294
O16 -0.00277 0.00089 -0.00146
O17 0.00035 -0.00050 0.00217
O18 -0.00093 -0.00034 -0.00600
O19 -0.00058 0.00183 0.00170
O20 0.00065 0.00201 0.00168
O21 -0.00277 -0.00036 0.00069
O22 0.00028 -0.00114 0.00173
O23 -0.00126 0.00293 -0.00420
O24 -0.00226 0.00131 -0.00891
Na1 0.00036 -0.00152 0.00289
Na2 -0.00113 -0.00028 -0.00061
Na3 0.00037 -0.00046 0.00073
P1 0.00924 -0.00557 0.00277
V1 0.00741 0.00058 0.00309
V2 -0.00855 -0.01313 -0.00251
As1 -0.00038 0.00370 -0.00617
Nb1 -0.00011 -0.00078 -0.00577
Nb2 -0.00783 0.01218 -0.00831
Cs1 0.00029 -0.00078 -0.00305
Cs2 0.00202 -0.00048 -0.00665
Cs3 -0.00401 0.00058 0.00536
Cs4 -0.00016 0.00092 -0.00283
Cs5 0.00006 -0.00049 -0.00042
Cs6 0.00171 0.00122 0.00039
Cs7 0.00054 0.00034 -0.00231
Cs8 0.00025 -0.00018 0.00220
Cs9 0.00016 0.00111 -0.00774
Cs10 0.00013 -0.00026 0.00460
Cs11 0.00026 -0.00041 -0.00228
Cs12 0.01145 0.00066 0.02958
Cs13 -0.00152 -0.00244 -0.00076
Cs14 -0.00059 -0.00024 -0.00151
Cs15 -0.00220 0.00199 -0.00017

Cs13 moved by 0.01500 0.00000 0.00000; energy -123986.018725
O1 0.00127 0.00130 0.00076
O2 -0.00060 0.00037 -0.00114
O3 -0.00049 0.00006 0.00052
O4 0.00173 -0.00179 0.00070
O5 0.00031 -0.00080 0.00067
O6 0.00060 0.00051 -0.00152
O7 0.00073 -0.00255 0.00092
O8 0.00044 -0.00014 0.00006
O9 0.00179 -0.00100 0.00245
O10 -0.00246 -0.00107 0.00306
O11 0.00031 0.00169 -0.00150
O12 0.00317 -0.00192 -0.00067
O13 -0.00432 0.00362 0.00274
O14 0.00213 0.00036 0.00245
O15 0.00070 0.00038 -0.00130
O16 -0.00576 -0.00073 0.00023
O17 0.00098 -0.00001 0.00005
O18 0.00218 0.00089 0.00086
O19 -0.00044 0.00177 0.00051
O20 -0.00102 0.00088 -0.00121
O21 -0.00788 -0.00073 0.00157
O22 0.00027 -0.00060 -0.00007
O23 -0.00112 0.00032 -0.00136
O24 -0.00645 0.00076 -0.00174
Na1 0.00408 0.00277 -0.00495
Na2 -0.00079 -0.00033 0.00034
Na3 0.00103 -0.00049 0.00181
P1 0.02853 0.00020 -0.00217
V1 -0.00100 -0.00357 0.00042
V2 0.00016 -0.00027 0.00050
As1 -0.00010 0.00383 -0.00281
Nb1 -0.00110 -0.00119 -0.00329
Nb2 -0.00453 0.00332 -0.00172
Cs1 0.00221 0.00218 0.00452
Cs2 0.00082 0.00023 0.00042
Cs3 0.00052 -0.00320 -0.00332
Cs4 0.00003 -0.00177 0.00182
Cs5 -0.00022 -0.00039 0.00113
Cs6 0.00161 0.00063 -0.00031
Cs7 0.00031 0.00046 -0.00066
Cs8 -0.00048 0.00032 0.00081
Cs9 0.00320 0.00480 -0.00444
Cs10 0.00354 -0.00398 0.00621
Cs11 0.00374 -0.00405 -0.00497
Cs12 0.00180 0.00174 0.00279
Cs13 -0.02948 -0.00194 0.00009
Cs14 -0.00051 -0.00027 -0.00028
Cs15 0.00060 -0.00064 0.00101

Cs13 moved by -0.01500 0.00000 0.00000; energy -123986.018694
O1 -0.00091 -0.00118 0.00060
O2 0.00049 0.00044 -0.00033
O3 0.00124 0.00056 -0.00102
O4 -0.00195 -0.00071 0.00079
O5 0.00057 -0.00073 0.00041
O6 0.00223 -0.00030 -0.00029
O7 0.00234 -0.00243 0.00046
O8 0.00016 -0.00038 -0.00062
O9 -0.00175 0.00012 0.00212
O10 -0.00038 -0.00070 0.00182
O11 0.00051 0.00219 -0.00226
O12 -0.00249 0.00213 0.00077
O13 0.00234 -0.00049 0.00145
O14 -0.00263 0.00008 0.00018
O15 -0.00175 0.00054 -0.00031
O16 0.00388 -0.00054 0.00068
O17 -0.00159 -0.00025 0.00067
O18 -0.00202 0.00014 -0.00185
O19 -0.00050 0.00079 -0.00023
O20 -0.00094 0.00089 -0.00143
O21 0.00824 -0.00240 0.00087
O22 0.00073 0.00023 -0.00094
O23 0.00013 -0.00007 -0.00163
O24 0.00638 -0.00018 -0.00301
Na1 -0.00256 -0.00561 0.00657
Na2 -0.00097 -0.00031 0.00068
Na3 0.00086 -0.00048 0.00217
P1 -0.02817 0.00191 -0.00047
V1 0.00176 -0.00304 0.00300
V2 -0.00196 -0.00015 0.00134
As1 -0.00194 0.00376 -0.00201
Nb1 0.00142 -0.00093 0.00104
Nb2 0.00364 -0.00038 -0.00316
Cs1 -0.00117 -0.00391 -0.00766
Cs2 0.00097 0.00020 0.00030
Cs3 -0.00151 0.00428 0.00492
Cs4 0.00001 0.00354 -0.00409
Cs5 -0.00004 -0.00039 0.00088
Cs6 -0.00113 -0.00054 -0.00027
Cs7 0.00095 0.00033 -0.00050
Cs8 0.00016 0.00028 0.00113
Cs9 -0.00384 -0.00350 0.00089
Cs10 -0.00431 0.00413 -0.00525
Cs11 -0.00359 0.00345 0.00354
Cs12 -0.00161 -0.00150 -0.00154
Cs13 0.03168 0.00191 -0.00006
Cs14 -0.00101 -0.00015 -0.00004
Cs15 0.00006 -0.00070 0.00169

Cs13 moved by 0.00041 0.01499 0.00000; energy -123986.018634
O1 -0.00055 -0.00316 0.00051
O2 -0.00002 -0.00042 -0.00040
O3 0.00013 -0.00065 0.00046
O4 -0.00181 0.00226 0.00249
O5 0.00045 -0.00099 0.00072
O6 0.00174 -0.00050 -0.00069
O7 0.00142 -0.00328 0.00020
O8 -0.00011 0.00079 -0.00049
O9 0.00058 -0.00634 0.00295
O10 -0.00145 -0.00214 0.00313
O11 0.00026 0.00181 -0.00156
O12 0.00327 -0.00609 -0.00296
O13 -0.00287 0.00529 0.00269
O14 0.00015 0.00283 0.00174
O15 -0.00004 0.00099 -0.00080
O16 -0.00084 0.00270 0.00045
O17 0.00016 0.00053 0.00049
O18 0.00045 0.00299 0.00183
O19 -0.00064 0.00200 0.00025
O20 -0.00103 0.00080 -0.00128
O21 0.00192 0.00162 0.00056
O22 0.00033 -0.00046 -0.00023
O23 -0.00021 -0.00103 -0.00221
O24 -0.00031 0.00264 -0.00223
Na1 0.00542 -0.00017 -0.00399
Na2 -0.00078 -0.00032 0.00047
Na3 0.00102 -0.00042 0.00198
P1 0.00200 -0.00657 -0.00162
V1 -0.00014 -0.00451 0.00039
V2 -0.00103 0.00113 0.00049
As1 -0.00113 0.00499 -0.00296
Nb1 -0.00006 -0.00187 -0.00266
Nb2 -0.00056 0.03084 -0.00193
Cs1 0.00377 0.00023 0.00422
Cs2 0.00083 0.00024 0.00031
Cs3 -0.00437 0.00330 0.00656
Cs4 -0.00273 0.00422 -0.00581
Cs5 -0.00022 -0.00038 0.00096
Cs6 0.00071 0.00193 -0.00025
Cs7 0.00060 0.00082 -0.00050
Cs8 -0.00008 0.00084 0.00055
Cs9 0.00334 0.00298 -0.00418
Cs10 -0.00456 0.00123 -0.00349
Cs11 -0.00285 0.00053 0.00215
Cs12 0.00203 0.00080 0.00281
Cs13 -0.00178 -0.04059 -0.00007
Cs14 -0.00071 -0.00049 -0.00031
Cs15 0.00032 -0.00097 0.00128

Cs13 moved by -0.00041 -0.01499 0.00000; energy -123986.018624
O1 0.00106 0.00329 0.00085
O2 -0.00010 0.00125 -0.00108
O3 0.00061 0.00129 -0.00095
O4 0.00152 -0.00593 -0.00110
O5 0.00043 -0.00054 0.00036
O6 0.00108 0.00072 -0.00112
O7 0.00165 -0.00169 0.00119
O8 0.00071 -0.00131 -0.00007
O9 -0.00054 0.00549 0.00147
O10 -0.00140 0.00038 0.00176
O11 0.00056 0.00208 -0.00219
O12 -0.00259 0.00657 0.00302
O13 0.00050 -0.00219 0.00149
O14 -0.00065 -0.00240 0.00092
O15 -0.00100 -0.00007 -0.00081
O16 -0.00050 -0.00395 0.00049
O17 -0.00076 -0.00079 0.00023
O18 -0.00030 -0.00195 -0.00280
O19 -0.00029 0.00056 0.00003
O20 -0.00093 0.00097 -0.00136
O21 -0.00161 -0.00490 0.00190
O22 0.00067 0.00008 -0.00078
O23 -0.00079 0.00128 -0.00077
O24 0.00025 -0.00209 -0.00266
Na1 -0.00384 -0.00279 0.00566
Na2 -0.00097 -0.00032 0.00055
Na3 0.00087 -0.00053 0.00199
P1 -0.00171 0.00873 -0.00093
V1 0.00089 -0.00210 0.00302
V2 -0.00076 -0.00155 0.00136
As1 -0.00090 0.00258 -0.00186
Nb1 0.00037 -0.00025 0.00038
Nb2 -0.00049 -0.02792 -0.00290
Cs1 -0.00268 -0.00204 -0.00738
Cs2 0.00096 0.00019 0.00041
Cs3 0.00351 -0.00219 -0.00504
Cs4 0.00286 -0.00245 0.00362
Cs5 -0.00005 -0.00040 0.00105
Cs6 -0.00021 -0.00186 -0.00032
Cs7 0.00066 -0.00003 -0.00064
Cs8 -0.00025 -0.00024 0.00136
Cs9 -0.00403 -0.00158 0.00061
Cs10 0.00378 -0.00122 0.00455
Cs11 0.00301 -0.00125 -0.00366
Cs12 -0.00189 -0.00050 -0.00156
Cs13 0.00375 0.04186 0.00026
Cs14 -0.00080 0.00007 -0.00002
Cs15 0.00034 -0.00038 0.00143

Cs13 moved by 0.00404 0.00004 0.01445; energy -123986.018681
O1 0.00037 0.00073 0.00264
O2 -0.00042 0.00037 -0.00230
O3 0.00053 0.00080 -0.00055
O4 0.00039 0.00074 0.00361
O5 0.00007 -0.00110 -0.00117
O6 0.00095 0.00047 -0.00203
O7 0.00110 -0.00284 -0.00073
O8 0.00111 -0.00269 -0.00213
O9 0.00151 -0.00329 0.00651
O10 -0.00171 -0.00070 0.00160
O11 0.00151 0.00405 -0.00538
O12 -0.00031 0.00180 0.00413
O13 -0.00241 0.00268 0.00560
O14 -0.00028 0.00009 -0.00088
O15 -0.00261 0.00033 -0.00236
O16 -0.00139 -0.00071 0.00387
O17 -0.00199 0.00011 -0.00152
O18 -0.00108 -0.00102 -0.00285
O19 0.00034 -0.00085 -0.00190
O20 -0.00141 0.00047 -0.00322
O21 -0.00247 -0.00193 0.00470
O22 0.00179 0.00179 -0.00306
O23 -0.00030 -0.00031 -0.00246
O24 -0.00002 0.00029 0.00094
Na1 -0.00356 -0.00432 0.00142
Na2 -0.00118 -0.00038 0.00182
Na3 0.00065 -0.00049 0.00328
P1 0.00720 0.00088 -0.00784
V1 0.00195 -0.00168 0.01141
V2 -0.00030 0.00027 0.00254
As1 -0.00020 0.00439 -0.00028
Nb1 0.00022 -0.00094 0.00810
Nb2 -0.00080 0.00108 -0.00967
Cs1 0.00619 0.00475 0.00631
Cs2 0.00119 0.00031 0.00194
Cs3 -0.00406 0.00459 0.00239
Cs4 0.00288 -0.00437 0.00205
Cs5 0.00021 -0.00044 0.00272
Cs6 0.00053 0.00016 -0.00174
Cs7 0.00046 0.00034 0.00017
Cs8 -0.00022 -0.00018 0.00168
Cs9 -0.00224 -0.00066 -0.00307
Cs10 0.00617 -0.00500 0.00497
Cs11 -0.00282 0.00178 -0.00060
Cs12 0.00229 0.00213 0.00151
Cs13 -0.00719 -0.00080 -0.03393
Cs14 -0.00076 -0.00010 0.00122
Cs15 0.00012 -0.00064 0.00252

Cs13 moved by -0.00404 -0.00004 -0.01445; energy -123986.018673
O1 0.00003 -0.00061 -0.00129
O2 0.00030 0.00045 0.00083
O3 0.00022 -0.00016 0.00003
O4 -0.00062 -0.00324 -0.00210
O5 0.00080 -0.00043 0.00226
O6 0.00188 -0.00026 0.00022
O7 0.00197 -0.00214 0.00213
O8 -0.00053 0.00221 0.00158
O9 -0.00145 0.00240 -0.00192
O10 -0.00115 -0.00107 0.00331
O11 -0.00071 -0.00020 0.00165
O12 0.00098 -0.00156 -0.00406
O13 0.00003 0.00040 -0.00141
O14 -0.00030 0.00030 0.00379
O15 0.00161 0.00059 0.00075
O16 0.00005 -0.00052 -0.00293
O17 0.00137 -0.00037 0.00223
O18 0.00130 0.00210 0.00153
O19 -0.00127 0.00338 0.00216
O20 -0.00056 0.00129 0.00057
O21 0.00278 -0.00129 -0.00223
O22 -0.00077 -0.00214 0.00203
O23 -0.00070 0.00057 -0.00054
O24 -0.00004 0.00027 -0.00583
Na1 0.00513 0.00143 0.00034
Na2 -0.00057 -0.00025 -0.00080
Na3 0.00124 -0.00048 0.00069
P1 -0.00694 0.00127 0.00529
V1 -0.00122 -0.00497 -0.00816
V2 -0.00150 -0.00069 -0.00067
As1 -0.00183 0.00320 -0.00456
Nb1 0.00009 -0.00118 -0.01024
Nb2 -0.00012 0.00189 0.00479
Cs1 -0.00494 -0.00633 -0.00929
Cs2 0.00060 0.00011 -0.00123
Cs3 0.00316 -0.00352 -0.00073
Cs4 -0.00275 0.00604 -0.00428
Cs5 -0.00048 -0.00033 -0.00072
Cs6 -0.00006 -0.00009 0.00117
Cs7 0.00079 0.00044 -0.00133
Cs8 -0.00011 0.00079 0.00026
Cs9 0.00161 0.00205 -0.00058
Cs10 -0.00710 0.00519 -0.00399
Cs11 0.00298 -0.00245 -0.00095
Cs12 -0.00215 -0.00190 -0.00023
Cs13 0.00915 0.00080 0.03383
Cs14 -0.00076 -0.00032 -0.00156
Cs15 0.00055 -0.00071 0.00020

Cs14 moved by 0.01500 0.00000 0.00000; energy -123986.018579
O1 -0.00007 0.00009 0.00092
O2 0.00069 -0.00067 -0.00110
O3 0.00033 0.00023 -0.00030
O4 -0.00043 -0.00124 0.00063
O5 0.00288 0.00025 0.00091
O6 0.00020 0.00013 -0.00009
O7 0.00393 -0.00217 0.00078
O8 0.00283 -0.00055 -0.00127
O9 -0.00085 -0.00019 0.00204
O10 0.00012 -0.00036 0.00223
O11 0.00303 0.00202 -0.00281
O12 0.00033 0.00009 0.00003
O13 -0.00084 0.00136 0.00164
O14 -0.00356 -0.00008 0.00229
O15 0.00084 0.00078 0.00118
O16 -0.00030 -0.00068 0.00076
O17 -0.00098 -0.00021 -0.00023
O18 0.00039 0.00059 -0.00031
O19 -0.00605 0.00104 0.00146
O20 -0.00169 0.00068 -0.00204
O21 0.00058 -0.00156 0.00091
O22 0.00143 -0.00571 0.00371
O23 -0.00115 0.00071 -0.00174
O24 0.00004 0.00029 -0.00284
Na1 0.00072 -0.00141 0.00097
Na2 -0.00121 0.00350 0.00189
Na3 0.00190 -0.00490 0.00587
P1 -0.00055 0.00114 -0.00096
V1 -0.00373 -0.00363 -0.00020
V2 0.00053 -0.00043 0.00128
As1 -0.00404 0.00365 -0.00265
Nb1 0.03682 0.00110 -0.00557
Nb2 0.00000 0.00145 -0.00225
Cs1 0.00205 -0.00284 0.00068
Cs2 0.00612 0.00492 -0.00448
Cs3 -0.00052 0.00052 0.00100
Cs4 0.00128 0.00193 0.00085
Cs5 0.00233 -0.00370 -0.00105
Cs6 0.00006 0.00002 -0.00021
Cs7 0.00195 -0.00064 -0.00088
Cs8 -0.00047 0.00035 0.00095
Cs9 -0.00059 0.00005 -0.00354
Cs10 -0.00029 0.00006 0.00043
Cs11 -0.00014 0.00054 -0.00190
Cs12 0.00015 0.00010 0.00045
Cs13 0.00126 0.00014 -0.00006
Cs14 -0.04715 0.00358 -0.00061
Cs15 0.00184 -0.00035 0.00322

Cs14 moved by -0.01500 0.00000 0.00000; energy -123986.018601
O1 0.00051 0.00004 0.00045
O2 -0.00087 0.00151 -0.00037
O3 0.00042 0.00041 -0.00021
O4 0.00019 -0.00126 0.00085
O5 -0.00200 -0.00180 0.00018
O6 0.00263 0.00008 -0.00173
O7 -0.00087 -0.00277 0.00059
O8 -0.00223 0.00004 0.00077
O9 0.00090 -0.00070 0.00251
O10 -0.00298 -0.00141 0.00263
O11 -0.00222 0.00184 -0.00087
O12 0.00033 0.00013 0.00009
O13 -0.00156 0.00171 0.00254
O14 0.00310 0.00051 0.00040
O15 -0.00194 0.00014 -0.00281
O16 -0.00100 -0.00055 0.00018
O17 -0.00069 0.00004 0.00082
O18 -0.00022 0.00045 -0.00058
O19 0.00521 0.00143 -0.00119
O20 -0.00026 0.00109 -0.00061
O21 -0.00029 -0.00165 0.00155
O22 0.00022 0.00516 -0.00464
O23 0.00016 -0.00045 -0.00126
O24 -0.00010 0.00027 -0.00201
Na1 0.00081 -0.00150 0.00073
Na2 -0.00060 -0.00414 -0.00087
Na3 -0.00007 0.00391 -0.00187
P1 0.00083 0.00099 -0.00163
V1 0.00456 -0.00300 0.00340
V2 -0.00233 0.00001 0.00058
As1 0.00208 0.00391 -0.00215
Nb1 -0.03632 -0.00314 0.00322
Nb2 -0.00095 0.00149 -0.00263
Cs1 -0.00098 0.00110 -0.00392
Cs2 -0.00439 -0.00462 0.00533
Cs3 -0.00043 0.00061 0.00062
Cs4 -0.00119 -0.00017 -0.00317
Cs5 -0.00258 0.00298 0.00311
Cs6 0.00043 0.00005 -0.00036
Cs7 -0.00070 0.00141 -0.00028
Cs8 0.00015 0.00025 0.00097
Cs9 -0.00007 0.00133 -0.00007
Cs10 -0.00044 -0.00001 0.00066
Cs11 0.00030 -0.00122 0.00038
Cs12 0.00003 0.00017 0.00083
Cs13 0.00077 0.00007 0.00008
Cs14 0.04587 -0.00380 0.00025
Cs15 -0.00118 -0.00099 -0.00048

Cs14 moved by 0.00041 0.01499 0.00000; energy -123986.018745
O1 0.00023 -0.00037 0.00062
O2 0.00003 -0.00431 -0.00121
O3 0.00028 0.00013 -0.00015
O4 -0.00013 -0.00163 0.00037
O5 -0.00117 -0.00837 -0.00129
O6 0.00161 -0.00068 -0.00095
O7 0.00173 -0.00360 0.00095
O8 -0.00113 0.00547 0.00269
O9 0.00017 -0.00135 0.00238
O10 -0.00234 -0.00699 0.00171
O11 0.00224 0.00866 -0.00297
O12 0.00036 -0.00008 -0.00009
O13 -0.00134 0.00188 0.00249
O14 0.00001 0.00149 0.00092
O15 0.00069 0.00133 -0.00112
O16 -0.00068 -0.00004 0.00039
O17 -0.00020 0.00166 0.00041
O18 -0.00019 0.00044 -0.00164
O19 -0.00379 0.00420 0.00153
O20 -0.00091 -0.00018 -0.00140
O21 0.00017 -0.00102 0.00069
O22 0.00143 0.00446 -0.00250
O23 -0.00050 -0.00047 -0.00087
O24 -0.00008 0.00052 -0.00267
Na1 0.00086 -0.00132 0.00097
Na2 0.00302 0.00668 0.00361
Na3 -0.00289 0.00289 -0.00313
P1 0.00019 0.00004 -0.00103
V1 -0.00094 -0.01162 0.00730
V2 -0.00101 0.00073 0.00077
As1 0.00064 0.02500 0.00018
Nb1 -0.00047 -0.00926 -0.00044
Nb2 -0.00050 0.00217 -0.00240
Cs1 -0.00155 0.00016 -0.00386
Cs2 0.00592 0.00202 -0.00357
Cs3 -0.00042 0.00043 0.00084
Cs4 0.00131 0.00101 0.00043
Cs5 -0.00359 0.00235 0.00274
Cs6 0.00027 0.00034 -0.00018
Cs7 -0.00024 0.00236 -0.00029
Cs8 -0.00014 0.00114 0.00099
Cs9 -0.00105 0.00052 0.00030
Cs10 -0.00045 0.00017 0.00072
Cs11 0.00116 0.00042 -0.00293
Cs12 0.00005 -0.00002 0.00067
Cs13 0.00096 -0.00017 0.00014
Cs14 0.00164 -0.02584 -0.00180
Cs15 0.00075 -0.00139 0.00169

Cs14 moved by -0.00041 -0.01499 0.00000; energy -123986.018755
O1 0.00020 0.00049 0.00075
O2 -0.00010 0.00513 -0.00025
O3 0.00047 0.00051 -0.00036
O4 -0.00011 -0.00088 0.00110
O5 0.00205 0.00670 0.00239
O6 0.00121 0.00089 -0.00086
O7 0.00130 -0.00074 0.00035
O8 0.00172 -0.00599 -0.00319
O9 -0.00013 0.00046 0.00216
O10 -0.00052 0.00521 0.00324
O11 -0.00141 -0.00463 -0.00056
O12 0.00030 0.00029 0.00020
O13 -0.00106 0.00120 0.00170
O14 -0.00049 -0.00105 0.00164
O15 -0.00171 -0.00040 -0.00048
O16 -0.00062 -0.00120 0.00055
O17 -0.00042 -0.00191 0.00031
O18 0.00035 0.00060 0.00071
O19 0.00288 -0.00156 -0.00125
O20 -0.00107 0.00195 -0.00127
O21 0.00013 -0.00219 0.00176
O22 -0.00038 -0.00484 0.00149
O23 -0.00049 0.00071 -0.00212
O24 0.00002 0.00004 -0.00218
Na1 0.00068 -0.00159 0.00073
Na2 -0.00467 -0.00724 -0.00251
Na3 0.00483 -0.00384 0.00718
P1 0.00009 0.00209 -0.00155
V1 0.00167 0.00494 -0.00401
V2 -0.00078 -0.00114 0.00110
As1 -0.00274 -0.01738 -0.00509
Nb1 0.00077 0.00711 -0.00176
Nb2 -0.00045 0.00077 -0.00247
Cs1 0.00258 -0.00195 0.00062
Cs2 -0.00421 -0.00157 0.00434
Cs3 -0.00053 0.00070 0.00079
Cs4 -0.00124 0.00081 -0.00271
Cs5 0.00326 -0.00313 -0.00070
Cs6 0.00022 -0.00027 -0.00039
Cs7 0.00152 -0.00158 -0.00087
Cs8 -0.00019 -0.00054 0.00096
Cs9 0.00042 0.00088 -0.00391
Cs10 -0.00028 -0.00012 0.00037
Cs11 -0.00095 -0.00112 0.00138
Cs12 0.00013 0.00029 0.00060
Cs13 0.00107 0.00038 -0.00012
Cs14 -0.00319 0.02464 0.00118
Cs15 -0.00009 0.00004 0.00101

Cs14 moved by 0.00404 0.00004 0.01445; energy -123986.018714
O1 0.00028 -0.00016 -0.00059
O2 -0.00081 0.00015 0.00129
O3 0.00045 0.00042 -0.00143
O4 0.00007 -0.00122 -0.00073
O5 0.00179 0.00043 0.00491
O6 0.00131 0.00018 -0.00096
O7 0.00213 -0.00213 0.00373
O8 0.00127 0.00144 -0.00404
O9 -0.00071 0.00028 0.00034
O10 -0.00153 -0.00286 0.00356
O11 0.00171 0.00416 0.00337
O12 0.00092 -0.00082 -0.00198
O13 -0.00105 0.00126 0.00025
O14 0.00098 0.00052 0.00302
O15 0.00362 0.00016 -0.00192
O16 -0.00076 -0.00041 -0.00138
O17 -0.00151 -0.00006 0.00211
O18 -0.00125 -0.00086 -0.00585
O19 -0.00239 0.00213 0.00342
O20 -0.00134 0.00065 -0.00083
O21 0.00014 -0.00116 -0.00108
O22 0.00135 -0.00341 0.00420
O23 -0.00108 0.00117 -0.00202
O24 -0.00034 0.00038 -0.00535
Na1 0.00115 -0.00111 0.00212
Na2 0.00037 0.00363 -0.00117
Na3 0.00419 -0.00583 0.00342
P1 0.00002 0.00074 0.00260
V1 -0.00461 0.00058 0.02040
V2 -0.00072 -0.00105 0.00150
As1 -0.00115 0.00323 -0.00779
Nb1 0.01010 -0.00071 -0.00866
Nb2 -0.00093 0.00196 0.00062
Cs1 0.00290 -0.00328 0.00039
Cs2 -0.00201 -0.00163 -0.00123
Cs3 -0.00005 0.00011 0.00265
Cs4 0.00209 0.00227 0.00099
Cs5 -0.00136 0.00047 -0.00144
Cs6 0.00031 0.00009 0.00081
Cs7 0.00070 0.00035 -0.00181
Cs8 -0.00029 0.00082 0.00158
Cs9 -0.00170 0.00163 0.00098
Cs10 -0.00070 0.00040 0.00187
Cs11 -0.00111 -0.00151 0.00085
Cs12 -0.00013 -0.00017 0.00201
Cs13 0.00097 -0.00002 0.00142
Cs14 -0.01365 -0.00086 -0.02702
Cs15 0.00239 -0.00038 0.00289

Cs14 moved by -0.00404 -0.00004 -0.01445; energy -123986.018729
O1 0.00015 0.00028 0.00194
O2 0.00068 0.00067 -0.00277
O3 0.00029 0.00022 0.00093
O4 -0.00030 -0.00128 0.00220
O5 -0.00091 -0.00198 -0.00380
O6 0.00151 0.00003 -0.00084
O7 0.00093 -0.00283 -0.00234
O8 -0.00066 -0.00190 0.00363
O9 0.00075 -0.00117 0.00418
O10 -0.00133 0.00108 0.00131
O11 -0.00088 -0.00005 -0.00665
O12 -0.00026 0.00102 0.00208
O13 -0.00135 0.00180 0.00393
O14 -0.00145 -0.00007 -0.00046
O15 -0.00460 0.00075 0.00030
O16 -0.00055 -0.00083 0.00231
O17 0.00085 -0.00019 -0.00135
O18 0.00140 0.00189 0.00486
O19 0.00148 0.00042 -0.00312
O20 -0.00062 0.00112 -0.00180
O21 0.00015 -0.00204 0.00354
O22 -0.00026 0.00303 -0.00522
O23 0.00007 -0.00090 -0.00097
O24 0.00028 0.00019 0.00049
Na1 0.00039 -0.00178 -0.00041
Na2 -0.00212 -0.00426 0.00215
Na3 -0.00226 0.00479 0.00055
P1 0.00026 0.00140 -0.00517
V1 0.00521 -0.00711 -0.01663
V2 -0.00107 0.00062 0.00034
As1 -0.00085 0.00435 0.00298
Nb1 -0.00987 -0.00142 0.00642
Nb2 -0.00002 0.00097 -0.00547
Cs1 -0.00187 0.00154 -0.00362
Cs2 0.00380 0.00206 0.00190
Cs3 -0.00089 0.00101 -0.00101
Cs4 -0.00205 -0.00051 -0.00328
Cs5 0.00110 -0.00126 0.00341
Cs6 0.00017 -0.00002 -0.00137
Cs7 0.00055 0.00045 0.00066
Cs8 -0.00004 -0.00021 0.00035
Cs9 0.00109 -0.00028 -0.00461
Cs10 -0.00004 -0.00034 -0.00077
Cs11 0.00131 0.00084 -0.00236
Cs12 0.00031 0.00043 -0.00072
Cs13 0.00106 0.00023 -0.00139
Cs14 0.01218 0.00017 0.02583
Cs15 -0.00169 -0.00096 -0.00016

Cs15 moved by 0.01500 0.00000 0.00000; energy -123986.018701
O1 -0.00035 -0.00014 0.00011
O2 -0.00068 0.00036 -0.00018
O3 0.00195 0.00072 -0.00066
O4 -0.00060 -0.00142 0.00092
O5 -0.00018 -0.00079 0.00013
O6 0.00230 -0.00131 -0.00118
O7 0.00095 -0.00217 0.00042
O8 -0.00445 0.00000 0.00049
O9 0.00003 -0.00044 0.00230
O10 -0.00157 -0.00090 0.00231
O11 -0.00197 -0.00024 0.00039
O12 -0.00019 0.00036 0.00065
O13 -0.00091 0.00127 0.00181
O14 -0.00012 0.00021 0.00134
O15 -0.00999 0.00025 -0.00084
O16 -0.00036 -0.00051 0.00002
O17 0.00014 0.00006 0.00197
O18 -0.00440 -0.00017 -0.00023
O19 0.00137 0.00126 -0.00036
O20 0.00113 0.00170 -0.00056
O21 0.00053 -0.00119 0.00107
O22 0.00252 -0.00016 -0.00127
O23 0.00152 0.00033 -0.00138
O24 0.00189 0.00029 -0.00275
Na1 0.00034 -0.00296 -0.00218
Na2 -0.00030 -0.00326 0.00342
Na3 0.00062 0.00244 0.00325
P1 -0.00038 0.00090 -0.00014
V1 0.03374 -0.00150 -0.00045
V2 -0.00378 0.00000 0.00072
As1 0.00015 0.00363 -0.00217
Nb1 -0.00273 -0.00130 -0.00249
Nb2 0.00042 0.00150 -0.00257
Cs1 0.00056 -0.00091 -0.00170
Cs2 0.00320 -0.00238 -0.00124
Cs3 -0.00027 0.00300 -0.00222
Cs4 0.00006 0.00090 -0.00119
Cs5 0.00505 0.00361 -0.00324
Cs6 0.00001 0.00012 -0.00031
Cs7 0.00035 0.00044 -0.00058
Cs8 0.00119 -0.00103 0.00061
Cs9 -0.00032 0.00067 -0.00162
Cs10 0.00192 0.00211 0.00362
Cs11 0.00008 -0.00035 -0.00058
Cs12 0.00157 -0.00176 0.00285
Cs13 0.00128 0.00009 -0.00028
Cs14 0.00075 0.00017 0.00152
Cs15 -0.03203 -0.00153 0.00242

Cs15 moved by -0.01500 0.00000 0.00000; energy -123986.018689
O1 0.00079 0.00026 0.00125
O2 0.00056 0.00046 -0.00129
O3 -0.00121 -0.00006 0.00018
O4 0.00036 -0.00109 0.00056
O5 0.00106 -0.00074 0.00096
O6 0.00059 0.00150 -0.00063
O7 0.00212 -0.00281 0.00097
O8 0.00493 -0.00046 -0.00104
O9 0.00001 -0.00045 0.00222
O10 -0.00128 -0.00087 0.00259
O11 0.00244 0.00415 -0.00418
O12 0.00085 -0.00015 -0.00056
O13 -0.00150 0.00181 0.00239
O14 -0.00037 0.00024 0.00123
O15 0.00945 0.00063 -0.00074
O16 -0.00092 -0.00073 0.00093
O17 -0.00072 -0.00032 -0.00124
O18 0.00446 0.00120 -0.00078
O19 -0.00230 0.00128 0.00060
O20 -0.00311 0.00009 -0.00210
O21 -0.00024 -0.00203 0.00141
O22 -0.00152 -0.00021 0.00021
O23 -0.00252 -0.00010 -0.00160
O24 -0.00195 0.00027 -0.00209
Na1 0.00125 0.00006 0.00388
Na2 -0.00141 0.00265 -0.00242
Na3 0.00132 -0.00340 0.00073
P1 0.00064 0.00124 -0.00252
V1 -0.03333 -0.00518 0.00387
V2 0.00191 -0.00040 0.00112
As1 -0.00218 0.00396 -0.00267
Nb1 0.00299 -0.00082 0.00035
Nb2 -0.00136 0.00144 -0.00229
Cs1 0.00050 -0.00087 -0.00151
Cs2 -0.00141 0.00274 0.00193
Cs3 -0.00063 -0.00189 0.00387
Cs4 0.00001 0.00089 -0.00109
Cs5 -0.00524 -0.00427 0.00513
Cs6 0.00047 -0.00005 -0.00027
Cs7 0.00091 0.00035 -0.00057
Cs8 -0.00151 0.00166 0.00133
Cs9 -0.00032 0.00071 -0.00199
Cs10 -0.00266 -0.00202 -0.00246
Cs11 0.00010 -0.00034 -0.00094
Cs12 -0.00141 0.00200 -0.00154
Cs13 0.00075 0.00012 0.00032
Cs14 -0.00227 -0.00060 -0.00188
Cs15 0.03293 0.00009 0.00035

Cs15 moved by 0.00041 0.01499 0.00000; energy -123986.018739
O1 0.00011 -0.00039 0.00058
O2 -0.00006 -0.00026 -0.00072
O3 -0.00101 -0.00538 0.00040
O4 -0.00046 -0.00201 0.00142
O5 0.00057 -0.00160 0.00046
O6 0.00210 -0.00293 -0.00115
O7 0.00155 -0.00284 0.00116
O8 -0.00288 0.00311 0.00057
O9 0.00002 -0.00052 0.00237
O10 -0.00148 -0.00110 0.00258
O11 0.00209 0.00551 -0.00387
O12 0.00054 -0.00044 -0.00061
O13 -0.00138 0.00195 0.00228
O14 -0.00025 0.00041 0.00109
O15 -0.00088 0.00249 -0.00101
O16 -0.00041 -0.00022 0.00054
O17 -0.00021 0.00057 0.00019
O18 0.00089 0.00237 -0.00044
O19 -0.00130 0.00446 0.00283
O20 -0.00318 -0.00559 -0.00460
O21 0.00036 -0.00122 0.00146
O22 0.00150 0.00204 -0.00392
O23 0.00059 -0.00455 -0.00149
O24 -0.00006 0.00229 -0.00294
Na1 -0.00079 -0.00117 0.00446
Na2 -0.00373 0.00204 -0.00339
Na3 0.00365 0.00461 0.00457
P1 -0.00004 0.00050 -0.00187
V1 0.00106 -0.01059 0.00214
V2 0.00087 0.02307 0.00279
As1 -0.00103 0.00459 -0.00253
Nb1 -0.00028 -0.00642 0.00063
Nb2 -0.00043 0.00256 -0.00227
Cs1 0.00052 -0.00096 -0.00179
Cs2 -0.00176 0.00227 0.00198
Cs3 0.00237 0.00266 -0.00343
Cs4 0.00002 0.00095 -0.00118
Cs5 0.00456 0.00129 -0.00227
Cs6 0.00020 0.00037 -0.00017
Cs7 0.00063 0.00105 -0.00072
Cs8 -0.00143 0.00204 0.00140
Cs9 -0.00030 0.00075 -0.00187
Cs10 0.00158 0.00034 0.00284
Cs11 0.00008 -0.00038 -0.00087
Cs12 -0.00178 0.00111 -0.00149
Cs13 0.00105 -0.00019 0.00004
Cs14 -0.00040 -0.00092 0.00010
Cs15 -0.00138 -0.02577 0.00571

Cs15 moved by -0.00041 -0.01499 0.00000; energy -123986.018756
O1 0.00032 0.00052 0.00078
O2 -0.00006 0.00108 -0.00074
O3 0.00178 0.00605 -0.00099
O4 0.00023 -0.00049 0.00005
O5 0.00032 0.00007 0.00064
O6 0.00065 0.00316 -0.00067
O7 0.00152 -0.00213 0.00022
O8 0.00344 -0.00371 -0.00113
O9 0.00001 -0.00037 0.00216
O10 -0.00137 -0.00067 0.00232
O11 -0.00130 -0.00162 0.00012
O12 0.00013 0.00066 0.00071
O13 -0.00102 0.00113 0.00192
O14 -0.00025 0.00004 0.00149
O15 -0.00013 -0.00157 -0.00060
O16 -0.00088 -0.00102 0.00042
O17 -0.00041 -0.00083 0.00053
O18 -0.00076 -0.00133 -0.00049
O19 0.00038 -0.00189 -0.00259
O20 0.00123 0.00748 0.00197
O21 -0.00007 -0.00201 0.00101
O22 -0.00050 -0.00247 0.00285
O23 -0.00156 0.00413 -0.00140
O24 0.00000 -0.00174 -0.00188
Na1 0.00232 -0.00179 -0.00276
Na2 0.00194 -0.00270 0.00436
Na3 -0.00183 -0.00562 -0.00066
P1 0.00030 0.00165 -0.00080
V1 -0.00028 0.00400 0.00122
V2 -0.00260 -0.02350 -0.00088
As1 -0.00101 0.00299 -0.00231
Nb1 0.00059 0.00431 -0.00280
Nb2 -0.00052 0.00037 -0.00258
Cs1 0.00054 -0.00082 -0.00143
Cs2 0.00361 -0.00184 -0.00130
Cs3 -0.00336 -0.00152 0.00514
Cs4 0.00005 0.00084 -0.00110
Cs5 -0.00476 -0.00208 0.00423
Cs6 0.00028 -0.00030 -0.00040
Cs7 0.00063 -0.00026 -0.00045
Cs8 0.00107 -0.00144 0.00054
Cs9 -0.00034 0.00063 -0.00174
Cs10 -0.00231 -0.00033 -0.00173
Cs11 0.00011 -0.00031 -0.00065
Cs12 0.00197 -0.00081 0.00280
Cs13 0.00098 0.00040 -0.00001
Cs14 -0.00111 0.00051 -0.00042
Cs15 0.00202 0.02513 -0.00300

Cs15 moved by 0.00404 0.00004 0.01445; energy -123986.018738
O1 -0.00037 -0.00018 -0.00056
O2 -0.00001 0.00063 -0.00130
O3 -0.00041 -0.00286 0.00261
O4 0.00007 -0.00081 -0.00052
O5 0.00007 -0.00092 0.00043
O6 0.00116 -0.00042 0.00090
O7 0.00114 -0.00180 -0.00027
O8 -0.00185 0.00021 0.00276
O9 -0.00035 0.00013 -0.00026
O10 -0.00125 -0.00058 0.00115
O11 -0.00211 -0.00099 0.00356
O12 0.00074 -0.00056 -0.00056
O13 -0.00012 -0.00050 -0.00224
O14 -0.00093 -0.00018 -0.00436
O15 -0.00334 0.00028 0.00193
O16 -0.00323 -0.00059 -0.00339
O17 0.00234 -0.00042 -0.00078
O18 0.00234 0.00135 0.00437
O19 0.00091 0.00196 -0.00408
O20 0.00134 0.00393 0.00392
O21 0.00074 0.00068 -0.00280
O22 0.00145 -0.00203 -0.00401
O23 0.00003 0.00013 0.00159
O24 0.00037 0.00061 -0.00081
Na1 -0.00282 0.00195 0.00392
Na2 0.00221 -0.00508 0.00268
Na3 0.00221 0.00338 0.00114
P1 0.00143 0.00053 0.01344
V1 0.00967 -0.00248 -0.00784
V2 -0.00164 -0.00086 -0.00591
As1 -0.00093 0.00303 -0.00106
Nb1 -0.00440 0.00104 0.01365
Nb2 -0.00005 0.00113 0.00023
Cs1 0.00032 -0.00118 0.00002
Cs2 -0.00004 0.00114 -0.00138
Cs3 -0.00387 -0.00287 0.00217
Cs4 -0.00027 0.00107 0.00042
Cs5 -0.00313 -0.00237 0.00029
Cs6 0.00025 0.00024 0.00054
Cs7 0.00043 0.00046 0.00017
Cs8 -0.00002 -0.00004 -0.00066
Cs9 0.00018 0.00050 -0.00013
Cs10 0.00361 0.00317 0.00271
Cs11 0.00045 -0.00042 0.00105
Cs12 0.00294 -0.00285 0.00207
Cs13 0.00076 0.00003 0.00118
Cs14 0.00141 0.00017 0.00131
Cs15 -0.00741 0.00319 -0.02729

Cs15 moved by -0.00404 -0.00004 -0.01445; energy -123986.018699
O1 0.00080 0.00030 0.00192
O2 -0.00011 0.00019 -0.00019
O3 0.00115 0.00350 -0.00305
O4 -0.00030 -0.00169 0.00200
O5 0.00081 -0.00061 0.00064
O6 0.00169 0.00063 -0.00270
O7 0.00194 -0.00319 0.00165
O8 0.00242 -0.00072 -0.00334
O9 0.00038 -0.00103 0.00479
O10 -0.00160 -0.00118 0.00374
O11 0.00284 0.00490 -0.00734
O12 -0.00009 0.00077 0.00068
O13 -0.00227 0.00355 0.00639
O14 0.00044 0.00063 0.00697
O15 0.00239 0.00063 -0.00354
O16 0.00190 -0.00065 0.00430
O17 -0.00298 0.00017 0.00149
O18 -0.00221 -0.00031 -0.00526
O19 -0.00186 0.00058 0.00425
O20 -0.00332 -0.00214 -0.00660
O21 -0.00044 -0.00386 0.00523
O22 -0.00045 0.00166 0.00288
O23 -0.00102 0.00008 -0.00458
O24 -0.00039 -0.00008 -0.00339
Na1 0.00430 -0.00480 -0.00222
Na2 -0.00400 0.00451 -0.00167
Na3 -0.00031 -0.00435 0.00287
P1 -0.00115 0.00159 -0.01578
V1 -0.00889 -0.00416 0.01123
V2 -0.00018 0.00046 0.00774
As1 -0.00111 0.00456 -0.00375
Nb1 0.00479 -0.00321 -0.01608
Nb2 -0.00089 0.00180 -0.00510
Cs1 0.00074 -0.00060 -0.00323
Cs2 0.00182 -0.00070 0.00213
Cs3 0.00289 0.00396 -0.00056
Cs4 0.00035 0.00071 -0.00269
Cs5 0.00286 0.00159 0.00177
Cs6 0.00023 -0.00017 -0.00111
Cs7 0.00083 0.00033 -0.00131
Cs8 -0.00029 0.00064 0.00259
Cs9 -0.00082 0.00087 -0.00348
Cs10 -0.00426 -0.00305 -0.00159
Cs11 -0.00026 -0.00026 -0.00257
Cs12 -0.00273 0.00307 -0.00079
Cs13 0.00127 0.00018 -0.00116
Cs14 -0.00296 -0.00060 -0.00165
Cs15 0.00809 -0.00454 0.02947
```

The force constants are Φ(iα, jβ) = −ΔF(jβ)/Δu(iα), with the forces at rest taken off. In the first cell the force on O1 changes by -0.44531 eV/Å along its shift, so its spring that way is 0.44531/0.015 = 29.687 eV/Å² from this one sense. The two senses are averaged, and symmetry supplies the other atoms.

An exact Φ is symmetric, and each row sums to zero over the atoms, since moving the whole crystal costs nothing. The raw one is asymmetric by 0.0011 eV/Å² in root mean square and 0.027 at most, and its sums miss zero by up to 0.0016. Both faults were taken out. That repair, weighted by the masses and applied to a mode's eigenvector, measures the mode's noise, which is taken as no less than the root-mean-square asymmetry divided by the mode's mean mass, weighted by the squared displacements. For the lowest mode its size is 0.000199 eV/Å²/amu, which is worth 521.47 × √0.000199 = 7.4 cm⁻¹. A mode whose frequency is under its own noise can't be told from zero.

Each site's own block of Φ gives the springs that hold it when all other atoms stand still, and the frequencies at which it would rattle alone:

| Site | Atoms | Principal springs (eV/Å²) | Lone frequencies (cm⁻¹) |
| --- | --- | --- | --- |
| O1 | 1 | 2.54 3.63 29.51 | 208 248 708 |
| O2 | 1 | 4.07 4.93 31.22 | 263 289 728 |
| O3 | 1 | 3.48 3.92 29.98 | 243 258 714 |
| O4 | 1 | 2.61 3.75 29.00 | 211 252 702 |
| O5 | 1 | 3.67 4.12 32.18 | 250 265 740 |
| O6 | 1 | 3.90 5.05 29.67 | 258 293 710 |
| O7 | 1 | 4.32 6.14 30.02 | 271 323 714 |
| O8 | 1 | 3.73 4.11 29.57 | 252 264 709 |
| O9 | 1 | 2.56 3.35 28.12 | 209 238 691 |
| O10 | 1 | 3.23 3.92 32.64 | 234 258 745 |
| O11 | 1 | 4.15 4.60 30.59 | 266 280 721 |
| O12 | 1 | 2.70 3.22 30.22 | 214 234 717 |
| O13 | 1 | 5.96 6.48 39.15 | 318 332 816 |
| O14 | 1 | 3.20 3.32 28.20 | 233 238 692 |
| O15 | 1 | 4.15 4.35 29.79 | 266 272 712 |
| O16 | 1 | 6.36 7.73 39.15 | 329 362 816 |
| O17 | 1 | 3.04 3.59 28.83 | 227 247 700 |
| O18 | 1 | 3.74 4.10 30.08 | 252 264 715 |
| O19 | 1 | 2.76 3.39 30.46 | 217 240 720 |
| O20 | 1 | 3.62 3.94 31.52 | 248 259 732 |
| O21 | 1 | 5.66 6.74 39.29 | 310 339 817 |
| O22 | 1 | 2.90 3.57 28.62 | 222 246 697 |
| O23 | 1 | 4.68 4.98 30.07 | 282 291 715 |
| O24 | 1 | 7.21 7.99 38.17 | 350 369 805 |
| Na1 | 1 | 2.61 3.08 4.90 | 176 191 241 |
| Na2 | 1 | 3.34 4.26 4.32 | 199 225 226 |
| Na3 | 1 | 2.84 3.39 4.03 | 183 200 218 |
| P1 | 1 | 57.65 59.70 60.60 | 711 724 729 |
| V1 | 1 | 48.99 49.88 50.71 | 511 516 520 |
| V2 | 1 | 48.71 50.27 51.69 | 510 518 525 |
| As1 | 1 | 45.51 48.34 50.31 | 406 419 427 |
| Nb1 | 1 | 45.69 47.07 47.52 | 366 371 373 |
| Nb2 | 1 | 45.92 46.61 48.05 | 367 369 375 |
| Cs1 | 1 | 2.33 2.72 3.62 | 69 75 86 |
| Cs2 | 1 | 2.00 2.81 3.54 | 64 76 85 |
| Cs3 | 1 | 3.28 3.58 4.41 | 82 86 95 |
| Cs4 | 1 | 1.69 2.66 3.16 | 59 74 80 |
| Cs5 | 1 | 2.59 3.31 3.65 | 73 82 86 |
| Cs6 | 1 | 1.94 2.68 3.30 | 63 74 82 |
| Cs7 | 1 | 1.93 2.55 2.77 | 63 72 75 |
| Cs8 | 1 | 1.65 2.22 2.79 | 58 67 76 |
| Cs9 | 1 | 2.60 3.22 4.30 | 73 81 94 |
| Cs10 | 1 | 2.52 3.05 4.35 | 72 79 94 |
| Cs11 | 1 | 1.99 2.27 3.18 | 64 68 81 |
| Cs12 | 1 | 1.33 2.00 2.21 | 52 64 67 |
| Cs13 | 1 | 2.02 2.35 2.77 | 64 69 75 |
| Cs14 | 1 | 1.60 1.87 3.14 | 57 62 80 |
| Cs15 | 1 | 1.52 2.08 2.25 | 56 65 68 |

#### The modes

Dividing Φ by the square roots of the two masses gives the dynamical matrix, whose eigenvalues are the squared frequencies. Three are the crystal's rigid translations, which leaves 141 optical modes. The matrix was first split by the point group's representations, so that each mode has a label however close two frequencies lie. By symmetry the optical modes are 141A, allowed in both Raman and infrared spectra.

For the highest mode the eigenvalue is 3.6781 eV/Å²/amu, and 521.47 × √3.6781 = 1000.1 cm⁻¹. These are transverse frequencies, without the field of a long polar wave. The number of atoms that take part is the inverse of the sum of the squares of their shares of the kinetic energy.

| Mode | cm⁻¹ | THz | Symmetry | Allowed in | Atoms taking part | Kinetic energy and motion |
| --- | --- | --- | --- | --- | --- | --- |
| 1 | 27.7 | 0.83 | A | Raman and infrared | 9.7 | Cs 76%, O 20% |
| 2 | 34.3 | 1.03 | A | Raman and infrared | 9.4 | Cs 81% |
| 3 | 38.0 | 1.14 | A | Raman and infrared | 12.5 | Cs 79% |
| 4 | 39.5 | 1.18 | A | Raman and infrared | 13.3 | Cs 83% |
| 5 | 40.8 | 1.22 | A | Raman and infrared | 12.5 | Cs 80%, O 16% |
| 6 | 41.8 | 1.25 | A | Raman and infrared | 16.5 | Cs 82% |
| 7 | 44.2 | 1.32 | A | Raman and infrared | 15.2 | Cs 83% |
| 8 | 45.6 | 1.37 | A | Raman and infrared | 6.7 | Cs 88% |
| 9 | 45.9 | 1.38 | A | Raman and infrared | 9.3 | Cs 93% |
| 10 | 47.2 | 1.42 | A | Raman and infrared | 10.1 | Cs 91% |
| 11 | 48.8 | 1.46 | A | Raman and infrared | 9.6 | Cs 89% |
| 12 | 49.8 | 1.49 | A | Raman and infrared | 9.6 | Cs 88% |
| 13 | 50.5 | 1.52 | A | Raman and infrared | 20.3 | Cs 79% |
| 14 | 52.3 | 1.57 | A | Raman and infrared | 13.8 | Cs 84% |
| 15 | 53.3 | 1.60 | A | Raman and infrared | 13.2 | Cs 75%, O 19% |
| 16 | 55.3 | 1.66 | A | Raman and infrared | 14.1 | Cs 87% |
| 17 | 56.0 | 1.68 | A | Raman and infrared | 7.2 | Cs 90% |
| 18 | 56.6 | 1.70 | A | Raman and infrared | 13.2 | Cs 80%, O 17% |
| 19 | 58.0 | 1.74 | A | Raman and infrared | 15.1 | Cs 70%, O 21% |
| 20 | 59.1 | 1.77 | A | Raman and infrared | 16.9 | Cs 81% |
| 21 | 60.3 | 1.81 | A | Raman and infrared | 13.0 | Cs 89% |
| 22 | 60.9 | 1.82 | A | Raman and infrared | 12.6 | Cs 77% |
| 23 | 62.6 | 1.88 | A | Raman and infrared | 10.8 | Cs 87% |
| 24 | 63.3 | 1.90 | A | Raman and infrared | 11.4 | Cs 81% |
| 25 | 63.8 | 1.91 | A | Raman and infrared | 12.2 | Cs 89% |
| 26 | 64.8 | 1.94 | A | Raman and infrared | 11.9 | Cs 90% |
| 27 | 65.1 | 1.95 | A | Raman and infrared | 13.5 | Cs 75%, O 18% |
| 28 | 66.1 | 1.98 | A | Raman and infrared | 14.4 | Cs 82% |
| 29 | 66.8 | 2.00 | A | Raman and infrared | 12.3 | Cs 88% |
| 30 | 67.6 | 2.03 | A | Raman and infrared | 13.4 | Cs 88% |
| 31 | 69.3 | 2.08 | A | Raman and infrared | 15.0 | Cs 81% |
| 32 | 70.6 | 2.12 | A | Raman and infrared | 8.3 | Cs 76% |
| 33 | 71.8 | 2.15 | A | Raman and infrared | 14.7 | Cs 80%, O 15% |
| 34 | 72.8 | 2.18 | A | Raman and infrared | 9.4 | Cs 82% |
| 35 | 74.1 | 2.22 | A | Raman and infrared | 15.5 | Cs 80% |
| 36 | 75.3 | 2.26 | A | Raman and infrared | 10.4 | Cs 84% |
| 37 | 76.8 | 2.30 | A | Raman and infrared | 16.7 | Cs 62%, O 28% |
| 38 | 78.1 | 2.34 | A | Raman and infrared | 15.3 | Cs 79% |
| 39 | 78.7 | 2.36 | A | Raman and infrared | 13.8 | Cs 85% |
| 40 | 80.2 | 2.40 | A | Raman and infrared | 8.8 | Cs 79%, O 16% |
| 41 | 81.2 | 2.43 | A | Raman and infrared | 15.4 | Cs 75%, O 18% |
| 42 | 85.1 | 2.55 | A | Raman and infrared | 13.1 | Cs 83% |
| 43 | 87.6 | 2.63 | A | Raman and infrared | 11.1 | Cs 85% |
| 44 | 88.5 | 2.65 | A | Raman and infrared | 13.2 | Cs 76%, O 16% |
| 45 | 92.5 | 2.77 | A | Raman and infrared | 16.3 | Cs 41%, O 33%, Nb 16% |
| 46 | 93.5 | 2.80 | A | Raman and infrared | 15.1 | Cs 40%, O 36%, Nb 16% |
| 47 | 95.2 | 2.85 | A | Raman and infrared | 17.0 | Cs 56%, O 33% |
| 48 | 97.8 | 2.93 | A | Raman and infrared | 22.0 | O 53%, Cs 25% |
| 49 | 102.0 | 3.06 | A | Raman and infrared | 24.2 | O 42%, Cs 37% |
| 50 | 102.8 | 3.08 | A | Raman and infrared | 11.9 | O 48%, Cs 40% |
| 51 | 105.0 | 3.15 | A | Raman and infrared | 17.8 | O 65%, Cs 18% |
| 52 | 107.3 | 3.22 | A | Raman and infrared | 18.8 | O 47%, Cs 30%, Nb 17% |
| 53 | 109.6 | 3.29 | A | Raman and infrared | 25.4 | O 40%, Cs 32% |
| 54 | 111.3 | 3.34 | A | Raman and infrared | 16.8 | O 46%, Cs 30% |
| 55 | 112.7 | 3.38 | A | Raman and infrared | 16.5 | O 56%, Cs 21% |
| 56 | 114.9 | 3.44 | A | Raman and infrared | 20.0 | O 54%, Cs 27% |
| 57 | 115.5 | 3.46 | A | Raman and infrared | 19.2 | O 52%, Nb 18%, Cs 18% |
| 58 | 116.5 | 3.49 | A | Raman and infrared | 19.4 | O 46%, Cs 26%, Nb 21% |
| 59 | 122.3 | 3.67 | A | Raman and infrared | 22.9 | O 66%, Cs 17% |
| 60 | 124.5 | 3.73 | A | Raman and infrared | 21.1 | O 62% |
| 61 | 125.3 | 3.76 | A | Raman and infrared | 20.5 | O 54%, Cs 24% |
| 62 | 125.5 | 3.76 | A | Raman and infrared | 15.5 | O 56%, As 17%, Cs 16% |
| 63 | 127.9 | 3.83 | A | Raman and infrared | 21.0 | O 59% |
| 64 | 129.9 | 3.90 | A | Raman and infrared | 22.8 | O 54%, Cs 17% |
| 65 | 134.1 | 4.02 | A | Raman and infrared | 14.5 | O 71% |
| 66 | 134.9 | 4.05 | A | Raman and infrared | 23.1 | O 73% |
| 67 | 138.3 | 4.15 | A | Raman and infrared | 21.7 | O 73% |
| 68 | 139.6 | 4.18 | A | Raman and infrared | 24.3 | O 67% |
| 69 | 142.4 | 4.27 | A | Raman and infrared | 20.7 | O 73% |
| 70 | 144.3 | 4.33 | A | Raman and infrared | 21.5 | O 73% |
| 71 | 145.8 | 4.37 | A | Raman and infrared | 22.7 | O 68% |
| 72 | 147.9 | 4.44 | A | Raman and infrared | 13.1 | O 73% |
| 73 | 151.3 | 4.54 | A | Raman and infrared | 20.5 | O 70% |
| 74 | 157.3 | 4.71 | A | Raman and infrared | 9.7 | O 80% |
| 75 | 159.6 | 4.78 | A | Raman and infrared | 17.3 | O 76% |
| 76 | 167.7 | 5.03 | A | Raman and infrared | 20.3 | O 65% |
| 77 | 174.1 | 5.22 | A | Raman and infrared | 8.9 | O 76% |
| 78 | 179.7 | 5.39 | A | Raman and infrared | 7.3 | O 57%, Na 34% |
| 79 | 184.6 | 5.53 | A | Raman and infrared | 2.4 | Na 79%, O 15% |
| 80 | 191.0 | 5.73 | A | Raman and infrared | 4.4 | O 47%, Na 41% |
| 81 | 200.4 | 6.01 | A | Raman and infrared | 1.7 | Na 78% |
| 82 | 203.1 | 6.09 | A | Raman and infrared | 2.5 | Na 79%, O 18% |
| 83 | 208.8 | 6.26 | A | Raman and infrared | 2.5 | Na 89% |
| 84 | 221.6 | 6.64 | A | Raman and infrared | 2.7 | Na 82% |
| 85 | 228.4 | 6.85 | A | Raman and infrared | 1.7 | Na 81% |
| 86 | 239.4 | 7.18 | A | Raman and infrared | 3.2 | Na 73%, O 19% |
| 87 | 252.9 | 7.58 | A | Raman and infrared | 2.0 | Na 71%, O 25% |
| 88 | 278.6 | 8.35 | A | Raman and infrared | 6.8 | O 92% |
| 89 | 282.2 | 8.46 | A | Raman and infrared | 9.1 | O 95% |
| 90 | 284.7 | 8.53 | A | Raman and infrared | 4.7 | O 94% |
| 91 | 290.9 | 8.72 | A | Raman and infrared | 11.7 | O 84% |
| 92 | 293.4 | 8.79 | A | Raman and infrared | 9.0 | O 82%, Nb 15% |
| 93 | 295.7 | 8.86 | A | Raman and infrared | 6.1 | O 88% |
| 94 | 301.3 | 9.03 | A | Raman and infrared | 10.4 | O 92% |
| 95 | 302.4 | 9.07 | A | Raman and infrared | 12.2 | O 90% |
| 96 | 306.3 | 9.18 | A | Raman and infrared | 5.1 | O 83% |
| 97 | 314.1 | 9.42 | A | Raman and infrared | 12.0 | O 84% |
| 98 | 318.8 | 9.56 | A | Raman and infrared | 11.9 | O 95% |
| 99 | 320.0 | 9.59 | A | Raman and infrared | 11.1 | O 82% |
| 100 | 329.2 | 9.87 | A | Raman and infrared | 8.4 | O 97% |
| 101 | 334.5 | 10.03 | A | Raman and infrared | 9.2 | O 98% |
| 102 | 335.2 | 10.05 | A | Raman and infrared | 5.4 | O 94% |
| 103 | 343.5 | 10.30 | A | Raman and infrared | 8.8 | O 96% |
| 104 | 355.6 | 10.66 | A | Raman and infrared | 9.3 | O 79%, V 20% |
| 105 | 364.7 | 10.93 | A | Raman and infrared | 7.7 | O 78%, V 21% |
| 106 | 366.9 | 11.00 | A | Raman and infrared | 8.8 | O 81%, V 19% |
| 107 | 371.5 | 11.14 | A | Raman and infrared | 7.6 | O 77%, V 21% |
| 108 | 379.0 | 11.36 | A | Raman and infrared | 11.6 | O 79% |
| 109 | 382.9 | 11.48 | A | Raman and infrared | 9.9 | O 79% |
| 110 | 384.5 | 11.53 | A | Raman and infrared | 12.6 | O 81% |
| 111 | 387.8 | 11.63 | A | Raman and infrared | 11.8 | O 79% |
| 112 | 395.0 | 11.84 | A | Raman and infrared | 4.7 | O 98% |
| 113 | 410.0 | 12.29 | A | Raman and infrared | 4.3 | O 79%, As 19% |
| 114 | 416.8 | 12.50 | A | Raman and infrared | 4.5 | O 98% |
| 115 | 544.7 | 16.33 | A | Raman and infrared | 5.0 | O 78%, P 22% |
| 116 | 549.6 | 16.48 | A | Raman and infrared | 5.0 | O 78%, P 22% |
| 117 | 558.5 | 16.74 | A | Raman and infrared | 5.0 | O 78%, P 22% |
| 118 | 722.3 | 21.65 | A | Raman and infrared | 5.6 | O 79%, Nb 21% |
| 119 | 725.3 | 21.74 | A | Raman and infrared | 3.8 | O 78%, Nb 21% |
| 120 | 725.8 | 21.76 | A | Raman and infrared | 5.2 | O 79%, Nb 20% |
| 121 | 733.9 | 22.00 | A | Raman and infrared | 3.9 | O 79%, Nb 20% |
| 122 | 740.5 | 22.20 | A | Raman and infrared | 5.5 | O 79%, Nb 19% |
| 123 | 743.5 | 22.29 | A | Raman and infrared | 5.2 | O 79%, Nb 20% |
| 124 | 771.6 | 23.13 | A | Raman and infrared | 1.9 | O 79%, As 17% |
| 125 | 788.9 | 23.65 | A | Raman and infrared | 1.5 | O 83%, As 15% |
| 126 | 792.3 | 23.75 | A | Raman and infrared | 4.5 | O 80% |
| 127 | 801.4 | 24.02 | A | Raman and infrared | 5.3 | O 79%, V 16% |
| 128 | 803.6 | 24.09 | A | Raman and infrared | 5.3 | O 65%, V 33% |
| 129 | 806.1 | 24.17 | A | Raman and infrared | 7.8 | O 72%, V 20% |
| 130 | 809.4 | 24.27 | A | Raman and infrared | 8.7 | O 69%, V 26% |
| 131 | 820.5 | 24.60 | A | Raman and infrared | 7.9 | O 70%, V 29% |
| 132 | 822.6 | 24.66 | A | Raman and infrared | 6.7 | O 74%, V 26% |
| 133 | 826.0 | 24.76 | A | Raman and infrared | 8.4 | O 93% |
| 134 | 829.4 | 24.87 | A | Raman and infrared | 7.1 | O 96% |
| 135 | 832.9 | 24.97 | A | Raman and infrared | 5.1 | O 94% |
| 136 | 834.7 | 25.02 | A | Raman and infrared | 6.6 | O 94% |
| 137 | 846.0 | 25.36 | A | Raman and infrared | 4.0 | O 78%, V 20% |
| 138 | 902.3 | 27.05 | A | Raman and infrared | 4.0 | O 100%; stretches P–O |
| 139 | 984.4 | 29.51 | A | Raman and infrared | 3.0 | O 55%, P 45%; stretches P–O |
| 140 | 998.7 | 29.94 | A | Raman and infrared | 3.0 | O 54%, P 46%; stretches P–O |
| 141 | 1000.1 | 29.98 | A | Raman and infrared | 2.7 | O 55%, P 45%; stretches P–O |

The eigenvectors of the lowest and highest modes follow, weighted by mass and of unit length, with one partner of any degenerate set:

| Atom | 28 cm⁻¹ (A) | 34 cm⁻¹ (A) | 38 cm⁻¹ (A) | 999 cm⁻¹ (A) | 1000 cm⁻¹ (A) |
| --- | --- | --- | --- | --- | --- |
| O1 | 0.001 0.065 -0.007 | 0.006 0.019 -0.060 | 0.007 0.038 -0.013 | 0.002 -0.001 -0.001 | 0.003 0.007 0.003 |
| O2 | -0.025 -0.068 -0.012 | -0.027 0.031 -0.002 | -0.010 -0.013 0.036 | -0.003 -0.003 0.000 | -0.005 0.004 -0.004 |
| O3 | 0.003 0.064 0.026 | 0.018 0.044 0.041 | -0.004 -0.020 0.005 | -0.009 -0.010 0.017 | -0.001 0.005 0.000 |
| O4 | 0.061 -0.003 0.044 | 0.024 -0.005 -0.092 | 0.058 -0.020 -0.016 | 0.002 -0.013 -0.002 | 0.011 0.011 0.003 |
| O5 | -0.027 -0.014 -0.028 | 0.006 0.006 -0.055 | -0.069 -0.068 0.162 | 0.000 0.000 0.002 | -0.002 -0.001 -0.005 |
| O6 | -0.013 0.001 -0.016 | -0.008 -0.044 -0.028 | 0.004 -0.025 0.013 | -0.010 0.002 -0.002 | -0.007 0.004 -0.003 |
| O7 | 0.021 -0.022 -0.029 | -0.052 0.007 -0.038 | 0.018 0.019 -0.016 | -0.003 -0.004 0.000 | -0.002 0.007 0.001 |
| O8 | 0.017 0.016 -0.010 | -0.014 -0.040 0.035 | -0.042 -0.044 0.030 | 0.000 0.002 0.001 | 0.004 -0.010 -0.001 |
| O9 | -0.021 -0.035 0.003 | -0.074 0.123 0.049 | -0.017 0.001 0.009 | 0.007 -0.006 0.004 | 0.004 0.005 0.003 |
| O10 | -0.050 -0.016 -0.035 | -0.057 0.001 -0.053 | 0.057 0.141 0.176 | -0.008 -0.008 0.012 | -0.001 0.007 -0.007 |
| O11 | -0.037 0.019 0.007 | 0.002 -0.064 -0.074 | 0.006 -0.062 -0.047 | 0.001 0.001 0.000 | 0.001 0.002 -0.004 |
| O12 | -0.012 -0.001 0.005 | 0.034 -0.083 0.101 | -0.014 -0.045 0.015 | 0.019 -0.016 -0.012 | -0.003 0.009 0.008 |
| O13 | 0.148 0.120 -0.026 | 0.064 -0.007 0.048 | 0.064 0.077 0.004 | -0.263 0.394 0.186 | 0.027 -0.088 -0.025 |
| O14 | 0.021 0.136 -0.020 | -0.023 0.008 0.012 | -0.052 -0.030 0.000 | 0.007 0.004 0.014 | 0.003 -0.006 0.000 |
| O15 | -0.004 -0.015 0.029 | 0.019 0.007 0.022 | -0.008 0.009 -0.001 | 0.005 0.001 -0.001 | 0.007 -0.002 -0.003 |
| O16 | 0.055 -0.067 -0.046 | 0.047 -0.033 0.015 | 0.023 -0.009 0.003 | -0.470 -0.015 -0.104 | -0.359 -0.049 -0.067 |
| O17 | -0.008 -0.014 0.012 | -0.032 0.006 0.013 | -0.031 -0.032 -0.023 | 0.005 0.003 0.000 | 0.004 -0.003 -0.003 |
| O18 | 0.017 0.013 0.000 | 0.071 0.050 -0.053 | 0.012 0.002 -0.029 | 0.008 0.004 0.009 | -0.001 -0.005 -0.007 |
| O19 | -0.041 -0.104 0.169 | 0.002 0.057 -0.032 | 0.020 0.023 -0.031 | 0.000 0.003 0.002 | 0.002 -0.005 -0.002 |
| O20 | -0.042 0.007 0.026 | -0.061 -0.035 0.043 | 0.011 -0.023 0.010 | 0.000 0.000 0.002 | -0.002 -0.001 -0.004 |
| O21 | -0.050 0.102 0.087 | 0.031 -0.011 0.030 | -0.037 0.073 0.045 | 0.042 0.168 -0.067 | -0.234 -0.529 0.222 |
| O22 | -0.005 -0.129 -0.142 | -0.056 0.063 0.034 | -0.043 0.028 0.032 | 0.000 0.000 0.002 | 0.001 0.000 -0.003 |
| O23 | 0.011 0.027 -0.030 | 0.033 -0.008 -0.038 | 0.011 -0.017 0.011 | -0.001 -0.002 0.000 | -0.003 0.005 0.001 |
| O24 | -0.006 -0.015 0.010 | 0.027 -0.005 0.034 | 0.009 0.018 0.017 | -0.038 0.022 -0.116 | -0.002 -0.026 0.128 |
| Na1 | 0.053 0.056 0.024 | 0.093 0.007 0.066 | -0.007 -0.004 -0.007 | -0.008 0.006 -0.012 | 0.004 -0.002 0.001 |
| Na2 | -0.053 0.007 0.034 | -0.040 -0.002 -0.043 | 0.006 -0.062 -0.004 | 0.000 0.000 -0.001 | 0.000 0.000 0.001 |
| Na3 | -0.001 -0.024 -0.052 | -0.050 0.003 0.021 | -0.018 0.009 0.051 | 0.000 0.000 -0.001 | 0.000 0.000 0.001 |
| P1 | 0.049 0.043 0.008 | 0.058 -0.020 0.046 | 0.023 0.054 0.024 | 0.531 -0.411 0.074 | 0.411 0.500 -0.184 |
| V1 | -0.006 0.011 0.016 | 0.035 -0.028 -0.033 | -0.011 -0.037 -0.030 | -0.005 -0.003 -0.005 | -0.005 0.006 0.007 |
| V2 | -0.016 0.045 0.001 | -0.003 -0.020 0.003 | 0.011 -0.036 0.020 | 0.010 0.005 -0.009 | 0.006 -0.004 0.003 |
| As1 | -0.041 -0.064 -0.058 | -0.068 0.024 -0.079 | -0.006 0.031 0.193 | 0.004 0.004 -0.005 | 0.003 -0.005 0.005 |
| Nb1 | -0.020 -0.065 -0.004 | -0.070 0.074 0.029 | -0.076 -0.007 -0.016 | -0.003 -0.002 -0.006 | -0.003 0.003 0.002 |
| Nb2 | 0.013 0.020 0.026 | -0.006 0.027 -0.002 | 0.026 -0.016 -0.003 | -0.008 0.011 0.004 | -0.003 -0.009 -0.005 |
| Cs1 | 0.061 -0.147 -0.116 | -0.304 0.193 -0.049 | 0.005 0.095 0.095 | 0.000 0.000 0.001 | 0.000 0.000 0.000 |
| Cs2 | 0.036 -0.067 -0.070 | 0.089 -0.020 0.071 | -0.208 0.012 0.071 | 0.000 0.000 0.000 | 0.000 0.000 0.001 |
| Cs3 | 0.048 0.064 -0.040 | 0.188 -0.006 -0.077 | 0.032 0.130 -0.075 | 0.000 -0.001 0.000 | -0.001 0.000 -0.005 |
| Cs4 | -0.145 -0.064 0.173 | -0.107 0.161 0.020 | -0.027 -0.181 0.111 | 0.000 0.000 0.000 | -0.001 -0.001 0.002 |
| Cs5 | -0.029 -0.072 0.035 | 0.055 -0.017 -0.045 | -0.008 -0.075 -0.007 | 0.000 0.000 0.000 | 0.000 0.000 0.001 |
| Cs6 | -0.011 0.368 0.109 | 0.033 0.121 0.246 | -0.005 0.141 -0.340 | 0.002 0.003 0.000 | 0.001 -0.005 -0.001 |
| Cs7 | -0.074 -0.460 -0.015 | -0.080 0.180 0.148 | -0.143 0.059 0.089 | 0.000 0.000 0.000 | 0.000 -0.001 0.000 |
| Cs8 | -0.022 0.016 0.074 | 0.109 -0.412 0.245 | 0.010 -0.013 -0.156 | -0.001 0.000 0.000 | 0.000 -0.001 0.000 |
| Cs9 | 0.089 0.103 0.203 | 0.126 -0.075 0.028 | -0.043 -0.074 -0.130 | -0.001 0.003 -0.003 | 0.003 0.001 0.000 |
| Cs10 | -0.036 0.102 0.049 | -0.048 -0.042 0.026 | 0.214 -0.024 0.081 | 0.001 -0.001 0.001 | -0.002 -0.003 0.003 |
| Cs11 | -0.172 -0.005 -0.320 | -0.018 0.005 0.003 | -0.069 0.098 -0.059 | 0.002 -0.001 -0.001 | 0.000 -0.001 -0.002 |
| Cs12 | 0.081 0.059 -0.029 | 0.058 -0.098 -0.032 | 0.184 0.140 -0.063 | -0.001 0.002 0.004 | 0.001 0.002 0.000 |
| Cs13 | 0.198 0.004 -0.067 | 0.067 -0.064 -0.181 | 0.247 -0.095 0.215 | -0.006 -0.002 0.001 | -0.004 0.002 -0.001 |
| Cs14 | 0.029 0.057 0.050 | -0.128 -0.031 -0.312 | -0.151 -0.310 -0.213 | 0.000 0.000 0.000 | 0.000 0.000 0.001 |
| Cs15 | -0.031 0.034 -0.034 | 0.032 0.008 -0.060 | 0.016 0.127 0.094 | 0.000 0.000 -0.001 | 0.000 0.000 0.001 |

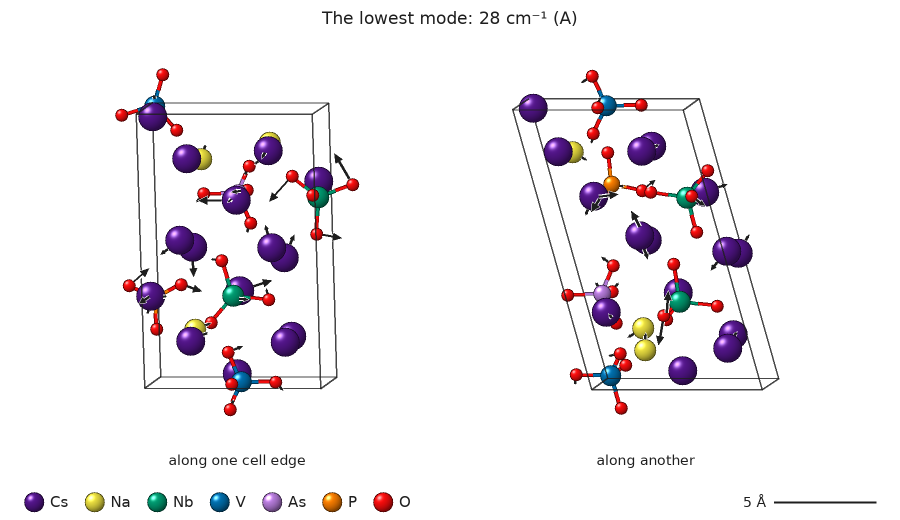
The lowest mode of ordering F2-1 (P1), at 28 cm⁻¹ (A). Its kinetic energy and motion: Cs 76%, O 20%. The arrows give the atoms' displacements, much enlarged and seen along two edges of the cell. Those under 15% of the largest are left out.

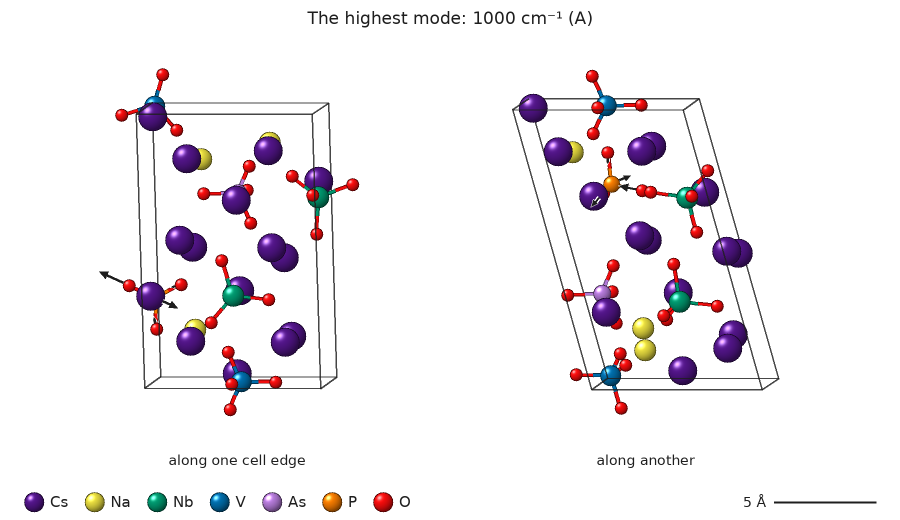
The highest mode of ordering F2-1 (P1), at 1000 cm⁻¹ (A). Its kinetic energy and motion: O 55%, P 45%; stretches P–O. The arrows give the atoms' displacements, much enlarged and seen along two edges of the cell. Those under 15% of the largest are left out.

#### Convergence and error bars

To test the settings, a mode was frozen in, by 0.03 Å for the atom that moves most, in both senses. The table has its normal coordinate Q in Å √amu, and the returned forces projected on it, in eV/(Å √amu). The frequency is 521.47 times the root of (F₋ − F₊)/2Q.

| Mode | k-mesh | Cutoff (eV) | Q | F₊ | F₋ | cm⁻¹ |
| --- | --- | --- | --- | --- | --- | --- |
| 94 cm⁻¹ (A) | 3×3×2 | 500 | 0.33579 | -0.010927 | 0.010695 | 93.57 |
| 94 cm⁻¹ (A) | 4×4×3 | 500 | 0.33579 | -0.010927 | 0.010696 | 93.57 |
| 94 cm⁻¹ (A) | 3×3×2 | 650 | 0.33579 | -0.010983 | 0.010683 | 93.66 |
| 1000 cm⁻¹ (A) | 3×3×2 | 500 | 0.19378 | -0.792762 | 0.650536 | 1006.34 |
| 1000 cm⁻¹ (A) | 4×4×3 | 500 | 0.19378 | -0.792766 | 0.650531 | 1006.34 |
| 1000 cm⁻¹ (A) | 3×3×2 | 650 | 0.19378 | -0.793206 | 0.650871 | 1006.61 |

So the mode at 94 cm⁻¹ (A) moves by 0.00 for the finer mesh, 0.09 for the higher cutoff, 0.05 for freezing the mode in place of single atoms and 0.23 for the noise in the force constants, which add in quadrature to ±0.3 cm⁻¹.

So the mode at 1000 cm⁻¹ (A) moves by 0.00 for the finer mesh, 0.27 for the higher cutoff, 6.25 for freezing the mode in place of single atoms and 0.15 for the noise in the force constants, which add in quadrature to ±6.3 cm⁻¹.

A frozen mode moves its atoms further than the force constants' step does, so in a stiff bond the change from freezing it is largely that longer step's anharmonicity, and overstates the error.

The error bars are numerical, and rounded up. They leave out the functional's own error, which is usually the larger, and all effects of temperature.

#### Against the learned potential

The search for structures calculated the same modes in its learned interatomic potential, which is neither PET-MAD nor PET-OMat, and returned the frequencies in the last column.

| Place | DFT (cm⁻¹) | Potential (cm⁻¹) |
| --- | --- | --- |
| 1 | 28 | 27 |
| 2 | 34 | 32 |
| 3 | 38 | 36 |
| 4 | 39 | 38 |
| 5 | 41 | 40 |
| 6 | 42 | 41 |
| 7 | 44 | 43 |
| 8 | 46 | 44 |
| 9 | 46 | 45 |
| 10 | 47 | 46 |
| 11 | 49 | 48 |
| 12 | 50 | 48 |
| 13 | 51 | 49 |
| 14 | 52 | 51 |
| 15 | 53 | 52 |
| 16 | 55 | 54 |
| 17 | 56 | 55 |
| 18 | 57 | 55 |
| 19 | 58 | 57 |
| 20 | 59 | 58 |
| 21 | 60 | 60 |
| 22 | 61 | 60 |
| 23 | 63 | 61 |
| 24 | 63 | 62 |
| 25 | 64 | 63 |
| 26 | 65 | 63 |
| 27 | 65 | 65 |
| 28 | 66 | 66 |
| 29 | 67 | 66 |
| 30 | 68 | 66 |
| 31 | 69 | 68 |
| 32 | 71 | 70 |
| 33 | 72 | 70 |
| 34 | 73 | 72 |
| 35 | 74 | 73 |
| 36 | 75 | 74 |
| 37 | 77 | 76 |
| 38 | 78 | 77 |
| 39 | 79 | 78 |
| 40 | 80 | 79 |
| 41 | 81 | 80 |
| 42 | 85 | 84 |
| 43 | 88 | 87 |
| 44 | 89 | 88 |
| 45 | 92 | 91 |
| 46 | 94 | 93 |
| 47 | 95 | 93 |
| 48 | 98 | 96 |
| 49 | 102 | 100 |
| 50 | 103 | 101 |
| 51 | 105 | 103 |
| 52 | 107 | 105 |
| 53 | 110 | 108 |
| 54 | 111 | 109 |
| 55 | 113 | 112 |
| 56 | 115 | 114 |
| 57 | 116 | 115 |
| 58 | 117 | 116 |
| 59 | 122 | 121 |
| 60 | 124 | 123 |
| 61 | 125 | 123 |
| 62 | 125 | 125 |
| 63 | 128 | 127 |
| 64 | 130 | 129 |
| 65 | 134 | 133 |
| 66 | 135 | 133 |
| 67 | 138 | 137 |
| 68 | 140 | 139 |
| 69 | 142 | 141 |
| 70 | 144 | 144 |
| 71 | 146 | 144 |
| 72 | 148 | 146 |
| 73 | 151 | 150 |
| 74 | 157 | 156 |
| 75 | 160 | 159 |
| 76 | 168 | 167 |
| 77 | 174 | 172 |
| 78 | 180 | 178 |
| 79 | 185 | 181 |
| 80 | 191 | 190 |
| 81 | 200 | 195 |
| 82 | 203 | 198 |
| 83 | 209 | 205 |
| 84 | 222 | 217 |
| 85 | 228 | 223 |
| 86 | 239 | 236 |
| 87 | 253 | 253 |
| 88 | 279 | 281 |
| 89 | 282 | 285 |
| 90 | 285 | 287 |
| 91 | 291 | 295 |
| 92 | 293 | 296 |
| 93 | 296 | 297 |
| 94 | 301 | 303 |
| 95 | 302 | 308 |
| 96 | 306 | 309 |
| 97 | 314 | 315 |
| 98 | 319 | 318 |
| 99 | 320 | 322 |
| 100 | 329 | 327 |
| 101 | 335 | 333 |
| 102 | 335 | 340 |
| 103 | 343 | 343 |
| 104 | 356 | 354 |
| 105 | 365 | 363 |
| 106 | 367 | 365 |
| 107 | 372 | 370 |
| 108 | 379 | 380 |
| 109 | 383 | 382 |
| 110 | 384 | 394 |
| 111 | 388 | 397 |
| 112 | 395 | 402 |
| 113 | 410 | 421 |
| 114 | 417 | 425 |
| 115 | 545 | 557 |
| 116 | 550 | 561 |
| 117 | 559 | 571 |
| 118 | 722 | 725 |
| 119 | 725 | 728 |
| 120 | 726 | 728 |
| 121 | 734 | 736 |
| 122 | 740 | 742 |
| 123 | 743 | 746 |
| 124 | 772 | 784 |
| 125 | 789 | 795 |
| 126 | 792 | 799 |
| 127 | 801 | 802 |
| 128 | 804 | 808 |
| 129 | 806 | 810 |
| 130 | 809 | 816 |
| 131 | 821 | 818 |
| 132 | 823 | 821 |
| 133 | 826 | 823 |
| 134 | 829 | 826 |
| 135 | 833 | 827 |
| 136 | 835 | 831 |
| 137 | 846 | 846 |
| 138 | 902 | 916 |
| 139 | 984 | 998 |
| 140 | 999 | 1013 |
| 141 | 1000 | 1014 |

Paired in order of frequency, the learned potential's 141 optical modes differ from DFT's by 4 cm⁻¹ in root mean square, and by 15 at most. Above 100 cm⁻¹ the potential is 0.4% lower at the median. Its lowest is 27 cm⁻¹ and its highest 1014. Each method is on its own relaxed cell.

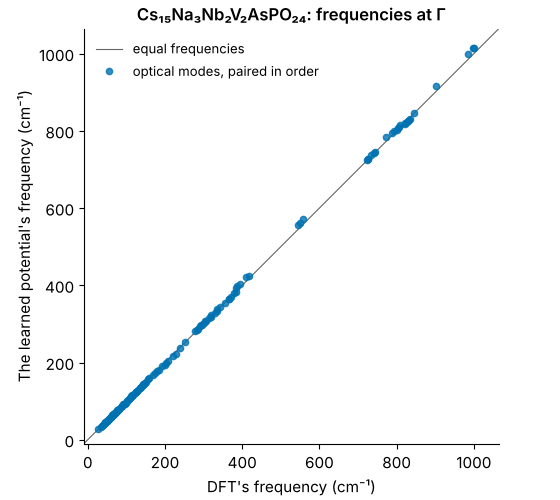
The optical frequencies at Γ of ordering F2-1 (P1), in the learned potential against DFT, paired in order of frequency and not by symmetry. An imaginary frequency is drawn as negative.

### Ordering F2-16 (P1)

#### The relaxed cell

Frequencies are curvatures of the energy at its minimum, and a low one moves a lot with a small error in the structure. So the cell and the atoms were relaxed again with the settings that give the forces: r²SCAN+rVV10 in our DFT code, with projector-augmented waves up to 500 eV and a mesh of 3×3×2 k-points through Γ. All the runs here are without spin polarisation or spin–orbit coupling. Our DFT code's steps follow, between which the energy can also shift slightly as the basis follows the cell. The aim was forces under 0.004 eV/Å and stresses under 0.01 GPa.

| Step | Energy above the lowest (meV/atom) | Largest force component (eV/Å) | Pressure (GPa) |
| --- | --- | --- | --- |
| 1 | 0.064 | 0.0641 | -0.031 |
| 2 | 0.021 | 0.0425 | 0.028 |
| 3 | 0.008 | 0.0213 | 0.016 |
| 4 | 0.004 | 0.0129 | -0.001 |
| 5 | 0.002 | 0.0069 | -0.003 |
| 6 | 0.000 | 0.0022 | 0.000 |
| 7 | 0.003 | 0.0022 | 0.000 |

The volume went from 21.021 to 21.010 Å³ per atom. The total energy at rest is -2583.0411 eV per atom, which compares only with runs of the same build and settings. The space group is P1 and the point group 1. The gap on this mesh is 4.20 eV. The primitive cell that it returned, averaged over that symmetry, has these vectors, as rows in Å. They fix the Cartesian axes x, y and z of every tensor below:

```
 8.4328   0.0023   0.0007
 0.2611   8.7220  -0.0026
 3.8751   0.0576  13.7116
```

| Atom | Fractional coordinates in the primitive cell |
| --- | --- |
| O1 | 0.01086 0.52905 0.32863 |
| O2 | 0.36773 0.47510 0.70094 |
| O3 | 0.53419 0.56901 0.10225 |
| O4 | 0.76140 0.36441 0.34561 |
| O5 | 0.03316 0.33119 0.75500 |
| O6 | 0.31996 0.51486 0.98886 |
| O7 | 0.06102 0.67559 0.72765 |
| O8 | 0.96698 0.19775 0.00293 |
| O9 | 0.72736 0.65581 0.34783 |
| O10 | 0.18304 0.47465 0.55079 |
| O11 | 0.95486 0.93242 0.90223 |
| O12 | 0.87356 0.52131 0.19176 |
| O13 | 0.30845 0.94196 0.45974 |
| O14 | 0.77498 0.05671 0.56889 |
| O15 | 0.19829 0.96637 0.00347 |
| O16 | 0.11132 0.98486 0.31400 |
| O17 | 0.45436 0.02043 0.68305 |
| O18 | 0.86621 0.92413 0.10749 |
| O19 | 0.69584 0.79137 0.67872 |
| O20 | 0.62618 0.64499 0.90716 |
| O21 | 0.36978 0.20883 0.32000 |
| O22 | 0.70531 0.06253 0.77704 |
| O23 | 0.60860 0.33892 0.95939 |
| O24 | 0.46976 0.88750 0.24068 |
| Na1 | 0.69065 0.72287 0.18074 |
| Na2 | 0.81860 0.79714 0.80942 |
| Na3 | 0.84096 0.19560 0.87189 |
| P1 | 0.84293 0.51703 0.30471 |
| V1 | 0.65781 0.98608 0.67736 |
| V2 | 0.99684 0.00254 0.00483 |
| As1 | 0.52054 0.51619 0.99009 |
| Nb1 | 0.15803 0.48747 0.68407 |
| Nb2 | 0.31781 0.00368 0.33299 |
| Cs1 | 0.49338 0.72386 0.54196 |
| Cs2 | 0.33210 0.22744 0.85984 |
| Cs3 | 0.67024 0.26642 0.15901 |
| Cs4 | 0.48668 0.24311 0.51504 |
| Cs5 | 0.33105 0.76373 0.83099 |
| Cs6 | 0.37696 0.54123 0.33187 |
| Cs7 | 0.70390 0.44852 0.72435 |
| Cs8 | 0.95491 0.54232 0.97091 |
| Cs9 | 0.00513 0.26991 0.45918 |
| Cs10 | 0.16535 0.74068 0.16003 |
| Cs11 | 0.98115 0.74956 0.49618 |
| Cs12 | 0.15964 0.27636 0.15566 |
| Cs13 | 0.77070 0.98983 0.32963 |
| Cs14 | 0.10508 0.01626 0.67253 |
| Cs15 | 0.55546 0.94383 0.01734 |

#### Displaced cells and force constants

Each atom that symmetry doesn't relate to an earlier one was moved by 0.015 Å, in as many directions as its site's symmetry needs, and in both senses unless symmetry turns one into the other. That takes 288 cells, where there would be 288 without symmetry. Our DFT code returned these energies in eV (at zero smearing) and forces along x, y and z in eV/Å, with the shifts in Å:

```
at rest; energy -123985.972511
O1 -0.00135 -0.00070 -0.00118
O2 -0.00020 0.00002 -0.00036
O3 -0.00032 -0.00007 -0.00040
O4 0.00043 0.00106 -0.00028
O5 -0.00051 -0.00059 0.00025
O6 -0.00217 -0.00024 -0.00010
O7 -0.00024 -0.00148 -0.00093
O8 -0.00038 0.00041 -0.00026
O9 -0.00101 0.00017 -0.00132
O10 0.00015 0.00056 0.00080
O11 0.00041 0.00028 0.00114
O12 -0.00002 0.00006 0.00097
O13 -0.00055 -0.00022 -0.00044
O14 0.00110 0.00015 0.00139
O15 0.00028 0.00031 -0.00091
O16 0.00036 0.00037 -0.00023
O17 -0.00011 -0.00035 0.00010
O18 -0.00054 0.00089 0.00009
O19 -0.00010 -0.00034 -0.00041
O20 -0.00005 -0.00088 -0.00036
O21 0.00069 -0.00018 0.00030
O22 -0.00011 -0.00018 0.00151
O23 -0.00009 -0.00133 -0.00034
O24 -0.00035 0.00102 0.00081
Na1 0.00027 0.00004 -0.00012
Na2 -0.00008 0.00017 0.00052
Na3 -0.00006 0.00027 -0.00013
P1 0.00185 -0.00031 0.00103
V1 -0.00051 0.00051 -0.00103
V2 -0.00009 -0.00120 0.00017
As1 0.00200 0.00122 0.00135
Nb1 0.00137 0.00024 0.00013
Nb2 -0.00121 -0.00011 0.00037
Cs1 0.00088 0.00006 0.00024
Cs2 -0.00022 0.00022 -0.00030
Cs3 0.00015 0.00028 0.00000
Cs4 -0.00031 -0.00007 0.00031
Cs5 0.00004 -0.00051 -0.00013
Cs6 0.00043 0.00024 -0.00069
Cs7 -0.00070 -0.00017 0.00003
Cs8 -0.00008 0.00034 -0.00027
Cs9 0.00031 -0.00013 -0.00048
Cs10 0.00004 -0.00002 0.00049
Cs11 -0.00011 0.00052 -0.00018
Cs12 -0.00007 0.00007 0.00018
Cs13 0.00065 -0.00053 -0.00003
Cs14 -0.00020 -0.00011 -0.00024
Cs15 0.00036 0.00020 -0.00101

O1 moved by 0.01500 0.00000 0.00000; energy -123985.968424
O1 -0.53562 -0.03447 -0.10207
O2 0.00143 0.00008 -0.00075
O3 0.00274 -0.00047 -0.00077
O4 0.04351 0.03404 -0.00214
O5 -0.00074 -0.00095 0.00123
O6 -0.00143 -0.00053 -0.00084
O7 -0.00007 -0.00107 -0.00004
O8 -0.00150 0.00156 0.00022
O9 0.05291 -0.02444 -0.00385
O10 0.00247 -0.00007 0.00506
O11 0.00052 0.00020 0.00173
O12 0.02255 0.00239 0.03657
O13 0.00174 0.00012 0.00001
O14 -0.00169 -0.00052 0.00262
O15 -0.00254 0.00172 -0.00263
O16 0.00033 0.00190 -0.00046
O17 -0.00125 -0.00012 -0.00041
O18 -0.00211 -0.00032 0.00255
O19 -0.00129 -0.00015 0.00011
O20 0.00039 -0.00098 -0.00016
O21 0.00434 -0.00279 -0.00016
O22 0.00006 0.00003 0.00202
O23 0.00077 -0.00180 0.00043
O24 0.00348 0.00050 -0.00013
Na1 -0.00347 0.00281 -0.00294
Na2 -0.00014 0.00029 0.00003
Na3 -0.00010 0.00013 -0.00062
P1 0.40857 0.02307 0.06843
V1 0.00074 0.00022 -0.00199
V2 0.00315 -0.00155 -0.00158
As1 0.00027 0.00185 0.00126
Nb1 -0.00043 0.00017 -0.00282
Nb2 -0.00562 0.00025 0.00135
Cs1 -0.00075 0.00092 0.00319
Cs2 -0.00018 0.00016 -0.00031
Cs3 -0.00324 -0.00190 -0.00262
Cs4 -0.00232 -0.00099 0.00281
Cs5 0.00010 -0.00042 -0.00005
Cs6 -0.00444 0.00021 -0.00017
Cs7 -0.00034 -0.00021 -0.00017
Cs8 0.00022 0.00055 -0.00308
Cs9 0.00582 -0.00104 0.00197
Cs10 0.00416 0.00105 -0.00002
Cs11 0.00323 0.00022 -0.00013
Cs12 0.00395 -0.00005 0.00123
Cs13 0.00308 0.00040 -0.00012
Cs14 -0.00078 -0.00012 -0.00067
Cs15 -0.00042 0.00006 -0.00111

O1 moved by -0.01500 0.00000 0.00000; energy -123985.968215
O1 0.58277 0.03698 0.11182
O2 -0.00184 -0.00005 0.00003
O3 -0.00338 0.00034 -0.00006
O4 -0.04357 -0.03291 0.00162
O5 -0.00030 -0.00024 -0.00073
O6 -0.00293 0.00005 0.00064
O7 -0.00043 -0.00187 -0.00183
O8 0.00076 -0.00075 -0.00075
O9 -0.05635 0.02568 0.00132
O10 -0.00220 0.00117 -0.00342
O11 0.00031 0.00037 0.00055
O12 -0.02266 -0.00234 -0.03525
O13 -0.00287 -0.00055 -0.00086
O14 0.00393 0.00083 0.00013
O15 0.00312 -0.00111 0.00081
O16 0.00032 -0.00117 0.00001
O17 0.00105 -0.00059 0.00061
O18 0.00103 0.00211 -0.00239
O19 0.00111 -0.00054 -0.00094
O20 -0.00050 -0.00077 -0.00057
O21 -0.00298 0.00235 0.00077
O22 -0.00027 -0.00040 0.00101
O23 -0.00096 -0.00086 -0.00112
O24 -0.00422 0.00159 0.00173
Na1 0.00399 -0.00274 0.00274
Na2 -0.00003 0.00005 0.00101
Na3 -0.00003 0.00041 0.00036
P1 -0.45268 -0.02749 -0.07802
V1 -0.00177 0.00079 -0.00004
V2 -0.00336 -0.00084 0.00193
As1 0.00375 0.00058 0.00146
Nb1 0.00318 0.00031 0.00307
Nb2 0.00329 -0.00048 -0.00065
Cs1 0.00249 -0.00081 -0.00276
Cs2 -0.00026 0.00029 -0.00030
Cs3 0.00354 0.00248 0.00265
Cs4 0.00170 0.00087 -0.00223
Cs5 -0.00002 -0.00060 -0.00022
Cs6 0.00579 0.00029 -0.00118
Cs7 -0.00105 -0.00011 0.00023
Cs8 -0.00038 0.00013 0.00254
Cs9 -0.00522 0.00079 -0.00294
Cs10 -0.00409 -0.00106 0.00098
Cs11 -0.00343 0.00084 -0.00021
Cs12 -0.00407 0.00016 -0.00090
Cs13 -0.00183 -0.00146 0.00006
Cs14 0.00039 -0.00011 0.00020
Cs15 0.00114 0.00034 -0.00090

O1 moved by 0.00045 0.01499 0.00000; energy -123985.971667
O1 -0.05472 -0.11035 -0.00247
O2 -0.00018 -0.00056 -0.00046
O3 0.00035 -0.00108 -0.00084
O4 0.05299 0.01144 -0.00306
O5 -0.00071 -0.00076 0.00009
O6 -0.00200 -0.00170 -0.00041
O7 0.00027 -0.00239 -0.00056
O8 -0.00027 0.00202 0.00044
O9 -0.04412 -0.00265 0.00083
O10 -0.00041 -0.00229 0.00013
O11 0.00032 0.00033 0.00090
O12 0.00257 -0.01887 0.00288
O13 -0.00026 0.00200 -0.00066
O14 0.00261 0.00361 -0.00070
O15 -0.00078 0.00260 -0.00195
O16 0.00176 0.00529 0.00032
O17 -0.00024 0.00029 -0.00017
O18 -0.00087 0.00191 -0.00061
O19 -0.00108 0.00159 0.00077
O20 -0.00001 -0.00111 -0.00051
O21 0.00057 0.00339 0.00056
O22 -0.00023 -0.00010 0.00129
O23 0.00010 -0.00196 -0.00011
O24 -0.00074 0.00289 0.00136
Na1 0.00076 0.00009 0.00151
Na2 -0.00008 0.00015 0.00039
Na3 -0.00005 0.00017 -0.00009
P1 0.04119 0.10125 0.00985
V1 -0.00038 -0.00174 0.00032
V2 0.00075 -0.00305 0.00054
As1 0.00160 0.00233 0.00189
Nb1 0.00125 0.00176 0.00080
Nb2 -0.00222 -0.00663 -0.00058
Cs1 0.00138 0.00002 -0.00117
Cs2 -0.00023 0.00014 -0.00044
Cs3 -0.00071 -0.00016 -0.00184
Cs4 -0.00114 -0.00076 0.00197
Cs5 0.00003 -0.00050 0.00008
Cs6 0.00015 0.00356 -0.00078
Cs7 -0.00075 0.00038 0.00026
Cs8 0.00005 0.00075 -0.00037
Cs9 0.00001 0.00913 -0.00662
Cs10 0.00142 0.00276 -0.00240
Cs11 0.00040 0.00423 0.00217
Cs12 0.00058 0.00030 -0.00151
Cs13 0.00123 -0.00636 -0.00014
Cs14 -0.00019 -0.00108 -0.00008
Cs15 0.00005 -0.00032 -0.00079

O1 moved by -0.00045 -0.01499 0.00000; energy -123985.971691
O1 0.04982 0.10860 -0.00135
O2 -0.00022 0.00060 -0.00027
O3 -0.00095 0.00094 0.00006
O4 -0.05295 -0.00938 0.00268
O5 -0.00032 -0.00041 0.00041
O6 -0.00233 0.00121 0.00020
O7 -0.00075 -0.00058 -0.00130
O8 -0.00049 -0.00119 -0.00096
O9 0.04193 0.00277 -0.00335
O10 0.00074 0.00341 0.00147
O11 0.00050 0.00024 0.00140
O12 -0.00219 0.01905 -0.00062
O13 -0.00082 -0.00245 -0.00023
O14 -0.00043 -0.00332 0.00349
O15 0.00131 -0.00197 0.00011
O16 -0.00102 -0.00453 -0.00078
O17 0.00001 -0.00099 0.00036
O18 -0.00023 -0.00014 0.00080
O19 0.00086 -0.00228 -0.00158
O20 -0.00009 -0.00064 -0.00020
O21 0.00085 -0.00375 0.00004
O22 0.00002 -0.00025 0.00175
O23 -0.00028 -0.00069 -0.00056
O24 0.00007 -0.00087 0.00024
Na1 -0.00026 0.00004 -0.00178
Na2 -0.00009 0.00020 0.00064
Na3 -0.00008 0.00036 -0.00018
P1 -0.03505 -0.10104 -0.00738
V1 -0.00062 0.00275 -0.00239
V2 -0.00091 0.00065 -0.00022
As1 0.00238 0.00011 0.00078
Nb1 0.00146 -0.00128 -0.00055
Nb2 -0.00028 0.00642 0.00134
Cs1 0.00037 0.00011 0.00168
Cs2 -0.00021 0.00031 -0.00017
Cs3 0.00098 0.00069 0.00182
Cs4 0.00051 0.00061 -0.00134
Cs5 0.00005 -0.00051 -0.00034
Cs6 0.00071 -0.00310 -0.00059
Cs7 -0.00063 -0.00071 -0.00021
Cs8 -0.00020 -0.00007 -0.00021
Cs9 0.00075 -0.00987 0.00616
Cs10 -0.00124 -0.00267 0.00316
Cs11 -0.00054 -0.00301 -0.00228
Cs12 -0.00068 -0.00025 0.00178
Cs13 0.00011 0.00530 0.00008
Cs14 -0.00021 0.00085 -0.00041
Cs15 0.00065 0.00071 -0.00123

O1 moved by 0.00408 0.00006 0.01443; energy -123985.970860
O1 -0.25122 -0.00800 -0.15571
O2 0.00127 -0.00006 0.00084
O3 0.00115 0.00008 0.00091
O4 0.00231 0.00381 -0.02062
O5 -0.00092 -0.00141 0.00284
O6 -0.00290 -0.00007 0.00204
O7 0.00006 -0.00092 0.00155
O8 -0.00030 0.00138 0.00105
O9 0.00079 -0.00217 -0.02132
O10 0.00356 0.00033 0.00587
O11 0.00155 0.00080 0.00431
O12 0.05988 0.00302 0.03866
O13 0.00108 0.00099 -0.00372
O14 -0.00282 -0.00113 0.00542
O15 0.00099 -0.00044 0.00124
O16 0.00043 0.00024 -0.00469
O17 -0.00178 -0.00005 0.00097
O18 -0.00052 -0.00071 0.00080
O19 -0.00150 0.00014 0.00157
O20 -0.00020 -0.00141 0.00194
O21 0.00234 -0.00060 -0.00279
O22 0.00094 0.00076 0.00462
O23 -0.00018 -0.00081 0.00143
O24 0.00104 -0.00044 -0.00271
Na1 -0.00276 0.00329 0.00098
Na2 -0.00029 0.00040 -0.00133
Na3 -0.00031 0.00018 -0.00182
P1 0.18279 0.01268 0.13390
V1 0.00110 -0.00012 -0.00573
V2 -0.00122 -0.00180 -0.00272
As1 0.00304 0.00105 -0.00225
Nb1 -0.00015 0.00048 -0.00580
Nb2 -0.00351 0.00031 0.00707
Cs1 0.00117 -0.00001 0.00060
Cs2 -0.00001 0.00004 -0.00228
Cs3 -0.00238 -0.00239 0.00038
Cs4 -0.00052 -0.00012 0.00101
Cs5 0.00020 -0.00041 -0.00209
Cs6 -0.00117 0.00021 0.00291
Cs7 -0.00031 -0.00026 -0.00187
Cs8 -0.00048 0.00045 -0.00485
Cs9 0.00338 -0.00729 0.00743
Cs10 0.00111 -0.00106 0.00664
Cs11 0.00154 0.00350 0.00481
Cs12 0.00260 -0.00237 0.00192
Cs13 0.00161 -0.00028 0.00231
Cs14 -0.00096 -0.00020 -0.00196
Cs15 0.00050 0.00037 -0.00178

O1 moved by -0.00408 -0.00006 -0.01443; energy -123985.970891
O1 0.25828 0.00727 0.15354
O2 -0.00166 0.00009 -0.00157
O3 -0.00180 -0.00022 -0.00169
O4 -0.00090 -0.00141 0.02018
O5 -0.00011 0.00023 -0.00235
O6 -0.00144 -0.00041 -0.00224
O7 -0.00054 -0.00205 -0.00341
O8 -0.00046 -0.00057 -0.00156
O9 -0.00223 0.00234 0.01879
O10 -0.00322 0.00077 -0.00425
O11 -0.00072 -0.00023 -0.00201
O12 -0.06179 -0.00300 -0.03814
O13 -0.00215 -0.00143 0.00279
O14 0.00499 0.00144 -0.00262
O15 -0.00042 0.00105 -0.00306
O16 0.00027 0.00049 0.00420
O17 0.00154 -0.00065 -0.00078
O18 -0.00057 0.00250 -0.00060
O19 0.00127 -0.00083 -0.00238
O20 0.00009 -0.00034 -0.00265
O21 -0.00093 0.00026 0.00339
O22 -0.00115 -0.00112 -0.00158
O23 -0.00001 -0.00185 -0.00210
O24 -0.00172 0.00246 0.00433
Na1 0.00329 -0.00321 -0.00128
Na2 0.00012 -0.00006 0.00236
Na3 0.00019 0.00036 0.00155
P1 -0.18840 -0.01402 -0.13117
V1 -0.00209 0.00112 0.00366
V2 0.00103 -0.00059 0.00303
As1 0.00097 0.00139 0.00492
Nb1 0.00285 0.00001 0.00605
Nb2 0.00105 -0.00053 -0.00628
Cs1 0.00059 0.00014 -0.00008
Cs2 -0.00043 0.00041 0.00166
Cs3 0.00268 0.00297 -0.00042
Cs4 -0.00011 -0.00003 -0.00036
Cs5 -0.00013 -0.00060 0.00183
Cs6 0.00208 0.00026 -0.00429
Cs7 -0.00107 -0.00006 0.00192
Cs8 0.00032 0.00023 0.00433
Cs9 -0.00266 0.00662 -0.00814
Cs10 -0.00093 0.00124 -0.00588
Cs11 -0.00167 -0.00213 -0.00483
Cs12 -0.00274 0.00244 -0.00165
Cs13 -0.00030 -0.00076 -0.00237
Cs14 0.00055 -0.00003 0.00148
Cs15 0.00021 0.00003 -0.00025

O2 moved by 0.01500 0.00000 0.00000; energy -123985.969405
O1 0.00027 -0.00073 -0.00013
O2 -0.40925 0.02028 -0.05145
O3 0.00054 0.00023 0.00160
O4 0.00151 0.00120 -0.00087
O5 0.02532 0.03823 -0.02886
O6 -0.00177 0.00014 0.00263
O7 0.01186 -0.05047 -0.02030
O8 -0.00128 0.00144 -0.00120
O9 -0.00011 -0.00047 -0.00248
O10 0.00184 0.00479 0.05547
O11 -0.00072 -0.00126 -0.00259
O12 0.00032 0.00009 0.00053
O13 -0.00377 0.00038 -0.00062
O14 0.00376 0.00011 -0.00123
O15 -0.00357 0.00042 0.00137
O16 -0.00003 0.00037 0.00047
O17 -0.00014 -0.00199 -0.00045
O18 -0.00042 0.00083 -0.00024
O19 0.00392 0.00322 -0.00097
O20 0.00196 0.00042 0.00197
O21 -0.00017 0.00059 0.00039
O22 0.00310 -0.00105 0.00244
O23 0.00161 -0.00157 0.00139
O24 -0.00056 0.00079 0.00125
Na1 0.00022 0.00020 -0.00020
Na2 -0.00490 0.00140 0.00253
Na3 -0.00376 -0.00077 0.00211
P1 -0.00039 -0.00016 0.00137
V1 -0.00420 0.00009 -0.00018
V2 0.00405 -0.00157 0.00221
As1 -0.00046 0.00080 -0.00267
Nb1 0.35812 -0.01506 0.04152
Nb2 -0.00014 -0.00029 0.00052
Cs1 0.00553 -0.00097 0.00220
Cs2 0.00497 0.00148 -0.00144
Cs3 -0.00004 0.00017 -0.00017
Cs4 0.00432 -0.00045 0.00281
Cs5 0.00569 -0.00157 -0.00030
Cs6 0.00171 0.00066 -0.00278
Cs7 -0.00037 -0.00024 -0.00130
Cs8 0.00043 0.00041 0.00235
Cs9 -0.00311 -0.00211 -0.00179
Cs10 0.00019 0.00007 -0.00015
Cs11 -0.00324 0.00266 -0.00152
Cs12 0.00013 0.00000 -0.00058
Cs13 0.00004 -0.00056 0.00024
Cs14 0.00133 -0.00050 -0.00133
Cs15 -0.00033 0.00026 -0.00152

O2 moved by -0.01500 0.00000 0.00000; energy -123985.969266
O1 -0.00300 -0.00068 -0.00225
O2 0.43782 -0.02219 0.05504
O3 -0.00119 -0.00037 -0.00239
O4 -0.00068 0.00091 0.00032
O5 -0.02645 -0.04030 0.03002
O6 -0.00264 -0.00063 -0.00288
O7 -0.01229 0.04866 0.01891
O8 0.00055 -0.00064 0.00068
O9 -0.00193 0.00084 -0.00013
O10 -0.00116 -0.00379 -0.05510
O11 0.00157 0.00185 0.00493
O12 -0.00036 0.00003 0.00141
O13 0.00272 -0.00084 -0.00025
O14 -0.00159 0.00017 0.00401
O15 0.00421 0.00018 -0.00325
O16 0.00075 0.00037 -0.00094
O17 -0.00019 0.00132 0.00067
O18 -0.00067 0.00096 0.00041
O19 -0.00418 -0.00383 0.00014
O20 -0.00211 -0.00216 -0.00263
O21 0.00157 -0.00097 0.00022
O22 -0.00337 0.00065 0.00058
O23 -0.00185 -0.00108 -0.00204
O24 -0.00015 0.00126 0.00036
Na1 0.00032 -0.00012 -0.00004
Na2 0.00476 -0.00110 -0.00153
Na3 0.00364 0.00136 -0.00243
P1 0.00414 -0.00047 0.00069
V1 0.00333 0.00090 -0.00186
V2 -0.00432 -0.00081 -0.00189
As1 0.00455 0.00163 0.00532
Nb1 -0.38561 0.01739 -0.04559
Nb2 -0.00231 0.00007 0.00021
Cs1 -0.00376 0.00115 -0.00179
Cs2 -0.00539 -0.00111 0.00093
Cs3 0.00034 0.00040 0.00016
Cs4 -0.00493 0.00025 -0.00228
Cs5 -0.00561 0.00064 0.00010
Cs6 -0.00087 -0.00019 0.00143
Cs7 0.00000 -0.00017 0.00141
Cs8 -0.00063 0.00027 -0.00289
Cs9 0.00375 0.00189 0.00087
Cs10 -0.00011 -0.00011 0.00114
Cs11 0.00305 -0.00165 0.00121
Cs12 -0.00027 0.00015 0.00096
Cs13 0.00126 -0.00050 -0.00031
Cs14 -0.00179 0.00027 0.00087
Cs15 0.00106 0.00013 -0.00050

O2 moved by 0.00045 0.01499 0.00000; energy -123985.972128
O1 -0.00123 -0.00128 -0.00124
O2 0.00716 -0.05131 0.00511
O3 -0.00032 -0.00036 -0.00044
O4 -0.00022 -0.00029 0.00060
O5 0.01157 -0.01193 0.00707
O6 -0.00200 -0.00212 0.00023
O7 -0.01629 -0.01187 -0.00561
O8 0.00013 0.00137 -0.00088
O9 0.00003 -0.00120 -0.00299
O10 0.00176 -0.00324 -0.00081
O11 0.00018 0.00104 0.00151
O12 0.00010 -0.00056 0.00074
O13 -0.00159 0.00218 -0.00148
O14 0.00078 0.00153 0.00108
O15 0.00011 0.00321 -0.00019
O16 0.00028 0.00054 -0.00029
O17 -0.00197 0.00505 0.00011
O18 -0.00049 0.00101 -0.00001
O19 0.00126 0.00372 -0.00028
O20 0.00072 -0.00194 0.00027
O21 0.00154 0.00070 0.00102
O22 -0.00036 0.00114 0.00202
O23 -0.00062 -0.00252 -0.00104
O24 -0.00039 0.00115 0.00073
Na1 0.00030 -0.00002 0.00004
Na2 -0.00022 -0.00011 0.00044
Na3 -0.00001 0.00004 0.00009
P1 0.00136 0.00225 0.00127
V1 0.00123 -0.00514 -0.00116
V2 -0.00004 -0.00253 0.00028
As1 0.00173 0.00338 0.00106
Nb1 -0.00439 0.06153 -0.00165
Nb2 -0.00137 -0.00155 0.00109
Cs1 0.00209 0.00288 -0.00171
Cs2 0.00002 0.00263 -0.00062
Cs3 0.00018 0.00035 -0.00004
Cs4 -0.00012 0.00012 -0.00154
Cs5 -0.00079 0.00248 -0.00057
Cs6 0.00061 0.00091 -0.00054
Cs7 -0.00099 0.00162 0.00008
Cs8 0.00014 0.00106 -0.00054
Cs9 0.00030 -0.00010 -0.00085
Cs10 0.00003 -0.00004 0.00034
Cs11 -0.00015 0.00034 0.00011
Cs12 -0.00013 0.00019 0.00056
Cs13 0.00058 -0.00125 0.00007
Cs14 -0.00079 -0.00271 -0.00035
Cs15 0.00031 -0.00037 -0.00110

O2 moved by -0.00045 -0.01499 0.00000; energy -123985.972128
O1 -0.00146 -0.00013 -0.00111
O2 -0.00996 0.05135 -0.00646
O3 -0.00030 0.00022 -0.00035
O4 0.00109 0.00241 -0.00115
O5 -0.01267 0.01111 -0.00672
O6 -0.00233 0.00164 -0.00044
O7 0.01561 0.00855 0.00366
O8 -0.00089 -0.00054 0.00035
O9 -0.00204 0.00153 0.00033
O10 -0.00142 0.00442 0.00291
O11 0.00063 -0.00048 0.00075
O12 -0.00012 0.00068 0.00119
O13 0.00046 -0.00262 0.00059
O14 0.00145 -0.00122 0.00166
O15 0.00040 -0.00259 -0.00161
O16 0.00042 0.00020 -0.00015
O17 0.00179 -0.00578 0.00007
O18 -0.00060 0.00077 0.00018
O19 -0.00142 -0.00442 -0.00054
O20 -0.00080 0.00018 -0.00100
O21 -0.00016 -0.00106 -0.00042
O22 0.00018 -0.00149 0.00102
O23 0.00045 -0.00013 0.00035
O24 -0.00032 0.00088 0.00089
Na1 0.00023 0.00011 -0.00028
Na2 0.00003 0.00047 0.00061
Na3 -0.00014 0.00048 -0.00033
P1 0.00233 -0.00286 0.00078
V1 -0.00233 0.00616 -0.00088
V2 -0.00010 0.00014 0.00006
As1 0.00225 -0.00095 0.00163
Nb1 0.00974 -0.06132 0.00211
Nb2 -0.00104 0.00133 -0.00035
Cs1 -0.00027 -0.00258 0.00200
Cs2 -0.00042 -0.00238 0.00022
Cs3 0.00012 0.00021 0.00003
Cs4 -0.00047 -0.00035 0.00210
Cs5 0.00091 -0.00319 0.00051
Cs6 0.00027 -0.00043 -0.00085
Cs7 -0.00056 -0.00192 -0.00002
Cs8 -0.00029 -0.00038 0.00002
Cs9 0.00029 -0.00018 -0.00014
Cs10 0.00005 0.00001 0.00063
Cs11 -0.00008 0.00074 -0.00047
Cs12 -0.00002 -0.00004 -0.00021
Cs13 0.00070 0.00019 -0.00013
Cs14 0.00042 0.00249 -0.00013
Cs15 0.00039 0.00077 -0.00093

O2 moved by 0.00408 0.00006 0.01443; energy -123985.971664
O1 -0.00128 -0.00080 0.00042
O2 -0.16502 0.01257 -0.07041
O3 0.00091 0.00039 0.00244
O4 -0.00006 0.00055 0.00166
O5 0.00107 0.01958 -0.02041
O6 0.00011 0.00033 0.00415
O7 -0.00109 -0.02425 -0.01514
O8 -0.00145 0.00055 0.00046
O9 -0.00170 0.00076 0.00059
O10 0.02172 0.00074 0.01154
O11 -0.00085 -0.00010 -0.00083
O12 0.00000 0.00006 0.00378
O13 0.00088 -0.00112 0.00206
O14 0.00197 0.00125 -0.00224
O15 -0.00364 0.00002 0.00277
O16 0.00099 0.00057 0.00111
O17 0.00033 -0.00073 -0.00405
O18 -0.00135 0.00024 0.00241
O19 0.00091 0.00027 -0.00290
O20 0.00201 -0.00035 0.00034
O21 0.00098 0.00006 0.00198
O22 0.00078 -0.00164 -0.00110
O23 0.00193 -0.00150 0.00079
O24 -0.00101 0.00176 0.00314
Na1 0.00027 0.00007 -0.00142
Na2 -0.00190 0.00044 0.00220
Na3 -0.00122 0.00000 0.00140
P1 0.00247 -0.00039 -0.00254
V1 -0.00192 0.00089 0.00408
V2 0.00439 -0.00082 -0.00066
As1 -0.00284 0.00058 -0.00246
Nb1 0.13961 -0.00632 0.07914
Nb2 -0.00170 -0.00062 -0.00338
Cs1 0.00142 -0.00137 0.00488
Cs2 0.00121 -0.00054 0.00308
Cs3 0.00020 0.00030 -0.00165
Cs4 0.00180 -0.00218 0.00190
Cs5 0.00150 0.00017 0.00274
Cs6 0.00047 0.00047 -0.00302
Cs7 -0.00131 -0.00012 0.00143
Cs8 0.00174 0.00015 -0.00120
Cs9 -0.00092 -0.00101 -0.00117
Cs10 0.00011 -0.00003 -0.00134
Cs11 -0.00119 0.00156 -0.00055
Cs12 -0.00003 0.00010 -0.00186
Cs13 0.00089 -0.00054 -0.00125
Cs14 0.00025 -0.00026 0.00123
Cs15 -0.00042 0.00024 -0.00215

O2 moved by -0.00408 -0.00006 -0.01443; energy -123985.971679
O1 -0.00142 -0.00061 -0.00277
O2 0.16733 -0.01272 0.06838
O3 -0.00152 -0.00053 -0.00322
O4 0.00091 0.00156 -0.00221
O5 -0.00195 -0.02074 0.02080
O6 -0.00442 -0.00080 -0.00431
O7 0.00074 0.02118 0.01317
O8 0.00068 0.00026 -0.00099
O9 -0.00032 -0.00041 -0.00321
O10 -0.02195 0.00040 -0.00980
O11 0.00166 0.00066 0.00308
O12 -0.00003 0.00006 -0.00182
O13 -0.00199 0.00067 -0.00293
O14 0.00025 -0.00094 0.00501
O15 0.00417 0.00058 -0.00457
O16 -0.00027 0.00016 -0.00155
O17 -0.00055 0.00004 0.00422
O18 0.00026 0.00155 -0.00223
O19 -0.00109 -0.00098 0.00208
O20 -0.00209 -0.00139 -0.00107
O21 0.00041 -0.00043 -0.00137
O22 -0.00098 0.00127 0.00410
O23 -0.00209 -0.00115 -0.00147
O24 0.00030 0.00029 -0.00151
Na1 0.00027 0.00001 0.00117
Na2 0.00171 -0.00009 -0.00114
Na3 0.00108 0.00053 -0.00164
P1 0.00124 -0.00023 0.00457
V1 0.00090 0.00014 -0.00611
V2 -0.00453 -0.00157 0.00100
As1 0.00676 0.00184 0.00513
Nb1 -0.13950 0.00706 -0.07758
Nb2 -0.00072 0.00040 0.00410
Cs1 0.00040 0.00169 -0.00455
Cs2 -0.00161 0.00078 -0.00347
Cs3 0.00010 0.00027 0.00163
Cs4 -0.00241 0.00193 -0.00143
Cs5 -0.00138 -0.00104 -0.00288
Cs6 0.00039 0.00000 0.00163
Cs7 -0.00007 -0.00021 -0.00140
Cs8 -0.00187 0.00052 0.00066
Cs9 0.00152 0.00076 0.00019
Cs10 -0.00003 -0.00002 0.00231
Cs11 0.00097 -0.00051 0.00018
Cs12 -0.00012 0.00005 0.00221
Cs13 0.00040 -0.00052 0.00117
Cs14 -0.00064 0.00003 -0.00171
Cs15 0.00113 0.00016 0.00013

O3 moved by 0.01500 0.00000 0.00000; energy -123985.971699
O1 0.00172 -0.00015 -0.00050
O2 0.00067 -0.00002 0.00065
O3 -0.10806 -0.03689 -0.12706
O4 0.00113 0.00062 0.00131
O5 -0.00043 -0.00070 -0.00004
O6 0.01948 0.00800 0.02859
O7 -0.00006 -0.00152 -0.00119
O8 0.00102 -0.00038 -0.00097
O9 -0.00033 0.00045 0.00048
O10 0.00026 0.00057 0.00157
O11 0.00061 0.00057 0.00054
O12 0.00678 -0.00077 0.00573
O13 -0.00052 -0.00037 0.00014
O14 0.00092 -0.00004 0.00207
O15 0.00294 -0.00083 -0.00060
O16 -0.00107 -0.00037 -0.00161
O17 -0.00072 -0.00031 0.00092
O18 0.00278 0.00233 -0.00155
O19 -0.00022 -0.00033 -0.00017
O20 -0.01340 -0.00238 -0.00438
O21 -0.00045 -0.00024 0.00070
O22 -0.00030 -0.00001 0.00149
O23 -0.01268 -0.00140 -0.00296
O24 -0.00289 0.00262 0.00250
Na1 0.00634 0.00199 0.00096
Na2 0.00014 0.00017 0.00098
Na3 0.00018 0.00026 0.00024
P1 -0.00146 -0.00039 -0.00489
V1 0.00021 0.00053 -0.00159
V2 -0.00361 -0.00136 0.00209
As1 0.10151 0.03146 0.09683
Nb1 0.00028 0.00036 -0.00033
Nb2 0.00120 -0.00012 -0.00045
Cs1 0.00089 0.00005 -0.00033
Cs2 -0.00071 -0.00126 -0.00140
Cs3 0.00276 -0.00112 0.00066
Cs4 -0.00029 -0.00001 -0.00023
Cs5 -0.00052 0.00091 -0.00164
Cs6 0.00236 0.00040 -0.00084
Cs7 -0.00022 -0.00020 -0.00046
Cs8 -0.00594 0.00121 0.00240
Cs9 0.00021 -0.00005 -0.00063
Cs10 -0.00020 0.00146 0.00216
Cs11 -0.00015 0.00046 -0.00033
Cs12 -0.00248 -0.00226 0.00201
Cs13 -0.00024 -0.00047 -0.00035
Cs14 -0.00033 -0.00013 -0.00043
Cs15 0.00291 -0.00040 -0.00009

O3 moved by -0.01500 0.00000 0.00000; energy -123985.971712
O1 -0.00441 -0.00127 -0.00183
O2 -0.00106 0.00005 -0.00138
O3 0.10677 0.03708 0.12823
O4 -0.00029 0.00148 -0.00185
O5 -0.00061 -0.00049 0.00053
O6 -0.02445 -0.00871 -0.02958
O7 -0.00044 -0.00144 -0.00068
O8 -0.00179 0.00119 0.00044
O9 -0.00169 -0.00009 -0.00309
O10 0.00005 0.00054 0.00004
O11 0.00019 0.00000 0.00171
O12 -0.00676 0.00087 -0.00372
O13 -0.00058 -0.00008 -0.00101
O14 0.00128 0.00033 0.00072
O15 -0.00237 0.00145 -0.00124
O16 0.00180 0.00112 0.00117
O17 0.00051 -0.00040 -0.00072
O18 -0.00386 -0.00050 0.00170
O19 0.00002 -0.00038 -0.00063
O20 0.01332 0.00059 0.00395
O21 0.00184 -0.00012 -0.00010
O22 0.00010 -0.00034 0.00157
O23 0.01251 -0.00111 0.00246
O24 0.00217 -0.00058 -0.00091
Na1 -0.00538 -0.00150 -0.00084
Na2 -0.00027 0.00019 0.00005
Na3 -0.00027 0.00026 -0.00051
P1 0.00517 -0.00021 0.00686
V1 -0.00124 0.00049 -0.00049
V2 0.00342 -0.00105 -0.00171
As1 -0.09666 -0.02969 -0.09628
Nb1 0.00246 0.00013 0.00060
Nb2 -0.00364 -0.00010 0.00117
Cs1 0.00087 0.00007 0.00080
Cs2 0.00024 0.00172 0.00080
Cs3 -0.00241 0.00160 -0.00061
Cs4 -0.00033 -0.00013 0.00083
Cs5 0.00057 -0.00193 0.00139
Cs6 -0.00149 0.00007 -0.00054
Cs7 -0.00118 -0.00014 0.00050
Cs8 0.00587 -0.00053 -0.00294
Cs9 0.00040 -0.00020 -0.00035
Cs10 0.00009 -0.00142 -0.00114
Cs11 -0.00006 0.00059 -0.00003
Cs12 0.00232 0.00243 -0.00165
Cs13 0.00153 -0.00059 0.00028
Cs14 -0.00006 -0.00010 -0.00005
Cs15 -0.00218 0.00081 -0.00191

O3 moved by 0.00045 0.01499 0.00000; energy -123985.971792
O1 -0.00166 -0.00168 -0.00089
O2 0.00013 -0.00028 0.00007
O3 -0.04064 -0.09473 -0.10364
O4 -0.00041 -0.00044 -0.00088
O5 -0.00106 -0.00114 0.00113
O6 0.00483 -0.01041 0.00542
O7 0.00003 -0.00200 -0.00120
O8 -0.00188 0.00427 0.00041
O9 -0.00037 -0.00071 -0.00068
O10 0.00017 0.00049 0.00165
O11 0.00117 0.00088 0.00079
O12 -0.00001 -0.00297 0.00116
O13 -0.00023 -0.00045 0.00097
O14 0.00093 0.00009 0.00176
O15 -0.00124 0.00147 -0.00169
O16 -0.00084 0.00109 -0.00008
O17 -0.00019 -0.00013 0.00042
O18 0.00116 0.00461 -0.00121
O19 -0.00022 0.00022 -0.00065
O20 -0.00298 -0.01201 -0.01798
O21 0.00209 0.00309 -0.00161
O22 0.00014 0.00139 0.00220
O23 0.00156 0.01025 0.02672
O24 -0.00169 0.00780 0.00752
Na1 0.00256 0.00530 0.00063
Na2 -0.00069 -0.00027 0.00160
Na3 0.00182 -0.00170 -0.00118
P1 0.00221 0.00224 0.00048
V1 -0.00049 -0.00022 -0.00170
V2 -0.00023 -0.00560 0.00178
As1 0.03643 0.09005 0.08376
Nb1 0.00118 0.00118 -0.00069
Nb2 0.00034 -0.00506 -0.00289
Cs1 0.00076 0.00016 -0.00014
Cs2 -0.00147 -0.00093 -0.00108
Cs3 -0.00164 0.00725 0.00003
Cs4 -0.00042 -0.00011 0.00019
Cs5 0.00068 -0.00013 0.00027
Cs6 0.00065 0.00248 -0.00106
Cs7 -0.00069 0.00095 -0.00098
Cs8 -0.00077 0.00302 0.00022
Cs9 0.00045 -0.00020 -0.00056
Cs10 0.00144 0.00132 0.00057
Cs11 0.00000 0.00058 -0.00055
Cs12 -0.00184 -0.00103 0.00123
Cs13 0.00075 -0.00163 -0.00013
Cs14 -0.00022 -0.00034 -0.00046
Cs15 0.00043 -0.00603 0.00098

O3 moved by -0.00045 -0.01499 0.00000; energy -123985.971799
O1 -0.00104 0.00028 -0.00148
O2 -0.00053 0.00032 -0.00078
O3 0.03957 0.09382 0.10373
O4 0.00127 0.00256 0.00034
O5 0.00004 -0.00003 -0.00064
O6 -0.00905 0.01009 -0.00554
O7 -0.00052 -0.00096 -0.00066
O8 0.00114 -0.00344 -0.00095
O9 -0.00165 0.00105 -0.00195
O10 0.00014 0.00063 -0.00003
O11 -0.00034 -0.00033 0.00147
O12 -0.00003 0.00309 0.00075
O13 -0.00086 0.00000 -0.00182
O14 0.00127 0.00020 0.00103
O15 0.00180 -0.00087 -0.00016
O16 0.00154 -0.00036 -0.00038
O17 -0.00004 -0.00058 -0.00022
O18 -0.00221 -0.00282 0.00136
O19 0.00003 -0.00093 -0.00015
O20 0.00291 0.01014 0.01742
O21 -0.00071 -0.00345 0.00223
O22 -0.00036 -0.00175 0.00081
O23 -0.00174 -0.01316 -0.02807
O24 0.00097 -0.00573 -0.00585
Na1 -0.00166 -0.00500 -0.00061
Na2 0.00055 0.00065 -0.00057
Na3 -0.00195 0.00223 0.00093
P1 0.00148 -0.00287 0.00159
V1 -0.00051 0.00126 -0.00035
V2 0.00003 0.00320 -0.00140
As1 -0.03276 -0.08655 -0.08201
Nb1 0.00155 -0.00070 0.00093
Nb2 -0.00274 0.00483 0.00358
Cs1 0.00100 -0.00003 0.00061
Cs2 0.00103 0.00136 0.00048
Cs3 0.00219 -0.00716 0.00012
Cs4 -0.00020 -0.00003 0.00042
Cs5 -0.00062 -0.00085 -0.00054
Cs6 0.00021 -0.00201 -0.00031
Cs7 -0.00070 -0.00130 0.00102
Cs8 0.00062 -0.00234 -0.00075
Cs9 0.00017 -0.00005 -0.00042
Cs10 -0.00140 -0.00132 0.00044
Cs11 -0.00021 0.00047 0.00019
Cs12 0.00170 0.00115 -0.00085
Cs13 0.00053 0.00058 0.00005
Cs14 -0.00018 0.00012 -0.00002
Cs15 0.00029 0.00655 -0.00299

O3 moved by 0.00408 0.00006 0.01443; energy -123985.969306
O1 -0.00087 -0.00097 0.00039
O2 0.00195 -0.00009 0.00220
O3 -0.14670 -0.10152 -0.39601
O4 0.00115 -0.00050 0.00149
O5 -0.00206 -0.00134 0.00225
O6 0.02290 0.00608 0.00786
O7 -0.00125 -0.00053 0.00115
O8 0.00007 0.00143 -0.00336
O9 0.00071 0.00059 0.00102
O10 0.00007 0.00033 0.00868
O11 -0.00146 -0.00150 -0.00181
O12 0.00612 -0.00143 0.00213
O13 0.00022 -0.00068 0.00410
O14 -0.00022 -0.00112 0.00584
O15 0.00205 0.00024 -0.00337
O16 -0.00229 0.00056 -0.00060
O17 0.00038 -0.00054 0.00223
O18 0.00222 0.00335 -0.00612
O19 0.00025 -0.00213 0.00292
O20 -0.00237 -0.00992 0.03349
O21 -0.00022 -0.00240 0.00147
O22 0.00047 0.00146 0.00445
O23 -0.00367 0.01869 0.00724
O24 -0.00226 0.00894 0.00414
Na1 0.00327 0.00128 0.00612
Na2 0.00281 0.00306 -0.00158
Na3 0.00252 -0.00167 -0.00088
P1 -0.00026 0.00115 -0.00310
V1 -0.00091 0.00188 -0.00608
V2 -0.00184 -0.00215 0.00702
As1 0.11529 0.07912 0.32670
Nb1 0.00096 0.00005 -0.00675
Nb2 0.00242 -0.00133 -0.00452
Cs1 0.00005 -0.00006 -0.00299
Cs2 -0.00222 -0.00195 -0.00164
Cs3 0.00099 -0.00003 0.00578
Cs4 -0.00093 0.00046 -0.00248
Cs5 -0.00263 0.00194 -0.00215
Cs6 0.00181 0.00191 -0.00179
Cs7 -0.00069 -0.00143 -0.00416
Cs8 -0.00020 0.00034 0.00437
Cs9 0.00078 0.00061 -0.00260
Cs10 0.00154 -0.00032 0.00522
Cs11 0.00056 0.00002 -0.00284
Cs12 0.00037 0.00030 0.00435
Cs13 -0.00011 -0.00093 -0.00080
Cs14 -0.00008 -0.00022 -0.00186
Cs15 0.00131 0.00093 0.00490

O3 moved by -0.00408 -0.00006 -0.01443; energy -123985.969147
O1 -0.00184 -0.00043 -0.00278
O2 -0.00236 0.00012 -0.00293
O3 0.15793 0.11224 0.42771
O4 -0.00030 0.00261 -0.00207
O5 0.00103 0.00015 -0.00174
O6 -0.02799 -0.00674 -0.00827
O7 0.00077 -0.00242 -0.00301
O8 -0.00083 -0.00061 0.00285
O9 -0.00270 -0.00025 -0.00367
O10 0.00023 0.00077 -0.00706
O11 0.00229 0.00208 0.00413
O12 -0.00611 0.00155 -0.00025
O13 -0.00133 0.00025 -0.00501
O14 0.00243 0.00142 -0.00308
O15 -0.00149 0.00037 0.00156
O16 0.00298 0.00017 0.00012
O17 -0.00061 -0.00016 -0.00204
O18 -0.00333 -0.00159 0.00631
O19 -0.00045 0.00147 -0.00375
O20 0.00241 0.00857 -0.03552
O21 0.00161 0.00201 -0.00089
O22 -0.00067 -0.00182 -0.00141
O23 0.00358 -0.02185 -0.00807
O24 0.00155 -0.00686 -0.00256
Na1 -0.00224 -0.00077 -0.00604
Na2 -0.00300 -0.00274 0.00262
Na3 -0.00265 0.00222 0.00059
P1 0.00394 -0.00175 0.00520
V1 -0.00010 -0.00089 0.00403
V2 0.00165 -0.00024 -0.00673
As1 -0.12321 -0.08767 -0.35541
Nb1 0.00176 0.00044 0.00699
Nb2 -0.00483 0.00111 0.00529
Cs1 0.00171 0.00018 0.00347
Cs2 0.00179 0.00241 0.00103
Cs3 -0.00065 0.00051 -0.00575
Cs4 0.00030 -0.00059 0.00310
Cs5 0.00273 -0.00298 0.00188
Cs6 -0.00098 -0.00143 0.00074
Cs7 -0.00070 0.00112 0.00425
Cs8 0.00010 0.00033 -0.00495
Cs9 -0.00016 -0.00085 0.00164
Cs10 -0.00148 0.00029 -0.00421
Cs11 -0.00077 0.00102 0.00249
Cs12 -0.00053 -0.00017 -0.00397
Cs13 0.00140 -0.00013 0.00075
Cs14 -0.00032 -0.00001 0.00138
Cs15 -0.00060 -0.00048 -0.00697

O4 moved by 0.01500 0.00000 0.00000; energy -123985.971299
O1 0.04280 0.05170 -0.01214
O2 0.00090 -0.00066 -0.00117
O3 0.00040 -0.00092 0.00015
O4 -0.16209 -0.16020 0.06117
O5 -0.00032 -0.00060 0.00023
O6 -0.00118 -0.00031 -0.00084
O7 -0.00003 -0.00165 -0.00091
O8 -0.00169 0.00096 0.00012
O9 -0.01943 -0.01565 -0.00021
O10 0.00315 0.00093 0.00178
O11 0.00028 0.00033 0.00107
O12 -0.01718 0.00632 -0.00460
O13 0.00114 0.00013 -0.00056
O14 -0.00122 -0.00046 0.00261
O15 -0.00072 0.00083 -0.00176
O16 0.00304 0.00018 -0.00017
O17 -0.00183 0.00093 -0.00117
O18 -0.00128 0.00167 0.00057
O19 -0.00067 0.00009 -0.00018
O20 0.00004 -0.00099 -0.00021
O21 0.00642 0.00295 0.00016
O22 -0.00020 -0.00017 0.00149
O23 0.00081 -0.00224 0.00066
O24 0.00025 0.00125 0.00115
Na1 0.00100 0.00001 -0.00087
Na2 -0.00001 0.00012 0.00050
Na3 0.00006 0.00025 -0.00036
P1 0.14767 0.11324 -0.04815
V1 0.00136 0.00008 -0.00170
V2 0.00121 -0.00186 0.00015
As1 0.00034 0.00210 0.00128
Nb1 -0.00041 0.00084 -0.00023
Nb2 -0.00630 -0.00239 0.00068
Cs1 0.00084 0.00094 0.00128
Cs2 -0.00032 0.00027 0.00012
Cs3 0.00283 0.00143 -0.00061
Cs4 0.00241 0.00019 -0.00021
Cs5 -0.00003 -0.00053 0.00015
Cs6 -0.00762 0.00219 -0.00116
Cs7 -0.00027 -0.00016 -0.00010
Cs8 0.00035 0.00055 0.00023
Cs9 0.00586 0.00129 -0.00005
Cs10 -0.00072 -0.00200 0.00221
Cs11 -0.00024 -0.00137 -0.00229
Cs12 -0.00159 0.00207 0.00359
Cs13 0.00312 -0.00145 -0.00021
Cs14 -0.00087 -0.00013 -0.00036
Cs15 -0.00004 -0.00015 -0.00111

O4 moved by -0.01500 0.00000 0.00000; energy -123985.971290
O1 -0.04428 -0.05168 0.00956
O2 -0.00130 0.00071 0.00045
O3 -0.00102 0.00079 -0.00096
O4 0.16221 0.15763 -0.06030
O5 -0.00071 -0.00058 0.00028
O6 -0.00316 -0.00017 0.00064
O7 -0.00046 -0.00130 -0.00095
O8 0.00095 -0.00015 -0.00064
O9 0.01745 0.01541 -0.00235
O10 -0.00285 0.00020 -0.00015
O11 0.00055 0.00024 0.00122
O12 0.01691 -0.00650 0.00690
O13 -0.00224 -0.00059 -0.00032
O14 0.00343 0.00075 0.00016
O15 0.00127 -0.00021 -0.00006
O16 -0.00236 0.00056 -0.00029
O17 0.00162 -0.00165 0.00138
O18 0.00019 0.00009 -0.00037
O19 0.00047 -0.00079 -0.00064
O20 -0.00014 -0.00076 -0.00050
O21 -0.00508 -0.00339 0.00043
O22 -0.00001 -0.00018 0.00155
O23 -0.00100 -0.00040 -0.00134
O24 -0.00092 0.00077 0.00044
Na1 -0.00052 0.00009 0.00061
Na2 -0.00017 0.00022 0.00054
Na3 -0.00019 0.00029 0.00009
P1 -0.14443 -0.10943 0.04827
V1 -0.00238 0.00094 -0.00035
V2 -0.00139 -0.00052 0.00016
As1 0.00367 0.00032 0.00141
Nb1 0.00314 -0.00037 0.00046
Nb2 0.00389 0.00223 0.00008
Cs1 0.00090 -0.00082 -0.00077
Cs2 -0.00012 0.00017 -0.00074
Cs3 -0.00262 -0.00094 0.00051
Cs4 -0.00313 -0.00040 0.00095
Cs5 0.00011 -0.00048 -0.00042
Cs6 0.00842 -0.00173 -0.00021
Cs7 -0.00112 -0.00017 0.00016
Cs8 -0.00051 0.00012 -0.00081
Cs9 -0.00486 -0.00167 -0.00065
Cs10 0.00084 0.00196 -0.00122
Cs11 0.00005 0.00242 0.00194
Cs12 0.00149 -0.00194 -0.00322
Cs13 -0.00182 0.00040 0.00014
Cs14 0.00048 -0.00009 -0.00013
Cs15 0.00074 0.00055 -0.00091

O4 moved by 0.00045 0.01499 0.00000; energy -123985.968991
O1 0.03362 0.01016 -0.00835
O2 -0.00003 -0.00135 -0.00095
O3 -0.00072 -0.00159 -0.00186
O4 -0.17140 -0.47128 0.16843
O5 -0.00044 -0.00082 -0.00050
O6 -0.00156 -0.00107 -0.00101
O7 -0.00005 -0.00209 -0.00136
O8 -0.00115 0.00094 0.00029
O9 -0.00004 0.07452 -0.00761
O10 -0.00004 -0.00275 0.00039
O11 0.00015 0.00046 0.00054
O12 0.00842 0.00648 -0.02998
O13 -0.00020 0.00240 -0.00070
O14 0.00092 0.00263 -0.00133
O15 -0.00032 0.00123 -0.00168
O16 -0.00110 0.00331 0.00067
O17 -0.00042 0.00107 -0.00079
O18 -0.00068 0.00340 0.00020
O19 -0.00026 0.00176 0.00024
O20 -0.00015 -0.00094 -0.00108
O21 0.00416 0.00178 0.00148
O22 -0.00044 -0.00031 0.00064
O23 0.00066 -0.00295 0.00035
O24 -0.00158 0.00482 0.00241
Na1 0.00327 -0.00299 0.00304
Na2 0.00003 -0.00007 0.00088
Na3 0.00010 0.00033 0.00006
P1 0.12620 0.37591 -0.11910
V1 -0.00038 -0.00195 0.00113
V2 0.00067 -0.00245 0.00064
As1 0.00121 0.00315 0.00315
Nb1 0.00078 0.00194 0.00169
Nb2 -0.00125 -0.00609 -0.00148
Cs1 0.00229 -0.00139 -0.00342
Cs2 -0.00035 0.00036 0.00028
Cs3 0.00178 0.00476 -0.00125
Cs4 0.00060 0.00129 0.00045
Cs5 -0.00007 -0.00069 0.00031
Cs6 0.00100 0.00359 -0.00131
Cs7 -0.00064 0.00039 0.00043
Cs8 0.00038 0.00076 0.00201
Cs9 -0.00020 0.00515 -0.00270
Cs10 -0.00203 -0.00313 0.00261
Cs11 -0.00148 -0.00184 -0.00324
Cs12 0.00050 0.00313 -0.00119
Cs13 0.00048 -0.00859 -0.00081
Cs14 -0.00037 -0.00090 0.00024
Cs15 0.00015 -0.00052 -0.00084

O4 moved by -0.00045 -0.01499 0.00000; energy -123985.969127
O1 -0.03589 -0.01175 0.00585
O2 -0.00038 0.00139 0.00022
O3 0.00010 0.00144 0.00108
O4 0.15629 0.44019 -0.15293
O5 -0.00059 -0.00035 0.00099
O6 -0.00278 0.00059 0.00080
O7 -0.00043 -0.00087 -0.00051
O8 0.00039 -0.00011 -0.00081
O9 -0.00210 -0.07167 0.00486
O10 0.00035 0.00386 0.00119
O11 0.00067 0.00010 0.00174
O12 -0.00835 -0.00665 0.03169
O13 -0.00092 -0.00284 -0.00016
O14 0.00130 -0.00232 0.00413
O15 0.00089 -0.00062 -0.00014
O16 0.00187 -0.00258 -0.00112
O17 0.00020 -0.00177 0.00098
O18 -0.00040 -0.00161 -0.00007
O19 0.00006 -0.00246 -0.00105
O20 0.00005 -0.00082 0.00037
O21 -0.00279 -0.00209 -0.00087
O22 0.00023 -0.00005 0.00240
O23 -0.00085 0.00030 -0.00103
O24 0.00083 -0.00278 -0.00081
Na1 -0.00272 0.00312 -0.00324
Na2 -0.00020 0.00041 0.00016
Na3 -0.00023 0.00020 -0.00033
P1 -0.10685 -0.34506 0.10555
V1 -0.00062 0.00296 -0.00320
V2 -0.00086 0.00004 -0.00028
As1 0.00278 -0.00072 -0.00047
Nb1 0.00195 -0.00145 -0.00142
Nb2 -0.00116 0.00584 0.00219
Cs1 -0.00052 0.00155 0.00387
Cs2 -0.00009 0.00009 -0.00089
Cs3 -0.00153 -0.00424 0.00119
Cs4 -0.00128 -0.00149 0.00025
Cs5 0.00015 -0.00032 -0.00057
Cs6 -0.00017 -0.00309 -0.00007
Cs7 -0.00075 -0.00072 -0.00037
Cs8 -0.00054 -0.00009 -0.00256
Cs9 0.00086 -0.00544 0.00177
Cs10 0.00210 0.00310 -0.00162
Cs11 0.00126 0.00292 0.00288
Cs12 -0.00062 -0.00303 0.00153
Cs13 0.00078 0.00730 0.00076
Cs14 -0.00003 0.00067 -0.00072
Cs15 0.00056 0.00092 -0.00117

O4 moved by 0.00408 0.00006 0.01443; energy -123985.971543
O1 0.00862 0.01049 -0.02407
O2 -0.00048 0.00069 0.00151
O3 0.00140 -0.00093 0.00111
O4 0.01376 0.10853 -0.13833
O5 -0.00093 -0.00122 0.00263
O6 -0.00202 -0.00046 0.00126
O7 -0.00055 -0.00043 0.00088
O8 -0.00151 0.00235 0.00159
O9 -0.00595 0.00384 -0.02257
O10 0.00104 0.00314 0.00366
O11 0.00128 0.00074 0.00388
O12 -0.01954 -0.04598 0.03854
O13 -0.00129 -0.00082 -0.00399
O14 0.00026 -0.00265 0.00457
O15 -0.00073 0.00055 -0.00012
O16 0.00057 -0.00057 -0.00277
O17 0.00011 -0.00127 0.00194
O18 -0.00117 -0.00004 0.00081
O19 0.00001 -0.00121 0.00040
O20 -0.00002 -0.00152 0.00194
O21 0.00253 0.00043 -0.00428
O22 0.00095 0.00056 0.00442
O23 0.00076 -0.00195 0.00254
O24 0.00073 -0.00018 -0.00210
Na1 -0.00199 0.00298 0.00115
Na2 -0.00028 0.00041 -0.00097
Na3 -0.00022 0.00014 -0.00193
P1 -0.00311 -0.07223 0.13109
V1 -0.00091 0.00157 -0.00518
V2 0.00070 -0.00284 -0.00266
As1 0.00133 0.00231 -0.00178
Nb1 0.00224 -0.00077 -0.00467
Nb2 -0.00253 0.00079 0.00649
Cs1 0.00172 -0.00146 -0.00016
Cs2 -0.00008 0.00006 -0.00225
Cs3 0.00030 -0.00061 0.00400
Cs4 -0.00188 -0.00051 0.00348
Cs5 0.00018 -0.00043 -0.00184
Cs6 -0.00144 0.00013 0.00259
Cs7 -0.00091 -0.00063 -0.00219
Cs8 -0.00016 0.00061 -0.00419
Cs9 0.00413 -0.00104 0.00376
Cs10 0.00166 0.00136 0.00144
Cs11 -0.00064 -0.00042 0.00008
Cs12 0.00289 -0.00171 0.00067
Cs13 0.00124 -0.00027 0.00302
Cs14 -0.00010 0.00048 -0.00164
Cs15 0.00000 -0.00007 -0.00178

O4 moved by -0.00408 -0.00006 -0.01443; energy -123985.971550
O1 -0.01170 -0.01226 0.02164
O2 0.00007 -0.00064 -0.00223
O3 -0.00203 0.00081 -0.00188
O4 -0.01361 -0.10673 0.13758
O5 -0.00010 0.00004 -0.00214
O6 -0.00233 -0.00002 -0.00145
O7 0.00006 -0.00252 -0.00275
O8 0.00077 -0.00155 -0.00211
O9 0.00389 -0.00406 0.01998
O10 -0.00074 -0.00199 -0.00207
O11 -0.00045 -0.00017 -0.00159
O12 0.02002 0.04716 -0.03762
O13 0.00018 0.00035 0.00306
O14 0.00195 0.00292 -0.00180
O15 0.00130 0.00006 -0.00170
O16 0.00011 0.00129 0.00230
O17 -0.00032 0.00055 -0.00174
O18 0.00009 0.00181 -0.00062
O19 -0.00021 0.00050 -0.00123
O20 -0.00008 -0.00023 -0.00265
O21 -0.00113 -0.00079 0.00487
O22 -0.00116 -0.00092 -0.00139
O23 -0.00096 -0.00069 -0.00323
O24 -0.00142 0.00219 0.00372
Na1 0.00251 -0.00289 -0.00145
Na2 0.00011 -0.00006 0.00200
Na3 0.00009 0.00040 0.00167
P1 0.00747 0.07218 -0.12771
V1 -0.00011 -0.00054 0.00312
V2 -0.00089 0.00046 0.00298
As1 0.00268 0.00010 0.00445
Nb1 0.00050 0.00123 0.00493
Nb2 0.00010 -0.00096 -0.00570
Cs1 0.00004 0.00157 0.00068
Cs2 -0.00036 0.00039 0.00163
Cs3 -0.00027 0.00101 -0.00442
Cs4 0.00113 0.00029 -0.00272
Cs5 -0.00011 -0.00059 0.00157
Cs6 0.00229 0.00032 -0.00396
Cs7 -0.00049 0.00029 0.00223
Cs8 0.00000 0.00007 0.00365
Cs9 -0.00318 0.00063 -0.00450
Cs10 -0.00157 -0.00138 -0.00050
Cs11 0.00043 0.00148 -0.00038
Cs12 -0.00303 0.00184 -0.00035
Cs13 0.00005 -0.00076 -0.00309
Cs14 -0.00030 -0.00070 0.00116
Cs15 0.00071 0.00048 -0.00024

O5 moved by 0.01500 0.00000 0.00000; energy -123985.971570
O1 -0.00157 -0.00089 -0.00154
O2 0.02563 0.01157 -0.00629
O3 -0.00022 -0.00062 -0.00202
O4 0.00062 0.00113 -0.00077
O5 -0.12491 -0.12340 0.09452
O6 -0.00015 -0.00031 0.00018
O7 -0.01861 0.01621 0.01501
O8 -0.00199 0.00144 -0.00102
O9 -0.00074 -0.00004 -0.00185
O10 -0.01207 -0.00899 -0.02296
O11 -0.00062 0.00161 0.00105
O12 -0.00012 0.00003 0.00008
O13 -0.00094 0.00019 -0.00066
O14 0.00119 0.00042 0.00363
O15 -0.00083 0.00018 -0.00026
O16 0.00018 0.00045 -0.00047
O17 0.00374 -0.00156 -0.00017
O18 -0.00057 0.00096 -0.00033
O19 -0.00019 -0.00099 0.00052
O20 0.00086 -0.00254 -0.00249
O21 0.00055 -0.00052 -0.00023
O22 0.00551 0.00568 0.00422
O23 0.00327 -0.00227 -0.00388
O24 -0.00015 0.00093 0.00011
Na1 0.00029 0.00005 0.00034
Na2 0.00174 0.00019 -0.00001
Na3 0.00717 0.00232 -0.00346
P1 0.00183 -0.00009 0.00197
V1 -0.00547 -0.00159 -0.00552
V2 0.00140 -0.00206 0.00052
As1 -0.00117 0.00347 0.00438
Nb1 0.11715 0.09964 -0.06956
Nb2 -0.00104 0.00006 0.00121
Cs1 -0.00062 -0.00108 0.00052
Cs2 -0.00240 0.00229 -0.00328
Cs3 0.00021 0.00026 0.00089
Cs4 -0.00201 0.00121 0.00124
Cs5 -0.00169 -0.00126 -0.00114
Cs6 0.00020 0.00008 0.00067
Cs7 -0.00006 0.00071 0.00052
Cs8 0.00200 0.00129 0.00018
Cs9 0.00108 0.00042 -0.00244
Cs10 0.00003 0.00002 0.00086
Cs11 0.00096 -0.00018 -0.00032
Cs12 -0.00009 0.00003 0.00038
Cs13 0.00058 -0.00060 0.00019
Cs14 0.00212 -0.00396 -0.00192
Cs15 -0.00007 0.00011 -0.00058

O5 moved by -0.01500 0.00000 0.00000; energy -123985.971583
O1 -0.00113 -0.00052 -0.00082
O2 -0.02615 -0.01113 0.00529
O3 -0.00041 0.00049 0.00125
O4 0.00024 0.00099 0.00021
O5 0.12432 0.11890 -0.09198
O6 -0.00421 -0.00016 -0.00038
O7 0.01807 -0.01924 -0.01675
O8 0.00123 -0.00061 0.00048
O9 -0.00128 0.00038 -0.00078
O10 0.01237 0.00999 0.02461
O11 0.00145 -0.00105 0.00122
O12 0.00009 0.00009 0.00185
O13 -0.00017 -0.00063 -0.00021
O14 0.00103 -0.00012 -0.00088
O15 0.00137 0.00043 -0.00157
O16 0.00054 0.00029 0.00002
O17 -0.00401 0.00086 0.00036
O18 -0.00051 0.00083 0.00050
O19 0.00000 0.00034 -0.00135
O20 -0.00096 0.00081 0.00181
O21 0.00084 0.00015 0.00084
O22 -0.00574 -0.00611 -0.00121
O23 -0.00347 -0.00037 0.00324
O24 -0.00056 0.00112 0.00151
Na1 0.00024 0.00003 -0.00058
Na2 -0.00194 0.00015 0.00105
Na3 -0.00751 -0.00208 0.00360
P1 0.00187 -0.00054 0.00008
V1 0.00449 0.00261 0.00351
V2 -0.00158 -0.00034 -0.00017
As1 0.00519 -0.00106 -0.00174
Nb1 -0.11410 -0.09590 0.06746
Nb2 -0.00139 -0.00027 -0.00048
Cs1 0.00241 0.00120 -0.00003
Cs2 0.00212 -0.00185 0.00270
Cs3 0.00009 0.00031 -0.00090
Cs4 0.00141 -0.00136 -0.00062
Cs5 0.00180 0.00024 0.00088
Cs6 0.00066 0.00039 -0.00206
Cs7 -0.00180 -0.00088 -0.00055
Cs8 -0.00217 -0.00061 -0.00069
Cs9 -0.00049 -0.00068 0.00147
Cs10 0.00006 -0.00006 0.00012
Cs11 -0.00120 0.00124 -0.00004
Cs12 -0.00005 0.00012 -0.00002
Cs13 0.00071 -0.00046 -0.00025
Cs14 -0.00256 0.00376 0.00145
Cs15 0.00078 0.00029 -0.00145

O5 moved by 0.00045 0.01499 0.00000; energy -123985.970527
O1 -0.00171 -0.00087 -0.00196
O2 0.04009 -0.01250 0.00951
O3 -0.00041 -0.00064 -0.00120
O4 0.00042 0.00083 -0.00095
O5 -0.12905 -0.26167 0.15303
O6 -0.00161 -0.00157 0.00016
O7 -0.00605 0.03943 0.00350
O8 -0.00120 0.00253 -0.00445
O9 -0.00067 0.00008 -0.00220
O10 -0.01307 -0.01454 -0.03911
O11 -0.00018 0.00416 -0.00173
O12 -0.00007 -0.00010 0.00014
O13 -0.00165 0.00087 0.00255
O14 0.00185 -0.00070 0.00479
O15 -0.00177 0.00157 -0.00098
O16 0.00079 0.00049 -0.00081
O17 -0.00248 0.00056 0.00107
O18 0.00038 0.00212 -0.00238
O19 -0.00084 0.00546 0.00004
O20 -0.00048 -0.00145 0.00091
O21 0.00052 -0.00148 -0.00051
O22 0.00699 0.00460 0.00502
O23 0.00083 -0.00425 -0.00186
O24 -0.00018 0.00129 0.00011
Na1 0.00015 -0.00046 0.00044
Na2 0.00147 -0.00381 -0.00041
Na3 0.00137 0.00631 -0.00233
P1 0.00191 0.00009 0.00245
V1 -0.00261 -0.00514 -0.00668
V2 0.00171 -0.00482 0.00431
As1 0.00152 0.00473 0.00122
Nb1 0.10742 0.22977 -0.12103
Nb2 -0.00167 0.00079 0.00006
Cs1 -0.00057 -0.00338 0.00155
Cs2 0.00259 0.00370 -0.00057
Cs3 -0.00007 0.00080 0.00115
Cs4 -0.00038 0.00287 -0.00059
Cs5 -0.00118 -0.00393 -0.00200
Cs6 0.00000 -0.00002 0.00152
Cs7 -0.00620 0.00457 -0.00182
Cs8 0.00004 0.00266 -0.00213
Cs9 0.00112 0.00229 -0.00168
Cs10 0.00013 -0.00051 0.00110
Cs11 0.00104 -0.00247 0.00034
Cs12 0.00007 0.00051 0.00112
Cs13 0.00067 -0.00065 0.00052
Cs14 0.00104 0.00241 0.00118
Cs15 -0.00001 -0.00060 -0.00041

O5 moved by -0.00045 -0.01499 0.00000; energy -123985.970590
O1 -0.00100 -0.00054 -0.00042
O2 -0.03998 0.01221 -0.00995
O3 -0.00022 0.00049 0.00038
O4 0.00043 0.00129 0.00038
O5 0.12067 0.25166 -0.14346
O6 -0.00273 0.00108 -0.00037
O7 0.00562 -0.04195 -0.00544
O8 0.00043 -0.00164 0.00390
O9 -0.00135 0.00026 -0.00045
O10 0.01303 0.01531 0.04022
O11 0.00101 -0.00360 0.00408
O12 0.00003 0.00022 0.00176
O13 0.00056 -0.00130 -0.00351
O14 0.00034 0.00102 -0.00201
O15 0.00234 -0.00095 -0.00085
O16 -0.00009 0.00024 0.00034
O17 0.00230 -0.00125 -0.00086
O18 -0.00146 -0.00033 0.00254
O19 0.00064 -0.00619 -0.00085
O20 0.00040 -0.00033 -0.00165
O21 0.00087 0.00113 0.00110
O22 -0.00724 -0.00493 -0.00195
O23 -0.00099 0.00159 0.00113
O24 -0.00052 0.00074 0.00148
Na1 0.00039 0.00055 -0.00067
Na2 -0.00161 0.00419 0.00142
Na3 -0.00186 -0.00606 0.00255
P1 0.00180 -0.00071 -0.00036
V1 0.00160 0.00615 0.00461
V2 -0.00191 0.00236 -0.00401
As1 0.00245 -0.00227 0.00151
Nb1 -0.09714 -0.21933 0.11230
Nb2 -0.00075 -0.00101 0.00073
Cs1 0.00229 0.00351 -0.00105
Cs2 -0.00298 -0.00331 -0.00001
Cs3 0.00037 -0.00024 -0.00113
Cs4 -0.00024 -0.00303 0.00119
Cs5 0.00123 0.00294 0.00171
Cs6 0.00085 0.00049 -0.00288
Cs7 0.00466 -0.00488 0.00185
Cs8 -0.00017 -0.00191 0.00168
Cs9 -0.00051 -0.00256 0.00068
Cs10 -0.00005 0.00047 -0.00010
Cs11 -0.00123 0.00353 -0.00068
Cs12 -0.00021 -0.00037 -0.00074
Cs13 0.00063 -0.00041 -0.00058
Cs14 -0.00141 -0.00330 -0.00194
Cs15 0.00073 0.00100 -0.00160

O5 moved by 0.00408 0.00006 0.01443; energy -123985.971760
O1 -0.00047 -0.00094 0.00106
O2 -0.02137 0.01047 -0.01453
O3 -0.00057 0.00064 0.00123
O4 0.00045 0.00036 0.00199
O5 0.05410 0.10452 -0.12004
O6 -0.00146 0.00119 0.00010
O7 0.01125 -0.01599 -0.01855
O8 0.00076 -0.00676 0.00582
O9 -0.00137 0.00066 0.00058
O10 -0.00640 -0.01078 0.01500
O11 -0.00048 -0.00191 -0.00125
O12 0.00037 -0.00013 0.00536
O13 -0.00020 -0.00088 0.00200
O14 0.00231 0.00148 -0.00034
O15 0.00242 -0.00091 -0.00068
O16 0.00069 0.00060 0.00129
O17 0.00012 -0.00090 -0.00184
O18 -0.00165 0.00018 0.00308
O19 0.00063 -0.00248 -0.00116
O20 -0.00099 0.00033 -0.00262
O21 0.00041 0.00000 0.00204
O22 -0.00139 -0.00190 -0.00337
O23 -0.00207 0.00056 0.00108
O24 -0.00119 0.00174 0.00301
Na1 0.00078 -0.00007 -0.00177
Na2 -0.00053 0.00061 0.00327
Na3 -0.00133 -0.00229 0.00944
P1 0.00134 -0.00024 -0.00368
V1 -0.00093 0.00206 0.00314
V2 -0.00082 0.00579 -0.00132
As1 0.00247 -0.00251 0.00116
Nb1 -0.03446 -0.08503 0.12257
Nb2 -0.00101 -0.00054 -0.00328
Cs1 0.00192 0.00145 -0.00084
Cs2 -0.00424 0.00111 0.00201
Cs3 0.00078 0.00031 -0.00229
Cs4 0.00099 -0.00131 -0.00087
Cs5 -0.00011 0.00004 0.00276
Cs6 0.00078 0.00043 -0.00295
Cs7 0.00360 -0.00195 0.00385
Cs8 -0.00023 -0.00267 -0.00352
Cs9 -0.00195 -0.00151 -0.00449
Cs10 -0.00042 -0.00006 -0.00108
Cs11 -0.00100 0.00168 -0.00153
Cs12 -0.00056 0.00012 -0.00185
Cs13 0.00054 -0.00061 -0.00142
Cs14 -0.00023 0.00541 0.00480
Cs15 0.00071 0.00061 -0.00138

O5 moved by -0.00408 -0.00006 -0.01443; energy -123985.971762
O1 -0.00223 -0.00047 -0.00340
O2 0.02089 -0.01057 0.01380
O3 -0.00007 -0.00077 -0.00202
O4 0.00040 0.00175 -0.00253
O5 -0.05657 -0.10739 0.11990
O6 -0.00287 -0.00166 -0.00030
O7 -0.01179 0.01287 0.01668
O8 -0.00151 0.00748 -0.00627
O9 -0.00065 -0.00030 -0.00319
O10 0.00699 0.01225 -0.01330
O11 0.00129 0.00246 0.00348
O12 -0.00040 0.00025 -0.00338
O13 -0.00090 0.00042 -0.00285
O14 -0.00011 -0.00118 0.00311
O15 -0.00184 0.00151 -0.00115
O16 0.00003 0.00014 -0.00173
O17 -0.00035 0.00020 0.00202
O18 0.00055 0.00161 -0.00288
O19 -0.00082 0.00178 0.00033
O20 0.00088 -0.00207 0.00187
O21 0.00098 -0.00037 -0.00142
O22 0.00120 0.00154 0.00637
O23 0.00187 -0.00321 -0.00176
O24 0.00047 0.00031 -0.00138
Na1 -0.00024 0.00015 0.00152
Na2 0.00035 -0.00026 -0.00220
Na3 0.00087 0.00253 -0.00939
P1 0.00237 -0.00038 0.00569
V1 -0.00008 -0.00103 -0.00518
V2 0.00063 -0.00810 0.00166
As1 0.00153 0.00492 0.00154
Nb1 0.03878 0.08755 -0.12236
Nb2 -0.00142 0.00033 0.00398
Cs1 -0.00015 -0.00132 0.00130
Cs2 0.00385 -0.00069 -0.00253
Cs3 -0.00047 0.00026 0.00227
Cs4 -0.00160 0.00116 0.00147
Cs5 0.00018 -0.00105 -0.00299
Cs6 0.00008 0.00004 0.00155
Cs7 -0.00508 0.00165 -0.00373
Cs8 0.00008 0.00336 0.00303
Cs9 0.00258 0.00127 0.00355
Cs10 0.00049 0.00001 0.00205
Cs11 0.00078 -0.00063 0.00116
Cs12 0.00041 0.00003 0.00219
Cs13 0.00076 -0.00045 0.00134
Cs14 -0.00014 -0.00574 -0.00526
Cs15 0.00000 -0.00021 -0.00064

O6 moved by 0.01500 0.00000 0.00000; energy -123985.968891
O1 -0.00059 -0.00056 -0.00215
O2 0.00025 0.00017 0.00188
O3 0.02192 0.00631 0.02014
O4 0.00142 0.00164 -0.00039
O5 0.00153 -0.00009 0.00038
O6 -0.48769 -0.00116 -0.00482
O7 0.00145 -0.00174 -0.00055
O8 0.00336 0.00162 -0.00030
O9 -0.00014 -0.00023 -0.00160
O10 0.00032 0.00050 0.00174
O11 0.00300 0.00037 0.00220
O12 0.00346 0.00006 -0.00065
O13 -0.00058 -0.00016 -0.00020
O14 0.00115 0.00014 0.00105
O15 0.00171 -0.00103 -0.00117
O16 -0.00188 -0.00013 -0.00233
O17 -0.00311 -0.00025 0.00215
O18 0.00173 0.00084 -0.00095
O19 -0.00096 0.00103 -0.00129
O20 0.02284 0.01422 -0.01537
O21 -0.00037 -0.00076 0.00053
O22 -0.00132 -0.00122 -0.00084
O23 0.02363 -0.02192 -0.00645
O24 -0.00165 0.00274 0.00308
Na1 -0.00296 -0.00192 -0.00167
Na2 -0.00248 -0.00169 0.00260
Na3 -0.00335 0.00206 0.00190
P1 0.00006 -0.00045 0.00238
V1 0.00292 -0.00018 0.00029
V2 -0.00423 -0.00098 0.00011
As1 0.41474 0.00229 0.00626
Nb1 -0.00142 0.00005 -0.00190
Nb2 0.00203 -0.00055 -0.00038
Cs1 0.00100 -0.00002 -0.00011
Cs2 0.00289 0.00014 -0.00070
Cs3 -0.00248 0.00223 -0.00252
Cs4 -0.00024 0.00001 0.00007
Cs5 0.00344 -0.00051 -0.00049
Cs6 0.00142 0.00051 -0.00262
Cs7 0.00036 0.00059 0.00311
Cs8 -0.00627 0.00021 -0.00043
Cs9 0.00030 -0.00010 -0.00008
Cs10 0.00238 0.00013 0.00085
Cs11 -0.00017 0.00046 0.00011
Cs12 0.00184 -0.00067 0.00132
Cs13 -0.00005 -0.00043 0.00005
Cs14 -0.00080 -0.00002 -0.00040
Cs15 0.00162 -0.00158 -0.00184

O6 moved by -0.01500 0.00000 0.00000; energy -123985.969163
O1 -0.00209 -0.00084 -0.00021
O2 -0.00062 -0.00013 -0.00258
O3 -0.02201 -0.00627 -0.02027
O4 -0.00056 0.00047 -0.00015
O5 -0.00253 -0.00109 0.00007
O6 0.44192 0.00037 0.00414
O7 -0.00191 -0.00122 -0.00135
O8 -0.00408 -0.00087 -0.00022
O9 -0.00187 0.00059 -0.00102
O10 -0.00002 0.00061 -0.00014
O11 -0.00215 0.00022 0.00008
O12 -0.00346 0.00005 0.00264
O13 -0.00052 -0.00028 -0.00069
O14 0.00106 0.00016 0.00173
O15 -0.00108 0.00162 -0.00066
O16 0.00257 0.00086 0.00185
O17 0.00285 -0.00045 -0.00193
O18 -0.00280 0.00096 0.00113
O19 0.00074 -0.00171 0.00047
O20 -0.02239 -0.01551 0.01421
O21 0.00175 0.00038 0.00007
O22 0.00109 0.00085 0.00384
O23 -0.02323 0.01857 0.00560
O24 0.00093 -0.00068 -0.00145
Na1 0.00349 0.00198 0.00141
Na2 0.00232 0.00201 -0.00154
Na3 0.00322 -0.00150 -0.00215
P1 0.00361 -0.00017 -0.00037
V1 -0.00388 0.00118 -0.00233
V2 0.00397 -0.00139 0.00022
As1 -0.37072 0.00048 -0.00312
Nb1 0.00411 0.00044 0.00219
Nb2 -0.00442 0.00033 0.00111
Cs1 0.00076 0.00014 0.00058
Cs2 -0.00334 0.00029 0.00007
Cs3 0.00278 -0.00163 0.00249
Cs4 -0.00038 -0.00015 0.00054
Cs5 -0.00338 -0.00048 0.00020
Cs6 -0.00054 -0.00003 0.00123
Cs7 -0.00171 -0.00092 -0.00306
Cs8 0.00574 0.00049 -0.00013
Cs9 0.00031 -0.00015 -0.00089
Cs10 -0.00231 -0.00015 0.00015
Cs11 -0.00004 0.00058 -0.00046
Cs12 -0.00201 0.00080 -0.00093
Cs13 0.00133 -0.00062 -0.00012
Cs14 0.00039 -0.00021 -0.00008
Cs15 -0.00086 0.00198 -0.00018

O6 moved by 0.00045 0.01499 0.00000; energy -123985.972009
O1 -0.00162 -0.00214 -0.00095
O2 0.00020 -0.00187 0.00019
O3 0.00861 -0.01045 0.00451
O4 0.00039 0.00025 -0.00049
O5 -0.00053 -0.00189 0.00176
O6 -0.01545 -0.06617 -0.00259
O7 -0.00031 -0.00310 -0.00220
O8 -0.00016 0.00463 -0.00073
O9 -0.00092 -0.00022 -0.00129
O10 0.00014 0.00038 0.00107
O11 0.00068 0.00185 0.00183
O12 0.00026 -0.00153 0.00112
O13 -0.00055 -0.00008 -0.00038
O14 0.00109 0.00023 0.00144
O15 -0.00142 0.00484 -0.00121
O16 0.00061 0.00270 0.00014
O17 -0.00028 0.00242 0.00076
O18 -0.00051 0.00213 -0.00064
O19 0.00004 0.00117 -0.00139
O20 0.02125 -0.00489 -0.00762
O21 0.00049 0.00078 -0.00057
O22 -0.00005 0.00149 0.00279
O23 -0.02914 -0.00037 0.00364
O24 -0.00019 0.00192 0.00156
Na1 -0.00005 -0.00041 -0.00052
Na2 -0.00088 -0.00106 0.00155
Na3 0.00101 -0.00104 -0.00130
P1 0.00217 0.00109 0.00084
V1 -0.00055 -0.00148 -0.00144
V2 0.00100 -0.00668 0.00039
As1 0.01443 0.06526 0.00122
Nb1 0.00096 0.00312 -0.00026
Nb2 -0.00130 -0.00186 0.00017
Cs1 0.00083 0.00010 0.00058
Cs2 -0.00064 0.00361 0.00013
Cs3 0.00059 0.00059 0.00147
Cs4 -0.00032 -0.00005 0.00014
Cs5 0.00050 0.00224 -0.00180
Cs6 0.00046 0.00086 -0.00111
Cs7 -0.00036 0.00173 -0.00042
Cs8 -0.00033 0.00311 -0.00044
Cs9 0.00033 -0.00010 -0.00019
Cs10 0.00013 0.00236 0.00237
Cs11 -0.00009 0.00052 -0.00032
Cs12 -0.00015 0.00218 0.00012
Cs13 0.00070 -0.00112 -0.00008
Cs14 -0.00017 -0.00088 -0.00036
Cs15 -0.00089 -0.00419 -0.00146

O6 moved by -0.00045 -0.01499 0.00000; energy -123985.972015
O1 -0.00109 0.00073 -0.00141
O2 -0.00060 0.00191 -0.00091
O3 -0.00939 0.01017 -0.00538
O4 0.00046 0.00187 -0.00007
O5 -0.00051 0.00072 -0.00127
O6 0.01380 0.06625 0.00280
O7 -0.00019 0.00013 0.00033
O8 -0.00062 -0.00380 0.00020
O9 -0.00111 0.00056 -0.00135
O10 0.00017 0.00074 0.00052
O11 0.00012 -0.00129 0.00045
O12 -0.00032 0.00165 0.00080
O13 -0.00055 -0.00036 -0.00051
O14 0.00112 0.00007 0.00133
O15 0.00194 -0.00421 -0.00061
O16 0.00012 -0.00196 -0.00058
O17 0.00010 -0.00313 -0.00060
O18 -0.00060 -0.00036 0.00083
O19 -0.00023 -0.00188 0.00057
O20 -0.02122 0.00298 0.00683
O21 0.00090 -0.00115 0.00118
O22 -0.00015 -0.00185 0.00026
O23 0.02927 -0.00224 -0.00440
O24 -0.00050 0.00010 0.00004
Na1 0.00061 0.00052 0.00030
Na2 0.00073 0.00142 -0.00054
Na3 -0.00111 0.00156 0.00102
P1 0.00156 -0.00172 0.00123
V1 -0.00050 0.00250 -0.00061
V2 -0.00112 0.00428 -0.00006
As1 -0.01313 -0.06299 0.00146
Nb1 0.00177 -0.00263 0.00053
Nb2 -0.00115 0.00165 0.00057
Cs1 0.00093 0.00003 -0.00010
Cs2 0.00012 -0.00347 -0.00097
Cs3 -0.00028 -0.00005 -0.00145
Cs4 -0.00030 -0.00009 0.00048
Cs5 -0.00048 -0.00306 0.00132
Cs6 0.00039 -0.00040 -0.00024
Cs7 -0.00104 -0.00207 0.00045
Cs8 0.00017 -0.00243 -0.00010
Cs9 0.00028 -0.00015 -0.00079
Cs10 -0.00011 -0.00229 -0.00122
Cs11 -0.00013 0.00054 -0.00004
Cs12 -0.00005 -0.00214 0.00039
Cs13 0.00060 0.00007 0.00001
Cs14 -0.00022 0.00066 -0.00011
Cs15 0.00156 0.00458 -0.00056

O6 moved by 0.00408 0.00006 0.01443; energy -123985.971771
O1 -0.00186 -0.00095 0.00090
O2 0.00255 0.00029 0.00370
O3 0.03408 0.00614 0.00534
O4 -0.00002 0.00036 0.00124
O5 0.00030 -0.00022 0.00042
O6 -0.13307 -0.00340 -0.06407
O7 0.00067 -0.00143 0.00005
O8 0.00038 0.00065 -0.00264
O9 -0.00132 0.00078 0.00033
O10 0.00081 0.00073 0.00496
O11 0.00029 -0.00113 -0.00166
O12 0.00020 -0.00024 0.00210
O13 0.00019 -0.00095 0.00300
O14 0.00010 -0.00073 0.00422
O15 0.00098 0.00036 -0.00504
O16 0.00139 0.00104 0.00219
O17 -0.00280 -0.00072 0.00339
O18 0.00048 0.00252 -0.00349
O19 -0.00071 -0.00046 0.00089
O20 -0.01348 -0.00335 -0.01020
O21 0.00098 -0.00059 0.00165
O22 -0.00091 -0.00018 0.00108
O23 -0.00110 -0.00332 -0.01385
O24 -0.00039 0.00280 0.00201
Na1 -0.00161 -0.00201 -0.00081
Na2 0.00008 0.00062 0.00070
Na3 -0.00061 0.00032 0.00090
P1 0.00301 -0.00008 -0.00201
V1 0.00261 0.00096 -0.00325
V2 -0.00130 -0.00115 0.00548
As1 0.11213 0.00152 0.06573
Nb1 -0.00226 -0.00016 -0.00439
Nb2 -0.00233 -0.00018 -0.00336
Cs1 0.00068 0.00018 -0.00193
Cs2 0.00047 0.00190 0.00272
Cs3 -0.00122 0.00236 0.00017
Cs4 -0.00046 0.00001 -0.00155
Cs5 0.00048 -0.00196 0.00344
Cs6 0.00037 0.00060 -0.00385
Cs7 0.00139 -0.00084 -0.00173
Cs8 -0.00171 0.00008 0.00341
Cs9 0.00027 0.00014 -0.00217
Cs10 0.00101 0.00123 0.00514
Cs11 0.00004 0.00041 -0.00200
Cs12 0.00053 -0.00065 0.00344
Cs13 0.00096 -0.00067 -0.00096
Cs14 -0.00077 -0.00003 -0.00134
Cs15 0.00052 -0.00066 0.00171

O6 moved by -0.00408 -0.00006 -0.01443; energy -123985.971787
O1 -0.00084 -0.00046 -0.00326
O2 -0.00299 -0.00026 -0.00447
O3 -0.03390 -0.00608 -0.00595
O4 0.00087 0.00175 -0.00181
O5 -0.00134 -0.00098 0.00008
O6 0.12799 0.00251 0.06508
O7 -0.00118 -0.00152 -0.00191
O8 -0.00116 0.00017 0.00211
O9 -0.00069 -0.00043 -0.00297
O10 -0.00051 0.00038 -0.00337
O11 0.00052 0.00170 0.00395
O12 -0.00023 0.00035 -0.00017
O13 -0.00129 0.00051 -0.00389
O14 0.00211 0.00103 -0.00144
O15 -0.00042 0.00025 0.00322
O16 -0.00067 -0.00030 -0.00263
O17 0.00261 0.00002 -0.00322
O18 -0.00157 -0.00073 0.00365
O19 0.00052 -0.00024 -0.00170
O20 0.01319 0.00154 0.00961
O21 0.00042 0.00022 -0.00104
O22 0.00072 -0.00017 0.00197
O23 0.00068 0.00079 0.01315
O24 -0.00031 -0.00076 -0.00041
Na1 0.00216 0.00209 0.00058
Na2 -0.00023 -0.00026 0.00031
Na3 0.00051 0.00019 -0.00120
P1 0.00071 -0.00054 0.00407
V1 -0.00366 0.00006 0.00119
V2 0.00112 -0.00125 -0.00514
As1 -0.10751 0.00089 -0.06446
Nb1 0.00505 0.00064 0.00467
Nb2 -0.00010 -0.00003 0.00410
Cs1 0.00108 -0.00006 0.00241
Cs2 -0.00095 -0.00162 -0.00343
Cs3 0.00152 -0.00179 -0.00015
Cs4 -0.00016 -0.00015 0.00217
Cs5 -0.00047 0.00119 -0.00392
Cs6 0.00049 -0.00012 0.00247
Cs7 -0.00282 0.00051 0.00178
Cs8 0.00151 0.00060 -0.00394
Cs9 0.00034 -0.00039 0.00120
Cs10 -0.00100 -0.00110 -0.00398
Cs11 -0.00025 0.00064 0.00164
Cs12 -0.00073 0.00068 -0.00298
Cs13 0.00034 -0.00039 0.00090
Cs14 0.00038 -0.00020 0.00086
Cs15 0.00019 0.00107 -0.00371

O7 moved by 0.01500 0.00000 0.00000; energy -123985.971772
O1 -0.00117 -0.00020 -0.00092
O2 0.01176 -0.01653 -0.00474
O3 -0.00012 0.00020 -0.00149
O4 0.00064 0.00124 -0.00065
O5 -0.01880 -0.00579 0.01742
O6 -0.00050 -0.00036 0.00039
O7 -0.09807 0.12121 0.05035
O8 -0.00043 -0.00018 0.00006
O9 -0.00034 0.00004 -0.00182
O10 -0.00978 0.00578 -0.01717
O11 -0.00252 -0.00182 -0.00154
O12 0.00005 0.00003 0.00042
O13 -0.00141 -0.00005 -0.00072
O14 0.00100 -0.00105 0.00342
O15 -0.00136 0.00110 0.00014
O16 -0.00018 -0.00011 0.00001
O17 0.00436 -0.00062 -0.00059
O18 -0.00051 0.00094 -0.00020
O19 0.00923 -0.00778 0.00149
O20 0.00412 0.00005 -0.00368
O21 0.00057 -0.00065 -0.00002
O22 0.00025 -0.00134 0.00070
O23 0.00020 -0.00068 -0.00094
O24 -0.00028 0.00103 0.00051
Na1 0.00026 0.00002 0.00015
Na2 0.01308 -0.00517 -0.00524
Na3 0.00091 0.00086 -0.00044
P1 0.00118 -0.00031 0.00144
V1 -0.00529 0.00742 -0.00173
V2 0.00203 -0.00050 0.00151
As1 -0.00029 -0.00064 0.00348
Nb1 0.09381 -0.09659 -0.03625
Nb2 -0.00060 0.00035 0.00076
Cs1 -0.00120 -0.00123 0.00222
Cs2 -0.00114 0.00095 -0.00102
Cs3 0.00013 0.00027 0.00025
Cs4 -0.00128 0.00114 0.00077
Cs5 0.00216 -0.00159 -0.00098
Cs6 0.00046 0.00007 0.00012
Cs7 -0.00628 -0.00335 -0.00044
Cs8 0.00183 -0.00055 0.00066
Cs9 0.00111 0.00038 -0.00047
Cs10 0.00007 -0.00001 0.00037
Cs11 0.00035 0.00082 -0.00452
Cs12 -0.00003 0.00005 0.00026
Cs13 0.00040 -0.00045 -0.00005
Cs14 0.00193 0.00310 -0.00068
Cs15 -0.00028 0.00045 -0.00060

O7 moved by -0.01500 0.00000 0.00000; energy -123985.971770
O1 -0.00153 -0.00121 -0.00144
O2 -0.01236 0.01612 0.00385
O3 -0.00050 -0.00034 0.00072
O4 0.00021 0.00087 0.00010
O5 0.01786 0.00476 -0.01691
O6 -0.00385 -0.00014 -0.00058
O7 0.09935 -0.12363 -0.05266
O8 -0.00033 0.00100 -0.00059
O9 -0.00168 0.00031 -0.00082
O10 0.01016 -0.00460 0.01898
O11 0.00335 0.00237 0.00379
O12 -0.00008 0.00009 0.00152
O13 0.00030 -0.00039 -0.00015
O14 0.00123 0.00136 -0.00069
O15 0.00190 -0.00047 -0.00197
O16 0.00089 0.00085 -0.00046
O17 -0.00463 -0.00006 0.00078
O18 -0.00057 0.00084 0.00037
O19 -0.00955 0.00720 -0.00235
O20 -0.00423 -0.00183 0.00302
O21 0.00081 0.00029 0.00063
O22 -0.00044 0.00099 0.00234
O23 -0.00038 -0.00198 0.00027
O24 -0.00043 0.00101 0.00111
Na1 0.00028 0.00006 -0.00040
Na2 -0.01417 0.00621 0.00702
Na3 -0.00106 -0.00033 0.00019
P1 0.00253 -0.00030 0.00060
V1 0.00430 -0.00650 -0.00030
V2 -0.00219 -0.00190 -0.00116
As1 0.00430 0.00311 -0.00084
Nb1 -0.09203 0.09599 0.03601
Nb2 -0.00183 -0.00057 -0.00003
Cs1 0.00298 0.00136 -0.00172
Cs2 0.00072 -0.00051 0.00042
Cs3 0.00017 0.00029 -0.00026
Cs4 0.00069 -0.00129 -0.00016
Cs5 -0.00178 0.00064 0.00086
Cs6 0.00040 0.00040 -0.00152
Cs7 0.00489 0.00306 0.00050
Cs8 -0.00199 0.00123 -0.00118
Cs9 -0.00052 -0.00065 -0.00050
Cs10 0.00001 -0.00003 0.00061
Cs11 -0.00061 0.00024 0.00418
Cs12 -0.00012 0.00010 0.00010
Cs13 0.00089 -0.00062 -0.00002
Cs14 -0.00235 -0.00336 0.00021
Cs15 0.00099 -0.00006 -0.00143

O7 moved by 0.00045 0.01499 0.00000; energy -123985.969902
O1 -0.00095 -0.00160 -0.00071
O2 -0.04892 -0.00899 -0.00989
O3 -0.00035 -0.00058 0.00055
O4 0.00025 0.00047 0.00084
O5 0.01651 0.03914 -0.01922
O6 -0.00238 -0.00184 0.00003
O7 0.11507 -0.34699 -0.11629
O8 -0.00066 0.00497 -0.00124
O9 -0.00125 -0.00050 -0.00136
O10 0.01060 -0.00652 0.04857
O11 0.00291 0.00794 0.01286
O12 0.00004 -0.00022 0.00191
O13 0.00051 0.00022 -0.00368
O14 0.00069 0.00271 -0.00199
O15 0.00285 0.00092 -0.00070
O16 0.00016 0.00095 0.00009
O17 0.00118 0.00231 -0.00058
O18 -0.00143 0.00003 0.00254
O19 -0.00584 0.00125 -0.00242
O20 -0.00044 -0.00441 0.00100
O21 0.00101 0.00192 0.00128
O22 -0.00145 0.00326 0.00211
O23 0.00028 -0.00237 -0.00157
O24 -0.00048 0.00073 0.00141
Na1 0.00050 0.00050 -0.00069
Na2 -0.00306 0.00604 0.00264
Na3 -0.00123 -0.00354 0.00202
P1 0.00179 0.00092 -0.00027
V1 0.00112 -0.00471 0.00115
V2 -0.00390 -0.00596 -0.00642
As1 0.00207 0.00431 0.00043
Nb1 -0.08328 0.30664 0.08909
Nb2 -0.00107 -0.00211 0.00124
Cs1 -0.00014 0.00366 0.00151
Cs2 0.00084 -0.00326 0.00221
Cs3 0.00041 -0.00009 -0.00060
Cs4 0.00130 -0.00385 -0.00119
Cs5 -0.00207 0.00451 0.00064
Cs6 0.00092 0.00093 -0.00301
Cs7 -0.00116 0.00238 0.00096
Cs8 -0.00005 0.00342 0.00051
Cs9 -0.00167 -0.00287 -0.00172
Cs10 -0.00012 0.00049 -0.00026
Cs11 -0.00002 0.00424 0.00332
Cs12 -0.00028 -0.00025 -0.00031
Cs13 0.00074 -0.00089 -0.00042
Cs14 -0.00021 -0.00304 -0.00236
Cs15 0.00066 -0.00032 -0.00197

O7 moved by -0.00045 -0.01499 0.00000; energy -123985.969852
O1 -0.00177 0.00021 -0.00167
O2 0.04943 0.00944 0.00948
O3 -0.00028 0.00044 -0.00138
O4 0.00060 0.00166 -0.00142
O5 -0.01781 -0.04085 0.02007
O6 -0.00196 0.00138 -0.00025
O7 -0.12416 0.36322 0.12295
O8 -0.00009 -0.00415 0.00072
O9 -0.00077 0.00085 -0.00129
O10 -0.01062 0.00804 -0.04778
O11 -0.00210 -0.00741 -0.01053
O12 -0.00008 0.00034 -0.00002
O13 -0.00161 -0.00068 0.00275
O14 0.00149 -0.00243 0.00479
O15 -0.00228 -0.00032 -0.00113
O16 0.00053 -0.00023 -0.00055
O17 -0.00134 -0.00304 0.00079
O18 0.00034 0.00175 -0.00238
O19 0.00570 -0.00207 0.00163
O20 0.00040 0.00268 -0.00177
O21 0.00038 -0.00230 -0.00069
O22 0.00121 -0.00363 0.00093
O23 -0.00046 -0.00025 0.00089
O24 -0.00021 0.00130 0.00018
Na1 0.00004 -0.00041 0.00046
Na2 0.00240 -0.00545 -0.00129
Na3 0.00113 0.00407 -0.00233
P1 0.00192 -0.00155 0.00237
V1 -0.00214 0.00583 -0.00323
V2 0.00371 0.00358 0.00677
As1 0.00190 -0.00193 0.00231
Nb1 0.09466 -0.32633 -0.09744
Nb2 -0.00135 0.00191 -0.00046
Cs1 0.00192 -0.00353 -0.00106
Cs2 -0.00130 0.00371 -0.00286
Cs3 -0.00011 0.00065 0.00062
Cs4 -0.00196 0.00373 0.00185
Cs5 0.00224 -0.00547 -0.00086
Cs6 -0.00007 -0.00047 0.00166
Cs7 -0.00033 -0.00279 -0.00092
Cs8 -0.00009 -0.00280 -0.00094
Cs9 0.00231 0.00262 0.00078
Cs10 0.00020 -0.00053 0.00126
Cs11 -0.00022 -0.00315 -0.00376
Cs12 0.00014 0.00039 0.00069
Cs13 0.00055 -0.00016 0.00036
Cs14 -0.00015 0.00339 0.00173
Cs15 0.00005 0.00073 -0.00004

O7 moved by 0.00408 0.00006 0.01443; energy -123985.972011
O1 -0.00044 -0.00025 0.00114
O2 -0.01611 -0.00834 -0.01043
O3 -0.00052 -0.00025 0.00146
O4 0.00050 0.00069 0.00145
O5 0.00989 0.00208 -0.01721
O6 -0.00132 -0.00152 0.00091
O7 0.02290 -0.08649 -0.07467
O8 -0.00037 0.00139 -0.00009
O9 -0.00115 0.00095 0.00073
O10 -0.00666 0.01886 0.00615
O11 0.00113 0.00748 0.00675
O12 0.00039 -0.00004 0.00534
O13 -0.00064 -0.00158 0.00216
O14 0.00198 0.00036 -0.00011
O15 0.00196 0.00104 -0.00010
O16 0.00048 0.00013 0.00135
O17 0.00098 0.00032 -0.00191
O18 -0.00150 0.00046 0.00295
O19 0.00294 -0.00283 -0.00302
O20 -0.00127 -0.00282 0.00062
O21 0.00044 -0.00039 0.00160
O22 -0.00081 0.00007 -0.00143
O23 -0.00022 -0.00273 -0.00095
O24 -0.00115 0.00180 0.00300
Na1 0.00063 -0.00009 -0.00167
Na2 -0.00216 0.00177 0.00794
Na3 0.00015 -0.00023 0.00189
P1 0.00114 -0.00075 -0.00342
V1 -0.00187 0.00222 0.00255
V2 -0.00216 -0.00341 -0.00457
As1 0.00182 0.00374 -0.00054
Nb1 -0.00678 0.06630 0.08526
Nb2 -0.00079 -0.00005 -0.00321
Cs1 0.00220 0.00083 -0.00004
Cs2 -0.00056 0.00000 0.00156
Cs3 0.00065 0.00048 -0.00158
Cs4 0.00032 -0.00085 -0.00026
Cs5 -0.00045 -0.00009 0.00322
Cs6 0.00079 0.00028 -0.00259
Cs7 -0.00097 0.00034 0.00280
Cs8 0.00000 0.00279 -0.00416
Cs9 -0.00051 -0.00084 -0.00157
Cs10 -0.00028 -0.00005 -0.00136
Cs11 -0.00310 0.00293 -0.00473
Cs12 -0.00049 0.00023 -0.00124
Cs13 0.00044 -0.00042 -0.00130
Cs14 0.00001 -0.00312 0.00322
Cs15 0.00052 -0.00046 -0.00185

O7 moved by -0.00408 -0.00006 -0.01443; energy -123985.972046
O1 -0.00226 -0.00117 -0.00349
O2 0.01544 0.00841 0.00959
O3 -0.00012 0.00011 -0.00225
O4 0.00034 0.00141 -0.00198
O5 -0.01084 -0.00306 0.01750
O6 -0.00300 0.00102 -0.00112
O7 -0.02358 0.08289 0.07152
O8 -0.00039 -0.00058 -0.00044
O9 -0.00088 -0.00060 -0.00335
O10 0.00719 -0.01813 -0.00435
O11 -0.00031 -0.00682 -0.00443
O12 -0.00042 0.00016 -0.00336
O13 -0.00045 0.00113 -0.00303
O14 0.00022 -0.00005 0.00289
O15 -0.00139 -0.00042 -0.00173
O16 0.00024 0.00062 -0.00180
O17 -0.00121 -0.00100 0.00210
O18 0.00040 0.00133 -0.00276
O19 -0.00315 0.00215 0.00220
O20 0.00117 0.00106 -0.00134
O21 0.00095 0.00002 -0.00098
O22 0.00061 -0.00042 0.00445
O23 0.00003 0.00006 0.00024
O24 0.00044 0.00025 -0.00137
Na1 -0.00009 0.00017 0.00141
Na2 0.00193 -0.00141 -0.00693
Na3 -0.00029 0.00076 -0.00212
P1 0.00257 0.00014 0.00543
V1 0.00085 -0.00123 -0.00459
V2 0.00196 0.00099 0.00489
As1 0.00218 -0.00129 0.00323
Nb1 0.00960 -0.06518 -0.08373
Nb2 -0.00164 -0.00017 0.00393
Cs1 -0.00043 -0.00069 0.00050
Cs2 0.00012 0.00044 -0.00213
Cs3 -0.00035 0.00009 0.00156
Cs4 -0.00092 0.00069 0.00085
Cs5 0.00068 -0.00085 -0.00336
Cs6 0.00007 0.00019 0.00119
Cs7 -0.00044 -0.00066 -0.00273
Cs8 -0.00015 -0.00211 0.00368
Cs9 0.00111 0.00058 0.00058
Cs10 0.00036 0.00001 0.00233
Cs11 0.00288 -0.00188 0.00434
Cs12 0.00034 -0.00008 0.00160
Cs13 0.00085 -0.00065 0.00123
Cs14 -0.00040 0.00288 -0.00368
Cs15 0.00019 0.00085 -0.00017

O8 moved by 0.01500 0.00000 0.00000; energy -123985.971921
O1 -0.00248 -0.00055 -0.00078
O2 -0.00113 0.00056 -0.00121
O3 0.00109 -0.00161 -0.00031
O4 -0.00089 0.00033 -0.00108
O5 -0.00212 -0.00136 0.00188
O6 0.00154 -0.00010 -0.00035
O7 -0.00030 -0.00175 -0.00090
O8 -0.07813 0.05120 -0.00213
O9 -0.00123 -0.00006 -0.00142
O10 0.00015 0.00055 0.00067
O11 -0.01217 0.01211 -0.00627
O12 -0.00183 -0.00052 0.00063
O13 -0.00058 -0.00015 -0.00085
O14 0.00115 0.00023 0.00120
O15 -0.00071 -0.03000 -0.00178
O16 0.00139 0.00009 0.00062
O17 0.00086 -0.00104 -0.00079
O18 -0.01106 0.00885 0.00864
O19 0.00001 -0.00054 -0.00043
O20 0.00044 -0.00208 0.00031
O21 0.00344 0.00097 -0.00097
O22 0.00117 0.00029 0.00252
O23 0.00671 -0.00612 0.00045
O24 -0.00003 0.00118 0.00040
Na1 0.00068 0.00061 -0.00009
Na2 0.00016 0.00038 0.00033
Na3 0.00628 0.00050 0.00141
P1 0.00361 0.00067 0.00131
V1 -0.00173 0.00064 -0.00116
V2 0.07972 -0.03740 0.00248
As1 -0.00282 0.00601 0.00167
Nb1 0.00272 0.00067 0.00015
Nb2 -0.00277 -0.00088 0.00051
Cs1 0.00092 0.00011 0.00044
Cs2 0.00068 -0.00090 0.00109
Cs3 0.00639 -0.00045 -0.00421
Cs4 -0.00027 -0.00017 0.00076
Cs5 -0.00027 0.00025 0.00034
Cs6 -0.00020 0.00054 -0.00034
Cs7 -0.00136 -0.00011 -0.00042
Cs8 0.00206 0.00139 -0.00027
Cs9 0.00033 -0.00017 -0.00068
Cs10 -0.00030 0.00058 -0.00008
Cs11 -0.00013 0.00058 -0.00014
Cs12 0.00263 -0.00056 0.00014
Cs13 0.00121 -0.00088 -0.00002
Cs14 0.00012 -0.00020 -0.00011
Cs15 -0.00288 -0.00171 -0.00115

O8 moved by -0.01500 0.00000 0.00000; energy -123985.971928
O1 -0.00022 -0.00084 -0.00158
O2 0.00071 -0.00051 0.00048
O3 -0.00172 0.00150 -0.00047
O4 0.00175 0.00179 0.00054
O5 0.00110 0.00018 -0.00139
O6 -0.00591 -0.00034 0.00015
O7 -0.00019 -0.00118 -0.00095
O8 0.07825 -0.05235 0.00180
O9 -0.00079 0.00042 -0.00122
O10 0.00016 0.00057 0.00094
O11 0.01329 -0.01144 0.00879
O12 0.00180 0.00066 0.00130
O13 -0.00052 -0.00030 -0.00002
O14 0.00106 0.00007 0.00157
O15 0.00110 0.03001 -0.00006
O16 -0.00069 0.00064 -0.00108
O17 -0.00108 0.00033 0.00098
O18 0.01026 -0.00698 -0.00873
O19 -0.00021 -0.00015 -0.00039
O20 -0.00053 0.00038 -0.00104
O21 -0.00207 -0.00139 0.00161
O22 -0.00137 -0.00067 0.00051
O23 -0.00699 0.00356 -0.00114
O24 -0.00065 0.00085 0.00119
Na1 -0.00017 -0.00055 -0.00013
Na2 -0.00036 -0.00006 0.00068
Na3 -0.00683 0.00008 -0.00222
P1 0.00011 -0.00132 0.00075
V1 0.00071 0.00038 -0.00089
V2 -0.08083 0.03720 -0.00211
As1 0.00682 -0.00368 0.00101
Nb1 0.00003 -0.00021 0.00011
Nb2 0.00035 0.00071 0.00022
Cs1 0.00085 0.00001 0.00003
Cs2 -0.00093 0.00138 -0.00182
Cs3 -0.00631 0.00113 0.00450
Cs4 -0.00034 0.00003 -0.00015
Cs5 0.00037 -0.00128 -0.00062
Cs6 0.00106 -0.00008 -0.00104
Cs7 -0.00003 -0.00023 0.00049
Cs8 -0.00222 -0.00082 -0.00025
Cs9 0.00029 -0.00008 -0.00029
Cs10 0.00040 -0.00065 0.00108
Cs11 -0.00008 0.00047 -0.00022
Cs12 -0.00260 0.00078 0.00040
Cs13 0.00009 -0.00017 -0.00002
Cs14 -0.00051 -0.00002 -0.00039
Cs15 0.00360 0.00215 -0.00087

O8 moved by 0.00045 0.01499 0.00000; energy -123985.969296
O1 -0.00024 0.00086 -0.00048
O2 0.00081 0.00095 -0.00054
O3 -0.00106 0.00373 0.00088
O4 0.00093 0.00153 0.00156
O5 0.00046 0.00140 -0.00736
O6 -0.00080 0.00391 -0.00022
O7 -0.00083 0.00305 0.00021
O8 0.04688 -0.42548 -0.00002
O9 -0.00164 0.00263 -0.00025
O10 0.00014 0.00071 -0.00020
O11 0.02334 0.02248 0.04374
O12 0.00061 0.00431 0.00561
O13 -0.00054 -0.00023 -0.00008
O14 0.00094 -0.00038 0.00173
O15 -0.05371 0.00416 0.00012
O16 -0.00086 -0.00094 -0.00088
O17 0.00020 -0.00149 0.00003
O18 0.02148 0.01985 -0.04331
O19 -0.00024 0.00029 0.00008
O20 -0.00062 0.00408 -0.00203
O21 -0.00080 -0.00479 0.00378
O22 0.00216 -0.00226 0.00332
O23 -0.00591 0.00188 -0.00082
O24 0.00209 -0.00009 -0.00271
Na1 -0.00187 -0.00516 0.00139
Na2 -0.00271 -0.00363 -0.00173
Na3 0.00247 0.01090 0.00376
P1 0.00118 -0.00294 -0.00353
V1 -0.00139 0.00027 -0.00244
V2 -0.03312 0.36390 -0.00108
As1 0.00285 -0.00667 0.00128
Nb1 -0.00034 -0.00469 0.00343
Nb2 -0.00118 0.00539 0.00181
Cs1 0.00080 -0.00044 0.00007
Cs2 -0.00211 0.00569 0.00054
Cs3 -0.00020 0.00472 -0.00194
Cs4 -0.00045 0.00046 0.00013
Cs5 0.00191 -0.00466 -0.00293
Cs6 0.00060 -0.00093 -0.00116
Cs7 -0.00015 -0.00085 0.00098
Cs8 0.00031 -0.00332 -0.00046
Cs9 0.00048 0.00047 -0.00088
Cs10 0.00177 -0.00548 0.00351
Cs11 0.00002 -0.00001 -0.00020
Cs12 -0.00209 0.00383 -0.00227
Cs13 0.00086 0.00096 0.00267
Cs14 0.00026 0.00117 -0.00234
Cs15 -0.00067 0.00083 -0.00075

O8 moved by -0.00045 -0.01499 0.00000; energy -123985.969122
O1 -0.00247 -0.00229 -0.00187
O2 -0.00122 -0.00093 -0.00019
O3 0.00043 -0.00394 -0.00166
O4 -0.00010 0.00056 -0.00213
O5 -0.00151 -0.00267 0.00793
O6 -0.00350 -0.00446 0.00002
O7 0.00036 -0.00609 -0.00214
O8 -0.05236 0.45882 -0.00098
O9 -0.00037 -0.00231 -0.00237
O10 0.00017 0.00040 0.00181
O11 -0.02318 -0.02195 -0.04258
O12 -0.00065 -0.00426 -0.00363
O13 -0.00057 -0.00021 -0.00082
O14 0.00127 0.00068 0.00104
O15 0.05560 -0.00311 -0.00196
O16 0.00159 0.00169 0.00043
O17 -0.00043 0.00081 0.00017
O18 -0.02317 -0.01815 0.04458
O19 0.00004 -0.00098 -0.00091
O20 0.00049 -0.00589 0.00133
O21 0.00222 0.00448 -0.00322
O22 -0.00238 0.00195 -0.00027
O23 0.00578 -0.00467 0.00014
O24 -0.00283 0.00216 0.00437
Na1 0.00245 0.00528 -0.00167
Na2 0.00260 0.00399 0.00281
Na3 -0.00272 -0.01034 -0.00420
P1 0.00253 0.00238 0.00555
V1 0.00038 0.00072 0.00038
V2 0.03767 -0.39974 0.00202
As1 0.00114 0.00926 0.00139
Nb1 0.00308 0.00527 -0.00315
Nb2 -0.00125 -0.00568 -0.00108
Cs1 0.00096 0.00057 0.00041
Cs2 0.00177 -0.00523 -0.00122
Cs3 0.00042 -0.00412 0.00207
Cs4 -0.00017 -0.00061 0.00049
Cs5 -0.00188 0.00367 0.00273
Cs6 0.00026 0.00142 -0.00021
Cs7 -0.00125 0.00054 -0.00092
Cs8 -0.00047 0.00471 -0.00017
Cs9 0.00014 -0.00072 -0.00008
Cs10 -0.00174 0.00548 -0.00259
Cs11 -0.00023 0.00107 -0.00016
Cs12 0.00202 -0.00363 0.00272
Cs13 0.00044 -0.00206 -0.00275
Cs14 -0.00067 -0.00142 0.00187
Cs15 0.00134 -0.00051 -0.00127

O8 moved by 0.00408 0.00006 0.01443; energy -123985.971937
O1 -0.00119 0.00001 0.00010
O2 -0.00134 -0.00039 0.00039
O3 -0.00061 0.00021 -0.00329
O4 0.00043 0.00138 0.00126
O5 -0.00166 -0.00475 0.00687
O6 -0.00119 -0.00062 -0.00254
O7 0.00005 -0.00247 -0.00082
O8 -0.02260 0.01198 -0.07268
O9 -0.00147 0.00092 -0.00016
O10 0.00055 0.00068 0.00429
O11 -0.00843 0.02741 -0.01195
O12 -0.00025 0.00186 0.00189
O13 -0.00017 -0.00086 0.00207
O14 0.00059 -0.00044 0.00339
O15 -0.00016 -0.00798 -0.00580
O16 0.00073 -0.00034 0.00093
O17 -0.00027 0.00001 0.00092
O18 0.00212 -0.01595 -0.00988
O19 -0.00005 0.00004 0.00010
O20 0.00059 -0.00125 -0.00155
O21 0.00030 -0.00231 0.00328
O22 0.00097 0.00147 0.00338
O23 0.00283 -0.00417 -0.00358
O24 -0.00023 0.00051 0.00034
Na1 0.00056 -0.00007 0.00034
Na2 -0.00051 0.00017 0.00044
Na3 0.00333 0.00090 0.00764
P1 0.00196 -0.00149 -0.00136
V1 -0.00063 -0.00005 -0.00355
V2 0.02397 -0.01495 0.07512
As1 0.00084 0.00392 0.00572
Nb1 0.00321 0.00365 -0.00426
Nb2 -0.00166 0.00239 -0.00187
Cs1 0.00085 0.00022 -0.00090
Cs2 0.00114 0.00021 0.00118
Cs3 -0.00474 0.00085 0.00762
Cs4 -0.00029 -0.00009 -0.00110
Cs5 0.00047 -0.00060 0.00011
Cs6 0.00040 -0.00038 -0.00165
Cs7 -0.00110 0.00044 -0.00059
Cs8 0.00062 0.00050 0.00285
Cs9 0.00013 -0.00002 -0.00202
Cs10 -0.00032 0.00021 0.00091
Cs11 -0.00014 0.00053 -0.00135
Cs12 0.00213 -0.00039 0.00238
Cs13 0.00084 0.00012 -0.00138
Cs14 -0.00009 -0.00095 -0.00209
Cs15 -0.00051 -0.00011 0.00085

O8 moved by -0.00408 -0.00006 -0.01443; energy -123985.971940
O1 -0.00151 -0.00140 -0.00246
O2 0.00096 0.00043 -0.00111
O3 -0.00002 -0.00032 0.00249
O4 0.00042 0.00074 -0.00181
O5 0.00065 0.00364 -0.00649
O6 -0.00315 0.00017 0.00232
O7 -0.00055 -0.00045 -0.00102
O8 0.02331 -0.01364 0.07315
O9 -0.00055 -0.00055 -0.00247
O10 -0.00025 0.00044 -0.00270
O11 0.00932 -0.02716 0.01445
O12 0.00021 -0.00170 0.00006
O13 -0.00093 0.00042 -0.00295
O14 0.00161 0.00074 -0.00062
O15 0.00026 0.00860 0.00390
O16 -0.00003 0.00106 -0.00138
O17 0.00005 -0.00071 -0.00072
O18 -0.00314 0.01755 0.00965
O19 -0.00015 -0.00073 -0.00091
O20 -0.00069 -0.00047 0.00082
O21 0.00110 0.00190 -0.00263
O22 -0.00119 -0.00185 -0.00035
O23 -0.00304 0.00154 0.00290
O24 -0.00045 0.00152 0.00124
Na1 -0.00004 0.00012 -0.00056
Na2 0.00032 0.00015 0.00057
Na3 -0.00437 -0.00034 -0.00889
P1 0.00176 0.00084 0.00339
V1 -0.00038 0.00106 0.00150
V2 -0.02438 0.01539 -0.07480
As1 0.00315 -0.00154 -0.00302
Nb1 -0.00051 -0.00322 0.00455
Nb2 -0.00077 -0.00255 0.00261
Cs1 0.00091 -0.00010 0.00138
Cs2 -0.00156 0.00028 -0.00183
Cs3 0.00480 -0.00019 -0.00748
Cs4 -0.00033 -0.00004 0.00172
Cs5 -0.00038 -0.00044 -0.00041
Cs6 0.00045 0.00084 0.00027
Cs7 -0.00028 -0.00078 0.00065
Cs8 -0.00078 0.00007 -0.00337
Cs9 0.00049 -0.00023 0.00104
Cs10 0.00042 -0.00030 0.00011
Cs11 -0.00007 0.00051 0.00099
Cs12 -0.00204 0.00061 -0.00183
Cs13 0.00046 -0.00116 0.00132
Cs14 -0.00031 0.00074 0.00161
Cs15 0.00121 0.00051 -0.00287

O9 moved by 0.01500 0.00000 0.00000; energy -123985.970925
O1 0.05415 -0.04607 -0.01504
O2 0.00071 0.00102 -0.00134
O3 0.00037 0.00054 0.00116
O4 -0.01812 0.00296 -0.00015
O5 -0.00025 -0.00026 -0.00020
O6 -0.00131 -0.00017 -0.00068
O7 0.00042 -0.00174 -0.00125
O8 -0.00060 -0.00022 -0.00067
O9 -0.21109 0.19386 0.09803
O10 0.00230 0.00107 0.00038
O11 0.00018 0.00017 0.00064
O12 -0.01537 -0.00964 -0.01071
O13 0.00165 -0.00157 -0.00043
O14 -0.00029 -0.00039 0.00260
O15 -0.00021 0.00056 -0.00175
O16 0.00384 0.00134 0.00011
O17 -0.00126 -0.00104 -0.00067
O18 -0.00160 0.00060 0.00085
O19 -0.00147 -0.00080 -0.00066
O20 0.00000 -0.00073 -0.00030
O21 0.00125 -0.00039 0.00079
O22 -0.00027 -0.00032 0.00121
O23 -0.00003 -0.00110 -0.00039
O24 0.00433 -0.00417 0.00133
Na1 0.00364 0.00053 -0.00398
Na2 0.00001 0.00014 0.00066
Na3 0.00003 0.00030 0.00010
P1 0.18505 -0.13931 -0.06717
V1 0.00105 0.00125 -0.00139
V2 0.00073 -0.00060 0.00026
As1 0.00086 0.00071 0.00076
Nb1 -0.00046 -0.00030 0.00082
Nb2 -0.00681 0.00356 0.00170
Cs1 0.00411 -0.00038 -0.00236
Cs2 -0.00030 0.00026 0.00019
Cs3 0.00129 0.00028 -0.00061
Cs4 -0.00005 -0.00085 0.00068
Cs5 -0.00004 -0.00045 0.00072
Cs6 -0.00314 -0.00140 -0.00098
Cs7 -0.00035 -0.00030 0.00009
Cs8 0.00026 0.00015 0.00074
Cs9 -0.00051 0.00275 -0.00271
Cs10 -0.00255 -0.00232 0.00360
Cs11 -0.00147 -0.00191 -0.00390
Cs12 -0.00101 0.00192 0.00151
Cs13 0.00300 0.00198 -0.00017
Cs14 -0.00075 0.00008 -0.00015
Cs15 0.00009 0.00039 -0.00128

O9 moved by -0.01500 0.00000 0.00000; energy -123985.970972
O1 -0.05513 0.04332 0.01233
O2 -0.00111 -0.00099 0.00062
O3 -0.00099 -0.00069 -0.00199
O4 0.01877 -0.00025 -0.00034
O5 -0.00078 -0.00093 0.00071
O6 -0.00304 -0.00031 0.00047
O7 -0.00092 -0.00121 -0.00060
O8 -0.00016 0.00104 0.00015
O9 0.20562 -0.18384 -0.09625
O10 -0.00200 0.00003 0.00126
O11 0.00065 0.00040 0.00166
O12 0.01497 0.01000 0.01298
O13 -0.00275 0.00114 -0.00045
O14 0.00249 0.00069 0.00016
O15 0.00075 0.00006 -0.00008
O16 -0.00318 -0.00060 -0.00057
O17 0.00104 0.00034 0.00087
O18 0.00051 0.00118 -0.00065
O19 0.00127 0.00012 -0.00015
O20 -0.00010 -0.00102 -0.00042
O21 0.00016 -0.00001 -0.00019
O22 0.00006 -0.00004 0.00183
O23 -0.00015 -0.00156 -0.00029
O24 -0.00506 0.00628 0.00025
Na1 -0.00323 -0.00039 0.00361
Na2 -0.00018 0.00021 0.00037
Na3 -0.00015 0.00024 -0.00038
P1 -0.17862 0.12955 0.06479
V1 -0.00207 -0.00025 -0.00066
V2 -0.00090 -0.00180 0.00006
As1 0.00314 0.00173 0.00195
Nb1 0.00319 0.00079 -0.00059
Nb2 0.00441 -0.00380 -0.00097
Cs1 -0.00238 0.00053 0.00294
Cs2 -0.00014 0.00019 -0.00080
Cs3 -0.00104 0.00028 0.00059
Cs4 -0.00060 0.00071 -0.00005
Cs5 0.00012 -0.00056 -0.00099
Cs6 0.00365 0.00180 -0.00042
Cs7 -0.00104 -0.00003 -0.00003
Cs8 -0.00041 0.00053 -0.00132
Cs9 0.00118 -0.00298 0.00174
Cs10 0.00266 0.00227 -0.00258
Cs11 0.00134 0.00296 0.00356
Cs12 0.00091 -0.00177 -0.00113
Cs13 -0.00173 -0.00309 0.00010
Cs14 0.00035 -0.00031 -0.00034
Cs15 0.00062 0.00001 -0.00074

O9 moved by 0.00045 0.01499 0.00000; energy -123985.969695
O1 -0.02481 -0.00377 0.00315
O2 -0.00083 -0.00129 0.00041
O3 -0.00002 -0.00093 0.00003
O4 -0.01543 0.07339 0.00783
O5 -0.00071 -0.00066 0.00079
O6 -0.00255 -0.00061 0.00063
O7 -0.00036 -0.00216 -0.00010
O8 -0.00062 0.00287 0.00055
O9 0.17348 -0.37770 -0.14175
O10 -0.00045 -0.00122 -0.00024
O11 0.00043 0.00018 0.00126
O12 -0.01241 0.00187 0.03010
O13 -0.00219 0.00151 -0.00044
O14 0.00176 0.00194 0.00227
O15 0.00108 0.00026 -0.00042
O16 0.00264 0.00162 -0.00101
O17 -0.00041 0.00061 0.00045
O18 0.00066 0.00210 -0.00438
O19 0.00035 0.00052 0.00075
O20 -0.00005 -0.00145 0.00036
O21 0.00136 0.00511 -0.00041
O22 0.00023 0.00028 0.00244
O23 0.00005 -0.00140 0.00043
O24 -0.00627 0.00402 -0.00050
Na1 0.00071 0.00557 0.00363
Na2 -0.00018 0.00041 0.00005
Na3 -0.00009 -0.00002 -0.00056
P1 -0.11892 0.28974 0.09820
V1 -0.00049 -0.00080 -0.00234
V2 -0.00148 -0.00365 0.00189
As1 0.00224 0.00166 0.00037
Nb1 0.00250 0.00170 -0.00009
Nb2 0.00172 -0.00636 -0.00041
Cs1 0.00014 0.00176 0.00056
Cs2 -0.00019 -0.00006 -0.00088
Cs3 -0.00225 -0.00279 -0.00221
Cs4 -0.00167 -0.00265 0.00272
Cs5 0.00009 -0.00034 -0.00101
Cs6 0.00228 0.00388 -0.00010
Cs7 -0.00086 0.00015 -0.00017
Cs8 -0.00036 0.00075 -0.00234
Cs9 0.00262 -0.00316 0.00238
Cs10 -0.00055 0.00299 0.00156
Cs11 -0.00182 0.00274 -0.00078
Cs12 0.00167 -0.00257 -0.00133
Cs13 -0.00056 0.00662 0.00002
Cs14 -0.00005 -0.00076 -0.00059
Cs15 0.00056 -0.00001 -0.00072

O9 moved by -0.00045 -0.01499 0.00000; energy -123985.969587
O1 0.02200 0.00282 -0.00553
O2 0.00042 0.00133 -0.00113
O3 -0.00060 0.00080 -0.00079
O4 0.01677 -0.07384 -0.00856
O5 -0.00031 -0.00052 -0.00030
O6 -0.00178 0.00014 -0.00083
O7 -0.00013 -0.00080 -0.00177
O8 -0.00013 -0.00204 -0.00108
O9 -0.19209 0.39920 0.15175
O10 0.00076 0.00235 0.00181
O11 0.00039 0.00038 0.00101
O12 0.01245 -0.00129 -0.02822
O13 0.00107 -0.00199 -0.00041
O14 0.00045 -0.00165 0.00055
O15 -0.00050 0.00035 -0.00140
O16 -0.00185 -0.00090 0.00055
O17 0.00017 -0.00133 -0.00025
O18 -0.00174 -0.00032 0.00449
O19 -0.00055 -0.00123 -0.00157
O20 -0.00005 -0.00031 -0.00107
O21 0.00000 -0.00543 0.00101
O22 -0.00044 -0.00064 0.00060
O23 -0.00024 -0.00124 -0.00112
O24 0.00551 -0.00201 0.00208
Na1 -0.00022 -0.00539 -0.00398
Na2 0.00001 -0.00007 0.00099
Na3 -0.00003 0.00055 0.00030
P1 0.13874 -0.31085 -0.10835
V1 -0.00051 0.00184 0.00026
V2 0.00127 0.00125 -0.00151
As1 0.00175 0.00075 0.00229
Nb1 0.00024 -0.00122 0.00037
Nb2 -0.00414 0.00615 0.00113
Cs1 0.00160 -0.00162 -0.00004
Cs2 -0.00025 0.00050 0.00027
Cs3 0.00256 0.00330 0.00224
Cs4 0.00108 0.00248 -0.00215
Cs5 -0.00002 -0.00067 0.00075
Cs6 -0.00146 -0.00342 -0.00128
Cs7 -0.00054 -0.00049 0.00023
Cs8 0.00021 -0.00007 0.00178
Cs9 -0.00205 0.00285 -0.00336
Cs10 0.00064 -0.00298 -0.00060
Cs11 0.00163 -0.00163 0.00046
Cs12 -0.00182 0.00268 0.00171
Cs13 0.00192 -0.00677 -0.00014
Cs14 -0.00035 0.00053 0.00011
Cs15 0.00015 0.00041 -0.00129

O9 moved by 0.00408 0.00006 0.01443; energy -123985.971548
O1 0.01072 -0.01063 -0.02427
O2 -0.00110 -0.00129 0.00161
O3 0.00159 0.00066 0.00190
O4 -0.00369 -0.00397 -0.02174
O5 -0.00096 -0.00133 0.00216
O6 -0.00221 -0.00019 0.00148
O7 -0.00055 -0.00158 0.00117
O8 -0.00054 0.00127 0.00082
O9 0.03641 -0.09395 -0.14169
O10 0.00003 -0.00089 0.00144
O11 0.00130 0.00074 0.00377
O12 -0.02990 0.04530 0.04419
O13 -0.00219 0.00306 -0.00592
O14 0.00112 0.00104 0.00191
O15 -0.00076 0.00043 0.00001
O16 0.00103 0.00075 -0.00230
O17 0.00009 0.00079 0.00156
O18 -0.00175 -0.00189 0.00240
O19 0.00041 0.00144 0.00187
O20 0.00006 -0.00136 0.00182
O21 0.00099 0.00071 -0.00148
O22 0.00090 0.00065 0.00412
O23 0.00000 -0.00073 0.00126
O24 0.00321 -0.00304 -0.00253
Na1 -0.00303 0.00418 -0.00003
Na2 -0.00035 0.00035 -0.00100
Na3 -0.00032 0.00019 -0.00149
P1 -0.01009 0.06136 0.13186
V1 -0.00138 -0.00183 -0.00362
V2 0.00082 -0.00144 -0.00316
As1 0.00182 0.00086 -0.00230
Nb1 0.00306 0.00179 -0.00300
Nb2 -0.00245 -0.00010 0.00791
Cs1 -0.00182 0.00083 0.00738
Cs2 0.00000 0.00007 -0.00190
Cs3 -0.00178 -0.00242 0.00027
Cs4 0.00030 0.00075 0.00071
Cs5 0.00021 -0.00050 -0.00231
Cs6 0.00012 0.00036 0.00259
Cs7 -0.00103 0.00017 -0.00159
Cs8 -0.00030 0.00044 -0.00432
Cs9 -0.00040 0.00090 0.00015
Cs10 0.00269 0.00147 0.00092
Cs11 -0.00288 -0.00107 -0.00086
Cs12 0.00141 -0.00150 0.00090
Cs13 0.00115 -0.00065 0.00258
Cs14 0.00003 -0.00075 -0.00127
Cs15 0.00003 0.00048 -0.00199

O9 moved by -0.00408 -0.00006 -0.01443; energy -123985.971595
O1 -0.01382 0.00952 0.02186
O2 0.00067 0.00130 -0.00232
O3 -0.00222 -0.00080 -0.00268
O4 0.00440 0.00666 0.02122
O5 -0.00007 0.00014 -0.00167
O6 -0.00213 -0.00030 -0.00167
O7 0.00006 -0.00139 -0.00302
O8 -0.00022 -0.00046 -0.00133
O9 -0.03873 0.09438 0.13908
O10 0.00027 0.00197 0.00012
O11 -0.00047 -0.00017 -0.00148
O12 0.03061 -0.04619 -0.04342
O13 0.00107 -0.00345 0.00496
O14 0.00110 -0.00071 0.00083
O15 0.00133 0.00018 -0.00183
O16 -0.00035 -0.00001 0.00184
O17 -0.00030 -0.00147 -0.00135
O18 0.00067 0.00368 -0.00222
O19 -0.00060 -0.00209 -0.00267
O20 -0.00017 -0.00040 -0.00252
O21 0.00041 -0.00104 0.00209
O22 -0.00111 -0.00101 -0.00107
O23 -0.00019 -0.00193 -0.00193
O24 -0.00391 0.00509 0.00415
Na1 0.00331 -0.00395 -0.00087
Na2 0.00018 -0.00001 0.00203
Na3 0.00019 0.00035 0.00122
P1 0.01433 -0.06216 -0.12846
V1 0.00035 0.00279 0.00157
V2 -0.00102 -0.00096 0.00348
As1 0.00218 0.00157 0.00497
Nb1 -0.00031 -0.00127 0.00327
Nb2 0.00004 -0.00016 -0.00712
Cs1 0.00337 -0.00061 -0.00653
Cs2 -0.00044 0.00038 0.00128
Cs3 0.00207 0.00299 -0.00031
Cs4 -0.00093 -0.00089 -0.00006
Cs5 -0.00014 -0.00052 0.00203
Cs6 0.00075 0.00013 -0.00394
Cs7 -0.00037 -0.00049 0.00163
Cs8 0.00014 0.00024 0.00377
Cs9 0.00103 -0.00117 -0.00106
Cs10 -0.00260 -0.00150 0.00003
Cs11 0.00272 0.00214 0.00060
Cs12 -0.00154 0.00163 -0.00058
Cs13 0.00014 -0.00050 -0.00264
Cs14 -0.00042 0.00051 0.00079
Cs15 0.00069 -0.00009 -0.00004

O10 moved by 0.01500 0.00000 0.00000; energy -123985.972048
O1 0.00098 -0.00135 0.00167
O2 0.00115 0.00159 0.02212
O3 -0.00021 -0.00005 -0.00052
O4 0.00342 0.00078 -0.00021
O5 -0.01261 -0.01317 -0.00326
O6 -0.00200 -0.00026 0.00052
O7 -0.01011 0.00927 -0.00539
O8 -0.00039 0.00040 0.00014
O9 0.00114 -0.00049 -0.00206
O10 -0.06167 -0.00640 -0.06871
O11 0.00050 0.00055 0.00175
O12 0.00092 -0.00009 0.00212
O13 -0.00335 0.00035 -0.00212
O14 0.00509 0.00096 -0.00200
O15 0.00020 0.00028 -0.00031
O16 -0.00248 0.00122 0.00184
O17 0.00257 -0.00103 0.00088
O18 -0.00072 0.00070 0.00077
O19 0.00160 -0.00089 -0.00082
O20 -0.00005 -0.00110 -0.00054
O21 -0.00124 -0.00092 0.00032
O22 -0.00043 -0.00027 0.00098
O23 -0.00004 -0.00135 -0.00035
O24 -0.00069 0.00166 0.00132
Na1 0.00009 -0.00003 -0.00028
Na2 0.00045 0.00008 0.00054
Na3 0.00032 0.00040 -0.00044
P1 -0.00263 0.00045 -0.00043
V1 -0.00351 0.00028 0.00114
V2 -0.00001 -0.00117 -0.00073
As1 0.00174 0.00133 0.00121
Nb1 0.06968 0.00448 0.04902
Nb2 0.00310 -0.00072 0.00053
Cs1 -0.00032 -0.00258 0.00093
Cs2 -0.00060 0.00070 -0.00113
Cs3 0.00002 0.00034 -0.00023
Cs4 0.00170 0.00033 0.00094
Cs5 -0.00046 -0.00109 -0.00098
Cs6 0.00284 0.00060 -0.00146
Cs7 -0.00395 0.00014 0.00216
Cs8 0.00004 0.00034 -0.00100
Cs9 0.00721 0.00611 0.00368
Cs10 0.00018 -0.00001 -0.00020
Cs11 0.00194 0.00054 0.00036
Cs12 -0.00001 0.00009 -0.00078
Cs13 -0.00076 -0.00070 -0.00027
Cs14 0.00103 -0.00050 0.00059
Cs15 0.00035 0.00017 -0.00131

O10 moved by -0.01500 0.00000 0.00000; energy -123985.972039
O1 -0.00369 -0.00005 -0.00407
O2 -0.00186 -0.00151 -0.02240
O3 -0.00042 -0.00009 -0.00029
O4 -0.00258 0.00135 -0.00037
O5 0.01183 0.01222 0.00363
O6 -0.00234 -0.00022 -0.00075
O7 0.00984 -0.01255 0.00344
O8 -0.00037 0.00042 -0.00069
O9 -0.00316 0.00084 -0.00060
O10 0.06292 0.00795 0.07191
O11 0.00032 0.00001 0.00050
O12 -0.00096 0.00021 -0.00023
O13 0.00225 -0.00080 0.00126
O14 -0.00290 -0.00068 0.00485
O15 0.00036 0.00033 -0.00153
O16 0.00322 -0.00050 -0.00233
O17 -0.00281 0.00033 -0.00065
O18 -0.00035 0.00110 -0.00064
O19 -0.00179 0.00020 0.00003
O20 -0.00005 -0.00064 -0.00019
O21 0.00264 0.00055 0.00028
O22 0.00025 -0.00007 0.00208
O23 -0.00014 -0.00131 -0.00034
O24 -0.00001 0.00037 0.00027
Na1 0.00044 0.00011 0.00005
Na2 -0.00066 0.00027 0.00051
Na3 -0.00047 0.00013 0.00020
P1 0.00636 -0.00108 0.00254
V1 0.00251 0.00074 -0.00327
V2 -0.00017 -0.00123 0.00111
As1 0.00226 0.00110 0.00151
Nb1 -0.06802 -0.00406 -0.05020
Nb2 -0.00557 0.00052 0.00022
Cs1 0.00217 0.00275 -0.00049
Cs2 0.00018 -0.00026 0.00054
Cs3 0.00027 0.00022 0.00025
Cs4 -0.00211 -0.00065 -0.00040
Cs5 0.00056 0.00009 0.00073
Cs6 -0.00199 -0.00013 0.00007
Cs7 0.00257 -0.00048 -0.00215
Cs8 -0.00020 0.00034 0.00050
Cs9 -0.00684 -0.00668 -0.00489
Cs10 -0.00010 -0.00003 0.00121
Cs11 -0.00226 0.00065 -0.00079
Cs12 -0.00014 0.00006 0.00117
Cs13 0.00206 -0.00035 0.00022
Cs14 -0.00143 0.00026 -0.00110
Cs15 0.00036 0.00023 -0.00070

O10 moved by 0.00045 0.01499 0.00000; energy -123985.972129
O1 -0.00190 -0.00355 -0.00115
O2 0.00387 -0.00387 -0.00072
O3 -0.00030 -0.00014 -0.00065
O4 0.00087 -0.00225 0.00228
O5 -0.01029 -0.01543 -0.00908
O6 -0.00222 -0.00042 0.00010
O7 0.00471 -0.00878 0.01682
O8 -0.00039 0.00057 -0.00014
O9 -0.00043 -0.00165 -0.00297
O10 -0.00842 -0.05116 -0.03103
O11 0.00050 0.00071 0.00141
O12 -0.00002 -0.00086 0.00146
O13 -0.00043 0.00438 -0.00212
O14 0.00142 0.00462 -0.00137
O15 0.00021 0.00044 -0.00072
O16 0.00009 0.00262 -0.00006
O17 -0.00083 0.00127 -0.00046
O18 -0.00064 0.00089 0.00044
O19 -0.00043 0.00285 0.00117
O20 -0.00014 -0.00105 -0.00024
O21 0.00059 0.00193 0.00245
O22 -0.00022 -0.00017 0.00116
O23 -0.00005 -0.00154 -0.00026
O24 -0.00053 0.00171 0.00115
Na1 0.00018 -0.00014 -0.00006
Na2 0.00026 -0.00036 0.00025
Na3 -0.00010 0.00027 -0.00020
P1 0.00219 0.00462 0.00036
V1 -0.00037 -0.00319 0.00079
V2 -0.00005 -0.00141 -0.00027
As1 0.00209 0.00160 0.00125
Nb1 0.00739 0.06393 0.01772
Nb2 -0.00079 -0.00473 0.00077
Cs1 -0.00053 -0.00083 0.00009
Cs2 -0.00010 0.00029 -0.00003
Cs3 0.00006 0.00045 -0.00046
Cs4 -0.00119 0.00112 0.00106
Cs5 -0.00032 -0.00094 -0.00075
Cs6 0.00068 0.00288 -0.00093
Cs7 -0.00111 0.00105 0.00048
Cs8 -0.00009 0.00053 -0.00068
Cs9 0.00696 0.00782 0.00332
Cs10 0.00010 -0.00012 0.00057
Cs11 -0.00085 0.00263 0.00020
Cs12 -0.00003 0.00022 -0.00048
Cs13 0.00058 -0.00208 -0.00013
Cs14 -0.00033 -0.00483 0.00085
Cs15 0.00034 0.00009 -0.00118

O10 moved by -0.00045 -0.01499 0.00000; energy -123985.972110
O1 -0.00080 0.00215 -0.00123
O2 -0.00476 0.00395 -0.00001
O3 -0.00034 0.00000 -0.00017
O4 -0.00004 0.00439 -0.00287
O5 0.00939 0.01459 0.00958
O6 -0.00212 -0.00006 -0.00033
O7 -0.00509 0.00545 -0.01846
O8 -0.00037 0.00026 -0.00041
O9 -0.00159 0.00199 0.00032
O10 0.00957 0.05276 0.03506
O11 0.00032 -0.00016 0.00085
O12 -0.00002 0.00099 0.00043
O13 -0.00066 -0.00482 0.00123
O14 0.00077 -0.00434 0.00422
O15 0.00035 0.00018 -0.00113
O16 0.00063 -0.00189 -0.00042
O17 0.00060 -0.00197 0.00068
O18 -0.00044 0.00091 -0.00030
O19 0.00024 -0.00357 -0.00195
O20 0.00005 -0.00070 -0.00050
O21 0.00081 -0.00230 -0.00187
O22 0.00003 -0.00016 0.00191
O23 -0.00013 -0.00112 -0.00045
O24 -0.00016 0.00031 0.00043
Na1 0.00036 0.00022 -0.00017
Na2 -0.00045 0.00073 0.00080
Na3 -0.00004 0.00025 -0.00005
P1 0.00151 -0.00525 0.00174
V1 -0.00064 0.00421 -0.00292
V2 -0.00014 -0.00099 0.00065
As1 0.00191 0.00084 0.00149
Nb1 -0.00492 -0.06393 -0.01974
Nb2 -0.00165 0.00453 0.00002
Cs1 0.00233 0.00101 0.00034
Cs2 -0.00033 0.00013 -0.00055
Cs3 0.00024 0.00012 0.00048
Cs4 0.00071 -0.00137 -0.00051
Cs5 0.00041 -0.00004 0.00050
Cs6 0.00018 -0.00242 -0.00042
Cs7 -0.00029 -0.00138 -0.00043
Cs8 -0.00007 0.00015 0.00018
Cs9 -0.00667 -0.00829 -0.00451
Cs10 -0.00002 0.00008 0.00043
Cs11 0.00045 -0.00136 -0.00066
Cs12 -0.00011 -0.00007 0.00087
Cs13 0.00072 0.00103 0.00009
Cs14 -0.00007 0.00463 -0.00139
Cs15 0.00037 0.00031 -0.00082

O10 moved by 0.00408 0.00006 0.01443; energy -123985.969307
O1 0.00335 -0.00166 0.00353
O2 0.05402 -0.00301 0.00124
O3 0.00045 0.00073 0.00724
O4 0.00217 0.00054 0.00238
O5 -0.02709 -0.04210 0.02015
O6 -0.00122 0.00000 0.00399
O7 -0.02062 0.04894 0.00785
O8 -0.00051 -0.00056 0.00340
O9 -0.00085 -0.00098 -0.00072
O10 -0.08662 -0.03258 -0.42526
O11 0.00150 0.00258 0.00632
O12 0.00116 -0.00027 0.00747
O13 -0.00258 -0.00046 -0.00449
O14 0.00521 0.00405 -0.01057
O15 0.00070 -0.00011 0.00219
O16 -0.00023 0.00136 0.00283
O17 0.00270 -0.00081 -0.00312
O18 -0.00237 -0.00073 0.00573
O19 -0.00106 0.00215 -0.00462
O20 -0.00091 -0.00148 0.00386
O21 -0.00045 0.00485 0.00333
O22 -0.00340 -0.00323 -0.00220
O23 -0.00040 -0.00062 0.00345
O24 -0.00162 0.00039 0.00459
Na1 0.00132 0.00080 -0.00328
Na2 0.00356 -0.00245 -0.00151
Na3 0.00252 0.00288 -0.00375
P1 -0.00260 0.00059 -0.00620
V1 -0.00220 -0.00120 0.00986
V2 -0.00040 -0.00030 -0.00693
As1 0.00069 0.00025 -0.00702
Nb1 0.07185 0.02212 0.37826
Nb2 0.00091 -0.00347 -0.00101
Cs1 0.00213 -0.00085 0.00810
Cs2 -0.00235 0.00300 -0.00376
Cs3 0.00104 -0.00030 -0.00394
Cs4 0.00175 -0.00082 0.00786
Cs5 -0.00277 -0.00349 -0.00288
Cs6 0.00209 0.00065 -0.00323
Cs7 -0.00066 -0.00037 0.00215
Cs8 0.00003 0.00015 -0.00627
Cs9 0.00370 0.00262 0.00577
Cs10 -0.00061 0.00070 -0.00337
Cs11 -0.00038 0.00292 0.00662
Cs12 -0.00069 -0.00033 -0.00394
Cs13 -0.00029 -0.00091 -0.00148
Cs14 -0.00034 0.00065 0.00502
Cs15 0.00038 0.00016 -0.00364

O10 moved by -0.00408 -0.00006 -0.01443; energy -123985.969426
O1 -0.00608 0.00025 -0.00585
O2 -0.05324 0.00295 -0.00215
O3 -0.00108 -0.00086 -0.00801
O4 -0.00133 0.00155 -0.00288
O5 0.02540 0.03992 -0.01945
O6 -0.00312 -0.00048 -0.00418
O7 0.01959 -0.05074 -0.00983
O8 -0.00025 0.00136 -0.00390
O9 -0.00117 0.00134 -0.00188
O10 0.08266 0.03161 0.39832
O11 -0.00067 -0.00199 -0.00400
O12 -0.00119 0.00038 -0.00548
O13 0.00150 0.00000 0.00365
O14 -0.00300 -0.00372 0.01326
O15 -0.00013 0.00073 -0.00400
O16 0.00094 -0.00061 -0.00326
O17 -0.00293 0.00012 0.00326
O18 0.00127 0.00251 -0.00551
O19 0.00084 -0.00284 0.00374
O20 0.00080 -0.00028 -0.00457
O21 0.00184 -0.00523 -0.00268
O22 0.00315 0.00283 0.00517
O23 0.00021 -0.00203 -0.00411
O24 0.00090 0.00168 -0.00294
Na1 -0.00079 -0.00073 0.00303
Na2 -0.00369 0.00277 0.00254
Na3 -0.00262 -0.00231 0.00346
P1 0.00634 -0.00119 0.00818
V1 0.00120 0.00221 -0.01179
V2 0.00021 -0.00208 0.00722
As1 0.00330 0.00218 0.00968
Nb1 -0.06453 -0.01947 -0.34885
Nb2 -0.00332 0.00324 0.00166
Cs1 -0.00030 0.00103 -0.00759
Cs2 0.00189 -0.00252 0.00313
Cs3 -0.00074 0.00087 0.00390
Cs4 -0.00229 0.00061 -0.00723
Cs5 0.00281 0.00243 0.00260
Cs6 -0.00115 -0.00012 0.00149
Cs7 -0.00077 0.00004 -0.00203
Cs8 -0.00018 0.00052 0.00567
Cs9 -0.00340 -0.00317 -0.00691
Cs10 0.00069 -0.00075 0.00433
Cs11 0.00006 -0.00173 -0.00702
Cs12 0.00054 0.00048 0.00428
Cs13 0.00158 -0.00015 0.00139
Cs14 -0.00007 -0.00090 -0.00543
Cs15 0.00034 0.00024 0.00161

O11 moved by 0.01500 0.00000 0.00000; energy -123985.971482
O1 -0.00125 -0.00080 -0.00004
O2 -0.00136 -0.00017 -0.00134
O3 -0.00011 0.00067 -0.00240
O4 0.00030 0.00081 0.00066
O5 -0.00154 -0.00116 -0.00038
O6 0.00039 -0.00004 -0.00095
O7 -0.00318 0.00113 0.00065
O8 -0.01315 0.02401 -0.00608
O9 -0.00124 0.00020 -0.00033
O10 0.00025 0.00065 0.00192
O11 -0.13756 -0.07124 -0.15234
O12 -0.00017 -0.00021 0.00202
O13 -0.00040 -0.00053 0.00140
O14 0.00032 -0.00087 0.00458
O15 0.02492 0.00526 0.01710
O16 0.00141 0.00050 0.00095
O17 0.00380 -0.00066 -0.00086
O18 -0.02447 -0.01716 0.01019
O19 0.00105 0.00174 0.00041
O20 0.00409 0.00345 -0.00244
O21 0.00051 -0.00054 0.00112
O22 0.00973 -0.00174 0.01190
O23 0.00043 -0.00143 -0.00184
O24 -0.00113 0.00125 0.00001
Na1 0.00182 0.00096 -0.00003
Na2 0.00801 0.00321 0.00420
Na3 0.00378 0.00619 0.00054
P1 0.00191 -0.00013 -0.00074
V1 -0.00595 -0.00227 -0.00799
V2 0.13521 0.05096 0.11799
As1 -0.00142 -0.00127 0.00546
Nb1 0.00319 -0.00114 -0.00040
Nb2 -0.00211 0.00040 -0.00112
Cs1 0.00067 -0.00011 -0.00039
Cs2 -0.00296 -0.00155 0.00207
Cs3 0.00164 -0.00016 -0.00032
Cs4 -0.00040 0.00017 -0.00050
Cs5 -0.00203 0.00264 0.00376
Cs6 0.00040 0.00019 -0.00121
Cs7 -0.00141 -0.00021 -0.00015
Cs8 0.00215 -0.00201 0.00162
Cs9 0.00028 0.00015 -0.00141
Cs10 -0.00145 0.00143 -0.00091
Cs11 0.00000 0.00029 -0.00132
Cs12 -0.00139 -0.00109 -0.00117
Cs13 0.00060 -0.00075 -0.00190
Cs14 0.00226 0.00027 -0.00236
Cs15 -0.00443 0.00069 0.00240

O11 moved by -0.01500 0.00000 0.00000; energy -123985.971469
O1 -0.00146 -0.00061 -0.00233
O2 0.00093 0.00021 0.00062
O3 -0.00053 -0.00083 0.00163
O4 0.00056 0.00131 -0.00122
O5 0.00052 -0.00003 0.00088
O6 -0.00476 -0.00045 0.00075
O7 0.00270 -0.00407 -0.00249
O8 0.01231 -0.02329 0.00535
O9 -0.00077 0.00015 -0.00231
O10 0.00006 0.00047 -0.00029
O11 0.13849 0.07029 0.15058
O12 0.00014 0.00033 -0.00008
O13 -0.00070 0.00009 -0.00228
O14 0.00191 0.00118 -0.00184
O15 -0.02422 -0.00440 -0.01831
O16 -0.00070 0.00023 -0.00140
O17 -0.00407 -0.00003 0.00106
O18 0.02326 0.01874 -0.01017
O19 -0.00125 -0.00245 -0.00124
O20 -0.00422 -0.00526 0.00172
O21 0.00088 0.00017 -0.00052
O22 -0.01003 0.00142 -0.00900
O23 -0.00061 -0.00123 0.00116
O24 0.00042 0.00080 0.00164
Na1 -0.00131 -0.00088 -0.00021
Na2 -0.00872 -0.00338 -0.00371
Na3 -0.00404 -0.00551 -0.00085
P1 0.00181 -0.00049 0.00280
V1 0.00497 0.00330 0.00600
V2 -0.13468 -0.05139 -0.11323
As1 0.00545 0.00373 -0.00280
Nb1 -0.00044 0.00162 0.00064
Nb2 -0.00031 -0.00063 0.00183
Cs1 0.00109 0.00024 0.00087
Cs2 0.00255 0.00199 -0.00268
Cs3 -0.00137 0.00074 0.00032
Cs4 -0.00022 -0.00031 0.00112
Cs5 0.00226 -0.00370 -0.00404
Cs6 0.00046 0.00027 -0.00017
Cs7 0.00001 -0.00011 0.00021
Cs8 -0.00232 0.00268 -0.00216
Cs9 0.00033 -0.00040 0.00044
Cs10 0.00155 -0.00147 0.00190
Cs11 -0.00021 0.00076 0.00097
Cs12 0.00126 0.00123 0.00154
Cs13 0.00070 -0.00031 0.00185
Cs14 -0.00267 -0.00049 0.00186
Cs15 0.00502 -0.00029 -0.00438

O11 moved by 0.00045 0.01499 0.00000; energy -123985.971602
O1 -0.00144 -0.00066 -0.00059
O2 -0.00178 0.00082 -0.00035
O3 -0.00003 0.00055 -0.00239
O4 0.00047 0.00123 0.00020
O5 0.00079 0.00323 -0.00244
O6 -0.00202 0.00133 -0.00162
O7 -0.00242 0.00631 0.00705
O8 0.01117 0.02308 0.02485
O9 -0.00113 0.00008 -0.00079
O10 0.00042 0.00098 0.00312
O11 -0.07473 -0.11937 -0.13047
O12 -0.00017 0.00033 0.00040
O13 -0.00031 -0.00067 0.00078
O14 0.00094 -0.00011 0.00223
O15 0.01925 -0.01174 -0.00836
O16 0.00073 0.00029 0.00052
O17 -0.00005 -0.00111 0.00020
O18 -0.01746 -0.01953 0.00581
O19 0.00060 -0.00223 0.00104
O20 0.00332 0.00276 -0.00309
O21 0.00061 -0.00028 0.00112
O22 -0.00151 -0.00191 -0.00029
O23 -0.00068 0.00166 -0.00076
O24 -0.00108 0.00108 0.00140
Na1 0.00076 0.00128 0.00042
Na2 0.00334 0.00726 0.00339
Na3 0.00315 0.00156 0.00307
P1 0.00195 -0.00042 0.00067
V1 -0.00051 0.00295 -0.00117
V2 0.05405 0.11575 0.09808
As1 0.00080 -0.00326 0.00533
Nb1 0.00284 -0.00668 -0.00201
Nb2 -0.00132 0.00002 -0.00121
Cs1 0.00094 0.00026 -0.00064
Cs2 -0.00224 -0.00149 0.00153
Cs3 0.00128 -0.00113 -0.00116
Cs4 -0.00023 -0.00024 -0.00029
Cs5 0.00316 0.00063 -0.00051
Cs6 0.00043 0.00015 -0.00116
Cs7 -0.00091 -0.00124 -0.00019
Cs8 0.00079 -0.00649 0.00282
Cs9 0.00017 -0.00022 -0.00112
Cs10 -0.00010 0.00119 0.00062
Cs11 -0.00023 0.00071 -0.00112
Cs12 -0.00086 -0.00120 -0.00078
Cs13 0.00057 -0.00058 -0.00138
Cs14 0.00001 0.00231 -0.00164
Cs15 -0.00129 0.00273 0.00087

O11 moved by -0.00045 -0.01499 0.00000; energy -123985.971592
O1 -0.00127 -0.00075 -0.00177
O2 0.00139 -0.00079 -0.00038
O3 -0.00061 -0.00069 0.00162
O4 0.00039 0.00088 -0.00076
O5 -0.00181 -0.00442 0.00292
O6 -0.00232 -0.00182 0.00143
O7 0.00194 -0.00933 -0.00902
O8 -0.01160 -0.02206 -0.02468
O9 -0.00089 0.00028 -0.00185
O10 -0.00012 0.00012 -0.00154
O11 0.07479 0.12015 0.13051
O12 0.00014 -0.00021 0.00157
O13 -0.00079 0.00023 -0.00168
O14 0.00127 0.00041 0.00053
O15 -0.01887 0.01240 0.00642
O16 -0.00001 0.00045 -0.00099
O17 -0.00018 0.00041 -0.00001
O18 0.01627 0.02134 -0.00582
O19 -0.00080 0.00155 -0.00187
O20 -0.00347 -0.00453 0.00238
O21 0.00078 -0.00010 -0.00051
O22 0.00131 0.00155 0.00334
O23 0.00049 -0.00434 0.00008
O24 0.00038 0.00097 0.00020
Na1 -0.00023 -0.00123 -0.00067
Na2 -0.00388 -0.00712 -0.00267
Na3 -0.00350 -0.00046 -0.00344
P1 0.00176 -0.00020 0.00136
V1 -0.00050 -0.00197 -0.00088
V2 -0.05288 -0.11885 -0.09536
As1 0.00321 0.00572 -0.00268
Nb1 -0.00014 0.00721 0.00231
Nb2 -0.00111 -0.00023 0.00197
Cs1 0.00082 -0.00014 0.00113
Cs2 0.00180 0.00196 -0.00215
Cs3 -0.00098 0.00173 0.00115
Cs4 -0.00039 0.00010 0.00091
Cs5 -0.00306 -0.00170 0.00022
Cs6 0.00043 0.00031 -0.00021
Cs7 -0.00048 0.00092 0.00026
Cs8 -0.00095 0.00714 -0.00337
Cs9 0.00045 -0.00003 0.00015
Cs10 0.00018 -0.00126 0.00037
Cs11 0.00002 0.00034 0.00078
Cs12 0.00071 0.00137 0.00115
Cs13 0.00072 -0.00047 0.00133
Cs14 -0.00041 -0.00255 0.00114
Cs15 0.00199 -0.00235 -0.00290

O11 moved by 0.00408 0.00006 0.01443; energy -123985.969512
O1 -0.00076 -0.00098 0.00214
O2 -0.00414 0.00045 -0.00156
O3 -0.00082 -0.00017 -0.00379
O4 0.00032 0.00042 0.00273
O5 -0.00087 -0.00352 -0.00226
O6 -0.00044 0.00046 -0.00345
O7 -0.00362 0.01059 0.00582
O8 -0.01130 0.04915 -0.01340
O9 -0.00156 0.00031 0.00172
O10 0.00078 0.00084 0.00612
O11 -0.18925 -0.14640 -0.36691
O12 0.00002 -0.00041 0.00430
O13 -0.00045 -0.00110 0.00848
O14 0.00071 -0.00167 0.00709
O15 0.04970 -0.01090 -0.01011
O16 0.00260 0.00072 0.00300
O17 0.00079 -0.00112 -0.00008
O18 -0.01559 -0.01193 0.04063
O19 0.00136 0.00208 0.00121
O20 0.00270 0.00296 -0.00628
O21 0.00016 -0.00075 0.00302
O22 0.01248 -0.00253 0.00931
O23 -0.00055 -0.00042 -0.00385
O24 -0.00306 0.00236 0.00426
Na1 0.00287 0.00304 -0.00200
Na2 0.00309 0.00177 0.00801
Na3 0.00063 0.00816 0.00874
P1 0.00157 0.00004 -0.00432
V1 -0.00495 -0.00176 -0.00916
V2 0.15155 0.11039 0.32256
As1 -0.00007 -0.00166 0.00857
Nb1 0.00595 -0.00505 -0.00373
Nb2 -0.00208 0.00008 -0.00809
Cs1 0.00105 -0.00029 -0.00241
Cs2 -0.00076 0.00023 0.00606
Cs3 0.00310 -0.00227 -0.00264
Cs4 0.00010 0.00048 -0.00251
Cs5 0.00281 -0.00015 0.00615
Cs6 0.00054 0.00027 -0.00285
Cs7 -0.00158 -0.00036 0.00061
Cs8 0.00135 -0.00358 0.00530
Cs9 -0.00021 0.00061 -0.00347
Cs10 -0.00235 0.00348 -0.00245
Cs11 -0.00046 -0.00010 -0.00364
Cs12 -0.00240 -0.00253 -0.00261
Cs13 0.00039 -0.00100 -0.00489
Cs14 0.00252 0.00071 -0.00467
Cs15 -0.00181 0.00100 0.00530

O11 moved by -0.00408 -0.00006 -0.01443; energy -123985.969592
O1 -0.00195 -0.00042 -0.00449
O2 0.00373 -0.00040 0.00085
O3 0.00019 0.00004 0.00294
O4 0.00054 0.00170 -0.00329
O5 -0.00016 0.00235 0.00277
O6 -0.00388 -0.00093 0.00321
O7 0.00314 -0.01356 -0.00764
O8 0.01005 -0.04741 0.01217
O9 -0.00046 0.00003 -0.00435
O10 -0.00047 0.00028 -0.00448
O11 0.17805 0.13606 0.34836
O12 -0.00005 0.00053 -0.00238
O13 -0.00064 0.00064 -0.00938
O14 0.00149 0.00197 -0.00429
O15 -0.04811 0.01113 0.00783
O16 -0.00186 0.00002 -0.00344
O17 -0.00101 0.00041 0.00029
O18 0.01408 0.01335 -0.03958
O19 -0.00156 -0.00279 -0.00200
O20 -0.00274 -0.00463 0.00553
O21 0.00123 0.00038 -0.00240
O22 -0.01270 0.00220 -0.00621
O23 0.00036 -0.00223 0.00314
O24 0.00234 -0.00032 -0.00266
Na1 -0.00231 -0.00292 0.00179
Na2 -0.00416 -0.00216 -0.00766
Na3 -0.00086 -0.00734 -0.00909
P1 0.00214 -0.00065 0.00637
V1 0.00394 0.00278 0.00704
V2 -0.13878 -0.10154 -0.30017
As1 0.00404 0.00404 -0.00580
Nb1 -0.00320 0.00549 0.00394
Nb2 -0.00036 -0.00030 0.00882
Cs1 0.00070 0.00042 0.00287
Cs2 0.00034 0.00024 -0.00665
Cs3 -0.00277 0.00282 0.00264
Cs4 -0.00072 -0.00063 0.00311
Cs5 -0.00264 -0.00091 -0.00644
Cs6 0.00032 0.00020 0.00147
Cs7 0.00018 0.00002 -0.00057
Cs8 -0.00149 0.00410 -0.00578
Cs9 0.00083 -0.00087 0.00249
Cs10 0.00241 -0.00348 0.00343
Cs11 0.00025 0.00115 0.00327
Cs12 0.00223 0.00264 0.00296
Cs13 0.00091 -0.00007 0.00478
Cs14 -0.00290 -0.00087 0.00393
Cs15 0.00236 -0.00058 -0.00724

O12 moved by 0.01500 0.00000 0.00000; energy -123985.971624
O1 0.02148 0.00105 0.05620
O2 0.00014 0.00012 -0.00045
O3 0.00642 -0.00026 0.00401
O4 -0.01653 0.01001 -0.01625
O5 -0.00062 -0.00064 0.00066
O6 0.00128 -0.00006 -0.00087
O7 -0.00018 -0.00142 -0.00054
O8 -0.00219 0.00109 0.00000
O9 -0.01604 -0.01183 -0.02854
O10 0.00109 0.00052 0.00175
O11 0.00025 0.00013 0.00121
O12 -0.11816 0.00584 -0.05573
O13 0.00021 -0.00030 -0.00037
O14 0.00023 -0.00007 0.00193
O15 -0.00234 0.00113 -0.00266
O16 0.00210 0.00107 0.00141
O17 -0.00034 -0.00038 -0.00001
O18 -0.00315 0.00003 0.00178
O19 -0.00046 -0.00038 -0.00018
O20 0.00049 -0.00107 0.00085
O21 0.00305 0.00024 -0.00035
O22 0.00002 -0.00004 0.00188
O23 0.00116 -0.00129 0.00109
O24 0.00276 0.00004 -0.00020
Na1 0.00922 -0.00582 -0.00049
Na2 -0.00004 0.00031 0.00024
Na3 0.00006 0.00009 -0.00053
P1 0.10386 -0.00293 0.03878
V1 -0.00023 0.00052 -0.00156
V2 0.00331 -0.00155 -0.00074
As1 -0.00245 0.00058 -0.00289
Nb1 0.00098 0.00017 -0.00083
Nb2 -0.00522 -0.00018 0.00057
Cs1 0.00064 0.00027 0.00100
Cs2 -0.00030 0.00019 -0.00001
Cs3 0.00502 0.00391 -0.00003
Cs4 -0.00072 -0.00032 0.00091
Cs5 -0.00001 -0.00041 0.00007
Cs6 -0.00598 0.00013 0.00114
Cs7 -0.00064 -0.00021 -0.00024
Cs8 0.00195 0.00024 -0.00049
Cs9 0.00070 0.00182 -0.00200
Cs10 0.00449 0.00072 0.00216
Cs11 0.00029 -0.00060 -0.00162
Cs12 0.00338 -0.00038 0.00142
Cs13 0.00227 -0.00028 0.00013
Cs14 -0.00036 -0.00011 -0.00044
Cs15 -0.00087 0.00026 -0.00114

O12 moved by -0.01500 0.00000 0.00000; energy -123985.971623
O1 -0.02373 -0.00239 -0.05744
O2 -0.00054 -0.00008 -0.00030
O3 -0.00712 0.00012 -0.00487
O4 0.01755 -0.00777 0.01532
O5 -0.00040 -0.00054 -0.00019
O6 -0.00564 -0.00043 0.00064
O7 -0.00030 -0.00154 -0.00135
O8 0.00144 -0.00029 -0.00054
O9 0.01430 0.01215 0.02561
O10 -0.00078 0.00058 -0.00017
O11 0.00057 0.00043 0.00105
O12 0.11851 -0.00639 0.05975
O13 -0.00129 -0.00016 -0.00049
O14 0.00198 0.00038 0.00082
O15 0.00288 -0.00052 0.00082
O16 -0.00141 -0.00033 -0.00184
O17 0.00012 -0.00032 0.00019
O18 0.00206 0.00174 -0.00158
O19 0.00025 -0.00031 -0.00065
O20 -0.00059 -0.00067 -0.00160
O21 -0.00166 -0.00061 0.00100
O22 -0.00024 -0.00033 0.00112
O23 -0.00134 -0.00137 -0.00180
O24 -0.00346 0.00201 0.00187
Na1 -0.00921 0.00666 0.00013
Na2 -0.00013 0.00003 0.00082
Na3 -0.00018 0.00045 0.00028
P1 -0.10113 0.00230 -0.03892
V1 -0.00077 0.00049 -0.00046
V2 -0.00348 -0.00083 0.00108
As1 0.00646 0.00186 0.00565
Nb1 0.00173 0.00032 0.00114
Nb2 0.00278 -0.00004 0.00010
Cs1 0.00111 -0.00013 -0.00050
Cs2 -0.00014 0.00027 -0.00058
Cs3 -0.00493 -0.00363 -0.00008
Cs4 0.00008 0.00016 -0.00027
Cs5 0.00009 -0.00060 -0.00031
Cs6 0.00685 0.00034 -0.00257
Cs7 -0.00075 -0.00012 0.00032
Cs8 -0.00210 0.00044 -0.00006
Cs9 -0.00006 -0.00208 0.00104
Cs10 -0.00412 -0.00052 -0.00124
Cs11 -0.00048 0.00166 0.00129
Cs12 -0.00333 0.00033 -0.00111
Cs13 -0.00097 -0.00076 -0.00023
Cs14 -0.00004 -0.00012 -0.00003
Cs15 0.00158 0.00014 -0.00086

O12 moved by 0.00045 0.01499 0.00000; energy -123985.971641
O1 0.00154 -0.01971 0.00284
O2 -0.00017 -0.00060 -0.00038
O3 -0.00092 -0.00308 -0.00156
O4 0.00623 0.00770 -0.05065
O5 -0.00055 -0.00075 0.00006
O6 -0.00206 -0.00182 -0.00043
O7 -0.00027 -0.00176 -0.00103
O8 -0.00102 0.00473 0.00174
O9 -0.01140 0.00159 0.04832
O10 0.00003 -0.00036 0.00051
O11 0.00013 0.00055 0.00071
O12 0.00350 -0.11627 0.00852
O13 -0.00079 0.00083 -0.00077
O14 0.00113 0.00096 0.00088
O15 0.00060 0.00181 -0.00130
O16 0.00084 0.00244 0.00007
O17 -0.00016 0.00027 -0.00004
O18 0.00022 0.00755 -0.00409
O19 0.00003 0.00030 -0.00011
O20 -0.00026 -0.00121 -0.00048
O21 0.00210 0.00267 -0.00179
O22 -0.00014 -0.00006 0.00153
O23 0.00047 -0.00297 0.00067
O24 -0.00165 0.00439 0.00226
Na1 -0.00590 0.01153 0.00074
Na2 0.00001 0.00012 0.00061
Na3 0.00007 0.00019 -0.00042
P1 0.00192 0.09937 -0.00928
V1 -0.00057 -0.00033 -0.00074
V2 -0.00100 -0.00661 0.00322
As1 0.00152 0.00378 0.00255
Nb1 0.00138 0.00095 0.00058
Nb2 -0.00125 -0.00509 -0.00001
Cs1 0.00108 0.00003 -0.00074
Cs2 -0.00033 0.00016 -0.00061
Cs3 0.00521 0.00809 -0.00080
Cs4 -0.00083 -0.00050 0.00158
Cs5 -0.00008 -0.00054 0.00003
Cs6 0.00070 0.00261 -0.00078
Cs7 -0.00068 0.00007 0.00010
Cs8 -0.00002 0.00239 0.00007
Cs9 0.00170 -0.00034 0.00058
Cs10 0.00135 0.00200 0.00091
Cs11 -0.00080 0.00015 -0.00105
Cs12 -0.00150 0.00261 -0.00039
Cs13 0.00043 -0.00634 -0.00060
Cs14 -0.00020 -0.00041 -0.00014
Cs15 0.00034 -0.00116 -0.00088

O12 moved by -0.00045 -0.01499 0.00000; energy -123985.971641
O1 -0.00453 0.01825 -0.00562
O2 -0.00024 0.00064 -0.00036
O3 0.00031 0.00294 0.00079
O4 -0.00558 -0.00556 0.05074
O5 -0.00048 -0.00043 0.00041
O6 -0.00227 0.00135 0.00022
O7 -0.00021 -0.00121 -0.00087
O8 0.00027 -0.00392 -0.00228
O9 0.00914 -0.00145 -0.05058
O10 0.00027 0.00148 0.00104
O11 0.00068 0.00001 0.00154
O12 -0.00174 0.11602 -0.00389
O13 -0.00031 -0.00129 -0.00009
O14 0.00109 -0.00065 0.00186
O15 -0.00003 -0.00120 -0.00054
O16 -0.00014 -0.00171 -0.00049
O17 -0.00005 -0.00097 0.00023
O18 -0.00130 -0.00572 0.00423
O19 -0.00023 -0.00100 -0.00072
O20 0.00016 -0.00054 -0.00025
O21 -0.00072 -0.00303 0.00244
O22 -0.00008 -0.00030 0.00147
O23 -0.00065 0.00033 -0.00138
O24 0.00094 -0.00235 -0.00060
Na1 0.00560 -0.01065 -0.00111
Na2 -0.00017 0.00022 0.00045
Na3 -0.00019 0.00035 0.00017
P1 0.00158 -0.09982 0.00838
V1 -0.00045 0.00135 -0.00127
V2 0.00080 0.00422 -0.00284
As1 0.00248 -0.00137 0.00013
Nb1 0.00134 -0.00046 -0.00026
Nb2 -0.00117 0.00488 0.00069
Cs1 0.00067 0.00010 0.00125
Cs2 -0.00011 0.00029 0.00003
Cs3 -0.00533 -0.00793 0.00067
Cs4 0.00020 0.00035 -0.00094
Cs5 0.00015 -0.00048 -0.00027
Cs6 0.00016 -0.00214 -0.00062
Cs7 -0.00071 -0.00040 -0.00002
Cs8 -0.00014 -0.00170 -0.00062
Cs9 -0.00107 0.00005 -0.00152
Cs10 -0.00109 -0.00191 0.00000
Cs11 0.00060 0.00092 0.00073
Cs12 0.00154 -0.00262 0.00068
Cs13 0.00087 0.00527 0.00048
Cs14 -0.00020 0.00018 -0.00033
Cs15 0.00037 0.00157 -0.00113

O12 moved by 0.00408 0.00006 0.01443; energy -123985.968181
O1 0.04005 0.00037 0.04356
O2 -0.00052 -0.00016 0.00254
O3 0.00605 -0.00007 0.00074
O4 -0.00988 -0.02634 0.03532
O5 -0.00139 -0.00136 0.00497
O6 -0.00281 0.00000 0.00129
O7 -0.00076 -0.00051 0.00366
O8 -0.00119 0.00505 0.00082
O9 -0.01684 0.02568 0.03879
O10 0.00154 0.00101 0.00721
O11 0.00139 -0.00033 0.00424
O12 -0.09016 0.00928 -0.58442
O13 -0.00129 0.00110 -0.00283
O14 -0.00053 -0.00148 0.00609
O15 -0.00230 0.00059 -0.00083
O16 0.00185 0.00031 -0.00341
O17 -0.00057 -0.00034 0.00249
O18 -0.00122 -0.00282 -0.00123
O19 -0.00013 -0.00025 0.00213
O20 0.00127 -0.00176 0.00255
O21 0.00145 -0.00090 -0.00398
O22 0.00151 0.00116 0.00574
O23 0.00080 0.00009 0.00160
O24 0.00049 0.00003 -0.00491
Na1 0.00253 -0.00099 0.00907
Na2 -0.00081 0.00118 -0.00213
Na3 -0.00069 -0.00054 -0.00242
P1 0.06605 -0.00601 0.44470
V1 -0.00050 0.00019 -0.00711
V2 0.00197 -0.00310 -0.00208
As1 0.00076 0.00038 -0.00312
Nb1 0.00293 0.00004 -0.00916
Nb2 -0.00242 -0.00002 0.00648
Cs1 0.00208 -0.00106 -0.00338
Cs2 0.00038 -0.00052 -0.00278
Cs3 0.00208 0.00142 0.00725
Cs4 0.00111 0.00126 -0.00245
Cs5 0.00070 0.00011 -0.00303
Cs6 -0.00069 0.00040 0.00304
Cs7 -0.00107 -0.00040 -0.00276
Cs8 0.00003 -0.00029 0.00133
Cs9 -0.00226 0.00359 -0.00371
Cs10 0.00130 -0.00016 0.00744
Cs11 -0.00181 -0.00212 -0.00393
Cs12 0.00153 -0.00062 0.00678
Cs13 0.00063 -0.00170 0.00356
Cs14 -0.00019 -0.00015 -0.00250
Cs15 -0.00041 0.00072 -0.00119

O12 moved by -0.00408 -0.00006 -0.01443; energy -123985.968400
O1 -0.04139 -0.00172 -0.04462
O2 0.00013 0.00019 -0.00326
O3 -0.00673 -0.00006 -0.00147
O4 0.01040 0.02780 -0.03521
O5 0.00036 0.00016 -0.00449
O6 -0.00152 -0.00049 -0.00146
O7 0.00027 -0.00244 -0.00555
O8 0.00044 -0.00428 -0.00132
O9 0.01431 -0.02467 -0.04069
O10 -0.00123 0.00010 -0.00562
O11 -0.00055 0.00093 -0.00192
O12 0.08530 -0.00811 0.53629
O13 0.00018 -0.00153 0.00190
O14 0.00274 0.00178 -0.00332
O15 0.00289 0.00002 -0.00097
O16 -0.00115 0.00042 0.00291
O17 0.00035 -0.00036 -0.00229
O18 0.00012 0.00458 0.00147
O19 -0.00007 -0.00043 -0.00294
O20 -0.00140 0.00001 -0.00324
O21 -0.00006 0.00053 0.00456
O22 -0.00172 -0.00152 -0.00269
O23 -0.00100 -0.00276 -0.00225
O24 -0.00119 0.00199 0.00648
Na1 -0.00208 0.00119 -0.00928
Na2 0.00065 -0.00085 0.00317
Na3 0.00057 0.00109 0.00215
P1 -0.05774 0.00423 -0.39478
V1 -0.00051 0.00081 0.00505
V2 -0.00218 0.00072 0.00234
As1 0.00327 0.00206 0.00575
Nb1 -0.00021 0.00045 0.00945
Nb2 0.00000 -0.00019 -0.00567
Cs1 -0.00032 0.00117 0.00386
Cs2 -0.00082 0.00098 0.00216
Cs3 -0.00184 -0.00093 -0.00725
Cs4 -0.00172 -0.00139 0.00307
Cs5 -0.00063 -0.00114 0.00276
Cs6 0.00149 0.00007 -0.00438
Cs7 -0.00031 0.00007 0.00282
Cs8 -0.00020 0.00100 -0.00250
Cs9 0.00286 -0.00381 0.00274
Cs10 -0.00124 0.00011 -0.00645
Cs11 0.00159 0.00315 0.00357
Cs12 -0.00170 0.00077 -0.00643
Cs13 0.00066 0.00066 -0.00359
Cs14 -0.00022 -0.00007 0.00202
Cs15 0.00113 -0.00033 -0.00085

O13 moved by 0.01500 0.00000 0.00000; energy -123985.972015
O1 0.00096 -0.00049 -0.00016
O2 -0.00347 -0.00092 0.00207
O3 -0.00028 0.00025 0.00041
O4 0.00212 0.00136 -0.00153
O5 -0.00090 -0.00169 0.00073
O6 -0.00220 -0.00024 0.00068
O7 -0.00110 -0.00039 -0.00079
O8 -0.00041 0.00042 0.00014
O9 0.00119 -0.00153 -0.00365
O10 -0.00265 0.00075 -0.00054
O11 0.00056 0.00052 0.00121
O12 0.00073 -0.00021 -0.00002
O13 -0.06577 0.03191 -0.07931
O14 0.00463 0.00040 -0.00001
O15 0.00040 0.00028 -0.00020
O16 0.00607 -0.00495 0.01883
O17 0.00268 -0.00010 0.00289
O18 -0.00071 0.00071 -0.00019
O19 0.00239 -0.00008 -0.00005
O20 -0.00008 -0.00096 0.00038
O21 -0.00852 -0.01319 -0.00531
O22 0.00085 0.00023 0.00277
O23 -0.00012 -0.00120 0.00025
O24 -0.01548 0.01553 0.00142
Na1 0.00099 -0.00014 0.00017
Na2 -0.00035 0.00010 0.00029
Na3 -0.00026 0.00040 -0.00041
P1 -0.00231 0.00071 0.00253
V1 -0.00499 -0.00018 -0.00157
V2 -0.00026 -0.00124 -0.00022
As1 0.00206 0.00119 0.00013
Nb1 0.00568 0.00026 -0.00017
Nb2 0.07203 -0.01915 0.05997
Cs1 0.00860 -0.00752 0.00341
Cs2 -0.00006 0.00026 -0.00107
Cs3 0.00062 0.00033 -0.00006
Cs4 0.00062 -0.00173 -0.00009
Cs5 0.00023 -0.00067 -0.00126
Cs6 0.00218 0.00072 0.00038
Cs7 -0.00156 0.00001 -0.00049
Cs8 -0.00007 0.00034 -0.00067
Cs9 -0.00114 0.00191 -0.00023
Cs10 -0.00053 -0.00061 -0.00049
Cs11 0.00018 -0.00104 0.00182
Cs12 -0.00061 0.00057 -0.00062
Cs13 -0.00467 -0.00085 0.00235
Cs14 0.00239 -0.00038 -0.00173
Cs15 0.00038 0.00024 -0.00198

O13 moved by -0.01500 0.00000 0.00000; energy -123985.972037
O1 -0.00365 -0.00092 -0.00223
O2 0.00303 0.00094 -0.00276
O3 -0.00034 -0.00038 -0.00118
O4 -0.00127 0.00075 0.00096
O5 -0.00013 0.00050 -0.00023
O6 -0.00214 -0.00024 -0.00087
O7 0.00061 -0.00256 -0.00106
O8 -0.00035 0.00039 -0.00065
O9 -0.00321 0.00186 0.00097
O10 0.00295 0.00035 0.00212
O11 0.00027 0.00005 0.00110
O12 -0.00077 0.00032 0.00193
O13 0.06359 -0.03171 0.07753
O14 -0.00241 -0.00009 0.00279
O15 0.00017 0.00033 -0.00161
O16 -0.00505 0.00583 -0.01968
O17 -0.00290 -0.00059 -0.00266
O18 -0.00039 0.00107 0.00037
O19 -0.00258 -0.00059 -0.00074
O20 -0.00002 -0.00079 -0.00107
O21 0.00975 0.01248 0.00594
O22 -0.00104 -0.00058 0.00030
O23 -0.00007 -0.00145 -0.00091
O24 0.01456 -0.01337 0.00036
Na1 -0.00042 0.00021 -0.00042
Na2 0.00018 0.00024 0.00073
Na3 0.00014 0.00014 0.00013
P1 0.00600 -0.00130 -0.00043
V1 0.00396 0.00117 -0.00053
V2 0.00008 -0.00115 0.00053
As1 0.00194 0.00124 0.00252
Nb1 -0.00291 0.00024 0.00042
Nb2 -0.07337 0.01879 -0.05846
Cs1 -0.00661 0.00730 -0.00273
Cs2 -0.00038 0.00019 0.00045
Cs3 -0.00030 0.00025 0.00004
Cs4 -0.00116 0.00164 0.00075
Cs5 -0.00015 -0.00035 0.00098
Cs6 -0.00132 -0.00025 -0.00173
Cs7 0.00016 -0.00033 0.00053
Cs8 -0.00008 0.00033 0.00011
Cs9 0.00173 -0.00216 -0.00071
Cs10 0.00059 0.00055 0.00146
Cs11 -0.00063 0.00196 -0.00211
Cs12 0.00045 -0.00042 0.00096
Cs13 0.00594 -0.00022 -0.00237
Cs14 -0.00278 0.00015 0.00128
Cs15 0.00033 0.00016 -0.00007

O13 moved by 0.00045 0.01499 0.00000; energy -123985.971943
O1 -0.00095 0.00152 -0.00001
O2 0.00030 0.00237 -0.00139
O3 -0.00046 -0.00027 -0.00081
O4 0.00084 0.00367 -0.00105
O5 -0.00012 0.00044 -0.00052
O6 -0.00211 -0.00010 -0.00085
O7 -0.00010 -0.00100 -0.00238
O8 -0.00031 0.00039 -0.00093
O9 -0.00229 0.00192 0.00235
O10 0.00064 0.00513 0.00035
O11 0.00011 -0.00014 0.00034
O12 -0.00006 0.00112 0.00231
O13 0.02922 -0.07613 0.10178
O14 0.00073 -0.00241 0.00322
O15 0.00042 0.00013 -0.00159
O16 -0.01673 -0.00677 0.00254
O17 0.00096 -0.00225 0.00009
O18 0.00000 0.00108 -0.00100
O19 -0.00084 -0.00475 -0.00333
O20 0.00004 -0.00075 -0.00122
O21 -0.00164 0.01012 -0.01844
O22 -0.00070 -0.00069 0.00037
O23 -0.00012 -0.00120 -0.00113
O24 0.01454 -0.01968 -0.00112
Na1 -0.00021 0.00099 -0.00037
Na2 0.00008 0.00041 0.00126
Na3 0.00003 0.00010 0.00041
P1 0.00210 -0.00514 -0.00096
V1 -0.00064 0.00530 -0.00107
V2 -0.00026 -0.00116 0.00157
As1 0.00188 0.00088 0.00254
Nb1 0.00056 -0.00303 0.00185
Nb2 -0.01815 0.08436 -0.07809
Cs1 -0.00585 0.00909 -0.00260
Cs2 -0.00028 0.00011 0.00027
Cs3 -0.00046 -0.00053 0.00097
Cs4 -0.00265 -0.00043 -0.00265
Cs5 -0.00003 -0.00024 0.00117
Cs6 -0.00009 -0.00561 -0.00343
Cs7 -0.00047 -0.00099 0.00067
Cs8 -0.00007 0.00026 0.00032
Cs9 0.00216 -0.00247 -0.00096
Cs10 0.00022 0.00081 0.00043
Cs11 -0.00052 0.00226 -0.00047
Cs12 0.00048 -0.00084 0.00112
Cs13 0.00095 0.00142 -0.00099
Cs14 -0.00053 0.00241 0.00117
Cs15 0.00040 0.00027 0.00029

O13 moved by -0.00045 -0.01499 0.00000; energy -123985.971944
O1 -0.00176 -0.00293 -0.00237
O2 -0.00072 -0.00234 0.00069
O3 -0.00017 0.00014 0.00002
O4 0.00002 -0.00157 0.00047
O5 -0.00091 -0.00164 0.00104
O6 -0.00223 -0.00038 0.00066
O7 -0.00039 -0.00195 0.00053
O8 -0.00045 0.00041 0.00042
O9 0.00029 -0.00157 -0.00503
O10 -0.00034 -0.00405 0.00127
O11 0.00072 0.00072 0.00197
O12 0.00003 -0.00100 -0.00040
O13 -0.03058 0.07690 -0.10240
O14 0.00149 0.00272 -0.00046
O15 0.00014 0.00048 -0.00022
O16 0.01776 0.00758 -0.00294
O17 -0.00119 0.00156 0.00011
O18 -0.00110 0.00071 0.00120
O19 0.00065 0.00411 0.00255
O20 -0.00014 -0.00100 0.00052
O21 0.00288 -0.01074 0.01861
O22 0.00050 0.00033 0.00269
O23 -0.00007 -0.00146 0.00046
O24 -0.01526 0.02187 0.00287
Na1 0.00076 -0.00093 0.00012
Na2 -0.00024 -0.00007 -0.00024
Na3 -0.00015 0.00044 -0.00069
P1 0.00160 0.00453 0.00305
V1 -0.00037 -0.00433 -0.00099
V2 0.00007 -0.00122 -0.00127
As1 0.00212 0.00155 0.00013
Nb1 0.00219 0.00353 -0.00165
Nb2 0.01547 -0.08559 0.07851
Cs1 0.00795 -0.00924 0.00328
Cs2 -0.00016 0.00035 -0.00089
Cs3 0.00076 0.00111 -0.00098
Cs4 0.00212 0.00046 0.00332
Cs5 0.00011 -0.00078 -0.00145
Cs6 0.00095 0.00612 0.00209
Cs7 -0.00093 0.00067 -0.00062
Cs8 -0.00008 0.00042 -0.00088
Cs9 -0.00155 0.00225 0.00001
Cs10 -0.00015 -0.00089 0.00055
Cs11 0.00021 -0.00131 0.00016
Cs12 -0.00063 0.00101 -0.00077
Cs13 0.00034 -0.00249 0.00095
Cs14 0.00013 -0.00265 -0.00163
Cs15 0.00031 0.00013 -0.00233

O13 moved by 0.00408 0.00006 0.01443; energy -123985.969673
O1 -0.00030 -0.00085 -0.00424
O2 -0.00126 -0.00121 0.00282
O3 0.00024 0.00134 0.00420
O4 0.00078 0.00090 -0.00410
O5 -0.00083 0.00206 0.00283
O6 -0.00194 -0.00019 0.00347
O7 -0.00075 -0.00428 0.00177
O8 -0.00079 0.00078 0.00246
O9 -0.00041 -0.00028 -0.00735
O10 -0.00224 -0.00092 -0.00320
O11 0.00222 0.00147 0.00957
O12 0.00025 -0.00033 -0.00165
O13 -0.09089 0.10428 -0.36327
O14 0.00220 0.00209 -0.00255
O15 0.00126 0.00007 0.00223
O16 0.05253 0.00554 0.00142
O17 0.00676 0.00047 0.00442
O18 -0.00318 -0.00073 0.00543
O19 0.00124 -0.00015 0.00164
O20 -0.00042 -0.00135 0.00373
O21 -0.01544 -0.05285 -0.00756
O22 -0.00033 0.00103 0.00637
O23 -0.00011 -0.00079 0.00319
O24 -0.02498 0.02834 0.03099
Na1 0.00338 -0.00262 -0.00170
Na2 0.00063 0.00098 -0.00270
Na3 0.00043 -0.00015 -0.00369
P1 0.00018 0.00069 0.00515
V1 -0.00605 -0.00099 -0.00241
V2 -0.00123 -0.00169 -0.00829
As1 0.00176 0.00106 -0.00538
Nb1 0.00301 0.00165 -0.00012
Nb2 0.07207 -0.07846 0.32201
Cs1 0.00468 -0.00387 0.00481
Cs2 -0.00051 -0.00019 -0.00394
Cs3 0.00273 0.00207 -0.00315
Cs4 -0.00044 -0.00277 0.00694
Cs5 -0.00052 -0.00014 -0.00424
Cs6 0.00106 0.00097 0.00379
Cs7 -0.00113 -0.00001 -0.00183
Cs8 -0.00005 0.00045 -0.00297
Cs9 -0.00002 -0.00010 0.00590
Cs10 -0.00211 -0.00276 -0.00261
Cs11 0.00098 0.00041 0.00749
Cs12 -0.00219 0.00245 -0.00301
Cs13 -0.00160 -0.00088 0.00432
Cs14 0.00091 -0.00086 -0.00062
Cs15 0.00044 0.00029 -0.00639

O13 moved by -0.00408 -0.00006 -0.01443; energy -123985.969566
O1 -0.00239 -0.00054 0.00193
O2 0.00086 0.00126 -0.00358
O3 -0.00088 -0.00149 -0.00501
O4 0.00008 0.00122 0.00357
O5 -0.00019 -0.00320 -0.00237
O6 -0.00240 -0.00030 -0.00370
O7 0.00026 0.00130 -0.00367
O8 0.00003 0.00004 -0.00300
O9 -0.00162 0.00066 0.00477
O10 0.00253 0.00206 0.00474
O11 -0.00140 -0.00092 -0.00730
O12 -0.00028 0.00046 0.00364
O13 0.09509 -0.11354 0.38661
O14 0.00003 -0.00179 0.00527
O15 -0.00070 0.00054 -0.00407
O16 -0.05291 -0.00497 -0.00173
O17 -0.00693 -0.00118 -0.00423
O18 0.00211 0.00252 -0.00526
O19 -0.00144 -0.00058 -0.00250
O20 0.00032 -0.00040 -0.00447
O21 0.01728 0.05359 0.00865
O22 0.00009 -0.00141 -0.00337
O23 -0.00007 -0.00187 -0.00389
O24 0.02484 -0.02694 -0.02986
Na1 -0.00287 0.00272 0.00145
Na2 -0.00079 -0.00064 0.00376
Na3 -0.00055 0.00068 0.00343
P1 0.00352 -0.00134 -0.00317
V1 0.00501 0.00204 0.00043
V2 0.00105 -0.00071 0.00866
As1 0.00224 0.00137 0.00810
Nb1 -0.00030 -0.00118 0.00046
Nb2 -0.07995 0.08690 -0.34621
Cs1 -0.00264 0.00370 -0.00420
Cs2 0.00007 0.00064 0.00335
Cs3 -0.00246 -0.00152 0.00316
Cs4 -0.00010 0.00274 -0.00628
Cs5 0.00059 -0.00087 0.00400
Cs6 -0.00020 -0.00059 -0.00522
Cs7 -0.00026 -0.00033 0.00191
Cs8 -0.00010 0.00023 0.00244
Cs9 0.00060 -0.00011 -0.00691
Cs10 0.00221 0.00275 0.00360
Cs11 -0.00128 0.00059 -0.00783
Cs12 0.00207 -0.00234 0.00339
Cs13 0.00298 -0.00016 -0.00444
Cs14 -0.00142 0.00072 0.00055
Cs15 0.00028 0.00011 0.00441

O14 moved by 0.01500 0.00000 0.00000; energy -123985.971729
O1 -0.00417 0.00091 -0.00447
O2 0.00249 -0.00039 -0.00022
O3 -0.00050 -0.00024 -0.00173
O4 -0.00190 0.00094 -0.00050
O5 -0.00043 0.00018 0.00148
O6 -0.00212 -0.00026 -0.00116
O7 -0.00037 -0.00188 0.00002
O8 -0.00033 0.00024 -0.00081
O9 -0.00241 0.00088 -0.00091
O10 0.00415 0.00077 0.00396
O11 -0.00039 0.00014 0.00096
O12 -0.00089 0.00011 -0.00049
O13 0.00298 -0.00072 -0.00033
O14 -0.10554 -0.05531 0.12844
O15 0.00067 0.00030 -0.00181
O16 0.00195 -0.00033 -0.00243
O17 0.01943 0.00660 -0.02407
O18 -0.00035 0.00124 -0.00070
O19 -0.01109 0.01777 0.00539
O20 -0.00006 -0.00018 -0.00136
O21 0.00274 -0.00022 -0.00014
O22 -0.02206 -0.01674 -0.00414
O23 -0.00017 -0.00179 -0.00125
O24 0.00037 0.00041 -0.00061
Na1 0.00027 -0.00005 0.00039
Na2 0.00172 -0.00017 0.00061
Na3 0.00125 0.00077 0.00021
P1 0.00606 -0.00063 0.00273
V1 0.11160 0.03976 -0.09300
V2 -0.00042 -0.00114 0.00125
As1 0.00195 0.00134 0.00298
Nb1 -0.00191 -0.00021 -0.00228
Nb2 -0.00505 0.00081 0.00207
Cs1 -0.00113 -0.00193 -0.00179
Cs2 -0.00128 0.00126 0.00102
Cs3 0.00015 0.00037 0.00070
Cs4 0.00069 0.00247 -0.00318
Cs5 -0.00128 -0.00126 0.00098
Cs6 -0.00070 0.00005 -0.00043
Cs7 0.00053 -0.00118 -0.00083
Cs8 -0.00007 0.00028 0.00014
Cs9 0.00674 0.00532 -0.00538
Cs10 0.00001 -0.00015 0.00152
Cs11 0.00129 0.00149 -0.00017
Cs12 -0.00003 0.00014 0.00153
Cs13 0.00265 -0.00052 0.00024
Cs14 -0.00538 0.00068 -0.00275
Cs15 0.00037 0.00004 0.00032

O14 moved by -0.01500 0.00000 0.00000; energy -123985.971698
O1 0.00144 -0.00229 0.00207
O2 -0.00286 0.00043 -0.00050
O3 -0.00013 0.00010 0.00092
O4 0.00274 0.00118 -0.00006
O5 -0.00060 -0.00133 -0.00098
O6 -0.00221 -0.00022 0.00095
O7 -0.00014 -0.00109 -0.00188
O8 -0.00043 0.00058 0.00028
O9 0.00038 -0.00052 -0.00172
O10 -0.00383 0.00036 -0.00232
O11 0.00120 0.00043 0.00132
O12 0.00085 0.00001 0.00241
O13 -0.00406 0.00026 -0.00059
O14 0.10716 0.05605 -0.12760
O15 -0.00010 0.00031 -0.00002
O16 -0.00123 0.00106 0.00196
O17 -0.01976 -0.00755 0.02498
O18 -0.00073 0.00055 0.00087
O19 0.01085 -0.01818 -0.00630
O20 -0.00003 -0.00155 0.00062
O21 -0.00135 -0.00016 0.00074
O22 0.02178 0.01646 0.00699
O23 -0.00002 -0.00088 0.00055
O24 -0.00107 0.00162 0.00220
Na1 0.00026 0.00014 -0.00062
Na2 -0.00184 0.00050 0.00043
Na3 -0.00134 -0.00022 -0.00046
P1 -0.00231 0.00000 -0.00066
V1 -0.11173 -0.03961 0.09274
V2 0.00024 -0.00125 -0.00090
As1 0.00203 0.00109 -0.00026
Nb1 0.00462 0.00067 0.00251
Nb2 0.00259 -0.00101 -0.00128
Cs1 0.00286 0.00206 0.00224
Cs2 0.00082 -0.00080 -0.00162
Cs3 0.00015 0.00020 -0.00069
Cs4 -0.00158 -0.00245 0.00371
Cs5 0.00133 0.00024 -0.00123
Cs6 0.00155 0.00041 -0.00094
Cs7 -0.00192 0.00085 0.00089
Cs8 -0.00008 0.00040 -0.00068
Cs9 -0.00603 -0.00537 0.00423
Cs10 0.00007 0.00011 -0.00053
Cs11 -0.00143 -0.00050 -0.00023
Cs12 -0.00012 0.00000 -0.00115
Cs13 -0.00135 -0.00054 -0.00032
Cs14 0.00503 -0.00091 0.00227
Cs15 0.00034 0.00035 -0.00231

O14 moved by 0.00045 0.01499 0.00000; energy -123985.971648
O1 -0.00212 0.00284 -0.00245
O2 -0.00016 0.00139 0.00079
O3 -0.00051 -0.00012 -0.00171
O4 -0.00026 0.00356 -0.00303
O5 -0.00024 -0.00145 0.00160
O6 -0.00218 -0.00016 -0.00105
O7 -0.00146 0.00113 -0.00035
O8 -0.00029 -0.00014 -0.00092
O9 -0.00160 0.00201 -0.00025
O10 0.00111 0.00503 0.00471
O11 -0.00065 0.00005 -0.00048
O12 -0.00027 0.00087 -0.00072
O13 -0.00020 -0.00282 0.00153
O14 -0.05746 -0.11369 0.13906
O15 0.00047 0.00022 -0.00178
O16 0.00047 -0.00165 -0.00089
O17 0.02051 -0.01240 0.00476
O18 -0.00018 0.00134 -0.00136
O19 0.00685 0.01990 -0.02367
O20 -0.00007 0.00044 -0.00107
O21 0.00159 -0.00294 -0.00205
O22 -0.01898 -0.02074 -0.00536
O23 -0.00017 -0.00176 -0.00102
O24 0.00008 0.00043 -0.00045
Na1 0.00029 -0.00005 0.00044
Na2 0.00174 -0.00106 0.00222
Na3 0.00090 0.00136 0.00052
P1 0.00273 -0.00458 0.00323
V1 0.04235 0.11615 -0.10045
V2 -0.00012 -0.00074 0.00222
As1 0.00205 0.00115 0.00273
Nb1 0.00104 -0.00246 -0.00393
Nb2 -0.00203 0.00430 0.00066
Cs1 -0.00200 -0.00231 -0.00207
Cs2 -0.00067 0.00137 0.00017
Cs3 0.00015 0.00037 0.00116
Cs4 0.00050 0.00162 -0.00026
Cs5 -0.00124 -0.00172 0.00135
Cs6 0.00002 -0.00110 -0.00020
Cs7 -0.00034 -0.00487 -0.00277
Cs8 -0.00010 0.00018 0.00021
Cs9 0.00787 0.00671 -0.00689
Cs10 0.00001 -0.00020 0.00121
Cs11 0.00245 0.00079 -0.00426
Cs12 -0.00003 0.00015 0.00167
Cs13 0.00092 0.00150 0.00057
Cs14 -0.00116 0.00200 -0.00179
Cs15 0.00036 0.00006 0.00045

O14 moved by -0.00045 -0.01499 0.00000; energy -123985.971644
O1 -0.00061 -0.00422 0.00006
O2 -0.00026 -0.00134 -0.00150
O3 -0.00012 -0.00002 0.00090
O4 0.00110 -0.00143 0.00245
O5 -0.00078 0.00025 -0.00109
O6 -0.00216 -0.00032 0.00083
O7 0.00096 -0.00406 -0.00150
O8 -0.00046 0.00094 0.00038
O9 -0.00043 -0.00165 -0.00239
O10 -0.00077 -0.00390 -0.00305
O11 0.00145 0.00052 0.00273
O12 0.00023 -0.00075 0.00263
O13 -0.00090 0.00236 -0.00239
O14 0.06026 0.11349 -0.13869
O15 0.00010 0.00040 -0.00006
O16 0.00025 0.00237 0.00043
O17 -0.02049 0.01166 -0.00469
O18 -0.00091 0.00046 0.00152
O19 -0.00728 -0.02078 0.02359
O20 -0.00003 -0.00217 0.00036
O21 -0.00019 0.00252 0.00263
O22 0.01884 0.02035 0.00819
O23 -0.00002 -0.00091 0.00033
O24 -0.00078 0.00160 0.00205
Na1 0.00024 0.00013 -0.00067
Na2 -0.00190 0.00136 -0.00118
Na3 -0.00100 -0.00079 -0.00077
P1 0.00100 0.00393 -0.00115
V1 -0.04440 -0.11441 0.10086
V2 -0.00006 -0.00165 -0.00185
As1 0.00196 0.00129 -0.00003
Nb1 0.00168 0.00292 0.00414
Nb2 -0.00041 -0.00447 0.00007
Cs1 0.00375 0.00241 0.00253
Cs2 0.00022 -0.00089 -0.00076
Cs3 0.00015 0.00020 -0.00114
Cs4 -0.00122 -0.00166 0.00082
Cs5 0.00131 0.00068 -0.00160
Cs6 0.00083 0.00156 -0.00116
Cs7 -0.00105 0.00451 0.00279
Cs8 -0.00006 0.00050 -0.00074
Cs9 -0.00694 -0.00673 0.00562
Cs10 0.00007 0.00015 -0.00021
Cs11 -0.00253 -0.00001 0.00381
Cs12 -0.00011 0.00000 -0.00128
Cs13 0.00038 -0.00255 -0.00065
Cs14 0.00076 -0.00222 0.00129
Cs15 0.00035 0.00033 -0.00244

O14 moved by 0.00408 0.00006 0.01443; energy -123985.970513
O1 -0.00091 -0.00231 0.00163
O2 -0.00201 -0.00029 -0.00323
O3 0.00028 0.00022 0.00351
O4 0.00098 -0.00162 0.00252
O5 0.00167 0.00282 -0.00178
O6 -0.00248 -0.00018 0.00252
O7 0.00170 -0.00491 -0.00273
O8 -0.00054 0.00071 0.00164
O9 -0.00021 0.00115 -0.00100
O10 -0.00207 -0.00197 -0.00929
O11 0.00328 0.00097 0.00588
O12 0.00028 -0.00041 0.00513
O13 -0.00096 0.00145 -0.00392
O14 0.09927 0.11819 -0.30905
O15 -0.00070 0.00032 0.00137
O16 -0.00429 0.00140 0.00267
O17 -0.04285 0.01246 -0.01554
O18 -0.00199 -0.00039 0.00699
O19 0.00580 -0.04204 -0.01127
O20 -0.00024 -0.00258 0.00276
O21 0.00028 0.00024 0.00258
O22 0.00844 0.00526 0.03630
O23 0.00004 -0.00019 0.00253
O24 -0.00001 0.00241 0.00439
Na1 -0.00024 -0.00041 -0.00234
Na2 -0.00361 0.00290 -0.00236
Na3 -0.00282 -0.00167 -0.00288
P1 0.00201 0.00176 -0.00421
V1 -0.06622 -0.08886 0.28985
V2 0.00058 -0.00108 -0.00669
As1 0.00241 0.00106 -0.00372
Nb1 0.00096 0.00102 0.01053
Nb2 0.00186 -0.00252 -0.00086
Cs1 0.00069 -0.00108 0.00610
Cs2 0.00178 -0.00216 -0.00304
Cs3 -0.00010 0.00062 -0.00295
Cs4 -0.00180 0.00046 0.00600
Cs5 0.00262 0.00178 -0.00274
Cs6 0.00087 0.00097 -0.00163
Cs7 -0.00083 0.00008 0.00132
Cs8 -0.00021 0.00051 -0.00190
Cs9 -0.00111 -0.00091 0.00240
Cs10 0.00042 -0.00018 -0.00208
Cs11 0.00066 -0.00108 0.00541
Cs12 0.00010 0.00023 -0.00270
Cs13 -0.00044 -0.00275 -0.00533
Cs14 -0.00059 -0.00002 0.00408
Cs15 0.00025 0.00061 -0.00484

O14 moved by -0.00408 -0.00006 -0.01443; energy -123985.970521
O1 -0.00178 0.00089 -0.00396
O2 0.00158 0.00033 0.00250
O3 -0.00092 -0.00036 -0.00431
O4 -0.00011 0.00375 -0.00307
O5 -0.00272 -0.00401 0.00224
O6 -0.00185 -0.00030 -0.00274
O7 -0.00219 0.00194 0.00084
O8 -0.00021 0.00012 -0.00217
O9 -0.00179 -0.00083 -0.00164
O10 0.00235 0.00308 0.01091
O11 -0.00245 -0.00041 -0.00363
O12 -0.00030 0.00053 -0.00318
O13 -0.00018 -0.00189 0.00306
O14 -0.08900 -0.11060 0.29769
O15 0.00127 0.00029 -0.00320
O16 0.00505 -0.00066 -0.00311
O17 0.04208 -0.01276 0.01520
O18 0.00090 0.00217 -0.00685
O19 -0.00579 0.04086 0.01005
O20 0.00015 0.00083 -0.00350
O21 0.00109 -0.00060 -0.00195
O22 -0.00864 -0.00560 -0.03256
O23 -0.00023 -0.00246 -0.00322
O24 -0.00072 -0.00037 -0.00276
Na1 0.00077 0.00052 0.00210
Na2 0.00343 -0.00254 0.00341
Na3 0.00270 0.00219 0.00262
P1 0.00164 -0.00237 0.00626
V1 0.05743 0.08253 -0.27731
V2 -0.00077 -0.00132 0.00705
As1 0.00159 0.00137 0.00642
Nb1 0.00180 -0.00051 -0.01027
Nb2 -0.00427 0.00228 0.00156
Cs1 0.00105 0.00119 -0.00564
Cs2 -0.00221 0.00259 0.00244
Cs3 0.00040 -0.00007 0.00295
Cs4 0.00106 -0.00052 -0.00545
Cs5 -0.00253 -0.00278 0.00248
Cs6 0.00000 -0.00050 0.00025
Cs7 -0.00057 -0.00036 -0.00122
Cs8 0.00006 0.00017 0.00137
Cs9 0.00182 0.00078 -0.00345
Cs10 -0.00035 0.00015 0.00306
Cs11 -0.00083 0.00206 -0.00583
Cs12 -0.00025 -0.00009 0.00306
Cs13 0.00170 0.00169 0.00516
Cs14 0.00030 -0.00023 -0.00450
Cs15 0.00047 -0.00020 0.00282

O15 moved by 0.01500 0.00000 0.00000; energy -123985.969381
O1 -0.00416 -0.00165 0.00034
O2 -0.00407 0.00000 -0.00330
O3 0.00231 -0.00167 0.00070
O4 -0.00056 0.00049 -0.00104
O5 -0.00160 -0.00260 0.00277
O6 -0.00082 -0.00195 0.00024
O7 -0.00186 0.00112 0.00125
O8 -0.00099 -0.05360 -0.00001
O9 -0.00148 0.00097 -0.00226
O10 0.00008 0.00049 0.00126
O11 0.02487 0.01837 0.04439
O12 -0.00260 0.00045 -0.00098
O13 -0.00044 -0.00009 0.00054
O14 0.00148 0.00032 0.00026
O15 -0.41244 0.07380 0.00472
O16 0.00029 0.00094 0.00171
O17 0.00114 -0.00037 -0.00171
O18 0.02309 0.02229 -0.04392
O19 0.00082 0.00013 -0.00088
O20 0.00299 -0.00270 -0.00108
O21 0.00198 0.00057 -0.00009
O22 0.00386 -0.00021 0.00196
O23 0.00419 -0.00200 -0.00019
O24 0.00286 0.00114 0.00258
Na1 -0.00339 -0.00271 0.00141
Na2 -0.00480 -0.00193 -0.00153
Na3 -0.00517 0.00309 -0.00366
P1 0.00588 -0.00030 0.00280
V1 -0.00314 -0.00023 -0.00005
V2 0.36043 -0.05721 -0.00498
As1 -0.00256 0.00401 0.00047
Nb1 0.00607 0.00010 -0.00095
Nb2 -0.00340 -0.00102 -0.00207
Cs1 0.00093 -0.00006 0.00096
Cs2 0.00405 -0.00076 -0.00003
Cs3 -0.00380 0.00251 0.00309
Cs4 -0.00028 0.00006 0.00075
Cs5 0.00445 -0.00043 0.00071
Cs6 -0.00038 0.00059 -0.00092
Cs7 -0.00190 0.00005 0.00023
Cs8 0.00082 0.00107 -0.00076
Cs9 0.00040 0.00008 -0.00071
Cs10 0.00610 -0.00063 -0.00050
Cs11 -0.00008 0.00036 -0.00045
Cs12 0.00436 -0.00178 -0.00001
Cs13 0.00165 -0.00025 0.00302
Cs14 0.00094 0.00015 -0.00274
Cs15 -0.00612 0.00098 -0.00133

O15 moved by -0.01500 0.00000 0.00000; energy -123985.969213
O1 0.00150 0.00027 -0.00273
O2 0.00371 0.00006 0.00262
O3 -0.00299 0.00152 -0.00149
O4 0.00144 0.00165 0.00049
O5 0.00060 0.00145 -0.00230
O6 -0.00360 0.00149 -0.00045
O7 0.00140 -0.00412 -0.00314
O8 0.00081 0.05569 -0.00053
O9 -0.00052 -0.00064 -0.00036
O10 0.00024 0.00062 0.00035
O11 -0.02426 -0.01832 -0.04321
O12 0.00261 -0.00033 0.00294
O13 -0.00067 -0.00036 -0.00143
O14 0.00072 -0.00002 0.00251
O15 0.44500 -0.08020 -0.00700
O16 0.00038 -0.00022 -0.00221
O17 -0.00141 -0.00033 0.00194
O18 -0.02432 -0.02107 0.04518
O19 -0.00104 -0.00085 0.00006
O20 -0.00315 0.00091 0.00035
O21 -0.00061 -0.00095 0.00071
O22 -0.00413 -0.00015 0.00099
O23 -0.00444 -0.00061 -0.00051
O24 -0.00363 0.00090 -0.00089
Na1 0.00394 0.00285 -0.00169
Na2 0.00467 0.00232 0.00262
Na3 0.00508 -0.00260 0.00345
P1 -0.00225 -0.00032 -0.00076
V1 0.00220 0.00127 -0.00196
V2 -0.39344 0.06169 0.00582
As1 0.00670 -0.00157 0.00222
Nb1 -0.00340 0.00039 0.00121
Nb2 0.00105 0.00080 0.00278
Cs1 0.00083 0.00019 -0.00050
Cs2 -0.00448 0.00130 -0.00065
Cs3 0.00412 -0.00199 -0.00316
Cs4 -0.00034 -0.00020 -0.00014
Cs5 -0.00435 -0.00066 -0.00107
Cs6 0.00125 -0.00013 -0.00046
Cs7 0.00052 -0.00039 -0.00017
Cs8 -0.00103 -0.00044 0.00022
Cs9 0.00022 -0.00034 -0.00025
Cs10 -0.00603 0.00051 0.00158
Cs11 -0.00012 0.00069 0.00010
Cs12 -0.00449 0.00201 0.00044
Cs13 -0.00038 -0.00082 -0.00312
Cs14 -0.00137 -0.00038 0.00229
Cs15 0.00750 -0.00059 -0.00066

O15 moved by 0.00045 0.01499 0.00000; energy -123985.971944
O1 -0.00004 0.00150 -0.00230
O2 -0.00022 0.00291 -0.00080
O3 -0.00136 0.00109 -0.00011
O4 0.00091 0.00194 -0.00020
O5 -0.00067 0.00061 -0.00090
O6 -0.00343 0.00426 0.00032
O7 0.00048 -0.00079 -0.00033
O8 -0.03073 0.00325 -0.00041
O9 -0.00078 0.00015 -0.00129
O10 0.00013 0.00068 0.00038
O11 0.00604 -0.01127 -0.01016
O12 0.00072 0.00156 0.00096
O13 -0.00057 -0.00039 -0.00065
O14 0.00111 0.00007 0.00136
O15 0.06358 -0.07778 0.00629
O16 0.00004 -0.00139 -0.00064
O17 -0.00015 -0.00192 0.00001
O18 0.00506 -0.01136 0.01104
O19 -0.00073 -0.00145 0.00012
O20 -0.00129 0.00005 -0.00060
O21 0.00066 -0.00092 0.00106
O22 -0.00041 -0.00105 0.00049
O23 -0.00044 0.00124 0.00014
O24 -0.00117 0.00014 0.00047
Na1 0.00043 0.00063 -0.00033
Na2 0.00055 0.00071 0.00076
Na3 0.00088 -0.00006 0.00082
P1 0.00019 -0.00134 0.00100
V1 -0.00004 0.00215 -0.00057
V2 -0.04357 0.08044 0.00114
As1 0.00438 -0.00285 0.00072
Nb1 0.00115 -0.00163 0.00053
Nb2 -0.00061 0.00145 0.00060
Cs1 0.00090 0.00010 -0.00018
Cs2 -0.00038 0.00418 -0.00137
Cs3 0.00084 -0.00045 -0.00101
Cs4 -0.00031 -0.00013 0.00048
Cs5 0.00021 0.00292 0.00322
Cs6 0.00081 -0.00038 -0.00043
Cs7 -0.00071 -0.00095 0.00013
Cs8 -0.00152 -0.00270 -0.00041
Cs9 0.00031 -0.00026 -0.00053
Cs10 -0.00110 0.00624 -0.00489
Cs11 -0.00012 0.00063 0.00017
Cs12 -0.00090 -0.00221 -0.00293
Cs13 0.00041 -0.00007 -0.00043
Cs14 -0.00038 0.00042 0.00027
Cs15 0.00187 0.00198 -0.00103

O15 moved by -0.00045 -0.01499 0.00000; energy -123985.971930
O1 -0.00270 -0.00293 -0.00003
O2 -0.00022 -0.00287 0.00005
O3 0.00076 -0.00122 -0.00068
O4 -0.00007 0.00016 -0.00036
O5 -0.00036 -0.00180 0.00141
O6 -0.00087 -0.00477 -0.00053
O7 -0.00099 -0.00215 -0.00152
O8 0.02931 -0.00256 -0.00011
O9 -0.00125 0.00021 -0.00135
O10 0.00018 0.00043 0.00122
O11 -0.00508 0.01208 0.01271
O12 -0.00078 -0.00144 0.00096
O13 -0.00053 -0.00005 -0.00023
O14 0.00110 0.00023 0.00140
O15 -0.06453 0.07928 -0.00801
O16 0.00067 0.00214 0.00019
O17 -0.00005 0.00122 0.00017
O18 -0.00604 0.01341 -0.01112
O19 0.00054 0.00078 -0.00095
O20 0.00123 -0.00178 -0.00012
O21 0.00074 0.00054 -0.00046
O22 0.00023 0.00068 0.00257
O23 0.00028 -0.00392 -0.00083
O24 0.00049 0.00191 0.00112
Na1 0.00009 -0.00058 0.00011
Na2 -0.00074 -0.00040 0.00025
Na3 -0.00103 0.00064 -0.00111
P1 0.00357 0.00072 0.00105
V1 -0.00099 -0.00115 -0.00150
V2 0.04517 -0.08405 -0.00086
As1 -0.00046 0.00529 0.00198
Nb1 0.00162 0.00211 -0.00027
Nb2 -0.00184 -0.00167 0.00014
Cs1 0.00086 0.00002 0.00067
Cs2 0.00003 -0.00349 0.00051
Cs3 -0.00056 0.00104 0.00102
Cs4 -0.00031 -0.00001 0.00013
Cs5 -0.00008 -0.00407 -0.00370
Cs6 0.00004 0.00085 -0.00095
Cs7 -0.00070 0.00062 -0.00007
Cs8 0.00140 0.00340 -0.00013
Cs9 0.00030 0.00002 -0.00044
Cs10 0.00126 -0.00655 0.00622
Cs11 -0.00009 0.00042 -0.00053
Cs12 0.00078 0.00245 0.00334
Cs13 0.00089 -0.00099 0.00039
Cs14 -0.00002 -0.00064 -0.00077
Cs15 -0.00126 -0.00159 -0.00099

O15 moved by 0.00408 0.00006 0.01443; energy -123985.971798
O1 -0.00379 -0.00191 0.00188
O2 0.00095 0.00063 0.00186
O3 0.00072 -0.00125 -0.00266
O4 -0.00067 0.00018 0.00053
O5 -0.00019 -0.00122 0.00100
O6 -0.00203 -0.00097 -0.00408
O7 0.00033 -0.00059 0.00020
O8 -0.00153 -0.01360 -0.00480
O9 -0.00195 0.00089 -0.00043
O10 0.00072 0.00072 0.00386
O11 0.02392 -0.00234 -0.00059
O12 -0.00241 -0.00015 0.00097
O13 0.00016 -0.00087 0.00280
O14 0.00035 -0.00060 0.00361
O15 -0.11035 0.02794 -0.06706
O16 0.00197 0.00111 0.00324
O17 -0.00135 -0.00046 0.00178
O18 -0.01219 0.01343 -0.02325
O19 -0.00061 -0.00026 0.00060
O20 0.00003 -0.00063 -0.00263
O21 0.00161 0.00047 0.00109
O22 0.00029 0.00001 0.00200
O23 0.00046 -0.00185 -0.00212
O24 0.00125 0.00139 0.00202
Na1 -0.00048 -0.00049 0.00053
Na2 -0.00113 -0.00044 0.00038
Na3 -0.00166 0.00119 -0.00039
P1 0.00555 0.00000 -0.00008
V1 0.00098 0.00070 -0.00338
V2 0.09989 -0.01615 0.07276
As1 0.00115 0.00219 0.00552
Nb1 0.00008 -0.00001 -0.00294
Nb2 -0.00431 -0.00083 -0.00417
Cs1 0.00074 0.00015 -0.00140
Cs2 0.00041 -0.00266 0.00318
Cs3 -0.00062 0.00053 0.00124
Cs4 -0.00040 0.00001 -0.00104
Cs5 0.00178 0.00241 0.00717
Cs6 -0.00037 0.00057 -0.00178
Cs7 -0.00024 -0.00018 -0.00020
Cs8 -0.00009 0.00031 0.00152
Cs9 0.00027 0.00014 -0.00194
Cs10 0.00203 -0.00525 0.00816
Cs11 0.00001 0.00040 -0.00186
Cs12 0.00091 -0.00258 0.00007
Cs13 0.00165 -0.00062 -0.00052
Cs14 -0.00054 0.00001 -0.00225
Cs15 -0.00127 0.00048 0.00161

O15 moved by -0.00408 -0.00006 -0.01443; energy -123985.971828
O1 0.00105 0.00048 -0.00420
O2 -0.00138 -0.00061 -0.00260
O3 -0.00133 0.00110 0.00184
O4 0.00150 0.00192 -0.00109
O5 -0.00084 0.00003 -0.00049
O6 -0.00230 0.00049 0.00385
O7 -0.00082 -0.00236 -0.00205
O8 0.00085 0.01403 0.00430
O9 -0.00008 -0.00054 -0.00221
O10 -0.00041 0.00039 -0.00224
O11 -0.02356 0.00303 0.00319
O12 0.00234 0.00026 0.00095
O13 -0.00126 0.00042 -0.00366
O14 0.00186 0.00090 -0.00084
O15 0.11071 -0.02662 0.06411
O16 -0.00123 -0.00037 -0.00365
O17 0.00113 -0.00024 -0.00158
O18 0.01113 -0.01168 0.02324
O19 0.00042 -0.00043 -0.00142
O20 -0.00011 -0.00112 0.00191
O21 -0.00021 -0.00083 -0.00048
O22 -0.00048 -0.00036 0.00105
O23 -0.00062 -0.00082 0.00143
O24 -0.00192 0.00065 -0.00041
Na1 0.00099 0.00056 -0.00075
Na2 0.00094 0.00077 0.00064
Na3 0.00150 -0.00063 0.00010
P1 -0.00179 -0.00062 0.00214
V1 -0.00200 0.00030 0.00131
V2 -0.09968 0.01390 -0.07146
As1 0.00282 0.00026 -0.00281
Nb1 0.00267 0.00050 0.00318
Nb2 0.00183 0.00061 0.00486
Cs1 0.00102 -0.00002 0.00188
Cs2 -0.00078 0.00327 -0.00388
Cs3 0.00089 0.00005 -0.00120
Cs4 -0.00022 -0.00015 0.00165
Cs5 -0.00161 -0.00374 -0.00778
Cs6 0.00122 -0.00010 0.00039
Cs7 -0.00116 -0.00015 0.00026
Cs8 -0.00006 0.00038 -0.00206
Cs9 0.00035 -0.00039 0.00096
Cs10 -0.00188 0.00479 -0.00682
Cs11 -0.00022 0.00065 0.00150
Cs12 -0.00101 0.00275 0.00036
Cs13 -0.00034 -0.00044 0.00046
Cs14 0.00015 -0.00024 0.00175
Cs15 0.00194 -0.00008 -0.00362

O16 moved by 0.01500 0.00000 0.00000; energy -123985.969201
O1 -0.00130 0.00069 -0.00110
O2 -0.00060 -0.00004 0.00041
O3 -0.00177 -0.00122 -0.00274
O4 0.00316 -0.00049 -0.00080
O5 -0.00070 -0.00014 0.00064
O6 -0.00442 0.00008 0.00161
O7 -0.00078 -0.00165 -0.00065
O8 0.00067 -0.00085 -0.00015
O9 0.00253 0.00227 -0.00161
O10 -0.00272 0.00037 0.00099
O11 0.00148 0.00062 0.00316
O12 0.00177 0.00050 0.00201
O13 0.00485 -0.01784 0.05343
O14 0.00272 0.00022 -0.00392
O15 0.00027 -0.00002 0.00079
O16 -0.44661 -0.03743 -0.05584
O17 0.00269 -0.00069 0.00110
O18 0.00255 0.00102 0.00422
O19 0.00069 0.00011 -0.00057
O20 -0.00049 -0.00134 -0.00081
O21 0.00806 0.05566 -0.00622
O22 -0.00068 -0.00032 0.00061
O23 -0.00068 -0.00123 -0.00092
O24 0.02690 -0.02856 -0.03672
Na1 -0.00463 0.00150 0.00051
Na2 -0.00010 0.00031 0.00051
Na3 -0.00023 0.00020 -0.00034
P1 0.00003 -0.00067 -0.00037
V1 -0.00302 -0.00026 0.00210
V2 -0.00139 0.00003 -0.00397
As1 0.00552 0.00145 0.00286
Nb1 0.00227 0.00009 0.00002
Nb2 0.38488 0.02829 0.04807
Cs1 -0.00274 0.00188 -0.00111
Cs2 -0.00008 0.00015 -0.00090
Cs3 -0.00388 -0.00017 0.00196
Cs4 -0.00386 -0.00076 -0.00123
Cs5 0.00009 -0.00048 -0.00080
Cs6 0.00154 -0.00060 -0.00083
Cs7 -0.00096 -0.00018 0.00013
Cs8 -0.00076 0.00024 -0.00069
Cs9 0.00580 0.00192 0.00005
Cs10 0.00462 -0.00080 -0.00073
Cs11 0.00465 0.00004 0.00234
Cs12 0.00330 0.00182 -0.00034
Cs13 0.00950 -0.00319 -0.00361
Cs14 0.00108 -0.00067 -0.00249
Cs15 0.00082 0.00011 0.00194

O16 moved by -0.01500 0.00000 0.00000; energy -123985.969331
O1 -0.00131 -0.00209 -0.00126
O2 0.00018 0.00008 -0.00112
O3 0.00110 0.00108 0.00192
O4 -0.00223 0.00264 0.00023
O5 -0.00033 -0.00104 -0.00014
O6 0.00003 -0.00055 -0.00178
O7 0.00029 -0.00131 -0.00121
O8 -0.00141 0.00167 -0.00037
O9 -0.00449 -0.00201 -0.00104
O10 0.00297 0.00074 0.00059
O11 -0.00064 -0.00006 -0.00087
O12 -0.00173 -0.00038 -0.00011
O13 -0.00627 0.01697 -0.05316
O14 -0.00046 0.00009 0.00669
O15 0.00036 0.00061 -0.00257
O16 0.41900 0.03501 0.05034
O17 -0.00288 -0.00002 -0.00088
O18 -0.00357 0.00077 -0.00413
O19 -0.00087 -0.00082 -0.00026
O20 0.00038 -0.00042 0.00009
O21 -0.00691 -0.05479 0.00662
O22 0.00047 -0.00003 0.00243
O23 0.00047 -0.00142 0.00023
O24 -0.02741 0.02994 0.03747
Na1 0.00514 -0.00136 -0.00071
Na2 -0.00006 0.00004 0.00053
Na3 0.00011 0.00033 0.00007
P1 0.00351 0.00008 0.00249
V1 0.00198 0.00129 -0.00415
V2 0.00111 -0.00243 0.00434
As1 -0.00144 0.00098 -0.00016
Nb1 0.00049 0.00040 0.00025
Nb2 -0.35722 -0.02550 -0.04253
Cs1 0.00448 -0.00171 0.00154
Cs2 -0.00036 0.00029 0.00028
Cs3 0.00416 0.00069 -0.00190
Cs4 0.00323 0.00058 0.00179
Cs5 -0.00002 -0.00053 0.00052
Cs6 -0.00062 0.00103 -0.00054
Cs7 -0.00044 -0.00015 -0.00007
Cs8 0.00059 0.00043 0.00014
Cs9 -0.00519 -0.00211 -0.00098
Cs10 -0.00456 0.00069 0.00163
Cs11 -0.00491 0.00095 -0.00259
Cs12 -0.00347 -0.00159 0.00063
Cs13 -0.00969 0.00219 0.00369
Cs14 -0.00146 0.00043 0.00199
Cs15 -0.00007 0.00029 -0.00395

O16 moved by 0.00045 0.01499 0.00000; energy -123985.972136
O1 0.00016 0.00419 -0.00175
O2 -0.00021 0.00018 -0.00013
O3 -0.00109 0.00065 -0.00005
O4 0.00029 0.00395 -0.00121
O5 -0.00044 -0.00046 0.00047
O6 -0.00271 0.00211 0.00076
O7 -0.00074 -0.00088 -0.00105
O8 -0.00063 -0.00094 -0.00090
O9 0.00005 0.00148 -0.00120
O10 0.00094 0.00278 0.00158
O11 0.00058 0.00021 0.00152
O12 0.00072 0.00213 0.00074
O13 -0.00580 -0.00765 0.00796
O14 0.00045 -0.00184 0.00250
O15 0.00085 -0.00147 -0.00026
O16 -0.04778 -0.04889 -0.01498
O17 0.00017 -0.00059 0.00030
O18 0.00004 -0.00028 0.00084
O19 0.00087 -0.00179 -0.00130
O20 -0.00012 -0.00086 -0.00012
O21 0.02162 -0.00455 0.00414
O22 -0.00012 -0.00026 0.00160
O23 -0.00031 -0.00069 -0.00040
O24 -0.00676 -0.01090 -0.00983
Na1 -0.00035 0.00027 -0.00008
Na2 -0.00007 0.00025 0.00055
Na3 -0.00006 0.00028 -0.00024
P1 -0.00071 -0.00508 0.00165
V1 -0.00067 0.00205 -0.00180
V2 -0.00069 0.00066 -0.00045
As1 0.00283 0.00034 0.00069
Nb1 0.00157 -0.00065 -0.00066
Nb2 0.03780 0.06245 0.00529
Cs1 0.00055 0.00019 0.00034
Cs2 -0.00023 0.00025 -0.00021
Cs3 -0.00017 -0.00008 0.00068
Cs4 -0.00061 -0.00020 -0.00028
Cs5 0.00005 -0.00046 -0.00056
Cs6 0.00165 -0.00299 -0.00033
Cs7 -0.00067 -0.00057 -0.00019
Cs8 -0.00031 -0.00013 -0.00048
Cs9 -0.00005 0.00133 0.00029
Cs10 -0.00025 0.00466 0.00294
Cs11 -0.00069 0.00091 0.00215
Cs12 0.00120 -0.00125 0.00282
Cs13 -0.00063 0.00095 0.00010
Cs14 -0.00012 0.00041 -0.00055
Cs15 0.00062 0.00075 -0.00090

O16 moved by -0.00045 -0.01499 0.00000; energy -123985.972120
O1 -0.00291 -0.00562 -0.00061
O2 -0.00019 -0.00015 -0.00060
O3 0.00048 -0.00078 -0.00073
O4 0.00052 -0.00185 0.00067
O5 -0.00059 -0.00073 0.00002
O6 -0.00160 -0.00260 -0.00100
O7 0.00026 -0.00208 -0.00082
O8 -0.00014 0.00175 0.00037
O9 -0.00211 -0.00110 -0.00142
O10 -0.00060 -0.00167 0.00003
O11 0.00024 0.00036 0.00075
O12 -0.00078 -0.00201 0.00120
O13 0.00465 0.00742 -0.00925
O14 0.00175 0.00214 0.00027
O15 -0.00031 0.00210 -0.00158
O16 0.05034 0.05038 0.01502
O17 -0.00041 -0.00011 -0.00012
O18 -0.00115 0.00207 -0.00065
O19 -0.00108 0.00111 0.00048
O20 0.00002 -0.00088 -0.00059
O21 -0.01989 0.00384 -0.00346
O22 -0.00009 -0.00010 0.00143
O23 0.00013 -0.00197 -0.00028
O24 0.00599 0.01325 0.01165
Na1 0.00092 -0.00021 -0.00017
Na2 -0.00010 0.00009 0.00049
Na3 -0.00007 0.00026 -0.00002
P1 0.00451 0.00445 0.00039
V1 -0.00032 -0.00105 -0.00025
V2 0.00053 -0.00305 0.00078
As1 0.00112 0.00209 0.00200
Nb1 0.00114 0.00113 0.00091
Nb2 -0.04241 -0.06353 -0.00477
Cs1 0.00124 -0.00009 0.00016
Cs2 -0.00021 0.00020 -0.00038
Cs3 0.00049 0.00066 -0.00071
Cs4 0.00001 0.00008 0.00091
Cs5 0.00003 -0.00055 0.00030
Cs6 -0.00082 0.00349 -0.00105
Cs7 -0.00072 0.00024 0.00025
Cs8 0.00016 0.00081 -0.00006
Cs9 0.00062 -0.00140 -0.00111
Cs10 0.00029 -0.00496 -0.00222
Cs11 0.00045 0.00004 -0.00245
Cs12 -0.00135 0.00150 -0.00253
Cs13 0.00214 -0.00202 -0.00019
Cs14 -0.00029 -0.00063 0.00009
Cs15 0.00008 -0.00035 -0.00114

O16 moved by 0.00408 0.00006 0.01443; energy -123985.971679
O1 -0.00157 0.00023 -0.00553
O2 0.00036 -0.00008 0.00098
O3 -0.00203 -0.00020 -0.00100
O4 0.00121 0.00150 -0.00297
O5 -0.00079 -0.00101 0.00193
O6 -0.00478 0.00026 0.00332
O7 -0.00017 -0.00122 0.00064
O8 0.00072 -0.00059 0.00069
O9 0.00027 0.00001 -0.00355
O10 0.00139 0.00063 0.00332
O11 0.00182 0.00107 0.00458
O12 0.00201 0.00041 -0.00232
O13 0.01970 -0.00287 0.01032
O14 -0.00058 -0.00041 0.00343
O15 0.00215 -0.00024 0.00244
O16 -0.17003 -0.02261 -0.06693
O17 -0.00031 -0.00025 0.00136
O18 0.00204 0.00069 0.00201
O19 -0.00051 -0.00016 0.00095
O20 -0.00078 -0.00134 0.00103
O21 0.00074 0.02328 -0.00695
O22 0.00058 0.00049 0.00375
O23 -0.00100 -0.00089 0.00041
O24 -0.00163 -0.01653 -0.02695
Na1 -0.00186 0.00058 0.00094
Na2 -0.00024 0.00026 -0.00078
Na3 -0.00033 0.00035 -0.00138
P1 0.00101 -0.00067 0.00623
V1 -0.00027 0.00024 -0.00405
V2 -0.00352 -0.00051 -0.00457
As1 0.00603 0.00124 0.00017
Nb1 0.00097 0.00047 -0.00335
Nb2 0.14752 0.01096 0.07943
Cs1 -0.00031 0.00096 -0.00037
Cs2 -0.00002 0.00015 -0.00218
Cs3 -0.00135 0.00029 0.00154
Cs4 -0.00159 -0.00070 -0.00022
Cs5 0.00016 -0.00052 -0.00203
Cs6 0.00082 -0.00016 0.00119
Cs7 -0.00054 -0.00022 -0.00121
Cs8 -0.00090 0.00024 -0.00149
Cs9 0.00131 0.00108 0.00324
Cs10 0.00089 0.00236 0.00510
Cs11 0.00226 0.00220 0.00127
Cs12 0.00014 0.00257 0.00030
Cs13 -0.00045 -0.00100 0.00138
Cs14 -0.00015 -0.00037 -0.00271
Cs15 0.00161 0.00002 -0.00138

O16 moved by -0.00408 -0.00006 -0.01443; energy -123985.971680
O1 -0.00114 -0.00163 0.00320
O2 -0.00077 0.00012 -0.00172
O3 0.00142 0.00005 0.00022
O4 -0.00037 0.00060 0.00243
O5 -0.00023 -0.00017 -0.00145
O6 0.00047 -0.00075 -0.00356
O7 -0.00032 -0.00174 -0.00252
O8 -0.00149 0.00142 -0.00122
O9 -0.00230 0.00036 0.00093
O10 -0.00109 0.00048 -0.00175
O11 -0.00101 -0.00051 -0.00232
O12 -0.00207 -0.00029 0.00431
O13 -0.02034 0.00248 -0.01138
O14 0.00279 0.00072 -0.00068
O15 -0.00161 0.00085 -0.00430
O16 0.16752 0.02331 0.06795
O17 0.00009 -0.00045 -0.00118
O18 -0.00317 0.00109 -0.00184
O19 0.00031 -0.00053 -0.00178
O20 0.00069 -0.00041 -0.00175
O21 0.00053 -0.02383 0.00759
O22 -0.00080 -0.00086 -0.00073
O23 0.00082 -0.00177 -0.00109
O24 0.00081 0.01847 0.02858
Na1 0.00242 -0.00050 -0.00121
Na2 0.00008 0.00008 0.00183
Na3 0.00021 0.00019 0.00113
P1 0.00272 0.00005 -0.00424
V1 -0.00074 0.00077 0.00202
V2 0.00339 -0.00189 0.00495
As1 -0.00207 0.00119 0.00252
Nb1 0.00176 0.00001 0.00364
Nb2 -0.14697 -0.01070 -0.07987
Cs1 0.00208 -0.00084 0.00086
Cs2 -0.00042 0.00030 0.00159
Cs3 0.00168 0.00028 -0.00157
Cs4 0.00098 0.00056 0.00085
Cs5 -0.00009 -0.00049 0.00179
Cs6 0.00004 0.00064 -0.00258
Cs7 -0.00085 -0.00011 0.00127
Cs8 0.00075 0.00044 0.00095
Cs9 -0.00073 -0.00120 -0.00413
Cs10 -0.00083 -0.00268 -0.00436
Cs11 -0.00250 -0.00124 -0.00149
Cs12 -0.00030 -0.00237 -0.00002
Cs13 0.00186 -0.00006 -0.00146
Cs14 -0.00025 0.00015 0.00225
Cs15 -0.00092 0.00038 -0.00064

O17 moved by 0.01500 0.00000 0.00000; energy -123985.969155
O1 -0.00252 -0.00080 -0.00260
O2 -0.00014 -0.00188 0.00010
O3 -0.00094 -0.00012 0.00029
O4 -0.00131 0.00080 0.00044
O5 0.00339 -0.00306 -0.00059
O6 -0.00518 -0.00035 -0.00209
O7 0.00428 -0.00039 -0.00107
O8 0.00060 0.00071 -0.00070
O9 -0.00217 -0.00008 -0.00078
O10 0.00287 -0.00024 0.00297
O11 0.00438 0.00022 0.00101
O12 -0.00025 0.00001 0.00055
O13 0.00227 0.00077 0.00586
O14 0.02068 0.02033 -0.04897
O15 0.00158 0.00022 -0.00258
O16 0.00315 0.00057 -0.00123
O17 -0.45286 0.07152 0.02164
O18 0.00015 0.00113 -0.00112
O19 0.00020 -0.05522 -0.00080
O20 -0.00193 -0.00192 0.00211
O21 0.00152 -0.00073 0.00066
O22 0.02658 0.01911 0.04368
O23 -0.00186 -0.00001 0.00133
O24 -0.00101 0.00143 0.00197
Na1 0.00020 0.00016 -0.00012
Na2 -0.00545 0.00258 -0.00277
Na3 -0.00483 -0.00164 -0.00220
P1 0.00361 0.00012 0.00167
V1 0.39415 -0.05543 -0.01624
V2 -0.00265 -0.00174 0.00126
As1 0.00674 0.00130 0.00001
Nb1 -0.00310 0.00296 -0.00172
Nb2 -0.00387 0.00042 -0.00306
Cs1 0.00631 -0.00186 -0.00008
Cs2 0.00459 0.00078 0.00100
Cs3 0.00007 0.00019 -0.00019
Cs4 0.00512 -0.00038 -0.00189
Cs5 0.00472 -0.00172 -0.00019
Cs6 -0.00024 0.00043 -0.00097
Cs7 0.00034 0.00041 -0.00115
Cs8 -0.00110 0.00041 0.00003
Cs9 -0.00246 -0.00268 0.00154
Cs10 0.00009 0.00002 0.00105
Cs11 -0.00371 0.00263 0.00297
Cs12 -0.00008 0.00007 0.00091
Cs13 0.00177 -0.00023 0.00155
Cs14 -0.00276 0.00041 0.00152
Cs15 0.00105 0.00073 -0.00301

O17 moved by -0.01500 0.00000 0.00000; energy -123985.969318
O1 -0.00022 -0.00061 0.00021
O2 -0.00018 0.00188 -0.00081
O3 0.00029 -0.00002 -0.00108
O4 0.00213 0.00132 -0.00099
O5 -0.00436 0.00196 0.00109
O6 0.00079 -0.00014 0.00184
O7 -0.00470 -0.00265 -0.00079
O8 -0.00133 0.00013 0.00017
O9 0.00013 0.00043 -0.00185
O10 -0.00251 0.00135 -0.00136
O11 -0.00349 0.00034 0.00135
O12 0.00021 0.00011 0.00138
O13 -0.00331 -0.00121 -0.00678
O14 -0.01849 -0.01948 0.05053
O15 -0.00096 0.00039 0.00072
O16 -0.00241 0.00017 0.00075
O17 0.42072 -0.06553 -0.01960
O18 -0.00123 0.00066 0.00129
O19 -0.00089 0.05324 0.00002
O20 0.00180 0.00016 -0.00280
O21 -0.00010 0.00037 -0.00004
O22 -0.02655 -0.01894 -0.03958
O23 0.00164 -0.00263 -0.00199
O24 0.00030 0.00061 -0.00035
Na1 0.00033 -0.00007 -0.00012
Na2 0.00527 -0.00219 0.00374
Na3 0.00468 0.00215 0.00188
P1 0.00014 -0.00074 0.00039
V1 -0.36217 0.04994 0.01253
V2 0.00239 -0.00068 -0.00096
As1 -0.00267 0.00113 0.00267
Nb1 0.00567 -0.00247 0.00200
Nb2 0.00141 -0.00066 0.00380
Cs1 -0.00457 0.00191 0.00048
Cs2 -0.00506 -0.00025 -0.00150
Cs3 0.00023 0.00038 0.00019
Cs4 -0.00579 0.00033 0.00236
Cs5 -0.00464 0.00063 0.00000
Cs6 0.00108 0.00004 -0.00041
Cs7 -0.00168 -0.00070 0.00120
Cs8 0.00093 0.00027 -0.00057
Cs9 0.00306 0.00238 -0.00246
Cs10 -0.00001 -0.00005 -0.00006
Cs11 0.00348 -0.00153 -0.00326
Cs12 -0.00007 0.00007 -0.00052
Cs13 -0.00045 -0.00083 -0.00161
Cs14 0.00149 -0.00065 -0.00205
Cs15 -0.00032 -0.00033 0.00098

O17 moved by 0.00045 0.01499 0.00000; energy -123985.971981
O1 -0.00115 -0.00007 -0.00097
O2 -0.00188 0.00545 -0.00030
O3 -0.00029 0.00015 -0.00059
O4 0.00167 0.00243 -0.00158
O5 -0.00162 0.00026 -0.00001
O6 -0.00215 0.00252 -0.00058
O7 -0.00041 0.00125 -0.00018
O8 -0.00104 -0.00073 0.00030
O9 -0.00173 0.00116 0.00005
O10 -0.00046 0.00217 0.00056
O11 0.00020 -0.00046 0.00041
O12 -0.00005 0.00068 0.00097
O13 -0.00023 -0.00210 0.00055
O14 0.00871 -0.01163 0.01120
O15 0.00029 -0.00126 -0.00106
O16 0.00010 0.00015 -0.00006
O17 0.05605 -0.07215 0.00109
O18 -0.00065 0.00077 0.00018
O19 -0.02707 -0.00060 0.00129
O20 -0.00053 0.00030 -0.00119
O21 -0.00039 -0.00139 -0.00063
O22 0.00683 -0.01208 -0.00915
O23 0.00054 -0.00045 0.00004
O24 -0.00025 0.00090 0.00065
Na1 0.00025 0.00004 -0.00017
Na2 0.00082 -0.00005 0.00126
Na3 0.00049 0.00074 0.00002
P1 0.00184 -0.00300 0.00097
V1 -0.04577 0.08180 0.00111
V2 0.00024 0.00040 0.00041
As1 0.00185 -0.00055 0.00179
Nb1 0.00392 -0.00512 -0.00005
Nb2 -0.00071 0.00149 -0.00006
Cs1 -0.00063 0.00044 -0.00236
Cs2 0.00021 0.00267 0.00107
Cs3 0.00014 0.00027 0.00019
Cs4 0.00040 0.00307 -0.00025
Cs5 0.00024 0.00373 -0.00188
Cs6 0.00047 -0.00047 -0.00062
Cs7 -0.00199 -0.00304 -0.00025
Cs8 -0.00009 -0.00028 -0.00017
Cs9 0.00044 0.00019 -0.00054
Cs10 0.00004 -0.00003 0.00066
Cs11 0.00061 0.00000 -0.00103
Cs12 -0.00005 0.00001 -0.00020
Cs13 0.00048 0.00006 -0.00023
Cs14 0.00194 0.00173 -0.00010
Cs15 0.00036 0.00059 -0.00057

O17 moved by -0.00045 -0.01499 0.00000; energy -123985.971995
O1 -0.00154 -0.00134 -0.00138
O2 0.00142 -0.00536 -0.00042
O3 -0.00034 -0.00029 -0.00021
O4 -0.00080 -0.00032 0.00101
O5 0.00056 -0.00146 0.00051
O6 -0.00216 -0.00301 0.00039
O7 -0.00011 -0.00419 -0.00168
O8 0.00027 0.00152 -0.00082
O9 -0.00028 -0.00081 -0.00270
O10 0.00074 -0.00105 0.00102
O11 0.00059 0.00104 0.00184
O12 0.00002 -0.00056 0.00097
O13 -0.00089 0.00166 -0.00142
O14 -0.00663 0.01166 -0.00812
O15 0.00025 0.00188 -0.00076
O16 0.00060 0.00059 -0.00039
O17 -0.05464 0.07077 -0.00114
O18 -0.00045 0.00102 -0.00001
O19 0.02746 0.00007 -0.00214
O20 0.00045 -0.00203 0.00046
O21 0.00176 0.00100 0.00122
O22 -0.00717 0.01147 0.01194
O23 -0.00071 -0.00222 -0.00074
O24 -0.00045 0.00114 0.00096
Na1 0.00028 0.00005 -0.00007
Na2 -0.00095 0.00035 -0.00020
Na3 -0.00058 -0.00018 -0.00026
P1 0.00185 0.00237 0.00108
V1 0.04284 -0.07966 -0.00308
V2 -0.00040 -0.00278 -0.00006
As1 0.00211 0.00298 0.00090
Nb1 -0.00110 0.00559 0.00031
Nb2 -0.00170 -0.00169 0.00078
Cs1 0.00236 -0.00049 0.00274
Cs2 -0.00069 -0.00210 -0.00150
Cs3 0.00016 0.00030 -0.00019
Cs4 -0.00106 -0.00303 0.00067
Cs5 -0.00024 -0.00498 0.00189
Cs6 0.00040 0.00093 -0.00075
Cs7 0.00056 0.00268 0.00030
Cs8 -0.00006 0.00096 -0.00038
Cs9 0.00019 -0.00041 -0.00045
Cs10 0.00004 -0.00001 0.00032
Cs11 -0.00080 0.00103 0.00066
Cs12 -0.00010 0.00014 0.00056
Cs13 0.00080 -0.00112 0.00015
Cs14 -0.00221 -0.00195 -0.00038
Cs15 0.00035 -0.00020 -0.00143

O17 moved by 0.00408 0.00006 0.01443; energy -123985.971881
O1 -0.00215 -0.00097 -0.00054
O2 -0.00074 -0.00044 -0.00422
O3 0.00031 0.00020 0.00169
O4 -0.00125 0.00018 0.00209
O5 0.00027 -0.00033 -0.00185
O6 -0.00101 0.00034 0.00211
O7 0.00030 -0.00180 -0.00278
O8 -0.00097 0.00044 0.00068
O9 -0.00206 0.00047 0.00049
O10 0.00161 -0.00022 -0.00200
O11 0.00054 0.00039 0.00115
O12 -0.00017 -0.00008 0.00327
O13 0.00285 -0.00006 0.00482
O14 -0.01712 0.01078 -0.02071
O15 -0.00113 0.00025 0.00082
O16 0.00205 0.00060 0.00051
O17 -0.09829 0.01816 -0.05953
O18 -0.00117 0.00026 0.00219
O19 -0.00007 -0.01215 -0.00443
O20 0.00063 -0.00143 0.00038
O21 0.00143 -0.00060 0.00197
O22 0.02335 -0.00281 -0.00274
O23 0.00077 -0.00089 0.00064
O24 -0.00118 0.00200 0.00329
Na1 0.00028 0.00008 -0.00121
Na2 -0.00172 0.00085 0.00049
Na3 -0.00104 -0.00025 -0.00018
P1 0.00352 0.00031 -0.00185
V1 0.08916 -0.01107 0.07010
V2 0.00173 -0.00086 -0.00181
As1 0.00026 0.00084 -0.00083
Nb1 0.00037 0.00101 0.00498
Nb2 -0.00292 -0.00011 -0.00468
Cs1 0.00180 -0.00131 0.00103
Cs2 0.00168 0.00201 0.00532
Cs3 0.00024 0.00026 -0.00153
Cs4 -0.00011 -0.00110 0.00341
Cs5 0.00027 -0.00397 0.00380
Cs6 -0.00020 0.00049 -0.00190
Cs7 -0.00089 -0.00020 0.00129
Cs8 0.00031 0.00036 -0.00077
Cs9 -0.00004 -0.00031 -0.00019
Cs10 0.00006 -0.00001 -0.00083
Cs11 -0.00065 0.00056 0.00057
Cs12 -0.00010 0.00008 -0.00134
Cs13 0.00138 -0.00062 -0.00119
Cs14 -0.00005 0.00022 0.00290
Cs15 -0.00011 0.00040 -0.00282

O17 moved by -0.00408 -0.00006 -0.01443; energy -123985.971873
O1 -0.00054 -0.00044 -0.00181
O2 0.00034 0.00047 0.00351
O3 -0.00093 -0.00034 -0.00250
O4 0.00213 0.00194 -0.00267
O5 -0.00131 -0.00085 0.00234
O6 -0.00331 -0.00081 -0.00231
O7 -0.00082 -0.00114 0.00092
O8 0.00021 0.00037 -0.00121
O9 0.00006 -0.00012 -0.00314
O10 -0.00133 0.00134 0.00363
O11 0.00026 0.00017 0.00110
O12 0.00014 0.00020 -0.00134
O13 -0.00401 -0.00040 -0.00577
O14 0.01936 -0.01046 0.02371
O15 0.00169 0.00036 -0.00264
O16 -0.00137 0.00014 -0.00096
O17 0.09885 -0.01940 0.06066
O18 0.00008 0.00153 -0.00203
O19 -0.00020 0.01188 0.00361
O20 -0.00072 -0.00031 -0.00112
O21 -0.00006 0.00023 -0.00138
O22 -0.02315 0.00234 0.00542
O23 -0.00094 -0.00177 -0.00134
O24 0.00048 0.00003 -0.00170
Na1 0.00025 0.00001 0.00098
Na2 0.00159 -0.00052 0.00058
Na3 0.00094 0.00080 -0.00006
P1 0.00016 -0.00094 0.00392
V1 -0.09114 0.01204 -0.07293
V2 -0.00189 -0.00152 0.00216
As1 0.00371 0.00158 0.00354
Nb1 0.00240 -0.00054 -0.00475
Nb2 0.00053 -0.00010 0.00546
Cs1 -0.00008 0.00136 -0.00064
Cs2 -0.00218 -0.00131 -0.00562
Cs3 0.00006 0.00030 0.00154
Cs4 -0.00057 0.00124 -0.00308
Cs5 -0.00027 0.00277 -0.00394
Cs6 0.00107 -0.00003 0.00053
Cs7 -0.00051 -0.00014 -0.00122
Cs8 -0.00046 0.00031 0.00024
Cs9 0.00067 0.00008 -0.00080
Cs10 0.00002 -0.00003 0.00182
Cs11 0.00047 0.00047 -0.00097
Cs12 -0.00004 0.00006 0.00170
Cs13 -0.00010 -0.00044 0.00113
Cs14 -0.00031 -0.00045 -0.00337
Cs15 0.00082 0.00000 0.00082

O18 moved by 0.01500 0.00000 0.00000; energy -123985.971551
O1 -0.00293 -0.00098 -0.00071
O2 -0.00008 0.00007 -0.00124
O3 0.00300 0.00150 0.00154
O4 -0.00031 0.00094 -0.00073
O5 -0.00054 0.00033 -0.00089
O6 0.00008 -0.00026 0.00032
O7 -0.00021 -0.00237 -0.00192
O8 -0.01105 0.02300 0.00545
O9 -0.00206 0.00141 -0.00229
O10 -0.00003 0.00046 -0.00103
O11 -0.02349 -0.01596 -0.00738
O12 -0.00262 0.00091 0.00100
O13 -0.00071 0.00033 -0.00313
O14 0.00129 0.00051 -0.00018
O15 0.02405 0.00528 -0.02007
O16 0.00340 0.00087 0.00162
O17 0.00057 -0.00047 -0.00074
O18 -0.12746 -0.06861 0.13549
O19 -0.00012 -0.00038 -0.00087
O20 0.00040 0.00023 0.00134
O21 0.00111 -0.00199 0.00020
O22 -0.00100 -0.00042 0.00139
O23 0.00013 -0.00124 0.00110
O24 0.00871 -0.00050 -0.00711
Na1 0.00545 0.00116 -0.00104
Na2 0.00156 0.00075 0.00057
Na3 0.00221 -0.00015 -0.00004
P1 0.00461 -0.00102 0.00130
V1 -0.00113 0.00041 0.00034
V2 0.12588 0.04934 -0.10618
As1 -0.00161 -0.00027 -0.00150
Nb1 0.00118 0.00025 0.00213
Nb2 -0.00645 0.00322 0.00506
Cs1 0.00091 -0.00011 0.00127
Cs2 -0.00202 -0.00064 0.00088
Cs3 0.00194 0.00304 -0.00084
Cs4 -0.00035 0.00004 0.00123
Cs5 -0.00147 0.00060 0.00103
Cs6 -0.00045 0.00002 -0.00024
Cs7 -0.00075 -0.00026 0.00016
Cs8 0.00157 -0.00114 -0.00156
Cs9 0.00039 0.00004 -0.00003
Cs10 0.00064 0.00289 -0.00281
Cs11 -0.00003 0.00040 0.00041
Cs12 -0.00169 -0.00160 -0.00180
Cs13 0.00351 0.00013 0.00243
Cs14 -0.00032 -0.00016 0.00136
Cs15 -0.00367 0.00037 -0.00328

O18 moved by -0.01500 0.00000 0.00000; energy -123985.971567
O1 0.00021 -0.00043 -0.00166
O2 -0.00034 -0.00003 0.00051
O3 -0.00364 -0.00167 -0.00234
O4 0.00117 0.00118 0.00017
O5 -0.00048 -0.00151 0.00138
O6 -0.00444 -0.00022 -0.00053
O7 -0.00027 -0.00059 0.00006
O8 0.01027 -0.02231 -0.00584
O9 0.00005 -0.00106 -0.00035
O10 0.00034 0.00065 0.00265
O11 0.02424 0.01636 0.00982
O12 0.00259 -0.00077 0.00093
O13 -0.00039 -0.00077 0.00227
O14 0.00092 -0.00021 0.00293
O15 -0.02338 -0.00440 0.01761
O16 -0.00272 -0.00014 -0.00207
O17 -0.00081 -0.00023 0.00094
O18 0.12645 0.06906 -0.13165
O19 -0.00008 -0.00032 0.00005
O20 -0.00050 -0.00201 -0.00208
O21 0.00028 0.00164 0.00040
O22 0.00080 0.00006 0.00163
O23 -0.00031 -0.00142 -0.00179
O24 -0.00951 0.00255 0.00885
Na1 -0.00513 -0.00142 0.00100
Na2 -0.00175 -0.00042 0.00047
Na3 -0.00236 0.00070 -0.00023
P1 -0.00090 0.00040 0.00077
V1 0.00012 0.00060 -0.00238
V2 -0.12582 -0.04996 0.10295
As1 0.00564 0.00273 0.00421
Nb1 0.00156 0.00024 -0.00188
Nb2 0.00406 -0.00348 -0.00438
Cs1 0.00085 0.00024 -0.00079
Cs2 0.00161 0.00108 -0.00148
Cs3 -0.00172 -0.00243 0.00087
Cs4 -0.00027 -0.00018 -0.00061
Cs5 0.00157 -0.00162 -0.00129
Cs6 0.00131 0.00045 -0.00115
Cs7 -0.00065 -0.00007 -0.00009
Cs8 -0.00174 0.00181 0.00102
Cs9 0.00023 -0.00029 -0.00094
Cs10 -0.00032 -0.00303 0.00382
Cs11 -0.00017 0.00066 -0.00076
Cs12 0.00157 0.00174 0.00217
Cs13 -0.00223 -0.00120 -0.00249
Cs14 -0.00008 -0.00007 -0.00185
Cs15 0.00416 0.00005 0.00118

O18 moved by 0.00045 0.01499 0.00000; energy -123985.971613
O1 -0.00261 0.00035 -0.00249
O2 -0.00026 0.00014 -0.00105
O3 0.00118 0.00364 0.00181
O4 0.00119 0.00352 -0.00147
O5 -0.00045 0.00066 -0.00056
O6 -0.00216 0.00100 0.00160
O7 -0.00019 -0.00236 -0.00143
O8 0.00735 0.01992 -0.02012
O9 -0.00133 0.00143 -0.00414
O10 -0.00005 0.00055 -0.00087
O11 -0.01832 -0.02012 -0.00701
O12 -0.00094 0.00671 -0.00262
O13 -0.00073 -0.00001 -0.00217
O14 0.00146 0.00059 -0.00009
O15 0.02262 -0.01258 0.00557
O16 0.00057 -0.00079 -0.00041
O17 0.00014 -0.00049 -0.00065
O18 -0.07374 -0.11823 0.13496
O19 -0.00007 -0.00081 -0.00094
O20 0.00052 -0.00112 0.00110
O21 0.00001 -0.00182 0.00135
O22 -0.00115 -0.00045 0.00007
O23 -0.00079 0.00093 0.00039
O24 0.00277 -0.00231 -0.00195
Na1 0.00165 0.00682 -0.00162
Na2 0.00085 0.00131 0.00088
Na3 0.00172 -0.00110 0.00148
P1 0.00314 -0.00401 0.00649
V1 -0.00054 0.00096 0.00093
V2 0.05554 0.12132 -0.10467
As1 0.00127 -0.00143 -0.00269
Nb1 0.00132 0.00002 0.00159
Nb2 -0.00186 0.00280 0.00262
Cs1 0.00087 0.00013 0.00127
Cs2 -0.00159 -0.00113 0.00102
Cs3 0.00341 -0.00301 -0.00379
Cs4 -0.00035 -0.00019 0.00102
Cs5 -0.00046 0.00076 0.00016
Cs6 0.00016 -0.00075 -0.00004
Cs7 -0.00079 -0.00035 0.00020
Cs8 0.00032 -0.00546 -0.00369
Cs9 0.00042 -0.00034 0.00006
Cs10 0.00275 0.00179 0.00005
Cs11 -0.00002 0.00070 0.00082
Cs12 -0.00173 -0.00259 -0.00189
Cs13 0.00102 0.00262 0.00293
Cs14 -0.00033 -0.00014 0.00128
Cs15 -0.00178 0.00288 -0.00330

O18 moved by -0.00045 -0.01499 0.00000; energy -123985.971584
O1 -0.00008 -0.00176 0.00014
O2 -0.00015 -0.00010 0.00033
O3 -0.00184 -0.00380 -0.00262
O4 -0.00034 -0.00143 0.00094
O5 -0.00057 -0.00184 0.00103
O6 -0.00217 -0.00149 -0.00183
O7 -0.00029 -0.00059 -0.00044
O8 -0.00782 -0.01899 0.01896
O9 -0.00069 -0.00108 0.00154
O10 0.00036 0.00057 0.00249
O11 0.01899 0.02065 0.00947
O12 0.00093 -0.00667 0.00463
O13 -0.00037 -0.00043 0.00127
O14 0.00075 -0.00029 0.00286
O15 -0.02217 0.01320 -0.00725
O16 0.00014 0.00154 -0.00005
O17 -0.00037 -0.00021 0.00085
O18 0.07152 0.12074 -0.13187
O19 -0.00013 0.00013 0.00013
O20 -0.00064 -0.00062 -0.00184
O21 0.00138 0.00143 -0.00074
O22 0.00095 0.00009 0.00298
O23 0.00060 -0.00362 -0.00109
O24 -0.00347 0.00438 0.00356
Na1 -0.00165 -0.00741 0.00181
Na2 -0.00103 -0.00099 0.00015
Na3 -0.00184 0.00167 -0.00175
P1 0.00055 0.00340 -0.00454
V1 -0.00047 0.00005 -0.00299
V2 -0.05409 -0.12383 0.10183
As1 0.00274 0.00388 0.00543
Nb1 0.00141 0.00046 -0.00133
Nb2 -0.00057 -0.00301 -0.00189
Cs1 0.00089 -0.00001 -0.00080
Cs2 0.00116 0.00160 -0.00163
Cs3 -0.00314 0.00372 0.00380
Cs4 -0.00027 0.00005 -0.00041
Cs5 0.00055 -0.00180 -0.00043
Cs6 0.00070 0.00123 -0.00134
Cs7 -0.00061 0.00002 -0.00014
Cs8 -0.00048 0.00617 0.00319
Cs9 0.00019 0.00010 -0.00104
Cs10 -0.00263 -0.00192 0.00096
Cs11 -0.00019 0.00034 -0.00118
Cs12 0.00158 0.00276 0.00226
Cs13 0.00027 -0.00371 -0.00297
Cs14 -0.00007 -0.00009 -0.00177
Cs15 0.00249 -0.00252 0.00130

O18 moved by 0.00408 0.00006 0.01443; energy -123985.970780
O1 0.00059 -0.00153 -0.00104
O2 -0.00049 -0.00005 0.00181
O3 -0.00095 -0.00080 -0.00563
O4 0.00069 0.00117 0.00017
O5 -0.00092 -0.00269 0.00305
O6 -0.00254 -0.00092 -0.00327
O7 -0.00051 0.00064 0.00172
O8 0.00503 -0.03575 -0.01061
O9 -0.00057 -0.00380 0.00052
O10 0.00078 0.00087 0.00573
O11 0.00371 0.00117 0.03571
O12 0.00088 -0.00373 -0.00087
O13 -0.00087 -0.00112 0.00423
O14 0.00040 -0.00111 0.00812
O15 -0.03587 0.01334 -0.01698
O16 0.00525 0.00110 0.00107
O17 -0.00108 -0.00026 0.00231
O18 0.08957 0.10315 -0.26424
O19 -0.00005 -0.00017 0.00143
O20 0.00078 0.00095 -0.00195
O21 0.00038 0.00274 -0.00043
O22 0.00260 0.00070 0.00622
O23 0.00063 -0.00303 -0.00259
O24 -0.00660 0.00178 0.00132
Na1 0.00287 0.00180 0.00463
Na2 -0.00241 -0.00152 -0.00215
Na3 -0.00308 0.00289 -0.00279
P1 -0.00159 0.00316 0.00167
V1 -0.00015 0.00043 -0.00812
V2 -0.06237 -0.07751 0.23839
As1 0.00218 0.00208 0.00797
Nb1 0.00226 0.00015 -0.00561
Nb2 -0.00112 -0.00299 -0.00341
Cs1 0.00110 0.00061 -0.00273
Cs2 0.00206 0.00230 -0.00263
Cs3 0.00005 -0.00125 0.00639
Cs4 0.00024 -0.00057 -0.00233
Cs5 0.00185 -0.00274 -0.00259
Cs6 0.00095 0.00085 -0.00121
Cs7 -0.00076 -0.00012 -0.00113
Cs8 -0.00006 0.00067 0.00240
Cs9 -0.00054 -0.00060 -0.00232
Cs10 -0.00220 0.00070 0.00594
Cs11 -0.00068 0.00100 -0.00276
Cs12 -0.00059 -0.00063 0.00471
Cs13 -0.00076 -0.00078 0.00066
Cs14 0.00014 -0.00006 -0.00395
Cs15 0.00177 -0.00054 0.00518

O18 moved by -0.00408 -0.00006 -0.01443; energy -123985.970746
O1 -0.00331 0.00011 -0.00135
O2 0.00007 0.00009 -0.00252
O3 0.00036 0.00068 0.00483
O4 0.00017 0.00098 -0.00076
O5 -0.00011 0.00152 -0.00254
O6 -0.00178 0.00044 0.00306
O7 0.00002 -0.00362 -0.00358
O8 -0.00597 0.03688 0.01038
O9 -0.00144 0.00411 -0.00318
O10 -0.00047 0.00025 -0.00411
O11 -0.00275 -0.00051 -0.03418
O12 -0.00093 0.00386 0.00273
O13 -0.00024 0.00068 -0.00514
O14 0.00181 0.00141 -0.00530
O15 0.03680 -0.01308 0.01558
O16 -0.00445 -0.00036 -0.00151
O17 0.00085 -0.00044 -0.00210
O18 -0.09800 -0.10756 0.27400
O19 -0.00015 -0.00054 -0.00224
O20 -0.00087 -0.00268 0.00125
O21 0.00100 -0.00311 0.00102
O22 -0.00280 -0.00105 -0.00315
O23 -0.00082 0.00037 0.00192
O24 0.00591 0.00024 0.00021
Na1 -0.00244 -0.00184 -0.00476
Na2 0.00225 0.00188 0.00316
Na3 0.00297 -0.00236 0.00250
P1 0.00528 -0.00375 0.00048
V1 -0.00086 0.00059 0.00602
V2 0.06939 0.08134 -0.24809
As1 0.00179 0.00033 -0.00530
Nb1 0.00048 0.00033 0.00584
Nb2 -0.00135 0.00279 0.00420
Cs1 0.00066 -0.00048 0.00319
Cs2 -0.00252 -0.00186 0.00201
Cs3 0.00022 0.00188 -0.00634
Cs4 -0.00085 0.00042 0.00293
Cs5 -0.00177 0.00174 0.00232
Cs6 -0.00009 -0.00039 -0.00015
Cs7 -0.00064 -0.00022 0.00118
Cs8 -0.00008 -0.00006 -0.00297
Cs9 0.00115 0.00034 0.00134
Cs10 0.00238 -0.00081 -0.00488
Cs11 0.00046 0.00006 0.00240
Cs12 0.00044 0.00077 -0.00433
Cs13 0.00205 -0.00019 -0.00028
Cs14 -0.00054 -0.00017 0.00348
Cs15 -0.00128 0.00095 -0.00727

O19 moved by 0.01500 0.00000 0.00000; energy -123985.971906
O1 -0.00255 -0.00165 -0.00228
O2 0.00386 0.00122 -0.00047
O3 -0.00043 -0.00019 0.00000
O4 -0.00014 0.00090 0.00000
O5 -0.00062 -0.00135 0.00104
O6 -0.00302 -0.00008 -0.00050
O7 0.00922 -0.00758 -0.00039
O8 -0.00027 0.00027 -0.00024
O9 -0.00237 0.00066 -0.00041
O10 0.00184 0.00016 -0.00068
O11 0.00156 0.00096 0.00233
O12 -0.00037 0.00020 0.00104
O13 0.00193 -0.00102 0.00024
O14 -0.00998 0.00748 0.01061
O15 0.00121 -0.00035 -0.00171
O16 0.00114 0.00133 -0.00088
O17 0.00052 -0.02735 0.00013
O18 -0.00056 0.00093 0.00015
O19 -0.08067 0.05908 -0.01228
O20 -0.00181 -0.00165 0.00126
O21 0.00088 -0.00008 0.00040
O22 -0.01390 0.01091 -0.00757
O23 -0.00031 -0.00172 -0.00005
O24 -0.00020 0.00100 0.00072
Na1 0.00024 -0.00002 -0.00023
Na2 0.00748 0.00019 0.00362
Na3 0.00025 0.00060 -0.00028
P1 0.00396 -0.00072 0.00099
V1 0.08181 -0.04984 0.00076
V2 -0.00127 -0.00112 -0.00027
As1 0.00318 0.00190 0.00070
Nb1 -0.00494 0.00520 0.00197
Nb2 -0.00258 -0.00044 0.00003
Cs1 0.00666 0.00106 0.00318
Cs2 -0.00048 0.00100 0.00019
Cs3 0.00014 0.00035 -0.00004
Cs4 -0.00093 0.00055 -0.00029
Cs5 0.00060 -0.00154 0.00158
Cs6 -0.00026 0.00019 -0.00079
Cs7 0.00147 0.00137 -0.00014
Cs8 -0.00058 0.00042 -0.00066
Cs9 0.00062 0.00039 -0.00039
Cs10 0.00004 -0.00009 0.00093
Cs11 0.00233 0.00125 -0.00009
Cs12 -0.00008 0.00013 0.00031
Cs13 0.00117 -0.00062 -0.00027
Cs14 -0.00444 -0.00228 -0.00029
Cs15 0.00068 -0.00002 -0.00094

O19 moved by -0.01500 0.00000 0.00000; energy -123985.971914
O1 -0.00016 0.00022 -0.00009
O2 -0.00424 -0.00122 -0.00025
O3 -0.00020 0.00005 -0.00080
O4 0.00099 0.00119 -0.00055
O5 -0.00043 0.00013 -0.00053
O6 -0.00132 -0.00041 0.00029
O7 -0.00957 0.00452 -0.00146
O8 -0.00049 0.00055 -0.00028
O9 0.00036 -0.00032 -0.00224
O10 -0.00154 0.00092 0.00225
O11 -0.00074 -0.00037 -0.00005
O12 0.00034 -0.00008 0.00090
O13 -0.00304 0.00061 -0.00114
O14 0.01195 -0.00733 -0.00754
O15 -0.00065 0.00097 -0.00012
O16 -0.00043 -0.00058 0.00042
O17 -0.00056 0.02725 0.00008
O18 -0.00053 0.00086 0.00003
O19 0.07966 -0.05830 0.01116
O20 0.00171 -0.00009 -0.00198
O21 0.00051 -0.00028 0.00021
O22 0.01343 -0.01138 0.01043
O23 0.00013 -0.00096 -0.00065
O24 -0.00050 0.00104 0.00088
Na1 0.00029 0.00011 -0.00001
Na2 -0.00718 0.00013 -0.00198
Na3 -0.00034 -0.00004 0.00004
P1 -0.00025 0.00013 0.00107
V1 -0.08186 0.04919 -0.00289
V2 0.00109 -0.00128 0.00061
As1 0.00081 0.00055 0.00200
Nb1 0.00766 -0.00460 -0.00169
Nb2 0.00015 0.00021 0.00072
Cs1 -0.00521 -0.00106 -0.00302
Cs2 0.00002 -0.00054 -0.00078
Cs3 0.00016 0.00022 0.00004
Cs4 0.00029 -0.00066 0.00088
Cs5 -0.00068 0.00050 -0.00173
Cs6 0.00112 0.00029 -0.00057
Cs7 -0.00286 -0.00160 0.00019
Cs8 0.00043 0.00027 0.00011
Cs9 0.00001 -0.00060 -0.00060
Cs10 0.00003 0.00005 0.00006
Cs11 -0.00243 -0.00024 -0.00040
Cs12 -0.00007 0.00002 0.00005
Cs13 0.00012 -0.00045 0.00019
Cs14 0.00401 0.00200 -0.00019
Cs15 0.00003 0.00041 -0.00106

O19 moved by 0.00045 0.01499 0.00000; energy -123985.969237
O1 -0.00119 0.00122 -0.00077
O2 0.00340 0.00405 -0.00074
O3 -0.00029 0.00050 -0.00227
O4 0.00086 0.00317 -0.00130
O5 -0.00115 0.00526 -0.00180
O6 -0.00082 0.00126 -0.00063
O7 -0.00750 0.00030 -0.00138
O8 -0.00057 0.00103 0.00020
O9 -0.00151 0.00109 0.00069
O10 -0.00033 0.00380 0.00349
O11 0.00254 -0.00167 0.00312
O12 -0.00006 0.00072 0.00108
O13 -0.00023 -0.00471 -0.00024
O14 0.01899 0.02021 -0.04715
O15 0.00080 -0.00086 -0.00098
O16 0.00085 -0.00108 -0.00018
O17 -0.05496 -0.00012 0.00297
O18 -0.00058 0.00042 0.00029
O19 0.05938 -0.44354 0.00611
O20 0.00102 0.00139 -0.00790
O21 0.00047 -0.00071 -0.00048
O22 0.02294 0.02356 0.04282
O23 -0.00002 0.00236 -0.00101
O24 -0.00068 0.00060 0.00128
Na1 0.00039 0.00062 -0.00021
Na2 0.00236 0.01065 0.00461
Na3 -0.00253 -0.00371 -0.00213
P1 0.00167 -0.00351 0.00048
V1 -0.04457 0.38581 -0.00163
V2 -0.00108 -0.00143 -0.00134
As1 -0.00022 -0.00362 0.00561
Nb1 0.00267 -0.00744 -0.00068
Nb2 -0.00089 0.00159 -0.00043
Cs1 -0.00018 0.00602 -0.00033
Cs2 0.00138 -0.00380 -0.00307
Cs3 0.00029 -0.00025 0.00009
Cs4 0.00231 -0.00473 0.00350
Cs5 -0.00239 0.00508 0.00085
Cs6 0.00041 -0.00076 -0.00118
Cs7 -0.00029 -0.00509 0.00086
Cs8 0.00046 -0.00020 0.00062
Cs9 -0.00185 -0.00449 0.00151
Cs10 -0.00006 0.00045 0.00035
Cs11 -0.00058 0.00591 -0.00185
Cs12 -0.00015 -0.00035 0.00015
Cs13 0.00098 0.00092 0.00139
Cs14 -0.00005 0.00223 0.00007
Cs15 0.00056 0.00181 -0.00242

O19 moved by -0.00045 -0.01499 0.00000; energy -123985.969403
O1 -0.00151 -0.00258 -0.00158
O2 -0.00389 -0.00395 0.00000
O3 -0.00034 -0.00063 0.00147
O4 0.00001 -0.00102 0.00073
O5 0.00019 -0.00639 0.00225
O6 -0.00351 -0.00172 0.00042
O7 0.00692 -0.00311 -0.00046
O8 -0.00019 -0.00024 -0.00071
O9 -0.00051 -0.00072 -0.00329
O10 0.00065 -0.00263 -0.00189
O11 -0.00171 0.00220 -0.00085
O12 0.00003 -0.00059 0.00087
O13 -0.00088 0.00421 -0.00063
O14 -0.01629 -0.01981 0.04874
O15 -0.00023 0.00145 -0.00085
O16 -0.00013 0.00179 -0.00028
O17 0.05342 -0.00104 -0.00270
O18 -0.00051 0.00136 -0.00012
O19 -0.05360 0.41157 -0.00658
O20 -0.00110 -0.00304 0.00713
O21 0.00092 0.00032 0.00107
O22 -0.02252 -0.02383 -0.03875
O23 -0.00018 -0.00495 0.00037
O24 -0.00003 0.00144 0.00035
Na1 0.00015 -0.00053 -0.00003
Na2 -0.00240 -0.01033 -0.00342
Na3 0.00236 0.00424 0.00182
P1 0.00202 0.00284 0.00156
V1 0.03771 -0.35270 -0.00081
V2 0.00089 -0.00094 0.00169
As1 0.00420 0.00596 -0.00290
Nb1 0.00007 0.00777 0.00096
Nb2 -0.00153 -0.00177 0.00114
Cs1 0.00184 -0.00591 0.00074
Cs2 -0.00179 0.00423 0.00241
Cs3 0.00001 0.00082 -0.00009
Cs4 -0.00288 0.00455 -0.00283
Cs5 0.00237 -0.00610 -0.00104
Cs6 0.00045 0.00121 -0.00021
Cs7 -0.00109 0.00411 -0.00070
Cs8 -0.00061 0.00085 -0.00115
Cs9 0.00243 0.00420 -0.00244
Cs10 0.00014 -0.00049 0.00063
Cs11 0.00044 -0.00490 0.00136
Cs12 0.00001 0.00050 0.00021
Cs13 0.00032 -0.00196 -0.00145
Cs14 -0.00027 -0.00237 -0.00054
Cs15 0.00015 -0.00139 0.00041

O19 moved by 0.00408 0.00006 0.01443; energy -123985.971872
O1 -0.00117 0.00016 0.00035
O2 0.00038 0.00049 -0.00273
O3 -0.00013 -0.00035 0.00299
O4 0.00049 0.00163 0.00055
O5 0.00035 -0.00038 -0.00054
O6 -0.00325 -0.00112 0.00132
O7 0.00414 -0.00513 -0.00393
O8 -0.00037 0.00086 0.00025
O9 -0.00162 0.00143 0.00126
O10 0.00019 0.00196 -0.00365
O11 0.00152 0.00185 0.00284
O12 0.00011 0.00038 0.00346
O13 0.00046 -0.00327 0.00173
O14 0.00382 -0.02055 -0.00830
O15 0.00009 0.00065 0.00000
O16 0.00042 -0.00022 0.00101
O17 -0.00033 -0.00611 -0.00379
O18 -0.00100 0.00040 0.00207
O19 -0.03365 0.02147 -0.07890
O20 -0.00132 -0.00536 0.00598
O21 0.00045 -0.00092 0.00101
O22 -0.00967 0.02471 -0.01184
O23 -0.00004 -0.00283 0.00055
O24 -0.00094 0.00165 0.00288
Na1 0.00012 0.00003 -0.00137
Na2 0.00571 0.00102 0.01119
Na3 -0.00052 0.00031 -0.00021
P1 0.00215 -0.00224 -0.00216
V1 0.02414 -0.01825 0.07504
V2 -0.00008 -0.00169 -0.00222
As1 0.00380 0.00468 -0.00324
Nb1 -0.00097 0.00223 0.00622
Nb2 -0.00081 0.00082 -0.00307
Cs1 0.00664 0.00187 0.00607
Cs2 0.00026 0.00013 -0.00016
Cs3 0.00013 0.00034 -0.00125
Cs4 -0.00061 0.00024 0.00069
Cs5 0.00203 -0.00065 0.00097
Cs6 0.00032 -0.00033 -0.00187
Cs7 -0.00003 0.00065 0.00251
Cs8 -0.00050 0.00085 -0.00119
Cs9 0.00054 -0.00005 -0.00027
Cs10 0.00016 -0.00004 -0.00099
Cs11 -0.00077 -0.00048 0.00423
Cs12 -0.00007 0.00011 -0.00093
Cs13 0.00063 0.00005 -0.00135
Cs14 -0.00152 -0.00047 0.00185
Cs15 0.00035 -0.00056 -0.00305

O19 moved by -0.00408 -0.00006 -0.01443; energy -123985.971892
O1 -0.00153 -0.00158 -0.00271
O2 -0.00078 -0.00048 0.00202
O3 -0.00051 0.00020 -0.00376
O4 0.00036 0.00046 -0.00110
O5 -0.00139 -0.00084 0.00105
O6 -0.00111 0.00062 -0.00153
O7 -0.00460 0.00216 0.00204
O8 -0.00039 -0.00004 -0.00078
O9 -0.00039 -0.00109 -0.00392
O10 0.00010 -0.00088 0.00527
O11 -0.00070 -0.00126 -0.00057
O12 -0.00014 -0.00027 -0.00153
O13 -0.00157 0.00288 -0.00262
O14 -0.00163 0.02110 0.01147
O15 0.00048 -0.00004 -0.00184
O16 0.00029 0.00097 -0.00146
O17 0.00059 0.00539 0.00401
O18 -0.00009 0.00139 -0.00190
O19 0.03204 -0.01986 0.07709
O20 0.00120 0.00353 -0.00660
O21 0.00095 0.00055 -0.00039
O22 0.00937 -0.02480 0.01464
O23 -0.00014 0.00013 -0.00125
O24 0.00023 0.00039 -0.00127
Na1 0.00041 0.00006 0.00113
Na2 -0.00486 -0.00068 -0.00904
Na3 0.00042 0.00025 -0.00003
P1 0.00155 0.00165 0.00422
V1 -0.02487 0.01661 -0.07697
V2 -0.00010 -0.00070 0.00257
As1 0.00023 -0.00218 0.00591
Nb1 0.00371 -0.00169 -0.00599
Nb2 -0.00162 -0.00106 0.00382
Cs1 -0.00531 -0.00189 -0.00589
Cs2 -0.00071 0.00035 -0.00041
Cs3 0.00016 0.00023 0.00125
Cs4 -0.00003 -0.00034 -0.00012
Cs5 -0.00196 -0.00040 -0.00118
Cs6 0.00054 0.00082 0.00050
Cs7 -0.00137 -0.00090 -0.00246
Cs8 0.00033 -0.00017 0.00065
Cs9 0.00009 -0.00016 -0.00072
Cs10 -0.00008 -0.00001 0.00198
Cs11 0.00075 0.00147 -0.00481
Cs12 -0.00007 0.00004 0.00129
Cs13 0.00066 -0.00113 0.00127
Cs14 0.00111 0.00022 -0.00233
Cs15 0.00036 0.00094 0.00103

O20 moved by 0.01500 0.00000 0.00000; energy -123985.971645
O1 -0.00091 -0.00068 -0.00145
O2 0.00184 0.00071 0.00119
O3 -0.01365 -0.00257 0.00078
O4 0.00051 0.00095 -0.00027
O5 0.00039 -0.00106 -0.00098
O6 0.02013 0.02004 -0.02016
O7 0.00394 -0.00204 -0.00340
O8 0.00010 -0.00017 0.00028
O9 -0.00096 0.00017 -0.00121
O10 0.00015 0.00046 -0.00011
O11 0.00457 0.00359 0.00279
O12 0.00052 -0.00017 0.00222
O13 -0.00058 -0.00013 -0.00083
O14 0.00109 0.00014 0.00119
O15 0.00336 -0.00104 -0.00170
O16 -0.00007 0.00031 -0.00087
O17 -0.00196 -0.00078 0.00132
O18 -0.00010 0.00146 0.00083
O19 -0.00186 0.00076 -0.00123
O20 -0.11538 -0.09730 0.09805
O21 0.00054 -0.00008 0.00007
O22 -0.00114 0.00018 0.00071
O23 -0.01308 -0.00239 0.00245
O24 -0.00065 0.00099 0.00117
Na1 0.00054 0.00011 -0.00154
Na2 0.00864 0.00607 -0.00557
Na3 0.00025 0.00095 -0.00028
P1 0.00127 -0.00024 0.00060
V1 0.00189 -0.00009 -0.00065
V2 -0.00425 -0.00225 -0.00217
As1 0.10365 0.07291 -0.07205
Nb1 -0.00222 0.00152 0.00187
Nb2 -0.00059 -0.00033 0.00066
Cs1 0.00091 -0.00003 0.00000
Cs2 -0.00094 -0.00121 -0.00148
Cs3 0.00054 0.00037 -0.00043
Cs4 -0.00029 0.00000 0.00044
Cs5 0.00362 -0.00060 -0.00035
Cs6 0.00054 0.00026 -0.00028
Cs7 0.00192 0.00069 0.00090
Cs8 -0.00298 0.00145 -0.00154
Cs9 0.00033 -0.00010 -0.00014
Cs10 -0.00094 0.00114 0.00206
Cs11 -0.00010 0.00046 0.00025
Cs12 -0.00070 -0.00081 0.00107
Cs13 0.00049 -0.00057 0.00000
Cs14 -0.00094 -0.00005 -0.00014
Cs15 0.00259 -0.00102 -0.00202

O20 moved by -0.01500 0.00000 0.00000; energy -123985.971649
O1 -0.00180 -0.00073 -0.00090
O2 -0.00223 -0.00068 -0.00192
O3 0.01307 0.00254 -0.00184
O4 0.00033 0.00116 -0.00029
O5 -0.00143 -0.00013 0.00146
O6 -0.02509 -0.02108 0.02051
O7 -0.00442 -0.00095 0.00149
O8 -0.00087 0.00097 -0.00079
O9 -0.00106 0.00018 -0.00142
O10 0.00015 0.00065 0.00167
O11 -0.00374 -0.00297 -0.00048
O12 -0.00056 0.00028 -0.00025
O13 -0.00052 -0.00031 -0.00008
O14 0.00112 0.00017 0.00158
O15 -0.00278 0.00166 -0.00012
O16 0.00080 0.00043 0.00042
O17 0.00177 0.00009 -0.00114
O18 -0.00101 0.00033 -0.00063
O19 0.00166 -0.00146 0.00041
O20 0.11497 0.09724 -0.10042
O21 0.00086 -0.00028 0.00053
O22 0.00093 -0.00052 0.00234
O23 0.01294 -0.00001 -0.00323
O24 -0.00005 0.00103 0.00042
Na1 0.00004 -0.00002 0.00130
Na2 -0.00851 -0.00526 0.00612
Na3 -0.00033 -0.00041 0.00000
P1 0.00245 -0.00037 0.00143
V1 -0.00293 0.00110 -0.00140
V2 0.00406 -0.00017 0.00246
As1 -0.09905 -0.07253 0.07681
Nb1 0.00494 -0.00099 -0.00155
Nb2 -0.00186 0.00012 0.00009
Cs1 0.00085 0.00015 0.00049
Cs2 0.00047 0.00167 0.00087
Cs3 -0.00021 0.00018 0.00044
Cs4 -0.00033 -0.00015 0.00018
Cs5 -0.00393 -0.00027 -0.00006
Cs6 0.00032 0.00021 -0.00107
Cs7 -0.00329 -0.00099 -0.00082
Cs8 0.00312 -0.00083 0.00104
Cs9 0.00029 -0.00015 -0.00083
Cs10 0.00099 -0.00118 -0.00110
Cs11 -0.00011 0.00059 -0.00060
Cs12 0.00053 0.00096 -0.00072
Cs13 0.00080 -0.00049 -0.00006
Cs14 0.00055 -0.00018 -0.00033
Cs15 -0.00186 0.00137 -0.00003

O20 moved by 0.00045 0.01499 0.00000; energy -123985.970640
O1 -0.00144 -0.00093 -0.00172
O2 0.00115 -0.00105 -0.00013
O3 -0.00217 -0.01106 -0.00960
O4 0.00031 0.00100 -0.00091
O5 -0.00216 -0.00110 0.00193
O6 0.01330 -0.00391 -0.00740
O7 0.00082 -0.00507 -0.00327
O8 -0.00159 0.00542 -0.00032
O9 -0.00086 -0.00040 -0.00185
O10 -0.00007 0.00039 0.00022
O11 0.00491 0.00389 0.00389
O12 -0.00020 -0.00027 0.00013
O13 -0.00063 -0.00010 -0.00092
O14 0.00179 0.00144 -0.00060
O15 -0.00144 0.00122 -0.00018
O16 -0.00012 0.00039 -0.00060
O17 -0.00122 0.00083 -0.00016
O18 0.00060 0.00062 0.00168
O19 -0.00094 0.00191 -0.00485
O20 -0.09786 -0.24431 0.17453
O21 0.00103 0.00104 -0.00025
O22 -0.00022 0.00353 0.00042
O23 0.00293 0.03725 -0.01763
O24 -0.00077 0.00043 0.00323
Na1 0.00057 0.00176 -0.00104
Na2 0.00684 0.01032 -0.00661
Na3 0.00243 -0.00364 -0.00188
P1 0.00186 0.00024 0.00215
V1 0.00039 -0.00359 0.00182
V2 -0.00141 -0.00625 -0.00322
As1 0.07469 0.19553 -0.13185
Nb1 0.00128 0.00406 0.00023
Nb2 -0.00044 -0.00156 -0.00009
Cs1 0.00096 0.00049 0.00092
Cs2 -0.00211 -0.00274 -0.00185
Cs3 0.00133 -0.00155 0.00209
Cs4 -0.00035 -0.00048 0.00058
Cs5 0.00029 0.00232 -0.00085
Cs6 0.00036 0.00031 0.00029
Cs7 -0.00068 0.00546 0.00252
Cs8 -0.00104 0.00379 -0.00152
Cs9 0.00034 -0.00054 -0.00026
Cs10 0.00007 0.00195 0.00018
Cs11 -0.00022 0.00097 0.00043
Cs12 -0.00077 -0.00145 0.00120
Cs13 0.00057 -0.00071 0.00002
Cs14 -0.00040 -0.00095 0.00032
Cs15 0.00028 0.00508 0.00081

O20 moved by -0.00045 -0.01499 0.00000; energy -123985.970624
O1 -0.00126 -0.00047 -0.00065
O2 -0.00155 0.00110 -0.00058
O3 0.00159 0.01116 0.00862
O4 0.00054 0.00112 0.00036
O5 0.00113 -0.00006 -0.00144
O6 -0.01778 0.00362 0.00725
O7 -0.00132 0.00210 0.00141
O8 0.00085 -0.00458 -0.00020
O9 -0.00115 0.00075 -0.00079
O10 0.00038 0.00073 0.00139
O11 -0.00404 -0.00333 -0.00161
O12 0.00017 0.00040 0.00179
O13 -0.00047 -0.00035 0.00004
O14 0.00042 -0.00113 0.00335
O15 0.00198 -0.00063 -0.00165
O16 0.00082 0.00035 0.00015
O17 0.00098 -0.00153 0.00036
O18 -0.00167 0.00115 -0.00150
O19 0.00073 -0.00263 0.00401
O20 0.10356 0.25091 -0.18694
O21 0.00036 -0.00139 0.00086
O22 0.00000 -0.00388 0.00254
O23 -0.00317 -0.04127 0.01754
O24 0.00006 0.00159 -0.00157
Na1 -0.00003 -0.00164 0.00080
Na2 -0.00644 -0.00953 0.00702
Na3 -0.00259 0.00417 0.00165
P1 0.00184 -0.00087 -0.00008
V1 -0.00138 0.00462 -0.00382
V2 0.00121 0.00385 0.00355
As1 -0.07691 -0.20139 0.14631
Nb1 0.00145 -0.00359 0.00002
Nb2 -0.00197 0.00134 0.00080
Cs1 0.00080 -0.00036 -0.00044
Cs2 0.00170 0.00316 0.00126
Cs3 -0.00105 0.00208 -0.00212
Cs4 -0.00027 0.00034 0.00003
Cs5 -0.00026 -0.00329 0.00057
Cs6 0.00050 0.00016 -0.00165
Cs7 -0.00072 -0.00589 -0.00264
Cs8 0.00090 -0.00311 0.00099
Cs9 0.00027 0.00028 -0.00071
Cs10 0.00000 -0.00196 0.00081
Cs11 0.00001 0.00008 -0.00079
Cs12 0.00063 0.00157 -0.00084
Cs13 0.00072 -0.00035 -0.00009
Cs14 0.00000 0.00073 -0.00079
Cs15 0.00041 -0.00415 -0.00256

O20 moved by 0.00408 0.00006 0.01443; energy -123985.971070
O1 -0.00104 -0.00085 0.00098
O2 0.00256 0.00075 0.00015
O3 -0.00807 -0.01799 0.03630
O4 0.00059 0.00033 0.00197
O5 -0.00233 0.00057 -0.00173
O6 -0.01014 -0.00114 -0.01162
O7 -0.00232 -0.00021 0.00029
O8 0.00040 -0.00135 -0.00148
O9 -0.00093 0.00086 0.00086
O10 -0.00001 0.00066 0.00482
O11 -0.00045 -0.00139 -0.00372
O12 0.00131 -0.00015 0.00385
O13 0.00014 -0.00105 0.00335
O14 0.00015 -0.00051 0.00472
O15 0.00042 -0.00027 -0.00320
O16 -0.00020 0.00059 0.00110
O17 0.00173 -0.00133 0.00052
O18 0.00123 0.00242 -0.00179
O19 0.00098 -0.00729 0.00521
O20 0.06600 0.14631 -0.21917
O21 0.00027 -0.00102 0.00214
O22 -0.00091 -0.00113 -0.00102
O23 -0.00219 -0.01112 -0.01145
O24 -0.00126 0.00350 0.00379
Na1 -0.00246 -0.00229 -0.00272
Na2 -0.00376 -0.00443 0.00962
Na3 -0.00034 0.00019 0.00293
P1 0.00151 -0.00013 -0.00332
V1 -0.00135 0.00650 -0.00264
V2 -0.00088 0.00000 0.00483
As1 -0.04357 -0.11349 0.17934
Nb1 0.00196 -0.00181 -0.00220
Nb2 -0.00010 -0.00047 -0.00441
Cs1 0.00008 0.00035 -0.00229
Cs2 -0.00046 0.00025 0.00283
Cs3 -0.00152 0.00266 -0.00140
Cs4 -0.00092 -0.00005 -0.00177
Cs5 0.00049 -0.00089 0.00386
Cs6 0.00096 0.00071 -0.00417
Cs7 -0.00052 0.00073 0.00584
Cs8 0.00008 -0.00038 0.00396
Cs9 0.00062 0.00014 -0.00262
Cs10 0.00185 -0.00143 -0.00022
Cs11 0.00044 0.00048 -0.00256
Cs12 0.00084 0.00108 -0.00046
Cs13 0.00040 -0.00063 -0.00138
Cs14 0.00006 0.00021 -0.00072
Cs15 0.00072 0.00350 0.00481

O20 moved by -0.00408 -0.00006 -0.01443; energy -123985.971098
O1 -0.00167 -0.00056 -0.00335
O2 -0.00299 -0.00071 -0.00086
O3 0.00722 0.01732 -0.03576
O4 0.00026 0.00179 -0.00254
O5 0.00132 -0.00176 0.00225
O6 0.00590 0.00077 0.01121
O7 0.00185 -0.00274 -0.00214
O8 -0.00116 0.00218 0.00095
O9 -0.00108 -0.00051 -0.00350
O10 0.00033 0.00045 -0.00322
O11 0.00125 0.00195 0.00602
O12 -0.00133 0.00027 -0.00194
O13 -0.00124 0.00061 -0.00425
O14 0.00206 0.00080 -0.00196
O15 0.00015 0.00088 0.00138
O16 0.00091 0.00014 -0.00157
O17 -0.00197 0.00063 -0.00032
O18 -0.00232 -0.00062 0.00194
O19 -0.00118 0.00665 -0.00607
O20 -0.06159 -0.14084 0.21351
O21 0.00112 0.00064 -0.00154
O22 0.00072 0.00077 0.00409
O23 0.00199 0.00857 0.01056
O24 0.00055 -0.00145 -0.00219
Na1 0.00298 0.00236 0.00249
Na2 0.00391 0.00507 -0.00877
Na3 0.00023 0.00033 -0.00323
P1 0.00220 -0.00048 0.00540
V1 0.00034 -0.00552 0.00057
V2 0.00069 -0.00240 -0.00448
As1 0.04301 0.10880 -0.17204
Nb1 0.00077 0.00229 0.00244
Nb2 -0.00232 0.00025 0.00517
Cs1 0.00169 -0.00023 0.00277
Cs2 0.00002 0.00019 -0.00348
Cs3 0.00181 -0.00208 0.00142
Cs4 0.00031 -0.00009 0.00240
Cs5 -0.00057 -0.00005 -0.00420
Cs6 -0.00009 -0.00023 0.00278
Cs7 -0.00087 -0.00133 -0.00619
Cs8 -0.00017 0.00103 -0.00449
Cs9 -0.00001 -0.00038 0.00166
Cs10 -0.00176 0.00139 0.00123
Cs11 -0.00066 0.00057 0.00222
Cs12 -0.00098 -0.00093 0.00085
Cs13 0.00089 -0.00043 0.00133
Cs14 -0.00046 -0.00043 0.00023
Cs15 -0.00003 -0.00298 -0.00678

O21 moved by 0.01500 0.00000 0.00000; energy -123985.971995
O1 0.00231 -0.00094 -0.00051
O2 -0.00108 0.00090 0.00017
O3 -0.00147 0.00137 -0.00103
O4 0.00620 0.00439 -0.00001
O5 -0.00066 -0.00076 -0.00001
O6 -0.00323 -0.00041 0.00049
O7 -0.00036 -0.00115 -0.00116
O8 0.00238 -0.00120 -0.00146
O9 -0.00048 0.00086 -0.00117
O10 -0.00178 0.00051 0.00015
O11 0.00023 0.00020 0.00063
O12 0.00235 0.00141 0.00108
O13 -0.00976 -0.00216 -0.01502
O14 0.00315 0.00097 0.00039
O15 0.00158 0.00022 -0.00033
O16 0.00799 0.02068 -0.00228
O17 0.00070 -0.00146 0.00065
O18 -0.00013 0.00019 -0.00035
O19 0.00008 -0.00058 -0.00072
O20 -0.00021 -0.00053 -0.00075
O21 -0.06965 -0.09265 0.01840
O22 -0.00011 -0.00034 0.00131
O23 -0.00133 -0.00054 -0.00161
O24 -0.01667 -0.00054 0.01609
Na1 0.00089 -0.00075 -0.00025
Na2 -0.00008 0.00008 0.00070
Na3 -0.00009 0.00043 0.00039
P1 -0.00351 -0.00449 0.00129
V1 -0.00164 0.00087 -0.00030
V2 -0.00141 0.00008 0.00035
As1 0.00389 0.00016 0.00204
Nb1 0.00269 -0.00027 0.00060
Nb2 0.07553 0.07323 -0.00731
Cs1 0.00136 -0.00050 0.00031
Cs2 -0.00019 0.00026 -0.00055
Cs3 0.00490 0.00113 -0.00341
Cs4 0.00067 0.00037 -0.00218
Cs5 0.00003 -0.00056 -0.00007
Cs6 0.00232 -0.00160 -0.00070
Cs7 -0.00100 -0.00018 0.00030
Cs8 -0.00060 -0.00001 0.00008
Cs9 0.00182 -0.00011 -0.00089
Cs10 -0.00046 -0.00068 -0.00030
Cs11 -0.00076 0.00001 0.00039
Cs12 -0.00087 0.00148 -0.00231
Cs13 -0.00448 0.00198 -0.00021
Cs14 0.00007 0.00003 0.00049
Cs15 0.00088 0.00058 -0.00137

O21 moved by -0.01500 0.00000 0.00000; energy -123985.971980
O1 -0.00500 -0.00044 -0.00185
O2 0.00066 -0.00085 -0.00090
O3 0.00083 -0.00149 0.00025
O4 -0.00530 -0.00221 -0.00055
O5 -0.00036 -0.00042 0.00050
O6 -0.00111 -0.00006 -0.00069
O7 -0.00012 -0.00180 -0.00071
O8 -0.00313 0.00198 0.00092
O9 -0.00156 -0.00048 -0.00146
O10 0.00209 0.00061 0.00143
O11 0.00059 0.00037 0.00164
O12 -0.00237 -0.00127 0.00085
O13 0.00852 0.00182 0.01382
O14 -0.00094 -0.00069 0.00240
O15 -0.00101 0.00039 -0.00150
O16 -0.00701 -0.02040 0.00190
O17 -0.00092 0.00074 -0.00045
O18 -0.00097 0.00158 0.00053
O19 -0.00028 -0.00012 -0.00010
O20 0.00011 -0.00121 0.00004
O21 0.06988 0.09192 -0.01754
O22 -0.00010 -0.00002 0.00172
O23 0.00113 -0.00210 0.00092
O24 0.01577 0.00271 -0.01436
Na1 -0.00032 0.00081 0.00000
Na2 -0.00009 0.00026 0.00034
Na3 -0.00003 0.00011 -0.00065
P1 0.00721 0.00378 0.00078
V1 0.00063 0.00015 -0.00176
V2 0.00122 -0.00244 -0.00001
As1 0.00011 0.00225 0.00064
Nb1 0.00005 0.00075 -0.00033
Nb2 -0.07676 -0.07294 0.00809
Cs1 0.00043 0.00060 0.00018
Cs2 -0.00025 0.00019 -0.00005
Cs3 -0.00441 -0.00049 0.00314
Cs4 -0.00121 -0.00049 0.00285
Cs5 0.00005 -0.00045 -0.00019
Cs6 -0.00146 0.00195 -0.00068
Cs7 -0.00040 -0.00015 -0.00024
Cs8 0.00045 0.00068 -0.00061
Cs9 -0.00139 -0.00009 0.00006
Cs10 0.00052 0.00062 0.00127
Cs11 0.00052 0.00103 -0.00074
Cs12 0.00063 -0.00130 0.00260
Cs13 0.00575 -0.00301 0.00014
Cs14 -0.00048 -0.00024 -0.00095
Cs15 -0.00016 -0.00017 -0.00067

O21 moved by 0.00045 0.01499 0.00000; energy -123985.969493
O1 -0.00384 0.00290 -0.00090
O2 0.00056 0.00089 -0.00032
O3 -0.00040 0.00322 -0.00273
O4 0.00376 0.00295 -0.00053
O5 -0.00086 -0.00189 0.00053
O6 -0.00278 0.00072 -0.00035
O7 -0.00071 0.00065 -0.00103
O8 0.00088 -0.00428 -0.00278
O9 -0.00115 0.00545 -0.00039
O10 -0.00064 0.00266 0.00622
O11 0.00005 0.00020 0.00064
O12 0.00047 0.00291 0.00008
O13 -0.01347 0.01059 -0.05202
O14 0.00114 -0.00253 0.00180
O15 0.00107 -0.00044 -0.00043
O16 0.05517 -0.00463 0.00847
O17 -0.00064 -0.00155 -0.00015
O18 -0.00234 -0.00068 0.00362
O19 0.00001 -0.00086 -0.00120
O20 0.00005 0.00034 -0.00127
O21 -0.08978 -0.39535 0.03551
O22 0.00015 -0.00058 0.00153
O23 -0.00068 -0.00082 -0.00172
O24 -0.02556 0.03142 0.03664
Na1 0.00212 -0.00467 -0.00081
Na2 -0.00007 -0.00030 0.00068
Na3 -0.00005 0.00084 0.00034
P1 0.00312 -0.00663 0.00193
V1 -0.00055 0.00132 -0.00124
V2 0.00012 0.00367 -0.00177
As1 0.00297 -0.00009 0.00358
Nb1 0.00120 -0.00121 -0.00304
Nb2 0.06927 0.34260 -0.02970
Cs1 0.00267 -0.00372 0.00146
Cs2 -0.00023 0.00072 0.00001
Cs3 -0.00025 0.00335 0.00191
Cs4 -0.00036 0.00563 -0.00239
Cs5 0.00003 -0.00092 0.00005
Cs6 -0.00002 0.00429 0.00130
Cs7 -0.00069 -0.00054 0.00005
Cs8 -0.00027 -0.00044 0.00027
Cs9 0.00252 0.00552 -0.00143
Cs10 -0.00117 -0.00455 -0.00143
Cs11 -0.00145 -0.00341 0.00119
Cs12 0.00172 0.00357 0.00143
Cs13 -0.00069 0.00159 0.00014
Cs14 -0.00084 0.00110 0.00214
Cs15 0.00047 0.00094 -0.00388

O21 moved by -0.00045 -0.01499 0.00000; energy -123985.969364
O1 0.00109 -0.00437 -0.00147
O2 -0.00095 -0.00088 -0.00041
O3 -0.00022 -0.00341 0.00189
O4 -0.00292 -0.00093 -0.00001
O5 -0.00017 0.00071 -0.00003
O6 -0.00157 -0.00123 0.00014
O7 0.00023 -0.00362 -0.00083
O8 -0.00165 0.00515 0.00229
O9 -0.00080 -0.00515 -0.00227
O10 0.00094 -0.00161 -0.00460
O11 0.00078 0.00037 0.00165
O12 -0.00052 -0.00286 0.00182
O13 0.01273 -0.01090 0.05224
O14 0.00107 0.00288 0.00095
O15 -0.00052 0.00107 -0.00140
O16 -0.05568 0.00584 -0.00919
O17 0.00042 0.00087 0.00035
O18 0.00127 0.00250 -0.00347
O19 -0.00021 0.00020 0.00040
O20 -0.00015 -0.00210 0.00055
O21 0.09890 0.42154 -0.03819
O22 -0.00037 0.00022 0.00150
O23 0.00050 -0.00187 0.00105
O24 0.02543 -0.02968 -0.03582
Na1 -0.00163 0.00477 0.00061
Na2 -0.00009 0.00064 0.00035
Na3 -0.00007 -0.00031 -0.00062
P1 0.00060 0.00615 0.00016
V1 -0.00046 -0.00034 -0.00079
V2 -0.00030 -0.00613 0.00211
As1 0.00103 0.00257 -0.00086
Nb1 0.00152 0.00172 0.00329
Nb2 -0.07929 -0.37073 0.03362
Cs1 -0.00095 0.00386 -0.00103
Cs2 -0.00021 -0.00027 -0.00062
Cs3 0.00063 -0.00275 -0.00202
Cs4 -0.00021 -0.00574 0.00312
Cs5 0.00005 -0.00010 -0.00031
Cs6 0.00093 -0.00273 -0.00260
Cs7 -0.00070 0.00022 0.00001
Cs8 0.00011 0.00113 -0.00082
Cs9 -0.00197 -0.00575 0.00050
Cs10 0.00129 0.00453 0.00248
Cs11 0.00128 0.00448 -0.00159
Cs12 -0.00194 -0.00339 -0.00113
Cs13 0.00208 -0.00272 -0.00020
Cs14 0.00044 -0.00135 -0.00264
Cs15 0.00025 -0.00057 0.00187

O21 moved by 0.00408 0.00006 0.01443; energy -123985.972179
O1 -0.00081 -0.00048 -0.00395
O2 -0.00036 0.00096 0.00144
O3 -0.00024 -0.00151 0.00051
O4 0.00188 0.00311 -0.00476
O5 -0.00107 -0.00140 0.00206
O6 -0.00224 -0.00112 0.00134
O7 -0.00059 -0.00042 0.00037
O8 -0.00087 0.00334 0.00268
O9 -0.00040 -0.00030 -0.00319
O10 -0.00037 0.00264 0.00364
O11 0.00115 0.00102 0.00348
O12 -0.00002 -0.00156 -0.00307
O13 -0.00857 -0.01851 -0.01123
O14 0.00125 -0.00189 0.00350
O15 0.00025 0.00102 0.00014
O16 -0.00334 0.00974 -0.00622
O17 0.00045 -0.00157 0.00183
O18 -0.00054 0.00170 -0.00070
O19 0.00004 -0.00116 0.00018
O20 -0.00031 -0.00130 0.00143
O21 -0.00177 0.00683 -0.04608
O22 0.00075 0.00042 0.00391
O23 0.00004 -0.00192 0.00168
O24 0.00546 0.00850 -0.01042
Na1 0.00030 0.00038 0.00067
Na2 -0.00012 0.00022 -0.00063
Na3 -0.00014 0.00030 -0.00158
P1 0.00051 -0.00201 0.00720
V1 -0.00144 0.00143 -0.00416
V2 -0.00060 -0.00432 -0.00121
As1 0.00216 0.00265 -0.00125
Nb1 0.00234 -0.00060 -0.00391
Nb2 0.01307 -0.00706 0.06231
Cs1 0.00066 0.00008 0.00020
Cs2 -0.00016 0.00017 -0.00229
Cs3 -0.00329 0.00000 0.00595
Cs4 -0.00135 -0.00024 0.00022
Cs5 0.00003 -0.00056 -0.00149
Cs6 0.00088 0.00130 0.00220
Cs7 -0.00089 -0.00048 -0.00127
Cs8 -0.00006 0.00092 -0.00153
Cs9 0.00005 0.00016 0.00280
Cs10 -0.00015 0.00002 0.00107
Cs11 0.00007 0.00062 0.00030
Cs12 -0.00172 0.00141 -0.00024
Cs13 -0.00051 0.00008 0.00231
Cs14 0.00010 0.00030 -0.00166
Cs15 0.00052 -0.00092 -0.00261

O21 moved by -0.00408 -0.00006 -0.01443; energy -123985.972164
O1 -0.00188 -0.00090 0.00161
O2 -0.00005 -0.00091 -0.00215
O3 -0.00039 0.00140 -0.00129
O4 -0.00102 -0.00097 0.00420
O5 0.00004 0.00022 -0.00157
O6 -0.00210 0.00066 -0.00155
O7 0.00010 -0.00252 -0.00224
O8 0.00010 -0.00257 -0.00323
O9 -0.00164 0.00069 0.00056
O10 0.00066 -0.00151 -0.00204
O11 -0.00033 -0.00045 -0.00120
O12 -0.00001 0.00172 0.00503
O13 0.00731 0.01783 0.01004
O14 0.00098 0.00217 -0.00074
O15 0.00031 -0.00042 -0.00197
O16 0.00449 -0.00906 0.00593
O17 -0.00066 0.00084 -0.00163
O18 -0.00056 0.00007 0.00092
O19 -0.00024 0.00046 -0.00100
O20 0.00021 -0.00044 -0.00215
O21 0.00234 -0.00955 0.04691
O22 -0.00096 -0.00079 -0.00088
O23 -0.00022 -0.00072 -0.00237
O24 -0.00634 -0.00639 0.01244
Na1 0.00026 -0.00033 -0.00093
Na2 -0.00004 0.00012 0.00167
Na3 0.00002 0.00024 0.00132
P1 0.00320 0.00134 -0.00520
V1 0.00041 -0.00040 0.00211
V2 0.00043 0.00198 0.00152
As1 0.00183 -0.00024 0.00394
Nb1 0.00041 0.00106 0.00417
Nb2 -0.01498 0.00940 -0.06211
Cs1 0.00111 0.00002 0.00030
Cs2 -0.00028 0.00028 0.00169
Cs3 0.00379 0.00062 -0.00609
Cs4 0.00089 0.00014 0.00065
Cs5 0.00005 -0.00045 0.00123
Cs6 -0.00003 -0.00098 -0.00360
Cs7 -0.00051 0.00015 0.00133
Cs8 -0.00009 -0.00025 0.00099
Cs9 0.00053 -0.00037 -0.00373
Cs10 0.00021 -0.00009 -0.00012
Cs11 -0.00030 0.00040 -0.00063
Cs12 0.00148 -0.00124 0.00050
Cs13 0.00179 -0.00112 -0.00237
Cs14 -0.00050 -0.00052 0.00119
Cs15 0.00019 0.00134 0.00058

O22 moved by 0.01500 0.00000 0.00000; energy -123985.971401
O1 -0.00119 -0.00083 -0.00014
O2 0.00305 -0.00035 -0.00036
O3 -0.00051 0.00019 0.00024
O4 0.00033 0.00073 0.00085
O5 0.00513 0.00641 -0.00273
O6 -0.00337 -0.00015 -0.00061
O7 0.00010 -0.00284 -0.00176
O8 0.00089 0.00265 0.00049
O9 -0.00117 0.00051 -0.00023
O10 -0.00019 0.00044 -0.00251
O11 0.01033 -0.00144 0.01150
O12 0.00011 0.00003 0.00261
O13 0.00039 -0.00085 -0.00095
O14 -0.02075 -0.01800 0.01658
O15 0.00430 -0.00013 -0.00165
O16 -0.00022 0.00037 0.00066
O17 0.02636 0.00572 0.01642
O18 -0.00146 -0.00013 0.00317
O19 -0.01372 0.02285 -0.00642
O20 -0.00109 -0.00094 -0.00092
O21 0.00069 0.00007 0.00119
O22 -0.14784 -0.07738 -0.14747
O23 -0.00211 0.00067 0.00087
O24 -0.00066 0.00141 0.00226
Na1 0.00032 0.00028 -0.00094
Na2 0.00354 0.00623 0.00124
Na3 0.00816 0.00325 0.00374
P1 0.00193 -0.00033 -0.00107
V1 0.13927 0.05798 0.10980
V2 -0.00545 -0.00379 -0.00693
As1 0.00356 -0.00034 0.00099
Nb1 -0.00304 -0.00242 0.00479
Nb2 -0.00058 -0.00068 -0.00104
Cs1 -0.00114 -0.00125 -0.00121
Cs2 -0.00152 0.00297 0.00359
Cs3 0.00031 0.00001 -0.00125
Cs4 -0.00207 0.00142 -0.00111
Cs5 -0.00236 -0.00211 0.00212
Cs6 0.00041 0.00028 -0.00128
Cs7 0.00193 -0.00305 0.00167
Cs8 -0.00068 0.00034 -0.00064
Cs9 0.00118 0.00057 -0.00046
Cs10 -0.00003 0.00028 -0.00028
Cs11 0.00132 -0.00010 -0.00074
Cs12 -0.00025 -0.00014 -0.00047
Cs13 0.00043 -0.00073 -0.00167
Cs14 -0.00496 0.00146 0.00267
Cs15 0.00230 0.00082 -0.00260

O22 moved by -0.01500 0.00000 0.00000; energy -123985.971403
O1 -0.00152 -0.00057 -0.00222
O2 -0.00342 0.00038 -0.00036
O3 -0.00012 -0.00033 -0.00105
O4 0.00052 0.00139 -0.00141
O5 -0.00612 -0.00749 0.00320
O6 -0.00096 -0.00033 0.00040
O7 -0.00059 -0.00015 -0.00010
O8 -0.00165 -0.00181 -0.00101
O9 -0.00084 -0.00016 -0.00241
O10 0.00050 0.00068 0.00410
O11 -0.00943 0.00197 -0.00910
O12 -0.00015 0.00009 -0.00067
O13 -0.00149 0.00040 0.00001
O14 0.02310 0.01853 -0.01373
O15 -0.00370 0.00074 -0.00019
O16 0.00093 0.00037 -0.00111
O17 -0.02679 -0.00670 -0.01683
O18 0.00035 0.00191 -0.00297
O19 0.01362 -0.02347 0.00582
O20 0.00099 -0.00079 0.00019
O21 0.00070 -0.00045 -0.00058
O22 0.14791 0.07903 0.15499
O23 0.00191 -0.00334 -0.00157
O24 -0.00004 0.00063 -0.00065
Na1 0.00022 -0.00020 0.00070
Na2 -0.00356 -0.00602 -0.00016
Na3 -0.00775 -0.00222 -0.00346
P1 0.00178 -0.00029 0.00312
V1 -0.14134 -0.05939 -0.11664
V2 0.00523 0.00138 0.00721
As1 0.00042 0.00278 0.00171
Nb1 0.00574 0.00287 -0.00449
Nb2 -0.00184 0.00046 0.00180
Cs1 0.00288 0.00138 0.00168
Cs2 0.00092 -0.00247 -0.00416
Cs3 -0.00001 0.00056 0.00125
Cs4 0.00143 -0.00157 0.00172
Cs5 0.00241 0.00111 -0.00238
Cs6 0.00045 0.00018 -0.00009
Cs7 -0.00331 0.00272 -0.00161
Cs8 0.00053 0.00034 0.00010
Cs9 -0.00055 -0.00082 -0.00051
Cs10 0.00011 -0.00032 0.00126
Cs11 -0.00151 0.00115 0.00038
Cs12 0.00010 0.00028 0.00083
Cs13 0.00087 -0.00033 0.00159
Cs14 0.00470 -0.00169 -0.00319
Cs15 -0.00158 -0.00043 0.00062

O22 moved by 0.00045 0.01499 0.00000; energy -123985.971548
O1 -0.00113 -0.00064 -0.00023
O2 -0.00097 0.00135 -0.00164
O3 -0.00016 0.00151 0.00129
O4 0.00043 0.00092 0.00052
O5 0.00558 0.00422 -0.00333
O6 -0.00325 0.00147 0.00017
O7 -0.00140 0.00198 -0.00039
O8 0.00014 -0.00165 0.00136
O9 -0.00115 0.00065 -0.00039
O10 0.00005 0.00055 -0.00243
O11 -0.00088 -0.00145 -0.00056
O12 0.00014 0.00017 0.00237
O13 -0.00012 -0.00076 0.00070
O14 -0.01606 -0.02043 0.01230
O15 0.00038 -0.00057 -0.00073
O16 0.00020 0.00029 0.00054
O17 0.01977 -0.01251 -0.00734
O18 -0.00082 0.00060 0.00116
O19 0.01047 0.02360 0.02156
O20 0.00026 0.00283 -0.00147
O21 0.00053 -0.00058 0.00101
O22 -0.08194 -0.12590 -0.13039
O23 -0.00143 0.00452 0.00448
O24 -0.00061 0.00150 0.00176
Na1 0.00015 -0.00011 -0.00073
Na2 0.00374 0.00002 0.00401
Na3 0.00305 0.00705 0.00259
P1 0.00181 -0.00067 -0.00071
V1 0.05955 0.12517 0.09557
V2 -0.00003 0.00147 -0.00011
As1 0.00351 -0.00528 0.00046
Nb1 -0.00047 -0.00500 0.00459
Nb2 -0.00096 0.00015 -0.00141
Cs1 -0.00033 -0.00141 -0.00071
Cs2 0.00296 0.00171 -0.00097
Cs3 0.00000 0.00040 -0.00128
Cs4 -0.00067 0.00122 0.00032
Cs5 -0.00178 -0.00223 0.00169
Cs6 0.00043 0.00016 -0.00125
Cs7 0.00070 -0.00740 0.00145
Cs8 -0.00037 -0.00054 -0.00067
Cs9 0.00060 0.00070 -0.00007
Cs10 0.00011 -0.00015 -0.00013
Cs11 0.00108 -0.00082 -0.00143
Cs12 0.00002 0.00014 -0.00078
Cs13 0.00050 -0.00058 -0.00118
Cs14 -0.00209 0.00243 0.00172
Cs15 0.00048 0.00185 -0.00128

O22 moved by -0.00045 -0.01499 0.00000; energy -123985.971553
O1 -0.00157 -0.00077 -0.00212
O2 0.00053 -0.00131 0.00091
O3 -0.00047 -0.00163 -0.00206
O4 0.00042 0.00119 -0.00108
O5 -0.00653 -0.00537 0.00379
O6 -0.00111 -0.00194 -0.00037
O7 0.00091 -0.00491 -0.00148
O8 -0.00089 0.00245 -0.00188
O9 -0.00086 -0.00030 -0.00225
O10 0.00026 0.00056 0.00400
O11 0.00169 0.00202 0.00282
O12 -0.00017 -0.00006 -0.00042
O13 -0.00098 0.00032 -0.00158
O14 0.01842 0.02075 -0.00941
O15 0.00019 0.00118 -0.00110
O16 0.00052 0.00045 -0.00099
O17 -0.01984 0.01180 0.00765
O18 -0.00028 0.00119 -0.00098
O19 -0.01099 -0.02451 -0.02303
O20 -0.00037 -0.00455 0.00077
O21 0.00086 0.00020 -0.00040
O22 0.08304 0.12558 0.13642
O23 0.00124 -0.00715 -0.00511
O24 -0.00010 0.00055 -0.00013
Na1 0.00038 0.00019 0.00049
Na2 -0.00371 -0.00020 -0.00289
Na3 -0.00282 -0.00633 -0.00255
P1 0.00190 0.00005 0.00275
V1 -0.06243 -0.12384 -0.10068
V2 -0.00014 -0.00383 0.00046
As1 0.00052 0.00767 0.00220
Nb1 0.00317 0.00545 -0.00429
Nb2 -0.00147 -0.00036 0.00213
Cs1 0.00209 0.00151 0.00118
Cs2 -0.00342 -0.00119 0.00040
Cs3 0.00029 0.00017 0.00127
Cs4 0.00004 -0.00133 0.00028
Cs5 0.00187 0.00119 -0.00194
Cs6 0.00043 0.00031 -0.00013
Cs7 -0.00208 0.00713 -0.00142
Cs8 0.00021 0.00121 0.00012
Cs9 0.00002 -0.00093 -0.00090
Cs10 -0.00003 0.00010 0.00111
Cs11 -0.00129 0.00185 0.00108
Cs12 -0.00016 0.00001 0.00114
Cs13 0.00079 -0.00048 0.00110
Cs14 0.00169 -0.00265 -0.00219
Cs15 0.00023 -0.00146 -0.00070

O22 moved by 0.00408 0.00006 0.01443; energy -123985.969836
O1 -0.00083 -0.00097 0.00207
O2 0.00156 0.00037 -0.00321
O3 -0.00041 0.00067 0.00272
O4 0.00037 0.00013 0.00294
O5 0.00360 0.00455 -0.00618
O6 -0.00475 0.00107 -0.00006
O7 -0.00094 -0.00124 -0.00388
O8 0.00094 0.00271 0.00152
O9 -0.00135 0.00116 0.00165
O10 -0.00046 0.00018 -0.00360
O11 0.01316 -0.00225 0.00883
O12 0.00038 0.00007 0.00552
O13 0.00089 -0.00154 0.00398
O14 -0.01014 -0.01110 0.04107
O15 0.00184 -0.00083 -0.00078
O16 -0.00067 0.00048 0.00250
O17 0.04677 -0.00989 -0.01053
O18 -0.00090 -0.00078 0.00564
O19 -0.01218 0.04513 -0.01262
O20 -0.00111 -0.00188 -0.00286
O21 0.00049 -0.00010 0.00299
O22 -0.18033 -0.14070 -0.31705
O23 -0.00236 0.00641 0.00371
O24 -0.00183 0.00279 0.00776
Na1 -0.00025 0.00070 -0.00270
Na2 0.00019 0.00803 0.00933
Na3 0.00355 0.00199 0.00787
P1 0.00186 -0.00036 -0.00499
V1 0.14135 0.10689 0.27817
V2 -0.00456 -0.00299 -0.00794
As1 0.00568 -0.00420 -0.00050
Nb1 -0.00129 -0.00272 0.00726
Nb2 0.00050 -0.00143 -0.00718
Cs1 -0.00233 -0.00279 -0.00256
Cs2 0.00297 0.00021 0.00528
Cs3 -0.00007 -0.00038 -0.00353
Cs4 -0.00301 0.00311 -0.00265
Cs5 0.00018 -0.00014 0.00571
Cs6 0.00052 0.00039 -0.00286
Cs7 0.00090 -0.00481 0.00555
Cs8 -0.00091 0.00011 -0.00034
Cs9 0.00220 0.00246 -0.00290
Cs10 0.00046 0.00065 -0.00205
Cs11 0.00256 -0.00198 -0.00328
Cs12 0.00001 -0.00041 -0.00240
Cs13 0.00014 -0.00097 -0.00401
Cs14 -0.00409 0.00104 0.00598
Cs15 0.00172 0.00313 -0.00738

O22 moved by -0.00408 -0.00006 -0.01443; energy -123985.969687
O1 -0.00189 -0.00043 -0.00444
O2 -0.00198 -0.00035 0.00251
O3 -0.00023 -0.00082 -0.00353
O4 0.00049 0.00200 -0.00351
O5 -0.00473 -0.00582 0.00670
O6 0.00042 -0.00156 -0.00016
O7 0.00046 -0.00173 0.00201
O8 -0.00168 -0.00188 -0.00207
O9 -0.00066 -0.00082 -0.00430
O10 0.00078 0.00094 0.00529
O11 -0.01232 0.00278 -0.00661
O12 -0.00041 0.00005 -0.00360
O13 -0.00201 0.00110 -0.00485
O14 0.01263 0.01169 -0.03919
O15 -0.00127 0.00145 -0.00107
O16 0.00140 0.00026 -0.00296
O17 -0.04795 0.00955 0.01121
O18 -0.00018 0.00257 -0.00549
O19 0.01252 -0.04667 0.01245
O20 0.00102 0.00013 0.00211
O21 0.00089 -0.00028 -0.00239
O22 0.19192 0.15144 0.33868
O23 0.00217 -0.00908 -0.00443
O24 0.00112 -0.00075 -0.00613
Na1 0.00078 -0.00061 0.00247
Na2 -0.00024 -0.00794 -0.00820
Na3 -0.00277 -0.00075 -0.00745
P1 0.00185 -0.00025 0.00706
V1 -0.15507 -0.11731 -0.29993
V2 0.00437 0.00059 0.00834
As1 -0.00169 0.00666 0.00323
Nb1 0.00407 0.00326 -0.00710
Nb2 -0.00293 0.00122 0.00791
Cs1 0.00414 0.00296 0.00305
Cs2 -0.00349 0.00028 -0.00583
Cs3 0.00037 0.00094 0.00354
Cs4 0.00242 -0.00329 0.00326
Cs5 -0.00013 -0.00089 -0.00598
Cs6 0.00034 0.00007 0.00149
Cs7 -0.00232 0.00464 -0.00550
Cs8 0.00076 0.00057 -0.00018
Cs9 -0.00160 -0.00274 0.00192
Cs10 -0.00037 -0.00069 0.00304
Cs11 -0.00280 0.00306 0.00293
Cs12 -0.00016 0.00055 0.00277
Cs13 0.00117 -0.00008 0.00397
Cs14 0.00383 -0.00130 -0.00650
Cs15 -0.00101 -0.00275 0.00548

O23 moved by 0.01500 0.00000 0.00000; energy -123985.971659
O1 -0.00049 -0.00054 -0.00152
O2 0.00153 -0.00057 0.00124
O3 -0.01289 0.00187 -0.00068
O4 0.00133 0.00179 0.00036
O5 0.00286 0.00023 -0.00278
O6 0.02093 -0.02977 -0.00742
O7 0.00004 -0.00112 -0.00115
O8 0.00650 -0.00568 0.00089
O9 -0.00095 0.00032 -0.00124
O10 0.00020 0.00059 0.00046
O11 0.00093 -0.00032 0.00051
O12 0.00123 0.00058 0.00155
O13 -0.00057 -0.00025 -0.00046
O14 0.00103 0.00008 0.00155
O15 0.00461 -0.00019 -0.00157
O16 -0.00022 0.00017 -0.00101
O17 -0.00185 0.00032 0.00147
O18 -0.00033 0.00019 0.00079
O19 -0.00032 -0.00027 -0.00029
O20 -0.01305 0.00243 0.00115
O21 -0.00054 -0.00074 0.00079
O22 -0.00212 -0.00145 -0.00026
O23 -0.11369 0.12969 0.03471
O24 -0.00076 0.00069 0.00077
Na1 0.00063 0.00005 -0.00025
Na2 0.00026 0.00008 0.00066
Na3 0.00789 -0.00300 -0.00372
P1 0.00061 -0.00113 0.00093
V1 0.00159 0.00061 -0.00052
V2 -0.00450 0.00397 0.00021
As1 0.10239 -0.09544 -0.02579
Nb1 -0.00142 -0.00098 0.00093
Nb2 -0.00016 0.00049 0.00055
Cs1 0.00089 0.00001 0.00007
Cs2 0.00120 -0.00117 -0.00138
Cs3 0.00248 -0.00070 0.00010
Cs4 -0.00031 -0.00001 -0.00001
Cs5 -0.00063 0.00080 -0.00161
Cs6 0.00078 0.00000 -0.00051
Cs7 0.00200 -0.00076 0.00057
Cs8 -0.00607 -0.00195 -0.00106
Cs9 0.00028 -0.00010 -0.00031
Cs10 -0.00068 0.00127 0.00179
Cs11 -0.00011 0.00049 -0.00008
Cs12 -0.00219 -0.00119 0.00288
Cs13 0.00026 -0.00023 -0.00021
Cs14 -0.00079 0.00001 -0.00016
Cs15 0.00220 0.00077 -0.00095

O23 moved by -0.01500 0.00000 0.00000; energy -123985.971664
O1 -0.00222 -0.00086 -0.00084
O2 -0.00193 0.00061 -0.00197
O3 0.01230 -0.00220 -0.00027
O4 -0.00048 0.00032 -0.00092
O5 -0.00388 -0.00139 0.00322
O6 -0.02595 0.03008 0.00742
O7 -0.00054 -0.00183 -0.00072
O8 -0.00720 0.00642 -0.00138
O9 -0.00107 0.00003 -0.00140
O10 0.00010 0.00052 0.00111
O11 -0.00012 0.00088 0.00176
O12 -0.00127 -0.00046 0.00040
O13 -0.00053 -0.00020 -0.00043
O14 0.00118 0.00022 0.00122
O15 -0.00402 0.00079 -0.00026
O16 0.00094 0.00057 0.00056
O17 0.00165 -0.00103 -0.00129
O18 -0.00078 0.00159 -0.00059
O19 0.00012 -0.00044 -0.00052
O20 0.01297 -0.00447 -0.00182
O21 0.00193 0.00037 -0.00018
O22 0.00190 0.00109 0.00329
O23 0.11295 -0.13443 -0.03565
O24 0.00006 0.00133 0.00082
Na1 -0.00006 0.00004 0.00002
Na2 -0.00040 0.00028 0.00036
Na3 -0.00755 0.00305 0.00301
P1 0.00310 0.00050 0.00110
V1 -0.00262 0.00041 -0.00153
V2 0.00431 -0.00630 0.00011
As1 -0.09761 0.10027 0.02915
Nb1 0.00414 0.00144 -0.00063
Nb2 -0.00229 -0.00070 0.00020
Cs1 0.00087 0.00012 0.00041
Cs2 -0.00189 0.00155 0.00067
Cs3 -0.00214 0.00123 -0.00003
Cs4 -0.00031 -0.00014 0.00063
Cs5 0.00067 -0.00182 0.00136
Cs6 0.00008 0.00047 -0.00084
Cs7 -0.00339 0.00042 -0.00053
Cs8 0.00601 0.00263 0.00051
Cs9 0.00034 -0.00015 -0.00066
Cs10 0.00074 -0.00131 -0.00082
Cs11 -0.00010 0.00056 -0.00027
Cs12 0.00204 0.00134 -0.00255
Cs13 0.00104 -0.00083 0.00014
Cs14 0.00039 -0.00023 -0.00031
Cs15 -0.00149 -0.00036 -0.00107

O23 moved by 0.00045 0.01499 0.00000; energy -123985.969584
O1 -0.00180 -0.00132 -0.00051
O2 -0.00039 -0.00119 -0.00042
O3 -0.00086 0.01182 0.02093
O4 -0.00047 -0.00052 -0.00065
O5 -0.00138 -0.00346 0.00241
O6 -0.02186 0.00034 0.00327
O7 0.00042 -0.00257 -0.00257
O8 -0.00501 0.00368 -0.00185
O9 -0.00077 0.00009 -0.00075
O10 0.00013 0.00035 0.00154
O11 0.00034 0.00327 0.00209
O12 0.00006 -0.00158 0.00246
O13 -0.00043 -0.00010 0.00009
O14 0.00065 -0.00026 0.00269
O15 -0.00030 0.00290 -0.00128
O16 0.00043 0.00100 0.00018
O17 0.00113 0.00052 0.00023
O18 -0.00044 0.00315 -0.00169
O19 -0.00049 0.00331 -0.00186
O20 -0.00167 0.03923 -0.01061
O21 0.00145 0.00031 -0.00053
O22 0.00183 0.00556 0.00888
O23 0.13468 -0.39786 -0.09564
O24 -0.00036 0.00345 0.00139
Na1 -0.00185 -0.00208 -0.00147
Na2 -0.00243 -0.00312 0.00311
Na3 -0.00304 0.00626 0.00206
P1 0.00248 0.00140 -0.00064
V1 -0.00266 -0.00366 -0.00494
V2 0.00106 -0.00721 0.00107
As1 -0.09925 0.33438 0.07463
Nb1 0.00145 0.00322 -0.00014
Nb2 -0.00146 -0.00161 -0.00012
Cs1 0.00074 -0.00015 0.00013
Cs2 -0.00183 0.00277 -0.00066
Cs3 -0.00023 0.00445 0.00125
Cs4 -0.00043 0.00019 0.00002
Cs5 0.00217 -0.00308 0.00187
Cs6 0.00050 0.00113 -0.00242
Cs7 -0.00073 0.00418 0.00122
Cs8 -0.00130 0.00312 -0.00026
Cs9 0.00045 0.00013 -0.00068
Cs10 0.00154 -0.00220 -0.00078
Cs11 0.00003 0.00029 -0.00046
Cs12 -0.00086 0.00226 0.00100
Cs13 0.00085 -0.00111 0.00006
Cs14 -0.00003 -0.00086 -0.00080
Cs15 -0.00002 -0.00883 -0.00081

O23 moved by -0.00045 -0.01499 0.00000; energy -123985.969762
O1 -0.00091 -0.00009 -0.00185
O2 0.00000 0.00122 -0.00030
O3 0.00019 -0.01171 -0.02115
O4 0.00132 0.00262 0.00009
O5 0.00031 0.00227 -0.00189
O6 0.01719 -0.00095 -0.00344
O7 -0.00090 -0.00042 0.00069
O8 0.00426 -0.00279 0.00132
O9 -0.00124 0.00025 -0.00188
O10 0.00017 0.00076 0.00008
O11 0.00052 -0.00270 0.00020
O12 -0.00009 0.00169 -0.00053
O13 -0.00067 -0.00035 -0.00096
O14 0.00156 0.00057 0.00007
O15 0.00083 -0.00228 -0.00055
O16 0.00027 -0.00026 -0.00063
O17 -0.00137 -0.00121 -0.00003
O18 -0.00063 -0.00136 0.00187
O19 0.00029 -0.00402 0.00102
O20 0.00151 -0.03958 0.00942
O21 -0.00005 -0.00066 0.00113
O22 -0.00205 -0.00592 -0.00592
O23 -0.12312 0.36733 0.08666
O24 -0.00035 -0.00139 0.00027
Na1 0.00237 0.00217 0.00122
Na2 0.00223 0.00346 -0.00204
Na3 0.00334 -0.00602 -0.00264
P1 0.00124 -0.00201 0.00269
V1 0.00167 0.00467 0.00292
V2 -0.00126 0.00478 -0.00074
As1 0.09153 -0.30532 -0.06339
Nb1 0.00129 -0.00269 0.00038
Nb2 -0.00096 0.00136 0.00083
Cs1 0.00102 0.00028 0.00035
Cs2 0.00134 -0.00237 0.00003
Cs3 0.00053 -0.00389 -0.00123
Cs4 -0.00019 -0.00034 0.00059
Cs5 -0.00206 0.00208 -0.00211
Cs6 0.00037 -0.00065 0.00104
Cs7 -0.00067 -0.00447 -0.00120
Cs8 0.00118 -0.00238 -0.00027
Cs9 0.00016 -0.00038 -0.00029
Cs10 -0.00144 0.00217 0.00175
Cs11 -0.00024 0.00077 0.00010
Cs12 0.00070 -0.00213 -0.00062
Cs13 0.00044 0.00005 -0.00012
Cs14 -0.00037 0.00062 0.00033
Cs15 0.00074 0.00915 -0.00124

O23 moved by 0.00408 0.00006 0.01443; energy -123985.971967
O1 -0.00037 -0.00047 0.00028
O2 0.00190 -0.00086 0.00075
O3 -0.00640 0.02726 0.00801
O4 0.00164 0.00190 0.00250
O5 -0.00302 -0.00171 0.00184
O6 -0.00158 -0.00441 -0.01399
O7 -0.00074 -0.00254 -0.00141
O8 0.00223 -0.00170 -0.00342
O9 -0.00104 0.00096 0.00031
O10 0.00016 0.00066 0.00450
O11 -0.00089 -0.00023 -0.00211
O12 0.00172 0.00115 0.00264
O13 0.00000 -0.00101 0.00294
O14 0.00022 -0.00050 0.00456
O15 0.00161 0.00064 -0.00291
O16 -0.00036 0.00028 0.00046
O17 0.00101 0.00016 0.00102
O18 0.00091 0.00138 -0.00240
O19 0.00013 -0.00098 0.00044
O20 -0.00083 -0.01686 -0.01163
O21 -0.00087 -0.00163 0.00281
O22 0.00053 0.00406 0.00478
O23 0.00312 -0.05488 -0.07564
O24 -0.00118 0.00263 0.00257
Na1 -0.00164 -0.00153 -0.00095
Na2 0.00087 0.00082 0.00106
Na3 -0.00114 0.00131 0.00586
P1 0.00057 -0.00169 -0.00183
V1 -0.00184 -0.00026 -0.00523
V2 -0.00152 0.00026 0.00477
As1 0.00208 0.04328 0.07575
Nb1 0.00176 0.00237 -0.00296
Nb2 0.00028 0.00100 -0.00352
Cs1 0.00037 0.00035 -0.00160
Cs2 -0.00078 -0.00024 0.00231
Cs3 0.00181 -0.00024 0.00575
Cs4 -0.00065 -0.00005 -0.00184
Cs5 -0.00092 0.00001 0.00078
Cs6 0.00108 0.00017 -0.00355
Cs7 -0.00086 0.00138 -0.00212
Cs8 -0.00113 0.00003 0.00329
Cs9 0.00035 0.00003 -0.00232
Cs10 0.00102 -0.00069 0.00083
Cs11 0.00020 0.00059 -0.00200
Cs12 0.00110 0.00043 0.00052
Cs13 0.00015 -0.00006 -0.00118
Cs14 -0.00004 -0.00067 -0.00104
Cs15 0.00096 0.00008 0.00232

O23 moved by -0.00408 -0.00006 -0.01443; energy -123985.971976
O1 -0.00232 -0.00093 -0.00265
O2 -0.00233 0.00091 -0.00146
O3 0.00568 -0.02684 -0.00861
O4 -0.00077 0.00024 -0.00305
O5 0.00201 0.00054 -0.00133
O6 -0.00256 0.00377 0.01378
O7 0.00026 -0.00039 -0.00043
O8 -0.00299 0.00253 0.00288
O9 -0.00098 -0.00061 -0.00295
O10 0.00015 0.00046 -0.00290
O11 0.00171 0.00079 0.00439
O12 -0.00174 -0.00101 -0.00073
O13 -0.00110 0.00056 -0.00383
O14 0.00199 0.00079 -0.00178
O15 -0.00104 -0.00004 0.00109
O16 0.00106 0.00046 -0.00093
O17 -0.00124 -0.00087 -0.00081
O18 -0.00199 0.00040 0.00255
O19 -0.00033 0.00030 -0.00124
O20 0.00079 0.01497 0.01105
O21 0.00224 0.00125 -0.00219
O22 -0.00074 -0.00445 -0.00175
O23 -0.00403 0.05366 0.07544
O24 0.00047 -0.00060 -0.00098
Na1 0.00219 0.00162 0.00072
Na2 -0.00102 -0.00046 -0.00006
Na3 0.00113 -0.00087 -0.00616
P1 0.00312 0.00105 0.00391
V1 0.00084 0.00129 0.00317
V2 0.00132 -0.00265 -0.00442
As1 0.00223 -0.04227 -0.07415
Nb1 0.00096 -0.00190 0.00321
Nb2 -0.00269 -0.00119 0.00427
Cs1 0.00140 -0.00023 0.00208
Cs2 0.00020 0.00062 -0.00300
Cs3 -0.00126 0.00064 -0.00521
Cs4 0.00003 -0.00009 0.00245
Cs5 0.00098 -0.00100 -0.00108
Cs6 -0.00022 0.00029 0.00217
Cs7 -0.00054 -0.00169 0.00198
Cs8 0.00099 0.00064 -0.00382
Cs9 0.00026 -0.00028 0.00136
Cs10 -0.00095 0.00066 0.00018
Cs11 -0.00042 0.00045 0.00165
Cs12 -0.00125 -0.00030 -0.00013
Cs13 0.00114 -0.00099 0.00112
Cs14 -0.00036 0.00045 0.00056
Cs15 -0.00024 0.00033 -0.00432

O24 moved by 0.01500 0.00000 0.00000; energy -123985.971407
O1 0.00251 -0.00122 -0.00083
O2 -0.00041 -0.00001 -0.00098
O3 -0.00285 -0.00131 -0.00164
O4 0.00101 -0.00017 0.00068
O5 -0.00031 -0.00043 -0.00067
O6 -0.00346 -0.00005 0.00022
O7 -0.00017 -0.00162 -0.00179
O8 -0.00007 0.00287 -0.00025
O9 0.00370 -0.00589 0.00109
O10 -0.00018 0.00038 -0.00042
O11 -0.00037 -0.00043 -0.00145
O12 0.00310 -0.00133 0.00097
O13 -0.01553 0.01504 -0.02214
O14 0.00182 0.00055 0.00156
O15 0.00355 -0.00062 -0.00018
O16 0.02750 -0.00669 -0.00896
O17 -0.00076 -0.00023 -0.00058
O18 0.00860 0.00375 -0.00906
O19 0.00005 -0.00067 -0.00106
O20 -0.00035 -0.00128 -0.00121
O21 -0.01548 -0.02517 0.01104
O22 -0.00041 -0.00042 0.00008
O23 -0.00051 -0.00132 -0.00108
O24 -0.14686 0.11532 0.13208
Na1 0.01231 -0.00709 -0.00461
Na2 -0.00009 0.00025 0.00137
Na3 0.00001 0.00006 0.00070
P1 -0.00406 0.00501 0.00176
V1 0.00014 0.00093 0.00001
V2 -0.00438 -0.00402 0.00623
As1 0.00380 0.00140 0.00278
Nb1 0.00143 0.00020 0.00187
Nb2 0.13066 -0.08324 -0.10313
Cs1 0.00190 -0.00020 -0.00093
Cs2 -0.00028 0.00002 0.00032
Cs3 0.00088 -0.00268 -0.00013
Cs4 0.00103 0.00008 0.00050
Cs5 0.00007 -0.00031 0.00053
Cs6 0.00325 0.00303 -0.00214
Cs7 -0.00070 -0.00013 0.00060
Cs8 -0.00063 0.00056 0.00032
Cs9 -0.00160 0.00110 0.00011
Cs10 -0.00211 -0.00282 -0.00273
Cs11 -0.00181 -0.00037 0.00057
Cs12 -0.00156 0.00115 -0.00146
Cs13 -0.00495 -0.00188 -0.00135
Cs14 -0.00054 0.00012 0.00149
Cs15 0.00313 -0.00024 0.00189

O24 moved by -0.01500 0.00000 0.00000; energy -123985.971418
O1 -0.00519 -0.00019 -0.00153
O2 0.00000 0.00005 0.00026
O3 0.00221 0.00120 0.00087
O4 -0.00016 0.00228 -0.00124
O5 -0.00072 -0.00076 0.00116
O6 -0.00088 -0.00043 -0.00043
O7 -0.00032 -0.00134 -0.00009
O8 -0.00069 -0.00204 -0.00028
O9 -0.00569 0.00618 -0.00370
O10 0.00049 0.00073 0.00201
O11 0.00118 0.00099 0.00371
O12 -0.00312 0.00143 0.00096
O13 0.01450 -0.01564 0.02124
O14 0.00038 -0.00025 0.00124
O15 -0.00295 0.00123 -0.00165
O16 -0.02679 0.00772 0.00888
O17 0.00054 -0.00047 0.00077
O18 -0.00961 -0.00194 0.00911
O19 -0.00025 -0.00002 0.00024
O20 0.00025 -0.00047 0.00050
O21 0.01694 0.02483 -0.01060
O22 0.00021 0.00006 0.00296
O23 0.00032 -0.00133 0.00041
O24 0.14607 -0.11587 -0.13428
Na1 -0.01104 0.00635 0.00389
Na2 -0.00007 0.00009 -0.00034
Na3 -0.00013 0.00048 -0.00097
P1 0.00773 -0.00559 0.00031
V1 -0.00114 0.00009 -0.00208
V2 0.00417 0.00160 -0.00584
As1 0.00018 0.00103 -0.00011
Nb1 0.00130 0.00029 -0.00160
Nb2 -0.13403 0.08630 0.10794
Cs1 -0.00012 0.00032 0.00140
Cs2 -0.00017 0.00043 -0.00093
Cs3 -0.00053 0.00326 0.00011
Cs4 -0.00163 -0.00023 0.00012
Cs5 0.00000 -0.00070 -0.00079
Cs6 -0.00238 -0.00258 0.00077
Cs7 -0.00070 -0.00020 -0.00054
Cs8 0.00048 0.00012 -0.00086
Cs9 0.00219 -0.00136 -0.00108
Cs10 0.00205 0.00276 0.00370
Cs11 0.00158 0.00142 -0.00092
Cs12 0.00140 -0.00101 0.00182
Cs13 0.00639 0.00086 0.00135
Cs14 0.00014 -0.00035 -0.00196
Cs15 -0.00240 0.00063 -0.00392

O24 moved by 0.00045 0.01499 0.00000; energy -123985.971314
O1 -0.00179 0.00118 -0.00253
O2 -0.00044 0.00016 0.00045
O3 0.00121 0.00658 0.00724
O4 0.00069 0.00480 -0.00156
O5 -0.00060 -0.00031 0.00099
O6 -0.00051 0.00062 0.00127
O7 -0.00023 -0.00176 -0.00016
O8 -0.00020 -0.00066 -0.00083
O9 -0.00607 0.00317 -0.00400
O10 0.00078 0.00123 -0.00007
O11 0.00061 0.00031 0.00240
O12 -0.00090 0.00341 0.00021
O13 0.01355 -0.02105 0.02365
O14 0.00052 -0.00041 0.00301
O15 0.00050 -0.00061 -0.00054
O16 -0.02810 -0.01110 -0.01044
O17 0.00028 -0.00048 0.00099
O18 -0.00182 -0.00232 0.00108
O19 -0.00011 -0.00077 0.00023
O20 -0.00008 -0.00146 0.00219
O21 -0.00155 0.02969 0.00888
O22 0.00028 0.00028 0.00321
O23 -0.00043 0.00109 0.00138
O24 0.11252 -0.16424 -0.14877
Na1 -0.00542 0.00967 0.00328
Na2 0.00004 0.00044 -0.00032
Na3 0.00013 0.00015 -0.00079
P1 0.00395 -0.00646 0.00202
V1 -0.00082 0.00087 -0.00315
V2 -0.00007 0.00022 -0.00129
As1 -0.00026 -0.00081 -0.00583
Nb1 0.00165 0.00025 -0.00074
Nb2 -0.08500 0.15436 0.11928
Cs1 0.00054 0.00122 0.00144
Cs2 -0.00035 0.00004 -0.00099
Cs3 -0.00278 -0.00434 0.00362
Cs4 -0.00123 -0.00159 -0.00066
Cs5 -0.00011 -0.00030 -0.00114
Cs6 -0.00150 -0.00602 0.00172
Cs7 -0.00073 -0.00031 -0.00078
Cs8 0.00024 -0.00023 -0.00112
Cs9 0.00138 -0.00266 -0.00112
Cs10 -0.00305 0.00218 0.00061
Cs11 0.00018 0.00228 0.00023
Cs12 0.00103 -0.00227 0.00195
Cs13 0.00377 0.00290 0.00174
Cs14 0.00015 -0.00036 -0.00201
Cs15 0.00014 0.00335 -0.00422

O24 moved by -0.00045 -0.01499 0.00000; energy -123985.971290
O1 -0.00093 -0.00259 0.00017
O2 0.00004 -0.00012 -0.00117
O3 -0.00184 -0.00677 -0.00812
O4 0.00017 -0.00271 0.00100
O5 -0.00043 -0.00088 -0.00049
O6 -0.00385 -0.00111 -0.00149
O7 -0.00026 -0.00118 -0.00171
O8 -0.00055 0.00145 0.00030
O9 0.00409 -0.00281 0.00138
O10 -0.00048 -0.00012 0.00171
O11 0.00021 0.00026 -0.00011
O12 0.00088 -0.00330 0.00172
O13 -0.01444 0.02043 -0.02445
O14 0.00169 0.00070 -0.00024
O15 0.00006 0.00122 -0.00129
O16 0.02871 0.01174 0.00982
O17 -0.00050 -0.00023 -0.00079
O18 0.00068 0.00411 -0.00087
O19 -0.00009 0.00009 -0.00105
O20 -0.00002 -0.00027 -0.00292
O21 0.00269 -0.02999 -0.00792
O22 -0.00048 -0.00064 -0.00016
O23 0.00024 -0.00377 -0.00209
O24 -0.10985 0.16496 0.14505
Na1 0.00666 -0.01007 -0.00388
Na2 -0.00021 -0.00011 0.00135
Na3 -0.00026 0.00040 0.00052
P1 -0.00024 0.00586 0.00005
V1 -0.00020 0.00013 0.00109
V2 -0.00010 -0.00258 0.00160
As1 0.00428 0.00324 0.00857
Nb1 0.00107 0.00024 0.00098
Nb2 0.07863 -0.15231 -0.11313
Cs1 0.00122 -0.00112 -0.00097
Cs2 -0.00009 0.00041 0.00038
Cs3 0.00306 0.00494 -0.00360
Cs4 0.00060 0.00146 0.00127
Cs5 0.00018 -0.00072 0.00087
Cs6 0.00234 0.00634 -0.00304
Cs7 -0.00066 -0.00002 0.00083
Cs8 -0.00040 0.00091 0.00058
Cs9 -0.00076 0.00243 0.00015
Cs10 0.00309 -0.00229 0.00035
Cs11 -0.00039 -0.00124 -0.00059
Cs12 -0.00117 0.00244 -0.00158
Cs13 -0.00242 -0.00397 -0.00178
Cs14 -0.00055 0.00013 0.00153
Cs15 0.00057 -0.00297 0.00214

O24 moved by 0.00408 0.00006 0.01443; energy -123985.971376
O1 -0.00120 -0.00027 -0.00435
O2 0.00017 -0.00008 0.00167
O3 0.00065 0.00598 0.00217
O4 0.00092 0.00228 -0.00302
O5 -0.00113 -0.00118 0.00238
O6 -0.00034 0.00048 0.00058
O7 -0.00051 -0.00093 0.00110
O8 -0.00067 -0.00232 -0.00058
O9 0.00076 -0.00270 -0.00416
O10 0.00056 0.00084 0.00407
O11 -0.00057 0.00070 0.00412
O12 -0.00018 0.00110 -0.00443
O13 -0.00421 0.00207 0.02411
O14 -0.00005 -0.00090 0.00538
O15 0.00281 -0.00031 0.00003
O16 -0.02813 -0.01103 -0.02043
O17 0.00082 -0.00050 0.00209
O18 -0.00575 -0.00077 0.00039
O19 -0.00014 0.00001 0.00150
O20 0.00023 0.00129 0.00230
O21 0.01097 0.02758 -0.01248
O22 0.00121 0.00063 0.00764
O23 -0.00023 -0.00077 0.00125
O24 0.09077 -0.11574 -0.18339
Na1 0.00160 -0.00026 0.00561
Na2 0.00061 -0.00020 -0.00215
Na3 0.00065 0.00099 -0.00218
P1 0.00079 0.00034 0.00930
V1 -0.00176 -0.00016 -0.00705
V2 0.00009 0.00137 -0.00229
As1 -0.00067 -0.00077 -0.00232
Nb1 0.00169 0.00032 -0.00437
Nb2 -0.06935 0.09397 0.17797
Cs1 -0.00105 0.00210 -0.00317
Cs2 -0.00074 0.00072 -0.00227
Cs3 0.00094 0.00205 0.00414
Cs4 -0.00156 -0.00126 -0.00185
Cs5 -0.00058 -0.00090 -0.00261
Cs6 0.00049 -0.00191 0.00322
Cs7 -0.00073 -0.00030 -0.00171
Cs8 0.00044 -0.00026 -0.00094
Cs9 0.00180 -0.00215 -0.00180
Cs10 -0.00349 -0.00145 0.00424
Cs11 0.00106 0.00190 -0.00158
Cs12 -0.00056 0.00048 0.00333
Cs13 0.00257 0.00049 0.00420
Cs14 0.00029 -0.00042 -0.00324
Cs15 0.00072 -0.00017 -0.00035

O24 moved by -0.00408 -0.00006 -0.01443; energy -123985.971362
O1 -0.00150 -0.00113 0.00201
O2 -0.00058 0.00011 -0.00241
O3 -0.00127 -0.00617 -0.00292
O4 -0.00008 -0.00016 0.00248
O5 0.00011 0.00001 -0.00191
O6 -0.00401 -0.00097 -0.00078
O7 0.00003 -0.00204 -0.00298
O8 -0.00009 0.00315 0.00007
O9 -0.00280 0.00308 0.00152
O10 -0.00026 0.00027 -0.00251
O11 0.00142 -0.00013 -0.00184
O12 0.00013 -0.00098 0.00641
O13 0.00284 -0.00225 -0.02487
O14 0.00226 0.00121 -0.00264
O15 -0.00230 0.00093 -0.00186
O16 0.02871 0.01154 0.01978
O17 -0.00105 -0.00020 -0.00191
O18 0.00465 0.00254 -0.00014
O19 -0.00006 -0.00071 -0.00233
O20 -0.00033 -0.00308 -0.00302
O21 -0.00947 -0.02793 0.01299
O22 -0.00143 -0.00099 -0.00468
O23 0.00005 -0.00188 -0.00193
O24 -0.08692 0.11337 0.18239
Na1 -0.00106 0.00035 -0.00585
Na2 -0.00080 0.00055 0.00322
Na3 -0.00079 -0.00046 0.00194
P1 0.00295 -0.00099 -0.00730
V1 0.00077 0.00119 0.00506
V2 -0.00026 -0.00377 0.00259
As1 0.00468 0.00322 0.00498
Nb1 0.00103 0.00017 0.00468
Nb2 0.06263 -0.08983 -0.17395
Cs1 0.00281 -0.00196 0.00366
Cs2 0.00031 -0.00028 0.00168
Cs3 -0.00062 -0.00146 -0.00421
Cs4 0.00094 0.00111 0.00248
Cs5 0.00067 -0.00011 0.00237
Cs6 0.00034 0.00231 -0.00459
Cs7 -0.00066 -0.00003 0.00179
Cs8 -0.00060 0.00094 0.00039
Cs9 -0.00118 0.00189 0.00085
Cs10 0.00351 0.00137 -0.00334
Cs11 -0.00128 -0.00084 0.00125
Cs12 0.00042 -0.00034 -0.00299
Cs13 -0.00114 -0.00150 -0.00422
Cs14 -0.00070 0.00019 0.00277
Cs15 -0.00003 0.00065 -0.00214

Na1 moved by 0.01500 0.00000 0.00000; energy -123985.972095
O1 -0.00506 -0.00008 -0.00327
O2 -0.00025 0.00005 -0.00035
O3 0.00531 0.00167 0.00062
O4 0.00118 0.00403 -0.00284
O5 -0.00049 -0.00071 0.00077
O6 -0.00541 -0.00047 -0.00115
O7 -0.00025 -0.00125 -0.00056
O8 0.00004 -0.00176 -0.00006
O9 0.00247 0.00052 -0.00556
O10 -0.00002 0.00047 0.00194
O11 0.00197 0.00073 0.00339
O12 0.00947 -0.00631 0.00085
O13 0.00016 -0.00073 0.00261
O14 0.00111 0.00017 0.00086
O15 -0.00337 0.00058 -0.00064
O16 -0.00453 -0.00013 -0.00108
O17 -0.00018 -0.00036 0.00013
O18 0.00485 0.00257 0.00123
O19 -0.00012 -0.00022 -0.00055
O20 0.00020 -0.00058 -0.00325
O21 0.00130 0.00167 0.00015
O22 -0.00005 -0.00029 0.00097
O23 0.00025 -0.00345 -0.00242
O24 0.01095 -0.00496 -0.00085
Na1 -0.05569 0.01362 0.00263
Na2 -0.00071 0.00002 0.00059
Na3 -0.00084 0.00042 -0.00022
P1 0.00893 -0.01091 0.01412
V1 -0.00040 0.00045 -0.00051
V2 0.00361 0.00249 -0.00637
As1 0.00617 0.00391 0.00871
Nb1 0.00142 0.00016 -0.00069
Nb2 0.00463 -0.00551 -0.00602
Cs1 0.00027 0.00027 0.00030
Cs2 0.00040 0.00041 -0.00040
Cs3 -0.00226 0.00065 0.00006
Cs4 -0.00084 -0.00012 0.00028
Cs5 0.00066 -0.00075 -0.00022
Cs6 0.00368 0.00469 -0.00621
Cs7 -0.00072 -0.00010 0.00032
Cs8 -0.00066 -0.00129 -0.00383
Cs9 0.00107 -0.00039 -0.00036
Cs10 0.00757 0.00031 0.00036
Cs11 0.00061 0.00073 0.00004
Cs12 0.00145 -0.00036 0.00027
Cs13 0.00077 0.00359 0.00332
Cs14 -0.00014 -0.00012 -0.00061
Cs15 0.00149 -0.00334 0.00350

Na1 moved by -0.01500 0.00000 0.00000; energy -123985.972085
O1 0.00240 -0.00131 0.00091
O2 -0.00015 -0.00002 -0.00038
O3 -0.00641 -0.00221 -0.00179
O4 -0.00033 -0.00192 0.00229
O5 -0.00054 -0.00047 -0.00028
O6 0.00105 0.00000 0.00094
O7 -0.00023 -0.00171 -0.00131
O8 -0.00080 0.00258 -0.00047
O9 -0.00440 -0.00021 0.00298
O10 0.00033 0.00064 -0.00035
O11 -0.00116 -0.00017 -0.00112
O12 -0.00897 0.00572 0.00122
O13 -0.00125 0.00028 -0.00349
O14 0.00110 0.00013 0.00191
O15 0.00396 0.00002 -0.00118
O16 0.00523 0.00085 0.00061
O17 -0.00004 -0.00034 0.00007
O18 -0.00572 -0.00041 -0.00129
O19 -0.00008 -0.00047 -0.00026
O20 -0.00030 -0.00117 0.00255
O21 0.00009 -0.00203 0.00046
O22 -0.00016 -0.00007 0.00206
O23 -0.00044 0.00080 0.00174
O24 -0.01241 0.00782 0.00293
Na1 0.05667 -0.01347 -0.00306
Na2 0.00054 0.00032 0.00045
Na3 0.00072 0.00012 -0.00005
P1 -0.00528 0.01016 -0.01201
V1 -0.00061 0.00056 -0.00154
V2 -0.00382 -0.00487 0.00673
As1 -0.00219 -0.00151 -0.00601
Nb1 0.00132 0.00033 0.00095
Nb2 -0.00706 0.00533 0.00677
Cs1 0.00149 -0.00015 0.00017
Cs2 -0.00084 0.00004 -0.00020
Cs3 0.00257 -0.00006 -0.00007
Cs4 0.00022 -0.00002 0.00034
Cs5 -0.00058 -0.00026 -0.00004
Cs6 -0.00283 -0.00428 0.00491
Cs7 -0.00068 -0.00023 -0.00026
Cs8 0.00048 0.00197 0.00328
Cs9 -0.00046 0.00014 -0.00061
Cs10 -0.00744 -0.00034 0.00061
Cs11 -0.00082 0.00032 -0.00039
Cs12 -0.00160 0.00050 0.00010
Cs13 0.00048 -0.00464 -0.00338
Cs14 -0.00026 -0.00011 0.00013
Cs15 -0.00075 0.00377 -0.00555

Na1 moved by 0.00045 0.01499 0.00000; energy -123985.972060
O1 0.00132 -0.00075 0.00135
O2 -0.00004 -0.00005 -0.00038
O3 0.00143 0.00495 0.00004
O4 0.00040 -0.00193 0.00272
O5 -0.00050 -0.00109 0.00015
O6 -0.00422 -0.00066 -0.00172
O7 -0.00026 -0.00101 -0.00105
O8 0.00021 -0.00489 -0.00049
O9 -0.00044 0.00563 0.00263
O10 0.00008 0.00038 0.00165
O11 0.00137 0.00153 0.00404
O12 -0.00558 0.01075 0.00162
O13 -0.00070 0.00072 -0.00307
O14 0.00101 0.00007 0.00091
O15 -0.00261 0.00101 -0.00067
O16 0.00163 0.00055 -0.00010
O17 0.00000 -0.00036 0.00011
O18 0.00118 0.00838 0.00139
O19 -0.00017 0.00023 -0.00041
O20 0.00002 0.00083 -0.00288
O21 -0.00006 -0.00482 0.00090
O22 0.00014 -0.00034 0.00211
O23 -0.00007 -0.00352 -0.00203
O24 -0.00706 0.01114 0.00247
Na1 0.01191 -0.06067 0.00095
Na2 -0.00030 -0.00054 0.00030
Na3 -0.00042 0.00113 -0.00037
P1 -0.00721 0.00517 -0.01424
V1 -0.00079 -0.00008 -0.00112
V2 0.00446 0.00452 -0.00817
As1 0.00456 0.00354 0.00858
Nb1 0.00120 0.00026 -0.00001
Nb2 -0.00558 0.00575 0.00620
Cs1 0.00103 -0.00061 0.00011
Cs2 0.00003 0.00099 -0.00044
Cs3 0.00057 0.00725 0.00037
Cs4 -0.00026 0.00061 0.00026
Cs5 0.00022 -0.00126 -0.00028
Cs6 0.00465 0.00160 -0.00512
Cs7 -0.00063 -0.00005 0.00027
Cs8 -0.00170 0.00075 0.00375
Cs9 0.00025 0.00087 -0.00067
Cs10 0.00020 -0.00288 0.00067
Cs11 -0.00019 -0.00028 -0.00033
Cs12 -0.00033 0.00192 0.00038
Cs13 0.00482 0.00382 0.00581
Cs14 -0.00019 -0.00006 -0.00035
Cs15 -0.00335 0.00146 -0.00583

Na1 moved by -0.00045 -0.01499 0.00000; energy -123985.972058
O1 -0.00401 -0.00067 -0.00371
O2 -0.00036 0.00009 -0.00035
O3 -0.00240 -0.00536 -0.00111
O4 0.00043 0.00401 -0.00328
O5 -0.00052 -0.00009 0.00035
O6 -0.00013 0.00017 0.00150
O7 -0.00022 -0.00195 -0.00082
O8 -0.00098 0.00571 -0.00003
O9 -0.00156 -0.00534 -0.00526
O10 0.00023 0.00074 -0.00005
O11 -0.00056 -0.00096 -0.00176
O12 0.00635 -0.01144 0.00048
O13 -0.00039 -0.00117 0.00220
O14 0.00120 0.00023 0.00186
O15 0.00317 -0.00039 -0.00116
O16 -0.00094 0.00019 -0.00036
O17 -0.00022 -0.00034 0.00009
O18 -0.00172 -0.00587 -0.00167
O19 -0.00003 -0.00092 -0.00040
O20 -0.00012 -0.00258 0.00217
O21 0.00147 0.00447 -0.00031
O22 -0.00035 -0.00002 0.00092
O23 -0.00011 0.00085 0.00134
O24 0.00568 -0.00862 -0.00050
Na1 -0.01182 0.06066 -0.00111
Na2 0.00014 0.00088 0.00074
Na3 0.00029 -0.00059 0.00010
P1 0.01106 -0.00574 0.01634
V1 -0.00022 0.00108 -0.00093
V2 -0.00460 -0.00688 0.00849
As1 -0.00059 -0.00111 -0.00586
Nb1 0.00153 0.00023 0.00027
Nb2 0.00313 -0.00598 -0.00548
Cs1 0.00073 0.00074 0.00037
Cs2 -0.00047 -0.00054 -0.00016
Cs3 -0.00028 -0.00674 -0.00039
Cs4 -0.00036 -0.00075 0.00036
Cs5 -0.00014 0.00025 0.00002
Cs6 -0.00382 -0.00109 0.00377
Cs7 -0.00076 -0.00028 -0.00021
Cs8 0.00156 -0.00005 -0.00431
Cs9 0.00037 -0.00112 -0.00030
Cs10 -0.00013 0.00283 0.00032
Cs11 -0.00003 0.00133 -0.00002
Cs12 0.00019 -0.00177 -0.00002
Cs13 -0.00346 -0.00485 -0.00578
Cs14 -0.00021 -0.00017 -0.00013
Cs15 0.00402 -0.00108 0.00376

Na1 moved by 0.00408 0.00006 0.01443; energy -123985.972207
O1 -0.00509 0.00113 0.00016
O2 -0.00029 0.00018 -0.00164
O3 0.00193 0.00086 0.00561
O4 -0.00009 0.00490 0.00054
O5 -0.00007 -0.00010 -0.00138
O6 -0.00455 -0.00066 -0.00068
O7 0.00002 -0.00198 -0.00244
O8 -0.00025 0.00128 0.00023
O9 -0.00357 0.00396 -0.00070
O10 -0.00005 0.00059 -0.00199
O11 0.00091 0.00092 -0.00017
O12 0.00215 -0.00061 0.01019
O13 -0.00007 -0.00061 -0.00126
O14 0.00159 0.00067 -0.00112
O15 0.00078 0.00013 -0.00062
O16 -0.00039 0.00026 0.00045
O17 -0.00013 -0.00040 -0.00099
O18 -0.00004 -0.00024 0.00539
O19 -0.00021 -0.00040 -0.00167
O20 -0.00133 -0.00162 -0.00337
O21 0.00074 -0.00037 0.00110
O22 -0.00088 -0.00078 -0.00099
O23 -0.00013 -0.00321 -0.00172
O24 -0.00128 0.00288 0.00715
Na1 -0.01223 0.00465 -0.03868
Na2 -0.00017 -0.00012 0.00212
Na3 -0.00019 0.00030 0.00084
P1 0.01613 -0.01873 -0.00064
V1 -0.00025 0.00070 0.00213
V2 -0.00223 -0.00350 0.00226
As1 0.00693 0.00522 0.00733
Nb1 0.00086 0.00014 0.00360
Nb2 -0.00275 0.00154 0.00088
Cs1 0.00059 0.00023 0.00276
Cs2 -0.00012 0.00032 0.00066
Cs3 -0.00039 0.00079 -0.00308
Cs4 -0.00052 -0.00024 0.00153
Cs5 0.00018 -0.00062 0.00116
Cs6 -0.00412 -0.00298 -0.00026
Cs7 -0.00058 -0.00002 0.00127
Cs8 -0.00321 0.00357 0.00269
Cs9 0.00068 -0.00045 0.00037
Cs10 0.00190 0.00016 -0.00258
Cs11 0.00040 0.00081 0.00122
Cs12 0.00029 -0.00009 -0.00176
Cs13 0.00443 0.00674 0.00252
Cs14 -0.00031 -0.00003 0.00086
Cs15 0.00497 -0.00523 0.00274

Na1 moved by -0.00408 -0.00006 -0.01443; energy -123985.972210
O1 0.00238 -0.00253 -0.00251
O2 -0.00012 -0.00014 0.00091
O3 -0.00300 -0.00138 -0.00671
O4 0.00093 -0.00278 -0.00107
O5 -0.00096 -0.00108 0.00188
O6 0.00019 0.00018 0.00044
O7 -0.00051 -0.00098 0.00058
O8 -0.00051 -0.00044 -0.00076
O9 0.00185 -0.00382 -0.00129
O10 0.00036 0.00052 0.00360
O11 -0.00012 -0.00038 0.00242
O12 -0.00221 0.00076 -0.00822
O13 -0.00102 0.00015 0.00041
O14 0.00061 -0.00037 0.00389
O15 -0.00018 0.00048 -0.00121
O16 0.00107 0.00048 -0.00090
O17 -0.00009 -0.00030 0.00118
O18 -0.00096 0.00213 -0.00527
O19 0.00001 -0.00029 0.00085
O20 0.00127 -0.00010 0.00266
O21 0.00066 0.00002 -0.00049
O22 0.00067 0.00042 0.00402
O23 -0.00005 0.00055 0.00101
O24 0.00060 -0.00086 -0.00557
Na1 0.01276 -0.00401 0.03813
Na2 0.00000 0.00047 -0.00109
Na3 0.00007 0.00024 -0.00110
P1 -0.01226 0.01790 0.00270
V1 -0.00077 0.00031 -0.00418
V2 0.00203 0.00109 -0.00182
As1 -0.00300 -0.00287 -0.00456
Nb1 0.00187 0.00034 -0.00334
Nb2 0.00035 -0.00178 -0.00021
Cs1 0.00117 -0.00010 -0.00227
Cs2 -0.00032 0.00013 -0.00126
Cs3 0.00069 -0.00020 0.00308
Cs4 -0.00010 0.00010 -0.00091
Cs5 -0.00011 -0.00039 -0.00142
Cs6 0.00495 0.00344 -0.00115
Cs7 -0.00082 -0.00031 -0.00121
Cs8 0.00311 -0.00294 -0.00325
Cs9 -0.00007 0.00020 -0.00134
Cs10 -0.00183 -0.00020 0.00356
Cs11 -0.00060 0.00024 -0.00157
Cs12 -0.00044 0.00024 0.00212
Cs13 -0.00309 -0.00769 -0.00258
Cs14 -0.00009 -0.00020 -0.00134
Cs15 -0.00433 0.00572 -0.00480

Na2 moved by 0.01500 0.00000 0.00000; energy -123985.972035
O1 -0.00141 -0.00070 -0.00138
O2 -0.00503 0.00004 -0.00087
O3 -0.00011 -0.00070 0.00257
O4 0.00051 0.00117 -0.00050
O5 0.00133 0.00089 -0.00073
O6 -0.00458 -0.00097 0.00074
O7 0.01386 -0.00497 -0.00726
O8 -0.00012 -0.00226 -0.00075
O9 -0.00091 0.00008 -0.00162
O10 0.00071 0.00090 0.00441
O11 0.00906 0.00390 0.00280
O12 0.00003 0.00015 0.00019
O13 -0.00081 -0.00005 0.00037
O14 0.00288 0.00192 -0.00279
O15 -0.00445 0.00109 -0.00066
O16 0.00034 0.00038 -0.00039
O17 -0.00548 0.00069 -0.00010
O18 0.00111 0.00178 -0.00280
O19 0.00700 0.00184 0.00271
O20 0.00837 0.00528 -0.00656
O21 0.00070 -0.00018 0.00026
O22 0.00339 0.00346 0.00070
O23 0.00024 -0.00367 0.00056
O24 -0.00036 0.00115 0.00154
Na1 -0.00036 -0.00016 -0.00003
Na2 -0.06346 -0.00321 0.00216
Na3 -0.00224 0.00087 -0.00028
P1 0.00182 -0.00033 0.00167
V1 0.00848 -0.01277 0.01213
V2 0.00547 0.00238 0.00828
As1 0.00556 0.00570 -0.00357
Nb1 0.00619 -0.00789 -0.00412
Nb2 -0.00111 -0.00022 -0.00015
Cs1 0.00202 0.00045 0.00070
Cs2 0.00135 -0.00004 -0.00062
Cs3 -0.00048 0.00048 0.00012
Cs4 0.00046 -0.00053 0.00046
Cs5 0.00715 -0.00053 -0.00033
Cs6 0.00052 0.00031 -0.00097
Cs7 -0.00100 0.00344 0.00143
Cs8 0.00036 -0.00251 0.00281
Cs9 -0.00026 -0.00049 -0.00040
Cs10 0.00064 -0.00031 0.00061
Cs11 -0.00121 0.00100 -0.00011
Cs12 0.00041 0.00027 0.00037
Cs13 0.00068 -0.00046 0.00049
Cs14 0.00268 0.00497 -0.00538
Cs15 0.00009 -0.00169 -0.00568

Na2 moved by -0.01500 0.00000 0.00000; energy -123985.972041
O1 -0.00130 -0.00071 -0.00098
O2 0.00463 0.00000 0.00015
O3 -0.00052 0.00056 -0.00335
O4 0.00035 0.00095 -0.00005
O5 -0.00236 -0.00208 0.00123
O6 0.00021 0.00049 -0.00095
O7 -0.01339 0.00131 0.00467
O8 -0.00064 0.00307 0.00023
O9 -0.00111 0.00027 -0.00102
O10 -0.00040 0.00021 -0.00281
O11 -0.00767 -0.00283 0.00003
O12 -0.00006 -0.00003 0.00174
O13 -0.00029 -0.00039 -0.00125
O14 -0.00067 -0.00162 0.00556
O15 0.00502 -0.00049 -0.00118
O16 0.00037 0.00036 -0.00006
O17 0.00523 -0.00140 0.00032
O18 -0.00220 0.00000 0.00298
O19 -0.00767 -0.00249 -0.00411
O20 -0.00878 -0.00749 0.00631
O21 0.00069 -0.00019 0.00034
O22 -0.00371 -0.00377 0.00228
O23 -0.00043 0.00101 -0.00124
O24 -0.00034 0.00090 0.00007
Na1 0.00089 0.00025 -0.00021
Na2 0.06267 0.00398 -0.00058
Na3 0.00210 -0.00035 0.00001
P1 0.00189 -0.00029 0.00039
V1 -0.00948 0.01391 -0.01437
V2 -0.00564 -0.00475 -0.00793
As1 -0.00155 -0.00327 0.00625
Nb1 -0.00345 0.00836 0.00434
Nb2 -0.00132 0.00001 0.00088
Cs1 -0.00026 -0.00033 -0.00022
Cs2 -0.00179 0.00049 0.00002
Cs3 0.00078 0.00009 -0.00013
Cs4 -0.00108 0.00039 0.00016
Cs5 -0.00710 -0.00049 0.00008
Cs6 0.00034 0.00016 -0.00041
Cs7 -0.00036 -0.00378 -0.00137
Cs8 -0.00054 0.00317 -0.00333
Cs9 0.00087 0.00024 -0.00057
Cs10 -0.00056 0.00027 0.00038
Cs11 0.00100 0.00005 -0.00023
Cs12 -0.00055 -0.00012 0.00000
Cs13 0.00061 -0.00060 -0.00055
Cs14 -0.00309 -0.00513 0.00484
Cs15 0.00066 0.00209 0.00367

Na2 moved by 0.00045 0.01499 0.00000; energy -123985.972146
O1 -0.00124 -0.00073 -0.00098
O2 0.00091 -0.00031 -0.00046
O3 -0.00032 -0.00055 0.00272
O4 0.00038 0.00082 -0.00003
O5 -0.00046 -0.00456 0.00069
O6 -0.00410 -0.00146 0.00091
O7 -0.00533 0.00427 0.00199
O8 -0.00015 -0.00348 -0.00031
O9 -0.00104 0.00041 -0.00113
O10 0.00007 0.00002 -0.00178
O11 0.00414 0.00759 0.00242
O12 0.00013 0.00001 0.00196
O13 -0.00063 0.00002 0.00045
O14 0.00082 -0.00099 0.00419
O15 -0.00198 0.00095 -0.00094
O16 0.00049 0.00044 -0.00018
O17 0.00212 -0.00059 0.00012
O18 0.00008 0.00205 -0.00193
O19 0.00017 0.01025 0.00056
O20 0.00561 0.00885 -0.00684
O21 0.00061 -0.00065 0.00039
O22 0.00603 0.00012 0.00801
O23 -0.00017 -0.00470 0.00039
O24 -0.00028 0.00130 0.00042
Na1 0.00010 -0.00067 -0.00038
Na2 -0.00556 -0.04876 0.00364
Na3 0.00045 0.00532 0.00086
P1 0.00180 -0.00028 0.00028
V1 -0.01319 -0.00243 -0.01681
V2 0.00376 0.00228 0.00632
As1 0.00524 0.00731 -0.00441
Nb1 -0.00277 0.00726 0.00397
Nb2 -0.00143 0.00030 0.00005
Cs1 0.00068 -0.00073 0.00035
Cs2 -0.00035 0.00182 -0.00008
Cs3 -0.00003 0.00101 -0.00014
Cs4 -0.00044 0.00072 0.00017
Cs5 0.00055 -0.00264 -0.00007
Cs6 0.00042 0.00024 -0.00076
Cs7 0.00296 0.00650 0.00317
Cs8 -0.00310 0.00273 -0.00435
Cs9 0.00051 0.00055 -0.00055
Cs10 0.00018 -0.00075 0.00036
Cs11 0.00016 -0.00043 0.00014
Cs12 0.00004 0.00068 0.00008
Cs13 0.00066 -0.00056 -0.00003
Cs14 0.00499 0.00230 -0.00512
Cs15 -0.00146 -0.00086 0.00266

Na2 moved by -0.00045 -0.01499 0.00000; energy -123985.972142
O1 -0.00147 -0.00068 -0.00138
O2 -0.00129 0.00034 -0.00027
O3 -0.00031 0.00041 -0.00350
O4 0.00047 0.00129 -0.00053
O5 -0.00062 0.00336 -0.00016
O6 -0.00026 0.00096 -0.00111
O7 0.00522 -0.00738 -0.00411
O8 -0.00061 0.00431 -0.00022
O9 -0.00098 -0.00007 -0.00151
O10 0.00023 0.00109 0.00337
O11 -0.00293 -0.00680 0.00019
O12 -0.00016 0.00011 -0.00003
O13 -0.00047 -0.00047 -0.00132
O14 0.00139 0.00130 -0.00142
O15 0.00255 -0.00034 -0.00089
O16 0.00022 0.00030 -0.00027
O17 -0.00234 -0.00011 0.00007
O18 -0.00118 -0.00027 0.00211
O19 -0.00032 -0.01085 -0.00130
O20 -0.00623 -0.01104 0.00670
O21 0.00078 0.00028 0.00022
O22 -0.00642 0.00005 -0.00506
O23 0.00000 0.00202 -0.00109
O24 -0.00043 0.00074 0.00119
Na1 0.00044 0.00076 0.00013
Na2 0.00538 0.04894 -0.00311
Na3 -0.00056 -0.00470 -0.00109
P1 0.00191 -0.00033 0.00177
V1 0.01206 0.00336 0.01464
V2 -0.00394 -0.00468 -0.00599
As1 -0.00128 -0.00483 0.00711
Nb1 0.00554 -0.00669 -0.00374
Nb2 -0.00100 -0.00052 0.00067
Cs1 0.00108 0.00085 0.00012
Cs2 -0.00009 -0.00137 -0.00052
Cs3 0.00033 -0.00044 0.00014
Cs4 -0.00018 -0.00086 0.00044
Cs5 -0.00047 0.00163 -0.00019
Cs6 0.00044 0.00024 -0.00062
Cs7 -0.00443 -0.00692 -0.00316
Cs8 0.00297 -0.00205 0.00385
Cs9 0.00011 -0.00080 -0.00042
Cs10 -0.00010 0.00071 0.00062
Cs11 -0.00037 0.00149 -0.00049
Cs12 -0.00018 -0.00053 0.00029
Cs13 0.00064 -0.00050 -0.00004
Cs14 -0.00532 -0.00254 0.00457
Cs15 0.00217 0.00122 -0.00468

Na2 moved by 0.00408 0.00006 0.01443; energy -123985.972054
O1 -0.00184 -0.00080 -0.00294
O2 0.00045 -0.00012 0.00062
O3 0.00019 0.00080 -0.00180
O4 0.00043 0.00143 -0.00182
O5 -0.00052 -0.00108 0.00287
O6 -0.00085 0.00049 -0.00024
O7 -0.00242 -0.00026 0.00656
O8 -0.00047 -0.00251 -0.00040
O9 -0.00084 -0.00031 -0.00295
O10 0.00032 0.00038 -0.00027
O11 0.00690 0.00435 0.00855
O12 -0.00028 0.00017 -0.00181
O13 -0.00083 0.00055 -0.00340
O14 0.00168 0.00226 -0.00265
O15 -0.00301 0.00083 -0.00041
O16 0.00034 0.00040 -0.00157
O17 -0.00469 0.00073 0.00088
O18 -0.00006 0.00148 -0.00337
O19 0.00408 0.00410 0.00929
O20 -0.00344 -0.00560 0.00875
O21 0.00087 -0.00003 -0.00091
O22 0.00153 0.00411 0.00985
O23 0.00015 0.00049 0.00042
O24 0.00047 0.00023 -0.00192
Na1 0.00017 -0.00023 0.00149
Na2 -0.01558 0.00188 -0.05933
Na3 -0.00086 0.00144 -0.00283
P1 0.00216 -0.00019 0.00435
V1 0.01303 -0.01853 0.00697
V2 0.00572 0.00311 0.00806
As1 -0.00036 -0.00270 0.00429
Nb1 -0.00066 0.00349 -0.00008
Nb2 -0.00170 0.00012 0.00417
Cs1 0.00159 0.00037 0.00158
Cs2 0.00044 0.00008 -0.00276
Cs3 -0.00011 0.00050 0.00136
Cs4 -0.00005 -0.00048 0.00146
Cs5 0.00172 -0.00053 -0.00351
Cs6 0.00030 0.00020 0.00053
Cs7 0.00053 0.00325 -0.00156
Cs8 0.00295 -0.00428 0.00200
Cs9 0.00017 -0.00054 0.00071
Cs10 0.00014 -0.00031 0.00183
Cs11 -0.00071 0.00116 0.00337
Cs12 0.00017 0.00022 0.00129
Cs13 0.00084 -0.00046 0.00151
Cs14 -0.00414 -0.00319 -0.00016
Cs15 -0.00389 0.00351 0.00396

Na2 moved by -0.00408 -0.00006 -0.01443; energy -123985.972036
O1 -0.00087 -0.00060 0.00058
O2 -0.00084 0.00016 -0.00134
O3 -0.00081 -0.00093 0.00103
O4 0.00043 0.00069 0.00126
O5 -0.00051 -0.00012 -0.00237
O6 -0.00351 -0.00099 0.00004
O7 0.00201 -0.00275 -0.00841
O8 -0.00029 0.00333 -0.00012
O9 -0.00117 0.00066 0.00031
O10 -0.00002 0.00073 0.00184
O11 -0.00530 -0.00315 -0.00571
O12 0.00025 -0.00005 0.00374
O13 -0.00027 -0.00100 0.00251
O14 0.00054 -0.00196 0.00543
O15 0.00358 -0.00022 -0.00141
O16 0.00037 0.00033 0.00112
O17 0.00448 -0.00143 -0.00068
O18 -0.00106 0.00029 0.00356
O19 -0.00531 -0.00473 -0.01125
O20 0.00310 0.00362 -0.00932
O21 0.00052 -0.00034 0.00151
O22 -0.00178 -0.00448 -0.00689
O23 -0.00033 -0.00317 -0.00109
O24 -0.00117 0.00181 0.00352
Na1 0.00037 0.00031 -0.00172
Na2 0.01614 -0.00214 0.06088
Na3 0.00073 -0.00091 0.00256
P1 0.00155 -0.00043 -0.00229
V1 -0.01432 0.01976 -0.00914
V2 -0.00586 -0.00546 -0.00774
As1 0.00434 0.00515 -0.00166
Nb1 0.00338 -0.00296 0.00037
Nb2 -0.00072 -0.00034 -0.00343
Cs1 0.00016 -0.00025 -0.00110
Cs2 -0.00088 0.00037 0.00215
Cs3 0.00041 0.00007 -0.00136
Cs4 -0.00057 0.00034 -0.00084
Cs5 -0.00163 -0.00048 0.00325
Cs6 0.00056 0.00027 -0.00191
Cs7 -0.00191 -0.00359 0.00165
Cs8 -0.00307 0.00489 -0.00253
Cs9 0.00045 0.00029 -0.00167
Cs10 -0.00006 0.00026 -0.00085
Cs11 0.00050 -0.00012 -0.00377
Cs12 -0.00031 -0.00007 -0.00092
Cs13 0.00046 -0.00060 -0.00157
Cs14 0.00376 0.00297 -0.00027
Cs15 0.00453 -0.00307 -0.00593

Na3 moved by 0.01500 0.00000 0.00000; energy -123985.972118
O1 -0.00139 -0.00069 -0.00143
O2 -0.00389 0.00019 -0.00050
O3 -0.00009 0.00181 0.00221
O4 0.00056 0.00122 -0.00048
O5 0.00694 0.00097 -0.00319
O6 -0.00547 0.00092 0.00023
O7 0.00074 -0.00269 -0.00098
O8 0.00640 0.00278 0.00214
O9 -0.00092 0.00014 -0.00161
O10 0.00055 0.00051 0.00335
O11 0.00438 0.00347 0.00083
O12 0.00010 0.00019 0.00028
O13 -0.00075 -0.00012 0.00012
O14 0.00240 0.00107 -0.00185
O15 -0.00483 0.00141 -0.00112
O16 0.00019 0.00038 -0.00046
O17 -0.00487 0.00033 0.00042
O18 0.00174 0.00260 -0.00371
O19 0.00019 -0.00280 -0.00097
O20 0.00024 0.00162 -0.00075
O21 0.00066 -0.00018 0.00023
O22 0.00758 0.00228 0.00226
O23 0.00737 -0.00450 -0.00348
O24 -0.00029 0.00122 0.00153
Na1 -0.00051 -0.00029 -0.00003
Na2 -0.00225 0.00075 0.00030
Na3 -0.05228 -0.00113 -0.00486
P1 0.00181 -0.00042 0.00168
V1 0.00522 0.00424 0.00711
V2 0.00776 -0.01480 0.01281
As1 0.00643 -0.00598 -0.00143
Nb1 0.00509 0.00518 -0.00437
Nb2 -0.00099 -0.00020 0.00001
Cs1 0.00153 0.00033 0.00048
Cs2 0.00691 0.00035 -0.00059
Cs3 -0.00135 0.00067 -0.00043
Cs4 0.00028 -0.00039 0.00048
Cs5 0.00165 -0.00082 -0.00049
Cs6 0.00052 0.00029 -0.00095
Cs7 0.00041 -0.00416 0.00332
Cs8 -0.00053 0.00319 0.00123
Cs9 -0.00014 -0.00039 -0.00039
Cs10 0.00074 -0.00044 0.00071
Cs11 -0.00062 0.00074 0.00007
Cs12 0.00081 0.00044 0.00055
Cs13 0.00066 -0.00044 0.00055
Cs14 0.00002 -0.00244 -0.00448
Cs15 0.00132 0.00354 -0.00435

Na3 moved by -0.01500 0.00000 0.00000; energy -123985.972119
O1 -0.00132 -0.00072 -0.00093
O2 0.00351 -0.00016 -0.00021
O3 -0.00054 -0.00195 -0.00301
O4 0.00030 0.00090 -0.00008
O5 -0.00774 -0.00183 0.00325
O6 0.00110 -0.00140 -0.00045
O7 -0.00123 -0.00026 -0.00089
O8 -0.00671 -0.00202 -0.00214
O9 -0.00110 0.00021 -0.00103
O10 -0.00024 0.00060 -0.00176
O11 -0.00344 -0.00296 0.00151
O12 -0.00013 -0.00007 0.00166
O13 -0.00035 -0.00032 -0.00101
O14 -0.00019 -0.00076 0.00463
O15 0.00542 -0.00080 -0.00072
O16 0.00053 0.00036 0.00000
O17 0.00464 -0.00102 -0.00021
O18 -0.00283 -0.00082 0.00388
O19 -0.00039 0.00211 0.00015
O20 -0.00034 -0.00337 0.00003
O21 0.00073 -0.00020 0.00038
O22 -0.00834 -0.00313 0.00022
O23 -0.00806 0.00235 0.00322
O24 -0.00042 0.00082 0.00007
Na1 0.00105 0.00037 -0.00021
Na2 0.00209 -0.00039 0.00074
Na3 0.05245 0.00158 0.00440
P1 0.00190 -0.00020 0.00037
V1 -0.00623 -0.00326 -0.00918
V2 -0.00797 0.01228 -0.01229
As1 -0.00245 0.00840 0.00416
Nb1 -0.00238 -0.00470 0.00463
Nb2 -0.00144 -0.00001 0.00073
Cs1 0.00023 -0.00020 0.00000
Cs2 -0.00734 0.00011 -0.00002
Cs3 0.00166 -0.00011 0.00040
Cs4 -0.00090 0.00025 0.00013
Cs5 -0.00157 -0.00019 0.00023
Cs6 0.00034 0.00018 -0.00043
Cs7 -0.00177 0.00386 -0.00328
Cs8 0.00035 -0.00250 -0.00177
Cs9 0.00075 0.00014 -0.00058
Cs10 -0.00066 0.00039 0.00028
Cs11 0.00040 0.00031 -0.00042
Cs12 -0.00096 -0.00029 -0.00018
Cs13 0.00063 -0.00061 -0.00062
Cs14 -0.00045 0.00221 0.00399
Cs15 -0.00059 -0.00317 0.00236

Na3 moved by 0.00045 0.01499 0.00000; energy -123985.972170
O1 -0.00150 -0.00080 -0.00124
O2 -0.00137 -0.00017 -0.00034
O3 -0.00031 -0.00196 -0.00233
O4 0.00041 0.00113 -0.00041
O5 0.00208 0.00569 -0.00324
O6 -0.00051 -0.00154 -0.00052
O7 0.00037 -0.00533 -0.00159
O8 0.00001 0.01105 0.00031
O9 -0.00098 -0.00011 -0.00142
O10 0.00030 0.00056 0.00352
O11 0.00648 0.00092 0.00756
O12 -0.00019 -0.00001 0.00015
O13 -0.00042 -0.00039 -0.00090
O14 0.00164 0.00124 -0.00086
O15 0.00298 -0.00009 -0.00078
O16 0.00028 0.00038 -0.00013
O17 -0.00215 0.00019 0.00009
O18 -0.00091 -0.00043 0.00283
O19 0.00023 -0.00441 -0.00047
O20 0.00066 -0.00472 -0.00063
O21 0.00086 0.00038 0.00028
O22 0.00269 0.00641 0.00201
O23 -0.00306 0.00493 0.00165
O24 -0.00056 0.00091 0.00164
Na1 0.00040 0.00089 -0.00013
Na2 0.00046 0.00514 0.00153
Na3 -0.00288 -0.04569 0.00439
P1 0.00196 -0.00012 0.00154
V1 0.00327 0.00429 0.00514
V2 -0.01291 -0.00353 -0.01580
As1 -0.00176 0.00852 0.00463
Nb1 0.00499 0.00655 -0.00477
Nb2 -0.00100 -0.00075 0.00015
Cs1 0.00103 0.00078 0.00016
Cs2 -0.00008 -0.00188 -0.00022
Cs3 0.00041 -0.00086 0.00104
Cs4 -0.00013 -0.00073 0.00023
Cs5 -0.00025 0.00109 0.00012
Cs6 0.00043 0.00030 -0.00072
Cs7 -0.00523 0.00330 -0.00446
Cs8 0.00305 0.00565 0.00313
Cs9 0.00008 -0.00067 -0.00071
Cs10 -0.00002 0.00084 0.00038
Cs11 -0.00029 0.00115 -0.00018
Cs12 -0.00031 -0.00060 0.00029
Cs13 0.00064 -0.00059 -0.00024
Cs14 -0.00244 0.00025 0.00387
Cs15 0.00358 0.00282 -0.00454

Na3 moved by -0.00045 -0.01499 0.00000; energy -123985.972160
O1 -0.00121 -0.00061 -0.00112
O2 0.00098 0.00021 -0.00038
O3 -0.00032 0.00185 0.00154
O4 0.00045 0.00099 -0.00014
O5 -0.00276 -0.00663 0.00327
O6 -0.00386 0.00109 0.00031
O7 -0.00088 0.00240 -0.00025
O8 -0.00080 -0.01032 -0.00089
O9 -0.00104 0.00046 -0.00122
O10 0.00000 0.00055 -0.00194
O11 -0.00544 -0.00094 -0.00519
O12 0.00016 0.00013 0.00177
O13 -0.00068 -0.00005 0.00001
O14 0.00057 -0.00093 0.00363
O15 -0.00242 0.00071 -0.00105
O16 0.00043 0.00035 -0.00032
O17 0.00192 -0.00089 0.00010
O18 -0.00019 0.00221 -0.00266
O19 -0.00043 0.00370 -0.00034
O20 -0.00072 0.00298 -0.00011
O21 0.00053 -0.00076 0.00033
O22 -0.00325 -0.00697 0.00071
O23 0.00252 -0.00732 -0.00206
O24 -0.00015 0.00113 -0.00003
Na1 0.00014 -0.00081 -0.00010
Na2 -0.00064 -0.00487 -0.00052
Na3 0.00293 0.04657 -0.00433
P1 0.00175 -0.00050 0.00052
V1 -0.00429 -0.00327 -0.00718
V2 0.01285 0.00121 0.01626
As1 0.00571 -0.00617 -0.00189
Nb1 -0.00225 -0.00611 0.00502
Nb2 -0.00142 0.00054 0.00059
Cs1 0.00073 -0.00065 0.00032
Cs2 -0.00036 0.00232 -0.00038
Cs3 -0.00011 0.00142 -0.00106
Cs4 -0.00049 0.00059 0.00038
Cs5 0.00033 -0.00210 -0.00039
Cs6 0.00043 0.00017 -0.00066
Cs7 0.00378 -0.00363 0.00446
Cs8 -0.00315 -0.00491 -0.00361
Cs9 0.00054 0.00042 -0.00026
Cs10 0.00010 -0.00088 0.00061
Cs11 0.00007 -0.00010 -0.00017
Cs12 0.00017 0.00075 0.00007
Cs13 0.00065 -0.00047 0.00018
Cs14 0.00205 -0.00044 -0.00436
Cs15 -0.00291 -0.00243 0.00257

Na3 moved by 0.00408 0.00006 0.01443; energy -123985.972045
O1 -0.00184 -0.00065 -0.00280
O2 0.00098 0.00020 0.00050
O3 0.00011 -0.00059 -0.00052
O4 0.00025 0.00129 -0.00207
O5 -0.00173 -0.00227 0.00957
O6 -0.00112 -0.00110 0.00049
O7 -0.00028 0.00029 0.00113
O8 0.00363 0.00484 0.00858
O9 -0.00075 -0.00026 -0.00281
O10 -0.00004 0.00048 -0.00202
O11 0.00218 0.00429 0.00982
O12 -0.00038 -0.00018 -0.00139
O13 -0.00087 0.00034 -0.00378
O14 0.00179 0.00103 -0.00235
O15 -0.00453 0.00164 -0.00025
O16 0.00012 0.00027 -0.00149
O17 -0.00337 0.00003 0.00067
O18 0.00016 0.00291 -0.00361
O19 -0.00017 -0.00293 -0.00060
O20 -0.00010 -0.00190 0.00265
O21 0.00119 0.00027 -0.00132
O22 0.00515 0.00265 0.00818
O23 -0.00128 0.00017 0.00568
O24 0.00047 0.00042 -0.00127
Na1 -0.00003 -0.00027 0.00090
Na2 -0.00081 0.00129 -0.00219
Na3 -0.01910 0.00425 -0.05913
P1 0.00216 -0.00010 0.00415
V1 0.00519 0.00469 0.00709
V2 0.01302 -0.02075 0.00783
As1 0.00075 0.00481 0.00073
Nb1 -0.00195 -0.00479 0.00324
Nb2 -0.00148 -0.00026 0.00408
Cs1 0.00112 0.00012 0.00142
Cs2 0.00166 0.00028 -0.00378
Cs3 -0.00074 0.00141 0.00512
Cs4 -0.00017 -0.00030 0.00173
Cs5 0.00064 -0.00075 -0.00261
Cs6 0.00027 0.00026 0.00058
Cs7 0.00347 -0.00623 0.00148
Cs8 0.00115 0.00379 -0.00105
Cs9 0.00035 -0.00047 0.00116
Cs10 0.00030 -0.00041 0.00156
Cs11 -0.00025 0.00075 0.00127
Cs12 0.00044 0.00041 0.00147
Cs13 0.00083 -0.00051 0.00156
Cs14 -0.00410 0.00378 0.00336
Cs15 -0.00227 -0.00225 -0.00095

Na3 moved by -0.00408 -0.00006 -0.01443; energy -123985.972052
O1 -0.00087 -0.00076 0.00044
O2 -0.00137 -0.00017 -0.00123
O3 -0.00074 0.00046 -0.00026
O4 0.00060 0.00082 0.00152
O5 0.00106 0.00142 -0.00943
O6 -0.00324 0.00063 -0.00070
O7 -0.00022 -0.00323 -0.00300
O8 -0.00345 -0.00410 -0.00809
O9 -0.00126 0.00061 0.00018
O10 0.00034 0.00063 0.00360
O11 -0.00132 -0.00370 -0.00747
O12 0.00034 0.00030 0.00333
O13 -0.00024 -0.00079 0.00290
O14 0.00043 -0.00071 0.00511
O15 0.00508 -0.00103 -0.00158
O16 0.00060 0.00047 0.00104
O17 0.00315 -0.00073 -0.00048
O18 -0.00127 -0.00111 0.00378
O19 -0.00003 0.00223 -0.00022
O20 0.00000 0.00017 -0.00338
O21 0.00020 -0.00063 0.00192
O22 -0.00613 -0.00362 -0.00572
O23 0.00102 -0.00275 -0.00634
O24 -0.00117 0.00163 0.00289
Na1 0.00056 0.00035 -0.00114
Na2 0.00064 -0.00094 0.00324
Na3 0.01831 -0.00326 0.05856
P1 0.00155 -0.00052 -0.00210
V1 -0.00625 -0.00371 -0.00914
V2 -0.01294 0.01814 -0.00738
As1 0.00326 -0.00243 0.00194
Nb1 0.00468 0.00525 -0.00296
Nb2 -0.00095 0.00004 -0.00335
Cs1 0.00064 0.00000 -0.00094
Cs2 -0.00211 0.00017 0.00319
Cs3 0.00103 -0.00082 -0.00506
Cs4 -0.00045 0.00016 -0.00111
Cs5 -0.00057 -0.00026 0.00236
Cs6 0.00059 0.00021 -0.00196
Cs7 -0.00492 0.00600 -0.00142
Cs8 -0.00130 -0.00309 0.00048
Cs9 0.00027 0.00022 -0.00214
Cs10 -0.00022 0.00037 -0.00058
Cs11 0.00004 0.00030 -0.00162
Cs12 -0.00058 -0.00027 -0.00111
Cs13 0.00047 -0.00055 -0.00163
Cs14 0.00377 -0.00405 -0.00386
Cs15 0.00297 0.00264 -0.00110

P1 moved by 0.01500 0.00000 0.00000; energy -123985.965657
O1 0.45382 0.02665 0.07623
O2 -0.00247 -0.00040 0.00092
O3 -0.00363 0.00040 -0.00162
O4 0.14686 0.11120 -0.04668
O5 -0.00053 -0.00053 -0.00029
O6 -0.00394 0.00012 0.00160
O7 -0.00092 -0.00153 -0.00148
O8 0.00137 -0.00032 -0.00064
O9 0.17960 -0.12954 -0.06266
O10 -0.00434 0.00103 -0.00260
O11 0.00046 0.00038 0.00084
O12 0.10309 -0.00281 0.03782
O13 -0.00471 0.00015 -0.00103
O14 0.00529 0.00090 0.00040
O15 0.00435 -0.00151 0.00177
O16 -0.00136 -0.00219 -0.00063
O17 0.00162 -0.00040 0.00135
O18 0.00221 0.00211 -0.00427
O19 0.00200 -0.00058 -0.00069
O20 -0.00065 -0.00085 -0.00053
O21 -0.00466 0.00127 0.00040
O22 -0.00003 -0.00023 0.00151
O23 -0.00134 -0.00066 -0.00131
O24 -0.00625 0.00327 0.00134
Na1 0.00737 -0.00921 0.01257
Na2 -0.00012 0.00011 0.00085
Na3 -0.00011 0.00038 0.00020
P1 -0.92405 0.00155 -0.01143
V1 -0.00267 0.00069 -0.00056
V2 -0.00489 -0.00123 0.00239
As1 0.00535 0.00062 0.00160
Nb1 0.00455 0.00045 0.00209
Nb2 0.00752 -0.00149 -0.00069
Cs1 0.00324 -0.00220 -0.00641
Cs2 -0.00019 0.00022 -0.00087
Cs3 0.00623 0.00707 0.00916
Cs4 0.00300 0.00238 -0.00456
Cs5 0.00005 -0.00057 -0.00090
Cs6 0.02862 0.00128 -0.00124
Cs7 -0.00138 -0.00009 0.00009
Cs8 -0.00065 0.00019 0.00120
Cs9 -0.00038 -0.01447 0.00972
Cs10 0.00389 0.01143 -0.01166
Cs11 -0.00114 0.00807 0.00822
Cs12 0.00173 -0.00976 -0.00967
Cs13 -0.00424 -0.00156 0.00083
Cs14 0.00083 -0.00017 0.00013
Cs15 0.00158 0.00038 -0.00080

P1 moved by -0.01500 0.00000 0.00000; energy -123985.965844
O1 -0.40748 -0.02417 -0.06673
O2 0.00206 0.00043 -0.00164
O3 0.00301 -0.00053 0.00088
O4 -0.14523 -0.11286 0.04786
O5 -0.00049 -0.00065 0.00078
O6 -0.00039 -0.00060 -0.00178
O7 0.00043 -0.00144 -0.00038
O8 -0.00213 0.00113 0.00013
O9 -0.18407 0.13865 0.06442
O10 0.00465 0.00008 0.00416
O11 0.00036 0.00019 0.00146
O12 -0.10190 0.00291 -0.03285
O13 0.00360 -0.00060 0.00010
O14 -0.00308 -0.00059 0.00238
O15 -0.00377 0.00211 -0.00357
O16 0.00211 0.00292 0.00015
O17 -0.00185 -0.00029 -0.00116
O18 -0.00330 -0.00031 0.00443
O19 -0.00221 -0.00011 -0.00013
O20 0.00054 -0.00091 -0.00016
O21 0.00606 -0.00157 0.00019
O22 -0.00018 -0.00013 0.00154
O23 0.00115 -0.00198 0.00065
O24 0.00555 -0.00127 0.00027
Na1 -0.00684 0.00949 -0.01299
Na2 -0.00005 0.00023 0.00019
Na3 -0.00001 0.00017 -0.00047
P1 0.87931 -0.01109 -0.00731
V1 0.00167 0.00032 -0.00151
V2 0.00468 -0.00117 -0.00206
As1 -0.00136 0.00180 0.00104
Nb1 -0.00182 0.00005 -0.00182
Nb2 -0.00997 0.00125 0.00148
Cs1 -0.00148 0.00234 0.00693
Cs2 -0.00025 0.00023 0.00025
Cs3 -0.00595 -0.00663 -0.00928
Cs4 -0.00362 -0.00255 0.00521
Cs5 0.00003 -0.00044 0.00063
Cs6 -0.02802 -0.00081 -0.00010
Cs7 -0.00001 -0.00024 -0.00004
Cs8 0.00049 0.00049 -0.00177
Cs9 0.00101 0.01413 -0.01059
Cs10 -0.00378 -0.01133 0.01252
Cs11 0.00095 -0.00697 -0.00849
Cs12 -0.00186 0.00978 0.00993
Cs13 0.00554 0.00051 -0.00090
Cs14 -0.00123 -0.00006 -0.00061
Cs15 -0.00086 0.00002 -0.00123

P1 moved by 0.00045 0.01499 0.00000; energy -123985.965803
O1 0.03486 0.10000 0.00698
O2 -0.00012 0.00255 -0.00045
O3 -0.00051 0.00250 0.00109
O4 0.10831 0.34549 -0.10203
O5 -0.00029 -0.00020 0.00024
O6 -0.00237 0.00118 0.00023
O7 -0.00028 -0.00024 -0.00141
O8 0.00067 -0.00231 -0.00174
O9 -0.13829 0.31083 0.10398
O10 0.00077 0.00548 0.00138
O11 0.00060 0.00018 0.00146
O12 0.00050 0.09953 -0.00112
O13 0.00032 -0.00507 0.00030
O14 0.00092 -0.00407 0.00359
O15 0.00040 -0.00078 -0.00050
O16 -0.00012 -0.00447 -0.00049
O17 0.00039 -0.00305 0.00068
O18 -0.00118 -0.00277 0.00380
O19 -0.00045 -0.00351 -0.00230
O20 0.00000 -0.00032 -0.00020
O21 -0.00359 -0.00643 -0.00025
O22 -0.00012 -0.00054 0.00147
O23 -0.00094 0.00041 -0.00156
O24 0.00479 -0.00523 0.00003
Na1 -0.01017 0.00556 -0.01591
Na2 -0.00010 0.00020 0.00066
Na3 -0.00017 0.00047 0.00012
P1 -0.00077 -0.89245 -0.00301
V1 -0.00049 0.00450 -0.00208
V2 0.00018 0.00222 -0.00149
As1 0.00256 -0.00118 0.00016
Nb1 0.00104 -0.00296 -0.00059
Nb2 -0.00306 0.01097 0.00235
Cs1 -0.00157 0.00068 0.00786
Cs2 -0.00013 0.00035 -0.00031
Cs3 0.00813 0.00470 0.01220
Cs4 0.00373 0.00319 -0.00698
Cs5 0.00009 -0.00048 0.00032
Cs6 0.00048 -0.00738 -0.00059
Cs7 -0.00066 -0.00112 -0.00035
Cs8 -0.00026 -0.00027 -0.00069
Cs9 -0.01195 0.00415 -0.00983
Cs10 0.00898 0.00496 -0.00911
Cs11 0.00539 0.00354 0.00686
Cs12 -0.00848 0.00410 0.00899
Cs13 0.00271 0.02456 -0.00002
Cs14 -0.00018 0.00133 -0.00036
Cs15 0.00048 0.00117 -0.00139

P1 moved by -0.00045 -0.01499 0.00000; energy -123985.965742
O1 -0.04113 -0.10230 -0.00987
O2 -0.00030 -0.00252 -0.00026
O3 -0.00013 -0.00264 -0.00188
O4 -0.12337 -0.37555 0.11730
O5 -0.00074 -0.00099 0.00026
O6 -0.00198 -0.00166 -0.00042
O7 -0.00022 -0.00271 -0.00045
O8 -0.00143 0.00312 0.00124
O9 0.12007 -0.28980 -0.09424
O10 -0.00049 -0.00437 0.00021
O11 0.00024 0.00041 0.00086
O12 -0.00033 -0.09965 0.00696
O13 -0.00144 0.00464 -0.00125
O14 0.00130 0.00438 -0.00085
O15 0.00014 0.00139 -0.00131
O16 0.00074 0.00520 0.00002
O17 -0.00058 0.00235 -0.00047
O18 0.00008 0.00453 -0.00355
O19 0.00026 0.00283 0.00149
O20 -0.00010 -0.00143 -0.00051
O21 0.00498 0.00603 0.00083
O22 -0.00009 0.00018 0.00157
O23 0.00076 -0.00308 0.00090
O24 -0.00546 0.00727 0.00157
Na1 0.01047 -0.00544 0.01546
Na2 -0.00007 0.00014 0.00037
Na3 0.00004 0.00007 -0.00040
P1 0.04001 0.90449 -0.02636
V1 -0.00055 -0.00350 0.00003
V2 -0.00034 -0.00460 0.00175
As1 0.00144 0.00362 0.00251
Nb1 0.00172 0.00345 0.00084
Nb2 0.00068 -0.01117 -0.00155
Cs1 0.00329 -0.00056 -0.00732
Cs2 -0.00031 0.00010 -0.00031
Cs3 -0.00798 -0.00418 -0.01233
Cs4 -0.00441 -0.00335 0.00767
Cs5 -0.00001 -0.00054 -0.00060
Cs6 0.00040 0.00785 -0.00077
Cs7 -0.00074 0.00079 0.00039
Cs8 0.00011 0.00095 0.00012
Cs9 0.01270 -0.00445 0.00902
Cs10 -0.00876 -0.00498 0.00995
Cs11 -0.00554 -0.00248 -0.00710
Cs12 0.00848 -0.00398 -0.00876
Cs13 -0.00145 -0.02555 0.00000
Cs14 -0.00021 -0.00156 -0.00013
Cs15 0.00023 -0.00078 -0.00064

P1 moved by 0.00408 0.00006 0.01443; energy -123985.966121
O1 0.19040 0.01316 0.13047
O2 -0.00049 0.00015 -0.00367
O3 -0.00684 -0.00030 -0.00327
O4 -0.00593 -0.07345 0.12852
O5 0.00039 0.00075 -0.00485
O6 -0.00132 -0.00036 -0.00306
O7 -0.00002 -0.00277 -0.00563
O8 0.00037 -0.00418 -0.00280
O9 -0.01561 0.06591 0.12858
O10 -0.00251 0.00008 -0.00691
O11 -0.00127 0.00003 -0.00381
O12 0.06289 -0.00929 0.39526
O13 -0.00025 -0.00212 0.00320
O14 0.00388 0.00240 -0.00459
O15 0.00309 -0.00027 -0.00179
O16 -0.00149 0.00031 0.00530
O17 0.00098 -0.00045 -0.00262
O18 0.00045 0.00649 -0.00057
O19 0.00043 -0.00095 -0.00367
O20 -0.00061 0.00022 -0.00466
O21 -0.00054 0.00102 0.00646
O22 -0.00210 -0.00180 -0.00394
O23 -0.00052 -0.00274 -0.00345
O24 -0.00124 0.00255 0.00904
Na1 0.01461 -0.01742 -0.00193
Na2 0.00052 -0.00058 0.00376
Na3 0.00055 0.00077 0.00291
P1 -0.24685 0.00806 -0.80874
V1 -0.00109 0.00123 0.00664
V2 -0.00222 0.00098 0.00526
As1 0.00214 0.00194 0.00815
Nb1 0.00080 0.00025 0.01056
Nb2 0.00068 -0.00043 -0.00876
Cs1 -0.00240 0.00283 0.00641
Cs2 -0.00076 0.00082 0.00309
Cs3 0.01156 0.01451 -0.00082
Cs4 -0.00301 -0.00262 0.00434
Cs5 -0.00047 -0.00093 0.00346
Cs6 0.00731 0.00021 -0.00718
Cs7 -0.00056 0.00008 0.00368
Cs8 0.00102 -0.00015 0.01478
Cs9 0.00944 -0.01373 0.00905
Cs10 -0.01016 -0.00678 -0.00413
Cs11 0.00515 0.00840 0.00864
Cs12 -0.00986 0.00850 -0.00369
Cs13 0.00042 -0.00007 -0.00537
Cs14 0.00007 -0.00009 0.00259
Cs15 0.00101 -0.00023 -0.00019

P1 moved by -0.00408 -0.00006 -0.01443; energy -123985.965825
O1 -0.18417 -0.01389 -0.13365
O2 0.00009 -0.00011 0.00294
O3 0.00627 0.00016 0.00251
O4 0.00647 0.07567 -0.13081
O5 -0.00142 -0.00193 0.00533
O6 -0.00301 -0.00012 0.00285
O7 -0.00047 -0.00019 0.00375
O8 -0.00114 0.00500 0.00229
O9 0.01352 -0.06598 -0.13303
O10 0.00279 0.00103 0.00848
O11 0.00210 0.00054 0.00608
O12 -0.06767 0.01051 -0.44240
O13 -0.00086 0.00166 -0.00404
O14 -0.00166 -0.00209 0.00735
O15 -0.00255 0.00088 -0.00005
O16 0.00221 0.00043 -0.00573
O17 -0.00119 -0.00026 0.00281
O18 -0.00155 -0.00473 0.00076
O19 -0.00063 0.00024 0.00284
O20 0.00051 -0.00197 0.00394
O21 0.00192 -0.00140 -0.00584
O22 0.00189 0.00144 0.00696
O23 0.00033 0.00009 0.00276
O24 0.00053 -0.00050 -0.00744
Na1 -0.01433 0.01782 0.00157
Na2 -0.00069 0.00092 -0.00271
Na3 -0.00068 -0.00023 -0.00317
P1 0.24683 -0.01021 0.86423
V1 0.00007 -0.00021 -0.00867
V2 0.00206 -0.00337 -0.00493
As1 0.00184 0.00048 -0.00549
Nb1 0.00193 0.00023 -0.01025
Nb2 -0.00309 0.00021 0.00943
Cs1 0.00412 -0.00268 -0.00591
Cs2 0.00032 -0.00037 -0.00369
Cs3 -0.01138 -0.01409 0.00077
Cs4 0.00236 0.00246 -0.00373
Cs5 0.00054 -0.00009 -0.00371
Cs6 -0.00641 0.00026 0.00580
Cs7 -0.00083 -0.00041 -0.00361
Cs8 -0.00116 0.00083 -0.01540
Cs9 -0.00865 0.01325 -0.00993
Cs10 0.01026 0.00675 0.00517
Cs11 -0.00526 -0.00722 -0.00891
Cs12 0.00974 -0.00837 0.00410
Cs13 0.00087 -0.00098 0.00528
Cs14 -0.00047 -0.00014 -0.00306
Cs15 -0.00031 0.00063 -0.00183

V1 moved by 0.01500 0.00000 0.00000; energy -123985.966902
O1 -0.00010 -0.00062 0.00011
O2 -0.00399 0.00189 -0.00076
O3 0.00041 -0.00008 -0.00101
O4 0.00228 0.00112 -0.00122
O5 -0.00547 -0.00261 0.00122
O6 0.00120 -0.00037 0.00217
O7 -0.00501 0.00034 -0.00100
O8 -0.00159 -0.00045 -0.00005
O9 0.00054 0.00013 -0.00266
O10 -0.00283 0.00078 -0.00008
O11 -0.00504 0.00045 -0.00199
O12 0.00025 -0.00001 0.00089
O13 -0.00501 -0.00022 -0.00484
O14 0.11205 0.04130 -0.09619
O15 -0.00238 0.00086 0.00137
O16 -0.00212 0.00027 0.00072
O17 0.36118 -0.05268 -0.01193
O18 -0.00115 0.00088 0.00060
O19 0.08081 -0.04375 0.00223
O20 0.00234 -0.00008 -0.00188
O21 -0.00043 -0.00021 -0.00033
O22 0.14057 0.05853 0.11877
O23 0.00199 -0.00354 -0.00230
O24 0.00028 0.00069 -0.00068
Na1 0.00037 -0.00025 0.00012
Na2 0.00885 -0.01283 0.01233
Na3 0.00562 0.00391 0.00420
P1 -0.00031 -0.00022 0.00105
V1 -0.74144 0.00250 -0.01323
V2 0.00434 -0.00009 0.00106
As1 -0.00312 0.00209 0.00233
Nb1 0.00982 -0.00057 -0.00021
Nb2 0.00124 -0.00013 0.00336
Cs1 0.00422 0.01195 0.01066
Cs2 -0.00033 -0.00728 -0.01062
Cs3 0.00022 0.00053 0.00046
Cs4 0.00173 -0.00926 0.01268
Cs5 0.00341 0.00968 -0.01126
Cs6 0.00125 0.00010 -0.00015
Cs7 -0.00366 0.00135 0.00046
Cs8 0.00115 0.00032 -0.00047
Cs9 0.00358 0.00406 -0.00434
Cs10 -0.00002 -0.00020 0.00003
Cs11 0.00491 -0.00650 -0.00827
Cs12 -0.00005 0.00019 -0.00044
Cs13 -0.00058 -0.00098 -0.00096
Cs14 0.03088 -0.00035 -0.00130
Cs15 -0.00080 -0.00069 0.00138

V1 moved by -0.01500 0.00000 0.00000; energy -123985.966737
O1 -0.00261 -0.00079 -0.00249
O2 0.00354 -0.00189 0.00005
O3 -0.00105 -0.00005 0.00024
O4 -0.00145 0.00099 0.00067
O5 0.00450 0.00131 -0.00074
O6 -0.00560 -0.00011 -0.00242
O7 0.00458 -0.00321 -0.00087
O8 0.00085 0.00125 -0.00049
O9 -0.00258 0.00021 0.00003
O10 0.00319 0.00033 0.00175
O11 0.00588 0.00013 0.00417
O12 -0.00028 0.00013 0.00103
O13 0.00395 -0.00021 0.00412
O14 -0.11125 -0.03880 0.09556
O15 0.00295 -0.00025 -0.00323
O16 0.00289 0.00047 -0.00119
O17 -0.39514 0.05878 0.01377
O18 0.00009 0.00092 -0.00049
O19 -0.08282 0.04301 -0.00282
O20 -0.00247 -0.00170 0.00124
O21 0.00183 -0.00018 0.00094
O22 -0.14001 -0.05528 -0.10931
O23 -0.00221 0.00092 0.00165
O24 -0.00101 0.00136 0.00232
Na1 0.00016 0.00033 -0.00036
Na2 -0.00911 0.01297 -0.01112
Na3 -0.00583 -0.00332 -0.00442
P1 0.00403 -0.00041 0.00103
V1 0.77653 -0.01389 0.00609
V2 -0.00454 -0.00228 -0.00063
As1 0.00722 0.00034 0.00033
Nb1 -0.00712 0.00108 0.00040
Nb2 -0.00370 -0.00007 -0.00272
Cs1 -0.00238 -0.01200 -0.01033
Cs2 -0.00008 0.00790 0.01021
Cs3 0.00008 0.00004 -0.00046
Cs4 -0.00232 0.00932 -0.01230
Cs5 -0.00327 -0.01088 0.01119
Cs6 -0.00039 0.00038 -0.00123
Cs7 0.00227 -0.00164 -0.00043
Cs8 -0.00133 0.00035 -0.00006
Cs9 -0.00302 -0.00434 0.00337
Cs10 0.00010 0.00016 0.00097
Cs11 -0.00517 0.00749 0.00786
Cs12 -0.00009 -0.00004 0.00082
Cs13 0.00189 -0.00007 0.00093
Cs14 -0.03121 0.00010 0.00082
Cs15 0.00152 0.00110 -0.00343

V1 moved by 0.00045 0.01499 0.00000; energy -123985.967184
O1 -0.00160 -0.00293 -0.00169
O2 -0.00066 -0.00554 0.00014
O3 -0.00027 -0.00081 0.00100
O4 0.00005 -0.00137 0.00092
O5 -0.00278 -0.00618 0.00248
O6 -0.00273 -0.00221 0.00062
O7 0.00651 -0.00690 -0.00109
O8 -0.00029 0.00017 -0.00087
O9 -0.00022 -0.00117 -0.00394
O10 -0.00017 -0.00311 -0.00089
O11 -0.00249 0.00281 -0.00050
O12 0.00000 -0.00078 0.00064
O13 -0.00136 0.00458 -0.00199
O14 0.04521 0.11472 -0.10415
O15 -0.00054 0.00199 -0.00043
O16 -0.00049 0.00193 -0.00026
O17 -0.04126 0.07924 0.00225
O18 -0.00066 0.00135 0.00005
O19 -0.04424 0.35258 -0.00576
O20 -0.00056 -0.00492 0.00594
O21 0.00102 0.00064 0.00113
O22 0.06421 0.12380 0.10621
O23 0.00008 -0.00555 -0.00124
O24 0.00008 0.00136 -0.00005
Na1 0.00021 -0.00054 0.00011
Na2 -0.01299 -0.00266 -0.01508
Na3 0.00387 0.00400 0.00330
P1 0.00197 0.00367 0.00170
V1 -0.02065 -0.70434 0.00428
V2 0.00132 -0.00141 0.00131
As1 0.00302 0.00706 -0.00174
Nb1 0.00086 0.01032 0.00022
Nb2 -0.00125 -0.00230 0.00203
Cs1 0.01436 0.00508 0.01343
Cs2 -0.00668 0.00552 0.00725
Cs3 0.00008 0.00082 0.00007
Cs4 -0.00929 0.00776 -0.00880
Cs5 0.01061 0.00090 -0.01051
Cs6 0.00054 0.00134 -0.00006
Cs7 -0.00082 0.02215 -0.00068
Cs8 -0.00026 0.00115 -0.00104
Cs9 0.00425 0.00533 -0.00476
Cs10 0.00009 -0.00048 0.00062
Cs11 -0.00713 0.00175 0.01156
Cs12 -0.00003 0.00050 0.00026
Cs13 0.00021 -0.00225 -0.00126
Cs14 0.00092 -0.00530 -0.00079
Cs15 -0.00006 -0.00178 0.00008

V1 moved by -0.00045 -0.01499 0.00000; energy -123985.966984
O1 -0.00111 0.00155 -0.00066
O2 0.00037 0.00562 -0.00088
O3 -0.00036 0.00067 -0.00184
O4 0.00080 0.00351 -0.00148
O5 0.00171 0.00510 -0.00202
O6 -0.00157 0.00174 -0.00085
O7 -0.00712 0.00395 -0.00078
O8 -0.00047 0.00067 0.00034
O9 -0.00181 0.00152 0.00134
O10 0.00047 0.00426 0.00256
O11 0.00339 -0.00228 0.00285
O12 -0.00004 0.00090 0.00129
O13 0.00026 -0.00509 0.00108
O14 -0.04083 -0.11582 0.10300
O15 0.00112 -0.00139 -0.00140
O16 0.00121 -0.00121 -0.00020
O17 0.04123 -0.08201 -0.00196
O18 -0.00043 0.00043 0.00013
O19 0.05027 -0.38630 0.00543
O20 0.00049 0.00320 -0.00683
O21 0.00037 -0.00099 -0.00052
O22 -0.06135 -0.12507 -0.09885
O23 -0.00026 0.00293 0.00050
O24 -0.00080 0.00067 0.00167
Na1 0.00033 0.00064 -0.00035
Na2 0.01314 0.00311 0.01645
Na3 -0.00397 -0.00355 -0.00354
P1 0.00174 -0.00432 0.00034
V1 0.00796 0.74278 -0.00727
V2 -0.00153 -0.00101 -0.00101
As1 0.00092 -0.00469 0.00454
Nb1 0.00187 -0.00993 0.00001
Nb2 -0.00118 0.00208 -0.00130
Cs1 -0.01283 -0.00491 -0.01319
Cs2 0.00616 -0.00513 -0.00780
Cs3 0.00023 -0.00026 -0.00007
Cs4 0.00858 -0.00793 0.00932
Cs5 -0.01069 -0.00182 0.01039
Cs6 0.00032 -0.00087 -0.00133
Cs7 -0.00056 -0.02253 0.00081
Cs8 0.00012 -0.00048 0.00052
Cs9 -0.00366 -0.00565 0.00379
Cs10 -0.00001 0.00044 0.00036
Cs11 0.00708 -0.00068 -0.01214
Cs12 -0.00012 -0.00036 0.00011
Cs13 0.00109 0.00120 0.00122
Cs14 -0.00129 0.00509 0.00030
Cs15 0.00078 0.00220 -0.00211

V1 moved by 0.00408 0.00006 0.01443; energy -123985.966603
O1 -0.00196 0.00064 -0.00528
O2 -0.00044 0.00036 0.00439
O3 -0.00064 -0.00071 -0.00546
O4 0.00028 0.00316 -0.00451
O5 -0.00625 -0.00647 0.00597
O6 0.00004 -0.00073 -0.00203
O7 -0.00218 0.00109 0.00282
O8 -0.00085 -0.00120 -0.00269
O9 -0.00093 -0.00108 -0.00420
O10 0.00145 0.00232 0.01073
O11 -0.00790 0.00042 -0.00593
O12 -0.00048 0.00030 -0.00499
O13 -0.00227 -0.00022 -0.00298
O14 -0.05355 -0.07858 0.27643
O15 0.00046 0.00089 -0.00288
O16 0.00266 -0.00049 -0.00386
O17 0.08825 -0.01201 0.07255
O18 0.00059 0.00274 -0.00721
O19 0.02417 -0.01045 0.07588
O20 0.00097 0.00204 -0.00243
O21 0.00109 -0.00043 -0.00320
O22 0.15405 0.11318 0.30094
O23 0.00099 -0.00580 -0.00522
O24 0.00084 -0.00115 -0.00596
Na1 0.00080 -0.00016 0.00297
Na2 0.01522 -0.01911 0.00817
Na3 0.00946 0.00706 0.00698
P1 0.00173 -0.00129 0.00857
V1 -0.22737 -0.00600 -0.75536
V2 0.00162 -0.00024 0.00884
As1 -0.00116 0.00382 0.00735
Nb1 0.00493 0.00112 -0.01261
Nb2 -0.00351 0.00219 0.00759
Cs1 0.01053 0.01306 0.00473
Cs2 -0.00951 0.00626 0.00233
Cs3 0.00036 0.00049 0.00413
Cs4 0.01080 -0.01208 0.00712
Cs5 -0.00840 -0.00611 0.00052
Cs6 0.00028 -0.00030 0.00148
Cs7 -0.00196 0.00330 -0.00513
Cs8 0.00065 0.00024 0.00109
Cs9 -0.00510 -0.00748 0.00384
Cs10 -0.00038 -0.00036 0.00383
Cs11 -0.00721 0.00922 0.00312
Cs12 -0.00017 0.00028 0.00375
Cs13 0.00162 0.00071 0.00697
Cs14 0.00838 -0.00079 -0.00903
Cs15 -0.00001 -0.00170 0.00790

V1 moved by -0.00408 -0.00006 -0.01443; energy -123985.966698
O1 -0.00077 -0.00205 0.00289
O2 0.00000 -0.00032 -0.00512
O3 0.00002 0.00057 0.00467
O4 0.00057 -0.00106 0.00395
O5 0.00517 0.00524 -0.00541
O6 -0.00433 0.00023 0.00186
O7 0.00175 -0.00409 -0.00465
O8 0.00007 0.00198 0.00216
O9 -0.00108 0.00144 0.00154
O10 -0.00115 -0.00123 -0.00919
O11 0.00856 0.00019 0.00814
O12 0.00044 -0.00019 0.00691
O13 0.00117 -0.00020 0.00202
O14 0.06436 0.08720 -0.28908
O15 0.00007 -0.00026 0.00108
O16 -0.00199 0.00123 0.00340
O17 -0.08913 0.01270 -0.07129
O18 -0.00170 -0.00095 0.00740
O19 -0.02344 0.01108 -0.07645
O20 -0.00105 -0.00377 0.00178
O21 0.00030 0.00005 0.00380
O22 -0.14083 -0.10162 -0.27763
O23 -0.00114 0.00304 0.00451
O24 -0.00153 0.00318 0.00752
Na1 -0.00026 0.00023 -0.00320
Na2 -0.01507 0.01896 -0.00710
Na3 -0.00936 -0.00633 -0.00714
P1 0.00200 0.00068 -0.00650
V1 0.20377 -0.01581 0.74710
V2 -0.00172 -0.00212 -0.00847
As1 0.00509 -0.00132 -0.00468
Nb1 -0.00218 -0.00058 0.01291
Nb2 0.00107 -0.00240 -0.00678
Cs1 -0.00885 -0.01307 -0.00419
Cs2 0.00894 -0.00572 -0.00298
Cs3 -0.00006 0.00009 -0.00412
Cs4 -0.01160 0.01215 -0.00652
Cs5 0.00844 0.00506 -0.00090
Cs6 0.00058 0.00077 -0.00284
Cs7 0.00054 -0.00348 0.00512
Cs8 -0.00079 0.00044 -0.00165
Cs9 0.00579 0.00732 -0.00484
Cs10 0.00046 0.00031 -0.00284
Cs11 0.00710 -0.00828 -0.00342
Cs12 0.00002 -0.00012 -0.00339
Cs13 -0.00033 -0.00178 -0.00709
Cs14 -0.00864 0.00053 0.00851
Cs15 0.00070 0.00205 -0.00980

V2 moved by 0.01500 0.00000 0.00000; energy -123985.966663
O1 0.00193 0.00004 -0.00328
O2 0.00402 -0.00008 0.00312
O3 -0.00385 -0.00007 -0.00123
O4 0.00173 0.00178 0.00019
O5 0.00098 0.00120 -0.00097
O6 -0.00627 0.00096 -0.00021
O7 0.00188 -0.00538 -0.00369
O8 0.08083 -0.03743 0.00231
O9 -0.00019 -0.00124 -0.00057
O10 0.00023 0.00060 0.00045
O11 0.13509 0.04823 0.11057
O12 0.00340 -0.00095 0.00220
O13 -0.00072 -0.00038 -0.00160
O14 0.00077 0.00013 0.00220
O15 0.39399 -0.05895 -0.00358
O16 -0.00088 -0.00022 -0.00348
O17 -0.00263 0.00005 0.00271
O18 0.12532 0.05038 -0.10154
O19 -0.00129 -0.00129 -0.00006
O20 -0.00423 -0.00202 0.00002
O21 -0.00063 0.00005 0.00014
O22 -0.00545 0.00003 -0.00157
O23 -0.00453 -0.00004 -0.00058
O24 -0.00463 0.00116 0.00214
Na1 0.00402 0.00445 -0.00339
Na2 0.00552 0.00384 0.00494
Na3 0.00785 -0.01276 0.01111
P1 -0.00297 0.00010 0.00013
V1 0.00394 0.00179 -0.00059
V2 -0.78559 0.01145 -0.00667
As1 0.01019 0.00104 0.00143
Nb1 -0.00375 0.00153 0.00067
Nb2 0.00316 -0.00072 0.00182
Cs1 0.00083 0.00033 -0.00056
Cs2 0.00502 0.01110 -0.01219
Cs3 0.00575 -0.00815 -0.00713
Cs4 -0.00032 -0.00034 -0.00014
Cs5 0.00127 -0.00899 -0.01153
Cs6 0.00150 0.00007 -0.00038
Cs7 0.00075 -0.00025 -0.00016
Cs8 -0.00306 0.00220 -0.00029
Cs9 0.00020 -0.00052 0.00003
Cs10 0.00033 -0.01134 0.01334
Cs11 -0.00016 0.00084 0.00030
Cs12 0.00102 0.00872 0.00760
Cs13 -0.00103 -0.00112 -0.00346
Cs14 -0.00199 -0.00065 0.00254
Cs15 0.03266 0.00081 -0.00107

V2 moved by -0.01500 0.00000 0.00000; energy -123985.966841
O1 -0.00458 -0.00143 0.00090
O2 -0.00434 0.00011 -0.00379
O3 0.00318 -0.00002 0.00041
O4 -0.00087 0.00033 -0.00073
O5 -0.00200 -0.00234 0.00139
O6 0.00193 -0.00140 -0.00001
O7 -0.00234 0.00236 0.00176
O8 -0.07968 0.03777 -0.00288
O9 -0.00183 0.00157 -0.00204
O10 0.00008 0.00051 0.00112
O11 -0.13476 -0.05084 -0.11426
O12 -0.00339 0.00105 -0.00020
O13 -0.00038 -0.00006 0.00067
O14 0.00143 0.00016 0.00062
O15 -0.35987 0.05257 0.00137
O16 0.00161 0.00094 0.00299
O17 0.00241 -0.00075 -0.00247
O18 -0.12634 -0.05176 0.10682
O19 0.00107 0.00061 -0.00075
O20 0.00408 0.00034 -0.00071
O21 0.00200 -0.00045 0.00047
O22 0.00523 -0.00040 0.00469
O23 0.00428 -0.00263 -0.00011
O24 0.00392 0.00087 -0.00065
Na1 -0.00340 -0.00439 0.00317
Na2 -0.00560 -0.00353 -0.00393
Na3 -0.00788 0.01348 -0.01152
P1 0.00660 -0.00071 0.00187
V1 -0.00493 -0.00079 -0.00154
V2 0.75042 -0.00013 0.00852
As1 -0.00614 0.00135 0.00130
Nb1 0.00638 -0.00104 -0.00037
Nb2 -0.00558 0.00056 -0.00100
Cs1 0.00092 -0.00021 0.00102
Cs2 -0.00549 -0.01045 0.01137
Cs3 -0.00539 0.00881 0.00717
Cs4 -0.00030 0.00020 0.00075
Cs5 -0.00122 0.00780 0.01106
Cs6 -0.00062 0.00040 -0.00099
Cs7 -0.00212 -0.00008 0.00021
Cs8 0.00291 -0.00156 -0.00024
Cs9 0.00041 0.00027 -0.00100
Cs10 -0.00032 0.01108 -0.01213
Cs11 -0.00005 0.00021 -0.00065
Cs12 -0.00124 -0.00844 -0.00714
Cs13 0.00231 0.00006 0.00335
Cs14 0.00157 0.00042 -0.00298
Cs15 -0.03208 -0.00045 -0.00092

V2 moved by 0.00045 0.01499 0.00000; energy -123985.966865
O1 -0.00162 -0.00253 -0.00178
O2 -0.00048 -0.00131 0.00024
O3 -0.00056 -0.00450 -0.00137
O4 -0.00020 -0.00014 -0.00181
O5 -0.00133 -0.00411 0.00775
O6 -0.00212 -0.00572 -0.00009
O7 0.00052 -0.00640 -0.00345
O8 -0.03787 0.39939 -0.00740
O9 -0.00038 -0.00236 -0.00173
O10 0.00019 0.00035 0.00172
O11 0.05428 0.11820 0.09759
O12 -0.00028 -0.00539 -0.00093
O13 -0.00060 -0.00020 -0.00097
O14 0.00115 0.00061 0.00152
O15 -0.04777 0.08377 -0.00018
O16 0.00156 0.00217 0.00004
O17 -0.00072 0.00127 0.00066
O18 0.05145 0.12381 -0.09777
O19 -0.00005 -0.00064 -0.00093
O20 -0.00120 -0.00598 0.00123
O21 0.00193 0.00473 -0.00338
O22 -0.00289 0.00258 0.00024
O23 0.00496 -0.00746 -0.00026
O24 -0.00333 0.00251 0.00434
Na1 0.00404 0.00581 -0.00365
Na2 0.00363 0.00370 0.00408
Na3 -0.01353 -0.00213 -0.01634
P1 0.00168 0.00313 0.00333
V1 0.00074 0.00033 -0.00032
V2 -0.01195 -0.75812 0.01307
As1 0.00199 0.01109 0.00167
Nb1 0.00219 0.00638 -0.00225
Nb2 -0.00078 -0.00606 -0.00074
Cs1 0.00094 0.00057 0.00028
Cs2 0.01111 0.00208 -0.01074
Cs3 -0.01008 0.00371 0.01364
Cs4 -0.00018 -0.00060 0.00035
Cs5 -0.00680 0.00503 0.00746
Cs6 0.00040 0.00160 -0.00020
Cs7 -0.00089 0.00089 -0.00084
Cs8 0.00003 0.02367 -0.00111
Cs9 0.00013 -0.00072 0.00002
Cs10 -0.00921 0.00955 -0.00919
Cs11 -0.00023 0.00106 -0.00017
Cs12 0.00895 0.00437 0.01098
Cs13 0.00003 -0.00256 -0.00288
Cs14 -0.00092 -0.00179 0.00128
Cs15 0.00406 -0.00367 -0.00100

V2 moved by -0.00045 -0.01499 0.00000; energy -123985.967092
O1 -0.00111 0.00111 -0.00062
O2 0.00003 0.00134 -0.00097
O3 -0.00005 0.00430 0.00055
O4 0.00105 0.00227 0.00120
O5 0.00029 0.00291 -0.00712
O6 -0.00228 0.00519 -0.00011
O7 -0.00101 0.00341 0.00163
O8 0.03228 -0.36421 0.00610
O9 -0.00163 0.00266 -0.00095
O10 0.00012 0.00076 -0.00009
O11 -0.05593 -0.11627 -0.09891
O12 0.00023 0.00548 0.00272
O13 -0.00050 -0.00025 0.00008
O14 0.00106 -0.00030 0.00125
O15 0.04831 -0.08091 -0.00161
O16 -0.00083 -0.00143 -0.00049
O17 0.00049 -0.00196 -0.00046
O18 -0.05535 -0.12140 0.10257
O19 -0.00014 -0.00009 0.00012
O20 0.00113 0.00413 -0.00191
O21 -0.00051 -0.00501 0.00393
O22 0.00260 -0.00289 0.00271
O23 -0.00504 0.00476 -0.00042
O24 0.00256 -0.00047 -0.00265
Na1 -0.00354 -0.00563 0.00344
Na2 -0.00382 -0.00327 -0.00305
Na3 0.01307 0.00257 0.01573
P1 0.00204 -0.00372 -0.00113
V1 -0.00172 0.00072 -0.00169
V2 0.02204 0.71708 -0.01301
As1 0.00200 -0.00853 0.00102
Nb1 0.00060 -0.00585 0.00242
Nb2 -0.00164 0.00575 0.00143
Cs1 0.00082 -0.00043 0.00020
Cs2 -0.01139 -0.00171 0.00998
Cs3 0.01016 -0.00314 -0.01338
Cs4 -0.00043 0.00044 0.00027
Cs5 0.00695 -0.00598 -0.00777
Cs6 0.00046 -0.00111 -0.00116
Cs7 -0.00052 -0.00121 0.00088
Cs8 -0.00021 -0.02295 0.00054
Cs9 0.00048 0.00045 -0.00098
Cs10 0.00941 -0.00954 0.01026
Cs11 0.00001 0.00001 -0.00018
Cs12 -0.00892 -0.00424 -0.01042
Cs13 0.00125 0.00149 0.00279
Cs14 0.00050 0.00155 -0.00174
Cs15 -0.00337 0.00409 -0.00102

V2 moved by 0.00408 0.00006 0.01443; energy -123985.966866
O1 -0.00216 -0.00009 -0.00413
O2 0.00287 0.00004 -0.00084
O3 0.00055 0.00139 0.00574
O4 0.00077 0.00169 -0.00296
O5 0.00022 0.00384 -0.00168
O6 -0.00333 0.00029 0.00519
O7 0.00159 -0.00886 -0.00671
O8 0.02308 -0.01058 0.07446
O9 -0.00069 0.00144 -0.00446
O10 -0.00071 0.00015 -0.00610
O11 0.14179 0.09836 0.30028
O12 0.00003 0.00272 -0.00065
O13 -0.00096 0.00111 -0.00910
O14 0.00205 0.00207 -0.00556
O15 0.09788 -0.01407 0.07126
O16 -0.00401 -0.00025 -0.00474
O17 0.00028 -0.00005 -0.00150
O18 -0.07094 -0.08478 0.24871
O19 -0.00084 -0.00203 -0.00258
O20 -0.00339 -0.00439 0.00501
O21 0.00051 -0.00200 -0.00114
O22 -0.00829 -0.00020 -0.00552
O23 -0.00124 -0.00011 0.00416
O24 0.00428 -0.00049 -0.00284
Na1 -0.00505 -0.00661 0.00282
Na2 0.00912 0.00678 0.00735
Na3 0.01395 -0.01885 0.00712
P1 0.00270 -0.00182 0.00525
V1 0.00148 0.00193 0.00750
V2 -0.20520 0.02083 -0.72100
As1 0.00419 0.00147 -0.00914
Nb1 -0.00266 0.00277 0.00717
Nb2 0.00056 0.00190 0.00914
Cs1 0.00080 -0.00002 0.00363
Cs2 -0.00774 -0.00459 -0.00104
Cs3 -0.00563 0.00791 0.00028
Cs4 -0.00065 -0.00021 0.00366
Cs5 -0.00918 0.00526 0.00127
Cs6 0.00029 -0.00024 0.00129
Cs7 0.00002 -0.00025 0.00053
Cs8 -0.00110 0.00258 -0.00709
Cs9 0.00094 -0.00040 0.00272
Cs10 0.01120 -0.01412 0.00793
Cs11 0.00023 0.00067 0.00364
Cs12 0.00607 0.00983 0.00374
Cs13 0.00050 0.00064 0.00976
Cs14 -0.00169 -0.00098 0.00971
Cs15 0.00754 0.00028 -0.01053

V2 moved by -0.00408 -0.00006 -0.01443; energy -123985.966764
O1 -0.00055 -0.00131 0.00181
O2 -0.00335 0.00001 0.00006
O3 -0.00119 -0.00152 -0.00652
O4 0.00008 0.00041 0.00244
O5 -0.00125 -0.00507 0.00211
O6 -0.00099 -0.00075 -0.00540
O7 -0.00213 0.00606 0.00492
O8 -0.02469 0.00994 -0.07557
O9 -0.00133 -0.00105 0.00185
O10 0.00102 0.00097 0.00772
O11 -0.15473 -0.10956 -0.32071
O12 -0.00005 -0.00258 0.00266
O13 -0.00014 -0.00155 0.00828
O14 0.00016 -0.00178 0.00834
O15 -0.09604 0.01327 -0.07451
O16 0.00465 0.00099 0.00427
O17 -0.00049 -0.00066 0.00167
O18 0.06161 0.07924 -0.23800
O19 0.00066 0.00138 0.00177
O20 0.00333 0.00268 -0.00580
O21 0.00087 0.00158 0.00179
O22 0.00825 -0.00020 0.00862
O23 0.00102 -0.00251 -0.00487
O24 -0.00499 0.00255 0.00451
Na1 0.00551 0.00659 -0.00308
Na2 -0.00953 -0.00664 -0.00642
Na3 -0.01438 0.01990 -0.00742
P1 0.00102 0.00118 -0.00329
V1 -0.00257 -0.00096 -0.00960
V2 0.22694 -0.00137 0.73556
As1 -0.00022 0.00090 0.01186
Nb1 0.00547 -0.00236 -0.00690
Nb2 -0.00296 -0.00208 -0.00847
Cs1 0.00096 0.00013 -0.00315
Cs2 0.00732 0.00506 0.00058
Cs3 0.00590 -0.00729 -0.00039
Cs4 0.00003 0.00009 -0.00305
Cs5 0.00939 -0.00635 -0.00146
Cs6 0.00058 0.00070 -0.00269
Cs7 -0.00143 -0.00008 -0.00045
Cs8 0.00097 -0.00204 0.00660
Cs9 -0.00032 0.00017 -0.00371
Cs10 -0.01096 0.01387 -0.00696
Cs11 -0.00044 0.00037 -0.00401
Cs12 -0.00614 -0.00958 -0.00341
Cs13 0.00078 -0.00170 -0.00978
Cs14 0.00133 0.00078 -0.01034
Cs15 -0.00696 0.00015 0.00855

As1 moved by 0.01500 0.00000 0.00000; energy -123985.967173
O1 -0.00310 -0.00104 0.00037
O2 -0.00271 -0.00017 -0.00463
O3 0.09829 0.03198 0.09640
O4 -0.00123 0.00033 -0.00052
O5 -0.00369 -0.00096 0.00165
O6 0.37038 0.00167 0.00299
O7 -0.00253 -0.00133 -0.00046
O8 -0.00520 0.00143 -0.00011
O9 -0.00215 0.00045 -0.00119
O10 -0.00011 0.00065 -0.00048
O11 -0.00301 -0.00083 -0.00001
O12 -0.00448 -0.00028 0.00089
O13 -0.00049 -0.00035 -0.00071
O14 0.00107 0.00020 0.00182
O15 -0.00436 0.00286 -0.00048
O16 0.00383 0.00111 0.00298
O17 0.00458 -0.00062 -0.00302
O18 -0.00416 0.00026 0.00131
O19 0.00108 -0.00258 0.00111
O20 0.10095 0.07294 -0.07535
O21 0.00259 0.00072 -0.00006
O22 0.00146 0.00126 0.00488
O23 0.09946 -0.10073 -0.02860
O24 0.00146 -0.00130 -0.00247
Na1 0.00444 0.00252 0.00387
Na2 0.00347 0.00335 -0.00297
Na3 0.00437 -0.00363 -0.00269
P1 0.00521 0.00015 0.00027
V1 -0.00566 0.00171 -0.00281
V2 0.00807 -0.00145 0.00016
As1 -0.70689 -0.00393 0.00027
Nb1 0.00704 0.00067 0.00130
Nb2 -0.00611 0.00043 0.00127
Cs1 0.00073 0.00019 0.00080
Cs2 0.00091 0.01016 0.00700
Cs3 0.00499 -0.00632 0.00816
Cs4 -0.00040 -0.00021 0.00071
Cs5 0.00166 -0.00956 0.00955
Cs6 -0.00104 -0.00021 0.00096
Cs7 -0.00495 -0.00105 -0.00372
Cs8 0.03237 0.00029 -0.00020
Cs9 0.00029 -0.00018 -0.00120
Cs10 0.00227 -0.00731 -0.00868
Cs11 -0.00004 0.00064 -0.00067
Cs12 0.00251 0.00648 -0.00748
Cs13 0.00180 -0.00078 -0.00018
Cs14 0.00075 -0.00029 0.00009
Cs15 -0.00369 0.00260 -0.00011

As1 moved by -0.01500 0.00000 0.00000; energy -123985.966900
O1 0.00038 -0.00037 -0.00276
O2 0.00230 0.00021 0.00393
O3 -0.09988 -0.03143 -0.09489
O4 0.00209 0.00180 -0.00006
O5 0.00267 -0.00022 -0.00112
O6 -0.41509 -0.00249 -0.00366
O7 0.00206 -0.00163 -0.00138
O8 0.00444 -0.00056 -0.00043
O9 0.00014 -0.00011 -0.00146
O10 0.00042 0.00046 0.00210
O11 0.00385 0.00138 0.00231
O12 0.00444 0.00041 0.00098
O13 -0.00061 -0.00010 -0.00017
O14 0.00115 0.00010 0.00094
O15 0.00490 -0.00226 -0.00135
O16 -0.00314 -0.00039 -0.00345
O17 -0.00484 -0.00008 0.00323
O18 0.00309 0.00151 -0.00115
O19 -0.00129 0.00191 -0.00194
O20 -0.10174 -0.07257 0.07247
O21 -0.00119 -0.00110 0.00066
O22 -0.00167 -0.00163 -0.00187
O23 -0.10053 0.09557 0.02724
O24 -0.00217 0.00336 0.00411
Na1 -0.00391 -0.00239 -0.00406
Na2 -0.00365 -0.00296 0.00396
Na3 -0.00451 0.00411 0.00239
P1 -0.00151 -0.00077 0.00185
V1 0.00468 -0.00070 0.00077
V2 -0.00826 -0.00096 0.00018
As1 0.75345 0.00640 0.00339
Nb1 -0.00431 -0.00019 -0.00107
Nb2 0.00371 -0.00065 -0.00054
Cs1 0.00104 -0.00007 -0.00033
Cs2 -0.00135 -0.00977 -0.00766
Cs3 -0.00473 0.00683 -0.00809
Cs4 -0.00022 0.00007 -0.00010
Cs5 -0.00158 0.00860 -0.00988
Cs6 0.00190 0.00068 -0.00234
Cs7 0.00354 0.00073 0.00382
Cs8 -0.03207 0.00040 -0.00036
Cs9 0.00032 -0.00008 0.00024
Cs10 -0.00219 0.00733 0.00972
Cs11 -0.00017 0.00041 0.00032
Cs12 -0.00266 -0.00638 0.00790
Cs13 -0.00051 -0.00028 0.00012
Cs14 -0.00115 0.00006 -0.00058
Cs15 0.00438 -0.00224 -0.00191

As1 moved by 0.00045 0.01499 0.00000; energy -123985.967323
O1 -0.00077 0.00038 -0.00149
O2 -0.00069 0.00218 -0.00103
O3 0.03338 0.08772 0.08030
O4 0.00126 0.00294 0.00060
O5 0.00166 0.00283 -0.00423
O6 0.01178 0.06395 -0.00026
O7 -0.00217 0.00171 0.00220
O8 0.00432 -0.00769 0.00125
O9 -0.00155 0.00066 -0.00154
O10 0.00026 0.00094 -0.00027
O11 -0.00219 -0.00416 -0.00112
O12 -0.00078 0.00263 0.00027
O13 -0.00058 -0.00056 -0.00061
O14 0.00123 0.00008 0.00120
O15 0.00297 -0.00377 -0.00067
O16 0.00070 -0.00049 -0.00017
O17 0.00010 -0.00212 -0.00039
O18 -0.00217 -0.00173 0.00146
O19 0.00061 -0.00521 0.00302
O20 0.07886 0.20178 -0.14542
O21 -0.00029 -0.00146 0.00208
O22 -0.00162 -0.00657 -0.00354
O23 -0.08927 0.30501 0.06540
O24 -0.00011 -0.00108 -0.00144
Na1 0.00312 0.00235 0.00345
Na2 0.00453 0.00621 -0.00499
Na3 -0.00709 0.00768 0.00553
P1 0.00137 -0.00267 0.00193
V1 0.00022 0.00638 0.00131
V2 -0.00002 0.00862 0.00046
As1 -0.03528 -0.68931 0.00001
Nb1 0.00180 -0.00581 0.00112
Nb2 -0.00165 0.00292 0.00103
Cs1 0.00098 0.00010 0.00004
Cs2 0.00958 0.00668 0.00701
Cs3 -0.00646 0.00225 -0.01270
Cs4 -0.00026 -0.00018 0.00044
Cs5 -0.00887 0.00389 -0.00631
Cs6 0.00017 -0.00096 0.00079
Cs7 -0.00097 -0.00824 0.00373
Cs8 0.00251 -0.00726 0.00005
Cs9 0.00018 -0.00021 -0.00060
Cs10 -0.00545 0.00245 0.00514
Cs11 -0.00021 0.00059 -0.00019
Cs12 0.00436 0.00104 -0.00500
Cs13 0.00052 0.00033 -0.00020
Cs14 -0.00017 0.00112 0.00014
Cs15 0.00219 0.02404 0.00219

As1 moved by -0.00045 -0.01499 0.00000; energy -123985.967191
O1 -0.00194 -0.00179 -0.00087
O2 0.00028 -0.00215 0.00032
O3 -0.03355 -0.08894 -0.08008
O4 -0.00042 -0.00084 -0.00117
O5 -0.00267 -0.00402 0.00471
O6 -0.01345 -0.06436 -0.00003
O7 0.00171 -0.00466 -0.00408
O8 -0.00507 0.00848 -0.00176
O9 -0.00047 -0.00030 -0.00110
O10 0.00004 0.00017 0.00187
O11 0.00301 0.00474 0.00343
O12 0.00076 -0.00253 0.00167
O13 -0.00053 0.00012 -0.00030
O14 0.00098 0.00022 0.00157
O15 -0.00233 0.00438 -0.00116
O16 0.00002 0.00123 -0.00029
O17 -0.00035 0.00143 0.00060
O18 0.00105 0.00352 -0.00129
O19 -0.00082 0.00455 -0.00385
O20 -0.07267 -0.19514 0.13287
O21 0.00168 0.00108 -0.00149
O22 0.00140 0.00621 0.00661
O23 0.10092 -0.33467 -0.07467
O24 -0.00059 0.00311 0.00299
Na1 -0.00254 -0.00229 -0.00364
Na2 -0.00465 -0.00585 0.00595
Na3 0.00702 -0.00720 -0.00585
P1 0.00235 0.00206 0.00011
V1 -0.00121 -0.00540 -0.00338
V2 -0.00020 -0.01099 -0.00014
As1 0.01805 0.71116 0.02221
Nb1 0.00091 0.00630 -0.00085
Nb2 -0.00079 -0.00312 -0.00025
Cs1 0.00079 0.00002 0.00044
Cs2 -0.01010 -0.00627 -0.00773
Cs3 0.00683 -0.00166 0.01277
Cs4 -0.00036 0.00004 0.00018
Cs5 0.00890 -0.00492 0.00597
Cs6 0.00069 0.00143 -0.00216
Cs7 -0.00042 0.00795 -0.00360
Cs8 -0.00276 0.00793 -0.00060
Cs9 0.00043 -0.00004 -0.00037
Cs10 0.00549 -0.00252 -0.00410
Cs11 0.00000 0.00046 -0.00016
Cs12 -0.00455 -0.00087 0.00542
Cs13 0.00078 -0.00139 0.00014
Cs14 -0.00023 -0.00134 -0.00062
Cs15 -0.00142 -0.02336 -0.00419

As1 moved by 0.00408 0.00006 0.01443; energy -123985.967137
O1 -0.00192 -0.00026 -0.00431
O2 -0.00469 -0.00018 -0.00422
O3 0.12585 0.09174 0.35627
O4 -0.00009 0.00261 -0.00344
O5 0.00157 -0.00090 -0.00043
O6 0.10859 0.00039 0.06537
O7 0.00121 -0.00241 -0.00328
O8 -0.00135 0.00059 0.00407
O9 -0.00189 -0.00066 -0.00475
O10 -0.00006 0.00047 -0.00785
O11 0.00346 0.00371 0.00686
O12 -0.00535 0.00126 -0.00232
O13 -0.00168 0.00093 -0.00693
O14 0.00265 0.00144 -0.00401
O15 -0.00181 0.00040 0.00360
O16 0.00276 -0.00010 -0.00093
O17 -0.00012 0.00003 -0.00258
O18 -0.00428 -0.00311 0.00786
O19 -0.00041 0.00311 -0.00439
O20 -0.04153 -0.10831 0.17314
O21 0.00189 0.00219 -0.00259
O22 -0.00004 -0.00063 0.00063
O23 0.00015 0.04104 0.07505
O24 0.00153 -0.00659 -0.00410
Na1 0.00852 0.00748 0.00492
Na2 -0.00381 -0.00433 0.00389
Na3 -0.00156 0.00245 -0.00065
P1 0.00303 -0.00132 0.00756
V1 -0.00094 -0.00218 0.00426
V2 0.00218 -0.00092 -0.01035
As1 -0.20589 -0.02376 -0.69411
Nb1 0.00250 0.00108 0.00738
Nb2 -0.00482 0.00067 0.00783
Cs1 0.00177 -0.00021 0.00438
Cs2 0.00547 0.00790 0.00193
Cs3 0.00947 -0.01401 0.00442
Cs4 0.00036 -0.00030 0.00397
Cs5 0.00937 -0.00929 0.00542
Cs6 -0.00108 -0.00108 0.00980
Cs7 -0.00323 0.00475 0.01583
Cs8 0.00658 0.00071 -0.00956
Cs9 -0.00003 -0.00072 0.00258
Cs10 -0.00773 0.00485 -0.00042
Cs11 -0.00072 0.00076 0.00343
Cs12 -0.00430 -0.00306 -0.00216
Cs13 0.00135 -0.00021 0.00156
Cs14 -0.00022 -0.00015 0.00162
Cs15 -0.00068 0.00408 -0.01026

As1 moved by -0.00408 -0.00006 -0.01443; energy -123985.967245
O1 -0.00078 -0.00115 0.00196
O2 0.00436 0.00023 0.00353
O3 -0.11439 -0.08081 -0.32533
O4 0.00093 -0.00050 0.00289
O5 -0.00261 -0.00027 0.00090
O6 -0.11368 -0.00078 -0.06407
O7 -0.00169 -0.00058 0.00139
O8 0.00060 0.00023 -0.00458
O9 -0.00013 0.00101 0.00212
O10 0.00037 0.00064 0.00947
O11 -0.00260 -0.00313 -0.00459
O12 0.00530 -0.00115 0.00426
O13 0.00058 -0.00138 0.00606
O14 -0.00044 -0.00114 0.00679
O15 0.00237 0.00021 -0.00545
O16 -0.00204 0.00084 0.00049
O17 -0.00011 -0.00074 0.00278
O18 0.00320 0.00490 -0.00767
O19 0.00020 -0.00384 0.00358
O20 0.04606 0.11381 -0.17852
O21 -0.00048 -0.00253 0.00319
O22 -0.00019 0.00029 0.00236
O23 -0.00057 -0.04234 -0.07460
O24 -0.00224 0.00865 0.00574
Na1 -0.00794 -0.00734 -0.00509
Na2 0.00368 0.00472 -0.00286
Na3 0.00147 -0.00194 0.00040
P1 0.00067 0.00072 -0.00552
V1 -0.00006 0.00322 -0.00630
V2 -0.00238 -0.00147 0.01068
As1 0.19412 0.00652 0.66728
Nb1 0.00019 -0.00058 -0.00712
Nb2 0.00239 -0.00091 -0.00713
Cs1 -0.00001 0.00034 -0.00392
Cs2 -0.00598 -0.00756 -0.00251
Cs3 -0.00906 0.01445 -0.00436
Cs4 -0.00098 0.00015 -0.00337
Cs5 -0.00940 0.00842 -0.00571
Cs6 0.00195 0.00157 -0.01114
Cs7 0.00193 -0.00514 -0.01604
Cs8 -0.00682 -0.00003 0.00901
Cs9 0.00065 0.00047 -0.00356
Cs10 0.00779 -0.00487 0.00137
Cs11 0.00051 0.00029 -0.00379
Cs12 0.00414 0.00318 0.00250
Cs13 -0.00005 -0.00085 -0.00163
Cs14 -0.00018 -0.00008 -0.00209
Cs15 0.00138 -0.00374 0.00822

Nb1 moved by 0.01500 0.00000 0.00000; energy -123985.967241
O1 -0.00318 -0.00075 -0.00224
O2 0.38673 -0.01919 0.04196
O3 -0.00142 -0.00023 -0.00055
O4 -0.00136 0.00052 0.00113
O5 0.11509 0.09599 -0.06915
O6 -0.00494 -0.00057 -0.00316
O7 0.09330 -0.09172 -0.03456
O8 0.00098 -0.00135 0.00131
O9 -0.00284 0.00137 0.00096
O10 0.06987 0.00455 0.05198
O11 0.00223 0.00175 0.00542
O12 -0.00040 0.00009 0.00272
O13 0.00378 -0.00117 0.00007
O14 -0.00219 -0.00007 0.00192
O15 0.00507 -0.00008 -0.00363
O16 0.00125 0.00055 -0.00089
O17 -0.00448 0.00231 0.00028
O18 -0.00074 0.00086 0.00107
O19 -0.00642 0.00106 -0.00105
O20 -0.00364 -0.00087 0.00122
O21 0.00202 -0.00040 0.00093
O22 -0.00452 -0.00184 -0.00003
O23 -0.00289 -0.00116 0.00082
O24 -0.00029 0.00131 0.00112
Na1 0.00032 -0.00013 -0.00065
Na2 0.00479 -0.00412 -0.00292
Na3 0.00372 0.00376 -0.00464
P1 0.00506 -0.00075 -0.00047
V1 0.00799 -0.00022 0.00026
V2 -0.00521 -0.00024 -0.00265
As1 0.00770 0.00150 0.00101
Nb1 -0.70966 0.00555 0.00676
Nb2 -0.00309 -0.00033 -0.00069
Cs1 0.00492 0.01176 -0.01053
Cs2 0.00046 -0.00892 0.00952
Cs3 0.00033 0.00043 -0.00066
Cs4 0.00182 -0.00874 -0.01006
Cs5 0.00185 0.01155 0.00948
Cs6 -0.00084 0.00004 -0.00022
Cs7 0.03542 -0.00159 0.00034
Cs8 -0.00308 0.00002 -0.00415
Cs9 0.00422 0.00320 0.00486
Cs10 -0.00012 -0.00012 0.00078
Cs11 0.00419 -0.00472 0.00635
Cs12 -0.00029 0.00017 0.00059
Cs13 0.00156 -0.00051 -0.00067
Cs14 -0.00434 0.00140 0.00162
Cs15 0.00130 0.00001 -0.00091

Nb1 moved by -0.01500 0.00000 0.00000; energy -123985.967366
O1 0.00044 -0.00065 -0.00014
O2 -0.35698 0.01720 -0.03839
O3 0.00076 0.00008 -0.00033
O4 0.00219 0.00159 -0.00167
O5 -0.11613 -0.10167 0.07319
O6 0.00059 0.00008 0.00288
O7 -0.09251 0.09145 0.03417
O8 -0.00171 0.00214 -0.00181
O9 0.00081 -0.00100 -0.00356
O10 -0.06779 -0.00372 -0.05072
O11 -0.00140 -0.00113 -0.00304
O12 0.00036 0.00003 -0.00076
O13 -0.00481 0.00072 -0.00095
O14 0.00434 0.00037 0.00094
O15 -0.00440 0.00068 0.00174
O16 -0.00054 0.00018 0.00043
O17 0.00429 -0.00298 -0.00007
O18 -0.00035 0.00093 -0.00089
O19 0.00617 -0.00190 0.00026
O20 0.00351 -0.00092 -0.00204
O21 -0.00062 0.00000 -0.00033
O22 0.00426 0.00154 0.00305
O23 0.00267 -0.00149 -0.00158
O24 -0.00041 0.00074 0.00047
Na1 0.00022 0.00021 0.00042
Na2 -0.00484 0.00449 0.00397
Na3 -0.00375 -0.00325 0.00440
P1 -0.00130 0.00012 0.00251
V1 -0.00895 0.00128 -0.00236
V2 0.00492 -0.00214 0.00294
As1 -0.00365 0.00095 0.00181
Nb1 0.67923 -0.00103 -0.01541
Nb2 0.00066 0.00013 0.00143
Cs1 -0.00324 -0.01146 0.01082
Cs2 -0.00097 0.00920 -0.00994
Cs3 -0.00003 0.00014 0.00067
Cs4 -0.00253 0.00849 0.01050
Cs5 -0.00187 -0.01237 -0.00959
Cs6 0.00168 0.00042 -0.00110
Cs7 -0.03682 0.00129 -0.00025
Cs8 0.00293 0.00066 0.00355
Cs9 -0.00352 -0.00343 -0.00585
Cs10 0.00019 0.00007 0.00022
Cs11 -0.00433 0.00577 -0.00675
Cs12 0.00014 -0.00002 -0.00020
Cs13 -0.00025 -0.00055 0.00060
Cs14 0.00393 -0.00165 -0.00211
Cs15 -0.00057 0.00038 -0.00109

Nb1 moved by 0.00045 0.01499 0.00000; energy -123985.967197
O1 -0.00149 0.00082 -0.00097
O2 -0.00566 0.06161 -0.00138
O3 -0.00023 0.00086 -0.00066
O4 0.00097 0.00272 -0.00147
O5 0.09661 0.21900 -0.11531
O6 -0.00245 0.00264 -0.00056
O7 -0.09845 0.32530 0.09676
O8 0.00010 -0.00466 0.00323
O9 -0.00161 0.00170 0.00048
O10 0.00599 0.06480 0.02254
O11 -0.00093 -0.00661 -0.00390
O12 -0.00010 0.00077 0.00081
O13 -0.00043 -0.00353 0.00111
O14 0.00057 -0.00256 0.00239
O15 0.00025 -0.00157 -0.00122
O16 0.00023 -0.00052 0.00003
O17 0.00242 -0.00572 0.00018
O18 -0.00053 0.00069 -0.00002
O19 0.00466 -0.00803 0.00028
O20 0.00110 0.00294 -0.00282
O21 0.00022 -0.00167 -0.00041
O22 -0.00283 -0.00538 -0.00086
O23 -0.00138 0.00166 0.00224
O24 -0.00039 0.00104 0.00090
Na1 0.00018 0.00005 -0.00020
Na2 -0.00818 0.00730 0.00611
Na3 0.00493 0.00655 -0.00684
P1 0.00216 -0.00355 0.00098
V1 -0.00108 0.01065 0.00003
V2 0.00107 0.00493 0.00245
As1 0.00259 -0.00485 0.00212
Nb1 -0.00641 -0.71084 -0.00574
Nb2 -0.00093 0.00189 -0.00054
Cs1 0.01020 0.00490 -0.00862
Cs2 -0.00856 0.00543 -0.00875
Cs3 0.00007 0.00019 -0.00025
Cs4 -0.00757 0.00534 0.00897
Cs5 0.01219 0.00660 0.00990
Cs6 0.00025 -0.00059 -0.00045
Cs7 0.00264 -0.00836 -0.00014
Cs8 -0.00039 -0.00507 0.00186
Cs9 0.00381 0.00169 0.00471
Cs10 0.00009 -0.00008 0.00063
Cs11 -0.00494 0.00347 -0.00840
Cs12 0.00001 -0.00001 -0.00010
Cs13 0.00053 0.00029 -0.00017
Cs14 0.00033 0.02651 0.00167
Cs15 0.00038 0.00124 -0.00059

Nb1 moved by -0.00045 -0.01499 0.00000; energy -123985.967243
O1 -0.00124 -0.00222 -0.00143
O2 0.00453 -0.06110 0.00151
O3 -0.00040 -0.00100 -0.00018
O4 -0.00013 -0.00060 0.00088
O5 -0.10585 -0.23015 0.12556
O6 -0.00189 -0.00310 0.00036
O7 0.08890 -0.30793 -0.08972
O8 -0.00086 0.00544 -0.00380
O9 -0.00041 -0.00133 -0.00313
O10 -0.00660 -0.06303 -0.02049
O11 0.00171 0.00710 0.00596
O12 0.00006 -0.00064 0.00109
O13 -0.00071 0.00309 -0.00188
O14 0.00164 0.00280 0.00051
O15 0.00026 0.00218 -0.00063
O16 0.00049 0.00124 -0.00050
O17 -0.00275 0.00500 0.00005
O18 -0.00053 0.00113 0.00011
O19 -0.00477 0.00738 -0.00105
O20 -0.00118 -0.00463 0.00208
O21 0.00116 0.00124 0.00098
O22 0.00272 0.00502 0.00391
O23 0.00120 -0.00433 -0.00293
O24 -0.00031 0.00101 0.00069
Na1 0.00035 0.00002 -0.00001
Na2 0.00777 -0.00689 -0.00491
Na3 -0.00517 -0.00603 0.00671
P1 0.00157 0.00291 0.00114
V1 0.00007 -0.00961 -0.00220
V2 -0.00118 -0.00729 -0.00194
As1 0.00139 0.00727 0.00061
Nb1 0.02815 0.69985 -0.01412
Nb2 -0.00151 -0.00205 0.00125
Cs1 -0.00838 -0.00488 0.00900
Cs2 0.00823 -0.00490 0.00819
Cs3 0.00022 0.00039 0.00028
Cs4 0.00699 -0.00538 -0.00842
Cs5 -0.01193 -0.00767 -0.01004
Cs6 0.00059 0.00104 -0.00083
Cs7 -0.00417 0.00804 0.00013
Cs8 0.00025 0.00572 -0.00235
Cs9 -0.00318 -0.00185 -0.00571
Cs10 0.00000 0.00002 0.00038
Cs11 0.00468 -0.00249 0.00790
Cs12 -0.00015 0.00017 0.00050
Cs13 0.00076 -0.00134 0.00012
Cs14 -0.00072 -0.02677 -0.00222
Cs15 0.00032 -0.00084 -0.00140

Nb1 moved by 0.00408 0.00006 0.01443; energy -123985.967357
O1 -0.00463 0.00001 -0.00656
O2 0.14475 -0.00800 0.07600
O3 -0.00105 -0.00087 -0.00712
O4 -0.00037 0.00243 -0.00460
O5 -0.03588 -0.08491 0.12203
O6 -0.00491 -0.00064 -0.00488
O7 -0.01064 0.06621 0.08320
O8 0.00001 0.00310 -0.00423
O9 -0.00082 0.00024 -0.00403
O10 0.06450 0.01767 0.35031
O11 0.00043 -0.00141 -0.00135
O12 -0.00106 0.00049 -0.00758
O13 0.00031 0.00120 -0.00057
O14 -0.00206 -0.00370 0.01249
O15 0.00054 0.00061 -0.00439
O16 0.00048 -0.00033 -0.00385
O17 -0.00306 0.00022 0.00551
O18 0.00132 0.00222 -0.00589
O19 -0.00006 -0.00078 0.00499
O20 0.00061 -0.00081 -0.00265
O21 0.00149 -0.00326 -0.00366
O22 0.00311 0.00346 0.00698
O23 -0.00011 -0.00153 -0.00326
O24 0.00133 0.00021 -0.00408
Na1 -0.00050 -0.00011 0.00341
Na2 -0.00285 0.00284 0.00046
Na3 -0.00336 -0.00332 0.00290
P1 0.00456 -0.00117 0.01047
V1 0.00150 0.00042 -0.01326
V2 -0.00098 -0.00319 0.00626
As1 0.00470 0.00218 0.00809
Nb1 -0.17489 0.00441 -0.65973
Nb2 -0.00276 0.00258 0.00562
Cs1 -0.00728 -0.00569 -0.00389
Cs2 0.00818 -0.00998 0.00769
Cs3 -0.00069 0.00033 0.00436
Cs4 -0.00965 0.00841 -0.00141
Cs5 0.00901 0.01134 0.00588
Cs6 -0.00197 -0.00120 0.00914
Cs7 0.00496 0.00007 -0.00619
Cs8 -0.00223 0.00185 0.01397
Cs9 0.00961 0.00847 0.00531
Cs10 0.00058 -0.00023 0.00473
Cs11 0.00779 -0.01038 0.00212
Cs12 0.00052 0.00006 0.00471
Cs13 0.00125 -0.00023 0.00225
Cs14 -0.00020 0.00030 -0.00712
Cs15 0.00048 0.00036 0.00147

Nb1 moved by -0.00408 -0.00006 -0.01443; energy -123985.967180
O1 0.00201 -0.00143 0.00426
O2 -0.14089 0.00749 -0.07885
O3 0.00043 0.00074 0.00643
O4 0.00125 -0.00031 0.00407
O5 0.03226 0.08002 -0.12138
O6 0.00053 0.00016 0.00471
O7 0.00918 -0.06797 -0.08671
O8 -0.00076 -0.00224 0.00373
O9 -0.00119 0.00007 0.00138
O10 -0.06849 -0.01857 -0.37775
O11 0.00045 0.00199 0.00376
O12 0.00105 -0.00038 0.00956
O13 -0.00146 -0.00165 -0.00043
O14 0.00433 0.00407 -0.00993
O15 0.00004 0.00000 0.00259
O16 0.00021 0.00108 0.00343
O17 0.00288 -0.00093 -0.00533
O18 -0.00243 -0.00046 0.00613
O19 -0.00020 0.00015 -0.00588
O20 -0.00074 -0.00096 0.00204
O21 -0.00012 0.00299 0.00431
O22 -0.00341 -0.00387 -0.00397
O23 -0.00010 -0.00110 0.00265
O24 -0.00205 0.00181 0.00573
Na1 0.00105 0.00020 -0.00368
Na2 0.00274 -0.00254 0.00047
Na3 0.00324 0.00387 -0.00328
P1 -0.00093 0.00058 -0.00847
V1 -0.00251 0.00054 0.01137
V2 0.00076 0.00077 -0.00604
As1 -0.00067 0.00024 -0.00555
Nb1 0.18122 0.00119 0.69265
Nb2 0.00038 -0.00286 -0.00486
Cs1 0.00910 0.00585 0.00455
Cs2 -0.00854 0.01031 -0.00831
Cs3 0.00099 0.00022 -0.00440
Cs4 0.00916 -0.00867 0.00217
Cs5 -0.00889 -0.01226 -0.00619
Cs6 0.00289 0.00170 -0.01069
Cs7 -0.00629 -0.00040 0.00627
Cs8 0.00203 -0.00115 -0.01444
Cs9 -0.00921 -0.00894 -0.00635
Cs10 -0.00051 0.00020 -0.00378
Cs11 -0.00817 0.01168 -0.00243
Cs12 -0.00067 0.00007 -0.00439
Cs13 0.00003 -0.00083 -0.00232
Cs14 -0.00021 -0.00054 0.00669
Cs15 0.00023 0.00004 -0.00353

Nb2 moved by 0.01500 0.00000 0.00000; energy -123985.967338
O1 -0.00582 -0.00153 -0.00228
O2 0.00088 -0.00018 -0.00117
O3 0.00209 0.00139 0.00265
O4 -0.00465 0.00114 -0.00021
O5 -0.00034 -0.00104 0.00042
O6 0.00103 -0.00041 -0.00216
O7 0.00036 -0.00136 -0.00066
O8 -0.00193 0.00047 -0.00028
O9 -0.00660 0.00332 -0.00105
O10 0.00445 0.00085 0.00177
O11 -0.00047 0.00021 0.00054
O12 -0.00400 0.00015 0.00085
O13 0.07131 -0.01957 0.05847
O14 -0.00269 -0.00054 0.00558
O15 -0.00195 0.00098 -0.00345
O16 0.35643 0.02796 0.04554
O17 -0.00272 0.00022 -0.00094
O18 -0.00580 0.00039 0.00178
O19 -0.00146 0.00002 0.00039
O20 0.00058 -0.00014 0.00061
O21 0.07598 0.07248 -0.00728
O22 0.00052 0.00005 0.00310
O23 0.00097 -0.00161 0.00090
O24 0.13233 -0.08692 -0.10750
Na1 0.00608 -0.00452 -0.00338
Na2 0.00002 -0.00005 -0.00002
Na3 0.00016 0.00047 -0.00047
P1 0.01061 -0.00245 0.00049
V1 0.00194 0.00039 -0.00406
V2 0.00427 -0.00087 0.00070
As1 -0.00287 0.00094 -0.00100
Nb1 -0.00051 0.00059 -0.00097
Nb2 -0.68320 0.00341 0.01290
Cs1 0.00461 -0.00368 0.00479
Cs2 -0.00038 0.00042 0.00012
Cs3 0.00612 0.00586 -0.00649
Cs4 0.00494 0.00534 0.00799
Cs5 -0.00009 -0.00062 0.00021
Cs6 -0.00360 0.00037 0.00013
Cs7 -0.00026 -0.00017 -0.00051
Cs8 0.00094 0.00036 -0.00012
Cs9 0.00335 -0.01326 -0.00924
Cs10 0.00066 0.00911 0.01071
Cs11 0.00316 0.00830 -0.01017
Cs12 0.00123 -0.00745 0.00736
Cs13 0.03717 0.00048 0.00030
Cs14 -0.00156 0.00025 0.00031
Cs15 -0.00129 0.00040 -0.00517

Nb2 moved by -0.01500 0.00000 0.00000; energy -123985.967212
O1 0.00309 0.00015 -0.00007
O2 -0.00129 0.00021 0.00046
O3 -0.00274 -0.00155 -0.00350
O4 0.00554 0.00092 -0.00036
O5 -0.00069 -0.00012 0.00009
O6 -0.00542 -0.00006 0.00199
O7 -0.00086 -0.00161 -0.00119
O8 0.00119 0.00030 -0.00024
O9 0.00462 -0.00287 -0.00161
O10 -0.00422 0.00025 -0.00017
O11 0.00133 0.00037 0.00182
O12 0.00400 -0.00001 0.00111
O13 -0.07405 0.01834 -0.05843
O14 0.00494 0.00085 -0.00295
O15 0.00250 -0.00038 0.00167
O16 -0.38564 -0.03027 -0.05087
O17 0.00256 -0.00093 0.00115
O18 0.00471 0.00137 -0.00144
O19 0.00128 -0.00070 -0.00122
O20 -0.00069 -0.00162 -0.00133
O21 -0.07628 -0.07153 0.00723
O22 -0.00075 -0.00042 -0.00010
O23 -0.00116 -0.00105 -0.00159
O24 -0.13233 0.08466 0.10365
Na1 -0.00562 0.00455 0.00310
Na2 -0.00019 0.00039 0.00105
Na3 -0.00029 0.00006 0.00020
P1 -0.00689 0.00181 0.00151
V1 -0.00300 0.00060 0.00209
V2 -0.00447 -0.00147 -0.00050
As1 0.00694 0.00150 0.00372
Nb1 0.00324 -0.00010 0.00123
Nb2 0.71327 0.00319 -0.00209
Cs1 -0.00294 0.00382 -0.00431
Cs2 -0.00005 0.00003 -0.00074
Cs3 -0.00589 -0.00524 0.00646
Cs4 -0.00563 -0.00543 -0.00733
Cs5 0.00017 -0.00039 -0.00049
Cs6 0.00446 0.00007 -0.00149
Cs7 -0.00114 -0.00015 0.00057
Cs8 -0.00111 0.00031 -0.00044
Cs9 -0.00261 0.01316 0.00839
Cs10 -0.00052 -0.00933 -0.00991
Cs11 -0.00332 -0.00739 0.01000
Cs12 -0.00131 0.00771 -0.00710
Cs13 -0.03593 -0.00155 -0.00035
Cs14 0.00119 -0.00049 -0.00085
Cs15 0.00200 0.00000 0.00317

Nb2 moved by 0.00045 0.01499 0.00000; energy -123985.967187
O1 -0.00108 -0.00729 -0.00086
O2 -0.00036 -0.00143 -0.00086
O3 -0.00025 -0.00498 -0.00148
O4 -0.00206 -0.00484 0.00131
O5 -0.00034 0.00031 -0.00025
O6 -0.00250 -0.00199 -0.00010
O7 0.00024 -0.00353 -0.00099
O8 -0.00123 0.00602 0.00253
O9 0.00249 -0.00614 -0.00231
O10 -0.00033 -0.00407 -0.00254
O11 0.00091 0.00039 0.00119
O12 -0.00021 -0.00494 0.00110
O13 -0.01674 0.08536 -0.07853
O14 0.00190 0.00452 -0.00126
O15 -0.00070 0.00191 -0.00149
O16 0.03839 0.06420 0.00439
O17 0.00037 0.00125 -0.00009
O18 0.00266 0.00369 -0.00386
O19 -0.00046 0.00135 0.00068
O20 -0.00026 -0.00231 -0.00061
O21 0.07989 0.37033 -0.03223
O22 -0.00066 0.00011 0.00035
O23 0.00054 -0.00283 0.00070
O24 -0.07863 0.15317 0.11306
Na1 -0.00494 0.00597 0.00299
Na2 -0.00019 0.00059 0.00077
Na3 -0.00015 -0.00037 -0.00028
P1 0.00072 0.01078 0.00101
V1 -0.00047 -0.00169 0.00128
V2 -0.00060 -0.00712 0.00248
As1 0.00237 0.00422 0.00187
Nb1 0.00108 0.00224 0.00303
Nb2 -0.02901 -0.71407 -0.00808
Cs1 -0.00327 0.00464 -0.00456
Cs2 -0.00016 -0.00029 -0.00041
Cs3 0.00773 0.00224 -0.01025
Cs4 0.00641 0.00054 0.01122
Cs5 0.00014 -0.00014 0.00010
Cs6 0.00218 0.02933 -0.00171
Cs7 -0.00070 0.00051 0.00050
Cs8 -0.00006 0.00147 -0.00064
Cs9 -0.01263 0.00550 0.00979
Cs10 0.00804 0.00735 0.00881
Cs11 0.00728 0.00659 -0.00748
Cs12 -0.00737 0.00354 -0.00880
Cs13 0.00119 -0.00661 -0.00080
Cs14 0.00035 -0.00173 -0.00160
Cs15 0.00049 -0.00177 0.00293

Nb2 moved by -0.00045 -0.01499 0.00000; energy -123985.967335
O1 -0.00155 0.00583 -0.00151
O2 -0.00007 0.00145 0.00013
O3 -0.00037 0.00482 0.00081
O4 0.00286 0.00695 -0.00187
O5 -0.00068 -0.00145 0.00074
O6 -0.00182 0.00150 -0.00008
O7 -0.00072 0.00051 -0.00088
O8 0.00045 -0.00511 -0.00301
O9 -0.00454 0.00640 -0.00035
O10 0.00065 0.00514 0.00398
O11 -0.00007 0.00018 0.00111
O12 0.00017 0.00502 0.00086
O13 0.01691 -0.08456 0.07966
O14 0.00031 -0.00415 0.00403
O15 0.00125 -0.00130 -0.00035
O16 -0.03736 -0.06189 -0.00526
O17 -0.00056 -0.00193 0.00030
O18 -0.00372 -0.00189 0.00396
O19 0.00027 -0.00205 -0.00149
O20 0.00015 0.00053 -0.00007
O21 -0.07082 -0.34292 0.02965
O22 0.00044 -0.00045 0.00269
O23 -0.00072 0.00019 -0.00133
O24 0.08300 -0.15341 -0.11804
Na1 0.00555 -0.00581 -0.00328
Na2 0.00003 -0.00023 0.00026
Na3 0.00003 0.00089 0.00000
P1 0.00295 -0.01132 0.00102
V1 -0.00055 0.00270 -0.00333
V2 0.00041 0.00463 -0.00210
As1 0.00159 -0.00177 0.00071
Nb1 0.00165 -0.00173 -0.00267
Nb2 0.01222 0.68557 0.01704
Cs1 0.00503 -0.00444 0.00506
Cs2 -0.00028 0.00072 -0.00021
Cs3 -0.00726 -0.00169 0.01004
Cs4 -0.00691 -0.00077 -0.01041
Cs5 -0.00006 -0.00086 -0.00037
Cs6 -0.00132 -0.02882 0.00036
Cs7 -0.00070 -0.00083 -0.00044
Cs8 -0.00009 -0.00078 0.00008
Cs9 0.01307 -0.00586 -0.01062
Cs10 -0.00804 -0.00730 -0.00789
Cs11 -0.00755 -0.00546 0.00719
Cs12 0.00710 -0.00345 0.00903
Cs13 0.00019 0.00553 0.00076
Cs14 -0.00073 0.00148 0.00106
Cs15 0.00022 0.00218 -0.00493

Nb2 moved by 0.00408 0.00006 0.01443; energy -123985.967163
O1 -0.00161 -0.00190 0.00493
O2 0.00025 0.00065 -0.00439
O3 -0.00045 -0.00278 -0.00428
O4 -0.00067 -0.00070 0.00578
O5 0.00035 -0.00108 -0.00358
O6 -0.00202 -0.00047 -0.00421
O7 0.00031 -0.00062 -0.00455
O8 -0.00066 0.00182 -0.00257
O9 -0.00123 0.00021 0.00595
O10 0.00151 0.00099 -0.00027
O11 -0.00126 -0.00124 -0.00713
O12 -0.00086 -0.00027 0.00693
O13 0.07889 -0.08648 0.34592
O14 0.00166 0.00019 0.00092
O15 -0.00263 0.00079 -0.00547
O16 0.14246 0.01149 0.08099
O17 -0.00418 -0.00050 -0.00436
O18 0.00260 0.00281 -0.00463
O19 -0.00082 -0.00098 -0.00354
O20 0.00040 -0.00110 -0.00498
O21 0.01444 -0.00972 0.06322
O22 -0.00129 -0.00179 -0.00522
O23 0.00036 -0.00187 -0.00397
O24 -0.06377 0.09045 0.17489
Na1 -0.00431 0.00462 0.00130
Na2 -0.00056 -0.00018 0.00433
Na3 -0.00035 0.00013 0.00360
P1 0.00319 0.00105 -0.00789
V1 0.00314 0.00199 0.00449
V2 0.00243 -0.00220 0.00882
As1 0.00155 0.00174 0.00799
Nb1 -0.00019 -0.00049 0.00535
Nb2 -0.18688 -0.00714 -0.69254
Cs1 0.00937 -0.00853 0.00544
Cs2 -0.00002 0.00027 0.00401
Cs3 -0.00436 -0.00469 0.00163
Cs4 0.00895 0.01038 0.00504
Cs5 0.00045 -0.00046 0.00452
Cs6 0.00002 0.00085 -0.00796
Cs7 -0.00040 -0.00014 0.00271
Cs8 0.00006 0.00050 0.00256
Cs9 -0.00739 0.00615 -0.00467
Cs10 0.00885 0.01143 0.00825
Cs11 -0.00844 -0.00512 -0.00230
Cs12 0.00639 -0.00945 0.00638
Cs13 0.01053 -0.00101 -0.00757
Cs14 -0.00278 0.00160 0.01039
Cs15 -0.00101 0.00078 0.00976

Nb2 moved by -0.00408 -0.00006 -0.01443; energy -123985.967286
O1 -0.00111 0.00051 -0.00729
O2 -0.00064 -0.00060 0.00363
O3 -0.00021 0.00265 0.00340
O4 0.00154 0.00283 -0.00631
O5 -0.00137 -0.00015 0.00405
O6 -0.00234 -0.00001 0.00396
O7 -0.00079 -0.00228 0.00266
O8 -0.00008 -0.00105 0.00200
O9 -0.00078 0.00014 -0.00851
O10 -0.00115 0.00015 0.00198
O11 0.00206 0.00179 0.00931
O12 0.00086 0.00041 -0.00502
O13 -0.07459 0.07739 -0.32188
O14 0.00051 0.00006 0.00195
O15 0.00325 -0.00018 0.00364
O16 -0.14643 -0.01195 -0.07986
O17 0.00385 -0.00021 0.00449
O18 -0.00365 -0.00101 0.00471
O19 0.00060 0.00030 0.00271
O20 -0.00050 -0.00062 0.00422
O21 -0.01275 0.00864 -0.06143
O22 0.00109 0.00142 0.00823
O23 -0.00056 -0.00079 0.00323
O24 0.06815 -0.09409 -0.17699
Na1 0.00486 -0.00457 -0.00149
Na2 0.00038 0.00050 -0.00327
Na3 0.00022 0.00042 -0.00383
P1 0.00053 -0.00169 0.01000
V1 -0.00406 -0.00097 -0.00657
V2 -0.00265 -0.00015 -0.00838
As1 0.00247 0.00068 -0.00520
Nb1 0.00288 0.00096 -0.00514
Nb2 0.17821 0.02327 0.66928
Cs1 -0.00744 0.00846 -0.00491
Cs2 -0.00042 0.00019 -0.00459
Cs3 0.00463 0.00526 -0.00151
Cs4 -0.00941 -0.01030 -0.00445
Cs5 -0.00037 -0.00056 -0.00475
Cs6 0.00083 -0.00046 0.00654
Cs7 -0.00099 -0.00020 -0.00264
Cs8 -0.00021 0.00017 -0.00307
Cs9 0.00801 -0.00638 0.00353
Cs10 -0.00885 -0.01162 -0.00725
Cs11 0.00811 0.00609 0.00183
Cs12 -0.00658 0.00969 -0.00601
Cs13 -0.00921 -0.00001 0.00748
Cs14 0.00232 -0.00179 -0.01069
Cs15 0.00175 -0.00039 -0.01181

Cs1 moved by 0.01500 0.00000 0.00000; energy -123985.972208
O1 -0.00296 -0.00015 -0.00042
O2 0.00442 0.00104 -0.00113
O3 -0.00031 -0.00019 -0.00126
O4 0.00040 0.00246 0.00059
O5 -0.00203 -0.00198 0.00175
O6 -0.00205 -0.00030 -0.00034
O7 -0.00235 -0.00244 0.00103
O8 -0.00034 0.00032 -0.00030
O9 0.00226 -0.00068 -0.00500
O10 -0.00116 -0.00088 0.00242
O11 0.00020 0.00035 0.00138
O12 -0.00024 0.00027 0.00227
O13 0.00691 -0.00714 0.00112
O14 -0.00088 -0.00268 0.00177
O15 0.00033 0.00032 -0.00107
O16 -0.00325 0.00012 -0.00044
O17 0.00536 -0.00201 -0.00045
O18 -0.00051 0.00088 0.00030
O19 0.00602 -0.00148 0.00430
O20 -0.00002 -0.00080 -0.00120
O21 0.00115 0.00160 -0.00007
O22 -0.00212 -0.00133 -0.00128
O23 -0.00008 -0.00147 -0.00088
O24 0.00065 0.00065 -0.00148
Na1 -0.00034 0.00021 -0.00024
Na2 0.00106 -0.00007 0.00095
Na3 0.00058 0.00040 -0.00006
P1 0.00418 -0.00280 -0.00302
V1 0.00277 0.01409 0.00812
V2 -0.00014 -0.00113 0.00010
As1 0.00184 0.00132 0.00232
Nb1 0.00548 0.00936 -0.00952
Nb2 0.00256 -0.00434 0.00802
Cs1 -0.04134 -0.00267 -0.00725
Cs2 -0.00075 0.00051 -0.00010
Cs3 -0.00025 0.00020 0.00019
Cs4 -0.00239 0.00011 -0.00014
Cs5 -0.00156 -0.00073 -0.00012
Cs6 0.00211 0.00339 0.00454
Cs7 0.00079 -0.00204 0.00198
Cs8 -0.00004 0.00034 -0.00051
Cs9 0.00164 -0.00018 -0.00065
Cs10 0.00045 0.00016 0.00061
Cs11 0.01045 0.00073 -0.00176
Cs12 0.00024 -0.00012 0.00035
Cs13 0.00083 0.00126 -0.00229
Cs14 0.00210 -0.00269 -0.00266
Cs15 0.00034 0.00015 -0.00045

Cs1 moved by -0.01500 0.00000 0.00000; energy -123985.972182
O1 0.00028 -0.00125 -0.00192
O2 -0.00488 -0.00104 0.00045
O3 -0.00032 0.00005 0.00047
O4 0.00046 -0.00035 -0.00115
O5 0.00100 0.00080 -0.00127
O6 -0.00229 -0.00019 0.00014
O7 0.00183 -0.00050 -0.00290
O8 -0.00041 0.00049 -0.00022
O9 -0.00423 0.00098 0.00221
O10 0.00133 0.00190 -0.00083
O11 0.00062 0.00022 0.00090
O12 0.00022 -0.00016 -0.00035
O13 -0.00830 0.00711 -0.00224
O14 0.00310 0.00295 0.00100
O15 0.00023 0.00029 -0.00076
O16 0.00397 0.00060 0.00000
O17 -0.00552 0.00131 0.00066
O18 -0.00057 0.00091 -0.00013
O19 -0.00585 0.00089 -0.00477
O20 -0.00008 -0.00095 0.00048
O21 0.00023 -0.00199 0.00067
O22 0.00190 0.00097 0.00429
O23 -0.00010 -0.00119 0.00019
O24 -0.00137 0.00139 0.00310
Na1 0.00088 -0.00013 0.00001
Na2 -0.00122 0.00041 0.00010
Na3 -0.00071 0.00014 -0.00020
P1 -0.00054 0.00221 0.00507
V1 -0.00383 -0.01292 -0.01005
V2 -0.00004 -0.00126 0.00024
As1 0.00215 0.00112 0.00038
Nb1 -0.00268 -0.00898 0.00988
Nb2 -0.00499 0.00418 -0.00735
Cs1 0.04298 0.00234 0.00768
Cs2 0.00031 -0.00006 -0.00050
Cs3 0.00056 0.00037 -0.00019
Cs4 0.00178 -0.00023 0.00076
Cs5 0.00164 -0.00029 -0.00018
Cs6 -0.00124 -0.00296 -0.00599
Cs7 -0.00219 0.00169 -0.00190
Cs8 -0.00011 0.00034 -0.00003
Cs9 -0.00103 -0.00007 -0.00033
Cs10 -0.00037 -0.00021 0.00037
Cs11 -0.01049 0.00034 0.00135
Cs12 -0.00039 0.00026 0.00001
Cs13 0.00044 -0.00232 0.00221
Cs14 -0.00251 0.00251 0.00221
Cs15 0.00037 0.00024 -0.00157

Cs1 moved by 0.00045 0.01499 0.00000; energy -123985.972221
O1 -0.00053 -0.00077 -0.00149
O2 -0.00115 0.00270 -0.00159
O3 -0.00032 0.00002 -0.00055
O4 0.00130 -0.00041 -0.00205
O5 -0.00170 -0.00404 0.00206
O6 -0.00224 -0.00021 0.00003
O7 -0.00160 0.00211 0.00027
O8 -0.00033 -0.00010 -0.00011
O9 -0.00135 0.00184 -0.00059
O10 -0.00256 -0.00036 0.00064
O11 0.00023 0.00049 0.00082
O12 0.00018 0.00001 -0.00022
O13 -0.00795 0.00912 -0.00240
O14 -0.00096 -0.00222 0.00078
O15 0.00016 0.00035 -0.00080
O16 0.00205 0.00045 0.00019
O17 -0.00183 0.00023 -0.00069
O18 -0.00072 0.00097 0.00071
O19 0.00115 0.00560 0.00139
O20 -0.00014 -0.00044 -0.00006
O21 0.00017 -0.00391 0.00050
O22 -0.00148 -0.00163 -0.00118
O23 -0.00015 -0.00155 -0.00004
O24 -0.00058 0.00219 0.00292
Na1 0.00046 -0.00063 0.00000
Na2 0.00033 -0.00064 0.00075
Na3 0.00022 0.00098 -0.00014
P1 -0.00036 0.00037 0.00441
V1 0.01164 0.00553 0.00949
V2 0.00018 -0.00070 0.00001
As1 0.00212 0.00126 0.00105
Nb1 0.01302 0.00506 -0.00939
Nb2 -0.00488 0.00442 -0.00722
Cs1 -0.00260 -0.03873 0.00249
Cs2 -0.00053 0.00126 -0.00040
Cs3 0.00033 0.00080 -0.00002
Cs4 -0.00011 0.00855 0.00037
Cs5 -0.00032 -0.00241 0.00033
Cs6 0.00350 0.00134 0.00431
Cs7 -0.00263 0.00094 -0.00188
Cs8 -0.00008 0.00028 -0.00058
Cs9 0.00035 0.00146 -0.00042
Cs10 -0.00010 -0.00057 0.00043
Cs11 0.00007 -0.00209 -0.00026
Cs12 -0.00023 0.00053 0.00011
Cs13 0.00246 0.00068 -0.00306
Cs14 -0.00282 0.00176 0.00217
Cs15 0.00034 0.00010 -0.00109

Cs1 moved by -0.00045 -0.01499 0.00000; energy -123985.972220
O1 -0.00216 -0.00066 -0.00088
O2 0.00068 -0.00288 0.00106
O3 -0.00031 -0.00016 -0.00025
O4 -0.00046 0.00249 0.00153
O5 0.00068 0.00287 -0.00158
O6 -0.00210 -0.00028 -0.00024
O7 0.00111 -0.00510 -0.00213
O8 -0.00043 0.00091 -0.00042
O9 -0.00064 -0.00152 -0.00210
O10 0.00285 0.00140 0.00099
O11 0.00059 0.00008 0.00145
O12 -0.00020 0.00008 0.00213
O13 0.00641 -0.00922 0.00126
O14 0.00315 0.00255 0.00197
O15 0.00040 0.00027 -0.00103
O16 -0.00133 0.00029 -0.00065
O17 0.00161 -0.00070 0.00105
O18 -0.00037 0.00082 -0.00054
O19 -0.00132 -0.00620 -0.00214
O20 0.00004 -0.00131 -0.00066
O21 0.00123 0.00354 0.00012
O22 0.00127 0.00127 0.00420
O23 -0.00004 -0.00111 -0.00065
O24 -0.00013 -0.00015 -0.00130
Na1 0.00008 0.00072 -0.00022
Na2 -0.00051 0.00098 0.00029
Na3 -0.00035 -0.00044 -0.00012
P1 0.00404 -0.00086 -0.00234
V1 -0.01248 -0.00456 -0.01139
V2 -0.00036 -0.00169 0.00033
As1 0.00188 0.00118 0.00164
Nb1 -0.01044 -0.00457 0.00978
Nb2 0.00240 -0.00462 0.00789
Cs1 0.00490 0.03853 -0.00231
Cs2 0.00010 -0.00081 -0.00020
Cs3 -0.00003 -0.00023 0.00001
Cs4 -0.00051 -0.00876 0.00022
Cs5 0.00040 0.00139 -0.00061
Cs6 -0.00265 -0.00084 -0.00573
Cs7 0.00126 -0.00126 0.00196
Cs8 -0.00007 0.00040 0.00004
Cs9 0.00026 -0.00170 -0.00056
Cs10 0.00018 0.00052 0.00056
Cs11 -0.00032 0.00313 -0.00008
Cs12 0.00008 -0.00038 0.00025
Cs13 -0.00115 -0.00175 0.00295
Cs14 0.00238 -0.00199 -0.00262
Cs15 0.00037 0.00030 -0.00093

Cs1 moved by 0.00408 0.00006 0.01443; energy -123985.972126
O1 0.00107 -0.00201 -0.00144
O2 0.00295 -0.00163 0.00369
O3 -0.00086 -0.00045 -0.00371
O4 0.00141 -0.00209 -0.00074
O5 -0.00068 0.00026 -0.00047
O6 -0.00247 0.00008 -0.00225
O7 0.00107 -0.00055 -0.00119
O8 -0.00017 0.00021 -0.00147
O9 -0.00255 0.00026 0.00515
O10 0.00046 0.00001 0.00891
O11 -0.00025 -0.00053 -0.00125
O12 0.00064 -0.00086 -0.00251
O13 0.00431 -0.00489 0.00361
O14 -0.00138 -0.00278 0.00795
O15 0.00100 -0.00012 -0.00279
O16 -0.00189 0.00043 -0.00054
O17 0.00114 -0.00323 0.00091
O18 0.00045 0.00186 -0.00310
O19 0.00472 -0.00118 0.00615
O20 -0.00028 -0.00019 -0.00306
O21 0.00088 0.00149 0.00013
O22 -0.00206 -0.00137 -0.00167
O23 -0.00025 -0.00147 -0.00228
O24 -0.00118 0.00209 -0.00290
Na1 0.00017 -0.00004 0.00233
Na2 0.00068 0.00020 0.00185
Na3 0.00035 0.00023 0.00100
P1 -0.00390 0.00649 0.00786
V1 0.01061 0.01686 0.00304
V2 -0.00087 -0.00111 0.00375
As1 0.00250 0.00103 0.00561
Nb1 -0.00774 -0.00540 -0.00390
Nb2 0.00414 -0.00596 0.00640
Cs1 -0.01797 0.00161 -0.04880
Cs2 -0.00056 0.00036 0.00128
Cs3 -0.00001 0.00037 0.00177
Cs4 -0.00116 0.00027 -0.00352
Cs5 -0.00114 0.00028 0.00827
Cs6 0.00665 0.00640 0.00661
Cs7 0.00187 -0.00275 0.00185
Cs8 -0.00016 0.00017 0.00135
Cs9 0.00056 0.00035 -0.00254
Cs10 0.00006 -0.00012 0.00228
Cs11 0.00266 0.00024 -0.00446
Cs12 0.00002 0.00014 0.00166
Cs13 -0.00217 -0.00394 0.00201
Cs14 -0.00117 0.00072 -0.00171
Cs15 0.00054 0.00023 0.00088

Cs1 moved by -0.00408 -0.00006 -0.01443; energy -123985.972112
O1 -0.00379 0.00061 -0.00092
O2 -0.00340 0.00147 -0.00422
O3 0.00023 0.00031 0.00291
O4 -0.00056 0.00423 0.00017
O5 -0.00037 -0.00145 0.00098
O6 -0.00187 -0.00056 0.00204
O7 -0.00157 -0.00241 -0.00064
O8 -0.00059 0.00060 0.00094
O9 0.00079 -0.00004 -0.00825
O10 -0.00020 0.00105 -0.00728
O11 0.00108 0.00110 0.00354
O12 -0.00068 0.00098 0.00444
O13 -0.00567 0.00476 -0.00465
O14 0.00359 0.00307 -0.00511
O15 -0.00043 0.00073 0.00096
O16 0.00260 0.00031 0.00008
O17 -0.00127 0.00256 -0.00062
O18 -0.00154 -0.00007 0.00327
O19 -0.00449 0.00063 -0.00661
O20 0.00017 -0.00155 0.00233
O21 0.00051 -0.00185 0.00047
O22 0.00183 0.00101 0.00469
O23 0.00007 -0.00118 0.00160
O24 0.00052 -0.00010 0.00454
Na1 0.00037 0.00013 -0.00259
Na2 -0.00083 0.00014 -0.00081
Na3 -0.00047 0.00031 -0.00127
P1 0.00767 -0.00716 -0.00585
V1 -0.01147 -0.01556 -0.00508
V2 0.00067 -0.00127 -0.00341
As1 0.00150 0.00139 -0.00291
Nb1 0.01048 0.00592 0.00402
Nb2 -0.00664 0.00584 -0.00563
Cs1 0.01934 -0.00174 0.04933
Cs2 0.00011 0.00009 -0.00189
Cs3 0.00031 0.00020 -0.00177
Cs4 0.00054 -0.00040 0.00414
Cs5 0.00118 -0.00127 -0.00833
Cs6 -0.00598 -0.00612 -0.00821
Cs7 -0.00322 0.00237 -0.00178
Cs8 0.00001 0.00051 -0.00189
Cs9 0.00005 -0.00060 0.00158
Cs10 0.00002 0.00007 -0.00130
Cs11 -0.00288 0.00080 0.00411
Cs12 -0.00016 0.00001 -0.00130
Cs13 0.00349 0.00293 -0.00209
Cs14 0.00079 -0.00097 0.00120
Cs15 0.00018 0.00017 -0.00290

Cs2 moved by 0.01500 0.00000 0.00000; energy -123985.972265
O1 -0.00131 -0.00071 -0.00098
O2 0.00495 0.00008 -0.00036
O3 -0.00079 -0.00131 -0.00235
O4 0.00033 0.00093 -0.00010
O5 -0.00287 0.00228 -0.00335
O6 0.00096 -0.00073 -0.00025
O7 -0.00118 -0.00038 -0.00103
O8 0.00031 -0.00157 0.00101
O9 -0.00109 0.00021 -0.00107
O10 -0.00024 0.00068 -0.00129
O11 -0.00235 -0.00164 0.00135
O12 -0.00009 -0.00005 0.00161
O13 -0.00039 -0.00029 -0.00079
O14 0.00005 -0.00026 0.00376
O15 0.00453 -0.00002 -0.00149
O16 0.00049 0.00035 -0.00006
O17 0.00475 -0.00004 0.00076
O18 -0.00236 -0.00043 0.00298
O19 -0.00035 0.00125 0.00016
O20 -0.00075 -0.00277 -0.00040
O21 0.00073 -0.00020 0.00035
O22 -0.00123 0.00303 0.00519
O23 0.00161 -0.00291 -0.00122
O24 -0.00041 0.00089 0.00028
Na1 0.00089 0.00027 -0.00019
Na2 0.00149 -0.00001 0.00076
Na3 0.00705 0.00019 -0.00019
P1 0.00189 -0.00022 0.00045
V1 -0.00067 -0.00595 -0.01060
V2 0.00516 0.00984 -0.00912
As1 0.00311 0.01109 0.00697
Nb1 0.00211 -0.00814 0.00862
Nb2 -0.00138 -0.00004 0.00062
Cs1 0.00035 -0.00024 0.00004
Cs2 -0.03256 -0.00597 0.00456
Cs3 0.00121 -0.00008 0.00012
Cs4 -0.00099 0.00026 0.00014
Cs5 -0.00191 0.00008 0.00015
Cs6 0.00036 0.00019 -0.00046
Cs7 0.00501 0.00515 -0.00486
Cs8 0.00222 -0.00231 -0.00186
Cs9 0.00068 0.00008 -0.00056
Cs10 -0.00057 0.00041 0.00031
Cs11 0.00030 0.00036 -0.00037
Cs12 -0.00141 -0.00030 -0.00061
Cs13 0.00063 -0.00060 -0.00048
Cs14 0.00154 0.00188 0.00239
Cs15 0.00218 -0.00236 0.00150

Cs2 moved by -0.01500 0.00000 0.00000; energy -123985.972273
O1 -0.00139 -0.00069 -0.00138
O2 -0.00541 -0.00005 -0.00036
O3 0.00016 0.00116 0.00155
O4 0.00052 0.00119 -0.00046
O5 0.00165 -0.00343 0.00380
O6 -0.00527 0.00022 0.00003
O7 0.00069 -0.00258 -0.00084
O8 -0.00130 0.00236 -0.00136
O9 -0.00093 0.00014 -0.00157
O10 0.00055 0.00043 0.00289
O11 0.00316 0.00223 0.00091
O12 0.00006 0.00017 0.00032
O13 -0.00071 -0.00016 -0.00009
O14 0.00216 0.00056 -0.00098
O15 -0.00399 0.00065 -0.00032
O16 0.00022 0.00038 -0.00039
O17 -0.00489 -0.00066 -0.00053
O18 0.00127 0.00222 -0.00282
O19 0.00015 -0.00193 -0.00097
O20 0.00066 0.00100 -0.00032
O21 0.00066 -0.00017 0.00025
O22 0.00120 -0.00343 -0.00218
O23 -0.00149 0.00035 0.00066
O24 -0.00030 0.00115 0.00133
Na1 -0.00036 -0.00019 -0.00004
Na2 -0.00165 0.00035 0.00027
Na3 -0.00719 0.00033 -0.00008
P1 0.00182 -0.00040 0.00160
V1 -0.00042 0.00689 0.00844
V2 -0.00535 -0.01235 0.00959
As1 0.00085 -0.00855 -0.00422
Nb1 0.00069 0.00870 -0.00842
Nb2 -0.00105 -0.00017 0.00011
Cs1 0.00141 0.00036 0.00044
Cs2 0.03198 0.00628 -0.00530
Cs3 -0.00091 0.00065 -0.00011
Cs4 0.00037 -0.00040 0.00049
Cs5 0.00199 -0.00107 -0.00041
Cs6 0.00050 0.00028 -0.00091
Cs7 -0.00631 -0.00534 0.00479
Cs8 -0.00238 0.00303 0.00134
Cs9 -0.00007 -0.00033 -0.00041
Cs10 0.00065 -0.00045 0.00067
Cs11 -0.00052 0.00069 0.00002
Cs12 0.00127 0.00044 0.00095
Cs13 0.00066 -0.00046 0.00041
Cs14 -0.00195 -0.00214 -0.00290
Cs15 -0.00146 0.00271 -0.00348

Cs2 moved by 0.00045 0.01499 0.00000; energy -123985.972170
O1 -0.00142 -0.00078 -0.00135
O2 0.00123 0.00261 -0.00156
O3 -0.00182 -0.00120 -0.00230
O4 0.00047 0.00119 -0.00046
O5 0.00148 0.00297 0.00045
O6 -0.00210 0.00346 0.00186
O7 0.00047 -0.00495 -0.00135
O8 -0.00150 0.00582 0.00005
O9 -0.00098 -0.00010 -0.00148
O10 0.00062 0.00063 0.00347
O11 -0.00143 -0.00145 0.00164
O12 -0.00006 -0.00001 0.00022
O13 -0.00051 -0.00035 -0.00090
O14 0.00210 0.00123 -0.00130
O15 -0.00067 0.00402 -0.00360
O16 0.00029 0.00039 -0.00028
O17 0.00058 0.00195 0.00158
O18 -0.00146 -0.00049 0.00258
O19 0.00066 -0.00434 -0.00070
O20 -0.00152 -0.00384 0.00008
O21 0.00073 0.00031 0.00024
O22 0.00258 0.00126 0.00079
O23 -0.00140 0.00127 -0.00043
O24 -0.00056 0.00084 0.00137
Na1 0.00047 0.00082 -0.00008
Na2 -0.00030 0.00177 0.00044
Na3 0.00028 -0.00184 -0.00011
P1 0.00185 -0.00018 0.00163
V1 -0.00806 0.00588 0.00699
V2 0.01079 0.00074 -0.00813
As1 0.01206 0.00769 0.00676
Nb1 -0.00772 0.00540 -0.00765
Nb2 -0.00102 -0.00061 0.00036
Cs1 0.00115 0.00108 0.00029
Cs2 -0.00734 -0.04558 0.00383
Cs3 0.00048 -0.00050 0.00017
Cs4 -0.00002 -0.00125 0.00040
Cs5 0.00009 0.00943 0.00022
Cs6 0.00046 0.00028 -0.00063
Cs7 0.00472 0.00190 -0.00372
Cs8 -0.00284 0.00244 0.00145
Cs9 0.00004 -0.00069 -0.00049
Cs10 -0.00025 0.00124 0.00047
Cs11 -0.00036 0.00115 -0.00008
Cs12 -0.00044 -0.00160 0.00116
Cs13 0.00063 -0.00055 -0.00014
Cs14 0.00162 0.00020 0.00155
Cs15 -0.00204 0.00232 -0.00330

Cs2 moved by -0.00045 -0.01499 0.00000; energy -123985.972163
O1 -0.00129 -0.00062 -0.00101
O2 -0.00167 -0.00233 0.00057
O3 0.00118 0.00107 0.00150
O4 0.00038 0.00093 -0.00010
O5 -0.00253 -0.00409 0.00000
O6 -0.00214 -0.00359 -0.00180
O7 -0.00094 0.00200 -0.00050
O8 0.00074 -0.00506 -0.00055
O9 -0.00104 0.00045 -0.00116
O10 -0.00031 0.00049 -0.00187
O11 0.00227 0.00200 0.00063
O12 0.00003 0.00013 0.00171
O13 -0.00059 -0.00010 0.00001
O14 0.00011 -0.00093 0.00408
O15 0.00114 -0.00369 0.00205
O16 0.00042 0.00034 -0.00017
O17 -0.00074 -0.00281 -0.00159
O18 0.00037 0.00227 -0.00241
O19 -0.00087 0.00364 -0.00010
O20 0.00139 0.00209 -0.00081
O21 0.00066 -0.00068 0.00037
O22 -0.00279 -0.00167 0.00220
O23 0.00123 -0.00386 -0.00022
O24 -0.00015 0.00120 0.00024
Na1 0.00007 -0.00073 -0.00016
Na2 0.00014 -0.00142 0.00059
Na3 -0.00039 0.00238 -0.00016
P1 0.00186 -0.00044 0.00042
V1 0.00712 -0.00484 -0.00913
V2 -0.01108 -0.00307 0.00856
As1 -0.00792 -0.00525 -0.00396
Nb1 0.01036 -0.00496 0.00784
Nb2 -0.00140 0.00040 0.00037
Cs1 0.00061 -0.00096 0.00019
Cs2 0.00682 0.04593 -0.00445
Cs3 -0.00018 0.00106 -0.00018
Cs4 -0.00060 0.00111 0.00023
Cs5 -0.00003 -0.01055 -0.00051
Cs6 0.00040 0.00019 -0.00075
Cs7 -0.00603 -0.00225 0.00372
Cs8 0.00263 -0.00176 -0.00196
Cs9 0.00057 0.00044 -0.00048
Cs10 0.00033 -0.00128 0.00053
Cs11 0.00015 -0.00010 -0.00028
Cs12 0.00030 0.00173 -0.00082
Cs13 0.00067 -0.00050 0.00007
Cs14 -0.00203 -0.00040 -0.00203
Cs15 0.00279 -0.00192 0.00132

Cs2 moved by 0.00408 0.00006 0.01443; energy -123985.972187
O1 -0.00134 -0.00084 -0.00309
O2 0.00004 -0.00021 0.00311
O3 -0.00151 -0.00113 -0.00196
O4 0.00081 0.00157 -0.00228
O5 -0.00402 0.00005 0.00230
O6 -0.00166 0.00027 0.00311
O7 -0.00118 0.00126 0.00106
O8 0.00122 0.00068 0.00120
O9 -0.00055 -0.00039 -0.00297
O10 -0.00075 0.00086 -0.00298
O11 0.00193 0.00145 0.00690
O12 0.00024 -0.00029 -0.00140
O13 -0.00124 0.00034 -0.00397
O14 0.00209 0.00045 -0.00108
O15 0.00169 -0.00076 0.00244
O16 -0.00017 0.00046 -0.00191
O17 0.00243 0.00081 0.00523
O18 0.00009 0.00177 -0.00175
O19 0.00030 -0.00258 -0.00025
O20 -0.00138 -0.00287 0.00312
O21 0.00046 0.00012 -0.00160
O22 0.00330 -0.00008 0.00698
O23 -0.00059 -0.00202 0.00238
O24 0.00023 0.00031 -0.00148
Na1 0.00034 -0.00002 0.00084
Na2 0.00003 0.00035 -0.00178
Na3 0.00161 0.00032 -0.00355
P1 0.00132 -0.00026 0.00441
V1 -0.01055 0.00629 0.00189
V2 -0.00996 -0.00780 -0.00001
As1 0.00942 0.01084 0.00309
Nb1 0.01081 -0.01037 0.00777
Nb2 -0.00084 -0.00020 0.00461
Cs1 0.00093 -0.00012 0.00172
Cs2 -0.00427 0.00211 -0.04336
Cs3 0.00029 0.00039 0.00166
Cs4 -0.00028 -0.00024 0.00417
Cs5 -0.00032 0.00001 -0.00420
Cs6 0.00048 0.00018 0.00092
Cs7 -0.00398 -0.00244 -0.00145
Cs8 -0.00121 0.00134 -0.00196
Cs9 0.00045 -0.00035 0.00114
Cs10 -0.00007 -0.00005 0.00186
Cs11 -0.00010 0.00063 0.00123
Cs12 -0.00079 0.00083 0.00702
Cs13 0.00058 -0.00049 0.00141
Cs14 0.00267 0.00246 0.00141
Cs15 0.00300 -0.00273 0.00008

Cs2 moved by -0.00408 -0.00006 -0.01443; energy -123985.972196
O1 -0.00136 -0.00057 0.00073
O2 -0.00051 0.00048 -0.00408
O3 0.00088 0.00099 0.00118
O4 0.00004 0.00054 0.00174
O5 0.00295 -0.00117 -0.00192
O6 -0.00261 -0.00058 -0.00319
O7 0.00070 -0.00424 -0.00294
O8 -0.00201 0.00010 -0.00166
O9 -0.00147 0.00073 0.00034
O10 0.00106 0.00024 0.00458
O11 -0.00113 -0.00089 -0.00462
O12 -0.00026 0.00040 0.00335
O13 0.00014 -0.00078 0.00310
O14 0.00012 -0.00014 0.00384
O15 -0.00121 0.00122 -0.00412
O16 0.00088 0.00028 0.00145
O17 -0.00259 -0.00179 -0.00537
O18 -0.00119 0.00001 0.00195
O19 -0.00050 0.00189 -0.00057
O20 0.00128 0.00111 -0.00383
O21 0.00093 -0.00049 0.00221
O22 -0.00352 -0.00031 -0.00402
O23 0.00055 -0.00055 -0.00297
O24 -0.00094 0.00173 0.00310
Na1 0.00020 0.00011 -0.00109
Na2 -0.00020 0.00000 0.00283
Na3 -0.00172 0.00021 0.00329
P1 0.00238 -0.00035 -0.00237
V1 0.00963 -0.00535 -0.00391
V2 0.00976 0.00542 0.00027
As1 -0.00537 -0.00832 -0.00040
Nb1 -0.00823 0.01104 -0.00758
Nb2 -0.00158 -0.00002 -0.00389
Cs1 0.00083 0.00024 -0.00124
Cs2 0.00384 -0.00185 0.04305
Cs3 0.00002 0.00017 -0.00167
Cs4 -0.00034 0.00011 -0.00360
Cs5 0.00040 -0.00099 0.00397
Cs6 0.00039 0.00029 -0.00230
Cs7 0.00258 0.00209 0.00156
Cs8 0.00107 -0.00068 0.00140
Cs9 0.00016 0.00010 -0.00211
Cs10 0.00015 0.00001 -0.00089
Cs11 -0.00011 0.00042 -0.00159
Cs12 0.00062 -0.00067 -0.00653
Cs13 0.00072 -0.00057 -0.00148
Cs14 -0.00313 -0.00273 -0.00190
Cs15 -0.00225 0.00308 -0.00209

Cs3 moved by 0.01500 0.00000 0.00000; energy -123985.972135
O1 -0.00473 -0.00146 -0.00286
O2 -0.00039 0.00006 -0.00026
O3 0.00225 -0.00200 -0.00029
O4 0.00320 0.00268 -0.00071
O5 -0.00045 -0.00081 0.00088
O6 -0.00482 0.00027 -0.00078
O7 -0.00026 -0.00122 -0.00041
O8 0.00611 -0.00017 -0.00720
O9 0.00016 -0.00227 -0.00365
O10 0.00003 0.00047 0.00175
O11 0.00192 0.00137 0.00376
O12 0.00508 0.00536 0.00164
O13 -0.00009 -0.00085 0.00212
O14 0.00111 0.00015 0.00113
O15 -0.00367 0.00113 -0.00058
O16 -0.00366 0.00017 -0.00067
O17 -0.00019 -0.00036 0.00022
O18 0.00132 0.00411 -0.00055
O19 -0.00011 -0.00020 -0.00042
O20 0.00033 0.00031 -0.00221
O21 0.00523 -0.00080 -0.00452
O22 0.00005 -0.00033 0.00124
O23 0.00219 -0.00176 0.00055
O24 0.00033 -0.00191 0.00144
Na1 -0.00215 0.00053 0.00000
Na2 -0.00071 0.00001 0.00043
Na3 -0.00157 0.00058 -0.00062
P1 0.00794 0.00762 0.01125
V1 -0.00044 0.00043 -0.00083
V2 0.00548 -0.01155 -0.00740
As1 0.00690 -0.00556 0.00960
Nb1 0.00154 0.00016 -0.00079
Nb2 0.00479 0.00717 -0.00599
Cs1 0.00048 0.00025 0.00019
Cs2 0.00085 0.00052 -0.00047
Cs3 -0.05041 0.00081 0.00536
Cs4 -0.00103 -0.00023 0.00006
Cs5 0.00062 -0.00078 -0.00030
Cs6 0.00155 -0.00386 -0.00479
Cs7 -0.00072 -0.00016 0.00038
Cs8 0.00000 0.00317 -0.00379
Cs9 0.00132 -0.00042 -0.00031
Cs10 0.00184 0.00001 0.00074
Cs11 0.00033 0.00071 -0.00019
Cs12 0.01003 -0.00038 0.00105
Cs13 0.00140 -0.00540 0.00501
Cs14 -0.00012 -0.00013 -0.00071
Cs15 0.00118 0.00455 0.00253

Cs3 moved by -0.01500 0.00000 0.00000; energy -123985.972132
O1 0.00204 0.00004 0.00048
O2 -0.00002 -0.00002 -0.00047
O3 -0.00292 0.00198 -0.00055
O4 -0.00225 -0.00048 0.00025
O5 -0.00057 -0.00037 -0.00039
O6 0.00045 -0.00076 0.00059
O7 -0.00022 -0.00174 -0.00146
O8 -0.00659 0.00084 0.00629
O9 -0.00217 0.00261 0.00100
O10 0.00028 0.00064 -0.00016
O11 -0.00109 -0.00080 -0.00147
O12 -0.00486 -0.00490 0.00041
O13 -0.00101 0.00040 -0.00302
O14 0.00110 0.00015 0.00165
O15 0.00424 -0.00050 -0.00124
O16 0.00437 0.00058 0.00020
O17 -0.00004 -0.00035 -0.00002
O18 -0.00234 -0.00233 0.00069
O19 -0.00009 -0.00049 -0.00040
O20 -0.00043 -0.00205 0.00148
O21 -0.00408 0.00035 0.00545
O22 -0.00027 -0.00003 0.00179
O23 -0.00243 -0.00085 -0.00134
O24 -0.00108 0.00397 0.00020
Na1 0.00269 -0.00046 -0.00025
Na2 0.00054 0.00033 0.00061
Na3 0.00144 -0.00003 0.00038
P1 -0.00424 -0.00815 -0.00909
V1 -0.00057 0.00058 -0.00122
V2 -0.00567 0.00904 0.00764
As1 -0.00283 0.00802 -0.00696
Nb1 0.00119 0.00032 0.00106
Nb2 -0.00722 -0.00747 0.00681
Cs1 0.00129 -0.00013 0.00029
Cs2 -0.00128 -0.00007 -0.00015
Cs3 0.05033 -0.00054 -0.00537
Cs4 0.00042 0.00009 0.00055
Cs5 -0.00054 -0.00023 0.00004
Cs6 -0.00067 0.00438 0.00345
Cs7 -0.00067 -0.00017 -0.00032
Cs8 -0.00018 -0.00247 0.00322
Cs9 -0.00071 0.00017 -0.00065
Cs10 -0.00176 -0.00005 0.00024
Cs11 -0.00055 0.00034 -0.00016
Cs12 -0.01013 0.00053 -0.00069
Cs13 -0.00016 0.00432 -0.00505
Cs14 -0.00028 -0.00009 0.00024
Cs15 -0.00044 -0.00419 -0.00457

Cs3 moved by 0.00045 0.01499 0.00000; energy -123985.972122
O1 -0.00365 -0.00108 -0.00340
O2 -0.00032 0.00010 -0.00031
O3 -0.00174 0.00740 -0.00042
O4 0.00171 0.00559 -0.00149
O5 -0.00053 -0.00007 0.00030
O6 -0.00032 0.00004 0.00149
O7 -0.00025 -0.00184 -0.00071
O8 -0.00099 0.00481 0.00030
O9 -0.00099 -0.00294 -0.00420
O10 0.00021 0.00072 0.00020
O11 0.00001 -0.00110 -0.00129
O12 0.00412 0.00835 0.00117
O13 -0.00050 -0.00106 0.00149
O14 0.00119 0.00023 0.00172
O15 0.00240 -0.00048 -0.00129
O16 -0.00020 0.00000 -0.00011
O17 -0.00021 -0.00036 0.00011
O18 0.00226 -0.00253 -0.00232
O19 -0.00004 -0.00088 -0.00037
O20 0.00006 -0.00265 0.00204
O21 0.00165 0.00280 -0.00041
O22 -0.00038 -0.00006 0.00090
O23 -0.00100 0.00287 -0.00052
O24 -0.00328 -0.00363 0.00348
Na1 0.00056 0.00708 0.00028
Na2 0.00009 0.00088 0.00068
Na3 0.00028 -0.00087 0.00092
P1 0.00894 0.00415 0.01431
V1 -0.00026 0.00104 -0.00088
V2 -0.00834 0.00220 0.01014
As1 -0.00447 0.00314 -0.01141
Nb1 0.00151 0.00013 0.00012
Nb2 0.00449 0.00195 -0.00653
Cs1 0.00078 0.00058 0.00035
Cs2 -0.00055 -0.00054 -0.00009
Cs3 -0.00081 -0.05227 -0.00004
Cs4 -0.00048 -0.00072 0.00019
Cs5 -0.00010 0.00021 -0.00005
Cs6 -0.00353 0.00317 0.00478
Cs7 -0.00076 -0.00029 -0.00028
Cs8 0.00246 0.00243 -0.00482
Cs9 0.00054 -0.00095 -0.00035
Cs10 0.00004 0.00223 0.00028
Cs11 -0.00007 0.00116 -0.00005
Cs12 0.00056 -0.00281 0.00006
Cs13 -0.00488 0.00631 -0.00872
Cs14 -0.00021 -0.00014 -0.00012
Cs15 0.00502 0.00768 0.00488

Cs3 moved by -0.00045 -0.01499 0.00000; energy -123985.972118
O1 0.00094 -0.00032 0.00103
O2 -0.00009 -0.00006 -0.00041
O3 0.00083 -0.00697 -0.00056
O4 -0.00082 -0.00343 0.00094
O5 -0.00049 -0.00111 0.00019
O6 -0.00402 -0.00051 -0.00169
O7 -0.00023 -0.00111 -0.00116
O8 0.00021 -0.00405 -0.00077
O9 -0.00105 0.00330 0.00153
O10 0.00010 0.00040 0.00140
O11 0.00081 0.00167 0.00358
O12 -0.00371 -0.00775 0.00089
O13 -0.00060 0.00061 -0.00238
O14 0.00102 0.00007 0.00106
O15 -0.00185 0.00109 -0.00054
O16 0.00091 0.00073 -0.00035
O17 -0.00001 -0.00034 0.00009
O18 -0.00332 0.00417 0.00249
O19 -0.00016 0.00019 -0.00045
O20 -0.00015 0.00091 -0.00274
O21 -0.00025 -0.00321 0.00102
O22 0.00017 -0.00030 0.00213
O23 0.00079 -0.00549 -0.00017
O24 0.00262 0.00565 -0.00191
Na1 -0.00001 -0.00692 -0.00050
Na2 -0.00026 -0.00054 0.00036
Na3 -0.00041 0.00142 -0.00116
P1 -0.00511 -0.00479 -0.01211
V1 -0.00075 -0.00002 -0.00117
V2 0.00828 -0.00454 -0.00995
As1 0.00839 -0.00075 0.01396
Nb1 0.00122 0.00035 0.00014
Nb2 -0.00697 -0.00209 0.00735
Cs1 0.00098 -0.00046 0.00013
Cs2 0.00011 0.00099 -0.00051
Cs3 0.00082 0.05202 0.00005
Cs4 -0.00014 0.00058 0.00041
Cs5 0.00018 -0.00122 -0.00021
Cs6 0.00431 -0.00267 -0.00605
Cs7 -0.00063 -0.00005 0.00034
Cs8 -0.00257 -0.00174 0.00421
Cs9 0.00007 0.00070 -0.00063
Cs10 0.00004 -0.00228 0.00071
Cs11 -0.00014 -0.00011 -0.00030
Cs12 -0.00070 0.00295 0.00030
Cs13 0.00631 -0.00747 0.00887
Cs14 -0.00019 -0.00008 -0.00036
Cs15 -0.00444 -0.00743 -0.00706

Cs3 moved by 0.00408 0.00006 0.01443; energy -123985.972058
O1 -0.00482 -0.00260 -0.00052
O2 -0.00041 0.00000 -0.00193
O3 0.00097 -0.00062 0.00520
O4 0.00077 0.00044 0.00419
O5 0.00036 0.00042 -0.00211
O6 -0.00528 0.00137 0.00055
O7 0.00000 -0.00201 -0.00243
O8 -0.00273 -0.00154 0.00654
O9 -0.00127 -0.00264 -0.00149
O10 -0.00011 0.00009 -0.00280
O11 0.00050 -0.00053 -0.00071
O12 0.00139 0.00080 0.00842
O13 -0.00047 0.00054 -0.00288
O14 0.00177 0.00124 -0.00183
O15 0.00223 -0.00054 -0.00045
O16 0.00112 0.00092 0.00068
O17 -0.00031 -0.00016 -0.00136
O18 -0.00084 -0.00188 0.00650
O19 -0.00014 -0.00022 -0.00165
O20 -0.00037 0.00146 -0.00215
O21 -0.00129 0.00164 0.00594
O22 -0.00127 -0.00141 -0.00175
O23 0.00046 -0.00016 0.00507
O24 -0.00030 0.00368 0.00519
Na1 -0.00033 0.00056 -0.00318
Na2 -0.00013 -0.00001 0.00183
Na3 -0.00086 0.00136 0.00490
P1 0.01248 0.01350 0.00047
V1 -0.00004 0.00054 0.00302
V2 -0.00548 0.00922 0.00043
As1 0.01105 -0.01299 0.00575
Nb1 0.00077 -0.00001 0.00444
Nb2 -0.00579 -0.00770 0.00195
Cs1 0.00095 0.00010 0.00195
Cs2 0.00018 0.00047 0.00129
Cs3 -0.00844 -0.00009 -0.06038
Cs4 -0.00053 -0.00049 0.00391
Cs5 0.00013 -0.00058 0.00116
Cs6 -0.00334 0.00491 0.00096
Cs7 -0.00051 -0.00022 0.00187
Cs8 -0.00305 -0.00303 0.00095
Cs9 0.00094 -0.00042 0.00109
Cs10 0.00053 0.00023 -0.00211
Cs11 -0.00007 0.00064 0.00115
Cs12 0.00197 -0.00016 -0.00392
Cs13 0.00621 -0.01072 0.00617
Cs14 -0.00037 -0.00004 0.00127
Cs15 0.00379 0.00660 0.00083

Cs3 moved by -0.00408 -0.00006 -0.01443; energy -123985.972057
O1 0.00210 0.00118 -0.00183
O2 0.00001 0.00003 0.00120
O3 -0.00164 0.00053 -0.00606
O4 0.00035 0.00185 -0.00428
O5 -0.00140 -0.00160 0.00261
O6 0.00096 -0.00187 -0.00077
O7 -0.00048 -0.00096 0.00055
O8 0.00221 0.00230 -0.00727
O9 -0.00076 0.00296 -0.00113
O10 0.00042 0.00102 0.00440
O11 0.00030 0.00110 0.00297
O12 -0.00139 -0.00064 -0.00640
O13 -0.00063 -0.00099 0.00201
O14 0.00043 -0.00094 0.00460
O15 -0.00165 0.00115 -0.00138
O16 -0.00041 -0.00019 -0.00113
O17 0.00009 -0.00053 0.00155
O18 -0.00022 0.00365 -0.00636
O19 -0.00006 -0.00047 0.00084
O20 0.00027 -0.00324 0.00143
O21 0.00247 -0.00205 -0.00514
O22 0.00106 0.00105 0.00479
O23 -0.00092 -0.00233 -0.00636
O24 -0.00042 -0.00165 -0.00355
Na1 0.00086 -0.00049 0.00294
Na2 -0.00003 0.00035 -0.00078
Na3 0.00076 -0.00085 -0.00524
P1 -0.00862 -0.01390 0.00153
V1 -0.00097 0.00046 -0.00508
V2 0.00532 -0.01163 -0.00001
As1 -0.00719 0.01568 -0.00311
Nb1 0.00195 0.00050 -0.00418
Nb2 0.00335 0.00747 -0.00126
Cs1 0.00081 0.00003 -0.00147
Cs2 -0.00063 -0.00002 -0.00189
Cs3 0.00864 0.00039 0.06049
Cs4 -0.00010 0.00034 -0.00325
Cs5 -0.00005 -0.00043 -0.00141
Cs6 0.00415 -0.00439 -0.00234
Cs7 -0.00089 -0.00011 -0.00182
Cs8 0.00293 0.00374 -0.00148
Cs9 -0.00032 0.00017 -0.00206
Cs10 -0.00045 -0.00027 0.00309
Cs11 -0.00014 0.00041 -0.00151
Cs12 -0.00212 0.00030 0.00428
Cs13 -0.00478 0.00938 -0.00608
Cs14 -0.00003 -0.00019 -0.00175
Cs15 -0.00313 -0.00634 -0.00287

Cs4 moved by 0.01500 0.00000 0.00000; energy -123985.972245
O1 -0.00336 -0.00148 -0.00081
O2 0.00439 0.00008 0.00053
O3 -0.00029 -0.00018 -0.00104
O4 0.00325 0.00196 -0.00272
O5 -0.00223 -0.00061 0.00207
O6 -0.00209 -0.00025 -0.00028
O7 -0.00123 0.00017 -0.00002
O8 -0.00034 0.00027 -0.00025
O9 -0.00073 -0.00121 -0.00075
O10 0.00193 -0.00034 0.00238
O11 0.00032 0.00036 0.00159
O12 -0.00041 -0.00044 0.00255
O13 0.00029 -0.00266 -0.00089
O14 0.00239 0.00089 -0.00040
O15 0.00031 0.00031 -0.00102
O16 -0.00320 0.00017 -0.00055
O17 0.00539 0.00021 -0.00121
O18 -0.00058 0.00086 0.00066
O19 -0.00071 0.00227 -0.00055
O20 -0.00003 -0.00092 -0.00100
O21 0.00159 -0.00030 -0.00117
O22 -0.00185 -0.00048 -0.00081
O23 -0.00009 -0.00145 -0.00070
O24 0.00097 0.00006 -0.00086
Na1 -0.00026 0.00011 -0.00019
Na2 0.00069 0.00002 0.00058
Na3 0.00053 0.00043 -0.00015
P1 0.00515 0.00367 -0.00274
V1 0.00148 -0.00854 0.01015
V2 -0.00010 -0.00107 -0.00018
As1 0.00190 0.00127 0.00207
Nb1 0.00358 -0.00707 -0.01018
Nb2 0.00408 0.00636 0.00834
Cs1 -0.00120 0.00032 -0.00005
Cs2 -0.00090 0.00054 -0.00009
Cs3 -0.00058 0.00013 -0.00002
Cs4 -0.03517 0.00965 0.00407
Cs5 -0.00055 -0.00080 -0.00002
Cs6 0.00039 -0.00244 0.00208
Cs7 0.00056 0.00097 0.00176
Cs8 -0.00005 0.00031 -0.00056
Cs9 0.00933 0.00093 -0.00064
Cs10 0.00040 0.00011 0.00060
Cs11 0.00139 0.00014 -0.00042
Cs12 0.00043 -0.00012 0.00030
Cs13 0.00194 -0.00503 -0.00513
Cs14 0.00294 0.00265 -0.00375
Cs15 0.00035 0.00017 -0.00057

Cs4 moved by -0.01500 0.00000 0.00000; energy -123985.972254
O1 0.00067 0.00006 -0.00153
O2 -0.00486 0.00000 -0.00123
O3 -0.00034 0.00004 0.00025
O4 -0.00228 0.00025 0.00198
O5 0.00119 -0.00058 -0.00159
O6 -0.00224 -0.00023 0.00007
O7 0.00074 -0.00314 -0.00185
O8 -0.00041 0.00055 -0.00028
O9 -0.00128 0.00155 -0.00188
O10 -0.00188 0.00167 -0.00075
O11 0.00050 0.00021 0.00069
O12 0.00039 0.00057 -0.00062
O13 -0.00149 0.00217 -0.00005
O14 0.00011 -0.00076 0.00322
O15 0.00025 0.00031 -0.00081
O16 0.00390 0.00058 0.00011
O17 -0.00552 -0.00093 0.00140
O18 -0.00051 0.00093 -0.00049
O19 0.00051 -0.00295 -0.00026
O20 -0.00007 -0.00083 0.00029
O21 -0.00029 -0.00010 0.00169
O22 0.00164 0.00012 0.00384
O23 -0.00010 -0.00120 0.00001
O24 -0.00168 0.00198 0.00248
Na1 0.00080 -0.00003 -0.00005
Na2 -0.00085 0.00032 0.00046
Na3 -0.00065 0.00011 -0.00011
P1 -0.00147 -0.00428 0.00475
V1 -0.00257 0.00945 -0.01205
V2 -0.00008 -0.00132 0.00052
As1 0.00209 0.00116 0.00062
Nb1 -0.00077 0.00763 0.01053
Nb2 -0.00650 -0.00666 -0.00770
Cs1 0.00296 -0.00021 0.00053
Cs2 0.00046 -0.00009 -0.00054
Cs3 0.00088 0.00043 0.00002
Cs4 0.03456 -0.00967 -0.00331
Cs5 0.00062 -0.00021 -0.00025
Cs6 0.00049 0.00293 -0.00348
Cs7 -0.00196 -0.00128 -0.00168
Cs8 -0.00010 0.00036 0.00002
Cs9 -0.00869 -0.00116 -0.00038
Cs10 -0.00032 -0.00016 0.00038
Cs11 -0.00160 0.00091 0.00007
Cs12 -0.00057 0.00027 0.00005
Cs13 -0.00067 0.00393 0.00501
Cs14 -0.00338 -0.00295 0.00334
Cs15 0.00037 0.00023 -0.00145

Cs4 moved by 0.00045 0.01499 0.00000; energy -123985.972241
O1 -0.00234 -0.00137 -0.00095
O2 -0.00044 0.00032 -0.00234
O3 -0.00026 -0.00011 0.00011
O4 0.00084 0.00249 -0.00090
O5 0.00072 0.00233 -0.00136
O6 -0.00209 -0.00023 -0.00005
O7 0.00095 -0.00526 -0.00204
O8 -0.00047 0.00093 -0.00026
O9 -0.00179 -0.00240 -0.00020
O10 0.00065 0.00183 -0.00002
O11 0.00065 0.00011 0.00166
O12 -0.00027 -0.00036 0.00246
O13 -0.00227 -0.00080 -0.00285
O14 0.00361 0.00169 0.00117
O15 0.00041 0.00024 -0.00088
O16 -0.00042 0.00024 -0.00070
O17 -0.00027 0.00263 -0.00096
O18 -0.00044 0.00077 -0.00044
O19 0.00048 -0.00493 -0.00027
O20 0.00003 -0.00129 -0.00038
O21 0.00113 0.00545 -0.00009
O22 0.00133 0.00104 0.00433
O23 -0.00003 -0.00107 -0.00036
O24 -0.00016 -0.00054 -0.00051
Na1 0.00020 0.00073 -0.00029
Na2 -0.00052 0.00097 0.00022
Na3 -0.00037 -0.00038 -0.00028
P1 0.00442 0.00296 -0.00244
V1 -0.00967 0.00835 -0.01062
V2 -0.00037 -0.00170 0.00008
As1 0.00185 0.00111 0.00118
Nb1 -0.00724 0.00564 0.01117
Nb2 0.00430 0.00061 0.00977
Cs1 0.00099 0.00875 0.00050
Cs2 0.00009 -0.00095 -0.00057
Cs3 -0.00004 -0.00037 -0.00038
Cs4 0.00841 -0.03610 -0.00053
Cs5 0.00043 0.00056 -0.00030
Cs6 -0.00212 0.00350 -0.00515
Cs7 0.00042 0.00001 0.00128
Cs8 -0.00007 0.00040 -0.00012
Cs9 -0.00015 -0.00268 -0.00023
Cs10 0.00009 0.00055 0.00043
Cs11 -0.00043 0.00238 0.00009
Cs12 0.00009 -0.00040 0.00007
Cs13 -0.00322 0.00322 0.00619
Cs14 0.00297 0.00080 -0.00312
Cs15 0.00037 0.00030 -0.00111

Cs4 moved by -0.00045 -0.01499 0.00000; energy -123985.972243
O1 -0.00036 -0.00001 -0.00141
O2 -0.00001 -0.00017 0.00168
O3 -0.00037 -0.00002 -0.00091
O4 0.00008 -0.00032 0.00025
O5 -0.00174 -0.00350 0.00185
O6 -0.00225 -0.00026 -0.00016
O7 -0.00143 0.00229 0.00017
O8 -0.00028 -0.00013 -0.00027
O9 -0.00025 0.00276 -0.00240
O10 -0.00045 -0.00058 0.00167
O11 0.00017 0.00046 0.00061
O12 0.00023 0.00050 -0.00053
O13 0.00105 0.00013 0.00194
O14 -0.00138 -0.00149 0.00167
O15 0.00015 0.00037 -0.00096
O16 0.00114 0.00050 0.00025
O17 0.00011 -0.00352 0.00137
O18 -0.00065 0.00102 0.00061
O19 -0.00069 0.00423 -0.00056
O20 -0.00013 -0.00046 -0.00034
O21 0.00022 -0.00589 0.00068
O22 -0.00155 -0.00141 -0.00132
O23 -0.00016 -0.00158 -0.00033
O24 -0.00055 0.00258 0.00212
Na1 0.00034 -0.00064 0.00005
Na2 0.00035 -0.00063 0.00082
Na3 0.00024 0.00092 0.00002
P1 -0.00071 -0.00368 0.00448
V1 0.00880 -0.00736 0.00870
V2 0.00018 -0.00068 0.00026
As1 0.00214 0.00132 0.00152
Nb1 0.00986 -0.00516 -0.01078
Nb2 -0.00678 -0.00076 -0.00914
Cs1 0.00078 -0.00856 -0.00001
Cs2 -0.00053 0.00140 -0.00004
Cs3 0.00034 0.00094 0.00039
Cs4 -0.00883 0.03617 0.00088
Cs5 -0.00036 -0.00158 0.00005
Cs6 0.00293 -0.00300 0.00369
Cs7 -0.00181 -0.00035 -0.00122
Cs8 -0.00008 0.00028 -0.00042
Cs9 0.00075 0.00243 -0.00074
Cs10 -0.00001 -0.00059 0.00056
Cs11 0.00022 -0.00133 -0.00045
Cs12 -0.00024 0.00055 0.00030
Cs13 0.00460 -0.00431 -0.00638
Cs14 -0.00341 -0.00102 0.00268
Cs15 0.00034 0.00010 -0.00091

Cs4 moved by 0.00408 0.00006 0.01443; energy -123985.972211
O1 0.00053 0.00061 -0.00109
O2 0.00349 -0.00172 0.00095
O3 -0.00082 -0.00020 -0.00322
O4 0.00069 0.00146 0.00224
O5 -0.00008 -0.00148 -0.00067
O6 -0.00238 -0.00040 -0.00195
O7 -0.00006 -0.00252 -0.00136
O8 0.00007 0.00019 -0.00179
O9 -0.00059 0.00212 -0.00089
O10 0.00131 0.00104 0.00860
O11 -0.00039 -0.00025 -0.00132
O12 0.00044 0.00112 -0.00153
O13 -0.00074 -0.00374 0.00611
O14 -0.00188 -0.00007 0.00760
O15 0.00072 0.00046 -0.00241
O16 -0.00205 -0.00021 -0.00044
O17 -0.00063 -0.00072 0.00372
O18 0.00033 0.00154 -0.00265
O19 -0.00083 0.00343 0.00010
O20 0.00008 -0.00063 -0.00265
O21 -0.00156 -0.00279 0.00024
O22 -0.00194 -0.00019 -0.00167
O23 -0.00040 -0.00163 -0.00249
O24 0.00019 -0.00018 -0.00186
Na1 0.00010 0.00001 0.00109
Na2 0.00027 -0.00001 0.00165
Na3 0.00026 0.00024 0.00123
P1 -0.00192 -0.00612 0.00538
V1 0.01212 -0.01110 0.00544
V2 -0.00053 -0.00111 0.00355
As1 0.00236 0.00135 0.00510
Nb1 -0.00798 0.00694 -0.00172
Nb2 0.00754 0.01175 0.00517
Cs1 -0.00012 0.00024 -0.00355
Cs2 -0.00058 0.00040 0.00371
Cs3 -0.00028 0.00015 0.00362
Cs4 -0.00620 0.00186 -0.04006
Cs5 -0.00022 -0.00067 0.00141
Cs6 0.00309 -0.00487 0.00221
Cs7 0.00154 0.00149 0.00199
Cs8 -0.00011 0.00029 0.00125
Cs9 0.00240 0.00066 -0.00368
Cs10 0.00013 -0.00005 0.00183
Cs11 0.00059 0.00015 -0.00280
Cs12 0.00011 0.00001 0.00189
Cs13 -0.00380 0.00493 0.00353
Cs14 -0.00272 -0.00200 -0.00052
Cs15 0.00048 0.00019 0.00072

Cs4 moved by -0.00408 -0.00006 -0.01443; energy -123985.972204
O1 -0.00323 -0.00201 -0.00127
O2 -0.00392 0.00191 -0.00147
O3 0.00019 0.00006 0.00243
O4 0.00030 0.00075 -0.00299
O5 -0.00095 0.00027 0.00118
O6 -0.00196 -0.00008 0.00174
O7 -0.00044 -0.00043 -0.00050
O8 -0.00082 0.00063 0.00127
O9 -0.00143 -0.00178 -0.00176
O10 -0.00102 0.00010 -0.00696
O11 0.00122 0.00082 0.00361
O12 -0.00048 -0.00100 0.00345
O13 -0.00041 0.00329 -0.00711
O14 0.00411 0.00030 -0.00474
O15 -0.00016 0.00016 0.00058
O16 0.00279 0.00095 -0.00001
O17 0.00049 -0.00029 -0.00321
O18 -0.00142 0.00025 0.00282
O19 0.00063 -0.00409 -0.00092
O20 -0.00018 -0.00112 0.00194
O21 0.00276 0.00238 0.00006
O22 0.00172 -0.00015 0.00470
O23 0.00022 -0.00103 0.00181
O24 -0.00090 0.00223 0.00348
Na1 0.00044 0.00007 -0.00133
Na2 -0.00043 0.00035 -0.00061
Na3 -0.00038 0.00030 -0.00150
P1 0.00565 0.00551 -0.00333
V1 -0.01296 0.01189 -0.00743
V2 0.00034 -0.00129 -0.00321
As1 0.00163 0.00109 -0.00241
Nb1 0.01069 -0.00644 0.00188
Nb2 -0.01012 -0.01218 -0.00450
Cs1 0.00188 -0.00014 0.00402
Cs2 0.00013 0.00006 -0.00427
Cs3 0.00059 0.00043 -0.00366
Cs4 0.00557 -0.00151 0.04081
Cs5 0.00029 -0.00035 -0.00167
Cs6 -0.00228 0.00545 -0.00362
Cs7 -0.00289 -0.00179 -0.00191
Cs8 -0.00004 0.00039 -0.00179
Cs9 -0.00182 -0.00091 0.00273
Cs10 -0.00006 0.00001 -0.00085
Cs11 -0.00080 0.00089 0.00245
Cs12 -0.00026 0.00014 -0.00153
Cs13 0.00518 -0.00608 -0.00363
Cs14 0.00231 0.00177 0.00001
Cs15 0.00023 0.00021 -0.00274

Cs5 moved by 0.01500 0.00000 0.00000; energy -123985.972212
O1 -0.00130 -0.00072 -0.00103
O2 0.00542 -0.00098 -0.00046
O3 -0.00086 0.00060 -0.00304
O4 0.00035 0.00095 -0.00011
O5 -0.00226 -0.00174 0.00059
O6 0.00126 0.00015 -0.00059
O7 0.00154 -0.00373 -0.00215
O8 -0.00070 0.00231 0.00026
O9 -0.00109 0.00023 -0.00112
O10 -0.00036 0.00021 -0.00195
O11 -0.00182 0.00347 0.00456
O12 -0.00007 -0.00005 0.00167
O13 -0.00036 -0.00030 -0.00107
O14 -0.00020 -0.00109 0.00444
O15 0.00464 0.00032 -0.00041
O16 0.00041 0.00038 -0.00011
O17 0.00458 -0.00026 -0.00095
O18 -0.00207 0.00043 0.00240
O19 0.00065 -0.00274 0.00142
O20 0.00396 -0.00080 -0.00079
O21 0.00069 -0.00019 0.00030
O22 -0.00248 -0.00194 0.00237
O23 -0.00074 0.00082 -0.00116
O24 -0.00031 0.00087 0.00014
Na1 0.00089 0.00020 -0.00014
Na2 0.00706 0.00047 0.00024
Na3 0.00155 -0.00006 0.00005
P1 0.00186 -0.00026 0.00050
V1 0.00281 0.01111 -0.01082
V2 0.00119 -0.00807 -0.00974
As1 0.00359 -0.00777 0.01073
Nb1 0.00325 0.01219 0.00882
Nb2 -0.00135 0.00000 0.00083
Cs1 -0.00072 -0.00025 -0.00050
Cs2 -0.00217 0.00033 -0.00013
Cs3 0.00073 0.00013 -0.00007
Cs4 -0.00089 0.00034 0.00020
Cs5 -0.03997 -0.00494 -0.00119
Cs6 0.00035 0.00017 -0.00040
Cs7 0.00172 -0.00367 -0.00186
Cs8 0.00511 0.00487 -0.00487
Cs9 0.00072 0.00013 -0.00055
Cs10 -0.00081 0.00038 0.00031
Cs11 0.00066 0.00016 -0.00030
Cs12 -0.00054 -0.00021 0.00006
Cs13 0.00063 -0.00059 -0.00041
Cs14 0.00228 -0.00359 0.00317
Cs15 0.00319 0.00266 0.00287

Cs5 moved by -0.01500 0.00000 0.00000; energy -123985.972211
O1 -0.00141 -0.00069 -0.00133
O2 -0.00588 0.00106 -0.00027
O3 0.00024 -0.00073 0.00223
O4 0.00050 0.00117 -0.00045
O5 0.00123 0.00057 -0.00010
O6 -0.00556 -0.00063 0.00037
O7 -0.00241 0.00070 0.00012
O8 -0.00006 -0.00150 -0.00079
O9 -0.00093 0.00012 -0.00152
O10 0.00067 0.00090 0.00357
O11 0.00247 -0.00288 -0.00228
O12 0.00003 0.00017 0.00026
O13 -0.00074 -0.00015 0.00019
O14 0.00241 0.00139 -0.00166
O15 -0.00416 0.00029 -0.00145
O16 0.00030 0.00036 -0.00034
O17 -0.00478 -0.00046 0.00112
O18 0.00097 0.00135 -0.00223
O19 -0.00064 0.00206 -0.00238
O20 -0.00360 -0.00112 0.00024
O21 0.00070 -0.00018 0.00031
O22 0.00229 0.00157 0.00068
O23 0.00056 -0.00346 0.00046
O24 -0.00039 0.00117 0.00147
Na1 -0.00035 -0.00012 -0.00009
Na2 -0.00719 -0.00012 0.00078
Na3 -0.00167 0.00061 -0.00031
P1 0.00185 -0.00036 0.00155
V1 -0.00386 -0.01000 0.00866
V2 -0.00129 0.00576 0.01020
As1 0.00035 0.01010 -0.00793
Nb1 -0.00047 -0.01185 -0.00865
Nb2 -0.00108 -0.00021 -0.00009
Cs1 0.00248 0.00037 0.00101
Cs2 0.00173 0.00009 -0.00048
Cs3 -0.00043 0.00044 0.00007
Cs4 0.00028 -0.00048 0.00041
Cs5 0.04002 0.00422 0.00103
Cs6 0.00051 0.00030 -0.00098
Cs7 -0.00311 0.00328 0.00189
Cs8 -0.00535 -0.00432 0.00446
Cs9 -0.00011 -0.00038 -0.00042
Cs10 0.00089 -0.00042 0.00065
Cs11 -0.00087 0.00089 -0.00006
Cs12 0.00040 0.00035 0.00030
Cs13 0.00067 -0.00047 0.00034
Cs14 -0.00270 0.00342 -0.00371
Cs15 -0.00246 -0.00222 -0.00482

Cs5 moved by 0.00045 0.01499 0.00000; energy -123985.972138
O1 -0.00126 -0.00070 -0.00110
O2 -0.00116 0.00267 0.00042
O3 0.00108 0.00027 0.00168
O4 0.00040 0.00087 -0.00018
O5 -0.00131 -0.00404 0.00105
O6 -0.00205 0.00231 -0.00164
O7 -0.00132 0.00344 -0.00031
O8 0.00038 -0.00371 -0.00054
O9 -0.00096 0.00034 -0.00132
O10 -0.00045 0.00011 -0.00218
O11 0.00351 0.00147 0.00075
O12 0.00008 0.00002 0.00161
O13 -0.00070 0.00005 -0.00004
O14 0.00032 -0.00107 0.00407
O15 0.00049 0.00389 0.00237
O16 0.00038 0.00041 -0.00024
O17 -0.00111 0.00418 -0.00327
O18 0.00052 0.00213 -0.00249
O19 -0.00110 0.00523 -0.00023
O20 -0.00008 0.00192 -0.00075
O21 0.00064 -0.00059 0.00027
O22 -0.00179 -0.00189 0.00240
O23 0.00119 -0.00390 -0.00021
O24 -0.00016 0.00122 0.00033
Na1 0.00004 -0.00070 -0.00017
Na2 0.00010 -0.00196 0.00050
Na3 -0.00033 0.00186 -0.00030
P1 0.00179 -0.00028 0.00059
V1 0.00992 0.00184 -0.01008
V2 -0.00848 0.00435 0.00830
As1 -0.00698 0.00565 -0.00500
Nb1 0.01329 0.00738 0.00917
Nb2 -0.00133 0.00026 0.00046
Cs1 0.00061 -0.00184 0.00110
Cs2 0.00030 0.01026 0.00004
Cs3 -0.00011 0.00100 -0.00001
Cs4 -0.00062 0.00102 0.00021
Cs5 -0.00567 -0.04908 -0.00050
Cs6 0.00042 0.00023 -0.00066
Cs7 -0.00392 0.00253 0.00167
Cs8 0.00440 0.00226 -0.00384
Cs9 0.00057 0.00046 -0.00046
Cs10 0.00035 -0.00150 0.00042
Cs11 0.00017 -0.00016 -0.00018
Cs12 0.00018 0.00101 0.00015
Cs13 0.00064 -0.00055 0.00013
Cs14 -0.00335 0.00154 -0.00309
Cs15 0.00247 -0.00027 0.00111

Cs5 moved by -0.00045 -0.01499 0.00000; energy -123985.972153
O1 -0.00144 -0.00071 -0.00126
O2 0.00071 -0.00300 -0.00143
O3 -0.00172 -0.00041 -0.00247
O4 0.00045 0.00124 -0.00037
O5 0.00029 0.00285 -0.00055
O6 -0.00222 -0.00302 0.00168
O7 0.00080 -0.00647 -0.00162
O8 -0.00113 0.00454 0.00000
O9 -0.00106 0.00001 -0.00132
O10 0.00076 0.00100 0.00380
O11 -0.00269 -0.00085 0.00156
O12 -0.00011 0.00010 0.00032
O13 -0.00040 -0.00050 -0.00085
O14 0.00189 0.00137 -0.00128
O15 0.00000 -0.00310 -0.00395
O16 0.00033 0.00033 -0.00021
O17 0.00096 -0.00460 0.00317
O18 -0.00161 -0.00034 0.00266
O19 0.00090 -0.00587 -0.00062
O20 0.00002 -0.00371 0.00008
O21 0.00075 0.00023 0.00034
O22 0.00157 0.00155 0.00064
O23 -0.00139 0.00122 -0.00049
O24 -0.00055 0.00082 0.00129
Na1 0.00049 0.00078 -0.00007
Na2 -0.00028 0.00229 0.00054
Na3 0.00020 -0.00132 0.00004
P1 0.00192 -0.00034 0.00146
V1 -0.01083 -0.00089 0.00793
V2 0.00822 -0.00676 -0.00786
As1 0.01107 -0.00317 0.00775
Nb1 -0.01073 -0.00689 -0.00905
Nb2 -0.00109 -0.00048 0.00027
Cs1 0.00115 0.00197 -0.00059
Cs2 -0.00073 -0.00970 -0.00061
Cs3 0.00041 -0.00044 0.00001
Cs4 0.00000 -0.00116 0.00040
Cs5 0.00585 0.04816 0.00035
Cs6 0.00044 0.00024 -0.00072
Cs7 0.00258 -0.00286 -0.00163
Cs8 -0.00463 -0.00158 0.00334
Cs9 0.00004 -0.00071 -0.00051
Cs10 -0.00027 0.00146 0.00055
Cs11 -0.00039 0.00121 -0.00017
Cs12 -0.00032 -0.00087 0.00022
Cs13 0.00065 -0.00051 -0.00019
Cs14 0.00290 -0.00177 0.00257
Cs15 -0.00175 0.00064 -0.00313

Cs5 moved by 0.00408 0.00006 0.01443; energy -123985.972110
O1 -0.00125 -0.00051 -0.00312
O2 0.00110 -0.00083 0.00241
O3 -0.00192 0.00055 -0.00271
O4 0.00068 0.00144 -0.00202
O5 -0.00196 -0.00267 0.00350
O6 -0.00153 -0.00174 0.00366
O7 -0.00069 -0.00136 0.00223
O8 0.00000 -0.00183 0.00002
O9 -0.00021 -0.00068 -0.00366
O10 -0.00081 -0.00011 -0.00247
O11 0.00359 0.00070 0.00733
O12 0.00015 0.00017 -0.00178
O13 -0.00158 0.00105 -0.00443
O14 0.00182 0.00120 -0.00071
O15 0.00228 0.00381 0.00666
O16 -0.00026 -0.00003 -0.00193
O17 0.00110 -0.00203 0.00362
O18 0.00016 0.00102 -0.00206
O19 0.00168 -0.00010 0.00070
O20 0.00091 -0.00155 0.00361
O21 0.00075 -0.00002 -0.00107
O22 0.00141 0.00103 0.00697
O23 -0.00169 0.00121 0.00077
O24 0.00029 -0.00001 -0.00204
Na1 0.00035 -0.00005 0.00119
Na2 0.00165 0.00031 -0.00288
Na3 0.00003 0.00044 -0.00248
P1 0.00112 0.00017 0.00467
V1 -0.01034 -0.00635 0.00013
V2 -0.01070 0.00463 0.00187
As1 0.01182 -0.00746 0.00682
Nb1 0.01103 0.01277 0.00594
Nb2 -0.00091 0.00014 0.00503
Cs1 0.00049 0.00041 0.00823
Cs2 -0.00048 0.00063 -0.00442
Cs3 0.00014 0.00033 0.00131
Cs4 -0.00035 -0.00013 0.00179
Cs5 -0.01189 -0.00226 -0.05217
Cs6 0.00054 0.00017 0.00103
Cs7 -0.00190 0.00051 -0.00228
Cs8 -0.00310 -0.00167 -0.00093
Cs9 0.00047 -0.00031 0.00074
Cs10 -0.00040 -0.00023 0.00508
Cs11 -0.00011 0.00062 0.00146
Cs12 -0.00011 -0.00006 0.00160
Cs13 0.00055 -0.00051 0.00149
Cs14 0.00347 -0.00383 0.00134
Cs15 0.00465 0.00299 0.00199

Cs5 moved by -0.00408 -0.00006 -0.01443; energy -123985.972113
O1 -0.00145 -0.00089 0.00076
O2 -0.00157 0.00073 -0.00328
O3 0.00127 -0.00067 0.00192
O4 0.00017 0.00068 0.00146
O5 0.00094 0.00150 -0.00302
O6 -0.00273 0.00100 -0.00363
O7 0.00002 -0.00170 -0.00423
O8 -0.00076 0.00264 -0.00054
O9 -0.00181 0.00103 0.00103
O10 0.00112 0.00123 0.00406
O11 -0.00277 -0.00011 -0.00500
O12 -0.00018 -0.00005 0.00372
O13 0.00048 -0.00150 0.00355
O14 0.00040 -0.00089 0.00345
O15 -0.00182 -0.00285 -0.00810
O16 0.00098 0.00076 0.00147
O17 -0.00125 0.00150 -0.00359
O18 -0.00125 0.00076 0.00225
O19 -0.00185 -0.00056 -0.00159
O20 -0.00086 -0.00030 -0.00424
O21 0.00064 -0.00036 0.00168
O22 -0.00161 -0.00138 -0.00395
O23 0.00150 -0.00385 -0.00145
O24 -0.00100 0.00204 0.00365
Na1 0.00019 0.00013 -0.00143
Na2 -0.00184 0.00003 0.00392
Na3 -0.00016 0.00010 0.00221
P1 0.00258 -0.00080 -0.00262
V1 0.00937 0.00737 -0.00211
V2 0.01043 -0.00696 -0.00158
As1 -0.00769 0.00975 -0.00410
Nb1 -0.00842 -0.01248 -0.00569
Nb2 -0.00151 -0.00035 -0.00429
Cs1 0.00130 -0.00031 -0.00794
Cs2 0.00004 -0.00020 0.00380
Cs3 0.00016 0.00024 -0.00132
Cs4 -0.00026 -0.00001 -0.00117
Cs5 0.01202 0.00140 0.05181
Cs6 0.00032 0.00030 -0.00240
Cs7 0.00049 -0.00082 0.00235
Cs8 0.00295 0.00235 0.00034
Cs9 0.00014 0.00006 -0.00171
Cs10 0.00047 0.00018 -0.00404
Cs11 -0.00010 0.00043 -0.00181
Cs12 -0.00003 0.00021 -0.00124
Cs13 0.00074 -0.00055 -0.00155
Cs14 -0.00394 0.00368 -0.00183
Cs15 -0.00385 -0.00254 -0.00396

Cs6 moved by 0.01500 0.00000 0.00000; energy -123985.972292
O1 -0.00675 -0.00084 -0.00143
O2 0.00109 0.00015 -0.00069
O3 0.00161 0.00009 0.00049
O4 -0.00756 0.00192 0.00004
O5 -0.00075 -0.00101 0.00068
O6 -0.00120 -0.00024 -0.00044
O7 -0.00022 -0.00098 -0.00057
O8 -0.00100 0.00060 -0.00011
O9 -0.00421 0.00218 -0.00068
O10 0.00257 0.00073 0.00182
O11 0.00038 0.00028 0.00127
O12 -0.00643 0.00053 0.00170
O13 0.00120 -0.00079 -0.00026
O14 -0.00002 -0.00022 0.00215
O15 -0.00053 0.00071 -0.00151
O16 0.00140 0.00157 -0.00014
O17 -0.00077 -0.00030 -0.00037
O18 -0.00142 0.00064 0.00088
O19 -0.00079 -0.00034 -0.00033
O20 0.00006 -0.00095 0.00015
O21 0.00259 -0.00072 0.00025
O22 -0.00013 -0.00018 0.00161
O23 0.00026 -0.00128 0.00023
O24 0.00247 -0.00098 0.00009
Na1 0.00352 0.00422 -0.00582
Na2 0.00001 0.00016 0.00036
Na3 0.00002 0.00027 -0.00032
P1 0.03023 -0.00114 0.00012
V1 0.00031 0.00059 -0.00140
V2 0.00097 -0.00126 -0.00029
As1 0.00054 0.00101 0.00022
Nb1 0.00010 0.00011 -0.00206
Nb2 -0.00521 0.00177 0.00107
Cs1 0.00255 0.00311 0.00636
Cs2 -0.00029 0.00026 -0.00024
Cs3 0.00124 -0.00369 -0.00420
Cs4 -0.00038 -0.00260 0.00312
Cs5 -0.00004 -0.00051 0.00001
Cs6 -0.02962 -0.00183 -0.00058
Cs7 -0.00045 -0.00022 -0.00006
Cs8 0.00023 0.00036 -0.00065
Cs9 0.00389 0.00404 -0.00307
Cs10 0.00398 -0.00408 0.00605
Cs11 0.00339 -0.00307 -0.00418
Cs12 0.00163 0.00167 0.00230
Cs13 0.00201 0.00005 -0.00004
Cs14 -0.00049 -0.00005 -0.00031
Cs15 0.00003 0.00024 -0.00119

Cs6 moved by -0.01500 0.00000 0.00000; energy -123985.972278
O1 0.00348 -0.00059 -0.00096
O2 -0.00149 -0.00011 -0.00004
O3 -0.00224 -0.00023 -0.00132
O4 0.00848 0.00027 -0.00061
O5 -0.00029 -0.00018 -0.00018
O6 -0.00316 -0.00025 0.00023
O7 -0.00028 -0.00197 -0.00130
O8 0.00025 0.00022 -0.00041
O9 0.00259 -0.00177 -0.00194
O10 -0.00227 0.00038 -0.00018
O11 0.00045 0.00029 0.00102
O12 0.00639 -0.00039 0.00034
O13 -0.00230 0.00036 -0.00059
O14 0.00223 0.00052 0.00061
O15 0.00109 -0.00010 -0.00031
O16 -0.00076 -0.00084 -0.00032
O17 0.00055 -0.00040 0.00057
O18 0.00034 0.00114 -0.00070
O19 0.00059 -0.00035 -0.00049
O20 -0.00016 -0.00080 -0.00088
O21 -0.00119 0.00035 0.00036
O22 -0.00009 -0.00018 0.00141
O23 -0.00044 -0.00139 -0.00092
O24 -0.00316 0.00303 0.00151
Na1 -0.00300 -0.00407 0.00549
Na2 -0.00017 0.00018 0.00068
Na3 -0.00015 0.00027 0.00005
P1 -0.02642 0.00049 0.00187
V1 -0.00133 0.00042 -0.00063
V2 -0.00115 -0.00113 0.00061
As1 0.00348 0.00144 0.00253
Nb1 0.00263 0.00037 0.00229
Nb2 0.00285 -0.00198 -0.00035
Cs1 -0.00080 -0.00295 -0.00580
Cs2 -0.00015 0.00019 -0.00037
Cs3 -0.00098 0.00421 0.00417
Cs4 -0.00028 0.00245 -0.00250
Cs5 0.00012 -0.00050 -0.00027
Cs6 0.03062 0.00207 -0.00079
Cs7 -0.00094 -0.00011 0.00013
Cs8 -0.00039 0.00031 0.00009
Cs9 -0.00328 -0.00437 0.00216
Cs10 -0.00394 0.00413 -0.00519
Cs11 -0.00364 0.00419 0.00392
Cs12 -0.00176 -0.00155 -0.00197
Cs13 -0.00072 -0.00109 -0.00003
Cs14 0.00010 -0.00017 -0.00017
Cs15 0.00069 0.00015 -0.00083

Cs6 moved by 0.00045 0.01499 0.00000; energy -123985.972212
O1 -0.00157 0.00262 -0.00122
O2 0.00027 0.00067 -0.00025
O3 -0.00009 0.00218 0.00130
O4 0.00215 0.00433 -0.00093
O5 -0.00068 -0.00087 0.00052
O6 -0.00188 0.00038 0.00018
O7 -0.00041 -0.00075 -0.00083
O8 -0.00009 -0.00077 -0.00097
O9 -0.00269 0.00395 -0.00074
O10 0.00058 0.00319 0.00115
O11 0.00037 0.00021 0.00120
O12 -0.00032 0.00245 0.00117
O13 -0.00001 -0.00610 0.00021
O14 0.00089 -0.00118 0.00222
O15 0.00061 -0.00030 -0.00068
O16 -0.00039 -0.00281 -0.00040
O17 0.00006 -0.00105 0.00030
O18 -0.00079 -0.00010 0.00083
O19 -0.00017 -0.00132 -0.00098
O20 -0.00002 -0.00080 0.00014
O21 -0.00105 0.00279 0.00193
O22 -0.00006 -0.00026 0.00167
O23 -0.00032 -0.00044 -0.00033
O24 0.00255 -0.00517 -0.00220
Na1 0.00487 0.00135 -0.00492
Na2 -0.00001 0.00017 0.00046
Na3 0.00000 0.00034 -0.00013
P1 0.00376 -0.00797 0.00073
V1 -0.00062 0.00161 -0.00155
V2 -0.00022 0.00016 -0.00030
As1 0.00152 0.00004 0.00009
Nb1 0.00113 -0.00057 -0.00141
Nb2 -0.00124 0.02902 0.00092
Cs1 0.00412 0.00113 0.00604
Cs2 -0.00026 0.00027 -0.00034
Cs3 -0.00389 0.00320 0.00579
Cs4 -0.00297 0.00317 -0.00418
Cs5 -0.00003 -0.00051 -0.00018
Cs6 -0.00244 -0.03985 -0.00087
Cs7 -0.00065 -0.00042 -0.00009
Cs8 -0.00006 0.00003 -0.00037
Cs9 0.00400 0.00220 -0.00281
Cs10 -0.00420 0.00124 -0.00351
Cs11 -0.00291 0.00135 0.00263
Cs12 0.00185 0.00072 0.00232
Cs13 0.00110 0.00134 0.00001
Cs14 -0.00023 0.00031 -0.00015
Cs15 0.00043 0.00078 -0.00146

Cs6 moved by -0.00045 -0.01499 0.00000; energy -123985.972200
O1 -0.00117 -0.00404 -0.00114
O2 -0.00066 -0.00064 -0.00048
O3 -0.00053 -0.00232 -0.00212
O4 -0.00128 -0.00228 0.00039
O5 -0.00035 -0.00033 -0.00002
O6 -0.00247 -0.00087 -0.00039
O7 -0.00008 -0.00219 -0.00103
O8 -0.00067 0.00158 0.00045
O9 0.00071 -0.00357 -0.00189
O10 -0.00029 -0.00209 0.00052
O11 0.00045 0.00037 0.00109
O12 0.00028 -0.00234 0.00074
O13 -0.00109 0.00569 -0.00119
O14 0.00132 0.00149 0.00054
O15 -0.00006 0.00092 -0.00115
O16 0.00118 0.00355 -0.00005
O17 -0.00028 0.00035 -0.00011
O18 -0.00031 0.00189 -0.00064
O19 -0.00003 0.00064 0.00017
O20 -0.00007 -0.00094 -0.00087
O21 0.00239 -0.00430 -0.00140
O22 -0.00016 -0.00011 0.00136
O23 0.00013 -0.00223 -0.00036
O24 -0.00323 0.00748 0.00377
Na1 -0.00430 -0.00132 0.00464
Na2 -0.00016 0.00017 0.00058
Na3 -0.00012 0.00020 -0.00014
P1 -0.00003 0.00737 0.00135
V1 -0.00039 -0.00061 -0.00049
V2 0.00004 -0.00256 0.00063
As1 0.00249 0.00241 0.00265
Nb1 0.00159 0.00106 0.00162
Nb2 -0.00128 -0.02925 -0.00016
Cs1 -0.00233 -0.00104 -0.00552
Cs2 -0.00018 0.00018 -0.00026
Cs3 0.00428 -0.00265 -0.00591
Cs4 0.00241 -0.00333 0.00488
Cs5 0.00010 -0.00051 -0.00008
Cs6 0.00325 0.04135 -0.00034
Cs7 -0.00074 0.00009 0.00016
Cs8 -0.00009 0.00064 -0.00017
Cs9 -0.00345 -0.00243 0.00188
Cs10 0.00424 -0.00133 0.00446
Cs11 0.00267 -0.00034 -0.00297
Cs12 -0.00202 -0.00055 -0.00199
Cs13 0.00021 -0.00240 -0.00008
Cs14 -0.00018 -0.00054 -0.00032
Cs15 0.00028 -0.00039 -0.00057

Cs6 moved by 0.00408 0.00006 0.01443; energy -123985.972248
O1 -0.00227 -0.00083 0.00222
O2 -0.00188 0.00027 -0.00221
O3 0.00008 -0.00036 -0.00154
O4 -0.00220 0.00071 0.00322
O5 0.00074 0.00138 -0.00227
O6 -0.00374 -0.00060 -0.00282
O7 0.00056 -0.00363 -0.00294
O8 -0.00021 -0.00002 -0.00128
O9 -0.00220 0.00131 0.00220
O10 0.00003 0.00036 -0.00091
O11 -0.00009 -0.00016 -0.00084
O12 0.00003 0.00006 0.00434
O13 0.00095 -0.00309 0.00387
O14 0.00104 0.00049 0.00060
O15 -0.00016 0.00067 -0.00210
O16 0.00049 0.00104 0.00171
O17 -0.00056 -0.00027 -0.00117
O18 -0.00034 0.00144 -0.00036
O19 -0.00039 -0.00081 -0.00154
O20 0.00036 0.00003 -0.00380
O21 0.00119 0.00157 0.00320
O22 -0.00068 -0.00070 -0.00047
O23 0.00016 -0.00297 -0.00307
O24 -0.00097 0.00280 0.00488
Na1 -0.00417 -0.00294 0.00033
Na2 -0.00033 0.00011 0.00177
Na3 -0.00029 0.00025 0.00116
P1 0.00900 -0.00046 -0.00554
V1 0.00024 0.00113 0.00087
V2 0.00049 -0.00075 0.00196
As1 0.00319 0.00253 0.01099
Nb1 0.00144 0.00038 0.00937
Nb2 -0.00152 -0.00049 -0.00691
Cs1 0.00650 0.00567 0.00799
Cs2 -0.00002 0.00028 0.00127
Cs3 -0.00351 0.00453 0.00164
Cs4 0.00237 -0.00514 0.00325
Cs5 0.00030 -0.00048 0.00154
Cs6 -0.00768 -0.00082 -0.03371
Cs7 -0.00070 -0.00009 0.00128
Cs8 -0.00034 0.00038 0.00100
Cs9 -0.00161 -0.00146 -0.00180
Cs10 0.00658 -0.00503 0.00484
Cs11 -0.00287 0.00257 -0.00013
Cs12 0.00213 0.00206 0.00112
Cs13 0.00094 -0.00041 -0.00149
Cs14 -0.00035 -0.00017 0.00046
Cs15 0.00029 -0.00035 -0.00014

Cs6 moved by -0.00408 -0.00006 -0.01443; energy -123985.972266
O1 -0.00046 -0.00058 -0.00458
O2 0.00147 -0.00023 0.00148
O3 -0.00068 0.00024 0.00039
O4 0.00307 0.00139 -0.00377
O5 -0.00176 -0.00255 0.00275
O6 -0.00058 0.00012 0.00263
O7 -0.00104 0.00065 0.00107
O8 -0.00054 0.00083 0.00075
O9 0.00020 -0.00094 -0.00483
O10 0.00018 0.00069 0.00284
O11 0.00092 0.00072 0.00312
O12 -0.00005 0.00005 -0.00244
O13 -0.00204 0.00264 -0.00469
O14 0.00116 -0.00020 0.00219
O15 0.00072 -0.00006 0.00027
O16 0.00019 -0.00030 -0.00218
O17 0.00033 -0.00043 0.00136
O18 -0.00074 0.00035 0.00052
O19 0.00019 0.00012 0.00073
O20 -0.00046 -0.00178 0.00309
O21 0.00020 -0.00193 -0.00257
O22 0.00047 0.00034 0.00350
O23 -0.00035 0.00033 0.00240
O24 0.00027 -0.00073 -0.00330
Na1 0.00473 0.00304 -0.00051
Na2 0.00016 0.00024 -0.00073
Na3 0.00017 0.00029 -0.00142
P1 -0.00531 -0.00016 0.00761
V1 -0.00124 -0.00011 -0.00293
V2 -0.00068 -0.00164 -0.00161
As1 0.00082 -0.00010 -0.00841
Nb1 0.00128 0.00011 -0.00902
Nb2 -0.00088 0.00030 0.00763
Cs1 -0.00456 -0.00536 -0.00727
Cs2 -0.00042 0.00016 -0.00187
Cs3 0.00385 -0.00401 -0.00162
Cs4 -0.00294 0.00488 -0.00260
Cs5 -0.00022 -0.00053 -0.00180
Cs6 0.00849 0.00109 0.03216
Cs7 -0.00070 -0.00025 -0.00122
Cs8 0.00018 0.00030 -0.00154
Cs9 0.00223 0.00123 0.00079
Cs10 -0.00669 0.00513 -0.00396
Cs11 0.00264 -0.00151 -0.00025
Cs12 -0.00231 -0.00195 -0.00075
Cs13 0.00035 -0.00065 0.00143
Cs14 -0.00006 -0.00006 -0.00095
Cs15 0.00042 0.00076 -0.00187

Cs7 moved by 0.01500 0.00000 0.00000; energy -123985.972152
O1 -0.00100 -0.00077 -0.00089
O2 -0.00090 -0.00014 -0.00101
O3 0.00016 -0.00008 -0.00051
O4 0.00085 0.00110 -0.00061
O5 0.00069 -0.00614 0.00458
O6 -0.00116 0.00007 0.00178
O7 -0.00578 -0.00177 0.00037
O8 -0.00104 0.00098 -0.00051
O9 -0.00066 0.00000 -0.00176
O10 -0.00309 0.00024 0.00183
O11 -0.00030 0.00009 0.00043
O12 0.00004 0.00007 0.00056
O13 -0.00141 0.00003 -0.00065
O14 0.00233 0.00046 0.00088
O15 -0.00093 0.00034 -0.00010
O16 0.00010 0.00040 0.00001
O17 0.00086 -0.00165 -0.00038
O18 -0.00059 0.00081 0.00004
O19 0.00206 0.00002 -0.00033
O20 0.00255 -0.00093 -0.00088
O21 0.00040 -0.00017 0.00020
O22 0.00252 0.00112 0.00244
O23 0.00260 -0.00145 -0.00124
O24 -0.00035 0.00099 0.00077
Na1 0.00025 0.00011 0.00001
Na2 -0.00043 0.00388 0.00186
Na3 0.00100 -0.00428 0.00395
P1 0.00117 -0.00025 0.00136
V1 -0.00343 0.00045 -0.00147
V2 0.00134 -0.00143 0.00052
As1 -0.00220 0.00106 -0.00021
Nb1 0.03758 0.00261 -0.00431
Nb2 -0.00078 -0.00012 0.00054
Cs1 0.00238 -0.00191 0.00246
Cs2 0.00540 0.00536 -0.00527
Cs3 0.00012 0.00022 0.00020
Cs4 0.00096 0.00100 0.00223
Cs5 0.00247 -0.00380 -0.00202
Cs6 0.00067 0.00027 -0.00076
Cs7 -0.04718 0.00334 -0.00091
Cs8 0.00147 0.00065 0.00156
Cs9 0.00002 -0.00080 -0.00228
Cs10 0.00010 0.00000 0.00036
Cs11 -0.00039 0.00142 -0.00126
Cs12 -0.00001 0.00005 -0.00003
Cs13 0.00047 -0.00054 0.00005
Cs14 0.00107 -0.00119 -0.00055
Cs15 0.00005 0.00026 -0.00103

Cs7 moved by -0.01500 0.00000 0.00000; energy -123985.972172
O1 -0.00171 -0.00063 -0.00147
O2 -0.00053 0.00028 0.00017
O3 -0.00080 -0.00006 -0.00024
O4 0.00000 0.00101 0.00006
O5 -0.00106 0.00478 -0.00399
O6 -0.00323 -0.00055 -0.00200
O7 0.00538 -0.00127 -0.00224
O8 0.00029 -0.00017 -0.00002
O9 -0.00136 0.00035 -0.00087
O10 0.00343 0.00086 -0.00013
O11 0.00113 0.00048 0.00185
O12 -0.00007 0.00005 0.00138
O13 0.00032 -0.00048 -0.00022
O14 -0.00012 -0.00017 0.00185
O15 0.00149 0.00028 -0.00174
O16 0.00061 0.00034 -0.00046
O17 -0.00116 0.00096 0.00058
O18 -0.00049 0.00098 0.00013
O19 -0.00227 -0.00065 -0.00050
O20 -0.00266 -0.00081 0.00022
O21 0.00100 -0.00020 0.00042
O22 -0.00272 -0.00150 0.00059
O23 -0.00279 -0.00122 0.00062
O24 -0.00036 0.00106 0.00085
Na1 0.00029 -0.00002 -0.00025
Na2 0.00020 -0.00355 -0.00082
Na3 -0.00118 0.00479 -0.00419
P1 0.00254 -0.00037 0.00069
V1 0.00250 0.00052 -0.00055
V2 -0.00153 -0.00096 -0.00018
As1 0.00629 0.00137 0.00275
Nb1 -0.03467 -0.00203 0.00444
Nb2 -0.00165 -0.00009 0.00018
Cs1 -0.00060 0.00207 -0.00201
Cs2 -0.00592 -0.00505 0.00480
Cs3 0.00017 0.00035 -0.00021
Cs4 -0.00156 -0.00117 -0.00165
Cs5 -0.00237 0.00284 0.00180
Cs6 0.00019 0.00020 -0.00063
Cs7 0.04601 -0.00346 0.00093
Cs8 -0.00163 0.00003 -0.00207
Cs9 0.00057 0.00054 0.00130
Cs10 -0.00002 -0.00004 0.00062
Cs11 0.00015 -0.00036 0.00092
Cs12 -0.00013 0.00009 0.00040
Cs13 0.00082 -0.00052 -0.00011
Cs14 -0.00147 0.00094 0.00007
Cs15 0.00067 0.00013 -0.00100

Cs7 moved by 0.00045 0.01499 0.00000; energy -123985.972305
O1 -0.00139 -0.00016 -0.00126
O2 -0.00024 0.00179 -0.00034
O3 -0.00033 0.00106 -0.00171
O4 0.00045 0.00161 -0.00077
O5 0.00033 0.00394 -0.00174
O6 -0.00139 0.00165 -0.00096
O7 -0.00360 0.00124 0.00053
O8 -0.00034 -0.00028 0.00035
O9 -0.00114 0.00050 -0.00095
O10 0.00037 0.00175 0.00050
O11 0.00033 -0.00080 0.00094
O12 -0.00006 0.00030 0.00072
O13 -0.00041 -0.00105 -0.00032
O14 0.00012 -0.00451 0.00195
O15 0.00046 -0.00048 -0.00097
O16 0.00034 -0.00004 -0.00027
O17 0.00051 -0.00327 -0.00009
O18 -0.00064 0.00071 0.00016
O19 0.00144 -0.00465 -0.00006
O20 0.00086 0.00485 0.00055
O21 0.00067 -0.00056 -0.00002
O22 -0.00291 -0.00740 -0.00252
O23 -0.00061 0.00300 0.00141
O24 -0.00032 0.00087 0.00066
Na1 0.00034 0.00016 0.00001
Na2 0.00356 0.00692 0.00310
Na3 -0.00401 0.00373 -0.00521
P1 0.00191 -0.00127 0.00127
V1 0.00085 0.02281 0.00194
V2 -0.00013 -0.00014 0.00012
As1 0.00099 -0.00688 0.00668
Nb1 0.00100 -0.00786 0.00070
Nb2 -0.00121 0.00057 0.00040
Cs1 -0.00096 0.00114 -0.00185
Cs2 0.00515 0.00231 -0.00427
Cs3 0.00016 0.00016 -0.00006
Cs4 0.00085 0.00012 0.00175
Cs5 -0.00339 0.00219 0.00149
Cs6 0.00038 -0.00002 -0.00059
Cs7 0.00130 -0.02746 -0.00088
Cs8 0.00040 -0.00043 0.00013
Cs9 -0.00039 -0.00022 0.00160
Cs10 -0.00004 0.00009 0.00067
Cs11 0.00086 0.00130 -0.00219
Cs12 -0.00007 -0.00005 0.00019
Cs13 0.00065 -0.00025 0.00004
Cs14 -0.00109 0.00182 0.00004
Cs15 0.00037 0.00115 -0.00084

Cs7 moved by -0.00045 -0.01499 0.00000; energy -123985.972314
O1 -0.00131 -0.00125 -0.00110
O2 -0.00017 -0.00174 -0.00039
O3 -0.00030 -0.00119 0.00093
O4 0.00041 0.00050 0.00021
O5 -0.00132 -0.00514 0.00224
O6 -0.00296 -0.00212 0.00077
O7 0.00314 -0.00411 -0.00239
O8 -0.00041 0.00108 -0.00087
O9 -0.00088 -0.00014 -0.00168
O10 -0.00005 -0.00064 0.00106
O11 0.00048 0.00137 0.00133
O12 0.00002 -0.00018 0.00122
O13 -0.00069 0.00060 -0.00055
O14 0.00207 0.00479 0.00092
O15 0.00010 0.00109 -0.00086
O16 0.00037 0.00077 -0.00018
O17 -0.00066 0.00256 0.00029
O18 -0.00045 0.00108 0.00001
O19 -0.00166 0.00461 -0.00087
O20 -0.00096 -0.00645 -0.00104
O21 0.00072 0.00019 0.00063
O22 0.00270 0.00688 0.00555
O23 0.00041 -0.00567 -0.00203
O24 -0.00039 0.00117 0.00096
Na1 0.00020 -0.00008 -0.00025
Na2 -0.00364 -0.00651 -0.00198
Na3 0.00394 -0.00317 0.00501
P1 0.00180 0.00064 0.00077
V1 -0.00194 -0.02178 -0.00405
V2 -0.00005 -0.00223 0.00023
As1 0.00302 0.00926 -0.00406
Nb1 0.00171 0.00831 -0.00041
Nb2 -0.00122 -0.00078 0.00033
Cs1 0.00269 -0.00104 0.00230
Cs2 -0.00567 -0.00184 0.00372
Cs3 0.00014 0.00041 0.00005
Cs4 -0.00147 -0.00023 -0.00114
Cs5 0.00341 -0.00321 -0.00171
Cs6 0.00048 0.00049 -0.00079
Cs7 -0.00271 0.02638 0.00064
Cs8 -0.00056 0.00110 -0.00068
Cs9 0.00101 0.00000 -0.00257
Cs10 0.00012 -0.00014 0.00031
Cs11 -0.00105 -0.00027 0.00180
Cs12 -0.00008 0.00020 0.00018
Cs13 0.00064 -0.00081 -0.00011
Cs14 0.00071 -0.00205 -0.00052
Cs15 0.00034 -0.00076 -0.00117

Cs7 moved by 0.00408 0.00006 0.01443; energy -123985.972283
O1 -0.00145 -0.00049 -0.00294
O2 -0.00158 0.00006 0.00128
O3 -0.00064 -0.00102 -0.00452
O4 0.00041 0.00146 -0.00254
O5 0.00028 -0.00385 0.00505
O6 0.00110 -0.00066 -0.00219
O7 -0.00222 -0.00062 0.00233
O8 -0.00100 0.00149 -0.00083
O9 -0.00086 -0.00007 -0.00306
O10 0.00135 0.00085 0.00255
O11 0.00004 0.00002 0.00159
O12 -0.00027 0.00013 -0.00186
O13 -0.00127 0.00048 -0.00224
O14 0.00061 -0.00243 0.00275
O15 0.00014 0.00040 -0.00097
O16 0.00039 0.00016 -0.00143
O17 -0.00098 -0.00095 0.00154
O18 -0.00044 0.00103 -0.00112
O19 0.00033 0.00050 0.00215
O20 0.00149 0.00173 0.00549
O21 0.00088 -0.00017 -0.00110
O22 0.00217 0.00147 0.00684
O23 0.00117 -0.00019 -0.00269
O24 0.00020 0.00022 -0.00111
Na1 0.00054 0.00029 0.00108
Na2 0.00119 0.00422 -0.00113
Na3 0.00342 -0.00538 0.00152
P1 0.00174 -0.00065 0.00475
V1 -0.00087 -0.00015 -0.00637
V2 0.00012 -0.00208 0.00081
As1 -0.00284 0.00483 0.01808
Nb1 0.01142 0.00069 -0.00737
Nb2 -0.00162 0.00036 0.00324
Cs1 0.00313 -0.00236 0.00213
Cs2 -0.00330 -0.00179 -0.00189
Cs3 0.00048 -0.00004 0.00181
Cs4 0.00167 0.00137 0.00231
Cs5 -0.00112 0.00024 -0.00247
Cs6 0.00040 0.00013 0.00058
Cs7 -0.01422 -0.00019 -0.02750
Cs8 0.00202 0.00065 0.00133
Cs9 -0.00113 0.00093 0.00237
Cs10 -0.00020 0.00027 0.00175
Cs11 -0.00123 -0.00070 0.00128
Cs12 -0.00027 -0.00019 0.00152
Cs13 0.00071 -0.00048 0.00099
Cs14 -0.00012 -0.00017 -0.00144
Cs15 0.00021 0.00064 -0.00034

Cs7 moved by -0.00408 -0.00006 -0.01443; energy -123985.972293
O1 -0.00126 -0.00092 0.00058
O2 0.00114 -0.00002 -0.00197
O3 0.00002 0.00087 0.00370
O4 0.00044 0.00065 0.00199
O5 -0.00123 0.00265 -0.00457
O6 -0.00540 0.00017 0.00197
O7 0.00175 -0.00234 -0.00418
O8 0.00023 -0.00067 0.00031
O9 -0.00116 0.00041 0.00043
O10 -0.00102 0.00026 -0.00099
O11 0.00078 0.00055 0.00070
O12 0.00023 -0.00001 0.00379
O13 0.00017 -0.00092 0.00134
O14 0.00160 0.00273 -0.00002
O15 0.00041 0.00022 -0.00085
O16 0.00033 0.00058 0.00097
O17 0.00073 0.00025 -0.00135
O18 -0.00065 0.00076 0.00129
O19 -0.00054 -0.00117 -0.00296
O20 -0.00159 -0.00320 -0.00575
O21 0.00052 -0.00020 0.00170
O22 -0.00238 -0.00186 -0.00378
O23 -0.00135 -0.00247 0.00222
O24 -0.00090 0.00182 0.00271
Na1 -0.00001 -0.00020 -0.00131
Na2 -0.00136 -0.00386 0.00212
Na3 -0.00349 0.00583 -0.00179
P1 0.00198 0.00003 -0.00269
V1 -0.00012 0.00116 0.00434
V2 -0.00030 -0.00032 -0.00048
As1 0.00674 -0.00231 -0.01505
Nb1 -0.00878 -0.00022 0.00762
Nb2 -0.00081 -0.00057 -0.00249
Cs1 -0.00140 0.00252 -0.00166
Cs2 0.00286 0.00224 0.00123
Cs3 -0.00018 0.00060 -0.00180
Cs4 -0.00233 -0.00153 -0.00171
Cs5 0.00121 -0.00127 0.00218
Cs6 0.00046 0.00034 -0.00195
Cs7 0.01284 -0.00039 0.02668
Cs8 -0.00215 0.00003 -0.00185
Cs9 0.00177 -0.00121 -0.00336
Cs10 0.00027 -0.00031 -0.00076
Cs11 0.00102 0.00176 -0.00162
Cs12 0.00013 0.00034 -0.00115
Cs13 0.00059 -0.00058 -0.00106
Cs14 -0.00029 -0.00005 0.00097
Cs15 0.00050 -0.00023 -0.00168

Cs8 moved by 0.01500 0.00000 0.00000; energy -123985.972276
O1 -0.00104 -0.00059 -0.00168
O2 0.00034 0.00022 0.00138
O3 -0.00627 -0.00059 0.00110
O4 0.00085 0.00150 -0.00047
O5 0.00157 -0.00055 -0.00053
O6 -0.00797 -0.00032 -0.00007
O7 0.00167 -0.00151 -0.00141
O8 0.00176 0.00072 -0.00014
O9 -0.00068 -0.00012 -0.00163
O10 0.00027 0.00054 0.00087
O11 0.00264 0.00109 0.00197
O12 0.00201 0.00006 0.00052
O13 -0.00055 -0.00022 -0.00042
O14 0.00111 0.00013 0.00125
O15 0.00124 -0.00119 -0.00119
O16 -0.00032 0.00015 -0.00089
O17 -0.00113 -0.00034 0.00079
O18 0.00110 0.00125 -0.00036
O19 -0.00060 0.00020 -0.00070
O20 -0.00327 -0.00173 0.00061
O21 0.00017 -0.00036 0.00047
O22 -0.00071 -0.00045 0.00082
O23 -0.00619 -0.00238 0.00026
O24 -0.00091 0.00136 0.00150
Na1 -0.00028 -0.00157 -0.00324
Na2 0.00039 -0.00287 0.00352
Na3 -0.00048 0.00339 0.00126
P1 0.00127 -0.00048 0.00228
V1 0.00074 0.00028 -0.00063
V2 -0.00311 -0.00097 -0.00006
As1 0.03405 0.00286 -0.00077
Nb1 -0.00166 0.00001 -0.00119
Nb2 -0.00019 -0.00012 0.00022
Cs1 0.00091 0.00005 0.00014
Cs2 0.00208 -0.00261 -0.00214
Cs3 0.00026 0.00279 -0.00313
Cs4 -0.00029 -0.00007 0.00026
Cs5 0.00531 0.00392 -0.00483
Cs6 0.00074 0.00024 -0.00104
Cs7 0.00086 0.00026 0.00174
Cs8 -0.03128 -0.00095 0.00105
Cs9 0.00031 -0.00015 -0.00028
Cs10 0.00233 0.00229 0.00379
Cs11 -0.00012 0.00052 0.00002
Cs12 0.00144 -0.00209 0.00270
Cs13 0.00039 -0.00044 -0.00004
Cs14 -0.00048 -0.00006 -0.00025
Cs15 0.00173 -0.00114 -0.00142

Cs8 moved by -0.01500 0.00000 0.00000; energy -123985.972276
O1 -0.00164 -0.00082 -0.00067
O2 -0.00071 -0.00018 -0.00208
O3 0.00553 0.00045 -0.00193
O4 0.00000 0.00060 -0.00006
O5 -0.00260 -0.00064 0.00098
O6 0.00404 -0.00018 -0.00012
O7 -0.00216 -0.00144 -0.00049
O8 -0.00252 0.00007 -0.00038
O9 -0.00135 0.00048 -0.00099
O10 0.00003 0.00057 0.00071
O11 -0.00183 -0.00051 0.00030
O12 -0.00204 0.00006 0.00143
O13 -0.00055 -0.00023 -0.00047
O14 0.00110 0.00017 0.00153
O15 -0.00062 0.00179 -0.00064
O16 0.00103 0.00058 0.00043
O17 0.00091 -0.00036 -0.00059
O18 -0.00220 0.00056 0.00055
O19 0.00040 -0.00090 -0.00011
O20 0.00282 0.00002 -0.00137
O21 0.00122 -0.00001 0.00014
O22 0.00049 0.00010 0.00222
O23 0.00588 -0.00025 -0.00095
O24 0.00020 0.00068 0.00011
Na1 0.00086 0.00166 0.00299
Na2 -0.00052 0.00323 -0.00250
Na3 0.00040 -0.00285 -0.00152
P1 0.00241 -0.00014 -0.00031
V1 -0.00174 0.00073 -0.00143
V2 0.00286 -0.00140 0.00040
As1 -0.03040 -0.00048 0.00353
Nb1 0.00434 0.00048 0.00153
Nb2 -0.00224 -0.00009 0.00052
Cs1 0.00085 0.00007 0.00033
Cs2 -0.00252 0.00300 0.00150
Cs3 0.00008 -0.00224 0.00315
Cs4 -0.00033 -0.00007 0.00035
Cs5 -0.00515 -0.00480 0.00445
Cs6 0.00013 0.00023 -0.00033
Cs7 -0.00225 -0.00060 -0.00171
Cs8 0.03148 0.00153 -0.00152
Cs9 0.00030 -0.00010 -0.00069
Cs10 -0.00226 -0.00229 -0.00274
Cs11 -0.00009 0.00053 -0.00037
Cs12 -0.00160 0.00221 -0.00231
Cs13 0.00090 -0.00062 -0.00003
Cs14 0.00008 -0.00016 -0.00023
Cs15 -0.00102 0.00156 -0.00059

Cs8 moved by 0.00045 0.01499 0.00000; energy -123985.972319
O1 -0.00112 -0.00029 -0.00113
O2 -0.00012 0.00074 -0.00053
O3 0.00036 0.00257 -0.00060
O4 0.00065 0.00148 -0.00005
O5 0.00050 0.00163 -0.00321
O6 -0.00248 0.00253 -0.00035
O7 -0.00108 0.00167 0.00182
O8 0.00080 -0.00397 -0.00028
O9 -0.00119 0.00059 -0.00116
O10 0.00015 0.00075 0.00061
O11 -0.00186 -0.00639 -0.00212
O12 -0.00005 0.00210 0.00032
O13 -0.00055 -0.00030 -0.00033
O14 0.00105 -0.00001 0.00158
O15 0.00103 -0.00281 -0.00116
O16 0.00024 -0.00010 -0.00033
O17 -0.00007 -0.00097 0.00013
O18 -0.00195 -0.00485 0.00085
O19 -0.00004 -0.00085 0.00010
O20 0.00099 0.00252 -0.00141
O21 0.00033 -0.00096 0.00101
O22 -0.00011 -0.00106 0.00127
O23 -0.00258 0.00141 -0.00001
O24 -0.00014 0.00046 0.00014
Na1 -0.00138 0.00042 0.00363
Na2 -0.00293 0.00255 -0.00338
Na3 0.00273 0.00554 0.00262
P1 0.00169 -0.00092 0.00055
V1 -0.00048 0.00131 -0.00112
V2 0.00172 0.02205 0.00196
As1 0.00294 -0.00631 0.00172
Nb1 0.00095 -0.00514 0.00178
Nb2 -0.00116 0.00101 0.00052
Cs1 0.00088 0.00000 0.00006
Cs2 -0.00279 0.00232 0.00142
Cs3 0.00294 0.00237 -0.00437
Cs4 -0.00033 -0.00001 0.00026
Cs5 0.00483 0.00140 -0.00369
Cs6 0.00047 -0.00007 -0.00067
Cs7 -0.00034 -0.00092 0.00032
Cs8 -0.00226 -0.02580 0.00411
Cs9 0.00033 -0.00006 -0.00055
Cs10 0.00201 0.00041 0.00288
Cs11 -0.00012 0.00049 -0.00028
Cs12 -0.00197 0.00106 -0.00205
Cs13 0.00060 -0.00019 0.00008
Cs14 -0.00019 0.00055 -0.00037
Cs15 -0.00087 0.00205 -0.00056

Cs8 moved by -0.00045 -0.01499 0.00000; energy -123985.972305
O1 -0.00156 -0.00112 -0.00121
O2 -0.00029 -0.00071 -0.00021
O3 -0.00102 -0.00271 -0.00018
O4 0.00019 0.00061 -0.00048
O5 -0.00152 -0.00288 0.00365
O6 -0.00185 -0.00302 0.00014
O7 0.00059 -0.00461 -0.00372
O8 -0.00153 0.00409 -0.00014
O9 -0.00083 -0.00022 -0.00145
O10 0.00015 0.00036 0.00099
O11 0.00269 0.00706 0.00442
O12 0.00003 -0.00199 0.00165
O13 -0.00056 -0.00014 -0.00056
O14 0.00116 0.00031 0.00120
O15 -0.00054 0.00343 -0.00067
O16 0.00047 0.00084 -0.00013
O17 -0.00015 0.00027 0.00007
O18 0.00089 0.00667 -0.00076
O19 -0.00016 0.00017 -0.00091
O20 -0.00112 -0.00426 0.00068
O21 0.00106 0.00059 -0.00041
O22 -0.00008 0.00070 0.00178
O23 0.00235 -0.00415 -0.00068
O24 -0.00056 0.00159 0.00147
Na1 0.00191 -0.00039 -0.00387
Na2 0.00272 -0.00223 0.00438
Na3 -0.00293 -0.00504 -0.00296
P1 0.00201 0.00031 0.00141
V1 -0.00053 -0.00031 -0.00094
V2 -0.00185 -0.02447 -0.00157
As1 0.00111 0.00878 0.00098
Nb1 0.00177 0.00564 -0.00146
Nb2 -0.00127 -0.00123 0.00022
Cs1 0.00088 0.00012 0.00042
Cs2 0.00241 -0.00187 -0.00206
Cs3 -0.00270 -0.00179 0.00445
Cs4 -0.00029 -0.00013 0.00035
Cs5 -0.00467 -0.00243 0.00337
Cs6 0.00040 0.00054 -0.00071
Cs7 -0.00105 0.00060 -0.00025
Cs8 0.00209 0.02724 -0.00465
Cs9 0.00029 -0.00018 -0.00042
Cs10 -0.00192 -0.00049 -0.00188
Cs11 -0.00009 0.00056 -0.00007
Cs12 0.00185 -0.00088 0.00244
Cs13 0.00069 -0.00087 -0.00013
Cs14 -0.00021 -0.00078 -0.00012
Cs15 0.00156 -0.00166 -0.00145

Cs8 moved by 0.00408 0.00006 0.01443; energy -123985.972277
O1 -0.00399 -0.00067 -0.00516
O2 0.00245 -0.00027 -0.00154
O3 0.00063 0.00019 0.00397
O4 0.00105 0.00337 -0.00442
O5 0.00047 -0.00242 -0.00342
O6 -0.00392 -0.00041 0.00363
O7 0.00115 -0.00081 -0.00527
O8 0.00020 0.00032 0.00288
O9 0.00008 -0.00193 -0.00574
O10 -0.00053 0.00016 -0.00493
O11 0.00282 0.00341 0.00635
O12 0.00034 0.00039 0.00317
O13 -0.00093 0.00037 -0.00304
O14 0.00150 0.00059 -0.00040
O15 0.00008 -0.00023 0.00094
O16 -0.00023 0.00012 -0.00151
O17 -0.00009 -0.00026 -0.00031
O18 -0.00134 -0.00231 0.00305
O19 -0.00060 0.00066 -0.00131
O20 -0.00217 -0.00226 0.00447
O21 0.00088 0.00028 -0.00100
O22 -0.00062 -0.00063 0.00134
O23 -0.00252 -0.00159 0.00359
O24 0.00006 0.00028 0.00018
Na1 -0.00334 0.00362 0.00297
Na2 0.00297 -0.00465 0.00276
Na3 0.00127 0.00433 -0.00091
P1 0.00313 -0.00079 0.01619
V1 -0.00037 -0.00030 0.00052
V2 -0.00093 -0.00183 -0.00674
As1 0.01086 0.00195 -0.00853
Nb1 -0.00312 0.00228 0.01491
Nb2 -0.00078 -0.00046 0.00310
Cs1 0.00066 -0.00023 0.00190
Cs2 -0.00115 0.00117 -0.00203
Cs3 -0.00320 -0.00329 0.00129
Cs4 -0.00058 0.00008 0.00190
Cs5 -0.00301 -0.00264 -0.00073
Cs6 0.00016 0.00015 0.00059
Cs7 0.00146 0.00029 0.00159
Cs8 -0.00736 0.00406 -0.03023
Cs9 0.00082 -0.00034 0.00121
Cs10 0.00391 0.00330 0.00274
Cs11 0.00023 0.00048 0.00167
Cs12 0.00283 -0.00311 0.00173
Cs13 0.00067 -0.00030 0.00084
Cs14 -0.00040 -0.00004 0.00051
Cs15 0.00053 -0.00013 -0.00274

Cs8 moved by -0.00408 -0.00006 -0.01443; energy -123985.972288
O1 0.00126 -0.00074 0.00277
O2 -0.00288 0.00031 0.00080
O3 -0.00130 -0.00033 -0.00471
O4 -0.00019 -0.00124 0.00383
O5 -0.00151 0.00124 0.00379
O6 -0.00036 -0.00008 -0.00382
O7 -0.00166 -0.00215 0.00330
O8 -0.00095 0.00045 -0.00340
O9 -0.00209 0.00226 0.00307
O10 0.00084 0.00095 0.00655
O11 -0.00201 -0.00283 -0.00410
O12 -0.00034 -0.00030 -0.00053
O13 -0.00017 -0.00081 0.00215
O14 0.00071 -0.00029 0.00316
O15 0.00052 0.00084 -0.00276
O16 0.00094 0.00062 0.00106
O17 -0.00012 -0.00044 0.00049
O18 0.00025 0.00410 -0.00281
O19 0.00041 -0.00136 0.00048
O20 0.00197 0.00054 -0.00523
O21 0.00050 -0.00065 0.00161
O22 0.00041 0.00027 0.00167
O23 0.00230 -0.00108 -0.00429
O24 -0.00077 0.00176 0.00145
Na1 0.00382 -0.00348 -0.00321
Na2 -0.00317 0.00506 -0.00173
Na3 -0.00139 -0.00380 0.00069
P1 0.00059 0.00016 -0.01389
V1 -0.00065 0.00131 -0.00255
V2 0.00072 -0.00054 0.00705
As1 -0.00681 0.00048 0.01125
Nb1 0.00592 -0.00184 -0.01485
Nb2 -0.00164 0.00024 -0.00237
Cs1 0.00110 0.00036 -0.00142
Cs2 0.00070 -0.00070 0.00146
Cs3 0.00347 0.00381 -0.00133
Cs4 -0.00003 -0.00023 -0.00128
Cs5 0.00308 0.00162 0.00052
Cs6 0.00070 0.00032 -0.00197
Cs7 -0.00288 -0.00062 -0.00154
Cs8 0.00723 -0.00339 0.02910
Cs9 -0.00020 0.00008 -0.00218
Cs10 -0.00375 -0.00328 -0.00172
Cs11 -0.00045 0.00057 -0.00202
Cs12 -0.00294 0.00320 -0.00137
Cs13 0.00062 -0.00075 -0.00091
Cs14 0.00000 -0.00019 -0.00098
Cs15 0.00020 0.00052 0.00071

Cs9 moved by 0.01500 0.00000 0.00000; energy -123985.972156
O1 0.00414 -0.00124 0.00040
O2 -0.00363 0.00012 -0.00067
O3 -0.00041 0.00007 0.00012
O4 0.00556 0.00046 0.00186
O5 0.00028 0.00020 -0.00234
O6 -0.00217 -0.00022 -0.00014
O7 0.00058 -0.00351 -0.00200
O8 -0.00036 0.00057 -0.00046
O9 -0.00187 0.00253 -0.00182
O10 0.00733 0.00735 0.00260
O11 0.00039 0.00015 0.00061
O12 0.00035 0.00143 -0.00181
O13 -0.00196 0.00168 -0.00037
O14 0.00741 0.00720 -0.00183
O15 0.00037 0.00031 -0.00098
O16 0.00588 -0.00015 -0.00074
O17 -0.00288 -0.00014 0.00050
O18 -0.00047 0.00101 -0.00081
O19 0.00020 -0.00249 -0.00025
O20 -0.00003 -0.00084 -0.00003
O21 0.00242 0.00200 -0.00050
O22 0.00076 0.00009 0.00325
O23 -0.00012 -0.00118 -0.00029
O24 -0.00225 0.00214 0.00289
Na1 0.00103 -0.00004 0.00005
Na2 -0.00065 0.00039 0.00053
Na3 -0.00051 0.00005 0.00003
P1 0.00122 -0.01255 0.01062
V1 0.00281 0.00435 -0.00763
V2 -0.00019 -0.00137 0.00085
As1 0.00198 0.00109 0.00100
Nb1 0.00523 0.00366 0.00885
Nb2 0.00172 -0.01312 -0.00847
Cs1 0.00222 0.00007 0.00013
Cs2 0.00016 -0.00005 -0.00025
Cs3 0.00117 0.00049 0.00036
Cs4 0.00869 -0.00081 -0.00002
Cs5 0.00045 -0.00025 -0.00008
Cs6 0.00403 0.00389 -0.00374
Cs7 -0.00096 -0.00086 -0.00139
Cs8 -0.00007 0.00036 0.00026
Cs9 -0.04761 -0.00646 -0.00230
Cs10 -0.00050 -0.00021 0.00052
Cs11 -0.00222 0.00177 -0.00029
Cs12 -0.00139 0.00027 0.00006
Cs13 0.00345 0.00361 0.00286
Cs14 0.00007 -0.00210 0.00217
Cs15 0.00038 0.00025 -0.00130

Cs9 moved by -0.01500 0.00000 0.00000; energy -123985.972147
O1 -0.00689 -0.00019 -0.00276
O2 0.00322 -0.00009 -0.00007
O3 -0.00022 -0.00021 -0.00091
O4 -0.00515 0.00184 -0.00273
O5 -0.00129 -0.00137 0.00282
O6 -0.00217 -0.00026 -0.00007
O7 -0.00106 0.00053 0.00012
O8 -0.00040 0.00024 -0.00007
O9 -0.00018 -0.00219 -0.00080
O10 -0.00673 -0.00587 -0.00076
O11 0.00043 0.00042 0.00167
O12 -0.00041 -0.00132 0.00375
O13 0.00091 -0.00213 -0.00052
O14 -0.00536 -0.00724 0.00488
O15 0.00019 0.00030 -0.00085
O16 -0.00512 0.00085 0.00025
O17 0.00263 -0.00055 -0.00032
O18 -0.00062 0.00078 0.00099
O19 -0.00041 0.00180 -0.00056
O20 -0.00007 -0.00091 -0.00068
O21 -0.00078 -0.00240 0.00093
O22 -0.00097 -0.00045 -0.00022
O23 -0.00006 -0.00147 -0.00039
O24 0.00154 -0.00011 -0.00126
Na1 -0.00049 0.00012 -0.00030
Na2 0.00048 -0.00004 0.00050
Na3 0.00038 0.00048 -0.00030
P1 0.00261 0.01206 -0.00868
V1 -0.00380 -0.00336 0.00559
V2 0.00001 -0.00102 -0.00052
As1 0.00201 0.00134 0.00169
Nb1 -0.00250 -0.00312 -0.00850
Nb2 -0.00424 0.01277 0.00911
Cs1 -0.00046 0.00006 0.00036
Cs2 -0.00060 0.00050 -0.00035
Cs3 -0.00087 0.00008 -0.00038
Cs4 -0.00933 0.00064 0.00068
Cs5 -0.00038 -0.00076 -0.00018
Cs6 -0.00314 -0.00335 0.00231
Cs7 -0.00041 0.00053 0.00145
Cs8 -0.00008 0.00032 -0.00080
Cs9 0.04826 0.00615 0.00149
Cs10 0.00058 0.00017 0.00047
Cs11 0.00201 -0.00073 -0.00008
Cs12 0.00124 -0.00012 0.00033
Cs13 -0.00217 -0.00475 -0.00298
Cs14 -0.00049 0.00186 -0.00264
Cs15 0.00033 0.00015 -0.00072

Cs9 moved by 0.00045 0.01499 0.00000; energy -123985.972080
O1 -0.00218 0.00908 -0.00840
O2 -0.00230 0.00013 -0.00073
O3 -0.00024 -0.00014 0.00036
O4 0.00206 0.00633 -0.00155
O5 0.00007 0.00185 -0.00143
O6 -0.00214 -0.00021 0.00017
O7 0.00029 -0.00429 -0.00184
O8 -0.00042 0.00100 -0.00015
O9 0.00185 -0.00283 -0.00104
O10 0.00696 0.00876 0.00215
O11 0.00069 0.00018 0.00182
O12 0.00195 -0.00014 0.00418
O13 0.00143 -0.00261 -0.00100
O14 0.00645 0.00677 -0.00097
O15 0.00049 0.00016 -0.00070
O16 0.00254 0.00154 0.00027
O17 -0.00271 0.00003 0.00062
O18 -0.00038 0.00067 -0.00047
O19 0.00041 -0.00477 -0.00048
O20 -0.00003 -0.00128 -0.00008
O21 0.00075 0.00548 0.00051
O22 0.00061 0.00062 0.00406
O23 -0.00007 -0.00107 -0.00019
O24 0.00082 -0.00153 -0.00155
Na1 0.00002 0.00104 -0.00038
Na2 -0.00047 0.00086 0.00020
Na3 -0.00034 -0.00027 -0.00041
P1 -0.01256 0.00401 -0.00874
V1 0.00377 0.00598 -0.01008
V2 -0.00049 -0.00177 0.00001
As1 0.00195 0.00113 0.00073
Nb1 0.00481 0.00201 0.00850
Nb2 -0.01425 0.00561 0.01026
Cs1 0.00086 0.00164 0.00074
Cs2 0.00000 -0.00035 -0.00059
Cs3 -0.00012 -0.00053 -0.00021
Cs4 0.00101 -0.00267 0.00082
Cs5 0.00031 0.00008 -0.00039
Cs6 0.00477 0.00253 -0.00339
Cs7 -0.00137 -0.00028 0.00128
Cs8 -0.00010 0.00040 -0.00046
Cs9 -0.00740 -0.05724 0.00930
Cs10 0.00041 0.00147 0.00002
Cs11 -0.00060 0.00997 0.00134
Cs12 0.00011 -0.00175 -0.00030
Cs13 0.00464 0.00267 0.00302
Cs14 -0.00224 0.00142 -0.00375
Cs15 0.00039 0.00029 -0.00104

Cs9 moved by -0.00045 -0.01499 0.00000; energy -123985.972085
O1 -0.00067 -0.00994 0.00552
O2 0.00189 -0.00008 0.00001
O3 -0.00039 0.00001 -0.00115
O4 -0.00122 -0.00413 0.00093
O5 -0.00109 -0.00302 0.00194
O6 -0.00219 -0.00027 -0.00038
O7 -0.00079 0.00135 -0.00003
O8 -0.00033 -0.00020 -0.00038
O9 -0.00384 0.00321 -0.00157
O10 -0.00624 -0.00736 -0.00029
O11 0.00014 0.00039 0.00046
O12 -0.00197 0.00027 -0.00224
O13 -0.00254 0.00211 0.00012
O14 -0.00461 -0.00678 0.00407
O15 0.00007 0.00045 -0.00113
O16 -0.00182 -0.00105 -0.00092
O17 0.00252 -0.00074 -0.00043
O18 -0.00071 0.00111 0.00065
O19 -0.00060 0.00408 -0.00036
O20 -0.00007 -0.00047 -0.00063
O21 0.00068 -0.00592 0.00005
O22 -0.00083 -0.00098 -0.00105
O23 -0.00012 -0.00159 -0.00050
O24 -0.00153 0.00357 0.00319
Na1 0.00052 -0.00095 0.00014
Na2 0.00030 -0.00052 0.00085
Na3 0.00021 0.00082 0.00015
P1 0.01608 -0.00471 0.01066
V1 -0.00483 -0.00499 0.00811
V2 0.00031 -0.00062 0.00033
As1 0.00205 0.00130 0.00195
Nb1 -0.00205 -0.00154 -0.00821
Nb2 0.01199 -0.00577 -0.00965
Cs1 0.00090 -0.00152 -0.00026
Cs2 -0.00044 0.00080 -0.00001
Cs3 0.00042 0.00109 0.00021
Cs4 -0.00162 0.00255 -0.00022
Cs5 -0.00023 -0.00109 0.00014
Cs6 -0.00385 -0.00206 0.00198
Cs7 -0.00002 -0.00006 -0.00123
Cs8 -0.00005 0.00028 -0.00008
Cs9 0.00804 0.05671 -0.00992
Cs10 -0.00033 -0.00151 0.00095
Cs11 0.00039 -0.00888 -0.00166
Cs12 -0.00025 0.00189 0.00070
Cs13 -0.00342 -0.00374 -0.00315
Cs14 0.00187 -0.00164 0.00332
Cs15 0.00032 0.00011 -0.00097

Cs9 moved by 0.00408 0.00006 0.01443; energy -123985.972152
O1 0.00245 -0.00684 0.00625
O2 -0.00243 -0.00025 -0.00076
O3 -0.00048 -0.00009 -0.00234
O4 0.00203 -0.00118 0.00429
O5 -0.00220 -0.00146 -0.00398
O6 -0.00178 0.00004 -0.00190
O7 0.00000 -0.00325 -0.00230
O8 -0.00056 0.00008 -0.00179
O9 -0.00336 0.00362 -0.00026
O10 0.00635 0.00618 0.00651
O11 -0.00048 -0.00034 -0.00172
O12 -0.00136 0.00148 -0.00259
O13 -0.00069 -0.00020 0.00592
O14 -0.00182 -0.00379 0.00476
O15 0.00008 0.00027 -0.00232
O16 0.00237 0.00082 0.00311
O17 0.00104 -0.00039 -0.00003
O18 -0.00008 0.00144 -0.00212
O19 0.00008 0.00094 -0.00017
O20 0.00029 -0.00067 -0.00250
O21 0.00070 -0.00049 0.00347
O22 0.00017 0.00031 -0.00042
O23 0.00006 -0.00148 -0.00222
O24 -0.00028 0.00068 -0.00013
Na1 0.00059 -0.00015 0.00075
Na2 -0.00016 0.00017 0.00169
Na3 -0.00009 -0.00001 0.00154
P1 0.01130 -0.01289 0.01033
V1 -0.00330 -0.00243 0.00251
V2 0.00037 -0.00078 0.00343
As1 0.00131 0.00109 0.00452
Nb1 0.00764 0.00610 0.00690
Nb2 -0.00896 0.00650 -0.00367
Cs1 0.00109 0.00014 -0.00181
Cs2 -0.00019 0.00014 0.00136
Cs3 0.00058 0.00046 0.00162
Cs4 0.00203 -0.00003 -0.00296
Cs5 0.00009 -0.00041 0.00112
Cs6 -0.00110 -0.00096 -0.00209
Cs7 -0.00252 0.00172 0.00301
Cs8 0.00012 0.00027 0.00151
Cs9 -0.01449 0.00687 -0.04517
Cs10 -0.00025 -0.00050 0.00187
Cs11 -0.00070 0.00041 -0.00366
Cs12 -0.00029 0.00017 0.00605
Cs13 0.00373 0.00295 0.00056
Cs14 0.00278 -0.00456 0.00363
Cs15 0.00029 0.00027 0.00020

Cs9 moved by -0.00408 -0.00006 -0.01443; energy -123985.972162
O1 -0.00527 0.00581 -0.00884
O2 0.00201 0.00029 0.00004
O3 -0.00016 -0.00005 0.00154
O4 -0.00147 0.00347 -0.00506
O5 0.00114 0.00025 0.00441
O6 -0.00256 -0.00053 0.00170
O7 -0.00048 0.00028 0.00043
O8 -0.00019 0.00074 0.00126
O9 0.00136 -0.00329 -0.00238
O10 -0.00576 -0.00477 -0.00473
O11 0.00131 0.00091 0.00401
O12 0.00134 -0.00138 0.00453
O13 -0.00038 -0.00027 -0.00680
O14 0.00391 0.00399 -0.00191
O15 0.00048 0.00034 0.00049
O16 -0.00162 -0.00023 -0.00371
O17 -0.00129 -0.00030 0.00023
O18 -0.00100 0.00035 0.00229
O19 -0.00028 -0.00165 -0.00064
O20 -0.00039 -0.00109 0.00179
O21 0.00075 0.00009 -0.00293
O22 -0.00036 -0.00064 0.00347
O23 -0.00025 -0.00117 0.00153
O24 -0.00041 0.00135 0.00172
Na1 -0.00006 0.00024 -0.00098
Na2 -0.00002 0.00017 -0.00065
Na3 -0.00004 0.00055 -0.00180
P1 -0.00775 0.01250 -0.00836
V1 0.00229 0.00344 -0.00463
V2 -0.00056 -0.00162 -0.00309
As1 0.00270 0.00134 -0.00183
Nb1 -0.00479 -0.00548 -0.00658
Nb2 0.00650 -0.00667 0.00451
Cs1 0.00067 -0.00001 0.00228
Cs2 -0.00025 0.00030 -0.00197
Cs3 -0.00029 0.00010 -0.00163
Cs4 -0.00263 -0.00012 0.00356
Cs5 -0.00001 -0.00060 -0.00138
Cs6 0.00195 0.00142 0.00073
Cs7 0.00109 -0.00202 -0.00291
Cs8 -0.00028 0.00041 -0.00205
Cs9 0.01528 -0.00783 0.04457
Cs10 0.00033 0.00046 -0.00088
Cs11 0.00049 0.00065 0.00329
Cs12 0.00016 -0.00003 -0.00580
Cs13 -0.00247 -0.00406 -0.00062
Cs14 -0.00312 0.00422 -0.00402
Cs15 0.00042 0.00013 -0.00222

Cs10 moved by 0.01500 0.00000 0.00000; energy -123985.972221
O1 0.00277 0.00050 -0.00130
O2 -0.00005 0.00000 -0.00034
O3 -0.00035 0.00131 0.00119
O4 -0.00036 -0.00098 0.00163
O5 -0.00053 -0.00050 -0.00022
O6 0.00018 -0.00018 0.00029
O7 -0.00022 -0.00164 -0.00127
O8 -0.00073 0.00217 -0.00055
O9 -0.00362 -0.00033 0.00215
O10 0.00029 0.00061 0.00008
O11 -0.00109 0.00018 -0.00091
O12 0.00411 0.00101 0.00112
O13 -0.00111 -0.00002 -0.00253
O14 0.00107 0.00012 0.00180
O15 0.00633 -0.00106 -0.00056
O16 0.00498 -0.00005 -0.00063
O17 -0.00006 -0.00035 0.00010
O18 -0.00021 0.00365 -0.00247
O19 -0.00010 -0.00045 -0.00028
O20 -0.00101 -0.00081 0.00180
O21 0.00020 -0.00140 0.00026
O22 -0.00018 -0.00011 0.00197
O23 -0.00080 0.00019 0.00089
O24 -0.00235 -0.00198 -0.00223
Na1 0.00775 -0.00002 -0.00030
Na2 0.00051 0.00029 0.00046
Na3 0.00063 0.00019 -0.00006
P1 0.00569 0.00838 -0.01065
V1 -0.00057 0.00056 -0.00145
V2 0.00027 -0.01047 0.01158
As1 0.00422 -0.00436 -0.00738
Nb1 0.00121 0.00029 0.00074
Nb2 -0.00067 0.00797 0.00941
Cs1 0.00129 -0.00009 0.00014
Cs2 -0.00083 -0.00005 -0.00024
Cs3 0.00195 0.00023 0.00000
Cs4 0.00005 -0.00003 0.00031
Cs5 -0.00081 -0.00017 -0.00033
Cs6 0.00442 -0.00415 0.00517
Cs7 -0.00064 -0.00024 -0.00023
Cs8 0.00221 0.00222 0.00303
Cs9 -0.00024 0.00027 -0.00063
Cs10 -0.03864 -0.00308 -0.00085
Cs11 -0.00075 0.00026 -0.00044
Cs12 -0.00225 0.00079 0.00019
Cs13 0.00232 -0.00293 -0.00260
Cs14 -0.00026 -0.00011 0.00006
Cs15 0.00594 0.00436 -0.00588

Cs10 moved by -0.01500 0.00000 0.00000; energy -123985.972220
O1 -0.00548 -0.00191 -0.00109
O2 -0.00036 0.00004 -0.00039
O3 -0.00006 -0.00153 -0.00202
O4 0.00120 0.00310 -0.00219
O5 -0.00050 -0.00068 0.00072
O6 -0.00450 -0.00029 -0.00047
O7 -0.00027 -0.00132 -0.00060
O8 -0.00003 -0.00136 0.00003
O9 0.00159 0.00070 -0.00483
O10 0.00002 0.00050 0.00151
O11 0.00191 0.00038 0.00318
O12 -0.00450 -0.00117 0.00092
O13 0.00001 -0.00043 0.00164
O14 0.00113 0.00018 0.00098
O15 -0.00580 0.00165 -0.00122
O16 -0.00420 0.00076 0.00017
O17 -0.00015 -0.00035 0.00009
O18 -0.00118 -0.00171 0.00257
O19 -0.00011 -0.00024 -0.00053
O20 0.00092 -0.00094 -0.00249
O21 0.00119 0.00103 0.00035
O22 -0.00003 -0.00025 0.00107
O23 0.00062 -0.00283 -0.00156
O24 0.00182 0.00404 0.00385
Na1 -0.00726 0.00010 0.00007
Na2 -0.00068 0.00005 0.00058
Na3 -0.00076 0.00035 -0.00021
P1 -0.00198 -0.00914 0.01282
V1 -0.00045 0.00045 -0.00060
V2 -0.00039 0.00817 -0.01134
As1 -0.00024 0.00672 0.00996
Nb1 0.00152 0.00020 -0.00048
Nb2 -0.00185 -0.00810 -0.00859
Cs1 0.00047 0.00021 0.00034
Cs2 0.00038 0.00050 -0.00036
Cs3 -0.00165 0.00033 0.00000
Cs4 -0.00067 -0.00011 0.00031
Cs5 0.00089 -0.00084 0.00009
Cs6 -0.00350 0.00452 -0.00641
Cs7 -0.00076 -0.00009 0.00029
Cs8 -0.00238 -0.00158 -0.00362
Cs9 0.00085 -0.00052 -0.00034
Cs10 0.03887 0.00327 0.00180
Cs11 0.00054 0.00080 0.00007
Cs12 0.00211 -0.00063 0.00018
Cs13 -0.00102 0.00190 0.00256
Cs14 -0.00014 -0.00012 -0.00054
Cs15 -0.00513 -0.00385 0.00374

Cs10 moved by 0.00045 0.01499 0.00000; energy -123985.972116
O1 -0.00023 0.00194 -0.00259
O2 -0.00011 -0.00001 -0.00039
O3 0.00115 0.00122 -0.00110
O4 -0.00157 -0.00206 0.00177
O5 -0.00048 -0.00108 0.00019
O6 -0.00193 0.00201 0.00097
O7 -0.00023 -0.00098 -0.00098
O8 0.00023 -0.00504 -0.00015
O9 -0.00338 0.00320 0.00096
O10 0.00017 0.00045 0.00153
O11 0.00182 0.00147 0.00428
O12 0.00064 0.00195 0.00069
O13 -0.00115 0.00065 -0.00321
O14 0.00098 -0.00002 0.00127
O15 -0.00016 0.00683 -0.00618
O16 -0.00022 0.00535 0.00274
O17 -0.00007 -0.00036 0.00010
O18 0.00242 0.00279 -0.00008
O19 -0.00017 0.00013 -0.00040
O20 0.00108 0.00105 -0.00210
O21 0.00003 -0.00474 0.00055
O22 0.00019 -0.00031 0.00214
O23 0.00117 -0.00351 -0.00136
O24 -0.00320 0.00330 0.00005
Na1 0.00082 -0.00282 -0.00002
Na2 -0.00035 -0.00055 0.00030
Na3 -0.00046 0.00114 -0.00042
P1 0.01329 0.00459 -0.00953
V1 -0.00069 0.00005 -0.00133
V2 -0.01138 0.00842 -0.01098
As1 -0.00523 0.00377 0.00818
Nb1 0.00126 0.00020 -0.00004
Nb2 0.00807 0.00718 0.01003
Cs1 0.00108 -0.00049 0.00009
Cs2 0.00019 0.00147 -0.00046
Cs3 0.00023 0.00254 0.00024
Cs4 -0.00016 0.00050 0.00024
Cs5 0.00042 -0.00200 -0.00045
Cs6 -0.00354 0.00153 -0.00463
Cs7 -0.00067 -0.00005 0.00032
Cs8 0.00227 0.00079 0.00259
Cs9 0.00010 0.00138 -0.00093
Cs10 -0.00413 -0.05262 0.01042
Cs11 -0.00034 -0.00082 -0.00045
Cs12 -0.00005 0.01074 0.00033
Cs13 -0.00191 0.00022 0.00243
Cs14 -0.00022 -0.00003 -0.00038
Cs15 0.00443 0.00065 -0.00424

Cs10 moved by -0.00045 -0.01499 0.00000; energy -123985.972117
O1 -0.00258 -0.00350 0.00042
O2 -0.00030 0.00005 -0.00033
O3 -0.00173 -0.00142 0.00027
O4 0.00243 0.00417 -0.00234
O5 -0.00055 -0.00010 0.00031
O6 -0.00235 -0.00265 -0.00137
O7 -0.00025 -0.00198 -0.00089
O8 -0.00097 0.00586 -0.00036
O9 0.00137 -0.00288 -0.00361
O10 0.00014 0.00066 0.00007
O11 -0.00099 -0.00089 -0.00199
O12 -0.00086 -0.00199 0.00133
O13 0.00005 -0.00109 0.00232
O14 0.00123 0.00032 0.00150
O15 0.00062 -0.00591 0.00397
O16 0.00099 -0.00429 -0.00285
O17 -0.00015 -0.00034 0.00009
O18 -0.00353 -0.00090 0.00020
O19 -0.00003 -0.00081 -0.00042
O20 -0.00118 -0.00280 0.00138
O21 0.00136 0.00438 0.00004
O22 -0.00041 -0.00005 0.00089
O23 -0.00136 0.00085 0.00068
O24 0.00251 -0.00117 0.00161
Na1 -0.00028 0.00291 -0.00022
Na2 0.00018 0.00089 0.00074
Na3 0.00033 -0.00060 0.00016
P1 -0.00970 -0.00520 0.01169
V1 -0.00032 0.00096 -0.00071
V2 0.01103 -0.01079 0.01115
As1 0.00927 -0.00130 -0.00551
Nb1 0.00147 0.00029 0.00031
Nb2 -0.01038 -0.00740 -0.00918
Cs1 0.00068 0.00062 0.00039
Cs2 -0.00063 -0.00102 -0.00015
Cs3 0.00006 -0.00197 -0.00025
Cs4 -0.00046 -0.00064 0.00038
Cs5 -0.00034 0.00098 0.00020
Cs6 0.00443 -0.00103 0.00328
Cs7 -0.00072 -0.00028 -0.00026
Cs8 -0.00244 -0.00009 -0.00315
Cs9 0.00052 -0.00164 -0.00003
Cs10 0.00451 0.05242 -0.00947
Cs11 0.00013 0.00187 0.00008
Cs12 -0.00011 -0.01071 0.00003
Cs13 0.00318 -0.00129 -0.00248
Cs14 -0.00019 -0.00020 -0.00010
Cs15 -0.00368 -0.00028 0.00220

Cs10 moved by 0.00408 0.00006 0.01443; energy -123985.972094
O1 -0.00076 -0.00315 0.00533
O2 -0.00078 -0.00011 -0.00200
O3 0.00124 0.00033 0.00429
O4 0.00185 0.00247 0.00076
O5 -0.00016 0.00000 -0.00155
O6 -0.00115 0.00140 0.00435
O7 -0.00035 -0.00225 -0.00283
O8 -0.00103 0.00381 0.00020
O9 0.00125 0.00100 -0.00074
O10 -0.00049 0.00066 -0.00305
O11 -0.00134 0.00041 -0.00197
O12 0.00279 0.00075 0.00750
O13 -0.00165 -0.00020 -0.00386
O14 0.00208 0.00079 -0.00135
O15 0.00089 -0.00511 0.00675
O16 0.00049 0.00296 0.00485
O17 0.00044 -0.00021 -0.00138
O18 -0.00361 0.00132 0.00568
O19 0.00032 -0.00052 -0.00198
O20 0.00121 -0.00119 -0.00094
O21 -0.00020 -0.00240 0.00112
O22 -0.00087 -0.00074 -0.00070
O23 0.00098 -0.00218 -0.00005
O24 -0.00401 0.00046 0.00467
Na1 0.00220 0.00018 -0.00321
Na2 0.00018 0.00007 0.00182
Na3 0.00033 0.00014 0.00090
P1 -0.00871 -0.00675 -0.00360
V1 -0.00097 0.00066 0.00233
V2 0.01213 -0.01331 0.00723
As1 -0.00627 0.00442 0.00064
Nb1 0.00159 0.00036 0.00448
Nb2 0.00897 0.00994 0.00780
Cs1 0.00111 -0.00005 0.00197
Cs2 -0.00055 0.00013 0.00114
Cs3 0.00088 0.00007 -0.00267
Cs4 -0.00010 -0.00012 0.00161
Cs5 -0.00035 -0.00048 0.00439
Cs6 0.00699 -0.00501 0.00381
Cs7 -0.00080 -0.00001 0.00125
Cs8 0.00365 0.00302 0.00196
Cs9 0.00018 -0.00046 0.00084
Cs10 -0.01179 0.00820 -0.05494
Cs11 -0.00045 0.00076 0.00400
Cs12 -0.00076 0.00028 -0.00385
Cs13 -0.00178 0.00113 -0.00046
Cs14 -0.00016 -0.00006 0.00141
Cs15 -0.00266 -0.00147 -0.00191

Cs10 moved by -0.00408 -0.00006 -0.01443; energy -123985.972080
O1 -0.00205 0.00150 -0.00741
O2 0.00037 0.00015 0.00128
O3 -0.00186 -0.00048 -0.00511
O4 -0.00101 -0.00037 -0.00129
O5 -0.00087 -0.00118 0.00204
O6 -0.00310 -0.00209 -0.00479
O7 -0.00014 -0.00071 0.00097
O8 0.00027 -0.00302 -0.00073
O9 -0.00326 -0.00064 -0.00186
O10 0.00079 0.00046 0.00465
O11 0.00217 0.00014 0.00424
O12 -0.00283 -0.00064 -0.00551
O13 0.00054 -0.00026 0.00298
O14 0.00013 -0.00050 0.00413
O15 -0.00041 0.00621 -0.00898
O16 0.00028 -0.00190 -0.00504
O17 -0.00066 -0.00050 0.00158
O18 0.00249 0.00054 -0.00558
O19 -0.00052 -0.00018 0.00116
O20 -0.00132 -0.00054 0.00021
O21 0.00159 0.00201 -0.00050
O22 0.00065 0.00038 0.00372
O23 -0.00116 -0.00048 -0.00065
O24 0.00333 0.00163 -0.00299
Na1 -0.00164 -0.00010 0.00297
Na2 -0.00035 0.00027 -0.00077
Na3 -0.00046 0.00040 -0.00116
P1 0.01238 0.00611 0.00552
V1 -0.00003 0.00036 -0.00437
V2 -0.01248 0.01114 -0.00695
As1 0.01028 -0.00201 0.00213
Nb1 0.00114 0.00011 -0.00421
Nb2 -0.01126 -0.00996 -0.00700
Cs1 0.00066 0.00017 -0.00149
Cs2 0.00012 0.00032 -0.00174
Cs3 -0.00058 0.00051 0.00266
Cs4 -0.00052 -0.00002 -0.00100
Cs5 0.00043 -0.00053 -0.00470
Cs6 -0.00595 0.00533 -0.00508
Cs7 -0.00059 -0.00032 -0.00119
Cs8 -0.00389 -0.00241 -0.00254
Cs9 0.00042 0.00021 -0.00182
Cs10 0.01185 -0.00885 0.05593
Cs11 0.00023 0.00029 -0.00430
Cs12 0.00062 -0.00009 0.00421
Cs13 0.00306 -0.00219 0.00037
Cs14 -0.00024 -0.00016 -0.00188
Cs15 0.00337 0.00187 -0.00007

Cs11 moved by 0.01500 0.00000 0.00000; energy -123985.972246
O1 0.00196 -0.00034 -0.00046
O2 -0.00335 0.00008 -0.00060
O3 -0.00036 0.00004 0.00031
O4 0.00027 -0.00031 -0.00078
O5 0.00057 0.00051 -0.00099
O6 -0.00224 -0.00022 0.00006
O7 0.00026 -0.00140 -0.00418
O8 -0.00041 0.00053 -0.00029
O9 -0.00247 -0.00151 -0.00384
O10 0.00232 -0.00023 0.00002
O11 0.00052 0.00015 0.00074
O12 0.00036 -0.00065 -0.00091
O13 0.00000 -0.00051 0.00060
O14 0.00244 0.00261 0.00179
O15 0.00030 0.00029 -0.00081
O16 0.00517 -0.00033 0.00090
O17 -0.00371 0.00046 0.00052
O18 -0.00048 0.00097 -0.00053
O19 0.00222 -0.00089 -0.00178
O20 -0.00004 -0.00099 0.00021
O21 0.00006 -0.00154 0.00068
O22 0.00131 0.00096 0.00389
O23 -0.00010 -0.00119 -0.00002
O24 -0.00205 0.00136 0.00251
Na1 0.00098 -0.00006 0.00020
Na2 -0.00119 0.00047 0.00020
Na3 -0.00057 0.00010 -0.00014
P1 0.00087 0.00517 0.00669
V1 0.00454 -0.00672 -0.00980
V2 -0.00014 -0.00132 0.00054
As1 0.00206 0.00111 0.00069
Nb1 0.00562 -0.00472 0.00727
Nb2 0.00201 0.00726 -0.00924
Cs1 0.01128 -0.00007 0.00019
Cs2 0.00019 -0.00004 -0.00041
Cs3 0.00059 0.00030 -0.00009
Cs4 0.00119 -0.00044 0.00061
Cs5 0.00080 -0.00025 -0.00035
Cs6 0.00397 -0.00270 -0.00457
Cs7 -0.00096 0.00080 -0.00107
Cs8 -0.00009 0.00032 0.00009
Cs9 -0.00181 -0.00055 -0.00050
Cs10 -0.00061 -0.00023 0.00033
Cs11 -0.03522 0.00335 0.00593
Cs12 -0.00043 0.00030 0.00006
Cs13 0.00315 -0.00394 0.00388
Cs14 0.00087 0.00369 0.00393
Cs15 0.00038 0.00024 -0.00144

Cs11 moved by -0.01500 0.00000 0.00000; energy -123985.972250
O1 -0.00470 -0.00108 -0.00192
O2 0.00295 -0.00003 -0.00014
O3 -0.00027 -0.00018 -0.00110
O4 0.00056 0.00242 0.00024
O5 -0.00159 -0.00169 0.00148
O6 -0.00210 -0.00026 -0.00027
O7 -0.00070 -0.00157 0.00230
O8 -0.00035 0.00028 -0.00024
O9 0.00035 0.00185 0.00118
O10 -0.00188 0.00119 0.00165
O11 0.00030 0.00041 0.00154
O12 -0.00041 0.00077 0.00284
O13 -0.00081 0.00024 -0.00153
O14 -0.00029 -0.00230 0.00103
O15 0.00026 0.00032 -0.00103
O16 -0.00439 0.00109 -0.00136
O17 0.00348 -0.00117 -0.00034
O18 -0.00061 0.00081 0.00070
O19 -0.00254 0.00027 0.00113
O20 -0.00006 -0.00076 -0.00093
O21 0.00133 0.00115 -0.00008
O22 -0.00152 -0.00132 -0.00087
O23 -0.00008 -0.00147 -0.00067
O24 0.00134 0.00068 -0.00088
Na1 -0.00044 0.00014 -0.00044
Na2 0.00102 -0.00013 0.00084
Na3 0.00045 0.00044 -0.00013
P1 0.00295 -0.00583 -0.00467
V1 -0.00553 0.00781 0.00785
V2 -0.00004 -0.00107 -0.00020
As1 0.00193 0.00132 0.00200
Nb1 -0.00291 0.00515 -0.00694
Nb2 -0.00447 -0.00738 0.00985
Cs1 -0.00967 0.00017 0.00035
Cs2 -0.00063 0.00049 -0.00019
Cs3 -0.00029 0.00026 0.00009
Cs4 -0.00181 0.00030 0.00000
Cs5 -0.00073 -0.00076 0.00010
Cs6 -0.00307 0.00310 0.00311
Cs7 -0.00042 -0.00113 0.00113
Cs8 -0.00007 0.00035 -0.00063
Cs9 0.00242 0.00032 -0.00047
Cs10 0.00068 0.00019 0.00067
Cs11 0.03489 -0.00252 -0.00641
Cs12 0.00029 -0.00015 0.00031
Cs13 -0.00187 0.00294 -0.00402
Cs14 -0.00129 -0.00387 -0.00436
Cs15 0.00033 0.00015 -0.00058

Cs11 moved by 0.00045 0.01499 0.00000; energy -123985.972238
O1 -0.00160 0.00284 0.00170
O2 0.00185 -0.00025 0.00010
O3 -0.00038 -0.00001 -0.00087
O4 -0.00146 -0.00132 -0.00072
O5 -0.00119 -0.00353 0.00162
O6 -0.00223 -0.00025 -0.00020
O7 0.00008 0.00218 0.00138
O8 -0.00033 -0.00013 -0.00026
O9 -0.00349 0.00236 -0.00240
O10 0.00026 0.00239 0.00323
O11 0.00018 0.00047 0.00055
O12 -0.00114 -0.00032 -0.00150
O13 -0.00200 0.00165 -0.00012
O14 0.00207 0.00074 -0.00048
O15 0.00012 0.00042 -0.00099
O16 0.00006 0.00086 0.00168
O17 0.00186 -0.00090 -0.00043
O18 -0.00067 0.00108 0.00060
O19 0.00071 0.00508 -0.00170
O20 -0.00012 -0.00043 -0.00037
O21 0.00016 -0.00415 0.00059
O22 -0.00069 -0.00146 -0.00085
O23 -0.00013 -0.00156 -0.00025
O24 -0.00130 0.00282 0.00253
Na1 0.00050 -0.00077 0.00013
Na2 0.00036 -0.00080 0.00103
Na3 0.00014 0.00088 0.00003
P1 0.00931 0.00267 0.00713
V1 -0.00739 0.00167 0.00984
V2 0.00023 -0.00068 0.00024
As1 0.00212 0.00128 0.00154
Nb1 -0.00373 0.00325 -0.00960
Nb2 0.00678 0.00590 -0.00803
Cs1 0.00141 -0.00255 -0.00010
Cs2 -0.00037 0.00085 -0.00015
Cs3 0.00035 0.00091 0.00006
Cs4 -0.00065 0.00179 0.00004
Cs5 -0.00030 -0.00117 0.00007
Cs6 -0.00308 0.00111 0.00233
Cs7 0.00018 0.00063 -0.00153
Cs8 -0.00008 0.00030 -0.00031
Cs9 0.00149 0.00922 -0.00102
Cs10 -0.00025 -0.00136 0.00081
Cs11 0.00165 -0.03699 -0.00648
Cs12 -0.00029 0.00098 0.00036
Cs13 -0.00290 0.00061 -0.00355
Cs14 0.00356 0.00357 0.00535
Cs15 0.00034 0.00010 -0.00102

Cs11 moved by -0.00045 -0.01499 0.00000; energy -123985.972223
O1 -0.00117 -0.00445 -0.00433
O2 -0.00227 0.00028 -0.00082
O3 -0.00025 -0.00013 0.00008
O4 0.00233 0.00341 0.00019
O5 0.00016 0.00235 -0.00114
O6 -0.00211 -0.00023 -0.00001
O7 -0.00053 -0.00520 -0.00323
O8 -0.00043 0.00095 -0.00026
O9 0.00147 -0.00206 -0.00027
O10 0.00025 -0.00156 -0.00156
O11 0.00064 0.00010 0.00174
O12 0.00110 0.00043 0.00344
O13 0.00097 -0.00199 -0.00082
O14 0.00001 -0.00015 0.00332
O15 0.00044 0.00020 -0.00083
O16 0.00070 0.00000 -0.00222
O17 -0.00209 0.00020 0.00062
O18 -0.00042 0.00071 -0.00042
O19 -0.00093 -0.00566 0.00089
O20 0.00001 -0.00132 -0.00034
O21 0.00122 0.00379 0.00002
O22 0.00048 0.00111 0.00388
O23 -0.00006 -0.00109 -0.00044
O24 0.00059 -0.00077 -0.00091
Na1 0.00004 0.00086 -0.00037
Na2 -0.00053 0.00113 -0.00001
Na3 -0.00027 -0.00034 -0.00030
P1 -0.00565 -0.00324 -0.00515
V1 0.00630 -0.00075 -0.01175
V2 -0.00041 -0.00171 0.00009
As1 0.00188 0.00116 0.00115
Nb1 0.00651 -0.00273 0.00996
Nb2 -0.00910 -0.00612 0.00866
Cs1 0.00039 0.00268 0.00057
Cs2 -0.00007 -0.00040 -0.00045
Cs3 -0.00005 -0.00035 -0.00007
Cs4 0.00003 -0.00193 0.00058
Cs5 0.00038 0.00015 -0.00033
Cs6 0.00397 -0.00062 -0.00373
Cs7 -0.00158 -0.00095 0.00160
Cs8 -0.00007 0.00038 -0.00024
Cs9 -0.00088 -0.00953 0.00002
Cs10 0.00033 0.00132 0.00018
Cs11 -0.00214 0.03802 0.00630
Cs12 0.00014 -0.00083 0.00000
Cs13 0.00415 -0.00169 0.00344
Cs14 -0.00388 -0.00377 -0.00572
Cs15 0.00038 0.00030 -0.00101

Cs11 moved by 0.00408 0.00006 0.01443; energy -123985.972234
O1 -0.00046 0.00140 0.00366
O2 -0.00237 0.00035 -0.00041
O3 -0.00047 -0.00039 -0.00283
O4 -0.00164 -0.00219 0.00039
O5 -0.00036 0.00020 -0.00139
O6 -0.00191 -0.00037 -0.00195
O7 -0.00430 0.00210 -0.00515
O8 -0.00035 0.00042 -0.00145
O9 -0.00498 -0.00078 -0.00175
O10 0.00131 0.00073 0.00730
O11 -0.00066 -0.00063 -0.00211
O12 -0.00131 -0.00094 -0.00290
O13 0.00146 -0.00065 0.00695
O14 0.00149 -0.00306 0.00714
O15 0.00002 0.00064 -0.00249
O16 0.00403 0.00238 0.00070
O17 0.00191 -0.00104 0.00014
O18 0.00004 0.00186 -0.00282
O19 0.00062 -0.00200 0.00380
O20 0.00036 -0.00033 -0.00271
O21 0.00107 0.00077 0.00071
O22 -0.00025 -0.00106 -0.00078
O23 -0.00001 -0.00156 -0.00210
O24 -0.00010 0.00148 -0.00036
Na1 0.00067 -0.00014 0.00131
Na2 -0.00033 0.00056 0.00401
Na3 0.00004 0.00022 0.00124
P1 0.00958 0.00761 0.00902
V1 -0.00696 0.01022 0.00201
V2 0.00035 -0.00123 0.00396
As1 0.00154 0.00118 0.00491
Nb1 0.00886 -0.00920 0.00255
Nb2 -0.00999 -0.00486 -0.00150
Cs1 0.00225 -0.00002 -0.00365
Cs2 -0.00029 0.00026 0.00113
Cs3 0.00026 0.00041 0.00131
Cs4 -0.00014 0.00010 -0.00217
Cs5 0.00013 -0.00044 0.00147
Cs6 -0.00252 0.00226 -0.00056
Cs7 -0.00182 -0.00179 0.00148
Cs8 0.00011 0.00023 0.00161
Cs9 -0.00036 0.00124 -0.00393
Cs10 -0.00038 -0.00033 0.00464
Cs11 -0.00360 -0.00512 -0.03716
Cs12 -0.00017 0.00040 0.00167
Cs13 0.00521 -0.00507 0.00264
Cs14 0.00418 0.00603 0.00395
Cs15 0.00027 0.00017 0.00048

Cs11 moved by -0.00408 -0.00006 -0.01443; energy -123985.972239
O1 -0.00235 -0.00312 -0.00636
O2 0.00195 -0.00031 -0.00030
O3 -0.00016 0.00026 0.00204
O4 0.00251 0.00434 -0.00096
O5 -0.00067 -0.00137 0.00189
O6 -0.00243 -0.00010 0.00175
O7 0.00381 -0.00504 0.00333
O8 -0.00041 0.00039 0.00093
O9 0.00298 0.00110 -0.00095
O10 -0.00094 0.00031 -0.00560
O11 0.00148 0.00120 0.00439
O12 0.00129 0.00108 0.00485
O13 -0.00253 0.00026 -0.00790
O14 0.00068 0.00337 -0.00429
O15 0.00054 -0.00004 0.00067
O16 -0.00331 -0.00152 -0.00133
O17 -0.00214 0.00034 0.00006
O18 -0.00112 -0.00008 0.00300
O19 -0.00099 0.00136 -0.00436
O20 -0.00046 -0.00142 0.00200
O21 0.00033 -0.00112 -0.00011
O22 0.00006 0.00071 0.00383
O23 -0.00018 -0.00109 0.00142
O24 -0.00060 0.00054 0.00195
Na1 -0.00014 0.00023 -0.00155
Na2 0.00016 -0.00020 -0.00293
Na3 -0.00016 0.00032 -0.00151
P1 -0.00599 -0.00837 -0.00707
V1 0.00588 -0.00912 -0.00410
V2 -0.00053 -0.00115 -0.00363
As1 0.00246 0.00124 -0.00222
Nb1 -0.00603 0.00953 -0.00229
Nb2 0.00759 0.00465 0.00235
Cs1 -0.00047 0.00015 0.00412
Cs2 -0.00015 0.00019 -0.00174
Cs3 0.00004 0.00015 -0.00131
Cs4 -0.00048 -0.00025 0.00278
Cs5 -0.00005 -0.00057 -0.00174
Cs6 0.00340 -0.00180 -0.00079
Cs7 0.00041 0.00144 -0.00142
Cs8 -0.00026 0.00045 -0.00216
Cs9 0.00098 -0.00150 0.00298
Cs10 0.00047 0.00029 -0.00371
Cs11 0.00356 0.00627 0.03692
Cs12 0.00003 -0.00026 -0.00130
Cs13 -0.00402 0.00411 -0.00275
Cs14 -0.00448 -0.00611 -0.00435
Cs15 0.00044 0.00023 -0.00250

Cs12 moved by 0.01500 0.00000 0.00000; energy -123985.972312
O1 0.00263 -0.00019 0.00045
O2 -0.00001 -0.00004 -0.00037
O3 -0.00270 -0.00178 0.00076
O4 -0.00113 0.00167 0.00322
O5 -0.00053 -0.00045 -0.00025
O6 -0.00023 -0.00034 0.00001
O7 -0.00020 -0.00169 -0.00137
O8 0.00212 -0.00176 0.00107
O9 -0.00197 0.00195 0.00048
O10 0.00022 0.00059 0.00014
O11 -0.00091 -0.00047 -0.00089
O12 0.00322 -0.00144 0.00174
O13 -0.00108 0.00035 -0.00252
O14 0.00114 0.00019 0.00156
O15 0.00468 -0.00067 -0.00118
O16 0.00377 0.00153 -0.00094
O17 -0.00011 -0.00033 0.00007
O18 -0.00218 -0.00071 0.00002
O19 -0.00011 -0.00043 -0.00041
O20 -0.00066 -0.00156 0.00076
O21 0.00000 0.00167 -0.00111
O22 -0.00028 -0.00008 0.00165
O23 -0.00220 -0.00205 0.00150
O24 -0.00183 0.00217 0.00070
Na1 0.00180 -0.00026 -0.00017
Na2 0.00040 0.00027 0.00063
Na3 0.00083 0.00000 0.00015
P1 0.00366 -0.00879 -0.00957
V1 -0.00049 0.00055 -0.00113
V2 0.00106 0.00768 0.00613
As1 0.00456 0.00562 -0.00383
Nb1 0.00115 0.00033 0.00081
Nb2 0.00002 -0.00741 0.00680
Cs1 0.00119 -0.00010 0.00024
Cs2 -0.00157 -0.00010 -0.00064
Cs3 0.01020 0.00061 -0.00072
Cs4 0.00019 0.00008 0.00036
Cs5 -0.00043 -0.00024 -0.00004
Cs6 0.00213 0.00213 0.00114
Cs7 -0.00064 -0.00016 -0.00019
Cs8 0.00144 -0.00160 0.00229
Cs9 -0.00101 0.00010 -0.00036
Cs10 -0.00214 0.00007 0.00039
Cs11 -0.00047 0.00032 -0.00018
Cs12 -0.02637 0.00525 -0.00392
Cs13 0.00141 0.00064 -0.00130
Cs14 -0.00028 -0.00011 0.00014
Cs15 0.00168 -0.00105 -0.00211

Cs12 moved by -0.01500 0.00000 0.00000; energy -123985.972312
O1 -0.00538 -0.00121 -0.00282
O2 -0.00040 0.00008 -0.00036
O3 0.00209 0.00161 -0.00154
O4 0.00195 0.00045 -0.00380
O5 -0.00050 -0.00073 0.00074
O6 -0.00408 -0.00013 -0.00022
O7 -0.00029 -0.00127 -0.00049
O8 -0.00310 0.00251 -0.00181
O9 -0.00005 -0.00160 -0.00311
O10 0.00009 0.00052 0.00146
O11 0.00174 0.00103 0.00317
O12 -0.00349 0.00179 0.00027
O13 -0.00002 -0.00080 0.00162
O14 0.00106 0.00011 0.00122
O15 -0.00417 0.00127 -0.00068
O16 -0.00301 -0.00081 0.00052
O17 -0.00010 -0.00038 0.00012
O18 0.00108 0.00251 0.00016
O19 -0.00009 -0.00026 -0.00041
O20 0.00057 -0.00019 -0.00147
O21 0.00151 -0.00204 0.00180
O22 0.00007 -0.00028 0.00138
O23 0.00203 -0.00062 -0.00215
O24 0.00113 -0.00013 0.00089
Na1 -0.00126 0.00035 -0.00007
Na2 -0.00057 0.00008 0.00040
Na3 -0.00095 0.00053 -0.00042
P1 0.00008 0.00828 0.01173
V1 -0.00052 0.00046 -0.00092
V2 -0.00120 -0.01014 -0.00585
As1 -0.00061 -0.00313 0.00645
Nb1 0.00158 0.00015 -0.00055
Nb2 -0.00252 0.00714 -0.00601
Cs1 0.00057 0.00022 0.00024
Cs2 0.00112 0.00055 0.00007
Cs3 -0.00996 -0.00005 0.00073
Cs4 -0.00081 -0.00022 0.00026
Cs5 0.00051 -0.00077 -0.00022
Cs6 -0.00127 -0.00164 -0.00249
Cs7 -0.00075 -0.00017 0.00025
Cs8 -0.00159 0.00231 -0.00286
Cs9 0.00162 -0.00034 -0.00064
Cs10 0.00222 -0.00012 0.00059
Cs11 0.00025 0.00073 -0.00018
Cs12 0.02666 -0.00531 0.00432
Cs13 -0.00011 -0.00171 0.00125
Cs14 -0.00012 -0.00012 -0.00062
Cs15 -0.00097 0.00143 0.00008

Cs12 moved by 0.00045 0.01499 0.00000; energy -123985.972309
O1 -0.00136 -0.00035 -0.00356
O2 -0.00028 0.00014 -0.00031
O3 -0.00274 -0.00113 0.00054
O4 0.00238 0.00412 -0.00260
O5 -0.00056 -0.00014 0.00029
O6 -0.00281 0.00201 -0.00068
O7 -0.00027 -0.00181 -0.00077
O8 -0.00097 0.00405 -0.00058
O9 0.00081 -0.00245 -0.00340
O10 0.00017 0.00070 0.00035
O11 -0.00079 -0.00099 -0.00126
O12 -0.00036 0.00273 0.00039
O13 -0.00007 -0.00115 0.00184
O14 0.00117 0.00022 0.00154
O15 -0.00148 -0.00205 -0.00317
O16 0.00215 -0.00109 0.00189
O17 -0.00011 -0.00042 0.00010
O18 -0.00225 -0.00179 -0.00015
O19 -0.00004 -0.00077 -0.00039
O20 -0.00095 -0.00238 0.00098
O21 0.00207 0.00328 0.00125
O22 -0.00032 -0.00011 0.00108
O23 -0.00142 0.00090 0.00044
O24 0.00068 -0.00134 0.00092
Na1 -0.00012 0.00189 -0.00018
Na2 0.00012 0.00077 0.00062
Na3 0.00033 -0.00042 0.00013
P1 -0.00791 0.00376 0.01228
V1 -0.00039 0.00093 -0.00086
V2 0.00846 0.00314 0.00792
As1 0.00852 0.00209 -0.00390
Nb1 0.00146 0.00015 0.00012
Nb2 -0.00871 0.00343 -0.00721
Cs1 0.00070 0.00052 0.00036
Cs2 -0.00063 -0.00144 0.00059
Cs3 0.00000 -0.00257 -0.00012
Cs4 -0.00049 -0.00054 0.00030
Cs5 -0.00025 0.00045 -0.00020
Cs6 0.00210 0.00087 0.00100
Cs7 -0.00071 -0.00029 -0.00025
Cs8 -0.00219 0.00131 -0.00288
Cs9 0.00046 -0.00194 -0.00044
Cs10 0.00069 0.01077 0.00044
Cs11 0.00011 0.00142 0.00010
Cs12 0.00455 -0.02723 -0.00095
Cs13 0.00243 0.00085 -0.00160
Cs14 -0.00018 -0.00015 -0.00015
Cs15 -0.00098 0.00204 0.00015

Cs12 moved by -0.00045 -0.01499 0.00000; energy -123985.972308
O1 -0.00139 -0.00094 0.00128
O2 -0.00013 -0.00009 -0.00041
O3 0.00209 0.00102 -0.00133
O4 -0.00153 -0.00196 0.00204
O5 -0.00047 -0.00103 0.00020
O6 -0.00146 -0.00234 0.00031
O7 -0.00022 -0.00115 -0.00109
O8 0.00021 -0.00331 0.00003
O9 -0.00282 0.00281 0.00076
O10 0.00014 0.00041 0.00125
O11 0.00161 0.00156 0.00356
O12 0.00015 -0.00243 0.00162
O13 -0.00103 0.00070 -0.00274
O14 0.00103 0.00007 0.00123
O15 0.00204 0.00256 0.00129
O16 -0.00145 0.00169 -0.00225
O17 -0.00011 -0.00029 0.00009
O18 0.00118 0.00356 0.00035
O19 -0.00016 0.00008 -0.00043
O20 0.00086 0.00064 -0.00169
O21 -0.00067 -0.00371 -0.00060
O22 0.00011 -0.00026 0.00195
O23 0.00124 -0.00353 -0.00113
O24 -0.00140 0.00337 0.00067
Na1 0.00065 -0.00180 -0.00006
Na2 -0.00029 -0.00043 0.00042
Na3 -0.00045 0.00096 -0.00039
P1 0.01151 -0.00439 -0.01010
V1 -0.00062 0.00008 -0.00119
V2 -0.00875 -0.00549 -0.00772
As1 -0.00449 0.00030 0.00654
Nb1 0.00128 0.00033 0.00014
Nb2 0.00637 -0.00359 0.00804
Cs1 0.00106 -0.00039 0.00012
Cs2 0.00019 0.00190 -0.00116
Cs3 0.00030 0.00314 0.00012
Cs4 -0.00013 0.00040 0.00031
Cs5 0.00033 -0.00147 -0.00007
Cs6 -0.00122 -0.00041 -0.00236
Cs7 -0.00068 -0.00004 0.00031
Cs8 0.00202 -0.00064 0.00231
Cs9 0.00015 0.00169 -0.00056
Cs10 -0.00060 -0.01065 0.00055
Cs11 -0.00032 -0.00037 -0.00045
Cs12 -0.00443 0.02707 0.00125
Cs13 -0.00116 -0.00190 0.00155
Cs14 -0.00022 -0.00008 -0.00032
Cs15 0.00172 -0.00165 -0.00219

Cs12 moved by 0.00408 0.00006 0.01443; energy -123985.972284
O1 0.00075 -0.00213 0.00083
O2 -0.00090 0.00039 -0.00218
O3 0.00079 0.00042 0.00357
O4 0.00329 -0.00018 0.00028
O5 -0.00033 0.00033 -0.00197
O6 -0.00053 -0.00036 0.00275
O7 -0.00015 -0.00202 -0.00249
O8 0.00008 -0.00260 0.00215
O9 0.00000 -0.00085 -0.00043
O10 -0.00077 -0.00006 -0.00323
O11 -0.00125 -0.00081 -0.00183
O12 0.00210 -0.00091 0.00746
O13 -0.00146 0.00086 -0.00399
O14 0.00241 0.00155 -0.00182
O15 0.00123 -0.00298 -0.00110
O16 0.00085 0.00325 -0.00009
O17 0.00058 -0.00073 -0.00162
O18 -0.00290 -0.00149 0.00511
O19 0.00002 -0.00040 -0.00156
O20 0.00065 -0.00011 -0.00096
O21 -0.00182 0.00161 0.00028
O22 -0.00078 -0.00106 -0.00086
O23 0.00194 -0.00081 -0.00027
O24 -0.00234 0.00308 0.00439
Na1 0.00077 0.00015 -0.00210
Na2 0.00022 0.00009 0.00161
Na3 0.00053 0.00029 0.00114
P1 -0.00715 0.00622 -0.00316
V1 -0.00111 0.00061 0.00269
V2 0.00729 0.01124 0.00335
As1 -0.00467 -0.00238 -0.00026
Nb1 0.00169 -0.00003 0.00476
Nb2 0.00611 -0.01094 0.00637
Cs1 0.00113 -0.00005 0.00167
Cs2 -0.00132 0.00110 0.00652
Cs3 0.00373 0.00022 -0.00453
Cs4 -0.00005 -0.00014 0.00200
Cs5 -0.00020 -0.00046 0.00135
Cs6 0.00297 0.00278 0.00016
Cs7 -0.00089 -0.00015 0.00136
Cs8 0.00272 -0.00240 0.00129
Cs9 -0.00019 -0.00055 0.00556
Cs10 -0.00055 0.00017 -0.00357
Cs11 -0.00032 0.00065 0.00134
Cs12 -0.01116 0.00052 -0.02853
Cs13 -0.00078 -0.00167 -0.00066
Cs14 -0.00013 -0.00006 0.00146
Cs15 -0.00011 0.00073 -0.00224

Cs12 moved by -0.00408 -0.00006 -0.01443; energy -123985.972278
O1 -0.00348 0.00082 -0.00304
O2 0.00049 -0.00036 0.00146
O3 -0.00141 -0.00054 -0.00439
O4 -0.00244 0.00229 -0.00078
O5 -0.00070 -0.00152 0.00246
O6 -0.00374 0.00001 -0.00312
O7 -0.00033 -0.00094 0.00062
O8 -0.00108 0.00332 -0.00293
O9 -0.00203 0.00121 -0.00217
O10 0.00107 0.00116 0.00482
O11 0.00209 0.00138 0.00411
O12 -0.00215 0.00105 -0.00546
O13 0.00035 -0.00131 0.00310
O14 -0.00019 -0.00124 0.00459
O15 -0.00073 0.00359 -0.00079
O16 -0.00008 -0.00255 -0.00027
O17 -0.00080 0.00003 0.00182
O18 0.00182 0.00328 -0.00499
O19 -0.00023 -0.00029 0.00074
O20 -0.00074 -0.00164 0.00023
O21 0.00330 -0.00203 0.00048
O22 0.00057 0.00070 0.00388
O23 -0.00213 -0.00184 -0.00044
O24 0.00162 -0.00103 -0.00275
Na1 -0.00022 -0.00008 0.00186
Na2 -0.00039 0.00025 -0.00057
Na3 -0.00066 0.00025 -0.00140
P1 0.01082 -0.00682 0.00507
V1 0.00010 0.00040 -0.00474
V2 -0.00758 -0.01381 -0.00303
As1 0.00867 0.00482 0.00301
Nb1 0.00104 0.00052 -0.00450
Nb2 -0.00844 0.01056 -0.00558
Cs1 0.00063 0.00017 -0.00120
Cs2 0.00091 -0.00067 -0.00726
Cs3 -0.00342 0.00035 0.00454
Cs4 -0.00056 0.00000 -0.00138
Cs5 0.00028 -0.00055 -0.00161
Cs6 -0.00207 -0.00227 -0.00154
Cs7 -0.00050 -0.00017 -0.00130
Cs8 -0.00291 0.00312 -0.00184
Cs9 0.00078 0.00030 -0.00644
Cs10 0.00062 -0.00025 0.00455
Cs11 0.00011 0.00040 -0.00170
Cs12 0.01115 -0.00023 0.02898
Cs13 0.00207 0.00062 0.00057
Cs14 -0.00027 -0.00017 -0.00194
Cs15 0.00081 -0.00033 0.00023

Cs13 moved by 0.01500 0.00000 0.00000; energy -123985.972152
O1 0.00113 -0.00022 -0.00088
O2 -0.00082 -0.00002 0.00006
O3 -0.00121 0.00007 -0.00093
O4 0.00290 0.00083 -0.00035
O5 -0.00058 -0.00057 0.00015
O6 -0.00286 -0.00017 0.00042
O7 -0.00049 -0.00138 -0.00108
O8 0.00018 0.00061 -0.00023
O9 0.00136 -0.00113 -0.00146
O10 -0.00126 0.00053 0.00022
O11 0.00036 0.00021 0.00087
O12 0.00161 -0.00022 0.00048
O13 -0.00589 0.00025 -0.00137
O14 0.00312 0.00037 -0.00026
O15 0.00132 0.00003 -0.00016
O16 0.01073 -0.00132 -0.00420
O17 0.00100 -0.00054 0.00056
O18 0.00233 0.00119 -0.00221
O19 0.00042 -0.00004 -0.00057
O20 -0.00021 -0.00094 -0.00057
O21 -0.00445 -0.00146 0.00056
O22 -0.00032 -0.00032 0.00104
O23 -0.00049 -0.00111 -0.00075
O24 -0.00617 0.00427 0.00430
Na1 0.00045 0.00418 0.00374
Na2 -0.00005 0.00018 0.00071
Na3 -0.00005 0.00026 0.00005
P1 -0.00309 0.00194 0.00219
V1 -0.00174 0.00011 0.00033
V2 -0.00179 -0.00177 0.00053
As1 0.00316 0.00105 0.00174
Nb1 0.00228 0.00010 0.00052
Nb2 0.03535 -0.00068 0.00032
Cs1 0.00110 0.00186 -0.00277
Cs2 -0.00023 0.00020 -0.00037
Cs3 0.00096 -0.00532 0.00549
Cs4 0.00101 -0.00400 -0.00469
Cs5 0.00002 -0.00051 -0.00022
Cs6 0.00180 0.00064 -0.00077
Cs7 -0.00087 -0.00015 0.00014
Cs8 -0.00034 0.00030 -0.00017
Cs9 0.00312 0.00386 0.00195
Cs10 0.00170 -0.00264 -0.00251
Cs11 0.00240 -0.00311 0.00396
Cs12 0.00068 0.00186 -0.00153
Cs13 -0.04871 0.00249 -0.00171
Cs14 0.00018 -0.00012 -0.00019
Cs15 0.00096 0.00030 -0.00034

Cs13 moved by -0.01500 0.00000 0.00000; energy -123985.972140
O1 -0.00377 -0.00119 -0.00148
O2 0.00040 0.00006 -0.00078
O3 0.00057 -0.00020 0.00015
O4 -0.00204 0.00128 -0.00020
O5 -0.00045 -0.00061 0.00034
O6 -0.00148 -0.00031 -0.00062
O7 0.00000 -0.00158 -0.00079
O8 -0.00094 0.00022 -0.00030
O9 -0.00337 0.00149 -0.00118
O10 0.00156 0.00059 0.00136
O11 0.00045 0.00035 0.00139
O12 -0.00162 0.00032 0.00142
O13 0.00472 -0.00068 0.00039
O14 -0.00089 -0.00006 0.00309
O15 -0.00072 0.00057 -0.00166
O16 -0.00846 0.00202 0.00360
O17 -0.00123 -0.00016 -0.00036
O18 -0.00341 0.00061 0.00233
O19 -0.00062 -0.00066 -0.00025
O20 0.00010 -0.00081 -0.00014
O21 0.00578 0.00100 0.00005
O22 0.00011 -0.00004 0.00199
O23 0.00029 -0.00154 0.00006
O24 0.00517 -0.00227 -0.00274
Na1 0.00016 -0.00410 -0.00398
Na2 -0.00012 0.00016 0.00033
Na3 -0.00007 0.00028 -0.00032
P1 0.00670 -0.00252 -0.00010
V1 0.00073 0.00092 -0.00241
V2 0.00155 -0.00064 -0.00013
As1 0.00085 0.00138 0.00094
Nb1 0.00046 0.00038 -0.00024
Nb2 -0.03777 0.00051 0.00046
Cs1 0.00070 -0.00174 0.00324
Cs2 -0.00021 0.00024 -0.00023
Cs3 -0.00060 0.00592 -0.00553
Cs4 -0.00159 0.00390 0.00534
Cs5 0.00006 -0.00050 -0.00004
Cs6 -0.00093 -0.00018 -0.00061
Cs7 -0.00052 -0.00018 -0.00008
Cs8 0.00018 0.00038 -0.00037
Cs9 -0.00250 -0.00404 -0.00287
Cs10 -0.00164 0.00255 0.00344
Cs11 -0.00261 0.00409 -0.00424
Cs12 -0.00084 -0.00168 0.00187
Cs13 0.04868 -0.00355 0.00182
Cs14 -0.00059 -0.00011 -0.00028
Cs15 -0.00024 0.00010 -0.00170

Cs13 moved by 0.00045 0.01499 0.00000; energy -123985.972197
O1 -0.00039 -0.00653 -0.00116
O2 -0.00025 -0.00070 -0.00035
O3 -0.00028 -0.00117 -0.00083
O4 -0.00040 -0.00672 0.00026
O5 -0.00058 -0.00070 0.00018
O6 -0.00209 -0.00084 -0.00026
O7 -0.00016 -0.00185 -0.00084
O8 -0.00072 0.00195 0.00050
O9 0.00153 0.00620 -0.00210
O10 -0.00006 -0.00099 0.00044
O11 0.00019 0.00023 0.00071
O12 0.00027 -0.00574 -0.00027
O13 -0.00102 0.00175 -0.00074
O14 0.00117 0.00219 -0.00097
O15 0.00061 0.00075 -0.00107
O16 -0.00204 0.00190 -0.00007
O17 0.00022 0.00023 -0.00007
O18 0.00021 0.00405 -0.00053
O19 -0.00017 0.00110 0.00021
O20 -0.00010 -0.00106 -0.00045
O21 0.00304 0.00190 0.00022
O22 -0.00031 -0.00023 0.00110
O23 0.00019 -0.00191 0.00005
O24 -0.00191 0.00458 0.00230
Na1 0.00435 0.00438 0.00625
Na2 -0.00001 0.00014 0.00057
Na3 0.00002 0.00021 -0.00013
P1 0.00069 0.02478 0.00170
V1 -0.00099 -0.00121 0.00043
V2 -0.00074 -0.00324 0.00160
As1 0.00178 0.00208 0.00175
Nb1 0.00141 0.00105 0.00045
Nb2 0.00087 -0.00624 -0.00043
Cs1 0.00266 0.00128 -0.00390
Cs2 -0.00029 0.00020 -0.00024
Cs3 -0.00476 0.00719 -0.00904
Cs4 -0.00479 0.00372 0.00720
Cs5 -0.00003 -0.00053 -0.00009
Cs6 0.00103 0.00210 -0.00074
Cs7 -0.00071 0.00011 0.00009
Cs8 0.00000 0.00067 -0.00007
Cs9 0.00461 0.00307 0.00207
Cs10 -0.00231 0.00075 0.00280
Cs11 -0.00345 0.00169 -0.00383
Cs12 0.00113 0.00146 -0.00140
Cs13 0.00242 -0.04135 -0.00031
Cs14 -0.00019 -0.00051 -0.00018
Cs15 0.00040 -0.00020 -0.00079

Cs13 moved by -0.00045 -0.01499 0.00000; energy -123985.972209
O1 -0.00241 0.00515 -0.00120
O2 -0.00015 0.00074 -0.00038
O3 -0.00035 0.00103 0.00005
O4 0.00129 0.00913 -0.00083
O5 -0.00044 -0.00047 0.00031
O6 -0.00224 0.00035 0.00005
O7 -0.00032 -0.00112 -0.00103
O8 -0.00004 -0.00110 -0.00103
O9 -0.00368 -0.00696 -0.00046
O10 0.00037 0.00210 0.00115
O11 0.00063 0.00033 0.00155
O12 -0.00032 0.00590 0.00230
O13 -0.00007 -0.00221 -0.00010
O14 0.00104 -0.00187 0.00376
O15 -0.00002 -0.00014 -0.00076
O16 0.00275 -0.00114 -0.00036
O17 -0.00045 -0.00093 0.00027
O18 -0.00129 -0.00225 0.00062
O19 -0.00003 -0.00180 -0.00103
O20 0.00000 -0.00069 -0.00026
O21 -0.00164 -0.00218 0.00039
O22 0.00010 -0.00013 0.00193
O23 -0.00038 -0.00075 -0.00073
O24 0.00118 -0.00257 -0.00071
Na1 -0.00388 -0.00429 -0.00661
Na2 -0.00016 0.00021 0.00046
Na3 -0.00015 0.00033 -0.00013
P1 0.00307 -0.02554 0.00030
V1 -0.00001 0.00224 -0.00250
V2 0.00053 0.00081 -0.00119
As1 0.00222 0.00035 0.00093
Nb1 0.00132 -0.00057 -0.00018
Nb2 -0.00335 0.00600 0.00113
Cs1 -0.00093 -0.00115 0.00444
Cs2 -0.00015 0.00024 -0.00037
Cs3 0.00492 -0.00653 0.00882
Cs4 0.00409 -0.00384 -0.00644
Cs5 0.00010 -0.00048 -0.00016
Cs6 -0.00019 -0.00163 -0.00064
Cs7 -0.00068 -0.00044 -0.00002
Cs8 -0.00016 0.00001 -0.00049
Cs9 -0.00392 -0.00332 -0.00298
Cs10 0.00242 -0.00075 -0.00183
Cs11 0.00328 -0.00061 0.00352
Cs12 -0.00126 -0.00133 0.00175
Cs13 -0.00072 0.04099 0.00021
Cs14 -0.00021 0.00028 -0.00030
Cs15 0.00032 0.00060 -0.00123

Cs13 moved by 0.00408 0.00006 0.01443; energy -123985.972269
O1 -0.00076 -0.00071 0.00127
O2 -0.00010 0.00009 -0.00153
O3 -0.00086 -0.00011 -0.00124
O4 0.00092 0.00020 0.00281
O5 -0.00032 -0.00007 -0.00122
O6 -0.00228 -0.00027 -0.00092
O7 -0.00032 -0.00183 -0.00223
O8 -0.00023 0.00306 -0.00160
O9 -0.00048 -0.00005 0.00128
O10 -0.00047 0.00044 -0.00072
O11 -0.00140 -0.00098 -0.00324
O12 0.00060 -0.00056 0.00434
O13 0.00026 -0.00109 0.00308
O14 0.00194 0.00080 -0.00434
O15 0.00350 -0.00024 -0.00203
O16 -0.00056 0.00017 0.00112
O17 0.00173 -0.00063 -0.00137
O18 0.00258 0.00370 -0.00100
O19 -0.00018 0.00113 -0.00170
O20 -0.00006 -0.00084 -0.00178
O21 -0.00085 -0.00033 0.00275
O22 -0.00173 -0.00127 -0.00216
O23 -0.00037 -0.00118 -0.00156
O24 -0.00325 0.00363 0.00629
Na1 0.00353 0.00661 0.00257
Na2 0.00042 0.00016 0.00197
Na3 0.00051 0.00005 0.00135
P1 0.00133 0.00039 -0.00419
V1 -0.00176 -0.00078 0.00667
V2 -0.00380 -0.00397 0.01090
As1 0.00217 0.00101 0.00310
Nb1 0.00100 0.00009 0.00269
Nb2 0.00901 -0.00106 -0.00725
Cs1 -0.00124 -0.00229 0.00208
Cs2 -0.00065 0.00013 0.00125
Cs3 0.00511 -0.00968 0.00617
Cs4 -0.00490 0.00512 0.00392
Cs5 -0.00033 -0.00035 0.00147
Cs6 0.00080 0.00040 -0.00217
Cs7 -0.00067 -0.00009 0.00106
Cs8 -0.00015 0.00043 0.00063
Cs9 0.00392 0.00388 -0.00004
Cs10 -0.00199 0.00171 -0.00002
Cs11 0.00441 -0.00398 0.00258
Cs12 -0.00109 -0.00092 -0.00053
Cs13 -0.01413 -0.00015 -0.02957
Cs14 -0.00005 -0.00012 0.00083
Cs15 0.00123 0.00030 0.00025

Cs13 moved by -0.00408 -0.00006 -0.01443; energy -123985.972262
O1 -0.00192 -0.00071 -0.00363
O2 -0.00031 -0.00005 0.00081
O3 0.00023 -0.00002 0.00044
O4 -0.00008 0.00188 -0.00337
O5 -0.00071 -0.00112 0.00172
O6 -0.00206 -0.00021 0.00070
O7 -0.00017 -0.00112 0.00037
O8 -0.00053 -0.00228 0.00109
O9 -0.00153 0.00044 -0.00392
O10 0.00077 0.00067 0.00233
O11 0.00224 0.00156 0.00555
O12 -0.00063 0.00068 -0.00245
O13 -0.00139 0.00064 -0.00393
O14 0.00031 -0.00048 0.00724
O15 -0.00298 0.00086 0.00021
O16 0.00128 0.00057 -0.00159
O17 -0.00193 -0.00007 0.00156
O18 -0.00372 -0.00203 0.00066
O19 -0.00002 -0.00180 0.00088
O20 -0.00003 -0.00091 0.00106
O21 0.00225 -0.00002 -0.00216
O22 0.00152 0.00091 0.00519
O23 0.00018 -0.00148 0.00087
O24 0.00245 -0.00164 -0.00477
Na1 -0.00303 -0.00664 -0.00281
Na2 -0.00059 0.00017 -0.00093
Na3 -0.00063 0.00049 -0.00162
P1 0.00234 -0.00095 0.00630
V1 0.00074 0.00178 -0.00867
V2 0.00367 0.00161 -0.01071
As1 0.00183 0.00141 -0.00039
Nb1 0.00173 0.00039 -0.00244
Nb2 -0.01150 0.00084 0.00802
Cs1 0.00297 0.00237 -0.00160
Cs2 0.00021 0.00032 -0.00185
Cs3 -0.00496 0.01054 -0.00634
Cs4 0.00419 -0.00517 -0.00328
Cs5 0.00041 -0.00067 -0.00173
Cs6 0.00007 0.00007 0.00079
Cs7 -0.00072 -0.00024 -0.00100
Cs8 -0.00001 0.00024 -0.00117
Cs9 -0.00326 -0.00407 -0.00094
Cs10 0.00208 -0.00176 0.00104
Cs11 -0.00452 0.00492 -0.00289
Cs12 0.00095 0.00107 0.00092
Cs13 0.01572 -0.00104 0.03007
Cs14 -0.00035 -0.00011 -0.00131
Cs15 -0.00054 0.00010 -0.00228

Cs14 moved by 0.01500 0.00000 0.00000; energy -123985.972238
O1 -0.00194 -0.00068 -0.00180
O2 0.00139 -0.00064 -0.00034
O3 -0.00045 -0.00008 -0.00024
O4 -0.00025 0.00091 0.00002
O5 0.00182 0.00057 -0.00047
O6 -0.00276 -0.00020 -0.00054
O7 0.00190 -0.00158 -0.00133
O8 -0.00006 0.00086 -0.00024
O9 -0.00157 0.00034 -0.00093
O10 0.00139 0.00039 0.00029
O11 0.00287 0.00042 0.00329
O12 -0.00018 0.00006 0.00103
O13 0.00204 -0.00063 0.00001
O14 -0.00417 -0.00066 0.00243
O15 0.00145 0.00009 -0.00160
O16 0.00162 0.00042 -0.00053
O17 -0.00179 0.00180 0.00084
O18 -0.00067 0.00076 0.00048
O19 -0.00433 -0.00007 -0.00058
O20 -0.00080 -0.00105 0.00012
O21 0.00097 -0.00083 0.00054
O22 -0.00506 -0.00192 -0.00121
O23 -0.00068 -0.00114 -0.00001
O24 -0.00069 0.00137 0.00141
Na1 0.00033 0.00005 -0.00025
Na2 0.00282 0.00520 -0.00440
Na3 0.00020 -0.00198 -0.00427
P1 0.00289 -0.00033 0.00101
V1 0.03047 0.00065 -0.00096
V2 -0.00189 -0.00186 -0.00092
As1 0.00295 0.00122 0.00106
Nb1 -0.00282 0.00089 0.00133
Nb2 -0.00259 0.00047 -0.00188
Cs1 0.00319 -0.00264 -0.00144
Cs2 0.00152 0.00202 0.00223
Cs3 0.00023 0.00027 -0.00021
Cs4 0.00286 0.00306 -0.00326
Cs5 0.00253 -0.00374 0.00306
Cs6 0.00013 0.00022 -0.00076
Cs7 0.00058 -0.00110 -0.00023
Cs8 -0.00035 0.00036 -0.00040
Cs9 0.00060 -0.00218 0.00250
Cs10 -0.00002 -0.00003 0.00055
Cs11 0.00099 0.00419 0.00398
Cs12 -0.00015 0.00009 0.00028
Cs13 0.00103 -0.00053 0.00001
Cs14 -0.03625 -0.00309 0.00371
Cs15 0.00071 0.00025 -0.00138

Cs14 moved by -0.01500 0.00000 0.00000; energy -123985.972247
O1 -0.00077 -0.00073 -0.00056
O2 -0.00173 0.00067 -0.00038
O3 -0.00018 -0.00006 -0.00056
O4 0.00110 0.00120 -0.00057
O5 -0.00285 -0.00175 0.00094
O6 -0.00158 -0.00028 0.00033
O7 -0.00238 -0.00140 -0.00054
O8 -0.00069 -0.00004 -0.00028
O9 -0.00046 0.00001 -0.00170
O10 -0.00108 0.00073 0.00127
O11 -0.00206 0.00015 -0.00095
O12 0.00015 0.00006 0.00091
O13 -0.00313 0.00018 -0.00096
O14 0.00624 0.00095 0.00041
O15 -0.00086 0.00052 -0.00024
O16 -0.00092 0.00032 0.00008
O17 0.00245 -0.00248 -0.00061
O18 -0.00042 0.00102 -0.00029
O19 0.00412 -0.00054 -0.00023
O20 0.00069 -0.00070 -0.00084
O21 0.00042 0.00047 0.00007
O22 0.00460 0.00157 0.00427
O23 0.00049 -0.00151 -0.00068
O24 -0.00001 0.00066 0.00019
Na1 0.00021 0.00004 0.00001
Na2 -0.00295 -0.00493 0.00550
Na3 -0.00027 0.00253 0.00402
P1 0.00083 -0.00029 0.00103
V1 -0.03162 0.00030 -0.00109
V2 0.00167 -0.00054 0.00120
As1 0.00105 0.00122 0.00164
Nb1 0.00546 -0.00042 -0.00102
Nb2 0.00016 -0.00070 0.00265
Cs1 -0.00143 0.00271 0.00188
Cs2 -0.00197 -0.00153 -0.00279
Cs3 0.00007 0.00030 0.00020
Cs4 -0.00346 -0.00313 0.00379
Cs5 -0.00246 0.00266 -0.00325
Cs6 0.00072 0.00025 -0.00062
Cs7 -0.00196 0.00078 0.00030
Cs8 0.00020 0.00032 -0.00014
Cs9 0.00005 0.00195 -0.00349
Cs10 0.00010 -0.00001 0.00043
Cs11 -0.00117 -0.00319 -0.00438
Cs12 0.00000 0.00005 0.00009
Cs13 0.00026 -0.00053 -0.00009
Cs14 0.03537 0.00297 -0.00425
Cs15 0.00001 0.00015 -0.00062

Cs14 moved by 0.00045 0.01499 0.00000; energy -123985.972207
O1 -0.00137 -0.00167 -0.00129
O2 -0.00058 -0.00259 -0.00039
O3 -0.00033 -0.00030 -0.00050
O4 0.00038 0.00027 0.00035
O5 -0.00434 0.00281 0.00726
O6 -0.00209 -0.00101 -0.00006
O7 0.00303 -0.00510 -0.00488
O8 -0.00046 0.00173 -0.00113
O9 -0.00083 -0.00047 -0.00201
O10 -0.00019 -0.00417 0.00176
O11 0.00087 0.00270 0.00193
O12 -0.00002 -0.00024 0.00093
O13 -0.00073 0.00231 -0.00123
O14 0.00174 0.00222 0.00128
O15 0.00058 0.00082 -0.00089
O16 -0.00017 0.00091 -0.00035
O17 0.00036 0.00153 0.00031
O18 -0.00060 0.00087 0.00017
O19 -0.00236 0.00198 -0.00018
O20 0.00000 -0.00173 -0.00003
O21 0.00084 0.00103 0.00069
O22 0.00133 0.00228 0.00220
O23 0.00001 -0.00206 -0.00095
O24 -0.00012 0.00077 0.00043
Na1 0.00027 0.00010 -0.00004
Na2 0.00501 0.00260 -0.00423
Na3 -0.00239 0.00060 0.00448
P1 0.00183 0.00113 0.00106
V1 0.00020 -0.00465 -0.00163
V2 -0.00069 -0.00288 -0.00063
As1 0.00185 0.00245 0.00135
Nb1 0.00281 0.02692 0.00007
Nb2 -0.00087 -0.00172 0.00199
Cs1 -0.00164 0.00195 0.00178
Cs2 0.00185 0.00050 0.00191
Cs3 0.00013 0.00025 0.00008
Cs4 0.00260 0.00083 -0.00257
Cs5 -0.00336 0.00117 -0.00293
Cs6 0.00048 0.00066 -0.00078
Cs7 -0.00173 0.00178 0.00026
Cs8 -0.00004 0.00100 -0.00020
Cs9 -0.00168 0.00139 -0.00443
Cs10 0.00004 0.00007 0.00055
Cs11 0.00366 0.00418 0.00511
Cs12 -0.00007 0.00004 0.00024
Cs13 0.00065 -0.00092 -0.00003
Cs14 -0.00421 -0.04029 -0.00385
Cs15 0.00037 -0.00006 -0.00099

Cs14 moved by -0.00045 -0.01499 0.00000; energy -123985.972212
O1 -0.00133 0.00026 -0.00108
O2 0.00009 0.00262 -0.00033
O3 -0.00030 0.00016 -0.00031
O4 0.00047 0.00185 -0.00091
O5 0.00325 -0.00320 -0.00644
O6 -0.00224 0.00053 -0.00016
O7 -0.00357 0.00152 0.00318
O8 -0.00029 -0.00089 0.00059
O9 -0.00119 0.00082 -0.00062
O10 0.00049 0.00527 -0.00007
O11 -0.00004 -0.00215 0.00039
O12 -0.00002 0.00036 0.00100
O13 -0.00036 -0.00275 0.00025
O14 0.00045 -0.00191 0.00147
O15 -0.00001 -0.00021 -0.00095
O16 0.00085 -0.00018 -0.00011
O17 -0.00057 -0.00225 -0.00011
O18 -0.00049 0.00092 0.00000
O19 0.00218 -0.00276 -0.00064
O20 -0.00009 -0.00003 -0.00070
O21 0.00055 -0.00137 -0.00009
O22 -0.00153 -0.00261 0.00085
O23 -0.00020 -0.00059 0.00025
O24 -0.00057 0.00125 0.00116
Na1 0.00027 -0.00001 -0.00020
Na2 -0.00526 -0.00224 0.00534
Na3 0.00224 -0.00010 -0.00471
P1 0.00188 -0.00176 0.00100
V1 -0.00121 0.00572 -0.00044
V2 0.00049 0.00047 0.00095
As1 0.00215 -0.00002 0.00135
Nb1 0.00002 -0.02632 0.00020
Nb2 -0.00154 0.00148 -0.00118
Cs1 0.00343 -0.00180 -0.00133
Cs2 -0.00227 -0.00008 -0.00250
Cs3 0.00017 0.00031 -0.00007
Cs4 -0.00318 -0.00100 0.00315
Cs5 0.00349 -0.00216 0.00271
Cs6 0.00038 -0.00018 -0.00061
Cs7 0.00032 -0.00210 -0.00019
Cs8 -0.00012 -0.00033 -0.00032
Cs9 0.00226 -0.00166 0.00340
Cs10 0.00004 -0.00010 0.00044
Cs11 -0.00396 -0.00315 -0.00558
Cs12 -0.00008 0.00011 0.00013
Cs13 0.00064 -0.00013 -0.00003
Cs14 0.00397 0.03990 0.00289
Cs15 0.00034 0.00046 -0.00102

Cs14 moved by 0.00408 0.00006 0.01443; energy -123985.972263
O1 -0.00193 -0.00053 -0.00295
O2 -0.00082 -0.00024 0.00142
O3 -0.00054 -0.00028 -0.00192
O4 0.00013 0.00148 -0.00157
O5 -0.00152 0.00136 0.00556
O6 -0.00249 -0.00035 -0.00127
O7 -0.00007 -0.00349 0.00252
O8 -0.00016 -0.00150 -0.00215
O9 -0.00107 -0.00012 -0.00227
O10 0.00129 0.00155 0.00563
O11 -0.00096 -0.00099 -0.00185
O12 -0.00026 0.00016 -0.00122
O13 -0.00124 0.00102 -0.00068
O14 -0.00274 -0.00146 0.00660
O15 -0.00183 0.00082 -0.00242
O16 -0.00145 0.00014 -0.00217
O17 0.00108 0.00032 0.00292
O18 0.00097 0.00228 -0.00397
O19 -0.00131 0.00001 0.00164
O20 -0.00016 -0.00039 -0.00072
O21 0.00146 0.00191 -0.00126
O22 0.00138 0.00115 0.00621
O23 -0.00018 -0.00183 -0.00107
O24 0.00121 -0.00063 -0.00249
Na1 -0.00007 -0.00005 0.00104
Na2 -0.00420 -0.00296 0.00059
Na3 -0.00411 0.00376 0.00350
P1 0.00249 -0.00043 0.00375
V1 0.00691 0.00005 -0.00945
V2 0.00208 -0.00001 0.00918
As1 0.00258 0.00158 0.00302
Nb1 0.00202 0.00233 -0.00695
Nb2 -0.00102 -0.00124 0.01009
Cs1 -0.00084 0.00171 -0.00099
Cs2 0.00283 0.00238 0.00132
Cs3 -0.00029 0.00041 0.00158
Cs4 -0.00284 -0.00191 0.00007
Cs5 0.00405 -0.00423 0.00138
Cs6 0.00029 0.00031 0.00002
Cs7 -0.00065 -0.00014 -0.00116
Cs8 -0.00016 0.00022 0.00043
Cs9 0.00266 -0.00410 0.00345
Cs10 0.00031 -0.00017 0.00207
Cs11 0.00413 0.00666 0.00394
Cs12 0.00027 0.00015 0.00180
Cs13 0.00079 -0.00047 0.00104
Cs14 -0.00608 -0.00439 -0.03232
Cs15 0.00008 0.00014 0.00007

Cs14 moved by -0.00408 -0.00006 -0.01443; energy -123985.972270
O1 -0.00078 -0.00088 0.00059
O2 0.00045 0.00028 -0.00214
O3 -0.00009 0.00014 0.00113
O4 0.00072 0.00064 0.00101
O5 0.00048 -0.00238 -0.00507
O6 -0.00185 -0.00013 0.00107
O7 -0.00042 0.00049 -0.00440
O8 -0.00060 0.00230 0.00161
O9 -0.00095 0.00047 -0.00037
O10 -0.00100 -0.00043 -0.00409
O11 0.00175 0.00148 0.00444
O12 0.00023 -0.00004 0.00315
O13 0.00025 -0.00156 -0.00057
O14 0.00492 0.00178 -0.00391
O15 0.00237 -0.00021 0.00059
O16 0.00217 0.00060 0.00174
O17 -0.00120 -0.00103 -0.00277
O18 -0.00205 -0.00049 0.00414
O19 0.00110 -0.00072 -0.00247
O20 0.00006 -0.00136 0.00002
O21 -0.00008 -0.00230 0.00187
O22 -0.00165 -0.00151 -0.00317
O23 0.00000 -0.00083 0.00039
O24 -0.00193 0.00269 0.00412
Na1 0.00061 0.00013 -0.00129
Na2 0.00402 0.00330 0.00039
Na3 0.00393 -0.00318 -0.00377
P1 0.00122 -0.00019 -0.00169
V1 -0.00793 0.00098 0.00748
V2 -0.00227 -0.00239 -0.00877
As1 0.00142 0.00086 -0.00035
Nb1 0.00066 -0.00188 0.00726
Nb2 -0.00139 0.00104 -0.00947
Cs1 0.00261 -0.00159 0.00150
Cs2 -0.00322 -0.00189 -0.00192
Cs3 0.00059 0.00016 -0.00158
Cs4 0.00224 0.00178 0.00058
Cs5 -0.00390 0.00314 -0.00163
Cs6 0.00058 0.00016 -0.00139
Cs7 -0.00073 -0.00020 0.00122
Cs8 0.00001 0.00045 -0.00099
Cs9 -0.00211 0.00396 -0.00451
Cs10 -0.00023 0.00013 -0.00109
Cs11 -0.00446 -0.00579 -0.00438
Cs12 -0.00042 0.00000 -0.00144
Cs13 0.00050 -0.00059 -0.00110
Cs14 0.00574 0.00431 0.03216
Cs15 0.00063 0.00026 -0.00210

Cs15 moved by 0.01500 0.00000 0.00000; energy -123985.972254
O1 -0.00213 -0.00098 -0.00081
O2 -0.00090 0.00000 -0.00097
O3 0.00222 -0.00010 -0.00011
O4 0.00004 0.00086 -0.00054
O5 -0.00093 -0.00095 0.00074
O6 -0.00096 -0.00150 -0.00027
O7 -0.00087 -0.00115 -0.00058
O8 -0.00361 -0.00055 -0.00024
O9 -0.00127 0.00039 -0.00159
O10 0.00015 0.00054 0.00083
O11 -0.00419 -0.00121 0.00033
O12 -0.00124 0.00008 0.00051
O13 -0.00053 -0.00018 -0.00036
O14 0.00112 0.00016 0.00126
O15 -0.00684 0.00210 -0.00068
O16 0.00078 0.00062 0.00095
O17 0.00056 -0.00037 -0.00058
O18 -0.00429 -0.00113 0.00280
O19 0.00023 -0.00015 -0.00051
O20 0.00217 -0.00102 -0.00060
O21 0.00121 -0.00008 0.00033
O22 0.00184 -0.00012 0.00236
O23 0.00175 -0.00177 -0.00024
O24 0.00241 0.00073 0.00044
Na1 0.00136 -0.00369 0.00442
Na2 -0.00040 -0.00164 -0.00377
Na3 0.00087 0.00350 -0.00315
P1 0.00307 -0.00023 0.00137
V1 -0.00165 0.00012 -0.00104
V2 0.03241 0.00161 -0.00148
As1 -0.00199 0.00320 0.00140
Nb1 0.00230 0.00025 -0.00001
Nb2 -0.00283 0.00006 -0.00063
Cs1 0.00087 0.00004 0.00043
Cs2 0.00161 -0.00222 0.00190
Cs3 0.00094 0.00502 0.00336
Cs4 -0.00032 -0.00006 0.00044
Cs5 0.00286 0.00150 0.00344
Cs6 0.00010 0.00032 -0.00067
Cs7 -0.00101 -0.00014 -0.00002
Cs8 0.00129 -0.00092 -0.00048
Cs9 0.00033 -0.00009 -0.00056
Cs10 0.00554 0.00381 -0.00415
Cs11 -0.00008 0.00050 -0.00027
Cs12 0.00126 -0.00130 -0.00065
Cs13 0.00125 -0.00051 0.00072
Cs14 0.00015 -0.00011 -0.00063
Cs15 -0.03463 -0.00328 -0.00241

Cs15 moved by -0.01500 0.00000 0.00000; energy -123985.972243
O1 -0.00057 -0.00043 -0.00156
O2 0.00049 0.00004 0.00025
O3 -0.00287 -0.00009 -0.00066
O4 0.00082 0.00126 -0.00002
O5 -0.00009 -0.00024 -0.00024
O6 -0.00344 0.00103 0.00007
O7 0.00039 -0.00180 -0.00128
O8 0.00286 0.00127 -0.00029
O9 -0.00074 -0.00004 -0.00105
O10 0.00016 0.00057 0.00078
O11 0.00525 0.00178 0.00198
O12 0.00121 0.00004 0.00142
O13 -0.00057 -0.00027 -0.00051
O14 0.00109 0.00015 0.00150
O15 0.00677 -0.00144 -0.00118
O16 -0.00011 0.00011 -0.00142
O17 -0.00080 -0.00033 0.00078
O18 0.00354 0.00290 -0.00260
O19 -0.00043 -0.00054 -0.00031
O20 -0.00229 -0.00075 -0.00012
O21 0.00018 -0.00027 0.00028
O22 -0.00205 -0.00024 0.00063
O23 -0.00194 -0.00089 -0.00045
O24 -0.00312 0.00133 0.00122
Na1 -0.00088 0.00375 -0.00463
Na2 0.00017 0.00198 0.00481
Na3 -0.00104 -0.00293 0.00286
P1 0.00063 -0.00040 0.00069
V1 0.00067 0.00090 -0.00097
V2 -0.03234 -0.00388 0.00178
As1 0.00608 -0.00067 0.00128
Nb1 0.00042 0.00024 0.00026
Nb2 0.00046 -0.00031 0.00131
Cs1 0.00089 0.00008 0.00005
Cs2 -0.00203 0.00272 -0.00255
Cs3 -0.00068 -0.00440 -0.00333
Cs4 -0.00030 -0.00009 0.00017
Cs5 -0.00279 -0.00256 -0.00378
Cs6 0.00076 0.00015 -0.00072
Cs7 -0.00038 -0.00018 0.00009
Cs8 -0.00146 0.00159 -0.00006
Cs9 0.00028 -0.00016 -0.00041
Cs10 -0.00554 -0.00397 0.00527
Cs11 -0.00013 0.00055 -0.00008
Cs12 -0.00140 0.00147 0.00104
Cs13 0.00004 -0.00055 -0.00077
Cs14 -0.00055 -0.00012 0.00014
Cs15 0.03536 0.00362 0.00035

Cs15 moved by 0.00045 0.01499 0.00000; energy -123985.972284
O1 -0.00151 -0.00123 -0.00095
O2 -0.00016 -0.00055 -0.00035
O3 -0.00085 -0.00641 0.00052
O4 0.00006 0.00034 -0.00047
O5 -0.00062 -0.00139 0.00072
O6 -0.00388 -0.00460 -0.00049
O7 -0.00001 -0.00200 -0.00167
O8 -0.00241 0.00114 -0.00004
O9 -0.00083 -0.00004 -0.00108
O10 0.00012 0.00044 0.00077
O11 0.00076 0.00276 0.00178
O12 0.00001 -0.00131 0.00148
O13 -0.00050 -0.00016 -0.00034
O14 0.00094 0.00002 0.00185
O15 0.00087 0.00212 -0.00085
O16 0.00027 0.00093 -0.00035
O17 0.00044 0.00003 0.00013
O18 -0.00049 0.00353 -0.00067
O19 -0.00031 0.00126 -0.00113
O20 -0.00117 0.00347 0.00317
O21 0.00109 0.00058 -0.00098
O22 0.00058 0.00147 0.00441
O23 0.00053 -0.01030 -0.00059
O24 -0.00072 0.00419 0.00051
Na1 -0.00324 0.00133 -0.00466
Na2 -0.00197 -0.00085 0.00434
Na3 0.00334 0.00289 -0.00374
P1 0.00208 0.00066 0.00054
V1 -0.00143 -0.00147 -0.00271
V2 0.00148 -0.00505 0.00004
As1 0.00426 0.02475 0.00461
Nb1 0.00121 0.00129 0.00033
Nb2 -0.00104 -0.00211 0.00086
Cs1 0.00083 -0.00004 0.00028
Cs2 -0.00273 0.00234 -0.00256
Cs3 0.00461 0.00791 0.00564
Cs4 -0.00034 0.00003 0.00031
Cs5 0.00255 -0.00096 0.00216
Cs6 0.00046 0.00082 -0.00127
Cs7 -0.00064 0.00079 0.00045
Cs8 -0.00137 0.00219 -0.00024
Cs9 0.00036 -0.00003 -0.00043
Cs10 0.00428 0.00046 -0.00252
Cs11 -0.00006 0.00042 -0.00022
Cs12 -0.00129 0.00191 0.00106
Cs13 0.00076 -0.00094 0.00006
Cs14 -0.00014 -0.00037 -0.00033
Cs15 -0.00418 -0.03032 -0.00735

Cs15 moved by -0.00045 -0.01499 0.00000; energy -123985.972274
O1 -0.00119 -0.00019 -0.00141
O2 -0.00025 0.00059 -0.00037
O3 0.00021 0.00614 -0.00135
O4 0.00079 0.00177 -0.00009
O5 -0.00042 0.00021 -0.00022
O6 -0.00040 0.00414 0.00028
O7 -0.00048 -0.00096 -0.00019
O8 0.00164 -0.00025 -0.00049
O9 -0.00119 0.00038 -0.00156
O10 0.00018 0.00067 0.00084
O11 0.00007 -0.00220 0.00048
O12 -0.00004 0.00142 0.00045
O13 -0.00059 -0.00029 -0.00052
O14 0.00126 0.00028 0.00092
O15 -0.00029 -0.00151 -0.00099
O16 0.00042 -0.00019 -0.00010
O17 -0.00066 -0.00073 0.00006
O18 -0.00057 -0.00174 0.00084
O19 0.00011 -0.00196 0.00032
O20 0.00109 -0.00582 -0.00419
O21 0.00031 -0.00092 0.00158
O22 -0.00079 -0.00181 -0.00140
O23 -0.00072 0.00773 -0.00008
O24 -0.00001 -0.00215 0.00116
Na1 0.00381 -0.00120 0.00445
Na2 0.00182 0.00124 -0.00331
Na3 -0.00341 -0.00236 0.00343
P1 0.00164 -0.00128 0.00153
V1 0.00043 0.00249 0.00067
V2 -0.00171 0.00258 0.00032
As1 -0.00033 -0.02263 -0.00197
Nb1 0.00152 -0.00080 -0.00008
Nb2 -0.00136 0.00184 -0.00020
Cs1 0.00093 0.00016 0.00019
Cs2 0.00224 -0.00190 0.00192
Cs3 -0.00417 -0.00721 -0.00547
Cs4 -0.00028 -0.00018 0.00030
Cs5 -0.00250 -0.00003 -0.00243
Cs6 0.00040 -0.00035 -0.00009
Cs7 -0.00075 -0.00112 -0.00041
Cs8 0.00124 -0.00152 -0.00029
Cs9 0.00026 -0.00022 -0.00054
Cs10 -0.00425 -0.00046 0.00355
Cs11 -0.00015 0.00063 -0.00013
Cs12 0.00112 -0.00177 -0.00068
Cs13 0.00053 -0.00013 -0.00014
Cs14 -0.00026 0.00015 -0.00015
Cs15 0.00480 0.03142 0.00555

Cs15 moved by 0.00408 0.00006 0.01443; energy -123985.972246
O1 -0.00167 -0.00057 -0.00181
O2 -0.00088 -0.00006 -0.00153
O3 0.00125 0.00177 0.00539
O4 0.00022 0.00116 -0.00109
O5 -0.00021 -0.00013 -0.00012
O6 -0.00265 -0.00101 0.00279
O7 -0.00001 -0.00233 -0.00180
O8 -0.00140 0.00042 0.00165
O9 -0.00134 0.00052 -0.00229
O10 -0.00014 0.00039 -0.00175
O11 0.00243 0.00161 0.00625
O12 -0.00049 0.00019 0.00073
O13 -0.00147 0.00108 -0.00558
O14 0.00237 0.00150 -0.00284
O15 -0.00194 0.00079 0.00186
O16 0.00333 0.00047 -0.00107
O17 -0.00184 0.00012 -0.00136
O18 -0.00370 -0.00181 0.00772
O19 0.00004 -0.00165 -0.00249
O20 -0.00041 0.00066 0.00562
O21 0.00050 -0.00294 -0.00119
O22 -0.00113 -0.00038 -0.00430
O23 0.00047 -0.00126 0.00299
O24 0.00323 -0.00225 0.00108
Na1 0.00496 -0.00577 0.00366
Na2 -0.00463 0.00332 0.00556
Na3 -0.00302 -0.00217 0.00006
P1 0.00240 -0.00065 0.00187
V1 0.00149 0.00139 0.00713
V2 0.00863 -0.00046 -0.00983
As1 0.00180 0.00490 -0.00813
Nb1 0.00170 0.00063 0.00258
Nb2 -0.00572 0.00387 0.01210
Cs1 0.00141 -0.00004 0.00203
Cs2 0.00264 -0.00271 0.00071
Cs3 0.00384 0.00732 0.00180
Cs4 0.00012 -0.00017 0.00195
Cs5 0.00447 0.00195 0.00277
Cs6 0.00017 -0.00016 0.00023
Cs7 -0.00079 0.00001 0.00069
Cs8 -0.00011 0.00045 -0.00195
Cs9 0.00004 -0.00014 0.00078
Cs10 -0.00307 -0.00193 -0.00043
Cs11 -0.00051 0.00052 0.00140
Cs12 -0.00077 0.00086 -0.00100
Cs13 0.00148 -0.00033 0.00125
Cs14 -0.00047 -0.00009 0.00085
Cs15 -0.01062 -0.00691 -0.03292

Cs15 moved by -0.00408 -0.00006 -0.01443; energy -123985.972275
O1 -0.00104 -0.00084 -0.00054
O2 0.00047 0.00010 0.00080
O3 -0.00188 -0.00195 -0.00613
O4 0.00062 0.00095 0.00054
O5 -0.00081 -0.00105 0.00060
O6 -0.00171 0.00053 -0.00300
O7 -0.00047 -0.00063 -0.00008
O8 0.00065 0.00040 -0.00216
O9 -0.00068 -0.00016 -0.00034
O10 0.00045 0.00072 0.00333
O11 -0.00153 -0.00103 -0.00399
O12 0.00045 -0.00006 0.00123
O13 0.00036 -0.00151 0.00466
O14 -0.00016 -0.00121 0.00561
O15 0.00241 -0.00017 -0.00368
O16 -0.00258 0.00027 0.00062
O17 0.00163 -0.00082 0.00156
O18 0.00273 0.00356 -0.00742
O19 -0.00024 0.00097 0.00168
O20 0.00031 -0.00261 -0.00640
O21 0.00089 0.00252 0.00179
O22 0.00091 0.00004 0.00719
O23 -0.00065 -0.00137 -0.00367
O24 -0.00387 0.00417 0.00106
Na1 -0.00434 0.00574 -0.00387
Na2 0.00454 -0.00302 -0.00454
Na3 0.00290 0.00271 -0.00028
P1 0.00132 0.00002 0.00016
V1 -0.00250 -0.00036 -0.00922
V2 -0.00883 -0.00194 0.01009
As1 0.00224 -0.00242 0.01081
Nb1 0.00102 -0.00015 -0.00229
Nb2 0.00321 -0.00403 -0.01119
Cs1 0.00035 0.00016 -0.00155
Cs2 -0.00313 0.00321 -0.00131
Cs3 -0.00347 -0.00660 -0.00179
Cs4 -0.00073 0.00004 -0.00133
Cs5 -0.00448 -0.00302 -0.00306
Cs6 0.00069 0.00063 -0.00161
Cs7 -0.00060 -0.00034 -0.00062
Cs8 -0.00005 0.00024 0.00140
Cs9 0.00057 -0.00011 -0.00175
Cs10 0.00314 0.00188 0.00136
Cs11 0.00030 0.00052 -0.00175
Cs12 0.00062 -0.00072 0.00134
Cs13 -0.00017 -0.00072 -0.00131
Cs14 0.00007 -0.00014 -0.00132
Cs15 0.01109 0.00756 0.03040
```

The force constants are Φ(iα, jβ) = −ΔF(jβ)/Δu(iα), with the forces at rest taken off. In the first cell the force on O1 changes by -0.53429 eV/Å along its shift, so its spring that way is 0.53429/0.015 = 35.619 eV/Å² from this one sense. The two senses are averaged, and symmetry supplies the other atoms.

An exact Φ is symmetric, and each row sums to zero over the atoms, since moving the whole crystal costs nothing. The raw one is asymmetric by 0.0011 eV/Å² in root mean square and 0.027 at most, and its sums miss zero by up to 0.0014. Both faults were taken out. That repair, weighted by the masses and applied to a mode's eigenvector, measures the mode's noise, which is taken as no less than the root-mean-square asymmetry divided by the mode's mean mass, weighted by the squared displacements. For the lowest mode its size is 0.000196 eV/Å²/amu, which is worth 521.47 × √0.000196 = 7.3 cm⁻¹. A mode whose frequency is under its own noise can't be told from zero.

Each site's own block of Φ gives the springs that hold it when all other atoms stand still, and the frequencies at which it would rattle alone:

| Site | Atoms | Principal springs (eV/Å²) | Lone frequencies (cm⁻¹) |
| --- | --- | --- | --- |
| O1 | 1 | 6.33 7.76 39.11 | 328 363 815 |
| O2 | 1 | 3.05 3.63 28.83 | 228 248 700 |
| O3 | 1 | 3.87 4.23 31.38 | 257 268 730 |
| O4 | 1 | 5.64 6.73 39.26 | 310 338 817 |
| O5 | 1 | 2.89 3.59 28.82 | 221 247 700 |
| O6 | 1 | 4.23 4.57 30.99 | 268 279 726 |
| O7 | 1 | 2.77 3.41 30.34 | 217 241 718 |
| O8 | 1 | 4.68 5.06 30.08 | 282 293 715 |
| O9 | 1 | 5.95 6.50 39.24 | 318 332 817 |
| O10 | 1 | 3.18 3.33 28.29 | 233 238 693 |
| O11 | 1 | 3.61 3.91 31.42 | 248 258 731 |
| O12 | 1 | 7.19 7.96 38.23 | 350 368 806 |
| O13 | 1 | 2.55 3.36 28.10 | 208 239 691 |
| O14 | 1 | 3.34 3.56 31.12 | 238 246 727 |
| O15 | 1 | 3.92 5.04 29.67 | 258 293 710 |
| O16 | 1 | 2.53 3.65 29.58 | 207 249 709 |
| O17 | 1 | 3.93 4.62 30.02 | 258 280 714 |
| O18 | 1 | 3.50 3.92 30.07 | 244 258 715 |
| O19 | 1 | 4.20 5.67 29.29 | 267 311 706 |
| O20 | 1 | 4.15 4.76 31.99 | 266 284 737 |
| O21 | 1 | 2.62 3.75 28.91 | 211 252 701 |
| O22 | 1 | 3.53 3.77 30.61 | 245 253 721 |
| O23 | 1 | 3.92 4.22 31.07 | 258 268 727 |
| O24 | 1 | 2.69 3.22 30.20 | 214 234 716 |
| Na1 | 1 | 2.62 3.08 4.83 | 176 191 239 |
| Na2 | 1 | 3.16 4.11 4.38 | 193 220 228 |
| Na3 | 1 | 2.93 3.44 4.19 | 186 202 223 |
| P1 | 1 | 57.66 59.70 60.61 | 711 724 729 |
| V1 | 1 | 48.13 50.39 52.22 | 507 519 528 |
| V2 | 1 | 48.73 50.33 51.66 | 510 518 525 |
| As1 | 1 | 46.11 47.63 48.76 | 409 416 421 |
| Nb1 | 1 | 45.76 47.12 47.53 | 366 371 373 |
| Nb2 | 1 | 45.93 46.57 48.04 | 367 369 375 |
| Cs1 | 1 | 2.29 2.77 3.58 | 68 75 86 |
| Cs2 | 1 | 1.95 2.80 3.53 | 63 76 85 |
| Cs3 | 1 | 3.23 3.48 4.41 | 81 84 95 |
| Cs4 | 1 | 1.71 2.74 3.17 | 59 75 81 |
| Cs5 | 1 | 2.53 3.35 3.60 | 72 83 86 |
| Cs6 | 1 | 1.98 2.28 2.73 | 64 68 75 |
| Cs7 | 1 | 1.74 1.89 3.15 | 60 62 80 |
| Cs8 | 1 | 1.59 2.03 2.31 | 57 64 69 |
| Cs9 | 1 | 2.53 3.28 4.26 | 72 82 93 |
| Cs10 | 1 | 2.48 3.07 4.34 | 71 79 94 |
| Cs11 | 1 | 2.03 2.23 3.26 | 65 68 82 |
| Cs12 | 1 | 1.33 1.94 2.23 | 52 63 68 |
| Cs13 | 1 | 2.02 2.68 3.33 | 64 74 83 |
| Cs14 | 1 | 1.95 2.62 2.80 | 63 73 76 |
| Cs15 | 1 | 1.66 2.21 2.68 | 58 67 74 |

#### The modes

Dividing Φ by the square roots of the two masses gives the dynamical matrix, whose eigenvalues are the squared frequencies. Three are the crystal's rigid translations, which leaves 141 optical modes. The matrix was first split by the point group's representations, so that each mode has a label however close two frequencies lie. By symmetry the optical modes are 141A, allowed in both Raman and infrared spectra.

For the highest mode the eigenvalue is 3.6775 eV/Å²/amu, and 521.47 × √3.6775 = 1000.0 cm⁻¹. These are transverse frequencies, without the field of a long polar wave. The number of atoms that take part is the inverse of the sum of the squares of their shares of the kinetic energy.

| Mode | cm⁻¹ | THz | Symmetry | Allowed in | Atoms taking part | Kinetic energy and motion |
| --- | --- | --- | --- | --- | --- | --- |
| 1 | 28.1 | 0.84 | A | Raman and infrared | 9.5 | Cs 76%, O 20% |
| 2 | 34.6 | 1.04 | A | Raman and infrared | 8.3 | Cs 82% |
| 3 | 38.9 | 1.17 | A | Raman and infrared | 11.0 | Cs 81% |
| 4 | 39.6 | 1.19 | A | Raman and infrared | 12.2 | Cs 85% |
| 5 | 40.2 | 1.21 | A | Raman and infrared | 12.9 | Cs 78%, O 19% |
| 6 | 40.9 | 1.23 | A | Raman and infrared | 13.6 | Cs 85% |
| 7 | 43.8 | 1.31 | A | Raman and infrared | 15.4 | Cs 82% |
| 8 | 45.5 | 1.36 | A | Raman and infrared | 7.8 | Cs 89% |
| 9 | 46.4 | 1.39 | A | Raman and infrared | 8.9 | Cs 94% |
| 10 | 47.7 | 1.43 | A | Raman and infrared | 8.1 | Cs 91% |
| 11 | 49.2 | 1.47 | A | Raman and infrared | 12.1 | Cs 86% |
| 12 | 49.9 | 1.50 | A | Raman and infrared | 8.3 | Cs 93% |
| 13 | 50.8 | 1.52 | A | Raman and infrared | 18.1 | Cs 82% |
| 14 | 51.9 | 1.56 | A | Raman and infrared | 14.5 | Cs 84% |
| 15 | 53.1 | 1.59 | A | Raman and infrared | 12.7 | Cs 77%, O 17% |
| 16 | 55.1 | 1.65 | A | Raman and infrared | 7.0 | Cs 90% |
| 17 | 55.6 | 1.67 | A | Raman and infrared | 12.0 | Cs 91% |
| 18 | 55.7 | 1.67 | A | Raman and infrared | 15.3 | Cs 74%, O 22% |
| 19 | 58.8 | 1.76 | A | Raman and infrared | 15.9 | Cs 81% |
| 20 | 59.9 | 1.80 | A | Raman and infrared | 15.0 | Cs 78%, O 17% |
| 21 | 60.6 | 1.82 | A | Raman and infrared | 14.1 | Cs 84% |
| 22 | 61.2 | 1.84 | A | Raman and infrared | 15.7 | Cs 75%, O 15% |
| 23 | 62.4 | 1.87 | A | Raman and infrared | 12.5 | Cs 74%, O 20% |
| 24 | 62.8 | 1.88 | A | Raman and infrared | 8.5 | Cs 92% |
| 25 | 63.6 | 1.91 | A | Raman and infrared | 16.5 | Cs 85% |
| 26 | 64.9 | 1.95 | A | Raman and infrared | 11.7 | Cs 90% |
| 27 | 65.5 | 1.96 | A | Raman and infrared | 11.8 | Cs 69%, O 21% |
| 28 | 66.4 | 1.99 | A | Raman and infrared | 15.4 | Cs 86% |
| 29 | 66.9 | 2.01 | A | Raman and infrared | 11.5 | Cs 92% |
| 30 | 67.5 | 2.02 | A | Raman and infrared | 15.4 | Cs 81% |
| 31 | 69.2 | 2.08 | A | Raman and infrared | 13.9 | Cs 84% |
| 32 | 71.1 | 2.13 | A | Raman and infrared | 14.1 | Cs 78% |
| 33 | 71.7 | 2.15 | A | Raman and infrared | 13.4 | Cs 83% |
| 34 | 73.4 | 2.20 | A | Raman and infrared | 9.6 | Cs 83% |
| 35 | 74.3 | 2.23 | A | Raman and infrared | 17.0 | Cs 76% |
| 36 | 75.7 | 2.27 | A | Raman and infrared | 11.1 | Cs 80% |
| 37 | 77.3 | 2.32 | A | Raman and infrared | 17.8 | Cs 63%, O 27% |
| 38 | 78.4 | 2.35 | A | Raman and infrared | 11.6 | Cs 80% |
| 39 | 78.9 | 2.37 | A | Raman and infrared | 14.5 | Cs 82% |
| 40 | 79.8 | 2.39 | A | Raman and infrared | 10.1 | Cs 77%, O 16% |
| 41 | 82.5 | 2.47 | A | Raman and infrared | 15.0 | Cs 69%, O 26% |
| 42 | 85.2 | 2.56 | A | Raman and infrared | 14.1 | Cs 78% |
| 43 | 87.5 | 2.62 | A | Raman and infrared | 14.6 | Cs 80% |
| 44 | 88.8 | 2.66 | A | Raman and infrared | 9.0 | Cs 82% |
| 45 | 92.3 | 2.77 | A | Raman and infrared | 24.8 | Cs 42%, O 33% |
| 46 | 93.7 | 2.81 | A | Raman and infrared | 15.1 | Cs 49%, O 29% |
| 47 | 95.0 | 2.85 | A | Raman and infrared | 19.4 | O 43%, Cs 42% |
| 48 | 97.7 | 2.93 | A | Raman and infrared | 24.3 | O 43%, Cs 38% |
| 49 | 101.8 | 3.05 | A | Raman and infrared | 21.0 | O 57%, Cs 28% |
| 50 | 102.7 | 3.08 | A | Raman and infrared | 12.7 | O 52%, Cs 33% |
| 51 | 105.2 | 3.15 | A | Raman and infrared | 19.4 | O 55%, Cs 22% |
| 52 | 107.2 | 3.21 | A | Raman and infrared | 20.4 | O 50%, Cs 32% |
| 53 | 109.1 | 3.27 | A | Raman and infrared | 19.3 | O 42%, Cs 30% |
| 54 | 111.3 | 3.34 | A | Raman and infrared | 20.2 | O 53%, Cs 23% |
| 55 | 112.9 | 3.38 | A | Raman and infrared | 17.3 | O 42%, Cs 30%, Nb 16% |
| 56 | 113.5 | 3.40 | A | Raman and infrared | 17.7 | O 51%, Cs 22% |
| 57 | 115.7 | 3.47 | A | Raman and infrared | 24.0 | O 51%, Cs 26% |
| 58 | 116.0 | 3.48 | A | Raman and infrared | 27.0 | O 49%, Cs 26% |
| 59 | 119.0 | 3.57 | A | Raman and infrared | 15.4 | O 36%, Cs 32%, As 18% |
| 60 | 119.8 | 3.59 | A | Raman and infrared | 17.0 | O 63% |
| 61 | 122.0 | 3.66 | A | Raman and infrared | 21.4 | O 63%, Cs 18% |
| 62 | 125.0 | 3.75 | A | Raman and infrared | 12.1 | O 66% |
| 63 | 127.4 | 3.82 | A | Raman and infrared | 22.2 | O 63%, Cs 17% |
| 64 | 131.5 | 3.94 | A | Raman and infrared | 16.8 | O 63%, V 16% |
| 65 | 133.7 | 4.01 | A | Raman and infrared | 12.0 | O 72% |
| 66 | 136.0 | 4.08 | A | Raman and infrared | 17.4 | O 73%, Cs 15% |
| 67 | 137.1 | 4.11 | A | Raman and infrared | 20.7 | O 69% |
| 68 | 139.6 | 4.19 | A | Raman and infrared | 15.2 | O 64%, Cs 16% |
| 69 | 141.5 | 4.24 | A | Raman and infrared | 18.3 | O 73% |
| 70 | 143.8 | 4.31 | A | Raman and infrared | 25.9 | O 69% |
| 71 | 147.3 | 4.42 | A | Raman and infrared | 11.2 | O 84% |
| 72 | 148.9 | 4.46 | A | Raman and infrared | 21.0 | O 69% |
| 73 | 150.1 | 4.50 | A | Raman and infrared | 9.8 | O 86% |
| 74 | 151.1 | 4.53 | A | Raman and infrared | 25.0 | O 69% |
| 75 | 159.5 | 4.78 | A | Raman and infrared | 16.8 | O 64% |
| 76 | 167.0 | 5.01 | A | Raman and infrared | 20.3 | O 63% |
| 77 | 173.2 | 5.19 | A | Raman and infrared | 8.6 | O 74% |
| 78 | 178.9 | 5.36 | A | Raman and infrared | 6.6 | O 56%, Na 36% |
| 79 | 184.4 | 5.53 | A | Raman and infrared | 2.7 | Na 82% |
| 80 | 191.0 | 5.73 | A | Raman and infrared | 4.5 | O 49%, Na 39% |
| 81 | 200.6 | 6.01 | A | Raman and infrared | 1.7 | Na 79% |
| 82 | 202.4 | 6.07 | A | Raman and infrared | 3.2 | Na 79%, O 18% |
| 83 | 207.6 | 6.22 | A | Raman and infrared | 1.9 | Na 87% |
| 84 | 224.6 | 6.73 | A | Raman and infrared | 3.1 | Na 79%, O 16% |
| 85 | 227.9 | 6.83 | A | Raman and infrared | 1.6 | Na 81% |
| 86 | 240.7 | 7.22 | A | Raman and infrared | 3.8 | Na 72%, O 20% |
| 87 | 251.4 | 7.54 | A | Raman and infrared | 1.9 | Na 72%, O 24% |
| 88 | 278.6 | 8.35 | A | Raman and infrared | 5.8 | O 91% |
| 89 | 284.3 | 8.52 | A | Raman and infrared | 6.3 | O 95% |
| 90 | 284.8 | 8.54 | A | Raman and infrared | 4.8 | O 94% |
| 91 | 291.2 | 8.73 | A | Raman and infrared | 7.9 | O 82% |
| 92 | 294.0 | 8.81 | A | Raman and infrared | 7.5 | O 81%, Nb 16% |
| 93 | 295.4 | 8.85 | A | Raman and infrared | 7.8 | O 90% |
| 94 | 301.4 | 9.03 | A | Raman and infrared | 9.4 | O 89% |
| 95 | 305.8 | 9.17 | A | Raman and infrared | 6.4 | O 83% |
| 96 | 307.5 | 9.22 | A | Raman and infrared | 7.3 | O 97% |
| 97 | 311.2 | 9.33 | A | Raman and infrared | 12.5 | O 86% |
| 98 | 317.8 | 9.53 | A | Raman and infrared | 13.4 | O 92% |
| 99 | 319.8 | 9.59 | A | Raman and infrared | 11.2 | O 82% |
| 100 | 321.0 | 9.62 | A | Raman and infrared | 12.1 | O 96% |
| 101 | 330.8 | 9.92 | A | Raman and infrared | 9.4 | O 97% |
| 102 | 338.4 | 10.14 | A | Raman and infrared | 8.1 | O 93% |
| 103 | 342.6 | 10.27 | A | Raman and infrared | 8.9 | O 96% |
| 104 | 358.8 | 10.76 | A | Raman and infrared | 7.6 | O 78%, V 21% |
| 105 | 362.8 | 10.88 | A | Raman and infrared | 5.4 | O 81%, V 17% |
| 106 | 367.9 | 11.03 | A | Raman and infrared | 7.9 | O 79%, V 18% |
| 107 | 373.9 | 11.21 | A | Raman and infrared | 8.5 | O 80% |
| 108 | 378.7 | 11.35 | A | Raman and infrared | 8.9 | O 79%, As 15% |
| 109 | 383.6 | 11.50 | A | Raman and infrared | 7.4 | O 78%, V 15% |
| 110 | 389.4 | 11.67 | A | Raman and infrared | 6.9 | O 80% |
| 111 | 391.1 | 11.73 | A | Raman and infrared | 10.2 | O 78%, As 15% |
| 112 | 394.4 | 11.82 | A | Raman and infrared | 9.7 | O 90% |
| 113 | 395.8 | 11.86 | A | Raman and infrared | 9.8 | O 87% |
| 114 | 416.8 | 12.50 | A | Raman and infrared | 4.4 | O 98% |
| 115 | 544.6 | 16.33 | A | Raman and infrared | 5.0 | O 77%, P 22% |
| 116 | 549.8 | 16.48 | A | Raman and infrared | 5.0 | O 78%, P 22% |
| 117 | 558.6 | 16.75 | A | Raman and infrared | 5.0 | O 78%, P 22% |
| 118 | 722.2 | 21.65 | A | Raman and infrared | 5.8 | O 78%, Nb 21% |
| 119 | 726.1 | 21.77 | A | Raman and infrared | 5.8 | O 79%, Nb 20% |
| 120 | 726.7 | 21.78 | A | Raman and infrared | 4.2 | O 78%, Nb 21% |
| 121 | 734.0 | 22.00 | A | Raman and infrared | 4.6 | O 79%, Nb 20% |
| 122 | 739.9 | 22.18 | A | Raman and infrared | 5.2 | O 79%, Nb 20% |
| 123 | 742.7 | 22.27 | A | Raman and infrared | 4.9 | O 79%, Nb 20% |
| 124 | 778.0 | 23.32 | A | Raman and infrared | 3.5 | O 78%, As 16% |
| 125 | 786.6 | 23.58 | A | Raman and infrared | 4.0 | O 79%, As 18% |
| 126 | 789.1 | 23.66 | A | Raman and infrared | 4.1 | O 78%, As 18% |
| 127 | 793.1 | 23.78 | A | Raman and infrared | 3.5 | O 94% |
| 128 | 806.9 | 24.19 | A | Raman and infrared | 4.8 | O 67%, V 31% |
| 129 | 809.1 | 24.26 | A | Raman and infrared | 7.0 | O 65%, V 34% |
| 130 | 814.9 | 24.43 | A | Raman and infrared | 7.7 | O 68%, V 31% |
| 131 | 817.3 | 24.50 | A | Raman and infrared | 8.7 | O 68%, V 29% |
| 132 | 819.5 | 24.57 | A | Raman and infrared | 9.6 | O 71%, V 28% |
| 133 | 826.0 | 24.76 | A | Raman and infrared | 5.6 | O 94% |
| 134 | 829.3 | 24.86 | A | Raman and infrared | 4.3 | O 98% |
| 135 | 834.4 | 25.02 | A | Raman and infrared | 6.7 | O 94% |
| 136 | 838.5 | 25.14 | A | Raman and infrared | 6.4 | O 97% |
| 137 | 847.9 | 25.42 | A | Raman and infrared | 5.7 | O 74%, V 24% |
| 138 | 902.5 | 27.06 | A | Raman and infrared | 4.0 | O 100%; stretches P–O |
| 139 | 984.8 | 29.52 | A | Raman and infrared | 3.0 | O 55%, P 44%; stretches P–O |
| 140 | 999.0 | 29.95 | A | Raman and infrared | 2.9 | O 54%, P 46%; stretches P–O |
| 141 | 1000.0 | 29.98 | A | Raman and infrared | 2.6 | O 55%, P 45%; stretches P–O |

The eigenvectors of the lowest and highest modes follow, weighted by mass and of unit length, with one partner of any degenerate set:

| Atom | 28 cm⁻¹ (A) | 35 cm⁻¹ (A) | 39 cm⁻¹ (A) | 999 cm⁻¹ (A) | 1000 cm⁻¹ (A) |
| --- | --- | --- | --- | --- | --- |
| O1 | -0.056 0.068 0.046 | 0.046 -0.047 0.013 | 0.020 0.019 0.000 | 0.506 0.020 0.110 | 0.294 0.046 0.053 |
| O2 | 0.013 0.017 -0.017 | -0.021 0.015 0.008 | -0.056 -0.045 -0.005 | -0.005 -0.003 0.001 | -0.003 0.003 0.003 |
| O3 | -0.016 -0.013 0.000 | 0.069 0.051 -0.055 | 0.021 -0.006 -0.029 | -0.007 -0.003 -0.006 | 0.001 0.005 0.006 |
| O4 | 0.046 -0.100 -0.085 | 0.025 -0.017 0.030 | -0.029 0.085 0.043 | -0.009 -0.092 0.035 | 0.239 0.543 -0.232 |
| O5 | 0.016 0.130 0.152 | -0.038 0.064 0.042 | -0.085 0.045 0.030 | 0.000 -0.001 -0.001 | -0.001 0.000 0.003 |
| O6 | 0.003 0.017 -0.030 | 0.019 0.016 0.019 | -0.013 0.008 0.013 | -0.004 0.000 0.002 | -0.004 0.002 0.003 |
| O7 | 0.043 0.104 -0.168 | 0.004 0.056 -0.028 | 0.009 0.042 -0.074 | -0.001 -0.002 -0.001 | -0.002 0.005 0.003 |
| O8 | -0.010 -0.024 0.034 | 0.030 -0.007 -0.031 | 0.014 -0.015 -0.015 | 0.002 0.002 0.000 | 0.003 -0.005 -0.001 |
| O9 | -0.150 -0.117 0.022 | 0.068 -0.011 0.049 | 0.050 0.086 -0.006 | 0.261 -0.389 -0.183 | -0.062 0.140 0.049 |
| O10 | -0.025 -0.142 0.024 | -0.024 0.004 0.015 | -0.044 -0.046 -0.007 | -0.007 -0.004 -0.014 | -0.002 0.007 0.003 |
| O11 | 0.040 -0.004 -0.024 | -0.050 -0.027 0.036 | -0.010 -0.039 0.020 | 0.001 0.001 -0.001 | 0.002 0.001 0.005 |
| O12 | 0.006 0.013 -0.011 | 0.024 -0.011 0.034 | 0.009 0.029 0.012 | 0.036 -0.018 0.088 | -0.003 0.028 -0.146 |
| O13 | 0.017 0.029 -0.004 | -0.090 0.115 0.053 | 0.028 0.009 -0.004 | -0.007 0.006 -0.005 | -0.003 -0.005 -0.002 |
| O14 | 0.040 -0.009 0.015 | -0.059 0.006 -0.054 | 0.042 0.075 0.121 | 0.010 0.009 -0.013 | -0.001 -0.009 0.012 |
| O15 | 0.014 0.001 0.015 | -0.009 -0.040 -0.017 | 0.002 -0.028 -0.010 | 0.010 -0.002 0.002 | 0.006 -0.003 0.003 |
| O16 | -0.003 -0.062 0.002 | -0.001 0.019 -0.065 | 0.023 0.048 0.007 | -0.003 0.000 0.000 | -0.003 -0.007 -0.004 |
| O17 | 0.025 0.064 0.011 | -0.023 0.036 0.000 | -0.014 -0.021 0.023 | 0.004 0.002 0.001 | 0.006 -0.005 0.004 |
| O18 | -0.002 -0.062 -0.024 | 0.008 0.036 0.033 | 0.013 0.007 0.018 | 0.009 0.009 -0.017 | 0.000 -0.007 0.003 |
| O19 | -0.020 0.019 0.038 | -0.046 0.015 -0.033 | -0.009 -0.016 -0.015 | 0.003 0.004 0.000 | 0.002 -0.010 0.000 |
| O20 | 0.035 -0.016 -0.005 | 0.004 -0.051 -0.074 | 0.001 -0.090 -0.052 | -0.001 -0.001 0.000 | 0.000 -0.001 0.003 |
| O21 | -0.062 0.003 -0.039 | 0.029 -0.021 -0.096 | 0.056 0.008 -0.003 | -0.003 0.012 0.001 | -0.010 -0.013 -0.003 |
| O22 | 0.038 0.026 0.007 | 0.008 0.018 -0.058 | -0.050 -0.078 0.117 | 0.001 0.001 0.000 | 0.003 0.001 0.006 |
| O23 | -0.016 -0.015 0.008 | -0.010 -0.027 0.025 | -0.067 -0.071 0.041 | -0.001 -0.001 0.000 | -0.003 0.007 0.000 |
| O24 | 0.011 0.004 -0.008 | 0.024 -0.108 0.109 | -0.003 0.002 -0.012 | -0.019 0.015 0.011 | 0.005 -0.012 -0.010 |
| Na1 | -0.051 -0.054 -0.022 | 0.087 -0.009 0.066 | 0.007 0.036 -0.011 | 0.007 -0.005 0.012 | -0.005 0.003 -0.002 |
| Na2 | 0.057 -0.006 -0.033 | -0.035 0.011 -0.039 | -0.002 -0.081 -0.021 | 0.000 0.000 0.000 | 0.000 0.000 -0.001 |
| Na3 | 0.003 0.024 0.053 | -0.043 0.005 0.019 | -0.038 0.002 0.043 | 0.000 0.000 0.000 | 0.000 0.000 -0.001 |
| P1 | -0.052 -0.042 -0.009 | 0.056 -0.031 0.046 | 0.021 0.075 0.016 | -0.578 0.346 -0.038 | -0.339 -0.547 0.197 |
| V1 | 0.033 0.045 0.035 | -0.051 0.031 -0.065 | -0.018 -0.027 0.111 | -0.006 -0.005 0.007 | -0.004 0.008 -0.009 |
| V2 | 0.017 -0.041 0.002 | -0.004 -0.017 0.004 | 0.008 -0.033 0.008 | -0.010 -0.004 0.009 | -0.004 0.005 -0.004 |
| As1 | 0.008 -0.011 -0.019 | 0.042 -0.011 -0.047 | -0.025 -0.079 -0.020 | 0.004 0.001 0.002 | 0.003 -0.004 -0.005 |
| Nb1 | 0.030 0.066 0.010 | -0.048 0.078 0.032 | -0.125 -0.002 -0.026 | 0.004 0.002 0.005 | 0.002 -0.003 -0.003 |
| Nb2 | -0.018 -0.020 -0.027 | -0.022 -0.002 0.000 | 0.068 0.038 -0.007 | 0.009 -0.010 -0.003 | 0.002 0.011 0.005 |
| Cs1 | -0.051 0.154 0.116 | -0.290 0.215 -0.055 | -0.018 0.006 0.094 | 0.000 0.000 -0.001 | 0.000 0.000 0.000 |
| Cs2 | -0.030 0.076 0.062 | 0.127 0.000 0.077 | -0.265 -0.010 0.063 | 0.000 0.000 0.000 | 0.000 0.000 -0.001 |
| Cs3 | -0.048 -0.071 0.048 | 0.166 0.021 -0.098 | 0.110 0.007 -0.027 | 0.000 0.001 0.000 | 0.001 0.000 0.005 |
| Cs4 | 0.141 0.056 -0.170 | -0.106 0.145 0.017 | -0.024 -0.106 0.117 | 0.000 0.000 0.000 | 0.001 0.001 -0.002 |
| Cs5 | 0.019 0.083 -0.033 | 0.056 0.019 -0.046 | -0.063 -0.125 -0.014 | 0.000 0.000 0.000 | 0.000 0.000 -0.001 |
| Cs6 | -0.194 -0.005 0.076 | 0.053 -0.099 -0.144 | 0.286 -0.032 0.089 | 0.007 0.002 0.000 | 0.004 -0.003 0.001 |
| Cs7 | -0.011 -0.040 -0.032 | -0.084 0.005 -0.297 | -0.256 -0.363 -0.188 | 0.000 0.000 0.000 | 0.000 0.000 -0.001 |
| Cs8 | 0.036 -0.043 0.035 | 0.037 0.009 -0.087 | -0.033 0.090 0.146 | 0.000 0.000 0.001 | 0.000 0.000 -0.001 |
| Cs9 | -0.102 -0.102 -0.205 | 0.122 -0.106 0.027 | -0.047 -0.008 -0.165 | 0.000 -0.003 0.003 | -0.004 -0.001 -0.001 |
| Cs10 | 0.035 -0.102 -0.052 | -0.085 -0.062 0.042 | 0.208 0.081 0.089 | -0.001 0.002 -0.002 | 0.002 0.003 -0.003 |
| Cs11 | 0.168 -0.009 0.319 | -0.053 -0.010 -0.002 | 0.066 0.078 0.012 | -0.002 0.001 0.001 | 0.000 0.001 0.002 |
| Cs12 | -0.076 -0.055 0.022 | 0.066 -0.096 -0.044 | 0.204 0.186 -0.059 | 0.000 -0.002 -0.003 | -0.001 -0.002 0.001 |
| Cs13 | 0.007 -0.370 -0.092 | 0.006 0.126 0.176 | 0.062 0.120 -0.048 | -0.002 -0.003 0.000 | -0.001 0.005 0.001 |
| Cs14 | 0.061 0.471 0.002 | -0.068 0.178 0.149 | -0.136 0.137 0.048 | 0.000 0.000 0.000 | 0.000 0.001 0.000 |
| Cs15 | 0.025 -0.018 -0.072 | 0.085 -0.428 0.306 | 0.012 -0.017 -0.273 | 0.001 0.000 0.000 | 0.000 0.001 0.000 |

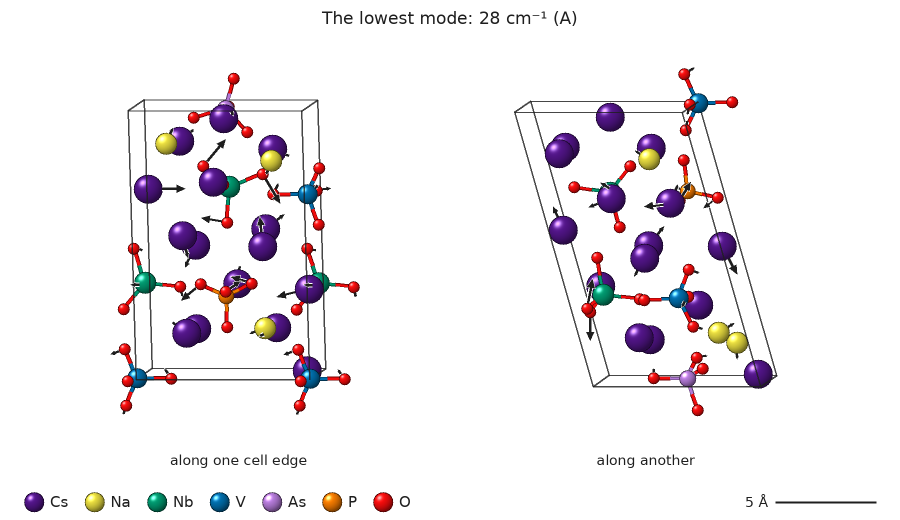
The lowest mode of ordering F2-16 (P1), at 28 cm⁻¹ (A). Its kinetic energy and motion: Cs 76%, O 20%. The arrows give the atoms' displacements, much enlarged and seen along two edges of the cell. Those under 15% of the largest are left out.

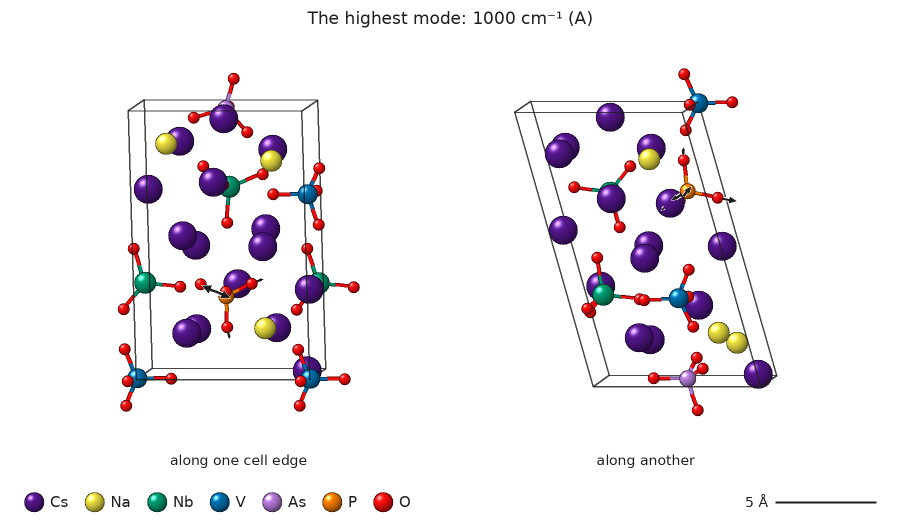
The highest mode of ordering F2-16 (P1), at 1000 cm⁻¹ (A). Its kinetic energy and motion: O 55%, P 45%; stretches P–O. The arrows give the atoms' displacements, much enlarged and seen along two edges of the cell. Those under 15% of the largest are left out.

#### Convergence and error bars

To test the settings, a mode was frozen in, by 0.03 Å for the atom that moves most, in both senses. The table has its normal coordinate Q in Å √amu, and the returned forces projected on it, in eV/(Å √amu). The frequency is 521.47 times the root of (F₋ − F₊)/2Q.

| Mode | k-mesh | Cutoff (eV) | Q | F₊ | F₋ | cm⁻¹ |
| --- | --- | --- | --- | --- | --- | --- |
| 98 cm⁻¹ (A) | 3×3×2 | 500 | 0.40066 | -0.014013 | 0.014144 | 97.75 |
| 98 cm⁻¹ (A) | 4×4×3 | 500 | 0.40066 | -0.014013 | 0.014144 | 97.75 |
| 98 cm⁻¹ (A) | 3×3×2 | 650 | 0.40066 | -0.014061 | 0.014162 | 97.87 |
| 1000 cm⁻¹ (A) | 3×3×2 | 500 | 0.18841 | -0.783359 | 0.619862 | 1006.30 |
| 1000 cm⁻¹ (A) | 4×4×3 | 500 | 0.18841 | -0.783363 | 0.619856 | 1006.30 |
| 1000 cm⁻¹ (A) | 3×3×2 | 650 | 0.18841 | -0.783803 | 0.620171 | 1006.57 |

So the mode at 98 cm⁻¹ (A) moves by 0.00 for the finer mesh, 0.11 for the higher cutoff, 0.09 for freezing the mode in place of single atoms and 0.19 for the noise in the force constants, which add in quadrature to ±0.3 cm⁻¹.

So the mode at 1000 cm⁻¹ (A) moves by 0.00 for the finer mesh, 0.27 for the higher cutoff, 6.28 for freezing the mode in place of single atoms and 0.14 for the noise in the force constants, which add in quadrature to ±6.3 cm⁻¹.

A frozen mode moves its atoms further than the force constants' step does, so in a stiff bond the change from freezing it is largely that longer step's anharmonicity, and overstates the error.

The error bars are numerical, and rounded up. They leave out the functional's own error, which is usually the larger, and all effects of temperature.

#### Against the learned potential

The search for structures calculated the same modes in its learned interatomic potential, which is neither PET-MAD nor PET-OMat, and returned the frequencies in the last column.

| Place | DFT (cm⁻¹) | Potential (cm⁻¹) |
| --- | --- | --- |
| 1 | 28 | 27 |
| 2 | 35 | 32 |
| 3 | 39 | 37 |
| 4 | 40 | 38 |
| 5 | 40 | 39 |
| 6 | 41 | 40 |
| 7 | 44 | 43 |
| 8 | 45 | 44 |
| 9 | 46 | 45 |
| 10 | 48 | 47 |
| 11 | 49 | 48 |
| 12 | 50 | 49 |
| 13 | 51 | 49 |
| 14 | 52 | 51 |
| 15 | 53 | 52 |
| 16 | 55 | 53 |
| 17 | 56 | 54 |
| 18 | 56 | 55 |
| 19 | 59 | 58 |
| 20 | 60 | 59 |
| 21 | 61 | 60 |
| 22 | 61 | 60 |
| 23 | 62 | 61 |
| 24 | 63 | 62 |
| 25 | 64 | 63 |
| 26 | 65 | 63 |
| 27 | 65 | 65 |
| 28 | 66 | 66 |
| 29 | 67 | 66 |
| 30 | 68 | 66 |
| 31 | 69 | 68 |
| 32 | 71 | 70 |
| 33 | 72 | 71 |
| 34 | 73 | 72 |
| 35 | 74 | 73 |
| 36 | 76 | 75 |
| 37 | 77 | 76 |
| 38 | 78 | 77 |
| 39 | 79 | 78 |
| 40 | 80 | 79 |
| 41 | 82 | 81 |
| 42 | 85 | 84 |
| 43 | 88 | 86 |
| 44 | 89 | 88 |
| 45 | 92 | 91 |
| 46 | 94 | 92 |
| 47 | 95 | 93 |
| 48 | 98 | 96 |
| 49 | 102 | 100 |
| 50 | 103 | 101 |
| 51 | 105 | 103 |
| 52 | 107 | 105 |
| 53 | 109 | 108 |
| 54 | 111 | 110 |
| 55 | 113 | 111 |
| 56 | 114 | 113 |
| 57 | 116 | 114 |
| 58 | 116 | 115 |
| 59 | 119 | 118 |
| 60 | 120 | 119 |
| 61 | 122 | 120 |
| 62 | 125 | 124 |
| 63 | 127 | 126 |
| 64 | 132 | 131 |
| 65 | 134 | 132 |
| 66 | 136 | 134 |
| 67 | 137 | 136 |
| 68 | 140 | 139 |
| 69 | 141 | 140 |
| 70 | 144 | 143 |
| 71 | 147 | 144 |
| 72 | 149 | 147 |
| 73 | 150 | 149 |
| 74 | 151 | 150 |
| 75 | 159 | 158 |
| 76 | 167 | 165 |
| 77 | 173 | 172 |
| 78 | 179 | 178 |
| 79 | 184 | 180 |
| 80 | 191 | 190 |
| 81 | 201 | 195 |
| 82 | 202 | 199 |
| 83 | 208 | 203 |
| 84 | 225 | 221 |
| 85 | 228 | 224 |
| 86 | 241 | 236 |
| 87 | 251 | 250 |
| 88 | 279 | 281 |
| 89 | 284 | 286 |
| 90 | 285 | 287 |
| 91 | 291 | 295 |
| 92 | 294 | 297 |
| 93 | 295 | 297 |
| 94 | 301 | 302 |
| 95 | 306 | 308 |
| 96 | 307 | 312 |
| 97 | 311 | 312 |
| 98 | 318 | 318 |
| 99 | 320 | 322 |
| 100 | 321 | 325 |
| 101 | 331 | 331 |
| 102 | 338 | 337 |
| 103 | 343 | 342 |
| 104 | 359 | 358 |
| 105 | 363 | 362 |
| 106 | 368 | 367 |
| 107 | 374 | 374 |
| 108 | 379 | 381 |
| 109 | 384 | 387 |
| 110 | 389 | 391 |
| 111 | 391 | 401 |
| 112 | 394 | 403 |
| 113 | 396 | 406 |
| 114 | 417 | 424 |
| 115 | 545 | 557 |
| 116 | 550 | 561 |
| 117 | 559 | 571 |
| 118 | 722 | 724 |
| 119 | 726 | 728 |
| 120 | 727 | 729 |
| 121 | 734 | 736 |
| 122 | 740 | 741 |
| 123 | 743 | 744 |
| 124 | 778 | 790 |
| 125 | 787 | 799 |
| 126 | 789 | 801 |
| 127 | 793 | 804 |
| 128 | 807 | 807 |
| 129 | 809 | 808 |
| 130 | 815 | 812 |
| 131 | 817 | 818 |
| 132 | 819 | 820 |
| 133 | 826 | 825 |
| 134 | 829 | 826 |
| 135 | 834 | 828 |
| 136 | 838 | 830 |
| 137 | 848 | 846 |
| 138 | 903 | 916 |
| 139 | 985 | 999 |
| 140 | 999 | 1014 |
| 141 | 1000 | 1014 |

Paired in order of frequency, the learned potential's 141 optical modes differ from DFT's by 4 cm⁻¹ in root mean square, and by 15 at most. Above 100 cm⁻¹ the potential is 0.2% lower at the median. Its lowest is 27 cm⁻¹ and its highest 1014. Each method is on its own relaxed cell.

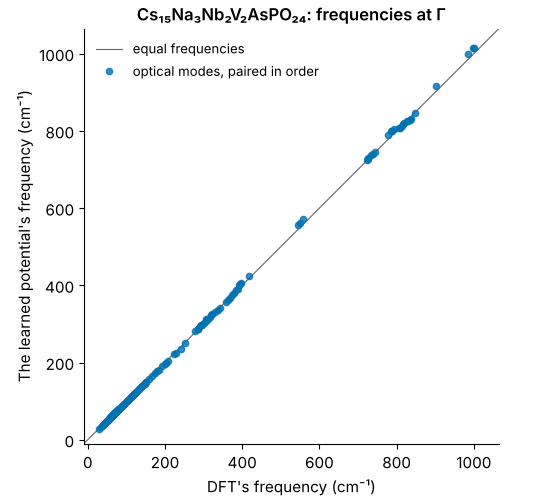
The optical frequencies at Γ of ordering F2-16 (P1), in the learned potential against DFT, paired in order of frequency and not by symmetry. An imaginary frequency is drawn as negative.

### Ordering F2-38 (P1)

#### The relaxed cell

Frequencies are curvatures of the energy at its minimum, and a low one moves a lot with a small error in the structure. So the cell and the atoms were relaxed again with the settings that give the forces: r²SCAN+rVV10 in our DFT code, with projector-augmented waves up to 500 eV and a mesh of 3×3×2 k-points through Γ. All the runs here are without spin polarisation or spin–orbit coupling. Our DFT code's steps follow, between which the energy can also shift slightly as the basis follows the cell. The aim was forces under 0.004 eV/Å and stresses under 0.01 GPa.

| Step | Energy above the lowest (meV/atom) | Largest force component (eV/Å) | Pressure (GPa) |
| --- | --- | --- | --- |
| 1 | 0.147 | 0.0726 | -0.021 |
| 2 | 0.092 | 0.0386 | 0.017 |
| 3 | 0.071 | 0.0177 | 0.010 |
| 4 | 0.056 | 0.0304 | -0.002 |
| 5 | 0.038 | 0.0528 | -0.013 |
| 6 | 0.024 | 0.0515 | -0.024 |
| 7 | 0.012 | 0.0452 | -0.022 |
| 8 | 0.004 | 0.0176 | -0.008 |
| 9 | 0.001 | 0.0117 | 0.002 |
| 10 | 0.000 | 0.0055 | 0.000 |
| 11 | 0.000 | 0.0015 | 0.000 |
| 12 | 0.000 | 0.0015 | 0.000 |

The volume went from 21.040 to 21.038 Å³ per atom. The total energy at rest is -2583.0407 eV per atom, which compares only with runs of the same build and settings. The space group is P1 and the point group 1. The gap on this mesh is 4.17 eV. The primitive cell that it returned, averaged over that symmetry, has these vectors, as rows in Å. They fix the Cartesian axes x, y and z of every tensor below:

```
 8.3989  -0.0114   0.0079
 0.1277   8.5198  -0.0120
 3.9867   0.0132  14.1159
```

| Atom | Fractional coordinates in the primitive cell |
| --- | --- |
| O1 | 0.03767 0.53389 0.32611 |
| O2 | 0.34891 0.47577 0.70598 |
| O3 | 0.52169 0.57098 0.10713 |
| O4 | 0.80447 0.30510 0.32777 |
| O5 | 0.02877 0.35860 0.77163 |
| O6 | 0.29323 0.51405 0.98505 |
| O7 | 0.07751 0.67810 0.71790 |
| O8 | 0.96677 0.18324 0.99900 |
| O9 | 0.70548 0.59423 0.41252 |
| O10 | 0.16152 0.44539 0.57888 |
| O11 | 0.96837 0.94150 0.90091 |
| O12 | 0.82211 0.56827 0.21500 |
| O13 | 0.32051 0.95505 0.45185 |
| O14 | 0.79052 0.05718 0.57038 |
| O15 | 0.17783 0.96937 0.99796 |
| O16 | 0.12171 0.97725 0.30853 |
| O17 | 0.46456 0.03104 0.68055 |
| O18 | 0.87449 0.92249 0.08052 |
| O19 | 0.69610 0.78926 0.67751 |
| O20 | 0.63226 0.65079 0.89909 |
| O21 | 0.36625 0.22492 0.31514 |
| O22 | 0.72191 0.06451 0.77137 |
| O23 | 0.59836 0.30924 0.96049 |
| O24 | 0.48962 0.90692 0.23774 |
| Na1 | 0.68728 0.74631 0.15358 |
| Na2 | 0.83440 0.80326 0.80432 |
| Na3 | 0.84532 0.19406 0.87264 |
| P1 | 0.99727 0.00269 0.99518 |
| V1 | 0.66722 0.98868 0.67535 |
| V2 | 0.15202 0.48906 0.69416 |
| As1 | 0.84130 0.50130 0.32077 |
| Nb1 | 0.32601 0.01267 0.32848 |
| Nb2 | 0.51158 0.51043 0.98783 |
| Cs1 | 0.45786 0.73327 0.55944 |
| Cs2 | 0.31702 0.22811 0.85426 |
| Cs3 | 0.67515 0.25417 0.15943 |
| Cs4 | 0.50065 0.26311 0.51170 |
| Cs5 | 0.32841 0.76890 0.82679 |
| Cs6 | 0.39398 0.56162 0.32223 |
| Cs7 | 0.71079 0.44379 0.71602 |
| Cs8 | 0.95532 0.54351 0.96695 |
| Cs9 | 0.02218 0.26469 0.45726 |
| Cs10 | 0.15545 0.74436 0.15445 |
| Cs11 | 0.99172 0.73759 0.50811 |
| Cs12 | 0.14469 0.25815 0.15832 |
| Cs13 | 0.77265 0.95081 0.33935 |
| Cs14 | 0.11128 0.04887 0.66764 |
| Cs15 | 0.54806 0.96334 0.00161 |

#### Displaced cells and force constants

Each atom that symmetry doesn't relate to an earlier one was moved by 0.015 Å, in as many directions as its site's symmetry needs, and in both senses unless symmetry turns one into the other. That takes 288 cells, where there would be 288 without symmetry. Our DFT code returned these energies in eV (at zero smearing) and forces along x, y and z in eV/Å, with the shifts in Å:

```
at rest; energy -123985.953517
O1 -0.00063 -0.00020 -0.00043
O2 0.00041 -0.00007 0.00012
O3 0.00022 0.00018 0.00010
O4 -0.00004 -0.00035 -0.00056
O5 0.00005 0.00006 0.00031
O6 0.00008 -0.00011 0.00003
O7 -0.00009 0.00009 0.00016
O8 0.00000 -0.00004 0.00042
O9 0.00020 -0.00018 -0.00038
O10 -0.00001 -0.00008 0.00011
O11 0.00024 0.00009 0.00030
O12 -0.00048 0.00025 -0.00067
O13 -0.00001 0.00009 -0.00074
O14 -0.00014 -0.00014 -0.00003
O15 0.00007 0.00006 0.00054
O16 -0.00029 -0.00003 -0.00048
O17 0.00006 0.00004 -0.00008
O18 0.00002 0.00013 0.00042
O19 -0.00011 -0.00008 -0.00011
O20 -0.00003 -0.00008 0.00059
O21 0.00006 0.00000 -0.00024
O22 -0.00011 0.00022 0.00014
O23 -0.00023 0.00018 0.00010
O24 -0.00008 0.00009 -0.00050
Na1 0.00007 -0.00015 0.00012
Na2 0.00020 0.00018 -0.00040
Na3 -0.00040 -0.00018 -0.00024
P1 -0.00026 -0.00048 -0.00097
V1 0.00042 -0.00010 0.00004
V2 -0.00025 -0.00005 -0.00019
As1 0.00116 0.00080 0.00153
Nb1 0.00023 -0.00033 0.00099
Nb2 0.00012 0.00012 -0.00036
Cs1 -0.00009 0.00005 0.00017
Cs2 -0.00011 0.00014 -0.00031
Cs3 -0.00003 0.00001 0.00000
Cs4 -0.00001 -0.00010 0.00018
Cs5 -0.00011 0.00000 -0.00038
Cs6 -0.00018 -0.00005 0.00028
Cs7 0.00011 0.00009 -0.00006
Cs8 -0.00005 -0.00018 -0.00039
Cs9 0.00000 -0.00008 0.00031
Cs10 0.00011 0.00005 0.00003
Cs11 -0.00007 0.00002 0.00035
Cs12 0.00000 0.00003 0.00013
Cs13 0.00004 -0.00007 0.00023
Cs14 -0.00018 -0.00005 0.00018
Cs15 0.00013 0.00024 -0.00033

O1 moved by 0.01500 -0.00002 0.00001; energy -123985.950192
O1 -0.43661 -0.06252 -0.01971
O2 0.00179 0.00004 -0.00038
O3 0.00343 -0.00002 -0.00126
O4 0.01263 0.02274 -0.00116
O5 -0.00014 -0.00004 0.00093
O6 0.00036 -0.00035 -0.00066
O7 0.00032 0.00027 0.00045
O8 -0.00109 0.00037 0.00083
O9 0.03095 -0.00682 -0.01729
O10 0.00155 -0.00016 0.00285
O11 -0.00013 0.00001 0.00069
O12 0.02321 -0.00385 0.02054
O13 0.00228 0.00035 0.00105
O14 -0.00257 -0.00084 0.00117
O15 -0.00154 0.00093 -0.00079
O16 -0.00121 0.00223 -0.00070
O17 -0.00102 0.00008 -0.00067
O18 -0.00130 -0.00043 0.00172
O19 -0.00120 -0.00010 0.00013
O20 0.00026 -0.00006 0.00047
O21 0.00355 -0.00426 -0.00038
O22 -0.00008 0.00035 0.00029
O23 0.00039 -0.00027 0.00047
O24 0.00296 0.00065 -0.00208
Na1 -0.00286 0.00215 -0.00072
Na2 0.00017 0.00025 -0.00064
Na3 -0.00043 -0.00028 -0.00047
P1 0.00255 -0.00069 -0.00210
V1 0.00161 -0.00017 -0.00050
V2 -0.00167 -0.00040 -0.00197
As1 0.35891 0.05017 0.01575
Nb1 -0.00331 0.00024 0.00088
Nb2 -0.00120 0.00067 0.00030
Cs1 -0.00212 0.00134 0.00197
Cs2 -0.00009 0.00006 -0.00018
Cs3 -0.00267 -0.00155 -0.00182
Cs4 -0.00219 -0.00121 0.00210
Cs5 -0.00009 0.00008 -0.00009
Cs6 0.00051 0.00025 0.00075
Cs7 0.00052 0.00003 0.00009
Cs8 0.00040 -0.00022 -0.00179
Cs9 0.00461 -0.00048 0.00137
Cs10 0.00362 0.00061 0.00033
Cs11 0.00324 -0.00002 -0.00058
Cs12 0.00348 0.00059 0.00102
Cs13 0.00137 0.00029 0.00029
Cs14 -0.00072 -0.00004 -0.00016
Cs15 -0.00043 0.00008 -0.00029

O1 moved by -0.01500 0.00002 -0.00001; energy -123985.950017
O1 0.47412 0.06932 0.02091
O2 -0.00099 -0.00018 0.00063
O3 -0.00303 0.00037 0.00137
O4 -0.01294 -0.02406 0.00002
O5 0.00024 0.00016 -0.00032
O6 -0.00024 0.00014 0.00075
O7 -0.00051 -0.00010 -0.00013
O8 0.00112 -0.00046 0.00001
O9 -0.03141 0.00671 0.01717
O10 -0.00160 0.00000 -0.00263
O11 0.00061 0.00017 -0.00008
O12 -0.02476 0.00445 -0.02262
O13 -0.00233 -0.00014 -0.00252
O14 0.00233 0.00057 -0.00126
O15 0.00172 -0.00083 0.00190
O16 0.00055 -0.00230 -0.00026
O17 0.00115 0.00000 0.00052
O18 0.00135 0.00070 -0.00090
O19 0.00100 -0.00004 -0.00035
O20 -0.00031 -0.00009 0.00070
O21 -0.00346 0.00418 -0.00009
O22 -0.00014 0.00010 -0.00001
O23 -0.00086 0.00061 -0.00027
O24 -0.00314 -0.00043 0.00108
Na1 0.00299 -0.00248 0.00098
Na2 0.00022 0.00011 -0.00015
Na3 -0.00038 -0.00007 -0.00001
P1 -0.00311 -0.00026 0.00016
V1 -0.00081 -0.00004 0.00061
V2 0.00119 0.00031 0.00158
As1 -0.39426 -0.05559 -0.01463
Nb1 0.00387 -0.00091 0.00107
Nb2 0.00149 -0.00042 -0.00098
Cs1 0.00194 -0.00125 -0.00167
Cs2 -0.00013 0.00023 -0.00045
Cs3 0.00261 0.00162 0.00185
Cs4 0.00216 0.00103 -0.00176
Cs5 -0.00014 -0.00009 -0.00068
Cs6 -0.00017 -0.00029 -0.00017
Cs7 -0.00031 0.00015 -0.00021
Cs8 -0.00052 -0.00013 0.00102
Cs9 -0.00463 0.00035 -0.00076
Cs10 -0.00342 -0.00051 -0.00027
Cs11 -0.00336 0.00007 0.00131
Cs12 -0.00347 -0.00055 -0.00078
Cs13 -0.00135 -0.00042 0.00018
Cs14 0.00037 -0.00006 0.00052
Cs15 0.00069 0.00041 -0.00036

O1 moved by 0.00022 0.01500 -0.00002; energy -123985.952919
O1 -0.07392 -0.07850 0.00599
O2 0.00035 -0.00037 -0.00001
O3 0.00052 -0.00093 -0.00071
O4 0.03093 0.01185 -0.00074
O5 0.00007 0.00002 0.00014
O6 0.00032 -0.00156 -0.00029
O7 0.00053 -0.00105 0.00061
O8 0.00003 0.00117 0.00118
O9 -0.01201 -0.01148 0.00322
O10 -0.00075 -0.00233 -0.00141
O11 0.00007 0.00039 0.00010
O12 -0.00715 -0.01206 -0.00328
O13 0.00011 0.00203 -0.00073
O14 0.00156 0.00289 -0.00241
O15 -0.00079 0.00246 -0.00051
O16 0.00236 0.00646 0.00010
O17 0.00012 0.00042 -0.00024
O18 -0.00055 0.00120 -0.00001
O19 -0.00103 0.00170 0.00077
O20 0.00003 -0.00006 0.00037
O21 -0.00080 0.00385 -0.00011
O22 -0.00024 0.00022 -0.00018
O23 0.00001 -0.00064 0.00045
O24 0.00010 0.00136 -0.00004
Na1 0.00043 -0.00060 0.00039
Na2 0.00019 0.00009 -0.00047
Na3 -0.00043 -0.00019 -0.00021
P1 0.00075 -0.00235 -0.00061
V1 0.00028 -0.00205 0.00155
V2 -0.00034 0.00110 0.00090
As1 0.06055 0.07366 0.00480
Nb1 -0.00228 -0.00725 -0.00004
Nb2 -0.00027 0.00162 0.00032
Cs1 0.00010 -0.00022 -0.00046
Cs2 -0.00009 0.00013 -0.00038
Cs3 -0.00093 0.00014 -0.00182
Cs4 -0.00072 0.00007 0.00156
Cs5 -0.00012 -0.00003 -0.00011
Cs6 0.00020 0.00252 0.00040
Cs7 0.00007 0.00058 0.00008
Cs8 0.00008 0.00029 -0.00015
Cs9 -0.00045 0.00775 -0.00385
Cs10 0.00097 0.00300 -0.00268
Cs11 0.00014 0.00196 0.00043
Cs12 0.00041 0.00001 -0.00240
Cs13 0.00182 -0.00604 0.00025
Cs14 -0.00006 -0.00080 0.00052
Cs15 -0.00012 -0.00035 -0.00023

O1 moved by -0.00022 -0.01500 0.00002; energy -123985.952928
O1 0.07144 0.07765 -0.00718
O2 0.00048 0.00025 0.00024
O3 -0.00005 0.00129 0.00093
O4 -0.03169 -0.01282 -0.00037
O5 0.00004 0.00011 0.00048
O6 -0.00015 0.00134 0.00035
O7 -0.00070 0.00121 -0.00028
O8 -0.00003 -0.00125 -0.00034
O9 0.01262 0.01101 -0.00405
O10 0.00075 0.00218 0.00164
O11 0.00040 -0.00022 0.00051
O12 0.00640 0.01249 0.00205
O13 -0.00012 -0.00186 -0.00074
O14 -0.00186 -0.00317 0.00237
O15 0.00092 -0.00234 0.00159
O16 -0.00289 -0.00648 -0.00105
O17 -0.00002 -0.00034 0.00008
O18 0.00058 -0.00095 0.00085
O19 0.00081 -0.00186 -0.00100
O20 -0.00008 -0.00010 0.00082
O21 0.00093 -0.00382 -0.00038
O22 0.00002 0.00023 0.00047
O23 -0.00048 0.00101 -0.00024
O24 -0.00023 -0.00121 -0.00097
Na1 -0.00031 0.00034 -0.00017
Na2 0.00020 0.00028 -0.00033
Na3 -0.00037 -0.00017 -0.00027
P1 -0.00124 0.00139 -0.00134
V1 0.00056 0.00185 -0.00148
V2 -0.00016 -0.00120 -0.00129
As1 -0.05694 -0.07092 -0.00170
Nb1 0.00267 0.00660 0.00202
Nb2 0.00050 -0.00138 -0.00105
Cs1 -0.00029 0.00034 0.00083
Cs2 -0.00013 0.00016 -0.00025
Cs3 0.00087 -0.00013 0.00180
Cs4 0.00068 -0.00029 -0.00119
Cs5 -0.00011 0.00003 -0.00064
Cs6 -0.00055 -0.00263 0.00017
Cs7 0.00015 -0.00041 -0.00020
Cs8 -0.00018 -0.00064 -0.00065
Cs9 0.00054 -0.00830 0.00487
Cs10 -0.00069 -0.00278 0.00253
Cs11 -0.00024 -0.00182 0.00041
Cs12 -0.00040 -0.00005 0.00260
Cs13 -0.00170 0.00588 0.00021
Cs14 -0.00031 0.00071 -0.00018
Cs15 0.00036 0.00083 -0.00042

O1 moved by 0.00408 0.00001 0.01444; energy -123985.952665
O1 -0.14292 -0.01167 -0.07720
O2 0.00186 -0.00027 0.00121
O3 0.00144 0.00080 0.00154
O4 0.00343 0.00655 -0.01341
O5 -0.00059 -0.00092 0.00301
O6 -0.00102 0.00032 0.00226
O7 0.00045 0.00012 0.00207
O8 0.00053 -0.00021 0.00195
O9 -0.01586 0.00014 -0.01048
O10 0.00237 0.00011 0.00466
O11 0.00121 0.00050 0.00320
O12 0.03478 -0.00248 0.00641
O13 0.00117 0.00133 -0.00458
O14 -0.00359 -0.00109 0.00345
O15 0.00137 -0.00086 0.00380
O16 -0.00124 -0.00023 -0.00516
O17 -0.00134 0.00045 0.00082
O18 0.00047 -0.00101 0.00208
O19 -0.00139 0.00055 0.00178
O20 -0.00046 -0.00105 0.00319
O21 0.00147 -0.00072 -0.00319
O22 0.00086 0.00101 0.00306
O23 -0.00042 0.00100 0.00154
O24 0.00159 -0.00118 -0.00390
Na1 -0.00202 0.00209 0.00003
Na2 0.00012 0.00034 -0.00215
Na3 -0.00053 -0.00017 -0.00184
P1 -0.00228 -0.00038 -0.00459
V1 0.00170 -0.00096 -0.00402
V2 -0.00143 0.00035 -0.00487
As1 0.11559 0.01806 0.07168
Nb1 -0.00104 0.00023 0.00802
Nb2 0.00151 -0.00027 -0.00439
Cs1 -0.00001 -0.00022 -0.00020
Cs2 -0.00001 0.00020 -0.00234
Cs3 -0.00155 -0.00162 0.00011
Cs4 -0.00034 0.00015 0.00101
Cs5 -0.00006 -0.00008 -0.00241
Cs6 0.00016 0.00014 0.00390
Cs7 0.00048 0.00009 -0.00169
Cs8 -0.00033 -0.00045 -0.00306
Cs9 0.00279 -0.00626 0.00722
Cs10 0.00082 -0.00242 0.00639
Cs11 0.00090 0.00158 0.00370
Cs12 0.00119 -0.00138 0.00118
Cs13 0.00059 -0.00032 0.00292
Cs14 -0.00089 -0.00026 -0.00131
Cs15 0.00047 0.00045 -0.00136

O1 moved by -0.00408 -0.00001 -0.01444; energy -123985.952687
O1 0.14333 0.01124 0.07501
O2 -0.00102 0.00014 -0.00098
O3 -0.00100 -0.00045 -0.00134
O4 -0.00335 -0.00712 0.01238
O5 0.00069 0.00105 -0.00240
O6 0.00118 -0.00053 -0.00219
O7 -0.00062 0.00005 -0.00174
O8 -0.00053 0.00014 -0.00110
O9 0.01647 -0.00049 0.00956
O10 -0.00237 -0.00027 -0.00442
O11 -0.00074 -0.00032 -0.00259
O12 -0.03661 0.00310 -0.00798
O13 -0.00116 -0.00115 0.00308
O14 0.00328 0.00082 -0.00349
O15 -0.00125 0.00098 -0.00272
O16 0.00064 0.00015 0.00420
O17 0.00143 -0.00037 -0.00099
O18 -0.00044 0.00127 -0.00123
O19 0.00116 -0.00070 -0.00200
O20 0.00040 0.00089 -0.00201
O21 -0.00134 0.00074 0.00270
O22 -0.00108 -0.00057 -0.00277
O23 -0.00004 -0.00065 -0.00133
O24 -0.00174 0.00136 0.00291
Na1 0.00215 -0.00238 0.00019
Na2 0.00028 0.00003 0.00135
Na3 -0.00027 -0.00018 0.00136
P1 0.00178 -0.00058 0.00263
V1 -0.00085 0.00075 0.00409
V2 0.00092 -0.00045 0.00447
As1 -0.11467 -0.01682 -0.06716
Nb1 0.00148 -0.00089 -0.00601
Nb2 -0.00127 0.00052 0.00366
Cs1 -0.00019 0.00035 0.00057
Cs2 -0.00022 0.00009 0.00172
Cs3 0.00149 0.00165 -0.00015
Cs4 0.00030 -0.00037 -0.00062
Cs5 -0.00017 0.00007 0.00166
Cs6 -0.00045 -0.00023 -0.00336
Cs7 -0.00026 0.00008 0.00157
Cs8 0.00023 0.00010 0.00228
Cs9 -0.00271 0.00574 -0.00638
Cs10 -0.00051 0.00279 -0.00662
Cs11 -0.00097 -0.00129 -0.00267
Cs12 -0.00117 0.00136 -0.00100
Cs13 -0.00051 0.00018 -0.00245
Cs14 0.00051 0.00016 0.00165
Cs15 -0.00022 0.00004 0.00070

O2 moved by 0.01500 -0.00002 0.00001; energy -123985.950308
O1 0.00075 -0.00029 0.00066
O2 -0.42288 0.02323 -0.04028
O3 0.00101 0.00049 0.00178
O4 0.00124 -0.00042 -0.00058
O5 0.02762 0.03443 -0.03318
O6 0.00059 0.00032 0.00290
O7 0.01126 -0.04996 -0.01059
O8 -0.00189 0.00094 -0.00087
O9 0.00160 -0.00028 -0.00221
O10 0.00981 0.01225 0.05378
O11 -0.00163 -0.00047 -0.00254
O12 -0.00026 0.00012 -0.00104
O13 -0.00315 0.00109 -0.00135
O14 0.00291 0.00007 -0.00295
O15 -0.00341 -0.00012 0.00289
O16 -0.00082 0.00010 0.00038
O17 0.00162 -0.00253 -0.00094
O18 -0.00070 0.00007 -0.00007
O19 0.00423 0.00277 -0.00083
O20 0.00277 0.00091 0.00199
O21 -0.00078 0.00057 0.00010
O22 0.00365 -0.00014 0.00138
O23 0.00186 -0.00022 0.00083
O24 -0.00022 0.00002 -0.00007
Na1 -0.00018 -0.00003 0.00009
Na2 -0.00470 0.00204 0.00212
Na3 -0.00395 -0.00239 0.00238
P1 0.00511 -0.00132 0.00110
V1 -0.00511 -0.00037 0.00104
V2 0.36788 -0.01978 0.02860
As1 -0.00093 0.00125 0.00237
Nb1 0.00151 -0.00070 0.00092
Nb2 -0.00361 -0.00006 -0.00423
Cs1 0.00466 -0.00131 0.00163
Cs2 0.00601 0.00045 -0.00159
Cs3 -0.00022 -0.00005 -0.00004
Cs4 0.00425 0.00010 0.00294
Cs5 0.00606 -0.00084 -0.00049
Cs6 0.00063 0.00028 -0.00083
Cs7 -0.00800 0.00013 -0.00156
Cs8 0.00126 0.00059 0.00285
Cs9 -0.00324 -0.00212 -0.00214
Cs10 0.00031 0.00017 -0.00060
Cs11 -0.00334 0.00221 -0.00184
Cs12 0.00016 -0.00006 -0.00062
Cs13 -0.00065 -0.00010 0.00042
Cs14 0.00175 -0.00132 -0.00091
Cs15 -0.00087 0.00034 -0.00075

O2 moved by -0.01500 0.00002 -0.00001; energy -123985.950129
O1 -0.00203 -0.00012 -0.00154
O2 0.45705 -0.02590 0.04432
O3 -0.00057 -0.00013 -0.00160
O4 -0.00136 -0.00027 -0.00054
O5 -0.02771 -0.03517 0.03467
O6 -0.00051 -0.00054 -0.00289
O7 -0.01129 0.05141 0.01124
O8 0.00193 -0.00103 0.00172
O9 -0.00123 -0.00006 0.00146
O10 -0.00951 -0.01275 -0.05489
O11 0.00214 0.00065 0.00319
O12 -0.00070 0.00038 -0.00031
O13 0.00317 -0.00094 -0.00011
O14 -0.00322 -0.00037 0.00291
O15 0.00362 0.00024 -0.00185
O16 0.00025 -0.00016 -0.00134
O17 -0.00164 0.00264 0.00081
O18 0.00075 0.00019 0.00090
O19 -0.00450 -0.00284 0.00060
O20 -0.00287 -0.00106 -0.00075
O21 0.00091 -0.00058 -0.00059
O22 -0.00393 0.00054 -0.00111
O23 -0.00237 0.00057 -0.00060
O24 0.00007 0.00016 -0.00094
Na1 0.00031 -0.00028 0.00016
Na2 0.00513 -0.00171 -0.00297
Na3 0.00316 0.00209 -0.00292
P1 -0.00572 0.00038 -0.00306
V1 0.00609 0.00015 -0.00095
V2 -0.40258 0.02223 -0.03270
As1 0.00329 0.00034 0.00068
Nb1 -0.00108 0.00007 0.00105
Nb2 0.00395 0.00032 0.00347
Cs1 -0.00483 0.00148 -0.00134
Cs2 -0.00622 -0.00027 0.00108
Cs3 0.00017 0.00008 0.00003
Cs4 -0.00424 -0.00037 -0.00270
Cs5 -0.00628 0.00093 -0.00019
Cs6 -0.00100 -0.00039 0.00141
Cs7 0.00885 0.00000 0.00143
Cs8 -0.00143 -0.00095 -0.00363
Cs9 0.00327 0.00198 0.00283
Cs10 -0.00008 -0.00008 0.00068
Cs11 0.00323 -0.00220 0.00259
Cs12 -0.00015 0.00012 0.00091
Cs13 0.00074 -0.00005 0.00004
Cs14 -0.00218 0.00120 0.00126
Cs15 0.00115 0.00014 0.00011

O2 moved by 0.00022 0.01500 -0.00002; energy -123985.952996
O1 -0.00049 -0.00052 -0.00065
O2 0.01710 -0.06972 0.00986
O3 0.00014 0.00006 -0.00015
O4 -0.00048 -0.00115 -0.00017
O5 0.01548 -0.01066 0.00616
O6 0.00016 -0.00179 0.00010
O7 -0.02451 -0.00828 -0.00313
O8 0.00063 0.00085 -0.00018
O9 0.00103 -0.00160 -0.00163
O10 0.00673 -0.00627 -0.00265
O11 -0.00003 0.00110 0.00075
O12 -0.00043 0.00003 -0.00096
O13 -0.00128 0.00232 -0.00207
O14 -0.00027 0.00074 0.00008
O15 0.00012 0.00285 0.00101
O16 -0.00044 0.00006 -0.00059
O17 -0.00216 0.00550 0.00037
O18 0.00013 0.00039 0.00026
O19 0.00100 0.00333 -0.00006
O20 0.00045 -0.00108 0.00135
O21 0.00051 0.00068 0.00005
O22 -0.00018 0.00124 0.00047
O23 -0.00074 -0.00093 -0.00077
O24 0.00004 0.00005 -0.00075
Na1 0.00008 -0.00018 0.00022
Na2 0.00030 -0.00019 -0.00060
Na3 -0.00051 -0.00040 -0.00001
P1 -0.00047 -0.00201 -0.00111
V1 0.00224 -0.00490 -0.00030
V2 -0.01579 0.07551 -0.00098
As1 0.00091 0.00211 0.00226
Nb1 0.00020 -0.00127 0.00192
Nb2 0.00021 0.00227 -0.00031
Cs1 0.00077 0.00483 -0.00358
Cs2 0.00007 0.00390 -0.00195
Cs3 -0.00005 0.00004 0.00009
Cs4 0.00115 -0.00027 -0.00295
Cs5 -0.00086 0.00452 -0.00030
Cs6 -0.00006 0.00036 0.00056
Cs7 0.00045 0.00209 0.00007
Cs8 0.00014 0.00059 -0.00069
Cs9 0.00002 -0.00006 -0.00003
Cs10 0.00011 0.00004 0.00001
Cs11 0.00016 -0.00013 0.00067
Cs12 0.00000 0.00006 0.00055
Cs13 -0.00014 -0.00062 0.00046
Cs14 -0.00158 -0.00305 -0.00032
Cs15 0.00017 -0.00039 -0.00033

O2 moved by -0.00022 -0.01500 0.00002; energy -123985.952999
O1 -0.00075 0.00011 -0.00019
O2 -0.01867 0.06947 -0.01029
O3 0.00030 0.00030 0.00035
O4 0.00040 0.00046 -0.00096
O5 -0.01545 0.01115 -0.00569
O6 0.00001 0.00158 -0.00002
O7 0.02390 0.00818 0.00342
O8 -0.00064 -0.00091 0.00102
O9 -0.00061 0.00124 0.00085
O10 -0.00665 0.00632 0.00334
O11 0.00048 -0.00092 -0.00016
O12 -0.00053 0.00046 -0.00039
O13 0.00122 -0.00213 0.00058
O14 0.00003 -0.00100 -0.00017
O15 -0.00002 -0.00274 0.00012
O16 -0.00014 -0.00012 -0.00035
O17 0.00233 -0.00547 -0.00055
O18 -0.00011 -0.00013 0.00057
O19 -0.00117 -0.00351 -0.00016
O20 -0.00048 0.00091 -0.00018
O21 -0.00040 -0.00067 -0.00053
O22 0.00000 -0.00077 -0.00017
O23 0.00029 0.00129 0.00097
O24 -0.00020 0.00012 -0.00024
Na1 0.00006 -0.00012 0.00002
Na2 0.00006 0.00058 -0.00018
Na3 -0.00032 0.00002 -0.00044
P1 0.00002 0.00105 -0.00082
V1 -0.00151 0.00470 0.00040
V2 0.01798 -0.07610 0.00074
As1 0.00140 -0.00051 0.00079
Nb1 0.00027 0.00061 0.00006
Nb2 0.00001 -0.00203 -0.00041
Cs1 -0.00087 -0.00449 0.00365
Cs2 -0.00022 -0.00387 0.00161
Cs3 -0.00001 -0.00001 -0.00010
Cs4 -0.00115 0.00000 0.00329
Cs5 0.00071 -0.00414 -0.00020
Cs6 -0.00028 -0.00046 0.00000
Cs7 -0.00033 -0.00190 -0.00018
Cs8 -0.00023 -0.00093 -0.00006
Cs9 -0.00005 -0.00013 0.00063
Cs10 0.00011 0.00006 0.00005
Cs11 -0.00032 0.00020 0.00002
Cs12 0.00001 -0.00001 -0.00029
Cs13 0.00021 0.00046 0.00001
Cs14 0.00127 0.00297 0.00067
Cs15 0.00007 0.00088 -0.00033

O2 moved by 0.00408 0.00001 0.01444; energy -123985.952627
O1 -0.00073 -0.00034 0.00111
O2 -0.15831 0.01667 -0.07897
O3 0.00112 0.00078 0.00335
O4 -0.00017 -0.00043 0.00116
O5 -0.00562 0.01702 -0.02359
O6 0.00269 0.00038 0.00419
O7 -0.00095 -0.02050 -0.00958
O8 -0.00170 0.00023 0.00103
O9 -0.00067 0.00027 0.00164
O10 0.03058 0.00131 0.01002
O11 -0.00156 0.00006 -0.00076
O12 -0.00029 -0.00007 0.00140
O13 0.00130 -0.00074 0.00198
O14 0.00098 0.00074 -0.00316
O15 -0.00302 -0.00067 0.00403
O16 0.00026 0.00026 0.00087
O17 0.00077 -0.00075 -0.00418
O18 -0.00118 -0.00037 0.00181
O19 0.00097 0.00029 -0.00237
O20 0.00197 0.00044 0.00059
O21 0.00011 0.00003 0.00119
O22 0.00077 -0.00071 -0.00203
O23 0.00141 -0.00025 0.00080
O24 -0.00077 0.00073 0.00158
Na1 -0.00003 -0.00016 -0.00098
Na2 -0.00143 0.00069 0.00149
Na3 -0.00134 -0.00081 0.00134
P1 0.00460 -0.00038 -0.00160
V1 -0.00133 0.00031 0.00442
V2 0.13277 -0.00678 0.08620
As1 0.00147 0.00082 -0.00157
Nb1 0.00002 -0.00070 -0.00256
Nb2 -0.00487 -0.00047 -0.00451
Cs1 0.00057 -0.00356 0.00573
Cs2 0.00151 -0.00277 0.00434
Cs3 0.00001 0.00000 -0.00151
Cs4 0.00282 -0.00241 0.00016
Cs5 0.00157 0.00199 0.00288
Cs6 -0.00025 0.00008 -0.00143
Cs7 -0.00326 0.00016 0.00163
Cs8 0.00213 -0.00024 -0.00107
Cs9 -0.00133 -0.00102 -0.00083
Cs10 0.00021 0.00011 -0.00177
Cs11 -0.00137 0.00111 -0.00032
Cs12 -0.00002 -0.00002 -0.00182
Cs13 0.00027 -0.00002 -0.00071
Cs14 0.00023 -0.00058 0.00166
Cs15 -0.00088 0.00033 -0.00121

O2 moved by -0.00408 -0.00001 -0.01444; energy -123985.952623
O1 -0.00052 -0.00007 -0.00195
O2 0.16168 -0.01690 0.07793
O3 -0.00067 -0.00042 -0.00312
O4 0.00008 -0.00026 -0.00228
O5 0.00592 -0.01691 0.02408
O6 -0.00249 -0.00059 -0.00406
O7 0.00095 0.02047 0.00982
O8 0.00169 -0.00031 -0.00019
O9 0.00107 -0.00062 -0.00239
O10 -0.03140 -0.00146 -0.00976
O11 0.00200 0.00011 0.00134
O12 -0.00067 0.00057 -0.00273
O13 -0.00132 0.00091 -0.00343
O14 -0.00125 -0.00101 0.00309
O15 0.00313 0.00077 -0.00291
O16 -0.00084 -0.00032 -0.00181
O17 -0.00065 0.00084 0.00398
O18 0.00120 0.00062 -0.00097
O19 -0.00116 -0.00045 0.00214
O20 -0.00199 -0.00058 0.00056
O21 0.00001 -0.00002 -0.00165
O22 -0.00098 0.00115 0.00228
O23 -0.00185 0.00059 -0.00060
O24 0.00062 -0.00055 -0.00257
Na1 0.00018 -0.00014 0.00121
Na2 0.00180 -0.00031 -0.00225
Na3 0.00053 0.00044 -0.00178
P1 -0.00505 -0.00057 -0.00033
V1 0.00214 -0.00050 -0.00431
V2 -0.13553 0.00699 -0.08526
As1 0.00085 0.00077 0.00459
Nb1 0.00043 0.00005 0.00451
Nb2 0.00503 0.00071 0.00376
Cs1 -0.00068 0.00392 -0.00554
Cs2 -0.00167 0.00276 -0.00470
Cs3 -0.00006 0.00002 0.00149
Cs4 -0.00282 0.00211 0.00006
Cs5 -0.00175 -0.00182 -0.00350
Cs6 -0.00011 -0.00018 0.00198
Cs7 0.00345 0.00002 -0.00175
Cs8 -0.00221 -0.00011 0.00030
Cs9 0.00132 0.00085 0.00145
Cs10 0.00002 -0.00002 0.00183
Cs11 0.00122 -0.00105 0.00101
Cs12 0.00002 0.00008 0.00207
Cs13 -0.00020 -0.00013 0.00117
Cs14 -0.00059 0.00047 -0.00131
Cs15 0.00112 0.00016 0.00056

O3 moved by 0.01500 -0.00002 0.00001; energy -123985.952804
O1 0.00262 0.00003 -0.00006
O2 0.00121 -0.00016 0.00083
O3 -0.09552 -0.04561 -0.11812
O4 0.00104 -0.00142 0.00082
O5 -0.00023 -0.00031 -0.00008
O6 0.01215 0.00383 0.01764
O7 -0.00020 0.00023 0.00028
O8 0.00124 -0.00047 -0.00114
O9 0.00021 -0.00002 0.00186
O10 0.00014 0.00011 0.00114
O11 0.00035 0.00024 -0.00103
O12 0.00755 -0.00090 0.00604
O13 0.00010 -0.00008 0.00030
O14 -0.00053 -0.00048 0.00125
O15 0.00261 -0.00059 0.00035
O16 -0.00183 -0.00077 -0.00185
O17 0.00008 0.00005 0.00060
O18 0.00356 0.00194 -0.00188
O19 -0.00005 -0.00033 0.00065
O20 -0.01556 -0.01729 0.00391
O21 -0.00103 -0.00007 0.00009
O22 0.00003 0.00066 0.00118
O23 -0.01424 0.01782 -0.00486
O24 -0.00320 0.00204 0.00160
Na1 0.01460 0.00911 0.00492
Na2 0.00115 0.00052 -0.00072
Na3 0.00082 -0.00039 -0.00039
P1 -0.00402 -0.00091 0.00258
V1 0.00040 0.00010 -0.00147
V2 -0.00089 -0.00018 -0.00082
As1 -0.00242 0.00269 -0.00458
Nb1 0.00289 -0.00049 -0.00037
Nb2 0.09124 0.02891 0.09118
Cs1 -0.00011 0.00000 -0.00061
Cs2 -0.00117 -0.00049 -0.00112
Cs3 0.00206 0.00162 0.00053
Cs4 0.00002 -0.00001 -0.00058
Cs5 -0.00120 0.00063 -0.00136
Cs6 0.00255 0.00027 -0.00203
Cs7 0.00032 -0.00015 -0.00127
Cs8 -0.00456 0.00095 0.00245
Cs9 -0.00006 0.00005 -0.00018
Cs10 -0.00104 0.00194 0.00229
Cs11 -0.00003 -0.00009 -0.00021
Cs12 -0.00212 -0.00164 0.00171
Cs13 -0.00084 -0.00020 -0.00029
Cs14 -0.00018 -0.00008 -0.00021
Cs15 0.00215 -0.00055 0.00109

O3 moved by -0.01500 0.00002 -0.00001; energy -123985.952806
O1 -0.00384 -0.00044 -0.00077
O2 -0.00038 0.00003 -0.00059
O3 0.09418 0.04531 0.11877
O4 -0.00113 0.00070 -0.00193
O5 0.00033 0.00043 0.00068
O6 -0.01179 -0.00418 -0.01805
O7 0.00002 -0.00006 0.00005
O8 -0.00123 0.00039 0.00196
O9 0.00018 -0.00033 -0.00259
O10 -0.00015 -0.00026 -0.00091
O11 0.00011 -0.00006 0.00161
O12 -0.00843 0.00138 -0.00729
O13 -0.00013 0.00026 -0.00177
O14 0.00025 0.00020 -0.00130
O15 -0.00245 0.00072 0.00072
O16 0.00127 0.00071 0.00091
O17 0.00004 0.00003 -0.00076
O18 -0.00352 -0.00165 0.00268
O19 -0.00015 0.00017 -0.00085
O20 0.01542 0.01707 -0.00256
O21 0.00114 0.00007 -0.00057
O22 -0.00025 -0.00021 -0.00087
O23 0.01367 -0.01732 0.00514
O24 0.00303 -0.00189 -0.00262
Na1 -0.01367 -0.00848 -0.00425
Na2 -0.00074 -0.00015 -0.00008
Na3 -0.00160 0.00003 -0.00010
P1 0.00349 -0.00007 -0.00447
V1 0.00043 -0.00030 0.00153
V2 0.00040 0.00009 0.00043
As1 0.00474 -0.00106 0.00755
Nb1 -0.00245 -0.00016 0.00235
Nb2 -0.08994 -0.02893 -0.09266
Cs1 -0.00006 0.00011 0.00095
Cs2 0.00093 0.00077 0.00049
Cs3 -0.00205 -0.00164 -0.00050
Cs4 -0.00005 -0.00019 0.00094
Cs5 0.00095 -0.00063 0.00061
Cs6 -0.00289 -0.00037 0.00257
Cs7 -0.00010 0.00032 0.00113
Cs8 0.00446 -0.00129 -0.00321
Cs9 0.00006 -0.00022 0.00079
Cs10 0.00108 -0.00178 -0.00219
Cs11 -0.00010 0.00014 0.00090
Cs12 0.00212 0.00171 -0.00144
Cs13 0.00092 0.00004 0.00075
Cs14 -0.00018 -0.00001 0.00056
Cs15 -0.00189 0.00105 -0.00173

O3 moved by 0.00022 0.01500 -0.00002; energy -123985.952874
O1 -0.00078 -0.00131 0.00029
O2 0.00073 -0.00019 0.00067
O3 -0.04698 -0.08560 -0.10706
O4 -0.00069 -0.00193 -0.00138
O5 -0.00036 -0.00023 0.00096
O6 0.01647 -0.00491 -0.00205
O7 -0.00022 0.00003 0.00055
O8 -0.00074 0.00289 0.00053
O9 0.00032 -0.00052 0.00029
O10 0.00017 0.00009 0.00136
O11 0.00031 0.00044 -0.00100
O12 0.00007 -0.00314 0.00060
O13 0.00039 -0.00026 0.00135
O14 -0.00046 -0.00034 0.00093
O15 -0.00055 0.00156 -0.00104
O16 -0.00160 0.00089 -0.00027
O17 0.00002 0.00013 0.00043
O18 0.00178 0.00417 -0.00173
O19 -0.00002 -0.00043 0.00050
O20 -0.01445 -0.02350 -0.00074
O21 0.00095 0.00352 -0.00222
O22 0.00001 0.00088 0.00043
O23 0.00242 0.00862 0.01477
O24 -0.00136 0.00876 0.00731
Na1 0.00994 0.01302 0.00475
Na2 0.00056 0.00085 -0.00057
Na3 0.00029 -0.00132 -0.00068
P1 -0.00051 -0.00478 0.00246
V1 0.00051 0.00018 -0.00092
V2 -0.00037 0.00008 -0.00148
As1 0.00142 0.00326 -0.00004
Nb1 0.00281 -0.00573 -0.00324
Nb2 0.03077 0.08659 0.08491
Cs1 -0.00020 0.00016 -0.00053
Cs2 -0.00074 -0.00095 -0.00102
Cs3 0.00033 0.00175 0.00207
Cs4 -0.00011 -0.00014 -0.00026
Cs5 -0.00033 0.00073 -0.00033
Cs6 0.00021 0.00286 -0.00176
Cs7 0.00016 -0.00003 -0.00135
Cs8 -0.00095 0.00171 0.00051
Cs9 0.00014 -0.00016 -0.00008
Cs10 0.00181 0.00161 0.00045
Cs11 0.00005 0.00009 -0.00035
Cs12 -0.00140 -0.00156 0.00160
Cs13 -0.00010 -0.00100 -0.00017
Cs14 -0.00017 -0.00016 -0.00023
Cs15 0.00047 -0.00664 0.00283

O3 moved by -0.00022 -0.01500 0.00002; energy -123985.952877
O1 -0.00048 0.00090 -0.00114
O2 0.00009 0.00006 -0.00042
O3 0.04646 0.08429 0.10726
O4 0.00060 0.00125 0.00027
O5 0.00046 0.00035 -0.00033
O6 -0.01600 0.00467 0.00209
O7 0.00004 0.00013 -0.00022
O8 0.00075 -0.00295 0.00028
O9 0.00008 0.00016 -0.00106
O10 -0.00017 -0.00024 -0.00112
O11 0.00016 -0.00027 0.00157
O12 -0.00105 0.00364 -0.00197
O13 -0.00041 0.00042 -0.00279
O14 0.00018 0.00006 -0.00098
O15 0.00069 -0.00144 0.00211
O16 0.00099 -0.00095 -0.00068
O17 0.00009 -0.00005 -0.00058
O18 -0.00171 -0.00390 0.00253
O19 -0.00019 0.00026 -0.00071
O20 0.01444 0.02324 0.00201
O21 -0.00084 -0.00350 0.00176
O22 -0.00023 -0.00043 -0.00015
O23 -0.00306 -0.00797 -0.01491
O24 0.00119 -0.00850 -0.00819
Na1 -0.00892 -0.01268 -0.00412
Na2 -0.00015 -0.00046 -0.00023
Na3 -0.00109 0.00095 0.00020
P1 -0.00002 0.00380 -0.00435
V1 0.00033 -0.00037 0.00099
V2 -0.00012 -0.00017 0.00107
As1 0.00091 -0.00169 0.00309
Nb1 -0.00231 0.00506 0.00515
Nb2 -0.03074 -0.08534 -0.08584
Cs1 0.00002 -0.00005 0.00086
Cs2 0.00051 0.00122 0.00039
Cs3 -0.00025 -0.00200 -0.00201
Cs4 0.00008 -0.00007 0.00062
Cs5 0.00010 -0.00071 -0.00044
Cs6 -0.00056 -0.00296 0.00229
Cs7 0.00006 0.00019 0.00122
Cs8 0.00084 -0.00206 -0.00129
Cs9 -0.00014 -0.00001 0.00069
Cs10 -0.00162 -0.00146 -0.00036
Cs11 -0.00019 -0.00003 0.00105
Cs12 0.00142 0.00161 -0.00132
Cs13 0.00018 0.00086 0.00062
Cs14 -0.00019 0.00007 0.00058
Cs15 -0.00021 0.00711 -0.00344

O3 moved by 0.00408 0.00001 0.01444; energy -123985.950451
O1 -0.00103 -0.00091 0.00144
O2 0.00224 -0.00035 0.00309
O3 -0.13533 -0.10996 -0.38227
O4 0.00070 -0.00274 0.00088
O5 -0.00185 -0.00134 0.00361
O6 0.05246 -0.00269 -0.00765
O7 -0.00080 0.00091 0.00268
O8 0.00030 0.00154 -0.00435
O9 0.00125 0.00024 0.00371
O10 0.00078 0.00084 0.00804
O11 -0.00104 -0.00107 -0.00321
O12 0.00801 -0.00158 0.00302
O13 0.00090 0.00003 0.00504
O14 -0.00200 -0.00169 0.00580
O15 0.00180 0.00064 -0.00345
O16 -0.00381 0.00026 -0.00143
O17 0.00051 0.00003 0.00273
O18 0.00258 0.00261 -0.00691
O19 0.00017 -0.00143 0.00356
O20 -0.01694 -0.02998 0.03136
O21 -0.00119 -0.00376 0.00103
O22 0.00101 0.00216 0.00482
O23 -0.02147 0.04931 -0.00155
O24 -0.00205 0.00904 0.00292
Na1 0.00529 0.00323 0.00871
Na2 0.00274 0.00265 -0.00338
Na3 0.00275 -0.00225 -0.00217
P1 -0.00270 -0.00283 0.00825
V1 -0.00013 0.00084 -0.00687
V2 -0.00084 -0.00027 -0.00772
As1 -0.00064 0.00422 -0.00459
Nb1 0.00516 -0.00185 -0.00481
Nb2 0.10638 0.08204 0.33543
Cs1 -0.00076 -0.00022 -0.00404
Cs2 -0.00268 -0.00243 -0.00286
Cs3 -0.00010 0.00272 0.00783
Cs4 -0.00051 0.00056 -0.00343
Cs5 -0.00276 0.00234 -0.00334
Cs6 0.00100 0.00165 0.00202
Cs7 0.00025 -0.00101 -0.00499
Cs8 -0.00124 0.00023 0.00355
Cs9 0.00060 0.00083 -0.00279
Cs10 0.00176 0.00018 0.00744
Cs11 0.00079 -0.00055 -0.00335
Cs12 0.00082 0.00049 0.00584
Cs13 -0.00101 -0.00078 -0.00091
Cs14 0.00000 -0.00031 -0.00215
Cs15 0.00063 0.00049 0.00547

O3 moved by -0.00408 -0.00001 -0.01444; energy -123985.950317
O1 -0.00024 0.00050 -0.00234
O2 -0.00143 0.00022 -0.00286
O3 0.14407 0.11904 0.40706
O4 -0.00079 0.00205 -0.00204
O5 0.00196 0.00147 -0.00298
O6 -0.05343 0.00259 0.00810
O7 0.00063 -0.00073 -0.00235
O8 -0.00029 -0.00164 0.00524
O9 -0.00082 -0.00060 -0.00452
O10 -0.00080 -0.00100 -0.00783
O11 0.00152 0.00126 0.00387
O12 -0.00894 0.00212 -0.00445
O13 -0.00094 0.00017 -0.00657
O14 0.00174 0.00142 -0.00589
O15 -0.00166 -0.00055 0.00460
O16 0.00323 -0.00033 0.00045
O17 -0.00040 0.00005 -0.00290
O18 -0.00259 -0.00241 0.00781
O19 -0.00039 0.00130 -0.00380
O20 0.01734 0.03053 -0.03069
O21 0.00130 0.00373 -0.00154
O22 -0.00123 -0.00172 -0.00454
O23 0.02160 -0.05005 0.00205
O24 0.00192 -0.00889 -0.00402
Na1 -0.00462 -0.00300 -0.00833
Na2 -0.00237 -0.00230 0.00259
Na3 -0.00359 0.00191 0.00169
P1 0.00221 0.00192 -0.01031
V1 0.00096 -0.00107 0.00698
V2 0.00035 0.00018 0.00733
As1 0.00297 -0.00263 0.00773
Nb1 -0.00472 0.00121 0.00688
Nb2 -0.11493 -0.09073 -0.36158
Cs1 0.00058 0.00032 0.00439
Cs2 0.00249 0.00276 0.00224
Cs3 0.00011 -0.00282 -0.00780
Cs4 0.00047 -0.00075 0.00381
Cs5 0.00256 -0.00238 0.00258
Cs6 -0.00139 -0.00174 -0.00082
Cs7 -0.00004 0.00120 0.00493
Cs8 0.00124 -0.00061 -0.00440
Cs9 -0.00059 -0.00099 0.00344
Cs10 -0.00162 -0.00005 -0.00736
Cs11 -0.00091 0.00059 0.00407
Cs12 -0.00085 -0.00045 -0.00558
Cs13 0.00109 0.00063 0.00140
Cs14 -0.00036 0.00022 0.00251
Cs15 -0.00038 0.00011 -0.00621

O4 moved by 0.01500 -0.00002 0.00001; energy -123985.952918
O1 0.01231 0.03123 -0.00057
O2 0.00171 -0.00052 -0.00038
O3 0.00131 -0.00048 0.00058
O4 -0.07991 -0.07119 -0.00647
O5 -0.00011 -0.00015 0.00073
O6 0.00128 0.00027 -0.00075
O7 0.00004 0.00018 0.00038
O8 -0.00173 0.00042 0.00102
O9 -0.01105 -0.01194 -0.00371
O10 0.00265 0.00129 0.00250
O11 -0.00002 0.00016 0.00061
O12 -0.01234 -0.00677 0.00227
O13 0.00170 0.00016 -0.00099
O14 -0.00236 -0.00114 0.00148
O15 -0.00108 0.00011 -0.00016
O16 0.00321 -0.00083 -0.00033
O17 -0.00118 0.00093 -0.00085
O18 -0.00099 0.00048 0.00115
O19 -0.00050 -0.00004 0.00004
O20 -0.00003 -0.00016 0.00086
O21 0.00670 0.00241 -0.00095
O22 -0.00008 0.00031 0.00043
O23 0.00101 -0.00084 0.00133
O24 0.00134 0.00035 -0.00116
Na1 -0.00031 0.00006 -0.00014
Na2 0.00024 0.00020 -0.00058
Na3 -0.00031 -0.00023 -0.00065
P1 0.00167 -0.00102 -0.00167
V1 0.00184 -0.00018 -0.00093
V2 -0.00147 0.00001 -0.00171
As1 0.07392 0.05737 -0.00276
Nb1 -0.00648 -0.00251 0.00213
Nb2 -0.00190 0.00091 -0.00058
Cs1 -0.00054 0.00045 0.00091
Cs2 -0.00017 0.00013 -0.00002
Cs3 0.00467 0.00076 0.00305
Cs4 0.00094 -0.00079 0.00116
Cs5 -0.00016 0.00002 -0.00032
Cs6 -0.00622 0.00186 0.00023
Cs7 0.00050 0.00003 -0.00026
Cs8 0.00037 -0.00008 -0.00068
Cs9 0.00771 -0.00027 0.00410
Cs10 0.00032 -0.00097 0.00169
Cs11 0.00028 -0.00088 -0.00111
Cs12 0.00187 0.00100 0.00170
Cs13 0.00268 -0.00005 0.00017
Cs14 -0.00083 0.00008 -0.00018
Cs15 -0.00046 -0.00007 -0.00055

O4 moved by -0.01500 0.00002 -0.00001; energy -123985.952917
O1 -0.01328 -0.03097 -0.00029
O2 -0.00089 0.00040 0.00062
O3 -0.00086 0.00085 -0.00038
O4 0.08029 0.07165 0.00510
O5 0.00022 0.00028 -0.00010
O6 -0.00112 -0.00047 0.00082
O7 -0.00022 0.00000 -0.00005
O8 0.00175 -0.00051 -0.00019
O9 0.01156 0.01138 0.00288
O10 -0.00265 -0.00142 -0.00225
O11 0.00049 0.00001 0.00000
O12 0.01145 0.00706 -0.00351
O13 -0.00172 0.00000 -0.00048
O14 0.00207 0.00086 -0.00154
O15 0.00122 -0.00001 0.00125
O16 -0.00381 0.00076 -0.00063
O17 0.00130 -0.00086 0.00069
O18 0.00102 -0.00024 -0.00030
O19 0.00029 -0.00013 -0.00027
O20 -0.00002 0.00000 0.00032
O21 -0.00662 -0.00247 0.00047
O22 -0.00014 0.00014 -0.00014
O23 -0.00149 0.00121 -0.00113
O24 -0.00147 -0.00020 0.00015
Na1 0.00041 -0.00034 0.00036
Na2 0.00015 0.00017 -0.00021
Na3 -0.00049 -0.00013 0.00018
P1 -0.00217 0.00009 -0.00029
V1 -0.00102 -0.00001 0.00102
V2 0.00098 -0.00012 0.00131
As1 -0.07273 -0.05695 0.00588
Nb1 0.00694 0.00193 -0.00015
Nb2 0.00215 -0.00069 -0.00014
Cs1 0.00035 -0.00033 -0.00054
Cs2 -0.00005 0.00015 -0.00060
Cs3 -0.00487 -0.00079 -0.00330
Cs4 -0.00105 0.00057 -0.00069
Cs5 -0.00007 -0.00002 -0.00043
Cs6 0.00587 -0.00200 0.00034
Cs7 -0.00028 0.00014 0.00014
Cs8 -0.00048 -0.00028 -0.00012
Cs9 -0.00732 0.00002 -0.00310
Cs10 -0.00007 0.00107 -0.00163
Cs11 -0.00040 0.00093 0.00182
Cs12 -0.00176 -0.00096 -0.00153
Cs13 -0.00259 -0.00011 0.00029
Cs14 0.00047 -0.00016 0.00053
Cs15 0.00071 0.00056 -0.00010

O4 moved by 0.00022 0.01500 -0.00002; energy -123985.950083
O1 0.02329 0.01235 0.00006
O2 0.00035 -0.00089 0.00005
O3 -0.00083 -0.00142 -0.00209
O4 -0.07731 -0.46300 0.02528
O5 0.00017 -0.00008 -0.00001
O6 0.00039 -0.00104 -0.00011
O7 0.00000 -0.00074 0.00039
O8 -0.00038 0.00092 0.00135
O9 -0.00604 0.03226 0.01724
O10 -0.00046 -0.00250 -0.00127
O11 0.00018 0.00051 0.00042
O12 -0.00393 0.02371 -0.02262
O13 0.00044 0.00261 -0.00275
O14 -0.00016 0.00165 -0.00315
O15 -0.00039 0.00117 0.00012
O16 -0.00424 0.00372 -0.00010
O17 0.00041 0.00085 -0.00026
O18 -0.00009 0.00251 0.00055
O19 -0.00023 0.00199 0.00066
O20 -0.00015 0.00014 0.00040
O21 0.00240 -0.00064 -0.00006
O22 -0.00022 0.00021 -0.00017
O23 0.00053 -0.00167 0.00123
O24 0.00047 0.00316 0.00101
Na1 0.00225 -0.00344 0.00106
Na2 0.00023 -0.00002 -0.00037
Na3 -0.00036 -0.00008 -0.00035
P1 0.00026 -0.00206 -0.00110
V1 -0.00025 -0.00248 0.00191
V2 -0.00030 0.00094 0.00070
As1 0.06340 0.38705 -0.01927
Nb1 0.00066 -0.00429 0.00156
Nb2 0.00009 0.00246 0.00101
Cs1 0.00129 -0.00188 -0.00200
Cs2 -0.00015 0.00026 -0.00033
Cs3 0.00158 0.00353 -0.00005
Cs4 -0.00052 0.00269 0.00144
Cs5 -0.00017 -0.00016 -0.00038
Cs6 0.00029 0.00132 0.00065
Cs7 0.00004 0.00059 -0.00024
Cs8 0.00002 0.00051 0.00098
Cs9 -0.00013 0.00460 -0.00069
Cs10 -0.00143 -0.00308 0.00200
Cs11 -0.00112 -0.00221 -0.00183
Cs12 0.00043 0.00340 -0.00102
Cs13 -0.00007 -0.00225 0.00030
Cs14 -0.00019 -0.00060 0.00045
Cs15 -0.00002 -0.00052 -0.00053

O4 moved by -0.00022 -0.01500 0.00002; energy -123985.950284
O1 -0.02392 -0.01256 -0.00093
O2 0.00046 0.00074 0.00019
O3 0.00126 0.00175 0.00227
O4 0.06943 0.42432 -0.02381
O5 -0.00007 0.00021 0.00062
O6 -0.00023 0.00081 0.00018
O7 -0.00017 0.00090 -0.00006
O8 0.00038 -0.00097 -0.00050
O9 0.00622 -0.03173 -0.01737
O10 0.00044 0.00231 0.00146
O11 0.00030 -0.00032 0.00018
O12 0.00289 -0.02264 0.02056
O13 -0.00048 -0.00240 0.00128
O14 -0.00010 -0.00189 0.00310
O15 0.00053 -0.00104 0.00096
O16 0.00375 -0.00376 -0.00085
O17 -0.00031 -0.00075 0.00010
O18 0.00013 -0.00222 0.00025
O19 0.00002 -0.00213 -0.00087
O20 0.00010 -0.00030 0.00078
O21 -0.00227 0.00073 -0.00042
O22 0.00000 0.00024 0.00046
O23 -0.00100 0.00201 -0.00101
O24 -0.00067 -0.00296 -0.00201
Na1 -0.00209 0.00315 -0.00080
Na2 0.00016 0.00039 -0.00043
Na3 -0.00044 -0.00028 -0.00013
P1 -0.00078 0.00106 -0.00081
V1 0.00109 0.00225 -0.00184
V2 -0.00019 -0.00101 -0.00107
As1 -0.05351 -0.34864 0.01980
Nb1 -0.00020 0.00353 0.00040
Nb2 0.00016 -0.00218 -0.00172
Cs1 -0.00144 0.00198 0.00231
Cs2 -0.00007 0.00003 -0.00030
Cs3 -0.00163 -0.00349 0.00002
Cs4 0.00049 -0.00293 -0.00104
Cs5 -0.00006 0.00016 -0.00038
Cs6 -0.00066 -0.00137 -0.00009
Cs7 0.00018 -0.00041 0.00012
Cs8 -0.00013 -0.00085 -0.00175
Cs9 0.00010 -0.00476 0.00130
Cs10 0.00163 0.00316 -0.00190
Cs11 0.00097 0.00227 0.00251
Cs12 -0.00043 -0.00337 0.00127
Cs13 0.00009 0.00152 0.00020
Cs14 -0.00017 0.00050 -0.00009
Cs15 0.00027 0.00100 -0.00013

O4 moved by 0.00408 0.00001 0.01444; energy -123985.952933
O1 0.00224 0.00800 -0.01325
O2 0.00075 0.00020 0.00171
O3 0.00184 -0.00081 0.00132
O4 -0.02703 0.00452 -0.07265
O5 -0.00072 -0.00107 0.00306
O6 0.00045 -0.00058 0.00134
O7 -0.00037 0.00112 0.00154
O8 -0.00111 0.00131 0.00322
O9 -0.00454 0.02119 -0.00674
O10 0.00116 0.00281 0.00472
O11 0.00068 0.00083 0.00316
O12 -0.00272 -0.03046 0.00151
O13 -0.00060 -0.00020 -0.00499
O14 -0.00129 -0.00266 0.00359
O15 -0.00068 0.00087 0.00188
O16 0.00023 -0.00048 -0.00337
O17 -0.00005 -0.00040 0.00151
O18 -0.00083 0.00039 0.00233
O19 -0.00002 -0.00086 0.00081
O20 -0.00044 -0.00101 0.00322
O21 0.00266 0.00086 -0.00530
O22 0.00091 0.00095 0.00316
O23 0.00087 -0.00099 0.00330
O24 0.00186 -0.00046 -0.00396
Na1 -0.00142 0.00111 0.00031
Na2 0.00016 0.00035 -0.00190
Na3 -0.00045 -0.00023 -0.00219
P1 0.00078 -0.00268 -0.00492
V1 0.00039 0.00074 -0.00430
V2 -0.00001 -0.00044 -0.00500
As1 0.01662 -0.00205 0.06664
Nb1 -0.00189 -0.00030 0.00836
Nb2 -0.00066 0.00217 -0.00381
Cs1 0.00061 -0.00069 -0.00061
Cs2 -0.00005 0.00018 -0.00249
Cs3 0.00572 0.00053 0.00843
Cs4 -0.00010 0.00047 0.00233
Cs5 -0.00011 -0.00006 -0.00216
Cs6 -0.00182 0.00046 0.00324
Cs7 0.00007 -0.00027 -0.00184
Cs8 0.00016 0.00008 -0.00271
Cs9 0.00729 -0.00145 0.00730
Cs10 0.00136 0.00046 0.00099
Cs11 -0.00071 -0.00062 0.00026
Cs12 0.00077 -0.00050 0.00229
Cs13 0.00056 -0.00026 0.00350
Cs14 -0.00020 0.00045 -0.00124
Cs15 -0.00026 -0.00046 -0.00154

O4 moved by -0.00408 -0.00001 -0.01444; energy -123985.952948
O1 -0.00366 -0.00856 0.01229
O2 0.00008 -0.00032 -0.00147
O3 -0.00140 0.00118 -0.00111
O4 0.02765 -0.00264 0.07179
O5 0.00083 0.00120 -0.00244
O6 -0.00030 0.00037 -0.00127
O7 0.00019 -0.00094 -0.00121
O8 0.00114 -0.00140 -0.00239
O9 0.00486 -0.02153 0.00579
O10 -0.00116 -0.00293 -0.00448
O11 -0.00021 -0.00066 -0.00255
O12 0.00178 0.03137 -0.00287
O13 0.00059 0.00035 0.00350
O14 0.00101 0.00237 -0.00364
O15 0.00083 -0.00076 -0.00078
O16 -0.00083 0.00040 0.00241
O17 0.00016 0.00048 -0.00167
O18 0.00087 -0.00015 -0.00149
O19 -0.00018 0.00069 -0.00105
O20 0.00039 0.00085 -0.00205
O21 -0.00254 -0.00086 0.00482
O22 -0.00113 -0.00050 -0.00288
O23 -0.00135 0.00137 -0.00313
O24 -0.00202 0.00062 0.00297
Na1 0.00154 -0.00138 -0.00009
Na2 0.00024 0.00002 0.00111
Na3 -0.00036 -0.00013 0.00172
P1 -0.00130 0.00176 0.00298
V1 0.00045 -0.00093 0.00439
V2 -0.00049 0.00033 0.00460
As1 -0.01472 0.00107 -0.06336
Nb1 0.00236 -0.00032 -0.00637
Nb2 0.00092 -0.00196 0.00308
Cs1 -0.00080 0.00081 0.00099
Cs2 -0.00017 0.00011 0.00187
Cs3 -0.00628 -0.00065 -0.00903
Cs4 -0.00004 -0.00071 -0.00182
Cs5 -0.00011 0.00006 0.00140
Cs6 0.00147 -0.00057 -0.00269
Cs7 0.00015 0.00044 0.00172
Cs8 -0.00028 -0.00044 0.00193
Cs9 -0.00680 0.00117 -0.00635
Cs10 -0.00112 -0.00035 -0.00096
Cs11 0.00059 0.00068 0.00048
Cs12 -0.00069 0.00053 -0.00211
Cs13 -0.00049 0.00010 -0.00304
Cs14 -0.00016 -0.00053 0.00159
Cs15 0.00052 0.00096 0.00089

O5 moved by 0.01500 -0.00002 0.00001; energy -123985.952497
O1 -0.00082 -0.00019 -0.00103
O2 0.02813 0.01526 -0.01400
O3 -0.00005 -0.00023 -0.00178
O4 -0.00021 -0.00023 -0.00132
O5 -0.13627 -0.10983 0.10926
O6 0.00232 0.00022 0.00103
O7 -0.01812 0.01748 0.01389
O8 -0.00175 0.00118 -0.00051
O9 0.00056 -0.00043 -0.00096
O10 -0.01560 -0.01405 -0.01774
O11 -0.00096 0.00152 0.00041
O12 -0.00067 0.00041 -0.00167
O13 -0.00045 0.00050 -0.00140
O14 -0.00067 -0.00007 0.00237
O15 -0.00113 0.00011 0.00121
O16 -0.00037 -0.00013 -0.00094
O17 0.00356 -0.00076 -0.00036
O18 -0.00021 0.00021 0.00009
O19 -0.00001 -0.00072 0.00081
O20 0.00149 -0.00143 -0.00143
O21 0.00010 -0.00010 -0.00086
O22 0.00498 0.00597 0.00341
O23 0.00365 -0.00083 -0.00304
O24 0.00025 -0.00014 -0.00133
Na1 0.00009 -0.00002 0.00065
Na2 0.00194 0.00066 -0.00130
Na3 0.00643 0.00271 -0.00367
P1 0.00159 -0.00175 -0.00066
V1 -0.00406 -0.00204 -0.00462
V2 0.12646 0.08345 -0.08198
As1 0.00143 0.00060 0.00266
Nb1 0.00009 -0.00013 0.00226
Nb2 -0.00385 0.00196 0.00277
Cs1 -0.00173 -0.00134 0.00097
Cs2 0.00075 0.00241 -0.00331
Cs3 -0.00001 -0.00007 0.00096
Cs4 -0.00167 0.00097 0.00105
Cs5 -0.00192 -0.00117 -0.00196
Cs6 -0.00028 -0.00013 0.00123
Cs7 0.00033 0.00170 0.00062
Cs8 0.00253 0.00126 0.00057
Cs9 0.00093 0.00039 -0.00034
Cs10 0.00013 0.00017 0.00053
Cs11 0.00112 -0.00055 0.00043
Cs12 0.00003 -0.00005 0.00057
Cs13 0.00000 -0.00010 0.00052
Cs14 0.00246 -0.00266 -0.00200
Cs15 -0.00052 0.00007 0.00001

O5 moved by -0.01500 0.00002 -0.00001; energy -123985.952496
O1 -0.00044 -0.00022 0.00018
O2 -0.02711 -0.01486 0.01373
O3 0.00050 0.00059 0.00201
O4 0.00012 -0.00047 0.00019
O5 0.13631 0.10705 -0.10583
O6 -0.00220 -0.00044 -0.00096
O7 0.01789 -0.01744 -0.01338
O8 0.00176 -0.00125 0.00133
O9 -0.00015 0.00007 0.00019
O10 0.01555 0.01373 0.01811
O11 0.00144 -0.00134 0.00018
O12 -0.00028 0.00009 0.00032
O13 0.00042 -0.00033 -0.00006
O14 0.00041 -0.00022 -0.00246
O15 0.00126 0.00001 -0.00012
O16 -0.00021 0.00007 0.00000
O17 -0.00350 0.00085 0.00020
O18 0.00024 0.00005 0.00074
O19 -0.00020 0.00061 -0.00104
O20 -0.00154 0.00130 0.00266
O21 0.00001 0.00010 0.00039
O22 -0.00522 -0.00560 -0.00315
O23 -0.00413 0.00119 0.00329
O24 -0.00040 0.00031 0.00034
Na1 0.00005 -0.00027 -0.00042
Na2 -0.00157 -0.00030 0.00052
Na3 -0.00742 -0.00339 0.00353
P1 -0.00209 0.00079 -0.00127
V1 0.00492 0.00184 0.00476
V2 -0.12660 -0.08056 0.07863
As1 0.00090 0.00100 0.00039
Nb1 0.00036 -0.00052 -0.00029
Nb2 0.00413 -0.00173 -0.00355
Cs1 0.00159 0.00145 -0.00062
Cs2 -0.00067 -0.00221 0.00277
Cs3 -0.00005 0.00010 -0.00097
Cs4 0.00167 -0.00118 -0.00068
Cs5 0.00173 0.00117 0.00120
Cs6 -0.00007 0.00004 -0.00067
Cs7 -0.00055 -0.00144 -0.00089
Cs8 -0.00267 -0.00161 -0.00133
Cs9 -0.00095 -0.00057 0.00097
Cs10 0.00010 -0.00007 -0.00046
Cs11 -0.00128 0.00060 0.00028
Cs12 -0.00002 0.00011 -0.00031
Cs13 0.00007 -0.00005 -0.00006
Cs14 -0.00285 0.00257 0.00237
Cs15 0.00077 0.00042 -0.00067

O5 moved by 0.00022 0.01500 -0.00002; energy -123985.951815
O1 -0.00073 -0.00025 -0.00145
O2 0.03577 -0.01141 0.00789
O3 -0.00015 -0.00012 -0.00131
O4 -0.00027 -0.00049 -0.00170
O5 -0.11391 -0.22605 0.16488
O6 0.00080 -0.00124 0.00020
O7 0.00099 0.03884 -0.00751
O8 -0.00115 0.00271 -0.00438
O9 0.00064 -0.00048 -0.00164
O10 -0.01578 -0.02195 -0.02909
O11 -0.00054 0.00467 -0.00176
O12 -0.00063 0.00039 -0.00176
O13 -0.00096 0.00097 0.00075
O14 0.00011 -0.00109 0.00341
O15 -0.00170 0.00171 0.00013
O16 0.00007 -0.00007 -0.00126
O17 -0.00108 0.00090 0.00116
O18 0.00046 0.00173 -0.00175
O19 -0.00073 0.00481 0.00047
O20 -0.00074 -0.00079 0.00251
O21 0.00010 -0.00074 -0.00124
O22 0.00697 0.00543 0.00467
O23 0.00154 -0.00341 -0.00250
O24 0.00023 0.00006 -0.00146
Na1 0.00006 -0.00051 0.00069
Na2 0.00208 -0.00371 -0.00194
Na3 0.00231 0.00736 -0.00412
P1 0.00194 -0.00530 0.00288
V1 -0.00221 -0.00526 -0.00607
V2 0.08945 0.20078 -0.12756
As1 0.00116 0.00105 0.00341
Nb1 -0.00041 0.00042 0.00168
Nb2 -0.00048 0.00431 -0.00011
Cs1 -0.00178 -0.00340 0.00188
Cs2 0.00221 0.00346 -0.00117
Cs3 -0.00025 0.00038 0.00138
Cs4 -0.00089 0.00227 0.00050
Cs5 -0.00185 -0.00343 -0.00296
Cs6 -0.00030 -0.00020 0.00166
Cs7 -0.00426 0.00426 -0.00264
Cs8 0.00029 0.00408 0.00057
Cs9 0.00097 0.00155 0.00018
Cs10 0.00015 -0.00028 0.00077
Cs11 0.00128 -0.00248 0.00141
Cs12 0.00019 0.00033 0.00140
Cs13 0.00006 -0.00018 0.00077
Cs14 0.00127 0.00113 -0.00019
Cs15 -0.00029 -0.00071 0.00036

O5 moved by -0.00022 -0.01500 0.00002; energy -123985.951841
O1 -0.00053 -0.00016 0.00058
O2 -0.03469 0.01100 -0.00737
O3 0.00059 0.00047 0.00147
O4 0.00017 -0.00020 0.00056
O5 0.10833 0.22063 -0.15563
O6 -0.00066 0.00102 -0.00014
O7 -0.00098 -0.03810 0.00749
O8 0.00115 -0.00274 0.00523
O9 -0.00023 0.00012 0.00085
O10 0.01540 0.02139 0.02916
O11 0.00101 -0.00452 0.00243
O12 -0.00033 0.00011 0.00039
O13 0.00094 -0.00079 -0.00229
O14 -0.00041 0.00082 -0.00347
O15 0.00185 -0.00159 0.00096
O16 -0.00066 0.00000 0.00030
O17 0.00124 -0.00081 -0.00131
O18 -0.00043 -0.00148 0.00259
O19 0.00052 -0.00501 -0.00067
O20 0.00072 0.00062 -0.00135
O21 0.00002 0.00076 0.00075
O22 -0.00725 -0.00499 -0.00438
O23 -0.00199 0.00378 0.00269
O24 -0.00037 0.00010 0.00043
Na1 0.00008 0.00022 -0.00043
Na2 -0.00166 0.00412 0.00111
Na3 -0.00361 -0.00820 0.00423
P1 -0.00246 0.00431 -0.00489
V1 0.00304 0.00508 0.00615
V2 -0.08384 -0.19429 0.11826
As1 0.00118 0.00053 -0.00033
Nb1 0.00086 -0.00108 0.00035
Nb2 0.00070 -0.00406 -0.00057
Cs1 0.00158 0.00353 -0.00152
Cs2 -0.00236 -0.00326 0.00059
Cs3 0.00019 -0.00036 -0.00137
Cs4 0.00086 -0.00249 -0.00013
Cs5 0.00161 0.00346 0.00218
Cs6 -0.00006 0.00011 -0.00108
Cs7 0.00439 -0.00411 0.00248
Cs8 -0.00038 -0.00435 -0.00117
Cs9 -0.00097 -0.00174 0.00045
Cs10 0.00008 0.00037 -0.00069
Cs11 -0.00140 0.00255 -0.00069
Cs12 -0.00018 -0.00027 -0.00112
Cs13 0.00002 0.00003 -0.00029
Cs14 -0.00161 -0.00168 0.00031
Cs15 0.00054 0.00120 -0.00101

O5 moved by 0.00408 0.00001 0.01444; energy -123985.952365
O1 -0.00008 -0.00037 0.00195
O2 -0.02465 0.01004 -0.01817
O3 -0.00023 0.00070 0.00298
O4 0.00031 -0.00062 0.00188
O5 0.06502 0.12047 -0.17831
O6 0.00254 0.00084 0.00021
O7 0.01063 -0.02163 -0.01593
O8 0.00131 -0.00638 0.00557
O9 -0.00039 0.00036 0.00249
O10 -0.00737 -0.01071 0.02643
O11 0.00007 -0.00281 -0.00192
O12 0.00010 -0.00034 0.00346
O13 0.00056 -0.00074 0.00250
O14 0.00096 0.00083 -0.00168
O15 0.00215 -0.00196 0.00038
O16 0.00014 0.00027 0.00135
O17 0.00009 -0.00051 -0.00236
O18 -0.00046 -0.00087 0.00226
O19 0.00065 -0.00253 -0.00109
O20 -0.00157 0.00165 -0.00282
O21 -0.00032 -0.00001 0.00177
O22 -0.00165 -0.00155 -0.00510
O23 -0.00306 0.00168 0.00177
O24 -0.00113 0.00085 0.00204
Na1 0.00078 -0.00064 -0.00195
Na2 -0.00059 0.00047 0.00336
Na3 -0.00129 -0.00271 0.00826
P1 -0.00208 0.00719 -0.00094
V1 0.00042 0.00187 0.00424
V2 -0.04410 -0.09313 0.16432
As1 0.00045 0.00116 -0.00336
Nb1 0.00045 -0.00066 -0.00340
Nb2 0.00123 -0.00340 -0.00077
Cs1 0.00160 0.00211 -0.00154
Cs2 -0.00265 0.00062 0.00387
Cs3 0.00068 0.00018 -0.00277
Cs4 0.00153 -0.00155 -0.00160
Cs5 -0.00010 0.00062 0.00372
Cs6 0.00002 0.00009 -0.00196
Cs7 0.00471 -0.00166 0.00497
Cs8 -0.00088 -0.00206 0.00024
Cs9 -0.00161 -0.00133 -0.00272
Cs10 -0.00043 -0.00018 -0.00198
Cs11 -0.00140 0.00146 -0.00161
Cs12 -0.00060 0.00014 -0.00236
Cs13 -0.00001 -0.00006 -0.00114
Cs14 -0.00028 0.00406 0.00601
Cs15 0.00054 0.00079 -0.00052

O5 moved by -0.00408 -0.00001 -0.01444; energy -123985.952350
O1 -0.00117 -0.00004 -0.00279
O2 0.02548 -0.01045 0.01859
O3 0.00066 -0.00034 -0.00277
O4 -0.00040 -0.00008 -0.00298
O5 -0.06839 -0.12461 0.18095
O6 -0.00234 -0.00105 -0.00015
O7 -0.01096 0.02172 0.01641
O8 -0.00129 0.00623 -0.00468
O9 0.00079 -0.00071 -0.00323
O10 0.00772 0.01101 -0.02660
O11 0.00039 0.00298 0.00247
O12 -0.00105 0.00083 -0.00476
O13 -0.00058 0.00091 -0.00392
O14 -0.00123 -0.00111 0.00163
O15 -0.00199 0.00206 0.00070
O16 -0.00072 -0.00033 -0.00229
O17 0.00002 0.00059 0.00218
O18 0.00049 0.00113 -0.00142
O19 -0.00086 0.00237 0.00086
O20 0.00151 -0.00179 0.00395
O21 0.00043 0.00001 -0.00223
O22 0.00145 0.00201 0.00536
O23 0.00258 -0.00134 -0.00157
O24 0.00097 -0.00067 -0.00301
Na1 -0.00062 0.00033 0.00216
Na2 0.00098 -0.00010 -0.00412
Na3 0.00022 0.00207 -0.00851
P1 0.00156 -0.00808 -0.00096
V1 0.00039 -0.00208 -0.00415
V2 0.04711 0.09759 -0.16729
As1 0.00187 0.00044 0.00636
Nb1 0.00000 0.00001 0.00533
Nb2 -0.00098 0.00363 0.00007
Cs1 -0.00177 -0.00200 0.00187
Cs2 0.00254 -0.00040 -0.00438
Cs3 -0.00073 -0.00015 0.00273
Cs4 -0.00156 0.00134 0.00194
Cs5 -0.00013 -0.00062 -0.00443
Cs6 -0.00038 -0.00018 0.00251
Cs7 -0.00468 0.00191 -0.00506
Cs8 0.00077 0.00182 -0.00077
Cs9 0.00161 0.00118 0.00334
Cs10 0.00065 0.00027 0.00203
Cs11 0.00127 -0.00142 0.00230
Cs12 0.00060 -0.00008 0.00260
Cs13 0.00009 -0.00009 0.00159
Cs14 -0.00004 -0.00434 -0.00570
Cs15 -0.00029 -0.00031 -0.00013

O6 moved by 0.01500 -0.00002 0.00001; energy -123985.950157
O1 -0.00032 0.00003 -0.00166
O2 0.00099 0.00000 0.00268
O3 0.01212 0.01650 0.05232
O4 0.00117 -0.00006 -0.00051
O5 0.00234 0.00076 0.00216
O6 -0.45324 0.00885 -0.01174
O7 0.00158 -0.00051 0.00098
O8 0.00460 0.00292 0.00012
O9 0.00076 -0.00024 -0.00085
O10 0.00059 0.00015 0.00192
O11 0.00346 0.00007 0.00150
O12 0.00278 0.00030 -0.00208
O13 0.00000 0.00020 -0.00022
O14 0.00005 -0.00008 -0.00070
O15 0.00093 -0.00133 0.00035
O16 -0.00352 -0.00083 -0.00331
O17 -0.00405 0.00048 0.00239
O18 0.00328 0.00014 -0.00098
O19 -0.00111 0.00174 -0.00161
O20 0.01838 0.03665 -0.03787
O21 -0.00102 -0.00104 0.00012
O22 -0.00111 -0.00108 -0.00344
O23 0.01176 -0.05215 -0.01223
O24 -0.00126 0.00236 0.00254
Na1 -0.00471 -0.00230 -0.00068
Na2 -0.00368 -0.00145 0.00164
Na3 -0.00534 0.00089 0.00162
P1 -0.00474 -0.00190 -0.00104
V1 0.00489 -0.00120 0.00216
V2 -0.00282 0.00021 -0.00338
As1 -0.00020 0.00047 0.00284
Nb1 0.00455 -0.00068 -0.00038
Nb2 0.39844 -0.00812 0.00862
Cs1 0.00015 0.00004 -0.00042
Cs2 0.00474 -0.00099 -0.00144
Cs3 -0.00356 0.00181 -0.00203
Cs4 0.00014 -0.00006 -0.00016
Cs5 0.00557 0.00057 -0.00183
Cs6 0.00063 0.00021 -0.00258
Cs7 0.00070 0.00113 0.00292
Cs8 -0.00025 -0.00053 -0.00131
Cs9 0.00001 -0.00005 0.00061
Cs10 0.00417 0.00026 0.00219
Cs11 -0.00022 -0.00001 0.00052
Cs12 0.00239 -0.00166 0.00332
Cs13 -0.00075 -0.00002 0.00043
Cs14 -0.00096 -0.00006 -0.00022
Cs15 0.00170 -0.00035 -0.00122

O6 moved by -0.01500 0.00002 -0.00001; energy -123985.950307
O1 -0.00092 -0.00044 0.00079
O2 -0.00010 -0.00014 -0.00239
O3 -0.01179 -0.01578 -0.05092
O4 -0.00123 -0.00065 -0.00061
O5 -0.00218 -0.00064 -0.00162
O6 0.42304 -0.00851 0.01108
O7 -0.00172 0.00067 -0.00067
O8 -0.00452 -0.00306 0.00072
O9 -0.00034 -0.00011 0.00009
O10 -0.00060 -0.00030 -0.00169
O11 -0.00293 0.00014 -0.00090
O12 -0.00368 0.00020 0.00078
O13 -0.00003 -0.00002 -0.00126
O14 -0.00033 -0.00020 0.00063
O15 -0.00069 0.00142 0.00073
O16 0.00289 0.00075 0.00231
O17 0.00409 -0.00039 -0.00250
O18 -0.00319 0.00014 0.00182
O19 0.00088 -0.00187 0.00138
O20 -0.01846 -0.03599 0.03818
O21 0.00112 0.00102 -0.00059
O22 0.00086 0.00151 0.00368
O23 -0.01232 0.05128 0.01216
O24 0.00108 -0.00215 -0.00350
Na1 0.00482 0.00196 0.00088
Na2 0.00406 0.00177 -0.00238
Na3 0.00451 -0.00120 -0.00206
P1 0.00406 0.00097 -0.00090
V1 -0.00398 0.00097 -0.00206
V2 0.00224 -0.00031 0.00302
As1 0.00248 0.00114 0.00019
Nb1 -0.00402 0.00003 0.00234
Nb2 -0.36664 0.00774 -0.00859
Cs1 -0.00032 0.00007 0.00075
Cs2 -0.00497 0.00121 0.00075
Cs3 0.00349 -0.00174 0.00197
Cs4 -0.00017 -0.00014 0.00052
Cs5 -0.00582 -0.00050 0.00098
Cs6 -0.00096 -0.00031 0.00312
Cs7 -0.00043 -0.00095 -0.00302
Cs8 -0.00094 0.00026 0.00047
Cs9 -0.00001 -0.00011 0.00002
Cs10 -0.00396 -0.00011 -0.00203
Cs11 0.00008 0.00005 0.00019
Cs12 -0.00243 0.00166 -0.00297
Cs13 0.00081 -0.00013 0.00004
Cs14 0.00058 -0.00003 0.00057
Cs15 -0.00138 0.00085 0.00056

O6 moved by 0.00022 0.01500 -0.00002; energy -123985.953149
O1 -0.00087 -0.00165 0.00007
O2 0.00084 -0.00176 0.00053
O3 0.00436 -0.00453 -0.00319
O4 0.00034 -0.00127 -0.00116
O5 0.00040 -0.00105 0.00124
O6 0.00342 -0.04900 -0.00357
O7 -0.00052 -0.00133 -0.00066
O8 0.00100 0.00372 0.00021
O9 0.00019 -0.00045 -0.00030
O10 0.00001 -0.00017 0.00029
O11 -0.00028 0.00174 0.00048
O12 -0.00093 -0.00093 -0.00015
O13 -0.00002 0.00017 -0.00057
O14 -0.00015 -0.00009 0.00008
O15 -0.00147 0.00518 0.00012
O16 0.00031 0.00245 0.00027
O17 -0.00047 0.00263 0.00070
O18 -0.00054 0.00178 -0.00019
O19 0.00031 0.00060 -0.00054
O20 0.01059 -0.00901 0.00583
O21 -0.00018 0.00091 -0.00096
O22 -0.00027 0.00085 0.00033
O23 -0.01733 -0.01247 -0.00165
O24 0.00007 0.00062 0.00000
Na1 0.00017 -0.00013 -0.00003
Na2 0.00024 0.00004 -0.00016
Na3 -0.00070 -0.00052 -0.00037
P1 0.00196 -0.00616 -0.00048
V1 0.00067 -0.00116 0.00013
V2 -0.00057 0.00193 -0.00061
As1 0.00147 0.00250 0.00110
Nb1 -0.00014 -0.00176 0.00081
Nb2 -0.00007 0.06184 -0.00093
Cs1 -0.00012 0.00012 0.00053
Cs2 -0.00049 0.00381 -0.00030
Cs3 -0.00001 -0.00009 0.00042
Cs4 -0.00001 -0.00010 0.00003
Cs5 0.00081 0.00165 0.00022
Cs6 -0.00031 0.00042 0.00012
Cs7 0.00040 0.00077 -0.00037
Cs8 -0.00103 0.00179 -0.00041
Cs9 0.00002 -0.00008 0.00049
Cs10 0.00036 0.00221 0.00063
Cs11 -0.00006 0.00004 0.00021
Cs12 -0.00030 0.00009 0.00208
Cs13 0.00019 -0.00054 0.00006
Cs14 -0.00029 -0.00060 -0.00005
Cs15 -0.00096 -0.00295 -0.00026

O6 moved by -0.00022 -0.01500 0.00002; energy -123985.953151
O1 -0.00039 0.00124 -0.00091
O2 -0.00003 0.00163 -0.00030
O3 -0.00395 0.00468 0.00295
O4 -0.00044 0.00058 0.00003
O5 -0.00032 0.00119 -0.00061
O6 -0.00070 0.04893 0.00395
O7 0.00033 0.00150 0.00100
O8 -0.00105 -0.00380 0.00063
O9 0.00021 0.00009 -0.00047
O10 -0.00003 0.00002 -0.00007
O11 0.00072 -0.00158 0.00012
O12 -0.00006 0.00144 -0.00121
O13 0.00000 0.00001 -0.00092
O14 -0.00012 -0.00018 -0.00015
O15 0.00157 -0.00505 0.00098
O16 -0.00086 -0.00251 -0.00120
O17 0.00062 -0.00256 -0.00090
O18 0.00054 -0.00154 0.00104
O19 -0.00051 -0.00078 0.00033
O20 -0.01059 0.00849 -0.00443
O21 0.00030 -0.00090 0.00048
O22 0.00007 -0.00039 -0.00002
O23 0.01707 0.01317 0.00188
O24 -0.00021 -0.00046 -0.00102
Na1 0.00000 -0.00014 0.00029
Na2 0.00018 0.00035 -0.00066
Na3 -0.00008 0.00015 -0.00013
P1 -0.00238 0.00522 -0.00147
V1 0.00012 0.00097 -0.00005
V2 0.00009 -0.00202 0.00022
As1 0.00088 -0.00092 0.00196
Nb1 0.00056 0.00111 0.00117
Nb2 -0.00241 -0.06139 0.00026
Cs1 -0.00005 -0.00001 -0.00018
Cs2 0.00021 -0.00382 -0.00054
Cs3 -0.00002 0.00009 -0.00041
Cs4 -0.00001 -0.00011 0.00034
Cs5 -0.00108 -0.00149 -0.00112
Cs6 -0.00005 -0.00053 0.00048
Cs7 -0.00019 -0.00061 0.00023
Cs8 0.00108 -0.00217 -0.00036
Cs9 -0.00003 -0.00009 0.00013
Cs10 -0.00018 -0.00200 -0.00043
Cs11 -0.00007 0.00002 0.00050
Cs12 0.00028 -0.00010 -0.00175
Cs13 -0.00010 0.00039 0.00040
Cs14 -0.00007 0.00050 0.00041
Cs15 0.00117 0.00343 -0.00039

O6 moved by 0.00408 0.00001 0.01444; energy -123985.952895
O1 -0.00123 -0.00044 0.00166
O2 0.00332 -0.00003 0.00412
O3 0.02085 0.00228 0.00123
O4 -0.00047 -0.00039 0.00096
O5 0.00162 0.00040 0.00074
O6 -0.12995 -0.00142 -0.04941
O7 0.00127 -0.00040 0.00110
O8 0.00129 0.00057 -0.00228
O9 -0.00044 0.00038 0.00157
O10 0.00102 0.00064 0.00379
O11 0.00140 -0.00073 -0.00219
O12 -0.00081 -0.00003 0.00043
O13 0.00067 -0.00055 0.00246
O14 -0.00101 -0.00084 0.00228
O15 0.00038 0.00014 -0.00390
O16 0.00120 0.00069 0.00216
O17 -0.00349 0.00012 0.00347
O18 0.00082 0.00102 -0.00258
O19 -0.00095 0.00044 0.00039
O20 -0.00530 0.01610 -0.02085
O21 0.00029 -0.00024 0.00100
O22 -0.00096 0.00007 -0.00113
O23 0.00087 -0.01749 -0.00807
O24 0.00006 0.00086 0.00045
Na1 -0.00104 -0.00096 0.00036
Na2 -0.00102 -0.00016 0.00064
Na3 -0.00202 -0.00001 0.00116
P1 -0.00168 -0.00079 0.00392
V1 0.00442 -0.00025 -0.00130
V2 -0.00443 -0.00018 -0.00418
As1 0.00242 0.00072 -0.00133
Nb1 -0.00124 -0.00037 -0.00236
Nb2 0.10880 -0.00280 0.06271
Cs1 -0.00001 0.00016 -0.00182
Cs2 0.00105 0.00208 0.00298
Cs3 -0.00109 0.00083 -0.00009
Cs4 0.00012 -0.00012 -0.00151
Cs5 0.00056 0.00018 0.00160
Cs6 -0.00056 0.00000 -0.00178
Cs7 0.00173 0.00018 -0.00054
Cs8 0.00082 -0.00041 0.00179
Cs9 -0.00015 0.00003 -0.00136
Cs10 0.00183 0.00052 0.00388
Cs11 -0.00009 0.00001 -0.00120
Cs12 0.00113 0.00056 0.00139
Cs13 0.00038 -0.00011 -0.00073
Cs14 -0.00091 -0.00013 -0.00094
Cs15 0.00054 -0.00007 0.00139

O6 moved by -0.00408 -0.00001 -0.01444; energy -123985.952887
O1 -0.00003 0.00003 -0.00252
O2 -0.00254 -0.00011 -0.00393
O3 -0.02002 -0.00195 -0.00137
O4 0.00038 -0.00030 -0.00210
O5 -0.00154 -0.00029 -0.00010
O6 0.12983 0.00103 0.05080
O7 -0.00146 0.00058 -0.00077
O8 -0.00130 -0.00063 0.00312
O9 0.00084 -0.00073 -0.00235
O10 -0.00104 -0.00080 -0.00359
O11 -0.00095 0.00091 0.00282
O12 -0.00016 0.00053 -0.00179
O13 -0.00070 0.00073 -0.00395
O14 0.00074 0.00057 -0.00235
O15 -0.00025 -0.00003 0.00501
O16 -0.00176 -0.00075 -0.00310
O17 0.00364 -0.00004 -0.00366
O18 -0.00080 -0.00076 0.00341
O19 0.00075 -0.00060 -0.00061
O20 0.00516 -0.01630 0.02220
O21 -0.00017 0.00024 -0.00149
O22 0.00075 0.00038 0.00145
O23 -0.00144 0.01813 0.00837
O24 -0.00020 -0.00070 -0.00147
Na1 0.00120 0.00067 -0.00011
Na2 0.00143 0.00054 -0.00146
Na3 0.00125 -0.00035 -0.00167
P1 0.00119 -0.00017 -0.00588
V1 -0.00364 0.00004 0.00138
V2 0.00401 0.00009 0.00382
As1 -0.00008 0.00087 0.00439
Nb1 0.00167 -0.00028 0.00436
Nb2 -0.10835 0.00291 -0.06464
Cs1 -0.00016 -0.00005 0.00218
Cs2 -0.00131 -0.00197 -0.00375
Cs3 0.00105 -0.00081 0.00011
Cs4 -0.00015 -0.00009 0.00189
Cs5 -0.00082 -0.00002 -0.00254
Cs6 0.00020 -0.00011 0.00237
Cs7 -0.00153 -0.00001 0.00041
Cs8 -0.00092 0.00006 -0.00254
Cs9 0.00015 -0.00020 0.00199
Cs10 -0.00166 -0.00025 -0.00362
Cs11 -0.00004 0.00003 0.00192
Cs12 -0.00116 -0.00058 -0.00103
Cs13 -0.00030 -0.00004 0.00120
Cs14 0.00055 0.00004 0.00130
Cs15 -0.00029 0.00056 -0.00205

O7 moved by 0.01500 -0.00002 0.00001; energy -123985.952759
O1 -0.00021 0.00040 0.00001
O2 0.01170 -0.02479 -0.00409
O3 0.00012 0.00005 -0.00060
O4 0.00009 -0.00027 -0.00089
O5 -0.01792 0.00139 0.01661
O6 0.00171 -0.00056 0.00099
O7 -0.10069 0.11332 0.02878
O8 -0.00039 -0.00073 0.00029
O9 0.00139 -0.00042 -0.00111
O10 -0.01224 0.00458 -0.01536
O11 -0.00206 -0.00145 -0.00189
O12 -0.00040 0.00028 -0.00092
O13 -0.00106 0.00025 -0.00107
O14 -0.00007 -0.00121 0.00160
O15 -0.00126 0.00038 0.00104
O16 -0.00071 -0.00047 -0.00022
O17 0.00443 -0.00032 -0.00059
O18 -0.00032 -0.00002 0.00001
O19 0.00830 -0.00618 0.00143
O20 0.00421 0.00121 -0.00302
O21 -0.00003 -0.00030 -0.00046
O22 0.00061 -0.00091 -0.00035
O23 -0.00036 0.00075 0.00011
O24 0.00000 0.00007 -0.00066
Na1 0.00010 -0.00015 0.00027
Na2 0.00963 -0.00326 -0.00422
Na3 0.00040 0.00077 -0.00037
P1 0.00183 0.00027 0.00076
V1 -0.00445 0.00588 -0.00075
V2 0.09877 -0.08658 -0.01817
As1 0.00039 0.00053 0.00185
Nb1 0.00072 0.00011 0.00128
Nb2 -0.00209 -0.00133 0.00112
Cs1 -0.00087 -0.00133 0.00207
Cs2 -0.00090 0.00106 -0.00121
Cs3 -0.00001 0.00000 0.00013
Cs4 -0.00100 0.00091 0.00090
Cs5 0.00385 -0.00116 -0.00046
Cs6 0.00001 -0.00016 0.00072
Cs7 -0.00508 -0.00340 -0.00031
Cs8 0.00161 -0.00115 0.00015
Cs9 0.00072 0.00039 0.00047
Cs10 0.00011 0.00008 -0.00015
Cs11 0.00035 0.00027 -0.00391
Cs12 -0.00001 -0.00001 0.00013
Cs13 -0.00032 -0.00001 0.00020
Cs14 0.00198 0.00288 -0.00006
Cs15 -0.00055 0.00040 -0.00005

O7 moved by -0.01500 0.00002 -0.00001; energy -123985.952755
O1 -0.00105 -0.00082 -0.00087
O2 -0.01091 0.02396 0.00419
O3 0.00033 0.00031 0.00082
O4 -0.00018 -0.00043 -0.00023
O5 0.01814 -0.00106 -0.01603
O6 -0.00158 0.00034 -0.00092
O7 0.10173 -0.11278 -0.02906
O8 0.00040 0.00067 0.00053
O9 -0.00099 0.00005 0.00034
O10 0.01233 -0.00457 0.01583
O11 0.00254 0.00163 0.00248
O12 -0.00056 0.00022 -0.00043
O13 0.00104 -0.00007 -0.00040
O14 -0.00018 0.00096 -0.00171
O15 0.00140 -0.00026 0.00005
O16 0.00014 0.00042 -0.00073
O17 -0.00436 0.00042 0.00042
O18 0.00035 0.00028 0.00083
O19 -0.00863 0.00614 -0.00169
O20 -0.00429 -0.00140 0.00426
O21 0.00014 0.00031 -0.00002
O22 -0.00081 0.00138 0.00065
O23 -0.00010 -0.00041 0.00009
O24 -0.00016 0.00011 -0.00034
Na1 0.00004 -0.00015 -0.00004
Na2 -0.00993 0.00415 0.00402
Na3 -0.00123 -0.00114 -0.00009
P1 -0.00232 -0.00123 -0.00270
V1 0.00530 -0.00619 0.00085
V2 -0.10024 0.08577 0.01755
As1 0.00193 0.00108 0.00120
Nb1 -0.00027 -0.00077 0.00069
Nb2 0.00235 0.00161 -0.00188
Cs1 0.00077 0.00146 -0.00177
Cs2 0.00070 -0.00079 0.00060
Cs3 -0.00005 0.00002 -0.00015
Cs4 0.00100 -0.00113 -0.00054
Cs5 -0.00373 0.00126 -0.00008
Cs6 -0.00036 0.00006 -0.00016
Cs7 0.00532 0.00362 0.00020
Cs8 -0.00173 0.00081 -0.00090
Cs9 -0.00074 -0.00057 0.00014
Cs10 0.00012 0.00001 0.00022
Cs11 -0.00054 -0.00020 0.00461
Cs12 0.00001 0.00007 0.00014
Cs13 0.00040 -0.00014 0.00027
Cs14 -0.00235 -0.00301 0.00042
Cs15 0.00080 0.00008 -0.00061

O7 moved by 0.00022 0.01500 -0.00002; energy -123985.950704
O1 -0.00044 -0.00132 -0.00044
O2 -0.04954 -0.00761 -0.00676
O3 0.00037 0.00012 0.00088
O4 0.00004 -0.00116 0.00047
O5 0.01708 0.03794 -0.02659
O6 -0.00049 -0.00151 -0.00030
O7 0.10639 -0.37280 -0.07604
O8 0.00045 0.00424 0.00070
O9 0.00006 -0.00162 -0.00100
O10 0.01187 0.00722 0.04922
O11 0.00221 0.00614 0.00928
O12 -0.00047 -0.00008 -0.00031
O13 0.00070 0.00124 -0.00312
O14 -0.00033 0.00263 -0.00326
O15 0.00166 0.00173 0.00183
O16 -0.00041 0.00066 -0.00024
O17 0.00025 0.00327 -0.00053
O18 0.00011 0.00026 0.00300
O19 -0.00559 0.00213 -0.00165
O20 -0.00124 -0.00434 0.00292
O21 0.00018 0.00168 0.00070
O22 -0.00161 0.00404 0.00063
O23 0.00047 -0.00091 -0.00153
O24 -0.00021 0.00000 -0.00010
Na1 0.00016 0.00018 -0.00025
Na2 0.00028 0.00448 -0.00009
Na3 -0.00204 -0.00482 0.00196
P1 -0.00373 -0.00545 -0.00825
V1 0.00255 -0.00612 0.00215
V2 -0.07790 0.32592 0.05146
As1 0.00124 0.00214 0.00114
Nb1 0.00055 -0.00235 0.00157
Nb2 0.00062 0.00354 -0.00092
Cs1 -0.00175 0.00481 0.00145
Cs2 0.00156 -0.00413 0.00291
Cs3 0.00006 -0.00023 -0.00037
Cs4 0.00194 -0.00316 -0.00191
Cs5 -0.00266 0.00531 0.00039
Cs6 0.00000 0.00061 -0.00086
Cs7 -0.00040 0.00287 0.00038
Cs8 -0.00007 0.00363 0.00122
Cs9 -0.00218 -0.00254 -0.00173
Cs10 0.00004 0.00034 -0.00046
Cs11 0.00011 0.00424 0.00391
Cs12 -0.00006 -0.00014 -0.00018
Cs13 0.00014 -0.00058 0.00022
Cs14 -0.00046 -0.00983 -0.00031
Cs15 0.00051 -0.00060 -0.00116

O7 moved by -0.00022 -0.01500 0.00002; energy -123985.950573
O1 -0.00082 0.00093 -0.00042
O2 0.05145 0.00808 0.00729
O3 0.00008 0.00023 -0.00072
O4 -0.00013 0.00048 -0.00162
O5 -0.01742 -0.03846 0.02790
O6 0.00065 0.00132 0.00036
O7 -0.11595 0.39881 0.08242
O8 -0.00044 -0.00433 0.00015
O9 0.00035 0.00128 0.00023
O10 -0.01229 -0.00711 -0.05004
O11 -0.00175 -0.00601 -0.00865
O12 -0.00049 0.00058 -0.00105
O13 -0.00072 -0.00109 0.00161
O14 0.00002 -0.00294 0.00323
O15 -0.00152 -0.00163 -0.00074
O16 -0.00018 -0.00073 -0.00072
O17 -0.00008 -0.00323 0.00038
O18 -0.00008 -0.00001 -0.00217
O19 0.00545 -0.00242 0.00146
O20 0.00126 0.00422 -0.00182
O21 -0.00006 -0.00168 -0.00120
O22 0.00135 -0.00362 -0.00035
O23 -0.00094 0.00131 0.00175
O24 0.00007 0.00016 -0.00092
Na1 -0.00002 -0.00047 0.00050
Na2 -0.00036 -0.00381 -0.00038
Na3 0.00127 0.00449 -0.00249
P1 0.00322 0.00453 0.00633
V1 -0.00173 0.00604 -0.00209
V2 0.08690 -0.35258 -0.05813
As1 0.00110 -0.00057 0.00193
Nb1 -0.00009 0.00172 0.00044
Nb2 -0.00040 -0.00336 0.00025
Cs1 0.00163 -0.00469 -0.00117
Cs2 -0.00182 0.00444 -0.00359
Cs3 -0.00011 0.00025 0.00037
Cs4 -0.00200 0.00297 0.00230
Cs5 0.00255 -0.00526 -0.00109
Cs6 -0.00036 -0.00072 0.00144
Cs7 0.00051 -0.00281 -0.00052
Cs8 -0.00002 -0.00405 -0.00189
Cs9 0.00221 0.00238 0.00239
Cs10 0.00019 -0.00024 0.00054
Cs11 -0.00029 -0.00415 -0.00332
Cs12 0.00007 0.00020 0.00046
Cs13 -0.00007 0.00044 0.00025
Cs14 0.00011 0.01008 0.00062
Cs15 -0.00026 0.00110 0.00052

O7 moved by 0.00408 0.00001 0.01444; energy -123985.953058
O1 -0.00024 0.00038 0.00152
O2 -0.00727 -0.00970 -0.00783
O3 0.00030 0.00052 0.00239
O4 0.00020 -0.00012 0.00067
O5 0.00835 -0.00692 -0.01531
O6 0.00132 -0.00105 0.00100
O7 0.00054 -0.04731 -0.06400
O8 0.00027 0.00133 0.00162
O9 0.00024 0.00074 0.00170
O10 -0.01004 0.02601 -0.00202
O11 0.00063 0.00445 0.00449
O12 -0.00009 -0.00005 0.00179
O13 -0.00007 -0.00117 0.00167
O14 0.00088 -0.00017 -0.00168
O15 0.00082 0.00092 0.00214
O16 -0.00019 -0.00024 0.00088
O17 0.00111 0.00033 -0.00211
O18 -0.00028 0.00005 0.00277
O19 0.00247 -0.00229 -0.00271
O20 -0.00130 -0.00201 0.00171
O21 -0.00018 -0.00040 0.00075
O22 -0.00103 0.00030 -0.00274
O23 -0.00024 -0.00099 -0.00049
O24 -0.00078 0.00067 0.00134
Na1 0.00026 -0.00026 -0.00114
Na2 -0.00141 0.00181 0.00678
Na3 -0.00003 -0.00067 0.00107
P1 -0.00173 -0.00207 -0.00583
V1 -0.00085 0.00173 0.00376
V2 0.00955 0.03129 0.07944
As1 0.00052 0.00038 -0.00169
Nb1 0.00061 0.00000 -0.00214
Nb2 -0.00003 0.00211 -0.00240
Cs1 0.00105 0.00048 0.00083
Cs2 -0.00055 -0.00002 0.00097
Cs3 0.00023 0.00008 -0.00141
Cs4 0.00046 -0.00056 -0.00014
Cs5 0.00047 0.00030 0.00299
Cs6 0.00000 -0.00016 -0.00099
Cs7 -0.00063 0.00008 0.00221
Cs8 -0.00012 0.00207 -0.00486
Cs9 -0.00057 -0.00065 -0.00057
Cs10 -0.00006 0.00005 -0.00164
Cs11 -0.00262 0.00198 -0.00281
Cs12 -0.00023 0.00006 -0.00124
Cs13 -0.00014 0.00020 -0.00072
Cs14 0.00021 -0.00106 0.00306
Cs15 0.00018 -0.00036 -0.00100

O7 moved by -0.00408 -0.00001 -0.01444; energy -123985.953056
O1 -0.00102 -0.00080 -0.00237
O2 0.00771 0.00957 0.00791
O3 0.00014 -0.00016 -0.00219
O4 -0.00029 -0.00058 -0.00178
O5 -0.00814 0.00720 0.01561
O6 -0.00115 0.00082 -0.00094
O7 -0.00029 0.04553 0.06367
O8 -0.00026 -0.00139 -0.00078
O9 0.00015 -0.00110 -0.00246
O10 0.01025 -0.02665 0.00239
O11 -0.00016 -0.00420 -0.00384
O12 -0.00087 0.00055 -0.00312
O13 0.00006 0.00135 -0.00314
O14 -0.00116 -0.00009 0.00162
O15 -0.00067 -0.00079 -0.00105
O16 -0.00038 0.00020 -0.00183
O17 -0.00101 -0.00022 0.00194
O18 0.00032 0.00022 -0.00192
O19 -0.00269 0.00215 0.00249
O20 0.00124 0.00183 -0.00053
O21 0.00030 0.00041 -0.00122
O22 0.00082 0.00016 0.00302
O23 -0.00023 0.00133 0.00068
O24 0.00062 -0.00049 -0.00233
Na1 -0.00012 -0.00004 0.00137
Na2 0.00173 -0.00141 -0.00758
Na3 -0.00079 0.00029 -0.00151
P1 0.00120 0.00109 0.00386
V1 0.00168 -0.00197 -0.00367
V2 -0.01049 -0.02929 -0.07884
As1 0.00182 0.00123 0.00472
Nb1 -0.00016 -0.00067 0.00410
Nb2 0.00028 -0.00183 0.00169
Cs1 -0.00120 -0.00034 -0.00053
Cs2 0.00034 0.00028 -0.00155
Cs3 -0.00028 -0.00005 0.00140
Cs4 -0.00047 0.00034 0.00048
Cs5 -0.00050 -0.00021 -0.00360
Cs6 -0.00035 0.00007 0.00155
Cs7 0.00084 0.00011 -0.00233
Cs8 0.00002 -0.00239 0.00409
Cs9 0.00056 0.00048 0.00117
Cs10 0.00028 0.00004 0.00171
Cs11 0.00242 -0.00191 0.00339
Cs12 0.00023 0.00000 0.00151
Cs13 0.00022 -0.00035 0.00118
Cs14 -0.00057 0.00092 -0.00271
Cs15 0.00007 0.00084 0.00035

O8 moved by 0.01500 -0.00002 0.00001; energy -123985.952621
O1 -0.00174 -0.00015 0.00044
O2 -0.00151 0.00060 -0.00111
O3 0.00146 -0.00058 0.00005
O4 -0.00178 -0.00070 -0.00123
O5 -0.00171 -0.00107 0.00217
O6 0.00462 0.00085 0.00009
O7 -0.00049 0.00055 0.00056
O8 -0.11928 0.07251 -0.00143
O9 -0.00002 -0.00023 -0.00070
O10 -0.00006 -0.00010 0.00005
O11 -0.01727 0.01887 0.01058
O12 -0.00195 -0.00004 -0.00146
O13 -0.00004 0.00019 -0.00106
O14 -0.00001 -0.00006 -0.00032
O15 0.02673 -0.05880 -0.00122
O16 0.00095 -0.00017 0.00072
O17 0.00145 -0.00085 -0.00137
O18 -0.01557 0.02029 -0.00809
O19 0.00017 -0.00009 -0.00018
O20 0.00053 -0.00057 0.00135
O21 0.00269 0.00086 -0.00130
O22 0.00177 0.00074 0.00165
O23 0.00824 -0.00543 0.00087
O24 0.00107 0.00026 -0.00130
Na1 -0.00059 -0.00061 0.00060
Na2 -0.00058 -0.00020 -0.00115
Na3 0.00746 0.00058 0.00441
P1 0.10420 -0.04841 -0.00044
V1 -0.00153 -0.00016 -0.00026
V2 0.00188 0.00011 -0.00058
As1 0.00331 0.00122 0.00221
Nb1 -0.00190 -0.00088 0.00127
Nb2 -0.00643 0.00438 -0.00040
Cs1 -0.00005 0.00005 0.00050
Cs2 0.00276 -0.00159 0.00058
Cs3 0.00496 -0.00098 -0.00382
Cs4 0.00000 -0.00012 0.00062
Cs5 0.00002 0.00131 0.00122
Cs6 -0.00084 0.00024 0.00057
Cs7 -0.00059 0.00007 -0.00030
Cs8 0.00268 -0.00018 -0.00038
Cs9 -0.00001 -0.00007 0.00010
Cs10 0.00045 0.00128 -0.00179
Cs11 -0.00009 0.00002 0.00037
Cs12 0.00243 -0.00088 -0.00094
Cs13 0.00062 -0.00021 0.00067
Cs14 0.00037 0.00004 -0.00013
Cs15 -0.00678 -0.00181 -0.00065

O8 moved by -0.01500 0.00002 -0.00001; energy -123985.952618
O1 0.00048 -0.00025 -0.00129
O2 0.00231 -0.00072 0.00134
O3 -0.00101 0.00096 0.00016
O4 0.00170 0.00001 0.00012
O5 0.00182 0.00119 -0.00156
O6 -0.00449 -0.00105 -0.00002
O7 0.00030 -0.00034 -0.00021
O8 0.11989 -0.07427 0.00260
O9 0.00042 -0.00012 -0.00007
O10 0.00005 -0.00005 0.00019
O11 0.01795 -0.01828 -0.00984
O12 0.00099 0.00056 0.00010
O13 0.00002 -0.00001 -0.00041
O14 -0.00026 -0.00022 0.00026
O15 -0.02603 0.05772 0.00229
O16 -0.00154 0.00011 -0.00167
O17 -0.00133 0.00092 0.00121
O18 0.01582 -0.01968 0.00886
O19 -0.00038 -0.00007 -0.00004
O20 -0.00055 0.00045 -0.00020
O21 -0.00259 -0.00089 0.00085
O22 -0.00197 -0.00031 -0.00137
O23 -0.00880 0.00587 -0.00068
O24 -0.00121 -0.00010 0.00029
Na1 0.00069 0.00028 -0.00034
Na2 0.00094 0.00055 0.00032
Na3 -0.00876 -0.00086 -0.00558
P1 -0.10592 0.04930 -0.00143
V1 0.00235 -0.00004 0.00034
V2 -0.00235 -0.00023 0.00018
As1 -0.00098 0.00035 0.00085
Nb1 0.00235 0.00026 0.00070
Nb2 0.00668 -0.00421 -0.00032
Cs1 -0.00013 0.00005 -0.00015
Cs2 -0.00276 0.00191 -0.00139
Cs3 -0.00519 0.00112 0.00409
Cs4 -0.00003 -0.00008 -0.00025
Cs5 -0.00021 -0.00133 -0.00199
Cs6 0.00048 -0.00035 -0.00001
Cs7 0.00081 0.00010 0.00018
Cs8 -0.00278 -0.00020 -0.00040
Cs9 0.00001 -0.00010 0.00052
Cs10 -0.00020 -0.00121 0.00188
Cs11 -0.00004 0.00003 0.00033
Cs12 -0.00230 0.00098 0.00136
Cs13 -0.00054 0.00007 -0.00019
Cs14 -0.00073 -0.00012 0.00046
Cs15 0.00704 0.00235 0.00000

O8 moved by 0.00022 0.01500 -0.00002; energy -123985.949407
O1 -0.00022 0.00099 -0.00072
O2 0.00137 0.00080 0.00011
O3 -0.00020 0.00309 0.00188
O4 0.00039 0.00057 0.00069
O5 0.00125 0.00272 -0.00657
O6 0.00318 0.00362 -0.00019
O7 -0.00079 0.00437 0.00176
O8 0.06696 -0.54091 -0.01893
O9 0.00012 0.00039 0.00004
O10 -0.00005 -0.00010 -0.00069
O11 0.00748 0.04638 0.03369
O12 -0.00020 0.00336 -0.00017
O13 0.00005 -0.00003 -0.00032
O14 -0.00025 -0.00052 0.00046
O15 -0.03601 0.02863 0.00152
O16 -0.00108 -0.00126 -0.00084
O17 0.00039 -0.00105 -0.00025
O18 0.00858 0.04911 -0.02443
O19 -0.00023 0.00017 0.00037
O20 0.00001 0.00431 -0.00160
O21 -0.00114 -0.00300 0.00250
O22 0.00141 -0.00122 0.00147
O23 -0.00614 0.00181 -0.00020
O24 0.00158 -0.00121 -0.00293
Na1 -0.00258 -0.00409 0.00183
Na2 -0.00252 -0.00261 -0.00279
Na3 -0.00019 0.00777 0.00094
P1 -0.04182 0.40574 0.01061
V1 -0.00036 0.00001 -0.00116
V2 -0.00168 -0.00478 0.00263
As1 0.00059 -0.00099 0.00087
Nb1 0.00019 0.00361 0.00157
Nb2 0.00066 -0.00672 -0.00032
Cs1 -0.00014 -0.00027 -0.00011
Cs2 -0.00062 0.00473 0.00022
Cs3 -0.00142 0.00313 0.00001
Cs4 -0.00007 0.00016 0.00000
Cs5 0.00208 -0.00330 -0.00294
Cs6 -0.00004 -0.00093 0.00008
Cs7 0.00037 -0.00041 0.00048
Cs8 0.00000 -0.00516 -0.00033
Cs9 0.00005 0.00019 -0.00006
Cs10 0.00221 -0.00380 0.00296
Cs11 0.00002 -0.00025 0.00025
Cs12 -0.00038 0.00312 -0.00130
Cs13 0.00004 0.00065 0.00150
Cs14 0.00004 0.00117 -0.00122
Cs15 -0.00087 0.00205 -0.00033

O8 moved by -0.00022 -0.01500 0.00002; energy -123985.949153
O1 -0.00103 -0.00141 -0.00013
O2 -0.00054 -0.00095 0.00013
O3 0.00062 -0.00275 -0.00168
O4 -0.00048 -0.00129 -0.00183
O5 -0.00115 -0.00265 0.00719
O6 -0.00295 -0.00384 0.00026
O7 0.00062 -0.00423 -0.00146
O8 -0.07505 0.59196 0.02174
O9 0.00028 -0.00075 -0.00081
O10 0.00004 -0.00005 0.00090
O11 -0.00721 -0.04718 -0.03412
O12 -0.00076 -0.00289 -0.00114
O13 -0.00008 0.00021 -0.00116
O14 -0.00002 0.00024 -0.00052
O15 0.03689 -0.02882 -0.00046
O16 0.00051 0.00121 -0.00011
O17 -0.00028 0.00114 0.00009
O18 -0.00881 -0.05014 0.02610
O19 0.00002 -0.00031 -0.00060
O20 -0.00010 -0.00448 0.00279
O21 0.00127 0.00303 -0.00300
O22 -0.00162 0.00169 -0.00117
O23 0.00571 -0.00157 0.00040
O24 -0.00174 0.00140 0.00194
Na1 0.00274 0.00378 -0.00162
Na2 0.00293 0.00296 0.00201
Na3 -0.00058 -0.00811 -0.00140
P1 0.04911 -0.45558 -0.01430
V1 0.00119 -0.00024 0.00124
V2 0.00118 0.00472 -0.00300
As1 0.00173 0.00262 0.00215
Nb1 0.00027 -0.00430 0.00041
Nb2 -0.00041 0.00705 -0.00040
Cs1 -0.00003 0.00037 0.00046
Cs2 0.00042 -0.00442 -0.00087
Cs3 0.00135 -0.00312 0.00002
Cs4 0.00004 -0.00036 0.00037
Cs5 -0.00234 0.00330 0.00221
Cs6 -0.00032 0.00084 0.00049
Cs7 -0.00015 0.00060 -0.00060
Cs8 -0.00013 0.00528 -0.00049
Cs9 -0.00005 -0.00035 0.00069
Cs10 -0.00202 0.00389 -0.00292
Cs11 -0.00015 0.00030 0.00046
Cs12 0.00040 -0.00304 0.00160
Cs13 0.00003 -0.00082 -0.00104
Cs14 -0.00041 -0.00128 0.00156
Cs15 0.00110 -0.00161 -0.00032

O8 moved by 0.00408 0.00001 0.01444; energy -123985.952634
O1 -0.00053 0.00055 0.00122
O2 -0.00134 -0.00044 0.00075
O3 -0.00094 0.00013 -0.00430
O4 0.00006 0.00045 0.00190
O5 -0.00131 -0.00482 0.00615
O6 0.00104 -0.00003 -0.00257
O7 -0.00031 0.00050 0.00151
O8 -0.03327 -0.00188 -0.11309
O9 -0.00038 0.00053 0.00169
O10 0.00075 0.00066 0.00417
O11 0.00233 0.05724 0.01019
O12 -0.00033 0.00085 0.00055
O13 0.00050 -0.00069 0.00297
O14 -0.00084 -0.00098 0.00283
O15 0.00704 -0.01632 -0.02001
O16 0.00013 -0.00066 0.00099
O17 0.00001 0.00034 0.00088
O18 -0.01102 -0.03683 -0.00548
O19 0.00006 0.00055 0.00064
O20 0.00131 0.00105 -0.00133
O21 -0.00060 -0.00190 0.00314
O22 0.00255 0.00149 0.00307
O23 0.00334 -0.00302 -0.00355
O24 -0.00088 -0.00028 0.00007
Na1 0.00120 0.00085 0.00033
Na2 -0.00218 -0.00110 -0.00178
Na3 0.00572 0.00176 0.01173
P1 0.02898 -0.00284 0.09842
V1 -0.00010 -0.00083 -0.00358
V2 0.00200 0.00162 -0.00503
As1 0.00125 -0.00096 -0.00153
Nb1 -0.00007 0.00193 -0.00262
Nb2 -0.00147 0.00218 0.00588
Cs1 0.00004 0.00017 -0.00141
Cs2 0.00083 0.00035 0.00226
Cs3 -0.00453 0.00070 0.00724
Cs4 0.00017 -0.00012 -0.00165
Cs5 0.00146 -0.00042 0.00009
Cs6 -0.00017 -0.00062 -0.00062
Cs7 -0.00028 0.00056 -0.00065
Cs8 0.00087 0.00016 0.00324
Cs9 -0.00023 0.00003 -0.00177
Cs10 -0.00086 0.00096 0.00016
Cs11 -0.00015 0.00001 -0.00135
Cs12 0.00170 -0.00062 0.00181
Cs13 0.00001 0.00039 -0.00146
Cs14 0.00016 -0.00036 -0.00274
Cs15 -0.00172 -0.00024 0.00270

O8 moved by -0.00408 -0.00001 -0.01444; energy -123985.952613
O1 -0.00073 -0.00094 -0.00207
O2 0.00218 0.00031 -0.00051
O3 0.00138 0.00025 0.00447
O4 -0.00016 -0.00113 -0.00301
O5 0.00143 0.00499 -0.00560
O6 -0.00087 -0.00016 0.00263
O7 0.00013 -0.00030 -0.00117
O8 0.03529 -0.00100 0.11520
O9 0.00078 -0.00088 -0.00246
O10 -0.00076 -0.00081 -0.00395
O11 -0.00195 -0.05787 -0.00967
O12 -0.00063 -0.00032 -0.00191
O13 -0.00052 0.00086 -0.00444
O14 0.00056 0.00070 -0.00288
O15 -0.00713 0.01675 0.02090
O16 -0.00071 0.00058 -0.00194
O17 0.00010 -0.00026 -0.00104
O18 0.01083 0.03698 0.00608
O19 -0.00027 -0.00071 -0.00086
O20 -0.00136 -0.00119 0.00251
O21 0.00072 0.00186 -0.00358
O22 -0.00277 -0.00106 -0.00278
O23 -0.00381 0.00337 0.00376
O24 0.00075 0.00044 -0.00109
Na1 -0.00109 -0.00118 -0.00007
Na2 0.00255 0.00145 0.00097
Na3 -0.00769 -0.00203 -0.01345
P1 -0.02986 0.00500 -0.10023
V1 0.00093 0.00062 0.00366
V2 -0.00251 -0.00175 0.00465
As1 0.00108 0.00252 0.00458
Nb1 0.00051 -0.00253 0.00460
Nb2 0.00171 -0.00196 -0.00657
Cs1 -0.00021 -0.00007 0.00175
Cs2 -0.00100 -0.00002 -0.00294
Cs3 0.00423 -0.00056 -0.00705
Cs4 -0.00020 -0.00008 0.00201
Cs5 -0.00167 0.00039 -0.00089
Cs6 -0.00019 0.00051 0.00118
Cs7 0.00051 -0.00039 0.00053
Cs8 -0.00098 -0.00053 -0.00402
Cs9 0.00023 -0.00019 0.00239
Cs10 0.00110 -0.00090 -0.00005
Cs11 0.00002 0.00004 0.00205
Cs12 -0.00145 0.00076 -0.00134
Cs13 0.00007 -0.00053 0.00193
Cs14 -0.00053 0.00028 0.00309
Cs15 0.00198 0.00073 -0.00336

O9 moved by 0.01500 -0.00002 0.00001; energy -123985.952445
O1 0.03100 -0.01318 -0.02641
O2 0.00183 0.00073 -0.00118
O3 0.00025 0.00030 0.00115
O4 -0.01142 -0.00626 -0.00223
O5 0.00041 0.00049 -0.00040
O6 0.00063 -0.00013 -0.00078
O7 0.00110 -0.00009 -0.00011
O8 -0.00022 -0.00011 -0.00012
O9 -0.14339 0.09050 0.15006
O10 0.00235 0.00024 0.00060
O11 0.00001 -0.00011 -0.00045
O12 -0.01297 0.00222 -0.00050
O13 0.00308 -0.00147 0.00120
O14 -0.00195 -0.00046 0.00170
O15 -0.00025 0.00014 -0.00050
O16 0.00239 0.00084 -0.00032
O17 -0.00231 -0.00050 -0.00158
O18 -0.00025 0.00022 0.00002
O19 -0.00180 0.00006 -0.00013
O20 -0.00002 0.00010 0.00016
O21 0.00141 0.00067 0.00037
O22 -0.00038 0.00005 -0.00040
O23 -0.00031 0.00030 -0.00028
O24 0.00040 -0.00144 0.00022
Na1 0.00072 -0.00011 -0.00107
Na2 0.00021 0.00016 -0.00020
Na3 -0.00038 -0.00020 0.00012
P1 0.00032 -0.00029 -0.00001
V1 0.00328 0.00018 -0.00045
V2 -0.00244 -0.00067 0.00034
As1 0.12950 -0.06855 -0.11137
Nb1 -0.00368 0.00126 -0.00056
Nb2 -0.00055 -0.00018 0.00008
Cs1 0.00641 -0.00406 -0.00715
Cs2 -0.00015 0.00010 0.00036
Cs3 0.00066 -0.00011 -0.00018
Cs4 0.00082 -0.00158 0.00083
Cs5 -0.00011 0.00008 0.00071
Cs6 -0.00337 -0.00149 -0.00018
Cs7 0.00064 0.00009 -0.00021
Cs8 0.00003 -0.00018 0.00022
Cs9 -0.00177 0.00317 -0.00206
Cs10 -0.00060 -0.00134 0.00204
Cs11 -0.00033 -0.00173 -0.00264
Cs12 -0.00034 0.00118 0.00163
Cs13 0.00264 0.00078 -0.00046
Cs14 -0.00106 0.00009 0.00022
Cs15 0.00002 0.00030 -0.00007

O9 moved by -0.01500 0.00002 -0.00001; energy -123985.952443
O1 -0.03136 0.01243 0.02480
O2 -0.00101 -0.00087 0.00142
O3 0.00021 0.00005 -0.00099
O4 0.01118 0.00572 0.00122
O5 -0.00031 -0.00037 0.00103
O6 -0.00048 -0.00009 0.00086
O7 -0.00128 0.00025 0.00046
O8 0.00022 0.00004 0.00097
O9 0.14281 -0.08773 -0.14547
O10 -0.00236 -0.00040 -0.00036
O11 0.00046 0.00029 0.00107
O12 0.01192 -0.00167 -0.00064
O13 -0.00310 0.00167 -0.00270
O14 0.00167 0.00019 -0.00178
O15 0.00038 -0.00003 0.00159
O16 -0.00301 -0.00089 -0.00064
O17 0.00244 0.00059 0.00142
O18 0.00028 0.00003 0.00083
O19 0.00159 -0.00021 -0.00009
O20 -0.00003 -0.00025 0.00102
O21 -0.00128 -0.00071 -0.00086
O22 0.00017 0.00040 0.00069
O23 -0.00015 0.00005 0.00050
O24 -0.00053 0.00164 -0.00124
Na1 -0.00062 -0.00017 0.00131
Na2 0.00019 0.00020 -0.00061
Na3 -0.00042 -0.00016 -0.00060
P1 -0.00082 -0.00066 -0.00196
V1 -0.00247 -0.00039 0.00054
V2 0.00196 0.00059 -0.00075
As1 -0.12654 0.06699 0.10926
Nb1 0.00414 -0.00192 0.00256
Nb2 0.00080 0.00043 -0.00079
Cs1 -0.00672 0.00433 0.00778
Cs2 -0.00007 0.00019 -0.00099
Cs3 -0.00074 0.00013 0.00016
Cs4 -0.00090 0.00134 -0.00043
Cs5 -0.00012 -0.00009 -0.00148
Cs6 0.00270 0.00137 0.00064
Cs7 -0.00042 0.00008 0.00010
Cs8 -0.00014 -0.00017 -0.00101
Cs9 0.00181 -0.00331 0.00269
Cs10 0.00085 0.00142 -0.00196
Cs11 0.00036 0.00182 0.00339
Cs12 0.00037 -0.00112 -0.00136
Cs13 -0.00256 -0.00095 0.00094
Cs14 0.00070 -0.00019 0.00012
Cs15 0.00023 0.00018 -0.00058

O9 moved by 0.00022 0.01500 -0.00002; energy -123985.952431
O1 -0.00699 -0.01146 0.00151
O2 0.00032 -0.00147 0.00059
O3 0.00037 -0.00016 0.00052
O4 -0.01169 0.03128 0.02450
O5 -0.00019 -0.00022 0.00093
O6 0.00002 -0.00037 0.00062
O7 -0.00031 -0.00137 0.00118
O8 -0.00006 0.00053 0.00116
O9 0.08526 -0.14586 -0.14758
O10 -0.00020 -0.00209 -0.00107
O11 0.00043 0.00040 0.00092
O12 0.00114 -0.01259 -0.00029
O13 -0.00135 0.00323 -0.00258
O14 0.00022 0.00213 -0.00026
O15 0.00020 0.00032 0.00113
O16 0.00081 0.00125 -0.00136
O17 -0.00023 0.00182 0.00000
O18 0.00012 0.00036 0.00021
O19 0.00033 0.00157 0.00135
O20 -0.00014 -0.00052 0.00130
O21 0.00091 0.00305 -0.00027
O22 0.00025 0.00066 0.00105
O23 -0.00009 0.00000 0.00082
O24 -0.00175 0.00074 -0.00145
Na1 0.00012 0.00051 0.00149
Na2 0.00016 0.00023 -0.00091
Na3 -0.00042 -0.00026 -0.00069
P1 -0.00063 -0.00150 -0.00162
V1 0.00024 -0.00255 -0.00083
V2 0.00028 0.00202 -0.00003
As1 -0.06311 0.13318 0.11208
Nb1 0.00172 -0.00459 0.00258
Nb2 0.00022 0.00069 -0.00139
Cs1 -0.00499 0.00439 0.00609
Cs2 -0.00010 0.00009 -0.00081
Cs3 -0.00126 -0.00091 -0.00193
Cs4 -0.00175 -0.00136 0.00316
Cs5 -0.00012 -0.00001 -0.00138
Cs6 0.00068 0.00236 0.00101
Cs7 0.00017 0.00066 0.00002
Cs8 -0.00007 -0.00006 -0.00101
Cs9 0.00305 -0.00185 0.00258
Cs10 -0.00007 0.00082 0.00030
Cs11 -0.00092 0.00132 -0.00001
Cs12 0.00094 -0.00070 -0.00136
Cs13 -0.00149 -0.00270 0.00033
Cs14 -0.00015 -0.00094 0.00005
Cs15 0.00015 0.00004 -0.00060

O9 moved by -0.00022 -0.01500 0.00002; energy -123985.952431
O1 0.00559 0.01122 -0.00225
O2 0.00049 0.00134 -0.00035
O3 0.00008 0.00052 -0.00030
O4 0.01191 -0.03290 -0.02637
O5 0.00029 0.00035 -0.00030
O6 0.00014 0.00016 -0.00054
O7 0.00013 0.00153 -0.00084
O8 0.00007 -0.00060 -0.00032
O9 -0.08814 0.14681 0.15258
O10 0.00019 0.00194 0.00129
O11 0.00004 -0.00022 -0.00031
O12 -0.00215 0.01318 -0.00084
O13 0.00131 -0.00305 0.00109
O14 -0.00049 -0.00240 0.00022
O15 -0.00005 -0.00022 -0.00004
O16 -0.00134 -0.00132 0.00040
O17 0.00034 -0.00174 -0.00016
O18 -0.00009 -0.00011 0.00061
O19 -0.00053 -0.00173 -0.00157
O20 0.00009 0.00035 -0.00011
O21 -0.00080 -0.00300 -0.00022
O22 -0.00046 -0.00021 -0.00075
O23 -0.00038 0.00037 -0.00062
O24 0.00157 -0.00059 0.00043
Na1 0.00000 -0.00077 -0.00125
Na2 0.00024 0.00014 0.00011
Na3 -0.00039 -0.00010 0.00021
P1 0.00011 0.00054 -0.00032
V1 0.00058 0.00235 0.00088
V2 -0.00076 -0.00211 -0.00037
As1 0.06871 -0.13249 -0.11450
Nb1 -0.00125 0.00393 -0.00059
Nb2 0.00003 -0.00046 0.00065
Cs1 0.00469 -0.00425 -0.00558
Cs2 -0.00012 0.00020 0.00018
Cs3 0.00121 0.00091 0.00194
Cs4 0.00170 0.00104 -0.00277
Cs5 -0.00011 0.00002 0.00061
Cs6 -0.00102 -0.00245 -0.00043
Cs7 0.00006 -0.00048 -0.00014
Cs8 -0.00003 -0.00030 0.00021
Cs9 -0.00308 0.00165 -0.00195
Cs10 0.00030 -0.00069 -0.00024
Cs11 0.00083 -0.00122 0.00076
Cs12 -0.00095 0.00073 0.00164
Cs13 0.00159 0.00290 0.00002
Cs14 -0.00021 0.00085 0.00029
Cs15 0.00010 0.00045 -0.00006

O9 moved by 0.00408 0.00001 0.01444; energy -123985.951955
O1 -0.00877 0.00008 -0.01261
O2 -0.00097 -0.00102 0.00228
O3 0.00235 0.00084 0.00391
O4 -0.00625 0.01470 -0.00628
O5 -0.00040 -0.00101 0.00313
O6 -0.00022 -0.00002 0.00191
O7 -0.00047 -0.00055 0.00237
O8 -0.00036 0.00035 0.00244
O9 0.09994 -0.11967 -0.24310
O10 -0.00030 -0.00128 0.00032
O11 0.00073 0.00051 0.00336
O12 -0.01067 0.00812 0.03246
O13 -0.00162 0.00287 -0.00881
O14 0.00044 0.00082 -0.00090
O15 -0.00034 0.00002 0.00264
O16 -0.00161 -0.00013 -0.00276
O17 0.00058 0.00115 0.00177
O18 -0.00060 -0.00123 0.00304
O19 0.00037 0.00277 0.00242
O20 -0.00037 -0.00125 0.00391
O21 0.00078 0.00228 -0.00246
O22 0.00103 0.00092 0.00309
O23 -0.00014 0.00102 0.00210
O24 0.00236 -0.00253 -0.00274
Na1 -0.00274 0.00310 -0.00221
Na2 -0.00003 0.00029 -0.00221
Na3 -0.00062 -0.00017 -0.00203
P1 0.00037 -0.00074 -0.00545
V1 -0.00101 -0.00323 -0.00209
V2 0.00148 0.00184 -0.00278
As1 -0.06686 0.09004 0.21223
Nb1 -0.00003 -0.00079 0.00923
Nb2 -0.00006 -0.00013 -0.00573
Cs1 -0.00597 0.00416 0.00997
Cs2 0.00010 0.00016 -0.00250
Cs3 -0.00178 -0.00230 -0.00153
Cs4 0.00097 0.00145 0.00282
Cs5 0.00002 -0.00011 -0.00304
Cs6 -0.00006 -0.00018 0.00427
Cs7 -0.00063 0.00073 -0.00317
Cs8 -0.00003 -0.00044 -0.00364
Cs9 -0.00078 0.00098 0.00403
Cs10 0.00211 0.00193 -0.00113
Cs11 -0.00168 -0.00105 0.00269
Cs12 0.00129 -0.00141 -0.00087
Cs13 0.00038 -0.00148 0.00410
Cs14 0.00014 -0.00072 -0.00067
Cs15 -0.00005 0.00034 -0.00171

O9 moved by -0.00408 -0.00001 -0.01444; energy -123985.951933
O1 0.00743 -0.00041 0.01199
O2 0.00179 0.00088 -0.00204
O3 -0.00193 -0.00048 -0.00369
O4 0.00621 -0.01549 0.00536
O5 0.00052 0.00114 -0.00252
O6 0.00038 -0.00020 -0.00183
O7 0.00029 0.00071 -0.00203
O8 0.00037 -0.00043 -0.00159
O9 -0.10708 0.12624 0.25099
O10 0.00028 0.00111 -0.00013
O11 -0.00026 -0.00033 -0.00274
O12 0.01003 -0.00783 -0.03508
O13 0.00161 -0.00269 0.00728
O14 -0.00070 -0.00109 0.00081
O15 0.00049 0.00010 -0.00154
O16 0.00101 0.00007 0.00181
O17 -0.00047 -0.00106 -0.00194
O18 0.00064 0.00150 -0.00220
O19 -0.00058 -0.00290 -0.00263
O20 0.00031 0.00109 -0.00271
O21 -0.00066 -0.00226 0.00198
O22 -0.00125 -0.00048 -0.00280
O23 -0.00033 -0.00067 -0.00188
O24 -0.00250 0.00270 0.00177
Na1 0.00291 -0.00342 0.00244
Na2 0.00042 0.00008 0.00141
Na3 -0.00019 -0.00018 0.00155
P1 -0.00089 -0.00022 0.00349
V1 0.00183 0.00299 0.00219
V2 -0.00197 -0.00192 0.00241
As1 0.07672 -0.09537 -0.21736
Nb1 0.00048 0.00013 -0.00723
Nb2 0.00031 0.00038 0.00499
Cs1 0.00553 -0.00386 -0.00934
Cs2 -0.00032 0.00013 0.00187
Cs3 0.00173 0.00235 0.00149
Cs4 -0.00102 -0.00168 -0.00239
Cs5 -0.00025 0.00010 0.00228
Cs6 -0.00039 0.00007 -0.00374
Cs7 0.00085 -0.00055 0.00303
Cs8 -0.00008 0.00009 0.00287
Cs9 0.00080 -0.00117 -0.00335
Cs10 -0.00191 -0.00184 0.00116
Cs11 0.00164 0.00114 -0.00190
Cs12 -0.00129 0.00147 0.00111
Cs13 -0.00028 0.00134 -0.00363
Cs14 -0.00050 0.00062 0.00103
Cs15 0.00030 0.00015 0.00104

O10 moved by 0.01500 -0.00002 0.00001; energy -123985.952911
O1 0.00095 -0.00097 0.00158
O2 0.01006 0.00660 0.02994
O3 0.00036 0.00035 0.00087
O4 0.00260 -0.00083 -0.00012
O5 -0.01544 -0.01522 -0.00318
O6 0.00067 -0.00010 0.00093
O7 -0.01228 0.01222 -0.00701
O8 -0.00005 -0.00008 0.00121
O9 0.00255 -0.00040 -0.00135
O10 -0.08066 -0.02335 -0.09535
O11 0.00021 0.00033 0.00113
O12 0.00016 -0.00009 0.00016
O13 -0.00247 0.00053 -0.00233
O14 0.00345 0.00110 -0.00351
O15 -0.00001 -0.00001 0.00147
O16 -0.00224 0.00095 0.00140
O17 0.00295 -0.00064 0.00031
O18 -0.00021 -0.00008 0.00129
O19 0.00124 -0.00067 -0.00079
O20 -0.00017 -0.00042 0.00044
O21 -0.00170 -0.00009 0.00030
O22 -0.00064 0.00024 -0.00071
O23 -0.00027 0.00020 0.00027
O24 -0.00047 0.00048 0.00022
Na1 0.00007 -0.00019 -0.00029
Na2 0.00113 -0.00008 -0.00047
Na3 0.00027 0.00015 -0.00062
P1 -0.00011 -0.00033 -0.00232
V1 -0.00283 -0.00046 0.00277
V2 0.08722 0.01477 0.06429
As1 -0.00208 0.00173 0.00079
Nb1 0.00379 -0.00125 0.00072
Nb2 -0.00047 0.00006 -0.00112
Cs1 -0.00108 -0.00237 0.00167
Cs2 -0.00083 0.00104 -0.00151
Cs3 0.00000 0.00003 -0.00054
Cs4 0.00208 0.00048 0.00195
Cs5 -0.00103 -0.00090 -0.00144
Cs6 0.00103 -0.00007 0.00072
Cs7 -0.00417 0.00081 0.00269
Cs8 0.00012 -0.00030 -0.00145
Cs9 0.00642 0.00682 0.00720
Cs10 0.00010 0.00007 -0.00080
Cs11 0.00108 0.00070 0.00077
Cs12 -0.00008 0.00002 -0.00105
Cs13 -0.00114 -0.00022 0.00012
Cs14 0.00186 -0.00073 0.00153
Cs15 0.00007 0.00023 -0.00072

O10 moved by -0.01500 0.00002 -0.00001; energy -123985.952907
O1 -0.00221 0.00057 -0.00246
O2 -0.00929 -0.00658 -0.02899
O3 0.00007 0.00000 -0.00071
O4 -0.00270 0.00015 -0.00103
O5 0.01575 0.01550 0.00358
O6 -0.00052 -0.00012 -0.00088
O7 0.01229 -0.01236 0.00723
O8 0.00006 0.00001 -0.00040
O9 -0.00216 0.00006 0.00058
O10 0.08142 0.02362 0.09630
O11 0.00026 -0.00016 -0.00056
O12 -0.00113 0.00060 -0.00154
O13 0.00246 -0.00037 0.00087
O14 -0.00374 -0.00141 0.00353
O15 0.00014 0.00013 -0.00040
O16 0.00168 -0.00103 -0.00239
O17 -0.00287 0.00072 -0.00044
O18 0.00025 0.00034 -0.00049
O19 -0.00145 0.00051 0.00059
O20 0.00013 0.00028 0.00074
O21 0.00183 0.00008 -0.00080
O22 0.00045 0.00022 0.00103
O23 -0.00019 0.00015 -0.00007
O24 0.00033 -0.00032 -0.00124
Na1 0.00007 -0.00010 0.00055
Na2 -0.00077 0.00046 -0.00032
Na3 -0.00111 -0.00052 0.00016
P1 -0.00039 -0.00063 0.00043
V1 0.00368 0.00027 -0.00277
V2 -0.08897 -0.01496 -0.06533
As1 0.00443 -0.00016 0.00231
Nb1 -0.00338 0.00062 0.00128
Nb2 0.00072 0.00019 0.00043
Cs1 0.00096 0.00252 -0.00136
Cs2 0.00064 -0.00077 0.00090
Cs3 -0.00005 0.00000 0.00056
Cs4 -0.00183 -0.00087 -0.00172
Cs5 0.00083 0.00091 0.00069
Cs6 -0.00138 -0.00003 -0.00014
Cs7 0.00439 -0.00065 -0.00285
Cs8 -0.00023 -0.00004 0.00071
Cs9 -0.00655 -0.00723 -0.00685
Cs10 0.00013 0.00002 0.00089
Cs11 -0.00128 -0.00056 -0.00014
Cs12 0.00008 0.00004 0.00135
Cs13 0.00123 0.00008 0.00035
Cs14 -0.00223 0.00061 -0.00121
Cs15 0.00018 0.00026 0.00008

O10 moved by 0.00022 0.01500 -0.00002; energy -123985.952945
O1 -0.00070 -0.00246 -0.00019
O2 0.01275 -0.00642 -0.00154
O3 0.00040 0.00034 0.00099
O4 0.00133 -0.00276 0.00202
O5 -0.01405 -0.02148 -0.00718
O6 0.00031 -0.00020 0.00071
O7 0.00437 0.00726 0.02642
O8 -0.00002 -0.00006 0.00118
O9 0.00055 -0.00220 -0.00173
O10 -0.02431 -0.07588 -0.09239
O11 0.00026 0.00066 0.00079
O12 -0.00021 -0.00052 0.00007
O13 -0.00041 0.00351 -0.00132
O14 0.00132 0.00370 -0.00313
O15 -0.00002 0.00008 0.00125
O16 -0.00042 0.00169 0.00022
O17 -0.00080 0.00145 -0.00086
O18 -0.00020 -0.00001 0.00115
O19 -0.00047 0.00322 0.00053
O20 -0.00036 -0.00038 0.00126
O21 -0.00050 0.00133 0.00159
O22 -0.00007 -0.00006 -0.00082
O23 -0.00027 0.00001 0.00055
O24 -0.00053 0.00068 0.00040
Na1 0.00005 -0.00026 -0.00030
Na2 0.00108 -0.00104 -0.00078
Na3 -0.00014 0.00042 -0.00046
P1 -0.00009 -0.00031 -0.00210
V1 -0.00002 -0.00378 0.00270
V2 0.01602 0.08846 0.06362
As1 0.00068 0.00482 0.00122
Nb1 0.00111 -0.00360 -0.00010
Nb2 0.00002 0.00034 -0.00168
Cs1 -0.00165 -0.00134 0.00140
Cs2 -0.00017 0.00071 -0.00030
Cs3 -0.00001 0.00008 -0.00088
Cs4 0.00006 0.00112 0.00023
Cs5 -0.00099 -0.00112 -0.00134
Cs6 -0.00020 0.00117 0.00072
Cs7 -0.00037 0.00162 0.00076
Cs8 -0.00005 -0.00017 -0.00177
Cs9 0.00625 0.00688 0.00655
Cs10 0.00012 -0.00001 -0.00051
Cs11 0.00035 0.00175 0.00189
Cs12 -0.00004 0.00007 -0.00101
Cs13 -0.00011 -0.00125 0.00022
Cs14 0.00008 -0.00616 0.00274
Cs15 0.00008 0.00015 -0.00074

O10 moved by -0.00022 -0.01500 0.00002; energy -123985.952942
O1 -0.00057 0.00207 -0.00068
O2 -0.01236 0.00634 0.00172
O3 0.00004 0.00001 -0.00083
O4 -0.00144 0.00209 -0.00319
O5 0.01419 0.02183 0.00768
O6 -0.00016 -0.00001 -0.00067
O7 -0.00443 -0.00725 -0.02549
O8 0.00003 -0.00001 -0.00037
O9 -0.00015 0.00185 0.00096
O10 0.02485 0.07667 0.09335
O11 0.00021 -0.00048 -0.00019
O12 -0.00076 0.00102 -0.00144
O13 0.00040 -0.00335 -0.00018
O14 -0.00163 -0.00400 0.00314
O15 0.00016 0.00004 -0.00018
O16 -0.00016 -0.00176 -0.00119
O17 0.00092 -0.00137 0.00072
O18 0.00024 0.00027 -0.00033
O19 0.00027 -0.00341 -0.00073
O20 0.00031 0.00023 -0.00010
O21 0.00063 -0.00133 -0.00209
O22 -0.00015 0.00053 0.00114
O23 -0.00019 0.00035 -0.00036
O24 0.00038 -0.00052 -0.00142
Na1 0.00008 -0.00004 0.00055
Na2 -0.00069 0.00143 -0.00001
Na3 -0.00069 -0.00080 0.00000
P1 -0.00043 -0.00066 0.00018
V1 0.00086 0.00359 -0.00269
V2 -0.01651 -0.08974 -0.06477
As1 0.00166 -0.00326 0.00186
Nb1 -0.00067 0.00296 0.00212
Nb2 0.00024 -0.00009 0.00101
Cs1 0.00152 0.00152 -0.00109
Cs2 -0.00004 -0.00046 -0.00030
Cs3 -0.00005 -0.00005 0.00089
Cs4 -0.00001 -0.00139 0.00008
Cs5 0.00077 0.00115 0.00059
Cs6 -0.00016 -0.00127 -0.00014
Cs7 0.00058 -0.00144 -0.00089
Cs8 -0.00006 -0.00017 0.00102
Cs9 -0.00645 -0.00713 -0.00615
Cs10 0.00011 0.00010 0.00060
Cs11 -0.00064 -0.00148 -0.00130
Cs12 0.00005 -0.00002 0.00131
Cs13 0.00020 0.00111 0.00026
Cs14 -0.00045 0.00605 -0.00243
Cs15 0.00017 0.00034 0.00010

O10 moved by 0.00408 0.00001 0.01444; energy -123985.950156
O1 0.00242 -0.00192 0.00393
O2 0.05598 -0.00203 0.00312
O3 0.00124 0.00142 0.00798
O4 0.00295 -0.00183 0.00354
O5 -0.02185 -0.03231 0.03105
O6 0.00199 0.00005 0.00349
O7 -0.01867 0.05201 0.00000
O8 -0.00008 -0.00081 0.00473
O9 0.00129 -0.00139 -0.00053
O10 -0.11744 -0.09915 -0.43800
O11 0.00057 0.00130 0.00456
O12 0.00058 -0.00100 0.00417
O13 -0.00206 0.00117 -0.00291
O14 0.00481 0.00449 -0.01289
O15 0.00025 -0.00047 0.00431
O16 -0.00128 0.00168 0.00335
O17 0.00291 -0.00066 -0.00387
O18 -0.00109 -0.00093 0.00503
O19 -0.00068 0.00259 -0.00428
O20 -0.00165 -0.00116 0.00370
O21 -0.00150 0.00341 0.00380
O22 -0.00377 -0.00268 -0.00456
O23 -0.00088 0.00063 0.00274
O24 -0.00165 0.00061 0.00356
Na1 0.00050 -0.00008 -0.00286
Na2 0.00423 -0.00264 -0.00198
Na3 0.00248 0.00291 -0.00321
P1 -0.00038 0.00085 -0.00783
V1 -0.00188 -0.00234 0.01216
V2 0.09151 0.07172 0.38555
As1 -0.00291 0.00349 -0.00349
Nb1 0.00356 -0.00438 -0.00262
Nb2 -0.00092 -0.00048 -0.00826
Cs1 0.00069 -0.00048 0.00804
Cs2 -0.00282 0.00366 -0.00383
Cs3 0.00051 -0.00017 -0.00393
Cs4 0.00210 -0.00090 0.00677
Cs5 -0.00350 -0.00339 -0.00296
Cs6 0.00176 0.00153 -0.00580
Cs7 -0.00005 0.00032 0.00391
Cs8 -0.00010 -0.00106 -0.00618
Cs9 0.00517 0.00561 0.00796
Cs10 -0.00023 0.00030 -0.00382
Cs11 -0.00084 0.00272 0.00686
Cs12 -0.00048 -0.00014 -0.00433
Cs13 -0.00102 -0.00076 -0.00101
Cs14 0.00021 0.00057 0.00738
Cs15 0.00003 0.00020 -0.00250

O10 moved by -0.00408 -0.00001 -0.01444; energy -123985.950309
O1 -0.00369 0.00150 -0.00476
O2 -0.05385 0.00175 -0.00314
O3 -0.00079 -0.00106 -0.00775
O4 -0.00305 0.00113 -0.00462
O5 0.02130 0.03154 -0.02995
O6 -0.00181 -0.00026 -0.00340
O7 0.01789 -0.05065 -0.00013
O8 0.00009 0.00072 -0.00386
O9 -0.00090 0.00103 -0.00020
O10 0.11074 0.09116 0.40781
O11 -0.00010 -0.00111 -0.00394
O12 -0.00153 0.00149 -0.00548
O13 0.00206 -0.00099 0.00150
O14 -0.00507 -0.00472 0.01278
O15 -0.00010 0.00058 -0.00320
O16 0.00071 -0.00174 -0.00429
O17 -0.00281 0.00075 0.00366
O18 0.00112 0.00118 -0.00417
O19 0.00045 -0.00273 0.00401
O20 0.00158 0.00100 -0.00252
O21 0.00162 -0.00341 -0.00425
O22 0.00351 0.00310 0.00478
O23 0.00040 -0.00028 -0.00253
O24 0.00148 -0.00042 -0.00453
Na1 -0.00036 -0.00023 0.00308
Na2 -0.00380 0.00298 0.00118
Na3 -0.00326 -0.00322 0.00271
P1 -0.00014 -0.00179 0.00586
V1 0.00273 0.00211 -0.01198
V2 -0.08480 -0.06371 -0.35483
As1 0.00526 -0.00189 0.00648
Nb1 -0.00312 0.00373 0.00453
Nb2 0.00116 0.00072 0.00751
Cs1 -0.00080 0.00065 -0.00767
Cs2 0.00257 -0.00333 0.00319
Cs3 -0.00056 0.00020 0.00390
Cs4 -0.00201 0.00063 -0.00646
Cs5 0.00323 0.00334 0.00219
Cs6 -0.00212 -0.00162 0.00632
Cs7 0.00018 -0.00013 -0.00396
Cs8 -0.00001 0.00069 0.00535
Cs9 -0.00565 -0.00626 -0.00776
Cs10 0.00046 -0.00021 0.00387
Cs11 0.00060 -0.00250 -0.00622
Cs12 0.00049 0.00020 0.00457
Cs13 0.00110 0.00061 0.00146
Cs14 -0.00058 -0.00078 -0.00695
Cs15 0.00022 0.00029 0.00184

O11 moved by 0.01500 -0.00002 0.00001; energy -123985.952238
O1 -0.00101 -0.00036 0.00069
O2 -0.00149 -0.00030 -0.00120
O3 0.00035 0.00024 -0.00125
O4 -0.00030 -0.00040 -0.00003
O5 -0.00115 -0.00071 0.00050
O6 0.00325 -0.00066 0.00036
O7 -0.00238 0.00210 0.00123
O8 -0.01777 0.00736 0.00737
O9 -0.00003 0.00002 0.00019
O10 -0.00003 -0.00005 0.00047
O11 -0.17076 -0.06636 -0.17121
O12 -0.00099 0.00030 -0.00036
O13 0.00009 -0.00002 0.00031
O14 -0.00069 -0.00074 0.00188
O15 0.04485 0.01184 0.04877
O16 0.00038 0.00017 0.00058
O17 0.00364 -0.00020 -0.00135
O18 -0.01856 0.00015 -0.01087
O19 0.00103 0.00187 0.00005
O20 0.00475 0.00432 -0.00104
O21 0.00008 -0.00023 0.00030
O22 0.00800 -0.00059 0.00885
O23 0.00099 -0.00117 -0.00071
O24 0.00013 -0.00001 -0.00096
Na1 0.00029 -0.00047 0.00111
Na2 0.00601 0.00154 0.00131
Na3 0.00344 0.00199 -0.00008
P1 0.15005 0.04538 0.11518
V1 -0.00466 -0.00267 -0.00505
V2 0.00196 -0.00095 -0.00040
As1 0.00193 0.00069 0.00066
Nb1 -0.00080 0.00001 0.00005
Nb2 -0.00419 -0.00114 0.00236
Cs1 -0.00021 -0.00011 0.00018
Cs2 -0.00235 -0.00326 0.00250
Cs3 0.00050 0.00011 0.00013
Cs4 -0.00007 0.00007 -0.00018
Cs5 0.00028 0.00188 0.00268
Cs6 -0.00038 -0.00009 0.00008
Cs7 -0.00062 0.00024 -0.00019
Cs8 0.00243 -0.00142 0.00048
Cs9 0.00002 0.00011 -0.00034
Cs10 -0.00026 0.00173 -0.00228
Cs11 0.00005 -0.00017 -0.00033
Cs12 -0.00053 -0.00115 -0.00157
Cs13 0.00020 -0.00004 -0.00015
Cs14 0.00194 0.00012 -0.00053
Cs15 -0.00740 0.00110 0.00188

O11 moved by -0.01500 0.00002 -0.00001; energy -123985.952235
O1 -0.00026 -0.00005 -0.00155
O2 0.00229 0.00016 0.00143
O3 0.00011 0.00011 0.00148
O4 0.00021 -0.00029 -0.00111
O5 0.00126 0.00082 0.00015
O6 -0.00314 0.00044 -0.00028
O7 0.00222 -0.00193 -0.00089
O8 0.01748 -0.00781 -0.00687
O9 0.00043 -0.00038 -0.00097
O10 0.00002 -0.00010 -0.00025
O11 0.17049 0.06480 0.16653
O12 0.00002 0.00021 -0.00101
O13 -0.00012 0.00020 -0.00180
O14 0.00043 0.00047 -0.00198
O15 -0.04341 -0.01147 -0.04631
O16 -0.00096 -0.00023 -0.00153
O17 -0.00356 0.00029 0.00119
O18 0.01856 0.00009 0.01111
O19 -0.00124 -0.00204 -0.00028
O20 -0.00483 -0.00455 0.00225
O21 0.00004 0.00024 -0.00079
O22 -0.00831 0.00106 -0.00868
O23 -0.00144 0.00155 0.00093
O24 -0.00026 0.00018 -0.00003
Na1 -0.00020 0.00014 -0.00087
Na2 -0.00602 -0.00154 -0.00256
Na3 -0.00440 -0.00211 -0.00048
P1 -0.15027 -0.04421 -0.11164
V1 0.00552 0.00247 0.00521
V2 -0.00243 0.00086 0.00000
As1 0.00041 0.00091 0.00241
Nb1 0.00125 -0.00067 0.00193
Nb2 0.00446 0.00142 -0.00314
Cs1 0.00004 0.00022 0.00017
Cs2 0.00218 0.00353 -0.00313
Cs3 -0.00059 -0.00006 -0.00012
Cs4 0.00004 -0.00028 0.00055
Cs5 -0.00029 -0.00197 -0.00349
Cs6 0.00002 -0.00001 0.00049
Cs7 0.00084 -0.00006 0.00008
Cs8 -0.00255 0.00108 -0.00128
Cs9 -0.00003 -0.00028 0.00098
Cs10 0.00052 -0.00164 0.00233
Cs11 -0.00019 0.00022 0.00105
Cs12 0.00057 0.00121 0.00185
Cs13 -0.00012 -0.00010 0.00064
Cs14 -0.00232 -0.00021 0.00087
Cs15 0.00754 -0.00062 -0.00252

O11 moved by 0.00022 0.01500 -0.00002; energy -123985.952312
O1 -0.00071 0.00010 0.00002
O2 -0.00016 0.00095 0.00023
O3 0.00037 0.00055 -0.00115
O4 0.00003 0.00006 0.00019
O5 0.00148 0.00462 -0.00312
O6 0.00010 0.00154 -0.00079
O7 -0.00164 0.00618 0.00506
O8 0.01852 0.04728 0.05578
O9 0.00000 0.00014 0.00011
O10 0.00023 0.00049 0.00128
O11 -0.06813 -0.16017 -0.14692
O12 -0.00059 0.00093 -0.00074
O13 0.00019 -0.00021 -0.00012
O14 -0.00029 -0.00033 0.00033
O15 0.00196 -0.01788 0.00260
O16 -0.00030 -0.00034 -0.00009
O17 0.00017 -0.00083 -0.00004
O18 -0.00101 -0.01910 -0.01468
O19 0.00010 -0.00166 0.00103
O20 0.00382 0.00423 -0.00228
O21 -0.00020 -0.00078 0.00089
O22 -0.00153 -0.00171 -0.00156
O23 -0.00240 0.00386 0.00077
O24 0.00019 -0.00029 -0.00079
Na1 -0.00030 -0.00038 0.00136
Na2 0.00209 0.00557 0.00087
Na3 0.00140 0.00523 0.00260
P1 0.04691 0.13710 0.09606
V1 0.00057 0.00200 0.00014
V2 -0.00007 -0.00658 -0.00015
As1 0.00139 -0.00009 0.00090
Nb1 0.00004 0.00073 0.00035
Nb2 -0.00120 -0.00517 0.00263
Cs1 -0.00002 0.00013 -0.00049
Cs2 -0.00359 -0.00134 0.00208
Cs3 0.00158 -0.00059 -0.00233
Cs4 0.00002 -0.00018 -0.00016
Cs5 0.00159 0.00097 -0.00096
Cs6 -0.00021 -0.00032 0.00009
Cs7 0.00009 -0.00089 -0.00013
Cs8 0.00117 -0.00820 0.00135
Cs9 -0.00006 -0.00011 -0.00015
Cs10 0.00044 0.00016 0.00060
Cs11 -0.00013 0.00010 -0.00022
Cs12 -0.00121 -0.00050 -0.00173
Cs13 0.00010 0.00015 0.00008
Cs14 -0.00021 0.00164 0.00079
Cs15 -0.00058 0.00299 0.00046

O11 moved by -0.00022 -0.01500 0.00002; energy -123985.952313
O1 -0.00054 -0.00051 -0.00089
O2 0.00101 -0.00108 0.00001
O3 0.00007 -0.00017 0.00138
O4 -0.00012 -0.00076 -0.00132
O5 -0.00137 -0.00450 0.00371
O6 0.00008 -0.00175 0.00088
O7 0.00148 -0.00607 -0.00480
O8 -0.01810 -0.04602 -0.05345
O9 0.00040 -0.00049 -0.00088
O10 -0.00025 -0.00065 -0.00109
O11 0.06779 0.15948 0.14421
O12 -0.00037 -0.00041 -0.00060
O13 -0.00022 0.00039 -0.00138
O14 0.00002 0.00005 -0.00040
O15 -0.00219 0.01782 -0.00182
O16 -0.00029 0.00028 -0.00087
O17 -0.00006 0.00092 -0.00013
O18 0.00097 0.01940 0.01498
O19 -0.00031 0.00153 -0.00127
O20 -0.00392 -0.00440 0.00348
O21 0.00032 0.00076 -0.00136
O22 0.00132 0.00215 0.00188
O23 0.00191 -0.00354 -0.00056
O24 -0.00032 0.00046 -0.00024
Na1 0.00041 0.00003 -0.00113
Na2 -0.00197 -0.00537 -0.00194
Na3 -0.00260 -0.00480 -0.00321
P1 -0.04592 -0.13886 -0.09484
V1 0.00026 -0.00223 -0.00006
V2 -0.00045 0.00651 -0.00020
As1 0.00093 0.00168 0.00216
Nb1 0.00042 -0.00136 0.00166
Nb2 0.00147 0.00543 -0.00340
Cs1 -0.00016 -0.00003 0.00085
Cs2 0.00335 0.00167 -0.00271
Cs3 -0.00163 0.00065 0.00231
Cs4 -0.00005 -0.00002 0.00053
Cs5 -0.00178 -0.00103 0.00016
Cs6 -0.00014 0.00021 0.00048
Cs7 0.00014 0.00107 0.00002
Cs8 -0.00129 0.00777 -0.00212
Cs9 0.00006 -0.00005 0.00079
Cs10 -0.00020 -0.00011 -0.00052
Cs11 0.00000 -0.00005 0.00094
Cs12 0.00121 0.00059 0.00200
Cs13 -0.00002 -0.00029 0.00041
Cs14 -0.00015 -0.00173 -0.00044
Cs15 0.00084 -0.00252 -0.00113

O11 moved by 0.00408 0.00001 0.01444; energy -123985.949595
O1 -0.00036 -0.00045 0.00266
O2 -0.00285 0.00036 -0.00050
O3 -0.00102 -0.00103 -0.00348
O4 0.00018 -0.00024 0.00235
O5 -0.00017 -0.00216 -0.00185
O6 0.00210 -0.00010 -0.00272
O7 -0.00280 0.00927 0.00520
O8 0.00507 0.03478 0.00943
O9 -0.00059 0.00048 0.00303
O10 0.00080 0.00040 0.00424
O11 -0.21742 -0.16440 -0.48933
O12 -0.00024 -0.00110 0.00255
O13 0.00040 -0.00071 0.00628
O14 -0.00073 -0.00164 0.00496
O15 0.04046 0.00879 0.01713
O16 0.00131 0.00042 0.00225
O17 0.00101 -0.00058 0.00004
O18 0.00016 0.00219 0.06353
O19 0.00076 0.00215 0.00115
O20 0.00302 0.00433 -0.00563
O21 -0.00041 -0.00014 0.00210
O22 0.01078 -0.00134 0.00739
O23 -0.00052 0.00040 -0.00296
O24 -0.00298 0.00104 0.00305
Na1 0.00363 0.00357 -0.00142
Na2 0.00305 0.00129 0.00675
Na3 0.00031 0.00337 0.00772
P1 0.15755 0.11161 0.37577
V1 -0.00316 -0.00226 -0.00724
V2 0.00299 -0.00525 -0.00275
As1 0.00101 0.00058 -0.00389
Nb1 -0.00015 -0.00060 -0.00627
Nb2 -0.00170 -0.00156 0.00701
Cs1 0.00025 -0.00031 -0.00227
Cs2 0.00010 0.00009 0.00581
Cs3 0.00258 -0.00275 -0.00229
Cs4 0.00045 0.00024 -0.00236
Cs5 0.00227 0.00010 0.00473
Cs6 -0.00015 0.00000 -0.00132
Cs7 -0.00058 0.00013 0.00021
Cs8 0.00114 -0.00198 0.00466
Cs9 -0.00044 0.00036 -0.00269
Cs10 -0.00259 0.00336 -0.00269
Cs11 -0.00032 -0.00043 -0.00262
Cs12 -0.00198 -0.00221 -0.00265
Cs13 -0.00016 -0.00014 -0.00332
Cs14 0.00158 0.00137 -0.00475
Cs15 -0.00162 0.00074 0.00505

O11 moved by -0.00408 -0.00001 -0.01444; energy -123985.949783
O1 -0.00089 0.00004 -0.00352
O2 0.00369 -0.00048 0.00075
O3 0.00146 0.00138 0.00362
O4 -0.00027 -0.00045 -0.00348
O5 0.00026 0.00228 0.00251
O6 -0.00195 -0.00011 0.00277
O7 0.00264 -0.00916 -0.00488
O8 -0.00511 -0.03442 -0.00880
O9 0.00100 -0.00084 -0.00380
O10 -0.00081 -0.00054 -0.00400
O11 0.20055 0.14868 0.45362
O12 -0.00072 0.00159 -0.00391
O13 -0.00042 0.00088 -0.00778
O14 0.00044 0.00136 -0.00501
O15 -0.03936 -0.00843 -0.01578
O16 -0.00188 -0.00048 -0.00320
O17 -0.00091 0.00066 -0.00018
O18 -0.00030 -0.00193 -0.06046
O19 -0.00099 -0.00232 -0.00136
O20 -0.00304 -0.00445 0.00682
O21 0.00053 0.00015 -0.00259
O22 -0.01106 0.00181 -0.00710
O23 0.00006 -0.00006 0.00316
O24 0.00280 -0.00087 -0.00405
Na1 -0.00347 -0.00383 0.00169
Na2 -0.00340 -0.00152 -0.00818
Na3 -0.00121 -0.00356 -0.00826
P1 -0.14057 -0.09689 -0.34290
V1 0.00401 0.00207 0.00731
V2 -0.00349 0.00517 0.00232
As1 0.00132 0.00101 0.00695
Nb1 0.00060 -0.00007 0.00826
Nb2 0.00193 0.00180 -0.00767
Cs1 -0.00043 0.00043 0.00260
Cs2 -0.00029 0.00022 -0.00646
Cs3 -0.00262 0.00276 0.00230
Cs4 -0.00048 -0.00045 0.00273
Cs5 -0.00248 -0.00012 -0.00553
Cs6 -0.00021 -0.00010 0.00189
Cs7 0.00081 0.00004 -0.00034
Cs8 -0.00124 0.00158 -0.00542
Cs9 0.00044 -0.00054 0.00332
Cs10 0.00279 -0.00324 0.00277
Cs11 0.00019 0.00048 0.00332
Cs12 0.00198 0.00226 0.00293
Cs13 0.00024 -0.00001 0.00377
Cs14 -0.00196 -0.00144 0.00498
Cs15 0.00182 -0.00024 -0.00568

O12 moved by 0.01500 -0.00002 0.00001; energy -123985.952578
O1 0.02367 -0.00736 0.03032
O2 0.00063 -0.00002 0.00025
O3 0.00818 0.00063 0.00661
O4 -0.01198 -0.00355 0.00044
O5 -0.00014 -0.00008 0.00096
O6 0.00330 -0.00060 -0.00121
O7 -0.00001 0.00010 0.00055
O8 -0.00147 0.00026 0.00099
O9 -0.01224 0.00167 -0.00772
O10 0.00064 0.00019 0.00103
O11 -0.00027 -0.00002 0.00070
O12 -0.12438 0.06187 -0.14153
O13 0.00031 -0.00008 -0.00163
O14 -0.00095 -0.00056 0.00096
O15 -0.00191 0.00089 -0.00065
O16 0.00255 0.00120 0.00085
O17 -0.00018 0.00004 0.00003
O18 -0.00256 -0.00056 0.00178
O19 -0.00037 -0.00021 0.00021
O20 -0.00022 -0.00093 0.00174
O21 0.00182 0.00064 -0.00111
O22 0.00011 0.00044 0.00079
O23 -0.00001 0.00115 0.00082
O24 0.00385 -0.00290 -0.00271
Na1 0.01576 -0.01494 0.00892
Na2 0.00025 0.00033 -0.00080
Na3 -0.00030 -0.00034 -0.00069
P1 0.00291 -0.00080 -0.00227
V1 0.00064 -0.00002 -0.00096
V2 -0.00037 -0.00001 -0.00120
As1 0.10024 -0.03901 0.10418
Nb1 -0.00447 0.00052 0.00315
Nb2 -0.00402 -0.00059 -0.00458
Cs1 -0.00014 0.00025 0.00069
Cs2 -0.00019 0.00000 -0.00041
Cs3 0.00197 -0.00075 0.00011
Cs4 0.00018 -0.00030 0.00033
Cs5 -0.00018 0.00014 -0.00042
Cs6 -0.00766 -0.00119 0.00207
Cs7 0.00017 0.00002 -0.00046
Cs8 0.00155 -0.00034 -0.00076
Cs9 -0.00044 0.00145 -0.00129
Cs10 0.00533 0.00078 0.00108
Cs11 -0.00017 -0.00087 -0.00123
Cs12 -0.00061 0.00262 0.00196
Cs13 0.00239 0.00069 0.00083
Cs14 -0.00032 -0.00004 -0.00010
Cs15 -0.00090 0.00024 -0.00059

O12 moved by -0.01500 0.00002 -0.00001; energy -123985.952589
O1 -0.02427 0.00680 -0.03036
O2 0.00019 -0.00012 -0.00003
O3 -0.00780 -0.00028 -0.00650
O4 0.01179 0.00302 -0.00170
O5 0.00025 0.00021 -0.00036
O6 -0.00316 0.00038 0.00127
O7 -0.00017 0.00007 -0.00023
O8 0.00147 -0.00034 -0.00016
O9 0.01264 -0.00200 0.00671
O10 -0.00065 -0.00035 -0.00081
O11 0.00074 0.00019 -0.00010
O12 0.12415 -0.06156 0.13817
O13 -0.00032 0.00025 0.00018
O14 0.00067 0.00029 -0.00104
O15 0.00204 -0.00076 0.00172
O16 -0.00315 -0.00124 -0.00179
O17 0.00029 0.00004 -0.00020
O18 0.00259 0.00082 -0.00094
O19 0.00015 0.00006 -0.00044
O20 0.00018 0.00079 -0.00059
O21 -0.00171 -0.00066 0.00065
O22 -0.00034 0.00000 -0.00052
O23 -0.00045 -0.00081 -0.00062
O24 -0.00401 0.00311 0.00174
Na1 -0.01618 0.01560 -0.00930
Na2 0.00015 0.00003 0.00001
Na3 -0.00051 -0.00002 0.00022
P1 -0.00340 -0.00015 0.00033
V1 0.00020 -0.00018 0.00107
V2 -0.00013 -0.00009 0.00082
As1 -0.09884 0.03964 -0.09879
Nb1 0.00493 -0.00119 -0.00121
Nb2 0.00427 0.00085 0.00391
Cs1 -0.00005 -0.00013 -0.00033
Cs2 -0.00003 0.00029 -0.00020
Cs3 -0.00208 0.00070 -0.00017
Cs4 -0.00023 0.00009 0.00006
Cs5 -0.00005 -0.00014 -0.00033
Cs6 0.00721 0.00110 -0.00148
Cs7 0.00005 0.00016 0.00035
Cs8 -0.00166 -0.00001 -0.00004
Cs9 0.00047 -0.00161 0.00191
Cs10 -0.00476 -0.00050 -0.00112
Cs11 0.00006 0.00092 0.00193
Cs12 0.00065 -0.00256 -0.00170
Cs13 -0.00231 -0.00083 -0.00037
Cs14 -0.00004 -0.00005 0.00046
Cs15 0.00115 0.00024 -0.00005

O12 moved by 0.00022 0.01500 -0.00002; energy -123985.952603
O1 -0.00455 -0.01247 -0.00176
O2 0.00028 -0.00028 -0.00018
O3 -0.00080 -0.00320 -0.00139
O4 -0.00701 0.02255 -0.03035
O5 0.00021 0.00020 -0.00035
O6 0.00018 -0.00130 -0.00029
O7 -0.00005 -0.00025 -0.00016
O8 -0.00031 0.00310 0.00111
O9 0.00192 -0.01306 0.00709
O10 -0.00034 -0.00084 -0.00109
O11 0.00027 0.00075 -0.00112
O12 0.05941 -0.12299 0.13701
O13 -0.00014 0.00036 0.00019
O14 0.00021 0.00063 -0.00071
O15 0.00050 0.00165 -0.00056
O16 0.00035 0.00198 0.00043
O17 0.00010 0.00031 -0.00038
O18 0.00080 0.00545 -0.00376
O19 -0.00003 0.00020 -0.00026
O20 -0.00005 0.00003 0.00008
O21 0.00130 0.00288 -0.00129
O22 -0.00031 0.00017 -0.00038
O23 0.00049 -0.00129 0.00088
O24 -0.00327 0.00448 0.00163
Na1 -0.01525 0.01915 -0.01016
Na2 0.00026 0.00016 -0.00003
Na3 -0.00034 -0.00028 -0.00020
P1 -0.00172 -0.00506 0.00284
V1 0.00038 -0.00041 0.00085
V2 -0.00024 0.00015 0.00098
As1 -0.03588 0.10104 -0.09608
Nb1 0.00099 -0.00498 -0.00133
Nb2 -0.00020 0.00249 0.00116
Cs1 0.00005 0.00011 -0.00021
Cs2 -0.00015 0.00009 -0.00015
Cs3 -0.00002 0.00234 -0.00186
Cs4 -0.00092 -0.00033 0.00167
Cs5 -0.00018 0.00003 0.00015
Cs6 0.00074 0.00267 -0.00052
Cs7 0.00009 0.00024 0.00021
Cs8 -0.00011 0.00163 0.00002
Cs9 0.00159 -0.00053 0.00193
Cs10 0.00072 0.00228 -0.00048
Cs11 -0.00027 0.00027 0.00022
Cs12 0.00249 -0.00160 -0.00191
Cs13 -0.00115 -0.00735 -0.00187
Cs14 -0.00016 -0.00022 0.00048
Cs15 0.00016 -0.00094 -0.00003

O12 moved by -0.00022 -0.01500 0.00002; energy -123985.952601
O1 0.00311 0.01217 0.00075
O2 0.00053 0.00015 0.00041
O3 0.00126 0.00354 0.00161
O4 0.00707 -0.02388 0.03004
O5 -0.00010 -0.00007 0.00095
O6 -0.00002 0.00109 0.00035
O7 -0.00012 0.00042 0.00048
O8 0.00033 -0.00316 -0.00029
O9 -0.00154 0.01269 -0.00811
O10 0.00033 0.00069 0.00129
O11 0.00020 -0.00058 0.00170
O12 -0.06009 0.12244 -0.14000
O13 0.00012 -0.00021 -0.00163
O14 -0.00048 -0.00090 0.00065
O15 -0.00034 -0.00154 0.00164
O16 -0.00091 -0.00204 -0.00137
O17 0.00001 -0.00023 0.00021
O18 -0.00076 -0.00516 0.00455
O19 -0.00018 -0.00037 0.00002
O20 0.00000 -0.00020 0.00109
O21 -0.00119 -0.00285 0.00082
O22 0.00009 0.00028 0.00065
O23 -0.00096 0.00166 -0.00069
O24 0.00308 -0.00430 -0.00259
Na1 0.01434 -0.01862 0.00966
Na2 0.00013 0.00021 -0.00076
Na3 -0.00046 -0.00007 -0.00027
P1 0.00118 0.00409 -0.00473
V1 0.00045 0.00022 -0.00076
V2 -0.00025 -0.00025 -0.00135
As1 0.03911 -0.09849 0.10125
Nb1 -0.00052 0.00432 0.00325
Nb2 0.00044 -0.00226 -0.00188
Cs1 -0.00024 0.00002 0.00058
Cs2 -0.00008 0.00019 -0.00047
Cs3 -0.00019 -0.00261 0.00176
Cs4 0.00089 0.00010 -0.00131
Cs5 -0.00005 -0.00003 -0.00089
Cs6 -0.00110 -0.00277 0.00107
Cs7 0.00014 -0.00007 -0.00031
Cs8 0.00000 -0.00197 -0.00081
Cs9 -0.00160 0.00033 -0.00130
Cs10 -0.00040 -0.00212 0.00049
Cs11 0.00015 -0.00020 0.00050
Cs12 -0.00249 0.00162 0.00218
Cs13 0.00122 0.00723 0.00231
Cs14 -0.00020 0.00013 -0.00012
Cs15 0.00010 0.00143 -0.00061

O12 moved by 0.00408 0.00001 0.01444; energy -123985.950180
O1 0.02706 -0.00509 0.00928
O2 0.00011 -0.00032 0.00232
O3 0.00877 0.00144 0.00381
O4 -0.00056 -0.02224 0.00110
O5 -0.00096 -0.00099 0.00486
O6 -0.00041 0.00030 0.00120
O7 -0.00030 0.00045 0.00279
O8 -0.00115 0.00052 0.00203
O9 -0.00323 0.00065 0.03203
O10 0.00098 0.00071 0.00495
O11 0.00041 0.00000 0.00356
O12 -0.17419 0.15825 -0.41839
O13 -0.00099 0.00132 -0.00412
O14 -0.00131 -0.00125 0.00353
O15 -0.00186 0.00001 0.00164
O16 0.00132 -0.00028 -0.00346
O17 -0.00020 0.00028 0.00197
O18 -0.00182 -0.00407 0.00335
O19 -0.00011 0.00040 0.00208
O20 0.00037 -0.00169 0.00406
O21 0.00100 -0.00108 -0.00348
O22 0.00129 0.00121 0.00385
O23 0.00014 0.00240 0.00170
O24 0.00274 -0.00223 -0.00683
Na1 0.01282 -0.01369 0.01297
Na2 -0.00017 0.00075 -0.00267
Na3 -0.00074 -0.00059 -0.00236
P1 0.00281 -0.00031 -0.00622
V1 0.00023 -0.00075 -0.00480
V2 0.00071 0.00060 -0.00628
As1 0.12898 -0.11045 0.35577
Nb1 -0.00169 0.00088 0.00786
Nb2 -0.00196 -0.00141 -0.00651
Cs1 0.00163 -0.00150 -0.00306
Cs2 0.00024 -0.00018 -0.00261
Cs3 0.00030 -0.00155 0.00526
Cs4 0.00172 0.00142 -0.00195
Cs5 0.00020 0.00025 -0.00300
Cs6 -0.00213 -0.00049 0.00535
Cs7 -0.00018 0.00004 -0.00253
Cs8 0.00066 -0.00121 -0.00596
Cs9 -0.00204 0.00220 -0.00195
Cs10 0.00212 0.00008 0.00532
Cs11 -0.00177 -0.00189 -0.00232
Cs12 0.00135 -0.00078 0.00514
Cs13 0.00064 -0.00062 0.00350
Cs14 -0.00017 -0.00022 -0.00153
Cs15 -0.00062 0.00078 -0.00123

O12 moved by -0.00408 -0.00001 -0.01444; energy -123985.950366
O1 -0.02747 0.00453 -0.00987
O2 0.00071 0.00019 -0.00208
O3 -0.00840 -0.00107 -0.00359
O4 0.00042 0.02110 -0.00226
O5 0.00107 0.00111 -0.00426
O6 0.00058 -0.00051 -0.00111
O7 0.00013 -0.00028 -0.00246
O8 0.00116 -0.00061 -0.00117
O9 0.00345 -0.00094 -0.03157
O10 -0.00100 -0.00087 -0.00474
O11 0.00007 0.00019 -0.00294
O12 0.16161 -0.14496 0.38648
O13 0.00096 -0.00113 0.00259
O14 0.00103 0.00097 -0.00360
O15 0.00201 0.00009 -0.00053
O16 -0.00190 0.00021 0.00248
O17 0.00032 -0.00019 -0.00213
O18 0.00186 0.00434 -0.00248
O19 -0.00010 -0.00054 -0.00229
O20 -0.00044 0.00153 -0.00286
O21 -0.00088 0.00108 0.00299
O22 -0.00150 -0.00077 -0.00356
O23 -0.00061 -0.00206 -0.00149
O24 -0.00285 0.00236 0.00582
Na1 -0.01338 0.01426 -0.01299
Na2 0.00057 -0.00040 0.00187
Na3 -0.00006 0.00025 0.00188
P1 -0.00333 -0.00064 0.00424
V1 0.00060 0.00052 0.00489
V2 -0.00120 -0.00069 0.00590
As1 -0.11482 0.09897 -0.32328
Nb1 0.00213 -0.00151 -0.00581
Nb2 0.00223 0.00166 0.00576
Cs1 -0.00179 0.00159 0.00340
Cs2 -0.00046 0.00048 0.00197
Cs3 -0.00039 0.00151 -0.00531
Cs4 -0.00174 -0.00161 0.00233
Cs5 -0.00044 -0.00026 0.00223
Cs6 0.00171 0.00037 -0.00476
Cs7 0.00040 0.00014 0.00240
Cs8 -0.00078 0.00087 0.00511
Cs9 0.00203 -0.00234 0.00257
Cs10 -0.00190 0.00000 -0.00527
Cs11 0.00162 0.00192 0.00303
Cs12 -0.00133 0.00082 -0.00489
Cs13 -0.00055 0.00051 -0.00299
Cs14 -0.00019 0.00012 0.00188
Cs15 0.00088 -0.00029 0.00056

O13 moved by 0.01500 -0.00002 0.00001; energy -123985.953030
O1 0.00169 -0.00013 0.00011
O2 -0.00277 -0.00128 0.00239
O3 0.00034 0.00059 0.00104
O4 0.00167 0.00008 -0.00168
O5 -0.00039 -0.00089 0.00103
O6 0.00010 -0.00011 0.00076
O7 -0.00114 0.00081 0.00040
O8 -0.00003 0.00003 0.00097
O9 0.00330 -0.00157 -0.00297
O10 -0.00248 -0.00046 -0.00134
O11 0.00034 0.00030 0.00072
O12 -0.00017 0.00011 -0.00179
O13 -0.06499 0.03041 -0.08937
O14 0.00332 0.00025 -0.00150
O15 0.00009 0.00008 0.00129
O16 0.00693 -0.00441 0.01797
O17 0.00278 0.00020 0.00236
O18 -0.00018 0.00003 0.00068
O19 0.00209 -0.00009 0.00001
O20 -0.00014 -0.00034 0.00141
O21 -0.00805 -0.01417 -0.00458
O22 0.00067 0.00054 0.00122
O23 -0.00026 0.00028 0.00061
O24 -0.01786 0.01473 0.00052
Na1 0.00073 -0.00041 0.00009
Na2 0.00006 0.00014 -0.00065
Na3 -0.00051 -0.00008 -0.00058
P1 -0.00038 -0.00056 -0.00175
V1 -0.00375 -0.00053 -0.00030
V2 0.00350 0.00040 -0.00021
As1 -0.00250 0.00153 0.00405
Nb1 0.07709 -0.01871 0.06663
Nb2 0.00016 0.00013 -0.00175
Cs1 0.00527 -0.00553 0.00415
Cs2 0.00000 0.00022 -0.00109
Cs3 0.00051 0.00004 -0.00002
Cs4 0.00072 -0.00189 -0.00016
Cs5 0.00000 -0.00016 -0.00155
Cs6 0.00160 0.00078 0.00126
Cs7 -0.00066 0.00016 -0.00035
Cs8 -0.00005 -0.00019 -0.00083
Cs9 -0.00112 0.00152 0.00067
Cs10 -0.00051 -0.00045 -0.00077
Cs11 -0.00023 -0.00112 0.00232
Cs12 -0.00065 0.00049 -0.00074
Cs13 -0.00634 -0.00096 0.00253
Cs14 0.00211 0.00000 -0.00001
Cs15 0.00011 0.00028 -0.00115

O13 moved by -0.01500 0.00002 -0.00001; energy -123985.953036
O1 -0.00293 -0.00028 -0.00100
O2 0.00357 0.00113 -0.00213
O3 0.00011 -0.00022 -0.00082
O4 -0.00176 -0.00077 0.00053
O5 0.00049 0.00100 -0.00040
O6 0.00007 -0.00010 -0.00067
O7 0.00096 -0.00063 -0.00006
O8 0.00003 -0.00011 -0.00012
O9 -0.00289 0.00120 0.00216
O10 0.00246 0.00030 0.00155
O11 0.00013 -0.00012 -0.00009
O12 -0.00080 0.00039 0.00042
O13 0.06392 -0.02985 0.08737
O14 -0.00358 -0.00052 0.00146
O15 0.00005 0.00004 -0.00019
O16 -0.00719 0.00450 -0.01929
O17 -0.00267 -0.00011 -0.00249
O18 0.00021 0.00023 0.00016
O19 -0.00230 -0.00006 -0.00022
O20 0.00008 0.00017 -0.00020
O21 0.00805 0.01383 0.00413
O22 -0.00087 -0.00008 -0.00091
O23 -0.00021 0.00008 -0.00039
O24 0.01752 -0.01449 -0.00138
Na1 -0.00057 0.00009 0.00014
Na2 0.00033 0.00023 -0.00016
Na3 -0.00030 -0.00028 0.00008
P1 -0.00014 -0.00040 -0.00022
V1 0.00457 0.00031 0.00034
V2 -0.00396 -0.00048 -0.00019
As1 0.00481 0.00007 -0.00094
Nb1 -0.07554 0.01807 -0.06423
Nb2 0.00008 0.00012 0.00099
Cs1 -0.00536 0.00544 -0.00364
Cs2 -0.00022 0.00006 0.00044
Cs3 -0.00054 -0.00001 -0.00001
Cs4 -0.00067 0.00173 0.00057
Cs5 -0.00023 0.00016 0.00077
Cs6 -0.00195 -0.00088 -0.00068
Cs7 0.00088 0.00002 0.00022
Cs8 -0.00006 -0.00017 0.00004
Cs9 0.00107 -0.00167 -0.00001
Cs10 0.00072 0.00053 0.00083
Cs11 -0.00006 0.00106 -0.00156
Cs12 0.00063 -0.00042 0.00100
Cs13 0.00640 0.00080 -0.00204
Cs14 -0.00247 -0.00008 0.00039
Cs15 0.00015 0.00021 0.00047

O13 moved by 0.00022 0.01500 -0.00002; energy -123985.952985
O1 -0.00035 0.00174 0.00079
O2 0.00137 0.00212 -0.00098
O3 0.00005 -0.00015 0.00008
O4 0.00006 0.00215 -0.00090
O5 0.00046 0.00091 -0.00066
O6 0.00019 -0.00003 -0.00064
O7 0.00005 0.00127 -0.00118
O8 0.00011 -0.00016 -0.00040
O9 -0.00132 0.00297 0.00289
O10 0.00041 0.00334 0.00109
O11 0.00013 -0.00021 -0.00048
O12 -0.00064 0.00054 0.00062
O13 0.02894 -0.07121 0.09759
O14 -0.00075 -0.00261 0.00198
O15 0.00024 -0.00009 -0.00023
O16 -0.01647 -0.00846 0.00321
O17 0.00072 -0.00189 -0.00023
O18 0.00040 0.00021 -0.00048
O19 -0.00099 -0.00407 -0.00257
O20 0.00010 0.00017 -0.00031
O21 -0.00393 0.00902 -0.01988
O22 -0.00078 -0.00026 -0.00088
O23 -0.00033 0.00042 -0.00052
O24 0.01546 -0.01718 -0.00265
Na1 -0.00018 0.00071 0.00027
Na2 0.00033 0.00037 0.00027
Na3 -0.00033 -0.00033 0.00021
P1 -0.00049 -0.00040 0.00039
V1 0.00075 0.00437 -0.00019
V2 -0.00153 -0.00263 0.00020
As1 0.00197 -0.00321 -0.00138
Nb1 -0.01684 0.07830 -0.07073
Nb2 -0.00002 -0.00026 0.00081
Cs1 -0.00554 0.00801 -0.00487
Cs2 -0.00016 0.00001 0.00024
Cs3 -0.00064 -0.00075 0.00103
Cs4 -0.00180 -0.00078 -0.00223
Cs5 -0.00020 0.00026 0.00095
Cs6 -0.00096 -0.00532 -0.00248
Cs7 0.00028 -0.00076 0.00035
Cs8 -0.00005 -0.00022 0.00018
Cs9 0.00188 -0.00146 -0.00029
Cs10 0.00017 0.00073 0.00019
Cs11 -0.00135 0.00103 0.00069
Cs12 0.00057 -0.00068 0.00120
Cs13 0.00101 0.00206 -0.00096
Cs14 -0.00019 0.00214 0.00035
Cs15 0.00019 0.00030 0.00063

O13 moved by -0.00022 -0.01500 0.00002; energy -123985.952976
O1 -0.00091 -0.00215 -0.00167
O2 -0.00057 -0.00227 0.00125
O3 0.00039 0.00052 0.00012
O4 -0.00015 -0.00287 -0.00026
O5 -0.00036 -0.00080 0.00129
O6 -0.00003 -0.00018 0.00073
O7 -0.00024 -0.00109 0.00153
O8 -0.00010 0.00008 0.00126
O9 0.00174 -0.00333 -0.00371
O10 -0.00043 -0.00350 -0.00085
O11 0.00034 0.00039 0.00112
O12 -0.00032 -0.00003 -0.00200
O13 -0.02924 0.07256 -0.09926
O14 0.00049 0.00234 -0.00206
O15 -0.00010 0.00020 0.00134
O16 0.01622 0.00851 -0.00410
O17 -0.00061 0.00197 0.00008
O18 -0.00038 0.00004 0.00134
O19 0.00080 0.00396 0.00238
O20 -0.00015 -0.00033 0.00151
O21 0.00390 -0.00929 0.01898
O22 0.00057 0.00071 0.00119
O23 -0.00014 -0.00006 0.00074
O24 -0.01568 0.01752 0.00181
Na1 0.00034 -0.00104 -0.00005
Na2 0.00006 -0.00001 -0.00108
Na3 -0.00048 -0.00002 -0.00071
P1 -0.00002 -0.00054 -0.00238
V1 0.00007 -0.00462 0.00027
V2 0.00106 0.00255 -0.00063
As1 0.00034 0.00483 0.00450
Nb1 0.01716 -0.08003 0.07272
Nb2 0.00027 0.00051 -0.00155
Cs1 0.00565 -0.00815 0.00550
Cs2 -0.00007 0.00028 -0.00088
Cs3 0.00060 0.00080 -0.00105
Cs4 0.00186 0.00074 0.00266
Cs5 -0.00003 -0.00027 -0.00173
Cs6 0.00061 0.00523 0.00308
Cs7 -0.00006 0.00094 -0.00048
Cs8 -0.00006 -0.00014 -0.00097
Cs9 -0.00190 0.00135 0.00095
Cs10 0.00005 -0.00067 -0.00014
Cs11 0.00114 -0.00107 0.00006
Cs12 -0.00057 0.00076 -0.00095
Cs13 -0.00092 -0.00222 0.00145
Cs14 -0.00018 -0.00223 0.00002
Cs15 0.00006 0.00019 -0.00131

O13 moved by 0.00408 0.00001 0.01444; energy -123985.950657
O1 0.00172 -0.00021 -0.00456
O2 -0.00106 -0.00165 0.00360
O3 0.00124 0.00227 0.00586
O4 0.00018 -0.00216 -0.00501
O5 -0.00070 0.00129 0.00388
O6 0.00058 0.00006 0.00328
O7 -0.00071 -0.00199 0.00272
O8 -0.00032 0.00040 0.00435
O9 0.00292 -0.00234 -0.00963
O10 -0.00223 -0.00070 -0.00208
O11 0.00127 0.00074 0.00715
O12 -0.00126 0.00109 -0.00406
O13 -0.09916 0.09976 -0.36333
O14 0.00076 0.00169 -0.00367
O15 0.00035 -0.00002 0.00461
O16 0.05185 0.00896 0.00200
O17 0.00583 0.00068 0.00409
O18 -0.00172 -0.00079 0.00570
O19 0.00158 0.00048 0.00210
O20 -0.00099 -0.00152 0.00526
O21 -0.01224 -0.05400 -0.00730
O22 -0.00041 0.00123 0.00485
O23 -0.00032 0.00069 0.00329
O24 -0.02818 0.02458 0.02863
Na1 0.00259 -0.00284 -0.00262
Na2 0.00081 0.00096 -0.00346
Na3 0.00014 -0.00048 -0.00384
P1 -0.00088 -0.00089 -0.00981
V1 -0.00466 -0.00165 -0.00150
V2 0.00190 0.00159 -0.00142
As1 -0.00138 0.00312 0.01033
Nb1 0.08011 -0.07083 0.32314
Nb2 -0.00010 -0.00002 -0.00828
Cs1 0.00372 -0.00453 0.00636
Cs2 -0.00046 -0.00002 -0.00427
Cs3 0.00271 0.00189 -0.00337
Cs4 -0.00080 -0.00283 0.00649
Cs5 -0.00059 0.00014 -0.00463
Cs6 0.00067 0.00038 0.00408
Cs7 -0.00029 0.00019 -0.00181
Cs8 -0.00006 -0.00026 -0.00321
Cs9 -0.00009 -0.00036 0.00827
Cs10 -0.00169 -0.00247 -0.00340
Cs11 0.00154 0.00056 0.00694
Cs12 -0.00228 0.00224 -0.00342
Cs13 -0.00208 -0.00075 0.00562
Cs14 0.00217 -0.00207 -0.00294
Cs15 0.00002 0.00044 -0.00490

O13 moved by -0.00408 -0.00001 -0.01444; energy -123985.950552
O1 -0.00297 -0.00020 0.00376
O2 0.00187 0.00152 -0.00338
O3 -0.00081 -0.00193 -0.00568
O4 -0.00026 0.00147 0.00393
O5 0.00082 -0.00114 -0.00329
O6 -0.00042 -0.00027 -0.00323
O7 0.00053 0.00215 -0.00241
O8 0.00033 -0.00047 -0.00353
O9 -0.00253 0.00202 0.00891
O10 0.00220 0.00055 0.00224
O11 -0.00081 -0.00057 -0.00656
O12 0.00031 -0.00060 0.00276
O13 0.10508 -0.10763 0.38650
O14 -0.00101 -0.00196 0.00355
O15 -0.00021 0.00013 -0.00354
O16 -0.05353 -0.00928 -0.00280
O17 -0.00568 -0.00060 -0.00425
O18 0.00177 0.00105 -0.00488
O19 -0.00178 -0.00065 -0.00235
O20 0.00095 0.00137 -0.00411
O21 0.01274 0.05518 0.00728
O22 0.00017 -0.00080 -0.00459
O23 -0.00015 -0.00034 -0.00310
O24 0.02868 -0.02500 -0.03009
Na1 -0.00248 0.00257 0.00286
Na2 -0.00041 -0.00059 0.00268
Na3 -0.00094 0.00012 0.00337
P1 0.00037 -0.00006 0.00790
V1 0.00546 0.00146 0.00165
V2 -0.00239 -0.00170 0.00110
As1 0.00370 -0.00155 -0.00738
Nb1 -0.08590 0.07821 -0.34645
Nb2 0.00034 0.00026 0.00760
Cs1 -0.00358 0.00423 -0.00575
Cs2 0.00024 0.00031 0.00366
Cs3 -0.00279 -0.00188 0.00337
Cs4 0.00084 0.00273 -0.00607
Cs5 0.00036 -0.00013 0.00389
Cs6 -0.00104 -0.00056 -0.00358
Cs7 0.00050 -0.00002 0.00171
Cs8 -0.00004 -0.00009 0.00244
Cs9 0.00006 0.00024 -0.00770
Cs10 0.00194 0.00259 0.00348
Cs11 -0.00176 -0.00057 -0.00619
Cs12 0.00232 -0.00221 0.00371
Cs13 0.00228 0.00062 -0.00521
Cs14 -0.00257 0.00203 0.00355
Cs15 0.00024 0.00004 0.00428

O14 moved by 0.01500 -0.00002 0.00001; energy -123985.952690
O1 -0.00308 0.00154 -0.00332
O2 0.00349 -0.00026 0.00041
O3 -0.00016 -0.00014 -0.00174
O4 -0.00226 -0.00035 -0.00113
O5 -0.00049 0.00034 0.00160
O6 0.00027 -0.00013 -0.00093
O7 -0.00004 -0.00010 0.00121
O8 0.00013 -0.00015 -0.00034
O9 -0.00161 0.00020 0.00072
O10 0.00359 0.00136 0.00423
O11 -0.00033 -0.00006 -0.00014
O12 -0.00129 0.00061 -0.00166
O13 0.00345 -0.00059 -0.00080
O14 -0.11050 -0.05802 0.13518
O15 0.00031 0.00004 -0.00050
O16 0.00070 -0.00066 -0.00253
O17 0.02172 0.00589 -0.02368
O18 0.00019 0.00036 -0.00041
O19 -0.01094 0.02045 0.00481
O20 -0.00001 0.00102 -0.00085
O21 0.00209 -0.00040 -0.00132
O22 -0.02411 -0.01622 -0.00556
O23 -0.00025 -0.00048 -0.00094
O24 0.00075 -0.00053 -0.00199
Na1 0.00010 -0.00019 0.00071
Na2 0.00225 -0.00018 -0.00040
Na3 0.00097 0.00039 0.00029
P1 -0.00070 -0.00045 0.00039
V1 0.11765 0.03827 -0.09794
V2 -0.00316 -0.00100 -0.00351
As1 0.00517 0.00012 0.00222
Nb1 -0.00309 0.00097 0.00313
Nb2 0.00006 0.00025 0.00179
Cs1 -0.00264 -0.00204 -0.00172
Cs2 -0.00135 0.00106 0.00083
Cs3 -0.00006 0.00006 0.00083
Cs4 -0.00095 0.00283 -0.00310
Cs5 -0.00164 -0.00077 0.00072
Cs6 -0.00116 -0.00030 0.00069
Cs7 0.00156 -0.00091 -0.00095
Cs8 -0.00010 -0.00022 -0.00004
Cs9 0.00691 0.00679 -0.00562
Cs10 0.00012 -0.00005 0.00114
Cs11 0.00161 0.00100 -0.00021
Cs12 0.00012 0.00010 0.00158
Cs13 0.00185 -0.00001 0.00007
Cs14 -0.00522 0.00050 -0.00229
Cs15 0.00012 0.00011 0.00110

O14 moved by -0.01500 0.00002 -0.00001; energy -123985.952697
O1 0.00180 -0.00192 0.00243
O2 -0.00264 0.00013 -0.00017
O3 0.00060 0.00049 0.00191
O4 0.00216 -0.00034 0.00000
O5 0.00059 -0.00020 -0.00097
O6 -0.00011 -0.00009 0.00099
O7 -0.00015 0.00026 -0.00087
O8 -0.00012 0.00008 0.00117
O9 0.00201 -0.00055 -0.00148
O10 -0.00359 -0.00149 -0.00396
O11 0.00078 0.00023 0.00075
O12 0.00032 -0.00010 0.00031
O13 -0.00345 0.00075 -0.00070
O14 0.10960 0.05842 -0.13773
O15 -0.00016 0.00007 0.00157
O16 -0.00129 0.00059 0.00156
O17 -0.02170 -0.00603 0.02420
O18 -0.00016 -0.00010 0.00123
O19 0.01072 -0.02034 -0.00513
O20 -0.00004 -0.00116 0.00200
O21 -0.00196 0.00041 0.00083
O22 0.02386 0.01677 0.00566
O23 -0.00022 0.00082 0.00113
O24 -0.00089 0.00070 0.00097
Na1 0.00004 -0.00011 -0.00047
Na2 -0.00180 0.00054 -0.00039
Na3 -0.00174 -0.00073 -0.00076
P1 0.00018 -0.00050 -0.00232
V1 -0.11614 -0.03956 0.10039
V2 0.00265 0.00089 0.00309
As1 -0.00281 0.00146 0.00084
Nb1 0.00352 -0.00161 -0.00111
Nb2 0.00018 -0.00001 -0.00248
Cs1 0.00244 0.00215 0.00205
Cs2 0.00110 -0.00078 -0.00145
Cs3 0.00001 -0.00003 -0.00083
Cs4 0.00075 -0.00293 0.00341
Cs5 0.00138 0.00077 -0.00147
Cs6 0.00079 0.00020 -0.00012
Cs7 -0.00133 0.00108 0.00083
Cs8 -0.00001 -0.00013 -0.00073
Cs9 -0.00683 -0.00675 0.00605
Cs10 0.00011 0.00014 -0.00106
Cs11 -0.00167 -0.00102 0.00086
Cs12 -0.00011 -0.00004 -0.00129
Cs13 -0.00177 -0.00014 0.00037
Cs14 0.00497 -0.00059 0.00267
Cs15 0.00013 0.00037 -0.00173

O14 moved by 0.00022 0.01500 -0.00002; energy -123985.952700
O1 -0.00137 0.00287 -0.00128
O2 0.00068 0.00080 0.00098
O3 -0.00013 -0.00003 -0.00147
O4 -0.00108 0.00144 -0.00292
O5 0.00012 -0.00091 0.00133
O6 0.00014 -0.00007 -0.00074
O7 -0.00118 0.00291 0.00045
O8 0.00008 -0.00043 -0.00050
O9 -0.00015 0.00211 0.00071
O10 0.00132 0.00380 0.00465
O11 -0.00039 -0.00010 -0.00111
O12 -0.00092 0.00103 -0.00174
O13 0.00042 -0.00241 0.00107
O14 -0.06024 -0.10788 0.13204
O15 0.00010 -0.00009 -0.00050
O16 -0.00044 -0.00167 -0.00121
O17 0.01960 -0.01300 0.00634
O18 0.00023 0.00032 -0.00070
O19 0.00819 0.01938 -0.02444
O20 -0.00004 0.00149 -0.00029
O21 0.00155 -0.00272 -0.00274
O22 -0.01841 -0.01853 -0.00548
O23 -0.00024 -0.00047 -0.00066
O24 0.00051 -0.00044 -0.00166
Na1 0.00011 -0.00023 0.00070
Na2 0.00196 -0.00102 0.00121
Na3 0.00040 0.00083 0.00053
P1 -0.00031 0.00000 0.00110
V1 0.04099 0.11035 -0.09411
V2 -0.00095 -0.00256 -0.00400
As1 0.00248 -0.00285 0.00246
Nb1 -0.00081 0.00403 0.00155
Nb2 0.00019 0.00015 0.00122
Cs1 -0.00249 -0.00212 -0.00172
Cs2 -0.00056 0.00109 0.00022
Cs3 -0.00005 0.00011 0.00108
Cs4 0.00226 0.00047 -0.00028
Cs5 -0.00137 -0.00105 0.00094
Cs6 -0.00049 -0.00110 0.00070
Cs7 0.00055 -0.00499 -0.00285
Cs8 -0.00012 -0.00031 0.00000
Cs9 0.00812 0.00796 -0.00726
Cs10 0.00009 -0.00009 0.00083
Cs11 0.00277 -0.00038 -0.00364
Cs12 0.00008 0.00014 0.00159
Cs13 0.00014 0.00177 0.00012
Cs14 -0.00141 0.00229 -0.00153
Cs15 0.00010 0.00015 0.00104

O14 moved by -0.00022 -0.01500 0.00002; energy -123985.952707
O1 0.00010 -0.00326 0.00041
O2 0.00014 -0.00093 -0.00073
O3 0.00056 0.00038 0.00164
O4 0.00098 -0.00213 0.00177
O5 -0.00001 0.00101 -0.00070
O6 0.00002 -0.00015 0.00079
O7 0.00099 -0.00270 -0.00011
O8 -0.00008 0.00034 0.00132
O9 0.00054 -0.00244 -0.00148
O10 -0.00131 -0.00393 -0.00436
O11 0.00084 0.00028 0.00169
O12 -0.00005 -0.00052 0.00037
O13 -0.00044 0.00257 -0.00252
O14 0.06042 0.10696 -0.13390
O15 0.00004 0.00020 0.00158
O16 -0.00014 0.00160 0.00025
O17 -0.01922 0.01301 -0.00663
O18 -0.00019 -0.00006 0.00152
O19 -0.00867 -0.01969 0.02496
O20 -0.00001 -0.00162 0.00148
O21 -0.00141 0.00269 0.00223
O22 0.01822 0.01891 0.00553
O23 -0.00023 0.00081 0.00085
O24 -0.00065 0.00061 0.00064
Na1 0.00003 -0.00007 -0.00046
Na2 -0.00154 0.00135 -0.00199
Na3 -0.00118 -0.00116 -0.00099
P1 -0.00020 -0.00094 -0.00301
V1 -0.04103 -0.10963 0.09610
V2 0.00045 0.00244 0.00355
As1 -0.00014 0.00441 0.00062
Nb1 0.00125 -0.00463 0.00043
Nb2 0.00006 0.00010 -0.00192
Cs1 0.00231 0.00220 0.00204
Cs2 0.00032 -0.00078 -0.00082
Cs3 0.00000 -0.00007 -0.00107
Cs4 -0.00235 -0.00059 0.00059
Cs5 0.00113 0.00102 -0.00169
Cs6 0.00013 0.00099 -0.00012
Cs7 -0.00033 0.00515 0.00269
Cs8 0.00001 -0.00005 -0.00078
Cs9 -0.00782 -0.00793 0.00757
Cs10 0.00014 0.00017 -0.00074
Cs11 -0.00278 0.00016 0.00426
Cs12 -0.00007 -0.00008 -0.00130
Cs13 -0.00006 -0.00191 0.00033
Cs14 0.00106 -0.00237 0.00186
Cs15 0.00015 0.00033 -0.00167

O14 moved by 0.00408 0.00001 0.01444; energy -123985.951503
O1 -0.00011 -0.00205 0.00195
O2 -0.00158 0.00004 -0.00213
O3 0.00134 0.00100 0.00509
O4 0.00081 -0.00336 0.00249
O5 0.00223 0.00340 -0.00166
O6 -0.00051 0.00001 0.00226
O7 0.00151 -0.00311 -0.00165
O8 -0.00025 0.00041 0.00314
O9 0.00140 -0.00034 -0.00141
O10 -0.00242 -0.00267 -0.01064
O11 0.00194 0.00038 0.00463
O12 0.00027 -0.00032 0.00236
O13 -0.00051 0.00186 -0.00393
O14 0.10589 0.11285 -0.31099
O15 -0.00022 0.00002 0.00353
O16 -0.00414 0.00062 0.00255
O17 -0.04145 0.01399 -0.01620
O18 -0.00072 -0.00075 0.00493
O19 0.00472 -0.04173 -0.01055
O20 -0.00042 -0.00269 0.00422
O21 -0.00101 0.00053 0.00233
O22 0.00831 0.00464 0.03499
O23 -0.00026 0.00199 0.00300
O24 0.00064 0.00106 0.00291
Na1 -0.00059 -0.00053 -0.00234
Na2 -0.00319 0.00297 -0.00297
Na3 -0.00288 -0.00215 -0.00317
P1 0.00026 -0.00067 -0.00761
V1 -0.07033 -0.08433 0.29050
V2 0.00035 0.00127 0.00882
As1 0.00003 0.00391 -0.00128
Nb1 0.00329 -0.00231 -0.00048
Nb2 0.00056 -0.00026 -0.00633
Cs1 -0.00028 -0.00042 0.00622
Cs2 0.00173 -0.00192 -0.00301
Cs3 -0.00030 0.00026 -0.00305
Cs4 -0.00307 0.00128 0.00562
Cs5 0.00243 0.00209 -0.00275
Cs6 0.00018 0.00049 -0.00082
Cs7 -0.00012 0.00020 0.00156
Cs8 -0.00010 -0.00010 -0.00186
Cs9 -0.00225 -0.00254 0.00414
Cs10 0.00056 -0.00011 -0.00289
Cs11 0.00058 -0.00143 0.00675
Cs12 0.00013 0.00013 -0.00308
Cs13 -0.00184 -0.00192 -0.00447
Cs14 -0.00071 -0.00021 0.00536
Cs15 0.00014 0.00059 -0.00404

O14 moved by -0.00408 -0.00001 -0.01444; energy -123985.951560
O1 -0.00111 0.00163 -0.00277
O2 0.00239 -0.00018 0.00237
O3 -0.00090 -0.00065 -0.00490
O4 -0.00088 0.00269 -0.00361
O5 -0.00214 -0.00329 0.00226
O6 0.00066 -0.00023 -0.00220
O7 -0.00169 0.00328 0.00197
O8 0.00025 -0.00048 -0.00231
O9 -0.00098 -0.00003 0.00066
O10 0.00238 0.00251 0.01087
O11 -0.00147 -0.00020 -0.00405
O12 -0.00122 0.00081 -0.00370
O13 0.00045 -0.00169 0.00250
O14 -0.09787 -0.10635 0.29709
O15 0.00036 0.00009 -0.00245
O16 0.00359 -0.00067 -0.00350
O17 0.04106 -0.01349 0.01551
O18 0.00076 0.00101 -0.00412
O19 -0.00473 0.04110 0.00994
O20 0.00038 0.00253 -0.00307
O21 0.00111 -0.00051 -0.00280
O22 -0.00852 -0.00418 -0.03397
O23 -0.00021 -0.00162 -0.00279
O24 -0.00082 -0.00088 -0.00390
Na1 0.00073 0.00024 0.00258
Na2 0.00358 -0.00259 0.00219
Na3 0.00206 0.00179 0.00270
P1 -0.00078 -0.00028 0.00569
V1 0.06302 0.07725 -0.27625
V2 -0.00082 -0.00136 -0.00920
As1 0.00226 -0.00233 0.00431
Nb1 -0.00283 0.00164 0.00241
Nb2 -0.00032 0.00050 0.00563
Cs1 0.00010 0.00052 -0.00589
Cs2 -0.00195 0.00220 0.00239
Cs3 0.00025 -0.00024 0.00304
Cs4 0.00295 -0.00142 -0.00533
Cs5 -0.00264 -0.00208 0.00200
Cs6 -0.00053 -0.00058 0.00138
Cs7 0.00034 0.00004 -0.00163
Cs8 -0.00001 -0.00025 0.00109
Cs9 0.00237 0.00250 -0.00361
Cs10 -0.00034 0.00021 0.00296
Cs11 -0.00068 0.00142 -0.00610
Cs12 -0.00013 -0.00008 0.00335
Cs13 0.00189 0.00176 0.00487
Cs14 0.00049 0.00011 -0.00494
Cs15 0.00011 -0.00010 0.00338

O15 moved by 0.01500 -0.00002 0.00001; energy -123985.949414
O1 -0.00225 -0.00103 0.00139
O2 -0.00308 0.00005 -0.00207
O3 0.00274 -0.00049 0.00118
O4 -0.00119 -0.00079 -0.00102
O5 -0.00114 -0.00169 0.00280
O6 0.00085 -0.00164 0.00013
O7 -0.00141 0.00169 0.00131
O8 0.02633 -0.03658 0.00037
O9 -0.00011 -0.00005 -0.00073
O10 -0.00008 -0.00016 0.00032
O11 0.04388 0.00156 0.02888
O12 -0.00244 0.00069 -0.00212
O13 0.00001 0.00025 -0.00044
O14 0.00009 -0.00011 -0.00040
O15 -0.53885 0.09170 -0.00733
O16 0.00060 0.00054 0.00115
O17 0.00136 -0.00006 -0.00144
O18 0.05308 0.00682 -0.02629
O19 0.00057 0.00047 -0.00038
O20 0.00299 -0.00094 -0.00019
O21 0.00108 0.00029 -0.00066
O22 0.00355 0.00018 0.00150
O23 0.00394 0.00067 0.00001
O24 0.00308 -0.00007 -0.00100
Na1 -0.00333 -0.00308 0.00191
Na2 -0.00332 -0.00199 -0.00278
Na3 -0.00465 0.00260 -0.00308
P1 0.41157 -0.06117 0.00763
V1 -0.00193 -0.00087 -0.00007
V2 0.00352 -0.00008 -0.00134
As1 0.00414 0.00112 0.00247
Nb1 -0.00207 -0.00061 0.00027
Nb2 -0.00486 0.00186 -0.00104
Cs1 -0.00002 -0.00005 0.00070
Cs2 0.00413 0.00091 -0.00129
Cs3 -0.00293 0.00238 0.00300
Cs4 0.00002 0.00000 0.00044
Cs5 0.00354 -0.00079 -0.00135
Cs6 -0.00090 0.00014 0.00022
Cs7 -0.00069 0.00023 0.00006
Cs8 0.00139 -0.00035 -0.00117
Cs9 -0.00001 0.00006 0.00007
Cs10 0.00411 -0.00166 0.00062
Cs11 -0.00009 -0.00010 0.00014
Cs12 0.00332 -0.00046 -0.00027
Cs13 0.00082 -0.00017 0.00168
Cs14 0.00066 0.00029 -0.00156
Cs15 -0.00597 0.00052 -0.00017

O15 moved by -0.01500 0.00002 -0.00001; energy -123985.949154
O1 0.00102 0.00063 -0.00227
O2 0.00394 -0.00018 0.00233
O3 -0.00232 0.00083 -0.00098
O4 0.00111 0.00010 -0.00011
O5 0.00126 0.00183 -0.00219
O6 -0.00077 0.00144 -0.00006
O7 0.00125 -0.00154 -0.00098
O8 -0.02648 0.03720 0.00049
O9 0.00052 -0.00031 -0.00004
O10 0.00007 0.00001 -0.00009
O11 -0.04438 -0.00141 -0.02915
O12 0.00151 -0.00020 0.00078
O13 -0.00003 -0.00008 -0.00103
O14 -0.00037 -0.00016 0.00033
O15 0.59040 -0.10236 0.00988
O16 -0.00120 -0.00061 -0.00213
O17 -0.00128 0.00014 0.00129
O18 -0.05434 -0.00674 0.02803
O19 -0.00080 -0.00064 0.00016
O20 -0.00307 0.00073 0.00136
O21 -0.00097 -0.00028 0.00019
O22 -0.00380 0.00027 -0.00128
O23 -0.00442 -0.00026 0.00018
O24 -0.00327 0.00025 0.00007
Na1 0.00346 0.00281 -0.00170
Na2 0.00371 0.00237 0.00201
Na3 0.00383 -0.00299 0.00261
P1 -0.46139 0.07052 -0.01109
V1 0.00280 0.00068 0.00019
V2 -0.00405 -0.00002 0.00095
As1 -0.00184 0.00046 0.00058
Nb1 0.00258 -0.00006 0.00168
Nb2 0.00519 -0.00160 0.00032
Cs1 -0.00016 0.00016 -0.00036
Cs2 -0.00436 -0.00061 0.00064
Cs3 0.00287 -0.00239 -0.00304
Cs4 -0.00005 -0.00021 -0.00007
Cs5 -0.00377 0.00077 0.00057
Cs6 0.00056 -0.00025 0.00035
Cs7 0.00092 -0.00005 -0.00017
Cs8 -0.00154 -0.00002 0.00039
Cs9 0.00001 -0.00023 0.00056
Cs10 -0.00391 0.00174 -0.00052
Cs11 -0.00004 0.00015 0.00057
Cs12 -0.00329 0.00054 0.00058
Cs13 -0.00075 0.00003 -0.00122
Cs14 -0.00103 -0.00039 0.00192
Cs15 0.00669 -0.00005 -0.00046

O15 moved by 0.00022 0.01500 -0.00002; energy -123985.952627
O1 0.00023 0.00216 -0.00160
O2 0.00016 0.00274 -0.00062
O3 -0.00038 0.00168 0.00092
O4 0.00000 0.00075 0.00025
O5 0.00008 0.00168 -0.00176
O6 -0.00125 0.00499 0.00051
O7 0.00020 0.00179 0.00098
O8 -0.05843 0.02934 -0.00031
O9 0.00028 0.00009 -0.00046
O10 -0.00008 -0.00006 -0.00041
O11 0.01267 -0.01786 0.00649
O12 0.00031 0.00184 -0.00098
O13 0.00000 -0.00005 -0.00083
O14 -0.00015 -0.00028 -0.00007
O15 0.08770 -0.11999 0.01166
O16 -0.00089 -0.00188 -0.00099
O17 0.00042 -0.00160 -0.00042
O18 0.01881 -0.01721 -0.00764
O19 -0.00071 -0.00090 0.00042
O20 -0.00067 0.00122 -0.00006
O21 -0.00012 -0.00133 0.00098
O22 0.00017 -0.00072 -0.00018
O23 -0.00178 0.00351 0.00054
O24 0.00012 -0.00071 -0.00124
Na1 -0.00058 -0.00093 0.00041
Na2 0.00001 -0.00017 -0.00069
Na3 0.00140 0.00085 0.00231
P1 -0.05734 0.10883 -0.00175
V1 0.00028 0.00120 0.00010
V2 -0.00025 -0.00222 0.00069
As1 0.00024 -0.00119 0.00167
Nb1 0.00066 0.00181 0.00123
Nb2 0.00225 -0.00559 -0.00121
Cs1 -0.00011 -0.00002 -0.00021
Cs2 -0.00038 0.00438 -0.00147
Cs3 0.00137 -0.00011 -0.00238
Cs4 -0.00004 -0.00007 0.00033
Cs5 -0.00033 0.00271 0.00282
Cs6 0.00017 -0.00070 0.00044
Cs7 0.00006 -0.00062 0.00018
Cs8 -0.00160 -0.00623 -0.00060
Cs9 0.00001 -0.00007 0.00018
Cs10 -0.00098 0.00547 -0.00466
Cs11 -0.00003 -0.00001 0.00056
Cs12 -0.00148 -0.00054 -0.00351
Cs13 -0.00009 0.00049 0.00053
Cs14 -0.00008 0.00060 0.00033
Cs15 0.00016 0.00295 -0.00041

O15 moved by -0.00022 -0.01500 0.00002; energy -123985.952623
O1 -0.00150 -0.00258 0.00077
O2 0.00063 -0.00287 0.00085
O3 0.00085 -0.00132 -0.00072
O4 -0.00010 -0.00145 -0.00138
O5 0.00002 -0.00156 0.00238
O6 0.00145 -0.00524 -0.00044
O7 -0.00040 -0.00160 -0.00064
O8 0.05721 -0.02875 0.00116
O9 0.00012 -0.00045 -0.00031
O10 0.00007 -0.00010 0.00064
O11 -0.01177 0.01814 -0.00573
O12 -0.00129 -0.00134 -0.00038
O13 -0.00003 0.00023 -0.00066
O14 -0.00013 0.00000 0.00001
O15 -0.08869 0.12057 -0.01060
O16 0.00032 0.00183 0.00004
O17 -0.00030 0.00168 0.00025
O18 -0.01837 0.01766 0.00839
O19 0.00051 0.00076 -0.00065
O20 0.00065 -0.00135 0.00123
O21 0.00024 0.00132 -0.00146
O22 -0.00035 0.00116 0.00050
O23 0.00132 -0.00317 -0.00034
O24 -0.00024 0.00089 0.00022
Na1 0.00070 0.00059 -0.00015
Na2 0.00036 0.00050 -0.00014
Na3 -0.00224 -0.00116 -0.00281
P1 0.05812 -0.11122 -0.00017
V1 0.00053 -0.00143 -0.00003
V2 -0.00022 0.00211 -0.00108
As1 0.00212 0.00278 0.00138
Nb1 -0.00023 -0.00245 0.00076
Nb2 -0.00207 0.00583 0.00050
Cs1 -0.00006 0.00012 0.00056
Cs2 0.00025 -0.00388 0.00058
Cs3 -0.00144 0.00016 0.00238
Cs4 0.00001 -0.00013 0.00004
Cs5 0.00017 -0.00283 -0.00379
Cs6 -0.00053 0.00060 0.00012
Cs7 0.00015 0.00079 -0.00029
Cs8 0.00153 0.00589 -0.00017
Cs9 -0.00001 -0.00009 0.00045
Cs10 0.00131 -0.00561 0.00506
Cs11 -0.00010 0.00005 0.00015
Cs12 0.00150 0.00070 0.00386
Cs13 0.00018 -0.00064 -0.00005
Cs14 -0.00028 -0.00069 0.00001
Cs15 0.00007 -0.00245 -0.00024

O15 moved by 0.00408 0.00001 0.01444; energy -123985.952425
O1 -0.00239 -0.00142 0.00371
O2 0.00173 0.00036 0.00235
O3 0.00074 -0.00152 -0.00359
O4 -0.00105 -0.00086 0.00083
O5 0.00036 -0.00083 0.00065
O6 0.00011 -0.00094 -0.00435
O7 0.00002 0.00176 0.00194
O8 0.00563 -0.00920 -0.01948
O9 -0.00090 0.00044 0.00190
O10 0.00087 0.00058 0.00368
O11 0.05730 0.00182 0.01157
O12 -0.00217 -0.00067 0.00033
O13 0.00070 -0.00063 0.00322
O14 -0.00108 -0.00111 0.00314
O15 -0.16024 0.03714 -0.10677
O16 0.00184 0.00097 0.00290
O17 -0.00097 -0.00008 0.00171
O18 -0.02898 -0.00326 -0.00947
O19 -0.00059 0.00019 0.00113
O20 0.00102 0.00161 -0.00272
O21 0.00078 0.00059 0.00065
O22 0.00193 0.00010 0.00191
O23 0.00054 -0.00017 -0.00202
O24 0.00021 0.00061 0.00086
Na1 0.00050 0.00063 0.00042
Na2 -0.00219 -0.00176 -0.00184
Na3 -0.00252 0.00249 -0.00006
P1 0.12667 -0.01868 0.10004
V1 0.00139 -0.00013 -0.00348
V2 -0.00147 -0.00116 -0.00314
As1 0.00428 0.00119 -0.00144
Nb1 -0.00245 -0.00119 -0.00365
Nb2 -0.00103 0.00085 0.00605
Cs1 -0.00005 0.00008 -0.00196
Cs2 0.00034 -0.00240 0.00381
Cs3 -0.00020 -0.00037 0.00120
Cs4 0.00014 -0.00004 -0.00159
Cs5 0.00111 0.00247 0.00661
Cs6 -0.00098 0.00025 -0.00077
Cs7 0.00041 0.00007 -0.00038
Cs8 0.00012 -0.00061 0.00214
Cs9 -0.00019 0.00014 -0.00174
Cs10 0.00184 -0.00591 0.00778
Cs11 -0.00008 -0.00011 -0.00170
Cs12 0.00031 -0.00163 -0.00004
Cs13 0.00072 -0.00025 -0.00133
Cs14 -0.00024 0.00031 -0.00253
Cs15 -0.00188 0.00033 0.00357

O15 moved by -0.00408 -0.00001 -0.01444; energy -123985.952413
O1 0.00110 0.00099 -0.00453
O2 -0.00093 -0.00051 -0.00211
O3 -0.00027 0.00187 0.00376
O4 0.00094 0.00016 -0.00196
O5 -0.00026 0.00094 -0.00001
O6 0.00004 0.00072 0.00440
O7 -0.00020 -0.00159 -0.00161
O8 -0.00523 0.00887 0.02051
O9 0.00129 -0.00079 -0.00266
O10 -0.00088 -0.00073 -0.00344
O11 -0.05820 -0.00183 -0.01128
O12 0.00118 0.00117 -0.00170
O13 -0.00072 0.00081 -0.00469
O14 0.00080 0.00084 -0.00321
O15 0.16226 -0.03655 0.10652
O16 -0.00239 -0.00102 -0.00383
O17 0.00108 0.00016 -0.00187
O18 0.02940 0.00349 0.01001
O19 0.00038 -0.00034 -0.00136
O20 -0.00106 -0.00178 0.00391
O21 -0.00065 -0.00059 -0.00114
O22 -0.00215 0.00036 -0.00162
O23 -0.00097 0.00050 0.00223
O24 -0.00033 -0.00044 -0.00188
Na1 -0.00039 -0.00097 -0.00016
Na2 0.00257 0.00212 0.00104
Na3 0.00168 -0.00285 -0.00046
P1 -0.12881 0.01822 -0.10030
V1 -0.00056 -0.00009 0.00356
V2 0.00099 0.00108 0.00274
As1 -0.00190 0.00041 0.00450
Nb1 0.00286 0.00054 0.00562
Nb2 0.00125 -0.00058 -0.00675
Cs1 -0.00013 0.00003 0.00231
Cs2 -0.00047 0.00286 -0.00455
Cs3 0.00012 0.00043 -0.00116
Cs4 -0.00016 -0.00016 0.00195
Cs5 -0.00121 -0.00275 -0.00769
Cs6 0.00061 -0.00035 0.00133
Cs7 -0.00020 0.00011 0.00026
Cs8 -0.00023 0.00027 -0.00293
Cs9 0.00019 -0.00031 0.00236
Cs10 -0.00151 0.00555 -0.00731
Cs11 -0.00005 0.00016 0.00240
Cs12 -0.00027 0.00177 0.00039
Cs13 -0.00063 0.00010 0.00181
Cs14 -0.00012 -0.00041 0.00288
Cs15 0.00217 0.00016 -0.00423

O16 moved by 0.01500 -0.00002 0.00001; energy -123985.950293
O1 -0.00146 0.00244 -0.00117
O2 -0.00014 -0.00021 0.00085
O3 -0.00134 -0.00110 -0.00314
O4 0.00349 -0.00437 -0.00100
O5 -0.00002 0.00043 0.00078
O6 -0.00316 0.00054 0.00250
O7 -0.00052 -0.00002 0.00038
O8 0.00126 -0.00085 0.00051
O9 0.00292 0.00083 -0.00252
O10 -0.00199 -0.00018 -0.00038
O11 0.00091 0.00008 0.00178
O12 0.00240 0.00083 0.00017
O13 0.00686 -0.01648 0.05259
O14 0.00088 -0.00030 -0.00433
O15 0.00099 -0.00057 0.00251
O16 -0.43438 -0.06738 -0.05898
O17 0.00229 -0.00027 0.00083
O18 0.00293 -0.00010 0.00205
O19 0.00053 0.00035 -0.00014
O20 -0.00004 -0.00042 0.00057
O21 0.00071 0.05605 -0.00757
O22 -0.00062 0.00012 -0.00045
O23 -0.00058 0.00077 -0.00015
O24 0.03173 -0.02606 -0.03612
Na1 -0.00433 0.00169 0.00140
Na2 0.00022 0.00032 -0.00050
Na3 -0.00051 -0.00025 -0.00044
P1 -0.00216 0.00059 -0.00347
V1 -0.00168 -0.00072 0.00253
V2 0.00038 -0.00011 -0.00025
As1 -0.00182 0.00163 0.00178
Nb1 0.37942 0.05165 0.05252
Nb2 0.00401 0.00018 0.00095
Cs1 -0.00292 0.00187 -0.00111
Cs2 -0.00003 0.00012 -0.00100
Cs3 -0.00441 -0.00089 0.00238
Cs4 -0.00317 -0.00099 -0.00106
Cs5 -0.00007 0.00000 -0.00112
Cs6 0.00069 -0.00104 0.00054
Cs7 -0.00010 0.00003 -0.00002
Cs8 -0.00080 -0.00035 -0.00096
Cs9 0.00589 0.00180 0.00147
Cs10 0.00356 -0.00049 -0.00171
Cs11 0.00387 -0.00049 0.00319
Cs12 0.00355 0.00208 -0.00102
Cs13 0.00492 -0.00021 -0.00343
Cs14 0.00093 -0.00067 -0.00168
Cs15 0.00090 0.00018 0.00150

O16 moved by -0.01500 0.00002 -0.00001; energy -123985.950438
O1 0.00029 -0.00282 0.00030
O2 0.00093 0.00007 -0.00059
O3 0.00175 0.00145 0.00330
O4 -0.00352 0.00373 -0.00013
O5 0.00013 -0.00030 -0.00016
O6 0.00326 -0.00074 -0.00239
O7 0.00033 0.00019 -0.00005
O8 -0.00123 0.00077 0.00033
O9 -0.00247 -0.00123 0.00173
O10 0.00193 0.00002 0.00058
O11 -0.00043 0.00010 -0.00117
O12 -0.00330 -0.00034 -0.00156
O13 -0.00716 0.01625 -0.05296
O14 -0.00112 0.00004 0.00426
O15 -0.00080 0.00067 -0.00138
O16 0.40649 0.06185 0.05265
O17 -0.00215 0.00035 -0.00097
O18 -0.00285 0.00036 -0.00126
O19 -0.00072 -0.00052 -0.00009
O20 -0.00002 0.00026 0.00062
O21 -0.00093 -0.05483 0.00685
O22 0.00040 0.00033 0.00075
O23 0.00010 -0.00040 0.00035
O24 -0.03159 0.02569 0.03433
Na1 0.00445 -0.00195 -0.00112
Na2 0.00018 0.00005 -0.00030
Na3 -0.00030 -0.00011 -0.00004
P1 0.00156 -0.00155 0.00155
V1 0.00249 0.00052 -0.00245
V2 -0.00085 0.00002 -0.00013
As1 0.00400 -0.00003 0.00132
Nb1 -0.35015 -0.04699 -0.04544
Nb2 -0.00369 0.00006 -0.00166
Cs1 0.00273 -0.00173 0.00140
Cs2 -0.00019 0.00016 0.00036
Cs3 0.00434 0.00088 -0.00232
Cs4 0.00312 0.00075 0.00139
Cs5 -0.00016 -0.00001 0.00034
Cs6 -0.00098 0.00088 0.00004
Cs7 0.00031 0.00014 -0.00010
Cs8 0.00067 0.00000 0.00017
Cs9 -0.00587 -0.00192 -0.00081
Cs10 -0.00337 0.00052 0.00169
Cs11 -0.00404 0.00049 -0.00238
Cs12 -0.00358 -0.00195 0.00123
Cs13 -0.00612 -0.00002 0.00411
Cs14 -0.00127 0.00056 0.00202
Cs15 -0.00061 0.00030 -0.00215

O16 moved by 0.00022 0.01500 -0.00002; energy -123985.953072
O1 0.00161 0.00624 -0.00127
O2 0.00053 0.00002 0.00039
O3 -0.00053 0.00109 0.00057
O4 -0.00080 0.00334 -0.00080
O5 -0.00005 0.00003 0.00065
O6 -0.00074 0.00239 0.00102
O7 -0.00053 0.00078 0.00006
O8 -0.00013 -0.00128 -0.00018
O9 0.00109 0.00112 -0.00075
O10 0.00096 0.00163 0.00160
O11 0.00044 -0.00023 0.00073
O12 0.00077 0.00225 -0.00126
O13 -0.00444 -0.00847 0.01062
O14 -0.00075 -0.00176 0.00074
O15 0.00064 -0.00181 0.00143
O16 -0.07045 -0.05813 -0.01993
O17 0.00032 -0.00014 0.00014
O18 0.00085 -0.00108 0.00118
O19 0.00056 -0.00110 -0.00062
O20 -0.00013 -0.00028 0.00097
O21 0.02112 0.00062 0.00365
O22 -0.00013 0.00018 0.00029
O23 -0.00040 0.00100 -0.00004
O24 -0.00310 -0.01321 -0.01322
Na1 -0.00062 0.00022 0.00015
Na2 0.00023 0.00027 -0.00046
Na3 -0.00035 -0.00018 -0.00036
P1 -0.00110 0.00155 -0.00183
V1 0.00028 0.00097 -0.00054
V2 -0.00016 -0.00069 -0.00131
As1 -0.00234 -0.00518 0.00249
Nb1 0.05578 0.06640 0.00837
Nb2 0.00105 -0.00122 -0.00099
Cs1 -0.00037 0.00031 0.00028
Cs2 -0.00016 0.00016 -0.00032
Cs3 -0.00046 -0.00034 0.00076
Cs4 -0.00043 -0.00035 -0.00033
Cs5 -0.00012 0.00003 -0.00085
Cs6 0.00165 -0.00372 0.00061
Cs7 0.00013 -0.00025 -0.00027
Cs8 -0.00034 -0.00073 -0.00074
Cs9 -0.00034 0.00154 0.00021
Cs10 0.00046 0.00555 0.00325
Cs11 -0.00068 -0.00078 0.00444
Cs12 0.00119 0.00070 0.00213
Cs13 -0.00026 0.00150 -0.00016
Cs14 -0.00013 0.00028 -0.00028
Cs15 0.00038 0.00080 -0.00018

O16 moved by -0.00022 -0.01500 0.00002; energy -123985.953068
O1 -0.00291 -0.00671 0.00043
O2 0.00029 -0.00015 -0.00016
O3 0.00099 -0.00073 -0.00036
O4 0.00067 -0.00404 -0.00032
O5 0.00016 0.00009 -0.00004
O6 0.00093 -0.00262 -0.00098
O7 0.00036 -0.00061 0.00027
O8 0.00012 0.00120 0.00102
O9 -0.00072 -0.00145 0.00001
O10 -0.00095 -0.00178 -0.00137
O11 0.00003 0.00040 -0.00013
O12 -0.00176 -0.00175 -0.00009
O13 0.00435 0.00883 -0.01246
O14 0.00047 0.00148 -0.00081
O15 -0.00052 0.00194 -0.00036
O16 0.07115 0.05902 0.01956
O17 -0.00022 0.00022 -0.00031
O18 -0.00084 0.00134 -0.00033
O19 -0.00078 0.00096 0.00040
O20 0.00008 0.00013 0.00020
O21 -0.02060 -0.00092 -0.00403
O22 -0.00009 0.00026 -0.00001
O23 -0.00006 -0.00065 0.00025
O24 0.00283 0.01363 0.01240
Na1 0.00078 -0.00055 0.00007
Na2 0.00016 0.00009 -0.00034
Na3 -0.00045 -0.00017 -0.00012
P1 0.00062 -0.00250 -0.00012
V1 0.00056 -0.00119 0.00063
V2 -0.00034 0.00059 0.00091
As1 0.00475 0.00677 0.00055
Nb1 -0.05685 -0.06817 -0.00656
Nb2 -0.00084 0.00147 0.00028
Cs1 0.00021 -0.00023 0.00009
Cs2 -0.00007 0.00013 -0.00029
Cs3 0.00043 0.00039 -0.00079
Cs4 0.00041 0.00016 0.00071
Cs5 -0.00011 -0.00003 0.00010
Cs6 -0.00205 0.00364 -0.00005
Cs7 0.00009 0.00043 0.00015
Cs8 0.00024 0.00037 -0.00003
Cs9 0.00031 -0.00155 0.00053
Cs10 -0.00030 -0.00570 -0.00347
Cs11 0.00054 0.00078 -0.00374
Cs12 -0.00121 -0.00048 -0.00199
Cs13 0.00052 -0.00163 0.00060
Cs14 -0.00024 -0.00037 0.00065
Cs15 -0.00014 -0.00031 -0.00049

O16 moved by 0.00408 0.00001 0.01444; energy -123985.952666
O1 -0.00107 0.00107 -0.00523
O2 0.00109 -0.00023 0.00142
O3 -0.00152 0.00005 -0.00133
O4 0.00105 -0.00110 -0.00360
O5 -0.00042 -0.00057 0.00237
O6 -0.00348 0.00081 0.00407
O7 0.00004 0.00028 0.00151
O8 0.00149 -0.00063 0.00158
O9 0.00109 -0.00074 -0.00329
O10 0.00128 0.00055 0.00327
O11 0.00142 0.00045 0.00313
O12 0.00156 0.00125 -0.00375
O13 0.02004 -0.00107 0.01085
O14 -0.00184 -0.00085 0.00237
O15 0.00188 -0.00062 0.00398
O16 -0.16986 -0.03612 -0.06924
O17 -0.00021 0.00015 0.00120
O18 0.00260 -0.00024 0.00189
O19 -0.00043 -0.00010 0.00113
O20 -0.00050 -0.00083 0.00256
O21 -0.00223 0.02487 -0.00820
O22 0.00056 0.00081 0.00243
O23 -0.00082 0.00095 0.00101
O24 0.00100 -0.01746 -0.02928
Na1 -0.00183 0.00054 0.00144
Na2 0.00013 0.00032 -0.00172
Na3 -0.00055 -0.00014 -0.00152
P1 -0.00377 0.00017 -0.00491
V1 0.00070 -0.00014 -0.00306
V2 -0.00061 0.00008 -0.00359
As1 0.00015 0.00071 0.00710
Nb1 0.14967 0.01953 0.08291
Nb2 0.00453 0.00005 -0.00196
Cs1 -0.00127 0.00111 -0.00076
Cs2 0.00000 0.00020 -0.00234
Cs3 -0.00178 -0.00015 0.00193
Cs4 -0.00119 -0.00087 -0.00035
Cs5 -0.00006 -0.00007 -0.00236
Cs6 0.00033 -0.00053 0.00237
Cs7 0.00028 -0.00001 -0.00125
Cs8 -0.00099 -0.00039 -0.00183
Cs9 0.00111 0.00109 0.00347
Cs10 0.00142 0.00437 0.00636
Cs11 0.00223 0.00275 -0.00077
Cs12 0.00049 0.00130 0.00113
Cs13 -0.00294 -0.00042 0.00197
Cs14 -0.00017 -0.00035 -0.00196
Cs15 0.00141 0.00023 -0.00111

O16 moved by -0.00408 -0.00001 -0.01444; energy -123985.952679
O1 -0.00018 -0.00147 0.00442
O2 -0.00027 0.00009 -0.00119
O3 0.00198 0.00031 0.00155
O4 -0.00114 0.00039 0.00249
O5 0.00053 0.00070 -0.00178
O6 0.00368 -0.00104 -0.00405
O7 -0.00022 -0.00012 -0.00119
O8 -0.00150 0.00056 -0.00075
O9 -0.00070 0.00040 0.00253
O10 -0.00130 -0.00071 -0.00308
O11 -0.00097 -0.00027 -0.00255
O12 -0.00254 -0.00076 0.00244
O13 -0.01963 0.00135 -0.01253
O14 0.00157 0.00058 -0.00246
O15 -0.00176 0.00074 -0.00292
O16 0.16588 0.03566 0.06989
O17 0.00032 -0.00007 -0.00138
O18 -0.00260 0.00049 -0.00106
O19 0.00022 -0.00005 -0.00136
O20 0.00046 0.00068 -0.00140
O21 0.00222 -0.02505 0.00775
O22 -0.00078 -0.00037 -0.00216
O23 0.00035 -0.00060 -0.00081
O24 -0.00126 0.01752 0.02828
Na1 0.00199 -0.00086 -0.00123
Na2 0.00026 0.00004 0.00093
Na3 -0.00026 -0.00022 0.00105
P1 0.00330 -0.00113 0.00301
V1 0.00013 -0.00007 0.00317
V2 0.00012 -0.00018 0.00323
As1 0.00219 0.00090 -0.00410
Nb1 -0.14602 -0.01941 -0.08202
Nb2 -0.00434 0.00019 0.00126
Cs1 0.00110 -0.00101 0.00112
Cs2 -0.00022 0.00008 0.00173
Cs3 0.00175 0.00018 -0.00197
Cs4 0.00117 0.00067 0.00073
Cs5 -0.00017 0.00007 0.00163
Cs6 -0.00068 0.00043 -0.00182
Cs7 -0.00006 0.00018 0.00114
Cs8 0.00090 0.00004 0.00106
Cs9 -0.00113 -0.00113 -0.00275
Cs10 -0.00125 -0.00465 -0.00664
Cs11 -0.00237 -0.00274 0.00155
Cs12 -0.00051 -0.00113 -0.00099
Cs13 0.00311 0.00028 -0.00154
Cs14 -0.00020 0.00026 0.00233
Cs15 -0.00118 0.00026 0.00047

O17 moved by 0.01500 -0.00002 0.00001; energy -123985.950269
O1 -0.00173 -0.00012 -0.00157
O2 0.00210 -0.00236 0.00041
O3 0.00024 0.00014 0.00057
O4 -0.00130 0.00003 -0.00032
O5 0.00361 -0.00112 -0.00065
O6 -0.00402 -0.00060 -0.00254
O7 0.00433 0.00015 0.00003
O8 0.00141 0.00029 -0.00002
O9 -0.00219 -0.00043 0.00084
O10 0.00292 -0.00097 0.00227
O11 0.00386 0.00015 0.00032
O12 -0.00071 0.00029 -0.00087
O13 0.00274 0.00072 0.00447
O14 0.02163 0.01917 -0.04968
O15 0.00141 0.00040 -0.00090
O16 0.00194 0.00020 -0.00138
O17 -0.43828 0.08515 0.02029
O18 0.00083 0.00050 -0.00036
O19 -0.00268 -0.05516 0.00024
O20 -0.00146 -0.00205 0.00407
O21 0.00094 -0.00055 -0.00022
O22 0.02833 0.01847 0.04094
O23 -0.00165 0.00233 0.00205
O24 -0.00074 0.00038 0.00030
Na1 -0.00003 -0.00003 0.00015
Na2 -0.00531 0.00269 -0.00371
Na3 -0.00505 -0.00216 -0.00265
P1 -0.00273 -0.00125 -0.00045
V1 0.38448 -0.06725 -0.01355
V2 -0.00536 0.00203 -0.00109
As1 0.00284 0.00063 0.00137
Nb1 -0.00206 0.00022 -0.00176
Nb2 0.00491 0.00024 -0.00187
Cs1 0.00570 -0.00144 0.00019
Cs2 0.00302 0.00068 0.00110
Cs3 -0.00013 -0.00005 -0.00008
Cs4 0.00497 0.00021 -0.00251
Cs5 0.00409 -0.00133 -0.00042
Cs6 -0.00080 0.00004 -0.00005
Cs7 0.00098 0.00075 -0.00111
Cs8 -0.00116 0.00004 -0.00005
Cs9 -0.00295 -0.00252 0.00251
Cs10 0.00017 0.00005 0.00058
Cs11 -0.00395 0.00231 0.00346
Cs12 0.00006 0.00005 0.00089
Cs13 0.00136 0.00023 0.00158
Cs14 -0.00570 0.00025 0.00166
Cs15 0.00116 0.00065 -0.00239

O17 moved by -0.01500 0.00002 -0.00001; energy -123985.950422
O1 0.00045 -0.00029 0.00070
O2 -0.00116 0.00219 -0.00015
O3 0.00020 0.00021 -0.00038
O4 0.00118 -0.00072 -0.00080
O5 -0.00345 0.00130 0.00127
O6 0.00412 0.00038 0.00256
O7 -0.00445 -0.00004 0.00031
O8 -0.00137 -0.00035 0.00086
O9 0.00256 0.00007 -0.00159
O10 -0.00289 0.00084 -0.00203
O11 -0.00334 0.00003 0.00035
O12 -0.00025 0.00021 -0.00047
O13 -0.00271 -0.00055 -0.00596
O14 -0.02187 -0.01892 0.04845
O15 -0.00123 -0.00028 0.00197
O16 -0.00251 -0.00026 0.00041
O17 0.40756 -0.07724 -0.01880
O18 -0.00078 -0.00024 0.00120
O19 0.00194 0.05373 -0.00040
O20 0.00138 0.00188 -0.00286
O21 -0.00080 0.00057 -0.00026
O22 -0.02828 -0.01753 -0.03967
O23 0.00116 -0.00196 -0.00183
O24 0.00059 -0.00021 -0.00131
Na1 0.00017 -0.00027 0.00009
Na2 0.00568 -0.00227 0.00285
Na3 0.00422 0.00178 0.00211
P1 0.00214 0.00026 -0.00153
V1 -0.35187 0.05939 0.01217
V2 0.00474 -0.00213 0.00070
As1 -0.00047 0.00096 0.00167
Nb1 0.00248 -0.00088 0.00375
Nb2 -0.00459 0.00001 0.00115
Cs1 -0.00590 0.00146 0.00008
Cs2 -0.00329 -0.00032 -0.00161
Cs3 0.00007 0.00008 0.00008
Cs4 -0.00505 -0.00032 0.00275
Cs5 -0.00433 0.00126 -0.00028
Cs6 0.00043 -0.00014 0.00062
Cs7 -0.00069 -0.00052 0.00099
Cs8 0.00103 -0.00039 -0.00072
Cs9 0.00293 0.00231 -0.00183
Cs10 0.00006 0.00004 -0.00050
Cs11 0.00380 -0.00221 -0.00271
Cs12 -0.00005 0.00001 -0.00060
Cs13 -0.00126 -0.00038 -0.00111
Cs14 0.00458 -0.00033 -0.00136
Cs15 -0.00088 -0.00016 0.00173

O17 moved by 0.00022 0.01500 -0.00002; energy -123985.952937
O1 -0.00060 0.00018 -0.00003
O2 -0.00218 0.00545 0.00003
O3 0.00023 0.00026 0.00008
O4 0.00084 0.00044 -0.00128
O5 -0.00071 0.00089 -0.00004
O6 0.00047 0.00247 -0.00004
O7 -0.00040 0.00336 0.00055
O8 -0.00087 -0.00112 0.00098
O9 -0.00036 0.00161 0.00092
O10 -0.00066 0.00133 -0.00040
O11 0.00003 -0.00078 -0.00029
O12 -0.00048 0.00052 -0.00044
O13 0.00017 -0.00183 -0.00003
O14 0.00607 -0.01305 0.01200
O15 -0.00002 -0.00158 0.00043
O16 -0.00057 -0.00020 -0.00029
O17 0.07514 -0.07859 -0.00472
O18 -0.00015 -0.00022 0.00051
O19 -0.02621 0.00296 0.00165
O20 -0.00039 0.00124 -0.00040
O21 -0.00073 -0.00089 -0.00081
O22 0.00476 -0.01255 -0.01252
O23 0.00038 0.00070 0.00057
O24 -0.00001 0.00002 -0.00056
Na1 0.00009 -0.00017 0.00009
Na2 0.00127 -0.00020 0.00041
Na3 0.00039 0.00037 0.00003
P1 0.00014 0.00135 -0.00056
V1 -0.06007 0.08580 0.00190
V2 0.00269 -0.00461 0.00024
As1 0.00088 -0.00082 0.00107
Nb1 0.00066 0.00087 0.00066
Nb2 -0.00039 -0.00158 -0.00018
Cs1 -0.00076 0.00304 -0.00033
Cs2 0.00013 0.00308 0.00164
Cs3 0.00001 0.00002 0.00006
Cs4 0.00048 0.00115 0.00146
Cs5 -0.00045 0.00362 -0.00158
Cs6 -0.00014 -0.00059 0.00020
Cs7 -0.00168 -0.00350 -0.00036
Cs8 -0.00001 -0.00088 -0.00038
Cs9 0.00029 0.00028 0.00023
Cs10 0.00010 0.00004 0.00009
Cs11 0.00066 -0.00062 -0.00048
Cs12 -0.00002 0.00001 -0.00027
Cs13 -0.00009 0.00043 -0.00017
Cs14 0.00206 0.00166 0.00026
Cs15 0.00002 0.00069 0.00015

O17 moved by -0.00022 -0.01500 0.00002; energy -123985.952939
O1 -0.00065 -0.00059 -0.00082
O2 0.00293 -0.00553 0.00022
O3 0.00021 0.00009 0.00011
O4 -0.00091 -0.00114 0.00014
O5 0.00079 -0.00080 0.00067
O6 -0.00028 -0.00269 0.00013
O7 0.00020 -0.00315 -0.00022
O8 0.00086 0.00103 -0.00014
O9 0.00079 -0.00196 -0.00170
O10 0.00062 -0.00148 0.00061
O11 0.00041 0.00096 0.00087
O12 -0.00048 -0.00002 -0.00092
O13 -0.00021 0.00201 -0.00143
O14 -0.00651 0.01254 -0.01178
O15 0.00014 0.00169 0.00066
O16 -0.00001 0.00014 -0.00066
O17 -0.07406 0.07803 0.00442
O18 0.00017 0.00048 0.00032
O19 0.02663 -0.00297 -0.00191
O20 0.00034 -0.00138 0.00156
O21 0.00083 0.00088 0.00033
O22 -0.00513 0.01278 0.01260
O23 -0.00084 -0.00036 -0.00038
O24 -0.00014 0.00016 -0.00044
Na1 0.00005 -0.00013 0.00014
Na2 -0.00084 0.00053 -0.00119
Na3 -0.00117 -0.00070 -0.00048
P1 -0.00062 -0.00228 -0.00136
V1 0.05973 -0.08479 -0.00178
V2 -0.00308 0.00450 -0.00063
As1 0.00142 0.00241 0.00199
Nb1 -0.00019 -0.00151 0.00131
Nb2 0.00060 0.00182 -0.00053
Cs1 0.00051 -0.00323 0.00048
Cs2 -0.00040 -0.00270 -0.00210
Cs3 -0.00006 0.00001 -0.00007
Cs4 -0.00055 -0.00121 -0.00122
Cs5 0.00015 -0.00383 0.00105
Cs6 -0.00021 0.00048 0.00038
Cs7 0.00187 0.00365 0.00024
Cs8 -0.00009 0.00052 -0.00040
Cs9 -0.00028 -0.00041 0.00037
Cs10 0.00013 0.00005 -0.00002
Cs11 -0.00077 0.00064 0.00117
Cs12 0.00002 0.00005 0.00053
Cs13 0.00016 -0.00058 0.00062
Cs14 -0.00231 -0.00175 0.00009
Cs15 0.00023 -0.00021 -0.00078

O17 moved by 0.00408 0.00001 0.01444; energy -123985.952893
O1 -0.00149 -0.00033 0.00034
O2 0.00001 -0.00023 -0.00364
O3 0.00088 0.00064 0.00285
O4 -0.00111 -0.00040 0.00129
O5 0.00073 0.00092 -0.00215
O6 0.00134 0.00051 0.00225
O7 0.00060 -0.00031 -0.00176
O8 -0.00087 -0.00010 0.00161
O9 -0.00188 -0.00013 0.00220
O10 0.00113 -0.00109 -0.00316
O11 -0.00002 0.00017 0.00074
O12 -0.00043 -0.00002 0.00129
O13 0.00303 0.00007 0.00416
O14 -0.01722 0.01160 -0.02260
O15 -0.00089 -0.00016 0.00231
O16 0.00117 0.00024 0.00033
O17 -0.09544 0.01699 -0.05927
O18 -0.00059 -0.00037 0.00197
O19 -0.00016 -0.01210 -0.00397
O20 0.00051 -0.00085 0.00124
O21 0.00066 -0.00048 0.00113
O22 0.02265 -0.00340 -0.00446
O23 0.00040 0.00074 0.00117
O24 -0.00093 0.00087 0.00177
Na1 0.00001 -0.00014 -0.00095
Na2 -0.00132 0.00091 -0.00034
Na3 -0.00126 -0.00076 -0.00029
P1 0.00153 -0.00006 -0.00293
V1 0.08887 -0.01539 0.07079
V2 -0.00105 0.00035 0.00444
As1 0.00265 0.00087 -0.00163
Nb1 -0.00126 -0.00020 -0.00367
Nb2 -0.00160 -0.00034 -0.00299
Cs1 0.00157 0.00076 0.00286
Cs2 0.00085 0.00303 0.00686
Cs3 0.00005 -0.00002 -0.00157
Cs4 0.00027 0.00044 0.00161
Cs5 0.00046 -0.00263 0.00337
Cs6 -0.00074 0.00008 -0.00104
Cs7 -0.00007 0.00000 0.00130
Cs8 0.00045 -0.00022 -0.00078
Cs9 -0.00040 -0.00025 0.00063
Cs10 0.00016 0.00008 -0.00141
Cs11 -0.00074 0.00012 0.00125
Cs12 -0.00006 0.00001 -0.00146
Cs13 0.00090 -0.00009 -0.00084
Cs14 -0.00093 0.00028 0.00330
Cs15 -0.00042 0.00045 -0.00211

O17 moved by -0.00408 -0.00001 -0.01444; energy -123985.952890
O1 0.00025 -0.00008 -0.00118
O2 0.00080 0.00010 0.00389
O3 -0.00044 -0.00029 -0.00267
O4 0.00104 -0.00029 -0.00243
O5 -0.00065 -0.00080 0.00276
O6 -0.00116 -0.00071 -0.00217
O7 -0.00082 0.00050 0.00209
O8 0.00086 0.00002 -0.00077
O9 0.00231 -0.00021 -0.00298
O10 -0.00117 0.00094 0.00341
O11 0.00047 0.00001 -0.00016
O12 -0.00053 0.00053 -0.00265
O13 -0.00311 0.00009 -0.00569
O14 0.01695 -0.01187 0.02277
O15 0.00103 0.00027 -0.00122
O16 -0.00177 -0.00030 -0.00127
O17 0.09635 -0.01733 0.05997
O18 0.00062 0.00062 -0.00115
O19 -0.00010 0.01237 0.00374
O20 -0.00055 0.00072 -0.00009
O21 -0.00056 0.00048 -0.00162
O22 -0.02249 0.00371 0.00439
O23 -0.00086 -0.00040 -0.00098
O24 0.00078 -0.00070 -0.00279
Na1 0.00013 -0.00016 0.00119
Na2 0.00175 -0.00055 -0.00042
Na3 0.00048 0.00042 -0.00017
P1 -0.00203 -0.00088 0.00101
V1 -0.08892 0.01516 -0.07149
V2 0.00059 -0.00047 -0.00485
As1 -0.00035 0.00072 0.00470
Nb1 0.00174 -0.00046 0.00569
Nb2 0.00181 0.00058 0.00230
Cs1 -0.00181 -0.00078 -0.00263
Cs2 -0.00119 -0.00247 -0.00715
Cs3 -0.00010 0.00005 0.00156
Cs4 -0.00035 -0.00045 -0.00147
Cs5 -0.00076 0.00246 -0.00402
Cs6 0.00039 -0.00019 0.00161
Cs7 0.00029 0.00017 -0.00141
Cs8 -0.00055 -0.00014 0.00000
Cs9 0.00042 0.00011 -0.00003
Cs10 0.00006 0.00001 0.00148
Cs11 0.00063 -0.00009 -0.00059
Cs12 0.00007 0.00005 0.00173
Cs13 -0.00084 -0.00006 0.00131
Cs14 0.00061 -0.00037 -0.00294
Cs15 0.00066 0.00004 0.00147

O18 moved by 0.01500 -0.00002 0.00001; energy -123985.951986
O1 -0.00196 -0.00075 0.00043
O2 -0.00033 0.00006 -0.00092
O3 0.00376 0.00185 0.00176
O4 -0.00105 -0.00045 -0.00116
O5 -0.00017 0.00049 -0.00011
O6 0.00329 -0.00070 -0.00005
O7 -0.00042 0.00019 -0.00004
O8 -0.01586 0.00861 -0.00634
O9 -0.00006 -0.00007 -0.00095
O10 -0.00023 -0.00029 -0.00095
O11 -0.01840 -0.00066 0.00615
O12 -0.00305 0.00106 -0.00186
O13 -0.00020 0.00048 -0.00248
O14 0.00004 0.00006 -0.00084
O15 0.05463 0.01803 -0.04567
O16 0.00259 0.00078 0.00141
O17 0.00086 -0.00013 -0.00094
O18 -0.20483 -0.11271 0.18875
O19 0.00011 -0.00003 -0.00036
O20 0.00093 0.00129 0.00157
O21 0.00069 -0.00109 -0.00048
O22 -0.00012 0.00008 0.00068
O23 0.00010 -0.00067 0.00117
O24 0.00623 -0.00122 -0.00713
Na1 0.01215 0.01000 -0.00750
Na2 0.00061 0.00024 -0.00127
Na3 0.00093 0.00031 -0.00070
P1 0.16843 0.07269 -0.12854
V1 -0.00065 -0.00027 0.00056
V2 0.00053 -0.00019 0.00074
As1 0.00343 0.00097 0.00278
Nb1 -0.00446 0.00150 0.00430
Nb2 -0.00454 -0.00113 -0.00231
Cs1 -0.00009 -0.00007 0.00088
Cs2 -0.00114 -0.00138 0.00153
Cs3 0.00141 0.00201 0.00011
Cs4 -0.00004 -0.00001 0.00079
Cs5 -0.00108 0.00172 0.00175
Cs6 -0.00110 -0.00014 0.00064
Cs7 -0.00009 0.00001 -0.00004
Cs8 0.00214 -0.00125 -0.00109
Cs9 -0.00003 0.00004 0.00058
Cs10 0.00167 0.00214 -0.00317
Cs11 -0.00006 -0.00007 0.00066
Cs12 -0.00123 -0.00238 -0.00230
Cs13 0.00192 0.00007 0.00100
Cs14 -0.00003 0.00002 0.00076
Cs15 -0.00522 0.00098 -0.00175

O18 moved by -0.01500 0.00002 -0.00001; energy -123985.951995
O1 0.00069 0.00034 -0.00128
O2 0.00112 -0.00020 0.00115
O3 -0.00332 -0.00153 -0.00159
O4 0.00096 -0.00025 0.00003
O5 0.00027 -0.00039 0.00075
O6 -0.00318 0.00048 0.00011
O7 0.00024 -0.00001 0.00039
O8 0.01557 -0.00904 0.00741
O9 0.00047 -0.00028 0.00018
O10 0.00022 0.00014 0.00120
O11 0.01876 0.00072 -0.00495
O12 0.00210 -0.00055 0.00050
O13 0.00018 -0.00030 0.00103
O14 -0.00031 -0.00034 0.00079
O15 -0.05286 -0.01746 0.04540
O16 -0.00319 -0.00084 -0.00237
O17 -0.00075 0.00021 0.00078
O18 0.20295 0.10967 -0.18082
O19 -0.00031 -0.00012 0.00014
O20 -0.00097 -0.00147 -0.00042
O21 -0.00057 0.00111 0.00000
O22 -0.00007 0.00036 -0.00041
O23 -0.00054 0.00104 -0.00098
O24 -0.00645 0.00141 0.00623
Na1 -0.01246 -0.01104 0.00830
Na2 -0.00026 0.00011 0.00047
Na3 -0.00179 -0.00065 0.00021
P1 -0.16767 -0.06952 0.11939
V1 0.00148 0.00006 -0.00047
V2 -0.00099 0.00009 -0.00116
As1 -0.00109 0.00062 0.00027
Nb1 0.00494 -0.00218 -0.00238
Nb2 0.00480 0.00141 0.00162
Cs1 -0.00009 0.00017 -0.00054
Cs2 0.00096 0.00166 -0.00214
Cs3 -0.00153 -0.00194 -0.00007
Cs4 0.00001 -0.00019 -0.00043
Cs5 0.00089 -0.00172 -0.00249
Cs6 0.00074 0.00004 -0.00008
Cs7 0.00030 0.00017 -0.00008
Cs8 -0.00226 0.00090 0.00031
Cs9 0.00003 -0.00021 0.00004
Cs10 -0.00121 -0.00216 0.00331
Cs11 -0.00008 0.00012 0.00004
Cs12 0.00126 0.00242 0.00257
Cs13 -0.00185 -0.00023 -0.00053
Cs14 -0.00033 -0.00011 -0.00043
Cs15 0.00520 -0.00048 0.00103

O18 moved by 0.00022 0.01500 -0.00002; energy -123985.952004
O1 -0.00120 0.00087 -0.00144
O2 0.00034 0.00020 -0.00040
O3 0.00206 0.00421 0.00222
O4 0.00030 0.00200 -0.00039
O5 0.00014 0.00167 -0.00079
O6 0.00014 0.00155 0.00095
O7 -0.00025 0.00023 0.00012
O8 0.02015 0.05020 -0.04442
O9 0.00030 0.00006 -0.00183
O10 -0.00022 -0.00022 -0.00094
O11 -0.00007 -0.01923 0.00275
O12 -0.00119 0.00555 -0.00485
O13 -0.00012 0.00018 -0.00169
O14 0.00010 0.00005 -0.00102
O15 0.00748 -0.01735 -0.00540
O16 -0.00048 -0.00122 -0.00076
O17 0.00044 -0.00032 -0.00071
O18 -0.11654 -0.20019 0.19339
O19 -0.00002 -0.00038 -0.00032
O20 0.00108 0.00029 0.00126
O21 -0.00071 -0.00180 0.00123
O22 -0.00043 -0.00026 -0.00055
O23 -0.00219 0.00328 0.00025
O24 0.00222 -0.00267 -0.00294
Na1 0.01000 0.01458 -0.00845
Na2 0.00043 0.00062 -0.00095
Na3 0.00225 -0.00033 0.00273
P1 0.07598 0.16856 -0.12942
V1 0.00004 0.00021 0.00113
V2 -0.00023 -0.00069 0.00086
As1 0.00223 -0.00231 0.00541
Nb1 -0.00004 0.00250 0.00236
Nb2 -0.00106 -0.00418 -0.00323
Cs1 -0.00015 0.00004 0.00078
Cs2 -0.00194 -0.00064 0.00172
Cs3 0.00235 -0.00098 -0.00392
Cs4 -0.00010 -0.00011 0.00060
Cs5 -0.00024 0.00073 -0.00054
Cs6 -0.00026 -0.00105 0.00072
Cs7 0.00004 -0.00019 0.00008
Cs8 0.00098 -0.00759 -0.00280
Cs9 0.00008 -0.00012 0.00062
Cs10 0.00172 0.00130 0.00015
Cs11 0.00000 0.00005 0.00094
Cs12 -0.00270 -0.00199 -0.00291
Cs13 0.00030 0.00164 0.00094
Cs14 -0.00011 0.00010 0.00091
Cs15 -0.00087 0.00317 -0.00140

O18 moved by -0.00022 -0.01500 0.00002; energy -123985.952008
O1 -0.00004 -0.00128 0.00060
O2 0.00048 -0.00033 0.00064
O3 -0.00165 -0.00387 -0.00205
O4 -0.00039 -0.00272 -0.00072
O5 -0.00002 -0.00155 0.00135
O6 0.00004 -0.00176 -0.00090
O7 0.00007 -0.00003 0.00022
O8 -0.01959 -0.04868 0.04393
O9 0.00010 -0.00041 0.00109
O10 0.00021 0.00006 0.00117
O11 0.00045 0.01924 -0.00155
O12 0.00025 -0.00510 0.00356
O13 0.00009 0.00000 0.00023
O14 -0.00037 -0.00033 0.00098
O15 -0.00773 0.01718 0.00675
O16 -0.00010 0.00117 -0.00019
O17 -0.00033 0.00040 0.00056
O18 0.11334 0.19895 -0.18594
O19 -0.00019 0.00024 0.00011
O20 -0.00115 -0.00041 -0.00011
O21 0.00082 0.00179 -0.00170
O22 0.00023 0.00069 0.00087
O23 0.00170 -0.00296 -0.00005
O24 -0.00238 0.00287 0.00194
Na1 -0.01075 -0.01565 0.00943
Na2 -0.00006 -0.00029 0.00014
Na3 -0.00305 0.00004 -0.00320
P1 -0.07241 -0.16842 0.12046
V1 0.00079 -0.00043 -0.00108
V2 -0.00027 0.00056 -0.00124
As1 0.00007 0.00392 -0.00242
Nb1 0.00049 -0.00314 -0.00039
Nb2 0.00133 0.00444 0.00256
Cs1 -0.00003 0.00007 -0.00044
Cs2 0.00170 0.00096 -0.00234
Cs3 -0.00246 0.00119 0.00396
Cs4 0.00008 -0.00009 -0.00025
Cs5 0.00003 -0.00077 -0.00023
Cs6 -0.00009 0.00095 -0.00017
Cs7 0.00019 0.00037 -0.00020
Cs8 -0.00110 0.00717 0.00205
Cs9 -0.00008 -0.00004 0.00000
Cs10 -0.00144 -0.00130 -0.00002
Cs11 -0.00013 -0.00001 -0.00024
Cs12 0.00268 0.00207 0.00318
Cs13 -0.00023 -0.00180 -0.00047
Cs14 -0.00025 -0.00018 -0.00058
Cs15 0.00114 -0.00270 0.00077

O18 moved by 0.00408 0.00001 0.01444; energy -123985.951392
O1 0.00027 -0.00079 0.00110
O2 -0.00025 -0.00017 0.00137
O3 -0.00100 -0.00138 -0.00620
O4 0.00038 -0.00023 0.00098
O5 -0.00033 -0.00189 0.00214
O6 -0.00039 -0.00084 -0.00261
O7 -0.00057 0.00259 0.00256
O8 -0.01237 -0.02177 -0.00477
O9 -0.00027 -0.00034 0.00219
O10 0.00079 0.00057 0.00418
O11 -0.01524 -0.01399 0.06557
O12 0.00012 -0.00355 0.00154
O13 0.00018 -0.00068 0.00400
O14 -0.00089 -0.00113 0.00451
O15 -0.01164 -0.00253 -0.01396
O16 0.00211 0.00089 0.00107
O17 -0.00048 0.00010 0.00146
O18 0.11771 0.14447 -0.32653
O19 -0.00005 0.00051 0.00126
O20 0.00185 0.00295 -0.00150
O21 -0.00018 0.00184 0.00002
O22 0.00309 0.00054 0.00399
O23 0.00065 -0.00193 -0.00179
O24 -0.00565 0.00123 0.00231
Na1 -0.00355 -0.00546 0.00872
Na2 -0.00325 -0.00242 -0.00330
Na3 -0.00340 0.00357 -0.00141
P1 -0.06997 -0.09470 0.26545
V1 0.00017 -0.00060 -0.00526
V2 0.00068 -0.00099 -0.00423
As1 -0.00018 0.00152 -0.00255
Nb1 0.00053 -0.00281 -0.00388
Nb2 -0.00035 0.00074 0.00697
Cs1 0.00016 0.00019 -0.00221
Cs2 0.00181 0.00179 -0.00132
Cs3 0.00053 -0.00173 0.00399
Cs4 0.00038 -0.00023 -0.00202
Cs5 0.00237 -0.00197 -0.00158
Cs6 0.00008 0.00045 -0.00046
Cs7 -0.00005 0.00017 -0.00080
Cs8 0.00035 -0.00078 0.00239
Cs9 -0.00045 -0.00014 -0.00175
Cs10 -0.00133 0.00097 0.00348
Cs11 -0.00035 0.00008 -0.00195
Cs12 -0.00136 -0.00175 0.00311
Cs13 -0.00045 -0.00060 -0.00524
Cs14 0.00016 0.00032 -0.00327
Cs15 -0.00034 -0.00005 0.00424

O18 moved by -0.00408 -0.00001 -0.01444; energy -123985.951328
O1 -0.00152 0.00038 -0.00196
O2 0.00108 0.00004 -0.00111
O3 0.00146 0.00174 0.00635
O4 -0.00047 -0.00045 -0.00211
O5 0.00043 0.00202 -0.00149
O6 0.00054 0.00063 0.00266
O7 0.00040 -0.00245 -0.00223
O8 0.01248 0.02167 0.00597
O9 0.00067 -0.00003 -0.00296
O10 -0.00079 -0.00072 -0.00394
O11 0.01617 0.01447 -0.06746
O12 -0.00108 0.00403 -0.00292
O13 -0.00021 0.00085 -0.00548
O14 0.00061 0.00086 -0.00455
O15 0.01140 0.00253 0.01550
O16 -0.00265 -0.00095 -0.00202
O17 0.00059 -0.00001 -0.00161
O18 -0.12810 -0.15326 0.34100
O19 -0.00016 -0.00067 -0.00148
O20 -0.00190 -0.00310 0.00271
O21 0.00030 -0.00182 -0.00051
O22 -0.00333 -0.00009 -0.00368
O23 -0.00111 0.00226 0.00200
O24 0.00546 -0.00106 -0.00333
Na1 0.00350 0.00499 -0.00845
Na2 0.00367 0.00281 0.00249
Na3 0.00259 -0.00396 0.00089
P1 0.07990 0.10287 -0.27943
V1 0.00067 0.00040 0.00532
V2 -0.00118 0.00092 0.00381
As1 0.00251 0.00007 0.00562
Nb1 -0.00009 0.00214 0.00587
Nb2 0.00059 -0.00049 -0.00767
Cs1 -0.00033 -0.00007 0.00254
Cs2 -0.00203 -0.00150 0.00066
Cs3 -0.00060 0.00178 -0.00393
Cs4 -0.00041 0.00002 0.00238
Cs5 -0.00262 0.00197 0.00078
Cs6 -0.00044 -0.00055 0.00104
Cs7 0.00027 0.00001 0.00067
Cs8 -0.00045 0.00041 -0.00320
Cs9 0.00045 -0.00003 0.00237
Cs10 0.00165 -0.00095 -0.00332
Cs11 0.00021 -0.00003 0.00265
Cs12 0.00137 0.00180 -0.00280
Cs13 0.00053 0.00045 0.00570
Cs14 -0.00052 -0.00042 0.00363
Cs15 0.00051 0.00056 -0.00492

O19 moved by 0.01500 -0.00002 0.00001; energy -123985.952966
O1 -0.00173 -0.00112 -0.00145
O2 0.00479 0.00094 -0.00001
O3 0.00027 0.00026 0.00037
O4 -0.00044 -0.00048 -0.00036
O5 0.00013 -0.00059 0.00109
O6 -0.00092 0.00031 -0.00057
O7 0.00844 -0.00562 0.00047
O8 0.00027 -0.00016 0.00051
O9 -0.00149 0.00027 0.00058
O10 0.00133 -0.00049 -0.00088
O11 0.00136 0.00029 0.00089
O12 -0.00074 0.00033 -0.00060
O13 0.00218 -0.00082 0.00037
O14 -0.01113 0.00834 0.00814
O15 0.00075 -0.00055 -0.00015
O16 0.00033 0.00064 -0.00099
O17 -0.00211 -0.02607 0.00056
O18 0.00023 0.00021 0.00041
O19 -0.07338 0.04964 -0.00638
O20 -0.00205 -0.00106 0.00306
O21 0.00018 -0.00005 -0.00017
O22 -0.01355 0.01296 -0.00790
O23 -0.00021 -0.00024 0.00019
O24 -0.00005 0.00014 -0.00053
Na1 0.00005 -0.00023 0.00009
Na2 0.00377 0.00018 -0.00178
Na3 -0.00025 0.00011 -0.00041
P1 -0.00145 -0.00026 -0.00118
V1 0.08180 -0.04337 0.00209
V2 -0.00577 0.00471 0.00083
As1 0.00284 0.00088 0.00121
Nb1 -0.00081 -0.00061 0.00057
Nb2 0.00140 0.00065 -0.00101
Cs1 0.00539 0.00005 0.00157
Cs2 -0.00035 0.00082 0.00007
Cs3 -0.00005 0.00008 -0.00002
Cs4 -0.00038 0.00031 -0.00029
Cs5 0.00021 -0.00085 0.00122
Cs6 -0.00074 -0.00006 0.00016
Cs7 0.00196 0.00137 -0.00017
Cs8 -0.00058 -0.00019 -0.00068
Cs9 0.00024 0.00038 0.00047
Cs10 0.00014 -0.00006 0.00040
Cs11 0.00275 0.00084 0.00001
Cs12 0.00003 0.00011 0.00027
Cs13 0.00058 -0.00013 0.00000
Cs14 -0.00373 -0.00188 0.00021
Cs15 0.00049 0.00012 -0.00023

O19 moved by -0.01500 0.00002 -0.00001; energy -123985.952972
O1 0.00047 0.00069 0.00058
O2 -0.00394 -0.00110 0.00026
O3 0.00017 0.00009 -0.00019
O4 0.00035 -0.00023 -0.00076
O5 -0.00006 0.00067 -0.00043
O6 0.00109 -0.00053 0.00064
O7 -0.00850 0.00568 -0.00012
O8 -0.00027 0.00009 0.00032
O9 0.00190 -0.00064 -0.00136
O10 -0.00136 0.00030 0.00107
O11 -0.00090 -0.00009 -0.00028
O12 -0.00022 0.00017 -0.00075
O13 -0.00221 0.00104 -0.00187
O14 0.01057 -0.00876 -0.00788
O15 -0.00061 0.00068 0.00124
O16 -0.00092 -0.00068 0.00004
O17 0.00243 0.02671 -0.00073
O18 -0.00019 0.00005 0.00042
O19 0.07261 -0.04800 0.00603
O20 0.00198 0.00090 -0.00188
O21 -0.00007 0.00006 -0.00030
O22 0.01302 -0.01260 0.00800
O23 -0.00025 0.00057 -0.00001
O24 -0.00010 0.00003 -0.00048
Na1 0.00009 -0.00007 0.00016
Na2 -0.00299 0.00017 0.00138
Na3 -0.00052 -0.00044 -0.00005
P1 0.00094 -0.00069 -0.00076
V1 -0.08009 0.04111 -0.00206
V2 0.00527 -0.00469 -0.00122
As1 -0.00051 0.00074 0.00185
Nb1 0.00126 -0.00007 0.00142
Nb2 -0.00117 -0.00039 0.00031
Cs1 -0.00595 -0.00003 -0.00150
Cs2 0.00010 -0.00052 -0.00068
Cs3 -0.00001 -0.00005 0.00001
Cs4 0.00033 -0.00049 0.00065
Cs5 -0.00059 0.00082 -0.00187
Cs6 0.00038 -0.00003 0.00041
Cs7 -0.00174 -0.00107 0.00004
Cs8 0.00048 -0.00016 -0.00011
Cs9 -0.00022 -0.00051 0.00013
Cs10 0.00009 0.00015 -0.00032
Cs11 -0.00273 -0.00083 0.00054
Cs12 -0.00002 -0.00005 0.00000
Cs13 -0.00051 -0.00003 0.00046
Cs14 0.00335 0.00174 0.00014
Cs15 -0.00024 0.00036 -0.00040

O19 moved by 0.00022 0.01500 -0.00002; energy -123985.950118
O1 -0.00067 0.00158 0.00022
O2 0.00326 0.00335 -0.00030
O3 -0.00003 -0.00016 -0.00125
O4 0.00000 0.00172 -0.00138
O5 -0.00057 0.00500 -0.00206
O6 0.00187 0.00057 0.00006
O7 -0.00616 0.00245 -0.00039
O8 0.00000 0.00019 0.00108
O9 0.00031 0.00150 0.00254
O10 -0.00056 0.00327 0.00304
O11 0.00221 -0.00155 0.00209
O12 -0.00062 0.00054 -0.00014
O13 0.00000 -0.00397 -0.00011
O14 0.02043 0.01919 -0.04934
O15 0.00064 -0.00080 0.00064
O16 0.00015 -0.00106 -0.00063
O17 -0.05508 0.00323 0.00264
O18 0.00007 -0.00018 0.00101
O19 0.04958 -0.45957 0.00984
O20 0.00105 0.00242 -0.00952
O21 0.00018 -0.00050 -0.00098
O22 0.02553 0.02415 0.04158
O23 -0.00103 0.00462 0.00119
O24 -0.00041 -0.00023 -0.00028
Na1 0.00019 0.00040 0.00022
Na2 0.00287 0.01084 0.00367
Na3 -0.00274 -0.00397 -0.00266
P1 -0.00124 -0.00075 -0.00277
V1 -0.03809 0.39766 -0.00280
V2 0.00026 -0.00685 -0.00067
As1 0.00175 -0.00240 -0.00029
Nb1 0.00024 0.00118 0.00043
Nb2 -0.00198 -0.00484 0.00423
Cs1 -0.00123 0.00610 -0.00048
Cs2 0.00147 -0.00344 -0.00300
Cs3 0.00008 -0.00042 0.00009
Cs4 0.00196 -0.00455 0.00264
Cs5 -0.00245 0.00538 0.00061
Cs6 -0.00012 -0.00075 -0.00009
Cs7 0.00082 -0.00403 0.00019
Cs8 0.00040 -0.00059 0.00034
Cs9 -0.00218 -0.00412 0.00261
Cs10 0.00001 0.00047 0.00003
Cs11 -0.00034 0.00517 -0.00183
Cs12 -0.00007 -0.00031 0.00021
Cs13 0.00045 0.00129 0.00135
Cs14 -0.00063 0.00115 0.00054
Cs15 0.00044 0.00166 -0.00203

O19 moved by -0.00022 -0.01500 0.00002; energy -123985.950282
O1 -0.00058 -0.00195 -0.00106
O2 -0.00250 -0.00343 0.00053
O3 0.00047 0.00052 0.00144
O4 -0.00009 -0.00239 0.00024
O5 0.00075 -0.00482 0.00265
O6 -0.00171 -0.00077 0.00001
O7 0.00590 -0.00212 0.00074
O8 0.00001 -0.00028 -0.00023
O9 0.00009 -0.00181 -0.00329
O10 0.00057 -0.00337 -0.00281
O11 -0.00172 0.00169 -0.00148
O12 -0.00034 -0.00004 -0.00120
O13 -0.00002 0.00408 -0.00134
O14 -0.02016 -0.01944 0.04806
O15 -0.00049 0.00089 0.00044
O16 -0.00073 0.00099 -0.00032
O17 0.05387 -0.00352 -0.00271
O18 -0.00003 0.00043 -0.00018
O19 -0.04483 0.42688 -0.00945
O20 -0.00108 -0.00245 0.01061
O21 -0.00006 0.00049 0.00049
O22 -0.02507 -0.02368 -0.04026
O23 0.00055 -0.00421 -0.00093
O24 0.00025 0.00040 -0.00072
Na1 -0.00006 -0.00070 0.00002
Na2 -0.00230 -0.01049 -0.00427
Na3 0.00189 0.00362 0.00213
P1 0.00071 -0.00018 0.00083
V1 0.03391 -0.36435 0.00222
V2 -0.00074 0.00658 0.00030
As1 0.00057 0.00395 0.00332
Nb1 0.00021 -0.00180 0.00153
Nb2 0.00221 0.00499 -0.00493
Cs1 0.00098 -0.00601 0.00077
Cs2 -0.00166 0.00371 0.00233
Cs3 -0.00013 0.00044 -0.00010
Cs4 -0.00194 0.00431 -0.00222
Cs5 0.00213 -0.00538 -0.00130
Cs6 -0.00023 0.00063 0.00064
Cs7 -0.00056 0.00342 -0.00020
Cs8 -0.00051 0.00022 -0.00112
Cs9 0.00214 0.00391 -0.00193
Cs10 0.00022 -0.00037 0.00004
Cs11 0.00029 -0.00517 0.00239
Cs12 0.00007 0.00036 0.00006
Cs13 -0.00037 -0.00142 -0.00089
Cs14 0.00032 -0.00116 -0.00018
Cs15 -0.00018 -0.00115 0.00139

O19 moved by 0.00408 0.00001 0.01444; energy -123985.952951
O1 -0.00070 0.00039 0.00112
O2 0.00092 0.00026 -0.00197
O3 0.00095 0.00078 0.00365
O4 0.00000 0.00035 0.00038
O5 0.00097 0.00041 -0.00071
O6 -0.00165 -0.00039 0.00077
O7 0.00372 -0.00298 -0.00278
O8 0.00001 0.00040 0.00121
O9 -0.00027 0.00135 0.00240
O10 -0.00030 0.00042 -0.00411
O11 0.00070 0.00126 0.00167
O12 -0.00023 0.00014 0.00144
O13 0.00069 -0.00253 0.00176
O14 0.00169 -0.02151 -0.00929
O15 0.00000 0.00041 0.00167
O16 -0.00015 -0.00034 0.00064
O17 -0.00008 -0.00544 -0.00383
O18 -0.00017 -0.00005 0.00185
O19 -0.02632 0.02305 -0.07114
O20 -0.00111 -0.00547 0.00930
O21 -0.00012 -0.00066 0.00049
O22 -0.00887 0.02602 -0.01315
O23 0.00027 -0.00123 0.00027
O24 -0.00064 0.00064 0.00135
Na1 -0.00013 -0.00024 -0.00101
Na2 0.00051 0.00077 0.00403
Na3 -0.00085 -0.00020 -0.00026
P1 -0.00015 -0.00097 -0.00327
V1 0.02435 -0.01978 0.07551
V2 -0.00196 0.00209 0.00463
As1 0.00153 -0.00050 -0.00182
Nb1 0.00041 0.00046 -0.00220
Nb2 0.00188 0.00332 -0.00539
Cs1 0.00507 0.00058 0.00452
Cs2 0.00031 0.00005 -0.00001
Cs3 -0.00009 0.00007 -0.00128
Cs4 -0.00038 0.00006 0.00053
Cs5 0.00175 -0.00017 0.00093
Cs6 -0.00021 -0.00043 -0.00098
Cs7 0.00065 0.00036 0.00225
Cs8 -0.00036 0.00027 -0.00104
Cs9 0.00029 0.00005 0.00048
Cs10 0.00024 0.00001 -0.00141
Cs11 -0.00106 -0.00090 0.00495
Cs12 0.00002 0.00008 -0.00109
Cs13 0.00005 0.00051 -0.00109
Cs14 -0.00130 -0.00017 0.00210
Cs15 0.00014 -0.00052 -0.00205

O19 moved by -0.00408 -0.00001 -0.01444; energy -123985.952960
O1 -0.00056 -0.00082 -0.00198
O2 -0.00009 -0.00042 0.00222
O3 -0.00051 -0.00042 -0.00344
O4 -0.00009 -0.00106 -0.00150
O5 -0.00087 -0.00032 0.00134
O6 0.00177 0.00017 -0.00071
O7 -0.00388 0.00312 0.00310
O8 0.00000 -0.00047 -0.00038
O9 0.00068 -0.00172 -0.00319
O10 0.00029 -0.00060 0.00434
O11 -0.00023 -0.00106 -0.00107
O12 -0.00072 0.00036 -0.00279
O13 -0.00071 0.00275 -0.00325
O14 -0.00199 0.02150 0.00962
O15 0.00014 -0.00029 -0.00059
O16 -0.00044 0.00029 -0.00159
O17 0.00067 0.00549 0.00369
O18 0.00020 0.00031 -0.00103
O19 0.02503 -0.02087 0.07011
O20 0.00104 0.00522 -0.00795
O21 0.00024 0.00067 -0.00096
O22 0.00858 -0.02529 0.01320
O23 -0.00073 0.00154 -0.00009
O24 0.00049 -0.00046 -0.00235
Na1 0.00027 -0.00007 0.00124
Na2 0.00053 -0.00039 -0.00415
Na3 0.00006 -0.00014 -0.00019
P1 -0.00036 0.00001 0.00134
V1 -0.02331 0.01682 -0.07528
V2 0.00146 -0.00213 -0.00504
As1 0.00079 0.00213 0.00488
Nb1 0.00005 -0.00113 0.00418
Nb2 -0.00160 -0.00301 0.00465
Cs1 -0.00559 -0.00056 -0.00436
Cs2 -0.00054 0.00026 -0.00058
Cs3 0.00003 -0.00004 0.00127
Cs4 0.00033 -0.00023 -0.00019
Cs5 -0.00199 0.00014 -0.00164
Cs6 -0.00014 0.00034 0.00155
Cs7 -0.00043 -0.00008 -0.00239
Cs8 0.00025 -0.00061 0.00026
Cs9 -0.00027 -0.00019 0.00012
Cs10 -0.00002 0.00008 0.00148
Cs11 0.00111 0.00088 -0.00443
Cs12 -0.00002 -0.00001 0.00136
Cs13 0.00003 -0.00068 0.00156
Cs14 0.00094 0.00006 -0.00175
Cs15 0.00011 0.00099 0.00140

O20 moved by 0.01500 -0.00002 0.00001; energy -123985.952741
O1 -0.00034 -0.00015 -0.00095
O2 0.00324 0.00035 0.00138
O3 -0.01527 -0.01399 -0.01334
O4 -0.00005 -0.00047 -0.00099
O5 0.00157 -0.00070 -0.00174
O6 0.01854 0.01005 -0.01047
O7 0.00416 -0.00124 -0.00237
O8 0.00054 0.00000 0.00166
O9 0.00021 -0.00029 -0.00073
O10 -0.00016 -0.00042 -0.00154
O11 0.00503 0.00391 0.00210
O12 -0.00068 0.00022 -0.00019
O13 -0.00012 0.00021 -0.00172
O14 -0.00013 -0.00016 -0.00044
O15 0.00311 -0.00065 0.00077
O16 -0.00029 -0.00013 -0.00097
O17 -0.00135 -0.00030 0.00087
O18 0.00096 0.00124 0.00210
O19 -0.00211 0.00100 -0.00064
O20 -0.10384 -0.09246 0.09905
O21 0.00011 0.00022 -0.00066
O22 -0.00143 0.00132 -0.00008
O23 -0.01598 0.01584 0.01343
O24 -0.00010 -0.00065 -0.00108
Na1 0.00133 0.00013 -0.00209
Na2 0.01015 0.00536 -0.00592
Na3 0.00099 0.00023 -0.00092
P1 -0.00504 -0.00238 -0.00491
V1 0.00239 -0.00073 0.00040
V2 -0.00409 0.00160 0.00234
As1 0.00072 0.00106 0.00191
Nb1 0.00014 -0.00025 0.00212
Nb2 0.09923 0.07200 -0.07698
Cs1 -0.00013 -0.00008 0.00021
Cs2 -0.00166 -0.00057 -0.00133
Cs3 0.00098 -0.00039 0.00002
Cs4 -0.00001 -0.00003 0.00061
Cs5 0.00040 0.00097 -0.00211
Cs6 -0.00020 -0.00017 0.00146
Cs7 0.00294 0.00164 0.00094
Cs8 -0.00350 0.00157 -0.00143
Cs9 0.00002 -0.00007 0.00089
Cs10 -0.00131 0.00074 0.00083
Cs11 -0.00005 -0.00005 0.00109
Cs12 -0.00078 -0.00047 0.00049
Cs13 0.00003 -0.00009 0.00042
Cs14 -0.00084 -0.00008 0.00055
Cs15 0.00269 -0.00263 -0.00199

O20 moved by -0.01500 0.00002 -0.00001; energy -123985.952746
O1 -0.00091 -0.00026 0.00009
O2 -0.00240 -0.00049 -0.00115
O3 0.01567 0.01441 0.01336
O4 -0.00004 -0.00022 -0.00014
O5 -0.00146 0.00081 0.00233
O6 -0.01818 -0.01059 0.01088
O7 -0.00433 0.00138 0.00265
O8 -0.00054 -0.00008 -0.00080
O9 0.00019 -0.00006 -0.00004
O10 0.00014 0.00026 0.00172
O11 -0.00454 -0.00367 -0.00147
O12 -0.00028 0.00028 -0.00115
O13 0.00010 -0.00004 0.00022
O14 -0.00015 -0.00012 0.00038
O15 -0.00294 0.00077 0.00033
O16 -0.00027 0.00007 0.00002
O17 0.00148 0.00039 -0.00104
O18 -0.00093 -0.00097 -0.00124
O19 0.00191 -0.00117 0.00043
O20 0.10284 0.09334 -0.09895
O21 0.00001 -0.00022 0.00017
O22 0.00120 -0.00087 0.00038
O23 0.01546 -0.01535 -0.01330
O24 -0.00005 0.00082 0.00006
Na1 -0.00116 -0.00042 0.00231
Na2 -0.00940 -0.00451 0.00463
Na3 -0.00176 -0.00058 0.00043
P1 0.00449 0.00141 0.00291
V1 -0.00158 0.00053 -0.00032
V2 0.00357 -0.00166 -0.00268
As1 0.00161 0.00054 0.00114
Nb1 0.00031 -0.00040 -0.00012
Nb2 -0.09848 -0.07323 0.07781
Cs1 -0.00005 0.00019 0.00015
Cs2 0.00141 0.00086 0.00070
Cs3 -0.00101 0.00041 -0.00003
Cs4 -0.00002 -0.00017 -0.00024
Cs5 -0.00095 -0.00088 0.00127
Cs6 -0.00015 0.00007 -0.00088
Cs7 -0.00269 -0.00146 -0.00106
Cs8 0.00358 -0.00196 0.00070
Cs9 -0.00002 -0.00009 -0.00026
Cs10 0.00151 -0.00064 -0.00077
Cs11 -0.00008 0.00010 -0.00038
Cs12 0.00077 0.00052 -0.00023
Cs13 0.00005 -0.00006 0.00005
Cs14 0.00048 -0.00001 -0.00018
Cs15 -0.00240 0.00310 0.00131

O20 moved by 0.00022 0.01500 -0.00002; energy -123985.951932
O1 -0.00061 -0.00019 -0.00145
O2 0.00144 -0.00107 0.00040
O3 -0.01704 -0.02301 -0.02663
O4 -0.00012 -0.00013 -0.00151
O5 -0.00130 -0.00062 0.00247
O6 0.03654 -0.00916 0.00639
O7 0.00127 -0.00424 -0.00223
O8 -0.00049 0.00439 0.00174
O9 0.00038 -0.00062 -0.00165
O10 -0.00036 -0.00038 -0.00092
O11 0.00476 0.00440 0.00363
O12 -0.00134 0.00038 -0.00210
O13 -0.00027 0.00034 -0.00218
O14 0.00096 0.00139 -0.00306
O15 -0.00073 0.00134 0.00254
O16 -0.00063 -0.00023 -0.00117
O17 -0.00194 0.00137 -0.00033
O18 0.00142 0.00048 0.00320
O19 -0.00111 0.00236 -0.00540
O20 -0.09298 -0.20888 0.16713
O21 0.00034 0.00119 -0.00099
O22 -0.00080 0.00435 -0.00258
O23 -0.00411 0.03653 -0.00336
O24 -0.00003 -0.00119 0.00073
Na1 0.00083 0.00273 -0.00171
Na2 0.00504 0.00915 -0.00495
Na3 0.00113 -0.00425 -0.00155
P1 -0.00207 -0.00631 -0.00693
V1 0.00224 -0.00457 0.00476
V2 -0.00073 0.00429 -0.00030
As1 0.00123 0.00055 0.00357
Nb1 0.00068 -0.00116 0.00176
Nb2 0.07176 0.18511 -0.13379
Cs1 0.00011 0.00050 0.00138
Cs2 -0.00138 -0.00319 -0.00217
Cs3 0.00098 -0.00247 0.00103
Cs4 -0.00001 -0.00051 0.00088
Cs5 0.00162 0.00368 -0.00133
Cs6 -0.00030 -0.00013 0.00248
Cs7 0.00027 0.00457 0.00083
Cs8 -0.00287 0.00326 -0.00247
Cs9 -0.00004 -0.00051 0.00107
Cs10 -0.00036 0.00243 -0.00010
Cs11 -0.00030 0.00053 0.00149
Cs12 -0.00066 -0.00191 0.00108
Cs13 0.00003 -0.00007 0.00069
Cs14 -0.00057 -0.00089 0.00092
Cs15 0.00012 0.00042 0.00074

O20 moved by -0.00022 -0.01500 0.00002; energy -123985.951910
O1 -0.00065 -0.00022 0.00060
O2 -0.00061 0.00094 -0.00015
O3 0.01780 0.02372 0.02697
O4 0.00003 -0.00056 0.00040
O5 0.00138 0.00077 -0.00184
O6 -0.03670 0.00911 -0.00651
O7 -0.00147 0.00441 0.00258
O8 0.00051 -0.00443 -0.00091
O9 0.00002 0.00027 0.00090
O10 0.00035 0.00023 0.00118
O11 -0.00426 -0.00423 -0.00305
O12 0.00039 0.00012 0.00076
O13 0.00025 -0.00017 0.00072
O14 -0.00123 -0.00167 0.00300
O15 0.00085 -0.00123 -0.00147
O16 0.00005 0.00017 0.00023
O17 0.00204 -0.00129 0.00017
O18 -0.00136 -0.00022 -0.00237
O19 0.00091 -0.00259 0.00520
O20 0.09715 0.21351 -0.17433
O21 -0.00022 -0.00118 0.00052
O22 0.00056 -0.00388 0.00279
O23 0.00354 -0.03645 0.00382
O24 -0.00013 0.00137 -0.00168
Na1 -0.00070 -0.00300 0.00196
Na2 -0.00411 -0.00839 0.00362
Na3 -0.00195 0.00386 0.00109
P1 0.00156 0.00534 0.00501
V1 -0.00139 0.00442 -0.00463
V2 0.00025 -0.00440 -0.00012
As1 0.00110 0.00103 -0.00054
Nb1 -0.00021 0.00050 0.00017
Nb2 -0.07617 -0.19062 0.14169
Cs1 -0.00029 -0.00039 -0.00105
Cs2 0.00117 0.00345 0.00157
Cs3 -0.00104 0.00248 -0.00105
Cs4 -0.00002 0.00030 -0.00052
Cs5 -0.00191 -0.00363 0.00055
Cs6 -0.00006 0.00003 -0.00192
Cs7 -0.00007 -0.00453 -0.00114
Cs8 0.00284 -0.00362 0.00173
Cs9 0.00004 0.00034 -0.00046
Cs10 0.00059 -0.00232 0.00017
Cs11 0.00017 -0.00048 -0.00080
Cs12 0.00068 0.00196 -0.00082
Cs13 0.00005 -0.00008 -0.00023
Cs14 0.00021 0.00080 -0.00057
Cs15 0.00009 0.00050 -0.00115

O20 moved by 0.00408 0.00001 0.01444; energy -123985.952240
O1 -0.00067 -0.00040 0.00205
O2 0.00248 0.00077 0.00011
O3 -0.00103 -0.00520 0.02673
O4 0.00021 -0.00056 0.00187
O5 -0.00149 0.00174 -0.00305
O6 -0.03154 0.00826 -0.01414
O7 -0.00243 0.00207 0.00160
O8 0.00089 -0.00215 -0.00137
O9 -0.00021 0.00048 0.00293
O10 -0.00019 0.00050 0.00281
O11 -0.00006 -0.00164 -0.00497
O12 0.00058 -0.00026 0.00258
O13 0.00072 -0.00076 0.00345
O14 -0.00151 -0.00097 0.00388
O15 0.00015 -0.00075 -0.00250
O16 -0.00031 0.00032 0.00137
O17 0.00299 -0.00104 -0.00010
O18 0.00123 0.00107 -0.00150
O19 0.00170 -0.00944 0.00766
O20 0.06933 0.13958 -0.19755
O21 -0.00039 -0.00073 0.00180
O22 -0.00132 -0.00147 -0.00327
O23 0.01265 -0.02470 -0.01721
O24 -0.00099 0.00192 0.00247
Na1 -0.00209 -0.00214 -0.00251
Na2 -0.00134 -0.00233 0.00796
Na3 -0.00119 0.00039 0.00382
P1 -0.00074 0.00164 0.00501
V1 -0.00080 0.00814 -0.00157
V2 0.00024 -0.00316 -0.00091
As1 0.00113 0.00093 -0.00347
Nb1 0.00089 -0.00052 -0.00413
Nb2 -0.04791 -0.11277 0.17829
Cs1 -0.00083 0.00027 -0.00233
Cs2 -0.00029 0.00056 0.00411
Cs3 -0.00129 0.00157 -0.00219
Cs4 -0.00052 -0.00013 -0.00201
Cs5 -0.00218 -0.00008 0.00436
Cs6 -0.00007 0.00009 -0.00295
Cs7 0.00040 -0.00222 0.00238
Cs8 0.00208 -0.00124 0.00412
Cs9 0.00029 0.00011 -0.00225
Cs10 0.00146 -0.00145 -0.00159
Cs11 0.00061 0.00002 -0.00237
Cs12 0.00082 0.00121 -0.00156
Cs13 -0.00011 -0.00011 -0.00135
Cs14 0.00036 0.00022 -0.00016
Cs15 0.00028 0.00439 0.00573

O20 moved by -0.00408 -0.00001 -0.01444; energy -123985.952233
O1 -0.00059 -0.00001 -0.00292
O2 -0.00170 -0.00090 0.00014
O3 0.00126 0.00523 -0.02625
O4 -0.00030 -0.00013 -0.00302
O5 0.00161 -0.00162 0.00370
O6 0.03151 -0.00826 0.01405
O7 0.00225 -0.00188 -0.00125
O8 -0.00089 0.00207 0.00221
O9 0.00061 -0.00084 -0.00372
O10 0.00018 -0.00065 -0.00259
O11 0.00050 0.00180 0.00559
O12 -0.00154 0.00076 -0.00396
O13 -0.00075 0.00094 -0.00496
O14 0.00124 0.00069 -0.00396
O15 -0.00001 0.00086 0.00359
O16 -0.00026 -0.00038 -0.00233
O17 -0.00290 0.00113 -0.00006
O18 -0.00121 -0.00082 0.00233
O19 -0.00192 0.00938 -0.00797
O20 -0.06566 -0.13437 0.19563
O21 0.00051 0.00072 -0.00229
O22 0.00112 0.00191 0.00362
O23 -0.01297 0.02503 0.01725
O24 0.00085 -0.00175 -0.00350
Na1 0.00223 0.00183 0.00276
Na2 0.00200 0.00293 -0.00890
Na3 0.00039 -0.00074 -0.00433
P1 0.00025 -0.00258 -0.00695
V1 0.00162 -0.00841 0.00163
V2 -0.00072 0.00306 0.00050
As1 0.00119 0.00067 0.00655
Nb1 -0.00044 -0.00012 0.00614
Nb2 0.04448 0.10749 -0.17535
Cs1 0.00067 -0.00016 0.00269
Cs2 0.00007 -0.00026 -0.00477
Cs3 0.00123 -0.00153 0.00220
Cs4 0.00050 -0.00008 0.00239
Cs5 0.00183 0.00013 -0.00521
Cs6 -0.00029 -0.00019 0.00352
Cs7 -0.00019 0.00224 -0.00278
Cs8 -0.00206 0.00083 -0.00490
Cs9 -0.00030 -0.00028 0.00289
Cs10 -0.00124 0.00153 0.00168
Cs11 -0.00075 0.00002 0.00309
Cs12 -0.00082 -0.00115 0.00184
Cs13 0.00019 -0.00004 0.00183
Cs14 -0.00072 -0.00031 0.00051
Cs15 -0.00006 -0.00372 -0.00634

O21 moved by 0.01500 -0.00002 0.00001; energy -123985.953059
O1 0.00288 -0.00111 0.00004
O2 -0.00044 0.00041 0.00041
O3 -0.00086 0.00109 -0.00088
O4 0.00665 0.00191 0.00025
O5 0.00010 0.00010 -0.00009
O6 -0.00099 -0.00033 0.00058
O7 -0.00017 0.00021 -0.00006
O8 0.00264 -0.00130 -0.00102
O9 0.00154 0.00067 -0.00002
O10 -0.00176 -0.00061 -0.00101
O11 0.00025 -0.00018 -0.00019
O12 0.00128 0.00148 -0.00020
O13 -0.00813 -0.00371 -0.01156
O14 0.00189 0.00129 -0.00170
O15 0.00110 -0.00015 0.00100
O16 0.00064 0.02061 -0.00303
O17 0.00092 -0.00075 0.00031
O18 0.00064 -0.00065 -0.00001
O19 0.00002 0.00004 -0.00034
O20 0.00002 0.00020 0.00012
O21 -0.06138 -0.06671 0.01921
O22 -0.00024 0.00004 -0.00033
O23 -0.00130 0.00077 -0.00090
O24 -0.01459 -0.00520 0.01114
Na1 0.00031 -0.00067 0.00005
Na2 0.00021 0.00011 -0.00016
Na3 -0.00039 -0.00006 0.00032
P1 -0.00165 0.00102 -0.00042
V1 -0.00068 -0.00010 0.00128
V2 0.00057 -0.00018 0.00071
As1 -0.00474 -0.00268 0.00065
Nb1 0.06884 0.05442 -0.00314
Nb2 0.00188 -0.00063 0.00043
Cs1 0.00017 -0.00043 0.00005
Cs2 -0.00011 0.00018 -0.00035
Cs3 0.00495 0.00051 -0.00307
Cs4 -0.00022 -0.00026 -0.00362
Cs5 -0.00012 -0.00005 -0.00024
Cs6 0.00142 -0.00022 0.00062
Cs7 -0.00019 0.00014 0.00027
Cs8 -0.00049 -0.00046 -0.00005
Cs9 0.00436 -0.00134 -0.00233
Cs10 -0.00017 -0.00043 -0.00068
Cs11 -0.00039 -0.00023 0.00082
Cs12 -0.00135 0.00088 -0.00305
Cs13 -0.00377 0.00184 -0.00015
Cs14 0.00020 -0.00002 0.00071
Cs15 0.00065 0.00059 -0.00034

O21 moved by -0.01500 0.00002 -0.00001; energy -123985.953062
O1 -0.00414 0.00074 -0.00090
O2 0.00126 -0.00053 -0.00017
O3 0.00130 -0.00071 0.00109
O4 -0.00667 -0.00256 -0.00137
O5 0.00001 0.00003 0.00070
O6 0.00115 0.00012 -0.00051
O7 0.00000 -0.00003 0.00038
O8 -0.00262 0.00119 0.00183
O9 -0.00115 -0.00099 -0.00073
O10 0.00176 0.00047 0.00123
O11 0.00021 0.00035 0.00079
O12 -0.00225 -0.00095 -0.00115
O13 0.00793 0.00397 0.00970
O14 -0.00217 -0.00160 0.00165
O15 -0.00095 0.00025 0.00009
O16 -0.00090 -0.02108 0.00216
O17 -0.00082 0.00082 -0.00047
O18 -0.00061 0.00089 0.00085
O19 -0.00023 -0.00020 0.00011
O20 -0.00008 -0.00035 0.00107
O21 0.06061 0.06530 -0.01934
O22 0.00002 0.00040 0.00061
O23 0.00082 -0.00040 0.00110
O24 0.01417 0.00546 -0.01199
Na1 -0.00015 0.00035 0.00017
Na2 0.00018 0.00026 -0.00064
Na3 -0.00041 -0.00029 -0.00079
P1 0.00113 -0.00192 -0.00153
V1 0.00151 -0.00009 -0.00121
V2 -0.00106 0.00007 -0.00110
As1 0.00708 0.00418 0.00239
Nb1 -0.06730 -0.05344 0.00504
Nb2 -0.00163 0.00086 -0.00116
Cs1 -0.00032 0.00051 0.00032
Cs2 -0.00011 0.00011 -0.00027
Cs3 -0.00479 -0.00042 0.00277
Cs4 0.00025 0.00008 0.00400
Cs5 -0.00011 0.00005 -0.00051
Cs6 -0.00181 -0.00004 -0.00006
Cs7 0.00041 0.00003 -0.00039
Cs8 0.00038 0.00010 -0.00072
Cs9 -0.00460 0.00124 0.00319
Cs10 0.00038 0.00050 0.00073
Cs11 0.00024 0.00026 -0.00010
Cs12 0.00125 -0.00080 0.00325
Cs13 0.00383 -0.00195 0.00061
Cs14 -0.00057 -0.00006 -0.00034
Cs15 -0.00039 -0.00009 -0.00033

O21 moved by 0.00022 0.01500 -0.00002; energy -123985.950368
O1 -0.00482 0.00365 0.00001
O2 0.00097 0.00060 -0.00001
O3 0.00014 0.00367 -0.00383
O4 0.00248 -0.00108 -0.00035
O5 -0.00005 -0.00069 0.00033
O6 -0.00097 0.00080 0.00008
O7 -0.00039 0.00176 -0.00017
O8 0.00091 -0.00306 -0.00178
O9 0.00094 0.00283 0.00178
O10 -0.00013 0.00123 0.00365
O11 0.00000 -0.00068 0.00022
O12 0.00021 0.00309 -0.00198
O13 -0.01388 0.00944 -0.05310
O14 -0.00051 -0.00279 0.00059
O15 0.00037 -0.00126 0.00108
O16 0.05454 0.00041 0.00964
O17 -0.00049 -0.00084 -0.00041
O18 -0.00107 -0.00164 0.00261
O19 -0.00016 -0.00056 -0.00078
O20 0.00020 0.00111 -0.00024
O21 -0.06473 -0.41430 0.03755
O22 0.00014 -0.00007 0.00004
O23 -0.00056 -0.00012 -0.00103
O24 -0.02890 0.02828 0.03517
Na1 0.00155 -0.00458 -0.00116
Na2 0.00018 -0.00018 -0.00017
Na3 -0.00036 0.00026 0.00030
P1 -0.00013 0.00436 -0.00233
V1 0.00054 0.00059 -0.00011
V2 -0.00076 -0.00138 -0.00226
As1 0.00228 -0.00258 0.00164
Nb1 0.05078 0.35865 -0.03111
Nb2 0.00132 -0.00110 0.00260
Cs1 0.00150 -0.00347 0.00140
Cs2 -0.00014 0.00049 0.00006
Cs3 -0.00034 0.00483 0.00168
Cs4 -0.00016 0.00461 -0.00268
Cs5 -0.00010 -0.00030 -0.00013
Cs6 -0.00033 0.00507 0.00317
Cs7 0.00010 -0.00023 -0.00005
Cs8 -0.00025 -0.00085 -0.00005
Cs9 0.00173 0.00571 -0.00089
Cs10 -0.00064 -0.00410 -0.00204
Cs11 -0.00115 -0.00332 0.00147
Cs12 0.00162 0.00457 0.00091
Cs13 -0.00083 0.00091 0.00087
Cs14 -0.00081 0.00120 0.00201
Cs15 0.00016 0.00110 -0.00212

O21 moved by -0.00022 -0.01500 0.00002; energy -123985.950226
O1 0.00351 -0.00413 -0.00086
O2 -0.00015 -0.00075 0.00025
O3 0.00030 -0.00338 0.00395
O4 -0.00260 0.00029 -0.00079
O5 0.00016 0.00081 0.00030
O6 0.00112 -0.00103 -0.00001
O7 0.00021 -0.00161 0.00051
O8 -0.00091 0.00304 0.00266
O9 -0.00049 -0.00323 -0.00255
O10 0.00010 -0.00143 -0.00344
O11 0.00047 0.00087 0.00040
O12 -0.00116 -0.00266 0.00061
O13 0.01423 -0.00906 0.05277
O14 0.00025 0.00257 -0.00068
O15 -0.00024 0.00140 0.00000
O16 -0.05636 -0.00011 -0.01087
O17 0.00061 0.00094 0.00026
O18 0.00111 0.00194 -0.00180
O19 -0.00006 0.00043 0.00057
O20 -0.00025 -0.00127 0.00142
O21 0.07056 0.44263 -0.04164
O22 -0.00037 0.00052 0.00025
O23 0.00012 0.00044 0.00126
O24 0.02939 -0.02831 -0.03699
Na1 -0.00145 0.00429 0.00145
Na2 0.00022 0.00054 -0.00063
Na3 -0.00044 -0.00062 -0.00079
P1 -0.00037 -0.00540 0.00040
V1 0.00028 -0.00083 0.00022
V2 0.00027 0.00131 0.00188
As1 0.00003 0.00433 0.00144
Nb1 -0.05595 -0.38909 0.03662
Nb2 -0.00108 0.00140 -0.00329
Cs1 -0.00171 0.00360 -0.00111
Cs2 -0.00008 -0.00021 -0.00069
Cs3 0.00036 -0.00479 -0.00180
Cs4 0.00018 -0.00479 0.00316
Cs5 -0.00013 0.00030 -0.00064
Cs6 0.00008 -0.00397 -0.00252
Cs7 0.00012 0.00042 -0.00006
Cs8 0.00015 0.00052 -0.00074
Cs9 -0.00177 -0.00589 0.00154
Cs10 0.00090 0.00421 0.00217
Cs11 0.00105 0.00339 -0.00081
Cs12 -0.00169 -0.00450 -0.00070
Cs13 0.00096 -0.00113 -0.00040
Cs14 0.00046 -0.00131 -0.00167
Cs15 0.00010 -0.00064 0.00147

O21 moved by 0.00408 0.00001 0.01444; energy -123985.953190
O1 0.00018 -0.00031 -0.00319
O2 0.00051 0.00034 0.00153
O3 0.00025 -0.00147 0.00103
O4 0.00109 0.00044 -0.00521
O5 -0.00054 -0.00088 0.00237
O6 0.00013 -0.00085 0.00133
O7 -0.00033 0.00105 0.00115
O8 -0.00032 0.00227 0.00366
O9 0.00116 0.00003 -0.00267
O10 0.00004 0.00156 0.00368
O11 0.00077 0.00109 0.00236
O12 -0.00085 -0.00041 -0.00354
O13 -0.00650 -0.01972 -0.00993
O14 -0.00061 -0.00213 0.00237
O15 -0.00006 0.00117 0.00168
O16 -0.00672 0.00942 -0.00710
O17 0.00031 -0.00073 0.00140
O18 -0.00005 0.00132 0.00064
O19 -0.00001 -0.00076 0.00053
O20 -0.00041 -0.00072 0.00261
O21 0.00180 0.01807 -0.04553
O22 0.00067 0.00075 0.00243
O23 -0.00001 -0.00038 0.00204
O24 0.00503 0.00821 -0.01271
Na1 0.00009 0.00001 0.00084
Na2 0.00020 0.00026 -0.00152
Na3 -0.00050 -0.00015 -0.00172
P1 -0.00050 -0.00393 -0.00288
V1 -0.00009 0.00064 -0.00299
V2 0.00001 -0.00057 -0.00388
As1 0.00000 -0.00015 0.00658
Nb1 0.01522 -0.01793 0.06453
Nb2 0.00017 0.00182 -0.00363
Cs1 -0.00031 0.00010 -0.00013
Cs2 -0.00002 0.00022 -0.00221
Cs3 -0.00315 -0.00004 0.00565
Cs4 -0.00233 -0.00095 -0.00225
Cs5 -0.00014 -0.00009 -0.00173
Cs6 0.00047 0.00187 0.00275
Cs7 0.00001 -0.00023 -0.00128
Cs8 -0.00005 0.00032 -0.00154
Cs9 -0.00203 0.00091 0.00483
Cs10 -0.00008 0.00005 0.00070
Cs11 0.00016 0.00005 0.00060
Cs12 -0.00190 0.00042 -0.00062
Cs13 -0.00096 0.00046 0.00196
Cs14 0.00000 0.00029 -0.00119
Cs15 0.00021 -0.00069 -0.00175

O21 moved by -0.00408 -0.00001 -0.01444; energy -123985.953195
O1 -0.00143 -0.00007 0.00235
O2 0.00030 -0.00046 -0.00128
O3 0.00020 0.00187 -0.00082
O4 -0.00118 -0.00112 0.00409
O5 0.00064 0.00100 -0.00176
O6 0.00003 0.00066 -0.00126
O7 0.00015 -0.00086 -0.00082
O8 0.00032 -0.00238 -0.00285
O9 -0.00076 -0.00036 0.00190
O10 -0.00006 -0.00170 -0.00346
O11 -0.00030 -0.00092 -0.00176
O12 -0.00012 0.00094 0.00220
O13 0.00633 0.01962 0.00814
O14 0.00036 0.00184 -0.00244
O15 0.00020 -0.00108 -0.00059
O16 0.00658 -0.00949 0.00633
O17 -0.00019 0.00079 -0.00156
O18 0.00007 -0.00109 0.00022
O19 -0.00020 0.00060 -0.00076
O20 0.00036 0.00057 -0.00144
O21 -0.00215 -0.02036 0.04552
O22 -0.00089 -0.00031 -0.00214
O23 -0.00046 0.00074 -0.00185
O24 -0.00535 -0.00800 0.01210
Na1 0.00006 -0.00034 -0.00063
Na2 0.00020 0.00010 0.00073
Na3 -0.00031 -0.00020 0.00124
P1 0.00000 0.00302 0.00093
V1 0.00091 -0.00083 0.00309
V2 -0.00050 0.00046 0.00348
As1 0.00232 0.00170 -0.00354
Nb1 -0.01449 0.01989 -0.06322
Nb2 0.00007 -0.00160 0.00292
Cs1 0.00014 -0.00001 0.00050
Cs2 -0.00020 0.00007 0.00159
Cs3 0.00329 0.00011 -0.00579
Cs4 0.00237 0.00077 0.00273
Cs5 -0.00008 0.00009 0.00097
Cs6 -0.00085 -0.00214 -0.00221
Cs7 0.00021 0.00040 0.00116
Cs8 -0.00006 -0.00069 0.00076
Cs9 0.00195 -0.00104 -0.00415
Cs10 0.00029 0.00001 -0.00067
Cs11 -0.00031 -0.00002 0.00013
Cs12 0.00181 -0.00033 0.00079
Cs13 0.00103 -0.00059 -0.00149
Cs14 -0.00036 -0.00037 0.00155
Cs15 0.00003 0.00119 0.00110

O22 moved by 0.01500 -0.00002 0.00001; energy -123985.952370
O1 -0.00060 -0.00034 0.00058
O2 0.00422 -0.00021 -0.00004
O3 0.00036 0.00030 0.00121
O4 -0.00002 -0.00045 0.00049
O5 0.00518 0.00713 -0.00276
O6 -0.00090 -0.00027 -0.00058
O7 0.00062 -0.00143 -0.00100
O8 0.00188 0.00146 0.00266
O9 -0.00007 0.00018 0.00088
O10 -0.00055 -0.00003 -0.00352
O11 0.00842 -0.00146 0.00941
O12 -0.00025 0.00005 0.00072
O13 0.00076 -0.00061 -0.00127
O14 -0.02405 -0.01793 0.01558
O15 0.00377 0.00027 0.00163
O16 -0.00081 -0.00004 0.00037
O17 0.02827 0.00446 0.01509
O18 -0.00001 -0.00020 0.00377
O19 -0.01330 0.02544 -0.00539
O20 -0.00135 -0.00074 -0.00032
O21 -0.00007 0.00027 0.00061
O22 -0.15271 -0.07543 -0.15370
O23 -0.00275 0.00246 0.00158
O24 -0.00029 0.00035 0.00069
Na1 0.00014 0.00005 -0.00070
Na2 0.00472 0.00548 0.00073
Na3 0.00773 0.00227 0.00405
P1 -0.00517 -0.00324 -0.00966
V1 0.14582 0.05602 0.11394
V2 -0.00464 -0.00246 0.00501
As1 0.00118 0.00077 -0.00047
Nb1 0.00082 -0.00077 -0.00019
Nb2 0.00167 -0.00129 -0.00079
Cs1 -0.00243 -0.00131 -0.00090
Cs2 -0.00379 0.00296 0.00361
Cs3 0.00010 -0.00020 -0.00123
Cs4 -0.00176 0.00119 -0.00079
Cs5 -0.00299 -0.00146 0.00185
Cs6 -0.00019 -0.00002 -0.00035
Cs7 0.00288 -0.00295 0.00183
Cs8 -0.00073 -0.00009 -0.00083
Cs9 0.00111 0.00059 0.00030
Cs10 0.00004 0.00027 -0.00081
Cs11 0.00161 -0.00060 0.00000
Cs12 -0.00013 -0.00014 -0.00070
Cs13 -0.00020 -0.00019 -0.00115
Cs14 -0.00408 0.00120 0.00253
Cs15 0.00255 0.00072 -0.00194

O22 moved by -0.01500 0.00002 -0.00001; energy -123985.952370
O1 -0.00066 -0.00007 -0.00143
O2 -0.00336 0.00008 0.00029
O3 0.00008 0.00006 -0.00104
O4 -0.00007 -0.00024 -0.00162
O5 -0.00504 -0.00693 0.00337
O6 0.00107 0.00005 0.00065
O7 -0.00080 0.00157 0.00133
O8 -0.00186 -0.00153 -0.00181
O9 0.00048 -0.00054 -0.00165
O10 0.00053 -0.00011 0.00373
O11 -0.00789 0.00161 -0.00870
O12 -0.00070 0.00045 -0.00206
O13 -0.00078 0.00077 -0.00025
O14 0.02397 0.01791 -0.01556
O15 -0.00359 -0.00015 -0.00053
O16 0.00021 -0.00002 -0.00132
O17 -0.02835 -0.00464 -0.01582
O18 0.00004 0.00045 -0.00291
O19 0.01323 -0.02555 0.00539
O20 0.00129 0.00060 0.00148
O21 0.00019 -0.00025 -0.00109
O22 0.15316 0.07823 0.15912
O23 0.00227 -0.00214 -0.00141
O24 0.00015 -0.00019 -0.00171
Na1 0.00001 -0.00035 0.00093
Na2 -0.00416 -0.00530 -0.00147
Na3 -0.00807 -0.00219 -0.00397
P1 0.00462 0.00227 0.00766
V1 -0.14666 -0.05888 -0.11933
V2 0.00412 0.00234 -0.00538
As1 0.00115 0.00082 0.00352
Nb1 -0.00036 0.00012 0.00219
Nb2 -0.00144 0.00154 0.00010
Cs1 0.00224 0.00142 0.00124
Cs2 0.00348 -0.00267 -0.00424
Cs3 -0.00015 0.00023 0.00122
Cs4 0.00171 -0.00140 0.00116
Cs5 0.00272 0.00147 -0.00262
Cs6 -0.00016 -0.00008 0.00092
Cs7 -0.00263 0.00314 -0.00195
Cs8 0.00061 -0.00026 0.00005
Cs9 -0.00109 -0.00076 0.00033
Cs10 0.00018 -0.00017 0.00088
Cs11 -0.00172 0.00065 0.00070
Cs12 0.00013 0.00019 0.00097
Cs13 0.00027 0.00004 0.00161
Cs14 0.00393 -0.00130 -0.00227
Cs15 -0.00229 -0.00024 0.00133

O22 moved by 0.00022 0.01500 -0.00002; energy -123985.952588
O1 -0.00051 -0.00022 0.00037
O2 0.00012 0.00094 -0.00076
O3 0.00066 0.00083 0.00201
O4 0.00004 -0.00036 0.00018
O5 0.00596 0.00530 -0.00323
O6 -0.00124 0.00053 0.00023
O7 -0.00122 0.00392 0.00054
O8 0.00055 -0.00148 0.00163
O9 0.00003 0.00026 0.00040
O10 0.00000 -0.00038 -0.00296
O11 -0.00048 -0.00185 -0.00098
O12 -0.00026 0.00019 0.00031
O13 0.00031 -0.00040 0.00022
O14 -0.01696 -0.01887 0.00950
O15 0.00008 -0.00088 0.00044
O16 -0.00040 -0.00007 0.00017
O17 0.01849 -0.01284 -0.00854
O18 -0.00013 -0.00035 0.00083
O19 0.01232 0.02391 0.02252
O20 0.00106 0.00402 -0.00148
O21 -0.00012 -0.00028 0.00037
O22 -0.07851 -0.12316 -0.12312
O23 -0.00219 0.00650 0.00698
O24 -0.00029 0.00039 0.00032
Na1 -0.00005 -0.00032 -0.00037
Na2 0.00272 0.00272 0.00223
Na3 0.00282 0.00676 0.00318
P1 -0.00053 0.00212 -0.00072
V1 0.05728 0.11778 0.08923
V2 -0.00220 -0.00513 0.00450
As1 0.00101 0.00070 0.00020
Nb1 0.00043 -0.00013 -0.00049
Nb2 0.00135 -0.00639 -0.00187
Cs1 -0.00130 -0.00146 -0.00054
Cs2 0.00283 0.00110 -0.00099
Cs3 -0.00013 0.00014 -0.00107
Cs4 -0.00031 0.00095 0.00028
Cs5 -0.00186 -0.00148 0.00120
Cs6 -0.00016 -0.00011 -0.00028
Cs7 0.00142 -0.00601 0.00101
Cs8 -0.00034 -0.00106 -0.00074
Cs9 0.00036 0.00064 0.00066
Cs10 0.00020 -0.00007 -0.00056
Cs11 0.00109 -0.00136 -0.00068
Cs12 0.00002 0.00010 -0.00070
Cs13 -0.00010 -0.00010 -0.00067
Cs14 -0.00214 0.00259 0.00208
Cs15 0.00026 0.00242 -0.00081

O22 moved by -0.00022 -0.01500 0.00002; energy -123985.952581
O1 -0.00075 -0.00020 -0.00122
O2 0.00068 -0.00107 0.00099
O3 -0.00021 -0.00047 -0.00179
O4 -0.00013 -0.00033 -0.00130
O5 -0.00577 -0.00514 0.00382
O6 0.00138 -0.00074 -0.00016
O7 0.00104 -0.00372 -0.00021
O8 -0.00054 0.00139 -0.00078
O9 0.00038 -0.00062 -0.00117
O10 -0.00001 0.00022 0.00314
O11 0.00095 0.00204 0.00157
O12 -0.00070 0.00031 -0.00165
O13 -0.00033 0.00058 -0.00168
O14 0.01679 0.01857 -0.00939
O15 0.00007 0.00099 0.00065
O16 -0.00018 0.00001 -0.00112
O17 -0.01821 0.01289 0.00848
O18 0.00016 0.00061 0.00001
O19 -0.01289 -0.02426 -0.02340
O20 -0.00111 -0.00416 0.00268
O21 0.00024 0.00028 -0.00085
O22 0.07934 0.12357 0.12573
O23 0.00171 -0.00613 -0.00671
O24 0.00014 -0.00022 -0.00131
Na1 0.00019 0.00001 0.00060
Na2 -0.00202 -0.00302 -0.00289
Na3 -0.00333 -0.00698 -0.00337
P1 0.00002 -0.00305 -0.00121
V1 -0.05804 -0.11740 -0.09159
V2 0.00168 0.00500 -0.00484
As1 0.00131 0.00090 0.00284
Nb1 0.00002 -0.00052 0.00245
Nb2 -0.00109 0.00660 0.00111
Cs1 0.00112 0.00153 0.00089
Cs2 -0.00306 -0.00077 0.00039
Cs3 0.00007 -0.00011 0.00105
Cs4 0.00028 -0.00112 0.00008
Cs5 0.00164 0.00145 -0.00195
Cs6 -0.00020 0.00002 0.00084
Cs7 -0.00120 0.00632 -0.00118
Cs8 0.00022 0.00071 -0.00004
Cs9 -0.00035 -0.00079 -0.00004
Cs10 0.00003 0.00016 0.00062
Cs11 -0.00122 0.00139 0.00138
Cs12 -0.00001 -0.00004 0.00096
Cs13 0.00017 -0.00006 0.00113
Cs14 0.00178 -0.00266 -0.00171
Cs15 -0.00001 -0.00194 0.00018

O22 moved by 0.00408 0.00001 0.01444; energy -123985.950810
O1 -0.00048 -0.00055 0.00272
O2 0.00263 0.00017 -0.00241
O3 0.00124 0.00047 0.00480
O4 0.00023 -0.00068 0.00266
O5 0.00458 0.00623 -0.00665
O6 -0.00361 0.00006 -0.00047
O7 -0.00038 0.00016 -0.00289
O8 0.00197 0.00162 0.00354
O9 -0.00040 0.00079 0.00306
O10 -0.00098 -0.00100 -0.00527
O11 0.01090 -0.00212 0.00760
O12 0.00021 -0.00030 0.00322
O13 0.00122 -0.00111 0.00357
O14 -0.01197 -0.01007 0.03977
O15 0.00241 -0.00023 0.00222
O16 -0.00101 0.00013 0.00221
O17 0.04608 -0.01123 -0.01102
O18 0.00053 -0.00064 0.00500
O19 -0.01102 0.04592 -0.01229
O20 -0.00060 -0.00284 -0.00306
O21 -0.00043 -0.00002 0.00240
O22 -0.18619 -0.13364 -0.31901
O23 -0.00342 0.01141 0.00711
O24 -0.00125 0.00146 0.00540
Na1 -0.00064 0.00051 -0.00247
Na2 0.00103 0.00746 0.00878
Na3 0.00429 0.00188 0.00917
P1 -0.00436 -0.00282 -0.01039
V1 0.14626 0.10008 0.27478
V2 -0.00325 -0.00275 0.00762
As1 0.00100 0.00084 -0.00418
Nb1 0.00174 -0.00122 -0.00607
Nb2 0.00388 -0.00596 -0.00297
Cs1 -0.00340 -0.00292 -0.00184
Cs2 0.00205 -0.00013 0.00512
Cs3 -0.00033 -0.00052 -0.00356
Cs4 -0.00237 0.00263 -0.00227
Cs5 -0.00029 0.00050 0.00544
Cs6 -0.00014 0.00005 -0.00195
Cs7 0.00202 -0.00473 0.00559
Cs8 -0.00093 -0.00018 -0.00035
Cs9 0.00203 0.00225 -0.00233
Cs10 0.00056 0.00057 -0.00275
Cs11 0.00275 -0.00250 -0.00229
Cs12 0.00010 -0.00037 -0.00273
Cs13 -0.00048 -0.00031 -0.00310
Cs14 -0.00388 0.00101 0.00695
Cs15 0.00212 0.00264 -0.00636

O22 moved by -0.00408 -0.00001 -0.01444; energy -123985.950704
O1 -0.00078 0.00014 -0.00358
O2 -0.00183 -0.00032 0.00267
O3 -0.00080 -0.00013 -0.00463
O4 -0.00033 -0.00001 -0.00380
O5 -0.00455 -0.00620 0.00728
O6 0.00377 -0.00029 0.00052
O7 0.00019 0.00002 0.00323
O8 -0.00195 -0.00170 -0.00272
O9 0.00081 -0.00116 -0.00383
O10 0.00098 0.00085 0.00557
O11 -0.01039 0.00227 -0.00704
O12 -0.00117 0.00080 -0.00458
O13 -0.00125 0.00129 -0.00502
O14 0.01199 0.01004 -0.04074
O15 -0.00227 0.00035 -0.00115
O16 0.00043 -0.00019 -0.00317
O17 -0.04690 0.01172 0.01133
O18 -0.00049 0.00091 -0.00419
O19 0.01134 -0.04693 0.01273
O20 0.00056 0.00268 0.00420
O21 0.00055 0.00002 -0.00289
O22 0.19815 0.14447 0.33716
O23 0.00295 -0.01104 -0.00693
O24 0.00110 -0.00129 -0.00640
Na1 0.00078 -0.00081 0.00272
Na2 -0.00052 -0.00737 -0.00949
Na3 -0.00411 -0.00146 -0.00876
P1 0.00386 0.00186 0.00851
V1 -0.15868 -0.11109 -0.29389
V2 0.00281 0.00270 -0.00810
As1 0.00133 0.00075 0.00724
Nb1 -0.00129 0.00057 0.00804
Nb2 -0.00364 0.00623 0.00230
Cs1 0.00327 0.00307 0.00219
Cs2 -0.00234 0.00045 -0.00570
Cs3 0.00027 0.00054 0.00356
Cs4 0.00237 -0.00286 0.00263
Cs5 0.00004 -0.00052 -0.00620
Cs6 -0.00022 -0.00014 0.00252
Cs7 -0.00183 0.00508 -0.00572
Cs8 0.00082 -0.00017 -0.00041
Cs9 -0.00206 -0.00245 0.00295
Cs10 -0.00033 -0.00048 0.00283
Cs11 -0.00292 0.00258 0.00299
Cs12 -0.00009 0.00042 0.00301
Cs13 0.00055 0.00016 0.00359
Cs14 0.00369 -0.00113 -0.00664
Cs15 -0.00188 -0.00217 0.00585

O23 moved by 0.01500 -0.00002 0.00001; energy -123985.952792
O1 0.00000 0.00003 -0.00080
O2 0.00253 -0.00061 0.00121
O3 -0.01379 0.00306 -0.01847
O4 0.00121 0.00041 0.00024
O5 0.00396 0.00178 -0.00375
O6 0.01226 -0.01724 -0.00210
O7 -0.00022 0.00080 0.00020
O8 0.00858 -0.00614 0.00176
O9 0.00012 -0.00003 -0.00027
O10 -0.00005 -0.00012 -0.00055
O11 0.00144 -0.00210 -0.00035
O12 -0.00026 0.00098 -0.00035
O13 -0.00003 0.00000 -0.00083
O14 -0.00015 -0.00014 -0.00006
O15 0.00427 -0.00158 0.00015
O16 -0.00062 -0.00020 -0.00099
O17 -0.00134 0.00067 0.00097
O18 0.00033 -0.00184 0.00125
O19 -0.00008 -0.00087 0.00041
O20 -0.01582 -0.00378 0.01840
O21 -0.00101 -0.00033 0.00030
O22 -0.00263 -0.00169 -0.00245
O23 -0.09659 0.12077 0.03265
O24 -0.00051 -0.00091 -0.00070
Na1 0.00141 0.00060 0.00016
Na2 0.00130 0.00097 -0.00064
Na3 0.01092 -0.00373 -0.00476
P1 -0.00493 0.00790 -0.00113
V1 0.00232 0.00072 0.00097
V2 -0.00270 -0.00193 0.00150
As1 0.00027 -0.00016 0.00144
Nb1 0.00087 0.00045 0.00113
Nb2 0.09341 -0.09451 -0.02248
Cs1 -0.00011 0.00003 0.00012
Cs2 -0.00044 -0.00110 -0.00211
Cs3 0.00201 -0.00079 -0.00270
Cs4 0.00000 -0.00010 0.00001
Cs5 -0.00132 0.00068 -0.00118
Cs6 0.00002 -0.00039 0.00110
Cs7 0.00208 -0.00108 0.00040
Cs8 -0.00503 -0.00317 -0.00093
Cs9 -0.00004 -0.00010 0.00044
Cs10 -0.00098 0.00094 0.00070
Cs11 -0.00007 0.00002 0.00044
Cs12 -0.00205 -0.00084 0.00194
Cs13 -0.00020 0.00023 0.00004
Cs14 -0.00078 0.00013 0.00043
Cs15 0.00248 0.00437 -0.00072

O23 moved by -0.01500 0.00002 -0.00001; energy -123985.952808
O1 -0.00126 -0.00044 -0.00006
O2 -0.00170 0.00048 -0.00098
O3 0.01413 -0.00280 0.01854
O4 -0.00130 -0.00110 -0.00137
O5 -0.00383 -0.00163 0.00430
O6 -0.01189 0.01750 0.00226
O7 0.00004 -0.00061 0.00013
O8 -0.00846 0.00597 -0.00088
O9 0.00028 -0.00033 -0.00050
O10 0.00003 -0.00004 0.00075
O11 -0.00098 0.00225 0.00095
O12 -0.00070 -0.00047 -0.00100
O13 0.00001 0.00018 -0.00066
O14 -0.00013 -0.00014 0.00000
O15 -0.00409 0.00165 0.00094
O16 0.00005 0.00014 0.00004
O17 0.00147 -0.00060 -0.00113
O18 -0.00031 0.00207 -0.00039
O19 -0.00012 0.00071 -0.00063
O20 0.01568 0.00346 -0.01716
O21 0.00112 0.00032 -0.00077
O22 0.00240 0.00214 0.00276
O23 0.09442 -0.12111 -0.03201
O24 0.00036 0.00107 -0.00031
Na1 -0.00124 -0.00088 0.00008
Na2 -0.00088 -0.00059 -0.00016
Na3 -0.01094 0.00284 0.00362
P1 0.00441 -0.00874 -0.00083
V1 -0.00151 -0.00092 -0.00089
V2 0.00219 0.00181 -0.00185
As1 0.00205 0.00174 0.00162
Nb1 -0.00042 -0.00109 0.00086
Nb2 -0.09224 0.09585 0.02203
Cs1 -0.00007 0.00008 0.00023
Cs2 0.00000 0.00135 0.00140
Cs3 -0.00201 0.00079 0.00273
Cs4 -0.00003 -0.00011 0.00036
Cs5 0.00107 -0.00067 0.00042
Cs6 -0.00037 0.00028 -0.00051
Cs7 -0.00186 0.00124 -0.00054
Cs8 0.00493 0.00280 0.00014
Cs9 0.00004 -0.00006 0.00019
Cs10 0.00119 -0.00084 -0.00062
Cs11 -0.00006 0.00003 0.00027
Cs12 0.00204 0.00089 -0.00169
Cs13 0.00028 -0.00037 0.00042
Cs14 0.00042 -0.00022 -0.00007
Cs15 -0.00219 -0.00384 0.00006

O23 moved by 0.00022 0.01500 -0.00002; energy -123985.950690
O1 -0.00107 -0.00103 0.00055
O2 0.00004 -0.00119 -0.00019
O3 0.01778 0.00824 0.04691
O4 -0.00106 -0.00218 -0.00149
O5 -0.00093 -0.00350 0.00214
O6 -0.05199 -0.01270 -0.00396
O7 0.00049 -0.00104 -0.00121
O8 -0.00554 0.00170 -0.00129
O9 0.00032 -0.00036 0.00047
O10 0.00002 -0.00025 0.00058
O11 -0.00109 0.00379 0.00091
O12 0.00051 -0.00124 0.00138
O13 0.00009 0.00033 -0.00023
O14 -0.00078 -0.00076 0.00202
O15 0.00058 0.00339 0.00005
O16 0.00029 0.00079 0.00016
O17 0.00218 0.00055 -0.00008
O18 -0.00081 0.00325 -0.00151
O19 -0.00050 0.00433 -0.00145
O20 0.01555 0.03631 -0.02972
O21 0.00064 -0.00028 -0.00099
O22 0.00216 0.00651 0.01109
O23 0.12349 -0.38289 -0.08077
O24 0.00013 0.00261 -0.00161
Na1 -0.00188 -0.00448 -0.00040
Na2 -0.00134 -0.00389 0.00131
Na3 -0.00079 0.00447 -0.00011
P1 0.00117 -0.00658 0.00034
V1 -0.00333 -0.00485 -0.00565
V2 0.00025 0.00249 -0.00064
As1 0.00147 0.00361 -0.00050
Nb1 -0.00059 -0.00130 0.00131
Nb2 -0.09696 0.33775 0.06222
Cs1 -0.00026 -0.00030 -0.00007
Cs2 -0.00239 0.00481 -0.00013
Cs3 -0.00029 0.00542 0.00300
Cs4 -0.00014 0.00028 -0.00022
Cs5 0.00157 -0.00355 0.00172
Cs6 -0.00014 0.00065 -0.00247
Cs7 0.00013 0.00423 0.00183
Cs8 0.00043 0.00230 0.00014
Cs9 0.00016 0.00030 -0.00009
Cs10 0.00170 -0.00337 -0.00160
Cs11 0.00013 -0.00032 -0.00011
Cs12 -0.00065 0.00270 0.00100
Cs13 0.00022 -0.00066 0.00018
Cs14 0.00014 -0.00059 -0.00061
Cs15 0.00093 -0.00347 -0.00218

O23 moved by -0.00022 -0.01500 0.00002; energy -123985.950794
O1 -0.00020 0.00060 -0.00139
O2 0.00077 0.00104 0.00043
O3 -0.01690 -0.00799 -0.04584
O4 0.00096 0.00146 0.00036
O5 0.00097 0.00359 -0.00145
O6 0.05106 0.01192 0.00386
O7 -0.00067 0.00117 0.00152
O8 0.00550 -0.00166 0.00211
O9 0.00008 0.00000 -0.00122
O10 -0.00003 0.00010 -0.00033
O11 0.00158 -0.00358 -0.00031
O12 -0.00146 0.00171 -0.00271
O13 -0.00011 -0.00015 -0.00123
O14 0.00051 0.00049 -0.00208
O15 -0.00049 -0.00322 0.00102
O16 -0.00087 -0.00084 -0.00110
O17 -0.00207 -0.00046 -0.00008
O18 0.00088 -0.00295 0.00233
O19 0.00029 -0.00448 0.00121
O20 -0.01529 -0.03601 0.03029
O21 -0.00051 0.00030 0.00050
O22 -0.00236 -0.00600 -0.01083
O23 -0.11479 0.36126 0.07510
O24 -0.00028 -0.00240 0.00067
Na1 0.00198 0.00418 0.00061
Na2 0.00170 0.00425 -0.00207
Na3 0.00039 -0.00505 -0.00065
P1 -0.00167 0.00549 -0.00226
V1 0.00416 0.00462 0.00572
V2 -0.00071 -0.00252 0.00020
As1 0.00087 -0.00199 0.00352
Nb1 0.00106 0.00061 0.00063
Nb2 0.08809 -0.31458 -0.05699
Cs1 0.00008 0.00041 0.00040
Cs2 0.00208 -0.00455 -0.00053
Cs3 0.00027 -0.00541 -0.00290
Cs4 0.00011 -0.00049 0.00058
Cs5 -0.00176 0.00354 -0.00242
Cs6 -0.00022 -0.00074 0.00301
Cs7 0.00008 -0.00398 -0.00204
Cs8 -0.00044 -0.00257 -0.00090
Cs9 -0.00016 -0.00046 0.00070
Cs10 -0.00143 0.00345 0.00162
Cs11 -0.00026 0.00037 0.00080
Cs12 0.00064 -0.00264 -0.00071
Cs13 -0.00014 0.00050 0.00028
Cs14 -0.00050 0.00049 0.00096
Cs15 -0.00076 0.00323 0.00166

O23 moved by 0.00408 0.00001 0.01444; energy -123985.953135
O1 -0.00010 0.00019 0.00079
O2 0.00166 -0.00106 0.00093
O3 -0.00844 0.01546 -0.00548
O4 0.00149 0.00093 0.00255
O5 -0.00193 -0.00192 0.00175
O6 -0.00823 -0.00635 -0.00542
O7 -0.00012 -0.00129 -0.00040
O8 0.00307 -0.00199 -0.00310
O9 -0.00020 0.00057 0.00174
O10 0.00015 0.00035 0.00252
O11 -0.00023 0.00014 -0.00271
O12 0.00028 0.00120 0.00080
O13 0.00046 -0.00055 0.00229
O14 -0.00114 -0.00085 0.00314
O15 0.00113 0.00003 -0.00166
O16 -0.00063 -0.00021 0.00036
O17 0.00154 0.00064 0.00076
O18 0.00114 -0.00028 -0.00155
O19 0.00000 0.00073 0.00019
O20 0.00854 -0.00475 -0.01531
O21 -0.00120 -0.00118 0.00213
O22 0.00066 0.00624 0.00603
O23 0.00464 -0.04190 -0.05416
O24 -0.00084 0.00001 0.00095
Na1 -0.00029 -0.00048 -0.00005
Na2 0.00047 -0.00021 0.00091
Na3 -0.00200 0.00119 0.00737
P1 -0.00167 0.00174 0.00359
V1 -0.00175 -0.00203 -0.00488
V2 -0.00024 0.00208 -0.00245
As1 0.00049 -0.00119 -0.00128
Nb1 0.00116 0.00100 -0.00262
Nb2 0.00368 0.03299 0.06610
Cs1 -0.00036 0.00016 -0.00120
Cs2 -0.00167 0.00010 0.00216
Cs3 -0.00030 0.00073 0.00065
Cs4 -0.00015 -0.00007 -0.00165
Cs5 -0.00041 -0.00005 0.00095
Cs6 0.00005 -0.00049 -0.00119
Cs7 0.00020 0.00281 -0.00429
Cs8 -0.00051 -0.00020 0.00223
Cs9 0.00000 0.00004 -0.00145
Cs10 0.00040 -0.00034 -0.00005
Cs11 0.00018 0.00005 -0.00120
Cs12 0.00088 0.00041 -0.00037
Cs13 -0.00026 0.00037 -0.00091
Cs14 0.00002 -0.00064 -0.00067
Cs15 0.00039 -0.00208 0.00324

O23 moved by -0.00408 -0.00001 -0.01444; energy -123985.953132
O1 -0.00115 -0.00059 -0.00166
O2 -0.00086 0.00094 -0.00068
O3 0.00868 -0.01485 0.00538
O4 -0.00155 -0.00160 -0.00365
O5 0.00205 0.00206 -0.00113
O6 0.00879 0.00618 0.00558
O7 -0.00006 0.00148 0.00075
O8 -0.00305 0.00191 0.00393
O9 0.00060 -0.00092 -0.00252
O10 -0.00016 -0.00050 -0.00230
O11 0.00069 0.00002 0.00332
O12 -0.00124 -0.00068 -0.00217
O13 -0.00049 0.00072 -0.00378
O14 0.00086 0.00057 -0.00321
O15 -0.00098 0.00006 0.00276
O16 0.00004 0.00015 -0.00132
O17 -0.00144 -0.00057 -0.00091
O18 -0.00111 0.00052 0.00238
O19 -0.00021 -0.00089 -0.00040
O20 -0.00867 0.00446 0.01681
O21 0.00130 0.00116 -0.00260
O22 -0.00087 -0.00588 -0.00579
O23 -0.00586 0.04423 0.05501
O24 0.00069 0.00014 -0.00197
Na1 0.00044 0.00020 0.00030
Na2 -0.00007 0.00060 -0.00174
Na3 0.00131 -0.00160 -0.00786
P1 0.00116 -0.00267 -0.00553
V1 0.00261 0.00186 0.00498
V2 -0.00025 -0.00220 0.00206
As1 0.00183 0.00275 0.00435
Nb1 -0.00070 -0.00162 0.00461
Nb2 -0.00299 -0.03473 -0.06777
Cs1 0.00019 -0.00005 0.00155
Cs2 0.00134 0.00014 -0.00288
Cs3 0.00041 -0.00076 -0.00033
Cs4 0.00012 -0.00014 0.00202
Cs5 0.00017 0.00007 -0.00174
Cs6 -0.00040 0.00038 0.00177
Cs7 0.00001 -0.00267 0.00415
Cs8 0.00041 -0.00016 -0.00301
Cs9 0.00000 -0.00021 0.00209
Cs10 -0.00019 0.00045 0.00015
Cs11 -0.00032 0.00000 0.00191
Cs12 -0.00088 -0.00037 0.00067
Cs13 0.00034 -0.00051 0.00138
Cs14 -0.00039 0.00055 0.00103
Cs15 -0.00014 0.00263 -0.00392

O24 moved by 0.01500 -0.00002 0.00001; energy -123985.952284
O1 0.00243 -0.00009 0.00044
O2 0.00027 0.00005 -0.00056
O3 -0.00290 -0.00104 -0.00107
O4 0.00136 0.00022 0.00105
O5 0.00038 0.00036 -0.00087
O6 -0.00108 0.00005 0.00050
O7 -0.00001 -0.00006 -0.00058
O8 0.00115 0.00161 -0.00075
O9 0.00066 -0.00185 0.00202
O10 -0.00040 -0.00053 -0.00140
O11 0.00043 0.00034 -0.00276
O12 0.00345 -0.00300 0.00112
O13 -0.01760 0.01580 -0.02528
O14 0.00068 0.00043 0.00051
O15 0.00326 0.00019 -0.00008
O16 0.03133 -0.00335 -0.00807
O17 -0.00062 0.00011 -0.00078
O18 0.00638 0.00233 -0.00719
O19 -0.00008 -0.00041 -0.00070
O20 -0.00005 -0.00002 -0.00035
O21 -0.01429 -0.02887 0.00914
O22 -0.00032 0.00001 -0.00100
O23 -0.00067 0.00039 -0.00056
O24 -0.16406 0.11242 0.15000
Na1 0.01353 -0.01007 -0.00934
Na2 0.00021 0.00019 0.00042
Na3 -0.00036 -0.00032 0.00064
P1 -0.00477 -0.00398 0.00556
V1 0.00111 0.00032 0.00069
V2 -0.00031 -0.00009 0.00155
As1 -0.00338 0.00281 -0.00231
Nb1 0.14750 -0.08142 -0.11161
Nb2 0.00195 0.00016 0.00114
Cs1 0.00113 -0.00053 -0.00014
Cs2 -0.00013 0.00002 0.00039
Cs3 0.00194 -0.00333 -0.00048
Cs4 0.00145 0.00016 0.00020
Cs5 -0.00012 0.00014 0.00039
Cs6 0.00279 0.00327 -0.00156
Cs7 0.00010 0.00013 0.00050
Cs8 -0.00063 0.00018 0.00046
Cs9 -0.00247 0.00127 0.00149
Cs10 -0.00419 -0.00291 -0.00356
Cs11 -0.00175 -0.00066 0.00096
Cs12 -0.00213 0.00122 -0.00187
Cs13 -0.00326 -0.00168 0.00066
Cs14 -0.00053 0.00024 0.00176
Cs15 0.00261 -0.00013 0.00136

O24 moved by -0.01500 0.00002 -0.00001; energy -123985.952280
O1 -0.00366 -0.00032 -0.00130
O2 0.00055 -0.00019 0.00080
O3 0.00334 0.00143 0.00131
O4 -0.00145 -0.00088 -0.00218
O5 -0.00027 -0.00023 0.00149
O6 0.00126 -0.00026 -0.00043
O7 -0.00017 0.00023 0.00091
O8 -0.00114 -0.00168 0.00159
O9 -0.00026 0.00148 -0.00278
O10 0.00040 0.00037 0.00162
O11 0.00003 -0.00016 0.00335
O12 -0.00440 0.00347 -0.00248
O13 0.01773 -0.01584 0.02387
O14 -0.00096 -0.00070 -0.00053
O15 -0.00309 -0.00008 0.00116
O16 -0.03199 0.00354 0.00747
O17 0.00072 -0.00003 0.00062
O18 -0.00631 -0.00206 0.00794
O19 -0.00013 0.00025 0.00049
O20 0.00000 -0.00013 0.00154
O21 0.01453 0.02896 -0.00980
O22 0.00011 0.00044 0.00131
O23 0.00019 -0.00003 0.00078
O24 0.16517 -0.11561 -0.15615
Na1 -0.01294 0.00903 0.00894
Na2 0.00018 0.00018 -0.00122
Na3 -0.00044 -0.00003 -0.00113
P1 0.00423 0.00300 -0.00746
V1 -0.00028 -0.00053 -0.00064
V2 -0.00018 0.00000 -0.00194
As1 0.00568 -0.00121 0.00536
Nb1 -0.14929 0.08470 0.11907
Nb2 -0.00172 0.00008 -0.00188
Cs1 -0.00129 0.00064 0.00048
Cs2 -0.00009 0.00027 -0.00102
Cs3 -0.00193 0.00339 0.00044
Cs4 -0.00146 -0.00037 0.00017
Cs5 -0.00011 -0.00014 -0.00115
Cs6 -0.00313 -0.00341 0.00213
Cs7 0.00012 0.00005 -0.00063
Cs8 0.00052 -0.00053 -0.00124
Cs9 0.00245 -0.00145 -0.00087
Cs10 0.00436 0.00302 0.00365
Cs11 0.00160 0.00072 -0.00026
Cs12 0.00211 -0.00117 0.00215
Cs13 0.00361 0.00155 -0.00004
Cs14 0.00016 -0.00033 -0.00140
Cs15 -0.00235 0.00062 -0.00206

O24 moved by 0.00022 0.01500 -0.00002; energy -123985.952428
O1 -0.00005 0.00107 -0.00188
O2 0.00034 -0.00010 0.00079
O3 0.00213 0.00873 0.00877
O4 0.00026 0.00270 -0.00117
O5 -0.00017 0.00005 0.00114
O6 0.00230 0.00040 0.00021
O7 -0.00011 0.00001 0.00076
O8 0.00020 -0.00133 -0.00003
O9 -0.00132 0.00049 -0.00262
O10 0.00039 0.00051 0.00051
O11 0.00014 -0.00028 0.00127
O12 -0.00340 0.00463 -0.00218
O13 0.01437 -0.01725 0.02050
O14 -0.00074 -0.00064 0.00115
O15 -0.00004 -0.00074 0.00112
O16 -0.02564 -0.01314 -0.01148
O17 0.00034 -0.00003 0.00064
O18 -0.00121 -0.00258 0.00187
O19 -0.00005 -0.00039 0.00043
O20 -0.00076 -0.00134 0.00268
O21 -0.00563 0.02792 0.01001
O22 0.00015 0.00052 0.00147
O23 -0.00123 0.00269 0.00029
O24 0.11245 -0.14718 -0.14177
Na1 -0.00934 0.01397 0.00946
Na2 0.00035 0.00042 -0.00114
Na3 -0.00018 -0.00025 -0.00075
P1 0.00013 0.00145 -0.00277
V1 0.00017 0.00014 -0.00161
V2 -0.00004 0.00006 -0.00115
As1 0.00314 -0.00371 0.00505
Nb1 -0.08166 0.13079 0.10577
Nb2 -0.00173 -0.00287 -0.00669
Cs1 -0.00052 0.00111 0.00070
Cs2 -0.00028 0.00000 -0.00093
Cs3 -0.00304 -0.00293 0.00365
Cs4 -0.00075 -0.00150 -0.00048
Cs5 -0.00028 0.00014 -0.00123
Cs6 -0.00195 -0.00445 0.00066
Cs7 0.00012 -0.00007 -0.00073
Cs8 0.00019 -0.00084 -0.00104
Cs9 0.00114 -0.00209 -0.00057
Cs10 -0.00293 0.00140 -0.00007
Cs11 0.00020 0.00121 0.00048
Cs12 0.00111 -0.00165 0.00193
Cs13 0.00346 0.00260 0.00173
Cs14 0.00007 -0.00030 -0.00114
Cs15 -0.00010 0.00268 -0.00158

O24 moved by -0.00022 -0.01500 0.00002; energy -123985.952426
O1 -0.00123 -0.00148 0.00103
O2 0.00048 -0.00003 -0.00055
O3 -0.00170 -0.00844 -0.00869
O4 -0.00035 -0.00342 0.00005
O5 0.00027 0.00007 -0.00052
O6 -0.00216 -0.00062 -0.00014
O7 -0.00007 0.00017 -0.00043
O8 -0.00020 0.00124 0.00087
O9 0.00174 -0.00083 0.00186
O10 -0.00040 -0.00066 -0.00027
O11 0.00033 0.00046 -0.00066
O12 0.00247 -0.00414 0.00083
O13 -0.01423 0.01735 -0.02199
O14 0.00046 0.00036 -0.00122
O15 0.00018 0.00085 -0.00003
O16 0.02506 0.01302 0.01040
O17 -0.00023 0.00011 -0.00080
O18 0.00122 0.00284 -0.00101
O19 -0.00016 0.00024 -0.00066
O20 0.00072 0.00120 -0.00152
O21 0.00544 -0.02790 -0.01011
O22 -0.00037 -0.00008 -0.00118
O23 0.00077 -0.00236 -0.00010
O24 -0.11004 0.14728 0.13725
Na1 0.01023 -0.01479 -0.00991
Na2 0.00005 -0.00006 0.00034
Na3 -0.00063 -0.00010 0.00027
P1 -0.00063 -0.00239 0.00081
V1 0.00066 -0.00036 0.00170
V2 -0.00046 -0.00016 0.00075
As1 -0.00083 0.00534 -0.00202
Nb1 0.07895 -0.13052 -0.09983
Nb2 0.00200 0.00312 0.00603
Cs1 0.00034 -0.00102 -0.00036
Cs2 0.00006 0.00029 0.00031
Cs3 0.00299 0.00308 -0.00367
Cs4 0.00072 0.00131 0.00084
Cs5 0.00005 -0.00015 0.00048
Cs6 0.00157 0.00412 0.00002
Cs7 0.00010 0.00024 0.00061
Cs8 -0.00030 0.00048 0.00027
Cs9 -0.00113 0.00195 0.00120
Cs10 0.00314 -0.00137 0.00013
Cs11 -0.00033 -0.00118 0.00023
Cs12 -0.00110 0.00172 -0.00166
Cs13 -0.00337 -0.00277 -0.00127
Cs14 -0.00043 0.00021 0.00150
Cs15 0.00035 -0.00219 0.00089

O24 moved by 0.00408 0.00001 0.01444; energy -123985.952411
O1 -0.00132 0.00030 -0.00316
O2 0.00079 -0.00028 0.00189
O3 0.00142 0.00726 0.00269
O4 -0.00029 0.00126 -0.00341
O5 -0.00066 -0.00074 0.00273
O6 0.00267 0.00038 0.00030
O7 -0.00022 0.00044 0.00184
O8 -0.00045 -0.00192 0.00091
O9 0.00102 -0.00155 -0.00219
O10 0.00058 0.00067 0.00353
O11 -0.00016 -0.00010 0.00315
O12 -0.00156 0.00144 -0.00590
O13 -0.00406 0.00236 0.02177
O14 -0.00134 -0.00106 0.00390
O15 0.00040 -0.00060 0.00189
O16 -0.02565 -0.01294 -0.02189
O17 0.00064 0.00000 0.00178
O18 -0.00469 -0.00153 0.00302
O19 -0.00012 0.00004 0.00158
O20 -0.00058 0.00109 0.00347
O21 0.00737 0.02670 -0.01330
O22 0.00098 0.00094 0.00538
O23 -0.00054 -0.00084 0.00143
O24 0.10475 -0.10757 -0.18248
Na1 -0.00329 0.00451 0.00995
Na2 0.00070 0.00004 -0.00265
Na3 0.00029 0.00040 -0.00221
P1 0.00048 0.00255 -0.00525
V1 -0.00047 -0.00046 -0.00542
V2 -0.00012 0.00006 -0.00408
As1 0.00161 0.00007 0.00790
Nb1 -0.07446 0.08197 0.17749
Nb2 -0.00241 -0.00162 -0.00444
Cs1 -0.00125 0.00164 -0.00270
Cs2 -0.00057 0.00057 -0.00233
Cs3 0.00096 0.00253 0.00493
Cs4 -0.00095 -0.00135 -0.00172
Cs5 -0.00061 -0.00035 -0.00271
Cs6 -0.00050 -0.00307 0.00512
Cs7 0.00012 -0.00004 -0.00168
Cs8 0.00042 -0.00074 -0.00126
Cs9 0.00162 -0.00204 -0.00150
Cs10 -0.00396 -0.00159 0.00333
Cs11 0.00082 0.00118 -0.00130
Cs12 -0.00063 0.00074 0.00371
Cs13 0.00325 0.00021 0.00548
Cs14 0.00018 -0.00040 -0.00232
Cs15 -0.00021 0.00149 -0.00521

O24 moved by -0.00408 -0.00001 -0.01444; energy -123985.952433
O1 0.00006 -0.00071 0.00232
O2 0.00003 0.00015 -0.00166
O3 -0.00096 -0.00695 -0.00246
O4 0.00019 -0.00196 0.00229
O5 0.00078 0.00088 -0.00213
O6 -0.00252 -0.00060 -0.00023
O7 0.00005 -0.00028 -0.00152
O8 0.00045 0.00185 -0.00005
O9 -0.00063 0.00120 0.00142
O10 -0.00060 -0.00083 -0.00334
O11 0.00063 0.00028 -0.00254
O12 0.00058 -0.00093 0.00458
O13 0.00375 -0.00195 -0.02314
O14 0.00107 0.00079 -0.00400
O15 -0.00029 0.00072 -0.00081
O16 0.02498 0.01266 0.02075
O17 -0.00054 0.00008 -0.00196
O18 0.00474 0.00178 -0.00215
O19 -0.00009 -0.00020 -0.00182
O20 0.00053 -0.00128 -0.00230
O21 -0.00716 -0.02669 0.01271
O22 -0.00120 -0.00049 -0.00514
O23 0.00007 0.00123 -0.00123
O24 -0.10063 0.10435 0.17876
Na1 0.00366 -0.00500 -0.00977
Na2 -0.00031 0.00033 0.00187
Na3 -0.00110 -0.00076 0.00174
P1 -0.00096 -0.00352 0.00329
V1 0.00131 0.00026 0.00556
V2 -0.00037 -0.00016 0.00372
As1 0.00073 0.00152 -0.00487
Nb1 0.07050 -0.07901 -0.17249
Nb2 0.00266 0.00188 0.00370
Cs1 0.00107 -0.00152 0.00305
Cs2 0.00036 -0.00029 0.00172
Cs3 -0.00099 -0.00247 -0.00501
Cs4 0.00092 0.00114 0.00211
Cs5 0.00039 0.00036 0.00197
Cs6 0.00011 0.00289 -0.00456
Cs7 0.00010 0.00021 0.00157
Cs8 -0.00053 0.00040 0.00048
Cs9 -0.00162 0.00186 0.00214
Cs10 0.00417 0.00167 -0.00332
Cs11 -0.00095 -0.00113 0.00202
Cs12 0.00064 -0.00070 -0.00347
Cs13 -0.00293 -0.00032 -0.00490
Cs14 -0.00055 0.00031 0.00269
Cs15 0.00043 -0.00100 0.00443

Na1 moved by 0.01500 -0.00002 0.00001; energy -123985.952957
O1 -0.00354 0.00022 -0.00177
O2 0.00017 -0.00005 0.00008
O3 0.01395 0.00892 0.00104
O4 -0.00040 0.00182 -0.00200
O5 0.00007 0.00005 0.00103
O6 -0.00469 0.00005 0.00022
O7 -0.00006 0.00017 0.00036
O8 -0.00064 -0.00267 0.00178
O9 0.00087 -0.00013 -0.00351
O10 -0.00001 -0.00009 0.00055
O11 0.00048 -0.00027 0.00391
O12 0.01577 -0.01527 0.00879
O13 0.00064 -0.00018 0.00172
O14 -0.00011 -0.00010 -0.00072
O15 -0.00330 -0.00054 0.00197
O16 -0.00469 -0.00068 -0.00123
O17 -0.00004 0.00006 -0.00012
O18 0.01254 0.01064 -0.00699
O19 -0.00013 0.00005 -0.00031
O20 0.00122 0.00067 -0.00201
O21 0.00029 0.00151 -0.00029
O22 -0.00005 0.00010 -0.00062
O23 0.00109 -0.00177 -0.00065
O24 0.01292 -0.00955 -0.00752
Na1 -0.07466 0.00639 0.00389
Na2 -0.00052 0.00004 -0.00032
Na3 -0.00129 -0.00008 -0.00027
P1 0.00564 0.00489 -0.00893
V1 0.00055 -0.00017 0.00079
V2 -0.00003 0.00001 -0.00073
As1 0.00552 -0.00354 0.00861
Nb1 0.00596 -0.00465 -0.00495
Nb2 0.00467 0.00451 0.00786
Cs1 -0.00046 0.00021 0.00022
Cs2 0.00059 0.00030 -0.00031
Cs3 -0.00221 0.00023 0.00000
Cs4 -0.00045 -0.00014 0.00026
Cs5 0.00063 -0.00022 -0.00039
Cs6 0.00152 0.00359 -0.00468
Cs7 0.00006 0.00018 0.00032
Cs8 0.00011 -0.00261 -0.00416
Cs9 0.00063 -0.00022 0.00039
Cs10 0.00791 -0.00007 0.00002
Cs11 0.00039 0.00013 0.00046
Cs12 0.00130 0.00000 0.00017
Cs13 0.00053 0.00238 0.00377
Cs14 -0.00015 -0.00005 -0.00006
Cs15 0.00142 -0.00401 0.00441

Na1 moved by -0.01500 0.00002 -0.00001; energy -123985.952954
O1 0.00232 -0.00061 0.00092
O2 0.00065 -0.00008 0.00016
O3 -0.01433 -0.00949 -0.00128
O4 0.00031 -0.00254 0.00089
O5 0.00003 0.00007 -0.00042
O6 0.00484 -0.00025 -0.00015
O7 -0.00011 -0.00001 -0.00003
O8 0.00066 0.00262 -0.00096
O9 -0.00047 -0.00022 0.00275
O10 0.00000 -0.00006 -0.00033
O11 -0.00001 0.00044 -0.00331
O12 -0.01616 0.01484 -0.00952
O13 -0.00066 0.00035 -0.00319
O14 -0.00017 -0.00018 0.00066
O15 0.00348 0.00063 -0.00088
O16 0.00409 0.00060 0.00026
O17 0.00016 0.00002 -0.00004
O18 -0.01206 -0.00967 0.00728
O19 -0.00008 -0.00020 0.00009
O20 -0.00127 -0.00081 0.00319
O21 -0.00018 -0.00150 -0.00019
O22 -0.00017 0.00034 0.00091
O23 -0.00156 0.00212 0.00085
O24 -0.01354 0.01045 0.00716
Na1 0.07503 -0.00624 -0.00393
Na2 0.00091 0.00033 -0.00047
Na3 0.00049 -0.00028 -0.00021
P1 -0.00619 -0.00581 0.00701
V1 0.00028 -0.00003 -0.00071
V2 -0.00046 -0.00011 0.00034
As1 -0.00321 0.00508 -0.00560
Nb1 -0.00549 0.00402 0.00694
Nb2 -0.00443 -0.00432 -0.00857
Cs1 0.00028 -0.00010 0.00013
Cs2 -0.00081 -0.00001 -0.00031
Cs3 0.00216 -0.00020 -0.00001
Cs4 0.00043 -0.00006 0.00011
Cs5 -0.00086 0.00022 -0.00037
Cs6 -0.00186 -0.00374 0.00530
Cs7 0.00017 0.00000 -0.00043
Cs8 -0.00025 0.00225 0.00337
Cs9 -0.00063 0.00005 0.00023
Cs10 -0.00765 0.00016 0.00005
Cs11 -0.00053 -0.00009 0.00025
Cs12 -0.00130 0.00006 0.00010
Cs13 -0.00048 -0.00252 -0.00329
Cs14 -0.00021 -0.00004 0.00042
Cs15 -0.00113 0.00454 -0.00511

Na1 moved by 0.00022 0.01500 -0.00002; energy -123985.952910
O1 0.00165 -0.00070 0.00123
O2 0.00053 -0.00010 0.00007
O3 0.00880 0.01270 0.00064
O4 0.00014 -0.00362 0.00066
O5 0.00018 -0.00031 -0.00022
O6 -0.00212 -0.00007 -0.00021
O7 -0.00009 0.00041 0.00005
O8 -0.00046 -0.00399 0.00162
O9 0.00024 0.00047 0.00295
O10 -0.00005 -0.00019 0.00021
O11 -0.00007 -0.00011 0.00430
O12 -0.01497 0.01871 -0.01042
O13 -0.00025 0.00095 -0.00343
O14 -0.00018 -0.00022 -0.00043
O15 -0.00292 -0.00066 0.00222
O16 0.00146 0.00032 -0.00028
O17 0.00018 0.00002 -0.00010
O18 0.01120 0.01564 -0.00851
O19 -0.00019 0.00048 -0.00018
O20 0.00028 0.00280 -0.00160
O21 -0.00045 -0.00439 0.00008
O22 0.00009 0.00005 0.00077
O23 0.00053 -0.00420 -0.00046
O24 -0.00978 0.01473 0.00734
Na1 0.00500 -0.08089 0.00557
Na2 0.00001 -0.00055 -0.00058
Na3 -0.00063 0.00079 -0.00046
P1 0.00537 0.00685 -0.00947
V1 0.00012 -0.00064 -0.00003
V2 -0.00044 -0.00024 0.00007
As1 -0.00293 0.00593 -0.00591
Nb1 -0.00465 0.00493 0.00734
Nb2 0.00442 0.00376 0.00832
Cs1 0.00005 -0.00049 0.00012
Cs2 0.00004 0.00095 -0.00043
Cs3 0.00004 0.00701 0.00004
Cs4 0.00010 0.00048 0.00017
Cs5 0.00005 -0.00076 -0.00049
Cs6 0.00334 0.00111 -0.00414
Cs7 0.00014 0.00023 0.00023
Cs8 -0.00227 0.00076 0.00351
Cs9 -0.00013 0.00066 0.00026
Cs10 0.00028 -0.00267 0.00026
Cs11 -0.00010 -0.00057 0.00028
Cs12 -0.00002 0.00164 0.00023
Cs13 0.00277 0.00081 0.00444
Cs14 -0.00018 0.00006 0.00015
Cs15 -0.00409 0.00219 -0.00575

Na1 moved by -0.00022 -0.01500 0.00002; energy -123985.952913
O1 -0.00289 0.00029 -0.00207
O2 0.00028 -0.00004 0.00017
O3 -0.00923 -0.01301 -0.00084
O4 -0.00024 0.00290 -0.00178
O5 -0.00007 0.00043 0.00083
O6 0.00228 -0.00014 0.00027
O7 -0.00009 -0.00024 0.00028
O8 0.00046 0.00394 -0.00079
O9 0.00016 -0.00082 -0.00372
O10 0.00004 0.00003 0.00001
O11 0.00054 0.00030 -0.00369
O12 0.01504 -0.01907 0.00982
O13 0.00023 -0.00078 0.00196
O14 -0.00010 -0.00006 0.00037
O15 0.00308 0.00078 -0.00115
O16 -0.00205 -0.00038 -0.00068
O17 -0.00006 0.00006 -0.00006
O18 -0.01029 -0.01458 0.00859
O19 -0.00002 -0.00063 -0.00004
O20 -0.00032 -0.00294 0.00277
O21 0.00058 0.00441 -0.00058
O22 -0.00031 0.00039 -0.00048
O23 -0.00098 0.00454 0.00067
O24 0.00887 -0.01401 -0.00764
Na1 -0.00515 0.08079 -0.00561
Na2 0.00039 0.00091 -0.00021
Na3 -0.00017 -0.00114 -0.00003
P1 -0.00584 -0.00779 0.00754
V1 0.00071 0.00043 0.00012
V2 -0.00005 0.00015 -0.00046
As1 0.00531 -0.00435 0.00893
Nb1 0.00508 -0.00558 -0.00535
Nb2 -0.00421 -0.00351 -0.00902
Cs1 -0.00022 0.00059 0.00022
Cs2 -0.00026 -0.00067 -0.00020
Cs3 -0.00009 -0.00700 -0.00004
Cs4 -0.00013 -0.00068 0.00019
Cs5 -0.00028 0.00076 -0.00027
Cs6 -0.00372 -0.00118 0.00473
Cs7 0.00008 -0.00006 -0.00035
Cs8 0.00217 -0.00109 -0.00432
Cs9 0.00013 -0.00083 0.00036
Cs10 -0.00007 0.00275 -0.00019
Cs11 -0.00003 0.00061 0.00042
Cs12 0.00003 -0.00158 0.00004
Cs13 -0.00267 -0.00099 -0.00394
Cs14 -0.00018 -0.00015 0.00020
Cs15 0.00430 -0.00173 0.00504

Na1 moved by 0.00408 0.00001 0.01444; energy -123985.953095
O1 -0.00223 0.00019 -0.00062
O2 0.00031 0.00003 -0.00098
O3 0.00829 0.00671 0.00763
O4 -0.00039 0.00112 -0.00067
O5 0.00058 0.00059 -0.00170
O6 -0.00197 -0.00021 0.00052
O7 0.00007 -0.00026 -0.00108
O8 0.00028 0.00091 0.00085
O9 -0.00078 0.00119 -0.00323
O10 -0.00041 -0.00049 -0.00262
O11 0.00125 0.00117 -0.00055
O12 0.01290 -0.01386 0.01244
O13 0.00015 0.00016 -0.00279
O14 0.00044 0.00042 -0.00284
O15 0.00090 0.00014 0.00072
O16 -0.00029 -0.00019 0.00032
O17 0.00006 0.00002 -0.00117
O18 -0.00418 -0.00551 0.00922
O19 -0.00014 0.00005 -0.00128
O20 -0.00177 -0.00157 -0.00215
O21 0.00006 -0.00083 0.00050
O22 -0.00087 -0.00027 -0.00243
O23 0.00017 -0.00085 -0.00029
O24 -0.00541 0.00696 0.00987
Na1 -0.01651 0.00712 -0.05407
Na2 0.00009 -0.00009 0.00132
Na3 -0.00061 -0.00024 0.00075
P1 -0.00309 -0.00362 0.00085
V1 0.00059 -0.00014 0.00335
V2 -0.00053 -0.00013 0.00286
As1 0.00660 -0.00504 0.00570
Nb1 -0.00251 0.00261 0.00380
Nb2 0.00602 0.00560 0.00341
Cs1 -0.00024 0.00004 0.00200
Cs2 0.00000 0.00017 0.00071
Cs3 -0.00039 -0.00012 -0.00327
Cs4 -0.00022 -0.00012 0.00151
Cs5 0.00005 -0.00006 0.00091
Cs6 -0.00487 -0.00387 0.00191
Cs7 0.00019 0.00025 0.00112
Cs8 -0.00353 0.00333 0.00222
Cs9 0.00024 -0.00017 0.00135
Cs10 0.00216 0.00018 -0.00333
Cs11 0.00010 0.00006 0.00172
Cs12 0.00022 -0.00015 -0.00210
Cs13 0.00431 0.00490 0.00465
Cs14 -0.00026 0.00005 0.00127
Cs15 0.00518 -0.00610 0.00378

Na1 moved by -0.00408 -0.00001 -0.01444; energy -123985.953092
O1 0.00099 -0.00060 -0.00020
O2 0.00051 -0.00016 0.00122
O3 -0.00823 -0.00674 -0.00753
O4 0.00029 -0.00185 -0.00042
O5 -0.00047 -0.00046 0.00231
O6 0.00212 0.00000 -0.00047
O7 -0.00025 0.00043 0.00141
O8 -0.00027 -0.00095 -0.00004
O9 0.00115 -0.00151 0.00246
O10 0.00040 0.00034 0.00285
O11 -0.00080 -0.00101 0.00112
O12 -0.01323 0.01357 -0.01355
O13 -0.00016 0.00000 0.00135
O14 -0.00072 -0.00069 0.00278
O15 -0.00072 -0.00002 0.00034
O16 -0.00033 0.00012 -0.00126
O17 0.00006 0.00006 0.00101
O18 0.00434 0.00587 -0.00837
O19 -0.00007 -0.00020 0.00106
O20 0.00178 0.00149 0.00334
O21 0.00005 0.00086 -0.00097
O22 0.00065 0.00071 0.00272
O23 -0.00063 0.00119 0.00049
O24 0.00500 -0.00657 -0.01082
Na1 0.01653 -0.00659 0.05408
Na2 0.00031 0.00046 -0.00213
Na3 -0.00019 -0.00011 -0.00123
P1 0.00256 0.00265 -0.00266
V1 0.00023 -0.00007 -0.00326
V2 0.00004 0.00003 -0.00325
As1 -0.00421 0.00654 -0.00277
Nb1 0.00298 -0.00328 -0.00189
Nb2 -0.00585 -0.00545 -0.00403
Cs1 0.00006 0.00007 -0.00164
Cs2 -0.00022 0.00012 -0.00133
Cs3 0.00034 0.00016 0.00326
Cs4 0.00019 -0.00008 -0.00115
Cs5 -0.00028 0.00006 -0.00166
Cs6 0.00446 0.00373 -0.00136
Cs7 0.00003 -0.00008 -0.00124
Cs8 0.00348 -0.00373 -0.00301
Cs9 -0.00024 0.00000 -0.00073
Cs10 -0.00195 -0.00010 0.00339
Cs11 -0.00022 -0.00001 -0.00101
Cs12 -0.00022 0.00022 0.00237
Cs13 -0.00416 -0.00494 -0.00412
Cs14 -0.00010 -0.00014 -0.00092
Cs15 -0.00502 0.00672 -0.00448

Na2 moved by 0.01500 -0.00002 0.00001; energy -123985.953117
O1 -0.00065 -0.00021 -0.00051
O2 -0.00450 0.00013 -0.00017
O3 0.00117 0.00053 0.00248
O4 0.00000 -0.00031 -0.00062
O5 0.00181 0.00190 -0.00100
O6 -0.00380 -0.00001 -0.00015
O7 0.01007 -0.00004 -0.00453
O8 -0.00076 -0.00275 -0.00182
O9 0.00021 -0.00022 -0.00062
O10 0.00094 0.00080 0.00402
O11 0.00647 0.00221 0.00219
O12 -0.00043 0.00031 -0.00108
O13 -0.00015 0.00023 -0.00007
O14 0.00189 0.00158 -0.00413
O15 -0.00343 -0.00007 -0.00093
O16 -0.00027 0.00000 -0.00055
O17 -0.00546 0.00118 -0.00011
O18 0.00046 0.00036 -0.00331
O19 0.00308 0.00245 -0.00126
O20 0.00955 0.00407 -0.00364
O21 0.00007 -0.00002 -0.00025
O22 0.00426 0.00257 -0.00034
O23 0.00085 -0.00136 0.00008
O24 -0.00006 0.00024 0.00002
Na1 -0.00065 -0.00033 0.00021
Na2 -0.05357 -0.00191 0.00632
Na3 -0.00291 0.00065 -0.00028
P1 0.00540 0.00296 0.00799
V1 0.00973 -0.01347 0.01267
V2 0.00437 -0.00943 -0.00364
As1 0.00117 0.00079 0.00189
Nb1 0.00032 -0.00042 0.00049
Nb2 0.00347 0.00479 -0.00564
Cs1 0.00118 0.00053 0.00028
Cs2 0.00159 0.00000 -0.00042
Cs3 -0.00057 0.00020 0.00013
Cs4 0.00074 -0.00052 0.00017
Cs5 0.00721 -0.00016 -0.00040
Cs6 -0.00014 0.00000 0.00002
Cs7 -0.00025 0.00331 0.00118
Cs8 0.00065 -0.00292 0.00249
Cs9 -0.00061 -0.00045 0.00027
Cs10 0.00066 -0.00018 0.00015
Cs11 -0.00133 0.00052 0.00035
Cs12 0.00042 0.00020 0.00029
Cs13 0.00009 -0.00005 0.00058
Cs14 0.00136 0.00423 -0.00418
Cs15 0.00036 -0.00186 -0.00456

Na2 moved by -0.01500 0.00002 -0.00001; energy -123985.953113
O1 -0.00060 -0.00020 -0.00035
O2 0.00532 -0.00026 0.00042
O3 -0.00072 -0.00016 -0.00228
O4 -0.00009 -0.00038 -0.00050
O5 -0.00170 -0.00178 0.00162
O6 0.00393 -0.00019 0.00021
O7 -0.00950 -0.00035 0.00426
O8 0.00076 0.00268 0.00266
O9 0.00019 -0.00013 -0.00015
O10 -0.00095 -0.00095 -0.00379
O11 -0.00556 -0.00167 -0.00113
O12 -0.00053 0.00019 -0.00027
O13 0.00013 -0.00005 -0.00141
O14 -0.00217 -0.00185 0.00407
O15 0.00359 0.00017 0.00202
O16 -0.00030 -0.00006 -0.00040
O17 0.00554 -0.00110 -0.00003
O18 -0.00042 -0.00010 0.00413
O19 -0.00368 -0.00259 0.00067
O20 -0.00999 -0.00474 0.00534
O21 0.00004 0.00002 -0.00023
O22 -0.00461 -0.00204 0.00056
O23 -0.00131 0.00170 0.00012
O24 -0.00009 -0.00006 -0.00102
Na1 0.00078 0.00003 0.00003
Na2 0.05369 0.00270 -0.00686
Na3 0.00209 -0.00103 -0.00021
P1 -0.00591 -0.00388 -0.00993
V1 -0.00890 0.01342 -0.01277
V2 -0.00485 0.00933 0.00321
As1 0.00116 0.00080 0.00116
Nb1 0.00014 -0.00023 0.00148
Nb2 -0.00322 -0.00455 0.00492
Cs1 -0.00136 -0.00042 0.00006
Cs2 -0.00181 0.00029 -0.00020
Cs3 0.00052 -0.00017 -0.00014
Cs4 -0.00077 0.00032 0.00020
Cs5 -0.00744 0.00015 -0.00034
Cs6 -0.00021 -0.00010 0.00055
Cs7 0.00050 -0.00315 -0.00130
Cs8 -0.00079 0.00256 -0.00325
Cs9 0.00061 0.00028 0.00036
Cs10 -0.00043 0.00027 -0.00008
Cs11 0.00119 -0.00047 0.00037
Cs12 -0.00042 -0.00014 -0.00002
Cs13 -0.00001 -0.00010 -0.00011
Cs14 -0.00174 -0.00428 0.00449
Cs15 -0.00008 0.00236 0.00393

Na2 moved by 0.00022 0.01500 -0.00002; energy -123985.953155
O1 -0.00056 -0.00030 -0.00029
O2 0.00221 -0.00048 0.00010
O3 0.00057 0.00084 0.00262
O4 -0.00003 -0.00055 -0.00040
O5 0.00052 -0.00384 0.00047
O6 -0.00160 -0.00024 0.00012
O7 -0.00347 0.00420 0.00268
O8 -0.00039 -0.00285 -0.00083
O9 0.00018 -0.00013 -0.00027
O10 -0.00026 -0.00130 -0.00267
O11 0.00199 0.00565 0.00146
O12 -0.00033 0.00022 -0.00012
O13 -0.00006 0.00029 0.00010
O14 -0.00047 -0.00129 0.00290
O15 -0.00215 -0.00024 -0.00087
O16 -0.00015 0.00006 -0.00037
O17 0.00245 -0.00034 -0.00002
O18 0.00009 0.00058 -0.00236
O19 -0.00003 0.01066 0.00047
O20 0.00481 0.00850 -0.00336
O21 -0.00002 -0.00036 -0.00013
O22 0.00519 0.00340 0.00623
O23 0.00057 -0.00394 -0.00055
O24 -0.00007 0.00033 -0.00064
Na1 -0.00009 -0.00088 -0.00013
Na2 -0.00285 -0.04851 0.00647
Na3 0.00007 0.00603 0.00137
P1 0.00319 0.00343 0.00604
V1 -0.01219 -0.00349 -0.01500
V2 -0.00432 0.00706 0.00319
As1 0.00100 0.00109 0.00114
Nb1 0.00005 -0.00006 0.00058
Nb2 0.00351 0.00606 -0.00615
Cs1 -0.00036 -0.00079 0.00028
Cs2 -0.00021 0.00171 -0.00007
Cs3 -0.00016 0.00060 -0.00014
Cs4 -0.00012 0.00061 0.00008
Cs5 0.00016 -0.00205 -0.00034
Cs6 -0.00017 -0.00006 0.00008
Cs7 0.00339 0.00615 0.00287
Cs8 -0.00315 0.00190 -0.00412
Cs9 0.00020 0.00052 0.00017
Cs10 0.00024 -0.00055 -0.00011
Cs11 0.00023 -0.00095 0.00082
Cs12 0.00008 0.00049 0.00001
Cs13 0.00003 -0.00014 0.00012
Cs14 0.00435 0.00314 -0.00449
Cs15 -0.00188 -0.00012 0.00309

Na2 moved by -0.00022 -0.01500 0.00002; energy -123985.953152
O1 -0.00070 -0.00011 -0.00057
O2 -0.00138 0.00034 0.00014
O3 -0.00012 -0.00048 -0.00241
O4 -0.00006 -0.00014 -0.00073
O5 -0.00048 0.00395 0.00020
O6 0.00174 0.00002 -0.00005
O7 0.00362 -0.00421 -0.00259
O8 0.00039 0.00279 0.00167
O9 0.00022 -0.00022 -0.00050
O10 0.00024 0.00114 0.00289
O11 -0.00127 -0.00529 -0.00060
O12 -0.00063 0.00027 -0.00123
O13 0.00004 -0.00011 -0.00157
O14 0.00020 0.00102 -0.00296
O15 0.00231 0.00036 0.00197
O16 -0.00042 -0.00012 -0.00058
O17 -0.00235 0.00043 -0.00014
O18 -0.00006 -0.00032 0.00320
O19 -0.00017 -0.01074 -0.00066
O20 -0.00540 -0.00902 0.00508
O21 0.00013 0.00036 -0.00035
O22 -0.00571 -0.00226 -0.00609
O23 -0.00102 0.00427 0.00073
O24 -0.00008 -0.00015 -0.00035
Na1 0.00023 0.00058 0.00036
Na2 0.00353 0.04844 -0.00759
Na3 -0.00086 -0.00629 -0.00180
P1 -0.00369 -0.00440 -0.00801
V1 0.01292 0.00321 0.01500
V2 0.00388 -0.00705 -0.00363
As1 0.00133 0.00050 0.00191
Nb1 0.00040 -0.00060 0.00139
Nb2 -0.00328 -0.00578 0.00544
Cs1 0.00018 0.00090 0.00007
Cs2 -0.00002 -0.00143 -0.00055
Cs3 0.00011 -0.00057 0.00013
Cs4 0.00009 -0.00081 0.00028
Cs5 -0.00039 0.00205 -0.00042
Cs6 -0.00018 -0.00005 0.00048
Cs7 -0.00324 -0.00605 -0.00304
Cs8 0.00307 -0.00225 0.00338
Cs9 -0.00020 -0.00068 0.00045
Cs10 -0.00001 0.00064 0.00018
Cs11 -0.00036 0.00100 -0.00010
Cs12 -0.00008 -0.00043 0.00026
Cs13 0.00005 -0.00001 0.00034
Cs14 -0.00465 -0.00323 0.00478
Cs15 0.00213 0.00057 -0.00374

Na2 moved by 0.00408 0.00001 0.01444; energy -123985.953125
O1 -0.00087 -0.00027 -0.00213
O2 0.00154 -0.00025 0.00122
O3 0.00018 0.00012 -0.00214
O4 -0.00021 -0.00031 -0.00204
O5 -0.00035 -0.00090 0.00395
O6 0.00094 0.00013 0.00049
O7 -0.00134 0.00030 0.00726
O8 -0.00091 -0.00307 -0.00135
O9 0.00041 -0.00068 -0.00231
O10 0.00017 -0.00021 -0.00041
O11 0.00405 0.00222 0.00799
O12 -0.00085 0.00062 -0.00294
O13 -0.00028 0.00078 -0.00356
O14 0.00042 0.00186 -0.00372
O15 -0.00318 -0.00021 -0.00064
O16 -0.00038 -0.00008 -0.00179
O17 -0.00459 0.00117 0.00084
O18 -0.00071 -0.00033 -0.00326
O19 -0.00103 0.00448 0.00379
O20 -0.00258 -0.00301 0.00930
O21 0.00029 0.00021 -0.00144
O22 0.00213 0.00331 0.00882
O23 -0.00017 0.00138 0.00148
O24 0.00072 -0.00060 -0.00284
Na1 -0.00006 -0.00038 0.00185
Na2 -0.00779 0.00584 -0.05169
Na3 -0.00124 0.00185 -0.00296
P1 0.00609 0.00441 0.00808
V1 0.01363 -0.01841 0.00731
V2 -0.00209 0.00401 -0.00124
As1 0.00149 0.00086 0.00462
Nb1 -0.00016 -0.00023 0.00454
Nb2 -0.00266 -0.00376 0.00265
Cs1 0.00044 0.00041 0.00124
Cs2 0.00065 0.00027 -0.00294
Cs3 -0.00023 0.00021 0.00148
Cs4 0.00016 -0.00043 0.00125
Cs5 0.00198 -0.00024 -0.00380
Cs6 -0.00026 -0.00006 0.00147
Cs7 0.00125 0.00331 -0.00139
Cs8 0.00323 -0.00498 0.00155
Cs9 -0.00013 -0.00042 0.00164
Cs10 0.00026 -0.00016 0.00147
Cs11 -0.00068 0.00080 0.00419
Cs12 0.00020 0.00016 0.00145
Cs13 0.00020 -0.00010 0.00152
Cs14 -0.00365 -0.00309 0.00018
Cs15 -0.00400 0.00353 0.00302

Na2 moved by -0.00408 -0.00001 -0.01444; energy -123985.953134
O1 -0.00039 -0.00013 0.00128
O2 -0.00070 0.00011 -0.00098
O3 0.00028 0.00025 0.00235
O4 0.00012 -0.00038 0.00091
O5 0.00045 0.00101 -0.00332
O6 -0.00082 -0.00034 -0.00042
O7 0.00128 -0.00022 -0.00695
O8 0.00092 0.00301 0.00221
O9 0.00000 0.00033 0.00154
O10 -0.00020 0.00006 0.00060
O11 -0.00294 -0.00153 -0.00679
O12 -0.00010 -0.00012 0.00159
O13 0.00025 -0.00060 0.00208
O14 -0.00068 -0.00214 0.00365
O15 0.00333 0.00032 0.00175
O16 -0.00020 0.00002 0.00084
O17 0.00471 -0.00109 -0.00100
O18 0.00072 0.00057 0.00409
O19 0.00016 -0.00461 -0.00472
O20 0.00227 0.00263 -0.00798
O21 -0.00018 -0.00021 0.00096
O22 -0.00240 -0.00287 -0.00861
O23 -0.00029 -0.00105 -0.00128
O24 -0.00087 0.00077 0.00184
Na1 0.00019 0.00008 -0.00160
Na2 0.00860 -0.00596 0.05106
Na3 0.00044 -0.00222 0.00246
P1 -0.00654 -0.00530 -0.01007
V1 -0.01307 0.01844 -0.00732
V2 0.00159 -0.00405 0.00087
As1 0.00084 0.00073 -0.00157
Nb1 0.00062 -0.00042 -0.00255
Nb2 0.00291 0.00403 -0.00341
Cs1 -0.00062 -0.00030 -0.00089
Cs2 -0.00087 0.00002 0.00231
Cs3 0.00017 -0.00018 -0.00149
Cs4 -0.00019 0.00023 -0.00088
Cs5 -0.00220 0.00023 0.00303
Cs6 -0.00010 -0.00004 -0.00090
Cs7 -0.00102 -0.00315 0.00130
Cs8 -0.00330 0.00455 -0.00232
Cs9 0.00014 0.00025 -0.00101
Cs10 -0.00003 0.00025 -0.00140
Cs11 0.00056 -0.00077 -0.00354
Cs12 -0.00019 -0.00010 -0.00118
Cs13 -0.00012 -0.00005 -0.00105
Cs14 0.00331 0.00301 0.00022
Cs15 0.00419 -0.00301 -0.00366

Na3 moved by 0.01500 -0.00002 0.00001; energy -123985.953060
O1 -0.00065 -0.00023 -0.00056
O2 -0.00312 -0.00012 0.00016
O3 0.00143 0.00086 0.00304
O4 0.00004 -0.00031 -0.00064
O5 0.00708 0.00308 -0.00261
O6 -0.00485 -0.00035 -0.00028
O7 0.00072 -0.00156 0.00034
O8 0.00836 -0.00003 0.00542
O9 0.00022 -0.00019 -0.00061
O10 0.00068 0.00019 0.00288
O11 0.00422 0.00196 0.00002
O12 -0.00037 0.00031 -0.00105
O13 -0.00012 0.00017 -0.00015
O14 0.00122 0.00063 -0.00298
O15 -0.00415 0.00194 -0.00045
O16 -0.00039 0.00002 -0.00060
O17 -0.00458 0.00090 0.00033
O18 0.00138 0.00276 -0.00309
O19 0.00003 -0.00239 -0.00062
O20 0.00135 0.00144 -0.00062
O21 0.00007 0.00004 -0.00034
O22 0.00756 0.00297 0.00199
O23 0.01028 -0.00032 -0.00437
O24 -0.00004 0.00031 0.00021
Na1 -0.00082 -0.00037 0.00016
Na2 -0.00230 0.00068 -0.00057
Na3 -0.06043 -0.00218 -0.00411
P1 0.00857 -0.01413 0.01195
V1 0.00628 0.00327 0.00773
V2 0.00354 0.00462 -0.00551
As1 0.00116 0.00081 0.00191
Nb1 0.00046 -0.00051 0.00048
Nb2 0.00472 -0.00812 -0.00362
Cs1 0.00059 0.00037 0.00018
Cs2 0.00747 0.00037 -0.00081
Cs3 -0.00142 0.00040 -0.00001
Cs4 0.00053 -0.00038 0.00020
Cs5 0.00168 -0.00030 -0.00055
Cs6 -0.00014 0.00001 -0.00001
Cs7 0.00103 -0.00317 0.00297
Cs8 -0.00033 0.00332 0.00119
Cs9 -0.00041 -0.00030 0.00036
Cs10 0.00081 -0.00026 0.00014
Cs11 -0.00062 0.00023 0.00048
Cs12 0.00086 0.00034 0.00069
Cs13 0.00006 -0.00007 0.00055
Cs14 -0.00018 -0.00189 -0.00428
Cs15 0.00253 0.00523 -0.00490

Na3 moved by -0.01500 0.00002 -0.00001; energy -123985.953070
O1 -0.00061 -0.00018 -0.00030
O2 0.00397 -0.00003 0.00009
O3 -0.00099 -0.00050 -0.00286
O4 -0.00013 -0.00038 -0.00049
O5 -0.00677 -0.00259 0.00285
O6 0.00500 0.00013 0.00034
O7 -0.00090 0.00174 0.00000
O8 -0.00787 -0.00016 -0.00394
O9 0.00018 -0.00016 -0.00016
O10 -0.00070 -0.00034 -0.00267
O11 -0.00362 -0.00193 0.00066
O12 -0.00058 0.00019 -0.00029
O13 0.00009 0.00001 -0.00133
O14 -0.00149 -0.00090 0.00291
O15 0.00433 -0.00183 0.00153
O16 -0.00018 -0.00008 -0.00036
O17 0.00468 -0.00080 -0.00048
O18 -0.00135 -0.00250 0.00392
O19 -0.00024 0.00223 0.00040
O20 -0.00141 -0.00160 0.00179
O21 0.00005 -0.00004 -0.00014
O22 -0.00825 -0.00295 -0.00227
O23 -0.01157 0.00122 0.00524
O24 -0.00012 -0.00014 -0.00121
Na1 0.00097 0.00007 0.00008
Na2 0.00270 -0.00030 -0.00022
Na3 0.06011 0.00172 0.00302
P1 -0.00911 0.01307 -0.01375
V1 -0.00545 -0.00350 -0.00766
V2 -0.00405 -0.00472 0.00513
As1 0.00117 0.00078 0.00114
Nb1 -0.00001 -0.00014 0.00150
Nb2 -0.00448 0.00838 0.00295
Cs1 -0.00077 -0.00027 0.00016
Cs2 -0.00765 -0.00007 0.00017
Cs3 0.00137 -0.00038 -0.00002
Cs4 -0.00056 0.00017 0.00016
Cs5 -0.00191 0.00029 -0.00021
Cs6 -0.00022 -0.00011 0.00057
Cs7 -0.00078 0.00337 -0.00311
Cs8 0.00019 -0.00366 -0.00197
Cs9 0.00041 0.00013 0.00026
Cs10 -0.00059 0.00035 -0.00007
Cs11 0.00048 -0.00019 0.00023
Cs12 -0.00086 -0.00028 -0.00041
Cs13 0.00002 -0.00008 -0.00008
Cs14 -0.00023 0.00180 0.00463
Cs15 -0.00227 -0.00481 0.00431

Na3 moved by 0.00022 0.01500 -0.00002; energy -123985.953116
O1 -0.00073 -0.00022 -0.00040
O2 -0.00188 -0.00024 0.00010
O3 0.00003 -0.00094 -0.00196
O4 -0.00009 -0.00024 -0.00060
O5 0.00347 0.00807 -0.00341
O6 0.00104 -0.00046 -0.00009
O7 0.00087 -0.00460 -0.00059
O8 0.00081 0.00787 0.00217
O9 0.00018 -0.00025 -0.00037
O10 0.00033 0.00053 0.00324
O11 0.00256 0.00469 0.00340
O12 -0.00063 0.00015 -0.00107
O13 0.00009 -0.00006 -0.00106
O14 0.00045 0.00086 -0.00228
O15 0.00281 0.00104 0.00251
O16 -0.00036 -0.00004 -0.00042
O17 -0.00198 0.00062 -0.00013
O18 0.00051 -0.00003 0.00414
O19 0.00017 -0.00392 -0.00023
O20 0.00043 -0.00411 0.00102
O21 0.00017 0.00044 -0.00025
O22 0.00210 0.00702 0.00110
O23 -0.00348 0.00505 0.00249
O24 -0.00022 0.00002 0.00015
Na1 0.00015 0.00081 0.00003
Na2 0.00100 0.00629 0.00145
Na3 -0.00349 -0.05313 0.00442
P1 -0.01278 -0.00264 -0.01830
V1 0.00425 0.00345 0.00611
V2 0.00381 0.00718 -0.00663
As1 0.00138 0.00064 0.00165
Nb1 0.00043 -0.00079 0.00080
Nb2 -0.00408 0.00703 0.00291
Cs1 0.00016 0.00081 0.00008
Cs2 0.00025 -0.00211 -0.00020
Cs3 0.00013 -0.00101 0.00066
Cs4 0.00015 -0.00070 0.00007
Cs5 -0.00049 0.00165 -0.00002
Cs6 -0.00020 0.00001 0.00035
Cs7 -0.00337 0.00257 -0.00394
Cs8 0.00356 0.00628 0.00316
Cs9 -0.00020 -0.00055 0.00018
Cs10 0.00005 0.00080 -0.00007
Cs11 -0.00030 0.00064 0.00031
Cs12 -0.00010 -0.00052 0.00018
Cs13 0.00005 -0.00007 0.00017
Cs14 -0.00207 -0.00073 0.00390
Cs15 0.00511 0.00289 -0.00470

Na3 moved by -0.00022 -0.01500 0.00002; energy -123985.953120
O1 -0.00053 -0.00019 -0.00046
O2 0.00271 0.00011 0.00014
O3 0.00042 0.00131 0.00215
O4 0.00000 -0.00045 -0.00053
O5 -0.00288 -0.00749 0.00342
O6 -0.00090 0.00025 0.00016
O7 -0.00106 0.00480 0.00094
O8 -0.00088 -0.00800 -0.00144
O9 0.00022 -0.00010 -0.00040
O10 -0.00035 -0.00069 -0.00303
O11 -0.00166 -0.00534 -0.00259
O12 -0.00032 0.00036 -0.00029
O13 -0.00011 0.00024 -0.00042
O14 -0.00072 -0.00113 0.00221
O15 -0.00266 -0.00094 -0.00143
O16 -0.00021 -0.00002 -0.00054
O17 0.00209 -0.00053 -0.00003
O18 -0.00049 0.00027 -0.00332
O19 -0.00038 0.00374 0.00001
O20 -0.00042 0.00397 0.00011
O21 -0.00006 -0.00044 -0.00023
O22 -0.00261 -0.00674 -0.00112
O23 0.00274 -0.00456 -0.00208
O24 0.00007 0.00015 -0.00116
Na1 -0.00002 -0.00111 0.00022
Na2 -0.00062 -0.00602 -0.00229
Na3 0.00237 0.05323 -0.00439
P1 0.01239 0.00175 0.01644
V1 -0.00342 -0.00365 -0.00601
V2 -0.00428 -0.00730 0.00623
As1 0.00095 0.00095 0.00141
Nb1 0.00002 0.00015 0.00118
Nb2 0.00427 -0.00687 -0.00357
Cs1 -0.00034 -0.00071 0.00027
Cs2 -0.00049 0.00239 -0.00042
Cs3 -0.00018 0.00103 -0.00069
Cs4 -0.00018 0.00050 0.00030
Cs5 0.00027 -0.00165 -0.00074
Cs6 -0.00016 -0.00011 0.00022
Cs7 0.00355 -0.00241 0.00377
Cs8 -0.00359 -0.00656 -0.00388
Cs9 0.00020 0.00038 0.00045
Cs10 0.00018 -0.00071 0.00014
Cs11 0.00017 -0.00059 0.00039
Cs12 0.00010 0.00058 0.00009
Cs13 0.00003 -0.00008 0.00030
Cs14 0.00170 0.00068 -0.00354
Cs15 -0.00492 -0.00239 0.00410

Na3 moved by 0.00408 0.00001 0.01444; energy -123985.953005
O1 -0.00086 -0.00018 -0.00200
O2 0.00200 0.00010 0.00097
O3 0.00042 -0.00007 -0.00099
O4 -0.00042 -0.00044 -0.00243
O5 -0.00140 -0.00296 0.00882
O6 0.00050 -0.00031 0.00086
O7 -0.00001 0.00179 0.00154
O8 0.00758 0.00095 0.01355
O9 0.00055 -0.00063 -0.00234
O10 -0.00020 -0.00023 -0.00200
O11 0.00151 0.00344 0.00818
O12 -0.00089 0.00030 -0.00277
O13 -0.00035 0.00055 -0.00410
O14 0.00075 0.00080 -0.00392
O15 -0.00381 0.00307 0.00125
O16 -0.00050 -0.00013 -0.00174
O17 -0.00349 0.00055 0.00062
O18 -0.00006 0.00371 -0.00155
O19 -0.00024 -0.00301 -0.00023
O20 -0.00030 -0.00092 0.00451
O21 0.00060 0.00053 -0.00190
O22 0.00547 0.00380 0.00821
O23 -0.00136 0.00035 0.00757
O24 0.00079 -0.00036 -0.00252
Na1 -0.00020 -0.00041 0.00112
Na2 -0.00051 0.00185 -0.00313
Na3 -0.02049 0.00374 -0.06485
P1 0.01282 -0.02061 0.00492
V1 0.00663 0.00427 0.00866
V2 -0.00329 -0.00427 0.00329
As1 0.00144 0.00110 0.00464
Nb1 -0.00003 -0.00060 0.00470
Nb2 -0.00175 0.00419 -0.00170
Cs1 0.00008 0.00023 0.00123
Cs2 0.00200 0.00034 -0.00431
Cs3 -0.00102 0.00084 0.00501
Cs4 0.00003 -0.00034 0.00158
Cs5 0.00046 -0.00020 -0.00291
Cs6 -0.00027 0.00002 0.00144
Cs7 0.00368 -0.00513 0.00168
Cs8 0.00136 0.00407 -0.00138
Cs9 0.00001 -0.00040 0.00208
Cs10 0.00035 -0.00021 0.00115
Cs11 -0.00024 0.00028 0.00179
Cs12 0.00068 0.00032 0.00183
Cs13 0.00017 -0.00014 0.00154
Cs14 -0.00450 0.00319 0.00474
Cs15 -0.00367 -0.00277 -0.00067

Na3 moved by -0.00408 -0.00001 -0.01444; energy -123985.953019
O1 -0.00041 -0.00023 0.00114
O2 -0.00116 -0.00023 -0.00073
O3 0.00004 0.00042 0.00120
O4 0.00033 -0.00026 0.00130
O5 0.00178 0.00339 -0.00842
O6 -0.00036 0.00010 -0.00079
O7 -0.00018 -0.00159 -0.00121
O8 -0.00644 -0.00123 -0.01146
O9 -0.00015 0.00027 0.00157
O10 0.00017 0.00007 0.00220
O11 -0.00101 -0.00324 -0.00752
O12 -0.00007 0.00019 0.00143
O13 0.00033 -0.00038 0.00262
O14 -0.00100 -0.00106 0.00385
O15 0.00396 -0.00296 -0.00016
O16 -0.00007 0.00007 0.00079
O17 0.00360 -0.00047 -0.00078
O18 0.00007 -0.00343 0.00240
O19 0.00004 0.00285 0.00001
O20 0.00025 0.00077 -0.00335
O21 -0.00048 -0.00052 0.00142
O22 -0.00656 -0.00405 -0.00869
O23 0.00077 0.00009 -0.00733
O24 -0.00094 0.00054 0.00153
Na1 0.00034 0.00011 -0.00089
Na2 0.00090 -0.00148 0.00236
Na3 0.01904 -0.00345 0.06399
P1 -0.01308 0.01949 -0.00679
V1 -0.00585 -0.00452 -0.00858
V2 0.00280 0.00415 -0.00364
As1 0.00089 0.00049 -0.00159
Nb1 0.00048 -0.00006 -0.00273
Nb2 0.00200 -0.00400 0.00096
Cs1 -0.00025 -0.00013 -0.00088
Cs2 -0.00224 -0.00005 0.00369
Cs3 0.00095 -0.00080 -0.00496
Cs4 -0.00006 0.00013 -0.00122
Cs5 -0.00069 0.00020 0.00216
Cs6 -0.00009 -0.00012 -0.00088
Cs7 -0.00350 0.00539 -0.00181
Cs8 -0.00147 -0.00439 0.00057
Cs9 -0.00001 0.00023 -0.00146
Cs10 -0.00012 0.00030 -0.00109
Cs11 0.00011 -0.00023 -0.00108
Cs12 -0.00068 -0.00026 -0.00156
Cs13 -0.00009 -0.00001 -0.00107
Cs14 0.00422 -0.00333 -0.00443
Cs15 0.00391 0.00326 -0.00002

P1 moved by 0.01500 -0.00002 0.00001; energy -123985.946603
O1 0.00221 0.00075 -0.00334
O2 0.00584 -0.00040 0.00361
O3 -0.00353 0.00000 -0.00140
O4 0.00187 0.00014 -0.00003
O5 0.00190 0.00224 -0.00212
O6 -0.00430 0.00213 -0.00021
O7 0.00199 -0.00343 -0.00195
O8 0.10581 -0.04885 0.00144
O9 0.00077 -0.00055 0.00011
O10 0.00013 0.00009 -0.00006
O11 0.15039 0.04330 0.11017
O12 0.00267 -0.00124 0.00163
O13 -0.00013 -0.00015 -0.00137
O14 -0.00058 -0.00019 0.00064
O15 0.46186 -0.06984 0.01123
O16 -0.00214 -0.00087 -0.00363
O17 -0.00238 0.00046 0.00246
O18 0.16757 0.06935 -0.12111
O19 -0.00130 -0.00103 0.00034
O20 -0.00479 -0.00180 0.00143
O21 -0.00133 0.00013 -0.00011
O22 -0.00500 0.00002 -0.00271
O23 -0.00491 0.00164 -0.00004
O24 -0.00456 0.00053 0.00148
Na1 0.00598 0.00530 -0.00444
Na2 0.00585 0.00352 0.00452
Na3 0.00843 -0.01279 0.01065
P1 -0.93044 0.01287 -0.00108
V1 0.00471 0.00114 0.00053
V2 -0.00591 0.00095 0.00093
As1 -0.00379 0.00073 -0.00002
Nb1 0.00477 -0.00076 0.00147
Nb2 0.00993 -0.00004 0.00006
Cs1 -0.00022 0.00028 -0.00069
Cs2 0.00332 0.01193 -0.01310
Cs3 0.00464 -0.00673 -0.00653
Cs4 -0.00007 -0.00032 -0.00022
Cs5 0.00026 -0.00757 -0.01130
Cs6 0.00108 -0.00019 0.00039
Cs7 0.00143 -0.00005 -0.00022
Cs8 -0.00431 0.00130 0.00017
Cs9 0.00001 -0.00038 0.00083
Cs10 -0.00129 -0.00837 0.01193
Cs11 -0.00004 0.00028 0.00070
Cs12 0.00032 0.00722 0.00866
Cs13 -0.00131 -0.00017 -0.00206
Cs14 -0.00154 -0.00068 0.00252
Cs15 0.03016 0.00013 -0.00013

P1 moved by -0.01500 0.00002 -0.00001; energy -123985.946864
O1 -0.00346 -0.00116 0.00249
O2 -0.00499 0.00025 -0.00335
O3 0.00396 0.00036 0.00156
O4 -0.00197 -0.00084 -0.00110
O5 -0.00179 -0.00212 0.00273
O6 0.00449 -0.00236 0.00028
O7 -0.00216 0.00358 0.00226
O8 -0.10431 0.04603 -0.00064
O9 -0.00036 0.00020 -0.00088
O10 -0.00014 -0.00024 0.00028
O11 -0.14992 -0.04518 -0.11455
O12 -0.00363 0.00172 -0.00297
O13 0.00011 0.00032 -0.00013
O14 0.00029 -0.00009 -0.00068
O15 -0.41115 0.05942 -0.00861
O16 0.00158 0.00081 0.00267
O17 0.00250 -0.00038 -0.00260
O18 -0.16853 -0.07297 0.12871
O19 0.00109 0.00089 -0.00055
O20 0.00475 0.00168 -0.00024
O21 0.00145 -0.00013 -0.00037
O22 0.00480 0.00043 0.00307
O23 0.00446 -0.00136 0.00025
O24 0.00442 -0.00036 -0.00253
Na1 -0.00585 -0.00569 0.00477
Na2 -0.00546 -0.00321 -0.00540
Na3 -0.00926 0.01265 -0.01136
P1 0.87912 0.00527 -0.00396
V1 -0.00389 -0.00137 -0.00049
V2 0.00539 -0.00104 -0.00132
As1 0.00611 0.00087 0.00306
Nb1 -0.00434 0.00012 0.00053
Nb2 -0.00971 0.00031 -0.00075
Cs1 0.00004 -0.00018 0.00103
Cs2 -0.00352 -0.01152 0.01232
Cs3 -0.00470 0.00682 0.00662
Cs4 0.00004 0.00012 0.00058
Cs5 -0.00048 0.00749 0.01046
Cs6 -0.00144 0.00008 0.00018
Cs7 -0.00120 0.00022 0.00010
Cs8 0.00422 -0.00162 -0.00095
Cs9 -0.00001 0.00021 -0.00021
Cs10 0.00152 0.00838 -0.01178
Cs11 -0.00009 -0.00023 0.00000
Cs12 -0.00032 -0.00709 -0.00828
Cs13 0.00139 0.00001 0.00252
Cs14 0.00118 0.00059 -0.00217
Cs15 -0.03022 0.00032 -0.00052

P1 moved by 0.00022 0.01500 -0.00002; energy -123985.946792
O1 -0.00080 -0.00206 -0.00031
O2 -0.00036 -0.00159 0.00052
O3 -0.00026 -0.00412 -0.00229
O4 -0.00057 -0.00188 -0.00271
O5 -0.00120 -0.00469 0.00860
O6 -0.00146 -0.00574 0.00011
O7 0.00068 -0.00496 -0.00169
O8 -0.05084 0.45572 0.01043
O9 0.00040 -0.00121 -0.00070
O10 0.00015 0.00010 0.00146
O11 0.04658 0.13859 0.09542
O12 -0.00076 -0.00434 -0.00039
O13 -0.00009 0.00015 -0.00114
O14 -0.00012 0.00033 -0.00022
O15 -0.05996 0.11097 -0.00024
O16 0.00076 0.00197 -0.00016
O17 -0.00074 0.00187 0.00060
O18 0.07221 0.16820 -0.12147
O19 0.00009 -0.00039 -0.00067
O20 -0.00198 -0.00590 0.00333
O21 0.00152 0.00486 -0.00427
O22 -0.00293 0.00285 -0.00156
O23 0.00802 -0.00595 0.00004
O24 -0.00366 0.00207 0.00369
Na1 0.00549 0.00717 -0.00469
Na2 0.00367 0.00410 0.00371
Na3 -0.01400 -0.00235 -0.01717
P1 -0.00357 -0.90518 0.02224
V1 0.00191 -0.00026 0.00118
V2 0.00110 0.00596 -0.00358
As1 0.00123 0.00424 0.00186
Nb1 0.00087 -0.00655 -0.00015
Nb2 0.00059 0.01139 -0.00006
Cs1 -0.00001 0.00057 0.00032
Cs2 0.01184 0.00202 -0.01255
Cs3 -0.00808 0.00055 0.01273
Cs4 0.00005 -0.00053 0.00028
Cs5 -0.00614 0.00505 0.00628
Cs6 -0.00027 0.00139 0.00055
Cs7 -0.00002 0.00101 -0.00081
Cs8 -0.00045 0.02530 -0.00066
Cs9 -0.00007 -0.00054 0.00086
Cs10 -0.00705 0.00739 -0.00789
Cs11 -0.00019 0.00048 0.00037
Cs12 0.00781 0.00209 0.01154
Cs13 -0.00027 -0.00122 -0.00200
Cs14 -0.00071 -0.00173 0.00124
Cs15 0.00164 -0.00518 0.00008

P1 moved by -0.00022 -0.01500 0.00002; energy -123985.947065
O1 -0.00046 0.00165 -0.00056
O2 0.00118 0.00145 -0.00027
O3 0.00071 0.00447 0.00246
O4 0.00048 0.00121 0.00157
O5 0.00131 0.00480 -0.00792
O6 0.00156 0.00553 -0.00005
O7 -0.00086 0.00513 0.00204
O8 0.04292 -0.40569 -0.00772
O9 0.00001 0.00085 -0.00008
O10 -0.00016 -0.00025 -0.00121
O11 -0.04737 -0.13735 -0.09741
O12 -0.00020 0.00486 -0.00101
O13 0.00007 0.00002 -0.00033
O14 -0.00015 -0.00060 0.00016
O15 0.05792 -0.10912 0.00132
O16 -0.00134 -0.00203 -0.00080
O17 0.00084 -0.00179 -0.00075
O18 -0.07606 -0.16878 0.12900
O19 -0.00030 0.00022 0.00045
O20 0.00196 0.00573 -0.00214
O21 -0.00140 -0.00485 0.00379
O22 0.00269 -0.00239 0.00182
O23 -0.00846 0.00632 0.00016
O24 0.00348 -0.00190 -0.00466
Na1 -0.00544 -0.00749 0.00502
Na2 -0.00332 -0.00372 -0.00457
Na3 0.01295 0.00202 0.01648
P1 0.01844 0.85225 -0.03006
V1 -0.00106 0.00007 -0.00109
V2 -0.00158 -0.00605 0.00315
As1 0.00110 -0.00266 0.00122
Nb1 -0.00040 0.00588 0.00212
Nb2 -0.00032 -0.01114 -0.00064
Cs1 -0.00016 -0.00046 0.00002
Cs2 -0.01197 -0.00173 0.01180
Cs3 0.00795 -0.00050 -0.01266
Cs4 -0.00007 0.00032 0.00009
Cs5 0.00598 -0.00506 -0.00713
Cs6 -0.00008 -0.00149 0.00002
Cs7 0.00024 -0.00084 0.00068
Cs8 0.00033 -0.02583 -0.00013
Cs9 0.00007 0.00036 -0.00024
Cs10 0.00737 -0.00732 0.00809
Cs11 0.00006 -0.00043 0.00034
Cs12 -0.00774 -0.00201 -0.01116
Cs13 0.00035 0.00108 0.00246
Cs14 0.00035 0.00163 -0.00089
Cs15 -0.00135 0.00569 -0.00073

P1 moved by 0.00408 0.00001 0.01444; energy -123985.946941
O1 -0.00094 0.00041 -0.00453
O2 0.00387 -0.00033 -0.00014
O3 0.00258 0.00336 0.00803
O4 -0.00018 -0.00036 -0.00418
O5 0.00084 0.00435 -0.00042
O6 -0.00119 0.00098 0.00490
O7 0.00214 -0.00792 -0.00572
O8 0.02909 -0.00228 0.09976
O9 0.00130 -0.00093 -0.00499
O10 -0.00129 -0.00112 -0.00641
O11 0.14136 0.09526 0.34145
O12 -0.00086 0.00350 -0.00492
O13 -0.00077 0.00136 -0.00955
O14 0.00106 0.00180 -0.00688
O15 0.12772 -0.01831 0.10002
O16 -0.00323 -0.00105 -0.00462
O17 -0.00008 0.00053 -0.00151
O18 -0.07916 -0.10294 0.27866
O19 -0.00063 -0.00206 -0.00224
O20 -0.00511 -0.00625 0.00786
O21 0.00021 -0.00129 -0.00226
O22 -0.00974 0.00053 -0.00773
O23 -0.00164 0.00183 0.00466
O24 0.00496 -0.00161 -0.00596
Na1 -0.00605 -0.00676 0.00281
Na2 0.01031 0.00769 0.00753
Na3 0.01414 -0.02035 0.00505
P1 -0.23030 0.03781 -0.83975
V1 0.00291 0.00159 0.00891
V2 -0.00395 0.00442 0.00568
As1 0.00134 0.00074 0.00868
Nb1 0.00101 0.00174 0.01048
Nb2 0.00260 0.00018 -0.01317
Cs1 -0.00042 0.00024 0.00373
Cs2 -0.00894 -0.00596 -0.00163
Cs3 -0.00526 0.00735 0.00172
Cs4 -0.00053 -0.00032 0.00369
Cs5 -0.00996 0.00508 -0.00005
Cs6 -0.00019 -0.00046 0.00227
Cs7 0.00084 -0.00004 0.00038
Cs8 -0.00148 0.00230 -0.00758
Cs9 0.00055 -0.00043 0.00421
Cs10 0.00926 -0.01078 0.00715
Cs11 0.00021 0.00034 0.00432
Cs12 0.00668 0.00941 0.00575
Cs13 0.00006 0.00003 0.00646
Cs14 -0.00135 -0.00160 0.00945
Cs15 0.00823 0.00039 -0.00931

P1 moved by -0.00408 -0.00001 -0.01444; energy -123985.946810
O1 -0.00031 -0.00082 0.00366
O2 -0.00307 0.00020 0.00037
O3 -0.00216 -0.00301 -0.00780
O4 0.00010 -0.00035 0.00305
O5 -0.00075 -0.00428 0.00104
O6 0.00134 -0.00120 -0.00481
O7 -0.00231 0.00809 0.00604
O8 -0.02870 -0.00175 -0.09918
O9 -0.00089 0.00057 0.00422
O10 0.00127 0.00096 0.00661
O11 -0.15880 -0.11107 -0.37668
O12 -0.00008 -0.00299 0.00359
O13 0.00075 -0.00118 0.00807
O14 -0.00133 -0.00207 0.00681
O15 -0.12668 0.01795 -0.10062
O16 0.00260 0.00098 0.00364
O17 0.00019 -0.00045 0.00134
O18 0.06891 0.09409 -0.26571
O19 0.00042 0.00193 0.00201
O20 0.00503 0.00607 -0.00669
O21 -0.00010 0.00128 0.00178
O22 0.00958 -0.00007 0.00804
O23 0.00117 -0.00148 -0.00447
O24 -0.00513 0.00180 0.00501
Na1 0.00608 0.00636 -0.00254
Na2 -0.01003 -0.00743 -0.00843
Na3 -0.01530 0.02036 -0.00566
P1 0.25695 -0.00941 0.86351
V1 -0.00210 -0.00182 -0.00883
V2 0.00349 -0.00450 -0.00606
As1 0.00097 0.00086 -0.00564
Nb1 -0.00051 -0.00239 -0.00850
Nb2 -0.00233 0.00008 0.01242
Cs1 0.00025 -0.00013 -0.00338
Cs2 0.00880 0.00630 0.00105
Cs3 0.00513 -0.00727 -0.00174
Cs4 0.00050 0.00012 -0.00332
Cs5 0.00979 -0.00515 -0.00071
Cs6 -0.00016 0.00036 -0.00170
Cs7 -0.00063 0.00022 -0.00049
Cs8 0.00136 -0.00263 0.00680
Cs9 -0.00055 0.00027 -0.00358
Cs10 -0.00892 0.01069 -0.00701
Cs11 -0.00034 -0.00029 -0.00361
Cs12 -0.00654 -0.00918 -0.00540
Cs13 0.00001 -0.00018 -0.00596
Cs14 0.00099 0.00150 -0.00915
Cs15 -0.00795 0.00010 0.00865

V1 moved by 0.01500 -0.00002 0.00001; energy -123985.947879
O1 0.00057 -0.00036 0.00055
O2 -0.00520 0.00188 -0.00009
O3 0.00021 0.00027 -0.00047
O4 0.00138 -0.00102 -0.00100
O5 -0.00441 -0.00253 0.00158
O6 0.00447 0.00011 0.00294
O7 -0.00494 0.00234 0.00023
O8 -0.00193 -0.00079 0.00042
O9 0.00306 -0.00039 -0.00266
O10 -0.00323 -0.00047 -0.00132
O11 -0.00485 0.00032 -0.00204
O12 -0.00026 0.00021 -0.00094
O13 -0.00415 0.00048 -0.00475
O14 0.11621 0.03997 -0.10385
O15 -0.00230 -0.00003 0.00220
O16 -0.00235 -0.00013 0.00040
O17 0.35200 -0.06164 -0.01072
O18 -0.00104 -0.00022 0.00043
O19 0.07997 -0.03757 0.00205
O20 0.00196 0.00169 -0.00120
O21 -0.00103 0.00013 -0.00045
O22 0.14688 0.05775 0.12074
O23 0.00166 -0.00358 -0.00268
O24 0.00061 -0.00017 -0.00162
Na1 0.00020 -0.00045 0.00027
Na2 0.00948 -0.01261 0.01097
Na3 0.00543 0.00360 0.00461
P1 0.00403 0.00096 0.00047
V1 -0.74665 0.00257 -0.00932
V2 0.00850 -0.00028 -0.00076
As1 -0.00095 0.00147 0.00257
Nb1 0.00236 -0.00055 0.00357
Nb2 -0.00503 0.00136 0.00061
Cs1 0.00609 0.01407 0.01113
Cs2 0.00146 -0.00627 -0.01038
Cs3 0.00009 0.00021 0.00033
Cs4 0.00067 -0.00723 0.01041
Cs5 0.00392 0.00948 -0.01109
Cs6 0.00055 -0.00010 0.00090
Cs7 -0.00342 0.00189 0.00016
Cs8 0.00130 -0.00034 -0.00067
Cs9 0.00362 0.00417 -0.00397
Cs10 0.00004 -0.00008 -0.00042
Cs11 0.00539 -0.00758 -0.00737
Cs12 -0.00006 0.00010 -0.00050
Cs13 -0.00148 -0.00056 -0.00049
Cs14 0.03266 0.00054 -0.00094
Cs15 -0.00149 -0.00059 0.00220

V1 moved by -0.01500 0.00002 -0.00001; energy -123985.947699
O1 -0.00184 -0.00005 -0.00142
O2 0.00600 -0.00205 0.00034
O3 0.00024 0.00009 0.00067
O4 -0.00148 0.00035 -0.00013
O5 0.00458 0.00258 -0.00099
O6 -0.00440 -0.00032 -0.00292
O7 0.00482 -0.00211 0.00010
O8 0.00196 0.00070 0.00039
O9 -0.00269 0.00004 0.00191
O10 0.00327 0.00030 0.00161
O11 0.00533 -0.00013 0.00255
O12 -0.00070 0.00029 -0.00042
O13 0.00416 -0.00030 0.00342
O14 -0.11756 -0.03781 0.09985
O15 0.00244 0.00015 -0.00116
O16 0.00182 0.00008 -0.00136
O17 -0.38433 0.06973 0.01200
O18 0.00109 0.00049 0.00035
O19 -0.08190 0.03768 -0.00202
O20 -0.00202 -0.00189 0.00247
O21 0.00116 -0.00016 -0.00003
O22 -0.14557 -0.05342 -0.11340
O23 -0.00215 0.00397 0.00293
O24 -0.00078 0.00035 0.00064
Na1 -0.00007 0.00015 -0.00003
Na2 -0.00916 0.01277 -0.01160
Na3 -0.00631 -0.00391 -0.00504
P1 -0.00456 -0.00189 -0.00232
V1 0.78106 -0.01715 0.00442
V2 -0.00904 0.00020 0.00033
As1 0.00329 0.00011 0.00048
Nb1 -0.00194 -0.00008 -0.00168
Nb2 0.00537 -0.00111 -0.00137
Cs1 -0.00621 -0.01420 -0.01097
Cs2 -0.00168 0.00671 0.00997
Cs3 -0.00015 -0.00018 -0.00034
Cs4 -0.00066 0.00719 -0.01025
Cs5 -0.00410 -0.00967 0.01051
Cs6 -0.00091 0.00000 -0.00033
Cs7 0.00363 -0.00166 -0.00031
Cs8 -0.00143 -0.00001 -0.00009
Cs9 -0.00367 -0.00435 0.00459
Cs10 0.00018 0.00017 0.00050
Cs11 -0.00557 0.00755 0.00802
Cs12 0.00007 -0.00004 0.00078
Cs13 0.00158 0.00041 0.00098
Cs14 -0.03290 -0.00061 0.00128
Cs15 0.00175 0.00108 -0.00287

V1 moved by 0.00022 0.01500 -0.00002; energy -123985.948152
O1 -0.00068 -0.00215 -0.00127
O2 0.00011 -0.00481 0.00061
O3 0.00041 0.00045 0.00101
O4 -0.00011 -0.00270 0.00033
O5 -0.00198 -0.00506 0.00291
O6 -0.00092 -0.00115 0.00024
O7 0.00581 -0.00605 0.00038
O8 -0.00008 0.00009 -0.00031
O9 0.00053 -0.00262 -0.00369
O10 -0.00044 -0.00374 -0.00210
O11 -0.00237 0.00223 -0.00122
O12 -0.00040 -0.00007 -0.00135
O13 -0.00048 0.00456 -0.00230
O14 0.04186 0.10898 -0.09871
O15 -0.00073 0.00138 0.00077
O16 -0.00093 0.00106 -0.00033
O17 -0.05779 0.08423 0.00157
O18 -0.00017 0.00045 -0.00004
O19 -0.03803 0.36376 -0.00738
O20 -0.00063 -0.00452 0.00925
O21 0.00004 0.00072 0.00052
O22 0.06076 0.11712 0.09657
O23 0.00060 -0.00460 -0.00220
O24 0.00036 0.00033 -0.00100
Na1 0.00000 -0.00068 0.00011
Na2 -0.01295 -0.00310 -0.01542
Na3 0.00308 0.00333 0.00343
P1 0.00105 -0.00066 0.00043
V1 -0.00683 -0.70876 0.00874
V2 -0.00011 0.00947 -0.00047
As1 0.00065 0.00431 0.00350
Nb1 0.00040 -0.00217 0.00219
Nb2 0.00127 0.00592 -0.00354
Cs1 0.01457 0.00461 0.01166
Cs2 -0.00542 0.00440 0.00604
Cs3 -0.00008 0.00043 0.00003
Cs4 -0.00678 0.00683 -0.00702
Cs5 0.01012 0.00054 -0.00983
Cs6 -0.00019 0.00074 0.00082
Cs7 -0.00021 0.02692 -0.00055
Cs8 -0.00018 0.00052 -0.00100
Cs9 0.00378 0.00491 -0.00414
Cs10 0.00018 -0.00035 0.00004
Cs11 -0.00813 0.00220 0.01261
Cs12 0.00005 0.00035 0.00011
Cs13 -0.00051 -0.00167 -0.00048
Cs14 0.00190 -0.00432 -0.00039
Cs15 -0.00038 -0.00156 0.00092

V1 moved by -0.00022 -0.01500 0.00002; energy -123985.947958
O1 -0.00058 0.00176 0.00042
O2 0.00082 0.00471 -0.00037
O3 0.00002 -0.00011 -0.00086
O4 0.00002 0.00204 -0.00146
O5 0.00204 0.00528 -0.00233
O6 0.00113 0.00094 -0.00017
O7 -0.00610 0.00623 -0.00006
O8 0.00009 -0.00015 0.00116
O9 -0.00013 0.00229 0.00299
O10 0.00041 0.00364 0.00239
O11 0.00290 -0.00208 0.00189
O12 -0.00057 0.00057 0.00001
O13 0.00047 -0.00445 0.00082
O14 -0.04023 -0.11095 0.09529
O15 0.00089 -0.00127 0.00032
O16 0.00037 -0.00112 -0.00063
O17 0.05725 -0.08625 -0.00159
O18 0.00020 -0.00019 0.00089
O19 0.04315 -0.39837 0.00798
O20 0.00060 0.00439 -0.00828
O21 0.00008 -0.00070 -0.00101
O22 -0.05830 -0.11797 -0.09260
O23 -0.00108 0.00500 0.00237
O24 -0.00052 -0.00016 0.00000
Na1 0.00014 0.00040 0.00014
Na2 0.01367 0.00359 0.01495
Na3 -0.00385 -0.00378 -0.00390
P1 -0.00159 -0.00033 -0.00243
V1 -0.00166 0.74805 -0.00988
V2 -0.00040 -0.00966 0.00005
As1 0.00170 -0.00277 -0.00048
Nb1 0.00005 0.00151 -0.00020
Nb2 -0.00108 -0.00574 0.00294
Cs1 -0.01498 -0.00445 -0.01152
Cs2 0.00514 -0.00418 -0.00664
Cs3 0.00003 -0.00041 -0.00003
Cs4 0.00667 -0.00706 0.00730
Cs5 -0.01049 -0.00044 0.00920
Cs6 -0.00017 -0.00084 -0.00026
Cs7 0.00046 -0.02677 0.00049
Cs8 0.00008 -0.00087 0.00024
Cs9 -0.00381 -0.00515 0.00478
Cs10 0.00004 0.00045 0.00004
Cs11 0.00819 -0.00214 -0.01215
Cs12 -0.00005 -0.00030 0.00016
Cs13 0.00060 0.00154 0.00097
Cs14 -0.00225 0.00422 0.00073
Cs15 0.00064 0.00207 -0.00160

V1 moved by 0.00408 0.00001 0.01444; energy -123985.947717
O1 -0.00084 0.00120 -0.00408
O2 -0.00018 0.00012 0.00416
O3 -0.00122 -0.00070 -0.00658
O4 -0.00059 0.00126 -0.00476
O5 -0.00572 -0.00647 0.00618
O6 0.00334 0.00000 -0.00106
O7 -0.00215 0.00273 0.00412
O8 -0.00083 -0.00141 -0.00312
O9 0.00052 -0.00106 -0.00304
O10 0.00176 0.00238 0.01100
O11 -0.00615 0.00033 -0.00623
O12 -0.00139 0.00102 -0.00532
O13 -0.00145 0.00000 -0.00337
O14 -0.05975 -0.07525 0.27513
O15 -0.00071 0.00010 -0.00248
O16 0.00152 -0.00066 -0.00403
O17 0.08719 -0.01488 0.07197
O18 0.00022 0.00108 -0.00500
O19 0.02427 -0.01144 0.07538
O20 0.00088 0.00494 -0.00156
O21 0.00096 -0.00014 -0.00368
O22 0.15898 0.10694 0.29447
O23 0.00120 -0.00642 -0.00587
O24 0.00077 -0.00160 -0.00650
Na1 0.00083 -0.00032 0.00326
Na2 0.01509 -0.01812 0.00654
Na3 0.00872 0.00667 0.00766
P1 0.00144 0.00103 0.00817
V1 -0.22493 -0.00135 -0.74249
V2 0.00288 0.00040 -0.01238
As1 0.00173 -0.00081 0.00767
Nb1 -0.00193 0.00140 0.00784
Nb2 -0.00316 0.00303 0.00671
Cs1 0.01057 0.01274 0.00281
Cs2 -0.00741 0.00469 0.00105
Cs3 0.00027 0.00017 0.00414
Cs4 0.00895 -0.00970 0.00496
Cs5 -0.00825 -0.00521 0.00017
Cs6 -0.00026 -0.00040 0.00259
Cs7 -0.00128 0.00374 -0.00577
Cs8 0.00064 -0.00037 0.00073
Cs9 -0.00598 -0.00721 0.00526
Cs10 -0.00037 -0.00017 0.00367
Cs11 -0.00698 0.00839 0.00199
Cs12 -0.00009 0.00020 0.00397
Cs13 0.00109 0.00091 0.00623
Cs14 0.00855 -0.00046 -0.00921
Cs15 -0.00071 -0.00124 0.00877

V1 moved by -0.00408 -0.00001 -0.01444; energy -123985.947774
O1 -0.00043 -0.00162 0.00320
O2 0.00095 -0.00024 -0.00392
O3 0.00166 0.00106 0.00676
O4 0.00050 -0.00199 0.00363
O5 0.00578 0.00654 -0.00549
O6 -0.00312 -0.00022 0.00117
O7 0.00202 -0.00258 -0.00376
O8 0.00080 0.00131 0.00395
O9 -0.00010 0.00070 0.00223
O10 -0.00178 -0.00255 -0.01083
O11 0.00648 -0.00013 0.00678
O12 0.00043 -0.00052 0.00396
O13 0.00143 0.00021 0.00183
O14 0.06847 0.08280 -0.29016
O15 0.00082 0.00002 0.00358
O16 -0.00214 0.00061 0.00308
O17 -0.08771 0.01642 -0.07110
O18 -0.00020 -0.00082 0.00583
O19 -0.02348 0.01274 -0.07537
O20 -0.00092 -0.00505 0.00283
O21 -0.00084 0.00014 0.00319
O22 -0.14514 -0.09520 -0.27444
O23 -0.00162 0.00663 0.00601
O24 -0.00089 0.00176 0.00546
Na1 -0.00068 0.00000 -0.00302
Na2 -0.01437 0.01802 -0.00731
Na3 -0.00931 -0.00684 -0.00802
P1 -0.00188 -0.00194 -0.01005
V1 0.20200 -0.02074 0.73648
V2 -0.00332 -0.00043 0.01199
As1 0.00061 0.00243 -0.00458
Nb1 0.00238 -0.00204 -0.00579
Nb2 0.00334 -0.00271 -0.00744
Cs1 -0.01083 -0.01274 -0.00238
Cs2 0.00710 -0.00434 -0.00173
Cs3 -0.00032 -0.00013 -0.00414
Cs4 -0.00912 0.00967 -0.00459
Cs5 0.00799 0.00518 -0.00105
Cs6 -0.00010 0.00030 -0.00200
Cs7 0.00146 -0.00342 0.00559
Cs8 -0.00073 0.00002 -0.00152
Cs9 0.00606 0.00713 -0.00466
Cs10 0.00060 0.00025 -0.00359
Cs11 0.00694 -0.00844 -0.00122
Cs12 0.00009 -0.00013 -0.00370
Cs13 -0.00102 -0.00108 -0.00582
Cs14 -0.00878 0.00033 0.00952
Cs15 0.00093 0.00169 -0.00931

V2 moved by 0.01500 -0.00002 0.00001; energy -123985.947859
O1 -0.00207 -0.00027 -0.00126
O2 0.40318 -0.02421 0.03293
O3 -0.00043 0.00005 -0.00038
O4 -0.00128 -0.00038 0.00003
O5 0.12669 0.08217 -0.08043
O6 -0.00245 -0.00041 -0.00367
O7 0.10022 -0.08288 -0.01695
O8 0.00213 -0.00150 0.00218
O9 -0.00201 0.00038 0.00205
O10 0.08917 0.01459 0.06649
O11 0.00244 0.00027 0.00309
O12 -0.00060 0.00026 0.00035
O13 0.00374 -0.00127 0.00044
O14 -0.00308 -0.00080 0.00145
O15 0.00390 -0.00001 -0.00183
O16 0.00032 0.00005 -0.00104
O17 -0.00499 0.00303 0.00050
O18 0.00078 0.00014 0.00117
O19 -0.00565 0.00045 -0.00031
O20 -0.00387 -0.00052 0.00213
O21 0.00088 -0.00053 -0.00021
O22 -0.00451 -0.00162 -0.00177
O23 -0.00269 0.00069 0.00077
O24 -0.00013 0.00030 -0.00036
Na1 0.00029 -0.00035 -0.00023
Na2 0.00488 -0.00398 -0.00361
Na3 0.00344 0.00378 -0.00446
P1 -0.00596 0.00094 -0.00327
V1 0.00922 -0.00008 0.00075
V2 -0.76075 0.00289 -0.00502
As1 0.00334 0.00056 -0.00009
Nb1 -0.00106 -0.00003 0.00016
Nb2 0.00611 0.00040 0.00043
Cs1 0.00330 0.01343 -0.01184
Cs2 0.00012 -0.01051 0.01145
Cs3 0.00015 0.00012 -0.00048
Cs4 0.00192 -0.00572 -0.00942
Cs5 0.00156 0.01297 0.00957
Cs6 -0.00098 -0.00036 0.00073
Cs7 0.03419 -0.00037 0.00020
Cs8 -0.00351 -0.00122 -0.00390
Cs9 0.00312 0.00263 0.00453
Cs10 -0.00008 -0.00010 0.00036
Cs11 0.00401 -0.00482 0.00665
Cs12 -0.00016 0.00014 0.00050
Cs13 0.00085 0.00000 -0.00019
Cs14 -0.00491 0.00161 0.00198
Cs15 0.00128 0.00016 -0.00013

V2 moved by -0.01500 0.00002 -0.00001; energy -123985.948063
O1 0.00079 -0.00013 0.00039
O2 -0.36726 0.02131 -0.02887
O3 0.00085 0.00029 0.00051
O4 0.00117 -0.00030 -0.00116
O5 -0.12633 -0.08625 0.08537
O6 0.00261 0.00019 0.00367
O7 -0.09876 0.08548 0.01822
O8 -0.00209 0.00140 -0.00130
O9 0.00239 -0.00073 -0.00277
O10 -0.08698 -0.01536 -0.06723
O11 -0.00194 -0.00007 -0.00241
O12 -0.00036 0.00024 -0.00169
O13 -0.00371 0.00142 -0.00191
O14 0.00274 0.00051 -0.00142
O15 -0.00368 0.00013 0.00287
O16 -0.00090 -0.00011 0.00008
O17 0.00511 -0.00290 -0.00064
O18 -0.00074 0.00012 -0.00032
O19 0.00540 -0.00074 0.00012
O20 0.00379 0.00034 -0.00104
O21 -0.00076 0.00051 -0.00028
O22 0.00423 0.00212 0.00203
O23 0.00219 -0.00033 -0.00061
O24 -0.00001 -0.00012 -0.00065
Na1 -0.00014 0.00004 0.00047
Na2 -0.00437 0.00438 0.00282
Na3 -0.00416 -0.00416 0.00400
P1 0.00534 -0.00188 0.00128
V1 -0.00832 -0.00008 -0.00072
V2 0.72110 0.00207 -0.00353
As1 -0.00097 0.00102 0.00311
Nb1 0.00151 -0.00061 0.00183
Nb2 -0.00582 -0.00015 -0.00103
Cs1 -0.00356 -0.01314 0.01199
Cs2 -0.00039 0.01058 -0.01184
Cs3 -0.00019 -0.00009 0.00047
Cs4 -0.00196 0.00539 0.00958
Cs5 -0.00186 -0.01274 -0.01014
Cs6 0.00061 0.00024 -0.00013
Cs7 -0.03406 0.00055 -0.00029
Cs8 0.00339 0.00087 0.00308
Cs9 -0.00304 -0.00275 -0.00388
Cs10 0.00029 0.00019 -0.00028
Cs11 -0.00409 0.00490 -0.00601
Cs12 0.00016 -0.00008 -0.00022
Cs13 -0.00076 -0.00015 0.00065
Cs14 0.00454 -0.00170 -0.00164
Cs15 -0.00101 0.00033 -0.00051

V2 moved by 0.00022 0.01500 -0.00002; energy -123985.947878
O1 -0.00101 0.00096 0.00007
O2 -0.01521 0.07629 -0.00048
O3 0.00008 0.00030 -0.00011
O4 0.00000 0.00063 -0.00098
O5 0.08086 0.19429 -0.11873
O6 0.00031 0.00187 -0.00022
O7 -0.08947 0.35303 0.05854
O8 0.00019 -0.00484 0.00214
O9 -0.00046 0.00192 0.00179
O10 0.01548 0.08976 0.06616
O11 -0.00066 -0.00648 -0.00490
O12 -0.00044 0.00045 0.00000
O13 0.00047 -0.00253 0.00091
O14 -0.00112 -0.00265 0.00167
O15 0.00007 -0.00212 -0.00066
O16 -0.00034 -0.00067 -0.00033
O17 0.00201 -0.00452 -0.00022
O18 -0.00011 -0.00049 -0.00056
O19 0.00454 -0.00684 0.00077
O20 0.00157 0.00427 -0.00310
O21 -0.00006 -0.00137 -0.00074
O22 -0.00254 -0.00486 -0.00203
O23 -0.00214 0.00272 0.00287
O24 -0.00012 0.00021 -0.00037
Na1 0.00013 -0.00035 0.00002
Na2 -0.00925 0.00737 0.00648
Na3 0.00430 0.00706 -0.00597
P1 0.00070 0.00557 0.00342
V1 0.00031 0.00949 0.00051
V2 -0.00216 -0.75585 -0.00288
As1 0.00151 -0.00093 0.00033
Nb1 0.00016 0.00138 0.00000
Nb2 0.00065 -0.00523 0.00034
Cs1 0.01141 0.00566 -0.01142
Cs2 -0.00942 0.00711 -0.00916
Cs3 0.00002 0.00010 -0.00035
Cs4 -0.00530 0.00305 0.00587
Cs5 0.01360 0.00730 0.01045
Cs6 -0.00045 -0.00072 0.00067
Cs7 0.00315 -0.00756 0.00032
Cs8 -0.00073 -0.00617 0.00143
Cs9 0.00298 0.00222 0.00424
Cs10 0.00007 -0.00012 0.00011
Cs11 -0.00456 0.00136 -0.00880
Cs12 -0.00005 0.00008 -0.00014
Cs13 0.00006 0.00059 -0.00015
Cs14 0.00084 0.02794 0.00305
Cs15 0.00011 0.00138 0.00018

V2 moved by -0.00022 -0.01500 0.00002; energy -123985.947994
O1 -0.00026 -0.00135 -0.00094
O2 0.01502 -0.07525 0.00148
O3 0.00036 0.00005 0.00027
O4 -0.00010 -0.00131 -0.00017
O5 -0.08802 -0.20081 0.12949
O6 -0.00014 -0.00207 0.00030
O7 0.07931 -0.32552 -0.05164
O8 -0.00019 0.00472 -0.00135
O9 0.00086 -0.00225 -0.00255
O10 -0.01684 -0.08842 -0.06663
O11 0.00109 0.00660 0.00532
O12 -0.00052 0.00005 -0.00136
O13 -0.00051 0.00270 -0.00231
O14 0.00085 0.00232 -0.00162
O15 0.00002 0.00222 0.00171
O16 -0.00022 0.00060 -0.00064
O17 -0.00197 0.00457 0.00008
O18 0.00015 0.00076 0.00132
O19 -0.00467 0.00670 -0.00096
O20 -0.00159 -0.00435 0.00425
O21 0.00018 0.00133 0.00024
O22 0.00242 0.00528 0.00234
O23 0.00167 -0.00237 -0.00266
O24 -0.00003 -0.00003 -0.00064
Na1 0.00000 0.00005 0.00024
Na2 0.00936 -0.00690 -0.00708
Na3 -0.00520 -0.00741 0.00559
P1 -0.00113 -0.00648 -0.00518
V1 0.00050 -0.00965 -0.00052
V2 0.02119 0.73253 -0.01443
As1 0.00083 0.00250 0.00275
Nb1 0.00027 -0.00199 0.00196
Nb2 -0.00043 0.00545 -0.00105
Cs1 -0.01145 -0.00564 0.01162
Cs2 0.00934 -0.00679 0.00863
Cs3 -0.00008 -0.00006 0.00037
Cs4 0.00530 -0.00319 -0.00555
Cs5 -0.01357 -0.00730 -0.01102
Cs6 0.00008 0.00060 -0.00007
Cs7 -0.00303 0.00771 -0.00049
Cs8 0.00064 0.00578 -0.00215
Cs9 -0.00296 -0.00233 -0.00362
Cs10 0.00016 0.00020 -0.00002
Cs11 0.00433 -0.00135 0.00932
Cs12 0.00006 -0.00002 0.00043
Cs13 0.00002 -0.00073 0.00062
Cs14 -0.00121 -0.02820 -0.00278
Cs15 0.00013 -0.00088 -0.00082

V2 moved by 0.00408 0.00001 0.01444; energy -123985.947930
O1 -0.00270 0.00084 -0.00482
O2 0.13623 -0.00784 0.08475
O3 -0.00054 -0.00107 -0.00734
O4 -0.00181 0.00050 -0.00478
O5 -0.04529 -0.09665 0.16669
O6 -0.00371 -0.00055 -0.00409
O7 0.00936 0.03035 0.07847
O8 0.00022 0.00229 -0.00384
O9 0.00014 0.00011 -0.00249
O10 0.08251 0.06142 0.35489
O11 0.00065 0.00016 -0.00138
O12 -0.00147 0.00137 -0.00620
O13 0.00098 0.00013 -0.00171
O14 -0.00408 -0.00385 0.01018
O15 0.00000 0.00090 -0.00271
O16 -0.00019 -0.00107 -0.00400
O17 -0.00217 0.00127 0.00495
O18 0.00114 0.00112 -0.00364
O19 -0.00065 -0.00037 0.00436
O20 0.00133 -0.00034 -0.00032
O21 0.00114 -0.00212 -0.00413
O22 0.00366 0.00412 0.00605
O23 0.00071 -0.00010 -0.00240
O24 0.00158 -0.00080 -0.00482
Na1 -0.00039 0.00006 0.00321
Na2 -0.00182 0.00237 -0.00145
Na3 -0.00451 -0.00521 0.00350
P1 -0.00073 -0.00335 0.00393
V1 0.00228 -0.00038 -0.01172
V2 -0.19736 0.01163 -0.71231
As1 0.00381 -0.00089 0.00799
Nb1 -0.00171 0.00231 0.00647
Nb2 0.00210 0.00160 0.00622
Cs1 -0.00926 -0.00697 -0.00226
Cs2 0.00963 -0.01176 0.00827
Cs3 -0.00061 0.00000 0.00404
Cs4 -0.00874 0.00571 0.00028
Cs5 0.00857 0.01211 0.00493
Cs6 -0.00127 -0.00104 0.00591
Cs7 0.00668 0.00082 -0.00713
Cs8 -0.00164 0.00297 0.01333
Cs9 0.00885 0.00760 0.00803
Cs10 0.00047 0.00003 0.00392
Cs11 0.00761 -0.01028 0.00354
Cs12 0.00051 0.00004 0.00452
Cs13 0.00059 0.00022 0.00186
Cs14 -0.00039 0.00250 -0.00817
Cs15 0.00029 0.00014 0.00145

V2 moved by -0.00408 -0.00001 -0.01444; energy -123985.947765
O1 0.00149 -0.00128 0.00401
O2 -0.13160 0.00664 -0.08680
O3 0.00100 0.00144 0.00761
O4 0.00175 -0.00121 0.00368
O5 0.04095 0.09066 -0.16347
O6 0.00382 0.00033 0.00416
O7 -0.01014 -0.03072 -0.07993
O8 -0.00022 -0.00232 0.00470
O9 0.00029 -0.00049 0.00169
O10 -0.08982 -0.06989 -0.38661
O11 -0.00016 0.00004 0.00209
O12 0.00052 -0.00089 0.00487
O13 -0.00104 0.00007 0.00016
O14 0.00388 0.00365 -0.01043
O15 0.00014 -0.00078 0.00383
O16 -0.00040 0.00103 0.00308
O17 0.00230 -0.00120 -0.00513
O18 -0.00111 -0.00087 0.00452
O19 0.00038 0.00028 -0.00464
O20 -0.00142 0.00014 0.00160
O21 -0.00105 0.00218 0.00370
O22 -0.00395 -0.00371 -0.00579
O23 -0.00118 0.00048 0.00264
O24 -0.00175 0.00097 0.00385
Na1 0.00052 -0.00036 -0.00299
Na2 0.00228 -0.00204 0.00054
Na3 0.00368 0.00482 -0.00403
P1 0.00020 0.00236 -0.00599
V1 -0.00146 0.00011 0.01195
V2 0.20534 0.00437 0.74524
As1 -0.00154 0.00251 -0.00495
Nb1 0.00220 -0.00303 -0.00449
Nb2 -0.00182 -0.00134 -0.00705
Cs1 0.00914 0.00714 0.00276
Cs2 -0.00971 0.01185 -0.00886
Cs3 0.00055 0.00002 -0.00408
Cs4 0.00887 -0.00604 0.00012
Cs5 -0.00873 -0.01198 -0.00572
Cs6 0.00095 0.00096 -0.00543
Cs7 -0.00646 -0.00061 0.00704
Cs8 0.00148 -0.00328 -0.01396
Cs9 -0.00900 -0.00791 -0.00752
Cs10 -0.00024 0.00007 -0.00388
Cs11 -0.00792 0.01058 -0.00286
Cs12 -0.00051 0.00001 -0.00428
Cs13 -0.00053 -0.00038 -0.00139
Cs14 0.00004 -0.00266 0.00860
Cs15 -0.00004 0.00034 -0.00214

As1 moved by 0.01500 -0.00002 0.00001; energy -123985.948065
O1 0.39494 0.05652 0.01403
O2 -0.00171 -0.00028 0.00104
O3 -0.00336 0.00048 -0.00075
O4 0.07390 0.05689 -0.00500
O5 0.00032 0.00005 -0.00052
O6 -0.00125 0.00021 0.00171
O7 -0.00086 0.00016 -0.00030
O8 0.00215 -0.00064 -0.00010
O9 0.12793 -0.06662 -0.10830
O10 -0.00327 -0.00053 -0.00324
O11 0.00099 0.00031 -0.00008
O12 0.09956 -0.03835 0.09697
O13 -0.00367 0.00096 -0.00236
O14 0.00387 0.00112 -0.00234
O15 0.00306 -0.00092 0.00291
O16 -0.00319 -0.00352 -0.00070
O17 0.00171 -0.00025 0.00100
O18 0.00228 0.00119 -0.00163
O19 0.00157 0.00049 -0.00020
O20 -0.00047 -0.00001 0.00069
O21 -0.00585 0.00126 0.00023
O22 -0.00010 0.00007 -0.00004
O23 -0.00112 0.00049 -0.00034
O24 -0.00462 0.00214 0.00125
Na1 0.00444 -0.00431 0.00449
Na2 0.00020 0.00002 -0.00006
Na3 -0.00040 0.00004 0.00005
P1 -0.00522 -0.00034 0.00063
V1 -0.00171 -0.00060 0.00123
V2 0.00191 0.00027 0.00200
As1 -0.73489 -0.00116 -0.00106
Nb1 0.00903 -0.00210 0.00008
Nb2 0.00329 -0.00022 -0.00050
Cs1 0.00401 -0.00347 -0.00575
Cs2 -0.00010 0.00034 -0.00075
Cs3 0.00504 0.00669 0.00712
Cs4 0.00363 0.00424 -0.00507
Cs5 -0.00013 -0.00021 -0.00093
Cs6 0.02955 0.00031 0.00070
Cs7 -0.00066 0.00031 -0.00040
Cs8 -0.00075 0.00002 0.00133
Cs9 0.00360 -0.01486 0.01379
Cs10 0.00015 0.00777 -0.01132
Cs11 -0.00072 0.00524 0.00951
Cs12 0.00006 -0.00831 -0.00970
Cs13 -0.00510 -0.00113 0.00033
Cs14 0.00078 -0.00010 0.00074
Cs15 0.00117 0.00041 -0.00033

As1 moved by -0.01500 0.00002 -0.00001; energy -123985.948226
O1 -0.35824 -0.04983 -0.01292
O2 0.00252 0.00015 -0.00080
O3 0.00381 -0.00012 0.00100
O4 -0.07275 -0.05649 0.00384
O5 -0.00021 0.00008 0.00112
O6 0.00142 -0.00042 -0.00163
O7 0.00068 0.00000 0.00063
O8 -0.00214 0.00056 0.00094
O9 -0.12810 0.06952 0.11281
O10 0.00324 0.00037 0.00343
O11 -0.00052 -0.00013 0.00069
O12 -0.09952 0.03981 -0.10079
O13 0.00363 -0.00078 0.00085
O14 -0.00412 -0.00138 0.00226
O15 -0.00291 0.00103 -0.00182
O16 0.00264 0.00346 -0.00025
O17 -0.00160 0.00034 -0.00117
O18 -0.00225 -0.00092 0.00246
O19 -0.00178 -0.00063 -0.00002
O20 0.00041 -0.00015 0.00051
O21 0.00597 -0.00118 -0.00070
O22 -0.00012 0.00038 0.00033
O23 0.00065 -0.00012 0.00055
O24 0.00445 -0.00199 -0.00223
Na1 -0.00429 0.00407 -0.00431
Na2 0.00020 0.00035 -0.00074
Na3 -0.00040 -0.00039 -0.00053
P1 0.00468 -0.00062 -0.00257
V1 0.00253 0.00038 -0.00114
V2 -0.00239 -0.00036 -0.00236
As1 0.69789 -0.00958 -0.00061
Nb1 -0.00858 0.00140 0.00191
Nb2 -0.00304 0.00046 -0.00025
Cs1 -0.00419 0.00359 0.00613
Cs2 -0.00012 -0.00005 0.00013
Cs3 -0.00509 -0.00672 -0.00721
Cs4 -0.00365 -0.00447 0.00549
Cs5 -0.00010 0.00020 0.00017
Cs6 -0.03018 -0.00038 -0.00015
Cs7 0.00088 -0.00013 0.00028
Cs8 0.00064 -0.00037 -0.00210
Cs9 -0.00362 0.01459 -0.01304
Cs10 0.00005 -0.00763 0.01134
Cs11 0.00058 -0.00516 -0.00876
Cs12 -0.00009 0.00831 0.00988
Cs13 0.00519 0.00094 0.00013
Cs14 -0.00114 0.00000 -0.00038
Cs15 -0.00091 0.00008 -0.00033

As1 moved by 0.00022 0.01500 -0.00002; energy -123985.948303
O1 0.05722 0.07146 0.00279
O2 0.00083 0.00123 0.00004
O3 0.00204 0.00263 0.00311
O4 0.05505 0.34894 -0.01777
O5 -0.00014 0.00032 0.00073
O6 -0.00027 0.00161 0.00008
O7 -0.00037 0.00145 -0.00021
O8 0.00047 -0.00186 -0.00150
O9 -0.06710 0.13308 0.11568
O10 0.00089 0.00394 0.00258
O11 0.00014 -0.00079 0.00012
O12 -0.03869 0.09950 -0.09839
O13 0.00065 -0.00391 0.00143
O14 -0.00075 -0.00373 0.00336
O15 0.00044 -0.00194 0.00090
O16 0.00046 -0.00608 -0.00081
O17 -0.00008 -0.00157 0.00007
O18 0.00022 -0.00298 0.00111
O19 -0.00001 -0.00324 -0.00149
O20 0.00023 -0.00032 0.00066
O21 -0.00346 -0.00340 -0.00023
O22 -0.00013 0.00012 0.00020
O23 -0.00119 0.00299 -0.00168
O24 0.00188 -0.00444 -0.00179
Na1 -0.00420 0.00500 -0.00466
Na2 0.00019 0.00048 -0.00033
Na3 -0.00039 -0.00032 0.00007
P1 -0.00039 0.00298 -0.00102
V1 0.00106 0.00340 -0.00181
V2 -0.00044 -0.00176 -0.00186
As1 0.00020 -0.68991 -0.00259
Nb1 -0.00106 0.00891 0.00109
Nb2 -0.00010 -0.00357 -0.00206
Cs1 -0.00360 0.00326 0.00569
Cs2 -0.00010 -0.00003 -0.00002
Cs3 0.00692 0.00095 0.01183
Cs4 0.00461 -0.00033 -0.00775
Cs5 -0.00007 0.00025 -0.00022
Cs6 -0.00143 -0.00546 -0.00015
Cs7 0.00033 -0.00083 0.00037
Cs8 -0.00006 -0.00114 -0.00201
Cs9 -0.01443 0.00317 -0.01248
Cs10 0.00664 0.00603 -0.00776
Cs11 0.00467 0.00377 0.00637
Cs12 -0.00763 0.00230 0.01098
Cs13 0.00094 0.02734 -0.00033
Cs14 -0.00021 0.00100 -0.00025
Cs15 0.00028 0.00154 -0.00004

As1 moved by -0.00022 -0.01500 0.00002; energy -123985.948086
O1 -0.05967 -0.07313 -0.00367
O2 -0.00002 -0.00137 0.00020
O3 -0.00162 -0.00228 -0.00293
O4 -0.06278 -0.38675 0.01916
O5 0.00025 -0.00020 -0.00012
O6 0.00043 -0.00182 0.00000
O7 0.00019 -0.00128 0.00053
O8 -0.00046 0.00178 0.00236
O9 0.06413 -0.13257 -0.11082
O10 -0.00092 -0.00411 -0.00238
O11 0.00033 0.00097 0.00050
O12 0.03680 -0.10004 0.09480
O13 -0.00068 0.00411 -0.00295
O14 0.00049 0.00347 -0.00346
O15 -0.00030 0.00206 0.00019
O16 -0.00110 0.00601 -0.00014
O17 0.00020 0.00166 -0.00023
O18 -0.00019 0.00324 -0.00025
O19 -0.00019 0.00310 0.00127
O20 -0.00028 0.00017 0.00052
O21 0.00358 0.00338 -0.00025
O22 -0.00009 0.00032 0.00008
O23 0.00073 -0.00265 0.00189
O24 -0.00201 0.00462 0.00081
Na1 0.00428 -0.00529 0.00483
Na2 0.00020 -0.00011 -0.00047
Na3 -0.00041 -0.00003 -0.00056
P1 -0.00012 -0.00393 -0.00095
V1 -0.00025 -0.00363 0.00192
V2 -0.00004 0.00166 0.00149
As1 0.01518 0.72981 -0.00017
Nb1 0.00156 -0.00956 0.00092
Nb2 0.00036 0.00382 0.00135
Cs1 0.00340 -0.00315 -0.00531
Cs2 -0.00012 0.00032 -0.00061
Cs3 -0.00703 -0.00091 -0.01190
Cs4 -0.00467 0.00013 0.00816
Cs5 -0.00015 -0.00026 -0.00054
Cs6 0.00113 0.00535 0.00071
Cs7 -0.00012 0.00100 -0.00050
Cs8 -0.00005 0.00079 0.00124
Cs9 0.01453 -0.00332 0.01322
Cs10 -0.00635 -0.00595 0.00774
Cs11 -0.00477 -0.00374 -0.00560
Cs12 0.00769 -0.00223 -0.01082
Cs13 -0.00088 -0.02725 0.00080
Cs14 -0.00014 -0.00110 0.00060
Cs15 -0.00003 -0.00105 -0.00062

As1 moved by 0.00408 0.00001 0.01444; energy -123985.948072
O1 0.11689 0.01754 0.06777
O2 0.00065 0.00057 -0.00294
O3 -0.00658 -0.00117 -0.00465
O4 0.01588 -0.00180 0.06426
O5 0.00122 0.00184 -0.00508
O6 0.00099 -0.00046 -0.00273
O7 0.00001 -0.00028 -0.00326
O8 0.00124 -0.00082 -0.00296
O9 -0.07518 0.09605 0.21853
O10 -0.00163 -0.00050 -0.00558
O11 -0.00040 -0.00045 -0.00499
O12 0.11795 -0.09984 0.32322
O13 0.00138 -0.00253 0.00702
O14 0.00163 0.00107 -0.00364
O15 0.00179 -0.00008 -0.00205
O16 -0.00085 -0.00004 0.00500
O17 0.00037 -0.00049 -0.00291
O18 0.00185 0.00417 -0.00457
O19 0.00005 -0.00167 -0.00340
O20 0.00023 0.00191 -0.00450
O21 -0.00240 0.00044 0.00518
O22 -0.00203 -0.00107 -0.00508
O23 -0.00056 -0.00167 -0.00281
O24 -0.00501 0.00412 0.00739
Na1 0.00804 -0.00847 0.00358
Na2 0.00054 -0.00023 0.00269
Na3 -0.00004 -0.00001 0.00285
P1 -0.00308 -0.00011 0.00705
V1 0.00083 0.00168 0.00620
V2 -0.00120 -0.00109 0.00731
As1 -0.18421 -0.01252 -0.69968
Nb1 0.00274 -0.00133 -0.01175
Nb2 0.00091 0.00101 0.00781
Cs1 -0.00533 0.00469 0.00727
Cs2 -0.00047 0.00027 0.00321
Cs3 0.00879 0.01179 0.00390
Cs4 -0.00396 -0.00507 0.00289
Cs5 -0.00036 -0.00003 0.00342
Cs6 0.00857 -0.00007 -0.00788
Cs7 0.00042 0.00002 0.00374
Cs8 -0.00017 0.00041 0.00740
Cs9 0.01175 -0.01458 0.00791
Cs10 -0.00983 -0.00604 0.00014
Cs11 0.00684 0.00698 0.00744
Cs12 -0.00798 0.00709 0.00016
Cs13 -0.00098 0.00068 -0.00681
Cs14 -0.00008 0.00024 0.00239
Cs15 0.00075 -0.00008 0.00156

As1 moved by -0.00408 -0.00001 -0.01444; energy -123985.947883
O1 -0.11667 -0.01748 -0.07012
O2 0.00016 -0.00070 0.00318
O3 0.00703 0.00151 0.00484
O4 -0.01564 0.00364 -0.06568
O5 -0.00112 -0.00171 0.00569
O6 -0.00084 0.00024 0.00280
O7 -0.00020 0.00045 0.00358
O8 -0.00124 0.00077 0.00381
O9 0.06793 -0.08927 -0.21092
O10 0.00159 0.00034 0.00579
O11 0.00087 0.00063 0.00559
O12 -0.13086 0.11351 -0.35444
O13 -0.00142 0.00271 -0.00847
O14 -0.00188 -0.00134 0.00357
O15 -0.00166 0.00020 0.00312
O16 0.00029 -0.00001 -0.00594
O17 -0.00024 0.00057 0.00275
O18 -0.00182 -0.00388 0.00539
O19 -0.00025 0.00150 0.00317
O20 -0.00028 -0.00206 0.00568
O21 0.00251 -0.00044 -0.00566
O22 0.00181 0.00152 0.00536
O23 0.00010 0.00202 0.00302
O24 0.00484 -0.00393 -0.00840
Na1 -0.00797 0.00827 -0.00343
Na2 -0.00015 0.00060 -0.00348
Na3 -0.00077 -0.00035 -0.00333
P1 0.00258 -0.00087 -0.00897
V1 -0.00002 -0.00188 -0.00611
V2 0.00072 0.00100 -0.00768
As1 0.20418 -0.00899 0.72593
Nb1 -0.00227 0.00066 0.01370
Nb2 -0.00068 -0.00076 -0.00852
Cs1 0.00512 -0.00455 -0.00689
Cs2 0.00024 0.00001 -0.00383
Cs3 -0.00896 -0.01189 -0.00397
Cs4 0.00389 0.00484 -0.00253
Cs5 0.00013 0.00002 -0.00418
Cs6 -0.00887 -0.00003 0.00846
Cs7 -0.00020 0.00016 -0.00384
Cs8 0.00006 -0.00074 -0.00820
Cs9 -0.01155 0.01417 -0.00722
Cs10 0.01007 0.00615 -0.00003
Cs11 -0.00688 -0.00681 -0.00666
Cs12 0.00805 -0.00709 0.00014
Cs13 0.00105 -0.00089 0.00727
Cs14 -0.00027 -0.00034 -0.00204
Cs15 -0.00050 0.00057 -0.00221

Nb1 moved by 0.01500 -0.00002 0.00001; energy -123985.948318
O1 -0.00425 -0.00259 -0.00072
O2 0.00171 -0.00012 -0.00046
O3 0.00288 0.00269 0.00444
O4 -0.00672 0.00013 -0.00088
O5 -0.00008 -0.00056 0.00059
O6 0.00433 -0.00052 -0.00267
O7 0.00040 0.00040 0.00043
O8 -0.00211 -0.00007 0.00072
O9 -0.00368 0.00139 0.00043
O10 0.00355 0.00076 0.00256
O11 -0.00079 -0.00009 0.00023
O12 -0.00516 0.00109 -0.00132
O13 0.07556 -0.01868 0.06499
O14 -0.00343 -0.00112 0.00402
O15 -0.00225 0.00053 -0.00153
O16 0.35017 0.04819 0.04774
O17 -0.00219 0.00050 -0.00100
O18 -0.00467 -0.00008 0.00212
O19 -0.00114 -0.00004 0.00037
O20 -0.00011 0.00037 0.00130
O21 0.06731 0.05181 -0.00427
O22 0.00047 0.00042 0.00154
O23 0.00041 -0.00065 0.00089
O24 0.14938 -0.08518 -0.12098
Na1 0.00576 -0.00514 -0.00438
Na2 0.00029 0.00000 -0.00083
Na3 -0.00017 0.00002 -0.00058
P1 0.00429 0.00012 -0.00152
V1 0.00255 0.00002 -0.00276
V2 -0.00153 -0.00008 -0.00186
As1 0.00995 -0.00063 0.00165
Nb1 -0.68866 0.00634 0.01401
Nb2 -0.00498 -0.00020 -0.00279
Cs1 0.00238 -0.00296 0.00394
Cs2 -0.00029 0.00025 0.00009
Cs3 0.00731 0.00770 -0.00874
Cs4 0.00421 0.00473 0.00650
Cs5 -0.00026 -0.00008 -0.00005
Cs6 -0.00514 -0.00127 0.00080
Cs7 0.00053 0.00007 -0.00058
Cs8 0.00102 -0.00016 -0.00019
Cs9 0.00377 -0.01395 -0.01189
Cs10 0.00133 0.00778 0.01017
Cs11 0.00136 0.00487 -0.00761
Cs12 0.00296 -0.00828 0.00973
Cs13 0.03675 0.00121 0.00070
Cs14 -0.00143 0.00050 0.00081
Cs15 -0.00158 0.00063 -0.00310

Nb1 moved by -0.01500 0.00002 -0.00001; energy -123985.948164
O1 0.00295 0.00223 -0.00015
O2 -0.00089 -0.00002 0.00071
O3 -0.00245 -0.00236 -0.00431
O4 0.00669 -0.00095 -0.00026
O5 0.00019 0.00070 0.00004
O6 -0.00424 0.00031 0.00278
O7 -0.00059 -0.00024 -0.00008
O8 0.00213 -0.00004 0.00013
O9 0.00414 -0.00171 -0.00127
O10 -0.00362 -0.00092 -0.00236
O11 0.00127 0.00026 0.00044
O12 0.00424 -0.00057 -0.00001
O13 -0.07704 0.01778 -0.06514
O14 0.00319 0.00085 -0.00421
O15 0.00239 -0.00043 0.00268
O16 -0.37938 -0.05368 -0.05380
O17 0.00236 -0.00042 0.00085
O18 0.00473 0.00031 -0.00118
O19 0.00094 -0.00010 -0.00058
O20 0.00006 -0.00053 -0.00011
O21 -0.06881 -0.05160 0.00323
O22 -0.00070 0.00003 -0.00126
O23 -0.00088 0.00101 -0.00068
O24 -0.14739 0.08042 0.11322
Na1 -0.00569 0.00478 0.00456
Na2 0.00011 0.00037 0.00002
Na3 -0.00064 -0.00038 0.00008
P1 -0.00482 -0.00102 -0.00054
V1 -0.00177 -0.00026 0.00292
V2 0.00104 -0.00001 0.00147
As1 -0.00766 0.00227 0.00143
Nb1 0.71857 0.00423 -0.00077
Nb2 0.00530 0.00045 0.00209
Cs1 -0.00263 0.00310 -0.00360
Cs2 0.00007 0.00004 -0.00074
Cs3 -0.00744 -0.00759 0.00867
Cs4 -0.00430 -0.00490 -0.00609
Cs5 0.00003 0.00007 -0.00073
Cs6 0.00478 0.00110 -0.00019
Cs7 -0.00031 0.00010 0.00046
Cs8 -0.00114 -0.00019 -0.00061
Cs9 -0.00360 0.01393 0.01265
Cs10 -0.00107 -0.00787 -0.01030
Cs11 -0.00143 -0.00491 0.00846
Cs12 -0.00289 0.00849 -0.00961
Cs13 -0.03670 -0.00135 -0.00020
Cs14 0.00110 -0.00061 -0.00051
Cs15 0.00183 -0.00014 0.00245

Nb1 moved by 0.00022 0.01500 -0.00002; energy -123985.948233
O1 -0.00005 -0.00720 -0.00002
O2 0.00003 -0.00101 -0.00016
O3 0.00010 -0.00518 -0.00129
O4 -0.00239 -0.00419 0.00006
O5 0.00025 0.00081 -0.00009
O6 -0.00019 -0.00155 0.00005
O7 0.00036 -0.00197 0.00040
O8 -0.00060 0.00396 0.00293
O9 0.00172 -0.00447 -0.00134
O10 -0.00089 -0.00335 -0.00385
O11 0.00057 0.00113 -0.00006
O12 0.00028 -0.00442 0.00032
O13 -0.01665 0.07999 -0.07164
O14 0.00112 0.00419 -0.00240
O15 -0.00024 0.00220 -0.00031
O16 0.05427 0.06814 0.00617
O17 0.00059 0.00124 -0.00010
O18 0.00180 0.00292 -0.00267
O19 -0.00039 0.00141 0.00081
O20 0.00004 -0.00092 0.00040
O21 0.05852 0.38866 -0.03762
O22 -0.00055 0.00043 -0.00063
O23 0.00055 -0.00079 0.00128
O24 -0.07852 0.13040 0.10178
Na1 -0.00414 0.00514 0.00431
Na2 0.00011 0.00046 -0.00029
Na3 -0.00058 -0.00065 -0.00049
P1 -0.00064 -0.00673 0.00130
V1 0.00020 -0.00194 0.00185
V2 0.00003 0.00165 0.00249
As1 -0.00047 0.01006 0.00100
Nb1 -0.01562 -0.70962 -0.00098
Nb2 0.00015 0.00324 -0.00021
Cs1 -0.00303 0.00393 -0.00399
Cs2 0.00002 -0.00018 -0.00043
Cs3 0.00906 0.00054 -0.01182
Cs4 0.00506 0.00048 0.00917
Cs5 -0.00002 0.00026 -0.00023
Cs6 0.00178 0.03312 -0.00035
Cs7 0.00009 0.00073 0.00040
Cs8 0.00002 0.00087 -0.00048
Cs9 -0.01465 0.00441 0.01358
Cs10 0.00621 0.00604 0.00731
Cs11 0.00500 0.00510 -0.00584
Cs12 -0.00797 0.00118 -0.00889
Cs13 -0.00104 -0.00533 -0.00072
Cs14 0.00043 -0.00157 -0.00078
Cs15 0.00032 -0.00157 0.00209

Nb1 moved by -0.00022 -0.01500 0.00002; energy -123985.948404
O1 -0.00108 0.00673 -0.00085
O2 0.00077 0.00086 0.00040
O3 0.00036 0.00552 0.00164
O4 0.00226 0.00354 -0.00119
O5 -0.00014 -0.00066 0.00070
O6 0.00039 0.00132 0.00001
O7 -0.00053 0.00210 -0.00007
O8 0.00059 -0.00397 -0.00204
O9 -0.00134 0.00406 0.00051
O10 0.00087 0.00316 0.00396
O11 -0.00009 -0.00094 0.00067
O12 -0.00127 0.00487 -0.00165
O13 0.01768 -0.07830 0.07180
O14 -0.00138 -0.00439 0.00232
O15 0.00037 -0.00207 0.00139
O16 -0.05513 -0.06644 -0.00760
O17 -0.00045 -0.00114 -0.00004
O18 -0.00174 -0.00264 0.00345
O19 0.00018 -0.00158 -0.00102
O20 -0.00010 0.00072 0.00081
O21 -0.05264 -0.35898 0.03356
O22 0.00032 0.00002 0.00092
O23 -0.00101 0.00117 -0.00104
O24 0.08265 -0.13089 -0.10797
Na1 0.00433 -0.00535 -0.00411
Na2 0.00029 -0.00008 -0.00051
Na3 -0.00022 0.00028 -0.00001
P1 0.00012 0.00567 -0.00321
V1 0.00062 0.00174 -0.00176
V2 -0.00051 -0.00172 -0.00282
As1 0.00275 -0.00842 0.00206
Nb1 0.00526 0.67676 0.01062
Nb2 0.00005 -0.00299 -0.00062
Cs1 0.00283 -0.00373 0.00434
Cs2 -0.00024 0.00046 -0.00020
Cs3 -0.00892 -0.00058 0.01158
Cs4 -0.00500 -0.00075 -0.00864
Cs5 -0.00021 -0.00025 -0.00053
Cs6 -0.00214 -0.03319 0.00090
Cs7 0.00013 -0.00055 -0.00052
Cs8 -0.00012 -0.00121 -0.00031
Cs9 0.01447 -0.00473 -0.01279
Cs10 -0.00605 -0.00586 -0.00728
Cs11 -0.00517 -0.00499 0.00660
Cs12 0.00786 -0.00121 0.00904
Cs13 0.00118 0.00518 0.00119
Cs14 -0.00077 0.00145 0.00108
Cs15 -0.00007 0.00205 -0.00272

Nb1 moved by 0.00408 0.00001 0.01444; energy -123985.948168
O1 -0.00173 -0.00185 0.00655
O2 0.00072 0.00081 -0.00358
O3 -0.00038 -0.00317 -0.00424
O4 -0.00077 0.00036 0.00643
O5 0.00125 0.00049 -0.00435
O6 -0.00007 -0.00038 -0.00371
O7 0.00034 0.00073 -0.00298
O8 -0.00028 0.00050 -0.00322
O9 -0.00239 0.00182 0.00857
O10 0.00072 -0.00091 -0.00268
O11 -0.00095 -0.00059 -0.00677
O12 0.00035 -0.00176 0.00539
O13 0.08643 -0.07839 0.34656
O14 0.00100 0.00008 -0.00089
O15 -0.00121 0.00041 -0.00448
O16 0.14340 0.01966 0.08320
O17 -0.00326 -0.00012 -0.00429
O18 0.00197 0.00135 -0.00496
O19 -0.00081 -0.00060 -0.00306
O20 0.00104 0.00081 -0.00468
O21 0.01478 -0.01817 0.06436
O22 -0.00109 -0.00114 -0.00622
O23 0.00007 0.00026 -0.00335
O24 -0.06819 0.07621 0.17220
Na1 -0.00408 0.00469 0.00339
Na2 -0.00026 -0.00025 0.00318
Na3 -0.00083 -0.00029 0.00354
P1 0.00141 -0.00140 0.00831
V1 0.00356 0.00106 0.00536
V2 -0.00142 -0.00099 0.00505
As1 0.00270 0.00047 -0.01096
Nb1 -0.18678 0.00007 -0.69388
Nb2 -0.00026 0.00028 0.00741
Cs1 0.00708 -0.00836 0.00637
Cs2 0.00016 -0.00001 0.00420
Cs3 -0.00640 -0.00663 0.00272
Cs4 0.00788 0.00922 0.00361
Cs5 0.00027 0.00017 0.00424
Cs6 -0.00109 0.00053 -0.00702
Cs7 0.00027 0.00019 0.00247
Cs8 0.00010 0.00010 0.00262
Cs9 -0.01001 0.00760 -0.00367
Cs10 0.00750 0.00945 0.00728
Cs11 -0.00719 -0.00490 -0.00057
Cs12 0.00810 -0.00964 0.00753
Cs13 0.01115 0.00012 -0.00748
Cs14 -0.00229 0.00190 0.00886
Cs15 -0.00049 0.00026 0.00770

Nb1 moved by -0.00408 -0.00001 -0.01444; energy -123985.948265
O1 0.00042 0.00144 -0.00738
O2 0.00012 -0.00093 0.00378
O3 0.00079 0.00352 0.00431
O4 0.00070 -0.00102 -0.00751
O5 -0.00114 -0.00039 0.00493
O6 0.00021 0.00017 0.00375
O7 -0.00051 -0.00052 0.00328
O8 0.00031 -0.00060 0.00400
O9 0.00275 -0.00214 -0.00920
O10 -0.00069 0.00077 0.00297
O11 0.00141 0.00076 0.00730
O12 -0.00127 0.00225 -0.00674
O13 -0.08028 0.07057 -0.32282
O14 -0.00129 -0.00041 0.00092
O15 0.00139 -0.00031 0.00554
O16 -0.14885 -0.02133 -0.08267
O17 0.00327 0.00019 0.00407
O18 -0.00191 -0.00108 0.00572
O19 0.00057 0.00044 0.00282
O20 -0.00108 -0.00092 0.00581
O21 -0.01428 0.01749 -0.06353
O22 0.00088 0.00157 0.00648
O23 -0.00055 0.00007 0.00352
O24 0.07342 -0.08091 -0.17682
Na1 0.00425 -0.00502 -0.00310
Na2 0.00065 0.00060 -0.00395
Na3 0.00003 -0.00006 -0.00398
P1 -0.00196 0.00048 -0.01015
V1 -0.00266 -0.00125 -0.00530
V2 0.00090 0.00087 -0.00546
As1 -0.00034 0.00108 0.01393
Nb1 0.18011 0.01449 0.67147
Nb2 0.00053 -0.00004 -0.00801
Cs1 -0.00711 0.00829 -0.00594
Cs2 -0.00038 0.00031 -0.00479
Cs3 0.00635 0.00669 -0.00261
Cs4 -0.00775 -0.00923 -0.00327
Cs5 -0.00050 -0.00018 -0.00495
Cs6 0.00072 -0.00070 0.00755
Cs7 -0.00004 -0.00002 -0.00258
Cs8 -0.00021 -0.00046 -0.00336
Cs9 0.01000 -0.00774 0.00408
Cs10 -0.00735 -0.00947 -0.00720
Cs11 0.00694 0.00486 0.00120
Cs12 -0.00817 0.00980 -0.00726
Cs13 -0.01102 -0.00023 0.00791
Cs14 0.00187 -0.00194 -0.00836
Cs15 0.00077 0.00023 -0.00837

Nb2 moved by 0.01500 -0.00002 0.00001; energy -123985.948294
O1 -0.00198 -0.00057 0.00137
O2 -0.00337 0.00008 -0.00392
O3 0.09007 0.03011 0.09089
O4 -0.00206 -0.00035 -0.00082
O5 -0.00392 -0.00046 0.00264
O6 0.36696 -0.00445 0.00466
O7 -0.00229 0.00062 0.00065
O8 -0.00652 0.00066 0.00061
O9 -0.00046 -0.00008 -0.00040
O10 -0.00059 -0.00018 -0.00077
O11 -0.00405 -0.00118 -0.00034
O12 -0.00460 -0.00001 -0.00173
O13 0.00003 -0.00005 -0.00098
O14 -0.00019 -0.00007 0.00043
O15 -0.00496 0.00229 0.00078
O16 0.00352 0.00086 0.00301
O17 0.00475 -0.00052 -0.00317
O18 -0.00462 -0.00099 0.00123
O19 0.00116 -0.00215 0.00130
O20 0.09841 0.07324 -0.07649
O21 0.00181 0.00116 -0.00069
O22 0.00144 0.00141 0.00356
O23 0.09193 -0.09553 -0.02294
O24 0.00175 -0.00178 -0.00361
Na1 0.00456 0.00412 0.00502
Na2 0.00348 0.00351 -0.00423
Na3 0.00414 -0.00445 -0.00350
P1 0.00953 -0.00022 -0.00119
V1 -0.00472 0.00112 -0.00183
V2 0.00570 0.00041 0.00011
As1 0.00432 0.00051 0.00150
Nb1 -0.00486 -0.00021 0.00202
Nb2 -0.69077 0.00275 -0.00549
Cs1 -0.00027 0.00016 0.00083
Cs2 0.00316 0.01182 0.00989
Cs3 0.00524 -0.00716 0.00884
Cs4 -0.00015 -0.00022 0.00055
Cs5 0.00249 -0.00965 0.01072
Cs6 -0.00136 -0.00024 0.00276
Cs7 -0.00319 -0.00110 -0.00377
Cs8 0.03742 -0.00154 0.00066
Cs9 -0.00004 -0.00016 -0.00026
Cs10 0.00367 -0.00835 -0.01119
Cs11 0.00003 0.00014 -0.00001
Cs12 0.00225 0.00576 -0.00771
Cs13 0.00112 -0.00016 0.00010
Cs14 0.00086 -0.00011 0.00051
Cs15 -0.00481 0.00125 0.00048

Nb2 moved by -0.01500 0.00002 -0.00001; energy -123985.948116
O1 0.00071 0.00017 -0.00227
O2 0.00419 -0.00021 0.00424
O3 -0.09107 -0.02886 -0.08805
O4 0.00199 -0.00033 -0.00032
O5 0.00406 0.00060 -0.00193
O6 -0.39812 0.00484 -0.00529
O7 0.00214 -0.00046 -0.00028
O8 0.00660 -0.00062 0.00021
O9 0.00088 -0.00028 -0.00039
O10 0.00060 0.00003 0.00106
O11 0.00459 0.00134 0.00098
O12 0.00369 0.00052 0.00029
O13 -0.00005 0.00023 -0.00048
O14 -0.00008 -0.00021 -0.00051
O15 0.00509 -0.00220 0.00030
O16 -0.00418 -0.00094 -0.00403
O17 -0.00475 0.00062 0.00307
O18 0.00473 0.00124 -0.00044
O19 -0.00140 0.00205 -0.00157
O20 -0.09927 -0.07069 0.07479
O21 -0.00171 -0.00119 0.00022
O22 -0.00167 -0.00101 -0.00338
O23 -0.09369 0.09290 0.02236
O24 -0.00192 0.00202 0.00270
Na1 -0.00454 -0.00439 -0.00473
Na2 -0.00320 -0.00314 0.00343
Na3 -0.00507 0.00406 0.00301
P1 -0.01012 -0.00081 -0.00075
V1 0.00568 -0.00136 0.00198
V2 -0.00623 -0.00050 -0.00061
As1 -0.00201 0.00106 0.00162
Nb1 0.00542 -0.00046 -0.00008
Nb2 0.72593 -0.00371 0.00645
Cs1 0.00010 -0.00005 -0.00050
Cs2 -0.00329 -0.01172 -0.01069
Cs3 -0.00540 0.00716 -0.00880
Cs4 0.00012 0.00002 -0.00019
Cs5 -0.00263 0.00981 -0.01167
Cs6 0.00102 0.00014 -0.00225
Cs7 0.00340 0.00129 0.00372
Cs8 -0.03754 0.00117 -0.00145
Cs9 0.00004 -0.00001 0.00089
Cs10 -0.00340 0.00859 0.01147
Cs11 -0.00017 -0.00009 0.00072
Cs12 -0.00221 -0.00580 0.00813
Cs13 -0.00106 0.00002 0.00038
Cs14 -0.00124 0.00002 -0.00017
Cs15 0.00507 -0.00080 -0.00113

Nb2 moved by 0.00022 0.01500 -0.00002; energy -123985.948285
O1 -0.00010 0.00127 -0.00094
O2 0.00016 0.00208 -0.00050
O3 0.03117 0.08569 0.08318
O4 0.00071 0.00194 0.00135
O5 0.00183 0.00417 -0.00382
O6 -0.00170 0.06111 -0.00112
O7 -0.00159 0.00358 0.00263
O8 0.00415 -0.00698 0.00134
O9 -0.00011 0.00040 -0.00054
O10 -0.00007 0.00014 -0.00049
O11 -0.00115 -0.00520 -0.00110
O12 -0.00122 0.00261 -0.00204
O13 0.00000 -0.00030 -0.00087
O14 -0.00002 -0.00013 -0.00041
O15 0.00175 -0.00562 0.00079
O16 -0.00016 -0.00135 -0.00050
O17 0.00027 -0.00167 -0.00063
O18 -0.00135 -0.00415 0.00139
O19 0.00042 -0.00501 0.00308
O20 0.07737 0.19071 -0.14086
O21 -0.00066 -0.00124 0.00174
O22 -0.00148 -0.00620 -0.00561
O23 -0.08911 0.31488 0.05831
O24 -0.00001 -0.00291 -0.00240
Na1 0.00455 0.00342 0.00472
Na2 0.00498 0.00607 -0.00588
Na3 -0.00844 0.00680 0.00619
P1 -0.00027 0.01078 -0.00083
V1 0.00154 0.00571 0.00255
V2 0.00012 -0.00537 0.00125
As1 0.00087 -0.00285 0.00249
Nb1 -0.00019 0.00279 0.00125
Nb2 -0.01667 -0.69454 -0.00065
Cs1 -0.00008 0.00014 -0.00008
Cs2 0.01139 0.00677 0.00957
Cs3 -0.00685 0.00249 -0.01247
Cs4 0.00000 -0.00026 0.00028
Cs5 -0.01019 0.00559 -0.00850
Cs6 -0.00027 -0.00118 0.00266
Cs7 -0.00038 -0.00686 0.00287
Cs8 0.00266 -0.00756 -0.00018
Cs9 -0.00011 -0.00021 0.00013
Cs10 -0.00697 0.00387 0.00651
Cs11 -0.00011 0.00011 0.00034
Cs12 0.00425 0.00166 -0.00593
Cs13 -0.00004 0.00077 0.00014
Cs14 -0.00011 0.00094 0.00075
Cs15 0.00126 0.03314 0.00090

Nb2 moved by -0.00022 -0.01500 0.00002; energy -123985.948189
O1 -0.00116 -0.00170 0.00013
O2 0.00064 -0.00223 0.00073
O3 -0.02921 -0.08623 -0.08128
O4 -0.00083 -0.00268 -0.00249
O5 -0.00175 -0.00412 0.00446
O6 0.00249 -0.06220 0.00054
O7 0.00142 -0.00339 -0.00231
O8 -0.00422 0.00689 -0.00054
O9 0.00051 -0.00076 -0.00019
O10 0.00006 -0.00029 0.00074
O11 0.00156 0.00541 0.00169
O12 0.00031 -0.00215 0.00077
O13 -0.00002 0.00048 -0.00059
O14 -0.00027 -0.00017 0.00042
O15 -0.00155 0.00578 0.00027
O16 -0.00039 0.00131 -0.00043
O17 -0.00011 0.00175 0.00048
O18 0.00134 0.00446 -0.00062
O19 -0.00064 0.00491 -0.00327
O20 -0.07189 -0.18498 0.13251
O21 0.00079 0.00120 -0.00223
O22 0.00131 0.00672 0.00612
O23 0.09787 -0.33747 -0.06427
O24 -0.00014 0.00312 0.00133
Na1 -0.00439 -0.00384 -0.00441
Na2 -0.00450 -0.00573 0.00500
Na3 0.00790 -0.00723 -0.00686
P1 -0.00024 -0.01178 -0.00104
V1 -0.00079 -0.00596 -0.00263
V2 -0.00058 0.00530 -0.00166
As1 0.00146 0.00452 0.00048
Nb1 0.00060 -0.00344 0.00074
Nb2 -0.00012 0.71355 0.01463
Cs1 -0.00010 -0.00004 0.00040
Cs2 -0.01178 -0.00641 -0.01031
Cs3 0.00688 -0.00237 0.01266
Cs4 -0.00003 0.00006 0.00007
Cs5 0.00986 -0.00568 0.00770
Cs6 -0.00008 0.00108 -0.00218
Cs7 0.00059 0.00709 -0.00303
Cs8 -0.00268 0.00723 -0.00053
Cs9 0.00012 0.00005 0.00048
Cs10 0.00717 -0.00388 -0.00642
Cs11 -0.00001 -0.00007 0.00034
Cs12 -0.00427 -0.00151 0.00624
Cs13 0.00012 -0.00093 0.00032
Cs14 -0.00025 -0.00104 -0.00042
Cs15 -0.00102 -0.03259 -0.00148

Nb2 moved by 0.00408 0.00001 0.01444; energy -123985.948113
O1 -0.00037 0.00035 -0.00414
O2 -0.00429 0.00008 -0.00408
O3 0.11765 0.09428 0.36062
O4 -0.00081 0.00098 -0.00402
O5 0.00202 0.00013 -0.00041
O6 0.11112 -0.00151 0.06370
O7 0.00075 -0.00036 -0.00218
O8 -0.00180 0.00014 0.00675
O9 0.00044 -0.00114 -0.00588
O10 -0.00092 -0.00140 -0.00786
O11 0.00172 0.00261 0.00671
O12 -0.00575 0.00171 -0.00596
O13 -0.00131 0.00119 -0.00841
O14 0.00192 0.00136 -0.00650
O15 -0.00197 -0.00016 0.00721
O16 0.00205 -0.00042 -0.00146
O17 -0.00010 0.00007 -0.00318
O18 -0.00318 -0.00295 0.00857
O19 -0.00038 0.00371 -0.00456
O20 -0.04570 -0.10797 0.17596
O21 0.00132 0.00317 -0.00387
O22 -0.00015 -0.00090 -0.00150
O23 0.00387 0.03278 0.06754
O24 0.00188 -0.00665 -0.00585
Na1 0.00935 0.00938 0.00294
Na2 -0.00396 -0.00438 0.00305
Na3 -0.00235 0.00186 -0.00150
P1 0.00283 -0.00008 -0.01400
V1 -0.00005 -0.00285 0.00640
V2 0.00205 0.00073 0.00640
As1 0.00192 -0.00094 0.00974
Nb1 -0.00357 -0.00004 0.00967
Nb2 -0.20358 -0.01670 -0.69564
Cs1 0.00051 -0.00018 0.00481
Cs2 0.00844 0.01056 0.00377
Cs3 0.01002 -0.01381 0.00501
Cs4 0.00036 -0.00026 0.00444
Cs5 0.01091 -0.01068 0.00678
Cs6 -0.00074 -0.00052 0.01226
Cs7 -0.00259 0.00433 0.01503
Cs8 0.00745 -0.00034 -0.00856
Cs9 -0.00029 -0.00062 0.00441
Cs10 -0.00881 0.00617 -0.00088
Cs11 -0.00072 0.00017 0.00467
Cs12 -0.00470 -0.00375 -0.00180
Cs13 0.00075 0.00027 0.00238
Cs14 -0.00027 0.00022 0.00240
Cs15 -0.00099 0.00240 -0.00896

Nb2 moved by -0.00408 -0.00001 -0.01444; energy -123985.948258
O1 -0.00088 -0.00075 0.00327
O2 0.00517 -0.00020 0.00432
O3 -0.10838 -0.08479 -0.33505
O4 0.00070 -0.00164 0.00289
O5 -0.00189 0.00006 0.00091
O6 -0.11300 0.00208 -0.06164
O7 -0.00093 0.00051 0.00247
O8 0.00184 -0.00029 -0.00583
O9 -0.00005 0.00079 0.00508
O10 0.00089 0.00124 0.00799
O11 -0.00121 -0.00244 -0.00610
O12 0.00466 -0.00118 0.00457
O13 0.00128 -0.00102 0.00688
O14 -0.00218 -0.00162 0.00638
O15 0.00208 0.00024 -0.00610
O16 -0.00256 0.00036 0.00055
O17 0.00022 0.00001 0.00298
O18 0.00317 0.00316 -0.00761
O19 0.00017 -0.00395 0.00434
O20 0.05010 0.11465 -0.17861
O21 -0.00118 -0.00310 0.00337
O22 -0.00012 0.00131 0.00165
O23 -0.00355 -0.03220 -0.06609
O24 -0.00201 0.00669 0.00481
Na1 -0.00896 -0.00940 -0.00268
Na2 0.00439 0.00478 -0.00379
Na3 0.00148 -0.00217 0.00114
P1 -0.00331 -0.00078 0.01194
V1 0.00090 0.00270 -0.00620
V2 -0.00258 -0.00084 -0.00667
As1 0.00045 0.00247 -0.00663
Nb1 0.00393 -0.00060 -0.00765
Nb2 0.19167 -0.00009 0.67018
Cs1 -0.00068 0.00030 -0.00443
Cs2 -0.00869 -0.01034 -0.00430
Cs3 -0.00993 0.01359 -0.00508
Cs4 -0.00038 0.00005 -0.00404
Cs5 -0.01125 0.01080 -0.00751
Cs6 0.00035 0.00040 -0.01151
Cs7 0.00287 -0.00423 -0.01527
Cs8 -0.00753 -0.00006 0.00774
Cs9 0.00029 0.00044 -0.00376
Cs10 0.00893 -0.00602 0.00081
Cs11 0.00058 -0.00011 -0.00394
Cs12 0.00467 0.00377 0.00193
Cs13 -0.00065 -0.00041 -0.00191
Cs14 -0.00010 -0.00031 -0.00201
Cs15 0.00122 -0.00182 0.00824

Cs1 moved by 0.01500 -0.00002 0.00001; energy -123985.953182
O1 -0.00265 0.00003 0.00025
O2 0.00513 0.00067 -0.00055
O3 0.00020 0.00007 -0.00060
O4 -0.00048 0.00102 0.00029
O5 -0.00161 -0.00158 0.00253
O6 0.00032 -0.00015 0.00005
O7 -0.00096 -0.00159 0.00160
O8 0.00004 -0.00009 0.00053
O9 0.00684 -0.00523 -0.00838
O10 -0.00107 -0.00167 0.00118
O11 0.00010 0.00016 0.00069
O12 -0.00052 0.00040 0.00110
O13 0.00524 -0.00546 0.00146
O14 -0.00268 -0.00251 0.00049
O15 0.00014 0.00003 0.00057
O16 -0.00312 -0.00028 -0.00091
O17 0.00589 -0.00068 0.00005
O18 0.00002 0.00007 0.00067
O19 0.00579 -0.00122 0.00402
O20 -0.00006 0.00012 -0.00019
O21 0.00031 0.00161 -0.00054
O22 -0.00245 -0.00095 -0.00267
O23 -0.00025 0.00001 -0.00018
O24 0.00114 -0.00036 -0.00205
Na1 -0.00030 -0.00001 0.00007
Na2 0.00147 -0.00010 -0.00020
Na3 0.00028 0.00006 -0.00026
P1 -0.00038 -0.00040 -0.00128
V1 0.00657 0.01470 0.00946
V2 0.00323 0.01123 -0.01067
As1 0.00525 -0.00278 -0.00508
Nb1 0.00274 -0.00328 0.00766
Nb2 -0.00006 0.00014 0.00032
Cs1 -0.04470 0.00095 0.00114
Cs2 -0.00072 0.00048 -0.00029
Cs3 -0.00037 -0.00008 0.00001
Cs4 -0.00226 -0.00034 0.00015
Cs5 -0.00240 -0.00025 -0.00035
Cs6 -0.00008 0.00136 0.00317
Cs7 0.00198 -0.00176 0.00162
Cs8 -0.00004 -0.00023 -0.00081
Cs9 0.00133 -0.00001 0.00039
Cs10 0.00041 0.00022 0.00003
Cs11 0.00919 0.00000 0.00012
Cs12 0.00026 -0.00013 0.00015
Cs13 0.00047 0.00160 -0.00232
Cs14 0.00275 -0.00390 -0.00242
Cs15 0.00011 0.00020 0.00003

Cs1 moved by -0.01500 0.00002 -0.00001; energy -123985.953186
O1 0.00141 -0.00043 -0.00109
O2 -0.00436 -0.00082 0.00080
O3 0.00024 0.00029 0.00079
O4 0.00040 -0.00172 -0.00142
O5 0.00171 0.00171 -0.00192
O6 -0.00015 -0.00007 0.00003
O7 0.00068 0.00177 -0.00121
O8 -0.00004 0.00001 0.00030
O9 -0.00628 0.00467 0.00726
O10 0.00097 0.00147 -0.00096
O11 0.00036 0.00002 -0.00009
O12 -0.00043 0.00010 -0.00247
O13 -0.00539 0.00591 -0.00315
O14 0.00242 0.00221 -0.00056
O15 0.00000 0.00008 0.00052
O16 0.00254 0.00021 -0.00003
O17 -0.00571 0.00077 -0.00018
O18 0.00002 0.00019 0.00016
O19 -0.00554 0.00116 -0.00387
O20 0.00001 -0.00028 0.00136
O21 -0.00020 -0.00161 0.00007
O22 0.00222 0.00140 0.00294
O23 -0.00022 0.00035 0.00039
O24 -0.00129 0.00054 0.00105
Na1 0.00044 -0.00029 0.00017
Na2 -0.00107 0.00047 -0.00059
Na3 -0.00108 -0.00041 -0.00022
P1 -0.00012 -0.00055 -0.00066
V1 -0.00574 -0.01470 -0.00923
V2 -0.00363 -0.01146 0.01040
As1 -0.00296 0.00436 0.00809
Nb1 -0.00227 0.00265 -0.00571
Nb2 0.00030 0.00011 -0.00103
Cs1 0.04419 -0.00106 -0.00080
Cs2 0.00050 -0.00019 -0.00034
Cs3 0.00032 0.00011 -0.00001
Cs4 0.00223 0.00016 0.00023
Cs5 0.00217 0.00024 -0.00046
Cs6 -0.00026 -0.00147 -0.00262
Cs7 -0.00175 0.00191 -0.00172
Cs8 -0.00007 -0.00012 0.00003
Cs9 -0.00133 -0.00016 0.00023
Cs10 -0.00018 -0.00013 0.00003
Cs11 -0.00937 0.00005 0.00054
Cs12 -0.00025 0.00018 0.00012
Cs13 -0.00041 -0.00175 0.00277
Cs14 -0.00313 0.00389 0.00282
Cs15 0.00014 0.00029 -0.00068

Cs1 moved by 0.00022 0.01500 -0.00002; energy -123985.953153
O1 0.00064 -0.00051 -0.00108
O2 -0.00093 0.00448 -0.00325
O3 0.00017 0.00028 -0.00018
O4 0.00034 -0.00227 -0.00143
O5 -0.00137 -0.00340 0.00287
O6 0.00007 -0.00004 0.00015
O7 -0.00149 0.00481 0.00101
O8 0.00000 -0.00036 0.00055
O9 -0.00381 0.00410 0.00473
O10 -0.00248 -0.00153 0.00023
O11 0.00007 0.00018 -0.00003
O12 -0.00029 0.00029 -0.00231
O13 -0.00558 0.00833 -0.00388
O14 -0.00228 -0.00229 0.00007
O15 -0.00003 -0.00001 0.00060
O16 0.00148 0.00021 0.00011
O17 -0.00127 0.00337 0.00125
O18 -0.00011 0.00012 0.00059
O19 0.00004 0.00601 0.00054
O20 -0.00016 0.00037 0.00084
O21 -0.00041 -0.00351 -0.00004
O22 -0.00150 -0.00127 -0.00263
O23 -0.00026 -0.00018 0.00022
O24 -0.00065 0.00116 0.00129
Na1 0.00021 -0.00069 0.00006
Na2 0.00069 -0.00068 -0.00016
Na3 -0.00007 0.00058 -0.00014
P1 -0.00002 0.00004 -0.00085
V1 0.01473 0.00440 0.00949
V2 0.01304 0.00558 -0.01137
As1 -0.00230 0.00403 0.00722
Nb1 -0.00278 0.00350 -0.00676
Nb2 0.00023 0.00022 -0.00063
Cs1 0.00030 -0.04867 -0.00002
Cs2 -0.00053 0.00127 -0.00039
Cs3 0.00017 0.00045 -0.00008
Cs4 -0.00013 0.00986 0.00082
Cs5 -0.00051 -0.00250 0.00046
Cs6 0.00124 0.00005 0.00319
Cs7 -0.00167 0.00122 -0.00151
Cs8 -0.00008 -0.00030 -0.00077
Cs9 0.00011 0.00135 0.00036
Cs10 0.00001 -0.00043 -0.00005
Cs11 -0.00033 -0.00244 0.00038
Cs12 -0.00016 0.00040 0.00002
Cs13 0.00185 0.00045 -0.00239
Cs14 -0.00424 0.00383 0.00325
Cs15 0.00010 0.00019 -0.00027

Cs1 moved by -0.00022 -0.01500 0.00002; energy -123985.953152
O1 -0.00188 0.00009 0.00022
O2 0.00169 -0.00490 0.00379
O3 0.00027 0.00007 0.00036
O4 -0.00043 0.00155 0.00031
O5 0.00149 0.00354 -0.00227
O6 0.00009 -0.00018 -0.00008
O7 0.00131 -0.00469 -0.00066
O8 0.00001 0.00028 0.00029
O9 0.00436 -0.00451 -0.00570
O10 0.00245 0.00130 0.00002
O11 0.00040 0.00001 0.00063
O12 -0.00067 0.00020 0.00094
O13 0.00522 -0.00784 0.00208
O14 0.00199 0.00203 -0.00014
O15 0.00017 0.00013 0.00048
O16 -0.00204 -0.00027 -0.00106
O17 0.00144 -0.00293 -0.00115
O18 0.00014 0.00014 0.00024
O19 -0.00022 -0.00607 -0.00071
O20 0.00011 -0.00053 0.00034
O21 0.00053 0.00350 -0.00042
O22 0.00129 0.00172 0.00290
O23 -0.00021 0.00053 -0.00002
O24 0.00049 -0.00098 -0.00228
Na1 -0.00007 0.00039 0.00018
Na2 -0.00030 0.00104 -0.00064
Na3 -0.00073 -0.00094 -0.00033
P1 -0.00048 -0.00099 -0.00108
V1 -0.01369 -0.00468 -0.00928
V2 -0.01370 -0.00566 0.01113
As1 0.00462 -0.00238 -0.00414
Nb1 0.00319 -0.00414 0.00866
Nb2 0.00002 0.00003 -0.00008
Cs1 -0.00025 0.04857 0.00013
Cs2 0.00031 -0.00099 -0.00022
Cs3 -0.00022 -0.00042 0.00007
Cs4 0.00012 -0.01018 -0.00051
Cs5 0.00028 0.00248 -0.00127
Cs6 -0.00159 -0.00013 -0.00263
Cs7 0.00191 -0.00104 0.00141
Cs8 -0.00002 -0.00005 -0.00001
Cs9 -0.00012 -0.00152 0.00025
Cs10 0.00022 0.00052 0.00013
Cs11 0.00018 0.00248 0.00033
Cs12 0.00016 -0.00034 0.00025
Cs13 -0.00175 -0.00062 0.00283
Cs14 0.00378 -0.00388 -0.00284
Cs15 0.00016 0.00029 -0.00038

Cs1 moved by 0.00408 0.00001 0.01444; energy -123985.953078
O1 0.00058 -0.00079 -0.00114
O2 0.00310 -0.00346 0.00527
O3 -0.00053 -0.00051 -0.00410
O4 0.00053 -0.00206 -0.00133
O5 0.00036 0.00123 -0.00100
O6 -0.00042 0.00023 -0.00181
O7 0.00153 0.00086 0.00073
O8 0.00033 -0.00033 -0.00122
O9 -0.00504 0.00411 0.00901
O10 0.00115 0.00066 0.00786
O11 0.00021 -0.00054 -0.00203
O12 0.00000 -0.00010 -0.00356
O13 0.00501 -0.00628 0.00476
O14 -0.00266 -0.00256 0.00671
O15 0.00060 -0.00033 -0.00173
O16 -0.00226 0.00001 -0.00119
O17 0.00173 -0.00049 0.00275
O18 0.00070 0.00068 -0.00208
O19 0.00308 -0.00096 0.00511
O20 -0.00001 0.00115 -0.00215
O21 0.00000 0.00164 -0.00060
O22 -0.00178 -0.00078 -0.00234
O23 -0.00029 -0.00009 -0.00134
O24 -0.00003 0.00046 -0.00370
Na1 0.00001 -0.00016 0.00191
Na2 0.00065 0.00021 0.00069
Na3 -0.00021 -0.00020 0.00080
P1 -0.00112 -0.00029 0.00273
V1 0.01283 0.01501 0.00216
V2 -0.01079 -0.00786 -0.00239
As1 -0.00343 0.00521 0.00844
Nb1 0.00449 -0.00514 0.00792
Nb2 0.00071 -0.00011 0.00426
Cs1 -0.01141 -0.00005 -0.05787
Cs2 -0.00030 0.00019 0.00123
Cs3 -0.00021 0.00007 0.00182
Cs4 -0.00055 0.00051 -0.00362
Cs5 -0.00094 0.00115 0.01235
Cs6 0.00315 0.00359 0.00625
Cs7 0.00232 -0.00206 0.00083
Cs8 -0.00022 -0.00025 0.00110
Cs9 0.00013 0.00030 -0.00189
Cs10 0.00015 -0.00002 0.00195
Cs11 0.00283 -0.00016 -0.00354
Cs12 0.00014 0.00005 0.00178
Cs13 -0.00312 -0.00290 0.00259
Cs14 -0.00134 0.00092 -0.00166
Cs15 0.00034 0.00031 0.00132

Cs1 moved by -0.00408 -0.00001 -0.01444; energy -123985.953075
O1 -0.00182 0.00038 0.00026
O2 -0.00232 0.00310 -0.00482
O3 0.00097 0.00087 0.00429
O4 -0.00062 0.00136 0.00019
O5 -0.00027 -0.00111 0.00163
O6 0.00058 -0.00044 0.00188
O7 -0.00172 -0.00071 -0.00034
O8 -0.00032 0.00025 0.00206
O9 0.00577 -0.00469 -0.01010
O10 -0.00119 -0.00085 -0.00761
O11 0.00027 0.00071 0.00264
O12 -0.00096 0.00060 0.00220
O13 -0.00534 0.00688 -0.00649
O14 0.00238 0.00228 -0.00673
O15 -0.00045 0.00044 0.00282
O16 0.00169 -0.00007 0.00024
O17 -0.00152 0.00067 -0.00278
O18 -0.00067 -0.00043 0.00292
O19 -0.00295 0.00091 -0.00508
O20 -0.00005 -0.00130 0.00332
O21 0.00012 -0.00165 0.00012
O22 0.00155 0.00122 0.00263
O23 -0.00018 0.00045 0.00154
O24 -0.00010 -0.00032 0.00272
Na1 0.00013 -0.00014 -0.00168
Na2 -0.00025 0.00016 -0.00149
Na3 -0.00059 -0.00015 -0.00129
P1 0.00060 -0.00066 -0.00468
V1 -0.01184 -0.01498 -0.00210
V2 0.01027 0.00778 0.00188
As1 0.00579 -0.00364 -0.00538
Nb1 -0.00410 0.00457 -0.00597
Nb2 -0.00046 0.00035 -0.00498
Cs1 0.01078 -0.00013 0.05803
Cs2 0.00007 0.00010 -0.00186
Cs3 0.00016 -0.00004 -0.00182
Cs4 0.00052 -0.00068 0.00401
Cs5 0.00068 -0.00112 -0.01271
Cs6 -0.00359 -0.00380 -0.00586
Cs7 -0.00207 0.00220 -0.00095
Cs8 0.00011 -0.00010 -0.00188
Cs9 -0.00013 -0.00046 0.00253
Cs10 0.00007 0.00011 -0.00188
Cs11 -0.00297 0.00020 0.00426
Cs12 -0.00013 0.00000 -0.00151
Cs13 0.00324 0.00278 -0.00215
Cs14 0.00100 -0.00104 0.00198
Cs15 -0.00008 0.00018 -0.00197

Cs2 moved by 0.01500 -0.00002 0.00001; energy -123985.953242
O1 -0.00061 -0.00019 -0.00033
O2 0.00649 -0.00004 0.00007
O3 -0.00083 -0.00043 -0.00230
O4 -0.00011 -0.00039 -0.00048
O5 0.00060 0.00239 -0.00265
O6 0.00496 -0.00055 -0.00011
O7 -0.00089 0.00180 -0.00007
O8 0.00263 -0.00064 0.00070
O9 0.00017 -0.00017 -0.00016
O10 -0.00074 -0.00014 -0.00249
O11 -0.00205 -0.00333 0.00116
O12 -0.00056 0.00022 -0.00029
O13 0.00010 0.00004 -0.00114
O14 -0.00136 -0.00056 0.00223
O15 0.00431 -0.00031 -0.00023
O16 -0.00021 -0.00008 -0.00039
O17 0.00325 0.00025 0.00010
O18 -0.00103 -0.00167 0.00271
O19 -0.00033 0.00149 0.00039
O20 -0.00156 -0.00133 0.00084
O21 0.00006 -0.00003 -0.00015
O22 -0.00371 0.00323 0.00347
O23 -0.00031 -0.00205 -0.00134
O24 -0.00010 -0.00009 -0.00098
Na1 0.00077 -0.00001 0.00004
Na2 0.00190 0.00006 -0.00009
Na3 0.00713 0.00007 -0.00017
P1 0.00316 0.01128 -0.01109
V1 0.00195 -0.00545 -0.00799
V2 0.00004 -0.00938 0.00975
As1 0.00117 0.00081 0.00116
Nb1 0.00005 -0.00019 0.00133
Nb2 0.00332 0.01174 0.00766
Cs1 -0.00070 -0.00036 0.00015
Cs2 -0.03653 -0.00567 0.00007
Cs3 0.00091 -0.00032 -0.00023
Cs4 -0.00067 0.00025 -0.00002
Cs5 -0.00241 0.00004 -0.00020
Cs6 -0.00022 -0.00010 0.00052
Cs7 0.00529 0.00426 -0.00401
Cs8 0.00210 -0.00359 -0.00243
Cs9 0.00038 0.00011 0.00029
Cs10 -0.00046 0.00037 -0.00007
Cs11 0.00041 -0.00015 0.00026
Cs12 -0.00108 -0.00026 -0.00052
Cs13 0.00003 -0.00009 -0.00001
Cs14 0.00233 0.00247 0.00422
Cs15 0.00300 -0.00329 0.00284

Cs2 moved by -0.01500 0.00002 -0.00001; energy -123985.953244
O1 -0.00065 -0.00022 -0.00053
O2 -0.00573 -0.00013 0.00021
O3 0.00127 0.00079 0.00247
O4 0.00002 -0.00031 -0.00064
O5 -0.00082 -0.00214 0.00315
O6 -0.00475 0.00031 0.00019
O7 0.00071 -0.00163 0.00040
O8 -0.00289 0.00049 0.00036
O9 0.00024 -0.00019 -0.00062
O10 0.00073 -0.00002 0.00271
O11 0.00248 0.00353 -0.00055
O12 -0.00040 0.00028 -0.00106
O13 -0.00012 0.00013 -0.00034
O14 0.00109 0.00028 -0.00229
O15 -0.00418 0.00046 0.00131
O16 -0.00037 0.00002 -0.00056
O17 -0.00307 -0.00018 -0.00024
O18 0.00107 0.00193 -0.00188
O19 0.00012 -0.00164 -0.00061
O20 0.00152 0.00116 0.00034
O21 0.00006 0.00003 -0.00033
O22 0.00357 -0.00277 -0.00315
O23 0.00012 0.00243 0.00166
O24 -0.00006 0.00026 -0.00002
Na1 -0.00063 -0.00028 0.00020
Na2 -0.00150 0.00030 -0.00071
Na3 -0.00799 -0.00045 -0.00030
P1 -0.00368 -0.01236 0.00929
V1 -0.00119 0.00518 0.00797
V2 -0.00048 0.00939 -0.01025
As1 0.00116 0.00078 0.00189
Nb1 0.00040 -0.00046 0.00065
Nb2 -0.00313 -0.01136 -0.00829
Cs1 0.00052 0.00046 0.00020
Cs2 0.03659 0.00576 -0.00094
Cs3 -0.00097 0.00035 0.00023
Cs4 0.00064 -0.00046 0.00040
Cs5 0.00218 -0.00001 -0.00055
Cs6 -0.00014 0.00000 0.00005
Cs7 -0.00498 -0.00398 0.00378
Cs8 -0.00221 0.00330 0.00168
Cs9 -0.00038 -0.00027 0.00033
Cs10 0.00069 -0.00028 0.00014
Cs11 -0.00054 0.00020 0.00044
Cs12 0.00108 0.00032 0.00077
Cs13 0.00005 -0.00006 0.00048
Cs14 -0.00271 -0.00261 -0.00394
Cs15 -0.00272 0.00371 -0.00343

Cs2 moved by 0.00022 0.01500 -0.00002; energy -123985.953127
O1 -0.00071 -0.00022 -0.00035
O2 0.00083 0.00396 -0.00303
O3 -0.00042 -0.00091 -0.00247
O4 -0.00006 -0.00023 -0.00052
O5 0.00239 0.00346 0.00010
O6 -0.00091 0.00391 0.00260
O7 0.00083 -0.00419 -0.00024
O8 -0.00170 0.00452 0.00110
O9 0.00016 -0.00023 -0.00035
O10 0.00089 0.00050 0.00346
O11 -0.00319 -0.00144 0.00120
O12 -0.00063 0.00020 -0.00097
O13 0.00007 -0.00005 -0.00093
O14 0.00077 0.00077 -0.00239
O15 0.00085 0.00403 -0.00230
O16 -0.00031 -0.00002 -0.00040
O17 0.00063 0.00286 0.00253
O18 -0.00152 -0.00068 0.00259
O19 0.00056 -0.00364 -0.00039
O20 -0.00078 -0.00340 0.00121
O21 0.00010 0.00035 -0.00016
O22 0.00265 0.00114 -0.00092
O23 -0.00144 0.00487 0.00043
O24 -0.00020 -0.00006 -0.00002
Na1 0.00024 0.00066 0.00010
Na2 0.00008 0.00176 -0.00022
Na3 -0.00006 -0.00242 -0.00009
P1 0.01148 0.00144 -0.01075
V1 -0.00602 0.00421 0.00641
V2 -0.01085 0.00692 -0.00942
As1 0.00136 0.00061 0.00159
Nb1 0.00033 -0.00064 0.00079
Nb2 0.01200 0.00669 0.00735
Cs1 0.00024 0.00117 0.00011
Cs2 -0.00642 -0.05209 0.00374
Cs3 0.00020 -0.00066 -0.00002
Cs4 0.00032 -0.00108 -0.00003
Cs5 -0.00017 0.01204 0.00075
Cs6 -0.00019 -0.00002 0.00036
Cs7 0.00393 0.00122 -0.00266
Cs8 -0.00337 0.00274 0.00183
Cs9 -0.00028 -0.00057 0.00020
Cs10 -0.00016 0.00120 -0.00021
Cs11 -0.00036 0.00063 0.00030
Cs12 -0.00020 -0.00127 0.00021
Cs13 0.00006 -0.00004 0.00019
Cs14 0.00223 -0.00024 0.00265
Cs15 -0.00321 0.00228 -0.00290

Cs2 moved by -0.00022 -0.01500 0.00002; energy -123985.953123
O1 -0.00055 -0.00019 -0.00051
O2 -0.00009 -0.00380 0.00294
O3 0.00086 0.00127 0.00264
O4 -0.00003 -0.00046 -0.00060
O5 -0.00228 -0.00326 0.00046
O6 0.00113 -0.00375 -0.00220
O7 -0.00099 0.00437 0.00059
O8 0.00171 -0.00466 -0.00025
O9 0.00024 -0.00012 -0.00042
O10 -0.00090 -0.00065 -0.00322
O11 0.00369 0.00158 -0.00060
O12 -0.00033 0.00030 -0.00038
O13 -0.00009 0.00023 -0.00055
O14 -0.00104 -0.00105 0.00233
O15 -0.00081 -0.00419 0.00365
O16 -0.00027 -0.00004 -0.00055
O17 -0.00045 -0.00292 -0.00289
O18 0.00156 0.00093 -0.00176
O19 -0.00077 0.00347 0.00018
O20 0.00071 0.00325 -0.00005
O21 0.00002 -0.00035 -0.00031
O22 -0.00287 -0.00073 0.00119
O23 0.00100 -0.00446 -0.00017
O24 0.00005 0.00023 -0.00098
Na1 -0.00010 -0.00096 0.00014
Na2 0.00031 -0.00139 -0.00058
Na3 -0.00072 0.00207 -0.00039
P1 -0.01214 -0.00232 0.00894
V1 0.00689 -0.00440 -0.00638
V2 0.01023 -0.00702 0.00890
As1 0.00097 0.00097 0.00146
Nb1 0.00013 0.00000 0.00118
Nb2 -0.01161 -0.00648 -0.00795
Cs1 -0.00042 -0.00106 0.00022
Cs2 0.00625 0.05224 -0.00442
Cs3 -0.00026 0.00068 0.00000
Cs4 -0.00035 0.00087 0.00040
Cs5 -0.00006 -0.01226 -0.00155
Cs6 -0.00016 -0.00008 0.00020
Cs7 -0.00366 -0.00107 0.00251
Cs8 0.00320 -0.00308 -0.00258
Cs9 0.00028 0.00040 0.00042
Cs10 0.00039 -0.00111 0.00029
Cs11 0.00022 -0.00058 0.00041
Cs12 0.00020 0.00133 0.00003
Cs13 0.00002 -0.00011 0.00028
Cs14 -0.00260 0.00018 -0.00230
Cs15 0.00351 -0.00179 0.00228

Cs2 moved by 0.00408 0.00001 0.01444; energy -123985.953133
O1 -0.00050 -0.00027 -0.00246
O2 0.00074 -0.00159 0.00485
O3 -0.00084 -0.00066 -0.00288
O4 0.00022 -0.00038 -0.00280
O5 -0.00272 -0.00006 0.00441
O6 0.00038 0.00001 0.00375
O7 -0.00117 0.00368 0.00159
O8 0.00167 0.00030 0.00284
O9 0.00085 -0.00067 -0.00269
O10 -0.00136 -0.00009 -0.00377
O11 0.00231 0.00142 0.00591
O12 -0.00060 0.00039 -0.00283
O13 -0.00071 0.00062 -0.00460
O14 0.00063 0.00023 -0.00243
O15 0.00025 -0.00110 0.00485
O16 -0.00092 -0.00005 -0.00230
O17 0.00227 0.00175 0.00642
O18 0.00149 0.00156 -0.00044
O19 0.00019 -0.00222 0.00021
O20 -0.00143 -0.00221 0.00538
O21 0.00002 0.00036 -0.00211
O22 0.00268 0.00032 0.00536
O23 -0.00192 -0.00016 0.00276
O24 0.00059 -0.00057 -0.00284
Na1 0.00026 -0.00022 0.00111
Na2 0.00056 0.00038 -0.00291
Na3 0.00120 0.00000 -0.00408
P1 -0.01157 -0.00879 -0.00166
V1 -0.00891 0.00468 0.00205
V2 0.01090 -0.01119 0.00788
As1 0.00074 0.00110 0.00506
Nb1 0.00058 -0.00040 0.00546
Nb2 0.01099 0.01277 0.00305
Cs1 -0.00023 -0.00014 0.00171
Cs2 -0.00949 0.00222 -0.05019
Cs3 -0.00009 0.00012 0.00180
Cs4 -0.00032 -0.00025 0.00373
Cs5 -0.00066 0.00024 -0.00515
Cs6 -0.00008 -0.00007 0.00184
Cs7 -0.00260 -0.00187 -0.00116
Cs8 -0.00179 0.00107 -0.00250
Cs9 0.00023 -0.00023 0.00223
Cs10 -0.00003 -0.00009 0.00174
Cs11 0.00003 0.00010 0.00187
Cs12 -0.00020 0.00038 0.00581
Cs13 -0.00004 -0.00011 0.00157
Cs14 0.00446 0.00331 0.00374
Cs15 0.00397 -0.00353 0.00091

Cs2 moved by -0.00408 -0.00001 -0.01444; energy -123985.953141
O1 -0.00076 -0.00014 0.00161
O2 0.00000 0.00175 -0.00488
O3 0.00128 0.00102 0.00308
O4 -0.00031 -0.00032 0.00167
O5 0.00275 0.00028 -0.00392
O6 -0.00014 -0.00004 -0.00351
O7 0.00100 -0.00353 -0.00128
O8 -0.00173 -0.00042 -0.00192
O9 -0.00044 0.00031 0.00193
O10 0.00135 -0.00008 0.00400
O11 -0.00187 -0.00126 -0.00529
O12 -0.00036 0.00011 0.00149
O13 0.00069 -0.00044 0.00313
O14 -0.00091 -0.00050 0.00236
O15 -0.00019 0.00103 -0.00361
O16 0.00034 -0.00001 0.00135
O17 -0.00205 -0.00195 -0.00695
O18 -0.00147 -0.00131 0.00130
O19 -0.00040 0.00207 -0.00044
O20 0.00138 0.00205 -0.00419
O21 0.00009 -0.00035 0.00163
O22 -0.00289 0.00011 -0.00513
O23 0.00158 0.00059 -0.00243
O24 -0.00075 0.00075 0.00185
Na1 -0.00012 -0.00008 -0.00088
Na2 -0.00016 -0.00001 0.00212
Na3 -0.00198 -0.00036 0.00361
P1 0.01103 0.00785 -0.00036
V1 0.00982 -0.00494 -0.00194
V2 -0.01158 0.01132 -0.00835
As1 0.00159 0.00050 -0.00202
Nb1 -0.00012 -0.00025 -0.00349
Nb2 -0.01062 -0.01236 -0.00376
Cs1 0.00006 0.00024 -0.00136
Cs2 0.00932 -0.00224 0.04993
Cs3 0.00005 -0.00009 -0.00182
Cs4 0.00030 0.00005 -0.00340
Cs5 0.00043 -0.00020 0.00442
Cs6 -0.00027 -0.00003 -0.00128
Cs7 0.00282 0.00204 0.00108
Cs8 0.00170 -0.00144 0.00170
Cs9 -0.00023 0.00007 -0.00160
Cs10 0.00025 0.00018 -0.00168
Cs11 -0.00017 -0.00005 -0.00117
Cs12 0.00019 -0.00031 -0.00547
Cs13 0.00012 -0.00004 -0.00110
Cs14 -0.00495 -0.00348 -0.00346
Cs15 -0.00366 0.00395 -0.00155

Cs3 moved by 0.01500 -0.00002 0.00001; energy -123985.953150
O1 -0.00326 -0.00107 -0.00127
O2 0.00022 -0.00008 0.00021
O3 0.00224 0.00049 -0.00061
O4 0.00481 0.00123 0.00446
O5 0.00007 -0.00016 0.00103
O6 -0.00346 -0.00005 -0.00008
O7 -0.00007 0.00017 0.00042
O8 0.00518 -0.00157 -0.00571
O9 0.00090 -0.00143 -0.00240
O10 0.00002 -0.00006 0.00066
O11 0.00078 0.00169 0.00285
O12 0.00158 0.00034 -0.00085
O13 0.00051 -0.00054 0.00195
O14 -0.00017 -0.00016 -0.00031
O15 -0.00282 0.00151 0.00121
O16 -0.00466 -0.00040 -0.00108
O17 -0.00004 0.00008 0.00003
O18 0.00152 0.00250 0.00057
O19 -0.00013 0.00003 -0.00017
O20 0.00097 0.00092 -0.00101
O21 0.00480 -0.00046 -0.00479
O22 0.00001 0.00012 -0.00021
O23 0.00174 -0.00012 -0.00088
O24 0.00182 -0.00295 0.00000
Na1 -0.00212 -0.00006 0.00035
Na2 -0.00035 0.00006 -0.00045
Na3 -0.00180 0.00000 -0.00086
P1 0.00440 -0.00859 -0.00771
V1 0.00053 -0.00016 0.00032
V2 -0.00008 0.00000 -0.00084
As1 0.00622 0.00776 0.00933
Nb1 0.00760 0.00847 -0.00766
Nb2 0.00547 -0.00680 0.00850
Cs1 -0.00043 0.00025 0.00008
Cs2 0.00083 0.00036 -0.00065
Cs3 -0.04891 -0.00112 0.00320
Cs4 -0.00073 -0.00027 0.00010
Cs5 0.00041 -0.00021 -0.00048
Cs6 0.00033 -0.00365 -0.00276
Cs7 0.00009 0.00012 0.00023
Cs8 0.00006 0.00206 -0.00289
Cs9 0.00108 -0.00027 0.00041
Cs10 0.00175 -0.00002 0.00023
Cs11 0.00032 0.00017 0.00031
Cs12 0.01149 0.00016 0.00102
Cs13 0.00006 -0.00268 0.00264
Cs14 -0.00014 -0.00008 -0.00019
Cs15 0.00132 0.00453 0.00381

Cs3 moved by -0.01500 0.00002 -0.00001; energy -123985.953153
O1 0.00202 0.00065 0.00040
O2 0.00060 -0.00005 0.00003
O3 -0.00186 -0.00003 0.00076
O4 -0.00473 -0.00184 -0.00531
O5 0.00004 0.00028 -0.00042
O6 0.00360 -0.00017 0.00016
O7 -0.00011 0.00000 -0.00010
O8 -0.00497 0.00138 0.00624
O9 -0.00050 0.00107 0.00163
O10 -0.00003 -0.00010 -0.00044
O11 -0.00031 -0.00151 -0.00224
O12 -0.00247 0.00025 -0.00044
O13 -0.00054 0.00071 -0.00345
O14 -0.00010 -0.00012 0.00024
O15 0.00298 -0.00138 -0.00011
O16 0.00408 0.00036 0.00012
O17 0.00015 0.00000 -0.00019
O18 -0.00143 -0.00226 0.00022
O19 -0.00008 -0.00018 -0.00005
O20 -0.00102 -0.00108 0.00219
O21 -0.00494 0.00041 0.00465
O22 -0.00023 0.00032 0.00049
O23 -0.00228 0.00051 0.00099
O24 -0.00204 0.00312 -0.00095
Na1 0.00225 -0.00024 -0.00011
Na2 0.00075 0.00031 -0.00034
Na3 0.00099 -0.00035 0.00040
P1 -0.00494 0.00757 0.00572
V1 0.00030 -0.00004 -0.00023
V2 -0.00042 -0.00010 0.00045
As1 -0.00391 -0.00609 -0.00622
Nb1 -0.00715 -0.00924 0.00975
Nb2 -0.00517 0.00710 -0.00929
Cs1 0.00026 -0.00014 0.00026
Cs2 -0.00105 -0.00007 0.00002
Cs3 0.04861 0.00110 -0.00346
Cs4 0.00070 0.00006 0.00027
Cs5 -0.00064 0.00020 -0.00028
Cs6 -0.00066 0.00358 0.00335
Cs7 0.00014 0.00005 -0.00035
Cs8 -0.00019 -0.00240 0.00210
Cs9 -0.00108 0.00010 0.00023
Cs10 -0.00153 0.00011 -0.00016
Cs11 -0.00046 -0.00013 0.00040
Cs12 -0.01130 -0.00010 -0.00076
Cs13 -0.00001 0.00252 -0.00216
Cs14 -0.00022 -0.00001 0.00054
Cs15 -0.00105 -0.00409 -0.00451

Cs3 moved by 0.00022 0.01500 -0.00002; energy -123985.953246
O1 -0.00225 -0.00005 -0.00170
O2 0.00034 -0.00004 0.00013
O3 0.00180 0.00222 0.00246
O4 0.00080 0.00318 -0.00013
O5 -0.00003 0.00043 0.00052
O6 0.00181 -0.00022 0.00039
O7 -0.00010 -0.00015 0.00024
O8 -0.00097 0.00308 0.00129
O9 0.00009 -0.00110 -0.00280
O10 0.00001 -0.00001 -0.00007
O11 0.00032 -0.00052 -0.00253
O12 -0.00108 0.00292 -0.00203
O13 0.00002 -0.00069 0.00126
O14 -0.00010 -0.00005 0.00022
O15 0.00240 -0.00010 -0.00053
O16 -0.00124 -0.00040 -0.00041
O17 -0.00001 0.00005 -0.00009
O18 0.00204 -0.00105 -0.00199
O19 -0.00004 -0.00051 -0.00007
O20 -0.00042 -0.00254 0.00230
O21 0.00062 0.00477 -0.00055
O22 -0.00032 0.00035 -0.00035
O23 -0.00099 0.00562 0.00108
O24 -0.00342 -0.00299 0.00305
Na1 0.00026 0.00686 -0.00009
Na2 0.00037 0.00076 -0.00025
Na3 -0.00003 -0.00120 0.00049
P1 -0.00692 0.00006 0.00838
V1 0.00061 0.00031 0.00014
V2 -0.00014 0.00003 -0.00025
As1 0.00796 0.00170 0.01211
Nb1 0.00797 0.00030 -0.00819
Nb2 -0.00700 0.00254 -0.01251
Cs1 -0.00019 0.00050 0.00025
Cs2 -0.00043 -0.00052 -0.00012
Cs3 -0.00185 -0.03620 -0.00307
Cs4 -0.00018 -0.00069 0.00026
Cs5 -0.00027 0.00059 -0.00028
Cs6 -0.00357 0.00345 0.00485
Cs7 0.00009 -0.00002 -0.00030
Cs8 0.00192 0.00162 -0.00375
Cs9 0.00027 -0.00071 0.00039
Cs10 -0.00003 0.00205 -0.00024
Cs11 -0.00006 0.00051 0.00044
Cs12 -0.00004 -0.00248 -0.00012
Cs13 -0.00273 0.00310 -0.00401
Cs14 -0.00018 -0.00012 0.00024
Cs15 0.00493 0.00542 0.00601

Cs3 moved by -0.00022 -0.01500 0.00002; energy -123985.953248
O1 0.00099 -0.00035 0.00083
O2 0.00048 -0.00009 0.00011
O3 -0.00151 -0.00150 -0.00234
O4 -0.00090 -0.00386 -0.00103
O5 0.00014 -0.00030 0.00009
O6 -0.00164 0.00001 -0.00032
O7 -0.00008 0.00032 0.00009
O8 0.00095 -0.00316 -0.00040
O9 0.00030 0.00075 0.00202
O10 -0.00002 -0.00014 0.00030
O11 0.00014 0.00068 0.00316
O12 0.00030 -0.00205 0.00077
O13 -0.00004 0.00087 -0.00274
O14 -0.00018 -0.00023 -0.00028
O15 -0.00227 0.00020 0.00163
O16 0.00067 0.00033 -0.00054
O17 0.00012 0.00003 -0.00007
O18 -0.00195 0.00110 0.00277
O19 -0.00017 0.00035 -0.00015
O20 0.00037 0.00237 -0.00111
O21 -0.00048 -0.00482 0.00004
O22 0.00010 0.00009 0.00063
O23 0.00051 -0.00522 -0.00086
O24 0.00325 0.00301 -0.00405
Na1 -0.00012 -0.00714 0.00033
Na2 0.00002 -0.00039 -0.00055
Na3 -0.00077 0.00085 -0.00096
P1 0.00648 -0.00095 -0.01042
V1 0.00022 -0.00052 -0.00005
V2 -0.00035 -0.00013 -0.00014
As1 -0.00556 -0.00017 -0.00894
Nb1 -0.00758 -0.00087 0.01025
Nb2 0.00716 -0.00233 0.01167
Cs1 0.00001 -0.00039 0.00010
Cs2 0.00021 0.00080 -0.00050
Cs3 0.00193 0.03586 0.00314
Cs4 0.00015 0.00048 0.00009
Cs5 0.00004 -0.00059 -0.00048
Cs6 0.00314 -0.00351 -0.00418
Cs7 0.00013 0.00019 0.00018
Cs8 -0.00199 -0.00196 0.00291
Cs9 -0.00027 0.00055 0.00023
Cs10 0.00026 -0.00196 0.00031
Cs11 -0.00007 -0.00046 0.00026
Cs12 0.00002 0.00254 0.00039
Cs13 0.00286 -0.00328 0.00457
Cs14 -0.00018 0.00003 0.00011
Cs15 -0.00479 -0.00501 -0.00682

Cs3 moved by 0.00408 0.00001 0.01444; energy -123985.953070
O1 -0.00313 -0.00216 -0.00002
O2 0.00032 0.00002 -0.00135
O3 0.00125 0.00223 0.00753
O4 0.00457 0.00010 0.00897
O5 0.00099 0.00131 -0.00250
O6 -0.00279 0.00034 0.00044
O7 0.00005 -0.00025 -0.00121
O8 -0.00233 -0.00040 0.00691
O9 0.00022 -0.00239 -0.00240
O10 -0.00052 -0.00092 -0.00350
O11 0.00050 -0.00171 -0.00134
O12 0.00022 -0.00146 0.00455
O13 0.00014 0.00091 -0.00336
O14 0.00065 0.00088 -0.00338
O15 0.00219 -0.00188 0.00108
O16 0.00077 0.00058 0.00068
O17 -0.00005 0.00011 -0.00160
O18 0.00051 -0.00302 0.00437
O19 -0.00012 0.00004 -0.00140
O20 0.00027 0.00118 -0.00204
O21 -0.00154 0.00160 0.00509
O22 -0.00125 -0.00081 -0.00318
O23 -0.00239 0.00301 0.00087
O24 -0.00002 0.00278 0.00475
Na1 -0.00052 -0.00008 -0.00308
Na2 0.00017 0.00002 0.00104
Na3 -0.00078 0.00052 0.00454
P1 -0.00529 0.00961 0.00076
V1 0.00076 -0.00009 0.00416
V2 -0.00066 -0.00037 0.00382
As1 0.00953 0.01410 0.00564
Nb1 -0.00616 -0.00905 0.00361
Nb2 0.00995 -0.01385 0.00468
Cs1 -0.00017 0.00004 0.00196
Cs2 -0.00008 0.00020 0.00147
Cs3 -0.01016 -0.00359 -0.05903
Cs4 -0.00040 -0.00022 0.00373
Cs5 -0.00005 0.00000 0.00106
Cs6 -0.00303 0.00390 0.00059
Cs7 0.00024 0.00010 0.00160
Cs8 -0.00236 -0.00332 0.00132
Cs9 0.00055 -0.00023 0.00217
Cs10 0.00053 0.00021 -0.00301
Cs11 0.00002 0.00007 0.00185
Cs12 0.00231 -0.00016 -0.00502
Cs13 0.00270 -0.00532 0.00307
Cs14 -0.00032 0.00006 0.00170
Cs15 0.00470 0.00739 0.00344

Cs3 moved by -0.00408 -0.00001 -0.01444; energy -123985.953072
O1 0.00185 0.00174 -0.00083
O2 0.00049 -0.00016 0.00158
O3 -0.00085 -0.00185 -0.00745
O4 -0.00414 -0.00061 -0.00943
O5 -0.00089 -0.00119 0.00312
O6 0.00297 -0.00055 -0.00038
O7 -0.00023 0.00042 0.00154
O8 0.00255 0.00026 -0.00629
O9 0.00017 0.00201 0.00162
O10 0.00051 0.00076 0.00373
O11 -0.00004 0.00190 0.00193
O12 -0.00113 0.00198 -0.00583
O13 -0.00015 -0.00074 0.00191
O14 -0.00093 -0.00115 0.00332
O15 -0.00205 0.00200 0.00000
O16 -0.00137 -0.00064 -0.00162
O17 0.00016 -0.00003 0.00143
O18 -0.00045 0.00327 -0.00360
O19 -0.00009 -0.00019 0.00117
O20 -0.00032 -0.00135 0.00323
O21 0.00144 -0.00163 -0.00537
O22 0.00103 0.00126 0.00347
O23 0.00174 -0.00259 -0.00107
O24 -0.00017 -0.00264 -0.00569
Na1 0.00066 -0.00022 0.00332
Na2 0.00022 0.00034 -0.00184
Na3 -0.00002 -0.00089 -0.00509
P1 0.00481 -0.01063 -0.00262
V1 0.00006 -0.00012 -0.00408
V2 0.00017 0.00027 -0.00421
As1 -0.00706 -0.01230 -0.00255
Nb1 0.00660 0.00838 -0.00172
Nb2 -0.00986 0.01435 -0.00545
Cs1 0.00000 0.00007 -0.00162
Cs2 -0.00015 0.00009 -0.00209
Cs3 0.00985 0.00335 0.05893
Cs4 0.00037 0.00001 -0.00333
Cs5 -0.00018 0.00000 -0.00182
Cs6 0.00264 -0.00397 -0.00005
Cs7 -0.00002 0.00008 -0.00172
Cs8 0.00229 0.00301 -0.00210
Cs9 -0.00054 0.00006 -0.00154
Cs10 -0.00030 -0.00011 0.00308
Cs11 -0.00015 -0.00002 -0.00115
Cs12 -0.00231 0.00021 0.00527
Cs13 -0.00258 0.00505 -0.00255
Cs14 -0.00004 -0.00016 -0.00135
Cs15 -0.00454 -0.00708 -0.00416

Cs4 moved by 0.01500 -0.00002 0.00001; energy -123985.953300
O1 -0.00280 -0.00088 -0.00014
O2 0.00462 0.00103 0.00186
O3 0.00026 0.00008 -0.00043
O4 0.00100 -0.00085 -0.00094
O5 -0.00162 -0.00079 0.00238
O6 0.00024 -0.00011 0.00013
O7 -0.00109 0.00207 0.00093
O8 0.00002 -0.00010 0.00061
O9 0.00108 -0.00190 0.00039
O10 0.00180 0.00002 0.00175
O11 0.00018 0.00013 0.00080
O12 -0.00027 -0.00065 0.00106
O13 0.00064 -0.00178 -0.00180
O14 -0.00089 0.00213 -0.00291
O15 0.00011 0.00003 0.00069
O16 -0.00344 -0.00040 -0.00081
O17 0.00511 0.00047 -0.00117
O18 -0.00001 0.00004 0.00083
O19 -0.00046 0.00189 -0.00038
O20 -0.00002 -0.00007 0.00005
O21 -0.00022 -0.00019 -0.00264
O22 -0.00185 -0.00005 -0.00183
O23 -0.00022 0.00005 -0.00004
O24 0.00137 -0.00067 -0.00188
Na1 -0.00037 -0.00003 0.00004
Na2 0.00095 0.00006 -0.00043
Na3 0.00015 -0.00002 -0.00034
P1 -0.00031 -0.00041 -0.00149
V1 0.00104 -0.00688 0.00932
V2 0.00171 -0.00535 -0.00983
As1 0.00479 0.00538 -0.00359
Nb1 0.00449 0.00462 0.00786
Nb2 -0.00001 0.00014 0.00007
Cs1 -0.00233 -0.00006 0.00025
Cs2 -0.00076 0.00049 -0.00046
Cs3 -0.00074 -0.00014 -0.00020
Cs4 -0.02893 0.00290 0.00411
Cs5 -0.00072 -0.00031 -0.00044
Cs6 -0.00022 -0.00197 0.00239
Cs7 0.00190 0.00143 0.00232
Cs8 -0.00003 -0.00024 -0.00080
Cs9 0.00925 0.00094 0.00061
Cs10 0.00045 0.00020 -0.00005
Cs11 0.00154 -0.00024 0.00043
Cs12 0.00049 -0.00015 0.00000
Cs13 0.00038 -0.00298 -0.00243
Cs14 0.00362 0.00298 -0.00367
Cs15 0.00012 0.00021 -0.00010

Cs4 moved by -0.01500 0.00002 -0.00001; energy -123985.953299
O1 0.00156 0.00046 -0.00070
O2 -0.00388 -0.00114 -0.00161
O3 0.00019 0.00028 0.00062
O4 -0.00099 0.00019 -0.00032
O5 0.00173 0.00091 -0.00178
O6 -0.00007 -0.00011 -0.00006
O7 0.00091 -0.00190 -0.00060
O8 -0.00002 0.00002 0.00023
O9 -0.00064 0.00157 -0.00119
O10 -0.00211 0.00001 -0.00143
O11 0.00029 0.00005 -0.00020
O12 -0.00068 0.00115 -0.00241
O13 -0.00075 0.00191 0.00027
O14 0.00081 -0.00249 0.00286
O15 0.00003 0.00008 0.00040
O16 0.00285 0.00035 -0.00013
O17 -0.00492 -0.00041 0.00101
O18 0.00004 0.00022 0.00000
O19 0.00025 -0.00204 0.00016
O20 -0.00003 -0.00009 0.00113
O21 0.00026 0.00016 0.00212
O22 0.00163 0.00050 0.00212
O23 -0.00025 0.00031 0.00025
O24 -0.00153 0.00084 0.00088
Na1 0.00051 -0.00027 0.00020
Na2 -0.00056 0.00030 -0.00036
Na3 -0.00095 -0.00034 -0.00013
P1 -0.00020 -0.00054 -0.00045
V1 -0.00029 0.00660 -0.00913
V2 -0.00217 0.00533 0.00957
As1 -0.00249 -0.00376 0.00661
Nb1 -0.00402 -0.00534 -0.00595
Nb2 0.00026 0.00010 -0.00078
Cs1 0.00216 0.00015 0.00009
Cs2 0.00054 -0.00020 -0.00018
Cs3 0.00069 0.00017 0.00019
Cs4 0.02910 -0.00305 -0.00377
Cs5 0.00049 0.00031 -0.00032
Cs6 -0.00011 0.00188 -0.00184
Cs7 -0.00168 -0.00123 -0.00240
Cs8 -0.00008 -0.00011 0.00002
Cs9 -0.00923 -0.00111 -0.00003
Cs10 -0.00023 -0.00011 0.00012
Cs11 -0.00168 0.00029 0.00028
Cs12 -0.00049 0.00021 0.00026
Cs13 -0.00033 0.00281 0.00288
Cs14 -0.00403 -0.00314 0.00411
Cs15 0.00014 0.00028 -0.00055

Cs4 moved by 0.00022 0.01500 -0.00002; energy -123985.953304
O1 -0.00178 -0.00001 0.00017
O2 0.00069 -0.00015 -0.00225
O3 0.00031 0.00014 0.00075
O4 -0.00070 0.00249 0.00022
O5 0.00111 0.00241 -0.00147
O6 0.00012 -0.00010 0.00001
O7 0.00091 -0.00296 -0.00058
O8 -0.00002 0.00022 0.00041
O9 -0.00123 -0.00131 0.00165
O10 0.00067 0.00120 -0.00083
O11 0.00041 0.00001 0.00062
O12 -0.00068 0.00003 0.00099
O13 -0.00186 -0.00077 -0.00315
O14 0.00274 0.00034 0.00053
O15 0.00017 0.00009 0.00058
O16 -0.00121 -0.00028 -0.00104
O17 0.00043 0.00115 0.00036
O18 0.00011 0.00012 0.00027
O19 0.00028 -0.00449 -0.00008
O20 0.00005 -0.00048 0.00054
O21 -0.00012 0.00467 -0.00114
O22 0.00116 0.00124 0.00260
O23 -0.00023 0.00056 0.00014
O24 0.00021 -0.00133 -0.00188
Na1 0.00002 0.00043 0.00011
Na2 -0.00021 0.00090 -0.00062
Na3 -0.00067 -0.00077 -0.00041
P1 -0.00048 -0.00090 -0.00115
V1 -0.00673 0.00684 -0.00780
V2 -0.00579 0.00307 0.00735
As1 0.00560 0.00053 -0.00496
Nb1 0.00506 0.00032 0.00927
Nb2 0.00000 -0.00004 -0.00048
Cs1 -0.00036 0.01014 0.00088
Cs2 0.00023 -0.00083 -0.00058
Cs3 -0.00020 -0.00057 -0.00007
Cs4 0.00253 -0.02828 0.00141
Cs5 0.00026 0.00089 -0.00041
Cs6 -0.00231 0.00212 -0.00321
Cs7 0.00131 0.00004 0.00136
Cs8 -0.00003 -0.00010 -0.00018
Cs9 -0.00055 -0.00243 0.00051
Cs10 0.00013 0.00054 0.00003
Cs11 -0.00020 0.00176 0.00053
Cs12 0.00016 -0.00036 0.00014
Cs13 -0.00254 0.00324 0.00413
Cs14 0.00307 0.00044 -0.00276
Cs15 0.00015 0.00030 -0.00044

Cs4 moved by -0.00022 -0.01500 0.00002; energy -123985.953307
O1 0.00053 -0.00038 -0.00101
O2 0.00010 0.00009 0.00252
O3 0.00013 0.00022 -0.00056
O4 0.00063 -0.00314 -0.00137
O5 -0.00100 -0.00228 0.00208
O6 0.00003 -0.00011 0.00006
O7 -0.00109 0.00314 0.00090
O8 0.00002 -0.00030 0.00043
O9 0.00168 0.00110 -0.00245
O10 -0.00074 -0.00128 0.00111
O11 0.00006 0.00017 -0.00002
O12 -0.00028 0.00049 -0.00233
O13 0.00173 0.00074 0.00165
O14 -0.00301 -0.00070 -0.00054
O15 -0.00003 0.00003 0.00051
O16 0.00063 0.00022 0.00009
O17 -0.00026 -0.00122 -0.00037
O18 -0.00007 0.00014 0.00056
O19 -0.00050 0.00433 -0.00015
O20 -0.00010 0.00033 0.00064
O21 0.00020 -0.00473 0.00064
O22 -0.00138 -0.00080 -0.00232
O23 -0.00024 -0.00021 0.00006
O24 -0.00036 0.00151 0.00089
Na1 0.00011 -0.00073 0.00013
Na2 0.00060 -0.00053 -0.00017
Na3 -0.00013 0.00042 -0.00007
P1 -0.00003 -0.00005 -0.00079
V1 0.00767 -0.00707 0.00800
V2 0.00524 -0.00318 -0.00768
As1 -0.00325 0.00098 0.00796
Nb1 -0.00466 -0.00092 -0.00738
Nb2 0.00024 0.00028 -0.00023
Cs1 0.00018 -0.00991 -0.00049
Cs2 -0.00046 0.00112 -0.00005
Cs3 0.00015 0.00060 0.00008
Cs4 -0.00245 0.02819 -0.00118
Cs5 -0.00049 -0.00090 -0.00034
Cs6 0.00191 -0.00222 0.00372
Cs7 -0.00109 0.00012 -0.00147
Cs8 -0.00008 -0.00026 -0.00060
Cs9 0.00055 0.00227 0.00011
Cs10 0.00009 -0.00045 0.00004
Cs11 0.00007 -0.00172 0.00017
Cs12 -0.00016 0.00042 0.00014
Cs13 0.00268 -0.00343 -0.00376
Cs14 -0.00347 -0.00051 0.00315
Cs15 0.00010 0.00018 -0.00022

Cs4 moved by 0.00408 0.00001 0.01444; energy -123985.953295
O1 0.00064 0.00091 -0.00007
O2 0.00427 -0.00277 -0.00005
O3 -0.00049 -0.00027 -0.00346
O4 0.00117 0.00071 0.00109
O5 0.00043 0.00011 -0.00113
O6 -0.00020 -0.00026 -0.00154
O7 0.00033 -0.00141 -0.00013
O8 0.00043 -0.00024 -0.00148
O9 0.00105 0.00221 0.00223
O10 0.00229 0.00000 0.00669
O11 -0.00013 -0.00023 -0.00201
O12 -0.00029 0.00143 -0.00239
O13 -0.00021 -0.00276 0.00531
O14 -0.00350 0.00010 0.00559
O15 0.00033 0.00018 -0.00126
O16 -0.00231 -0.00061 -0.00078
O17 -0.00108 0.00139 0.00199
O18 0.00060 0.00050 -0.00183
O19 -0.00065 0.00281 0.00030
O20 0.00039 0.00059 -0.00188
O21 -0.00371 -0.00281 -0.00241
O22 -0.00152 0.00026 -0.00257
O23 -0.00040 -0.00024 -0.00172
O24 0.00034 -0.00076 -0.00279
Na1 0.00002 -0.00013 0.00141
Na2 0.00039 0.00006 0.00066
Na3 -0.00023 -0.00024 0.00112
P1 -0.00066 -0.00036 0.00250
V1 0.01058 -0.00905 0.00454
V2 -0.00889 0.00416 -0.00020
As1 -0.00293 -0.00551 0.00431
Nb1 0.00739 0.00943 0.00458
Nb2 0.00044 0.00023 0.00390
Cs1 -0.00073 0.00066 -0.00363
Cs2 -0.00050 0.00004 0.00329
Cs3 -0.00030 0.00006 0.00348
Cs4 -0.00410 0.00197 -0.02980
Cs5 -0.00026 -0.00002 0.00109
Cs6 0.00204 -0.00396 0.00316
Cs7 0.00295 0.00205 0.00246
Cs8 -0.00010 -0.00010 0.00106
Cs9 0.00182 0.00050 -0.00331
Cs10 0.00015 0.00002 0.00152
Cs11 0.00038 -0.00023 -0.00240
Cs12 0.00011 0.00004 0.00194
Cs13 -0.00248 0.00332 0.00126
Cs14 -0.00307 -0.00197 0.00015
Cs15 0.00026 0.00022 0.00122

Cs4 moved by -0.00408 -0.00001 -0.01444; energy -123985.953290
O1 -0.00188 -0.00132 -0.00080
O2 -0.00346 0.00272 0.00045
O3 0.00094 0.00062 0.00365
O4 -0.00115 -0.00137 -0.00239
O5 -0.00033 -0.00001 0.00176
O6 0.00037 0.00004 0.00161
O7 -0.00051 0.00159 0.00047
O8 -0.00042 0.00017 0.00232
O9 -0.00063 -0.00254 -0.00306
O10 -0.00230 -0.00012 -0.00640
O11 0.00060 0.00041 0.00262
O12 -0.00067 -0.00094 0.00102
O13 0.00013 0.00292 -0.00689
O14 0.00324 -0.00043 -0.00557
O15 -0.00018 -0.00007 0.00234
O16 0.00176 0.00055 -0.00018
O17 0.00125 -0.00151 -0.00191
O18 -0.00057 -0.00024 0.00267
O19 0.00044 -0.00294 -0.00052
O20 -0.00044 -0.00075 0.00306
O21 0.00376 0.00279 0.00179
O22 0.00129 0.00020 0.00286
O23 -0.00007 0.00059 0.00193
O24 -0.00049 0.00094 0.00180
Na1 0.00012 -0.00017 -0.00117
Na2 0.00001 0.00031 -0.00146
Na3 -0.00057 -0.00011 -0.00161
P1 0.00015 -0.00060 -0.00445
V1 -0.00962 0.00867 -0.00441
V2 0.00833 -0.00422 -0.00025
As1 0.00527 0.00715 -0.00122
Nb1 -0.00706 -0.01024 -0.00264
Nb2 -0.00019 0.00002 -0.00462
Cs1 0.00055 -0.00058 0.00395
Cs2 0.00027 0.00025 -0.00388
Cs3 0.00026 -0.00003 -0.00352
Cs4 0.00402 -0.00186 0.03011
Cs5 0.00003 0.00001 -0.00185
Cs6 -0.00243 0.00395 -0.00264
Cs7 -0.00267 -0.00184 -0.00254
Cs8 0.00000 -0.00026 -0.00184
Cs9 -0.00185 -0.00067 0.00396
Cs10 0.00007 0.00007 -0.00145
Cs11 -0.00051 0.00027 0.00311
Cs12 -0.00011 0.00002 -0.00167
Cs13 0.00259 -0.00352 -0.00079
Cs14 0.00269 0.00188 0.00017
Cs15 -0.00001 0.00026 -0.00187

Cs5 moved by 0.01500 -0.00002 0.00001; energy -123985.953211
O1 -0.00060 -0.00021 -0.00038
O2 0.00655 -0.00093 0.00010
O3 -0.00086 -0.00003 -0.00238
O4 -0.00009 -0.00040 -0.00055
O5 -0.00178 -0.00163 0.00084
O6 0.00581 0.00075 -0.00086
O7 0.00349 -0.00263 -0.00051
O8 0.00011 0.00217 0.00201
O9 0.00021 -0.00019 -0.00025
O10 -0.00093 -0.00095 -0.00311
O11 0.00039 0.00182 0.00272
O12 -0.00055 0.00018 -0.00033
O13 0.00010 0.00000 -0.00126
O14 -0.00165 -0.00136 0.00303
O15 0.00370 -0.00024 0.00071
O16 -0.00025 -0.00003 -0.00043
O17 0.00428 -0.00033 -0.00064
O18 -0.00098 0.00000 0.00329
O19 0.00039 -0.00238 0.00166
O20 0.00084 0.00162 -0.00164
O21 0.00005 0.00001 -0.00027
O22 -0.00295 -0.00149 0.00080
O23 -0.00143 0.00188 0.00014
O24 -0.00008 -0.00008 -0.00102
Na1 0.00081 0.00001 0.00009
Na2 0.00752 0.00036 -0.00030
Na3 0.00139 -0.00058 -0.00015
P1 0.00016 -0.00652 -0.01129
V1 0.00441 0.01017 -0.00959
V2 0.00148 0.01344 0.00823
As1 0.00115 0.00084 0.00127
Nb1 0.00008 -0.00023 0.00143
Nb2 0.00265 -0.01001 0.01054
Cs1 -0.00237 -0.00030 0.00002
Cs2 -0.00241 0.00009 -0.00023
Cs3 0.00050 -0.00015 -0.00008
Cs4 -0.00062 0.00028 0.00021
Cs5 -0.04069 -0.00549 -0.00253
Cs6 -0.00022 -0.00010 0.00058
Cs7 0.00243 -0.00278 -0.00161
Cs8 0.00480 0.00474 -0.00531
Cs9 0.00046 0.00019 0.00036
Cs10 -0.00066 0.00041 -0.00019
Cs11 0.00080 -0.00039 0.00036
Cs12 -0.00043 -0.00024 0.00000
Cs13 0.00001 -0.00010 -0.00001
Cs14 0.00154 -0.00251 0.00274
Cs15 0.00341 0.00334 0.00387

Cs5 moved by -0.01500 0.00002 -0.00001; energy -123985.953214
O1 -0.00066 -0.00020 -0.00047
O2 -0.00579 0.00084 0.00013
O3 0.00130 0.00038 0.00256
O4 0.00000 -0.00029 -0.00057
O5 0.00188 0.00176 -0.00022
O6 -0.00558 -0.00097 0.00092
O7 -0.00409 0.00270 0.00061
O8 -0.00012 -0.00226 -0.00118
O9 0.00020 -0.00017 -0.00052
O10 0.00092 0.00080 0.00335
O11 -0.00018 -0.00154 -0.00205
O12 -0.00041 0.00032 -0.00102
O13 -0.00012 0.00018 -0.00021
O14 0.00138 0.00108 -0.00308
O15 -0.00361 0.00036 0.00035
O16 -0.00033 -0.00002 -0.00052
O17 -0.00414 0.00040 0.00046
O18 0.00099 0.00025 -0.00246
O19 -0.00041 0.00222 -0.00201
O20 -0.00051 -0.00188 0.00290
O21 0.00007 -0.00002 -0.00021
O22 0.00275 0.00192 -0.00048
O23 0.00096 -0.00151 0.00007
O24 -0.00007 0.00026 0.00002
Na1 -0.00068 -0.00031 0.00015
Na2 -0.00713 0.00002 -0.00051
Na3 -0.00220 0.00023 -0.00033
P1 -0.00059 0.00563 0.00945
V1 -0.00361 -0.01027 0.00955
V2 -0.00194 -0.01370 -0.00872
As1 0.00118 0.00076 0.00178
Nb1 0.00037 -0.00042 0.00054
Nb2 -0.00247 0.01013 -0.01112
Cs1 0.00219 0.00041 0.00038
Cs2 0.00219 0.00016 -0.00039
Cs3 -0.00055 0.00018 0.00007
Cs4 0.00059 -0.00049 0.00016
Cs5 0.04062 0.00576 0.00183
Cs6 -0.00014 0.00000 -0.00001
Cs7 -0.00221 0.00291 0.00147
Cs8 -0.00499 -0.00522 0.00466
Cs9 -0.00046 -0.00036 0.00026
Cs10 0.00088 -0.00032 0.00024
Cs11 -0.00093 0.00043 0.00034
Cs12 0.00043 0.00030 0.00027
Cs13 0.00007 -0.00005 0.00048
Cs14 -0.00190 0.00246 -0.00242
Cs15 -0.00314 -0.00280 -0.00444

Cs5 moved by 0.00022 0.01500 -0.00002; energy -123985.953145
O1 -0.00054 -0.00024 -0.00053
O2 -0.00041 0.00405 0.00218
O3 0.00084 0.00089 0.00233
O4 -0.00003 -0.00051 -0.00062
O5 -0.00114 -0.00339 0.00130
O6 0.00073 0.00136 0.00007
O7 -0.00123 0.00531 0.00072
O8 0.00133 -0.00331 -0.00035
O9 0.00029 -0.00019 -0.00051
O10 -0.00092 -0.00121 -0.00316
O11 0.00215 0.00112 -0.00008
O12 -0.00034 0.00027 -0.00044
O13 -0.00017 0.00036 -0.00055
O14 -0.00093 -0.00118 0.00241
O15 -0.00069 0.00291 0.00356
O16 -0.00028 0.00000 -0.00055
O17 -0.00114 0.00390 -0.00250
O18 0.00173 0.00085 -0.00207
O19 -0.00093 0.00530 -0.00003
O20 0.00093 0.00356 0.00020
O21 0.00001 -0.00030 -0.00032
O22 -0.00163 -0.00124 0.00110
O23 0.00041 -0.00336 -0.00016
O24 0.00006 0.00023 -0.00091
Na1 -0.00014 -0.00090 0.00011
Na2 0.00015 -0.00187 -0.00059
Na3 -0.00067 0.00147 -0.00036
P1 -0.00779 0.00459 0.00634
V1 0.01012 0.00036 -0.00824
V2 0.01252 0.00725 0.00872
As1 0.00096 0.00105 0.00155
Nb1 0.00015 -0.00007 0.00119
Nb2 -0.00952 0.00578 -0.00857
Cs1 -0.00037 -0.00243 0.00143
Cs2 -0.00011 0.01240 -0.00008
Cs3 -0.00022 0.00060 0.00005
Cs4 -0.00033 0.00080 0.00025
Cs5 -0.00634 -0.04947 -0.00209
Cs6 -0.00016 -0.00006 0.00024
Cs7 -0.00229 0.00231 0.00127
Cs8 0.00448 0.00148 -0.00410
Cs9 0.00027 0.00041 0.00039
Cs10 0.00038 -0.00120 0.00020
Cs11 0.00025 -0.00061 0.00048
Cs12 0.00019 0.00080 0.00032
Cs13 0.00001 -0.00014 0.00029
Cs14 -0.00261 0.00179 -0.00208
Cs15 0.00302 0.00054 0.00223

Cs5 moved by -0.00022 -0.01500 0.00002; energy -123985.953145
O1 -0.00071 -0.00017 -0.00033
O2 0.00116 -0.00461 -0.00227
O3 -0.00040 -0.00054 -0.00215
O4 -0.00006 -0.00018 -0.00050
O5 0.00126 0.00351 -0.00067
O6 -0.00052 -0.00179 0.00021
O7 0.00106 -0.00521 -0.00045
O8 -0.00131 0.00325 0.00118
O9 0.00012 -0.00016 -0.00026
O10 0.00090 0.00106 0.00341
O11 -0.00171 -0.00088 0.00072
O12 -0.00062 0.00022 -0.00091
O13 0.00015 -0.00018 -0.00092
O14 0.00066 0.00090 -0.00246
O15 0.00075 -0.00265 -0.00227
O16 -0.00029 -0.00006 -0.00040
O17 0.00130 -0.00357 0.00210
O18 -0.00169 -0.00059 0.00290
O19 0.00073 -0.00541 -0.00022
O20 -0.00095 -0.00377 0.00103
O21 0.00011 0.00030 -0.00016
O22 0.00140 0.00170 -0.00080
O23 -0.00089 0.00370 0.00034
O24 -0.00021 -0.00005 -0.00009
Na1 0.00028 0.00060 0.00012
Na2 0.00024 0.00223 -0.00020
Na3 -0.00014 -0.00183 -0.00011
P1 0.00723 -0.00557 -0.00822
V1 -0.00920 -0.00064 0.00826
V2 -0.01321 -0.00737 -0.00928
As1 0.00137 0.00054 0.00150
Nb1 0.00031 -0.00058 0.00079
Nb2 0.00987 -0.00549 0.00795
Cs1 0.00020 0.00255 -0.00103
Cs2 -0.00012 -0.01190 -0.00050
Cs3 0.00017 -0.00057 -0.00006
Cs4 0.00030 -0.00101 0.00011
Cs5 0.00625 0.04961 0.00143
Cs6 -0.00020 -0.00004 0.00033
Cs7 0.00255 -0.00213 -0.00140
Cs8 -0.00466 -0.00182 0.00337
Cs9 -0.00027 -0.00058 0.00023
Cs10 -0.00016 0.00129 -0.00014
Cs11 -0.00038 0.00066 0.00023
Cs12 -0.00019 -0.00074 -0.00005
Cs13 0.00007 -0.00001 0.00017
Cs14 0.00221 -0.00188 0.00240
Cs15 -0.00275 -0.00008 -0.00287

Cs5 moved by 0.00408 0.00001 0.01444; energy -123985.953084
O1 -0.00033 0.00005 -0.00253
O2 0.00190 -0.00040 0.00328
O3 -0.00102 0.00019 -0.00326
O4 0.00000 -0.00036 -0.00235
O5 -0.00197 -0.00284 0.00495
O6 0.00031 0.00070 0.00235
O7 0.00064 0.00002 0.00327
O8 0.00158 -0.00194 0.00091
O9 0.00126 -0.00116 -0.00330
O10 -0.00128 -0.00123 -0.00306
O11 0.00328 -0.00002 0.00527
O12 -0.00054 0.00073 -0.00318
O13 -0.00109 0.00136 -0.00483
O14 0.00052 0.00078 -0.00189
O15 0.00007 0.00334 0.00819
O16 -0.00098 -0.00049 -0.00226
O17 0.00116 -0.00124 0.00340
O18 0.00179 -0.00009 -0.00055
O19 0.00150 0.00022 0.00121
O20 -0.00142 -0.00051 0.00527
O21 0.00019 0.00024 -0.00163
O22 0.00127 0.00125 0.00552
O23 -0.00133 0.00265 0.00168
O24 0.00066 -0.00080 -0.00319
Na1 0.00026 -0.00021 0.00140
Na2 0.00216 0.00026 -0.00378
Na3 -0.00007 0.00006 -0.00271
P1 -0.01067 0.00451 -0.00053
V1 -0.00887 -0.00632 0.00102
V2 0.00966 0.01373 0.00474
As1 0.00062 0.00097 0.00541
Nb1 0.00051 -0.00015 0.00561
Nb2 0.01165 -0.01065 0.00671
Cs1 -0.00065 0.00078 0.01244
Cs2 -0.00056 0.00123 -0.00513
Cs3 0.00002 0.00007 0.00144
Cs4 -0.00024 -0.00003 0.00168
Cs5 -0.01318 -0.00318 -0.05588
Cs6 -0.00001 -0.00008 0.00196
Cs7 -0.00075 0.00067 -0.00201
Cs8 -0.00366 -0.00274 -0.00118
Cs9 0.00022 -0.00017 0.00176
Cs10 -0.00020 -0.00029 0.00447
Cs11 0.00009 0.00007 0.00197
Cs12 -0.00002 0.00010 0.00184
Cs13 -0.00012 -0.00015 0.00160
Cs14 0.00240 -0.00281 0.00118
Cs15 0.00528 0.00392 0.00276

Cs5 moved by -0.00408 -0.00001 -0.01444; energy -123985.953095
O1 -0.00092 -0.00045 0.00167
O2 -0.00116 0.00014 -0.00318
O3 0.00145 0.00017 0.00346
O4 -0.00009 -0.00032 0.00123
O5 0.00208 0.00298 -0.00435
O6 -0.00008 -0.00111 -0.00207
O7 -0.00104 0.00002 -0.00312
O8 -0.00157 0.00187 -0.00006
O9 -0.00086 0.00081 0.00254
O10 0.00127 0.00108 0.00328
O11 -0.00281 0.00022 -0.00461
O12 -0.00042 -0.00023 0.00183
O13 0.00107 -0.00119 0.00335
O14 -0.00078 -0.00105 0.00180
O15 -0.00006 -0.00292 -0.00674
O16 0.00040 0.00042 0.00130
O17 -0.00098 0.00147 -0.00373
O18 -0.00175 0.00033 0.00140
O19 -0.00168 -0.00034 -0.00151
O20 0.00148 0.00027 -0.00399
O21 -0.00007 -0.00025 0.00115
O22 -0.00147 -0.00080 -0.00524
O23 0.00086 -0.00228 -0.00146
O24 -0.00082 0.00097 0.00219
Na1 -0.00012 -0.00009 -0.00116
Na2 -0.00177 0.00011 0.00298
Na3 -0.00073 -0.00042 0.00222
P1 0.01007 -0.00542 -0.00147
V1 0.00973 0.00611 -0.00087
V2 -0.01029 -0.01405 -0.00516
As1 0.00170 0.00061 -0.00236
Nb1 -0.00006 -0.00049 -0.00364
Nb2 -0.01124 0.01071 -0.00738
Cs1 0.00050 -0.00071 -0.01249
Cs2 0.00034 -0.00098 0.00449
Cs3 -0.00007 -0.00004 -0.00145
Cs4 0.00021 -0.00018 -0.00131
Cs5 0.01302 0.00348 0.05525
Cs6 -0.00035 -0.00003 -0.00139
Cs7 0.00095 -0.00048 0.00191
Cs8 0.00354 0.00239 0.00036
Cs9 -0.00022 0.00000 -0.00113
Cs10 0.00042 0.00038 -0.00435
Cs11 -0.00022 -0.00002 -0.00126
Cs12 0.00002 -0.00004 -0.00157
Cs13 0.00020 0.00000 -0.00113
Cs14 -0.00280 0.00276 -0.00083
Cs15 -0.00490 -0.00335 -0.00336

Cs6 moved by 0.01500 -0.00002 0.00001; energy -123985.953276
O1 -0.00069 0.00012 -0.00021
O2 0.00122 0.00003 -0.00019
O3 0.00294 0.00051 0.00054
O4 -0.00609 0.00025 -0.00056
O5 -0.00005 -0.00006 0.00054
O6 0.00085 -0.00025 -0.00059
O7 0.00009 0.00027 0.00029
O8 -0.00065 0.00011 0.00062
O9 -0.00265 0.00072 0.00068
O10 0.00119 -0.00011 0.00179
O11 0.00004 0.00006 0.00039
O12 -0.00785 0.00128 -0.00055
O13 0.00177 -0.00071 -0.00033
O14 -0.00111 -0.00043 0.00061
O15 -0.00066 0.00042 -0.00007
O16 0.00051 0.00181 -0.00019
O17 -0.00056 0.00009 -0.00049
O18 -0.00090 0.00005 0.00094
O19 -0.00066 -0.00001 0.00001
O20 -0.00005 -0.00019 0.00069
O21 0.00168 -0.00022 0.00000
O22 -0.00013 0.00024 0.00018
O23 -0.00003 0.00020 0.00028
O24 0.00288 -0.00170 -0.00164
Na1 0.00173 0.00336 -0.00522
Na2 0.00023 0.00019 -0.00049
Na3 -0.00036 -0.00020 -0.00034
P1 0.00100 -0.00059 -0.00134
V1 0.00114 -0.00013 -0.00023
V2 -0.00104 -0.00030 -0.00112
As1 0.03108 -0.00097 0.00215
Nb1 -0.00469 0.00165 0.00142
Nb2 -0.00104 0.00006 -0.00054
Cs1 -0.00001 0.00149 0.00366
Cs2 -0.00015 0.00013 -0.00020
Cs3 0.00045 -0.00336 -0.00310
Cs4 -0.00009 -0.00222 0.00254
Cs5 -0.00015 0.00002 -0.00019
Cs6 -0.03195 -0.00195 0.00008
Cs7 0.00031 0.00007 -0.00007
Cs8 0.00023 -0.00017 -0.00067
Cs9 0.00238 0.00301 -0.00213
Cs10 0.00410 -0.00313 0.00495
Cs11 0.00265 -0.00222 -0.00356
Cs12 0.00159 0.00145 0.00174
Cs13 0.00216 0.00120 0.00028
Cs14 -0.00045 -0.00001 0.00011
Cs15 -0.00020 0.00020 -0.00041

Cs6 moved by -0.01500 0.00002 -0.00001; energy -123985.953279
O1 -0.00137 -0.00060 -0.00065
O2 -0.00040 -0.00016 0.00042
O3 -0.00250 -0.00017 -0.00041
O4 0.00601 -0.00087 -0.00056
O5 0.00016 0.00018 0.00008
O6 -0.00073 0.00004 0.00066
O7 -0.00027 -0.00009 0.00004
O8 0.00067 -0.00019 0.00022
O9 0.00341 -0.00107 -0.00138
O10 -0.00122 -0.00004 -0.00155
O11 0.00044 0.00012 0.00022
O12 0.00701 -0.00078 -0.00077
O13 -0.00178 0.00090 -0.00111
O14 0.00084 0.00016 -0.00069
O15 0.00080 -0.00031 0.00117
O16 -0.00117 -0.00188 -0.00077
O17 0.00068 -0.00001 0.00033
O18 0.00094 0.00020 -0.00011
O19 0.00045 -0.00014 -0.00023
O20 0.00000 0.00004 0.00046
O21 -0.00155 0.00024 -0.00046
O22 -0.00010 0.00020 0.00009
O23 -0.00043 0.00013 -0.00008
O24 -0.00303 0.00190 0.00065
Na1 -0.00165 -0.00363 0.00542
Na2 0.00016 0.00018 -0.00030
Na3 -0.00044 -0.00015 -0.00014
P1 -0.00152 -0.00036 -0.00060
V1 -0.00032 -0.00008 0.00034
V2 0.00055 0.00020 0.00072
As1 -0.02865 0.00247 0.00090
Nb1 0.00523 -0.00232 0.00052
Nb2 0.00133 0.00021 -0.00010
Cs1 -0.00019 -0.00136 -0.00330
Cs2 -0.00007 0.00016 -0.00042
Cs3 -0.00055 0.00337 0.00307
Cs4 0.00003 0.00200 -0.00216
Cs5 -0.00008 -0.00002 -0.00056
Cs6 0.03197 0.00185 0.00041
Cs7 -0.00009 0.00010 -0.00004
Cs8 -0.00035 -0.00018 -0.00011
Cs9 -0.00237 -0.00323 0.00279
Cs10 -0.00391 0.00329 -0.00499
Cs11 -0.00281 0.00232 0.00435
Cs12 -0.00158 -0.00141 -0.00150
Cs13 -0.00208 -0.00133 0.00018
Cs14 0.00009 -0.00008 0.00025
Cs15 0.00046 0.00028 -0.00024

Cs6 moved by 0.00022 0.01500 -0.00002; energy -123985.953200
O1 -0.00035 0.00236 -0.00032
O2 0.00076 0.00034 0.00016
O3 0.00058 0.00309 0.00174
O4 0.00179 0.00095 -0.00058
O5 -0.00004 -0.00010 0.00048
O6 0.00034 0.00036 0.00001
O7 -0.00020 0.00076 0.00008
O8 0.00029 -0.00093 -0.00024
O9 -0.00127 0.00226 -0.00009
O10 -0.00001 0.00114 0.00180
O11 0.00019 -0.00018 0.00038
O12 -0.00173 0.00300 -0.00081
O13 0.00084 -0.00518 -0.00053
O14 -0.00041 -0.00118 0.00060
O15 0.00025 -0.00058 0.00079
O16 -0.00120 -0.00366 -0.00069
O17 0.00013 -0.00049 0.00003
O18 -0.00009 -0.00087 0.00097
O19 -0.00013 -0.00076 -0.00050
O20 -0.00014 -0.00015 0.00077
O21 -0.00008 0.00390 0.00184
O22 -0.00008 0.00016 0.00023
O23 -0.00056 0.00086 -0.00025
O24 0.00333 -0.00409 -0.00461
Na1 0.00379 0.00096 -0.00497
Na2 0.00025 0.00018 -0.00042
Na3 -0.00034 -0.00012 -0.00018
P1 -0.00037 0.00096 -0.00138
V1 0.00038 0.00068 -0.00031
V2 -0.00056 -0.00071 -0.00117
As1 0.00193 -0.00459 0.00144
Nb1 -0.00105 0.03290 0.00196
Nb2 -0.00008 -0.00099 -0.00077
Cs1 0.00133 0.00013 0.00366
Cs2 -0.00016 0.00017 -0.00032
Cs3 -0.00359 0.00349 0.00500
Cs4 -0.00191 0.00207 -0.00332
Cs5 -0.00016 -0.00001 -0.00039
Cs6 -0.00258 -0.04205 0.00105
Cs7 0.00013 -0.00012 -0.00014
Cs8 -0.00009 -0.00047 -0.00047
Cs9 0.00283 0.00202 -0.00198
Cs10 -0.00299 0.00040 -0.00272
Cs11 -0.00201 0.00008 0.00255
Cs12 0.00151 0.00096 0.00174
Cs13 0.00156 0.00204 0.00035
Cs14 -0.00021 0.00031 0.00023
Cs15 0.00019 0.00075 -0.00064

Cs6 moved by -0.00022 -0.01500 0.00002; energy -123985.953197
O1 -0.00090 -0.00278 -0.00054
O2 0.00006 -0.00048 0.00008
O3 -0.00015 -0.00274 -0.00160
O4 -0.00189 -0.00171 -0.00055
O5 0.00014 0.00021 0.00014
O6 -0.00021 -0.00058 0.00006
O7 0.00002 -0.00058 0.00025
O8 -0.00028 0.00085 0.00109
O9 0.00168 -0.00262 -0.00066
O10 -0.00001 -0.00131 -0.00155
O11 0.00028 0.00036 0.00023
O12 0.00079 -0.00251 -0.00056
O13 -0.00086 0.00542 -0.00105
O14 0.00014 0.00091 -0.00068
O15 -0.00011 0.00070 0.00030
O16 0.00071 0.00362 -0.00025
O17 -0.00002 0.00058 -0.00020
O18 0.00012 0.00113 -0.00013
O19 -0.00008 0.00062 0.00028
O20 0.00010 0.00001 0.00039
O21 0.00005 -0.00514 -0.00237
O22 -0.00014 0.00029 0.00005
O23 0.00010 -0.00054 0.00045
O24 -0.00345 0.00465 0.00351
Na1 -0.00362 -0.00132 0.00518
Na2 0.00014 0.00019 -0.00037
Na3 -0.00046 -0.00023 -0.00030
P1 -0.00014 -0.00192 -0.00057
V1 0.00045 -0.00090 0.00041
V2 0.00007 0.00061 0.00077
As1 0.00037 0.00628 0.00161
Nb1 0.00139 -0.03351 0.00006
Nb2 0.00035 0.00127 0.00012
Cs1 -0.00149 -0.00006 -0.00331
Cs2 -0.00006 0.00012 -0.00030
Cs3 0.00362 -0.00348 -0.00512
Cs4 0.00192 -0.00227 0.00375
Cs5 -0.00007 0.00001 -0.00037
Cs6 0.00230 0.04284 -0.00024
Cs7 0.00009 0.00029 0.00002
Cs8 -0.00002 0.00012 -0.00030
Cs9 -0.00288 -0.00217 0.00264
Cs10 0.00319 -0.00036 0.00278
Cs11 0.00187 -0.00006 -0.00185
Cs12 -0.00153 -0.00088 -0.00149
Cs13 -0.00146 -0.00219 0.00012
Cs14 -0.00015 -0.00040 0.00013
Cs15 0.00007 -0.00027 -0.00002

Cs6 moved by 0.00408 0.00001 0.01444; energy -123985.953284
O1 -0.00014 0.00001 0.00314
O2 -0.00045 0.00024 -0.00136
O3 -0.00122 -0.00162 0.00194
O4 -0.00175 0.00016 0.00242
O5 0.00095 0.00133 -0.00212
O6 -0.00244 -0.00028 -0.00143
O7 0.00038 -0.00098 -0.00119
O8 0.00011 -0.00020 -0.00051
O9 -0.00097 0.00078 0.00405
O10 0.00075 0.00032 -0.00560
O11 -0.00002 -0.00010 -0.00122
O12 -0.00079 -0.00025 0.00392
O13 0.00140 -0.00282 0.00297
O14 -0.00002 0.00017 -0.00105
O15 -0.00019 0.00031 -0.00066
O16 0.00016 0.00079 0.00162
O17 -0.00044 -0.00003 -0.00142
O18 0.00012 0.00053 -0.00029
O19 -0.00038 -0.00041 -0.00131
O20 0.00110 0.00198 -0.00293
O21 0.00083 0.00268 0.00223
O22 -0.00072 -0.00030 -0.00190
O23 0.00059 -0.00245 -0.00154
O24 -0.00104 -0.00005 0.00451
Na1 -0.00425 -0.00337 0.00168
Na2 -0.00005 0.00000 0.00083
Na3 -0.00067 -0.00011 0.00097
P1 0.00018 -0.00025 0.00089
V1 0.00121 0.00040 0.00209
V2 -0.00006 0.00024 0.00511
As1 0.00972 -0.00011 -0.00661
Nb1 -0.00063 -0.00035 -0.00632
Nb2 0.00219 0.00240 0.01070
Cs1 0.00277 0.00326 0.00647
Cs2 0.00011 0.00022 0.00121
Cs3 -0.00282 0.00347 0.00032
Cs4 0.00202 -0.00408 0.00317
Cs5 0.00016 -0.00004 0.00126
Cs6 -0.00912 -0.00015 -0.02995
Cs7 0.00012 0.00018 0.00116
Cs8 -0.00024 -0.00003 0.00062
Cs9 -0.00143 -0.00129 -0.00042
Cs10 0.00555 -0.00351 0.00280
Cs11 -0.00266 0.00161 0.00161
Cs12 0.00155 0.00154 0.00010
Cs13 0.00075 0.00050 -0.00120
Cs14 -0.00034 -0.00005 0.00093
Cs15 0.00013 -0.00022 0.00037

Cs6 moved by -0.00408 -0.00001 -0.01444; energy -123985.953275
O1 -0.00120 -0.00042 -0.00398
O2 0.00127 -0.00037 0.00160
O3 0.00175 0.00202 -0.00242
O4 0.00165 -0.00087 -0.00354
O5 -0.00084 -0.00120 0.00274
O6 0.00262 0.00007 0.00151
O7 -0.00056 0.00115 0.00152
O8 -0.00010 0.00012 0.00134
O9 0.00148 -0.00112 -0.00475
O10 -0.00075 -0.00046 0.00584
O11 0.00048 0.00028 0.00183
O12 -0.00015 0.00076 -0.00529
O13 -0.00141 0.00300 -0.00439
O14 -0.00027 -0.00045 0.00101
O15 0.00033 -0.00020 0.00174
O16 -0.00077 -0.00085 -0.00259
O17 0.00054 0.00011 0.00126
O18 -0.00008 -0.00027 0.00112
O19 0.00016 0.00026 0.00109
O20 -0.00116 -0.00215 0.00413
O21 -0.00070 -0.00267 -0.00267
O22 0.00051 0.00075 0.00220
O23 -0.00107 0.00283 0.00175
O24 0.00091 0.00025 -0.00554
Na1 0.00444 0.00311 -0.00141
Na2 0.00044 0.00037 -0.00163
Na3 -0.00013 -0.00024 -0.00145
P1 -0.00069 -0.00071 -0.00282
V1 -0.00037 -0.00061 -0.00202
V2 -0.00044 -0.00034 -0.00549
As1 -0.00734 0.00170 0.00962
Nb1 0.00110 -0.00028 0.00828
Nb2 -0.00196 -0.00218 -0.01158
Cs1 -0.00285 -0.00304 -0.00595
Cs2 -0.00033 0.00007 -0.00184
Cs3 0.00279 -0.00348 -0.00030
Cs4 -0.00200 0.00378 -0.00276
Cs5 -0.00039 0.00004 -0.00202
Cs6 0.00851 -0.00017 0.03104
Cs7 0.00010 0.00000 -0.00128
Cs8 0.00014 -0.00032 -0.00140
Cs9 0.00144 0.00113 0.00101
Cs10 -0.00547 0.00368 -0.00278
Cs11 0.00250 -0.00155 -0.00093
Cs12 -0.00156 -0.00149 0.00020
Cs13 -0.00068 -0.00065 0.00166
Cs14 -0.00002 -0.00004 -0.00059
Cs15 0.00013 0.00071 -0.00102

Cs7 moved by 0.01500 -0.00002 0.00001; energy -123985.953259
O1 -0.00021 -0.00025 -0.00016
O2 -0.00831 0.00047 -0.00100
O3 0.00043 0.00023 0.00020
O4 0.00035 -0.00042 -0.00071
O5 0.00079 -0.00433 0.00515
O6 0.00062 0.00018 0.00156
O7 -0.00526 -0.00034 0.00087
O8 -0.00070 0.00023 0.00020
O9 0.00073 -0.00013 -0.00131
O10 -0.00426 -0.00049 0.00125
O11 -0.00049 0.00008 -0.00022
O12 -0.00042 0.00022 -0.00100
O13 -0.00078 0.00027 -0.00093
O14 0.00131 0.00028 -0.00069
O15 -0.00074 0.00003 0.00108
O16 -0.00049 -0.00001 -0.00024
O17 0.00085 -0.00173 -0.00050
O18 -0.00018 0.00006 0.00030
O19 0.00174 0.00061 -0.00008
O20 0.00279 0.00005 0.00014
O21 -0.00024 -0.00001 -0.00026
O22 0.00266 0.00150 0.00137
O23 0.00174 0.00016 -0.00034
O24 -0.00009 0.00009 -0.00048
Na1 0.00001 -0.00012 0.00021
Na2 -0.00020 0.00350 0.00088
Na3 0.00048 -0.00366 0.00326
P1 0.00106 -0.00062 -0.00057
V1 -0.00308 -0.00044 -0.00038
V2 0.03402 0.00258 -0.00306
As1 0.00039 0.00104 0.00207
Nb1 0.00065 -0.00035 0.00103
Nb2 -0.00313 -0.00030 -0.00232
Cs1 0.00179 -0.00175 0.00192
Cs2 0.00499 0.00380 -0.00452
Cs3 -0.00005 -0.00001 0.00013
Cs4 0.00178 0.00106 0.00257
Cs5 0.00222 -0.00244 -0.00190
Cs6 0.00002 -0.00004 0.00023
Cs7 -0.03465 0.00161 -0.00178
Cs8 0.00132 0.00017 0.00122
Cs9 -0.00032 -0.00076 -0.00151
Cs10 0.00016 0.00006 -0.00006
Cs11 -0.00043 0.00134 -0.00123
Cs12 0.00003 0.00002 -0.00001
Cs13 -0.00014 -0.00008 0.00030
Cs14 0.00147 -0.00159 -0.00028
Cs15 -0.00019 0.00027 -0.00036

Cs7 moved by -0.01500 0.00002 -0.00001; energy -123985.953256
O1 -0.00104 -0.00016 -0.00069
O2 0.00853 -0.00055 0.00121
O3 0.00002 0.00014 0.00002
O4 -0.00044 -0.00027 -0.00041
O5 -0.00007 0.00434 -0.00440
O6 -0.00052 -0.00040 -0.00150
O7 0.00513 0.00042 -0.00053
O8 0.00071 -0.00031 0.00063
O9 -0.00034 -0.00022 0.00054
O10 0.00430 0.00033 -0.00092
O11 0.00097 0.00010 0.00081
O12 -0.00054 0.00027 -0.00035
O13 0.00076 -0.00010 -0.00054
O14 -0.00158 -0.00057 0.00060
O15 0.00088 0.00009 -0.00001
O16 -0.00008 -0.00005 -0.00071
O17 -0.00082 0.00183 0.00034
O18 0.00022 0.00020 0.00052
O19 -0.00195 -0.00073 -0.00016
O20 -0.00285 -0.00020 0.00111
O21 0.00036 0.00001 -0.00022
O22 -0.00287 -0.00107 -0.00109
O23 -0.00221 0.00018 0.00059
O24 -0.00007 0.00008 -0.00050
Na1 0.00012 -0.00018 0.00002
Na2 0.00054 -0.00314 -0.00167
Na3 -0.00133 0.00328 -0.00371
P1 -0.00157 -0.00033 -0.00136
V1 0.00398 0.00020 0.00049
V2 -0.03424 -0.00259 0.00258
As1 0.00193 0.00056 0.00098
Nb1 -0.00020 -0.00030 0.00094
Nb2 0.00345 0.00055 0.00147
Cs1 -0.00195 0.00189 -0.00161
Cs2 -0.00528 -0.00362 0.00401
Cs3 0.00000 0.00004 -0.00015
Cs4 -0.00180 -0.00130 -0.00225
Cs5 -0.00243 0.00249 0.00118
Cs6 -0.00038 -0.00007 0.00033
Cs7 0.03461 -0.00130 0.00146
Cs8 -0.00143 -0.00051 -0.00196
Cs9 0.00030 0.00058 0.00213
Cs10 0.00006 0.00002 0.00013
Cs11 0.00027 -0.00128 0.00194
Cs12 -0.00002 0.00004 0.00028
Cs13 0.00023 -0.00007 0.00017
Cs14 -0.00184 0.00147 0.00062
Cs15 0.00044 0.00022 -0.00030

Cs7 moved by 0.00022 0.01500 -0.00002; energy -123985.953305
O1 -0.00068 0.00029 -0.00040
O2 0.00035 0.00194 0.00015
O3 -0.00001 0.00007 -0.00097
O4 -0.00009 0.00015 -0.00092
O5 0.00166 0.00416 -0.00193
O6 0.00112 0.00057 -0.00013
O7 -0.00367 0.00302 0.00114
O8 -0.00002 -0.00054 0.00092
O9 0.00022 0.00040 0.00027
O10 0.00067 0.00143 0.00013
O11 0.00037 -0.00089 0.00029
O12 -0.00055 0.00041 -0.00071
O13 0.00004 -0.00076 -0.00064
O14 -0.00113 -0.00520 0.00037
O15 0.00019 -0.00065 0.00049
O16 -0.00034 -0.00037 -0.00055
O17 0.00074 -0.00358 -0.00035
O18 -0.00007 -0.00015 0.00052
O19 0.00111 -0.00341 -0.00030
O20 0.00157 0.00452 -0.00210
O21 0.00011 -0.00033 -0.00058
O22 -0.00312 -0.00600 -0.00406
O23 -0.00137 0.00429 0.00329
O24 -0.00004 -0.00007 -0.00064
Na1 0.00015 -0.00001 0.00027
Na2 0.00347 0.00631 0.00210
Na3 -0.00363 0.00232 -0.00471
P1 -0.00037 0.00046 -0.00105
V1 0.00212 0.02670 0.00318
V2 -0.00023 -0.00767 0.00067
As1 0.00136 -0.00012 0.00140
Nb1 0.00022 0.00031 0.00109
Nb2 -0.00112 -0.00686 0.00434
Cs1 -0.00191 0.00117 -0.00151
Cs2 0.00407 0.00130 -0.00356
Cs3 0.00001 -0.00009 0.00000
Cs4 0.00133 -0.00013 0.00186
Cs5 -0.00295 0.00222 0.00101
Cs6 -0.00019 -0.00026 0.00038
Cs7 0.00103 -0.02857 0.00064
Cs8 0.00033 -0.00082 -0.00014
Cs9 -0.00067 -0.00023 0.00237
Cs10 0.00005 0.00016 0.00018
Cs11 0.00141 0.00129 -0.00242
Cs12 -0.00003 -0.00007 0.00018
Cs13 0.00004 0.00020 0.00028
Cs14 -0.00167 0.00199 0.00062
Cs15 0.00012 0.00116 -0.00040

Cs7 moved by -0.00022 -0.01500 0.00002; energy -123985.953305
O1 -0.00057 -0.00070 -0.00045
O2 0.00045 -0.00207 0.00009
O3 0.00045 0.00029 0.00118
O4 0.00000 -0.00084 -0.00020
O5 -0.00151 -0.00404 0.00255
O6 -0.00097 -0.00078 0.00021
O7 0.00350 -0.00275 -0.00081
O8 0.00003 0.00045 -0.00008
O9 0.00019 -0.00074 -0.00104
O10 -0.00066 -0.00159 0.00006
O11 0.00009 0.00107 0.00030
O12 -0.00041 0.00009 -0.00064
O13 -0.00007 0.00093 -0.00082
O14 0.00083 0.00489 -0.00034
O15 -0.00006 0.00076 0.00059
O16 -0.00023 0.00031 -0.00040
O17 -0.00055 0.00365 0.00019
O18 0.00010 0.00041 0.00031
O19 -0.00137 0.00405 -0.00007
O20 -0.00162 -0.00453 0.00344
O21 0.00000 0.00032 0.00010
O22 0.00291 0.00621 0.00438
O23 0.00089 -0.00396 -0.00305
O24 -0.00012 0.00024 -0.00036
Na1 -0.00002 -0.00029 -0.00003
Na2 -0.00299 -0.00589 -0.00282
Na3 0.00287 -0.00265 0.00428
P1 -0.00014 -0.00139 -0.00087
V1 -0.00138 -0.02694 -0.00318
V2 -0.00031 0.00751 -0.00103
As1 0.00096 0.00171 0.00165
Nb1 0.00023 -0.00096 0.00087
Nb2 0.00138 0.00707 -0.00514
Cs1 0.00170 -0.00109 0.00183
Cs2 -0.00435 -0.00098 0.00297
Cs3 -0.00006 0.00012 -0.00001
Cs4 -0.00137 -0.00004 -0.00149
Cs5 0.00267 -0.00223 -0.00174
Cs6 -0.00017 0.00015 0.00018
Cs7 -0.00077 0.02804 -0.00089
Cs8 -0.00045 0.00046 -0.00065
Cs9 0.00068 0.00009 -0.00175
Cs10 0.00018 -0.00007 -0.00011
Cs11 -0.00151 -0.00126 0.00308
Cs12 0.00003 0.00013 0.00009
Cs13 0.00004 -0.00035 0.00018
Cs14 0.00134 -0.00208 -0.00028
Cs15 0.00014 -0.00068 -0.00024

Cs7 moved by 0.00408 0.00001 0.01444; energy -123985.953328
O1 -0.00037 -0.00008 -0.00203
O2 -0.00333 0.00022 0.00192
O3 -0.00088 -0.00104 -0.00453
O4 -0.00013 -0.00054 -0.00233
O5 0.00097 -0.00360 0.00642
O6 0.00311 -0.00036 -0.00083
O7 -0.00175 0.00042 0.00271
O8 -0.00042 0.00056 -0.00016
O9 0.00020 -0.00009 -0.00368
O10 0.00151 0.00057 0.00358
O11 -0.00009 0.00002 0.00048
O12 -0.00085 0.00050 -0.00311
O13 -0.00049 0.00054 -0.00248
O14 -0.00061 -0.00268 0.00161
O15 -0.00004 0.00027 0.00034
O16 -0.00030 -0.00023 -0.00162
O17 -0.00074 -0.00072 0.00144
O18 -0.00002 0.00024 -0.00035
O19 0.00029 0.00029 0.00225
O20 0.00171 0.00099 0.00294
O21 0.00029 0.00000 -0.00156
O22 0.00246 0.00159 0.00563
O23 0.00077 0.00205 -0.00435
O24 0.00047 -0.00057 -0.00228
Na1 0.00042 0.00013 0.00122
Na2 0.00129 0.00392 -0.00175
Na3 0.00278 -0.00491 0.00164
P1 -0.00005 -0.00123 -0.00039
V1 -0.00030 -0.00067 -0.00580
V2 0.00925 0.00102 -0.00813
As1 0.00063 0.00128 0.00555
Nb1 -0.00016 0.00012 0.00367
Nb2 -0.00444 0.00295 0.01544
Cs1 0.00201 -0.00186 0.00110
Cs2 -0.00246 -0.00128 -0.00156
Cs3 0.00024 -0.00022 0.00161
Cs4 0.00271 0.00153 0.00268
Cs5 -0.00096 0.00063 -0.00235
Cs6 -0.00014 -0.00012 0.00150
Cs7 -0.01089 0.00110 -0.02315
Cs8 0.00172 0.00015 0.00097
Cs9 -0.00131 0.00078 0.00289
Cs10 -0.00013 0.00026 0.00132
Cs11 -0.00176 -0.00177 0.00206
Cs12 -0.00012 -0.00014 0.00151
Cs13 0.00008 -0.00012 0.00107
Cs14 -0.00008 -0.00026 -0.00117
Cs15 -0.00003 0.00038 0.00014

Cs7 moved by -0.00408 -0.00001 -0.01444; energy -123985.953332
O1 -0.00089 -0.00033 0.00117
O2 0.00413 -0.00035 -0.00167
O3 0.00131 0.00138 0.00469
O4 0.00004 -0.00015 0.00121
O5 -0.00071 0.00368 -0.00579
O6 -0.00292 0.00015 0.00091
O7 0.00159 -0.00025 -0.00236
O8 0.00042 -0.00063 0.00101
O9 0.00021 -0.00027 0.00293
O10 -0.00149 -0.00073 -0.00338
O11 0.00056 0.00016 0.00014
O12 -0.00011 0.00000 0.00177
O13 0.00047 -0.00036 0.00099
O14 0.00033 0.00240 -0.00172
O15 0.00018 -0.00016 0.00075
O16 -0.00027 0.00017 0.00067
O17 0.00083 0.00080 -0.00161
O18 0.00005 0.00001 0.00119
O19 -0.00050 -0.00045 -0.00246
O20 -0.00175 -0.00096 -0.00140
O21 -0.00018 0.00000 0.00108
O22 -0.00267 -0.00116 -0.00532
O23 -0.00121 -0.00165 0.00460
O24 -0.00062 0.00074 0.00127
Na1 -0.00028 -0.00043 -0.00098
Na2 -0.00090 -0.00355 0.00092
Na3 -0.00354 0.00448 -0.00211
P1 -0.00045 0.00027 -0.00156
V1 0.00115 0.00046 0.00592
V2 -0.00978 -0.00112 0.00770
As1 0.00171 0.00030 -0.00251
Nb1 0.00061 -0.00078 -0.00169
Nb2 0.00459 -0.00263 -0.01588
Cs1 -0.00221 0.00199 -0.00074
Cs2 0.00224 0.00157 0.00089
Cs3 -0.00029 0.00025 -0.00162
Cs4 -0.00281 -0.00177 -0.00235
Cs5 0.00074 -0.00065 0.00157
Cs6 -0.00022 0.00002 -0.00092
Cs7 0.01100 -0.00107 0.02250
Cs8 -0.00180 -0.00050 -0.00174
Cs9 0.00134 -0.00097 -0.00228
Cs10 0.00036 -0.00016 -0.00125
Cs11 0.00165 0.00184 -0.00135
Cs12 0.00013 0.00019 -0.00124
Cs13 0.00001 -0.00003 -0.00060
Cs14 -0.00030 0.00018 0.00152
Cs15 0.00028 0.00011 -0.00079

Cs8 moved by 0.01500 -0.00002 0.00001; energy -123985.953176
O1 -0.00017 -0.00008 -0.00085
O2 0.00178 0.00010 0.00200
O3 -0.00434 -0.00065 0.00005
O4 0.00038 -0.00028 -0.00046
O5 0.00266 0.00035 -0.00131
O6 0.00096 -0.00122 0.00090
O7 0.00158 0.00003 -0.00041
O8 0.00274 -0.00002 0.00062
O9 0.00029 -0.00020 -0.00038
O10 0.00016 -0.00008 0.00000
O11 0.00273 0.00130 0.00083
O12 0.00113 0.00017 -0.00037
O13 -0.00001 0.00010 -0.00076
O14 -0.00018 -0.00020 -0.00007
O15 0.00157 -0.00153 0.00032
O16 -0.00102 -0.00031 -0.00126
O17 -0.00104 0.00010 0.00076
O18 0.00222 0.00115 0.00023
O19 -0.00064 0.00039 -0.00027
O20 -0.00376 -0.00286 0.00373
O21 -0.00038 -0.00019 -0.00012
O22 -0.00078 -0.00004 -0.00058
O23 -0.00526 0.00071 0.00103
O24 -0.00065 0.00034 0.00016
Na1 0.00027 -0.00237 -0.00357
Na2 0.00094 -0.00293 0.00279
Na3 -0.00063 0.00340 0.00129
P1 -0.00457 -0.00083 -0.00126
V1 0.00178 -0.00026 0.00036
V2 -0.00373 -0.00067 -0.00078
As1 0.00046 0.00081 0.00159
Nb1 0.00131 -0.00027 0.00085
Nb2 0.03753 0.00221 -0.00314
Cs1 -0.00008 0.00002 0.00000
Cs2 0.00203 -0.00321 -0.00276
Cs3 0.00012 0.00195 -0.00245
Cs4 0.00001 -0.00008 0.00013
Cs5 0.00481 0.00454 -0.00557
Cs6 0.00011 -0.00009 0.00001
Cs7 0.00149 0.00046 0.00137
Cs8 -0.04551 0.00028 0.00046
Cs9 0.00001 -0.00007 0.00048
Cs10 0.00201 0.00233 0.00381
Cs11 -0.00007 -0.00002 0.00052
Cs12 0.00078 -0.00142 0.00220
Cs13 -0.00020 -0.00004 0.00022
Cs14 -0.00050 0.00001 0.00019
Cs15 0.00166 -0.00078 -0.00050

Cs8 moved by -0.01500 0.00002 -0.00001; energy -123985.953180
O1 -0.00108 -0.00033 -0.00001
O2 -0.00091 -0.00023 -0.00174
O3 0.00468 0.00100 0.00007
O4 -0.00047 -0.00042 -0.00067
O5 -0.00255 -0.00022 0.00187
O6 0.00027 0.00090 -0.00072
O7 -0.00176 0.00014 0.00070
O8 -0.00272 -0.00008 0.00023
O9 0.00011 -0.00016 -0.00038
O10 -0.00018 -0.00008 0.00019
O11 -0.00226 -0.00111 -0.00024
O12 -0.00208 0.00033 -0.00095
O13 -0.00001 0.00008 -0.00073
O14 -0.00010 -0.00008 0.00001
O15 -0.00136 0.00162 0.00077
O16 0.00045 0.00025 0.00030
O17 0.00115 -0.00002 -0.00091
O18 -0.00218 -0.00088 0.00063
O19 0.00042 -0.00054 0.00006
O20 0.00335 0.00275 -0.00261
O21 0.00049 0.00019 -0.00036
O22 0.00056 0.00049 0.00087
O23 0.00469 -0.00030 -0.00083
O24 0.00049 -0.00017 -0.00116
Na1 -0.00009 0.00208 0.00381
Na2 -0.00050 0.00331 -0.00360
Na3 -0.00012 -0.00375 -0.00177
P1 0.00397 -0.00010 -0.00070
V1 -0.00095 0.00005 -0.00029
V2 0.00318 0.00057 0.00049
As1 0.00184 0.00080 0.00143
Nb1 -0.00085 -0.00038 0.00113
Nb2 -0.03746 -0.00202 0.00249
Cs1 -0.00010 0.00008 0.00034
Cs2 -0.00227 0.00343 0.00209
Cs3 -0.00014 -0.00194 0.00244
Cs4 -0.00004 -0.00012 0.00024
Cs5 -0.00498 -0.00442 0.00468
Cs6 -0.00047 -0.00002 0.00057
Cs7 -0.00126 -0.00029 -0.00151
Cs8 0.04488 -0.00066 -0.00124
Cs9 -0.00001 -0.00010 0.00015
Cs10 -0.00179 -0.00219 -0.00368
Cs11 -0.00006 0.00006 0.00019
Cs12 -0.00080 0.00146 -0.00190
Cs13 0.00028 -0.00011 0.00025
Cs14 0.00014 -0.00010 0.00016
Cs15 -0.00140 0.00129 -0.00014

Cs8 moved by 0.00022 0.01500 -0.00002; energy -123985.953345
O1 -0.00066 0.00026 -0.00070
O2 0.00120 0.00068 -0.00014
O3 0.00126 0.00204 0.00022
O4 0.00007 0.00032 -0.00032
O5 0.00153 0.00421 -0.00221
O6 -0.00031 0.00187 -0.00009
O7 -0.00104 0.00395 0.00274
O8 0.00007 -0.00553 0.00080
O9 0.00019 -0.00005 -0.00065
O10 -0.00013 -0.00007 -0.00076
O11 -0.00099 -0.00780 -0.00117
O12 -0.00062 0.00205 -0.00168
O13 -0.00002 0.00005 -0.00083
O14 -0.00019 -0.00027 0.00006
O15 -0.00012 -0.00602 0.00013
O16 -0.00047 -0.00058 -0.00066
O17 0.00025 -0.00066 -0.00016
O18 -0.00103 -0.00718 0.00008
O19 -0.00013 -0.00047 0.00035
O20 0.00168 0.00331 -0.00095
O21 -0.00023 -0.00068 0.00036
O22 -0.00003 -0.00067 0.00012
O23 -0.00330 0.00262 0.00093
O24 0.00027 -0.00057 -0.00118
Na1 -0.00237 0.00075 0.00443
Na2 -0.00255 0.00224 -0.00456
Na3 0.00304 0.00622 0.00315
P1 0.00120 0.02507 0.00119
V1 0.00027 0.00058 -0.00012
V2 -0.00135 -0.00600 0.00336
As1 0.00134 -0.00016 0.00204
Nb1 0.00026 0.00071 0.00127
Nb2 -0.00068 -0.00721 -0.00014
Cs1 -0.00014 -0.00007 0.00011
Cs2 -0.00349 0.00305 0.00190
Cs3 0.00219 0.00180 -0.00393
Cs4 -0.00008 -0.00002 0.00028
Cs5 0.00499 0.00163 -0.00456
Cs6 -0.00017 -0.00035 0.00043
Cs7 0.00047 -0.00055 0.00021
Cs8 -0.00029 -0.02267 -0.00131
Cs9 0.00005 -0.00003 0.00035
Cs10 0.00246 0.00038 0.00286
Cs11 -0.00003 -0.00004 0.00038
Cs12 -0.00142 0.00092 -0.00199
Cs13 0.00002 0.00020 0.00045
Cs14 -0.00016 0.00063 0.00012
Cs15 -0.00085 0.00218 -0.00016

Cs8 moved by -0.00022 -0.01500 0.00002; energy -123985.953348
O1 -0.00058 -0.00067 -0.00015
O2 -0.00037 -0.00082 0.00037
O3 -0.00084 -0.00167 0.00000
O4 -0.00016 -0.00103 -0.00081
O5 -0.00143 -0.00417 0.00269
O6 0.00047 -0.00207 0.00016
O7 0.00086 -0.00375 -0.00244
O8 -0.00002 0.00490 0.00009
O9 0.00021 -0.00030 -0.00011
O10 0.00012 -0.00008 0.00097
O11 0.00147 0.00810 0.00180
O12 -0.00034 -0.00155 0.00037
O13 0.00000 0.00013 -0.00066
O14 -0.00009 -0.00001 -0.00012
O15 0.00018 0.00614 0.00094
O16 -0.00010 0.00052 -0.00029
O17 -0.00014 0.00074 0.00001
O18 0.00108 0.00752 0.00071
O19 -0.00008 0.00033 -0.00057
O20 -0.00175 -0.00344 0.00212
O21 0.00035 0.00068 -0.00085
O22 -0.00018 0.00112 0.00019
O23 0.00281 -0.00236 -0.00073
O24 -0.00042 0.00075 0.00018
Na1 0.00249 -0.00110 -0.00416
Na2 0.00291 -0.00190 0.00371
Na3 -0.00394 -0.00663 -0.00371
P1 -0.00166 -0.02602 -0.00306
V1 0.00055 -0.00080 0.00019
V2 0.00086 0.00592 -0.00368
As1 0.00097 0.00178 0.00097
Nb1 0.00019 -0.00136 0.00071
Nb2 0.00094 0.00748 -0.00058
Cs1 -0.00004 0.00018 0.00024
Cs2 0.00333 -0.00276 -0.00257
Cs3 -0.00229 -0.00177 0.00399
Cs4 0.00005 -0.00018 0.00008
Cs5 -0.00514 -0.00165 0.00374
Cs6 -0.00019 0.00025 0.00014
Cs7 -0.00024 0.00073 -0.00032
Cs8 0.00019 0.02286 0.00063
Cs9 -0.00005 -0.00013 0.00027
Cs10 -0.00222 -0.00032 -0.00277
Cs11 -0.00010 0.00008 0.00033
Cs12 0.00144 -0.00084 0.00228
Cs13 0.00006 -0.00036 0.00002
Cs14 -0.00020 -0.00072 0.00022
Cs15 0.00108 -0.00169 -0.00049

Cs8 moved by 0.00408 0.00001 0.01444; energy -123985.953338
O1 -0.00185 0.00009 -0.00284
O2 0.00387 -0.00037 -0.00094
O3 0.00169 0.00079 0.00331
O4 -0.00020 0.00100 -0.00278
O5 0.00167 0.00090 -0.00004
O6 -0.00064 -0.00040 0.00265
O7 0.00086 0.00154 -0.00460
O8 0.00075 0.00004 0.00410
O9 0.00082 -0.00078 -0.00380
O10 -0.00099 -0.00141 -0.00537
O11 0.00175 0.00208 0.00523
O12 -0.00037 0.00062 -0.00598
O13 -0.00043 0.00065 -0.00345
O14 0.00019 0.00022 -0.00162
O15 -0.00027 -0.00057 0.00324
O16 -0.00103 -0.00044 -0.00198
O17 0.00008 0.00006 -0.00034
O18 -0.00006 -0.00191 0.00337
O19 -0.00052 0.00075 -0.00074
O20 -0.00206 -0.00282 0.00623
O21 0.00026 0.00027 -0.00144
O22 -0.00072 -0.00018 0.00009
O23 -0.00211 0.00083 0.00311
O24 0.00058 -0.00049 -0.00142
Na1 -0.00353 0.00309 0.00275
Na2 0.00313 -0.00427 0.00162
Na3 0.00106 0.00415 -0.00121
P1 -0.00088 -0.00081 -0.00839
V1 0.00050 -0.00073 0.00134
V2 -0.00452 0.00154 0.01410
As1 0.00262 -0.00078 0.00891
Nb1 0.00073 -0.00039 0.00388
Nb2 0.01135 0.00083 -0.00953
Cs1 -0.00049 -0.00031 0.00173
Cs2 -0.00151 0.00140 -0.00249
Cs3 -0.00240 -0.00264 0.00171
Cs4 -0.00040 0.00011 0.00173
Cs5 -0.00358 -0.00230 -0.00116
Cs6 -0.00037 -0.00014 0.00129
Cs7 0.00200 0.00041 0.00125
Cs8 -0.01150 -0.00102 -0.02116
Cs9 0.00043 -0.00009 0.00202
Cs10 0.00412 0.00322 0.00341
Cs11 0.00029 -0.00014 0.00209
Cs12 0.00175 -0.00201 0.00182
Cs13 0.00003 0.00012 0.00125
Cs14 -0.00037 0.00031 0.00091
Cs15 0.00031 0.00006 -0.00182

Cs8 moved by -0.00408 -0.00001 -0.01444; energy -123985.953348
O1 0.00059 -0.00049 0.00197
O2 -0.00310 0.00024 0.00117
O3 -0.00129 -0.00043 -0.00308
O4 0.00011 -0.00168 0.00165
O5 -0.00158 -0.00090 0.00034
O6 0.00090 0.00018 -0.00260
O7 -0.00106 -0.00141 0.00493
O8 -0.00074 -0.00014 -0.00326
O9 -0.00041 0.00043 0.00304
O10 0.00099 0.00126 0.00562
O11 -0.00129 -0.00188 -0.00466
O12 -0.00056 -0.00013 0.00474
O13 0.00041 -0.00047 0.00198
O14 -0.00046 -0.00049 0.00155
O15 0.00044 0.00068 -0.00214
O16 0.00045 0.00038 0.00103
O17 0.00004 0.00002 0.00017
O18 0.00010 0.00220 -0.00249
O19 0.00031 -0.00091 0.00051
O20 0.00193 0.00269 -0.00509
O21 -0.00015 -0.00027 0.00097
O22 0.00050 0.00063 0.00018
O23 0.00163 -0.00048 -0.00293
O24 -0.00074 0.00066 0.00043
Na1 0.00362 -0.00335 -0.00252
Na2 -0.00277 0.00471 -0.00242
Na3 -0.00186 -0.00453 0.00078
P1 0.00034 -0.00013 0.00645
V1 0.00032 0.00053 -0.00125
V2 0.00411 -0.00170 -0.01475
As1 -0.00029 0.00237 -0.00581
Nb1 -0.00026 -0.00026 -0.00191
Nb2 -0.01107 -0.00059 0.00887
Cs1 0.00032 0.00042 -0.00139
Cs2 0.00127 -0.00110 0.00191
Cs3 0.00233 0.00263 -0.00174
Cs4 0.00037 -0.00032 -0.00136
Cs5 0.00336 0.00230 0.00046
Cs6 0.00001 0.00003 -0.00073
Cs7 -0.00181 -0.00024 -0.00138
Cs8 0.01138 0.00074 0.02065
Cs9 -0.00043 -0.00008 -0.00140
Cs10 -0.00380 -0.00306 -0.00329
Cs11 -0.00042 0.00020 -0.00139
Cs12 -0.00173 0.00204 -0.00155
Cs13 0.00005 -0.00026 -0.00079
Cs14 0.00001 -0.00041 -0.00056
Cs15 -0.00004 0.00042 0.00116

Cs9 moved by 0.01500 -0.00002 0.00001; energy -123985.953114
O1 0.00397 -0.00078 0.00113
O2 -0.00284 0.00001 -0.00034
O3 0.00016 0.00032 0.00073
O4 0.00724 -0.00053 0.00444
O5 0.00100 0.00102 -0.00164
O6 0.00009 -0.00008 -0.00013
O7 0.00064 -0.00213 -0.00062
O8 -0.00001 0.00001 0.00018
O9 -0.00160 0.00290 -0.00070
O10 0.00658 0.00632 0.00405
O11 0.00026 0.00003 -0.00017
O12 -0.00094 0.00184 -0.00266
O13 -0.00107 0.00199 -0.00051
O14 0.00666 0.00754 -0.00423
O15 0.00006 0.00007 0.00035
O16 0.00561 -0.00046 -0.00099
O17 -0.00289 0.00038 0.00031
O18 -0.00002 0.00021 -0.00004
O19 0.00012 -0.00223 0.00012
O20 -0.00001 -0.00011 0.00089
O21 0.00470 0.00165 -0.00372
O22 0.00099 0.00056 0.00195
O23 -0.00027 0.00034 0.00011
O24 -0.00255 0.00126 0.00189
Na1 0.00070 -0.00029 0.00019
Na2 -0.00041 0.00039 -0.00037
Na3 -0.00081 -0.00037 -0.00011
P1 -0.00024 -0.00054 -0.00040
V1 0.00407 0.00361 -0.00722
V2 0.00283 0.00290 0.00823
As1 0.00482 -0.01364 0.01257
Nb1 0.00387 -0.01503 -0.01051
Nb2 0.00008 0.00001 -0.00065
Cs1 0.00125 0.00015 -0.00007
Cs2 0.00027 -0.00014 -0.00017
Cs3 0.00105 0.00027 0.00025
Cs4 0.00922 -0.00079 -0.00050
Cs5 0.00034 0.00026 -0.00028
Cs6 0.00220 0.00279 -0.00190
Cs7 -0.00019 -0.00059 -0.00135
Cs8 -0.00005 -0.00012 0.00006
Cs9 -0.05368 -0.00103 -0.00487
Cs10 -0.00039 -0.00013 0.00019
Cs11 -0.00236 0.00114 0.00018
Cs12 -0.00130 0.00014 0.00069
Cs13 0.00252 0.00331 0.00218
Cs14 0.00022 -0.00263 0.00404
Cs15 0.00012 0.00030 -0.00054

Cs9 moved by -0.01500 0.00002 -0.00001; energy -123985.953114
O1 -0.00526 0.00037 -0.00201
O2 0.00367 -0.00015 0.00057
O3 0.00028 0.00004 -0.00053
O4 -0.00778 -0.00007 -0.00598
O5 -0.00089 -0.00089 0.00225
O6 0.00007 -0.00013 0.00020
O7 -0.00081 0.00229 0.00095
O8 0.00001 -0.00009 0.00066
O9 0.00198 -0.00329 -0.00006
O10 -0.00640 -0.00618 -0.00352
O11 0.00021 0.00015 0.00078
O12 -0.00004 -0.00135 0.00132
O13 0.00112 -0.00183 -0.00098
O14 -0.00707 -0.00815 0.00446
O15 0.00008 0.00005 0.00074
O16 -0.00614 0.00037 0.00001
O17 0.00298 -0.00028 -0.00049
O18 0.00005 0.00005 0.00088
O19 -0.00033 0.00208 -0.00034
O20 -0.00004 -0.00004 0.00029
O21 -0.00427 -0.00168 0.00295
O22 -0.00121 -0.00011 -0.00166
O23 -0.00020 0.00002 0.00009
O24 0.00238 -0.00109 -0.00287
Na1 -0.00056 -0.00001 0.00004
Na2 0.00081 -0.00002 -0.00043
Na3 0.00001 0.00002 -0.00037
P1 -0.00027 -0.00041 -0.00155
V1 -0.00322 -0.00384 0.00733
V2 -0.00332 -0.00297 -0.00856
As1 -0.00241 0.01543 -0.00968
Nb1 -0.00351 0.01422 0.01237
Nb2 0.00016 0.00024 -0.00008
Cs1 -0.00142 -0.00003 0.00042
Cs2 -0.00049 0.00043 -0.00045
Cs3 -0.00111 -0.00024 -0.00027
Cs4 -0.00926 0.00058 0.00092
Cs5 -0.00057 -0.00026 -0.00047
Cs6 -0.00255 -0.00284 0.00243
Cs7 0.00043 0.00076 0.00123
Cs8 -0.00006 -0.00023 -0.00084
Cs9 0.05377 0.00095 0.00585
Cs10 0.00061 0.00022 -0.00012
Cs11 0.00223 -0.00111 0.00051
Cs12 0.00131 -0.00008 -0.00040
Cs13 -0.00244 -0.00351 -0.00175
Cs14 -0.00061 0.00252 -0.00366
Cs15 0.00013 0.00019 -0.00011

Cs9 moved by 0.00022 0.01500 -0.00002; energy -123985.953105
O1 -0.00101 0.00804 -0.00676
O2 -0.00168 0.00000 -0.00028
O3 0.00035 0.00011 0.00102
O4 -0.00007 0.00435 -0.00183
O5 0.00055 0.00171 -0.00116
O6 0.00011 -0.00010 0.00014
O7 0.00039 -0.00240 -0.00057
O8 0.00002 0.00023 0.00053
O9 0.00343 -0.00192 -0.00019
O10 0.00726 0.00699 0.00448
O11 0.00043 0.00005 0.00071
O12 0.00104 -0.00017 0.00124
O13 0.00158 -0.00136 -0.00150
O14 0.00658 0.00769 -0.00446
O15 0.00022 0.00007 0.00074
O16 0.00166 0.00137 0.00005
O17 -0.00240 0.00042 0.00042
O18 0.00014 0.00008 0.00032
O19 0.00034 -0.00413 -0.00011
O20 -0.00002 -0.00051 0.00080
O21 -0.00114 0.00583 0.00106
O22 0.00058 0.00093 0.00242
O23 -0.00026 0.00056 0.00024
O24 0.00124 -0.00194 -0.00286
Na1 -0.00005 0.00060 0.00007
Na2 -0.00018 0.00079 -0.00064
Na3 -0.00062 -0.00064 -0.00050
P1 -0.00055 -0.00092 -0.00125
V1 0.00473 0.00490 -0.00870
V2 0.00249 0.00223 0.00723
As1 -0.01360 0.00400 -0.00917
Nb1 -0.01357 0.00428 0.01265
Nb2 0.00005 -0.00001 -0.00090
Cs1 0.00001 0.00149 0.00054
Cs2 0.00008 -0.00035 -0.00052
Cs3 -0.00020 -0.00061 -0.00009
Cs4 0.00115 -0.00247 0.00049
Cs5 0.00017 0.00049 -0.00055
Cs6 0.00301 0.00204 -0.00191
Cs7 -0.00056 -0.00008 0.00102
Cs8 -0.00004 -0.00013 -0.00040
Cs9 -0.00183 -0.05482 0.00916
Cs10 0.00031 0.00118 -0.00032
Cs11 -0.00070 0.00961 0.00196
Cs12 0.00003 -0.00142 -0.00001
Cs13 0.00320 0.00264 0.00227
Cs14 -0.00284 0.00105 -0.00442
Cs15 0.00017 0.00028 -0.00041

Cs9 moved by -0.00022 -0.01500 0.00002; energy -123985.953109
O1 -0.00034 -0.00800 0.00547
O2 0.00250 -0.00014 0.00052
O3 0.00009 0.00025 -0.00083
O4 -0.00001 -0.00501 0.00069
O5 -0.00044 -0.00159 0.00177
O6 0.00005 -0.00011 -0.00007
O7 -0.00058 0.00259 0.00089
O8 -0.00001 -0.00031 0.00031
O9 -0.00299 0.00159 -0.00057
O10 -0.00698 -0.00700 -0.00396
O11 0.00004 0.00012 -0.00011
O12 -0.00200 0.00068 -0.00257
O13 -0.00157 0.00144 0.00003
O14 -0.00722 -0.00824 0.00477
O15 -0.00008 0.00005 0.00035
O16 -0.00223 -0.00165 -0.00118
O17 0.00253 -0.00035 -0.00058
O18 -0.00011 0.00017 0.00051
O19 -0.00054 0.00398 -0.00013
O20 -0.00003 0.00035 0.00038
O21 0.00129 -0.00587 -0.00157
O22 -0.00080 -0.00049 -0.00215
O23 -0.00021 -0.00020 -0.00004
O24 -0.00139 0.00212 0.00188
Na1 0.00019 -0.00090 0.00017
Na2 0.00057 -0.00043 -0.00015
Na3 -0.00018 0.00029 0.00003
P1 0.00004 -0.00003 -0.00069
V1 -0.00395 -0.00513 0.00887
V2 -0.00296 -0.00234 -0.00760
As1 0.01574 -0.00250 0.01207
Nb1 0.01418 -0.00484 -0.01081
Nb2 0.00020 0.00025 0.00018
Cs1 -0.00018 -0.00138 -0.00019
Cs2 -0.00031 0.00064 -0.00010
Cs3 0.00014 0.00064 0.00009
Cs4 -0.00117 0.00228 -0.00014
Cs5 -0.00040 -0.00049 -0.00021
Cs6 -0.00332 -0.00214 0.00244
Cs7 0.00079 0.00024 -0.00114
Cs8 -0.00007 -0.00023 -0.00038
Cs9 0.00191 0.05452 -0.00841
Cs10 -0.00009 -0.00109 0.00037
Cs11 0.00057 -0.00947 -0.00120
Cs12 -0.00003 0.00148 0.00031
Cs13 -0.00318 -0.00280 -0.00184
Cs14 0.00250 -0.00113 0.00483
Cs15 0.00009 0.00021 -0.00025

Cs9 moved by 0.00408 0.00001 0.01444; energy -123985.953056
O1 0.00159 -0.00439 0.00640
O2 -0.00289 -0.00033 -0.00047
O3 -0.00026 -0.00015 -0.00272
O4 0.00520 -0.00133 0.00651
O5 -0.00033 0.00019 -0.00309
O6 0.00037 0.00006 -0.00176
O7 0.00027 -0.00252 -0.00097
O8 -0.00020 -0.00039 -0.00167
O9 -0.00256 0.00287 0.00385
O10 0.00877 0.00789 0.00729
O11 -0.00039 -0.00037 -0.00265
O12 -0.00213 0.00224 -0.00304
O13 0.00003 0.00000 0.00722
O14 -0.00397 -0.00511 0.00430
O15 -0.00017 -0.00007 -0.00149
O16 0.00242 -0.00037 0.00211
O17 0.00133 0.00003 -0.00022
O18 0.00028 0.00044 -0.00185
O19 0.00012 0.00151 0.00009
O20 0.00053 0.00064 -0.00206
O21 -0.00133 -0.00068 0.00405
O22 0.00020 0.00066 -0.00199
O23 -0.00012 -0.00016 -0.00170
O24 0.00040 -0.00047 -0.00200
Na1 0.00031 -0.00023 0.00116
Na2 -0.00001 0.00011 0.00094
Na3 -0.00047 -0.00036 0.00155
P1 0.00024 0.00003 0.00294
V1 -0.00272 -0.00330 0.00414
V2 0.00469 0.00453 0.00877
As1 0.01490 -0.01557 0.00843
Nb1 -0.01058 0.00859 -0.00259
Nb2 -0.00044 -0.00006 0.00380
Cs1 0.00035 0.00013 -0.00213
Cs2 -0.00003 -0.00004 0.00164
Cs3 0.00035 0.00016 0.00190
Cs4 0.00282 -0.00012 -0.00374
Cs5 0.00006 0.00015 0.00108
Cs6 -0.00190 -0.00147 -0.00034
Cs7 -0.00174 0.00193 0.00269
Cs8 0.00011 -0.00012 0.00140
Cs9 -0.01962 0.00766 -0.05862
Cs10 -0.00007 -0.00024 0.00186
Cs11 -0.00077 0.00042 -0.00358
Cs12 0.00008 0.00035 0.00667
Cs13 0.00268 0.00294 -0.00014
Cs14 0.00455 -0.00593 0.00699
Cs15 0.00006 0.00030 0.00109

Cs9 moved by -0.00408 -0.00001 -0.01444; energy -123985.953046
O1 -0.00294 0.00431 -0.00747
O2 0.00368 0.00019 0.00071
O3 0.00070 0.00050 0.00290
O4 -0.00581 0.00079 -0.00801
O5 0.00041 -0.00009 0.00367
O6 -0.00021 -0.00029 0.00183
O7 -0.00044 0.00266 0.00129
O8 0.00021 0.00031 0.00251
O9 0.00298 -0.00325 -0.00465
O10 -0.00830 -0.00756 -0.00667
O11 0.00086 0.00056 0.00326
O12 0.00118 -0.00176 0.00169
O13 -0.00002 0.00014 -0.00869
O14 0.00354 0.00468 -0.00425
O15 0.00031 0.00019 0.00258
O16 -0.00297 0.00018 -0.00322
O17 -0.00125 0.00005 0.00007
O18 -0.00024 -0.00018 0.00268
O19 -0.00033 -0.00168 -0.00030
O20 -0.00058 -0.00080 0.00324
O21 0.00155 0.00065 -0.00462
O22 -0.00039 -0.00019 0.00230
O23 -0.00035 0.00051 0.00190
O24 -0.00054 0.00063 0.00098
Na1 -0.00018 -0.00006 -0.00092
Na2 0.00040 0.00026 -0.00174
Na3 -0.00034 0.00000 -0.00203
P1 -0.00076 -0.00099 -0.00488
V1 0.00355 0.00310 -0.00414
V2 -0.00509 -0.00453 -0.00908
As1 -0.01280 0.01744 -0.00545
Nb1 0.01102 -0.00920 0.00471
Nb2 0.00069 0.00031 -0.00452
Cs1 -0.00052 -0.00002 0.00247
Cs2 -0.00019 0.00032 -0.00227
Cs3 -0.00041 -0.00014 -0.00191
Cs4 -0.00282 -0.00010 0.00409
Cs5 -0.00028 -0.00015 -0.00183
Cs6 0.00154 0.00136 0.00093
Cs7 0.00193 -0.00173 -0.00277
Cs8 -0.00021 -0.00023 -0.00217
Cs9 0.01977 -0.00856 0.05942
Cs10 0.00030 0.00033 -0.00179
Cs11 0.00063 -0.00037 0.00426
Cs12 -0.00007 -0.00030 -0.00650
Cs13 -0.00262 -0.00312 0.00062
Cs14 -0.00478 0.00565 -0.00644
Cs15 0.00020 0.00018 -0.00174

Cs10 moved by 0.01500 -0.00002 0.00001; energy -123985.953263
O1 0.00289 0.00058 -0.00075
O2 0.00060 -0.00007 0.00016
O3 -0.00072 0.00186 0.00214
O4 0.00015 -0.00187 0.00067
O5 0.00007 0.00009 -0.00026
O6 0.00416 0.00010 0.00072
O7 -0.00009 0.00001 -0.00001
O8 0.00032 0.00208 -0.00069
O9 -0.00052 -0.00034 0.00190
O10 -0.00002 -0.00007 -0.00024
O11 -0.00017 0.00041 -0.00238
O12 0.00435 0.00061 0.00007
O13 -0.00063 0.00015 -0.00245
O14 -0.00013 -0.00016 0.00043
O15 0.00407 -0.00118 0.00119
O16 0.00320 0.00028 -0.00008
O17 0.00011 0.00003 -0.00005
O18 0.00131 0.00175 -0.00159
O19 -0.00008 -0.00018 0.00002
O20 -0.00144 -0.00054 0.00240
O21 -0.00021 -0.00076 -0.00035
O22 -0.00018 0.00031 0.00062
O23 -0.00132 0.00177 0.00071
O24 -0.00432 -0.00290 -0.00352
Na1 0.00782 -0.00008 0.00006
Na2 0.00074 0.00030 -0.00040
Na3 0.00030 -0.00026 -0.00019
P1 -0.00163 -0.00764 0.00887
V1 0.00034 -0.00004 -0.00044
V2 -0.00043 -0.00009 0.00023
As1 0.00123 0.00723 -0.00879
Nb1 0.00138 0.00582 0.00839
Nb2 0.00365 -0.00706 -0.01064
Cs1 0.00021 -0.00005 0.00013
Cs2 -0.00069 -0.00013 -0.00030
Cs3 0.00161 -0.00016 -0.00004
Cs4 0.00033 -0.00009 0.00013
Cs5 -0.00089 0.00029 -0.00047
Cs6 0.00386 -0.00324 0.00494
Cs7 0.00016 0.00002 -0.00033
Cs8 0.00184 0.00212 0.00316
Cs9 -0.00050 0.00012 0.00026
Cs10 -0.03397 0.00017 0.00309
Cs11 -0.00053 -0.00011 0.00035
Cs12 -0.00193 0.00004 0.00002
Cs13 0.00190 -0.00237 -0.00304
Cs14 -0.00021 -0.00004 0.00038
Cs15 0.00399 0.00334 -0.00397

Cs10 moved by -0.01500 0.00002 -0.00001; energy -123985.953258
O1 -0.00415 -0.00096 -0.00016
O2 0.00021 -0.00006 0.00008
O3 0.00140 -0.00160 -0.00198
O4 -0.00024 0.00118 -0.00180
O5 0.00004 0.00003 0.00088
O6 -0.00397 -0.00031 -0.00062
O7 -0.00009 0.00016 0.00034
O8 -0.00033 -0.00216 0.00153
O9 0.00092 0.00000 -0.00268
O10 0.00001 -0.00008 0.00047
O11 0.00062 -0.00024 0.00299
O12 -0.00574 -0.00035 -0.00127
O13 0.00061 0.00002 0.00097
O14 -0.00014 -0.00012 -0.00049
O15 -0.00394 0.00125 -0.00005
O16 -0.00373 -0.00036 -0.00089
O17 0.00000 0.00006 -0.00012
O18 -0.00157 -0.00135 0.00232
O19 -0.00013 0.00003 -0.00024
O20 0.00138 0.00038 -0.00120
O21 0.00034 0.00076 -0.00013
O22 -0.00004 0.00014 -0.00033
O23 0.00085 -0.00140 -0.00050
O24 0.00423 0.00305 0.00249
Na1 -0.00774 -0.00021 0.00018
Na2 -0.00035 0.00007 -0.00040
Na3 -0.00110 -0.00010 -0.00029
P1 0.00118 0.00674 -0.01088
V1 0.00048 -0.00017 0.00052
V2 -0.00006 -0.00001 -0.00062
As1 0.00113 -0.00570 0.01192
Nb1 -0.00102 -0.00642 -0.00634
Nb2 -0.00342 0.00722 0.00979
Cs1 -0.00038 0.00016 0.00021
Cs2 0.00047 0.00041 -0.00033
Cs3 -0.00167 0.00019 0.00003
Cs4 -0.00035 -0.00012 0.00024
Cs5 0.00065 -0.00029 -0.00027
Cs6 -0.00416 0.00306 -0.00427
Cs7 0.00006 0.00015 0.00021
Cs8 -0.00196 -0.00252 -0.00400
Cs9 0.00050 -0.00029 0.00036
Cs10 0.03455 0.00020 -0.00300
Cs11 0.00039 0.00016 0.00034
Cs12 0.00194 0.00002 0.00025
Cs13 -0.00182 0.00226 0.00356
Cs14 -0.00015 -0.00006 -0.00003
Cs15 -0.00369 -0.00278 0.00323

Cs10 moved by 0.00022 0.01500 -0.00002; energy -123985.953169
O1 -0.00004 0.00261 -0.00320
O2 0.00054 -0.00008 0.00015
O3 0.00209 0.00167 -0.00031
O4 -0.00107 -0.00348 0.00017
O5 0.00017 -0.00027 0.00004
O6 0.00036 0.00192 0.00030
O7 -0.00006 0.00037 0.00016
O8 0.00126 -0.00387 0.00103
O9 -0.00119 0.00060 0.00200
O10 0.00002 -0.00013 0.00036
O11 0.00191 0.00021 0.00323
O12 0.00018 0.00240 -0.00078
O13 -0.00050 0.00080 -0.00326
O14 -0.00023 -0.00027 -0.00016
O15 -0.00161 0.00573 -0.00511
O16 -0.00069 0.00575 0.00453
O17 0.00006 0.00004 -0.00004
O18 0.00218 0.00146 0.00074
O19 -0.00021 0.00034 -0.00011
O20 0.00065 0.00228 -0.00113
O21 -0.00042 -0.00415 -0.00009
O22 0.00011 0.00010 0.00064
O23 0.00063 -0.00322 -0.00054
O24 -0.00311 0.00150 -0.00140
Na1 0.00007 -0.00286 0.00031
Na2 -0.00002 -0.00041 -0.00055
Na3 -0.00070 0.00058 -0.00042
P1 -0.00870 0.00689 -0.00967
V1 0.00029 -0.00050 -0.00016
V2 -0.00040 -0.00020 -0.00018
As1 0.00885 0.00678 -0.00712
Nb1 0.00809 0.00559 0.00875
Nb2 -0.00824 0.00404 0.00817
Cs1 0.00009 -0.00042 0.00005
Cs2 0.00021 0.00129 -0.00055
Cs3 -0.00007 0.00202 0.00018
Cs4 0.00014 0.00039 0.00012
Cs5 0.00024 -0.00125 -0.00083
Cs6 -0.00333 0.00035 -0.00247
Cs7 0.00013 0.00020 0.00015
Cs8 0.00222 0.00019 0.00228
Cs9 -0.00018 0.00106 0.00007
Cs10 -0.00043 -0.04653 0.00453
Cs11 -0.00023 -0.00084 0.00010
Cs12 0.00030 0.01015 0.00025
Cs13 -0.00256 0.00009 0.00285
Cs14 -0.00021 0.00005 0.00010
Cs15 0.00342 0.00110 -0.00311

Cs10 moved by -0.00022 -0.01500 0.00002; energy -123985.953168
O1 -0.00127 -0.00317 0.00257
O2 0.00028 -0.00005 0.00008
O3 -0.00160 -0.00139 0.00046
O4 0.00099 0.00277 -0.00130
O5 -0.00007 0.00039 0.00058
O6 -0.00014 -0.00230 -0.00040
O7 -0.00012 -0.00021 0.00017
O8 -0.00123 0.00380 -0.00018
O9 0.00160 -0.00096 -0.00277
O10 -0.00003 -0.00003 -0.00014
O11 -0.00144 -0.00003 -0.00262
O12 -0.00125 -0.00199 -0.00049
O13 0.00048 -0.00062 0.00177
O14 -0.00004 -0.00001 0.00010
O15 0.00164 -0.00536 0.00585
O16 0.00020 -0.00553 -0.00511
O17 0.00005 0.00005 -0.00012
O18 -0.00218 -0.00112 0.00004
O19 0.00000 -0.00050 -0.00011
O20 -0.00070 -0.00244 0.00231
O21 0.00053 0.00416 -0.00040
O22 -0.00033 0.00034 -0.00035
O23 -0.00110 0.00357 0.00075
O24 0.00294 -0.00127 0.00042
Na1 0.00008 0.00256 -0.00007
Na2 0.00042 0.00077 -0.00025
Na3 -0.00011 -0.00093 -0.00006
P1 0.00809 -0.00786 0.00764
V1 0.00054 0.00029 0.00024
V2 -0.00009 0.00011 -0.00021
As1 -0.00660 -0.00516 0.01023
Nb1 -0.00756 -0.00625 -0.00668
Nb2 0.00856 -0.00376 -0.00895
Cs1 -0.00026 0.00053 0.00029
Cs2 -0.00043 -0.00100 -0.00008
Cs3 0.00001 -0.00199 -0.00019
Cs4 -0.00017 -0.00060 0.00025
Cs5 -0.00047 0.00125 0.00009
Cs6 0.00299 -0.00042 0.00305
Cs7 0.00009 -0.00003 -0.00026
Cs8 -0.00234 -0.00052 -0.00307
Cs9 0.00018 -0.00123 0.00057
Cs10 0.00077 0.04646 -0.00453
Cs11 0.00010 0.00089 0.00060
Cs12 -0.00031 -0.01016 0.00003
Cs13 0.00262 -0.00027 -0.00237
Cs14 -0.00015 -0.00014 0.00026
Cs15 -0.00313 -0.00064 0.00243

Cs10 moved by 0.00408 0.00001 0.01444; energy -123985.953107
O1 0.00057 -0.00264 0.00610
O2 -0.00015 -0.00008 -0.00149
O3 0.00210 0.00100 0.00743
O4 0.00161 0.00108 0.00030
O5 0.00054 0.00077 -0.00199
O6 0.00324 0.00033 0.00326
O7 -0.00026 -0.00041 -0.00151
O8 -0.00166 0.00338 0.00072
O9 0.00194 0.00001 -0.00144
O10 -0.00082 -0.00060 -0.00360
O11 -0.00207 0.00074 -0.00253
O12 0.00195 -0.00010 0.00453
O13 -0.00095 0.00027 -0.00443
O14 0.00092 0.00059 -0.00313
O15 0.00163 -0.00472 0.00789
O16 -0.00094 0.00353 0.00679
O17 0.00059 0.00008 -0.00166
O18 -0.00273 0.00072 0.00411
O19 0.00025 -0.00012 -0.00162
O20 0.00037 -0.00034 -0.00079
O21 -0.00070 -0.00224 0.00062
O22 -0.00094 -0.00032 -0.00229
O23 0.00011 -0.00096 -0.00002
O24 -0.00473 -0.00075 0.00302
Na1 0.00218 0.00007 -0.00325
Na2 0.00045 0.00007 0.00101
Na3 -0.00011 -0.00030 0.00086
P1 0.01067 -0.01018 0.00555
V1 -0.00005 -0.00007 0.00367
V2 0.00001 0.00000 0.00373
As1 -0.00976 -0.00474 0.00182
Nb1 0.01048 0.00831 0.00748
Nb2 -0.00981 0.00457 -0.00084
Cs1 -0.00001 -0.00006 0.00208
Cs2 -0.00037 -0.00016 0.00143
Cs3 0.00061 -0.00030 -0.00311
Cs4 0.00000 -0.00009 0.00167
Cs5 -0.00053 0.00025 0.00404
Cs6 0.00575 -0.00366 0.00300
Cs7 0.00003 0.00021 0.00118
Cs8 0.00402 0.00307 0.00289
Cs9 0.00001 -0.00036 0.00208
Cs10 -0.00617 0.00396 -0.05522
Cs11 -0.00020 0.00011 0.00383
Cs12 -0.00081 -0.00036 -0.00470
Cs13 -0.00327 0.00192 0.00120
Cs14 -0.00013 0.00006 0.00176
Cs15 -0.00281 -0.00149 -0.00040

Cs10 moved by -0.00408 -0.00001 -0.01444; energy -123985.953105
O1 -0.00191 0.00194 -0.00658
O2 0.00097 -0.00005 0.00174
O3 -0.00163 -0.00067 -0.00727
O4 -0.00169 -0.00179 -0.00141
O5 -0.00043 -0.00064 0.00260
O6 -0.00302 -0.00076 -0.00345
O7 0.00009 0.00059 0.00184
O8 0.00168 -0.00348 0.00012
O9 -0.00152 -0.00036 0.00069
O10 0.00081 0.00045 0.00382
O11 0.00257 -0.00058 0.00313
O12 -0.00291 0.00058 -0.00582
O13 0.00092 -0.00010 0.00295
O14 -0.00120 -0.00087 0.00307
O15 -0.00162 0.00528 -0.00723
O16 0.00045 -0.00320 -0.00736
O17 -0.00048 0.00000 0.00150
O18 0.00272 -0.00039 -0.00338
O19 -0.00046 -0.00004 0.00140
O20 -0.00041 0.00020 0.00195
O21 0.00082 0.00222 -0.00108
O22 0.00072 0.00076 0.00257
O23 -0.00057 0.00131 0.00021
O24 0.00456 0.00094 -0.00396
Na1 -0.00203 -0.00037 0.00350
Na2 -0.00006 0.00029 -0.00180
Na3 -0.00070 -0.00006 -0.00134
P1 -0.01133 0.00942 -0.00753
V1 0.00088 -0.00013 -0.00358
V2 -0.00050 -0.00010 -0.00412
As1 0.01201 0.00631 0.00113
Nb1 -0.00990 -0.00880 -0.00544
Nb2 0.01008 -0.00433 0.00023
Cs1 -0.00017 0.00017 -0.00173
Cs2 0.00015 0.00045 -0.00205
Cs3 -0.00066 0.00034 0.00310
Cs4 -0.00002 -0.00011 -0.00131
Cs5 0.00031 -0.00025 -0.00485
Cs6 -0.00597 0.00347 -0.00238
Cs7 0.00019 -0.00004 -0.00130
Cs8 -0.00422 -0.00350 -0.00372
Cs9 -0.00001 0.00019 -0.00145
Cs10 0.00648 -0.00438 0.05519
Cs11 0.00006 -0.00006 -0.00309
Cs12 0.00082 0.00044 0.00496
Cs13 0.00332 -0.00205 -0.00075
Cs14 -0.00024 -0.00015 -0.00141
Cs15 0.00308 0.00197 -0.00022

Cs11 moved by 0.01500 -0.00002 0.00001; energy -123985.953282
O1 0.00265 -0.00007 -0.00040
O2 -0.00287 0.00023 -0.00031
O3 0.00025 0.00030 0.00097
O4 0.00028 -0.00140 -0.00133
O5 0.00126 0.00139 -0.00143
O6 -0.00007 -0.00010 0.00005
O7 0.00038 0.00026 -0.00258
O8 -0.00002 0.00004 0.00033
O9 -0.00024 -0.00108 -0.00205
O10 0.00122 0.00037 -0.00094
O11 0.00035 0.00002 0.00000
O12 -0.00061 0.00004 -0.00240
O13 0.00000 -0.00110 0.00099
O14 0.00147 0.00262 0.00019
O15 0.00004 0.00009 0.00053
O16 0.00370 -0.00068 0.00079
O17 -0.00383 0.00081 0.00029
O18 0.00003 0.00019 0.00012
O19 0.00255 -0.00040 -0.00190
O20 -0.00001 -0.00031 0.00129
O21 -0.00025 -0.00109 0.00010
O22 0.00156 0.00135 0.00261
O23 -0.00024 0.00037 0.00036
O24 -0.00175 0.00038 0.00089
Na1 0.00053 -0.00019 0.00016
Na2 -0.00106 0.00049 -0.00069
Na3 -0.00095 -0.00040 -0.00027
P1 -0.00023 -0.00060 -0.00069
V1 0.00590 -0.00830 -0.00869
V2 0.00379 -0.00458 0.00678
As1 0.00055 0.00552 0.00880
Nb1 0.00160 0.00474 -0.00679
Nb2 0.00022 0.00007 -0.00106
Cs1 0.00921 -0.00034 0.00059
Cs2 0.00036 -0.00016 -0.00034
Cs3 0.00036 0.00001 -0.00002
Cs4 0.00160 -0.00027 0.00019
Cs5 0.00075 0.00030 -0.00046
Cs6 0.00256 -0.00206 -0.00321
Cs7 -0.00023 0.00154 -0.00173
Cs8 -0.00006 -0.00014 -0.00001
Cs9 -0.00230 -0.00068 0.00023
Cs10 -0.00035 -0.00012 0.00004
Cs11 -0.03128 0.00260 0.00378
Cs12 -0.00030 0.00018 0.00011
Cs13 0.00304 -0.00334 0.00452
Cs14 0.00030 0.00325 0.00329
Cs15 0.00014 0.00028 -0.00066

Cs11 moved by -0.01500 0.00002 -0.00001; energy -123985.953284
O1 -0.00394 -0.00035 -0.00048
O2 0.00370 -0.00035 0.00053
O3 0.00019 0.00006 -0.00077
O4 -0.00039 0.00070 0.00021
O5 -0.00115 -0.00126 0.00204
O6 0.00023 -0.00011 0.00002
O7 -0.00050 -0.00011 0.00292
O8 0.00003 -0.00012 0.00050
O9 0.00045 0.00066 0.00120
O10 -0.00114 -0.00059 0.00122
O11 0.00012 0.00015 0.00061
O12 -0.00037 0.00046 0.00105
O13 0.00017 0.00138 -0.00250
O14 -0.00181 -0.00288 -0.00021
O15 0.00010 0.00003 0.00055
O16 -0.00422 0.00065 -0.00175
O17 0.00392 -0.00074 -0.00047
O18 0.00000 0.00007 0.00071
O19 -0.00292 0.00034 0.00189
O20 -0.00004 0.00016 -0.00011
O21 0.00037 0.00108 -0.00057
O22 -0.00178 -0.00091 -0.00233
O23 -0.00023 -0.00002 -0.00016
O24 0.00160 -0.00021 -0.00188
Na1 -0.00039 -0.00011 0.00008
Na2 0.00146 -0.00013 -0.00012
Na3 0.00015 0.00005 -0.00021
P1 -0.00028 -0.00035 -0.00125
V1 -0.00506 0.00819 0.00889
V2 -0.00430 0.00443 -0.00711
As1 0.00185 -0.00396 -0.00581
Nb1 -0.00119 -0.00534 0.00868
Nb2 0.00002 0.00018 0.00034
Cs1 -0.00934 0.00045 -0.00020
Cs2 -0.00059 0.00044 -0.00028
Cs3 -0.00042 0.00002 0.00001
Cs4 -0.00162 0.00006 0.00018
Cs5 -0.00098 -0.00030 -0.00029
Cs6 -0.00290 0.00191 0.00370
Cs7 0.00047 -0.00137 0.00161
Cs8 -0.00005 -0.00022 -0.00076
Cs9 0.00229 0.00054 0.00039
Cs10 0.00057 0.00021 0.00004
Cs11 0.03119 -0.00273 -0.00322
Cs12 0.00030 -0.00012 0.00016
Cs13 -0.00298 0.00326 -0.00413
Cs14 -0.00069 -0.00331 -0.00291
Cs15 0.00011 0.00020 0.00001

Cs11 moved by 0.00022 0.01500 -0.00002; energy -123985.953272
O1 -0.00064 0.00163 0.00098
O2 0.00256 -0.00026 0.00061
O3 0.00011 0.00024 -0.00044
O4 -0.00094 -0.00260 -0.00099
O5 -0.00051 -0.00242 0.00194
O6 0.00005 -0.00010 0.00004
O7 0.00018 0.00425 0.00207
O8 0.00000 -0.00031 0.00041
O9 -0.00159 0.00108 -0.00107
O10 0.00071 0.00141 0.00266
O11 0.00004 0.00017 -0.00012
O12 -0.00137 0.00049 -0.00243
O13 -0.00107 0.00119 0.00015
O14 0.00084 -0.00024 -0.00177
O15 -0.00005 0.00003 0.00044
O16 -0.00071 -0.00078 0.00253
O17 0.00225 -0.00061 -0.00060
O18 -0.00008 0.00016 0.00050
O19 0.00077 0.00513 -0.00132
O20 -0.00010 0.00042 0.00063
O21 -0.00021 -0.00337 -0.00012
O22 -0.00070 -0.00113 -0.00228
O23 -0.00024 -0.00017 0.00014
O24 -0.00080 0.00130 0.00092
Na1 0.00018 -0.00074 0.00012
Na2 0.00067 -0.00080 0.00026
Na3 -0.00020 0.00043 -0.00004
P1 0.00000 -0.00003 -0.00072
V1 -0.00712 0.00202 0.01087
V2 -0.00501 0.00133 -0.00951
As1 0.00632 0.00457 0.00730
Nb1 0.00520 0.00472 -0.00563
Nb2 0.00024 0.00021 -0.00027
Cs1 0.00003 -0.00242 0.00000
Cs2 -0.00027 0.00074 -0.00019
Cs3 0.00013 0.00049 0.00000
Cs4 -0.00025 0.00164 0.00000
Cs5 -0.00051 -0.00063 -0.00022
Cs6 -0.00240 0.00003 0.00251
Cs7 0.00141 0.00137 -0.00232
Cs8 -0.00010 -0.00024 -0.00055
Cs9 0.00110 0.00939 0.00037
Cs10 -0.00004 -0.00082 0.00016
Cs11 0.00204 -0.03281 -0.00713
Cs12 -0.00015 0.00067 0.00021
Cs13 -0.00315 0.00059 -0.00288
Cs14 0.00330 0.00461 0.00507
Cs15 0.00010 0.00020 -0.00024

Cs11 moved by -0.00022 -0.01500 0.00002; energy -123985.953271
O1 -0.00066 -0.00216 -0.00201
O2 -0.00175 0.00013 -0.00037
O3 0.00033 0.00011 0.00063
O4 0.00086 0.00188 -0.00012
O5 0.00062 0.00255 -0.00133
O6 0.00011 -0.00012 0.00003
O7 -0.00033 -0.00414 -0.00174
O8 0.00001 0.00024 0.00043
O9 0.00196 -0.00148 0.00026
O10 -0.00057 -0.00182 -0.00235
O11 0.00043 0.00001 0.00072
O12 0.00041 0.00000 0.00107
O13 0.00112 -0.00091 -0.00167
O14 -0.00124 0.00024 0.00177
O15 0.00019 0.00008 0.00065
O16 0.00016 0.00079 -0.00349
O17 -0.00214 0.00069 0.00044
O18 0.00011 0.00010 0.00033
O19 -0.00100 -0.00518 0.00109
O20 0.00005 -0.00058 0.00056
O21 0.00031 0.00338 -0.00035
O22 0.00049 0.00157 0.00256
O23 -0.00023 0.00052 0.00007
O24 0.00064 -0.00112 -0.00191
Na1 -0.00005 0.00044 0.00012
Na2 -0.00028 0.00115 -0.00107
Na3 -0.00061 -0.00078 -0.00044
P1 -0.00051 -0.00093 -0.00122
V1 0.00784 -0.00230 -0.01063
V2 0.00458 -0.00139 0.00922
As1 -0.00403 -0.00293 -0.00428
Nb1 -0.00467 -0.00537 0.00753
Nb2 0.00000 0.00004 -0.00045
Cs1 -0.00020 0.00252 0.00034
Cs2 0.00005 -0.00046 -0.00043
Cs3 -0.00018 -0.00046 -0.00001
Cs4 0.00023 -0.00184 0.00037
Cs5 0.00028 0.00062 -0.00054
Cs6 0.00205 -0.00012 -0.00195
Cs7 -0.00121 -0.00119 0.00223
Cs8 -0.00001 -0.00011 -0.00023
Cs9 -0.00110 -0.00964 0.00020
Cs10 0.00026 0.00091 -0.00009
Cs11 -0.00227 0.03282 0.00779
Cs12 0.00015 -0.00061 0.00005
Cs13 0.00320 -0.00077 0.00332
Cs14 -0.00357 -0.00463 -0.00460
Cs15 0.00016 0.00029 -0.00042

Cs11 moved by 0.00408 0.00001 0.01444; energy -123985.953256
O1 -0.00068 -0.00024 0.00286
O2 -0.00263 0.00036 -0.00006
O3 -0.00030 -0.00046 -0.00323
O4 -0.00136 -0.00269 -0.00049
O5 0.00046 0.00144 -0.00214
O6 0.00020 -0.00025 -0.00156
O7 -0.00403 0.00367 -0.00246
O8 0.00001 -0.00012 -0.00130
O9 -0.00282 -0.00076 0.00224
O10 0.00078 0.00158 0.00629
O11 -0.00040 -0.00048 -0.00256
O12 -0.00202 0.00008 -0.00338
O13 0.00184 0.00006 0.00574
O14 -0.00024 -0.00317 0.00663
O15 -0.00015 0.00026 -0.00144
O16 0.00346 0.00370 -0.00209
O17 0.00196 -0.00058 0.00011
O18 0.00032 0.00070 -0.00205
O19 0.00029 -0.00217 0.00426
O20 0.00069 0.00095 -0.00215
O21 0.00042 0.00079 -0.00004
O22 0.00002 -0.00046 -0.00172
O23 -0.00015 -0.00021 -0.00140
O24 0.00006 0.00027 -0.00195
Na1 0.00029 -0.00023 0.00147
Na2 -0.00017 0.00072 0.00342
Na3 -0.00043 -0.00028 0.00115
P1 0.00008 -0.00049 0.00297
V1 -0.00552 0.00972 0.00131
V2 0.00699 -0.01017 0.00320
As1 0.00972 0.00766 0.00804
Nb1 -0.00710 -0.00481 0.00023
Nb2 -0.00020 0.00011 0.00385
Cs1 0.00224 -0.00003 -0.00357
Cs2 -0.00007 0.00001 0.00122
Cs3 0.00004 0.00010 0.00151
Cs4 0.00050 0.00002 -0.00259
Cs5 0.00013 0.00020 0.00121
Cs6 -0.00322 0.00158 0.00169
Cs7 -0.00152 -0.00215 0.00162
Cs8 0.00010 -0.00014 0.00141
Cs9 -0.00078 0.00128 -0.00357
Cs10 -0.00001 -0.00023 0.00348
Cs11 -0.00504 -0.00648 -0.03503
Cs12 0.00002 0.00023 0.00189
Cs13 0.00508 -0.00423 0.00333
Cs14 0.00308 0.00517 0.00261
Cs15 0.00007 0.00022 0.00111

Cs11 moved by -0.00408 -0.00001 -0.01444; energy -123985.953246
O1 -0.00065 -0.00039 -0.00405
O2 0.00342 -0.00049 0.00030
O3 0.00075 0.00081 0.00342
O4 0.00128 0.00202 -0.00064
O5 -0.00035 -0.00130 0.00275
O6 -0.00004 0.00004 0.00164
O7 0.00390 -0.00352 0.00293
O8 -0.00001 0.00004 0.00214
O9 0.00318 0.00036 -0.00310
O10 -0.00074 -0.00176 -0.00595
O11 0.00086 0.00065 0.00317
O12 0.00108 0.00043 0.00204
O13 -0.00184 0.00017 -0.00729
O14 -0.00008 0.00291 -0.00662
O15 0.00029 -0.00015 0.00254
O16 -0.00406 -0.00373 0.00105
O17 -0.00187 0.00067 -0.00026
O18 -0.00028 -0.00045 0.00288
O19 -0.00068 0.00206 -0.00425
O20 -0.00074 -0.00110 0.00333
O21 -0.00030 -0.00078 -0.00045
O22 -0.00022 0.00091 0.00203
O23 -0.00032 0.00057 0.00161
O24 -0.00021 -0.00011 0.00094
Na1 -0.00016 -0.00007 -0.00123
Na2 0.00055 -0.00034 -0.00416
Na3 -0.00037 -0.00008 -0.00164
P1 -0.00060 -0.00046 -0.00492
V1 0.00630 -0.00986 -0.00130
V2 -0.00735 0.00989 -0.00353
As1 -0.00753 -0.00620 -0.00506
Nb1 0.00760 0.00417 0.00184
Nb2 0.00045 0.00013 -0.00457
Cs1 -0.00240 0.00015 0.00390
Cs2 -0.00015 0.00027 -0.00185
Cs3 -0.00009 -0.00008 -0.00151
Cs4 -0.00052 -0.00023 0.00296
Cs5 -0.00035 -0.00020 -0.00197
Cs6 0.00290 -0.00169 -0.00112
Cs7 0.00172 0.00230 -0.00174
Cs8 -0.00021 -0.00021 -0.00219
Cs9 0.00078 -0.00146 0.00423
Cs10 0.00024 0.00033 -0.00344
Cs11 0.00515 0.00671 0.03576
Cs12 -0.00002 -0.00017 -0.00163
Cs13 -0.00512 0.00419 -0.00293
Cs14 -0.00339 -0.00514 -0.00222
Cs15 0.00018 0.00026 -0.00177

Cs12 moved by 0.01500 -0.00002 0.00001; energy -123985.953332
O1 0.00283 0.00014 -0.00017
O2 0.00056 -0.00007 0.00005
O3 -0.00189 -0.00121 0.00158
O4 0.00170 0.00007 -0.00025
O5 0.00008 0.00025 -0.00033
O6 0.00251 -0.00042 0.00054
O7 -0.00010 0.00002 -0.00007
O8 0.00228 -0.00050 0.00131
O9 -0.00016 0.00077 0.00106
O10 -0.00009 -0.00012 -0.00037
O11 -0.00032 -0.00112 -0.00160
O12 -0.00114 0.00275 0.00090
O13 -0.00065 0.00067 -0.00297
O14 -0.00003 -0.00007 0.00007
O15 0.00336 -0.00149 -0.00009
O16 0.00330 0.00112 -0.00095
O17 0.00011 0.00002 -0.00016
O18 -0.00124 -0.00253 -0.00063
O19 -0.00008 -0.00015 -0.00010
O20 -0.00080 -0.00074 0.00166
O21 -0.00118 0.00167 -0.00176
O22 -0.00024 0.00024 0.00028
O23 -0.00227 -0.00044 0.00160
O24 -0.00219 0.00123 -0.00057
Na1 0.00137 -0.00020 -0.00003
Na2 0.00062 0.00026 -0.00031
Na3 0.00046 -0.00029 0.00022
P1 0.00009 0.00729 0.00575
V1 0.00035 -0.00006 -0.00003
V2 -0.00040 -0.00010 0.00039
As1 0.00126 -0.00684 -0.00679
Nb1 0.00312 -0.00833 0.00869
Nb2 0.00232 0.00436 -0.00588
Cs1 0.00017 -0.00011 0.00024
Cs2 -0.00119 -0.00004 -0.00019
Cs3 0.01127 -0.00018 -0.00083
Cs4 0.00048 0.00005 0.00017
Cs5 -0.00054 0.00019 -0.00028
Cs6 0.00141 0.00146 0.00146
Cs7 0.00013 0.00006 -0.00020
Cs8 0.00074 -0.00161 0.00119
Cs9 -0.00131 -0.00003 0.00075
Cs10 -0.00182 0.00037 -0.00027
Cs11 -0.00037 -0.00012 0.00046
Cs12 -0.02465 0.00370 -0.00131
Cs13 0.00069 0.00127 -0.00100
Cs14 -0.00021 -0.00001 0.00050
Cs15 0.00168 -0.00112 -0.00168

Cs12 moved by -0.01500 0.00002 -0.00001; energy -123985.953330
O1 -0.00411 -0.00055 -0.00068
O2 0.00025 -0.00006 0.00018
O3 0.00235 0.00155 -0.00136
O4 -0.00193 -0.00072 -0.00075
O5 0.00002 -0.00012 0.00095
O6 -0.00231 0.00023 -0.00049
O7 -0.00008 0.00015 0.00041
O8 -0.00245 0.00036 -0.00064
O9 0.00056 -0.00113 -0.00183
O10 0.00008 -0.00003 0.00059
O11 0.00078 0.00130 0.00220
O12 0.00013 -0.00225 -0.00224
O13 0.00063 -0.00049 0.00147
O14 -0.00025 -0.00021 -0.00013
O15 -0.00325 0.00160 0.00117
O16 -0.00383 -0.00118 0.00003
O17 0.00000 0.00006 0.00000
O18 0.00125 0.00282 0.00148
O19 -0.00013 0.00000 -0.00012
O20 0.00075 0.00057 -0.00048
O21 0.00142 -0.00166 0.00137
O22 0.00002 0.00020 0.00001
O23 0.00182 0.00078 -0.00138
O24 0.00205 -0.00104 -0.00045
Na1 -0.00123 -0.00010 0.00026
Na2 -0.00022 0.00011 -0.00049
Na3 -0.00126 -0.00007 -0.00071
P1 -0.00055 -0.00829 -0.00777
V1 0.00048 -0.00015 0.00012
V2 -0.00008 0.00001 -0.00078
As1 0.00111 0.00849 0.00991
Nb1 -0.00273 0.00759 -0.00662
Nb2 -0.00213 -0.00406 0.00511
Cs1 -0.00034 0.00022 0.00011
Cs2 0.00097 0.00032 -0.00041
Cs3 -0.01152 0.00021 0.00082
Cs4 -0.00050 -0.00025 0.00020
Cs5 0.00031 -0.00019 -0.00047
Cs6 -0.00176 -0.00154 -0.00087
Cs7 0.00009 0.00012 0.00008
Cs8 -0.00084 0.00127 -0.00198
Cs9 0.00130 -0.00014 -0.00015
Cs10 0.00204 -0.00028 0.00034
Cs11 0.00023 0.00017 0.00024
Cs12 0.02504 -0.00362 0.00148
Cs13 -0.00060 -0.00143 0.00148
Cs14 -0.00015 -0.00008 -0.00015
Cs15 -0.00142 0.00158 0.00100

Cs12 moved by 0.00022 0.01500 -0.00002; energy -123985.953350
O1 -0.00002 -0.00012 -0.00197
O2 0.00032 -0.00003 0.00009
O3 -0.00150 -0.00139 0.00108
O4 0.00096 0.00305 -0.00137
O5 -0.00003 0.00037 0.00044
O6 -0.00153 0.00006 0.00106
O7 -0.00013 -0.00009 0.00021
O8 -0.00089 0.00302 -0.00003
O9 0.00135 -0.00089 -0.00218
O10 -0.00001 -0.00003 -0.00007
O11 -0.00095 -0.00046 -0.00171
O12 0.00211 -0.00133 -0.00222
O13 0.00043 -0.00062 0.00141
O14 -0.00007 -0.00003 0.00007
O15 -0.00039 -0.00064 -0.00113
O16 0.00179 0.00045 0.00029
O17 0.00008 0.00002 -0.00011
O18 -0.00239 -0.00191 -0.00076
O19 -0.00002 -0.00041 -0.00009
O20 -0.00054 -0.00202 0.00198
O21 0.00089 0.00452 -0.00010
O22 -0.00027 0.00029 -0.00022
O23 -0.00113 0.00286 0.00076
O24 0.00108 -0.00161 -0.00010
Na1 0.00006 0.00146 -0.00007
Na2 0.00037 0.00064 -0.00031
Na3 -0.00008 -0.00073 -0.00002
P1 0.00685 0.00160 0.00670
V1 0.00048 0.00022 0.00019
V2 -0.00014 0.00000 -0.00021
As1 -0.00719 0.00304 0.01117
Nb1 -0.00809 0.00091 -0.00660
Nb2 0.00597 0.00167 -0.00601
Cs1 -0.00024 0.00042 0.00024
Cs2 -0.00042 -0.00115 0.00013
Cs3 0.00029 -0.00250 -0.00023
Cs4 -0.00019 -0.00049 0.00024
Cs5 -0.00039 0.00078 -0.00023
Cs6 0.00128 0.00086 0.00148
Cs7 0.00010 -0.00002 -0.00023
Cs8 -0.00149 0.00070 -0.00208
Cs9 0.00008 -0.00154 0.00060
Cs10 0.00011 0.01024 -0.00040
Cs11 0.00008 0.00066 0.00052
Cs12 0.00327 -0.02232 -0.00018
Cs13 0.00166 0.00128 -0.00127
Cs14 -0.00015 -0.00011 0.00022
Cs15 -0.00137 0.00136 0.00106

Cs12 moved by -0.00022 -0.01500 0.00002; energy -123985.953350
O1 -0.00126 -0.00017 0.00119
O2 0.00049 -0.00010 0.00014
O3 0.00193 0.00177 -0.00088
O4 -0.00106 -0.00370 0.00026
O5 0.00013 -0.00024 0.00018
O6 0.00173 -0.00016 -0.00108
O7 -0.00005 0.00026 0.00012
O8 0.00089 -0.00315 0.00086
O9 -0.00094 0.00055 0.00141
O10 0.00000 -0.00012 0.00029
O11 0.00142 0.00063 0.00232
O12 -0.00305 0.00189 0.00087
O13 -0.00045 0.00080 -0.00291
O14 -0.00021 -0.00025 -0.00013
O15 0.00050 0.00062 0.00214
O16 -0.00234 -0.00070 -0.00107
O17 0.00003 0.00006 -0.00005
O18 0.00245 0.00215 0.00161
O19 -0.00019 0.00026 -0.00014
O20 0.00049 0.00186 -0.00080
O21 -0.00077 -0.00456 -0.00035
O22 0.00005 0.00015 0.00050
O23 0.00066 -0.00248 -0.00057
O24 -0.00124 0.00177 -0.00091
Na1 0.00007 -0.00176 0.00030
Na2 0.00002 -0.00028 -0.00048
Na3 -0.00073 0.00038 -0.00046
P1 -0.00743 -0.00250 -0.00876
V1 0.00034 -0.00043 -0.00010
V2 -0.00035 -0.00010 -0.00019
As1 0.00942 -0.00151 -0.00800
Nb1 0.00860 -0.00150 0.00865
Nb2 -0.00569 -0.00145 0.00524
Cs1 0.00006 -0.00032 0.00011
Cs2 0.00019 0.00145 -0.00074
Cs3 -0.00031 0.00253 0.00022
Cs4 0.00016 0.00029 0.00012
Cs5 0.00016 -0.00078 -0.00053
Cs6 -0.00162 -0.00098 -0.00090
Cs7 0.00012 0.00019 0.00011
Cs8 0.00137 -0.00107 0.00128
Cs9 -0.00009 0.00137 0.00000
Cs10 0.00012 -0.01008 0.00046
Cs11 -0.00022 -0.00061 0.00019
Cs12 -0.00324 0.02236 0.00032
Cs13 -0.00160 -0.00142 0.00176
Cs14 -0.00022 0.00002 0.00013
Cs15 0.00164 -0.00086 -0.00173

Cs12 moved by 0.00408 0.00001 0.01444; energy -123985.953301
O1 0.00117 -0.00249 0.00055
O2 -0.00028 0.00034 -0.00164
O3 0.00116 0.00120 0.00576
O4 0.00197 -0.00134 0.00132
O5 0.00049 0.00132 -0.00246
O6 0.00377 0.00164 0.00046
O7 -0.00010 -0.00025 -0.00127
O8 -0.00057 -0.00158 0.00244
O9 0.00154 -0.00138 -0.00138
O10 -0.00118 -0.00120 -0.00415
O11 -0.00155 -0.00200 -0.00254
O12 0.00110 -0.00105 0.00429
O13 -0.00102 0.00129 -0.00467
O14 0.00128 0.00125 -0.00361
O15 0.00052 -0.00391 0.00023
O16 -0.00036 0.00224 0.00083
O17 0.00079 -0.00036 -0.00190
O18 -0.00267 -0.00347 0.00372
O19 0.00003 -0.00002 -0.00136
O20 0.00012 0.00065 -0.00092
O21 -0.00328 0.00126 -0.00044
O22 -0.00095 -0.00056 -0.00246
O23 0.00096 0.00081 -0.00052
O24 -0.00259 0.00216 0.00363
Na1 0.00045 -0.00008 -0.00216
Na2 0.00046 0.00008 0.00090
Na3 0.00035 -0.00017 0.00143
P1 0.00795 0.01234 0.00410
V1 -0.00022 -0.00010 0.00404
V2 0.00005 -0.00033 0.00426
As1 -0.00827 0.00936 0.00189
Nb1 0.01037 -0.01133 0.00787
Nb2 -0.00689 -0.00447 -0.00153
Cs1 0.00000 -0.00010 0.00183
Cs2 -0.00102 0.00019 0.00549
Cs3 0.00394 -0.00030 -0.00560
Cs4 -0.00001 -0.00006 0.00201
Cs5 -0.00036 0.00024 0.00139
Cs6 0.00182 0.00190 0.00010
Cs7 -0.00002 0.00013 0.00132
Cs8 0.00211 -0.00263 0.00117
Cs9 0.00016 -0.00023 0.00692
Cs10 -0.00052 0.00024 -0.00485
Cs11 -0.00017 0.00007 0.00215
Cs12 -0.00796 0.00086 -0.02780
Cs13 -0.00155 -0.00148 0.00021
Cs14 -0.00006 0.00006 0.00195
Cs15 -0.00094 0.00131 -0.00095

Cs12 moved by -0.00408 -0.00001 -0.01444; energy -123985.953297
O1 -0.00244 0.00216 -0.00128
O2 0.00110 -0.00048 0.00188
O3 -0.00070 -0.00083 -0.00561
O4 -0.00213 0.00068 -0.00233
O5 -0.00038 -0.00119 0.00308
O6 -0.00359 -0.00177 -0.00052
O7 -0.00008 0.00041 0.00160
O8 0.00035 0.00140 -0.00186
O9 -0.00114 0.00104 0.00064
O10 0.00116 0.00104 0.00437
O11 0.00203 0.00220 0.00315
O12 -0.00208 0.00158 -0.00560
O13 0.00099 -0.00111 0.00319
O14 -0.00155 -0.00152 0.00355
O15 -0.00045 0.00401 0.00077
O16 -0.00014 -0.00239 -0.00162
O17 -0.00068 0.00044 0.00175
O18 0.00272 0.00376 -0.00294
O19 -0.00024 -0.00012 0.00114
O20 -0.00016 -0.00080 0.00209
O21 0.00348 -0.00130 0.00011
O22 0.00073 0.00101 0.00275
O23 -0.00142 -0.00046 0.00070
O24 0.00243 -0.00198 -0.00460
Na1 -0.00032 -0.00023 0.00241
Na2 -0.00007 0.00028 -0.00170
Na3 -0.00117 -0.00019 -0.00191
P1 -0.00857 -0.01350 -0.00610
V1 0.00106 -0.00011 -0.00395
V2 -0.00054 0.00025 -0.00465
As1 0.01053 -0.00774 0.00109
Nb1 -0.00977 0.01050 -0.00583
Nb2 0.00714 0.00472 0.00089
Cs1 -0.00017 0.00020 -0.00149
Cs2 0.00082 0.00009 -0.00620
Cs3 -0.00398 0.00034 0.00562
Cs4 -0.00002 -0.00015 -0.00165
Cs5 0.00014 -0.00024 -0.00215
Cs6 -0.00216 -0.00198 0.00045
Cs7 0.00024 0.00005 -0.00143
Cs8 -0.00225 0.00232 -0.00196
Cs9 -0.00017 0.00006 -0.00620
Cs10 0.00074 -0.00017 0.00492
Cs11 0.00004 -0.00002 -0.00145
Cs12 0.00817 -0.00055 0.02800
Cs13 0.00163 0.00133 0.00023
Cs14 -0.00030 -0.00016 -0.00160
Cs15 0.00118 -0.00081 0.00032

Cs13 moved by 0.01500 -0.00002 0.00001; energy -123985.953170
O1 0.00077 0.00155 -0.00025
O2 -0.00029 -0.00023 0.00056
O3 -0.00066 0.00006 -0.00074
O4 0.00260 -0.00046 -0.00077
O5 0.00002 0.00008 0.00026
O6 -0.00070 0.00005 0.00061
O7 -0.00045 0.00019 0.00008
O8 0.00059 -0.00004 0.00022
O9 0.00280 -0.00176 -0.00077
O10 -0.00120 -0.00021 -0.00066
O11 0.00040 0.00015 0.00004
O12 0.00187 -0.00097 -0.00073
O13 -0.00642 0.00114 -0.00125
O14 0.00169 -0.00007 -0.00245
O15 0.00087 -0.00009 0.00102
O16 0.00591 -0.00045 -0.00530
O17 0.00136 -0.00010 0.00045
O18 0.00190 0.00037 -0.00065
O19 0.00044 0.00032 -0.00025
O20 -0.00004 -0.00009 0.00044
O21 -0.00375 -0.00088 -0.00020
O22 -0.00034 0.00009 -0.00032
O23 -0.00047 0.00036 -0.00014
O24 -0.00372 0.00354 0.00362
Na1 0.00060 0.00256 0.00437
Na2 0.00025 0.00018 -0.00025
Na3 -0.00039 -0.00017 -0.00011
P1 -0.00163 -0.00077 -0.00054
V1 -0.00111 -0.00062 0.00156
V2 0.00056 -0.00004 0.00017
As1 -0.00402 0.00176 0.00193
Nb1 0.03692 -0.00191 0.00213
Nb2 0.00121 0.00002 0.00006
Cs1 0.00037 0.00183 -0.00325
Cs2 -0.00012 0.00017 -0.00040
Cs3 0.00003 -0.00278 0.00274
Cs4 0.00036 -0.00272 -0.00255
Cs5 -0.00014 -0.00003 -0.00053
Cs6 0.00195 0.00141 0.00043
Cs7 -0.00007 0.00009 0.00003
Cs8 -0.00029 -0.00019 -0.00033
Cs9 0.00247 0.00310 0.00238
Cs10 0.00197 -0.00260 -0.00395
Cs11 0.00295 -0.00323 0.00486
Cs12 0.00064 0.00166 -0.00171
Cs13 -0.04648 -0.00038 0.00001
Cs14 0.00027 -0.00008 0.00012
Cs15 0.00055 0.00026 0.00007

Cs13 moved by -0.01500 0.00002 -0.00001; energy -123985.953173
O1 -0.00196 -0.00195 -0.00061
O2 0.00110 0.00010 -0.00032
O3 0.00110 0.00031 0.00095
O4 -0.00267 -0.00022 -0.00037
O5 0.00009 0.00004 0.00035
O6 0.00086 -0.00026 -0.00053
O7 0.00027 -0.00003 0.00025
O8 -0.00058 -0.00003 0.00061
O9 -0.00239 0.00139 0.00000
O10 0.00117 0.00006 0.00087
O11 0.00008 0.00003 0.00056
O12 -0.00283 0.00145 -0.00066
O13 0.00631 -0.00097 -0.00033
O14 -0.00194 -0.00020 0.00245
O15 -0.00071 0.00021 0.00007
O16 -0.00514 0.00051 0.00410
O17 -0.00127 0.00019 -0.00061
O18 -0.00187 -0.00010 0.00144
O19 -0.00065 -0.00049 0.00004
O20 -0.00002 -0.00007 0.00075
O21 0.00385 0.00079 -0.00028
O22 0.00013 0.00036 0.00062
O23 0.00000 0.00000 0.00035
O24 0.00314 -0.00340 -0.00475
Na1 -0.00041 -0.00288 -0.00414
Na2 0.00014 0.00019 -0.00055
Na3 -0.00042 -0.00018 -0.00037
P1 0.00108 -0.00019 -0.00137
V1 0.00196 0.00043 -0.00152
V2 -0.00104 -0.00006 -0.00055
As1 0.00626 -0.00014 0.00115
Nb1 -0.03653 0.00140 -0.00015
Nb2 -0.00096 0.00022 -0.00079
Cs1 -0.00052 -0.00174 0.00360
Cs2 -0.00010 0.00012 -0.00023
Cs3 -0.00004 0.00282 -0.00276
Cs4 -0.00035 0.00253 0.00292
Cs5 -0.00009 0.00003 -0.00023
Cs6 -0.00230 -0.00154 0.00014
Cs7 0.00029 0.00009 -0.00015
Cs8 0.00018 -0.00016 -0.00044
Cs9 -0.00248 -0.00321 -0.00171
Cs10 -0.00176 0.00264 0.00395
Cs11 -0.00307 0.00321 -0.00407
Cs12 -0.00066 -0.00157 0.00196
Cs13 0.04566 0.00014 0.00089
Cs14 -0.00063 -0.00001 0.00024
Cs15 -0.00029 0.00023 -0.00073

Cs13 moved by 0.00022 0.01500 -0.00002; energy -123985.953308
O1 -0.00030 -0.00615 -0.00078
O2 0.00037 -0.00061 0.00019
O3 0.00009 -0.00075 -0.00061
O4 0.00006 -0.00190 -0.00078
O5 0.00003 -0.00004 0.00033
O6 0.00013 -0.00057 -0.00001
O7 -0.00003 -0.00043 0.00043
O8 -0.00013 0.00071 0.00093
O9 0.00110 -0.00321 -0.00206
O10 -0.00018 -0.00126 -0.00057
O11 0.00027 0.00031 0.00022
O12 0.00031 -0.00710 -0.00145
O13 -0.00100 0.00225 -0.00120
O14 -0.00004 0.00171 -0.00197
O15 -0.00001 0.00062 0.00040
O16 -0.00030 0.00153 -0.00088
O17 0.00037 0.00054 -0.00017
O18 0.00020 0.00185 -0.00020
O19 -0.00015 0.00128 0.00052
O20 -0.00004 -0.00008 0.00056
O21 0.00190 0.00102 -0.00023
O22 -0.00023 0.00020 -0.00007
O23 0.00006 -0.00041 0.00048
O24 -0.00175 0.00284 0.00029
Na1 0.00251 0.00078 0.00459
Na2 0.00022 0.00012 -0.00043
Na3 -0.00039 -0.00017 -0.00031
P1 -0.00038 -0.00164 -0.00082
V1 -0.00009 -0.00170 0.00121
V2 -0.00015 0.00061 0.00010
As1 0.00013 0.02808 0.00259
Nb1 0.00206 -0.00567 0.00083
Nb2 0.00005 0.00098 0.00002
Cs1 0.00159 0.00060 -0.00329
Cs2 -0.00012 0.00018 -0.00035
Cs3 -0.00265 0.00321 -0.00467
Cs4 -0.00293 0.00325 0.00455
Cs5 -0.00014 -0.00006 -0.00045
Cs6 0.00111 0.00207 0.00052
Cs7 0.00011 0.00036 -0.00010
Cs8 -0.00002 0.00010 -0.00021
Cs9 0.00348 0.00263 0.00255
Cs10 -0.00217 0.00024 0.00269
Cs11 -0.00331 0.00072 -0.00301
Cs12 0.00138 0.00137 -0.00175
Cs13 -0.00095 -0.02789 0.00250
Cs14 -0.00015 -0.00038 0.00021
Cs15 0.00010 -0.00010 -0.00028

Cs13 moved by -0.00022 -0.01500 0.00002; energy -123985.953311
O1 -0.00103 0.00573 -0.00007
O2 0.00044 0.00047 0.00005
O3 0.00036 0.00110 0.00081
O4 -0.00008 0.00188 -0.00038
O5 0.00008 0.00017 0.00028
O6 0.00003 0.00035 0.00008
O7 -0.00015 0.00059 -0.00010
O8 0.00014 -0.00077 -0.00010
O9 -0.00071 0.00246 0.00138
O10 0.00016 0.00110 0.00078
O11 0.00020 -0.00013 0.00037
O12 -0.00127 0.00754 0.00015
O13 0.00096 -0.00209 -0.00024
O14 -0.00023 -0.00197 0.00195
O15 0.00017 -0.00050 0.00069
O16 -0.00030 -0.00160 -0.00005
O17 -0.00027 -0.00045 0.00001
O18 -0.00016 -0.00159 0.00098
O19 -0.00006 -0.00144 -0.00074
O20 -0.00001 -0.00009 0.00062
O21 -0.00178 -0.00093 -0.00025
O22 0.00001 0.00024 0.00036
O23 -0.00053 0.00076 -0.00027
O24 0.00158 -0.00267 -0.00129
Na1 -0.00239 -0.00103 -0.00437
Na2 0.00017 0.00025 -0.00036
Na3 -0.00041 -0.00019 -0.00017
P1 -0.00016 0.00066 -0.00108
V1 0.00093 0.00151 -0.00116
V2 -0.00034 -0.00071 -0.00048
As1 0.00228 -0.02658 0.00042
Nb1 -0.00158 0.00493 0.00112
Nb2 0.00019 -0.00073 -0.00074
Cs1 -0.00179 -0.00047 0.00367
Cs2 -0.00010 0.00011 -0.00028
Cs3 0.00254 -0.00316 0.00457
Cs4 0.00284 -0.00342 -0.00409
Cs5 -0.00009 0.00006 -0.00030
Cs6 -0.00149 -0.00217 0.00004
Cs7 0.00012 -0.00019 -0.00002
Cs8 -0.00009 -0.00045 -0.00058
Cs9 -0.00342 -0.00280 -0.00188
Cs10 0.00241 -0.00011 -0.00263
Cs11 0.00321 -0.00064 0.00375
Cs12 -0.00135 -0.00134 0.00199
Cs13 0.00103 0.02745 -0.00217
Cs14 -0.00021 0.00029 0.00014
Cs15 0.00016 0.00058 -0.00037

Cs13 moved by 0.00408 0.00001 0.01444; energy -123985.953363
O1 -0.00020 0.00028 0.00229
O2 0.00040 0.00010 -0.00075
O3 -0.00051 -0.00023 -0.00115
O4 0.00061 -0.00033 0.00267
O5 0.00032 0.00057 -0.00115
O6 0.00006 -0.00023 -0.00083
O7 -0.00022 0.00010 -0.00080
O8 0.00058 0.00117 -0.00144
O9 0.00023 -0.00044 0.00357
O10 -0.00044 -0.00013 -0.00130
O11 -0.00010 -0.00005 -0.00320
O12 0.00073 -0.00211 0.00238
O13 0.00044 -0.00082 0.00395
O14 0.00023 -0.00021 -0.00529
O15 0.00167 0.00027 -0.00129
O16 -0.00241 -0.00046 0.00104
O17 0.00172 -0.00040 -0.00138
O18 0.00126 0.00085 -0.00556
O19 -0.00018 0.00112 -0.00142
O20 0.00015 0.00036 -0.00109
O21 -0.00134 0.00040 0.00160
O22 -0.00150 -0.00067 -0.00296
O23 -0.00048 0.00017 -0.00106
O24 -0.00078 0.00246 0.00567
Na1 0.00358 0.00453 0.00467
Na2 0.00054 0.00007 0.00083
Na3 -0.00010 -0.00024 0.00101
P1 -0.00283 -0.00265 0.00595
V1 -0.00072 -0.00092 0.00672
V2 -0.00043 -0.00040 0.00164
As1 -0.00014 0.00054 -0.00543
Nb1 0.01060 -0.00172 -0.00651
Nb2 0.00028 0.00001 0.00195
Cs1 -0.00244 -0.00195 0.00231
Cs2 -0.00035 0.00011 0.00107
Cs3 0.00226 -0.00484 0.00288
Cs4 -0.00249 0.00305 0.00118
Cs5 -0.00036 0.00005 0.00101
Cs6 0.00045 0.00046 -0.00112
Cs7 0.00012 0.00014 0.00079
Cs8 -0.00013 0.00003 0.00065
Cs9 0.00258 0.00274 -0.00006
Cs10 -0.00254 0.00189 0.00085
Cs11 0.00497 -0.00394 0.00355
Cs12 -0.00101 -0.00097 -0.00002
Cs13 -0.01272 0.00211 -0.01802
Cs14 0.00005 0.00004 0.00080
Cs15 0.00063 0.00017 0.00084

Cs13 moved by -0.00408 -0.00001 -0.01444; energy -123985.953355
O1 -0.00104 -0.00070 -0.00314
O2 0.00042 -0.00024 0.00100
O3 0.00096 0.00059 0.00133
O4 -0.00070 -0.00038 -0.00380
O5 -0.00022 -0.00045 0.00177
O6 0.00011 0.00002 0.00090
O7 0.00004 0.00007 0.00113
O8 -0.00058 -0.00126 0.00229
O9 0.00017 0.00008 -0.00433
O10 0.00042 -0.00002 0.00153
O11 0.00057 0.00023 0.00381
O12 -0.00170 0.00259 -0.00377
O13 -0.00048 0.00098 -0.00540
O14 -0.00047 -0.00005 0.00531
O15 -0.00155 -0.00016 0.00238
O16 0.00184 0.00041 -0.00197
O17 -0.00159 0.00048 0.00121
O18 -0.00125 -0.00060 0.00636
O19 -0.00003 -0.00126 0.00119
O20 -0.00020 -0.00051 0.00227
O21 0.00145 -0.00039 -0.00208
O22 0.00128 0.00111 0.00323
O23 0.00001 0.00018 0.00126
O24 0.00042 -0.00233 -0.00680
Na1 -0.00350 -0.00493 -0.00450
Na2 -0.00015 0.00029 -0.00163
Na3 -0.00071 -0.00011 -0.00149
P1 0.00234 0.00172 -0.00795
V1 0.00154 0.00071 -0.00658
V2 -0.00006 0.00031 -0.00203
As1 0.00246 0.00106 0.00848
Nb1 -0.01025 0.00107 0.00851
Nb2 -0.00004 0.00023 -0.00265
Cs1 0.00222 0.00202 -0.00195
Cs2 0.00013 0.00018 -0.00169
Cs3 -0.00236 0.00499 -0.00294
Cs4 0.00243 -0.00321 -0.00082
Cs5 0.00013 -0.00006 -0.00177
Cs6 -0.00080 -0.00056 0.00169
Cs7 0.00010 0.00004 -0.00091
Cs8 0.00003 -0.00038 -0.00142
Cs9 -0.00256 -0.00287 0.00066
Cs10 0.00280 -0.00181 -0.00075
Cs11 -0.00497 0.00389 -0.00278
Cs12 0.00102 0.00103 0.00032
Cs13 0.01313 -0.00213 0.01854
Cs14 -0.00041 -0.00013 -0.00046
Cs15 -0.00038 0.00032 -0.00149

Cs14 moved by 0.01500 -0.00002 0.00001; energy -123985.953238
O1 -0.00117 -0.00007 -0.00101
O2 0.00241 -0.00152 0.00000
O3 0.00022 0.00019 0.00028
O4 -0.00070 -0.00034 -0.00040
O5 0.00271 0.00147 -0.00057
O6 -0.00069 -0.00021 -0.00051
O7 0.00207 -0.00023 -0.00004
O8 0.00055 0.00018 0.00063
O9 -0.00069 -0.00013 0.00021
O10 0.00204 0.00019 -0.00007
O11 0.00236 0.00003 0.00156
O12 -0.00062 0.00027 -0.00062
O13 0.00229 0.00004 0.00105
O14 -0.00534 -0.00130 0.00082
O15 0.00093 0.00014 0.00024
O16 0.00081 0.00000 -0.00077
O17 -0.00471 0.00229 0.00059
O18 0.00017 0.00019 0.00073
O19 -0.00364 -0.00046 -0.00027
O20 -0.00069 -0.00046 0.00133
O21 0.00045 -0.00064 -0.00017
O22 -0.00428 -0.00168 -0.00263
O23 -0.00083 0.00051 0.00048
O24 -0.00042 0.00034 -0.00003
Na1 0.00010 -0.00015 0.00002
Na2 0.00177 0.00462 -0.00443
Na3 -0.00035 -0.00206 -0.00477
P1 -0.00163 -0.00099 -0.00182
V1 0.03309 0.00142 -0.00022
V2 -0.00502 0.00098 0.00091
As1 0.00213 0.00074 0.00135
Nb1 -0.00103 0.00029 -0.00080
Nb2 0.00118 0.00017 -0.00074
Cs1 0.00285 -0.00405 -0.00189
Cs2 0.00241 0.00256 0.00391
Cs3 0.00002 0.00001 -0.00016
Cs4 0.00383 0.00315 -0.00394
Cs5 0.00160 -0.00246 0.00186
Cs6 -0.00045 -0.00008 0.00019
Cs7 0.00177 -0.00143 -0.00041
Cs8 -0.00037 -0.00015 -0.00050
Cs9 0.00044 -0.00275 0.00505
Cs10 0.00008 0.00001 0.00010
Cs11 0.00045 0.00344 0.00355
Cs12 -0.00003 0.00006 0.00027
Cs13 0.00049 -0.00005 0.00034
Cs14 -0.03704 -0.00234 0.00206
Cs15 0.00052 0.00028 -0.00073

Cs14 moved by -0.01500 0.00002 -0.00001; energy -123985.953245
O1 -0.00009 -0.00034 0.00015
O2 -0.00151 0.00138 0.00025
O3 0.00022 0.00016 -0.00010
O4 0.00060 -0.00035 -0.00072
O5 -0.00261 -0.00132 0.00118
O6 0.00085 -0.00001 0.00057
O7 -0.00225 0.00038 0.00037
O8 -0.00054 -0.00025 0.00022
O9 0.00108 -0.00022 -0.00097
O10 -0.00205 -0.00031 0.00025
O11 -0.00190 0.00015 -0.00090
O12 -0.00034 0.00023 -0.00072
O13 -0.00229 0.00012 -0.00259
O14 0.00487 0.00103 -0.00083
O15 -0.00077 -0.00003 0.00085
O16 -0.00139 -0.00007 -0.00018
O17 0.00557 -0.00224 -0.00071
O18 -0.00014 0.00006 0.00012
O19 0.00343 0.00039 0.00006
O20 0.00064 0.00030 -0.00017
O21 -0.00033 0.00065 -0.00031
O22 0.00372 0.00213 0.00296
O23 0.00036 -0.00016 -0.00028
O24 0.00027 -0.00017 -0.00098
Na1 0.00004 -0.00015 0.00021
Na2 -0.00133 -0.00430 0.00367
Na3 -0.00040 0.00171 0.00430
P1 0.00108 0.00003 -0.00018
V1 -0.03247 -0.00176 0.00032
V2 0.00444 -0.00115 -0.00128
As1 0.00021 0.00085 0.00169
Nb1 0.00149 -0.00095 0.00281
Nb2 -0.00093 0.00007 0.00003
Cs1 -0.00303 0.00407 0.00219
Cs2 -0.00263 -0.00221 -0.00444
Cs3 -0.00007 0.00001 0.00015
Cs4 -0.00383 -0.00327 0.00421
Cs5 -0.00185 0.00241 -0.00258
Cs6 0.00009 -0.00002 0.00038
Cs7 -0.00154 0.00163 0.00030
Cs8 0.00026 -0.00020 -0.00029
Cs9 -0.00040 0.00260 -0.00445
Cs10 0.00014 0.00008 -0.00003
Cs11 -0.00054 -0.00343 -0.00287
Cs12 0.00003 -0.00001 0.00000
Cs13 -0.00041 -0.00010 0.00011
Cs14 0.03649 0.00241 -0.00180
Cs15 -0.00026 0.00021 0.00008

Cs14 moved by 0.00022 0.01500 -0.00002; energy -123985.953274
O1 -0.00063 -0.00095 -0.00065
O2 -0.00086 -0.00309 -0.00007
O3 0.00019 0.00006 -0.00017
O4 0.00006 -0.00090 -0.00009
O5 -0.00254 0.00181 0.00551
O6 0.00005 -0.00066 -0.00006
O7 0.00287 -0.01008 -0.00166
O8 0.00009 0.00120 0.00007
O9 0.00033 -0.00107 -0.00111
O10 -0.00067 -0.00615 0.00104
O11 0.00044 0.00177 0.00176
O12 -0.00048 0.00008 -0.00085
O13 0.00007 0.00225 -0.00289
O14 0.00033 0.00217 -0.00036
O15 0.00043 0.00069 0.00082
O16 -0.00089 0.00030 -0.00062
O17 0.00026 0.00177 0.00018
O18 0.00008 0.00027 0.00080
O19 -0.00196 0.00106 0.00027
O20 -0.00007 -0.00093 0.00089
O21 0.00009 0.00125 0.00010
O22 0.00107 0.00281 0.00086
O23 -0.00007 -0.00036 -0.00056
O24 0.00021 -0.00017 -0.00094
Na1 0.00006 -0.00005 0.00022
Na2 0.00445 0.00338 -0.00481
Na3 -0.00225 -0.00091 0.00359
P1 -0.00092 -0.00217 -0.00244
V1 0.00149 -0.00431 -0.00052
V2 0.00142 0.02816 0.00204
As1 0.00113 0.00184 0.00183
Nb1 0.00076 -0.00184 0.00282
Nb2 0.00007 0.00111 -0.00006
Cs1 -0.00388 0.00389 0.00223
Cs2 0.00247 -0.00009 0.00257
Cs3 -0.00007 -0.00006 0.00012
Cs4 0.00313 0.00036 -0.00276
Cs5 -0.00255 0.00184 -0.00252
Cs6 -0.00014 0.00030 0.00027
Cs7 -0.00141 0.00212 0.00014
Cs8 0.00000 0.00050 -0.00002
Cs9 -0.00259 0.00099 -0.00494
Cs10 0.00012 0.00014 0.00014
Cs11 0.00318 0.00462 0.00476
Cs12 0.00003 -0.00004 0.00024
Cs13 0.00001 -0.00041 0.00033
Cs14 -0.00313 -0.03246 -0.00512
Cs15 0.00021 -0.00002 -0.00032

Cs14 moved by -0.00022 -0.01500 0.00002; energy -123985.953277
O1 -0.00063 0.00055 -0.00020
O2 0.00160 0.00294 0.00031
O3 0.00025 0.00029 0.00035
O4 -0.00015 0.00021 -0.00104
O5 0.00261 -0.00113 -0.00465
O6 0.00011 0.00045 0.00013
O7 -0.00306 0.00992 0.00205
O8 -0.00009 -0.00126 0.00077
O9 0.00007 0.00072 0.00035
O10 0.00064 0.00604 -0.00072
O11 0.00004 -0.00160 -0.00112
O12 -0.00048 0.00042 -0.00050
O13 -0.00008 -0.00210 0.00133
O14 -0.00063 -0.00244 0.00028
O15 -0.00028 -0.00058 0.00026
O16 0.00030 -0.00037 -0.00033
O17 -0.00016 -0.00170 -0.00034
O18 -0.00005 -0.00001 0.00004
O19 0.00177 -0.00129 -0.00049
O20 0.00002 0.00077 0.00028
O21 0.00003 -0.00123 -0.00058
O22 -0.00130 -0.00234 -0.00055
O23 -0.00040 0.00072 0.00076
O24 -0.00035 0.00034 -0.00007
Na1 0.00008 -0.00025 0.00002
Na2 -0.00413 -0.00299 0.00408
Na3 0.00143 0.00050 -0.00407
P1 0.00040 0.00120 0.00047
V1 -0.00063 0.00419 0.00059
V2 -0.00180 -0.02795 -0.00238
As1 0.00120 -0.00026 0.00122
Nb1 -0.00030 0.00118 -0.00079
Nb2 0.00017 -0.00087 -0.00064
Cs1 0.00380 -0.00381 -0.00194
Cs2 -0.00266 0.00033 -0.00318
Cs3 0.00001 0.00008 -0.00012
Cs4 -0.00312 -0.00060 0.00310
Cs5 0.00237 -0.00183 0.00180
Cs6 -0.00021 -0.00040 0.00030
Cs7 0.00160 -0.00194 -0.00026
Cs8 -0.00010 -0.00084 -0.00074
Cs9 0.00255 -0.00119 0.00552
Cs10 0.00010 -0.00005 -0.00007
Cs11 -0.00340 -0.00462 -0.00418
Cs12 -0.00003 0.00009 0.00003
Cs13 0.00007 0.00026 0.00013
Cs14 0.00280 0.03201 0.00518
Cs15 0.00005 0.00051 -0.00033

Cs14 moved by 0.00408 0.00001 0.01444; energy -123985.953287
O1 -0.00110 0.00017 -0.00197
O2 -0.00009 -0.00092 0.00187
O3 -0.00015 -0.00021 -0.00207
O4 -0.00056 -0.00008 -0.00184
O5 -0.00135 0.00033 0.00655
O6 -0.00051 -0.00035 -0.00112
O7 0.00027 -0.00047 0.00306
O8 -0.00013 -0.00132 -0.00237
O9 0.00002 -0.00028 -0.00109
O10 0.00185 0.00247 0.00682
O11 0.00015 0.00066 -0.00395
O12 -0.00078 0.00055 -0.00229
O13 0.00044 0.00021 -0.00354
O14 -0.00395 -0.00203 0.00597
O15 -0.00138 0.00026 -0.00177
O16 -0.00177 -0.00044 -0.00219
O17 0.00015 0.00072 0.00280
O18 0.00064 0.00085 -0.00311
O19 -0.00104 0.00015 0.00175
O20 0.00014 0.00053 0.00037
O21 0.00067 0.00158 -0.00173
O22 0.00108 0.00150 0.00553
O23 -0.00016 -0.00049 -0.00071
O24 0.00135 -0.00113 -0.00330
Na1 -0.00015 -0.00017 0.00125
Na2 -0.00356 -0.00299 -0.00037
Na3 -0.00473 0.00298 0.00433
P1 0.00162 0.00037 0.00750
V1 0.00827 -0.00021 -0.00905
V2 0.00021 0.00302 -0.00876
As1 0.00195 0.00037 0.00355
Nb1 0.00052 -0.00105 0.00889
Nb2 0.00074 0.00070 0.00165
Cs1 -0.00181 0.00192 -0.00147
Cs2 0.00457 0.00316 0.00335
Cs3 -0.00037 0.00008 0.00158
Cs4 -0.00270 -0.00201 0.00014
Cs5 0.00285 -0.00288 0.00053
Cs6 -0.00032 -0.00001 0.00104
Cs7 0.00013 0.00011 -0.00138
Cs8 -0.00013 -0.00022 0.00031
Cs9 0.00374 -0.00522 0.00717
Cs10 0.00030 -0.00004 0.00158
Cs11 0.00302 0.00550 0.00278
Cs12 0.00030 0.00008 0.00186
Cs13 0.00011 -0.00003 0.00091
Cs14 -0.00824 -0.00583 -0.02958
Cs15 -0.00010 0.00017 0.00060

Cs14 moved by -0.00408 -0.00001 -0.01444; energy -123985.953283
O1 -0.00015 -0.00058 0.00112
O2 0.00094 0.00079 -0.00162
O3 0.00059 0.00057 0.00227
O4 0.00047 -0.00061 0.00071
O5 0.00144 -0.00003 -0.00588
O6 0.00067 0.00013 0.00119
O7 -0.00044 0.00060 -0.00273
O8 0.00014 0.00124 0.00319
O9 0.00040 -0.00007 0.00031
O10 -0.00189 -0.00260 -0.00667
O11 0.00033 -0.00050 0.00472
O12 -0.00017 -0.00005 0.00094
O13 -0.00042 -0.00008 0.00186
O14 0.00362 0.00177 -0.00613
O15 0.00151 -0.00014 0.00285
O16 0.00120 0.00038 0.00126
O17 0.00005 -0.00064 -0.00298
O18 -0.00060 -0.00059 0.00395
O19 0.00082 -0.00032 -0.00198
O20 -0.00020 -0.00069 0.00083
O21 -0.00056 -0.00159 0.00126
O22 -0.00136 -0.00106 -0.00524
O23 -0.00031 0.00085 0.00092
O24 -0.00151 0.00132 0.00231
Na1 0.00029 -0.00013 -0.00102
Na2 0.00394 0.00336 -0.00048
Na3 0.00385 -0.00329 -0.00479
P1 -0.00214 -0.00135 -0.00938
V1 -0.00743 0.00001 0.00923
V2 -0.00074 -0.00316 0.00839
As1 0.00037 0.00123 -0.00049
Nb1 -0.00005 0.00040 -0.00699
Nb2 -0.00049 -0.00045 -0.00238
Cs1 0.00163 -0.00181 0.00185
Cs2 -0.00467 -0.00279 -0.00391
Cs3 0.00032 -0.00005 -0.00159
Cs4 0.00269 0.00181 0.00026
Cs5 -0.00303 0.00283 -0.00129
Cs6 -0.00004 -0.00009 -0.00047
Cs7 0.00010 0.00006 0.00126
Cs8 0.00002 -0.00013 -0.00110
Cs9 -0.00387 0.00523 -0.00674
Cs10 -0.00008 0.00013 -0.00152
Cs11 -0.00323 -0.00559 -0.00211
Cs12 -0.00030 -0.00002 -0.00159
Cs13 -0.00003 -0.00012 -0.00044
Cs14 0.00800 0.00559 0.03014
Cs15 0.00035 0.00032 -0.00126

Cs15 moved by 0.01500 -0.00002 0.00001; energy -123985.953311
O1 -0.00119 -0.00044 0.00008
O2 -0.00060 0.00000 -0.00063
O3 0.00225 0.00048 0.00008
O4 -0.00063 -0.00048 -0.00080
O5 -0.00059 -0.00035 0.00092
O6 0.00158 -0.00119 0.00004
O7 -0.00076 0.00049 0.00042
O8 -0.00690 -0.00097 0.00045
O9 0.00010 -0.00015 -0.00054
O10 -0.00006 -0.00012 0.00003
O11 -0.00715 -0.00051 0.00065
O12 -0.00150 0.00030 -0.00117
O13 -0.00003 0.00016 -0.00085
O14 -0.00013 -0.00016 -0.00003
O15 -0.00651 0.00021 0.00022
O16 0.00046 0.00022 0.00065
O17 0.00106 -0.00008 -0.00093
O18 -0.00504 -0.00080 0.00147
O19 0.00026 0.00022 -0.00020
O20 0.00252 -0.00011 0.00005
O21 0.00058 0.00002 -0.00029
O22 0.00231 0.00032 0.00150
O23 0.00209 0.00099 -0.00027
O24 0.00241 -0.00018 -0.00152
Na1 0.00132 -0.00439 0.00510
Na2 0.00039 -0.00183 -0.00472
Na3 0.00198 0.00481 -0.00488
P1 0.03001 0.00060 -0.00111
V1 -0.00119 -0.00058 -0.00031
V2 0.00090 -0.00008 -0.00035
As1 0.00220 0.00093 0.00189
Nb1 -0.00146 -0.00010 0.00081
Nb2 -0.00477 0.00132 -0.00014
Cs1 -0.00010 0.00003 0.00040
Cs2 0.00275 -0.00323 0.00282
Cs3 0.00114 0.00489 0.00447
Cs4 -0.00002 -0.00008 0.00033
Cs5 0.00315 0.00281 0.00393
Cs6 -0.00051 0.00001 0.00038
Cs7 -0.00020 0.00008 -0.00013
Cs8 0.00147 -0.00118 -0.00064
Cs9 0.00000 -0.00004 0.00024
Cs10 0.00393 0.00321 -0.00406
Cs11 -0.00005 -0.00001 0.00029
Cs12 0.00155 -0.00148 -0.00139
Cs13 0.00046 -0.00011 0.00064
Cs14 0.00021 0.00003 -0.00017
Cs15 -0.02761 -0.00344 -0.00265

Cs15 moved by -0.01500 0.00002 -0.00001; energy -123985.953307
O1 -0.00007 0.00003 -0.00095
O2 0.00142 -0.00013 0.00088
O3 -0.00179 -0.00015 0.00015
O4 0.00054 -0.00021 -0.00032
O5 0.00070 0.00047 -0.00030
O6 -0.00150 0.00098 0.00003
O7 0.00059 -0.00031 -0.00008
O8 0.00691 0.00080 0.00039
O9 0.00031 -0.00020 -0.00023
O10 0.00005 -0.00003 0.00020
O11 0.00778 0.00069 0.00000
O12 0.00055 0.00021 -0.00019
O13 0.00001 0.00002 -0.00062
O14 -0.00013 -0.00011 -0.00005
O15 0.00615 -0.00007 0.00086
O16 -0.00105 -0.00028 -0.00162
O17 -0.00097 0.00017 0.00078
O18 0.00539 0.00106 -0.00061
O19 -0.00047 -0.00038 -0.00003
O20 -0.00258 -0.00007 0.00113
O21 -0.00046 -0.00002 -0.00019
O22 -0.00252 0.00012 -0.00127
O23 -0.00258 -0.00063 0.00049
O24 -0.00256 0.00036 0.00057
Na1 -0.00123 0.00405 -0.00482
Na2 -0.00005 0.00219 0.00391
Na3 -0.00282 -0.00511 0.00435
P1 -0.03038 -0.00150 -0.00085
V1 0.00205 0.00038 0.00045
V2 -0.00139 -0.00002 -0.00005
As1 0.00012 0.00066 0.00117
Nb1 0.00195 -0.00056 0.00114
Nb2 0.00510 -0.00102 -0.00060
Cs1 -0.00008 0.00008 -0.00005
Cs2 -0.00297 0.00359 -0.00351
Cs3 -0.00123 -0.00480 -0.00443
Cs4 0.00000 -0.00013 0.00004
Cs5 -0.00340 -0.00288 -0.00478
Cs6 0.00015 -0.00011 0.00018
Cs7 0.00043 0.00009 0.00002
Cs8 -0.00158 0.00081 -0.00014
Cs9 0.00000 -0.00012 0.00038
Cs10 -0.00375 -0.00321 0.00423
Cs11 -0.00008 0.00006 0.00042
Cs12 -0.00154 0.00157 0.00169
Cs13 -0.00038 -0.00004 -0.00017
Cs14 -0.00057 -0.00012 0.00052
Cs15 0.02796 0.00390 0.00195

Cs15 moved by 0.00022 0.01500 -0.00002; energy -123985.953204
O1 -0.00081 -0.00080 -0.00016
O2 0.00049 -0.00070 0.00017
O3 -0.00056 -0.00672 0.00046
O4 -0.00037 -0.00110 -0.00122
O5 -0.00014 -0.00090 0.00095
O6 -0.00047 -0.00331 -0.00013
O7 0.00006 -0.00077 -0.00049
O8 -0.00219 0.00185 0.00049
O9 0.00026 -0.00039 -0.00030
O10 -0.00002 -0.00017 0.00008
O11 0.00099 0.00282 0.00055
O12 -0.00050 -0.00094 -0.00013
O13 0.00003 0.00014 -0.00053
O14 -0.00027 -0.00022 0.00037
O15 0.00026 0.00276 0.00053
O16 -0.00035 0.00053 -0.00045
O17 0.00048 0.00049 0.00000
O18 0.00069 0.00305 -0.00010
O19 -0.00021 0.00133 -0.00086
O20 -0.00283 -0.00035 0.00549
O21 0.00041 0.00088 -0.00131
O22 0.00041 0.00241 0.00252
O23 0.00396 -0.00286 -0.00360
O24 -0.00042 0.00253 0.00093
Na1 -0.00417 0.00184 -0.00525
Na2 -0.00190 -0.00014 0.00352
Na3 0.00471 0.00245 -0.00490
P1 0.00009 -0.00594 -0.00076
V1 -0.00045 -0.00191 -0.00125
V2 -0.00031 0.00109 -0.00029
As1 0.00135 0.00209 0.00114
Nb1 0.00060 -0.00216 0.00085
Nb2 0.00107 0.03290 0.00152
Cs1 -0.00013 0.00001 0.00025
Cs2 -0.00360 0.00218 -0.00319
Cs3 0.00436 0.00527 0.00643
Cs4 -0.00005 -0.00004 0.00017
Cs5 0.00298 0.00032 0.00259
Cs6 -0.00022 0.00047 -0.00018
Cs7 0.00013 0.00101 0.00006
Cs8 -0.00105 0.00176 -0.00029
Cs9 0.00006 -0.00005 0.00035
Cs10 0.00322 0.00094 -0.00268
Cs11 -0.00003 -0.00002 0.00031
Cs12 -0.00133 0.00113 0.00160
Cs13 0.00006 -0.00042 0.00015
Cs14 -0.00014 -0.00031 0.00008
Cs15 -0.00413 -0.04196 -0.00345

Cs15 moved by -0.00022 -0.01500 0.00002; energy -123985.953197
O1 -0.00045 0.00039 -0.00070
O2 0.00032 0.00057 0.00007
O3 0.00100 0.00701 -0.00038
O4 0.00028 0.00041 0.00009
O5 0.00023 0.00102 -0.00032
O6 0.00070 0.00309 0.00019
O7 -0.00024 0.00093 0.00083
O8 0.00218 -0.00185 0.00034
O9 0.00014 0.00003 -0.00046
O10 0.00001 0.00002 0.00016
O11 -0.00051 -0.00264 0.00003
O12 -0.00046 0.00143 -0.00123
O13 -0.00005 0.00003 -0.00093
O14 0.00000 -0.00005 -0.00043
O15 -0.00013 -0.00264 0.00054
O16 -0.00024 -0.00059 -0.00049
O17 -0.00037 -0.00040 -0.00016
O18 -0.00063 -0.00278 0.00094
O19 0.00001 -0.00150 0.00065
O20 0.00283 -0.00037 -0.00454
O21 -0.00029 -0.00085 0.00083
O22 -0.00063 -0.00194 -0.00226
O23 -0.00433 0.00396 0.00364
O24 0.00025 -0.00236 -0.00185
Na1 0.00435 -0.00209 0.00553
Na2 0.00231 0.00055 -0.00432
Na3 -0.00543 -0.00283 0.00435
P1 -0.00061 0.00489 -0.00115
V1 0.00128 0.00172 0.00135
V2 -0.00018 -0.00118 -0.00012
As1 0.00098 -0.00049 0.00191
Nb1 -0.00012 0.00147 0.00106
Nb2 -0.00092 -0.03285 -0.00224
Cs1 -0.00004 0.00011 0.00009
Cs2 0.00331 -0.00190 0.00252
Cs3 -0.00430 -0.00518 -0.00628
Cs4 0.00002 -0.00016 0.00019
Cs5 -0.00324 -0.00029 -0.00336
Cs6 -0.00014 -0.00057 0.00076
Cs7 0.00009 -0.00083 -0.00021
Cs8 0.00097 -0.00211 -0.00049
Cs9 -0.00006 -0.00012 0.00027
Cs10 -0.00303 -0.00081 0.00277
Cs11 -0.00011 0.00007 0.00039
Cs12 0.00132 -0.00109 -0.00131
Cs13 0.00002 0.00027 0.00031
Cs14 -0.00022 0.00022 0.00027
Cs15 0.00415 0.04235 0.00320

Cs15 moved by 0.00408 0.00001 0.01444; energy -123985.953304
O1 -0.00075 -0.00018 -0.00132
O2 -0.00028 -0.00004 -0.00085
O3 0.00214 0.00326 0.00557
O4 -0.00042 -0.00058 -0.00178
O5 0.00021 0.00061 0.00018
O6 -0.00038 -0.00033 0.00199
O7 0.00000 -0.00062 -0.00052
O8 -0.00219 -0.00027 0.00356
O9 0.00042 -0.00044 -0.00187
O10 -0.00041 -0.00049 -0.00198
O11 0.00033 0.00067 0.00515
O12 -0.00102 0.00054 -0.00163
O13 -0.00079 0.00105 -0.00516
O14 0.00122 0.00113 -0.00412
O15 -0.00154 0.00002 0.00432
O16 0.00169 0.00016 -0.00145
O17 -0.00164 0.00048 -0.00154
O18 -0.00271 -0.00115 0.00570
O19 0.00007 -0.00164 -0.00187
O20 -0.00092 0.00077 0.00690
O21 0.00020 -0.00174 -0.00168
O22 -0.00102 -0.00019 -0.00522
O23 0.00002 -0.00142 0.00370
O24 0.00228 -0.00122 -0.00599
Na1 0.00503 -0.00662 0.00433
Na2 -0.00380 0.00297 0.00292
Na3 -0.00418 -0.00300 -0.00054
P1 0.00816 0.00017 -0.01008
V1 0.00241 0.00095 0.00826
V2 0.00024 0.00042 0.00152
As1 0.00145 0.00112 0.00350
Nb1 -0.00293 0.00211 0.00978
Nb2 -0.00042 0.00161 -0.00913
Cs1 0.00025 0.00009 0.00178
Cs2 0.00364 -0.00328 0.00092
Cs3 0.00437 0.00755 0.00391
Cs4 0.00020 -0.00020 0.00171
Cs5 0.00471 0.00313 0.00271
Cs6 -0.00036 -0.00033 0.00103
Cs7 0.00000 0.00001 0.00040
Cs8 0.00018 -0.00028 -0.00190
Cs9 -0.00021 -0.00014 0.00177
Cs10 -0.00231 -0.00170 -0.00022
Cs11 -0.00039 0.00011 0.00187
Cs12 -0.00086 0.00097 -0.00057
Cs13 0.00054 -0.00004 0.00140
Cs14 -0.00047 -0.00001 0.00113
Cs15 -0.00975 -0.00396 -0.02652

Cs15 moved by -0.00408 -0.00001 -0.01444; energy -123985.953313
O1 -0.00051 -0.00023 0.00048
O2 0.00110 -0.00009 0.00109
O3 -0.00167 -0.00291 -0.00531
O4 0.00033 -0.00012 0.00066
O5 -0.00010 -0.00048 0.00042
O6 0.00051 0.00011 -0.00193
O7 -0.00018 0.00079 0.00085
O8 0.00220 0.00020 -0.00270
O9 -0.00002 0.00009 0.00110
O10 0.00039 0.00033 0.00218
O11 0.00017 -0.00049 -0.00455
O12 0.00006 -0.00004 0.00029
O13 0.00076 -0.00086 0.00365
O14 -0.00150 -0.00142 0.00406
O15 0.00163 0.00009 -0.00323
O16 -0.00223 -0.00022 0.00050
O17 0.00177 -0.00040 0.00139
O18 0.00281 0.00139 -0.00478
O19 -0.00028 0.00150 0.00167
O20 0.00089 -0.00110 -0.00578
O21 -0.00008 0.00171 0.00120
O22 0.00081 0.00067 0.00534
O23 -0.00049 0.00181 -0.00347
O24 -0.00238 0.00136 0.00514
Na1 -0.00479 0.00618 -0.00404
Na2 0.00425 -0.00264 -0.00372
Na3 0.00338 0.00263 0.00012
P1 -0.00864 -0.00113 0.00806
V1 -0.00157 -0.00115 -0.00823
V2 -0.00074 -0.00052 -0.00189
As1 0.00088 0.00047 -0.00046
Nb1 0.00334 -0.00273 -0.00770
Nb2 0.00069 -0.00135 0.00839
Cs1 -0.00043 0.00001 -0.00143
Cs2 -0.00393 0.00364 -0.00155
Cs3 -0.00430 -0.00733 -0.00385
Cs4 -0.00023 0.00000 -0.00134
Cs5 -0.00506 -0.00321 -0.00352
Cs6 0.00000 0.00022 -0.00046
Cs7 0.00022 0.00017 -0.00050
Cs8 -0.00030 -0.00006 0.00112
Cs9 0.00021 -0.00002 -0.00114
Cs10 0.00252 0.00178 0.00025
Cs11 0.00025 -0.00006 -0.00116
Cs12 0.00087 -0.00091 0.00081
Cs13 -0.00045 -0.00011 -0.00093
Cs14 0.00010 -0.00008 -0.00076
Cs15 0.00975 0.00455 0.02572
```

The force constants are Φ(iα, jβ) = −ΔF(jβ)/Δu(iα), with the forces at rest taken off. In the first cell the force on O1 changes by -0.43591 eV/Å along its shift, so its spring that way is 0.43591/0.015 = 29.061 eV/Å² from this one sense. The two senses are averaged, and symmetry supplies the other atoms.

An exact Φ is symmetric, and each row sums to zero over the atoms, since moving the whole crystal costs nothing. The raw one is asymmetric by 0.0011 eV/Å² in root mean square and 0.021 at most, and its sums miss zero by up to 0.0013. Both faults were taken out. That repair, weighted by the masses and applied to a mode's eigenvector, measures the mode's noise, which is taken as no less than the root-mean-square asymmetry divided by the mode's mean mass, weighted by the squared displacements. For the lowest mode its size is 8.48e-05 eV/Å²/amu, which is worth 521.47 × √8.48e-05 = 4.8 cm⁻¹. A mode whose frequency is under its own noise can't be told from zero.

Each site's own block of Φ gives the springs that hold it when all other atoms stand still, and the frequencies at which it would rattle alone:

| Site | Atoms | Principal springs (eV/Å²) | Lone frequencies (cm⁻¹) |
| --- | --- | --- | --- |
| O1 | 1 | 3.91 5.32 31.17 | 258 301 728 |
| O2 | 1 | 3.91 4.97 29.76 | 258 291 711 |
| O3 | 1 | 2.92 3.77 30.36 | 223 253 718 |
| O4 | 1 | 3.91 5.32 30.52 | 258 301 720 |
| O5 | 1 | 4.06 4.14 30.15 | 263 265 716 |
| O6 | 1 | 2.99 3.51 29.24 | 225 244 705 |
| O7 | 1 | 3.66 4.15 29.73 | 249 266 711 |
| O8 | 1 | 7.05 7.96 38.67 | 346 368 811 |
| O9 | 1 | 3.43 3.76 32.10 | 241 253 739 |
| O10 | 1 | 3.48 3.72 30.76 | 243 251 723 |
| O11 | 1 | 5.94 6.71 38.80 | 318 338 812 |
| O12 | 1 | 4.10 4.18 33.48 | 264 267 754 |
| O13 | 1 | 2.54 2.91 27.98 | 208 223 690 |
| O14 | 1 | 3.26 3.36 31.47 | 235 239 731 |
| O15 | 1 | 6.34 7.64 39.00 | 328 360 814 |
| O16 | 1 | 2.53 3.75 29.36 | 207 252 706 |
| O17 | 1 | 4.09 4.43 29.47 | 264 274 708 |
| O18 | 1 | 5.76 6.15 41.50 | 313 323 840 |
| O19 | 1 | 4.25 4.96 30.03 | 269 290 714 |
| O20 | 1 | 3.27 3.45 29.66 | 236 242 710 |
| O21 | 1 | 2.44 4.07 29.58 | 204 263 709 |
| O22 | 1 | 3.50 4.03 30.60 | 244 262 721 |
| O23 | 1 | 3.00 3.46 29.22 | 226 242 705 |
| O24 | 1 | 2.73 2.85 30.72 | 215 220 723 |
| Na1 | 1 | 3.65 4.89 5.67 | 208 240 259 |
| Na2 | 1 | 2.92 3.29 4.27 | 186 197 225 |
| Na3 | 1 | 3.39 4.02 4.55 | 200 218 232 |
| P1 | 1 | 57.13 60.34 60.48 | 708 728 729 |
| V1 | 1 | 48.36 50.60 51.65 | 508 520 525 |
| V2 | 1 | 49.38 49.53 50.59 | 513 514 520 |
| As1 | 1 | 47.24 47.85 49.40 | 414 417 423 |
| Nb1 | 1 | 46.03 46.67 47.87 | 367 370 374 |
| Nb2 | 1 | 46.35 47.28 47.74 | 368 372 374 |
| Cs1 | 1 | 2.95 3.26 4.04 | 78 82 91 |
| Cs2 | 1 | 2.31 3.27 3.81 | 69 82 88 |
| Cs3 | 1 | 2.36 3.22 4.22 | 70 81 93 |
| Cs4 | 1 | 1.60 2.03 2.33 | 57 64 69 |
| Cs5 | 1 | 2.52 3.41 3.89 | 72 84 89 |
| Cs6 | 1 | 2.09 2.12 2.85 | 65 66 76 |
| Cs7 | 1 | 1.53 1.87 2.35 | 56 62 69 |
| Cs8 | 1 | 1.42 1.56 3.02 | 54 57 79 |
| Cs9 | 1 | 3.06 3.66 4.49 | 79 87 96 |
| Cs10 | 1 | 2.26 3.01 4.00 | 68 78 91 |
| Cs11 | 1 | 1.82 1.99 2.98 | 61 64 78 |
| Cs12 | 1 | 1.31 1.80 1.95 | 52 61 63 |
| Cs13 | 1 | 1.22 1.88 3.07 | 50 62 79 |
| Cs14 | 1 | 1.72 2.46 2.52 | 59 71 72 |
| Cs15 | 1 | 1.65 1.85 2.92 | 58 62 77 |

#### The modes

Dividing Φ by the square roots of the two masses gives the dynamical matrix, whose eigenvalues are the squared frequencies. Three are the crystal's rigid translations, which leaves 141 optical modes. The matrix was first split by the point group's representations, so that each mode has a label however close two frequencies lie. By symmetry the optical modes are 141A, allowed in both Raman and infrared spectra.

For the highest mode the eigenvalue is 3.7781 eV/Å²/amu, and 521.47 × √3.7781 = 1013.6 cm⁻¹. These are transverse frequencies, without the field of a long polar wave. The number of atoms that take part is the inverse of the sum of the squares of their shares of the kinetic energy.

| Mode | cm⁻¹ | THz | Symmetry | Allowed in | Atoms taking part | Kinetic energy and motion |
| --- | --- | --- | --- | --- | --- | --- |
| 1 | 28.3 | 0.85 | A | Raman and infrared | 8.2 | Cs 78%, O 19% |
| 2 | 29.0 | 0.87 | A | Raman and infrared | 7.8 | Cs 77%, O 16% |
| 3 | 31.6 | 0.95 | A | Raman and infrared | 11.0 | Cs 64%, O 32% |
| 4 | 34.1 | 1.02 | A | Raman and infrared | 13.4 | Cs 65%, O 30% |
| 5 | 35.8 | 1.07 | A | Raman and infrared | 9.5 | Cs 80%, O 15% |
| 6 | 38.4 | 1.15 | A | Raman and infrared | 14.9 | Cs 71%, O 22% |
| 7 | 40.7 | 1.22 | A | Raman and infrared | 15.7 | Cs 83% |
| 8 | 41.4 | 1.24 | A | Raman and infrared | 5.3 | Cs 86% |
| 9 | 41.6 | 1.25 | A | Raman and infrared | 11.0 | Cs 70%, O 21% |
| 10 | 44.7 | 1.34 | A | Raman and infrared | 9.4 | Cs 84% |
| 11 | 45.1 | 1.35 | A | Raman and infrared | 7.5 | Cs 80% |
| 12 | 46.7 | 1.40 | A | Raman and infrared | 11.3 | Cs 78% |
| 13 | 47.8 | 1.43 | A | Raman and infrared | 10.2 | Cs 77%, O 18% |
| 14 | 50.1 | 1.50 | A | Raman and infrared | 7.4 | Cs 85% |
| 15 | 51.2 | 1.53 | A | Raman and infrared | 16.8 | Cs 82% |
| 16 | 52.1 | 1.56 | A | Raman and infrared | 11.6 | Cs 86% |
| 17 | 52.6 | 1.58 | A | Raman and infrared | 10.7 | Cs 78% |
| 18 | 53.1 | 1.59 | A | Raman and infrared | 12.2 | Cs 80% |
| 19 | 54.0 | 1.62 | A | Raman and infrared | 10.6 | Cs 84% |
| 20 | 55.9 | 1.68 | A | Raman and infrared | 14.0 | Cs 80% |
| 21 | 56.7 | 1.70 | A | Raman and infrared | 10.6 | Cs 87% |
| 22 | 57.4 | 1.72 | A | Raman and infrared | 12.4 | Cs 87% |
| 23 | 59.3 | 1.78 | A | Raman and infrared | 12.9 | Cs 92% |
| 24 | 60.7 | 1.82 | A | Raman and infrared | 12.6 | Cs 80% |
| 25 | 61.1 | 1.83 | A | Raman and infrared | 11.4 | Cs 86% |
| 26 | 61.7 | 1.85 | A | Raman and infrared | 14.4 | Cs 84% |
| 27 | 62.4 | 1.87 | A | Raman and infrared | 11.7 | Cs 85% |
| 28 | 64.4 | 1.93 | A | Raman and infrared | 12.2 | Cs 79% |
| 29 | 66.1 | 1.98 | A | Raman and infrared | 7.7 | Cs 92% |
| 30 | 66.8 | 2.00 | A | Raman and infrared | 16.1 | Cs 79% |
| 31 | 68.7 | 2.06 | A | Raman and infrared | 13.4 | Cs 84% |
| 32 | 70.0 | 2.10 | A | Raman and infrared | 13.1 | Cs 79% |
| 33 | 71.1 | 2.13 | A | Raman and infrared | 14.5 | Cs 70%, O 21% |
| 34 | 71.6 | 2.15 | A | Raman and infrared | 11.3 | Cs 88% |
| 35 | 72.2 | 2.17 | A | Raman and infrared | 13.3 | Cs 70%, O 20% |
| 36 | 73.1 | 2.19 | A | Raman and infrared | 10.9 | Cs 83% |
| 37 | 74.3 | 2.23 | A | Raman and infrared | 15.2 | Cs 82% |
| 38 | 75.3 | 2.26 | A | Raman and infrared | 15.6 | Cs 78%, O 17% |
| 39 | 78.0 | 2.34 | A | Raman and infrared | 18.5 | Cs 60%, O 30% |
| 40 | 78.5 | 2.35 | A | Raman and infrared | 12.3 | Cs 74%, O 21% |
| 41 | 79.0 | 2.37 | A | Raman and infrared | 9.2 | Cs 80% |
| 42 | 80.2 | 2.40 | A | Raman and infrared | 20.4 | Cs 60%, O 32% |
| 43 | 84.1 | 2.52 | A | Raman and infrared | 20.2 | Cs 68%, O 25% |
| 44 | 85.0 | 2.55 | A | Raman and infrared | 9.1 | Cs 86% |
| 45 | 87.1 | 2.61 | A | Raman and infrared | 10.0 | Cs 79% |
| 46 | 89.3 | 2.68 | A | Raman and infrared | 23.0 | Cs 57%, O 33% |
| 47 | 90.0 | 2.70 | A | Raman and infrared | 9.8 | Cs 76%, O 17% |
| 48 | 92.9 | 2.79 | A | Raman and infrared | 25.4 | O 44%, Cs 38% |
| 49 | 96.4 | 2.89 | A | Raman and infrared | 17.7 | O 40%, Cs 36% |
| 50 | 98.7 | 2.96 | A | Raman and infrared | 17.6 | O 46%, Cs 35% |
| 51 | 99.9 | 3.00 | A | Raman and infrared | 25.8 | O 49%, Cs 34% |
| 52 | 102.9 | 3.08 | A | Raman and infrared | 22.3 | O 54%, Cs 24% |
| 53 | 106.6 | 3.19 | A | Raman and infrared | 16.5 | O 41%, Cs 36%, Nb 17% |
| 54 | 107.4 | 3.22 | A | Raman and infrared | 26.4 | O 52%, Cs 28% |
| 55 | 110.0 | 3.30 | A | Raman and infrared | 19.7 | O 49%, Cs 27% |
| 56 | 111.2 | 3.33 | A | Raman and infrared | 16.8 | O 40%, Cs 33%, Nb 17% |
| 57 | 112.6 | 3.38 | A | Raman and infrared | 19.2 | O 60%, Cs 25% |
| 58 | 113.5 | 3.40 | A | Raman and infrared | 11.7 | O 64%, Cs 16% |
| 59 | 115.0 | 3.45 | A | Raman and infrared | 21.7 | O 56%, Cs 25% |
| 60 | 116.9 | 3.50 | A | Raman and infrared | 19.2 | O 53%, Cs 17% |
| 61 | 119.0 | 3.57 | A | Raman and infrared | 13.6 | O 47%, Nb 23%, Cs 20% |
| 62 | 119.7 | 3.59 | A | Raman and infrared | 16.3 | O 70% |
| 63 | 122.2 | 3.66 | A | Raman and infrared | 20.3 | O 62% |
| 64 | 126.3 | 3.79 | A | Raman and infrared | 21.5 | O 52%, Cs 22% |
| 65 | 127.9 | 3.84 | A | Raman and infrared | 20.5 | O 51%, Cs 22% |
| 66 | 130.2 | 3.90 | A | Raman and infrared | 26.3 | O 55%, Cs 17% |
| 67 | 132.2 | 3.96 | A | Raman and infrared | 26.8 | O 64%, Cs 16% |
| 68 | 139.9 | 4.19 | A | Raman and infrared | 20.3 | O 72% |
| 69 | 142.6 | 4.27 | A | Raman and infrared | 13.5 | O 61%, V 22% |
| 70 | 143.6 | 4.30 | A | Raman and infrared | 15.3 | O 55%, Cs 17% |
| 71 | 147.7 | 4.43 | A | Raman and infrared | 8.2 | O 82% |
| 72 | 151.3 | 4.54 | A | Raman and infrared | 15.3 | O 73% |
| 73 | 154.0 | 4.62 | A | Raman and infrared | 8.3 | O 79% |
| 74 | 158.7 | 4.76 | A | Raman and infrared | 17.8 | O 66% |
| 75 | 166.5 | 4.99 | A | Raman and infrared | 13.8 | O 75% |
| 76 | 169.0 | 5.07 | A | Raman and infrared | 8.7 | O 87% |
| 77 | 172.0 | 5.16 | A | Raman and infrared | 12.0 | O 82% |
| 78 | 179.9 | 5.39 | A | Raman and infrared | 13.1 | O 66% |
| 79 | 188.6 | 5.65 | A | Raman and infrared | 2.5 | Na 74%, O 21% |
| 80 | 202.7 | 6.08 | A | Raman and infrared | 2.5 | Na 83% |
| 81 | 211.7 | 6.35 | A | Raman and infrared | 3.0 | Na 80%, O 18% |
| 82 | 217.2 | 6.51 | A | Raman and infrared | 4.0 | Na 77%, O 18% |
| 83 | 223.3 | 6.69 | A | Raman and infrared | 2.9 | Na 80%, O 15% |
| 84 | 230.4 | 6.91 | A | Raman and infrared | 2.7 | Na 82% |
| 85 | 244.2 | 7.32 | A | Raman and infrared | 3.3 | Na 77%, O 18% |
| 86 | 248.3 | 7.44 | A | Raman and infrared | 4.3 | Na 67%, O 27% |
| 87 | 258.2 | 7.74 | A | Raman and infrared | 2.6 | Na 60%, O 33% |
| 88 | 275.6 | 8.26 | A | Raman and infrared | 3.8 | O 92% |
| 89 | 278.7 | 8.35 | A | Raman and infrared | 6.8 | O 93% |
| 90 | 282.6 | 8.47 | A | Raman and infrared | 8.2 | O 86% |
| 91 | 289.6 | 8.68 | A | Raman and infrared | 6.2 | O 82%, Nb 16% |
| 92 | 296.2 | 8.88 | A | Raman and infrared | 7.4 | O 82% |
| 93 | 301.1 | 9.03 | A | Raman and infrared | 9.5 | O 83% |
| 94 | 304.0 | 9.11 | A | Raman and infrared | 6.6 | O 91% |
| 95 | 306.4 | 9.18 | A | Raman and infrared | 8.5 | O 83% |
| 96 | 312.1 | 9.36 | A | Raman and infrared | 7.3 | O 89% |
| 97 | 315.1 | 9.45 | A | Raman and infrared | 10.2 | O 95% |
| 98 | 319.7 | 9.58 | A | Raman and infrared | 8.4 | O 80% |
| 99 | 322.5 | 9.67 | A | Raman and infrared | 7.0 | O 97% |
| 100 | 325.3 | 9.75 | A | Raman and infrared | 12.0 | O 80% |
| 101 | 328.6 | 9.85 | A | Raman and infrared | 8.1 | O 96% |
| 102 | 331.2 | 9.93 | A | Raman and infrared | 10.2 | O 95% |
| 103 | 339.5 | 10.18 | A | Raman and infrared | 8.3 | O 98% |
| 104 | 352.0 | 10.55 | A | Raman and infrared | 9.5 | O 78%, V 21% |
| 105 | 361.7 | 10.84 | A | Raman and infrared | 9.2 | O 81%, V 19% |
| 106 | 367.5 | 11.02 | A | Raman and infrared | 10.2 | O 78%, V 21% |
| 107 | 372.6 | 11.17 | A | Raman and infrared | 10.8 | O 78%, V 19% |
| 108 | 376.5 | 11.29 | A | Raman and infrared | 9.2 | O 78%, V 20% |
| 109 | 381.0 | 11.42 | A | Raman and infrared | 7.2 | O 77%, As 19% |
| 110 | 383.4 | 11.49 | A | Raman and infrared | 5.6 | O 78%, As 21% |
| 111 | 390.3 | 11.70 | A | Raman and infrared | 13.2 | O 83% |
| 112 | 391.8 | 11.74 | A | Raman and infrared | 7.4 | O 95% |
| 113 | 406.4 | 12.18 | A | Raman and infrared | 4.9 | O 76%, As 21% |
| 114 | 415.7 | 12.46 | A | Raman and infrared | 4.4 | O 99% |
| 115 | 541.1 | 16.22 | A | Raman and infrared | 5.0 | O 77%, P 23% |
| 116 | 548.9 | 16.46 | A | Raman and infrared | 4.9 | O 76%, P 23% |
| 117 | 564.5 | 16.92 | A | Raman and infrared | 5.0 | O 77%, P 23% |
| 118 | 722.3 | 21.66 | A | Raman and infrared | 2.7 | O 79%, Nb 21% |
| 119 | 732.1 | 21.95 | A | Raman and infrared | 6.1 | O 79%, Nb 21% |
| 120 | 733.2 | 21.98 | A | Raman and infrared | 3.1 | O 79%, Nb 20% |
| 121 | 739.3 | 22.16 | A | Raman and infrared | 7.3 | O 79%, Nb 20% |
| 122 | 740.2 | 22.19 | A | Raman and infrared | 4.3 | O 79%, Nb 20% |
| 123 | 755.4 | 22.65 | A | Raman and infrared | 6.6 | O 80%, Nb 19% |
| 124 | 780.5 | 23.40 | A | Raman and infrared | 1.6 | O 81%, As 18% |
| 125 | 787.7 | 23.62 | A | Raman and infrared | 1.6 | O 81%, As 19% |
| 126 | 796.3 | 23.87 | A | Raman and infrared | 8.5 | O 71%, V 27% |
| 127 | 797.8 | 23.92 | A | Raman and infrared | 3.1 | O 84% |
| 128 | 802.8 | 24.07 | A | Raman and infrared | 5.8 | O 66%, V 34% |
| 129 | 805.6 | 24.15 | A | Raman and infrared | 7.7 | O 67%, V 33% |
| 130 | 813.6 | 24.39 | A | Raman and infrared | 2.2 | O 82% |
| 131 | 817.0 | 24.49 | A | Raman and infrared | 5.5 | O 66%, V 33% |
| 132 | 821.4 | 24.63 | A | Raman and infrared | 6.8 | O 69%, V 28% |
| 133 | 830.0 | 24.88 | A | Raman and infrared | 4.8 | O 99% |
| 134 | 830.8 | 24.91 | A | Raman and infrared | 5.2 | O 97% |
| 135 | 835.3 | 25.04 | A | Raman and infrared | 6.0 | O 94% |
| 136 | 837.9 | 25.12 | A | Raman and infrared | 6.7 | O 94% |
| 137 | 848.6 | 25.44 | A | Raman and infrared | 3.9 | O 77%, V 22% |
| 138 | 906.0 | 27.16 | A | Raman and infrared | 4.0 | O 99%; stretches P–O |
| 139 | 983.9 | 29.50 | A | Raman and infrared | 2.9 | O 56%, P 44%; stretches P–O |
| 140 | 998.4 | 29.93 | A | Raman and infrared | 2.7 | O 54%, P 46%; stretches P–O |
| 141 | 1013.6 | 30.39 | A | Raman and infrared | 2.5 | O 57%, P 43%; stretches P–O |

The eigenvectors of the lowest and highest modes follow, weighted by mass and of unit length, with one partner of any degenerate set:

| Atom | 28 cm⁻¹ (A) | 29 cm⁻¹ (A) | 32 cm⁻¹ (A) | 998 cm⁻¹ (A) | 1014 cm⁻¹ (A) |
| --- | --- | --- | --- | --- | --- |
| O1 | 0.020 0.004 -0.048 | -0.015 0.015 -0.017 | 0.009 0.016 0.002 | -0.008 -0.003 0.005 | 0.006 -0.001 0.003 |
| O2 | 0.016 0.007 0.021 | 0.000 -0.012 -0.054 | 0.002 0.019 0.010 | -0.019 0.001 -0.004 | 0.000 -0.001 0.005 |
| O3 | -0.046 -0.061 0.045 | 0.026 0.007 -0.013 | -0.030 -0.002 0.020 | 0.004 -0.003 -0.004 | -0.013 -0.013 -0.029 |
| O4 | 0.018 0.010 -0.069 | -0.024 0.022 -0.027 | 0.065 -0.041 -0.049 | -0.003 -0.003 0.000 | 0.001 -0.002 0.003 |
| O5 | 0.024 -0.037 -0.020 | 0.014 0.081 0.079 | 0.018 0.005 0.029 | -0.010 -0.014 0.015 | -0.005 -0.011 0.011 |
| O6 | -0.011 0.010 -0.020 | 0.022 0.014 -0.004 | -0.005 0.030 -0.028 | 0.007 -0.005 -0.002 | -0.008 -0.003 -0.006 |
| O7 | -0.011 -0.028 0.011 | 0.027 0.039 -0.115 | -0.028 -0.010 -0.024 | -0.008 0.017 0.008 | -0.002 0.008 0.006 |
| O8 | -0.018 0.014 0.038 | 0.004 -0.010 0.015 | -0.019 0.006 0.005 | -0.058 0.213 -0.004 | -0.019 0.207 -0.019 |
| O9 | 0.040 -0.016 -0.007 | -0.076 0.075 -0.162 | 0.034 -0.127 0.110 | -0.002 0.002 0.004 | -0.004 0.003 0.011 |
| O10 | 0.045 -0.014 -0.014 | -0.060 -0.107 0.034 | 0.000 -0.054 0.020 | 0.001 0.002 0.010 | 0.005 0.004 0.022 |
| O11 | -0.003 0.007 0.042 | 0.002 0.008 -0.012 | 0.028 0.053 -0.078 | -0.154 -0.100 -0.276 | -0.054 -0.042 -0.162 |
| O12 | -0.003 0.058 -0.011 | 0.072 -0.064 -0.153 | -0.055 0.049 0.093 | -0.005 -0.001 -0.002 | 0.010 -0.016 0.022 |
| O13 | -0.049 -0.208 -0.035 | -0.055 -0.037 0.050 | -0.136 -0.172 -0.023 | 0.001 -0.001 0.009 | 0.002 -0.003 0.017 |
| O14 | 0.027 -0.021 0.028 | -0.033 -0.060 -0.050 | -0.050 -0.126 -0.134 | -0.001 -0.002 0.007 | -0.007 -0.007 0.022 |
| O15 | -0.005 0.027 0.036 | 0.005 -0.007 -0.015 | -0.004 0.021 -0.023 | -0.602 0.124 -0.026 | 0.139 -0.012 -0.023 |
| O16 | -0.035 0.124 -0.021 | 0.002 0.043 -0.009 | 0.017 0.142 -0.186 | 0.008 0.003 0.006 | 0.004 0.002 0.002 |
| O17 | 0.011 -0.006 0.010 | 0.012 0.004 0.021 | 0.004 0.026 -0.030 | 0.008 -0.001 -0.001 | -0.005 0.001 0.005 |
| O18 | -0.002 0.015 0.045 | 0.006 -0.024 -0.015 | -0.027 -0.043 -0.089 | -0.038 -0.005 0.011 | 0.307 0.307 -0.525 |
| O19 | 0.015 -0.003 0.049 | -0.007 -0.013 0.022 | -0.028 -0.001 0.048 | 0.003 0.003 0.002 | 0.000 0.002 0.004 |
| O20 | 0.006 0.069 0.067 | 0.032 -0.028 -0.023 | 0.010 0.059 0.035 | 0.012 0.007 -0.010 | 0.003 0.005 -0.011 |
| O21 | 0.123 -0.028 0.185 | 0.045 -0.006 0.093 | 0.147 0.002 0.179 | 0.003 0.004 -0.001 | 0.000 0.007 0.000 |
| O22 | 0.007 0.006 0.026 | 0.054 0.017 -0.054 | 0.050 0.075 -0.133 | 0.020 0.007 0.021 | 0.011 0.006 0.015 |
| O23 | 0.008 0.043 -0.056 | -0.007 -0.020 0.005 | -0.003 0.038 -0.034 | 0.013 -0.012 -0.005 | 0.005 -0.011 -0.008 |
| O24 | -0.098 0.009 -0.078 | 0.013 0.003 0.053 | 0.058 0.059 -0.015 | 0.003 0.001 0.002 | -0.025 0.015 0.026 |
| Na1 | -0.078 -0.009 -0.048 | 0.010 0.018 0.047 | -0.010 0.012 -0.018 | -0.001 0.000 0.001 | -0.003 -0.004 0.006 |
| Na2 | 0.018 0.013 0.033 | 0.057 -0.034 -0.042 | -0.009 0.052 -0.018 | -0.004 -0.002 -0.001 | -0.002 -0.002 0.001 |
| Na3 | 0.034 -0.003 -0.002 | 0.026 0.028 0.004 | -0.006 0.007 -0.024 | -0.009 0.010 -0.007 | -0.008 0.004 -0.002 |
| P1 | -0.011 0.021 0.058 | 0.006 -0.013 -0.010 | -0.009 0.014 -0.062 | 0.619 -0.171 0.208 | -0.264 -0.323 0.509 |
| V1 | 0.023 -0.008 0.051 | 0.011 -0.021 -0.022 | -0.007 -0.001 -0.113 | -0.012 -0.005 -0.014 | 0.002 -0.001 -0.019 |
| V2 | 0.032 -0.030 -0.011 | -0.008 0.011 -0.010 | 0.002 -0.016 0.016 | 0.017 -0.004 -0.013 | 0.001 -0.001 -0.018 |
| As1 | 0.038 0.025 -0.079 | -0.028 0.035 -0.192 | 0.029 -0.059 0.078 | 0.006 0.001 -0.001 | -0.005 0.003 -0.014 |
| Nb1 | -0.040 -0.054 0.028 | 0.003 -0.004 0.113 | 0.035 0.009 -0.027 | -0.005 -0.002 -0.004 | 0.004 -0.008 -0.014 |
| Nb2 | -0.029 0.047 0.021 | 0.052 -0.016 -0.019 | -0.016 0.074 0.003 | -0.010 0.004 0.006 | 0.004 0.006 0.016 |
| Cs1 | 0.203 -0.124 0.058 | 0.077 -0.003 -0.046 | 0.001 -0.052 0.026 | 0.000 0.000 0.000 | 0.000 0.000 -0.002 |
| Cs2 | -0.083 0.005 -0.006 | -0.087 0.067 0.003 | -0.005 0.036 -0.047 | 0.002 -0.002 0.002 | 0.003 0.003 -0.002 |
| Cs3 | -0.140 0.104 0.042 | -0.100 -0.216 0.014 | 0.025 -0.006 0.085 | -0.001 0.001 0.002 | 0.001 -0.003 0.001 |
| Cs4 | 0.093 -0.185 -0.118 | -0.078 0.073 -0.007 | -0.036 0.050 -0.218 | 0.000 0.000 0.000 | 0.000 0.000 -0.002 |
| Cs5 | -0.075 0.049 0.051 | -0.076 -0.056 -0.043 | -0.002 0.090 -0.063 | 0.001 0.001 0.003 | 0.001 -0.002 0.000 |
| Cs6 | 0.050 0.018 0.251 | -0.062 -0.029 -0.066 | 0.005 0.148 -0.018 | -0.001 0.000 0.000 | 0.000 0.001 -0.001 |
| Cs7 | 0.031 -0.007 0.258 | 0.012 -0.073 0.078 | -0.032 0.039 0.138 | -0.001 0.000 0.000 | 0.000 0.000 -0.001 |
| Cs8 | -0.004 0.001 0.064 | 0.044 0.040 0.555 | -0.046 0.025 -0.166 | 0.002 0.001 0.001 | -0.001 0.003 0.003 |
| Cs9 | -0.114 0.048 0.016 | -0.203 0.001 -0.091 | -0.013 -0.084 0.001 | 0.000 0.000 -0.001 | 0.000 0.000 -0.001 |
| Cs10 | 0.186 0.084 0.016 | 0.182 0.121 0.003 | -0.217 0.002 -0.080 | 0.000 0.002 -0.003 | -0.003 0.002 0.001 |
| Cs11 | -0.119 -0.066 0.031 | 0.031 -0.118 0.093 | 0.083 -0.330 0.282 | 0.000 0.000 -0.001 | 0.000 0.000 -0.002 |
| Cs12 | 0.053 0.077 -0.021 | 0.021 -0.028 -0.075 | 0.015 0.023 -0.063 | 0.001 -0.002 -0.001 | 0.000 0.000 0.003 |
| Cs13 | -0.066 -0.115 -0.537 | 0.068 0.114 0.197 | 0.214 -0.177 0.319 | 0.000 0.000 0.000 | -0.001 -0.001 -0.003 |
| Cs14 | 0.009 -0.097 -0.123 | -0.006 0.204 -0.115 | 0.039 0.059 -0.110 | 0.001 0.000 -0.002 | 0.000 0.000 -0.002 |
| Cs15 | -0.041 0.215 -0.088 | 0.086 -0.078 -0.292 | -0.071 0.118 0.095 | -0.008 0.000 0.002 | 0.003 -0.001 0.004 |

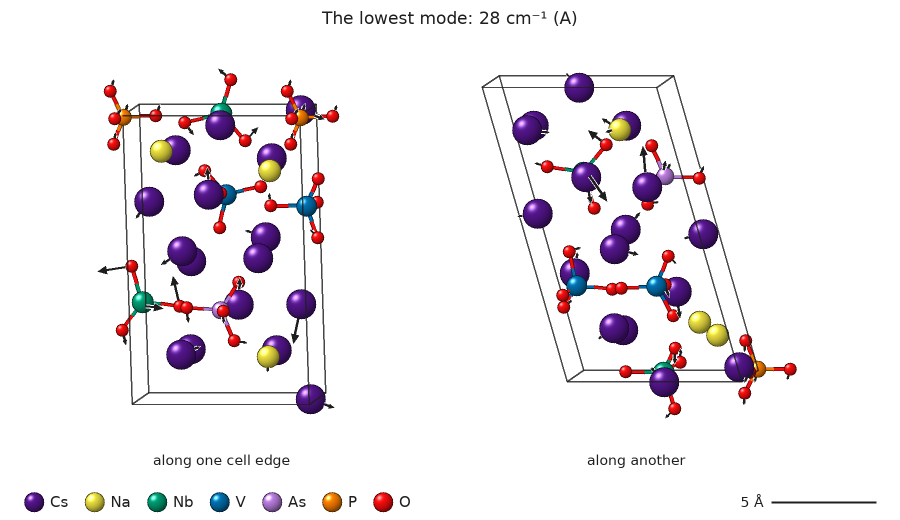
The lowest mode of ordering F2-38 (P1), at 28 cm⁻¹ (A). Its kinetic energy and motion: Cs 78%, O 19%. The arrows give the atoms' displacements, much enlarged and seen along two edges of the cell. Those under 15% of the largest are left out.

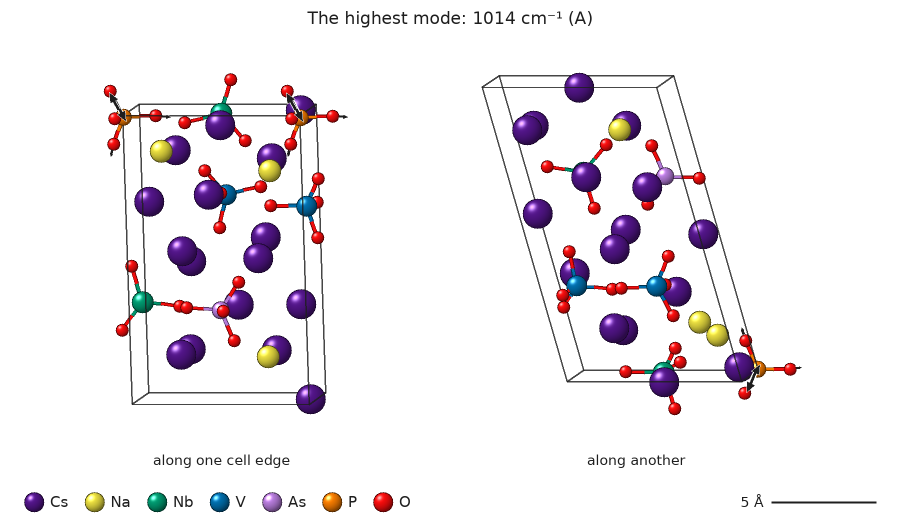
The highest mode of ordering F2-38 (P1), at 1014 cm⁻¹ (A). Its kinetic energy and motion: O 57%, P 43%; stretches P–O. The arrows give the atoms' displacements, much enlarged and seen along two edges of the cell. Those under 15% of the largest are left out.

#### Convergence and error bars

To test the settings, a mode was frozen in, by 0.03 Å for the atom that moves most, in both senses. The table has its normal coordinate Q in Å √amu, and the returned forces projected on it, in eV/(Å √amu). The frequency is 521.47 times the root of (F₋ − F₊)/2Q.

| Mode | k-mesh | Cutoff (eV) | Q | F₊ | F₋ | cm⁻¹ |
| --- | --- | --- | --- | --- | --- | --- |
| 93 cm⁻¹ (A) | 3×3×2 | 500 | 0.48117 | -0.015422 | 0.015216 | 93.05 |
| 93 cm⁻¹ (A) | 4×4×3 | 500 | 0.48117 | -0.015422 | 0.015216 | 93.05 |
| 93 cm⁻¹ (A) | 3×3×2 | 650 | 0.48117 | -0.015456 | 0.015244 | 93.14 |
| 1014 cm⁻¹ (A) | 3×3×2 | 500 | 0.17600 | -0.590570 | 0.755711 | 1019.83 |
| 1014 cm⁻¹ (A) | 4×4×3 | 500 | 0.17600 | -0.590570 | 0.755710 | 1019.83 |
| 1014 cm⁻¹ (A) | 3×3×2 | 650 | 0.17600 | -0.590960 | 0.755933 | 1020.06 |

So the mode at 93 cm⁻¹ (A) moves by 0.00 for the finer mesh, 0.09 for the higher cutoff, 0.11 for freezing the mode in place of single atoms and 0.21 for the noise in the force constants, which add in quadrature to ±0.3 cm⁻¹.

So the mode at 1014 cm⁻¹ (A) moves by 0.00 for the finer mesh, 0.23 for the higher cutoff, 6.23 for freezing the mode in place of single atoms and 0.11 for the noise in the force constants, which add in quadrature to ±6.3 cm⁻¹.

A frozen mode moves its atoms further than the force constants' step does, so in a stiff bond the change from freezing it is largely that longer step's anharmonicity, and overstates the error.

The error bars are numerical, and rounded up. They leave out the functional's own error, which is usually the larger, and all effects of temperature.

#### Against the learned potential

The search for structures calculated the same modes in its learned interatomic potential, which is neither PET-MAD nor PET-OMat, and returned the frequencies in the last column.

| Place | DFT (cm⁻¹) | Potential (cm⁻¹) |
| --- | --- | --- |
| 1 | 28 | 25 |
| 2 | 29 | 27 |
| 3 | 32 | 29 |
| 4 | 34 | 31 |
| 5 | 36 | 34 |
| 6 | 38 | 36 |
| 7 | 41 | 38 |
| 8 | 41 | 40 |
| 9 | 42 | 42 |
| 10 | 45 | 43 |
| 11 | 45 | 44 |
| 12 | 47 | 45 |
| 13 | 48 | 45 |
| 14 | 50 | 48 |
| 15 | 51 | 50 |
| 16 | 52 | 51 |
| 17 | 53 | 52 |
| 18 | 53 | 53 |
| 19 | 54 | 53 |
| 20 | 56 | 55 |
| 21 | 57 | 56 |
| 22 | 57 | 57 |
| 23 | 59 | 59 |
| 24 | 61 | 60 |
| 25 | 61 | 61 |
| 26 | 62 | 61 |
| 27 | 62 | 62 |
| 28 | 64 | 64 |
| 29 | 66 | 65 |
| 30 | 67 | 66 |
| 31 | 69 | 67 |
| 32 | 70 | 70 |
| 33 | 71 | 71 |
| 34 | 72 | 72 |
| 35 | 72 | 72 |
| 36 | 73 | 74 |
| 37 | 74 | 75 |
| 38 | 75 | 75 |
| 39 | 78 | 78 |
| 40 | 78 | 78 |
| 41 | 79 | 78 |
| 42 | 80 | 81 |
| 43 | 84 | 84 |
| 44 | 85 | 86 |
| 45 | 87 | 87 |
| 46 | 89 | 90 |
| 47 | 90 | 91 |
| 48 | 93 | 92 |
| 49 | 96 | 97 |
| 50 | 99 | 99 |
| 51 | 100 | 99 |
| 52 | 103 | 102 |
| 53 | 107 | 106 |
| 54 | 107 | 107 |
| 55 | 110 | 111 |
| 56 | 111 | 112 |
| 57 | 113 | 112 |
| 58 | 114 | 114 |
| 59 | 115 | 114 |
| 60 | 117 | 118 |
| 61 | 119 | 119 |
| 62 | 120 | 120 |
| 63 | 122 | 122 |
| 64 | 126 | 125 |
| 65 | 128 | 128 |
| 66 | 130 | 130 |
| 67 | 132 | 133 |
| 68 | 140 | 139 |
| 69 | 143 | 141 |
| 70 | 144 | 143 |
| 71 | 148 | 146 |
| 72 | 151 | 150 |
| 73 | 154 | 152 |
| 74 | 159 | 156 |
| 75 | 166 | 165 |
| 76 | 169 | 168 |
| 77 | 172 | 174 |
| 78 | 180 | 178 |
| 79 | 189 | 185 |
| 80 | 203 | 197 |
| 81 | 212 | 207 |
| 82 | 217 | 208 |
| 83 | 223 | 215 |
| 84 | 230 | 225 |
| 85 | 244 | 232 |
| 86 | 248 | 247 |
| 87 | 258 | 254 |
| 88 | 276 | 279 |
| 89 | 279 | 281 |
| 90 | 283 | 285 |
| 91 | 290 | 293 |
| 92 | 296 | 298 |
| 93 | 301 | 303 |
| 94 | 304 | 305 |
| 95 | 306 | 309 |
| 96 | 312 | 314 |
| 97 | 315 | 318 |
| 98 | 320 | 323 |
| 99 | 322 | 325 |
| 100 | 325 | 327 |
| 101 | 329 | 328 |
| 102 | 331 | 332 |
| 103 | 340 | 338 |
| 104 | 352 | 351 |
| 105 | 362 | 361 |
| 106 | 367 | 366 |
| 107 | 373 | 371 |
| 108 | 377 | 374 |
| 109 | 381 | 387 |
| 110 | 383 | 396 |
| 111 | 390 | 400 |
| 112 | 392 | 401 |
| 113 | 406 | 415 |
| 114 | 416 | 423 |
| 115 | 541 | 553 |
| 116 | 549 | 561 |
| 117 | 564 | 575 |
| 118 | 722 | 723 |
| 119 | 732 | 733 |
| 120 | 733 | 733 |
| 121 | 739 | 741 |
| 122 | 740 | 742 |
| 123 | 755 | 758 |
| 124 | 780 | 789 |
| 125 | 788 | 797 |
| 126 | 796 | 798 |
| 127 | 798 | 800 |
| 128 | 803 | 805 |
| 129 | 806 | 810 |
| 130 | 814 | 813 |
| 131 | 817 | 815 |
| 132 | 821 | 820 |
| 133 | 830 | 824 |
| 134 | 831 | 829 |
| 135 | 835 | 830 |
| 136 | 838 | 830 |
| 137 | 849 | 844 |
| 138 | 906 | 920 |
| 139 | 984 | 998 |
| 140 | 998 | 1013 |
| 141 | 1014 | 1027 |

Paired in order of frequency, the learned potential's 141 optical modes differ from DFT's by 4 cm⁻¹ in root mean square, and by 15 at most. Above 100 cm⁻¹ the potential is 0.1% higher at the median. Its lowest is 25 cm⁻¹ and its highest 1027. Each method is on its own relaxed cell.

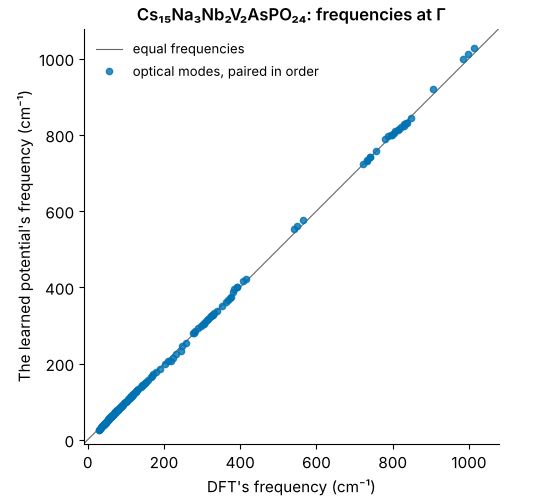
The optical frequencies at Γ of ordering F2-38 (P1), in the learned potential against DFT, paired in order of frequency and not by symmetry. An imaginary frequency is drawn as negative.

```
Our DFT code, r²SCAN+rVV10, a relaxation of the cell and the atoms: 48 atoms (P1 at rest), 3×3×2 k-points, 500 eV, 22 s on one NVIDIA GB200 GPU
Our DFT code, r²SCAN+rVV10, the forces and stress at rest: 48 atoms (P1 at rest), 3×3×2 k-points, 500 eV, 5 s on one NVIDIA GB200 GPU
Our DFT code, r²SCAN+rVV10, the forces of a displaced cell: 48 atoms (P1 at rest), 3×3×2 k-points, 500 eV, 5 s (median of 288 runs) on one NVIDIA GB200 GPU
Our DFT code, r²SCAN+rVV10, the forces of a frozen mode: 48 atoms (P1 at rest), 3×3×2 k-points, 500 eV, 5 s (median of 4 runs) on one NVIDIA GB200 GPU
Our DFT code, r²SCAN+rVV10, the forces of a frozen mode: 48 atoms (P1 at rest), 4×4×3 k-points, 500 eV, 8 s (median of 4 runs) on one NVIDIA GB200 GPU
Our DFT code, r²SCAN+rVV10, the forces of a frozen mode: 48 atoms (P1 at rest), 3×3×2 k-points, 650 eV, 7 s (median of 4 runs) on one NVIDIA GB200 GPU
Our DFT code, r²SCAN+rVV10, a relaxation of the cell and the atoms: 48 atoms (P1 at rest), 3×3×2 k-points, 500 eV, 28 s on one NVIDIA GB200 GPU
Our DFT code, r²SCAN+rVV10, the forces and stress at rest: 48 atoms (P1 at rest), 3×3×2 k-points, 500 eV, 5 s on one NVIDIA GB200 GPU
Our DFT code, r²SCAN+rVV10, the forces of a displaced cell: 48 atoms (P1 at rest), 3×3×2 k-points, 500 eV, 5 s (median of 288 runs) on one NVIDIA GB200 GPU
Our DFT code, r²SCAN+rVV10, the forces of a frozen mode: 48 atoms (P1 at rest), 3×3×2 k-points, 500 eV, 5 s (median of 4 runs) on one NVIDIA GB200 GPU
Our DFT code, r²SCAN+rVV10, the forces of a frozen mode: 48 atoms (P1 at rest), 4×4×3 k-points, 500 eV, 8 s (median of 4 runs) on one NVIDIA GB200 GPU
Our DFT code, r²SCAN+rVV10, the forces of a frozen mode: 48 atoms (P1 at rest), 3×3×2 k-points, 650 eV, 7 s (median of 4 runs) on one NVIDIA GB200 GPU
Our DFT code, r²SCAN+rVV10, a relaxation of the cell and the atoms: 48 atoms (P1 at rest), 3×3×2 k-points, 500 eV, 41 s on one NVIDIA GB200 GPU
Our DFT code, r²SCAN+rVV10, the forces and stress at rest: 48 atoms (P1 at rest), 3×3×2 k-points, 500 eV, 5 s on one NVIDIA GB200 GPU
Our DFT code, r²SCAN+rVV10, the forces of a displaced cell: 48 atoms (P1 at rest), 3×3×2 k-points, 500 eV, 5 s (median of 288 runs) on one NVIDIA GB200 GPU
Our DFT code, r²SCAN+rVV10, the forces of a frozen mode: 48 atoms (P1 at rest), 3×3×2 k-points, 500 eV, 5 s (median of 4 runs) on one NVIDIA GB200 GPU
Our DFT code, r²SCAN+rVV10, the forces of a frozen mode: 48 atoms (P1 at rest), 4×4×3 k-points, 500 eV, 8 s (median of 4 runs) on one NVIDIA GB200 GPU
Our DFT code, r²SCAN+rVV10, the forces of a frozen mode: 48 atoms (P1 at rest), 3×3×2 k-points, 650 eV, 7 s (median of 4 runs) on one NVIDIA GB200 GPU
```

### Limits

Only Γ was calculated, so these modes say nothing of distortions that enlarge the cell. They are harmonic, at 0 K.

## Permittivity and Born charges: polymorph F2 of Cs15Na3Nb2V2AsPO24

Polymorph F2 of Cs15Na3Nb2V2AsPO24 has several orderings, and each that is calculated stands for those nearest to it. At 300 K, ordering F2-1 (P1) stands for 44%, ordering F2-16 (P1) stands for 30% and ordering F2-38 (P1) stands for 25% of the polymorph.

### Ordering F2-1 (P1)

#### The electrons' response

A steady field polarises the electrons while the nuclei stay where they are. Density-functional perturbation theory gives that response, local fields included, here in r²SCAN in our DFT code, starting from a mesh of 3×2×2 k-points. The cell is the one that was relaxed for the vibrations, in r²SCAN+rVV10, and the axes are its Cartesian ones. The gap in this run is 4.16 eV.

It printed the following, with the sites numbered from 0 in the order O1, O2, O3, O4, O5, O6, O7, O8, O9, O10, O11, O12, O13, O14, O15, O16, O17, O18, O19, O20, O21, O22, O23, O24, Na1, Na2, Na3, P1, V1, V2, As1, Nb1, Nb2, Cs1, Cs2, Cs3, Cs4, Cs5, Cs6, Cs7, Cs8, Cs9, Cs10, Cs11, Cs12, Cs13, Cs14, Cs15.

```
  ε∞ (high-frequency dielectric tensor):
        2.918742     0.005679    -0.002265
        0.005679     2.907841     0.002902
       -0.002265     0.002902     2.913925
  Born effective charges Z* (e; rows j = field, columns β = displacement):
    site 0:
        -3.15438   -0.18184   -0.21862
        -0.20457   -1.23318   -0.10131
        -0.25027   -0.11329   -1.22271
    site 1:
        -2.31108    0.15963    0.02627
         0.16702   -1.49746    0.03963
         0.04837    0.02743   -1.51642
    site 2:
        -1.52987   -0.25999    0.66672
        -0.23476   -1.30818    0.57950
         0.66454    0.61975   -2.37142
    site 3:
        -1.35357   -0.48397    0.13129
        -0.43406   -3.00876    0.17685
         0.13645    0.17752   -1.26019
    site 4:
        -1.64310   -0.12266   -0.28793
        -0.19710   -1.51072   -0.38661
        -0.36753   -0.28514   -2.04987
    site 5:
        -2.94330    0.40428    0.02932
         0.44874   -1.24134    0.07288
         0.05776    0.06260   -1.14916
    site 6:
        -1.50820    0.09364    0.08039
         0.16708   -2.32761    0.00500
         0.03276   -0.01402   -1.48029
    site 7:
        -1.31054    0.57019    0.02369
         0.59250   -2.57938   -0.34330
         0.04498   -0.40567   -1.24634
    site 8:
        -1.35534    0.14957   -0.47984
         0.15074   -1.41765    0.59118
        -0.41512    0.59194   -2.87304
    site 9:
        -1.63929   -0.14147    0.40848
        -0.12496   -1.55597    0.40194
         0.35726    0.41247   -2.04542
    site 10:
        -1.36430   -0.38368    0.38772
        -0.37413   -1.99352    0.74180
         0.37173    0.69876   -1.93424
    site 11:
        -1.67117    0.37524    0.54067
         0.38528   -1.72799   -0.66629
         0.67419   -0.77539   -2.15085
    site 12:
        -1.68941    0.44485    0.30641
         0.45251   -2.22943   -0.46790
         0.29806   -0.45717   -1.52144
    site 13:
        -1.30867   -0.02077   -0.43310
        -0.01880   -1.28434   -0.22754
        -0.34696   -0.15887   -3.06180
    site 14:
        -2.96885    0.01492   -0.06278
        -0.00391   -1.11945    0.00741
        -0.07610    0.00298   -1.10008
    site 15:
        -2.40070   -0.10709   -0.27261
        -0.11142   -1.53456    0.01986
        -0.29623    0.05442   -1.56746
    site 16:
        -2.97216    0.09628   -0.26950
         0.08800   -1.26128    0.05516
        -0.32282    0.05935   -1.29285
    site 17:
        -1.25831   -0.01780   -0.57316
        -0.02237   -1.26421   -0.37607
        -0.55566   -0.42816   -2.71151
    site 18:
        -1.36684    0.44621    0.11295
         0.48058   -2.68358   -0.45811
         0.17450   -0.55686   -1.38750
    site 19:
        -1.48949   -0.25628   -0.64809
        -0.35502   -1.31288   -0.68406
        -0.68219   -0.53602   -2.40632
    site 20:
        -1.63085   -0.36434    0.11595
        -0.38008   -2.20757    0.41293
         0.07651    0.40784   -1.57228
    site 21:
        -1.68088   -0.52375    0.40212
        -0.50679   -2.24011    0.64913
         0.43147    0.63286   -1.60915
    site 22:
        -1.13834    0.25218    0.12231
         0.31346   -3.03579    0.06244
         0.12061   -0.06476   -1.05855
    site 23:
        -1.48393   -0.11201   -0.07227
        -0.11573   -1.47424   -0.07371
        -0.19287    0.05002   -2.52337
    site 24:
         1.22119    0.01871    0.02170
        -0.00634    1.23470   -0.01328
         0.00072    0.00968    1.16276
    site 25:
         1.23971    0.02111   -0.00045
        -0.01348    1.16359   -0.03949
         0.01399   -0.04198    1.21036
    site 26:
         1.21361   -0.04854    0.00629
        -0.10393    1.13469   -0.07899
         0.04411   -0.06249    1.19860
    site 27:
         3.19723   -0.06709   -0.09197
        -0.08636    3.33042    0.15921
         0.01032    0.05434    3.09148
    site 28:
         3.04681    0.01796    0.00444
         0.01410    2.86440   -0.04050
         0.02868    0.05541    2.88756
    site 29:
         3.05903    0.10227   -0.00707
         0.05370    3.02362    0.01873
        -0.00813    0.01720    2.91510
    site 30:
         3.06009    0.08054   -0.06710
         0.04325    3.00374    0.07451
         0.02890    0.06296    3.07561
    site 31:
         3.34588    0.05862   -0.11831
         0.02049    3.28912   -0.03326
        -0.16920   -0.03106    3.50516
    site 32:
         3.44953   -0.02080    0.00096
        -0.04390    3.38091    0.06190
        -0.12067    0.15863    3.43620
    site 33:
         1.25493    0.01364    0.06889
        -0.01434    1.27768    0.00023
         0.15019   -0.09777    1.48688
    site 34:
         1.18206    0.07845   -0.00444
         0.09499    1.35858   -0.00269
        -0.00613    0.01261    1.41789
    site 35:
         1.37003   -0.03070   -0.07490
        -0.02264    1.26385   -0.05641
        -0.07869   -0.04591    1.45079
    site 36:
         1.25376   -0.11648    0.02284
        -0.07715    1.26618   -0.04759
         0.03106   -0.02065    1.42569
    site 37:
         1.21097   -0.10873    0.01891
        -0.08908    1.35619    0.01495
         0.03710    0.01179    1.45206
    site 38:
         1.65764    0.03476   -0.00869
         0.02787    1.37599   -0.02275
         0.05584    0.05441    1.24771
    site 39:
         1.43074   -0.03926    0.02118
        -0.04938    1.47605    0.07605
        -0.07517    0.04826    1.35617
    site 40:
         1.54649    0.02684    0.03862
         0.04937    1.39184    0.09167
         0.02134    0.00605    1.28912
    site 41:
         1.30991    0.12651    0.05120
         0.12189    1.38940   -0.13763
         0.08655   -0.15246    1.34217
    site 42:
         1.16952   -0.02397    0.01604
         0.00182    1.47084   -0.04410
        -0.02098   -0.02337    1.38688
    site 43:
         1.22761   -0.05276   -0.05983
        -0.06223    1.34337    0.07527
        -0.03271    0.01124    1.42185
    site 44:
         1.20205   -0.01541    0.07829
        -0.02410    1.32928    0.01308
         0.07785    0.00276    1.40662
    site 45:
         1.40361    0.05675   -0.01388
         0.08754    1.59117   -0.04258
        -0.09115   -0.08175    1.37328
    site 46:
         1.61901   -0.12544    0.02695
        -0.06869    1.34787    0.02729
         0.00681    0.09701    1.21693
    site 47:
         1.50114   -0.01831    0.03396
        -0.01560    1.38571   -0.08445
         0.02593   -0.04748    1.35539
  Z* charge neutrality: 5.654e-2 e pre-enforcement
  solved inside a basis spanned on kpoints, on 4×4×2 k-points, taken by the longest dipole's decay: ε∞ is read to err by 2.3e-2, Z* by 9.2e-2 e
```

From the change between its meshes, our DFT code puts the error of ε∞ at 0.023 and that of the charges at 0.092 e.

The principal values of the electronic permittivity ε∞ are 2.904, 2.915 and 2.921, with a mean of 2.914. Their square roots, 1.704, 1.707 and 1.709, are the refractive indices well below the gap and above the vibrations.

#### Born charges

A Born charge Z*(αβ) is the dipole along α that appears for each Å that the atom moves along β, which is also the force along β in a field along α. The charges have to sum to zero over the cell. Our DFT code's raw ones missed that by 0.057 e, which it took off itself. The printed tensors come to the following in e, for one atom of each site:

| Site | Atoms | Mean | Principal values of the symmetric part |
| --- | --- | --- | --- |
| O1 | 1 | -1.870 | -3.20 -1.29 -1.12 |
| O2 | 1 | -1.775 | -2.34 -1.54 -1.44 |
| O3 | 1 | -1.736 | -2.99 -1.20 -1.03 |
| O4 | 1 | -1.874 | -3.15 -1.32 -1.15 |
| O5 | 1 | -1.735 | -2.39 -1.46 -1.35 |
| O6 | 1 | -1.778 | -3.04 -1.22 -1.07 |
| O7 | 1 | -1.772 | -2.35 -1.54 -1.43 |
| O8 | 1 | -1.712 | -2.89 -1.23 -1.02 |
| O9 | 1 | -1.882 | -3.20 -1.24 -1.21 |
| O10 | 1 | -1.747 | -2.47 -1.48 -1.30 |
| O11 | 1 | -1.764 | -2.88 -1.24 -1.17 |
| O12 | 1 | -1.850 | -3.06 -1.32 -1.17 |
| O13 | 1 | -1.813 | -2.73 -1.44 -1.26 |
| O14 | 1 | -1.885 | -3.16 -1.27 -1.22 |
| O15 | 1 | -1.729 | -2.97 -1.12 -1.10 |
| O16 | 1 | -1.834 | -2.50 -1.57 -1.43 |
| O17 | 1 | -1.842 | -3.03 -1.29 -1.21 |
| O18 | 1 | -1.745 | -2.99 -1.24 -1.00 |
| O19 | 1 | -1.813 | -3.00 -1.23 -1.20 |
| O20 | 1 | -1.736 | -3.03 -1.14 -1.04 |
| O21 | 1 | -1.804 | -2.56 -1.51 -1.33 |
| O22 | 1 | -1.843 | -2.97 -1.38 -1.18 |
| O23 | 1 | -1.744 | -3.08 -1.20 -0.96 |
| O24 | 1 | -1.827 | -2.54 -1.58 -1.36 |
| Na1 | 1 | 1.206 | 1.16 1.22 1.24 |
| Na2 | 1 | 1.205 | 1.14 1.23 1.24 |
| Na3 | 1 | 1.182 | 1.07 1.18 1.30 |
| P1 | 1 | 3.206 | 3.05 3.16 3.41 |
| V1 | 1 | 2.933 | 2.86 2.89 3.05 |
| V2 | 1 | 2.999 | 2.91 2.97 3.12 |
| As1 | 1 | 3.046 | 2.93 3.08 3.12 |
| Nb1 | 1 | 3.380 | 3.25 3.29 3.60 |
| Nb2 | 1 | 3.422 | 3.29 3.41 3.56 |
| Cs1 | 1 | 1.340 | 1.21 1.27 1.54 |
| Cs2 | 1 | 1.320 | 1.15 1.39 1.42 |
| Cs3 | 1 | 1.362 | 1.23 1.35 1.50 |
| Cs4 | 1 | 1.315 | 1.16 1.34 1.45 |
| Cs5 | 1 | 1.340 | 1.16 1.41 1.46 |
| Cs6 | 1 | 1.427 | 1.24 1.37 1.66 |
| Cs7 | 1 | 1.421 | 1.33 1.40 1.53 |
| Cs8 | 1 | 1.409 | 1.27 1.40 1.56 |
| Cs9 | 1 | 1.347 | 1.12 1.39 1.53 |
| Cs10 | 1 | 1.342 | 1.17 1.38 1.48 |
| Cs11 | 1 | 1.331 | 1.20 1.33 1.46 |
| Cs12 | 1 | 1.313 | 1.17 1.33 1.43 |
| Cs13 | 1 | 1.456 | 1.33 1.40 1.64 |
| Cs14 | 1 | 1.395 | 1.19 1.35 1.65 |
| Cs15 | 1 | 1.414 | 1.30 1.43 1.52 |

The mean Born charges are -1.80 on O (nominally -2), +1.20 on Na (nominally +1), +3.21 on P (nominally +5), +2.97 on V (nominally +5), +3.05 on As (nominally +5), +3.40 on Nb (nominally +5) and +1.37 on Cs (nominally +1). A Born charge differs from the ion's own charge because electrons shift along the bonds as their lengths change. The nominal charges are only those assumed for the formula, and needn't be the ions' own.

#### The lattice's part

In a slow field the ions move too, along the modes that were calculated for the vibrations at Γ. A mode with the mass-weighted eigenvector e has the dipole p(α) = Σ Z*(αβ) e(β)/√m, summed over the atoms, and adds 4π(e²/4πε₀) p(α) p(β)/(V ω²) to the permittivity, where e²/4πε₀ = 14.400 eV Å.

For the mode that adds most, at 94 cm⁻¹ (A), |p|² is 0.16103 e²/amu, ω² is 0.03216 eV/Å²/amu and V is 1008.49 Å³. So it adds 4π × 14.400 × 0.16103/(1008.49 × 0.03216) = 0.898 to the trace, or 0.299 to the mean. All the real modes that carry a dipole follow.

| cm⁻¹ | Symmetry | Dipole p (e/√amu) | Δε xx | yy | zz | yz | xz | xy | Mean |
| --- | --- | --- | --- | --- | --- | --- | --- | --- | --- |
| 27.7 | A | 0.0058 0.0012 -0.0123 | 0.002 | 0.000 | 0.010 | -0.001 | -0.005 | 0.000 | 0.004 |
| 34.3 | A | 0.0132 -0.0324 0.0264 | 0.007 | 0.044 | 0.029 | -0.036 | 0.015 | -0.018 | 0.027 |
| 38.0 | A | 0.0134 -0.0162 -0.1049 | 0.006 | 0.009 | 0.372 | 0.058 | -0.048 | -0.007 | 0.129 |
| 39.5 | A | -0.0205 0.0453 -0.0375 | 0.013 | 0.064 | 0.044 | -0.053 | 0.024 | -0.029 | 0.040 |
| 40.8 | A | 0.0235 0.0267 0.0413 | 0.016 | 0.021 | 0.050 | 0.032 | 0.029 | 0.018 | 0.029 |
| 41.8 | A | -0.0284 0.0190 0.0227 | 0.023 | 0.010 | 0.014 | 0.012 | -0.018 | -0.015 | 0.016 |
| 44.2 | A | 0.0113 0.0394 0.0546 | 0.003 | 0.039 | 0.074 | 0.054 | 0.015 | 0.011 | 0.039 |
| 45.6 | A | -0.0027 -0.0105 -0.0764 | 0.000 | 0.003 | 0.137 | 0.019 | 0.005 | 0.001 | 0.046 |
| 45.9 | A | 0.0217 -0.0139 -0.0192 | 0.011 | 0.004 | 0.009 | 0.006 | -0.010 | -0.007 | 0.008 |
| 47.2 | A | 0.0144 0.0198 -0.0150 | 0.005 | 0.009 | 0.005 | -0.006 | -0.005 | 0.006 | 0.006 |
| 48.8 | A | 0.0232 -0.0289 -0.0531 | 0.011 | 0.017 | 0.058 | 0.031 | -0.025 | -0.014 | 0.029 |
| 49.8 | A | 0.0042 -0.0846 0.0694 | 0.000 | 0.141 | 0.095 | -0.115 | 0.006 | -0.007 | 0.079 |
| 50.5 | A | 0.0296 0.0653 0.0776 | 0.017 | 0.082 | 0.115 | 0.097 | 0.044 | 0.037 | 0.071 |
| 52.3 | A | 0.0258 0.0006 0.0019 | 0.012 | 0.000 | 0.000 | 0.000 | 0.001 | 0.000 | 0.004 |
| 53.3 | A | -0.0206 0.0108 0.1351 | 0.007 | 0.002 | 0.314 | 0.025 | -0.048 | -0.004 | 0.108 |
| 55.3 | A | 0.0091 -0.0275 0.0674 | 0.001 | 0.012 | 0.072 | -0.030 | 0.010 | -0.004 | 0.029 |
| 56.0 | A | 0.0066 0.0044 0.0172 | 0.001 | 0.000 | 0.005 | 0.001 | 0.002 | 0.000 | 0.002 |
| 56.6 | A | 0.0302 0.0297 0.0008 | 0.014 | 0.013 | 0.000 | 0.000 | 0.000 | 0.014 | 0.009 |
| 58.0 | A | -0.0085 -0.0855 -0.0526 | 0.001 | 0.106 | 0.040 | 0.065 | 0.006 | 0.011 | 0.049 |
| 59.1 | A | -0.0833 0.0069 -0.0797 | 0.097 | 0.001 | 0.089 | -0.008 | 0.093 | -0.008 | 0.062 |
| 60.3 | A | 0.0091 -0.0041 0.0634 | 0.001 | 0.000 | 0.054 | -0.003 | 0.008 | 0.000 | 0.018 |
| 60.9 | A | 0.0446 -0.0242 -0.0258 | 0.026 | 0.008 | 0.009 | 0.008 | -0.015 | -0.014 | 0.014 |
| 62.6 | A | 0.0728 -0.0078 0.0039 | 0.066 | 0.001 | 0.000 | 0.000 | 0.003 | -0.007 | 0.022 |
| 63.3 | A | 0.0244 -0.0035 0.0022 | 0.007 | 0.000 | 0.000 | 0.000 | 0.001 | -0.001 | 0.002 |
| 63.8 | A | -0.0674 -0.0133 -0.0924 | 0.054 | 0.002 | 0.102 | 0.015 | 0.075 | 0.011 | 0.053 |
| 64.8 | A | 0.0618 0.0444 -0.0482 | 0.044 | 0.023 | 0.027 | -0.025 | -0.035 | 0.032 | 0.031 |
| 65.1 | A | -0.0399 -0.0222 0.0295 | 0.018 | 0.006 | 0.010 | -0.008 | -0.014 | 0.010 | 0.011 |
| 66.1 | A | -0.0679 -0.0600 0.0314 | 0.051 | 0.040 | 0.011 | -0.021 | -0.024 | 0.046 | 0.034 |
| 66.8 | A | 0.0290 0.0458 0.1087 | 0.009 | 0.023 | 0.129 | 0.054 | 0.034 | 0.015 | 0.054 |
| 67.6 | A | -0.0182 -0.0124 0.0604 | 0.004 | 0.002 | 0.039 | -0.008 | -0.012 | 0.002 | 0.015 |
| 69.3 | A | 0.0703 -0.0888 0.1688 | 0.050 | 0.080 | 0.289 | -0.152 | 0.120 | -0.063 | 0.140 |
| 70.6 | A | -0.0298 -0.0483 0.0709 | 0.009 | 0.023 | 0.049 | -0.034 | -0.021 | 0.014 | 0.027 |
| 71.8 | A | 0.0573 0.0324 0.0270 | 0.031 | 0.010 | 0.007 | 0.008 | 0.015 | 0.018 | 0.016 |
| 72.8 | A | -0.0268 0.0380 -0.0755 | 0.007 | 0.013 | 0.052 | -0.026 | 0.019 | -0.009 | 0.024 |
| 74.1 | A | 0.0704 0.0108 0.0353 | 0.044 | 0.001 | 0.011 | 0.003 | 0.022 | 0.007 | 0.019 |
| 75.3 | A | -0.0124 0.0194 -0.0057 | 0.001 | 0.003 | 0.000 | -0.001 | 0.001 | -0.002 | 0.002 |
| 76.8 | A | -0.1346 0.0574 -0.0885 | 0.150 | 0.027 | 0.065 | -0.042 | 0.099 | -0.064 | 0.081 |
| 78.1 | A | 0.0352 0.1076 0.0000 | 0.010 | 0.093 | 0.000 | 0.000 | 0.000 | 0.030 | 0.034 |
| 78.7 | A | 0.0784 -0.0532 -0.1614 | 0.048 | 0.022 | 0.205 | 0.068 | -0.100 | -0.033 | 0.092 |
| 80.2 | A | -0.0667 -0.0559 0.1223 | 0.034 | 0.024 | 0.113 | -0.052 | -0.062 | 0.028 | 0.057 |
| 81.2 | A | -0.0847 0.1291 -0.0138 | 0.053 | 0.123 | 0.001 | -0.013 | 0.009 | -0.081 | 0.059 |
| 85.1 | A | -0.0462 -0.0142 -0.1118 | 0.014 | 0.001 | 0.084 | 0.011 | 0.035 | 0.004 | 0.033 |
| 87.6 | A | -0.0637 0.0183 0.0341 | 0.026 | 0.002 | 0.007 | 0.004 | -0.014 | -0.007 | 0.012 |
| 88.5 | A | -0.0406 0.2169 0.0156 | 0.010 | 0.293 | 0.002 | 0.021 | -0.004 | -0.055 | 0.102 |
| 92.5 | A | 0.0579 -0.0870 0.2859 | 0.019 | 0.043 | 0.466 | -0.142 | 0.094 | -0.029 | 0.176 |
| 93.5 | A | 0.1347 -0.3511 0.1400 | 0.101 | 0.688 | 0.109 | -0.274 | 0.105 | -0.264 | 0.299 |
| 95.2 | A | -0.2468 0.1663 0.1512 | 0.328 | 0.149 | 0.123 | 0.135 | -0.201 | -0.221 | 0.200 |
| 97.8 | A | 0.3873 0.0731 0.0449 | 0.765 | 0.027 | 0.010 | 0.017 | 0.089 | 0.144 | 0.267 |
| 102.0 | A | -0.1207 -0.2407 0.1179 | 0.068 | 0.272 | 0.065 | -0.133 | -0.067 | 0.136 | 0.135 |
| 102.8 | A | -0.2666 -0.1142 0.0366 | 0.328 | 0.060 | 0.006 | -0.019 | -0.045 | 0.141 | 0.132 |
| 105.0 | A | -0.1957 -0.0234 -0.1336 | 0.170 | 0.002 | 0.079 | 0.014 | 0.116 | 0.020 | 0.084 |
| 107.3 | A | 0.1645 0.3735 0.2059 | 0.115 | 0.591 | 0.180 | 0.326 | 0.144 | 0.260 | 0.295 |
| 109.6 | A | -0.0135 0.1443 0.1165 | 0.001 | 0.085 | 0.055 | 0.068 | -0.006 | -0.008 | 0.047 |
| 111.3 | A | 0.1137 0.1307 0.0700 | 0.051 | 0.067 | 0.019 | 0.036 | 0.031 | 0.059 | 0.046 |
| 112.7 | A | 0.2457 -0.2042 -0.1529 | 0.232 | 0.160 | 0.090 | 0.120 | -0.144 | -0.193 | 0.161 |
| 114.9 | A | 0.0036 -0.0591 0.1284 | 0.000 | 0.013 | 0.061 | -0.028 | 0.002 | -0.001 | 0.025 |
| 115.5 | A | -0.0767 0.0388 0.0925 | 0.021 | 0.005 | 0.031 | 0.013 | -0.026 | -0.011 | 0.019 |
| 116.5 | A | -0.3332 0.0724 0.0252 | 0.399 | 0.019 | 0.002 | 0.007 | -0.030 | -0.087 | 0.140 |
| 122.3 | A | 0.0769 0.0000 0.0737 | 0.019 | 0.000 | 0.018 | 0.000 | 0.018 | 0.000 | 0.012 |
| 124.5 | A | 0.1737 0.0402 0.0326 | 0.095 | 0.005 | 0.003 | 0.004 | 0.018 | 0.022 | 0.034 |
| 125.3 | A | 0.1164 -0.1910 0.2700 | 0.042 | 0.113 | 0.227 | -0.160 | 0.098 | -0.069 | 0.127 |
| 125.5 | A | 0.0736 0.0547 -0.2007 | 0.017 | 0.009 | 0.125 | -0.034 | -0.046 | 0.012 | 0.050 |
| 127.9 | A | 0.0130 0.0036 -0.0882 | 0.001 | 0.000 | 0.023 | -0.001 | -0.003 | 0.000 | 0.008 |
| 129.9 | A | 0.0582 -0.1422 -0.3384 | 0.010 | 0.058 | 0.331 | 0.139 | -0.057 | -0.024 | 0.133 |
| 134.1 | A | 0.1111 0.0574 0.1697 | 0.034 | 0.009 | 0.078 | 0.026 | 0.051 | 0.017 | 0.040 |
| 134.9 | A | -0.1460 0.0554 0.0565 | 0.057 | 0.008 | 0.009 | 0.008 | -0.022 | -0.022 | 0.025 |
| 138.3 | A | 0.0277 0.0958 -0.1561 | 0.002 | 0.023 | 0.062 | -0.038 | -0.011 | 0.007 | 0.029 |
| 139.6 | A | 0.0641 0.0376 -0.2343 | 0.010 | 0.004 | 0.138 | -0.022 | -0.038 | 0.006 | 0.050 |
| 142.4 | A | -0.1675 -0.2151 -0.0395 | 0.067 | 0.111 | 0.004 | 0.020 | 0.016 | 0.087 | 0.061 |
| 144.3 | A | -0.1028 -0.0079 0.0915 | 0.025 | 0.000 | 0.020 | -0.002 | -0.022 | 0.002 | 0.015 |
| 145.8 | A | 0.0138 -0.0899 -0.0118 | 0.000 | 0.019 | 0.000 | 0.002 | 0.000 | -0.003 | 0.006 |
| 147.9 | A | 0.0340 0.1443 0.0178 | 0.003 | 0.046 | 0.001 | 0.006 | 0.001 | 0.011 | 0.017 |
| 151.3 | A | 0.1916 0.2127 -0.0547 | 0.078 | 0.096 | 0.006 | -0.025 | -0.022 | 0.087 | 0.060 |
| 157.3 | A | 0.0434 0.0172 -0.0572 | 0.004 | 0.001 | 0.006 | -0.002 | -0.005 | 0.001 | 0.004 |
| 159.6 | A | 0.0509 0.0631 0.0309 | 0.005 | 0.008 | 0.002 | 0.004 | 0.003 | 0.006 | 0.005 |
| 167.7 | A | -0.0312 0.1328 0.0206 | 0.002 | 0.031 | 0.001 | 0.005 | -0.001 | -0.007 | 0.011 |
| 174.1 | A | 0.0386 0.0823 0.0605 | 0.002 | 0.011 | 0.006 | 0.008 | 0.004 | 0.005 | 0.006 |
| 179.7 | A | -0.0612 -0.1118 -0.1385 | 0.006 | 0.019 | 0.029 | 0.023 | 0.013 | 0.010 | 0.018 |
| 184.6 | A | -0.1275 0.4518 0.0570 | 0.023 | 0.292 | 0.005 | 0.037 | -0.010 | -0.082 | 0.107 |
| 191.0 | A | 0.1116 -0.0095 0.3653 | 0.017 | 0.000 | 0.179 | -0.005 | 0.055 | -0.001 | 0.065 |
| 200.4 | A | 0.2498 0.2100 -0.2137 | 0.076 | 0.054 | 0.055 | -0.055 | -0.065 | 0.064 | 0.062 |
| 203.1 | A | 0.1829 0.1695 -0.0509 | 0.040 | 0.034 | 0.003 | -0.010 | -0.011 | 0.037 | 0.026 |
| 208.8 | A | -0.1652 0.1369 0.0261 | 0.031 | 0.021 | 0.001 | 0.004 | -0.005 | -0.025 | 0.017 |
| 221.6 | A | 0.0186 -0.0349 0.1184 | 0.000 | 0.001 | 0.014 | -0.004 | 0.002 | -0.001 | 0.005 |
| 228.4 | A | 0.2218 0.0813 -0.2133 | 0.046 | 0.006 | 0.043 | -0.016 | -0.044 | 0.017 | 0.032 |
| 239.4 | A | -0.2808 0.1150 -0.3594 | 0.067 | 0.011 | 0.110 | -0.035 | 0.086 | -0.027 | 0.063 |
| 252.9 | A | 0.2712 -0.3136 0.0284 | 0.056 | 0.075 | 0.001 | -0.007 | 0.006 | -0.065 | 0.044 |
| 278.6 | A | -0.0768 -0.1600 -0.0276 | 0.004 | 0.016 | 0.000 | 0.003 | 0.001 | 0.008 | 0.007 |
| 282.2 | A | 0.0062 0.0109 0.0745 | 0.000 | 0.000 | 0.003 | 0.000 | 0.000 | 0.000 | 0.001 |
| 284.7 | A | 0.0179 0.0656 0.0440 | 0.000 | 0.003 | 0.001 | 0.002 | 0.000 | 0.001 | 0.001 |
| 290.9 | A | -0.1293 -0.2061 -0.0604 | 0.010 | 0.024 | 0.002 | 0.007 | 0.005 | 0.015 | 0.012 |
| 293.4 | A | -0.3258 0.1510 -0.2324 | 0.060 | 0.013 | 0.031 | -0.020 | 0.043 | -0.028 | 0.035 |
| 295.7 | A | 0.2096 0.0728 -0.0649 | 0.025 | 0.003 | 0.002 | -0.003 | -0.008 | 0.009 | 0.010 |
| 301.3 | A | 0.0040 0.0333 0.0883 | 0.000 | 0.001 | 0.004 | 0.002 | 0.000 | 0.000 | 0.002 |
| 302.4 | A | -0.1070 0.0674 -0.0752 | 0.006 | 0.002 | 0.003 | -0.003 | 0.004 | -0.004 | 0.004 |
| 306.3 | A | -0.1765 0.2435 0.1570 | 0.016 | 0.031 | 0.013 | 0.020 | -0.014 | -0.022 | 0.020 |
| 314.1 | A | 0.0651 0.1838 -0.0032 | 0.002 | 0.017 | 0.000 | 0.000 | 0.000 | 0.006 | 0.006 |
| 318.8 | A | 0.1062 0.0967 -0.1311 | 0.005 | 0.004 | 0.008 | -0.006 | -0.007 | 0.005 | 0.006 |
| 320.0 | A | 0.1347 0.0489 -0.2823 | 0.009 | 0.001 | 0.038 | -0.007 | -0.018 | 0.003 | 0.016 |
| 329.2 | A | 0.1867 0.0334 -0.0063 | 0.016 | 0.001 | 0.000 | 0.000 | -0.001 | 0.003 | 0.005 |
| 334.5 | A | 0.0903 0.0532 -0.0058 | 0.004 | 0.001 | 0.000 | 0.000 | 0.000 | 0.002 | 0.002 |
| 335.2 | A | 0.0140 0.0951 0.0142 | 0.000 | 0.004 | 0.000 | 0.001 | 0.000 | 0.001 | 0.001 |
| 343.5 | A | 0.0749 -0.0185 -0.0113 | 0.002 | 0.000 | 0.000 | 0.000 | 0.000 | -0.001 | 0.001 |
| 355.6 | A | -0.0240 0.0458 0.0243 | 0.000 | 0.001 | 0.000 | 0.000 | 0.000 | 0.000 | 0.000 |
| 364.7 | A | 0.2474 -0.1212 0.0512 | 0.022 | 0.005 | 0.001 | -0.002 | 0.005 | -0.011 | 0.010 |
| 366.9 | A | -0.0805 -0.2195 -0.0569 | 0.002 | 0.017 | 0.001 | 0.005 | 0.002 | 0.006 | 0.007 |
| 371.5 | A | -0.1802 0.0095 0.0937 | 0.011 | 0.000 | 0.003 | 0.000 | -0.006 | -0.001 | 0.005 |
| 379.0 | A | 0.0059 0.3041 0.1082 | 0.000 | 0.031 | 0.004 | 0.011 | 0.000 | 0.001 | 0.012 |
| 382.9 | A | -0.2619 -0.0317 0.2544 | 0.023 | 0.000 | 0.022 | -0.003 | -0.022 | 0.003 | 0.015 |
| 384.5 | A | 0.1675 0.2834 -0.1008 | 0.009 | 0.027 | 0.003 | -0.009 | -0.006 | 0.016 | 0.013 |
| 387.8 | A | 0.3385 -0.1729 -0.0245 | 0.037 | 0.010 | 0.000 | 0.001 | -0.003 | -0.019 | 0.016 |
| 395.0 | A | 0.0989 -0.0348 -0.0598 | 0.003 | 0.000 | 0.001 | 0.001 | -0.002 | -0.001 | 0.002 |
| 410.0 | A | -0.1257 0.0827 -0.4698 | 0.005 | 0.002 | 0.064 | -0.011 | 0.017 | -0.003 | 0.024 |
| 416.8 | A | 0.0499 0.0256 0.0973 | 0.001 | 0.000 | 0.003 | 0.001 | 0.001 | 0.000 | 0.001 |
| 544.7 | A | -0.2037 -0.2439 -0.1988 | 0.007 | 0.010 | 0.007 | 0.008 | 0.007 | 0.008 | 0.008 |
| 549.6 | A | -0.2820 -0.1074 0.2166 | 0.013 | 0.002 | 0.008 | -0.004 | -0.010 | 0.005 | 0.007 |
| 558.5 | A | 0.1711 -0.2894 0.1266 | 0.005 | 0.013 | 0.003 | -0.006 | 0.003 | -0.008 | 0.007 |
| 722.3 | A | 0.2688 0.6359 0.3516 | 0.007 | 0.038 | 0.012 | 0.021 | 0.009 | 0.016 | 0.019 |
| 725.3 | A | 0.2699 0.4031 -0.9713 | 0.007 | 0.015 | 0.088 | -0.036 | -0.024 | 0.010 | 0.036 |
| 725.8 | A | -0.8115 0.0100 -1.0812 | 0.061 | 0.000 | 0.108 | -0.001 | 0.081 | -0.001 | 0.056 |
| 733.9 | A | 0.6431 0.8434 -0.1252 | 0.037 | 0.064 | 0.001 | -0.010 | -0.007 | 0.049 | 0.034 |
| 740.5 | A | 0.8079 -0.8743 -0.5870 | 0.058 | 0.068 | 0.031 | 0.046 | -0.042 | -0.063 | 0.052 |
| 743.5 | A | 0.2098 -0.1333 -0.3176 | 0.004 | 0.002 | 0.009 | 0.004 | -0.006 | -0.002 | 0.005 |
| 771.6 | A | 0.0034 -0.8044 0.0314 | 0.000 | 0.053 | 0.000 | -0.002 | 0.000 | 0.000 | 0.018 |
| 788.9 | A | 0.4831 0.0027 -0.1880 | 0.018 | 0.000 | 0.003 | 0.000 | -0.007 | 0.000 | 0.007 |
| 792.3 | A | 0.1528 0.7907 0.3669 | 0.002 | 0.049 | 0.010 | 0.023 | 0.004 | 0.009 | 0.020 |
| 801.4 | A | 0.5026 -0.5743 -0.4114 | 0.019 | 0.025 | 0.013 | 0.018 | -0.016 | -0.022 | 0.019 |
| 803.6 | A | 0.7641 0.5426 -0.2603 | 0.044 | 0.022 | 0.005 | -0.011 | -0.015 | 0.031 | 0.024 |
| 806.1 | A | -0.2306 -0.5034 0.8443 | 0.004 | 0.019 | 0.054 | -0.032 | -0.015 | 0.009 | 0.026 |
| 809.4 | A | 1.1007 -0.3335 0.4093 | 0.090 | 0.008 | 0.012 | -0.010 | 0.034 | -0.027 | 0.037 |
| 820.5 | A | -0.1697 0.0626 -0.2070 | 0.002 | 0.000 | 0.003 | -0.001 | 0.003 | -0.001 | 0.002 |
| 822.6 | A | -0.0188 -0.1909 -0.2624 | 0.000 | 0.003 | 0.005 | 0.004 | 0.000 | 0.000 | 0.003 |
| 826.0 | A | 0.1023 0.0146 0.2028 | 0.001 | 0.000 | 0.003 | 0.000 | 0.001 | 0.000 | 0.001 |
| 829.4 | A | 0.0085 -0.0749 0.0393 | 0.000 | 0.000 | 0.000 | 0.000 | 0.000 | 0.000 | 0.000 |
| 832.9 | A | -0.0365 0.0577 0.1460 | 0.000 | 0.000 | 0.001 | 0.001 | 0.000 | 0.000 | 0.001 |
| 834.7 | A | 0.0644 0.0359 0.2404 | 0.000 | 0.000 | 0.004 | 0.001 | 0.001 | 0.000 | 0.001 |
| 846.0 | A | 0.1040 -0.0379 0.5936 | 0.001 | 0.000 | 0.024 | -0.002 | 0.004 | 0.000 | 0.008 |
| 902.3 | A | 0.0211 -0.0224 0.0399 | 0.000 | 0.000 | 0.000 | 0.000 | 0.000 | 0.000 | 0.000 |
| 984.4 | A | -0.0621 -0.2957 -0.8352 | 0.000 | 0.004 | 0.035 | 0.012 | 0.003 | 0.001 | 0.013 |
| 998.7 | A | 0.7381 -0.5775 0.0508 | 0.027 | 0.016 | 0.000 | -0.001 | 0.002 | -0.021 | 0.014 |
| 1000.1 | A | 0.5746 0.6913 -0.2279 | 0.016 | 0.023 | 0.003 | -0.008 | -0.006 | 0.019 | 0.014 |

With ε∞, the static permittivity is:

```
 8.063  -0.116   0.295
-0.116   8.204  -0.024
 0.295  -0.024   9.158
```

Its principal values are 7.94, 8.24 and 9.24, with a mean of 8.47, of which the lattice gives 66%. It is the value at fixed cell shape, harmonic and at 0 K.

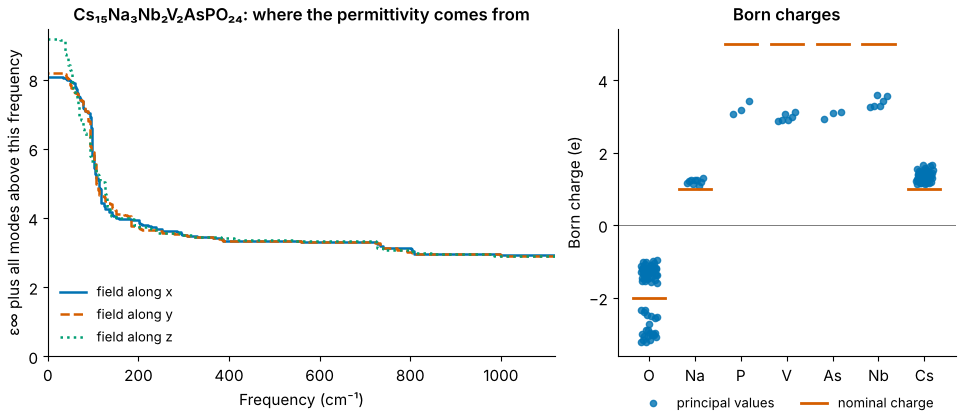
Left: the diagonal entries of the permittivity of ordering F2-1 (P1), as ε∞ plus what each real polar mode adds, summed from the highest mode down, so that they reach the static values at zero frequency. Right: the three principal values of the Born charge of each site, by element.

#### Longitudinal modes

A long longitudinal wave of polarisation carries its own field, which stiffens it. For a wave along the unit vector q, the dynamical matrix gains 4π(e²/4πε₀) (q·p)(q·p)′/(V q·ε∞·q) between any two polar modes. The table has the polar modes' frequencies in cm⁻¹, in order, without that field and for waves along each axis. A row needn't be one mode throughout, since the field mixes them.

| No field | q along x | q along y | q along z |
| --- | --- | --- | --- |
| 27.7 | 27.7 | 27.7 | 27.7 |
| 34.3 | 34.3 | 34.3 | 34.3 |
| 38.0 | 38.0 | 38.0 | 38.5 |
| 39.5 | 39.5 | 39.6 | 39.6 |
| 40.8 | 40.8 | 40.8 | 40.9 |
| 41.8 | 41.9 | 41.8 | 41.9 |
| 44.2 | 44.2 | 44.3 | 44.3 |
| 45.6 | 45.6 | 45.7 | 45.8 |
| 45.9 | 45.9 | 45.9 | 46.0 |
| 47.2 | 47.2 | 47.2 | 47.2 |
| 48.8 | 48.8 | 48.8 | 48.9 |
| 49.8 | 49.8 | 50.1 | 50.0 |
| 50.5 | 50.6 | 50.9 | 50.8 |
| 52.3 | 52.3 | 52.3 | 52.3 |
| 53.3 | 53.3 | 53.3 | 54.1 |
| 55.3 | 55.3 | 55.4 | 55.6 |
| 56.0 | 56.0 | 56.0 | 56.0 |
| 56.6 | 56.6 | 56.6 | 56.6 |
| 58.0 | 58.1 | 58.4 | 58.2 |
| 59.1 | 59.3 | 59.1 | 59.3 |
| 60.3 | 60.3 | 60.3 | 60.5 |
| 60.9 | 60.9 | 60.9 | 60.9 |
| 62.6 | 62.8 | 62.6 | 62.6 |
| 63.3 | 63.3 | 63.3 | 63.3 |
| 63.8 | 64.0 | 63.8 | 64.1 |
| 64.8 | 64.9 | 64.8 | 64.9 |
| 65.1 | 65.2 | 65.1 | 65.1 |
| 66.1 | 66.3 | 66.2 | 66.1 |
| 66.8 | 66.8 | 66.9 | 67.1 |
| 67.6 | 67.6 | 67.6 | 67.7 |
| 69.3 | 69.5 | 69.6 | 70.2 |
| 70.6 | 70.6 | 70.7 | 71.1 |
| 71.8 | 71.9 | 71.8 | 71.8 |
| 72.8 | 72.8 | 72.9 | 73.1 |
| 74.1 | 74.3 | 74.1 | 74.2 |
| 75.3 | 75.3 | 75.3 | 75.3 |
| 76.8 | 77.3 | 76.9 | 77.0 |
| 78.1 | 78.2 | 78.4 | 78.1 |
| 78.7 | 79.0 | 78.8 | 79.4 |
| 80.2 | 80.3 | 80.2 | 81.1 |
| 81.2 | 81.5 | 81.7 | 81.3 |
| 85.1 | 85.1 | 85.1 | 85.5 |
| 87.6 | 87.6 | 87.6 | 87.6 |
| 88.5 | 88.6 | 89.3 | 88.5 |
| 92.5 | 92.5 | 92.5 | 93.2 |
| 93.5 | 93.7 | 94.8 | 94.5 |
| 95.2 | 95.8 | 97.1 | 97.3 |
| 97.8 | 100.3 | 98.2 | 98.2 |
| 102.0 | 102.1 | 102.6 | 102.4 |
| 102.8 | 104.2 | 103.7 | 102.9 |
| 105.0 | 106.5 | 105.0 | 105.4 |
| 107.3 | 109.0 | 109.2 | 108.5 |
| 109.6 | 109.6 | 110.7 | 110.2 |
| 111.3 | 111.5 | 112.0 | 111.4 |
| 112.7 | 114.2 | 114.8 | 113.5 |
| 114.9 | 114.9 | 115.5 | 115.3 |
| 115.5 | 115.6 | 116.3 | 116.3 |
| 116.5 | 121.7 | 120.5 | 116.7 |
| 122.3 | 123.0 | 122.3 | 122.4 |
| 124.5 | 125.0 | 124.5 | 124.5 |
| 125.3 | 125.4 | 125.4 | 125.4 |
| 125.5 | 127.9 | 127.8 | 127.1 |
| 127.9 | 129.5 | 127.9 | 128.1 |
| 129.9 | 131.4 | 132.0 | 133.1 |
| 134.1 | 134.4 | 134.3 | 134.9 |
| 134.9 | 137.8 | 135.2 | 136.5 |
| 138.3 | 138.5 | 138.7 | 138.8 |
| 139.6 | 140.0 | 139.6 | 142.3 |
| 142.4 | 143.7 | 144.2 | 143.9 |
| 144.3 | 145.7 | 144.4 | 145.8 |
| 145.8 | 146.8 | 146.2 | 147.9 |
| 147.9 | 148.1 | 148.9 | 150.5 |
| 151.3 | 155.8 | 155.3 | 153.3 |
| 157.3 | 157.8 | 157.3 | 157.8 |
| 159.6 | 160.1 | 159.9 | 159.7 |
| 167.7 | 167.8 | 168.5 | 167.8 |
| 174.1 | 174.2 | 174.3 | 174.3 |
| 179.7 | 179.9 | 179.9 | 180.4 |
| 184.6 | 185.3 | 191.0 | 184.7 |
| 191.0 | 191.4 | 192.8 | 195.7 |
| 200.4 | 201.7 | 201.8 | 202.8 |
| 203.1 | 205.1 | 206.0 | 204.4 |
| 208.8 | 210.5 | 211.2 | 208.8 |
| 221.6 | 221.6 | 221.7 | 222.1 |
| 228.4 | 229.9 | 228.7 | 229.8 |
| 239.4 | 242.0 | 239.8 | 245.2 |
| 252.9 | 255.8 | 256.5 | 253.0 |
| 278.6 | 278.7 | 279.3 | 278.6 |
| 282.2 | 282.2 | 282.2 | 282.3 |
| 284.7 | 284.7 | 284.8 | 284.7 |
| 290.9 | 291.1 | 291.8 | 291.0 |
| 293.4 | 294.7 | 294.2 | 294.7 |
| 295.7 | 298.2 | 295.9 | 295.9 |
| 301.3 | 301.3 | 301.3 | 301.5 |
| 302.4 | 302.8 | 302.5 | 302.6 |
| 306.3 | 307.5 | 308.0 | 307.0 |
| 314.1 | 314.2 | 315.3 | 314.1 |
| 318.8 | 319.0 | 319.2 | 319.0 |
| 320.0 | 320.6 | 320.1 | 322.6 |
| 329.2 | 330.2 | 329.2 | 329.2 |
| 334.5 | 334.8 | 334.6 | 334.5 |
| 335.2 | 335.2 | 335.5 | 335.2 |
| 343.5 | 343.6 | 343.5 | 343.5 |
| 355.6 | 355.6 | 355.6 | 355.6 |
| 364.7 | 365.8 | 364.9 | 364.8 |
| 366.9 | 367.1 | 367.8 | 366.9 |
| 371.5 | 372.2 | 371.5 | 371.7 |
| 379.0 | 379.0 | 380.4 | 379.1 |
| 382.9 | 383.6 | 382.9 | 383.9 |
| 384.5 | 385.1 | 386.2 | 385.0 |
| 387.8 | 391.4 | 389.5 | 387.8 |
| 395.0 | 395.5 | 395.1 | 395.1 |
| 410.0 | 410.4 | 410.2 | 414.3 |
| 416.8 | 416.9 | 416.8 | 417.3 |
| 544.7 | 545.2 | 545.4 | 545.2 |
| 549.6 | 550.8 | 549.8 | 550.3 |
| 558.5 | 559.0 | 559.7 | 558.8 |
| 722.3 | 722.5 | 723.5 | 722.4 |
| 725.3 | 725.3 | 725.8 | 725.5 |
| 725.8 | 728.8 | 726.3 | 733.7 |
| 733.9 | 736.0 | 736.4 | 736.5 |
| 740.5 | 743.3 | 743.4 | 742.9 |
| 743.5 | 750.5 | 750.1 | 753.5 |
| 771.6 | 771.6 | 777.1 | 771.6 |
| 788.9 | 790.1 | 788.9 | 789.1 |
| 792.3 | 792.5 | 796.1 | 793.3 |
| 801.4 | 801.8 | 802.4 | 802.0 |
| 803.6 | 805.3 | 805.1 | 803.8 |
| 806.1 | 806.4 | 808.8 | 808.7 |
| 809.4 | 820.2 | 820.2 | 817.1 |
| 820.5 | 822.6 | 821.3 | 821.2 |
| 822.6 | 825.8 | 826.0 | 824.4 |
| 826.0 | 829.4 | 828.0 | 827.7 |
| 829.4 | 832.8 | 830.4 | 829.5 |
| 832.9 | 834.3 | 833.2 | 833.2 |
| 834.7 | 837.2 | 834.8 | 836.0 |
| 846.0 | 846.5 | 846.0 | 854.1 |
| 902.3 | 902.3 | 902.3 | 902.3 |
| 984.4 | 984.5 | 985.0 | 991.6 |
| 998.7 | 999.5 | 999.3 | 998.8 |
| 1000.1 | 1008.6 | 1008.5 | 1001.1 |

The Lyddane–Sachs–Teller relation checks the bookkeeping: the product of the squared frequencies with the field, over that without it, has to equal ε(0)/ε∞ along q. Along x the product is 2.762, and 8.063/2.919 = 2.762. Along y the product is 2.821, and 8.204/2.908 = 2.821. Along z the product is 3.143, and 9.158/2.914 = 3.143.

Over all directions the highest polar vibration reaches 1009 cm⁻¹, against 1000 without the field.

#### Error bars

The response was calculated again on the same structure in HSE06, from a mesh of 2×2×1, to see how much rests on the functional. That run printed:

```
  ε∞ (high-frequency dielectric tensor):
        2.832005     0.003929    -0.005029
        0.003929     2.825756     0.001795
       -0.005029     0.001795     2.824127
  Born effective charges Z* (e; rows j = field, columns β = displacement):
    site 0:
        -3.19100   -0.18413   -0.22510
        -0.20509   -1.26140   -0.10123
        -0.25187   -0.11412   -1.25124
    site 1:
        -2.28872    0.15288    0.02632
         0.15923   -1.51689    0.03633
         0.04630    0.02589   -1.53698
    site 2:
        -1.56829   -0.27472    0.69633
        -0.24597   -1.34620    0.60273
         0.68882    0.64456   -2.43752
    site 3:
        -1.38215   -0.48751    0.12735
        -0.43942   -3.05329    0.18009
         0.13472    0.18274   -1.28972
    site 4:
        -1.66157   -0.11491   -0.27704
        -0.18808   -1.53269   -0.37393
        -0.35395   -0.27414   -2.04117
    site 5:
        -3.03268    0.41734    0.02793
         0.46533   -1.26415    0.06992
         0.06336    0.05973   -1.16734
    site 6:
        -1.53031    0.08678    0.07400
         0.15814   -2.30293    0.00647
         0.02944   -0.01299   -1.50189
    site 7:
        -1.34225    0.59721    0.03161
         0.61494   -2.65804   -0.36063
         0.04975   -0.42021   -1.27223
    site 8:
        -1.38144    0.14752   -0.48136
         0.15038   -1.44788    0.59685
        -0.42054    0.59393   -2.92177
    site 9:
        -1.65831   -0.13263    0.39210
        -0.11926   -1.57200    0.39122
         0.34380    0.40057   -2.04595
    site 10:
        -1.39777   -0.39985    0.40492
        -0.39344   -2.04677    0.77932
         0.39010    0.73329   -1.98553
    site 11:
        -1.70515    0.38510    0.55018
         0.39342   -1.76665   -0.67807
         0.67929   -0.78425   -2.18552
    site 12:
        -1.70421    0.43751    0.29902
         0.44476   -2.22632   -0.45956
         0.29038   -0.44667   -1.53519
    site 13:
        -1.33730   -0.02092   -0.43706
        -0.01975   -1.31064   -0.23215
        -0.35626   -0.16233   -3.11672
    site 14:
        -3.06194    0.01465   -0.06450
        -0.00505   -1.13969    0.00487
        -0.07539    0.00027   -1.11899
    site 15:
        -2.39697   -0.10601   -0.26995
        -0.10717   -1.54120    0.01863
        -0.29427    0.05149   -1.57833
    site 16:
        -3.01914    0.09725   -0.27541
         0.08770   -1.28676    0.05260
        -0.32425    0.05603   -1.32180
    site 17:
        -1.28824   -0.02758   -0.59744
        -0.03005   -1.28960   -0.39244
        -0.57973   -0.44543   -2.78430
    site 18:
        -1.40013    0.45395    0.11674
         0.48845   -2.72801   -0.46824
         0.17923   -0.56857   -1.42386
    site 19:
        -1.52616   -0.26819   -0.67614
        -0.36617   -1.34700   -0.70641
        -0.70949   -0.55697   -2.46798
    site 20:
        -1.64299   -0.35779    0.11096
        -0.37594   -2.20872    0.40933
         0.07209    0.40214   -1.57976
    site 21:
        -1.71242   -0.53273    0.40873
        -0.51450   -2.27855    0.65918
         0.43714    0.64239   -1.64714
    site 22:
        -1.16322    0.26123    0.11693
         0.32294   -3.12367    0.05790
         0.11507   -0.06714   -1.07907
    site 23:
        -1.49882   -0.10869   -0.07150
        -0.11284   -1.48585   -0.07184
        -0.18952    0.04844   -2.50836
    site 24:
         1.23464    0.01560    0.02034
        -0.00953    1.24794   -0.01549
         0.00061    0.00762    1.17051
    site 25:
         1.25401    0.02158    0.00104
        -0.01326    1.17499   -0.03991
         0.01649   -0.04136    1.22337
    site 26:
         1.22633   -0.04977    0.00644
        -0.10607    1.14650   -0.08004
         0.04455   -0.06399    1.20885
    site 27:
         3.22820   -0.06765   -0.09397
        -0.08376    3.34201    0.14855
         0.00973    0.05207    3.10627
    site 28:
         3.21443    0.01459    0.00943
         0.01831    3.02608   -0.04212
         0.02930    0.05603    3.04803
    site 29:
         3.23252    0.10239   -0.00694
         0.04889    3.18706    0.02202
        -0.01183    0.01796    3.07268
    site 30:
         3.08179    0.08238   -0.06819
         0.05233    3.02168    0.07081
         0.01869    0.05845    3.08943
    site 31:
         3.47544    0.05979   -0.11343
         0.02336    3.41334   -0.02853
        -0.16376   -0.02333    3.64795
    site 32:
         3.56986   -0.01938    0.00146
        -0.04462    3.51129    0.06105
        -0.11872    0.15317    3.56694
    site 33:
         1.25568    0.01724    0.06937
        -0.01159    1.28051    0.00139
         0.15026   -0.09619    1.48883
    site 34:
         1.18667    0.08251   -0.00417
         0.09563    1.36208   -0.00085
        -0.00541    0.01395    1.42146
    site 35:
         1.36986   -0.03252   -0.07189
        -0.02383    1.26656   -0.05280
        -0.07551   -0.04389    1.44836
    site 36:
         1.25815   -0.11832    0.02736
        -0.07990    1.27227   -0.04611
         0.03353   -0.01865    1.43084
    site 37:
         1.21318   -0.11020    0.01821
        -0.09092    1.35787    0.01660
         0.03712    0.01197    1.45323
    site 38:
         1.65588    0.03373   -0.00732
         0.03015    1.37811   -0.02094
         0.05786    0.05547    1.25108
    site 39:
         1.43108   -0.04033    0.02279
        -0.05091    1.47511    0.07557
        -0.07261    0.04848    1.36156
    site 40:
         1.55027    0.02599    0.03984
         0.04699    1.39489    0.08897
         0.02252    0.00575    1.28687
    site 41:
         1.31097    0.12302    0.05222
         0.11844    1.38998   -0.13556
         0.08812   -0.14867    1.34481
    site 42:
         1.17347   -0.02558    0.01600
        -0.00014    1.47311   -0.04126
        -0.01997   -0.02139    1.38623
    site 43:
         1.23157   -0.05278   -0.05605
        -0.06062    1.34668    0.07533
        -0.03104    0.01306    1.42840
    site 44:
         1.20627   -0.01351    0.07852
        -0.02274    1.33664    0.01605
         0.07929    0.00458    1.41235
    site 45:
         1.40223    0.05798   -0.01124
         0.08500    1.58882   -0.03970
        -0.08962   -0.08155    1.37650
    site 46:
         1.62023   -0.12362    0.02705
        -0.06856    1.34922    0.02754
         0.00964    0.09587    1.21887
    site 47:
         1.50846   -0.01889    0.03547
        -0.01522    1.39218   -0.08155
         0.02658   -0.04407    1.35493
  Z* charge neutrality: 6.472e-6 e pre-enforcement
```

Its mean ε∞ is 2.8273, and its Born charges differ from the first run's by at most 0.174 e.

The mean of ε∞ is 2.91 ± 0.03. Worked out again, it changes by 0.023 with ε∞ raised by the program's estimate of its error. With the field's response in HSE06 instead it is 2.83, which the error bar leaves out.

The mean static permittivity is 8.47 ± 0.30. Worked out again, it changes by 0.041 with every frequency raised by 0.12%, as the tests moved the first frozen mode, with its noise added in quadrature; by 0.296 with the Born charges raised by the program's estimate of their error; by 0.023 with ε∞ raised by the program's estimate of its error. In quadrature those give 0.300. With the field's response in HSE06 instead it is 8.46, which the error bar leaves out.

The error bars are numerical, and rounded up. They leave out the functional's own error, which is usually the larger, and all effects of temperature.

### Ordering F2-16 (P1)

#### The electrons' response

A steady field polarises the electrons while the nuclei stay where they are. Density-functional perturbation theory gives that response, local fields included, here in r²SCAN in our DFT code, starting from a mesh of 3×2×2 k-points. The cell is the one that was relaxed for the vibrations, in r²SCAN+rVV10, and the axes are its Cartesian ones. The gap in this run is 4.20 eV.

It printed the following, with the sites numbered from 0 in the order O1, O2, O3, O4, O5, O6, O7, O8, O9, O10, O11, O12, O13, O14, O15, O16, O17, O18, O19, O20, O21, O22, O23, O24, Na1, Na2, Na3, P1, V1, V2, As1, Nb1, Nb2, Cs1, Cs2, Cs3, Cs4, Cs5, Cs6, Cs7, Cs8, Cs9, Cs10, Cs11, Cs12, Cs13, Cs14, Cs15.

```
  ε∞ (high-frequency dielectric tensor):
        2.920110     0.005971    -0.003803
        0.005971     2.909269     0.005113
       -0.003803     0.005113     2.917270
  Born effective charges Z* (e; rows j = field, columns β = displacement):
    site 0:
        -2.38935   -0.09885   -0.27334
        -0.10954   -1.55025    0.02294
        -0.30239    0.06471   -1.57254
    site 1:
        -2.96981    0.10859   -0.25707
         0.08147   -1.29946    0.06259
        -0.31143    0.06192   -1.26352
    site 2:
        -1.49021    0.04348   -0.29025
         0.04002   -1.51239   -0.15412
        -0.29491   -0.22217   -2.22567
    site 3:
        -1.62085   -0.36121    0.11089
        -0.38834   -2.21243    0.41480
         0.07347    0.40942   -1.57803
    site 4:
        -1.68696   -0.52986    0.40728
        -0.52737   -2.28726    0.68063
         0.39525    0.60263   -1.57230
    site 5:
        -2.23412   -0.00779   -0.00942
        -0.00422   -1.44842    0.00968
        -0.02923   -0.01050   -1.45055
    site 6:
        -1.37294    0.44357    0.10958
         0.52544   -2.71653   -0.47073
         0.15924   -0.54346   -1.36479
    site 7:
        -1.11446    0.23696    0.12386
         0.27297   -3.01966    0.04946
         0.11914   -0.07331   -1.08695
    site 8:
        -1.67258    0.44219    0.29685
         0.45530   -2.24650   -0.47699
         0.29677   -0.45896   -1.51425
    site 9:
        -1.31843   -0.02205   -0.43178
        -0.02156   -1.29847   -0.23125
        -0.33010   -0.14895   -2.97853
    site 10:
        -1.50959   -0.25664   -0.65953
        -0.36498   -1.27989   -0.67701
        -0.74028   -0.54738   -2.45453
    site 11:
        -1.46157   -0.10961   -0.07901
        -0.11305   -1.48688   -0.08344
        -0.17126    0.03585   -2.54488
    site 12:
        -1.37157    0.15350   -0.50300
         0.15211   -1.39775    0.58518
        -0.41009    0.58711   -2.84524
    site 13:
        -1.41022   -0.26349    0.74704
        -0.24270   -1.32783    0.70995
         0.65812    0.70834   -2.49676
    site 14:
        -2.93765    0.40270    0.04614
         0.44576   -1.22041    0.07051
         0.07168    0.06552   -1.18142
    site 15:
        -3.18341   -0.17996   -0.22744
        -0.20428   -1.22025   -0.10503
        -0.24185   -0.11658   -1.23301
    site 16:
        -3.00171    0.34549    0.09577
         0.35889   -1.18209    0.02413
         0.10999    0.01571   -1.14494
    site 17:
        -1.51068   -0.25077    0.66318
        -0.22061   -1.29080    0.56911
         0.68230    0.64155   -2.44122
    site 18:
        -1.18970    0.24989    0.05131
         0.30716   -2.93921    0.03661
         0.04048    0.00360   -1.08935
    site 19:
        -1.53965   -0.15658    0.15680
        -0.17523   -1.89033    0.36489
         0.16665    0.30100   -1.84042
    site 20:
        -1.37585   -0.49667    0.13157
        -0.43421   -2.99275    0.17324
         0.13824    0.16537   -1.26594
    site 21:
        -1.58052   -0.29464   -0.68812
        -0.38243   -1.35315   -0.68031
        -0.74858   -0.60948   -2.32040
    site 22:
        -1.52361    0.27552   -0.04407
         0.32273   -2.10988   -0.15287
        -0.02313   -0.22554   -1.53710
    site 23:
        -1.65595    0.38145    0.54233
         0.38745   -1.71998   -0.66960
         0.66334   -0.75050   -2.16842
    site 24:
         1.20254    0.00792    0.01540
        -0.01624    1.22115   -0.01538
        -0.03070   -0.02258    1.16084
    site 25:
         1.23714   -0.01029    0.01903
        -0.06430    1.10368   -0.08039
         0.05156   -0.07039    1.19205
    site 26:
         1.21092   -0.03607    0.02756
        -0.06725    1.12656   -0.09536
         0.08077   -0.04715    1.22025
    site 27:
         3.17875   -0.06767   -0.08417
        -0.08365    3.35259    0.16159
         0.01305    0.06039    3.09488
    site 28:
         3.07032    0.06746   -0.02501
         0.02702    2.88440    0.04203
         0.04376    0.07459    3.07052
    site 29:
         3.04501    0.10801   -0.00749
         0.06116    2.98568    0.02583
        -0.00542    0.02280    2.99968
    site 30:
         3.02902    0.01014    0.00666
        -0.00120    2.91571   -0.04652
         0.03115    0.07128    2.94949
    site 31:
         3.35049    0.05773   -0.12343
         0.01534    3.36243   -0.03770
        -0.15695   -0.02854    3.41764
    site 32:
         3.47852   -0.02396    0.02317
        -0.04286    3.35790    0.07335
        -0.11611    0.16764    3.43111
    site 33:
         1.25188    0.04040    0.08165
         0.02619    1.27211    0.02639
         0.15037   -0.09732    1.46004
    site 34:
         1.17320    0.00710   -0.08288
         0.03756    1.36386   -0.00957
        -0.06216    0.02729    1.43706
    site 35:
         1.34188   -0.00202   -0.10447
         0.00541    1.27186   -0.00547
        -0.11218    0.00621    1.47624
    site 36:
         1.24517   -0.15277    0.07445
        -0.10174    1.30302   -0.07112
         0.07114   -0.05241    1.40713
    site 37:
         1.20910   -0.03898   -0.05632
        -0.02237    1.32882    0.01863
        -0.01290    0.03440    1.44275
    site 38:
         1.41202    0.05781   -0.01922
         0.08703    1.59684   -0.04573
        -0.08623   -0.07999    1.34413
    site 39:
         1.60857   -0.10597    0.05145
        -0.07142    1.45801    0.00152
         0.00821    0.08393    1.14842
    site 40:
         1.43512   -0.00829    0.02497
        -0.01913    1.41229   -0.09071
         0.03425   -0.04943    1.40160
    site 41:
         1.32913    0.14182    0.05320
         0.13796    1.42616   -0.14184
         0.08374   -0.16616    1.31184
    site 42:
         1.16820    0.00620    0.05513
         0.01790    1.45934   -0.05162
         0.01416   -0.04926    1.40295
    site 43:
         1.25145   -0.08668   -0.07898
        -0.09896    1.34350    0.12341
        -0.06046    0.05320    1.40768
    site 44:
         1.20021   -0.03723    0.10122
        -0.02663    1.33654    0.01557
         0.08100    0.00480    1.43198
    site 45:
         1.63998    0.03866   -0.01182
         0.03114    1.36007   -0.02272
         0.06834    0.06538    1.28944
    site 46:
         1.49612   -0.03916    0.00197
        -0.03665    1.45340    0.07564
        -0.07783    0.04920    1.31397
    site 47:
         1.55663    0.01067    0.03838
         0.04490    1.30665    0.07780
         0.01801   -0.01379    1.35908
  Z* charge neutrality: 5.646e-2 e pre-enforcement
  solved inside a basis spanned on kpoints, on 4×4×2 k-points, taken by the longest dipole's decay: ε∞ is read to err by 2.3e-2, Z* by 9.2e-2 e
```

From the change between its meshes, our DFT code puts the error of ε∞ at 0.023 and that of the charges at 0.092 e.

The principal values of the electronic permittivity ε∞ are 2.904, 2.920 and 2.923, with a mean of 2.916. Their square roots, 1.704, 1.709 and 1.710, are the refractive indices well below the gap and above the vibrations.

#### Born charges

A Born charge Z*(αβ) is the dipole along α that appears for each Å that the atom moves along β, which is also the force along β in a field along α. The charges have to sum to zero over the cell. Our DFT code's raw ones missed that by 0.056 e, which it took off itself. The printed tensors come to the following in e, for one atom of each site:

| Site | Atoms | Mean | Principal values of the symmetric part |
| --- | --- | --- | --- |
| O1 | 1 | -1.837 | -2.49 -1.59 -1.43 |
| O2 | 1 | -1.844 | -3.02 -1.32 -1.20 |
| O3 | 1 | -1.743 | -2.36 -1.54 -1.32 |
| O4 | 1 | -1.804 | -2.57 -1.51 -1.33 |
| O5 | 1 | -1.849 | -3.00 -1.38 -1.17 |
| O6 | 1 | -1.711 | -2.23 -1.45 -1.45 |
| O7 | 1 | -1.818 | -3.04 -1.24 -1.18 |
| O8 | 1 | -1.740 | -3.05 -1.20 -0.96 |
| O9 | 1 | -1.811 | -2.74 -1.43 -1.26 |
| O10 | 1 | -1.865 | -3.08 -1.29 -1.23 |
| O11 | 1 | -1.748 | -3.09 -1.14 -1.02 |
| O12 | 1 | -1.831 | -2.56 -1.58 -1.36 |
| O13 | 1 | -1.872 | -3.18 -1.24 -1.19 |
| O14 | 1 | -1.745 | -3.15 -1.12 -0.96 |
| O15 | 1 | -1.780 | -3.04 -1.24 -1.07 |
| O16 | 1 | -1.879 | -3.23 -1.29 -1.12 |
| O17 | 1 | -1.776 | -3.07 -1.17 -1.09 |
| O18 | 1 | -1.748 | -3.03 -1.19 -1.02 |
| O19 | 1 | -1.739 | -2.98 -1.17 -1.06 |
| O20 | 1 | -1.757 | -2.27 -1.53 -1.47 |
| O21 | 1 | -1.878 | -3.14 -1.33 -1.16 |
| O22 | 1 | -1.751 | -3.07 -1.16 -1.03 |
| O23 | 1 | -1.724 | -2.27 -1.56 -1.34 |
| O24 | 1 | -1.848 | -3.05 -1.31 -1.18 |
| Na1 | 1 | 1.195 | 1.15 1.20 1.23 |
| Na2 | 1 | 1.178 | 1.06 1.19 1.29 |
| Na3 | 1 | 1.186 | 1.08 1.16 1.31 |
| P1 | 1 | 3.209 | 3.05 3.15 3.42 |
| V1 | 1 | 3.008 | 2.86 3.06 3.11 |
| V2 | 1 | 3.010 | 2.92 3.01 3.11 |
| As1 | 1 | 2.965 | 2.91 2.95 3.03 |
| Nb1 | 1 | 3.377 | 3.24 3.35 3.54 |
| Nb2 | 1 | 3.423 | 3.27 3.44 3.56 |
| Cs1 | 1 | 1.328 | 1.18 1.29 1.51 |
| Cs2 | 1 | 1.325 | 1.15 1.37 1.46 |
| Cs3 | 1 | 1.363 | 1.27 1.28 1.54 |
| Cs4 | 1 | 1.318 | 1.14 1.31 1.50 |
| Cs5 | 1 | 1.327 | 1.20 1.33 1.46 |
| Cs6 | 1 | 1.451 | 1.31 1.40 1.64 |
| Cs7 | 1 | 1.405 | 1.14 1.43 1.65 |
| Cs8 | 1 | 1.416 | 1.34 1.42 1.49 |
| Cs9 | 1 | 1.356 | 1.11 1.39 1.56 |
| Cs10 | 1 | 1.343 | 1.16 1.38 1.49 |
| Cs11 | 1 | 1.334 | 1.19 1.29 1.52 |
| Cs12 | 1 | 1.323 | 1.16 1.34 1.46 |
| Cs13 | 1 | 1.430 | 1.28 1.36 1.65 |
| Cs14 | 1 | 1.421 | 1.29 1.44 1.54 |
| Cs15 | 1 | 1.407 | 1.29 1.37 1.56 |

The mean Born charges are -1.80 on O (nominally -2), +1.19 on Na (nominally +1), +3.21 on P (nominally +5), +3.01 on V (nominally +5), +2.96 on As (nominally +5), +3.40 on Nb (nominally +5) and +1.37 on Cs (nominally +1). A Born charge differs from the ion's own charge because electrons shift along the bonds as their lengths change. The nominal charges are only those assumed for the formula, and needn't be the ions' own.

#### The lattice's part

In a slow field the ions move too, along the modes that were calculated for the vibrations at Γ. A mode with the mass-weighted eigenvector e has the dipole p(α) = Σ Z*(αβ) e(β)/√m, summed over the atoms, and adds 4π(e²/4πε₀) p(α) p(β)/(V ω²) to the permittivity, where e²/4πε₀ = 14.400 eV Å.

For the mode that adds most, at 98 cm⁻¹ (A), |p|² is 0.32317 e²/amu, ω² is 0.03507 eV/Å²/amu and V is 1008.46 Å³. So it adds 4π × 14.400 × 0.32317/(1008.46 × 0.03507) = 1.653 to the trace, or 0.551 to the mean. All the real modes that carry a dipole follow.

| cm⁻¹ | Symmetry | Dipole p (e/√amu) | Δε xx | yy | zz | yz | xz | xy | Mean |
| --- | --- | --- | --- | --- | --- | --- | --- | --- | --- |
| 28.1 | A | -0.0037 0.0040 0.0207 | 0.001 | 0.001 | 0.027 | 0.005 | -0.005 | -0.001 | 0.009 |
| 34.6 | A | 0.0093 -0.0301 0.0259 | 0.004 | 0.037 | 0.027 | -0.032 | 0.010 | -0.011 | 0.023 |
| 38.9 | A | 0.0272 -0.0072 -0.0510 | 0.024 | 0.002 | 0.084 | 0.012 | -0.045 | -0.006 | 0.037 |
| 39.6 | A | -0.0012 0.0415 -0.0318 | 0.000 | 0.054 | 0.032 | -0.041 | 0.001 | -0.002 | 0.028 |
| 40.2 | A | 0.0364 -0.0186 0.0353 | 0.040 | 0.010 | 0.038 | -0.020 | 0.039 | -0.020 | 0.029 |
| 40.9 | A | 0.0202 -0.0274 -0.0252 | 0.012 | 0.022 | 0.019 | 0.020 | -0.015 | -0.016 | 0.017 |
| 43.8 | A | 0.0186 0.0125 0.0502 | 0.009 | 0.004 | 0.064 | 0.016 | 0.024 | 0.006 | 0.026 |
| 45.5 | A | -0.0033 -0.0074 0.0829 | 0.000 | 0.001 | 0.162 | -0.014 | -0.007 | 0.001 | 0.055 |
| 46.4 | A | 0.0247 -0.0167 -0.0222 | 0.014 | 0.006 | 0.011 | 0.008 | -0.012 | -0.009 | 0.010 |
| 47.7 | A | -0.0204 -0.0011 0.0233 | 0.009 | 0.000 | 0.012 | -0.001 | -0.010 | 0.000 | 0.007 |
| 49.2 | A | 0.0213 0.0467 -0.0435 | 0.009 | 0.044 | 0.038 | -0.041 | -0.019 | 0.020 | 0.030 |
| 49.9 | A | 0.0219 -0.0685 0.0168 | 0.009 | 0.092 | 0.006 | -0.023 | 0.007 | -0.029 | 0.036 |
| 50.8 | A | -0.0195 -0.0548 -0.0321 | 0.007 | 0.057 | 0.019 | 0.033 | 0.012 | 0.020 | 0.028 |
| 51.9 | A | -0.0378 -0.0152 -0.0215 | 0.026 | 0.004 | 0.008 | 0.006 | 0.015 | 0.010 | 0.013 |
| 53.1 | A | -0.0271 0.0035 0.1355 | 0.013 | 0.000 | 0.317 | 0.008 | -0.063 | -0.002 | 0.110 |
| 55.1 | A | -0.0174 0.0089 -0.0345 | 0.005 | 0.001 | 0.019 | -0.005 | 0.010 | -0.002 | 0.008 |
| 55.6 | A | -0.0141 0.0102 -0.0845 | 0.003 | 0.002 | 0.113 | -0.014 | 0.019 | -0.002 | 0.039 |
| 55.7 | A | 0.0441 0.0364 -0.0299 | 0.031 | 0.021 | 0.014 | -0.017 | -0.021 | 0.025 | 0.022 |
| 58.8 | A | 0.0668 0.0211 0.0969 | 0.063 | 0.006 | 0.133 | 0.029 | 0.091 | 0.020 | 0.067 |
| 59.9 | A | 0.0351 -0.0669 0.0043 | 0.017 | 0.061 | 0.000 | -0.004 | 0.002 | -0.032 | 0.026 |
| 60.6 | A | 0.0352 -0.0167 -0.0567 | 0.016 | 0.004 | 0.043 | 0.013 | -0.027 | -0.008 | 0.021 |
| 61.2 | A | 0.0140 0.0146 0.0524 | 0.003 | 0.003 | 0.036 | 0.010 | 0.010 | 0.003 | 0.014 |
| 62.4 | A | -0.0306 0.0074 0.0146 | 0.012 | 0.001 | 0.003 | 0.001 | -0.006 | -0.003 | 0.005 |
| 62.8 | A | 0.0415 -0.0171 -0.0051 | 0.021 | 0.004 | 0.000 | 0.001 | -0.003 | -0.009 | 0.008 |
| 63.6 | A | -0.1040 -0.0346 -0.0988 | 0.131 | 0.014 | 0.118 | 0.041 | 0.124 | 0.043 | 0.088 |
| 64.9 | A | 0.0259 0.0184 -0.0366 | 0.008 | 0.004 | 0.015 | -0.008 | -0.011 | 0.006 | 0.009 |
| 65.5 | A | -0.0252 -0.0107 -0.0146 | 0.007 | 0.001 | 0.002 | 0.002 | 0.004 | 0.003 | 0.004 |
| 66.4 | A | -0.0664 -0.0513 0.0636 | 0.049 | 0.029 | 0.045 | -0.036 | -0.047 | 0.038 | 0.041 |
| 66.9 | A | -0.0706 -0.0703 -0.0469 | 0.054 | 0.054 | 0.024 | 0.036 | 0.036 | 0.054 | 0.044 |
| 67.5 | A | -0.0524 0.0006 0.0932 | 0.029 | 0.000 | 0.093 | 0.001 | -0.052 | 0.000 | 0.041 |
| 69.2 | A | -0.0589 0.0825 -0.1446 | 0.035 | 0.069 | 0.213 | -0.121 | 0.087 | -0.049 | 0.106 |
| 71.1 | A | -0.0065 0.0467 -0.1337 | 0.000 | 0.021 | 0.172 | -0.060 | 0.008 | -0.003 | 0.065 |
| 71.7 | A | 0.0400 0.0628 -0.0222 | 0.015 | 0.037 | 0.005 | -0.013 | -0.008 | 0.024 | 0.019 |
| 73.4 | A | 0.0572 -0.0342 0.0824 | 0.030 | 0.011 | 0.062 | -0.026 | 0.043 | -0.018 | 0.034 |
| 74.3 | A | -0.0143 0.0067 0.0211 | 0.002 | 0.000 | 0.004 | 0.001 | -0.003 | -0.001 | 0.002 |
| 75.7 | A | 0.0378 -0.0428 0.0203 | 0.012 | 0.016 | 0.004 | -0.007 | 0.007 | -0.014 | 0.010 |
| 77.3 | A | 0.0835 -0.0538 -0.0479 | 0.057 | 0.024 | 0.019 | 0.021 | -0.033 | -0.037 | 0.033 |
| 78.4 | A | 0.0211 0.1175 -0.2068 | 0.004 | 0.110 | 0.340 | -0.193 | -0.035 | 0.020 | 0.151 |
| 78.9 | A | 0.1615 0.0133 0.0236 | 0.204 | 0.001 | 0.004 | 0.002 | 0.030 | 0.017 | 0.070 |
| 79.8 | A | -0.0652 0.1428 -0.0016 | 0.033 | 0.156 | 0.000 | -0.002 | 0.001 | -0.071 | 0.063 |
| 82.5 | A | 0.0228 0.0521 0.1846 | 0.004 | 0.019 | 0.244 | 0.069 | 0.030 | 0.009 | 0.089 |
| 85.2 | A | -0.0215 -0.0746 -0.0562 | 0.003 | 0.037 | 0.021 | 0.028 | 0.008 | 0.011 | 0.021 |
| 87.5 | A | -0.0983 -0.1590 0.0227 | 0.062 | 0.161 | 0.003 | -0.023 | -0.014 | 0.100 | 0.075 |
| 88.8 | A | 0.0162 -0.0491 -0.0500 | 0.002 | 0.015 | 0.015 | 0.015 | -0.005 | -0.005 | 0.011 |
| 92.3 | A | -0.1450 0.0855 0.1795 | 0.120 | 0.042 | 0.185 | 0.088 | -0.149 | -0.071 | 0.116 |
| 93.7 | A | 0.2660 0.0499 0.1943 | 0.393 | 0.014 | 0.210 | 0.054 | 0.287 | 0.074 | 0.206 |
| 95.0 | A | 0.1455 0.2557 -0.2363 | 0.114 | 0.354 | 0.302 | -0.327 | -0.186 | 0.201 | 0.257 |
| 97.7 | A | 0.3942 -0.4075 0.0410 | 0.795 | 0.850 | 0.009 | -0.085 | 0.083 | -0.822 | 0.551 |
| 101.8 | A | 0.1426 -0.1044 -0.0492 | 0.096 | 0.051 | 0.011 | 0.024 | -0.033 | -0.070 | 0.053 |
| 102.7 | A | -0.1716 -0.1121 -0.0177 | 0.136 | 0.058 | 0.001 | 0.009 | 0.014 | 0.089 | 0.065 |
| 105.2 | A | 0.0219 0.0522 -0.1163 | 0.002 | 0.012 | 0.060 | -0.027 | -0.011 | 0.005 | 0.025 |
| 107.2 | A | -0.2754 -0.3147 -0.1957 | 0.322 | 0.420 | 0.163 | 0.261 | 0.229 | 0.368 | 0.302 |
| 109.1 | A | 0.0014 -0.1283 -0.0507 | 0.000 | 0.067 | 0.011 | 0.027 | 0.000 | -0.001 | 0.026 |
| 111.3 | A | -0.2021 0.2336 0.2154 | 0.161 | 0.215 | 0.183 | 0.198 | -0.171 | -0.186 | 0.186 |
| 112.9 | A | 0.2023 0.1655 0.1230 | 0.157 | 0.105 | 0.058 | 0.078 | 0.095 | 0.128 | 0.107 |
| 113.5 | A | -0.1338 0.0066 0.0888 | 0.068 | 0.000 | 0.030 | 0.002 | -0.045 | -0.003 | 0.033 |
| 115.7 | A | 0.0883 -0.0362 0.1007 | 0.028 | 0.005 | 0.037 | -0.013 | 0.032 | -0.012 | 0.023 |
| 116.0 | A | -0.2677 0.1318 -0.0188 | 0.260 | 0.063 | 0.001 | -0.009 | 0.018 | -0.128 | 0.108 |
| 119.0 | A | -0.0303 -0.1190 0.2644 | 0.003 | 0.049 | 0.241 | -0.108 | -0.028 | 0.012 | 0.098 |
| 119.8 | A | 0.0064 -0.1092 0.0163 | 0.000 | 0.041 | 0.001 | -0.006 | 0.000 | -0.002 | 0.014 |
| 122.0 | A | -0.1189 -0.0401 -0.1022 | 0.046 | 0.005 | 0.034 | 0.013 | 0.040 | 0.016 | 0.029 |
| 125.0 | A | -0.0487 0.0135 0.0196 | 0.007 | 0.001 | 0.001 | 0.001 | -0.003 | -0.002 | 0.003 |
| 127.4 | A | -0.1262 -0.1496 -0.2323 | 0.048 | 0.067 | 0.162 | 0.105 | 0.088 | 0.057 | 0.093 |
| 131.5 | A | -0.0417 -0.0445 0.2479 | 0.005 | 0.006 | 0.173 | -0.031 | -0.029 | 0.005 | 0.061 |
| 133.7 | A | -0.0747 -0.0808 -0.0465 | 0.015 | 0.018 | 0.006 | 0.010 | 0.009 | 0.016 | 0.013 |
| 136.0 | A | 0.1078 -0.0580 -0.0996 | 0.031 | 0.009 | 0.026 | 0.015 | -0.028 | -0.017 | 0.022 |
| 137.1 | A | 0.1746 0.0123 -0.3026 | 0.079 | 0.000 | 0.238 | -0.010 | -0.137 | 0.006 | 0.106 |
| 139.6 | A | -0.0231 -0.1203 0.1796 | 0.001 | 0.036 | 0.081 | -0.054 | -0.010 | 0.007 | 0.039 |
| 141.5 | A | 0.1207 0.1772 -0.0379 | 0.036 | 0.077 | 0.003 | -0.016 | -0.011 | 0.052 | 0.039 |
| 143.8 | A | 0.0147 0.1207 0.1313 | 0.001 | 0.034 | 0.041 | 0.037 | 0.005 | 0.004 | 0.025 |
| 147.3 | A | -0.0544 -0.1549 0.0222 | 0.007 | 0.054 | 0.001 | -0.008 | -0.003 | 0.019 | 0.021 |
| 148.9 | A | 0.1433 0.1663 0.0193 | 0.045 | 0.061 | 0.001 | 0.007 | 0.006 | 0.052 | 0.036 |
| 150.1 | A | -0.1170 -0.0210 0.0628 | 0.030 | 0.001 | 0.009 | -0.003 | -0.016 | 0.005 | 0.013 |
| 151.1 | A | -0.1867 -0.1171 0.1048 | 0.075 | 0.029 | 0.023 | -0.026 | -0.042 | 0.047 | 0.042 |
| 159.5 | A | 0.0466 0.0418 0.0252 | 0.004 | 0.003 | 0.001 | 0.002 | 0.002 | 0.004 | 0.003 |
| 167.0 | A | 0.0416 -0.1597 0.0425 | 0.003 | 0.045 | 0.003 | -0.012 | 0.003 | -0.012 | 0.017 |
| 173.2 | A | -0.0363 -0.0848 -0.0590 | 0.002 | 0.012 | 0.006 | 0.008 | 0.003 | 0.005 | 0.007 |
| 178.9 | A | -0.0646 -0.0997 -0.1051 | 0.006 | 0.015 | 0.017 | 0.016 | 0.010 | 0.010 | 0.013 |
| 184.4 | A | -0.1167 0.4776 0.0380 | 0.020 | 0.327 | 0.002 | 0.026 | -0.006 | -0.080 | 0.116 |
| 191.0 | A | 0.1210 0.0038 0.3606 | 0.020 | 0.000 | 0.174 | 0.002 | 0.058 | 0.001 | 0.064 |
| 200.6 | A | 0.2443 0.2193 -0.2174 | 0.072 | 0.058 | 0.057 | -0.058 | -0.064 | 0.065 | 0.063 |
| 202.4 | A | -0.0811 -0.1222 0.0105 | 0.008 | 0.018 | 0.000 | -0.002 | -0.001 | 0.012 | 0.009 |
| 207.6 | A | 0.2017 0.0146 -0.0769 | 0.046 | 0.000 | 0.007 | -0.001 | -0.018 | 0.003 | 0.018 |
| 224.6 | A | -0.0224 -0.0233 0.0320 | 0.000 | 0.001 | 0.001 | -0.001 | -0.001 | 0.001 | 0.001 |
| 227.9 | A | 0.2518 0.0722 -0.1881 | 0.060 | 0.005 | 0.033 | -0.013 | -0.045 | 0.017 | 0.033 |
| 240.7 | A | -0.2864 0.1164 -0.3830 | 0.069 | 0.011 | 0.123 | -0.038 | 0.092 | -0.028 | 0.068 |
| 251.4 | A | 0.2829 -0.3125 0.0391 | 0.062 | 0.075 | 0.001 | -0.009 | 0.009 | -0.068 | 0.046 |
| 278.6 | A | -0.0604 -0.1548 -0.0129 | 0.002 | 0.015 | 0.000 | 0.001 | 0.000 | 0.006 | 0.006 |
| 284.3 | A | 0.0084 0.0646 0.0813 | 0.000 | 0.003 | 0.004 | 0.003 | 0.000 | 0.000 | 0.002 |
| 284.8 | A | 0.0295 0.0645 0.0515 | 0.001 | 0.003 | 0.002 | 0.002 | 0.001 | 0.001 | 0.002 |
| 291.2 | A | 0.2636 0.1234 0.1238 | 0.040 | 0.009 | 0.009 | 0.009 | 0.019 | 0.019 | 0.019 |
| 294.0 | A | 0.1961 -0.2329 0.2116 | 0.022 | 0.031 | 0.025 | -0.028 | 0.023 | -0.026 | 0.026 |
| 295.4 | A | 0.2013 0.0289 -0.0548 | 0.023 | 0.000 | 0.002 | -0.001 | -0.006 | 0.003 | 0.008 |
| 301.4 | A | -0.0320 0.0298 -0.0166 | 0.001 | 0.000 | 0.000 | 0.000 | 0.000 | -0.001 | 0.000 |
| 305.8 | A | 0.2041 -0.2320 -0.1629 | 0.022 | 0.028 | 0.014 | 0.020 | -0.017 | -0.025 | 0.021 |
| 307.5 | A | -0.0364 -0.0015 -0.1105 | 0.001 | 0.000 | 0.006 | 0.000 | 0.002 | 0.000 | 0.002 |
| 311.2 | A | 0.0687 0.1517 0.0404 | 0.002 | 0.012 | 0.001 | 0.003 | 0.001 | 0.005 | 0.005 |
| 317.8 | A | -0.0345 -0.1234 0.0788 | 0.001 | 0.007 | 0.003 | -0.005 | -0.001 | 0.002 | 0.004 |
| 319.8 | A | -0.1892 -0.0421 0.3008 | 0.017 | 0.001 | 0.043 | -0.006 | -0.027 | 0.004 | 0.020 |
| 321.0 | A | 0.1038 -0.0152 0.1082 | 0.005 | 0.000 | 0.006 | -0.001 | 0.005 | -0.001 | 0.004 |
| 330.8 | A | 0.1187 0.0768 -0.0516 | 0.006 | 0.003 | 0.001 | -0.002 | -0.003 | 0.004 | 0.003 |
| 338.4 | A | -0.0207 -0.0708 0.0182 | 0.000 | 0.002 | 0.000 | -0.001 | 0.000 | 0.001 | 0.001 |
| 342.6 | A | 0.1120 -0.0348 -0.0236 | 0.005 | 0.001 | 0.000 | 0.000 | -0.001 | -0.002 | 0.002 |
| 358.8 | A | 0.1238 -0.1368 -0.0430 | 0.006 | 0.007 | 0.001 | 0.002 | -0.002 | -0.006 | 0.005 |
| 362.8 | A | -0.0515 0.1053 -0.0237 | 0.001 | 0.004 | 0.000 | -0.001 | 0.000 | -0.002 | 0.002 |
| 367.9 | A | 0.0651 -0.0130 -0.1807 | 0.002 | 0.000 | 0.012 | 0.001 | -0.004 | 0.000 | 0.004 |
| 373.9 | A | -0.4201 -0.1264 0.0189 | 0.062 | 0.006 | 0.000 | -0.001 | -0.003 | 0.019 | 0.022 |
| 378.7 | A | -0.2817 0.2551 -0.1096 | 0.027 | 0.022 | 0.004 | -0.010 | 0.011 | -0.024 | 0.018 |
| 383.6 | A | -0.1975 0.0837 -0.0147 | 0.013 | 0.002 | 0.000 | 0.000 | 0.001 | -0.005 | 0.005 |
| 389.4 | A | -0.0247 -0.1289 0.2944 | 0.000 | 0.005 | 0.028 | -0.012 | -0.002 | 0.001 | 0.011 |
| 391.1 | A | 0.0520 0.3097 -0.1449 | 0.001 | 0.031 | 0.007 | -0.014 | -0.002 | 0.005 | 0.013 |
| 394.4 | A | -0.0781 -0.0659 -0.3140 | 0.002 | 0.001 | 0.031 | 0.006 | 0.008 | 0.002 | 0.011 |
| 395.8 | A | -0.0088 0.2228 0.2849 | 0.000 | 0.015 | 0.025 | 0.020 | -0.001 | -0.001 | 0.014 |
| 416.8 | A | 0.0372 0.0120 0.0152 | 0.000 | 0.000 | 0.000 | 0.000 | 0.000 | 0.000 | 0.000 |
| 544.6 | A | 0.1939 0.2556 0.1899 | 0.006 | 0.011 | 0.006 | 0.008 | 0.006 | 0.008 | 0.008 |
| 549.8 | A | 0.2743 0.0983 -0.2176 | 0.012 | 0.002 | 0.008 | -0.003 | -0.010 | 0.004 | 0.007 |
| 558.6 | A | 0.1587 -0.2985 0.1279 | 0.004 | 0.014 | 0.003 | -0.006 | 0.003 | -0.007 | 0.007 |
| 722.2 | A | -0.1829 -0.6514 -0.1321 | 0.003 | 0.040 | 0.002 | 0.008 | 0.002 | 0.011 | 0.015 |
| 726.1 | A | -0.8799 -0.0909 -1.0954 | 0.072 | 0.001 | 0.111 | 0.009 | 0.089 | 0.007 | 0.061 |
| 726.7 | A | 0.2551 0.3575 -0.8792 | 0.006 | 0.012 | 0.071 | -0.029 | -0.021 | 0.008 | 0.030 |
| 734.0 | A | 0.6268 0.8932 -0.1518 | 0.036 | 0.072 | 0.002 | -0.012 | -0.009 | 0.051 | 0.037 |
| 739.9 | A | 0.8109 -0.8580 -0.5906 | 0.059 | 0.066 | 0.031 | 0.045 | -0.043 | -0.062 | 0.052 |
| 742.7 | A | -0.2692 0.1175 0.4101 | 0.006 | 0.001 | 0.015 | 0.004 | -0.010 | -0.003 | 0.008 |
| 778.0 | A | 0.1020 -1.0982 -0.0363 | 0.001 | 0.097 | 0.000 | 0.003 | 0.000 | -0.009 | 0.033 |
| 786.6 | A | 0.3847 -0.1271 -0.3586 | 0.012 | 0.001 | 0.010 | 0.004 | -0.011 | -0.004 | 0.008 |
| 789.1 | A | -0.6645 -0.3079 -0.1733 | 0.035 | 0.007 | 0.002 | 0.004 | 0.009 | 0.016 | 0.015 |
| 793.1 | A | 0.2842 0.4001 -0.0735 | 0.006 | 0.012 | 0.000 | -0.002 | -0.002 | 0.009 | 0.006 |
| 806.9 | A | 0.1924 0.2620 -0.2442 | 0.003 | 0.005 | 0.004 | -0.005 | -0.004 | 0.004 | 0.004 |
| 809.1 | A | -1.1447 0.0974 0.5145 | 0.098 | 0.001 | 0.020 | 0.004 | -0.044 | -0.008 | 0.039 |
| 814.9 | A | 0.4691 -0.6016 0.9943 | 0.016 | 0.027 | 0.073 | -0.044 | 0.034 | -0.021 | 0.038 |
| 817.3 | A | -0.3215 -0.5293 -0.5714 | 0.008 | 0.020 | 0.024 | 0.022 | 0.013 | 0.012 | 0.017 |
| 819.5 | A | -0.0582 0.2742 0.3422 | 0.000 | 0.005 | 0.009 | 0.007 | -0.001 | -0.001 | 0.005 |
| 826.0 | A | -0.0933 0.0095 0.1029 | 0.001 | 0.000 | 0.001 | 0.000 | -0.001 | 0.000 | 0.000 |
| 829.3 | A | -0.0509 -0.0670 0.1404 | 0.000 | 0.000 | 0.001 | -0.001 | -0.001 | 0.000 | 0.001 |
| 834.4 | A | 0.0174 -0.0188 -0.1056 | 0.000 | 0.000 | 0.001 | 0.000 | 0.000 | 0.000 | 0.000 |
| 838.5 | A | 0.0662 -0.1523 0.3483 | 0.000 | 0.002 | 0.008 | -0.004 | 0.002 | -0.001 | 0.003 |
| 847.9 | A | 0.0306 0.0595 -0.0757 | 0.000 | 0.000 | 0.000 | 0.000 | 0.000 | 0.000 | 0.000 |
| 902.5 | A | -0.0191 0.0171 -0.0351 | 0.000 | 0.000 | 0.000 | 0.000 | 0.000 | 0.000 | 0.000 |
| 984.8 | A | 0.0793 0.2927 0.8292 | 0.000 | 0.004 | 0.035 | 0.012 | 0.003 | 0.001 | 0.013 |
| 999.0 | A | -0.8064 0.4883 -0.0041 | 0.032 | 0.012 | 0.000 | 0.000 | 0.000 | -0.019 | 0.014 |
| 1000.0 | A | -0.4754 -0.7540 0.2372 | 0.011 | 0.028 | 0.003 | -0.009 | -0.006 | 0.017 | 0.014 |

With ε∞, the static permittivity is:

```
 8.146  -0.144   0.227
-0.144   8.089  -0.187
 0.227  -0.187   8.935
```

Its principal values are 7.97, 8.15 and 9.05, with a mean of 8.39, of which the lattice gives 65%. It is the value at fixed cell shape, harmonic and at 0 K.

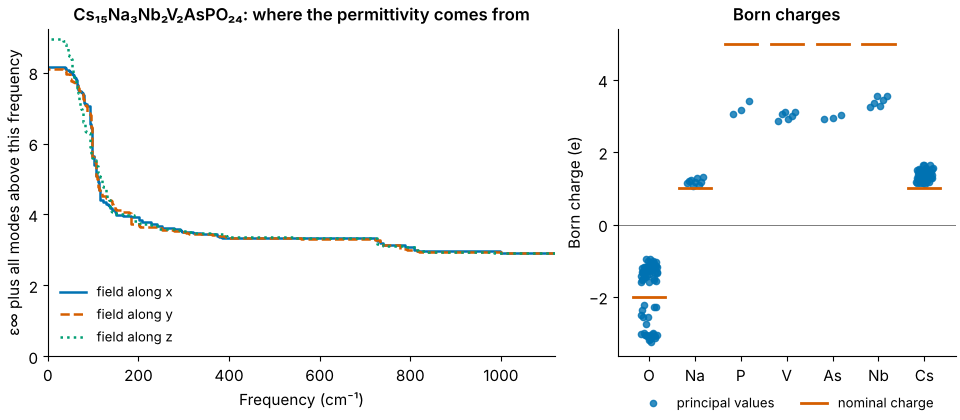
Left: the diagonal entries of the permittivity of ordering F2-16 (P1), as ε∞ plus what each real polar mode adds, summed from the highest mode down, so that they reach the static values at zero frequency. Right: the three principal values of the Born charge of each site, by element.

#### Longitudinal modes

A long longitudinal wave of polarisation carries its own field, which stiffens it. For a wave along the unit vector q, the dynamical matrix gains 4π(e²/4πε₀) (q·p)(q·p)′/(V q·ε∞·q) between any two polar modes. The table has the polar modes' frequencies in cm⁻¹, in order, without that field and for waves along each axis. A row needn't be one mode throughout, since the field mixes them.

| No field | q along x | q along y | q along z |
| --- | --- | --- | --- |
| 28.1 | 28.1 | 28.1 | 28.1 |
| 34.6 | 34.6 | 34.7 | 34.7 |
| 38.9 | 38.9 | 38.9 | 39.0 |
| 39.6 | 39.6 | 39.7 | 39.6 |
| 40.2 | 40.3 | 40.3 | 40.3 |
| 40.9 | 40.9 | 41.0 | 41.0 |
| 43.8 | 43.8 | 43.8 | 43.9 |
| 45.5 | 45.5 | 45.5 | 45.8 |
| 46.4 | 46.5 | 46.4 | 46.5 |
| 47.7 | 47.7 | 47.7 | 47.7 |
| 49.2 | 49.2 | 49.3 | 49.3 |
| 49.9 | 49.9 | 50.1 | 49.9 |
| 50.8 | 50.9 | 51.0 | 50.9 |
| 51.9 | 52.0 | 51.9 | 51.9 |
| 53.1 | 53.2 | 53.1 | 53.8 |
| 55.1 | 55.1 | 55.1 | 55.1 |
| 55.6 | 55.6 | 55.6 | 55.7 |
| 55.7 | 55.8 | 55.8 | 56.0 |
| 58.8 | 58.9 | 58.8 | 59.2 |
| 59.9 | 59.9 | 60.1 | 59.9 |
| 60.6 | 60.6 | 60.6 | 60.7 |
| 61.2 | 61.2 | 61.2 | 61.3 |
| 62.4 | 62.4 | 62.4 | 62.4 |
| 62.8 | 62.8 | 62.8 | 62.8 |
| 63.6 | 63.9 | 63.6 | 63.9 |
| 64.9 | 64.9 | 64.9 | 65.0 |
| 65.5 | 65.5 | 65.5 | 65.5 |
| 66.4 | 66.5 | 66.4 | 66.5 |
| 66.9 | 67.1 | 67.1 | 67.0 |
| 67.5 | 67.7 | 67.5 | 67.8 |
| 69.2 | 69.4 | 69.5 | 69.8 |
| 71.1 | 71.1 | 71.2 | 71.7 |
| 71.7 | 71.8 | 71.9 | 72.0 |
| 73.4 | 73.5 | 73.4 | 73.7 |
| 74.3 | 74.3 | 74.3 | 74.4 |
| 75.7 | 75.8 | 75.8 | 75.8 |
| 77.3 | 77.4 | 77.3 | 77.3 |
| 78.4 | 78.4 | 78.7 | 78.9 |
| 78.9 | 79.5 | 78.9 | 79.7 |
| 79.8 | 80.1 | 80.4 | 79.8 |
| 82.5 | 82.5 | 82.6 | 83.9 |
| 85.2 | 85.2 | 85.3 | 85.4 |
| 87.5 | 87.7 | 88.0 | 87.5 |
| 88.8 | 88.8 | 88.8 | 88.8 |
| 92.3 | 92.5 | 92.4 | 92.7 |
| 93.7 | 94.4 | 93.7 | 94.2 |
| 95.0 | 95.4 | 95.6 | 97.5 |
| 97.7 | 100.6 | 101.0 | 98.7 |
| 101.8 | 102.1 | 102.2 | 101.9 |
| 102.7 | 104.3 | 103.5 | 102.7 |
| 105.2 | 105.2 | 105.2 | 105.5 |
| 107.2 | 109.1 | 108.7 | 108.2 |
| 109.1 | 109.2 | 110.0 | 109.2 |
| 111.3 | 112.0 | 112.4 | 112.2 |
| 112.9 | 113.3 | 113.5 | 113.3 |
| 113.5 | 114.6 | 115.3 | 114.3 |
| 115.7 | 115.7 | 115.7 | 116.0 |
| 116.0 | 119.0 | 118.1 | 116.1 |
| 119.0 | 119.8 | 119.5 | 119.8 |
| 119.8 | 121.3 | 121.9 | 121.2 |
| 122.0 | 124.7 | 124.2 | 123.0 |
| 125.0 | 126.0 | 125.1 | 125.0 |
| 127.4 | 130.3 | 129.8 | 128.8 |
| 131.5 | 131.8 | 131.8 | 133.3 |
| 133.7 | 134.1 | 134.2 | 133.9 |
| 136.0 | 136.3 | 136.2 | 136.1 |
| 137.1 | 139.4 | 137.1 | 139.0 |
| 139.6 | 139.9 | 140.0 | 141.4 |
| 141.5 | 143.3 | 142.7 | 143.1 |
| 143.8 | 143.9 | 144.7 | 147.3 |
| 147.3 | 147.4 | 148.0 | 148.7 |
| 148.9 | 149.4 | 150.1 | 149.1 |
| 150.1 | 150.4 | 150.4 | 150.5 |
| 151.1 | 157.2 | 154.1 | 155.4 |
| 159.5 | 160.0 | 159.6 | 159.6 |
| 167.0 | 167.1 | 168.0 | 167.1 |
| 173.2 | 173.3 | 173.4 | 173.4 |
| 178.9 | 179.1 | 179.1 | 179.3 |
| 184.4 | 185.0 | 191.0 | 184.5 |
| 191.0 | 191.6 | 193.7 | 195.5 |
| 200.6 | 201.9 | 201.9 | 202.4 |
| 202.4 | 203.1 | 206.7 | 203.9 |
| 207.6 | 209.7 | 207.7 | 208.1 |
| 224.6 | 224.6 | 224.6 | 224.6 |
| 227.9 | 229.9 | 228.2 | 229.0 |
| 240.7 | 243.2 | 241.2 | 246.7 |
| 251.4 | 254.8 | 255.0 | 251.5 |
| 278.6 | 278.7 | 279.3 | 278.6 |
| 284.3 | 284.3 | 284.4 | 284.4 |
| 284.8 | 284.8 | 284.9 | 284.9 |
| 291.2 | 292.2 | 291.5 | 291.5 |
| 294.0 | 294.5 | 295.3 | 295.0 |
| 295.4 | 297.5 | 295.7 | 295.7 |
| 301.4 | 301.4 | 301.4 | 301.4 |
| 305.8 | 307.1 | 307.3 | 306.3 |
| 307.5 | 307.7 | 307.5 | 307.9 |
| 311.2 | 311.4 | 312.1 | 311.3 |
| 317.8 | 317.8 | 318.3 | 317.8 |
| 319.8 | 320.5 | 319.9 | 320.8 |
| 321.0 | 321.8 | 321.0 | 323.0 |
| 330.8 | 331.2 | 330.9 | 330.9 |
| 338.4 | 338.4 | 338.5 | 338.4 |
| 342.6 | 342.9 | 342.6 | 342.6 |
| 358.8 | 359.1 | 359.2 | 358.9 |
| 362.8 | 362.8 | 363.0 | 362.8 |
| 367.9 | 367.9 | 367.9 | 368.5 |
| 373.9 | 376.2 | 374.1 | 373.9 |
| 378.7 | 381.1 | 379.9 | 378.9 |
| 383.6 | 385.8 | 383.8 | 383.6 |
| 389.4 | 389.4 | 389.6 | 390.2 |
| 391.1 | 391.2 | 392.9 | 391.5 |
| 394.4 | 394.6 | 394.5 | 395.1 |
| 395.8 | 395.8 | 397.8 | 400.2 |
| 416.8 | 416.9 | 416.8 | 416.8 |
| 544.6 | 545.0 | 545.4 | 545.0 |
| 549.8 | 550.8 | 549.9 | 550.4 |
| 558.6 | 558.9 | 559.8 | 558.8 |
| 722.2 | 722.3 | 723.7 | 722.3 |
| 726.1 | 726.6 | 726.1 | 726.4 |
| 726.7 | 729.4 | 727.3 | 733.7 |
| 734.0 | 735.9 | 736.6 | 735.9 |
| 739.9 | 742.4 | 742.7 | 741.9 |
| 742.7 | 750.6 | 750.0 | 752.9 |
| 778.0 | 778.1 | 785.9 | 778.0 |
| 786.6 | 787.0 | 787.2 | 787.6 |
| 789.1 | 791.7 | 790.8 | 789.5 |
| 793.1 | 794.4 | 797.9 | 793.2 |
| 806.9 | 807.0 | 807.6 | 807.1 |
| 809.1 | 813.9 | 809.2 | 810.0 |
| 814.9 | 816.9 | 816.2 | 816.7 |
| 817.3 | 819.5 | 819.1 | 819.2 |
| 819.5 | 825.9 | 826.0 | 825.9 |
| 826.0 | 829.2 | 829.0 | 828.9 |
| 829.3 | 834.4 | 832.3 | 833.3 |
| 834.4 | 836.6 | 834.4 | 835.2 |
| 838.5 | 839.2 | 839.7 | 845.8 |
| 847.9 | 847.9 | 848.0 | 848.6 |
| 902.5 | 902.5 | 902.5 | 902.5 |
| 984.8 | 984.8 | 985.4 | 991.9 |
| 999.0 | 999.7 | 999.3 | 999.0 |
| 1000.0 | 1008.6 | 1008.6 | 1001.1 |

The Lyddane–Sachs–Teller relation checks the bookkeeping: the product of the squared frequencies with the field, over that without it, has to equal ε(0)/ε∞ along q. Along x the product is 2.790, and 8.146/2.920 = 2.790. Along y the product is 2.780, and 8.089/2.909 = 2.780. Along z the product is 3.063, and 8.935/2.917 = 3.063.

Over all directions the highest polar vibration reaches 1009 cm⁻¹, against 1000 without the field.

#### Error bars

The response was calculated again on the same structure in HSE06, from a mesh of 2×2×1, to see how much rests on the functional. That run printed:

```
  ε∞ (high-frequency dielectric tensor):
        2.833039     0.004311    -0.006965
        0.004311     2.826880     0.003824
       -0.006965     0.003824     2.826772
  Born effective charges Z* (e; rows j = field, columns β = displacement):
    site 0:
        -2.38476   -0.09797   -0.27044
        -0.10580   -1.55781    0.02144
        -0.29997    0.06141   -1.58384
    site 1:
        -3.01659    0.10988   -0.26262
         0.08087   -1.32628    0.05928
        -0.31284    0.05798   -1.29002
    site 2:
        -1.50836    0.04865   -0.27859
         0.04421   -1.53407   -0.14662
        -0.28394   -0.21181   -2.21018
    site 3:
        -1.63223   -0.35486    0.10610
        -0.38416   -2.21479    0.41120
         0.06942    0.40446   -1.58597
    site 4:
        -1.71915   -0.53970    0.41305
        -0.53569   -2.32691    0.69132
         0.40025    0.61226   -1.60909
    site 5:
        -2.21375   -0.00759   -0.00936
        -0.00782   -1.47279    0.00757
        -0.02607   -0.01272   -1.47302
    site 6:
        -1.40686    0.45119    0.11342
         0.53286   -2.76134   -0.48079
         0.16331   -0.55418   -1.39948
    site 7:
        -1.13786    0.24582    0.11892
         0.28173   -3.10588    0.04489
         0.11407   -0.07569   -1.10953
    site 8:
        -1.68683    0.43442    0.28969
         0.44699   -2.24317   -0.46909
         0.28959   -0.44880   -1.52830
    site 9:
        -1.34789   -0.02196   -0.43665
        -0.02207   -1.32545   -0.23556
        -0.34023   -0.15297   -3.02961
    site 10:
        -1.54680   -0.26853   -0.68899
        -0.37601   -1.31254   -0.69954
        -0.76965   -0.56902   -2.51861
    site 11:
        -1.47512   -0.10658   -0.07790
        -0.11071   -1.49940   -0.08102
        -0.16777    0.03459   -2.53120
    site 12:
        -1.39916    0.15099   -0.50400
         0.15155   -1.42753    0.59041
        -0.41431    0.58875   -2.89197
    site 13:
        -1.44270   -0.27237    0.76857
        -0.24937   -1.35977    0.73278
         0.67631    0.73161   -2.57862
    site 14:
        -3.02742    0.41629    0.04525
         0.46259   -1.24237    0.06776
         0.07838    0.06196   -1.20098
    site 15:
        -3.22086   -0.18252   -0.23322
        -0.20473   -1.24839   -0.10423
        -0.24303   -0.11724   -1.26253
    site 16:
        -3.09050    0.35735    0.09945
         0.36937   -1.20374    0.02075
         0.12097    0.01139   -1.16425
    site 17:
        -1.54866   -0.26538    0.69217
        -0.23189   -1.32808    0.59250
         0.70817    0.66756   -2.51242
    site 18:
        -1.21262    0.25878    0.04641
         0.31649   -3.02200    0.03518
         0.03563    0.00634   -1.11054
    site 19:
        -1.56129   -0.14659    0.14611
        -0.16542   -1.89558    0.35110
         0.15697    0.28742   -1.84665
    site 20:
        -1.40438   -0.50066    0.12777
        -0.43968   -3.03623    0.17648
         0.13655    0.17059   -1.29536
    site 21:
        -1.62018   -0.30873   -0.71727
        -0.39478   -1.38836   -0.70189
        -0.77661   -0.63019   -2.37849
    site 22:
        -1.54419    0.26364   -0.05148
         0.31090   -2.09942   -0.14360
        -0.03020   -0.21613   -1.56176
    site 23:
        -1.69194    0.39173    0.55224
         0.39493   -1.75861   -0.68045
         0.66833   -0.75925   -2.20287
    site 24:
         1.21586    0.00465    0.01382
        -0.01956    1.23468   -0.01751
        -0.03325   -0.02625    1.16832
    site 25:
         1.25103   -0.01044    0.02122
        -0.06610    1.11357   -0.07955
         0.05496   -0.06873    1.20361
    site 26:
         1.22386   -0.03601    0.02944
        -0.06607    1.13678   -0.09719
         0.08397   -0.04662    1.23247
    site 27:
         3.20758   -0.06826   -0.08564
        -0.08066    3.36551    0.15147
         0.01115    0.05747    3.11256
    site 28:
         3.23897    0.07000   -0.02560
         0.03105    3.04309    0.04095
         0.03729    0.07142    3.23655
    site 29:
         3.21811    0.10744   -0.00704
         0.05740    3.14713    0.02892
        -0.00960    0.02410    3.16409
    site 30:
         3.04904    0.00640    0.00746
         0.00164    2.93924   -0.05183
         0.02617    0.06359    2.97295
    site 31:
         3.48090    0.06003   -0.11816
         0.01962    3.48909   -0.03375
        -0.15139   -0.02098    3.55404
    site 32:
         3.60091   -0.02163    0.02334
        -0.04338    3.48656    0.07279
        -0.11454    0.16182    3.56105
    site 33:
         1.25232    0.04562    0.08241
         0.03073    1.27545    0.02877
         0.15069   -0.09526    1.45954
    site 34:
         1.17831    0.00990   -0.08334
         0.03816    1.36702   -0.00722
        -0.06097    0.02884    1.44061
    site 35:
         1.34141   -0.00374   -0.10181
         0.00369    1.27552   -0.00215
        -0.10822    0.00795    1.47517
    site 36:
         1.24820   -0.15401    0.07894
        -0.10478    1.30807   -0.06958
         0.07399   -0.04935    1.41009
    site 37:
         1.21310   -0.03851   -0.05771
        -0.02345    1.33088    0.02001
        -0.01314    0.03317    1.44457
    site 38:
         1.41082    0.05885   -0.01746
         0.08444    1.59425   -0.04376
        -0.08454   -0.07923    1.34560
    site 39:
         1.61071   -0.10465    0.05276
        -0.07081    1.46300    0.00287
         0.01155    0.08411    1.15029
    site 40:
         1.43934   -0.00889    0.02714
        -0.01934    1.41980   -0.08789
         0.03524   -0.04707    1.40301
    site 41:
         1.33082    0.13827    0.05443
         0.13424    1.42678   -0.13913
         0.08294   -0.16470    1.31626
    site 42:
         1.17169    0.00542    0.05548
         0.01594    1.46229   -0.04862
         0.01551   -0.04667    1.40362
    site 43:
         1.25545   -0.08693   -0.07509
        -0.09782    1.34538    0.12468
        -0.05792    0.05572    1.41261
    site 44:
         1.20294   -0.03673    0.10256
        -0.02579    1.34384    0.01791
         0.08351    0.00583    1.43857
    site 45:
         1.63768    0.03742   -0.01129
         0.03310    1.36159   -0.02177
         0.07015    0.06647    1.29341
    site 46:
         1.49989   -0.03957    0.00528
        -0.03853    1.45208    0.07552
        -0.07573    0.04955    1.31715
    site 47:
         1.56116    0.01007    0.04023
         0.04193    1.30893    0.07621
         0.01888   -0.01353    1.35918
  Z* charge neutrality: 1.232e-5 e pre-enforcement
```

Its mean ε∞ is 2.8289, and its Born charges differ from the first run's by at most 0.174 e.

The mean of ε∞ is 2.92 ± 0.03. Worked out again, it changes by 0.023 with ε∞ raised by the program's estimate of its error. With the field's response in HSE06 instead it is 2.83, which the error bar leaves out.

The mean static permittivity is 8.39 ± 0.30. Worked out again, it changes by 0.041 with every frequency raised by 0.15%, as the tests moved the first frozen mode, with its noise added in quadrature; by 0.293 with the Born charges raised by the program's estimate of their error; by 0.023 with ε∞ raised by the program's estimate of its error. In quadrature those give 0.297. With the field's response in HSE06 instead it is 8.37, which the error bar leaves out.

The error bars are numerical, and rounded up. They leave out the functional's own error, which is usually the larger, and all effects of temperature.

### Ordering F2-38 (P1)

#### The electrons' response

A steady field polarises the electrons while the nuclei stay where they are. Density-functional perturbation theory gives that response, local fields included, here in r²SCAN in our DFT code, starting from a mesh of 3×3×2 k-points. The cell is the one that was relaxed for the vibrations, in r²SCAN+rVV10, and the axes are its Cartesian ones. The gap in this run is 4.18 eV.

It printed the following, with the sites numbered from 0 in the order O1, O2, O3, O4, O5, O6, O7, O8, O9, O10, O11, O12, O13, O14, O15, O16, O17, O18, O19, O20, O21, O22, O23, O24, Na1, Na2, Na3, P1, V1, V2, As1, Nb1, Nb2, Cs1, Cs2, Cs3, Cs4, Cs5, Cs6, Cs7, Cs8, Cs9, Cs10, Cs11, Cs12, Cs13, Cs14, Cs15.

```
  ε∞ (high-frequency dielectric tensor):
        2.916474     0.006803    -0.002353
        0.006803     2.907533     0.005996
       -0.002353     0.005996     2.905444
  Born effective charges Z* (e; rows j = field, columns β = displacement):
    site 0:
        -2.29427   -0.19091   -0.05751
        -0.16401   -1.52720    0.05212
        -0.07201    0.09501   -1.53713
    site 1:
        -2.92543    0.12302   -0.21620
         0.07310   -1.18031    0.09353
        -0.27973    0.11266   -1.13973
    site 2:
        -1.32350   -0.02492   -0.50966
        -0.02936   -1.30363   -0.40263
        -0.52082   -0.47246   -2.84159
    site 3:
        -1.53499   -0.18844   -0.06205
        -0.19870   -2.28478    0.06620
        -0.10508    0.06958   -1.53825
    site 4:
        -1.56286   -0.49622    0.47780
        -0.47085   -1.92003    0.70394
         0.48281    0.68284   -1.83795
    site 5:
        -3.05573    0.05923   -0.09270
         0.05832   -1.20383   -0.03786
        -0.11005   -0.03944   -1.26936
    site 6:
        -1.28560    0.45891    0.03882
         0.51458   -2.76914   -0.29590
         0.06625   -0.31776   -1.12466
    site 7:
        -1.43845    0.15850    0.14654
         0.21067   -2.47426   -0.03680
         0.12306   -0.12117   -1.46830
    site 8:
        -1.69551    0.21918    0.44228
         0.21498   -1.68935   -0.48077
         0.39708   -0.42520   -1.91269
    site 9:
        -1.24576   -0.13761   -0.60113
        -0.12051   -1.24542   -0.55600
        -0.49908   -0.49951   -2.75993
    site 10:
        -1.60235   -0.10860   -0.32932
        -0.16607   -1.48857   -0.42960
        -0.40065   -0.30645   -2.22285
    site 11:
        -1.58106    0.01251   -0.21066
         0.00904   -1.53427    0.23946
        -0.29810    0.29839   -2.09213
    site 12:
        -1.35980    0.17023   -0.52588
         0.18058   -1.41906    0.58363
        -0.44526    0.53101   -2.82454
    site 13:
        -1.43347   -0.30378    0.79488
        -0.29233   -1.32538    0.71520
         0.71057    0.66362   -2.44061
    site 14:
        -2.38260    0.23017   -0.01048
         0.27253   -1.50274    0.06160
         0.01473    0.05451   -1.53677
    site 15:
        -3.08442   -0.34032   -0.24218
        -0.36939   -1.28834   -0.16158
        -0.26584   -0.17183   -1.26112
    site 16:
        -3.00844    0.41571    0.08008
         0.41234   -1.25066   -0.03325
         0.11277   -0.03886   -1.13750
    site 17:
        -1.69633   -0.16598    0.39182
        -0.12790   -1.57505    0.33714
         0.40334    0.40579   -2.00793
    site 18:
        -1.15734    0.20146    0.06896
         0.30220   -3.02678    0.06371
         0.04858    0.03698   -1.04681
    site 19:
        -1.50311   -0.35997    0.39231
        -0.33574   -2.01061    0.70125
         0.39008    0.69781   -2.02422
    site 20:
        -1.29170   -0.35950    0.18158
        -0.34892   -3.03519    0.18495
         0.20251    0.20902   -1.25767
    site 21:
        -1.60155   -0.33074   -0.68223
        -0.41535   -1.37838   -0.65912
        -0.71165   -0.53345   -2.24878
    site 22:
        -1.36515    0.50185   -0.02129
         0.49542   -2.83195   -0.26002
         0.02846   -0.35993   -1.32203
    site 23:
        -1.75728    0.40261    0.60720
         0.41405   -1.69567   -0.56321
         0.67024   -0.64190   -2.05675
    site 24:
         1.17737   -0.00833   -0.02684
        -0.00423    1.17844    0.00950
         0.03865    0.03181    1.16042
    site 25:
         1.22491   -0.03864    0.00465
        -0.10032    1.10589   -0.06584
         0.01175   -0.11119    1.17027
    site 26:
         1.22322    0.03096   -0.00088
        -0.02216    1.16841   -0.00617
         0.02063   -0.02456    1.23546
    site 27:
         3.10829    0.08153   -0.04571
         0.01063    3.15280    0.09584
        -0.01897    0.06197    3.12277
    site 28:
         3.09120    0.09766   -0.03782
         0.08357    2.97773    0.01668
         0.02560    0.03906    2.95592
    site 29:
         2.96328    0.11995   -0.02056
         0.09269    2.96233   -0.02455
        -0.04521   -0.09091    2.96345
    site 30:
         3.04776   -0.05939   -0.07247
        -0.06357    3.06479    0.10846
         0.05212    0.00277    2.95843
    site 31:
         3.45057   -0.08783   -0.03662
        -0.08256    3.38580    0.05360
        -0.12806    0.12093    3.38172
    site 32:
         3.47789    0.03329   -0.01027
         0.00196    3.31305   -0.04113
         0.02764    0.05733    3.38996
    site 33:
         1.25558    0.02297    0.00587
         0.00086    1.32881    0.01382
         0.03567   -0.06086    1.45047
    site 34:
         1.17104   -0.05969   -0.01592
        -0.03272    1.37525   -0.02043
        -0.02230   -0.03382    1.50234
    site 35:
         1.30373   -0.02642   -0.07752
         0.00589    1.20568   -0.02145
        -0.07515    0.00416    1.53612
    site 36:
         1.26808   -0.09883   -0.03788
        -0.07360    1.29380   -0.04370
        -0.03973   -0.02582    1.39784
    site 37:
         1.22164    0.00419    0.01394
         0.01038    1.30755    0.05664
         0.02017    0.04869    1.45676
    site 38:
         1.47235    0.07178    0.04413
         0.10602    1.58605   -0.01688
        -0.01620   -0.04309    1.27052
    site 39:
         1.58024   -0.09696    0.01547
        -0.07390    1.51050   -0.00383
        -0.00120    0.08015    1.12188
    site 40:
         1.57302   -0.07108    0.04885
        -0.02826    1.32735    0.00032
         0.02727    0.05961    1.32152
    site 41:
         1.30225    0.13988    0.07532
         0.12327    1.29865   -0.09509
         0.08249   -0.11345    1.45356
    site 42:
         1.14433   -0.00469    0.01160
        -0.02488    1.37508   -0.04947
        -0.01357   -0.03617    1.50858
    site 43:
         1.28157   -0.08226   -0.02970
        -0.09431    1.29612    0.08309
        -0.04575    0.03447    1.40666
    site 44:
         1.15544    0.00167    0.07746
        -0.00726    1.23497    0.00089
         0.09125    0.01857    1.57041
    site 45:
         1.69109    0.11002   -0.00659
         0.07689    1.46959   -0.06644
         0.04032   -0.00657    1.10337
    site 46:
         1.58202   -0.04636    0.01175
        -0.04256    1.47356    0.07885
        -0.04174    0.08464    1.19060
    site 47:
         1.41981    0.02020    0.04877
         0.01952    1.56837    0.05129
         0.03212   -0.02699    1.28026
  Z* charge neutrality: 7.290e-4 e pre-enforcement
```

The principal values of the electronic permittivity ε∞ are 2.898, 2.911 and 2.920, with a mean of 2.910. Their square roots, 1.702, 1.706 and 1.709, are the refractive indices well below the gap and above the vibrations.

#### Born charges

A Born charge Z*(αβ) is the dipole along α that appears for each Å that the atom moves along β, which is also the force along β in a field along α. The charges have to sum to zero over the cell. Our DFT code's raw ones missed that by 0.00073 e, which it took off itself. The printed tensors come to the following in e, for one atom of each site:

| Site | Atoms | Mean | Principal values of the symmetric part |
| --- | --- | --- | --- |
| O1 | 1 | -1.786 | -2.34 -1.60 -1.42 |
| O2 | 1 | -1.748 | -2.97 -1.23 -1.04 |
| O3 | 1 | -1.823 | -3.10 -1.29 -1.08 |
| O4 | 1 | -1.786 | -2.33 -1.61 -1.41 |
| O5 | 1 | -1.774 | -2.92 -1.23 -1.18 |
| O6 | 1 | -1.843 | -3.06 -1.28 -1.18 |
| O7 | 1 | -1.726 | -2.97 -1.16 -1.06 |
| O8 | 1 | -1.794 | -2.52 -1.55 -1.31 |
| O9 | 1 | -1.766 | -2.53 -1.48 -1.29 |
| O10 | 1 | -1.750 | -3.10 -1.12 -1.04 |
| O11 | 1 | -1.771 | -2.54 -1.44 -1.33 |
| O12 | 1 | -1.736 | -2.28 -1.55 -1.37 |
| O13 | 1 | -1.868 | -3.17 -1.23 -1.21 |
| O14 | 1 | -1.733 | -3.15 -1.08 -0.97 |
| O15 | 1 | -1.807 | -2.45 -1.56 -1.41 |
| O16 | 1 | -1.878 | -3.19 -1.34 -1.11 |
| O17 | 1 | -1.799 | -3.11 -1.16 -1.13 |
| O18 | 1 | -1.760 | -2.45 -1.49 -1.33 |
| O19 | 1 | -1.744 | -3.06 -1.16 -1.01 |
| O20 | 1 | -1.846 | -2.91 -1.34 -1.29 |
| O21 | 1 | -1.862 | -3.13 -1.38 -1.08 |
| O22 | 1 | -1.743 | -3.00 -1.16 -1.07 |
| O23 | 1 | -1.840 | -3.04 -1.33 -1.15 |
| O24 | 1 | -1.837 | -2.98 -1.32 -1.22 |
| Na1 | 1 | 1.172 | 1.14 1.18 1.19 |
| Na2 | 1 | 1.167 | 1.03 1.19 1.28 |
| Na3 | 1 | 1.209 | 1.16 1.22 1.24 |
| P1 | 1 | 3.128 | 3.02 3.14 3.22 |
| V1 | 1 | 3.008 | 2.91 2.97 3.14 |
| V2 | 1 | 2.963 | 2.85 2.94 3.10 |
| As1 | 1 | 3.024 | 2.93 3.01 3.13 |
| Nb1 | 1 | 3.406 | 3.30 3.34 3.58 |
| Nb2 | 1 | 3.394 | 3.31 3.39 3.48 |
| Cs1 | 1 | 1.345 | 1.25 1.33 1.46 |
| Cs2 | 1 | 1.350 | 1.16 1.38 1.51 |
| Cs3 | 1 | 1.349 | 1.20 1.28 1.56 |
| Cs4 | 1 | 1.320 | 1.18 1.37 1.41 |
| Cs5 | 1 | 1.329 | 1.22 1.29 1.47 |
| Cs6 | 1 | 1.443 | 1.27 1.43 1.64 |
| Cs7 | 1 | 1.404 | 1.12 1.46 1.64 |
| Cs8 | 1 | 1.407 | 1.28 1.35 1.59 |
| Cs9 | 1 | 1.351 | 1.12 1.43 1.51 |
| Cs10 | 1 | 1.343 | 1.14 1.36 1.52 |
| Cs11 | 1 | 1.328 | 1.20 1.32 1.46 |
| Cs12 | 1 | 1.320 | 1.14 1.23 1.59 |
| Cs13 | 1 | 1.421 | 1.10 1.44 1.73 |
| Cs14 | 1 | 1.415 | 1.17 1.47 1.60 |
| Cs15 | 1 | 1.423 | 1.27 1.43 1.57 |

The mean Born charges are -1.79 on O (nominally -2), +1.18 on Na (nominally +1), +3.13 on P (nominally +5), +2.99 on V (nominally +5), +3.02 on As (nominally +5), +3.40 on Nb (nominally +5) and +1.37 on Cs (nominally +1). A Born charge differs from the ion's own charge because electrons shift along the bonds as their lengths change. The nominal charges are only those assumed for the formula, and needn't be the ions' own.

#### The lattice's part

In a slow field the ions move too, along the modes that were calculated for the vibrations at Γ. A mode with the mass-weighted eigenvector e has the dipole p(α) = Σ Z*(αβ) e(β)/√m, summed over the atoms, and adds 4π(e²/4πε₀) p(α) p(β)/(V ω²) to the permittivity, where e²/4πε₀ = 14.400 eV Å.

For the mode that adds most, at 93 cm⁻¹ (A), |p|² is 0.27715 e²/amu, ω² is 0.03176 eV/Å²/amu and V is 1009.85 Å³. So it adds 4π × 14.400 × 0.27715/(1009.85 × 0.03176) = 1.564 to the trace, or 0.521 to the mean. All the real modes that carry a dipole follow.

| cm⁻¹ | Symmetry | Dipole p (e/√amu) | Δε xx | yy | zz | yz | xz | xy | Mean |
| --- | --- | --- | --- | --- | --- | --- | --- | --- | --- |
| 28.3 | A | -0.0214 0.0035 -0.0672 | 0.028 | 0.001 | 0.274 | -0.014 | 0.087 | -0.005 | 0.101 |
| 29.0 | A | -0.0040 0.0224 0.1058 | 0.001 | 0.029 | 0.647 | 0.137 | -0.024 | -0.005 | 0.226 |
| 31.6 | A | -0.0187 0.0001 0.0700 | 0.017 | 0.000 | 0.239 | 0.000 | -0.064 | 0.000 | 0.085 |
| 34.1 | A | 0.0166 -0.0193 0.0069 | 0.012 | 0.016 | 0.002 | -0.006 | 0.005 | -0.013 | 0.010 |
| 35.8 | A | -0.0294 0.0177 0.1035 | 0.033 | 0.012 | 0.406 | 0.070 | -0.115 | -0.020 | 0.150 |
| 38.4 | A | 0.0013 0.0538 0.0981 | 0.000 | 0.095 | 0.317 | 0.174 | 0.004 | 0.002 | 0.138 |
| 40.7 | A | -0.0183 -0.0197 -0.0436 | 0.010 | 0.011 | 0.056 | 0.025 | 0.023 | 0.011 | 0.026 |
| 41.4 | A | -0.0140 -0.0760 -0.0432 | 0.006 | 0.164 | 0.053 | 0.093 | 0.017 | 0.030 | 0.074 |
| 41.6 | A | 0.0113 -0.0396 -0.0493 | 0.004 | 0.044 | 0.069 | 0.055 | -0.016 | -0.013 | 0.039 |
| 44.7 | A | -0.0072 -0.0374 0.0441 | 0.001 | 0.034 | 0.047 | -0.040 | -0.008 | 0.007 | 0.028 |
| 45.1 | A | -0.0470 0.0042 -0.0281 | 0.053 | 0.000 | 0.019 | -0.003 | 0.032 | -0.005 | 0.024 |
| 46.7 | A | -0.0221 0.0246 0.0839 | 0.011 | 0.014 | 0.157 | 0.046 | -0.041 | -0.012 | 0.061 |
| 47.8 | A | 0.0244 -0.0512 0.0529 | 0.013 | 0.056 | 0.060 | -0.058 | 0.028 | -0.027 | 0.043 |
| 50.1 | A | 0.0601 0.1022 -0.0484 | 0.070 | 0.203 | 0.045 | -0.096 | -0.056 | 0.119 | 0.106 |
| 51.2 | A | 0.0393 0.0000 -0.0702 | 0.029 | 0.000 | 0.092 | 0.000 | -0.051 | 0.000 | 0.040 |
| 52.1 | A | 0.0166 0.0443 0.0512 | 0.005 | 0.035 | 0.047 | 0.041 | 0.015 | 0.013 | 0.029 |
| 52.6 | A | 0.0268 -0.0080 0.1691 | 0.013 | 0.001 | 0.505 | -0.024 | 0.080 | -0.004 | 0.173 |
| 53.1 | A | 0.0636 0.0153 -0.0895 | 0.070 | 0.004 | 0.138 | -0.024 | -0.098 | 0.017 | 0.071 |
| 54.0 | A | -0.0135 -0.0021 -0.1059 | 0.003 | 0.000 | 0.187 | 0.004 | 0.024 | 0.000 | 0.063 |
| 55.9 | A | 0.0327 0.0031 0.0152 | 0.017 | 0.000 | 0.004 | 0.001 | 0.008 | 0.002 | 0.007 |
| 56.7 | A | -0.0119 -0.0464 -0.0742 | 0.002 | 0.033 | 0.083 | 0.052 | 0.013 | 0.008 | 0.039 |
| 57.4 | A | 0.0391 0.0034 -0.0538 | 0.023 | 0.000 | 0.043 | -0.003 | -0.031 | 0.002 | 0.022 |
| 59.3 | A | 0.0032 0.0409 0.1216 | 0.000 | 0.023 | 0.205 | 0.069 | 0.005 | 0.002 | 0.076 |
| 60.7 | A | -0.0304 0.0716 0.0183 | 0.012 | 0.068 | 0.004 | 0.017 | -0.007 | -0.029 | 0.028 |
| 61.1 | A | -0.0921 -0.0360 -0.1019 | 0.111 | 0.017 | 0.136 | 0.048 | 0.123 | 0.043 | 0.088 |
| 61.7 | A | -0.0364 0.0057 0.1127 | 0.017 | 0.000 | 0.163 | 0.008 | -0.053 | -0.003 | 0.060 |
| 62.4 | A | -0.0587 -0.1041 0.0485 | 0.043 | 0.136 | 0.029 | -0.063 | -0.036 | 0.077 | 0.069 |
| 64.4 | A | -0.0094 -0.0932 -0.0521 | 0.001 | 0.102 | 0.032 | 0.057 | 0.006 | 0.010 | 0.045 |
| 66.1 | A | -0.0318 0.0761 -0.1621 | 0.011 | 0.065 | 0.293 | -0.138 | 0.057 | -0.027 | 0.123 |
| 66.8 | A | -0.0177 -0.0021 0.0529 | 0.003 | 0.000 | 0.031 | -0.001 | -0.010 | 0.000 | 0.011 |
| 68.7 | A | -0.0534 0.0912 -0.1843 | 0.029 | 0.086 | 0.350 | -0.173 | 0.102 | -0.050 | 0.155 |
| 70.0 | A | -0.0085 -0.0064 -0.0772 | 0.001 | 0.000 | 0.059 | 0.005 | 0.007 | 0.001 | 0.020 |
| 71.1 | A | -0.0097 -0.0666 0.0232 | 0.001 | 0.043 | 0.005 | -0.015 | -0.002 | 0.006 | 0.016 |
| 71.6 | A | 0.0359 -0.0317 0.0189 | 0.012 | 0.010 | 0.003 | -0.006 | 0.006 | -0.011 | 0.008 |
| 72.2 | A | 0.0992 0.0380 0.0755 | 0.092 | 0.013 | 0.053 | 0.027 | 0.070 | 0.035 | 0.053 |
| 73.1 | A | -0.0681 0.0030 0.0089 | 0.042 | 0.000 | 0.001 | 0.000 | -0.006 | -0.002 | 0.014 |
| 74.3 | A | -0.0630 0.0049 0.0376 | 0.035 | 0.000 | 0.012 | 0.002 | -0.021 | -0.003 | 0.016 |
| 75.3 | A | 0.0150 -0.0655 -0.1018 | 0.002 | 0.037 | 0.089 | 0.057 | -0.013 | -0.008 | 0.043 |
| 78.0 | A | 0.0972 -0.1165 0.1327 | 0.076 | 0.109 | 0.141 | -0.124 | 0.103 | -0.091 | 0.108 |
| 78.5 | A | 0.1762 -0.0376 0.0190 | 0.246 | 0.011 | 0.003 | -0.006 | 0.026 | -0.052 | 0.087 |
| 79.0 | A | 0.0340 -0.1031 0.1108 | 0.009 | 0.083 | 0.096 | -0.089 | 0.029 | -0.027 | 0.063 |
| 80.2 | A | -0.0544 0.0524 0.0606 | 0.022 | 0.021 | 0.028 | 0.024 | -0.025 | -0.022 | 0.024 |
| 84.1 | A | 0.0190 0.0333 -0.0182 | 0.002 | 0.008 | 0.002 | -0.004 | -0.002 | 0.004 | 0.004 |
| 85.0 | A | 0.0378 -0.0057 -0.0271 | 0.010 | 0.000 | 0.005 | 0.001 | -0.007 | -0.001 | 0.005 |
| 87.1 | A | 0.1625 -0.0168 0.0114 | 0.170 | 0.002 | 0.001 | -0.001 | 0.012 | -0.018 | 0.057 |
| 89.3 | A | -0.1203 0.1752 0.0806 | 0.088 | 0.188 | 0.040 | 0.086 | -0.059 | -0.129 | 0.105 |
| 90.0 | A | -0.0226 0.0266 -0.0668 | 0.003 | 0.004 | 0.027 | -0.011 | 0.009 | -0.004 | 0.011 |
| 92.9 | A | 0.2939 -0.4314 0.0685 | 0.487 | 1.050 | 0.026 | -0.167 | 0.114 | -0.715 | 0.521 |
| 96.4 | A | -0.3939 -0.2431 0.1336 | 0.813 | 0.310 | 0.093 | -0.170 | -0.276 | 0.502 | 0.405 |
| 98.7 | A | 0.0606 0.0345 0.2998 | 0.018 | 0.006 | 0.450 | 0.052 | 0.091 | 0.010 | 0.158 |
| 99.9 | A | 0.1459 0.2820 0.0584 | 0.104 | 0.388 | 0.017 | 0.080 | 0.042 | 0.201 | 0.170 |
| 102.9 | A | -0.1655 0.0592 -0.0319 | 0.126 | 0.016 | 0.005 | -0.009 | 0.024 | -0.045 | 0.049 |
| 106.6 | A | -0.3226 -0.1716 -0.1192 | 0.447 | 0.126 | 0.061 | 0.088 | 0.165 | 0.238 | 0.211 |
| 107.4 | A | -0.0812 0.0820 0.1280 | 0.028 | 0.028 | 0.069 | 0.044 | -0.044 | -0.028 | 0.042 |
| 110.0 | A | 0.1328 0.0256 0.0979 | 0.071 | 0.003 | 0.039 | 0.010 | 0.052 | 0.014 | 0.037 |
| 111.2 | A | -0.1279 0.2219 -0.0600 | 0.065 | 0.194 | 0.014 | -0.052 | 0.030 | -0.112 | 0.091 |
| 112.6 | A | -0.0379 0.1017 -0.0737 | 0.006 | 0.040 | 0.021 | -0.029 | 0.011 | -0.015 | 0.022 |
| 113.5 | A | 0.1464 -0.2336 -0.0534 | 0.081 | 0.206 | 0.011 | 0.047 | -0.030 | -0.129 | 0.099 |
| 115.0 | A | -0.1774 -0.0970 -0.1845 | 0.116 | 0.035 | 0.125 | 0.066 | 0.121 | 0.063 | 0.092 |
| 116.9 | A | -0.0554 -0.0971 0.1679 | 0.011 | 0.034 | 0.101 | -0.058 | -0.033 | 0.019 | 0.048 |
| 119.0 | A | 0.1151 -0.2056 -0.1348 | 0.046 | 0.146 | 0.063 | 0.095 | -0.053 | -0.082 | 0.085 |
| 119.7 | A | 0.1165 -0.0234 -0.1186 | 0.046 | 0.002 | 0.048 | 0.009 | -0.047 | -0.009 | 0.032 |
| 122.2 | A | 0.1061 -0.0529 -0.2125 | 0.037 | 0.009 | 0.147 | 0.037 | -0.074 | -0.018 | 0.064 |
| 126.3 | A | -0.0278 0.0438 -0.1953 | 0.002 | 0.006 | 0.116 | -0.026 | 0.017 | -0.004 | 0.042 |
| 127.9 | A | 0.2235 0.0832 -0.0593 | 0.149 | 0.021 | 0.010 | -0.015 | -0.039 | 0.055 | 0.060 |
| 130.2 | A | 0.1256 0.2470 0.1342 | 0.045 | 0.176 | 0.052 | 0.095 | 0.048 | 0.089 | 0.091 |
| 132.2 | A | -0.0052 0.0432 0.1530 | 0.000 | 0.005 | 0.065 | 0.018 | -0.002 | -0.001 | 0.024 |
| 139.9 | A | 0.0879 -0.0973 0.1246 | 0.019 | 0.024 | 0.039 | -0.030 | 0.027 | -0.021 | 0.027 |
| 142.6 | A | 0.1455 0.0702 0.0298 | 0.051 | 0.012 | 0.002 | 0.005 | 0.010 | 0.024 | 0.022 |
| 143.6 | A | -0.1857 -0.0465 0.2218 | 0.082 | 0.005 | 0.116 | -0.024 | -0.097 | 0.020 | 0.068 |
| 147.7 | A | 0.1147 -0.0098 -0.1441 | 0.029 | 0.000 | 0.046 | 0.003 | -0.037 | -0.003 | 0.025 |
| 151.3 | A | -0.0902 -0.1985 0.0143 | 0.017 | 0.084 | 0.000 | -0.006 | -0.003 | 0.038 | 0.034 |
| 154.0 | A | -0.0456 -0.1079 -0.0498 | 0.004 | 0.024 | 0.005 | 0.011 | 0.005 | 0.010 | 0.011 |
| 158.7 | A | -0.0662 -0.0119 0.0675 | 0.008 | 0.000 | 0.009 | -0.002 | -0.009 | 0.002 | 0.006 |
| 166.5 | A | 0.0577 -0.0018 -0.1711 | 0.006 | 0.000 | 0.051 | 0.001 | -0.017 | 0.000 | 0.019 |
| 169.0 | A | -0.0399 0.1021 0.0956 | 0.003 | 0.018 | 0.016 | 0.017 | -0.007 | -0.007 | 0.012 |
| 172.0 | A | 0.1057 -0.0084 -0.0217 | 0.018 | 0.000 | 0.001 | 0.000 | -0.004 | -0.001 | 0.006 |
| 179.9 | A | 0.0126 0.1105 0.1065 | 0.000 | 0.018 | 0.017 | 0.018 | 0.002 | 0.002 | 0.012 |
| 188.6 | A | 0.0088 -0.3814 -0.1427 | 0.000 | 0.199 | 0.028 | 0.075 | -0.002 | -0.005 | 0.076 |
| 202.7 | A | -0.2461 0.2942 -0.2483 | 0.072 | 0.103 | 0.073 | -0.087 | 0.072 | -0.086 | 0.083 |
| 211.7 | A | 0.0225 0.0671 0.0587 | 0.001 | 0.005 | 0.004 | 0.004 | 0.001 | 0.002 | 0.003 |
| 217.2 | A | -0.0037 -0.1515 -0.3129 | 0.000 | 0.024 | 0.101 | 0.049 | 0.001 | 0.001 | 0.042 |
| 223.3 | A | -0.2157 -0.0194 0.1943 | 0.045 | 0.000 | 0.037 | -0.004 | -0.041 | 0.004 | 0.028 |
| 230.4 | A | -0.2586 -0.1237 0.1193 | 0.061 | 0.014 | 0.013 | -0.014 | -0.028 | 0.029 | 0.029 |
| 244.2 | A | 0.3910 0.0066 0.1436 | 0.125 | 0.000 | 0.017 | 0.001 | 0.046 | 0.002 | 0.047 |
| 248.3 | A | -0.0099 -0.1586 0.3877 | 0.000 | 0.020 | 0.119 | -0.049 | -0.003 | 0.001 | 0.046 |
| 258.2 | A | -0.1177 0.2140 -0.0883 | 0.010 | 0.033 | 0.006 | -0.014 | 0.008 | -0.018 | 0.016 |
| 275.6 | A | -0.1389 0.0673 -0.0591 | 0.012 | 0.003 | 0.002 | -0.003 | 0.005 | -0.006 | 0.006 |
| 278.7 | A | -0.1127 0.0044 -0.0518 | 0.008 | 0.000 | 0.002 | 0.000 | 0.004 | 0.000 | 0.003 |
| 282.6 | A | -0.0344 -0.1999 0.0962 | 0.001 | 0.024 | 0.006 | -0.012 | -0.002 | 0.004 | 0.010 |
| 289.6 | A | -0.1663 0.2516 -0.1306 | 0.016 | 0.037 | 0.010 | -0.019 | 0.013 | -0.024 | 0.021 |
| 296.2 | A | 0.0918 -0.1465 -0.0315 | 0.005 | 0.012 | 0.001 | 0.003 | -0.002 | -0.007 | 0.006 |
| 301.1 | A | 0.3031 0.1496 0.2391 | 0.049 | 0.012 | 0.031 | 0.019 | 0.039 | 0.024 | 0.031 |
| 304.0 | A | 0.1022 -0.1087 -0.1291 | 0.006 | 0.006 | 0.009 | 0.007 | -0.007 | -0.006 | 0.007 |
| 306.4 | A | -0.1663 0.1925 0.1684 | 0.014 | 0.019 | 0.015 | 0.017 | -0.015 | -0.017 | 0.016 |
| 312.1 | A | -0.0176 0.0731 -0.1296 | 0.000 | 0.003 | 0.008 | -0.005 | 0.001 | -0.001 | 0.004 |
| 315.1 | A | 0.1429 -0.1055 -0.0455 | 0.010 | 0.005 | 0.001 | 0.002 | -0.003 | -0.007 | 0.006 |
| 319.7 | A | 0.2428 0.1542 -0.2609 | 0.028 | 0.011 | 0.032 | -0.019 | -0.030 | 0.018 | 0.024 |
| 322.5 | A | -0.1239 -0.0190 0.0259 | 0.007 | 0.000 | 0.000 | 0.000 | -0.002 | 0.001 | 0.003 |
| 325.3 | A | -0.0246 -0.1332 -0.0109 | 0.000 | 0.008 | 0.000 | 0.001 | 0.000 | 0.002 | 0.003 |
| 328.6 | A | -0.1187 -0.0434 -0.0364 | 0.006 | 0.001 | 0.001 | 0.001 | 0.002 | 0.002 | 0.003 |
| 331.2 | A | -0.0488 0.0622 -0.0915 | 0.001 | 0.002 | 0.004 | -0.003 | 0.002 | -0.001 | 0.002 |
| 339.5 | A | 0.0262 0.0114 0.0801 | 0.000 | 0.000 | 0.003 | 0.000 | 0.001 | 0.000 | 0.001 |
| 352.0 | A | -0.1900 -0.1016 -0.0145 | 0.014 | 0.004 | 0.000 | 0.001 | 0.001 | 0.008 | 0.006 |
| 361.7 | A | 0.0172 -0.0020 0.0160 | 0.000 | 0.000 | 0.000 | 0.000 | 0.000 | 0.000 | 0.000 |
| 367.5 | A | -0.1115 0.1029 -0.1221 | 0.004 | 0.004 | 0.005 | -0.005 | 0.005 | -0.004 | 0.005 |
| 372.6 | A | 0.2379 -0.1373 -0.1657 | 0.020 | 0.007 | 0.010 | 0.008 | -0.014 | -0.011 | 0.012 |
| 376.5 | A | -0.0423 -0.0659 -0.0217 | 0.001 | 0.001 | 0.000 | 0.000 | 0.000 | 0.001 | 0.001 |
| 381.0 | A | -0.2905 0.2052 0.0115 | 0.028 | 0.014 | 0.000 | 0.001 | -0.001 | -0.020 | 0.014 |
| 383.4 | A | 0.3296 0.4043 0.0116 | 0.036 | 0.054 | 0.000 | 0.002 | 0.001 | 0.044 | 0.030 |
| 390.3 | A | 0.0496 -0.2046 0.1451 | 0.001 | 0.013 | 0.007 | -0.009 | 0.002 | -0.003 | 0.007 |
| 391.8 | A | 0.1399 -0.0592 0.0947 | 0.006 | 0.001 | 0.003 | -0.002 | 0.004 | -0.003 | 0.003 |
| 406.4 | A | 0.0106 -0.0213 -0.4822 | 0.000 | 0.000 | 0.069 | 0.003 | -0.002 | 0.000 | 0.023 |
| 415.7 | A | 0.0746 0.0683 -0.0690 | 0.002 | 0.001 | 0.001 | -0.001 | -0.001 | 0.001 | 0.001 |
| 541.1 | A | -0.1994 0.2833 0.1103 | 0.007 | 0.013 | 0.002 | 0.005 | -0.004 | -0.009 | 0.007 |
| 548.9 | A | 0.3270 0.1489 -0.0403 | 0.017 | 0.004 | 0.000 | -0.001 | -0.002 | 0.008 | 0.007 |
| 564.5 | A | 0.0614 -0.1202 0.3533 | 0.001 | 0.002 | 0.019 | -0.006 | 0.003 | -0.001 | 0.007 |
| 722.3 | A | 0.4043 -0.4918 0.9644 | 0.015 | 0.023 | 0.087 | -0.044 | 0.036 | -0.019 | 0.042 |
| 732.1 | A | 0.0558 -0.0221 0.5220 | 0.000 | 0.000 | 0.025 | -0.001 | 0.003 | 0.000 | 0.008 |
| 733.2 | A | -0.1285 -1.1026 -0.0083 | 0.001 | 0.110 | 0.000 | 0.001 | 0.000 | 0.013 | 0.037 |
| 739.3 | A | -1.0886 0.1727 0.7901 | 0.106 | 0.003 | 0.056 | 0.012 | -0.077 | -0.017 | 0.055 |
| 740.2 | A | -0.4649 -0.7155 -0.6437 | 0.019 | 0.046 | 0.037 | 0.041 | 0.027 | 0.030 | 0.034 |
| 755.4 | A | -0.6530 0.1769 -0.3890 | 0.036 | 0.003 | 0.013 | -0.006 | 0.022 | -0.010 | 0.017 |
| 780.5 | A | 0.2036 0.7367 0.0643 | 0.003 | 0.043 | 0.000 | 0.004 | 0.001 | 0.012 | 0.016 |
| 787.7 | A | 0.6121 0.0899 0.0732 | 0.029 | 0.001 | 0.000 | 0.001 | 0.004 | 0.004 | 0.010 |
| 796.3 | A | -0.3964 -1.1778 -0.3020 | 0.012 | 0.107 | 0.007 | 0.027 | 0.009 | 0.036 | 0.042 |
| 797.8 | A | -0.5115 -0.2817 0.3717 | 0.020 | 0.006 | 0.011 | -0.008 | -0.015 | 0.011 | 0.012 |
| 802.8 | A | -1.1929 0.5211 0.1620 | 0.108 | 0.021 | 0.002 | 0.006 | -0.015 | -0.047 | 0.043 |
| 805.6 | A | -0.1025 -0.2051 -0.2003 | 0.001 | 0.003 | 0.003 | 0.003 | 0.002 | 0.002 | 0.002 |
| 813.6 | A | -0.1733 0.3094 -0.8088 | 0.002 | 0.007 | 0.048 | -0.018 | 0.010 | -0.004 | 0.019 |
| 817.0 | A | -0.2473 -0.0562 0.1657 | 0.004 | 0.000 | 0.002 | -0.001 | -0.003 | 0.001 | 0.002 |
| 821.4 | A | 0.0440 0.0251 -0.3446 | 0.000 | 0.000 | 0.009 | -0.001 | -0.001 | 0.000 | 0.003 |
| 830.0 | A | -0.0226 -0.0414 -0.0302 | 0.000 | 0.000 | 0.000 | 0.000 | 0.000 | 0.000 | 0.000 |
| 830.8 | A | 0.0493 -0.1139 0.3651 | 0.000 | 0.001 | 0.009 | -0.003 | 0.001 | 0.000 | 0.004 |
| 835.3 | A | 0.1817 -0.1165 0.1904 | 0.002 | 0.001 | 0.003 | -0.002 | 0.002 | -0.001 | 0.002 |
| 837.9 | A | -0.0768 0.0457 -0.2870 | 0.000 | 0.000 | 0.006 | -0.001 | 0.002 | 0.000 | 0.002 |
| 848.6 | A | -0.0670 -0.0530 0.8739 | 0.000 | 0.000 | 0.052 | -0.003 | -0.004 | 0.000 | 0.017 |
| 906.0 | A | -0.0040 -0.0265 0.0594 | 0.000 | 0.000 | 0.000 | 0.000 | 0.000 | 0.000 | 0.000 |
| 983.9 | A | -0.0201 -0.7225 -0.4762 | 0.000 | 0.026 | 0.011 | 0.017 | 0.000 | 0.001 | 0.013 |
| 998.4 | A | 0.8239 -0.2454 0.2316 | 0.033 | 0.003 | 0.003 | -0.003 | 0.009 | -0.010 | 0.013 |
| 1013.6 | A | -0.3673 -0.4318 0.6217 | 0.006 | 0.009 | 0.018 | -0.013 | -0.011 | 0.008 | 0.011 |

With ε∞, the static permittivity is:

```
 8.326  -0.154   0.188
-0.154   8.743   0.274
 0.188   0.274  11.080
```

Its principal values are 8.25, 8.78 and 11.12, with a mean of 9.38, of which the lattice gives 69%. It is the value at fixed cell shape, harmonic and at 0 K.

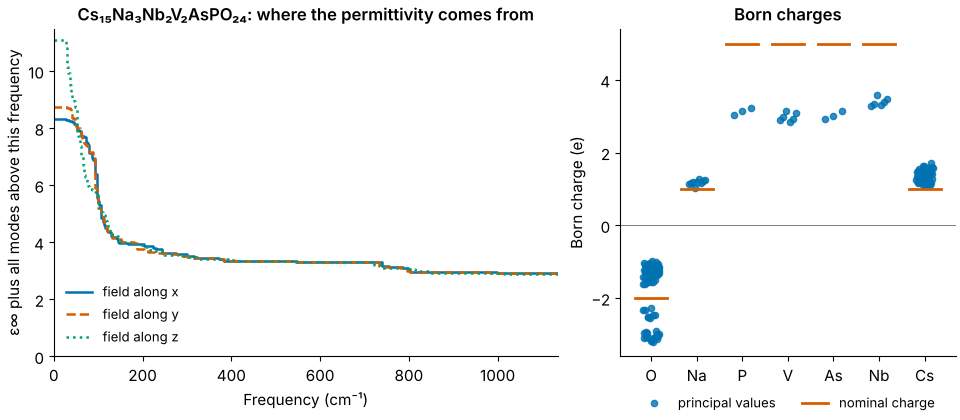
Left: the diagonal entries of the permittivity of ordering F2-38 (P1), as ε∞ plus what each real polar mode adds, summed from the highest mode down, so that they reach the static values at zero frequency. Right: the three principal values of the Born charge of each site, by element.

#### Longitudinal modes

A long longitudinal wave of polarisation carries its own field, which stiffens it. For a wave along the unit vector q, the dynamical matrix gains 4π(e²/4πε₀) (q·p)(q·p)′/(V q·ε∞·q) between any two polar modes. The table has the polar modes' frequencies in cm⁻¹, in order, without that field and for waves along each axis. A row needn't be one mode throughout, since the field mixes them.

| No field | q along x | q along y | q along z |
| --- | --- | --- | --- |
| 28.3 | 28.4 | 28.3 | 28.5 |
| 29.0 | 29.0 | 29.1 | 29.8 |
| 31.6 | 31.7 | 31.6 | 32.0 |
| 34.1 | 34.1 | 34.1 | 34.1 |
| 35.8 | 35.9 | 35.9 | 36.4 |
| 38.4 | 38.4 | 38.6 | 39.0 |
| 40.7 | 40.7 | 40.7 | 40.8 |
| 41.4 | 41.4 | 41.5 | 41.5 |
| 41.6 | 41.6 | 41.9 | 41.8 |
| 44.7 | 44.7 | 44.8 | 44.8 |
| 45.1 | 45.2 | 45.1 | 45.2 |
| 46.7 | 46.7 | 46.7 | 46.9 |
| 47.8 | 47.9 | 47.9 | 48.0 |
| 50.1 | 50.2 | 50.6 | 50.1 |
| 51.2 | 51.3 | 51.2 | 51.3 |
| 52.1 | 52.2 | 52.3 | 52.2 |
| 52.6 | 52.6 | 52.6 | 52.9 |
| 53.1 | 53.3 | 53.1 | 53.6 |
| 54.0 | 54.0 | 54.0 | 55.1 |
| 55.9 | 56.0 | 55.9 | 55.9 |
| 56.7 | 56.7 | 56.7 | 56.9 |
| 57.4 | 57.4 | 57.4 | 57.6 |
| 59.3 | 59.3 | 59.4 | 59.8 |
| 60.7 | 60.7 | 60.8 | 60.7 |
| 61.1 | 61.4 | 61.2 | 61.3 |
| 61.7 | 61.8 | 61.7 | 62.2 |
| 62.4 | 62.6 | 62.8 | 62.8 |
| 64.4 | 64.4 | 64.8 | 64.5 |
| 66.1 | 66.1 | 66.3 | 66.7 |
| 66.8 | 66.8 | 66.8 | 67.2 |
| 68.7 | 68.8 | 69.0 | 69.7 |
| 70.0 | 70.0 | 70.0 | 71.0 |
| 71.1 | 71.1 | 71.2 | 71.3 |
| 71.6 | 71.6 | 71.6 | 71.6 |
| 72.2 | 72.5 | 72.3 | 72.9 |
| 73.1 | 73.2 | 73.1 | 73.1 |
| 74.3 | 74.4 | 74.3 | 74.4 |
| 75.3 | 75.3 | 75.4 | 75.9 |
| 78.0 | 78.1 | 78.2 | 78.4 |
| 78.5 | 78.9 | 78.5 | 78.5 |
| 79.0 | 79.4 | 79.3 | 79.9 |
| 80.2 | 80.3 | 80.3 | 81.4 |
| 84.1 | 84.1 | 84.2 | 84.2 |
| 85.0 | 85.0 | 85.0 | 85.1 |
| 87.1 | 87.5 | 87.1 | 87.1 |
| 89.3 | 89.5 | 89.6 | 89.5 |
| 90.0 | 90.0 | 90.0 | 90.2 |
| 92.9 | 93.9 | 95.2 | 93.1 |
| 96.4 | 98.6 | 98.1 | 96.7 |
| 98.7 | 99.3 | 98.7 | 99.9 |
| 99.9 | 101.3 | 102.7 | 102.3 |
| 102.9 | 103.8 | 104.1 | 103.0 |
| 106.6 | 107.4 | 107.2 | 106.9 |
| 107.4 | 109.3 | 108.3 | 108.3 |
| 110.0 | 110.7 | 110.0 | 110.4 |
| 111.2 | 112.3 | 112.0 | 111.3 |
| 112.6 | 112.7 | 112.8 | 112.8 |
| 113.5 | 114.3 | 114.8 | 113.6 |
| 115.0 | 116.7 | 116.4 | 115.7 |
| 116.9 | 118.0 | 117.7 | 117.8 |
| 119.0 | 119.4 | 119.7 | 119.3 |
| 119.7 | 121.5 | 122.1 | 120.5 |
| 122.2 | 124.3 | 124.7 | 124.3 |
| 126.3 | 126.4 | 126.5 | 127.7 |
| 127.9 | 129.6 | 128.2 | 128.8 |
| 130.2 | 132.2 | 132.1 | 131.1 |
| 132.2 | 135.3 | 137.0 | 135.4 |
| 139.9 | 140.3 | 141.1 | 140.6 |
| 142.6 | 143.0 | 143.1 | 142.6 |
| 143.6 | 146.5 | 144.1 | 146.2 |
| 147.7 | 150.1 | 147.7 | 151.1 |
| 151.3 | 153.2 | 153.1 | 151.6 |
| 154.0 | 154.9 | 156.4 | 154.3 |
| 158.7 | 159.4 | 158.7 | 159.1 |
| 166.5 | 166.7 | 166.5 | 167.8 |
| 169.0 | 169.1 | 169.5 | 170.0 |
| 172.0 | 172.8 | 172.0 | 172.1 |
| 179.9 | 179.9 | 180.3 | 180.5 |
| 188.6 | 188.6 | 193.8 | 189.4 |
| 202.7 | 204.8 | 207.6 | 204.6 |
| 211.7 | 211.7 | 212.1 | 211.8 |
| 217.2 | 217.2 | 218.7 | 219.9 |
| 223.3 | 224.4 | 223.3 | 225.3 |
| 230.4 | 232.4 | 231.2 | 231.1 |
| 244.2 | 248.3 | 244.2 | 244.5 |
| 248.3 | 249.6 | 249.1 | 254.1 |
| 258.2 | 258.9 | 259.8 | 258.9 |
| 275.6 | 276.1 | 275.7 | 275.7 |
| 278.7 | 279.1 | 278.7 | 278.7 |
| 282.6 | 282.6 | 283.5 | 282.9 |
| 289.6 | 290.2 | 291.2 | 290.0 |
| 296.2 | 296.3 | 296.8 | 296.2 |
| 301.1 | 302.9 | 301.7 | 302.2 |
| 304.0 | 304.4 | 304.3 | 304.4 |
| 306.4 | 307.5 | 307.7 | 307.4 |
| 312.1 | 312.1 | 312.3 | 312.6 |
| 315.1 | 315.6 | 315.5 | 315.2 |
| 319.7 | 321.1 | 320.4 | 321.9 |
| 322.5 | 323.4 | 322.5 | 322.6 |
| 325.3 | 325.3 | 325.9 | 325.3 |
| 328.6 | 329.2 | 328.7 | 328.7 |
| 331.2 | 331.3 | 331.4 | 331.5 |
| 339.5 | 339.5 | 339.5 | 339.7 |
| 352.0 | 352.9 | 352.3 | 352.0 |
| 361.7 | 361.7 | 361.7 | 361.7 |
| 367.5 | 367.7 | 367.6 | 367.7 |
| 372.6 | 373.5 | 372.9 | 373.2 |
| 376.5 | 376.6 | 376.6 | 376.5 |
| 381.0 | 381.8 | 381.4 | 381.0 |
| 383.4 | 387.2 | 386.9 | 383.4 |
| 390.3 | 390.4 | 391.5 | 390.6 |
| 391.8 | 392.7 | 392.6 | 392.0 |
| 406.4 | 406.4 | 406.4 | 411.3 |
| 415.7 | 415.9 | 415.9 | 415.9 |
| 541.1 | 541.6 | 542.1 | 541.3 |
| 548.9 | 550.4 | 549.2 | 548.9 |
| 564.5 | 564.5 | 564.7 | 566.0 |
| 722.3 | 723.1 | 723.2 | 726.4 |
| 732.1 | 732.1 | 732.1 | 733.2 |
| 733.2 | 733.2 | 737.3 | 733.5 |
| 739.3 | 740.1 | 739.3 | 739.8 |
| 740.2 | 747.4 | 749.2 | 750.5 |
| 755.4 | 760.9 | 756.0 | 760.0 |
| 780.5 | 780.7 | 783.5 | 780.5 |
| 787.7 | 789.5 | 787.8 | 787.8 |
| 796.3 | 796.6 | 797.7 | 796.7 |
| 797.8 | 798.7 | 801.6 | 799.1 |
| 802.8 | 805.6 | 805.4 | 803.0 |
| 805.6 | 813.3 | 812.3 | 805.9 |
| 813.6 | 816.3 | 817.0 | 816.7 |
| 817.0 | 821.4 | 821.4 | 818.9 |
| 821.4 | 829.7 | 827.3 | 824.0 |
| 830.0 | 830.2 | 830.1 | 830.0 |
| 830.8 | 831.4 | 832.0 | 832.3 |
| 835.3 | 837.1 | 836.2 | 835.7 |
| 837.9 | 839.0 | 838.1 | 838.9 |
| 848.6 | 848.7 | 848.7 | 863.4 |
| 906.0 | 906.0 | 906.0 | 906.1 |
| 983.9 | 983.9 | 988.9 | 986.0 |
| 998.4 | 1004.6 | 999.2 | 998.9 |
| 1013.6 | 1015.9 | 1016.0 | 1018.1 |

The Lyddane–Sachs–Teller relation checks the bookkeeping: the product of the squared frequencies with the field, over that without it, has to equal ε(0)/ε∞ along q. Along x the product is 2.855, and 8.326/2.916 = 2.855. Along y the product is 3.007, and 8.743/2.908 = 3.007. Along z the product is 3.813, and 11.080/2.905 = 3.813.

Over all directions the highest polar vibration reaches 1021 cm⁻¹, against 1014 without the field.

#### Error bars

The response was calculated again on the same structure on a mesh of 4×3×2, to see how much rests on the k-points. That run printed:

```
  ε∞ (high-frequency dielectric tensor):
        2.916871     0.006821    -0.002293
        0.006821     2.907549     0.005995
       -0.002293     0.005995     2.905508
  Born effective charges Z* (e; rows j = field, columns β = displacement):
    site 0:
        -2.29425   -0.19091   -0.05751
        -0.16401   -1.52720    0.05212
        -0.07201    0.09501   -1.53712
    site 1:
        -2.92541    0.12301   -0.21619
         0.07310   -1.18032    0.09353
        -0.27973    0.11265   -1.13973
    site 2:
        -1.32349   -0.02493   -0.50968
        -0.02936   -1.30363   -0.40263
        -0.52081   -0.47246   -2.84160
    site 3:
        -1.53499   -0.18843   -0.06206
        -0.19870   -2.28478    0.06620
        -0.10508    0.06958   -1.53825
    site 4:
        -1.56286   -0.49624    0.47782
        -0.47085   -1.92003    0.70394
         0.48281    0.68284   -1.83794
    site 5:
        -3.05572    0.05923   -0.09269
         0.05832   -1.20383   -0.03785
        -0.11006   -0.03944   -1.26935
    site 6:
        -1.28560    0.45890    0.03882
         0.51458   -2.76914   -0.29590
         0.06626   -0.31777   -1.12466
    site 7:
        -1.43845    0.15849    0.14655
         0.21067   -2.47426   -0.03680
         0.12306   -0.12117   -1.46831
    site 8:
        -1.69552    0.21918    0.44228
         0.21498   -1.68935   -0.48077
         0.39708   -0.42520   -1.91269
    site 9:
        -1.24576   -0.13762   -0.60115
        -0.12051   -1.24542   -0.55600
        -0.49908   -0.49952   -2.75994
    site 10:
        -1.60235   -0.10861   -0.32932
        -0.16607   -1.48857   -0.42960
        -0.40065   -0.30646   -2.22285
    site 11:
        -1.58106    0.01252   -0.21066
         0.00904   -1.53427    0.23946
        -0.29809    0.29839   -2.09212
    site 12:
        -1.35980    0.17024   -0.52590
         0.18058   -1.41906    0.58363
        -0.44526    0.53102   -2.82454
    site 13:
        -1.43348   -0.30379    0.79490
        -0.29233   -1.32538    0.71520
         0.71057    0.66362   -2.44061
    site 14:
        -2.38260    0.23017   -0.01048
         0.27253   -1.50274    0.06160
         0.01473    0.05451   -1.53676
    site 15:
        -3.08441   -0.34031   -0.24218
        -0.36939   -1.28834   -0.16158
        -0.26584   -0.17182   -1.26111
    site 16:
        -3.00842    0.41572    0.08008
         0.41234   -1.25066   -0.03325
         0.11278   -0.03886   -1.13750
    site 17:
        -1.69633   -0.16598    0.39182
        -0.12790   -1.57505    0.33714
         0.40333    0.40579   -2.00793
    site 18:
        -1.15734    0.20144    0.06896
         0.30220   -3.02678    0.06371
         0.04858    0.03698   -1.04682
    site 19:
        -1.50311   -0.36000    0.39234
        -0.33574   -2.01061    0.70125
         0.39008    0.69781   -2.02421
    site 20:
        -1.29169   -0.35950    0.18159
        -0.34892   -3.03519    0.18495
         0.20251    0.20902   -1.25767
    site 21:
        -1.60155   -0.33076   -0.68224
        -0.41535   -1.37838   -0.65912
        -0.71164   -0.53345   -2.24878
    site 22:
        -1.36514    0.50185   -0.02129
         0.49542   -2.83195   -0.26002
         0.02846   -0.35993   -1.32203
    site 23:
        -1.75729    0.40262    0.60722
         0.41405   -1.69567   -0.56321
         0.67024   -0.64190   -2.05674
    site 24:
         1.17737   -0.00833   -0.02684
        -0.00423    1.17844    0.00950
         0.03865    0.03181    1.16043
    site 25:
         1.22491   -0.03864    0.00465
        -0.10032    1.10589   -0.06584
         0.01175   -0.11119    1.17027
    site 26:
         1.22322    0.03096   -0.00088
        -0.02216    1.16841   -0.00617
         0.02063   -0.02456    1.23546
    site 27:
         3.10826    0.08155   -0.04571
         0.01063    3.15280    0.09584
        -0.01898    0.06198    3.12276
    site 28:
         3.09117    0.09770   -0.03784
         0.08356    2.97773    0.01668
         0.02559    0.03907    2.95590
    site 29:
         2.96322    0.11999   -0.02059
         0.09269    2.96232   -0.02455
        -0.04522   -0.09090    2.96344
    site 30:
         3.04774   -0.05941   -0.07247
        -0.06357    3.06479    0.10846
         0.05211    0.00277    2.95842
    site 31:
         3.45055   -0.08786   -0.03663
        -0.08256    3.38580    0.05360
        -0.12806    0.12092    3.38170
    site 32:
         3.47783    0.03333   -0.01030
         0.00195    3.31305   -0.04113
         0.02763    0.05734    3.38996
    site 33:
         1.25558    0.02297    0.00588
         0.00086    1.32881    0.01382
         0.03567   -0.06086    1.45048
    site 34:
         1.17105   -0.05969   -0.01593
        -0.03272    1.37525   -0.02043
        -0.02230   -0.03382    1.50234
    site 35:
         1.30373   -0.02643   -0.07752
         0.00589    1.20568   -0.02145
        -0.07515    0.00416    1.53612
    site 36:
         1.26809   -0.09883   -0.03788
        -0.07361    1.29380   -0.04370
        -0.03972   -0.02582    1.39785
    site 37:
         1.22164    0.00420    0.01393
         0.01038    1.30755    0.05664
         0.02017    0.04869    1.45677
    site 38:
         1.47236    0.07179    0.04413
         0.10602    1.58605   -0.01688
        -0.01620   -0.04309    1.27052
    site 39:
         1.58026   -0.09697    0.01547
        -0.07389    1.51050   -0.00383
        -0.00120    0.08015    1.12188
    site 40:
         1.57305   -0.07109    0.04886
        -0.02826    1.32735    0.00032
         0.02727    0.05961    1.32152
    site 41:
         1.30225    0.13989    0.07533
         0.12327    1.29865   -0.09509
         0.08249   -0.11345    1.45356
    site 42:
         1.14434   -0.00469    0.01161
        -0.02488    1.37508   -0.04947
        -0.01357   -0.03617    1.50858
    site 43:
         1.28158   -0.08226   -0.02970
        -0.09431    1.29612    0.08309
        -0.04575    0.03447    1.40666
    site 44:
         1.15543    0.00168    0.07746
        -0.00726    1.23497    0.00089
         0.09125    0.01857    1.57042
    site 45:
         1.69112    0.11003   -0.00659
         0.07689    1.46959   -0.06644
         0.04032   -0.00657    1.10337
    site 46:
         1.58203   -0.04636    0.01176
        -0.04256    1.47356    0.07885
        -0.04173    0.08464    1.19061
    site 47:
         1.41983    0.02020    0.04877
         0.01952    1.56837    0.05129
         0.03213   -0.02699    1.28026
  Z* charge neutrality: 7.291e-4 e pre-enforcement
```

Its mean ε∞ is 2.9100, and its Born charges differ from the first run's by at most 0.001 e.

The response was calculated again on the same structure in HSE06, from a mesh of 2×2×1, to see how much rests on the functional. That run printed:

```
  ε∞ (high-frequency dielectric tensor):
        2.831261     0.005664    -0.004903
        0.005664     2.827939     0.004955
       -0.004903     0.004955     2.818496
  Born effective charges Z* (e; rows j = field, columns β = displacement):
    site 0:
        -2.27525   -0.18399   -0.05659
        -0.15571   -1.54410    0.05340
        -0.07078    0.09457   -1.55728
    site 1:
        -3.01309    0.12662   -0.22433
         0.07290   -1.19952    0.09258
        -0.29087    0.11094   -1.15777
    site 2:
        -1.35763   -0.03034   -0.51767
        -0.03416   -1.33764   -0.41100
        -0.52954   -0.47925   -2.88591
    site 3:
        -1.55319   -0.17913   -0.06371
        -0.19110   -2.26430    0.06511
        -0.10382    0.07034   -1.55769
    site 4:
        -1.59765   -0.51788    0.49882
        -0.49355   -1.97065    0.73687
         0.50128    0.71163   -1.88309
    site 5:
        -3.10235    0.05788   -0.09047
         0.05701   -1.23137   -0.03679
        -0.10941   -0.03906   -1.29714
    site 6:
        -1.31543    0.47756    0.04587
         0.53589   -2.85223   -0.31189
         0.07186   -0.33064   -1.14922
    site 7:
        -1.45305    0.15562    0.14436
         0.20585   -2.46434   -0.03826
         0.11968   -0.12086   -1.48336
    site 8:
        -1.71117    0.21080    0.42894
         0.20682   -1.70393   -0.46631
         0.38341   -0.41024   -1.90858
    site 9:
        -1.27023   -0.14172   -0.62046
        -0.12534   -1.27239   -0.57304
        -0.51272   -0.51125   -2.84287
    site 10:
        -1.61921   -0.10481   -0.32177
        -0.16190   -1.50813   -0.42111
        -0.39400   -0.30182   -2.22007
    site 11:
        -1.60379    0.01014   -0.20191
         0.00677   -1.55517    0.22948
        -0.28854    0.28838   -2.08238
    site 12:
        -1.38885    0.16984   -0.52991
         0.18022   -1.44980    0.59082
        -0.44847    0.53498   -2.87402
    site 13:
        -1.46805   -0.31375    0.82175
        -0.30111   -1.35623    0.73848
         0.73061    0.68328   -2.51325
    site 14:
        -2.37837    0.22894   -0.00839
         0.26748   -1.51318    0.06122
         0.01590    0.05460   -1.54739
    site 15:
        -3.12564   -0.34316   -0.25016
        -0.37016   -1.31653   -0.15962
        -0.27212   -0.17112   -1.29182
    site 16:
        -3.09872    0.42986    0.08559
         0.42357   -1.27326   -0.03321
         0.12167   -0.04019   -1.15567
    site 17:
        -1.71180   -0.16248    0.38742
        -0.12613   -1.58975    0.33329
         0.39762    0.40050   -2.01119
    site 18:
        -1.18084    0.20676    0.06722
         0.30936   -3.11199    0.06452
         0.04604    0.04210   -1.06630
    site 19:
        -1.53090   -0.36326    0.39700
        -0.34266   -2.04469    0.71620
         0.39748    0.70930   -2.05978
    site 20:
        -1.31854   -0.36145    0.17793
        -0.35254   -3.07948    0.18991
         0.20066    0.21401   -1.28693
    site 21:
        -1.64659   -0.34552   -0.71310
        -0.42841   -1.41446   -0.68062
        -0.73907   -0.55245   -2.30698
    site 22:
        -1.39924    0.51137   -0.01668
         0.50509   -2.88002   -0.26660
         0.03023   -0.36410   -1.35370
    site 23:
        -1.79353    0.41149    0.61987
         0.42160   -1.73054   -0.57428
         0.67648   -0.64653   -2.09423
    site 24:
         1.18829   -0.00878   -0.02851
        -0.00498    1.19103    0.00873
         0.03829    0.03285    1.16755
    site 25:
         1.23864   -0.03958    0.00545
        -0.10304    1.11689   -0.06513
         0.01152   -0.11227    1.18078
    site 26:
         1.23670    0.03104    0.00082
        -0.02304    1.17849   -0.00693
         0.02444   -0.02584    1.24875
    site 27:
         3.13722    0.07767   -0.05148
         0.01492    3.17282    0.09137
        -0.02178    0.06429    3.13881
    site 28:
         3.26684    0.10123   -0.04294
         0.08740    3.13758    0.01277
         0.01861    0.03354    3.11172
    site 29:
         3.12579    0.12320   -0.01263
         0.10012    3.12630   -0.02149
        -0.03904   -0.09079    3.12355
    site 30:
         3.07210   -0.06600   -0.07004
        -0.07095    3.08399    0.10702
         0.05284    0.00021    2.97145
    site 31:
         3.57774   -0.08877   -0.03379
        -0.08410    3.51333    0.04816
        -0.11972    0.11460    3.51140
    site 32:
         3.60235    0.02965   -0.00605
         0.00418    3.44199   -0.04031
         0.02777    0.05737    3.51803
    site 33:
         1.25702    0.02834    0.00407
         0.00674    1.32996    0.01282
         0.03451   -0.06143    1.45058
    site 34:
         1.17528   -0.05974   -0.01788
        -0.03353    1.37645   -0.02002
        -0.02215   -0.03398    1.50266
    site 35:
         1.30586   -0.02660   -0.07689
         0.00636    1.21033   -0.02006
        -0.07394    0.00496    1.53613
    site 36:
         1.27169   -0.09828   -0.03732
        -0.07519    1.30065   -0.04480
        -0.04110   -0.02627    1.40366
    site 37:
         1.22488    0.00745    0.01008
         0.01076    1.31059    0.05654
         0.01849    0.04750    1.45825
    site 38:
         1.47303    0.07356    0.04418
         0.10548    1.58604   -0.01525
        -0.01672   -0.04379    1.27290
    site 39:
         1.58646   -0.09653    0.01576
        -0.07279    1.51658   -0.00356
        -0.00126    0.07915    1.12189
    site 40:
         1.57601   -0.06966    0.04532
        -0.02875    1.33077    0.00120
         0.02710    0.05860    1.32505
    site 41:
         1.30415    0.13871    0.07532
         0.12238    1.30110   -0.09464
         0.08239   -0.11251    1.45937
    site 42:
         1.14948   -0.00522    0.01207
        -0.02580    1.37872   -0.04950
        -0.01254   -0.03686    1.50969
    site 43:
         1.28741   -0.08325   -0.02720
        -0.09320    1.29957    0.08353
        -0.04311    0.03512    1.41187
    site 44:
         1.16104    0.00183    0.07764
        -0.00679    1.24232    0.00158
         0.09087    0.01802    1.57808
    site 45:
         1.68885    0.10859   -0.00629
         0.07814    1.47090   -0.06643
         0.04091   -0.00656    1.10854
    site 46:
         1.58612   -0.04591    0.01166
        -0.04320    1.47858    0.07590
        -0.04160    0.08372    1.19364
    site 47:
         1.42016    0.01767    0.04904
         0.01908    1.56870    0.04936
         0.03165   -0.02673    1.28225
  Z* charge neutrality: 9.207e-6 e pre-enforcement
```

Its mean ε∞ is 2.8259, and its Born charges differ from the first run's by at most 0.176 e.

The mean of ε∞ is 2.91 ± 0.01. None of the tests changes it in these digits. With the field's response in HSE06 instead it is 2.83, which the error bar leaves out.

The mean static permittivity is 9.38 ± 0.08. Worked out again, it changes by 0.070 with every frequency raised by 0.16%, as the tests moved the first frozen mode, with its noise added in quadrature. With the field's response in HSE06 instead it is 9.38, which the error bar leaves out.

The error bars are numerical, and rounded up. They leave out the functional's own error, which is usually the larger, and all effects of temperature.

Weighted over these orderings, which stand for 100% of the polymorph, the mean of ε∞ is 2.91 ± 0.02, with a spread among them of 0.00, and that of the static permittivity is 8.7 ± 0.3, with a spread among them of 0.4.

```
Our DFT code, r²SCAN, ε∞ and the Born charges: 48 atoms (P1 at rest), 3×2×2 k-points, 500 eV, 95 s on one NVIDIA GB200 GPU
Our DFT code, HSE06, ε∞ and the Born charges: 48 atoms (P1 at rest), 2×2×1 k-points, 500 eV, 62 s on one NVIDIA GB200 GPU
Our DFT code, r²SCAN, ε∞ and the Born charges: 48 atoms (P1 at rest), 3×2×2 k-points, 500 eV, 100 s on one NVIDIA GB200 GPU
Our DFT code, HSE06, ε∞ and the Born charges: 48 atoms (P1 at rest), 2×2×1 k-points, 500 eV, 62 s on one NVIDIA GB200 GPU
Our DFT code, r²SCAN, ε∞ and the Born charges: 48 atoms (P1 at rest), 3×3×2 k-points, 500 eV, 69 s on one NVIDIA GB200 GPU
Our DFT code, HSE06, ε∞ and the Born charges: 48 atoms (P1 at rest), 2×2×1 k-points, 500 eV, 62 s on one NVIDIA GB200 GPU
Our DFT code, r²SCAN, ε∞ and the Born charges on the finer mesh: 48 atoms (P1 at rest), 4×3×2 k-points, 500 eV, 94 s on one NVIDIA GB200 GPU
```

### Limits

The static value is harmonic, at 0 K and fixed cell shape, and leaves out any conduction by ions or electrons.

## Infrared spectrum and reflectivity: polymorph F2 of Cs15Na3Nb2V2AsPO24

Polymorph F2 of Cs15Na3Nb2V2AsPO24 has several orderings, and each that is calculated stands for those nearest to it. At 300 K, ordering F2-1 (P1) stands for 44%, ordering F2-16 (P1) stands for 30% and ordering F2-38 (P1) stands for 25% of the polymorph.

### Ordering F2-1 (P1)

#### The lines

A vibration absorbs infrared light if it moves charge. Its dipole p is the sum over the atoms of the Born charge times the mass-weighted eigenvector over the root of the mass. The modes are from r²SCAN+rVV10 and the Born charges from r²SCAN, both in our DFT code. A line's strength, averaged over directions, is 974.88 |p|² in km/mol of cells, with p in e/√amu. For the strongest, at 726 cm⁻¹ (A), that is 974.88 × 1.82749 = 1781.6 km/mol, and the cell holds one formula unit.

| cm⁻¹ | µm | Symmetry | Strength (km/mol per formula unit) | Share of all (%) | Share along x, y, z (%) | Kinetic energy and motion |
| --- | --- | --- | --- | --- | --- | --- |
| 27.7 | 361.3 | A | 0.182 | 0.0 | 18 1 82 | Cs 76%, O 20% |
| 34.3 | 291.8 | A | 1.87 | 0.0 | 9 55 36 | Cs 81% |
| 38.0 | 263.3 | A | 11.2 | 0.1 | 2 2 96 | Cs 79% |
| 39.5 | 253.2 | A | 3.78 | 0.0 | 11 53 36 | Cs 83% |
| 40.8 | 245.3 | A | 2.90 | 0.0 | 19 24 57 | Cs 80%, O 16% |
| 41.8 | 239.1 | A | 1.64 | 0.0 | 48 21 31 | Cs 82% |
| 44.2 | 226.4 | A | 4.54 | 0.0 | 3 33 64 | Cs 83% |
| 45.6 | 219.1 | A | 5.80 | 0.0 | 0 2 98 | Cs 88% |
| 45.9 | 218.0 | A | 1.01 | 0.0 | 46 19 36 | Cs 93% |
| 47.2 | 211.8 | A | 0.803 | 0.0 | 25 48 27 | Cs 91% |
| 48.8 | 204.9 | A | 4.09 | 0.0 | 13 20 67 | Cs 89% |
| 49.8 | 200.7 | A | 11.7 | 0.1 | 0 60 40 | Cs 88% |
| 50.5 | 197.9 | A | 10.9 | 0.1 | 8 38 54 | Cs 79% |
| 52.3 | 191.3 | A | 0.651 | 0.0 | 99 0 1 | Cs 84% |
| 53.3 | 187.7 | A | 18.3 | 0.1 | 2 1 97 | Cs 75%, O 19% |
| 55.3 | 180.7 | A | 5.25 | 0.0 | 2 14 84 | Cs 87% |
| 56.0 | 178.6 | A | 0.349 | 0.0 | 12 5 82 | Cs 90% |
| 56.6 | 176.8 | A | 1.75 | 0.0 | 51 49 0 | Cs 80%, O 17% |
| 58.0 | 172.3 | A | 9.90 | 0.0 | 1 72 27 | Cs 70%, O 21% |
| 59.1 | 169.3 | A | 13.0 | 0.1 | 52 0 48 | Cs 81% |
| 60.3 | 165.8 | A | 4.02 | 0.0 | 2 0 98 | Cs 89% |
| 60.9 | 164.3 | A | 3.16 | 0.0 | 61 18 21 | Cs 77% |
| 62.6 | 159.7 | A | 5.23 | 0.0 | 99 1 0 | Cs 87% |
| 63.3 | 158.0 | A | 0.599 | 0.0 | 97 2 1 | Cs 81% |
| 63.8 | 156.7 | A | 12.9 | 0.1 | 34 1 64 | Cs 89% |
| 64.8 | 154.4 | A | 7.91 | 0.0 | 47 24 29 | Cs 90% |
| 65.1 | 153.6 | A | 2.88 | 0.0 | 54 17 29 | Cs 75%, O 18% |
| 66.1 | 151.3 | A | 8.97 | 0.0 | 50 39 11 | Cs 82% |
| 66.8 | 149.7 | A | 14.4 | 0.1 | 6 14 80 | Cs 88% |
| 67.6 | 148.0 | A | 4.02 | 0.0 | 8 4 88 | Cs 88% |
| 69.3 | 144.2 | A | 40.3 | 0.2 | 12 19 69 | Cs 81% |
| 70.6 | 141.6 | A | 8.05 | 0.0 | 11 28 61 | Cs 76% |
| 71.8 | 139.4 | A | 4.94 | 0.0 | 65 21 14 | Cs 80%, O 15% |
| 72.8 | 137.3 | A | 7.66 | 0.0 | 9 18 73 | Cs 82% |
| 74.1 | 134.9 | A | 6.16 | 0.0 | 78 2 20 | Cs 80% |
| 75.3 | 132.9 | A | 0.549 | 0.0 | 27 67 6 | Cs 84% |
| 76.8 | 130.2 | A | 28.5 | 0.1 | 62 11 27 | Cs 62%, O 28% |
| 78.1 | 128.0 | A | 12.5 | 0.1 | 10 90 0 | Cs 79% |
| 78.7 | 127.0 | A | 34.2 | 0.2 | 18 8 74 | Cs 85% |
| 80.2 | 124.7 | A | 22.0 | 0.1 | 20 14 66 | Cs 79%, O 16% |
| 81.2 | 123.1 | A | 23.4 | 0.1 | 30 69 1 | Cs 75%, O 18% |
| 85.1 | 117.6 | A | 14.5 | 0.1 | 14 1 84 | Cs 83% |
| 87.6 | 114.2 | A | 5.43 | 0.0 | 73 6 21 | Cs 85% |
| 88.5 | 112.9 | A | 47.7 | 0.2 | 3 96 0 | Cs 76%, O 16% |
| 92.5 | 108.1 | A | 90.3 | 0.4 | 4 8 88 | Cs 41%, O 33%, Nb 16% |
| 93.5 | 106.9 | A | 157 | 0.7 | 11 77 12 | Cs 40%, O 36%, Nb 16% |
| 95.2 | 105.1 | A | 109 | 0.5 | 55 25 21 | Cs 56%, O 33% |
| 97.8 | 102.2 | A | 153 | 0.7 | 95 3 1 | O 53%, Cs 25% |
| 102.0 | 98.1 | A | 84.2 | 0.4 | 17 67 16 | O 42%, Cs 37% |
| 102.8 | 97.3 | A | 83.3 | 0.4 | 83 15 2 | O 48%, Cs 40% |
| 105.0 | 95.3 | A | 55.3 | 0.3 | 68 1 31 | O 65%, Cs 18% |
| 107.3 | 93.2 | A | 204 | 1.0 | 13 67 20 | O 47%, Cs 30%, Nb 17% |
| 109.6 | 91.2 | A | 33.7 | 0.2 | 1 60 39 | O 40%, Cs 32% |
| 111.3 | 89.9 | A | 34.0 | 0.2 | 37 49 14 | O 46%, Cs 30% |
| 112.7 | 88.7 | A | 122 | 0.6 | 48 33 19 | O 56%, Cs 21% |
| 114.9 | 87.0 | A | 19.5 | 0.1 | 0 17 82 | O 54%, Cs 27% |
| 115.5 | 86.6 | A | 15.5 | 0.1 | 37 9 54 | O 52%, Nb 18%, Cs 18% |
| 116.5 | 85.8 | A | 114 | 0.5 | 95 4 1 | O 46%, Cs 26%, Nb 21% |
| 122.3 | 81.8 | A | 11.1 | 0.1 | 52 0 48 | O 66%, Cs 17% |
| 124.5 | 80.3 | A | 32.0 | 0.2 | 92 5 3 | O 62% |
| 125.3 | 79.8 | A | 120 | 0.6 | 11 30 59 | O 54%, Cs 24% |
| 125.5 | 79.7 | A | 47.5 | 0.2 | 11 6 83 | O 56%, As 17%, Cs 16% |
| 127.9 | 78.2 | A | 7.77 | 0.0 | 2 0 98 | O 59% |
| 129.9 | 77.0 | A | 135 | 0.6 | 2 15 83 | O 54%, Cs 17% |
| 134.1 | 74.6 | A | 43.3 | 0.2 | 28 7 65 | O 71% |
| 134.9 | 74.1 | A | 26.9 | 0.1 | 77 11 12 | O 73% |
| 138.3 | 72.3 | A | 33.4 | 0.2 | 2 27 71 | O 73% |
| 139.6 | 71.6 | A | 58.9 | 0.3 | 7 2 91 | O 67% |
| 142.4 | 70.2 | A | 74.0 | 0.4 | 37 61 2 | O 73% |
| 144.3 | 69.3 | A | 18.5 | 0.1 | 56 0 44 | O 73% |
| 145.8 | 68.6 | A | 8.20 | 0.0 | 2 96 2 | O 68% |
| 147.9 | 67.6 | A | 21.7 | 0.1 | 5 93 1 | O 73% |
| 151.3 | 66.1 | A | 82.8 | 0.4 | 43 53 4 | O 70% |
| 157.3 | 63.6 | A | 5.32 | 0.0 | 35 5 60 | O 80% |
| 159.6 | 62.7 | A | 7.35 | 0.0 | 34 53 13 | O 76% |
| 167.7 | 59.6 | A | 18.6 | 0.1 | 5 93 2 | O 65% |
| 174.1 | 57.4 | A | 11.6 | 0.1 | 12 57 31 | O 76% |
| 179.7 | 55.6 | A | 34.5 | 0.2 | 11 35 54 | O 57%, Na 34% |
| 184.6 | 54.2 | A | 218 | 1.0 | 7 91 1 | Na 79%, O 15% |
| 191.0 | 52.4 | A | 142 | 0.7 | 9 0 91 | O 47%, Na 41% |
| 200.4 | 49.9 | A | 148 | 0.7 | 41 29 30 | Na 78% |
| 203.1 | 49.2 | A | 63.1 | 0.3 | 52 44 4 | Na 79%, O 18% |
| 208.8 | 47.9 | A | 45.5 | 0.2 | 58 40 1 | Na 89% |
| 221.6 | 45.1 | A | 15.2 | 0.1 | 2 8 90 | Na 82% |
| 228.4 | 43.8 | A | 98.8 | 0.5 | 49 7 45 | Na 81% |
| 239.4 | 41.8 | A | 216 | 1.0 | 36 6 58 | Na 73%, O 19% |
| 252.9 | 39.5 | A | 168 | 0.8 | 43 57 0 | Na 71%, O 25% |
| 278.6 | 35.9 | A | 31.5 | 0.1 | 18 79 2 | O 92% |
| 282.2 | 35.4 | A | 5.57 | 0.0 | 1 2 97 | O 95% |
| 284.7 | 35.1 | A | 6.40 | 0.0 | 5 66 29 | O 94% |
| 290.9 | 34.4 | A | 61.3 | 0.3 | 27 68 6 | O 84% |
| 293.4 | 34.1 | A | 178 | 0.8 | 58 12 30 | O 82%, Nb 15% |
| 295.7 | 33.8 | A | 52.1 | 0.2 | 82 10 8 | O 88% |
| 301.3 | 33.2 | A | 8.69 | 0.0 | 0 12 87 | O 92% |
| 302.4 | 33.1 | A | 21.1 | 0.1 | 53 21 26 | O 90% |
| 306.3 | 32.7 | A | 112 | 0.5 | 27 52 21 | O 83% |
| 314.1 | 31.8 | A | 37.1 | 0.2 | 11 89 0 | O 84% |
| 318.8 | 31.4 | A | 36.9 | 0.2 | 30 25 45 | O 95% |
| 320.0 | 31.3 | A | 97.7 | 0.5 | 18 2 79 | O 82% |
| 329.2 | 30.4 | A | 35.1 | 0.2 | 97 3 0 | O 97% |
| 334.5 | 29.9 | A | 10.7 | 0.1 | 74 26 0 | O 98% |
| 335.2 | 29.8 | A | 9.21 | 0.0 | 2 96 2 | O 94% |
| 343.5 | 29.1 | A | 5.93 | 0.0 | 92 6 2 | O 96% |
| 355.6 | 28.1 | A | 3.18 | 0.0 | 18 64 18 | O 79%, V 20% |
| 364.7 | 27.4 | A | 76.5 | 0.4 | 78 19 3 | O 78%, V 21% |
| 366.9 | 27.3 | A | 56.4 | 0.3 | 11 83 6 | O 81%, V 19% |
| 371.5 | 26.9 | A | 40.3 | 0.2 | 79 0 21 | O 77%, V 21% |
| 379.0 | 26.4 | A | 102 | 0.5 | 0 89 11 | O 79% |
| 382.9 | 26.1 | A | 131 | 0.6 | 51 1 48 | O 79% |
| 384.5 | 26.0 | A | 116 | 0.5 | 24 68 9 | O 81% |
| 387.8 | 25.8 | A | 141 | 0.7 | 79 21 0 | O 79% |
| 395.0 | 25.3 | A | 14.2 | 0.1 | 67 8 25 | O 98% |
| 410.0 | 24.4 | A | 237 | 1.1 | 6 3 91 | O 79%, As 19% |
| 416.8 | 24.0 | A | 12.3 | 0.1 | 20 5 75 | O 98% |
| 544.7 | 18.4 | A | 137 | 0.7 | 30 42 28 | O 78%, P 22% |
| 549.6 | 18.2 | A | 135 | 0.6 | 58 8 34 | O 78%, P 22% |
| 558.5 | 17.9 | A | 126 | 0.6 | 23 65 12 | O 78%, P 22% |
| 722.3 | 13.8 | A | 585 | 2.8 | 12 67 21 | O 79%, Nb 21% |
| 725.3 | 13.8 | A | 1149 | 5.5 | 6 14 80 | O 78%, Nb 21% |
| 725.8 | 13.8 | A | 1782 | 8.5 | 36 0 64 | O 79%, Nb 20% |
| 733.9 | 13.6 | A | 1112 | 5.3 | 36 62 1 | O 79%, Nb 20% |
| 740.5 | 13.5 | A | 1717 | 8.2 | 37 43 20 | O 79%, Nb 19% |
| 743.5 | 13.4 | A | 159 | 0.8 | 27 11 62 | O 79%, Nb 20% |
| 771.6 | 13.0 | A | 632 | 3.0 | 0 100 0 | O 79%, As 17% |
| 788.9 | 12.7 | A | 262 | 1.2 | 87 0 13 | O 83%, As 15% |
| 792.3 | 12.6 | A | 763 | 3.6 | 3 80 17 | O 80% |
| 801.4 | 12.5 | A | 733 | 3.5 | 34 44 23 | O 79%, V 16% |
| 803.6 | 12.4 | A | 922 | 4.4 | 62 31 7 | O 65%, V 33% |
| 806.1 | 12.4 | A | 994 | 4.7 | 5 25 70 | O 72%, V 20% |
| 809.4 | 12.4 | A | 1453 | 6.9 | 81 7 11 | O 69%, V 26% |
| 820.5 | 12.2 | A | 73.6 | 0.3 | 38 5 57 | O 70%, V 29% |
| 822.6 | 12.2 | A | 103 | 0.5 | 0 34 65 | O 74%, V 26% |
| 826.0 | 12.1 | A | 50.5 | 0.2 | 20 0 79 | O 93% |
| 829.4 | 12.1 | A | 7.04 | 0.0 | 1 78 21 | O 96% |
| 832.9 | 12.0 | A | 25.3 | 0.1 | 5 13 82 | O 94% |
| 834.7 | 12.0 | A | 61.6 | 0.3 | 7 2 91 | O 94% |
| 846.0 | 11.8 | A | 355 | 1.7 | 3 0 97 | O 78%, V 20% |
| 902.3 | 11.1 | A | 2.48 | 0.0 | 18 20 63 | O 100%; stretches P–O |
| 984.4 | 10.2 | A | 769 | 3.7 | 0 11 88 | O 55%, P 45%; stretches P–O |
| 998.7 | 10.0 | A | 859 | 4.1 | 62 38 0 | O 54%, P 46%; stretches P–O |
| 1000.1 | 10.0 | A | 838 | 4.0 | 38 56 6 | O 55%, P 45%; stretches P–O |

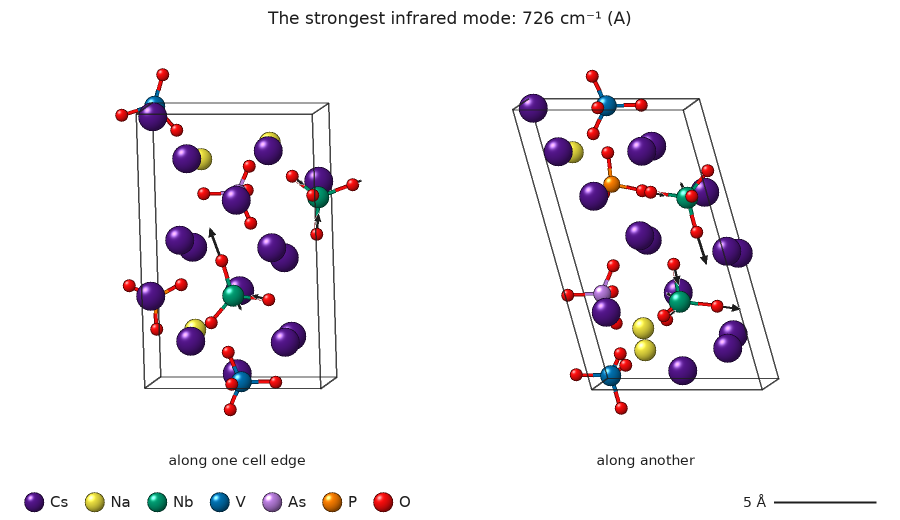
The strongest infrared mode of ordering F2-1 (P1), at 726 cm⁻¹ (A). Its kinetic energy and motion: O 79%, Nb 20%. The arrows give the atoms' displacements, much enlarged and seen along two edges of the cell. Those under 15% of the largest are left out.

#### The spectrum

A line's oscillator tensor is S(αβ) = 4π(e²/4πε₀) p(α) p(β)/V, with e²/4πε₀ = 14.400 eV Å and V = 1008.49 Å³, times 521.47² to put it in cm⁻². With ε∞, from the permittivity's run, in the last row:

| cm⁻¹ | S xx | yy | zz | yz | xz | xy |
| --- | --- | --- | --- | --- | --- | --- |
| 27.7 | 2 | 0 | 7 | -1 | -3 | 0 |
| 34.3 | 9 | 51 | 34 | -42 | 17 | -21 |
| 38.0 | 9 | 13 | 536 | 83 | -69 | -11 |
| 39.5 | 21 | 100 | 69 | -83 | 38 | -45 |
| 40.8 | 27 | 35 | 83 | 54 | 47 | 31 |
| 41.8 | 39 | 18 | 25 | 21 | -32 | -26 |
| 44.2 | 6 | 76 | 145 | 105 | 30 | 22 |
| 45.6 | 0 | 5 | 285 | 39 | 10 | 1 |
| 45.9 | 23 | 9 | 18 | 13 | -20 | -15 |
| 47.2 | 10 | 19 | 11 | -14 | -11 | 14 |
| 48.8 | 26 | 41 | 138 | 75 | -60 | -33 |
| 49.8 | 1 | 349 | 235 | -287 | 14 | -17 |
| 50.5 | 43 | 208 | 294 | 248 | 112 | 94 |
| 52.3 | 32 | 0 | 0 | 0 | 2 | 1 |
| 53.3 | 21 | 6 | 891 | 71 | -136 | -11 |
| 55.3 | 4 | 37 | 222 | -90 | 30 | -12 |
| 56.0 | 2 | 1 | 14 | 4 | 6 | 1 |
| 56.6 | 44 | 43 | 0 | 1 | 1 | 44 |
| 58.0 | 4 | 357 | 135 | 219 | 22 | 35 |
| 59.1 | 338 | 2 | 310 | -27 | 324 | -28 |
| 60.3 | 4 | 1 | 196 | -13 | 28 | -2 |
| 60.9 | 97 | 28 | 32 | 30 | -56 | -53 |
| 62.6 | 258 | 3 | 1 | -1 | 14 | -28 |
| 63.3 | 29 | 1 | 0 | 0 | 3 | -4 |
| 63.8 | 222 | 9 | 417 | 60 | 304 | 44 |
| 64.8 | 186 | 96 | 113 | -104 | -145 | 134 |
| 65.1 | 78 | 24 | 42 | -32 | -57 | 43 |
| 66.1 | 225 | 176 | 48 | -92 | -104 | 199 |
| 66.8 | 41 | 102 | 576 | 243 | 154 | 65 |
| 67.6 | 16 | 7 | 178 | -36 | -54 | 11 |
| 69.3 | 241 | 384 | 1390 | -731 | 579 | -304 |
| 70.6 | 43 | 114 | 245 | -167 | -103 | 70 |
| 71.8 | 160 | 51 | 36 | 43 | 76 | 91 |
| 72.8 | 35 | 70 | 278 | -140 | 99 | -50 |
| 74.1 | 242 | 6 | 61 | 19 | 121 | 37 |
| 75.3 | 8 | 18 | 2 | -5 | 3 | -12 |
| 76.8 | 884 | 161 | 382 | -248 | 582 | -377 |
| 78.1 | 61 | 565 | 0 | 0 | 0 | 185 |
| 78.7 | 300 | 138 | 1271 | 419 | -618 | -203 |
| 80.2 | 217 | 152 | 729 | -334 | -398 | 182 |
| 81.2 | 350 | 814 | 9 | -87 | 57 | -534 |
| 85.1 | 104 | 10 | 609 | 77 | 252 | 32 |
| 87.6 | 198 | 16 | 57 | 31 | -106 | -57 |
| 88.5 | 80 | 2296 | 12 | 165 | -31 | -429 |
| 92.5 | 164 | 369 | 3987 | -1213 | 807 | -246 |
| 93.5 | 885 | 6015 | 957 | -2399 | 920 | -2307 |
| 95.2 | 2973 | 1350 | 1116 | 1227 | -1821 | -2003 |
| 97.8 | 7318 | 261 | 98 | 160 | 849 | 1382 |
| 102.0 | 711 | 2827 | 678 | -1384 | -694 | 1417 |
| 102.8 | 3469 | 636 | 66 | -204 | -477 | 1485 |
| 105.0 | 1869 | 27 | 871 | 153 | 1276 | 223 |
| 107.3 | 1321 | 6805 | 2068 | 3752 | 1653 | 2998 |
| 109.6 | 9 | 1017 | 662 | 820 | -77 | -95 |
| 111.3 | 630 | 834 | 239 | 446 | 388 | 725 |
| 112.7 | 2946 | 2035 | 1141 | 1524 | -1833 | -2449 |
| 114.9 | 1 | 170 | 804 | -370 | 23 | -10 |
| 115.5 | 287 | 73 | 417 | 175 | -346 | -145 |
| 116.5 | 5417 | 256 | 31 | 89 | -409 | -1177 |
| 122.3 | 289 | 0 | 265 | 0 | 277 | 0 |
| 124.5 | 1472 | 79 | 52 | 64 | 276 | 340 |
| 125.3 | 661 | 1779 | 3557 | -2516 | 1534 | -1085 |
| 125.5 | 264 | 146 | 1966 | -536 | -721 | 197 |
| 127.9 | 8 | 1 | 380 | -16 | -56 | 2 |
| 129.9 | 165 | 987 | 5589 | 2349 | -961 | -404 |
| 134.1 | 602 | 161 | 1404 | 475 | 920 | 311 |
| 134.9 | 1039 | 150 | 156 | 153 | -402 | -394 |
| 138.3 | 37 | 448 | 1189 | -730 | -211 | 129 |
| 139.6 | 200 | 69 | 2679 | -430 | -733 | 118 |
| 142.4 | 1369 | 2259 | 76 | 415 | 323 | 1758 |
| 144.3 | 515 | 3 | 408 | -35 | -459 | 40 |
| 145.8 | 9 | 394 | 7 | 52 | -8 | -61 |
| 147.9 | 56 | 1016 | 15 | 125 | 30 | 239 |
| 151.3 | 1791 | 2207 | 146 | -568 | -512 | 1988 |
| 157.3 | 92 | 15 | 160 | -48 | -121 | 37 |
| 159.6 | 127 | 194 | 47 | 95 | 77 | 157 |
| 167.7 | 47 | 861 | 21 | 133 | -31 | -202 |
| 174.1 | 73 | 331 | 178 | 243 | 114 | 155 |
| 179.7 | 183 | 610 | 936 | 755 | 413 | 334 |
| 184.6 | 793 | 9960 | 159 | 1258 | -355 | -2811 |
| 191.0 | 608 | 4 | 6512 | -170 | 1990 | -52 |
| 200.4 | 3044 | 2152 | 2228 | -2190 | -2604 | 2559 |
| 203.1 | 1632 | 1401 | 127 | -421 | -455 | 1512 |
| 208.8 | 1331 | 915 | 33 | 174 | -210 | -1104 |
| 221.6 | 17 | 59 | 685 | -202 | 107 | -32 |
| 228.4 | 2400 | 323 | 2221 | -846 | -2309 | 880 |
| 239.4 | 3848 | 645 | 6302 | -2016 | 4925 | -1576 |
| 252.9 | 3587 | 4798 | 39 | -435 | 376 | -4149 |
| 278.6 | 288 | 1250 | 37 | 215 | 103 | 600 |
| 282.2 | 2 | 6 | 271 | 40 | 23 | 3 |
| 284.7 | 16 | 210 | 94 | 141 | 38 | 57 |
| 290.9 | 816 | 2072 | 178 | 608 | 381 | 1300 |
| 293.4 | 5180 | 1113 | 2635 | -1712 | 3695 | -2401 |
| 295.7 | 2143 | 259 | 205 | -230 | -663 | 744 |
| 301.3 | 1 | 54 | 380 | 143 | 17 | 7 |
| 302.4 | 559 | 222 | 276 | -247 | 393 | -352 |
| 306.3 | 1519 | 2892 | 1203 | 1865 | -1352 | -2096 |
| 314.1 | 207 | 1649 | 0 | -29 | -10 | 584 |
| 318.8 | 550 | 457 | 839 | -619 | -679 | 501 |
| 320.0 | 886 | 117 | 3887 | -674 | -1856 | 322 |
| 329.2 | 1701 | 55 | 2 | -10 | -57 | 305 |
| 334.5 | 397 | 138 | 2 | -15 | -26 | 234 |
| 335.2 | 10 | 441 | 10 | 66 | 10 | 65 |
| 343.5 | 274 | 17 | 6 | 10 | -41 | -68 |
| 355.6 | 28 | 102 | 29 | 54 | -29 | -54 |
| 364.7 | 2986 | 716 | 128 | -303 | 618 | -1463 |
| 366.9 | 316 | 2350 | 158 | 609 | 223 | 862 |
| 371.5 | 1585 | 4 | 429 | 43 | -824 | -83 |
| 379.0 | 2 | 4511 | 571 | 1604 | 31 | 88 |
| 382.9 | 3346 | 49 | 3158 | -393 | -3251 | 405 |
| 384.5 | 1369 | 3919 | 496 | -1395 | -824 | 2316 |
| 387.8 | 5590 | 1458 | 29 | 207 | -404 | -2855 |
| 395.0 | 477 | 59 | 174 | 102 | -288 | -168 |
| 410.0 | 772 | 334 | 10768 | -1895 | 2882 | -507 |
| 416.8 | 122 | 32 | 462 | 122 | 237 | 62 |
| 544.7 | 2025 | 2902 | 1929 | 2366 | 1976 | 2424 |
| 549.6 | 3881 | 563 | 2289 | -1135 | -2980 | 1478 |
| 558.5 | 1429 | 4086 | 783 | -1788 | 1058 | -2416 |
| 722.3 | 3527 | 19731 | 6032 | 10910 | 4612 | 8342 |
| 725.3 | 3553 | 7927 | 46030 | -19101 | -12789 | 5307 |
| 725.8 | 32128 | 5 | 57035 | -527 | 42807 | -396 |
| 733.9 | 20180 | 34704 | 765 | -5154 | -3930 | 26463 |
| 740.5 | 31843 | 37298 | 16811 | 25040 | -23137 | -34463 |
| 743.5 | 2148 | 867 | 4922 | 2066 | -3252 | -1365 |
| 771.6 | 1 | 31569 | 48 | -1231 | 5 | -133 |
| 788.9 | 11388 | 0 | 1724 | -25 | -4431 | 65 |
| 792.3 | 1139 | 30502 | 6567 | 14153 | 2735 | 5895 |
| 801.4 | 12323 | 16094 | 8258 | 11528 | -10088 | -14083 |
| 803.6 | 28489 | 14364 | 3307 | -6892 | -9706 | 20229 |
| 806.1 | 2594 | 12363 | 34784 | -20738 | -9498 | 5663 |
| 809.4 | 59109 | 5428 | 8172 | -6660 | 21978 | -17912 |
| 820.5 | 1405 | 191 | 2090 | -632 | 1714 | -518 |
| 822.6 | 17 | 1777 | 3360 | 2444 | 241 | 175 |
| 826.0 | 510 | 10 | 2006 | 145 | 1012 | 73 |
| 829.4 | 4 | 274 | 75 | -144 | 16 | -31 |
| 832.9 | 65 | 162 | 1040 | 411 | -260 | -103 |
| 834.7 | 202 | 63 | 2820 | 421 | 755 | 113 |
| 846.0 | 528 | 70 | 17191 | -1096 | 3013 | -192 |
| 902.3 | 22 | 24 | 78 | -44 | 41 | -23 |
| 984.4 | 188 | 4266 | 34037 | 12050 | 2533 | 897 |
| 998.7 | 26582 | 16270 | 126 | -1430 | 1828 | -20797 |
| 1000.1 | 16110 | 23317 | 2534 | -7686 | -6389 | 19381 |
| ε∞ | 2.919 | 2.908 | 2.914 | 0.003 | -0.002 | 0.006 |

Each line is a damped oscillator, which adds S/(ω₀² − ω² − iγω) to ε∞. A harmonic calculation gives no γ, so for drawing and tabulating the curves it is set to 3 cm⁻¹ plus 2% of ω₀, which is a setting and not a result. The peaks' heights rest on that, and their areas don't. With the complex index N = √ε, the reflectivity at normal incidence is |(N − 1)/(N + 1)|² and the absorption coefficient is 4πω Im N, with ω in cm⁻¹. Where a line is strong enough for its longitudinal frequency to lie well above it compared with the damping, the real part of the permittivity along its polarisation is negative over much of the range between the two, so light of that polarisation is strongly reflected there (a reststrahlen band), with a peak reflectivity that depends on the assumed damping. The permittivity has off-diagonal entries, which mix the polarisations, so these curves from its diagonal are approximate.

| cm⁻¹ | ε xx (real, imaginary) | ε yy (real, imaginary) | ε zz (real, imaginary) | Reflectivity along x, y, z (%) | Mean absorption (cm⁻¹) |
| --- | --- | --- | --- | --- | --- |
| 15 | 8.19, 0.04 | 8.36, 0.05 | 9.46, 0.09 | 23.2 23.6 25.9 | 1.97 |
| 30 | 8.66, 0.14 | 9.07, 0.23 | 10.91, 0.51 | 24.3 25.2 28.7 | 17.3 |
| 45 | 9.35, 0.58 | 9.67, 1.27 | 10.79, 3.74 | 25.8 26.6 30.2 | 162 |
| 60 | 10.77, 2.82 | 8.88, 1.66 | 8.54, 4.19 | 29.4 25.3 27.3 | 352 |
| 75 | 11.05, 3.81 | 11.55, 2.54 | 7.58, 4.22 | 30.6 30.5 25.8 | 526 |
| 90 | 15.68, 4.75 | 13.73, 10.26 | 11.12, 6.75 | 36.9 39.6 33.7 | 1082 |
| 105 | -0.34, 12.55 | 6.42, 12.02 | 6.05, 6.04 | 46.6 39.6 27.7 | 2443 |
| 120 | -3.83, 5.94 | -0.37, 2.57 | 6.43, 3.98 | 52.1 26.0 23.6 | 2164 |
| 135 | -0.12, 3.31 | 1.93, 2.12 | -1.54, 6.26 | 26.1 11.0 40.8 | 2258 |
| 150 | 0.85, 2.44 | 1.48, 3.72 | -0.48, 1.10 | 15.5 20.3 29.5 | 1867 |
| 165 | 1.56, 0.44 | 2.99, 1.16 | 1.97, 0.47 | 1.9 8.9 3.4 | 463 |
| 180 | 3.06, 0.69 | 5.84, 3.66 | 3.58, 1.51 | 8.0 22.0 11.7 | 990 |
| 195 | 3.86, 1.27 | 1.10, 1.54 | 0.72, 2.75 | 12.0 8.4 18.0 | 1617 |
| 210 | 1.70, 1.49 | 0.67, 1.18 | 1.80, 0.61 | 7.3 7.8 3.2 | 1175 |
| 225 | 3.59, 1.14 | 2.14, 0.40 | 3.27, 1.32 | 10.8 3.9 10.2 | 745 |
| 240 | 2.45, 2.40 | 2.84, 0.68 | 1.46, 3.52 | 12.8 7.2 19.4 | 1997 |
| 255 | 1.73, 1.65 | 1.68, 2.00 | 1.81, 0.33 | 8.3 10.4 2.5 | 1470 |
| 270 | 2.84, 0.33 | 2.70, 0.37 | 2.63, 0.19 | 6.7 6.2 5.7 | 307 |
| 285 | 4.00, 0.86 | 3.15, 0.80 | 3.25, 0.51 | 11.7 8.6 8.5 | 692 |
| 300 | 1.87, 1.55 | 2.78, 0.93 | 2.78, 0.87 | 7.8 7.6 7.4 | 1337 |
| 315 | 2.49, 0.72 | 2.16, 1.01 | 3.18, 1.00 | 6.0 5.8 9.1 | 1108 |
| 330 | 2.49, 0.83 | 2.57, 0.31 | 2.21, 0.37 | 6.3 5.6 4.1 | 665 |
| 345 | 2.84, 0.33 | 2.92, 0.21 | 2.80, 0.15 | 6.7 6.9 6.4 | 294 |
| 360 | 3.61, 0.72 | 3.55, 0.54 | 3.21, 0.20 | 10.2 9.7 8.1 | 582 |
| 375 | 3.19, 1.07 | 3.48, 1.27 | 3.56, 0.56 | 9.3 10.8 9.8 | 1223 |
| 390 | 1.59, 1.77 | 1.67, 1.05 | 3.00, 0.61 | 9.1 4.8 7.7 | 1947 |
| 405 | 2.13, 0.36 | 2.32, 0.22 | 3.90, 1.43 | 3.8 4.4 12.5 | 941 |
| 420 | 2.38, 0.16 | 2.58, 0.11 | 1.85, 0.68 | 4.6 5.4 3.6 | 585 |
| 435 | 2.65, 0.08 | 2.78, 0.06 | 2.48, 0.16 | 5.7 6.3 5.0 | 167 |
| 450 | 2.82, 0.05 | 2.92, 0.05 | 2.77, 0.08 | 6.4 6.9 6.2 | 102 |
| 465 | 2.96, 0.05 | 3.04, 0.04 | 2.94, 0.06 | 7.0 7.3 6.9 | 82.8 |
| 480 | 3.07, 0.04 | 3.14, 0.04 | 3.08, 0.05 | 7.5 7.8 7.5 | 78.1 |
| 495 | 3.18, 0.05 | 3.25, 0.05 | 3.19, 0.05 | 7.9 8.2 8.0 | 83.6 |
| 510 | 3.30, 0.06 | 3.36, 0.06 | 3.31, 0.06 | 8.4 8.7 8.5 | 105 |
| 525 | 3.47, 0.11 | 3.52, 0.10 | 3.46, 0.09 | 9.1 9.3 9.1 | 179 |
| 540 | 3.71, 0.42 | 3.73, 0.39 | 3.66, 0.33 | 10.2 10.2 9.9 | 668 |
| 555 | 3.07, 0.58 | 3.41, 0.62 | 3.23, 0.39 | 7.9 9.3 8.3 | 1025 |
| 570 | 3.14, 0.16 | 3.15, 0.22 | 3.34, 0.12 | 7.8 7.9 8.6 | 339 |
| 585 | 3.34, 0.09 | 3.38, 0.10 | 3.52, 0.08 | 8.6 8.7 9.3 | 175 |
| 600 | 3.49, 0.07 | 3.54, 0.08 | 3.66, 0.08 | 9.2 9.4 9.8 | 155 |
| 615 | 3.63, 0.08 | 3.69, 0.08 | 3.82, 0.09 | 9.7 9.9 10.4 | 166 |
| 630 | 3.77, 0.09 | 3.85, 0.10 | 3.99, 0.11 | 10.3 10.6 11.1 | 197 |
| 645 | 3.95, 0.11 | 4.04, 0.12 | 4.21, 0.14 | 10.9 11.3 11.9 | 251 |
| 660 | 4.17, 0.15 | 4.27, 0.16 | 4.50, 0.20 | 11.7 12.1 12.9 | 342 |
| 675 | 4.47, 0.22 | 4.60, 0.24 | 4.92, 0.32 | 12.8 13.3 14.4 | 509 |
| 690 | 4.93, 0.38 | 5.10, 0.41 | 5.60, 0.59 | 14.4 15.0 16.6 | 868 |
| 705 | 5.74, 0.85 | 5.98, 0.92 | 6.91, 1.50 | 17.2 17.9 20.8 | 1913 |
| 720 | 6.72, 3.20 | 6.81, 3.32 | 7.87, 6.60 | 22.7 23.0 30.3 | 6980 |
| 735 | 3.33, 4.94 | 4.08, 5.76 | 0.10, 5.17 | 23.5 26.1 31.1 | 12192 |
| 750 | 1.29, 2.17 | 1.49, 2.72 | 0.27, 1.97 | 12.1 15.0 16.9 | 8195 |
| 765 | 2.79, 1.02 | 3.28, 2.51 | 1.76, 0.90 | 7.8 14.3 4.2 | 4109 |
| 780 | 4.18, 1.49 | 2.48, 2.70 | 2.95, 1.03 | 13.4 14.2 8.4 | 4646 |
| 795 | 4.74, 3.62 | 2.11, 4.07 | 3.55, 2.40 | 20.2 20.8 14.4 | 8332 |
| 810 | 0.31, 5.95 | -0.47, 2.99 | 1.01, 3.42 | 32.6 28.1 20.3 | 14026 |
| 825 | -0.66, 1.74 | 0.11, 1.00 | 0.92, 1.59 | 29.8 14.6 9.4 | 8542 |
| 840 | 0.43, 0.67 | 0.82, 0.44 | 1.31, 1.40 | 6.8 1.6 6.9 | 4260 |
| 855 | 1.05, 0.35 | 1.29, 0.25 | 0.83, 0.85 | 0.7 0.7 4.2 | 2506 |
| 870 | 1.45, 0.22 | 1.61, 0.17 | 1.31, 0.33 | 1.1 1.5 0.9 | 1088 |
| 885 | 1.73, 0.16 | 1.84, 0.13 | 1.66, 0.19 | 1.9 2.3 1.7 | 676 |
| 900 | 1.94, 0.13 | 2.02, 0.11 | 1.90, 0.15 | 2.7 3.1 2.6 | 516 |
| 915 | 2.12, 0.11 | 2.18, 0.10 | 2.09, 0.13 | 3.5 3.7 3.4 | 446 |
| 930 | 2.28, 0.11 | 2.33, 0.11 | 2.27, 0.13 | 4.2 4.4 4.1 | 448 |
| 945 | 2.45, 0.13 | 2.49, 0.13 | 2.47, 0.17 | 4.9 5.1 5.0 | 547 |
| 960 | 2.65, 0.19 | 2.70, 0.21 | 2.73, 0.32 | 5.8 6.0 6.2 | 877 |
| 975 | 2.93, 0.38 | 2.97, 0.46 | 2.98, 0.96 | 7.1 7.4 8.3 | 2120 |
| 990 | 3.16, 1.17 | 3.03, 1.21 | 1.69, 1.32 | 9.5 9.2 6.3 | 4732 |
| 1005 | 1.55, 1.51 | 1.56, 1.47 | 1.60, 0.48 | 7.4 7.2 2.1 | 5380 |
| 1020 | 1.55, 0.46 | 1.56, 0.45 | 1.84, 0.19 | 2.0 1.9 2.4 | 1842 |
| 1035 | 1.83, 0.19 | 1.84, 0.19 | 2.00, 0.10 | 2.4 2.4 3.0 | 775 |
| 1050 | 2.01, 0.11 | 2.01, 0.11 | 2.11, 0.07 | 3.0 3.0 3.4 | 437 |
| 1065 | 2.12, 0.07 | 2.12, 0.07 | 2.19, 0.05 | 3.5 3.5 3.8 | 290 |
| 1080 | 2.20, 0.05 | 2.20, 0.05 | 2.25, 0.04 | 3.8 3.8 4.0 | 212 |
| 1095 | 2.27, 0.04 | 2.26, 0.04 | 2.30, 0.03 | 4.1 4.1 4.2 | 165 |
| 1110 | 2.32, 0.03 | 2.31, 0.03 | 2.35, 0.03 | 4.3 4.3 4.4 | 135 |
| 1125 | 2.36, 0.03 | 2.35, 0.03 | 2.38, 0.02 | 4.5 4.4 4.6 | 113 |
| 1140 | 2.39, 0.02 | 2.39, 0.02 | 2.41, 0.02 | 4.6 4.6 4.7 | 97.0 |
| 1155 | 2.43, 0.02 | 2.42, 0.02 | 2.44, 0.02 | 4.7 4.7 4.8 | 84.7 |
| 1170 | 2.45, 0.02 | 2.45, 0.02 | 2.46, 0.01 | 4.9 4.8 4.9 | 75.1 |
| 1185 | 2.48, 0.01 | 2.47, 0.01 | 2.49, 0.01 | 5.0 4.9 5.0 | 67.3 |

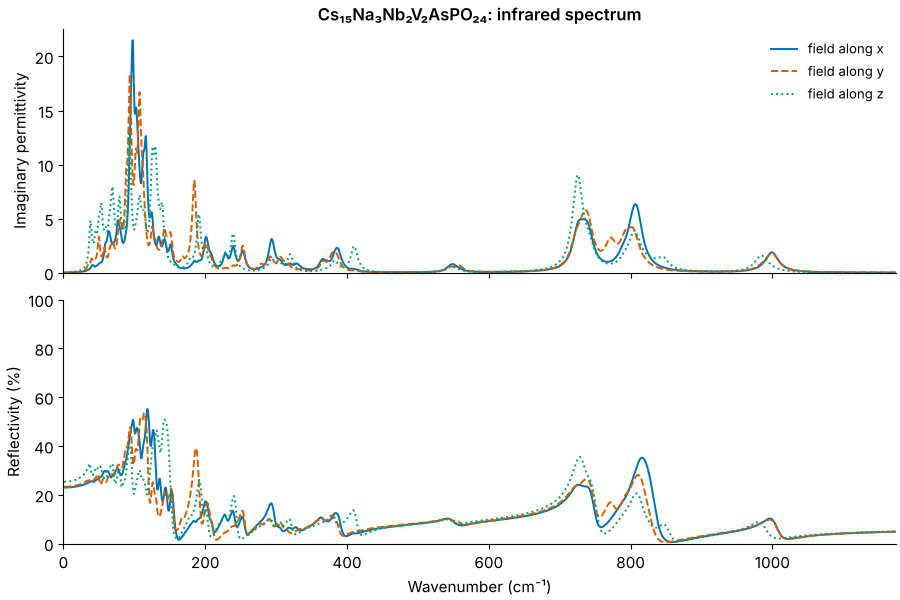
The imaginary permittivity (top) and the reflectivity at normal incidence (bottom) of ordering F2-1 (P1), for light polarised along each Cartesian axis. Each line has an assumed width of 3 cm⁻¹ plus 2% of its frequency.

Without damping, the widest bands of negative permittivity are 821–837 cm⁻¹ along x; 810–820 cm⁻¹ along y; 744–753 cm⁻¹ along z.

#### Error bars

The whole strength is 21062 ± 1121 km/mol per formula unit. Worked out again, it changes by 1120.1 with the Born charges raised by the program's estimate of their error. With the field's response in HSE06 instead it is 21816 km/mol per formula unit, which the error bar leaves out.

The error bars are numerical, and rounded up. They leave out the functional's own error, which is usually the larger, and all effects of temperature.

### Ordering F2-16 (P1)

#### The lines

A vibration absorbs infrared light if it moves charge. Its dipole p is the sum over the atoms of the Born charge times the mass-weighted eigenvector over the root of the mass. The modes are from r²SCAN+rVV10 and the Born charges from r²SCAN, both in our DFT code. A line's strength, averaged over directions, is 974.88 |p|² in km/mol of cells, with p in e/√amu. For the strongest, at 726 cm⁻¹ (A), that is 974.88 × 1.98233 = 1932.5 km/mol, and the cell holds one formula unit.

| cm⁻¹ | µm | Symmetry | Strength (km/mol per formula unit) | Share of all (%) | Share along x, y, z (%) | Kinetic energy and motion |
| --- | --- | --- | --- | --- | --- | --- |
| 28.1 | 356.1 | A | 0.448 | 0.0 | 3 3 94 | Cs 76%, O 20% |
| 34.6 | 288.7 | A | 1.62 | 0.0 | 5 54 40 | Cs 82% |
| 38.9 | 257.3 | A | 3.31 | 0.0 | 22 2 77 | Cs 81% |
| 39.6 | 252.8 | A | 2.67 | 0.0 | 0 63 37 | Cs 85% |
| 40.2 | 248.5 | A | 2.85 | 0.0 | 46 12 43 | Cs 78%, O 19% |
| 40.9 | 244.4 | A | 1.75 | 0.0 | 23 42 35 | Cs 85% |
| 43.8 | 228.4 | A | 2.95 | 0.0 | 11 5 83 | Cs 82% |
| 45.5 | 219.8 | A | 6.77 | 0.0 | 0 1 99 | Cs 89% |
| 46.4 | 215.4 | A | 1.34 | 0.0 | 44 20 36 | Cs 94% |
| 47.7 | 209.7 | A | 0.934 | 0.0 | 43 0 57 | Cs 91% |
| 49.2 | 203.2 | A | 4.42 | 0.0 | 10 48 42 | Cs 86% |
| 49.9 | 200.4 | A | 5.32 | 0.0 | 9 86 5 | Cs 93% |
| 50.8 | 196.7 | A | 4.30 | 0.0 | 9 68 23 | Cs 82% |
| 51.9 | 192.7 | A | 2.07 | 0.0 | 67 11 22 | Cs 84% |
| 53.1 | 188.2 | A | 18.6 | 0.1 | 4 0 96 | Cs 77%, O 17% |
| 55.1 | 181.6 | A | 1.53 | 0.0 | 19 5 76 | Cs 90% |
| 55.6 | 180.0 | A | 7.25 | 0.0 | 3 1 96 | Cs 91% |
| 55.7 | 179.5 | A | 4.06 | 0.0 | 47 32 21 | Cs 74%, O 22% |
| 58.8 | 170.1 | A | 13.9 | 0.1 | 31 3 66 | Cs 81% |
| 59.9 | 167.0 | A | 5.58 | 0.0 | 21 78 0 | Cs 78%, O 17% |
| 60.6 | 165.1 | A | 4.61 | 0.0 | 26 6 68 | Cs 84% |
| 61.2 | 163.4 | A | 3.08 | 0.0 | 6 7 87 | Cs 75%, O 15% |
| 62.4 | 160.3 | A | 1.18 | 0.0 | 78 4 18 | Cs 74%, O 20% |
| 62.8 | 159.3 | A | 1.99 | 0.0 | 84 14 1 | Cs 92% |
| 63.6 | 157.3 | A | 21.2 | 0.1 | 50 6 45 | Cs 85% |
| 64.9 | 154.1 | A | 2.29 | 0.0 | 29 14 57 | Cs 90% |
| 65.5 | 152.8 | A | 0.937 | 0.0 | 66 12 22 | Cs 69%, O 21% |
| 66.4 | 150.7 | A | 10.8 | 0.1 | 40 24 37 | Cs 86% |
| 66.9 | 149.4 | A | 11.8 | 0.1 | 41 41 18 | Cs 92% |
| 67.5 | 148.1 | A | 11.1 | 0.1 | 24 0 76 | Cs 81% |
| 69.2 | 144.4 | A | 30.4 | 0.1 | 11 22 67 | Cs 84% |
| 71.1 | 140.6 | A | 19.6 | 0.1 | 0 11 89 | Cs 78% |
| 71.7 | 139.4 | A | 5.88 | 0.0 | 26 65 8 | Cs 83% |
| 73.4 | 136.3 | A | 11.0 | 0.1 | 29 10 60 | Cs 83% |
| 74.3 | 134.5 | A | 0.676 | 0.0 | 29 6 64 | Cs 76% |
| 75.7 | 132.0 | A | 3.58 | 0.0 | 39 50 11 | Cs 80% |
| 77.3 | 129.4 | A | 11.9 | 0.1 | 57 24 19 | Cs 63%, O 27% |
| 78.4 | 127.6 | A | 55.6 | 0.3 | 1 24 75 | Cs 80% |
| 78.9 | 126.7 | A | 26.1 | 0.1 | 97 1 2 | Cs 82% |
| 79.8 | 125.4 | A | 24.0 | 0.1 | 17 83 0 | Cs 77%, O 16% |
| 82.5 | 121.2 | A | 36.4 | 0.2 | 1 7 91 | Cs 69%, O 26% |
| 85.2 | 117.3 | A | 8.96 | 0.0 | 5 61 34 | Cs 78% |
| 87.5 | 114.3 | A | 34.6 | 0.2 | 27 71 1 | Cs 80% |
| 88.8 | 112.7 | A | 5.04 | 0.0 | 5 47 48 | Cs 82% |
| 92.3 | 108.3 | A | 59.0 | 0.3 | 35 12 53 | Cs 42%, O 33% |
| 93.7 | 106.7 | A | 108 | 0.5 | 64 2 34 | Cs 49%, O 29% |
| 95.0 | 105.3 | A | 139 | 0.7 | 15 46 39 | O 43%, Cs 42% |
| 97.7 | 102.4 | A | 315 | 1.5 | 48 51 1 | O 43%, Cs 38% |
| 101.8 | 98.3 | A | 32.8 | 0.2 | 60 32 7 | O 57%, Cs 28% |
| 102.7 | 97.4 | A | 41.3 | 0.2 | 70 30 1 | O 52%, Cs 33% |
| 105.2 | 95.1 | A | 16.3 | 0.1 | 3 16 81 | O 55%, Cs 22% |
| 107.2 | 93.3 | A | 208 | 1.0 | 36 46 18 | O 50%, Cs 32% |
| 109.1 | 91.7 | A | 18.5 | 0.1 | 0 86 14 | O 42%, Cs 30% |
| 111.3 | 89.8 | A | 138 | 0.7 | 29 38 33 | O 53%, Cs 23% |
| 112.9 | 88.6 | A | 81.4 | 0.4 | 49 33 18 | O 42%, Cs 30%, Nb 16% |
| 113.5 | 88.1 | A | 25.2 | 0.1 | 69 0 31 | O 51%, Cs 22% |
| 115.7 | 86.4 | A | 18.8 | 0.1 | 41 7 53 | O 51%, Cs 26% |
| 116.0 | 86.2 | A | 87.1 | 0.4 | 80 19 0 | O 49%, Cs 26% |
| 119.0 | 84.0 | A | 82.9 | 0.4 | 1 17 82 | O 36%, Cs 32%, As 18% |
| 119.8 | 83.5 | A | 11.9 | 0.1 | 0 97 2 | O 63% |
| 122.0 | 82.0 | A | 25.5 | 0.1 | 54 6 40 | O 63%, Cs 18% |
| 125.0 | 80.0 | A | 2.86 | 0.0 | 81 6 13 | O 66% |
| 127.4 | 78.5 | A | 89.9 | 0.4 | 17 24 58 | O 63%, Cs 17% |
| 131.5 | 76.0 | A | 63.5 | 0.3 | 3 3 94 | O 63%, V 16% |
| 133.7 | 74.8 | A | 13.9 | 0.1 | 39 46 15 | O 72% |
| 136.0 | 73.5 | A | 24.3 | 0.1 | 47 14 40 | O 73%, Cs 15% |
| 137.1 | 72.9 | A | 119 | 0.6 | 25 0 75 | O 69% |
| 139.6 | 71.6 | A | 46.1 | 0.2 | 1 31 68 | O 64%, Cs 16% |
| 141.5 | 70.7 | A | 46.2 | 0.2 | 31 66 3 | O 73% |
| 143.8 | 69.5 | A | 31.2 | 0.1 | 1 45 54 | O 69% |
| 147.3 | 67.9 | A | 26.7 | 0.1 | 11 87 2 | O 84% |
| 148.9 | 67.2 | A | 47.3 | 0.2 | 42 57 1 | O 69% |
| 150.1 | 66.6 | A | 17.6 | 0.1 | 76 2 22 | O 86% |
| 151.1 | 66.2 | A | 58.1 | 0.3 | 59 23 18 | O 69% |
| 159.5 | 62.7 | A | 4.44 | 0.0 | 48 38 14 | O 64% |
| 167.0 | 59.9 | A | 28.3 | 0.1 | 6 88 6 | O 63% |
| 173.2 | 57.7 | A | 11.7 | 0.1 | 11 60 29 | O 74% |
| 178.9 | 55.9 | A | 24.5 | 0.1 | 17 39 44 | O 56%, Na 36% |
| 184.4 | 54.2 | A | 237 | 1.1 | 6 94 1 | Na 82% |
| 191.0 | 52.3 | A | 141 | 0.7 | 10 0 90 | O 49%, Na 39% |
| 200.6 | 49.9 | A | 151 | 0.7 | 38 31 30 | Na 79% |
| 202.4 | 49.4 | A | 21.1 | 0.1 | 30 69 1 | Na 79%, O 18% |
| 207.6 | 48.2 | A | 45.6 | 0.2 | 87 0 13 | Na 87% |
| 224.6 | 44.5 | A | 2.01 | 0.0 | 24 26 49 | Na 79%, O 16% |
| 227.9 | 43.9 | A | 101 | 0.5 | 61 5 34 | Na 81% |
| 240.7 | 41.5 | A | 236 | 1.1 | 34 6 61 | Na 72%, O 20% |
| 251.4 | 39.8 | A | 175 | 0.8 | 45 54 1 | Na 72%, O 24% |
| 278.6 | 35.9 | A | 27.1 | 0.1 | 13 86 1 | O 91% |
| 284.3 | 35.2 | A | 10.6 | 0.1 | 1 38 61 | O 95% |
| 284.8 | 35.1 | A | 7.49 | 0.0 | 11 54 34 | O 94% |
| 291.2 | 34.3 | A | 97.5 | 0.5 | 69 15 15 | O 82% |
| 294.0 | 34.0 | A | 134 | 0.6 | 28 39 33 | O 81%, Nb 16% |
| 295.4 | 33.9 | A | 43.3 | 0.2 | 91 2 7 | O 90% |
| 301.4 | 33.2 | A | 2.14 | 0.0 | 47 41 13 | O 89% |
| 305.8 | 32.7 | A | 119 | 0.6 | 34 44 22 | O 83% |
| 307.5 | 32.5 | A | 13.2 | 0.1 | 10 0 90 | O 97% |
| 311.2 | 32.1 | A | 28.6 | 0.1 | 16 78 6 | O 86% |
| 317.8 | 31.5 | A | 22.1 | 0.1 | 5 67 27 | O 92% |
| 319.8 | 31.3 | A | 125 | 0.6 | 28 1 71 | O 82% |
| 321.0 | 31.1 | A | 22.2 | 0.1 | 47 1 52 | O 96% |
| 330.8 | 30.2 | A | 22.1 | 0.1 | 62 26 12 | O 97% |
| 338.4 | 29.6 | A | 5.63 | 0.0 | 7 87 6 | O 93% |
| 342.6 | 29.2 | A | 13.9 | 0.1 | 88 8 4 | O 96% |
| 358.8 | 27.9 | A | 35.0 | 0.2 | 43 52 5 | O 78%, V 21% |
| 362.8 | 27.6 | A | 14.0 | 0.1 | 19 78 4 | O 81%, V 17% |
| 367.9 | 27.2 | A | 36.1 | 0.2 | 11 0 88 | O 79%, V 18% |
| 373.9 | 26.7 | A | 188 | 0.9 | 92 8 0 | O 80% |
| 378.7 | 26.4 | A | 153 | 0.7 | 51 42 8 | O 79%, As 15% |
| 383.6 | 26.1 | A | 45.1 | 0.2 | 84 15 0 | O 78%, V 15% |
| 389.4 | 25.7 | A | 101 | 0.5 | 1 16 83 | O 80% |
| 391.1 | 25.6 | A | 117 | 0.6 | 2 80 18 | O 78%, As 15% |
| 394.4 | 25.4 | A | 106 | 0.5 | 6 4 90 | O 90% |
| 395.8 | 25.3 | A | 128 | 0.6 | 0 38 62 | O 87% |
| 416.8 | 24.0 | A | 1.71 | 0.0 | 79 8 13 | O 98% |
| 544.6 | 18.4 | A | 135 | 0.6 | 27 47 26 | O 77%, P 22% |
| 549.8 | 18.2 | A | 129 | 0.6 | 57 7 36 | O 78%, P 22% |
| 558.6 | 17.9 | A | 127 | 0.6 | 19 68 13 | O 78%, P 22% |
| 722.2 | 13.8 | A | 463 | 2.2 | 7 89 4 | O 78%, Nb 21% |
| 726.1 | 13.8 | A | 1933 | 9.1 | 39 0 61 | O 79%, Nb 20% |
| 726.7 | 13.8 | A | 942 | 4.5 | 7 13 80 | O 78%, Nb 21% |
| 734.0 | 13.6 | A | 1183 | 5.6 | 32 66 2 | O 79%, Nb 20% |
| 739.9 | 13.5 | A | 1699 | 8.0 | 38 42 20 | O 79%, Nb 20% |
| 742.7 | 13.5 | A | 248 | 1.2 | 28 5 66 | O 79%, Nb 20% |
| 778.0 | 12.9 | A | 1187 | 5.6 | 1 99 0 | O 78%, As 16% |
| 786.6 | 12.7 | A | 285 | 1.4 | 51 6 44 | O 79%, As 18% |
| 789.1 | 12.7 | A | 552 | 2.6 | 78 17 5 | O 78%, As 18% |
| 793.1 | 12.6 | A | 240 | 1.1 | 33 65 2 | O 94% |
| 806.9 | 12.4 | A | 161 | 0.8 | 22 42 36 | O 67%, V 31% |
| 809.1 | 12.4 | A | 1545 | 7.3 | 83 1 17 | O 65%, V 34% |
| 814.9 | 12.3 | A | 1531 | 7.2 | 14 23 63 | O 68%, V 31% |
| 817.3 | 12.2 | A | 692 | 3.3 | 15 39 46 | O 68%, V 29% |
| 819.5 | 12.2 | A | 191 | 0.9 | 2 38 60 | O 71%, V 28% |
| 826.0 | 12.1 | A | 18.9 | 0.1 | 45 0 55 | O 94% |
| 829.3 | 12.1 | A | 26.1 | 0.1 | 10 17 74 | O 98% |
| 834.4 | 12.0 | A | 11.5 | 0.1 | 3 3 94 | O 94% |
| 838.5 | 11.9 | A | 145 | 0.7 | 3 16 81 | O 97% |
| 847.9 | 11.8 | A | 9.94 | 0.0 | 9 35 56 | O 74%, V 24% |
| 902.5 | 11.1 | A | 1.84 | 0.0 | 19 16 65 | O 100%; stretches P–O |
| 984.8 | 10.2 | A | 760 | 3.6 | 1 11 88 | O 55%, P 44%; stretches P–O |
| 999.0 | 10.0 | A | 866 | 4.1 | 73 27 0 | O 54%, P 46%; stretches P–O |
| 1000.0 | 10.0 | A | 829 | 3.9 | 27 67 7 | O 55%, P 45%; stretches P–O |

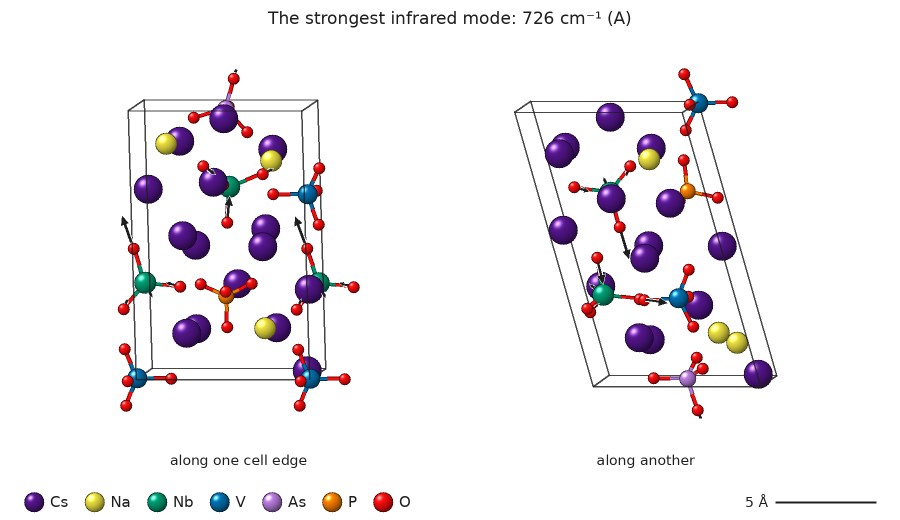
The strongest infrared mode of ordering F2-16 (P1), at 726 cm⁻¹ (A). Its kinetic energy and motion: O 79%, Nb 20%. The arrows give the atoms' displacements, much enlarged and seen along two edges of the cell. Those under 15% of the largest are left out.

#### The spectrum

A line's oscillator tensor is S(αβ) = 4π(e²/4πε₀) p(α) p(β)/V, with e²/4πε₀ = 14.400 eV Å and V = 1008.46 Å³, times 521.47² to put it in cm⁻². With ε∞, from the permittivity's run, in the last row:

| cm⁻¹ | S xx | yy | zz | yz | xz | xy |
| --- | --- | --- | --- | --- | --- | --- |
| 28.1 | 1 | 1 | 21 | 4 | -4 | -1 |
| 34.6 | 4 | 44 | 33 | -38 | 12 | -14 |
| 38.9 | 36 | 3 | 127 | 18 | -68 | -10 |
| 39.6 | 0 | 84 | 49 | -65 | 2 | -2 |
| 40.2 | 65 | 17 | 61 | -32 | 63 | -33 |
| 40.9 | 20 | 37 | 31 | 34 | -25 | -27 |
| 43.8 | 17 | 8 | 123 | 31 | 46 | 11 |
| 45.5 | 1 | 3 | 336 | -30 | -13 | 1 |
| 46.4 | 30 | 14 | 24 | 18 | -27 | -20 |
| 47.7 | 20 | 0 | 26 | -1 | -23 | 1 |
| 49.2 | 22 | 107 | 93 | -99 | -45 | 49 |
| 49.9 | 23 | 229 | 14 | -56 | 18 | -73 |
| 50.8 | 19 | 147 | 50 | 86 | 31 | 52 |
| 51.9 | 70 | 11 | 23 | 16 | 40 | 28 |
| 53.1 | 36 | 1 | 896 | 23 | -179 | -5 |
| 55.1 | 15 | 4 | 58 | -15 | 29 | -8 |
| 55.6 | 10 | 5 | 348 | -42 | 58 | -7 |
| 55.7 | 95 | 65 | 44 | -53 | -64 | 78 |
| 58.8 | 218 | 22 | 458 | 100 | 316 | 69 |
| 59.9 | 60 | 218 | 1 | -14 | 7 | -114 |
| 60.6 | 60 | 14 | 157 | 46 | -97 | -29 |
| 61.2 | 10 | 10 | 134 | 37 | 36 | 10 |
| 62.4 | 46 | 3 | 10 | 5 | -22 | -11 |
| 62.8 | 84 | 14 | 1 | 4 | -10 | -35 |
| 63.6 | 527 | 59 | 476 | 167 | 501 | 176 |
| 64.9 | 33 | 16 | 65 | -33 | -46 | 23 |
| 65.5 | 31 | 6 | 10 | 8 | 18 | 13 |
| 66.4 | 215 | 128 | 198 | -159 | -206 | 166 |
| 66.9 | 243 | 241 | 107 | 161 | 162 | 242 |
| 67.5 | 134 | 0 | 424 | 3 | -238 | -1 |
| 69.2 | 169 | 332 | 1020 | -582 | 416 | -237 |
| 71.1 | 2 | 107 | 873 | -305 | 42 | -15 |
| 71.7 | 78 | 192 | 24 | -68 | -43 | 123 |
| 73.4 | 160 | 57 | 332 | -138 | 230 | -96 |
| 74.3 | 10 | 2 | 22 | 7 | -15 | -5 |
| 75.7 | 70 | 89 | 20 | -42 | 37 | -79 |
| 77.3 | 341 | 141 | 112 | 126 | -195 | -219 |
| 78.4 | 22 | 674 | 2086 | -1186 | -213 | 121 |
| 78.9 | 1272 | 9 | 27 | 15 | 186 | 105 |
| 79.8 | 208 | 995 | 0 | -11 | 5 | -455 |
| 82.5 | 25 | 132 | 1663 | 469 | 205 | 58 |
| 85.2 | 22 | 271 | 154 | 205 | 59 | 78 |
| 87.5 | 471 | 1234 | 25 | -176 | -109 | 763 |
| 88.8 | 13 | 118 | 122 | 120 | -40 | -39 |
| 92.3 | 1026 | 356 | 1572 | 749 | -1270 | -605 |
| 93.7 | 3453 | 122 | 1843 | 473 | 2523 | 648 |
| 95.0 | 1032 | 3191 | 2725 | -2949 | -1677 | 1815 |
| 97.7 | 7582 | 8104 | 82 | -815 | 788 | -7839 |
| 101.8 | 992 | 531 | 118 | 251 | -342 | -726 |
| 102.7 | 1437 | 613 | 15 | 97 | 148 | 938 |
| 105.2 | 23 | 133 | 660 | -296 | -124 | 56 |
| 107.2 | 3702 | 4832 | 1868 | 3004 | 2630 | 4229 |
| 109.1 | 0 | 803 | 125 | 317 | -3 | -9 |
| 111.3 | 1994 | 2663 | 2263 | 2455 | -2124 | -2304 |
| 112.9 | 1998 | 1337 | 738 | 993 | 1214 | 1634 |
| 113.5 | 873 | 2 | 384 | 29 | -579 | -43 |
| 115.7 | 381 | 64 | 495 | -178 | 434 | -156 |
| 116.0 | 3497 | 847 | 17 | -121 | 246 | -1721 |
| 119.0 | 45 | 691 | 3411 | -1536 | -391 | 176 |
| 119.8 | 2 | 582 | 13 | -87 | 5 | -34 |
| 122.0 | 690 | 78 | 509 | 200 | 593 | 233 |
| 125.0 | 116 | 9 | 19 | 13 | -47 | -32 |
| 127.4 | 777 | 1092 | 2632 | 1695 | 1430 | 921 |
| 131.5 | 85 | 97 | 2998 | -539 | -504 | 91 |
| 133.7 | 272 | 319 | 106 | 183 | 169 | 294 |
| 136.0 | 567 | 164 | 484 | 282 | -524 | -305 |
| 137.1 | 1488 | 7 | 4468 | -182 | -2578 | 105 |
| 139.6 | 26 | 706 | 1575 | -1054 | -202 | 135 |
| 141.5 | 711 | 1533 | 70 | -328 | -223 | 1044 |
| 143.8 | 10 | 711 | 842 | 774 | 94 | 86 |
| 147.3 | 144 | 1171 | 24 | -168 | -59 | 411 |
| 148.9 | 1002 | 1349 | 18 | 156 | 135 | 1163 |
| 150.1 | 668 | 21 | 192 | -64 | -359 | 120 |
| 151.1 | 1701 | 669 | 535 | -599 | -954 | 1067 |
| 159.5 | 106 | 85 | 31 | 51 | 57 | 95 |
| 167.0 | 84 | 1245 | 88 | -332 | 86 | -324 |
| 173.2 | 64 | 351 | 170 | 244 | 105 | 150 |
| 178.9 | 204 | 485 | 539 | 511 | 332 | 314 |
| 184.4 | 664 | 11131 | 71 | 886 | -216 | -2720 |
| 191.0 | 714 | 1 | 6345 | 67 | 2129 | 23 |
| 200.6 | 2912 | 2347 | 2306 | -2326 | -2592 | 2614 |
| 202.4 | 321 | 728 | 5 | -63 | -42 | 483 |
| 207.6 | 1985 | 10 | 289 | -55 | -757 | 143 |
| 224.6 | 24 | 27 | 50 | -36 | -35 | 25 |
| 227.9 | 3095 | 255 | 1727 | -663 | -2312 | 888 |
| 240.7 | 4001 | 661 | 7156 | -2175 | 5351 | -1626 |
| 251.4 | 3906 | 4766 | 74 | -596 | 539 | -4315 |
| 278.6 | 178 | 1170 | 8 | 97 | 38 | 457 |
| 284.3 | 3 | 203 | 322 | 256 | 33 | 27 |
| 284.8 | 43 | 203 | 129 | 162 | 74 | 93 |
| 291.2 | 3390 | 743 | 748 | 746 | 1592 | 1587 |
| 294.0 | 1877 | 2646 | 2186 | -2405 | 2026 | -2229 |
| 295.4 | 1978 | 41 | 147 | -77 | -538 | 284 |
| 301.4 | 50 | 43 | 13 | -24 | 26 | -47 |
| 305.8 | 2033 | 2627 | 1295 | 1844 | -1622 | -2311 |
| 307.5 | 65 | 0 | 595 | 8 | 196 | 3 |
| 311.2 | 231 | 1123 | 80 | 299 | 135 | 509 |
| 317.8 | 58 | 743 | 303 | -474 | -133 | 208 |
| 319.8 | 1747 | 87 | 4414 | -618 | -2777 | 389 |
| 321.0 | 526 | 11 | 572 | -80 | 548 | -77 |
| 330.8 | 687 | 288 | 130 | -193 | -299 | 444 |
| 338.4 | 21 | 245 | 16 | -63 | -18 | 72 |
| 342.6 | 612 | 59 | 27 | 40 | -129 | -190 |
| 358.8 | 748 | 913 | 90 | 287 | -260 | -826 |
| 362.8 | 129 | 541 | 27 | -122 | 60 | -265 |
| 367.9 | 207 | 8 | 1593 | 115 | -574 | -41 |
| 373.9 | 8613 | 780 | 17 | -117 | -388 | 2591 |
| 378.7 | 3871 | 3176 | 586 | -1364 | 1506 | -3506 |
| 383.6 | 1902 | 342 | 11 | -60 | 142 | -807 |
| 389.4 | 30 | 810 | 4230 | -1851 | -354 | 155 |
| 391.1 | 132 | 4679 | 1025 | -2189 | -367 | 785 |
| 394.4 | 297 | 212 | 4810 | 1010 | 1196 | 251 |
| 395.8 | 4 | 2422 | 3961 | 3097 | -122 | -95 |
| 416.8 | 68 | 7 | 11 | 9 | 28 | 22 |
| 544.6 | 1835 | 3188 | 1759 | 2368 | 1796 | 2419 |
| 549.8 | 3672 | 471 | 2310 | -1043 | -2912 | 1315 |
| 558.6 | 1228 | 4347 | 799 | -1863 | 990 | -2311 |
| 722.2 | 1632 | 20705 | 852 | 4199 | 1179 | 5813 |
| 726.1 | 37778 | 403 | 58544 | 4858 | 47028 | 3903 |
| 726.7 | 3176 | 6236 | 37717 | -15336 | -10945 | 4451 |
| 734.0 | 19170 | 38925 | 1124 | -6614 | -4641 | 27317 |
| 739.9 | 32081 | 35924 | 17020 | 24727 | -23367 | -33948 |
| 742.7 | 3536 | 673 | 8205 | 2351 | -5387 | -1543 |
| 778.0 | 508 | 58842 | 64 | 1945 | -181 | -5467 |
| 786.6 | 7222 | 788 | 6276 | 2224 | -6732 | -2385 |
| 789.1 | 21548 | 4625 | 1465 | 2603 | 5619 | 9983 |
| 793.1 | 3942 | 7812 | 264 | -1435 | -1020 | 5549 |
| 806.9 | 1806 | 3350 | 2909 | -3121 | -2292 | 2460 |
| 809.1 | 63941 | 463 | 12916 | 2445 | -28738 | -5440 |
| 814.9 | 10739 | 17662 | 48239 | -29189 | 22761 | -13772 |
| 817.3 | 5043 | 13668 | 15934 | 14758 | 8964 | 8302 |
| 819.5 | 166 | 3668 | 5715 | 4579 | -973 | -779 |
| 826.0 | 425 | 4 | 516 | 48 | -468 | -43 |
| 829.3 | 127 | 219 | 961 | -459 | -349 | 166 |
| 834.4 | 15 | 17 | 544 | 97 | -90 | -16 |
| 838.5 | 214 | 1132 | 5918 | -2588 | 1124 | -492 |
| 847.9 | 46 | 173 | 279 | -220 | -113 | 89 |
| 902.5 | 18 | 14 | 60 | -29 | 33 | -16 |
| 984.8 | 307 | 4181 | 33550 | 11843 | 3208 | 1133 |
| 999.0 | 31731 | 11635 | 1 | -98 | 162 | -19215 |
| 1000.0 | 11026 | 27740 | 2744 | -8725 | -5501 | 17489 |
| ε∞ | 2.920 | 2.909 | 2.917 | 0.005 | -0.004 | 0.006 |

Each line is a damped oscillator, which adds S/(ω₀² − ω² − iγω) to ε∞. A harmonic calculation gives no γ, so for drawing and tabulating the curves it is set to 3 cm⁻¹ plus 2% of ω₀, which is a setting and not a result. The peaks' heights rest on that, and their areas don't. With the complex index N = √ε, the reflectivity at normal incidence is |(N − 1)/(N + 1)|² and the absorption coefficient is 4πω Im N, with ω in cm⁻¹. Where a line is strong enough for its longitudinal frequency to lie well above it compared with the damping, the real part of the permittivity along its polarisation is negative over much of the range between the two, so light of that polarisation is strongly reflected there (a reststrahlen band), with a peak reflectivity that depends on the assumed damping. The permittivity has off-diagonal entries, which mix the polarisations, so these curves from its diagonal are approximate.

| cm⁻¹ | ε xx (real, imaginary) | ε yy (real, imaginary) | ε zz (real, imaginary) | Reflectivity along x, y, z (%) | Mean absorption (cm⁻¹) |
| --- | --- | --- | --- | --- | --- |
| 15 | 8.28, 0.04 | 8.23, 0.05 | 9.18, 0.08 | 23.4 23.3 25.4 | 1.79 |
| 30 | 8.80, 0.14 | 8.84, 0.19 | 10.09, 0.40 | 24.6 24.7 27.2 | 14.8 |
| 45 | 9.51, 0.65 | 9.55, 0.76 | 11.07, 3.37 | 26.1 26.2 30.3 | 137 |
| 60 | 10.86, 2.58 | 9.79, 1.78 | 9.32, 4.46 | 29.4 27.1 28.8 | 348 |
| 75 | 11.56, 3.07 | 11.65, 2.87 | 8.29, 5.06 | 30.8 30.8 28.2 | 537 |
| 90 | 16.98, 6.85 | 13.47, 6.00 | 9.83, 5.72 | 39.4 35.4 31.0 | 939 |
| 105 | 2.81, 9.80 | 4.78, 10.19 | 6.77, 5.38 | 37.4 36.8 26.9 | 2063 |
| 120 | -3.89, 4.57 | -1.99, 4.16 | 1.70, 7.28 | 54.6 42.0 32.9 | 2885 |
| 135 | 1.47, 3.20 | 2.34, 2.06 | 2.08, 7.58 | 17.7 11.0 33.0 | 1887 |
| 150 | 0.84, 3.96 | 0.44, 3.51 | -0.53, 1.75 | 23.5 23.3 27.3 | 2259 |
| 165 | 1.49, 0.49 | 3.37, 1.51 | 1.85, 0.51 | 1.9 11.1 3.0 | 542 |
| 180 | 2.92, 0.66 | 6.13, 4.00 | 3.41, 1.10 | 7.5 23.2 10.1 | 948 |
| 195 | 3.65, 1.16 | 0.62, 1.52 | 0.85, 2.69 | 11.1 10.8 17.0 | 1640 |
| 210 | 1.85, 1.43 | 0.89, 0.56 | 1.67, 0.66 | 7.1 2.0 3.0 | 903 |
| 225 | 3.84, 1.49 | 2.25, 0.35 | 3.39, 1.03 | 12.4 4.3 9.9 | 722 |
| 240 | 3.19, 2.54 | 3.08, 0.73 | 2.89, 3.87 | 14.2 8.2 19.5 | 1867 |
| 255 | 1.37, 1.34 | 1.47, 1.43 | 1.75, 0.39 | 6.4 6.9 2.4 | 1289 |
| 270 | 2.76, 0.32 | 2.73, 0.34 | 2.66, 0.20 | 6.3 6.2 5.8 | 296 |
| 285 | 3.93, 0.89 | 3.08, 0.76 | 3.34, 0.59 | 11.5 8.2 9.0 | 714 |
| 300 | 2.11, 1.31 | 2.66, 0.96 | 2.88, 0.79 | 6.9 7.2 7.6 | 1197 |
| 315 | 2.57, 0.77 | 2.17, 0.75 | 3.27, 1.14 | 6.4 4.9 9.8 | 1056 |
| 330 | 2.53, 0.53 | 2.59, 0.29 | 2.19, 0.46 | 5.7 5.6 4.2 | 569 |
| 345 | 2.94, 0.39 | 2.93, 0.21 | 2.83, 0.18 | 7.1 7.0 6.5 | 329 |
| 360 | 3.61, 0.68 | 3.25, 0.54 | 3.36, 0.31 | 10.1 8.6 8.7 | 624 |
| 375 | 2.83, 2.98 | 3.57, 1.01 | 3.54, 0.58 | 15.6 10.5 9.7 | 1911 |
| 390 | 1.57, 0.70 | 2.92, 1.79 | 3.65, 2.43 | 2.9 10.8 14.7 | 2256 |
| 405 | 2.20, 0.18 | 2.03, 0.39 | 1.63, 0.65 | 3.9 3.5 2.9 | 760 |
| 420 | 2.52, 0.10 | 2.53, 0.12 | 2.35, 0.17 | 5.2 5.2 4.5 | 215 |
| 435 | 2.72, 0.06 | 2.77, 0.07 | 2.65, 0.08 | 6.0 6.2 5.7 | 118 |
| 450 | 2.87, 0.05 | 2.92, 0.05 | 2.84, 0.06 | 6.6 6.9 6.5 | 87.2 |
| 465 | 2.99, 0.04 | 3.04, 0.04 | 2.98, 0.05 | 7.1 7.4 7.1 | 75.9 |
| 480 | 3.10, 0.04 | 3.15, 0.04 | 3.10, 0.04 | 7.6 7.8 7.6 | 74.2 |
| 495 | 3.20, 0.05 | 3.26, 0.05 | 3.20, 0.05 | 8.0 8.2 8.0 | 81.0 |
| 510 | 3.32, 0.06 | 3.38, 0.06 | 3.32, 0.06 | 8.5 8.7 8.5 | 103 |
| 525 | 3.47, 0.10 | 3.54, 0.11 | 3.46, 0.09 | 9.1 9.4 9.0 | 176 |
| 540 | 3.70, 0.39 | 3.76, 0.42 | 3.65, 0.32 | 10.1 10.4 9.9 | 658 |
| 555 | 3.11, 0.54 | 3.43, 0.65 | 3.23, 0.39 | 8.0 9.4 8.3 | 1008 |
| 570 | 3.19, 0.15 | 3.14, 0.23 | 3.34, 0.12 | 8.0 7.8 8.6 | 337 |
| 585 | 3.38, 0.08 | 3.38, 0.10 | 3.51, 0.08 | 8.7 8.7 9.2 | 174 |
| 600 | 3.52, 0.07 | 3.55, 0.08 | 3.65, 0.08 | 9.3 9.4 9.8 | 153 |
| 615 | 3.66, 0.08 | 3.70, 0.08 | 3.79, 0.08 | 9.8 10.0 10.3 | 165 |
| 630 | 3.81, 0.09 | 3.86, 0.10 | 3.96, 0.10 | 10.4 10.6 11.0 | 195 |
| 645 | 3.99, 0.11 | 4.05, 0.12 | 4.16, 0.13 | 11.1 11.3 11.7 | 248 |
| 660 | 4.21, 0.15 | 4.29, 0.17 | 4.43, 0.19 | 11.9 12.2 12.7 | 337 |
| 675 | 4.52, 0.23 | 4.63, 0.24 | 4.82, 0.29 | 13.0 13.4 14.0 | 499 |
| 690 | 5.00, 0.39 | 5.14, 0.42 | 5.44, 0.53 | 14.7 15.1 16.1 | 844 |
| 705 | 5.84, 0.87 | 6.03, 0.94 | 6.61, 1.29 | 17.5 18.1 19.9 | 1827 |
| 720 | 6.94, 3.26 | 6.91, 3.35 | 7.87, 5.46 | 23.2 23.3 28.3 | 6479 |
| 735 | 3.25, 5.27 | 3.97, 6.12 | 0.72, 5.36 | 24.7 27.2 29.3 | 12420 |
| 750 | 1.20, 2.22 | 1.40, 2.64 | 0.44, 2.03 | 12.7 14.7 15.7 | 8199 |
| 765 | 2.80, 1.12 | 3.50, 2.21 | 1.93, 0.91 | 8.2 13.6 4.7 | 3890 |
| 780 | 4.16, 1.97 | 1.67, 4.73 | 3.06, 1.07 | 14.5 24.4 8.9 | 6748 |
| 795 | 3.31, 3.27 | 0.82, 2.34 | 3.70, 1.67 | 17.2 15.0 12.4 | 7171 |
| 810 | 1.28, 5.43 | 1.56, 2.41 | 3.65, 4.53 | 28.0 13.1 22.1 | 11258 |
| 825 | -0.64, 1.90 | 0.07, 1.63 | -0.43, 2.96 | 29.0 17.6 27.7 | 11547 |
| 840 | 0.42, 0.67 | 0.72, 0.61 | 0.22, 1.21 | 7.0 3.1 13.4 | 5180 |
| 855 | 1.07, 0.34 | 1.22, 0.30 | 0.83, 0.49 | 0.7 0.7 1.8 | 1988 |
| 870 | 1.46, 0.21 | 1.56, 0.19 | 1.32, 0.26 | 1.1 1.4 0.8 | 1009 |
| 885 | 1.74, 0.15 | 1.81, 0.14 | 1.64, 0.18 | 2.0 2.2 1.6 | 664 |
| 900 | 1.95, 0.12 | 2.00, 0.11 | 1.88, 0.14 | 2.8 3.0 2.5 | 514 |
| 915 | 2.12, 0.11 | 2.16, 0.10 | 2.07, 0.13 | 3.5 3.7 3.3 | 447 |
| 930 | 2.29, 0.11 | 2.32, 0.11 | 2.25, 0.13 | 4.2 4.3 4.0 | 449 |
| 945 | 2.45, 0.13 | 2.48, 0.13 | 2.45, 0.17 | 4.9 5.0 4.9 | 545 |
| 960 | 2.65, 0.19 | 2.68, 0.20 | 2.71, 0.31 | 5.8 5.9 6.1 | 866 |
| 975 | 2.93, 0.38 | 2.96, 0.45 | 2.96, 0.92 | 7.1 7.3 8.2 | 2069 |
| 990 | 3.16, 1.17 | 3.03, 1.19 | 1.71, 1.33 | 9.5 9.1 6.4 | 4715 |
| 1005 | 1.55, 1.52 | 1.57, 1.48 | 1.59, 0.48 | 7.5 7.2 2.2 | 5414 |
| 1020 | 1.55, 0.46 | 1.56, 0.45 | 1.83, 0.19 | 2.0 1.9 2.4 | 1856 |
| 1035 | 1.83, 0.19 | 1.83, 0.19 | 2.00, 0.11 | 2.4 2.4 3.0 | 779 |
| 1050 | 2.01, 0.11 | 2.01, 0.11 | 2.11, 0.07 | 3.0 3.0 3.4 | 439 |
| 1065 | 2.12, 0.07 | 2.12, 0.07 | 2.19, 0.05 | 3.5 3.4 3.7 | 291 |
| 1080 | 2.20, 0.05 | 2.20, 0.05 | 2.25, 0.04 | 3.8 3.8 4.0 | 213 |
| 1095 | 2.27, 0.04 | 2.26, 0.04 | 2.30, 0.03 | 4.1 4.0 4.2 | 166 |
| 1110 | 2.32, 0.03 | 2.31, 0.03 | 2.34, 0.03 | 4.3 4.3 4.4 | 135 |
| 1125 | 2.36, 0.03 | 2.35, 0.03 | 2.38, 0.02 | 4.5 4.4 4.6 | 113 |
| 1140 | 2.39, 0.02 | 2.39, 0.02 | 2.41, 0.02 | 4.6 4.6 4.7 | 97.5 |
| 1155 | 2.43, 0.02 | 2.42, 0.02 | 2.44, 0.02 | 4.8 4.7 4.8 | 85.2 |
| 1170 | 2.45, 0.02 | 2.44, 0.02 | 2.46, 0.01 | 4.9 4.8 4.9 | 75.5 |
| 1185 | 2.48, 0.01 | 2.47, 0.01 | 2.48, 0.01 | 5.0 4.9 5.0 | 67.7 |

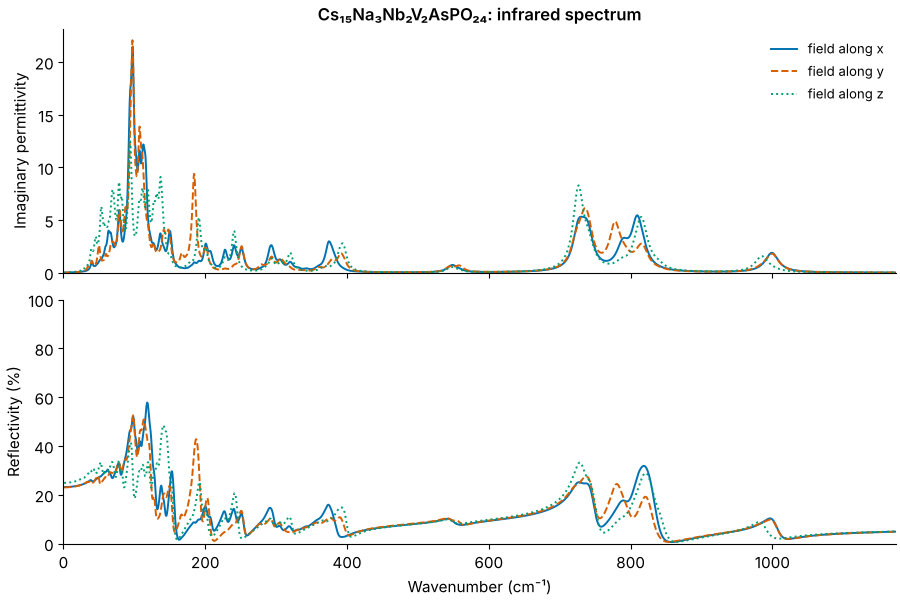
The imaginary permittivity (top) and the reflectivity at normal incidence (bottom) of ordering F2-16 (P1), for light polarised along each Cartesian axis. Each line has an assumed width of 3 cm⁻¹ plus 2% of its frequency.

Without damping, the widest bands of negative permittivity are 818–829 cm⁻¹ along x; 740–750 cm⁻¹ along y; 743–753 cm⁻¹ along z.

#### Error bars

The whole strength is 21141 ± 1134 km/mol per formula unit. Worked out again, it changes by 1133.1 with the Born charges raised by the program's estimate of their error. With the field's response in HSE06 instead it is 21907 km/mol per formula unit, which the error bar leaves out.

The error bars are numerical, and rounded up. They leave out the functional's own error, which is usually the larger, and all effects of temperature.

### Ordering F2-38 (P1)

#### The lines

A vibration absorbs infrared light if it moves charge. Its dipole p is the sum over the atoms of the Born charge times the mass-weighted eigenvector over the root of the mass. The modes are from r²SCAN+rVV10 and the Born charges from r²SCAN, both in our DFT code. A line's strength, averaged over directions, is 974.88 |p|² in km/mol of cells, with p in e/√amu. For the strongest, at 739 cm⁻¹ (A), that is 974.88 × 1.83915 = 1792.9 km/mol, and the cell holds one formula unit.

| cm⁻¹ | µm | Symmetry | Strength (km/mol per formula unit) | Share of all (%) | Share along x, y, z (%) | Kinetic energy and motion |
| --- | --- | --- | --- | --- | --- | --- |
| 28.3 | 352.9 | A | 4.87 | 0.0 | 9 0 91 | Cs 78%, O 19% |
| 29.0 | 344.5 | A | 11.4 | 0.1 | 0 4 96 | Cs 77%, O 16% |
| 31.6 | 316.2 | A | 5.12 | 0.0 | 7 0 93 | Cs 64%, O 32% |
| 34.1 | 293.4 | A | 0.680 | 0.0 | 40 53 7 | Cs 65%, O 30% |
| 35.8 | 279.1 | A | 11.6 | 0.1 | 7 3 90 | Cs 80%, O 15% |
| 38.4 | 260.2 | A | 12.2 | 0.1 | 0 23 77 | Cs 71%, O 22% |
| 40.7 | 245.6 | A | 2.56 | 0.0 | 13 15 72 | Cs 83% |
| 41.4 | 241.5 | A | 7.64 | 0.0 | 2 74 24 | Cs 86% |
| 41.6 | 240.5 | A | 4.03 | 0.0 | 3 38 59 | Cs 70%, O 21% |
| 44.7 | 223.7 | A | 3.30 | 0.0 | 2 41 57 | Cs 84% |
| 45.1 | 221.6 | A | 2.94 | 0.0 | 73 1 26 | Cs 80% |
| 46.7 | 214.3 | A | 7.92 | 0.0 | 6 7 87 | Cs 78% |
| 47.8 | 209.1 | A | 5.86 | 0.0 | 10 44 47 | Cs 77%, O 18% |
| 50.1 | 199.7 | A | 16.0 | 0.1 | 22 64 14 | Cs 85% |
| 51.2 | 195.4 | A | 6.31 | 0.0 | 24 0 76 | Cs 82% |
| 52.1 | 191.8 | A | 4.73 | 0.0 | 6 40 54 | Cs 86% |
| 52.6 | 190.3 | A | 28.6 | 0.1 | 2 0 97 | Cs 78% |
| 53.1 | 188.3 | A | 12.0 | 0.1 | 33 2 65 | Cs 80% |
| 54.0 | 185.2 | A | 11.1 | 0.1 | 2 0 98 | Cs 84% |
| 55.9 | 178.8 | A | 1.28 | 0.0 | 82 1 18 | Cs 80% |
| 56.7 | 176.5 | A | 7.59 | 0.0 | 2 28 71 | Cs 87% |
| 57.4 | 174.3 | A | 4.33 | 0.0 | 35 0 65 | Cs 87% |
| 59.3 | 168.6 | A | 16.0 | 0.1 | 0 10 90 | Cs 92% |
| 60.7 | 164.8 | A | 6.22 | 0.0 | 14 80 5 | Cs 80% |
| 61.1 | 163.7 | A | 19.7 | 0.1 | 42 6 51 | Cs 86% |
| 61.7 | 162.1 | A | 13.7 | 0.1 | 9 0 90 | Cs 84% |
| 62.4 | 160.3 | A | 16.2 | 0.1 | 21 65 14 | Cs 85% |
| 64.4 | 155.2 | A | 11.2 | 0.1 | 1 76 24 | Cs 79% |
| 66.1 | 151.3 | A | 32.3 | 0.2 | 3 18 79 | Cs 92% |
| 66.8 | 149.7 | A | 3.03 | 0.0 | 10 0 90 | Cs 79% |
| 68.7 | 145.5 | A | 44.0 | 0.2 | 6 18 75 | Cs 84% |
| 70.0 | 142.9 | A | 5.92 | 0.0 | 1 1 98 | Cs 79% |
| 71.1 | 140.6 | A | 4.94 | 0.0 | 2 88 11 | Cs 70%, O 21% |
| 71.6 | 139.7 | A | 2.59 | 0.0 | 49 38 14 | Cs 88% |
| 72.2 | 138.4 | A | 16.6 | 0.1 | 58 8 34 | Cs 70%, O 20% |
| 73.1 | 136.8 | A | 4.61 | 0.0 | 98 0 2 | Cs 83% |
| 74.3 | 134.5 | A | 5.27 | 0.0 | 73 0 26 | Cs 82% |
| 75.3 | 132.9 | A | 14.5 | 0.1 | 2 29 70 | Cs 78%, O 17% |
| 78.0 | 128.2 | A | 39.6 | 0.2 | 23 33 43 | Cs 60%, O 30% |
| 78.5 | 127.4 | A | 32.0 | 0.2 | 95 4 1 | Cs 74%, O 21% |
| 79.0 | 126.6 | A | 23.5 | 0.1 | 5 44 51 | Cs 80% |
| 80.2 | 124.8 | A | 9.15 | 0.0 | 32 29 39 | Cs 60%, O 32% |
| 84.1 | 118.9 | A | 1.76 | 0.0 | 20 62 18 | Cs 68%, O 25% |
| 85.0 | 117.6 | A | 2.14 | 0.0 | 65 1 33 | Cs 86% |
| 87.1 | 114.9 | A | 26.2 | 0.1 | 98 1 0 | Cs 79% |
| 89.3 | 112.0 | A | 50.3 | 0.2 | 28 59 13 | Cs 57%, O 33% |
| 90.0 | 111.1 | A | 5.54 | 0.0 | 9 12 79 | Cs 76%, O 17% |
| 92.9 | 107.6 | A | 270 | 1.3 | 31 67 2 | O 44%, Cs 38% |
| 96.4 | 103.7 | A | 226 | 1.1 | 67 25 8 | O 40%, Cs 36% |
| 98.7 | 101.3 | A | 92.4 | 0.4 | 4 1 95 | O 46%, Cs 35% |
| 99.9 | 100.1 | A | 102 | 0.5 | 20 76 3 | O 49%, Cs 34% |
| 102.9 | 97.2 | A | 31.1 | 0.1 | 86 11 3 | O 54%, Cs 24% |
| 106.6 | 93.8 | A | 144 | 0.7 | 70 20 10 | O 41%, Cs 36%, Nb 17% |
| 107.4 | 93.1 | A | 28.9 | 0.1 | 22 23 55 | O 52%, Cs 28% |
| 110.0 | 90.9 | A | 27.2 | 0.1 | 63 2 34 | O 49%, Cs 27% |
| 111.2 | 90.0 | A | 67.5 | 0.3 | 24 71 5 | O 40%, Cs 33%, Nb 17% |
| 112.6 | 88.8 | A | 16.8 | 0.1 | 8 60 32 | O 60%, Cs 25% |
| 113.5 | 88.1 | A | 76.9 | 0.4 | 27 69 4 | O 64%, Cs 16% |
| 115.0 | 87.0 | A | 73.0 | 0.3 | 42 13 45 | O 56%, Cs 25% |
| 116.9 | 85.6 | A | 39.7 | 0.2 | 8 23 69 | O 53%, Cs 17% |
| 119.0 | 84.1 | A | 71.9 | 0.3 | 18 57 25 | O 47%, Nb 23%, Cs 20% |
| 119.7 | 83.5 | A | 27.5 | 0.1 | 48 2 50 | O 70% |
| 122.2 | 81.8 | A | 57.7 | 0.3 | 19 5 76 | O 62% |
| 126.3 | 79.2 | A | 39.8 | 0.2 | 2 5 93 | O 52%, Cs 22% |
| 127.9 | 78.2 | A | 58.9 | 0.3 | 83 11 6 | O 51%, Cs 22% |
| 130.2 | 76.8 | A | 92.4 | 0.4 | 17 64 19 | O 55%, Cs 17% |
| 132.2 | 75.7 | A | 24.7 | 0.1 | 0 7 93 | O 64%, Cs 16% |
| 139.9 | 71.5 | A | 31.9 | 0.2 | 24 29 47 | O 72% |
| 142.6 | 70.1 | A | 26.3 | 0.1 | 78 18 3 | O 61%, V 22% |
| 143.6 | 69.6 | A | 83.7 | 0.4 | 40 3 57 | O 55%, Cs 17% |
| 147.7 | 67.7 | A | 33.2 | 0.2 | 39 0 61 | O 82% |
| 151.3 | 66.1 | A | 46.5 | 0.2 | 17 83 0 | O 73% |
| 154.0 | 65.0 | A | 15.8 | 0.1 | 13 72 15 | O 79% |
| 158.7 | 63.0 | A | 8.85 | 0.0 | 48 2 50 | O 66% |
| 166.5 | 60.1 | A | 31.8 | 0.2 | 10 0 90 | O 75% |
| 169.0 | 59.2 | A | 20.6 | 0.1 | 8 49 43 | O 87% |
| 172.0 | 58.1 | A | 11.4 | 0.1 | 95 1 4 | O 82% |
| 179.9 | 55.6 | A | 23.1 | 0.1 | 1 52 48 | O 66% |
| 188.6 | 53.0 | A | 162 | 0.8 | 0 88 12 | Na 74%, O 21% |
| 202.7 | 49.3 | A | 203 | 1.0 | 29 41 30 | Na 83% |
| 211.7 | 47.2 | A | 8.24 | 0.0 | 6 53 41 | Na 80%, O 18% |
| 217.2 | 46.0 | A | 118 | 0.6 | 0 19 81 | Na 77%, O 18% |
| 223.3 | 44.8 | A | 82.5 | 0.4 | 55 0 45 | Na 80%, O 15% |
| 230.4 | 43.4 | A | 94.0 | 0.4 | 69 16 15 | Na 82% |
| 244.2 | 40.9 | A | 169 | 0.8 | 88 0 12 | Na 77%, O 18% |
| 248.3 | 40.3 | A | 171 | 0.8 | 0 14 86 | Na 67%, O 27% |
| 258.2 | 38.7 | A | 65.7 | 0.3 | 21 68 12 | Na 60%, O 33% |
| 275.6 | 36.3 | A | 26.6 | 0.1 | 71 17 13 | O 92% |
| 278.7 | 35.9 | A | 15.0 | 0.1 | 82 0 17 | O 93% |
| 282.6 | 35.4 | A | 49.1 | 0.2 | 2 79 18 | O 86% |
| 289.6 | 34.5 | A | 105 | 0.5 | 26 59 16 | O 82%, Nb 16% |
| 296.2 | 33.8 | A | 30.1 | 0.1 | 27 69 3 | O 82% |
| 301.1 | 33.2 | A | 167 | 0.8 | 54 13 33 | O 83% |
| 304.0 | 32.9 | A | 38.0 | 0.2 | 27 30 43 | O 91% |
| 306.4 | 32.6 | A | 90.7 | 0.4 | 30 40 30 | O 83% |
| 312.1 | 32.0 | A | 21.9 | 0.1 | 1 24 75 | O 89% |
| 315.1 | 31.7 | A | 32.8 | 0.2 | 61 33 6 | O 95% |
| 319.7 | 31.3 | A | 147 | 0.7 | 39 16 45 | O 80% |
| 322.5 | 31.0 | A | 16.0 | 0.1 | 94 2 4 | O 97% |
| 325.3 | 30.7 | A | 18.0 | 0.1 | 3 96 1 | O 80% |
| 328.6 | 30.4 | A | 16.9 | 0.1 | 81 11 8 | O 96% |
| 331.2 | 30.2 | A | 14.3 | 0.1 | 16 26 57 | O 95% |
| 339.5 | 29.5 | A | 7.05 | 0.0 | 9 2 89 | O 98% |
| 352.0 | 28.4 | A | 45.5 | 0.2 | 77 22 0 | O 78%, V 21% |
| 361.7 | 27.6 | A | 0.541 | 0.0 | 53 1 46 | O 81%, V 19% |
| 367.5 | 27.2 | A | 37.0 | 0.2 | 33 28 39 | O 78%, V 21% |
| 372.6 | 26.8 | A | 100 | 0.5 | 55 18 27 | O 78%, V 19% |
| 376.5 | 26.6 | A | 6.44 | 0.0 | 27 66 7 | O 78%, V 20% |
| 381.0 | 26.2 | A | 123 | 0.6 | 67 33 0 | O 77%, As 19% |
| 383.4 | 26.1 | A | 265 | 1.3 | 40 60 0 | O 78%, As 21% |
| 390.3 | 25.6 | A | 63.7 | 0.3 | 4 64 32 | O 83% |
| 391.8 | 25.5 | A | 31.2 | 0.1 | 61 11 28 | O 95% |
| 406.4 | 24.6 | A | 227 | 1.1 | 0 0 100 | O 76%, As 21% |
| 415.7 | 24.1 | A | 14.6 | 0.1 | 37 31 32 | O 99% |
| 541.1 | 18.5 | A | 129 | 0.6 | 30 61 9 | O 77%, P 23% |
| 548.9 | 18.2 | A | 127 | 0.6 | 82 17 1 | O 76%, P 23% |
| 564.5 | 17.7 | A | 139 | 0.7 | 3 10 87 | O 77%, P 23% |
| 722.3 | 13.8 | A | 1302 | 6.2 | 12 18 70 | O 79%, Nb 21% |
| 732.1 | 13.7 | A | 269 | 1.3 | 1 0 99 | O 79%, Nb 21% |
| 733.2 | 13.6 | A | 1201 | 5.7 | 1 99 0 | O 79%, Nb 20% |
| 739.3 | 13.5 | A | 1793 | 8.6 | 64 2 34 | O 79%, Nb 20% |
| 740.2 | 13.5 | A | 1114 | 5.3 | 19 45 36 | O 79%, Nb 20% |
| 755.4 | 13.2 | A | 594 | 2.8 | 70 5 25 | O 80%, Nb 19% |
| 780.5 | 12.8 | A | 574 | 2.7 | 7 92 1 | O 81%, As 18% |
| 787.7 | 12.7 | A | 378 | 1.8 | 97 2 1 | O 81%, As 19% |
| 796.3 | 12.6 | A | 1594 | 7.6 | 10 85 6 | O 71%, V 27% |
| 797.8 | 12.5 | A | 467 | 2.2 | 55 17 29 | O 84% |
| 802.8 | 12.5 | A | 1677 | 8.0 | 83 16 2 | O 66%, V 34% |
| 805.6 | 12.4 | A | 90.3 | 0.4 | 11 45 43 | O 67%, V 33% |
| 813.6 | 12.3 | A | 760 | 3.6 | 4 12 84 | O 82% |
| 817.0 | 12.2 | A | 89.5 | 0.4 | 67 3 30 | O 66%, V 33% |
| 821.4 | 12.2 | A | 118 | 0.6 | 2 1 98 | O 69%, V 28% |
| 830.0 | 12.0 | A | 3.06 | 0.0 | 16 55 29 | O 99% |
| 830.8 | 12.0 | A | 145 | 0.7 | 2 9 90 | O 97% |
| 835.3 | 12.0 | A | 80.8 | 0.4 | 40 16 44 | O 94% |
| 837.9 | 11.9 | A | 88.1 | 0.4 | 7 2 91 | O 94% |
| 848.6 | 11.8 | A | 752 | 3.6 | 1 0 99 | O 77%, V 22% |
| 906.0 | 11.0 | A | 4.14 | 0.0 | 0 17 83 | O 99%; stretches P–O |
| 983.9 | 10.2 | A | 730 | 3.5 | 0 70 30 | O 56%, P 44%; stretches P–O |
| 998.4 | 10.0 | A | 773 | 3.7 | 86 8 7 | O 54%, P 46%; stretches P–O |
| 1013.6 | 9.9 | A | 690 | 3.3 | 19 26 55 | O 57%, P 43%; stretches P–O |

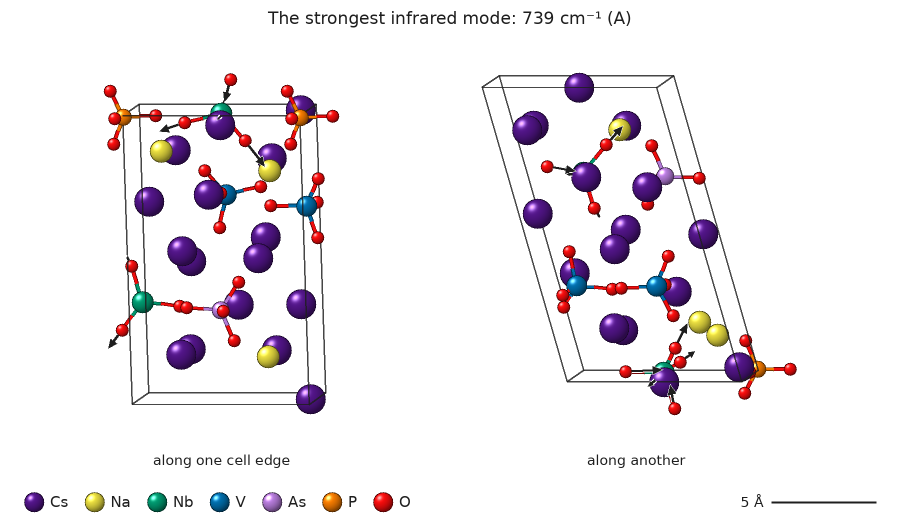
The strongest infrared mode of ordering F2-38 (P1), at 739 cm⁻¹ (A). Its kinetic energy and motion: O 79%, Nb 20%. The arrows give the atoms' displacements, much enlarged and seen along two edges of the cell. Those under 15% of the largest are left out.

#### The spectrum

A line's oscillator tensor is S(αβ) = 4π(e²/4πε₀) p(α) p(β)/V, with e²/4πε₀ = 14.400 eV Å and V = 1009.85 Å³, times 521.47² to put it in cm⁻². With ε∞, from the permittivity's run, in the last row:

| cm⁻¹ | S xx | yy | zz | yz | xz | xy |
| --- | --- | --- | --- | --- | --- | --- |
| 28.3 | 22 | 1 | 220 | -11 | 70 | -4 |
| 29.0 | 1 | 24 | 545 | 116 | -21 | -4 |
| 31.6 | 17 | 0 | 239 | 0 | -64 | 0 |
| 34.1 | 14 | 18 | 2 | -6 | 6 | -16 |
| 35.8 | 42 | 15 | 522 | 89 | -148 | -25 |
| 38.4 | 0 | 141 | 469 | 257 | 6 | 3 |
| 40.7 | 16 | 19 | 93 | 42 | 39 | 18 |
| 41.4 | 10 | 281 | 91 | 160 | 29 | 52 |
| 41.6 | 6 | 76 | 119 | 95 | -27 | -22 |
| 44.7 | 3 | 68 | 95 | -80 | -16 | 13 |
| 45.1 | 108 | 1 | 38 | -6 | 64 | -10 |
| 46.7 | 24 | 29 | 343 | 101 | -90 | -26 |
| 47.8 | 29 | 128 | 136 | -132 | 63 | -61 |
| 50.1 | 176 | 509 | 114 | -241 | -142 | 299 |
| 51.2 | 75 | 0 | 240 | 0 | -134 | 0 |
| 52.1 | 13 | 95 | 128 | 110 | 41 | 36 |
| 52.6 | 35 | 3 | 1394 | -66 | 220 | -10 |
| 53.1 | 197 | 11 | 390 | -67 | -277 | 48 |
| 54.0 | 9 | 0 | 546 | 11 | 70 | 1 |
| 55.9 | 52 | 0 | 11 | 2 | 24 | 5 |
| 56.7 | 7 | 105 | 268 | 167 | 43 | 27 |
| 57.4 | 75 | 1 | 141 | -9 | -103 | 6 |
| 59.3 | 0 | 82 | 720 | 242 | 19 | 6 |
| 60.7 | 45 | 250 | 16 | 64 | -27 | -106 |
| 61.1 | 414 | 63 | 506 | 179 | 458 | 162 |
| 61.7 | 65 | 2 | 619 | 31 | -200 | -10 |
| 62.4 | 168 | 528 | 114 | -246 | -139 | 298 |
| 64.4 | 4 | 423 | 133 | 237 | 24 | 43 |
| 66.1 | 49 | 282 | 1281 | -601 | 251 | -118 |
| 66.8 | 15 | 0 | 136 | -5 | -46 | 2 |
| 68.7 | 139 | 405 | 1655 | -819 | 480 | -237 |
| 70.0 | 4 | 2 | 291 | 24 | 32 | 3 |
| 71.1 | 5 | 216 | 26 | -75 | -11 | 32 |
| 71.6 | 63 | 49 | 17 | -29 | 33 | -55 |
| 72.2 | 480 | 70 | 278 | 140 | 365 | 184 |
| 73.1 | 226 | 0 | 4 | 1 | -30 | -10 |
| 74.3 | 193 | 1 | 69 | 9 | -115 | -15 |
| 75.3 | 11 | 209 | 505 | 325 | -75 | -48 |
| 78.0 | 460 | 661 | 858 | -753 | 628 | -552 |
| 78.5 | 1513 | 69 | 18 | -35 | 163 | -323 |
| 79.0 | 56 | 518 | 598 | -557 | 183 | -171 |
| 80.2 | 144 | 134 | 179 | 155 | -161 | -139 |
| 84.1 | 18 | 54 | 16 | -29 | -17 | 31 |
| 85.0 | 69 | 2 | 36 | 7 | -50 | -10 |
| 87.1 | 1287 | 14 | 6 | -9 | 90 | -133 |
| 89.3 | 705 | 1495 | 316 | 688 | -472 | -1027 |
| 90.0 | 25 | 34 | 218 | -87 | 74 | -29 |
| 92.9 | 4209 | 9067 | 228 | -1439 | 980 | -6178 |
| 96.4 | 7560 | 2880 | 870 | -1583 | -2564 | 4666 |
| 98.7 | 179 | 58 | 4381 | 505 | 885 | 102 |
| 99.9 | 1038 | 3874 | 166 | 803 | 415 | 2005 |
| 102.9 | 1335 | 171 | 50 | -92 | 257 | -477 |
| 106.6 | 5070 | 1436 | 692 | 997 | 1873 | 2698 |
| 107.4 | 321 | 328 | 798 | 511 | -506 | -324 |
| 110.0 | 860 | 32 | 467 | 122 | 633 | 166 |
| 111.2 | 798 | 2399 | 175 | -648 | 374 | -1383 |
| 112.6 | 70 | 504 | 265 | -365 | 136 | -188 |
| 113.5 | 1044 | 2660 | 139 | 608 | -381 | -1667 |
| 115.0 | 1533 | 458 | 1658 | 872 | 1594 | 838 |
| 116.9 | 150 | 460 | 1374 | -795 | -454 | 262 |
| 119.0 | 646 | 2060 | 886 | 1351 | -756 | -1153 |
| 119.7 | 662 | 27 | 686 | 135 | -674 | -133 |
| 122.2 | 549 | 136 | 2200 | 548 | -1099 | -274 |
| 126.3 | 38 | 94 | 1858 | -417 | 264 | -59 |
| 127.9 | 2434 | 337 | 172 | -241 | -646 | 906 |
| 130.2 | 769 | 2974 | 878 | 1616 | 822 | 1512 |
| 132.2 | 1 | 91 | 1141 | 322 | -39 | -11 |
| 139.9 | 376 | 461 | 757 | -591 | 534 | -417 |
| 142.6 | 1032 | 240 | 43 | 102 | 211 | 498 |
| 143.6 | 1681 | 105 | 2397 | -502 | -2007 | 420 |
| 147.7 | 641 | 5 | 1012 | 69 | -805 | -55 |
| 151.3 | 396 | 1920 | 10 | -138 | -63 | 872 |
| 154.0 | 101 | 567 | 121 | 262 | 111 | 240 |
| 158.7 | 214 | 7 | 222 | -39 | -218 | 38 |
| 166.5 | 162 | 0 | 1427 | 15 | -481 | -5 |
| 169.0 | 78 | 508 | 445 | 475 | -186 | -198 |
| 172.0 | 544 | 3 | 23 | 9 | -112 | -43 |
| 179.9 | 8 | 595 | 552 | 573 | 65 | 68 |
| 188.6 | 4 | 7086 | 993 | 2653 | -61 | -164 |
| 202.7 | 2952 | 4216 | 3003 | -3559 | 2977 | -3528 |
| 211.7 | 25 | 219 | 168 | 192 | 64 | 74 |
| 217.2 | 1 | 1119 | 4771 | 2310 | 57 | 27 |
| 223.3 | 2266 | 18 | 1840 | -184 | -2042 | 204 |
| 230.4 | 3258 | 746 | 693 | -719 | -1503 | 1559 |
| 244.2 | 7450 | 2 | 1005 | 46 | 2736 | 126 |
| 248.3 | 5 | 1226 | 7324 | -2996 | -187 | 76 |
| 258.2 | 676 | 2231 | 380 | -920 | 506 | -1228 |
| 275.6 | 940 | 221 | 170 | -194 | 400 | -456 |
| 278.7 | 619 | 1 | 131 | -11 | 284 | -24 |
| 282.6 | 58 | 1947 | 451 | -937 | -161 | 335 |
| 289.6 | 1348 | 3084 | 831 | -1601 | 1058 | -2039 |
| 296.2 | 411 | 1046 | 48 | 225 | -141 | -656 |
| 301.1 | 4477 | 1090 | 2785 | 1742 | 3531 | 2209 |
| 304.0 | 509 | 576 | 813 | 684 | -643 | -541 |
| 306.4 | 1348 | 1805 | 1381 | 1579 | -1364 | -1560 |
| 312.1 | 15 | 261 | 819 | -462 | 111 | -63 |
| 315.1 | 995 | 543 | 101 | 234 | -317 | -735 |
| 319.7 | 2872 | 1159 | 3317 | -1960 | -3087 | 1824 |
| 322.5 | 748 | 18 | 33 | -24 | -156 | 115 |
| 325.3 | 30 | 865 | 6 | 71 | 13 | 160 |
| 328.6 | 687 | 92 | 65 | 77 | 211 | 251 |
| 331.2 | 116 | 188 | 408 | -277 | 218 | -148 |
| 339.5 | 33 | 6 | 313 | 45 | 102 | 15 |
| 352.0 | 1759 | 503 | 10 | 72 | 134 | 940 |
| 361.7 | 14 | 0 | 12 | -2 | 13 | -2 |
| 367.5 | 605 | 516 | 726 | -612 | 663 | -559 |
| 372.6 | 2758 | 918 | 1339 | 1109 | -1921 | -1592 |
| 376.5 | 87 | 212 | 23 | 70 | 45 | 136 |
| 381.0 | 4113 | 2052 | 6 | 115 | -163 | -2905 |
| 383.4 | 5292 | 7963 | 7 | 228 | 186 | 6492 |
| 390.3 | 120 | 2039 | 1026 | -1446 | 351 | -494 |
| 391.8 | 954 | 171 | 437 | -273 | 646 | -403 |
| 406.4 | 5 | 22 | 11331 | 502 | -248 | -11 |
| 415.7 | 271 | 227 | 232 | -230 | -251 | 248 |
| 541.1 | 1938 | 3911 | 593 | 1523 | -1072 | -2753 |
| 548.9 | 5210 | 1081 | 79 | -292 | -642 | 2373 |
| 564.5 | 184 | 704 | 6082 | -2069 | 1058 | -360 |
| 722.3 | 7967 | 11787 | 45318 | -23112 | 19001 | -9690 |
| 732.1 | 151 | 24 | 13275 | -562 | 1418 | -60 |
| 733.2 | 804 | 59235 | 3 | 448 | 52 | 6903 |
| 739.3 | 57743 | 1453 | 30419 | 6648 | -41911 | -9159 |
| 740.2 | 10533 | 24947 | 20191 | 22444 | 14584 | 16210 |
| 755.4 | 20780 | 1525 | 7373 | -3354 | 12378 | -5630 |
| 780.5 | 2021 | 26446 | 201 | 2308 | 638 | 7310 |
| 787.7 | 18257 | 393 | 261 | 320 | 2183 | 2680 |
| 796.3 | 7658 | 67590 | 4444 | 17332 | 5834 | 22751 |
| 797.8 | 12747 | 3865 | 6734 | -5102 | -9265 | 7019 |
| 802.8 | 69334 | 13229 | 1279 | 4113 | -9416 | -30286 |
| 805.6 | 512 | 2050 | 1954 | 2002 | 1000 | 1024 |
| 813.6 | 1463 | 4663 | 31874 | -12192 | 6829 | -2612 |
| 817.0 | 2980 | 154 | 1338 | -454 | -1997 | 677 |
| 821.4 | 94 | 31 | 5785 | -421 | -739 | 54 |
| 830.0 | 25 | 83 | 44 | 61 | 33 | 46 |
| 830.8 | 119 | 633 | 6497 | -2027 | 878 | -274 |
| 835.3 | 1609 | 661 | 1767 | -1081 | 1686 | -1032 |
| 837.9 | 288 | 102 | 4014 | -639 | 1075 | -171 |
| 848.6 | 219 | 137 | 37211 | -2259 | -2852 | 173 |
| 906.0 | 1 | 34 | 172 | -77 | -12 | 5 |
| 983.9 | 20 | 25432 | 11050 | 16764 | 466 | 706 |
| 998.4 | 33075 | 2935 | 2614 | -2770 | 9298 | -9853 |
| 1013.6 | 6573 | 9085 | 18833 | -13080 | -11126 | 7727 |
| ε∞ | 2.916 | 2.908 | 2.905 | 0.006 | -0.002 | 0.007 |

Each line is a damped oscillator, which adds S/(ω₀² − ω² − iγω) to ε∞. A harmonic calculation gives no γ, so for drawing and tabulating the curves it is set to 3 cm⁻¹ plus 2% of ω₀, which is a setting and not a result. The peaks' heights rest on that, and their areas don't. With the complex index N = √ε, the reflectivity at normal incidence is |(N − 1)/(N + 1)|² and the absorption coefficient is 4πω Im N, with ω in cm⁻¹. Where a line is strong enough for its longitudinal frequency to lie well above it compared with the damping, the real part of the permittivity along its polarisation is negative over much of the range between the two, so light of that polarisation is strongly reflected there (a reststrahlen band), with a peak reflectivity that depends on the assumed damping. The permittivity has off-diagonal entries, which mix the polarisations, so these curves from its diagonal are approximate.

| cm⁻¹ | ε xx (real, imaginary) | ε yy (real, imaginary) | ε zz (real, imaginary) | Reflectivity along x, y, z (%) | Mean absorption (cm⁻¹) |
| --- | --- | --- | --- | --- | --- |
| 15 | 8.49, 0.05 | 8.96, 0.07 | 11.91, 0.26 | 23.9 24.9 30.3 | 3.72 |
| 30 | 9.02, 0.38 | 9.79, 0.47 | 10.71, 7.10 | 25.1 26.6 33.7 | 147 |
| 45 | 10.08, 1.26 | 9.75, 1.94 | 11.59, 4.29 | 27.4 27.1 31.7 | 213 |
| 60 | 10.76, 2.69 | 11.24, 3.43 | 7.33, 8.81 | 29.3 30.6 34.1 | 591 |
| 75 | 12.07, 4.36 | 11.04, 3.21 | 3.52, 5.10 | 32.4 30.1 24.0 | 708 |
| 90 | 15.24, 9.65 | 18.72, 13.38 | 6.41, 3.04 | 40.0 44.9 21.8 | 1218 |
| 105 | 3.23, 11.90 | 1.12, 6.77 | 3.79, 4.20 | 41.0 32.6 21.0 | 2109 |
| 120 | -1.58, 4.78 | -2.78, 5.42 | 2.14, 6.96 | 39.3 46.8 31.2 | 2779 |
| 135 | 0.00, 1.73 | -0.88, 1.91 | 0.33, 2.44 | 19.0 32.9 18.9 | 1801 |
| 150 | -0.13, 1.72 | 2.23, 2.46 | 0.09, 1.71 | 20.8 12.9 17.6 | 1636 |
| 165 | 1.73, 0.57 | 2.41, 0.65 | 2.64, 1.64 | 2.8 5.5 9.6 | 623 |
| 180 | 2.39, 0.30 | 4.22, 1.50 | 2.71, 0.89 | 4.8 13.5 7.2 | 545 |
| 195 | 3.71, 0.53 | 1.29, 1.86 | 3.55, 0.78 | 10.3 10.1 10.0 | 850 |
| 210 | 2.97, 0.69 | 1.13, 1.05 | 3.62, 1.34 | 7.7 4.8 11.3 | 877 |
| 225 | 3.74, 2.00 | 2.03, 0.50 | 1.71, 1.82 | 13.5 3.7 9.3 | 1228 |
| 240 | 4.07, 2.24 | 2.69, 0.36 | 3.68, 1.21 | 15.0 6.1 11.3 | 963 |
| 255 | 1.83, 0.82 | 3.06, 0.95 | 0.91, 1.27 | 4.1 8.6 7.1 | 1214 |
| 270 | 2.93, 0.48 | 3.00, 0.41 | 2.33, 0.33 | 7.2 7.4 4.6 | 412 |
| 285 | 3.31, 0.72 | 3.32, 1.43 | 2.96, 0.57 | 9.1 10.7 7.5 | 889 |
| 300 | 3.48, 2.18 | 2.69, 1.29 | 3.39, 1.55 | 13.5 8.4 11.2 | 1702 |
| 315 | 2.73, 1.31 | 2.41, 0.84 | 2.57, 1.13 | 8.6 6.0 7.5 | 1316 |
| 330 | 2.13, 0.67 | 2.35, 0.45 | 2.18, 0.49 | 4.5 4.8 4.2 | 743 |
| 345 | 2.94, 0.39 | 2.91, 0.22 | 2.60, 0.20 | 7.2 6.9 5.6 | 344 |
| 360 | 3.16, 0.50 | 3.33, 0.32 | 3.08, 0.23 | 8.2 8.6 7.6 | 443 |
| 375 | 3.39, 1.57 | 3.88, 1.18 | 3.00, 0.51 | 11.3 11.8 7.5 | 1344 |
| 390 | 1.50, 1.12 | 1.60, 1.49 | 3.48, 0.67 | 5.0 7.3 9.6 | 1881 |
| 405 | 2.14, 0.23 | 2.16, 0.25 | 3.31, 2.46 | 3.7 3.8 14.1 | 1359 |
| 420 | 2.47, 0.13 | 2.51, 0.13 | 1.97, 0.43 | 5.0 5.1 3.3 | 417 |
| 435 | 2.69, 0.07 | 2.73, 0.07 | 2.49, 0.13 | 5.9 6.1 5.1 | 148 |
| 450 | 2.85, 0.05 | 2.89, 0.05 | 2.74, 0.07 | 6.6 6.7 6.1 | 97.2 |
| 465 | 2.98, 0.04 | 3.01, 0.04 | 2.91, 0.05 | 7.1 7.2 6.8 | 80.3 |
| 480 | 3.09, 0.04 | 3.11, 0.04 | 3.03, 0.05 | 7.5 7.7 7.3 | 76.4 |
| 495 | 3.20, 0.05 | 3.22, 0.05 | 3.14, 0.05 | 8.0 8.1 7.8 | 82.5 |
| 510 | 3.32, 0.07 | 3.34, 0.06 | 3.25, 0.05 | 8.5 8.6 8.2 | 105 |
| 525 | 3.50, 0.13 | 3.51, 0.13 | 3.38, 0.07 | 9.2 9.3 8.7 | 193 |
| 540 | 3.67, 0.55 | 3.51, 0.61 | 3.51, 0.18 | 10.1 9.6 9.3 | 795 |
| 555 | 2.94, 0.48 | 3.18, 0.25 | 3.70, 0.34 | 7.2 8.0 10.1 | 693 |
| 570 | 3.17, 0.14 | 3.29, 0.14 | 3.06, 0.52 | 7.9 8.4 7.8 | 534 |
| 585 | 3.35, 0.08 | 3.45, 0.08 | 3.29, 0.13 | 8.6 9.0 8.4 | 193 |
| 600 | 3.49, 0.07 | 3.58, 0.07 | 3.48, 0.09 | 9.2 9.5 9.1 | 153 |
| 615 | 3.62, 0.07 | 3.72, 0.08 | 3.64, 0.09 | 9.7 10.0 9.8 | 159 |
| 630 | 3.76, 0.08 | 3.86, 0.09 | 3.80, 0.10 | 10.2 10.6 10.4 | 185 |
| 645 | 3.92, 0.10 | 4.04, 0.12 | 4.00, 0.12 | 10.8 11.3 11.1 | 231 |
| 660 | 4.13, 0.14 | 4.27, 0.16 | 4.24, 0.17 | 11.6 12.1 12.0 | 309 |
| 675 | 4.39, 0.19 | 4.58, 0.23 | 4.58, 0.26 | 12.6 13.2 13.2 | 449 |
| 690 | 4.78, 0.30 | 5.06, 0.38 | 5.13, 0.46 | 13.9 14.9 15.1 | 739 |
| 705 | 5.41, 0.59 | 5.88, 0.82 | 6.12, 1.13 | 16.1 17.6 18.5 | 1549 |
| 720 | 6.30, 1.73 | 7.00, 2.78 | 6.39, 4.48 | 19.6 22.5 24.6 | 5119 |
| 735 | 6.30, 4.88 | 3.68, 6.41 | 3.34, 5.29 | 25.3 28.1 24.7 | 10726 |
| 750 | 2.24, 3.63 | 1.48, 2.44 | 0.63, 2.68 | 18.7 13.4 18.1 | 9003 |
| 765 | 2.42, 1.92 | 3.30, 1.61 | 1.54, 1.11 | 10.4 11.1 5.0 | 4587 |
| 780 | 4.14, 2.34 | 4.09, 3.49 | 2.68, 0.84 | 15.4 18.9 7.0 | 5260 |
| 795 | 3.71, 5.12 | 2.30, 6.01 | 3.43, 1.63 | 24.1 28.0 11.6 | 10023 |
| 810 | -1.17, 3.93 | -1.01, 2.76 | 3.11, 2.81 | 35.6 33.4 15.2 | 12766 |
| 825 | -0.28, 1.24 | -0.02, 0.97 | 1.73, 2.19 | 23.5 17.7 11.5 | 8000 |
| 840 | 0.55, 0.60 | 0.71, 0.49 | 1.95, 2.25 | 4.7 2.4 11.8 | 4768 |
| 855 | 1.09, 0.32 | 1.19, 0.27 | 0.30, 1.91 | 0.6 0.6 16.2 | 4215 |
| 870 | 1.46, 0.20 | 1.53, 0.18 | 0.82, 0.58 | 1.0 1.2 2.4 | 1680 |
| 885 | 1.72, 0.15 | 1.77, 0.14 | 1.34, 0.29 | 1.9 2.1 0.9 | 852 |
| 900 | 1.92, 0.12 | 1.96, 0.12 | 1.67, 0.19 | 2.7 2.8 1.7 | 590 |
| 915 | 2.09, 0.10 | 2.13, 0.11 | 1.89, 0.14 | 3.4 3.5 2.5 | 479 |
| 930 | 2.24, 0.10 | 2.29, 0.12 | 2.08, 0.12 | 4.0 4.2 3.3 | 449 |
| 945 | 2.40, 0.12 | 2.46, 0.15 | 2.25, 0.13 | 4.7 5.0 4.1 | 517 |
| 960 | 2.59, 0.17 | 2.69, 0.28 | 2.44, 0.19 | 5.5 6.0 4.9 | 796 |
| 975 | 2.84, 0.34 | 2.91, 0.80 | 2.64, 0.44 | 6.7 7.7 6.0 | 1912 |
| 990 | 3.04, 1.03 | 1.98, 1.07 | 2.36, 0.65 | 8.7 5.5 5.3 | 3600 |
| 1005 | 1.80, 1.28 | 1.95, 0.62 | 2.37, 0.74 | 6.3 3.7 5.6 | 3845 |
| 1020 | 1.62, 0.55 | 1.79, 0.45 | 1.76, 0.70 | 2.4 2.7 3.4 | 2732 |
| 1035 | 1.84, 0.21 | 1.93, 0.17 | 1.86, 0.24 | 2.4 2.7 2.5 | 982 |
| 1050 | 2.01, 0.11 | 2.07, 0.09 | 2.03, 0.11 | 3.0 3.3 3.1 | 487 |
| 1065 | 2.13, 0.07 | 2.16, 0.06 | 2.14, 0.07 | 3.5 3.6 3.5 | 305 |
| 1080 | 2.21, 0.05 | 2.23, 0.04 | 2.22, 0.05 | 3.8 3.9 3.9 | 217 |
| 1095 | 2.27, 0.04 | 2.29, 0.03 | 2.28, 0.04 | 4.1 4.2 4.1 | 166 |
| 1110 | 2.32, 0.03 | 2.33, 0.03 | 2.32, 0.03 | 4.3 4.4 4.3 | 134 |
| 1125 | 2.36, 0.03 | 2.37, 0.02 | 2.36, 0.02 | 4.5 4.5 4.5 | 112 |
| 1140 | 2.40, 0.02 | 2.40, 0.02 | 2.40, 0.02 | 4.6 4.7 4.6 | 96.1 |
| 1155 | 2.43, 0.02 | 2.43, 0.02 | 2.43, 0.02 | 4.8 4.8 4.8 | 83.8 |
| 1170 | 2.45, 0.02 | 2.46, 0.02 | 2.45, 0.02 | 4.9 4.9 4.9 | 74.3 |
| 1185 | 2.48, 0.01 | 2.48, 0.01 | 2.47, 0.01 | 5.0 5.0 5.0 | 66.5 |

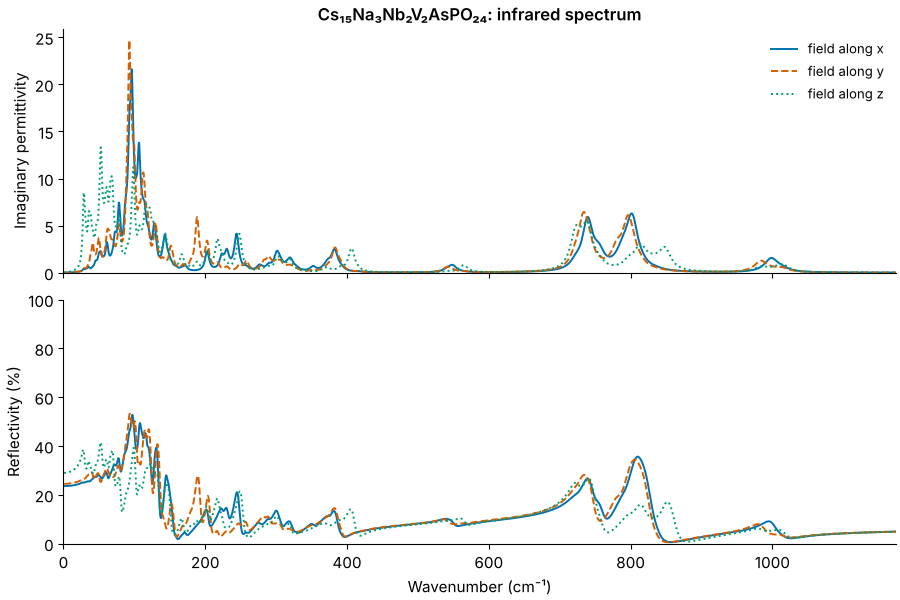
The imaginary permittivity (top) and the reflectivity at normal incidence (bottom) of ordering F2-38 (P1), for light polarised along each Cartesian axis. Each line has an assumed width of 3 cm⁻¹ plus 2% of its frequency.

Without damping, the widest bands of negative permittivity are 803–816 cm⁻¹ along x; 814–827 cm⁻¹ along y; 849–863 cm⁻¹ along z.

#### Error bars

The whole strength is 20949 ± 1 km/mol per formula unit. None of the tests changes it in these digits. With the field's response in HSE06 instead it is 21711 km/mol per formula unit, which the error bar leaves out.

The error bars are numerical, and rounded up. They leave out the functional's own error, which is usually the larger, and all effects of temperature.

### The polymorph's average

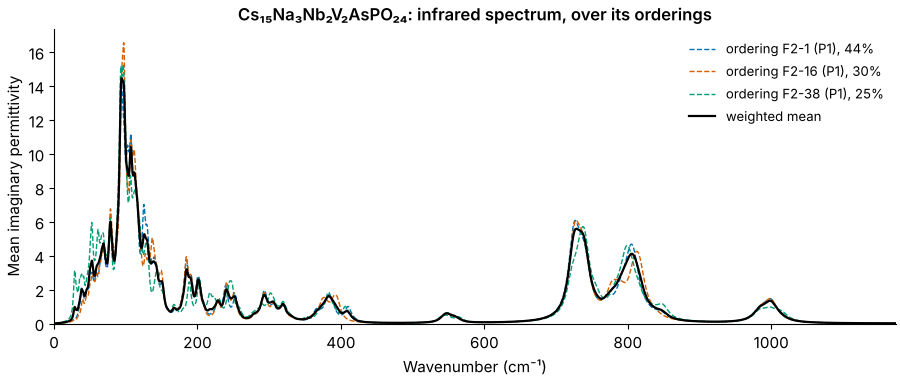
The infrared spectrum of each ordering that was calculated, with the share of the polymorph that it stands for at 300 K, and their mean, weighted by those shares alone. Real disorder would also widen the lines.

### Limits

Widths are assumed. Overtones, combinations, free carriers and the shifts that a powder's grains cause are left out.
